# Simulated properties of Ba12Mg7Be2As6Cl24, polymorph F1 (part 2 of 4)

The nominal charges in Ba12Mg7Be2As6Cl24 are Ba +2, Mg +2, Be +2, As -3 and Cl -1. A structure search gave the polymorphs and their orderings their names. “The learned potential” is the interatomic potential of that search. PET-MAD and PET-OMat are open learned potentials, and are named wherever they're used. Our DFT code, like VASP, is a plane-wave DFT code. These logs supplement a report on the compound, whose other calculations supply the inputs that aren't derived here.

F1-1, one ordering of polymorph F1, as relaxed in r²SCAN+rVV10 with no U, in fractional coordinates:
P1; a 7.140, b 11.744, c 17.306, α 89.5, β 86.7, γ 89.6
Ba 0.640 0.134 0.918
Ba 0.599 0.930 0.181
Ba 0.653 0.741 0.765
Ba 0.050 0.085 0.367
Ba 0.618 0.543 0.046
Ba 0.113 0.241 0.107
Ba 0.588 0.336 0.305
Ba 0.178 0.041 0.722
Ba 0.129 0.833 0.980
Ba 0.145 0.447 0.846
Ba 0.086 0.624 0.258
Ba 0.709 0.313 0.664
Mg 0.250 0.753 0.582
Mg 0.926 0.776 0.465
Mg 0.424 0.902 0.448
Mg 0.733 0.983 0.554
Mg 0.977 0.409 0.474
Mg 0.515 0.613 0.447
Mg 0.307 0.464 0.575
Be 0.284 0.102 0.521
Be 0.439 0.265 0.501
As 0.101 0.949 0.534
As 0.149 0.605 0.477
As 0.617 0.413 0.492
As 0.557 0.108 0.449
As 0.608 0.773 0.543
As 0.154 0.260 0.567
Cl 0.857 0.851 0.335
Cl 0.903 0.528 0.712
Cl 0.352 0.735 0.121
Cl 0.874 0.343 0.979
Cl 0.883 0.644 0.911
Cl 0.343 0.141 0.239
Cl 0.414 0.514 0.699
Cl 0.327 0.857 0.322
Cl 0.857 0.438 0.173
Cl 0.661 0.036 0.682
Cl 0.383 0.343 0.980
Cl 0.406 0.938 0.854
Cl 0.895 0.932 0.846
Cl 0.347 0.440 0.178
Cl 0.204 0.774 0.717
Cl 0.824 0.139 0.231
Cl 0.052 0.353 0.343
Cl 0.369 0.032 0.049
Cl 0.875 0.031 0.047
Cl 0.396 0.640 0.905
Cl 0.933 0.230 0.796
Cl 0.864 0.736 0.122
Cl 0.410 0.242 0.788
Cl 0.617 0.604 0.313
Ba has 7 to 9 As/Cl at 2.98–3.89 Å (uncounted ones from 3.80); Mg has 4 As/Cl at 2.35–2.73 Å; Be has 3 As at 2.16–2.27 Å.
By those neighbours, the Ba polyhedra share corners, edges and faces with one another and form a three-dimensional network; the Mg polyhedra share corners and edges with one another and form chains; the Be polyhedra share edges with one another and form isolated groups. All the bonds between cations and anions together form a three-dimensional network.

A calculation below may use another cell or other axes, or relax the structure again.

## Vibrations at the zone centre, in DFT: polymorph F1 of Ba12Mg7Be2As6Cl24

The state of this polymorph that was run is F1-1.

### The relaxed cell

Frequencies are curvatures of the energy at its minimum, and a low one moves a lot with a small error in the structure. So the cell and the atoms were relaxed again with the settings that give the forces: r²SCAN+rVV10 in our DFT code, with projector-augmented waves up to 500 eV and a mesh of 3×2×2 k-points through Γ. All the runs here are without spin polarisation or spin–orbit coupling. Our DFT code's steps follow, between which the energy can also shift slightly as the basis follows the cell. The aim was forces under 0.004 eV/Å and stresses under 0.01 GPa.

| Step | Energy above the lowest (meV/atom) | Largest force component (eV/Å) | Pressure (GPa) |
| --- | --- | --- | --- |
| 1 | 0.023 | 0.0263 | 0.039 |
| 2 | 0.020 | 0.0328 | -0.017 |
| 3 | 0.002 | 0.0095 | -0.002 |
| 4 | 0.000 | 0.0013 | 0.000 |

The volume went from 28.406 to 28.423 Å³ per atom. The total energy at rest is -2754.8456 eV per atom, which compares only with runs of the same build and settings. The space group is P1 and the point group 1. The gap on this mesh is 2.24 eV. The primitive cell that it returned, averaged over that symmetry, has these vectors, as rows in Å. They fix the Cartesian axes x, y and z of every tensor below:

```
 7.1427  -0.0006   0.0006
 0.0871  11.7480  -0.0002
 0.9844   0.1565  17.2748
```

| Atom | Fractional coordinates in the primitive cell |
| --- | --- |
| Be1 | 0.28455 0.10137 0.52103 |
| Be2 | 0.43828 0.26522 0.50111 |
| Mg1 | 0.25021 0.75316 0.58256 |
| Mg2 | 0.92615 0.77656 0.46504 |
| Mg3 | 0.42461 0.90162 0.44800 |
| Mg4 | 0.73286 0.98325 0.55357 |
| Mg5 | 0.97583 0.40948 0.47365 |
| Mg6 | 0.51510 0.61273 0.44692 |
| Mg7 | 0.30630 0.46335 0.57524 |
| Cl1 | 0.85659 0.85136 0.33491 |
| Cl2 | 0.90350 0.52822 0.71175 |
| Cl3 | 0.35151 0.73473 0.12113 |
| Cl4 | 0.87377 0.34303 0.97868 |
| Cl5 | 0.88286 0.64352 0.91069 |
| Cl6 | 0.34337 0.14111 0.23901 |
| Cl7 | 0.41500 0.51394 0.69891 |
| Cl8 | 0.32661 0.85691 0.32190 |
| Cl9 | 0.85710 0.43839 0.17228 |
| Cl10 | 0.66007 0.03616 0.68260 |
| Cl11 | 0.38272 0.34267 0.97969 |
| Cl12 | 0.40629 0.93807 0.85389 |
| Cl13 | 0.89501 0.93246 0.84579 |
| Cl14 | 0.34709 0.44013 0.17802 |
| Cl15 | 0.20404 0.77393 0.71784 |
| Cl16 | 0.82439 0.13855 0.23087 |
| Cl17 | 0.05063 0.35322 0.34234 |
| Cl18 | 0.36898 0.03251 0.04928 |
| Cl19 | 0.87508 0.03137 0.04675 |
| Cl20 | 0.39560 0.64014 0.90526 |
| Cl21 | 0.93302 0.23023 0.79637 |
| Cl22 | 0.86339 0.73604 0.12184 |
| Cl23 | 0.40965 0.24171 0.78860 |
| Cl24 | 0.61966 0.60391 0.31285 |
| As1 | 0.10138 0.94945 0.53435 |
| As2 | 0.14894 0.60479 0.47636 |
| As3 | 0.61604 0.41275 0.49274 |
| As4 | 0.55662 0.10791 0.44894 |
| As5 | 0.60865 0.77333 0.54294 |
| As6 | 0.15336 0.25948 0.56669 |
| Ba1 | 0.63993 0.13399 0.91823 |
| Ba2 | 0.59869 0.93033 0.18131 |
| Ba3 | 0.65301 0.74100 0.76491 |
| Ba4 | 0.05026 0.08510 0.36670 |
| Ba5 | 0.61819 0.54322 0.04578 |
| Ba6 | 0.11288 0.24081 0.10664 |
| Ba7 | 0.58838 0.33643 0.30473 |
| Ba8 | 0.17785 0.04104 0.72262 |
| Ba9 | 0.12876 0.83322 0.97965 |
| Ba10 | 0.14500 0.44689 0.84584 |
| Ba11 | 0.08501 0.62453 0.25799 |
| Ba12 | 0.70928 0.31279 0.66457 |

### Displaced cells and force constants

Each atom that symmetry doesn't relate to an earlier one was moved by 0.015 Å, in as many directions as its site's symmetry needs, and in both senses unless symmetry turns one into the other. That takes 306 cells, where there would be 306 without symmetry. Our DFT code returned these energies in eV (at zero smearing) and forces along x, y and z in eV/Å, with the shifts in Å:

```
at rest; energy -140497.124145
Be1 -0.00010 0.00008 0.00000
Be2 -0.00081 0.00054 -0.00024
Mg1 -0.00031 -0.00092 -0.00038
Mg2 0.00079 -0.00085 -0.00030
Mg3 -0.00023 0.00034 -0.00044
Mg4 -0.00003 0.00008 -0.00089
Mg5 0.00049 0.00048 0.00019
Mg6 -0.00060 0.00018 -0.00022
Mg7 -0.00062 -0.00018 0.00065
Cl1 -0.00026 -0.00046 -0.00021
Cl2 -0.00043 0.00027 0.00034
Cl3 -0.00003 0.00015 0.00006
Cl4 -0.00001 -0.00040 0.00007
Cl5 -0.00002 0.00054 -0.00005
Cl6 0.00005 0.00016 -0.00014
Cl7 0.00019 -0.00009 -0.00004
Cl8 0.00035 0.00032 0.00018
Cl9 0.00001 0.00015 0.00025
Cl10 0.00024 -0.00024 0.00074
Cl11 -0.00002 -0.00031 -0.00010
Cl12 0.00008 0.00013 -0.00021
Cl13 -0.00006 0.00013 -0.00025
Cl14 0.00015 0.00011 0.00027
Cl15 -0.00005 0.00016 0.00062
Cl16 -0.00002 0.00005 -0.00002
Cl17 -0.00007 -0.00008 -0.00041
Cl18 0.00011 -0.00024 -0.00046
Cl19 -0.00003 -0.00018 -0.00025
Cl20 0.00008 0.00054 -0.00016
Cl21 -0.00015 -0.00070 0.00024
Cl22 0.00013 0.00003 0.00000
Cl23 0.00002 -0.00074 0.00014
Cl24 -0.00042 0.00005 -0.00031
As1 0.00034 -0.00004 0.00063
As2 0.00030 -0.00001 -0.00034
As3 0.00032 -0.00026 -0.00031
As4 0.00029 -0.00061 0.00045
As5 0.00027 0.00028 0.00085
As6 0.00036 -0.00005 0.00023
Ba1 0.00003 0.00099 0.00059
Ba2 -0.00044 0.00002 0.00027
Ba3 0.00003 -0.00119 -0.00049
Ba4 0.00014 0.00036 0.00015
Ba5 -0.00019 -0.00029 -0.00046
Ba6 -0.00009 0.00032 -0.00005
Ba7 0.00034 -0.00014 0.00048
Ba8 -0.00013 0.00075 -0.00080
Ba9 0.00022 -0.00072 0.00053
Ba10 0.00004 0.00048 -0.00007
Ba11 -0.00050 -0.00028 0.00056
Ba12 0.00025 0.00131 -0.00087

Be1 moved by 0.01500 0.00000 0.00000; energy -140497.123362
Be1 -0.10462 -0.01781 0.02419
Be2 -0.00041 0.02228 0.00036
Mg1 -0.00473 0.00136 -0.00103
Mg2 0.00501 -0.00073 0.00134
Mg3 -0.00586 -0.00820 -0.00042
Mg4 0.00799 -0.00336 0.00205
Mg5 0.00398 0.00063 0.00053
Mg6 -0.00199 0.00029 -0.00078
Mg7 -0.00343 -0.00164 0.00196
Cl1 -0.00138 0.00038 -0.00139
Cl2 -0.00089 0.00037 0.00062
Cl3 0.00004 0.00024 0.00026
Cl4 0.00004 -0.00048 0.00048
Cl5 -0.00005 0.00055 0.00028
Cl6 0.00091 0.00007 0.00106
Cl7 0.00143 0.00095 0.00057
Cl8 0.00178 0.00197 -0.00008
Cl9 -0.00022 -0.00016 0.00054
Cl10 -0.00105 0.00026 -0.00076
Cl11 -0.00007 -0.00040 0.00031
Cl12 0.00030 0.00020 0.00015
Cl13 -0.00028 0.00021 0.00001
Cl14 0.00039 -0.00023 0.00060
Cl15 0.00099 -0.00050 0.00224
Cl16 -0.00089 -0.00002 0.00102
Cl17 -0.00060 -0.00062 -0.00171
Cl18 0.00009 -0.00014 0.00000
Cl19 -0.00001 -0.00007 0.00019
Cl20 0.00013 0.00054 0.00025
Cl21 -0.00056 -0.00071 0.00055
Cl22 0.00004 0.00013 0.00014
Cl23 0.00057 -0.00078 0.00050
Cl24 -0.00031 -0.00029 -0.00056
As1 0.02905 0.02695 -0.00226
As2 0.00052 -0.00154 -0.00218
As3 0.00210 -0.00316 -0.00181
As4 0.04518 -0.00001 -0.02346
As5 0.00161 0.00264 -0.00027
As6 0.02042 -0.02349 -0.00881
Ba1 0.00001 0.00108 -0.00006
Ba2 -0.00035 -0.00102 -0.00076
Ba3 -0.00008 -0.00168 -0.00063
Ba4 0.00577 0.00010 0.01268
Ba5 -0.00019 -0.00015 -0.00111
Ba6 -0.00013 0.00074 -0.00107
Ba7 0.00059 0.00309 -0.00114
Ba8 -0.00162 0.00066 -0.00300
Ba9 0.00024 -0.00092 -0.00017
Ba10 0.00012 0.00055 -0.00111
Ba11 -0.00045 -0.00038 0.00131
Ba12 0.00089 0.00225 0.00040

Be1 moved by -0.01500 0.00000 0.00000; energy -140497.123376
Be1 0.10227 0.01845 -0.02221
Be2 -0.00123 -0.02088 -0.00092
Mg1 0.00409 -0.00322 0.00028
Mg2 -0.00344 -0.00096 -0.00192
Mg3 0.00534 0.00888 -0.00044
Mg4 -0.00800 0.00347 -0.00382
Mg5 -0.00299 0.00033 -0.00014
Mg6 0.00077 0.00007 0.00032
Mg7 0.00214 0.00129 -0.00064
Cl1 0.00086 -0.00131 0.00097
Cl2 0.00001 0.00017 0.00007
Cl3 -0.00010 0.00006 -0.00014
Cl4 -0.00005 -0.00031 -0.00034
Cl5 0.00001 0.00052 -0.00038
Cl6 -0.00079 0.00025 -0.00133
Cl7 -0.00104 -0.00112 -0.00067
Cl8 -0.00106 -0.00131 0.00046
Cl9 0.00024 0.00046 -0.00005
Cl10 0.00153 -0.00075 0.00223
Cl11 0.00003 -0.00022 -0.00051
Cl12 -0.00013 0.00006 -0.00058
Cl13 0.00016 0.00004 -0.00051
Cl14 -0.00009 0.00044 -0.00005
Cl15 -0.00108 0.00082 -0.00102
Cl16 0.00086 0.00012 -0.00108
Cl17 0.00046 0.00047 0.00088
Cl18 0.00013 -0.00035 -0.00092
Cl19 -0.00006 -0.00029 -0.00070
Cl20 0.00004 0.00055 -0.00057
Cl21 0.00026 -0.00070 -0.00005
Cl22 0.00022 -0.00007 -0.00014
Cl23 -0.00052 -0.00071 -0.00023
Cl24 -0.00054 0.00039 -0.00006
As1 -0.02900 -0.02851 0.00366
As2 0.00007 0.00155 0.00149
As3 -0.00150 0.00260 0.00118
As4 -0.04183 -0.00099 0.02231
As5 -0.00112 -0.00207 0.00197
As6 -0.01954 0.02386 0.00945
Ba1 0.00006 0.00090 0.00125
Ba2 -0.00053 0.00107 0.00130
Ba3 0.00014 -0.00072 -0.00035
Ba4 -0.00555 0.00063 -0.01253
Ba5 -0.00019 -0.00044 0.00020
Ba6 -0.00005 -0.00009 0.00098
Ba7 0.00011 -0.00338 0.00210
Ba8 0.00138 0.00085 0.00134
Ba9 0.00020 -0.00052 0.00123
Ba10 -0.00005 0.00040 0.00096
Ba11 -0.00054 -0.00017 -0.00019
Ba12 -0.00036 0.00037 -0.00213

Be1 moved by 0.00011 0.01500 0.00000; energy -140497.123078
Be1 -0.01737 -0.14249 -0.01013
Be2 0.02125 0.02493 -0.00836
Mg1 -0.00142 0.00455 -0.00069
Mg2 0.00116 0.00447 0.00182
Mg3 -0.00838 0.00974 0.00830
Mg4 0.00454 -0.00336 -0.00126
Mg5 -0.00119 0.00545 -0.00362
Mg6 -0.00060 0.00258 0.00022
Mg7 0.00107 0.00620 -0.00010
Cl1 -0.00147 -0.00028 -0.00191
Cl2 -0.00005 -0.00147 -0.00054
Cl3 -0.00004 0.00000 -0.00015
Cl4 0.00003 -0.00042 -0.00029
Cl5 0.00002 0.00024 -0.00019
Cl6 0.00024 0.00044 -0.00044
Cl7 -0.00037 -0.00201 -0.00081
Cl8 0.00095 -0.00005 -0.00134
Cl9 0.00012 0.00008 0.00028
Cl10 -0.00079 0.00144 0.00165
Cl11 -0.00005 -0.00033 -0.00044
Cl12 0.00014 0.00034 -0.00004
Cl13 -0.00011 0.00037 -0.00002
Cl14 0.00002 0.00008 0.00019
Cl15 0.00079 -0.00109 0.00294
Cl16 -0.00027 0.00026 -0.00054
Cl17 0.00039 -0.00026 0.00176
Cl18 0.00011 -0.00010 -0.00071
Cl19 -0.00004 -0.00004 -0.00052
Cl20 0.00006 0.00022 -0.00020
Cl21 0.00000 0.00012 -0.00099
Cl22 0.00013 -0.00013 -0.00020
Cl23 0.00003 0.00015 -0.00107
Cl24 -0.00038 -0.00054 0.00000
As1 0.02552 0.04387 -0.00635
As2 0.00022 -0.00491 -0.00005
As3 -0.00125 -0.00207 0.00213
As4 0.00072 0.01275 -0.00326
As5 -0.00158 -0.00199 0.00060
As6 -0.02077 0.05204 0.02098
Ba1 -0.00001 0.00018 0.00128
Ba2 -0.00045 -0.00016 0.00089
Ba3 -0.00013 0.00018 -0.00132
Ba4 0.00048 -0.00517 0.00259
Ba5 -0.00022 0.00001 -0.00018
Ba6 -0.00009 -0.00004 0.00039
Ba7 0.00069 -0.00138 0.00027
Ba8 0.00005 -0.00471 -0.00445
Ba9 0.00023 -0.00063 0.00060
Ba10 0.00011 0.00132 0.00125
Ba11 -0.00047 0.00061 0.00055
Ba12 -0.00158 0.00101 0.00147

Be1 moved by -0.00011 -0.01500 0.00000; energy -140497.123083
Be1 0.02045 0.14106 0.00840
Be2 -0.02200 -0.02258 0.00763
Mg1 0.00076 -0.00646 -0.00008
Mg2 0.00043 -0.00621 -0.00236
Mg3 0.00809 -0.00946 -0.00945
Mg4 -0.00463 0.00349 -0.00051
Mg5 0.00218 -0.00443 0.00405
Mg6 -0.00062 -0.00222 -0.00067
Mg7 -0.00239 -0.00649 0.00144
Cl1 0.00095 -0.00063 0.00149
Cl2 -0.00082 0.00201 0.00124
Cl3 -0.00003 0.00030 0.00027
Cl4 -0.00004 -0.00038 0.00042
Cl5 -0.00006 0.00083 0.00009
Cl6 -0.00014 -0.00012 0.00016
Cl7 0.00077 0.00184 0.00073
Cl8 -0.00025 0.00069 0.00170
Cl9 -0.00011 0.00022 0.00021
Cl10 0.00130 -0.00193 -0.00018
Cl11 0.00001 -0.00029 0.00025
Cl12 0.00003 -0.00008 -0.00040
Cl13 0.00000 -0.00011 -0.00048
Cl14 0.00028 0.00014 0.00035
Cl15 -0.00089 0.00142 -0.00171
Cl16 0.00023 -0.00016 0.00049
Cl17 -0.00054 0.00010 -0.00258
Cl18 0.00012 -0.00039 -0.00021
Cl19 -0.00003 -0.00031 0.00002
Cl20 0.00011 0.00087 -0.00013
Cl21 -0.00030 -0.00153 0.00147
Cl22 0.00012 0.00019 0.00020
Cl23 0.00001 -0.00165 0.00133
Cl24 -0.00047 0.00064 -0.00062
As1 -0.02705 -0.04642 0.00791
As2 0.00038 0.00489 -0.00068
As3 0.00186 0.00151 -0.00275
As4 -0.00070 -0.01392 0.00459
As5 0.00209 0.00256 0.00110
As6 0.01998 -0.04906 -0.01914
Ba1 0.00008 0.00181 -0.00009
Ba2 -0.00043 0.00021 -0.00036
Ba3 0.00019 -0.00258 0.00034
Ba4 -0.00010 0.00591 -0.00219
Ba5 -0.00016 -0.00060 -0.00073
Ba6 -0.00008 0.00069 -0.00047
Ba7 -0.00002 0.00111 0.00069
Ba8 -0.00028 0.00622 0.00281
Ba9 0.00020 -0.00081 0.00047
Ba10 -0.00004 -0.00036 -0.00140
Ba11 -0.00052 -0.00116 0.00058
Ba12 0.00209 0.00164 -0.00322

Be1 moved by 0.00085 0.00014 0.01498; energy -140497.123579
Be1 0.01673 -0.01180 -0.07638
Be2 0.00015 -0.00584 -0.00480
Mg1 -0.00098 0.00010 0.00090
Mg2 -0.00106 -0.00180 0.00067
Mg3 -0.00061 0.00827 0.00090
Mg4 -0.00041 0.00282 -0.00370
Mg5 -0.00216 0.00100 -0.00263
Mg6 0.00029 0.00048 0.00003
Mg7 0.00140 0.00073 0.00318
Cl1 0.00036 -0.00090 0.00101
Cl2 -0.00049 0.00027 0.00028
Cl3 -0.00006 0.00009 0.00002
Cl4 -0.00003 -0.00040 -0.00004
Cl5 -0.00001 0.00052 -0.00005
Cl6 0.00027 0.00041 -0.00105
Cl7 0.00023 -0.00005 -0.00011
Cl8 -0.00018 -0.00090 -0.00023
Cl9 0.00009 0.00023 0.00027
Cl10 -0.00037 -0.00026 0.00222
Cl11 0.00000 -0.00031 -0.00020
Cl12 0.00001 0.00026 -0.00038
Cl13 0.00004 0.00027 -0.00043
Cl14 0.00009 0.00022 0.00027
Cl15 0.00057 0.00000 0.00134
Cl16 -0.00027 0.00008 -0.00012
Cl17 0.00028 0.00046 0.00076
Cl18 0.00012 -0.00028 -0.00061
Cl19 -0.00004 -0.00020 -0.00036
Cl20 0.00008 0.00051 -0.00014
Cl21 -0.00009 -0.00094 -0.00002
Cl22 0.00017 -0.00002 0.00004
Cl23 -0.00007 -0.00093 -0.00011
Cl24 -0.00046 0.00005 -0.00025
As1 0.00191 -0.00599 0.00988
As2 0.00036 -0.00216 0.00005
As3 0.00004 0.00136 0.00035
As4 -0.01780 -0.00398 0.02577
As5 0.00081 -0.00102 0.00042
As6 -0.00646 0.02022 0.01697
Ba1 0.00002 0.00092 0.00085
Ba2 -0.00069 0.00035 0.00045
Ba3 0.00005 -0.00120 -0.00078
Ba4 0.01106 0.00191 0.01532
Ba5 -0.00022 -0.00028 -0.00042
Ba6 0.00002 0.00012 0.00022
Ba7 0.00016 -0.00126 0.00118
Ba8 -0.00241 -0.00218 0.00935
Ba9 0.00025 -0.00072 0.00063
Ba10 0.00003 0.00064 -0.00008
Ba11 -0.00041 -0.00020 0.00005
Ba12 -0.00035 0.00131 -0.00050

Be1 moved by -0.00085 -0.00014 -0.01498; energy -140497.123576
Be1 -0.01747 0.01164 0.07692
Be2 -0.00191 0.00669 0.00440
Mg1 0.00033 -0.00195 -0.00167
Mg2 0.00264 0.00009 -0.00125
Mg3 0.00016 -0.00765 -0.00175
Mg4 0.00036 -0.00271 0.00188
Mg5 0.00312 -0.00001 0.00305
Mg6 -0.00151 -0.00012 -0.00048
Mg7 -0.00267 -0.00106 -0.00186
Cl1 -0.00088 -0.00002 -0.00143
Cl2 -0.00038 0.00026 0.00042
Cl3 -0.00001 0.00021 0.00010
Cl4 0.00001 -0.00040 0.00017
Cl5 -0.00003 0.00055 -0.00004
Cl6 -0.00016 -0.00010 0.00078
Cl7 0.00016 -0.00013 0.00003
Cl8 0.00089 0.00154 0.00058
Cl9 -0.00008 0.00008 0.00023
Cl10 0.00084 -0.00022 -0.00076
Cl11 -0.00004 -0.00031 0.00000
Cl12 0.00017 0.00000 -0.00005
Cl13 -0.00016 -0.00001 -0.00008
Cl14 0.00021 -0.00001 0.00027
Cl15 -0.00067 0.00032 -0.00010
Cl16 0.00024 0.00002 0.00007
Cl17 -0.00042 -0.00062 -0.00157
Cl18 0.00010 -0.00021 -0.00032
Cl19 -0.00003 -0.00016 -0.00014
Cl20 0.00008 0.00057 -0.00018
Cl21 -0.00021 -0.00048 0.00050
Cl22 0.00009 0.00007 -0.00004
Cl23 0.00011 -0.00057 0.00038
Cl24 -0.00039 0.00005 -0.00038
As1 -0.00096 0.00631 -0.00874
As2 0.00024 0.00214 -0.00076
As3 0.00059 -0.00191 -0.00097
As4 0.01935 0.00282 -0.02526
As5 -0.00029 0.00159 0.00128
As6 0.00704 -0.02004 -0.01667
Ba1 0.00005 0.00107 0.00034
Ba2 -0.00019 -0.00030 0.00009
Ba3 0.00000 -0.00120 -0.00020
Ba4 -0.01111 -0.00121 -0.01533
Ba5 -0.00016 -0.00031 -0.00050
Ba6 -0.00020 0.00053 -0.00031
Ba7 0.00052 0.00098 -0.00021
Ba8 0.00208 0.00359 -0.01063
Ba9 0.00019 -0.00072 0.00044
Ba10 0.00004 0.00032 -0.00007
Ba11 -0.00058 -0.00035 0.00108
Ba12 0.00087 0.00134 -0.00125

Be2 moved by 0.01500 0.00000 0.00000; energy -140497.123336
Be1 0.00032 0.02152 0.00085
Be2 -0.10666 -0.03412 0.02446
Mg1 -0.00148 -0.00061 -0.00036
Mg2 0.00265 -0.00008 -0.00004
Mg3 -0.00178 -0.00095 0.00091
Mg4 0.00279 0.00042 -0.00056
Mg5 0.00770 -0.00250 0.00283
Mg6 -0.00313 0.00324 -0.00087
Mg7 -0.00703 -0.00832 0.00071
Cl1 -0.00056 -0.00085 -0.00056
Cl2 -0.00097 0.00094 0.00036
Cl3 0.00000 0.00013 0.00048
Cl4 0.00002 -0.00028 0.00053
Cl5 -0.00008 0.00059 0.00018
Cl6 0.00063 0.00019 0.00016
Cl7 0.00123 0.00099 -0.00098
Cl8 0.00158 0.00177 0.00110
Cl9 -0.00025 0.00023 0.00057
Cl10 -0.00012 -0.00088 -0.00023
Cl11 -0.00005 -0.00021 0.00032
Cl12 0.00030 -0.00018 0.00022
Cl13 -0.00028 -0.00019 0.00008
Cl14 0.00040 0.00011 0.00068
Cl15 0.00015 -0.00022 0.00037
Cl16 -0.00040 0.00025 0.00010
Cl17 -0.00125 0.00045 -0.00162
Cl18 0.00008 -0.00031 -0.00005
Cl19 0.00000 -0.00025 0.00014
Cl20 0.00015 0.00059 0.00002
Cl21 -0.00099 -0.00067 0.00139
Cl22 0.00006 -0.00002 0.00035
Cl23 0.00059 -0.00073 0.00096
Cl24 -0.00037 -0.00114 0.00187
As1 0.00128 -0.00268 -0.00073
As2 0.00183 0.00105 -0.00138
As3 0.04129 0.04151 -0.00412
As4 0.01882 -0.02188 -0.00985
As5 0.00013 -0.00058 -0.00051
As6 0.03943 -0.00084 -0.01769
Ba1 0.00011 0.00128 -0.00039
Ba2 -0.00023 0.00017 -0.00065
Ba3 0.00012 -0.00121 0.00007
Ba4 0.00017 0.00183 0.00228
Ba5 -0.00016 -0.00044 -0.00122
Ba6 -0.00014 0.00032 -0.00072
Ba7 -0.00039 -0.00047 -0.00244
Ba8 -0.00065 0.00364 -0.00239
Ba9 0.00021 -0.00056 -0.00017
Ba10 -0.00011 -0.00038 -0.00093
Ba11 -0.00044 -0.00063 0.00044
Ba12 0.00548 0.00095 0.00604

Be2 moved by -0.01500 0.00000 0.00000; energy -140497.123349
Be1 -0.00051 -0.02171 -0.00077
Be2 0.10729 0.03399 -0.02672
Mg1 0.00087 -0.00123 -0.00038
Mg2 -0.00109 -0.00162 -0.00057
Mg3 0.00136 0.00163 -0.00179
Mg4 -0.00287 -0.00025 -0.00121
Mg5 -0.00676 0.00351 -0.00245
Mg6 0.00198 -0.00287 0.00041
Mg7 0.00585 0.00794 0.00058
Cl1 0.00005 -0.00009 0.00014
Cl2 0.00011 -0.00041 0.00033
Cl3 -0.00007 0.00017 -0.00035
Cl4 -0.00004 -0.00052 -0.00039
Cl5 0.00004 0.00049 -0.00027
Cl6 -0.00053 0.00013 -0.00043
Cl7 -0.00086 -0.00117 0.00087
Cl8 -0.00088 -0.00113 -0.00075
Cl9 0.00027 0.00008 -0.00007
Cl10 0.00060 0.00037 0.00172
Cl11 0.00000 -0.00041 -0.00052
Cl12 -0.00013 0.00043 -0.00065
Cl13 0.00017 0.00045 -0.00058
Cl14 -0.00010 0.00010 -0.00013
Cl15 -0.00025 0.00054 0.00086
Cl16 0.00037 -0.00015 -0.00015
Cl17 0.00111 -0.00061 0.00080
Cl18 0.00015 -0.00018 -0.00087
Cl19 -0.00007 -0.00011 -0.00064
Cl20 0.00002 0.00050 -0.00035
Cl21 0.00069 -0.00074 -0.00088
Cl22 0.00019 0.00007 -0.00035
Cl23 -0.00056 -0.00077 -0.00069
Cl24 -0.00049 0.00124 -0.00249
As1 -0.00057 0.00266 0.00198
As2 -0.00119 -0.00109 0.00071
As3 -0.03991 -0.04009 0.00332
As4 -0.01847 0.02042 0.01064
As5 0.00041 0.00113 0.00222
As6 -0.04161 0.00058 0.02003
Ba1 -0.00004 0.00070 0.00156
Ba2 -0.00066 -0.00012 0.00118
Ba3 -0.00006 -0.00118 -0.00105
Ba4 0.00009 -0.00112 -0.00201
Ba5 -0.00022 -0.00015 0.00031
Ba6 -0.00003 0.00033 0.00062
Ba7 0.00104 0.00018 0.00345
Ba8 0.00038 -0.00214 0.00079
Ba9 0.00023 -0.00089 0.00123
Ba10 0.00017 0.00133 0.00078
Ba11 -0.00056 0.00009 0.00067
Ba12 -0.00493 0.00166 -0.00771

Be2 moved by 0.00011 0.01500 0.00000; energy -140497.122902
Be1 0.02106 0.02319 -0.00761
Be2 -0.03760 -0.16579 -0.01355
Mg1 0.00010 0.00097 -0.00025
Mg2 0.00016 0.00174 -0.00019
Mg3 0.00154 0.00569 -0.00074
Mg4 -0.00277 0.00368 -0.00501
Mg5 0.00543 -0.00137 0.00019
Mg6 -0.00071 0.00602 0.00064
Mg7 -0.00890 0.01090 0.00937
Cl1 0.00044 -0.00236 -0.00066
Cl2 -0.00090 0.00011 -0.00002
Cl3 -0.00006 -0.00017 -0.00003
Cl4 -0.00001 -0.00027 -0.00015
Cl5 -0.00001 0.00039 -0.00016
Cl6 -0.00001 0.00110 -0.00143
Cl7 0.00072 -0.00078 -0.00185
Cl8 -0.00040 -0.00148 -0.00070
Cl9 -0.00010 0.00027 0.00050
Cl10 0.00087 -0.00012 0.00286
Cl11 0.00000 -0.00017 -0.00029
Cl12 -0.00003 0.00014 -0.00026
Cl13 0.00004 0.00012 -0.00018
Cl14 0.00027 0.00018 0.00059
Cl15 0.00002 -0.00027 0.00102
Cl16 0.00008 0.00094 -0.00121
Cl17 -0.00141 0.00141 0.00067
Cl18 0.00007 -0.00024 -0.00078
Cl19 0.00000 -0.00019 -0.00056
Cl20 0.00008 0.00037 -0.00031
Cl21 -0.00060 -0.00032 -0.00032
Cl22 0.00015 -0.00030 -0.00003
Cl23 0.00025 -0.00038 -0.00005
Cl24 -0.00044 -0.00172 0.00190
As1 -0.00135 -0.00240 0.00226
As2 -0.00013 -0.00292 -0.00017
As3 0.04118 0.06844 -0.00791
As4 -0.01801 0.05108 0.02404
As5 -0.00056 -0.00332 0.00093
As6 0.00110 0.01449 -0.00331
Ba1 -0.00001 0.00061 0.00095
Ba2 -0.00050 0.00090 0.00165
Ba3 0.00007 -0.00030 -0.00070
Ba4 -0.00073 -0.00091 0.00191
Ba5 -0.00020 -0.00016 -0.00051
Ba6 -0.00006 -0.00051 0.00054
Ba7 0.00036 -0.00520 -0.00361
Ba8 0.00049 -0.00034 -0.00107
Ba9 0.00021 -0.00045 0.00072
Ba10 -0.00005 0.00041 0.00048
Ba11 -0.00031 0.00098 -0.00001
Ba12 0.00118 -0.00170 0.00241

Be2 moved by -0.00011 -0.01500 0.00000; energy -140497.122882
Be1 -0.02213 -0.02432 0.00783
Be2 0.03213 0.16782 0.01496
Mg1 -0.00071 -0.00282 -0.00051
Mg2 0.00141 -0.00344 -0.00043
Mg3 -0.00192 -0.00504 -0.00019
Mg4 0.00271 -0.00357 0.00322
Mg5 -0.00443 0.00240 0.00019
Mg6 -0.00045 -0.00558 -0.00110
Mg7 0.00747 -0.01083 -0.00775
Cl1 -0.00094 0.00142 0.00022
Cl2 0.00004 0.00042 0.00070
Cl3 0.00000 0.00046 0.00015
Cl4 0.00000 -0.00053 0.00029
Cl5 -0.00003 0.00068 0.00006
Cl6 0.00012 -0.00078 0.00116
Cl7 -0.00033 0.00060 0.00175
Cl8 0.00108 0.00210 0.00103
Cl9 0.00011 0.00003 0.00000
Cl10 -0.00037 -0.00036 -0.00138
Cl11 -0.00004 -0.00045 0.00009
Cl12 0.00020 0.00012 -0.00016
Cl13 -0.00016 0.00014 -0.00032
Cl14 0.00004 0.00003 -0.00004
Cl15 -0.00012 0.00058 0.00021
Cl16 -0.00013 -0.00083 0.00117
Cl17 0.00124 -0.00156 -0.00148
Cl18 0.00015 -0.00024 -0.00014
Cl19 -0.00007 -0.00016 0.00005
Cl20 0.00009 0.00071 -0.00001
Cl21 0.00029 -0.00109 0.00081
Cl22 0.00010 0.00035 0.00003
Cl23 -0.00021 -0.00111 0.00032
Cl24 -0.00042 0.00180 -0.00252
As1 0.00204 0.00237 -0.00101
As2 0.00074 0.00291 -0.00051
As3 -0.03759 -0.06588 0.00693
As4 0.01994 -0.05543 -0.02481
As5 0.00110 0.00388 0.00081
As6 0.00016 -0.01463 0.00343
Ba1 0.00008 0.00137 0.00023
Ba2 -0.00039 -0.00086 -0.00110
Ba3 -0.00002 -0.00208 -0.00029
Ba4 0.00102 0.00161 -0.00160
Ba5 -0.00018 -0.00043 -0.00041
Ba6 -0.00011 0.00116 -0.00064
Ba7 0.00029 0.00490 0.00462
Ba8 -0.00074 0.00183 -0.00054
Ba9 0.00022 -0.00100 0.00034
Ba10 0.00013 0.00055 -0.00063
Ba11 -0.00068 -0.00152 0.00113
Ba12 -0.00074 0.00429 -0.00420

Be2 moved by 0.00085 0.00014 0.01498; energy -140497.123643
Be1 0.00082 -0.00636 -0.00462
Be2 0.01857 -0.01698 -0.06767
Mg1 0.00081 -0.00055 -0.00027
Mg2 -0.00041 -0.00028 0.00025
Mg3 0.00193 0.00100 0.00211
Mg4 -0.00230 -0.00075 -0.00397
Mg5 0.00006 0.00327 -0.00072
Mg6 -0.00114 0.00178 0.00192
Mg7 -0.00137 0.00845 0.00256
Cl1 -0.00019 -0.00053 -0.00048
Cl2 -0.00036 -0.00017 0.00046
Cl3 -0.00002 0.00011 0.00012
Cl4 -0.00002 -0.00040 0.00004
Cl5 0.00000 0.00051 -0.00001
Cl6 0.00003 -0.00005 -0.00034
Cl7 -0.00032 -0.00094 -0.00008
Cl8 0.00038 0.00037 0.00003
Cl9 0.00004 0.00023 0.00024
Cl10 0.00057 0.00019 0.00172
Cl11 -0.00001 -0.00033 -0.00017
Cl12 0.00005 0.00021 -0.00022
Cl13 0.00002 0.00020 -0.00025
Cl14 0.00006 0.00025 0.00018
Cl15 -0.00015 0.00014 0.00077
Cl16 -0.00001 -0.00013 -0.00015
Cl17 -0.00068 0.00017 0.00102
Cl18 0.00012 -0.00026 -0.00051
Cl19 -0.00004 -0.00019 -0.00030
Cl20 0.00006 0.00051 -0.00013
Cl21 -0.00022 -0.00075 0.00041
Cl22 0.00011 -0.00002 0.00006
Cl23 0.00006 -0.00060 -0.00039
Cl24 -0.00002 -0.00074 0.00118
As1 -0.00006 0.00070 0.00121
As2 0.00075 -0.00147 -0.00045
As3 0.00238 -0.00641 0.00710
As4 -0.00710 0.02394 0.01995
As5 -0.00015 -0.00276 0.00136
As6 -0.01458 -0.00190 0.02120
Ba1 0.00013 0.00089 0.00069
Ba2 -0.00045 0.00020 0.00019
Ba3 0.00003 -0.00115 -0.00102
Ba4 0.00033 0.00036 0.00039
Ba5 -0.00019 -0.00031 -0.00051
Ba6 -0.00006 0.00023 0.00007
Ba7 -0.00289 -0.00346 0.00922
Ba8 -0.00027 -0.00011 -0.00021
Ba9 0.00021 -0.00070 0.00049
Ba10 -0.00009 0.00064 0.00002
Ba11 -0.00042 -0.00022 0.00029
Ba12 0.00602 0.00416 0.00722

Be2 moved by -0.00085 -0.00014 -0.01498; energy -140497.123652
Be1 -0.00090 0.00672 0.00455
Be2 -0.01972 0.01873 0.06709
Mg1 -0.00143 -0.00130 -0.00048
Mg2 0.00199 -0.00143 -0.00087
Mg3 -0.00236 -0.00033 -0.00302
Mg4 0.00225 0.00089 0.00218
Mg5 0.00090 -0.00226 0.00115
Mg6 -0.00006 -0.00141 -0.00236
Mg7 0.00009 -0.00872 -0.00128
Cl1 -0.00032 -0.00040 0.00005
Cl2 -0.00050 0.00070 0.00022
Cl3 -0.00004 0.00019 0.00001
Cl4 0.00000 -0.00040 0.00009
Cl5 -0.00004 0.00056 -0.00009
Cl6 0.00008 0.00037 0.00006
Cl7 0.00071 0.00077 0.00000
Cl8 0.00031 0.00027 0.00032
Cl9 -0.00002 0.00008 0.00027
Cl10 -0.00008 -0.00068 -0.00025
Cl11 -0.00003 -0.00029 -0.00003
Cl12 0.00012 0.00005 -0.00021
Cl13 -0.00014 0.00006 -0.00025
Cl14 0.00024 -0.00004 0.00037
Cl15 0.00005 0.00018 0.00046
Cl16 -0.00003 0.00024 0.00011
Cl17 0.00056 -0.00034 -0.00182
Cl18 0.00011 -0.00023 -0.00040
Cl19 -0.00002 -0.00017 -0.00020
Cl20 0.00010 0.00058 -0.00019
Cl21 -0.00009 -0.00066 0.00008
Cl22 0.00014 0.00008 -0.00005
Cl23 -0.00002 -0.00089 0.00066
Cl24 -0.00082 0.00083 -0.00181
As1 0.00074 -0.00075 0.00004
As2 -0.00015 0.00145 -0.00024
As3 -0.00216 0.00529 -0.00767
As4 0.00791 -0.02566 -0.01899
As5 0.00069 0.00334 0.00036
As6 0.01463 0.00178 -0.02052
Ba1 -0.00006 0.00110 0.00049
Ba2 -0.00043 -0.00016 0.00034
Ba3 0.00002 -0.00124 0.00004
Ba4 -0.00007 0.00032 -0.00011
Ba5 -0.00019 -0.00027 -0.00041
Ba6 -0.00011 0.00042 -0.00017
Ba7 0.00367 0.00326 -0.00855
Ba8 0.00001 0.00160 -0.00140
Ba9 0.00022 -0.00074 0.00057
Ba10 0.00017 0.00032 -0.00017
Ba11 -0.00058 -0.00032 0.00083
Ba12 -0.00534 -0.00149 -0.00880

Mg1 moved by 0.01500 0.00000 0.00000; energy -140497.123597
Be1 -0.00452 -0.00098 -0.00039
Be2 -0.00200 0.00095 0.00095
Mg1 -0.07323 0.00046 0.00494
Mg2 0.01583 -0.00262 0.00898
Mg3 -0.00526 0.00672 -0.00683
Mg4 0.00327 0.00493 0.00032
Mg5 0.00263 0.00092 0.00033
Mg6 -0.00371 -0.00662 -0.00613
Mg7 -0.00423 -0.00163 -0.00073
Cl1 -0.00168 -0.00109 0.00188
Cl2 -0.00120 -0.00042 0.00110
Cl3 0.00001 0.00021 0.00008
Cl4 0.00001 -0.00038 0.00006
Cl5 -0.00010 0.00064 -0.00007
Cl6 0.00020 0.00012 -0.00020
Cl7 0.00080 0.00135 -0.00063
Cl8 0.00113 0.00021 0.00040
Cl9 -0.00011 0.00016 0.00025
Cl10 -0.00035 -0.00152 0.00007
Cl11 -0.00001 -0.00032 -0.00010
Cl12 0.00048 0.00044 0.00013
Cl13 -0.00015 -0.00009 -0.00038
Cl14 0.00025 0.00012 0.00024
Cl15 0.00517 0.00010 -0.00575
Cl16 -0.00031 -0.00008 -0.00027
Cl17 -0.00067 -0.00072 -0.00086
Cl18 0.00013 -0.00027 -0.00039
Cl19 -0.00004 -0.00020 -0.00023
Cl20 0.00026 0.00048 -0.00015
Cl21 -0.00027 -0.00081 0.00027
Cl22 0.00005 0.00016 0.00005
Cl23 0.00016 -0.00054 0.00006
Cl24 0.00049 0.00092 0.00041
As1 0.01094 -0.01062 0.00324
As2 0.00714 0.00702 0.00507
As3 0.00144 0.00038 -0.00037
As4 0.00311 -0.00320 0.00070
As5 0.04073 0.00349 -0.01008
As6 0.00148 0.00089 0.00062
Ba1 0.00001 0.00097 0.00065
Ba2 -0.00062 0.00025 -0.00015
Ba3 0.00204 -0.00144 0.00267
Ba4 0.00075 0.00097 0.00088
Ba5 -0.00021 -0.00035 -0.00050
Ba6 -0.00009 0.00036 0.00002
Ba7 0.00025 -0.00001 0.00031
Ba8 -0.00095 0.00014 -0.00118
Ba9 0.00030 -0.00071 0.00036
Ba10 -0.00055 0.00062 -0.00011
Ba11 0.00016 -0.00099 0.00131
Ba12 0.00105 0.00161 -0.00084

Mg1 moved by -0.01500 0.00000 0.00000; energy -140497.123621
Be1 0.00430 0.00113 0.00040
Be2 0.00035 0.00012 -0.00142
Mg1 0.06973 -0.00287 -0.00385
Mg2 -0.01438 0.00097 -0.00986
Mg3 0.00469 -0.00602 0.00594
Mg4 -0.00327 -0.00474 -0.00211
Mg5 -0.00164 0.00004 0.00004
Mg6 0.00247 0.00691 0.00563
Mg7 0.00296 0.00132 0.00204
Cl1 0.00114 0.00016 -0.00230
Cl2 0.00033 0.00097 -0.00043
Cl3 -0.00007 0.00009 0.00004
Cl4 -0.00003 -0.00042 0.00007
Cl5 0.00006 0.00043 -0.00002
Cl6 -0.00010 0.00019 -0.00008
Cl7 -0.00039 -0.00151 0.00054
Cl8 -0.00042 0.00043 -0.00003
Cl9 0.00013 0.00014 0.00025
Cl10 0.00083 0.00102 0.00140
Cl11 -0.00003 -0.00030 -0.00010
Cl12 -0.00031 -0.00018 -0.00055
Cl13 0.00003 0.00035 -0.00012
Cl14 0.00005 0.00010 0.00031
Cl15 -0.00512 0.00018 0.00653
Cl16 0.00027 0.00018 0.00022
Cl17 0.00053 0.00055 0.00004
Cl18 0.00010 -0.00022 -0.00053
Cl19 -0.00003 -0.00015 -0.00027
Cl20 -0.00009 0.00060 -0.00017
Cl21 -0.00004 -0.00059 0.00022
Cl22 0.00020 -0.00011 -0.00005
Cl23 -0.00011 -0.00095 0.00021
Cl24 -0.00134 -0.00081 -0.00102
As1 -0.01024 0.01083 -0.00211
As2 -0.00647 -0.00709 -0.00584
As3 -0.00081 -0.00089 -0.00025
As4 -0.00251 0.00195 0.00020
As5 -0.03733 -0.00261 0.01088
As6 -0.00074 -0.00098 -0.00015
Ba1 0.00006 0.00101 0.00053
Ba2 -0.00026 -0.00020 0.00068
Ba3 -0.00199 -0.00094 -0.00357
Ba4 -0.00048 -0.00024 -0.00059
Ba5 -0.00017 -0.00024 -0.00042
Ba6 -0.00008 0.00029 -0.00011
Ba7 0.00042 -0.00027 0.00065
Ba8 0.00070 0.00132 -0.00043
Ba9 0.00013 -0.00073 0.00070
Ba10 0.00063 0.00034 -0.00003
Ba11 -0.00115 0.00043 -0.00019
Ba12 -0.00055 0.00100 -0.00090

Mg1 moved by 0.00011 0.01500 0.00000; energy -140497.123617
Be1 0.00214 0.00558 0.00083
Be2 -0.00051 0.00243 0.00011
Mg1 0.00147 -0.06963 -0.00852
Mg2 0.00072 -0.00844 -0.00352
Mg3 0.00627 0.00299 -0.01088
Mg4 -0.00318 -0.00052 -0.00071
Mg5 0.00081 0.00461 -0.00053
Mg6 -0.00692 -0.00017 0.00192
Mg7 -0.00254 0.01373 0.00271
Cl1 -0.00027 0.00117 0.00059
Cl2 -0.00093 -0.00024 0.00151
Cl3 0.00014 0.00049 -0.00017
Cl4 -0.00008 -0.00062 0.00012
Cl5 0.00005 0.00090 -0.00006
Cl6 -0.00028 -0.00021 0.00047
Cl7 0.00165 -0.00257 0.00222
Cl8 0.00027 0.00174 0.00129
Cl9 -0.00014 -0.00022 0.00003
Cl10 0.00080 -0.00088 -0.00007
Cl11 0.00003 -0.00051 -0.00004
Cl12 0.00004 0.00042 -0.00063
Cl13 0.00005 0.00034 -0.00073
Cl14 0.00031 -0.00026 0.00002
Cl15 -0.00048 0.00433 0.00678
Cl16 0.00043 -0.00036 0.00069
Cl17 -0.00025 -0.00239 -0.00080
Cl18 0.00015 -0.00024 -0.00047
Cl19 -0.00007 -0.00016 -0.00026
Cl20 -0.00003 0.00099 -0.00022
Cl21 0.00012 -0.00160 0.00002
Cl22 -0.00010 0.00042 -0.00032
Cl23 -0.00019 -0.00195 0.00004
Cl24 0.00027 0.00026 -0.00064
As1 -0.00935 0.02669 -0.00733
As2 0.00560 0.01944 0.01020
As3 0.00049 -0.00246 -0.00048
As4 -0.00014 -0.00243 0.00116
As5 0.00320 0.00530 0.00152
As6 0.00094 -0.00478 -0.00049
Ba1 -0.00002 0.00150 0.00088
Ba2 -0.00042 -0.00050 -0.00012
Ba3 0.00009 -0.00408 -0.00050
Ba4 0.00011 0.00189 -0.00250
Ba5 -0.00019 -0.00033 -0.00020
Ba6 -0.00008 0.00093 -0.00022
Ba7 0.00030 0.00149 0.00052
Ba8 -0.00038 0.00479 0.00417
Ba9 0.00021 -0.00112 0.00110
Ba10 0.00039 0.00095 -0.00157
Ba11 -0.00016 -0.00101 0.00334
Ba12 -0.00034 0.00431 -0.00028

Mg1 moved by -0.00011 -0.01500 0.00000; energy -140497.123647
Be1 -0.00237 -0.00539 -0.00086
Be2 -0.00112 -0.00136 -0.00059
Mg1 -0.00080 0.06717 0.00985
Mg2 0.00091 0.00672 0.00300
Mg3 -0.00666 -0.00230 0.00985
Mg4 0.00312 0.00068 -0.00108
Mg5 0.00017 -0.00364 0.00088
Mg6 0.00575 0.00054 -0.00241
Mg7 0.00133 -0.01443 -0.00148
Cl1 -0.00024 -0.00210 -0.00101
Cl2 0.00007 0.00077 -0.00084
Cl3 -0.00021 -0.00019 0.00030
Cl4 0.00006 -0.00018 0.00000
Cl5 -0.00008 0.00016 -0.00004
Cl6 0.00039 0.00053 -0.00075
Cl7 -0.00130 0.00245 -0.00237
Cl8 0.00042 -0.00110 -0.00093
Cl9 0.00015 0.00052 0.00047
Cl10 -0.00031 0.00040 0.00154
Cl11 -0.00008 -0.00011 -0.00016
Cl12 0.00014 -0.00016 0.00021
Cl13 -0.00017 -0.00007 0.00023
Cl14 0.00000 0.00047 0.00053
Cl15 0.00042 -0.00410 -0.00598
Cl16 -0.00047 0.00046 -0.00074
Cl17 0.00010 0.00221 -0.00004
Cl18 0.00008 -0.00024 -0.00045
Cl19 0.00000 -0.00019 -0.00025
Cl20 0.00020 0.00008 -0.00010
Cl21 -0.00042 0.00020 0.00046
Cl22 0.00036 -0.00036 0.00032
Cl23 0.00024 0.00047 0.00023
Cl24 -0.00112 -0.00016 0.00002
As1 0.00922 -0.02519 0.00790
As2 -0.00537 -0.02010 -0.01167
As3 0.00014 0.00195 -0.00013
As4 0.00071 0.00121 -0.00025
As5 -0.00292 -0.00479 0.00024
As6 -0.00020 0.00472 0.00098
Ba1 0.00008 0.00047 0.00031
Ba2 -0.00046 0.00055 0.00065
Ba3 -0.00005 0.00172 -0.00050
Ba4 0.00017 -0.00115 0.00279
Ba5 -0.00019 -0.00025 -0.00071
Ba6 -0.00009 -0.00028 0.00013
Ba7 0.00038 -0.00176 0.00044
Ba8 0.00011 -0.00326 -0.00569
Ba9 0.00023 -0.00032 -0.00004
Ba10 -0.00033 0.00001 0.00145
Ba11 -0.00083 0.00044 -0.00223
Ba12 0.00085 -0.00172 -0.00147

Mg1 moved by 0.00085 0.00014 0.01498; energy -140497.123177
Be1 -0.00098 -0.00024 0.00130
Be2 -0.00087 0.00070 -0.00007
Mg1 0.00060 -0.01079 -0.12964
Mg2 0.01143 -0.00373 0.00777
Mg3 -0.00691 -0.00884 0.00985
Mg4 0.00165 -0.00099 -0.00265
Mg5 0.00188 0.00343 0.00054
Mg6 -0.00625 0.00240 0.00409
Mg7 -0.00311 -0.00057 -0.00755
Cl1 -0.00112 -0.00013 -0.00058
Cl2 0.00020 0.00327 0.00189
Cl3 -0.00002 0.00021 -0.00136
Cl4 -0.00009 -0.00022 -0.00076
Cl5 0.00023 0.00114 -0.00160
Cl6 0.00007 0.00009 -0.00117
Cl7 -0.00004 0.00369 0.00277
Cl8 0.00057 0.00051 -0.00097
Cl9 -0.00012 0.00013 -0.00100
Cl10 -0.00091 -0.00033 0.00362
Cl11 0.00006 -0.00011 -0.00092
Cl12 -0.00058 -0.00183 -0.00191
Cl13 0.00065 -0.00172 -0.00181
Cl14 0.00026 0.00008 -0.00096
Cl15 -0.00723 0.00474 0.07659
Cl16 0.00002 -0.00012 -0.00102
Cl17 -0.00029 -0.00139 -0.00181
Cl18 0.00001 -0.00043 -0.00168
Cl19 0.00007 -0.00039 -0.00143
Cl20 -0.00026 0.00127 -0.00209
Cl21 0.00035 -0.00108 0.00087
Cl22 0.00011 0.00012 -0.00137
Cl23 -0.00043 -0.00072 0.00069
Cl24 0.00014 -0.00001 -0.00135
As1 0.00478 -0.00807 0.00796
As2 0.00836 0.01317 0.01924
As3 0.00088 -0.00162 0.00113
As4 0.00034 -0.00010 -0.00033
As5 -0.00689 0.00102 0.00763
As6 0.00093 -0.00020 0.00279
Ba1 0.00013 0.00240 0.00166
Ba2 -0.00057 0.00003 0.00264
Ba3 0.00357 -0.00195 0.00086
Ba4 0.00026 -0.00036 0.00249
Ba5 -0.00012 -0.00085 0.00238
Ba6 -0.00010 0.00056 0.00213
Ba7 0.00037 0.00021 0.00246
Ba8 -0.00121 0.01097 -0.00378
Ba9 0.00009 -0.00033 0.00439
Ba10 -0.00024 -0.00226 0.00130
Ba11 -0.00039 -0.00042 0.00395
Ba12 0.00074 -0.00034 -0.00515

Mg1 moved by -0.00085 -0.00014 -0.01498; energy -140497.123212
Be1 0.00078 0.00038 -0.00132
Be2 -0.00075 0.00036 -0.00042
Mg1 -0.00009 0.00869 0.12424
Mg2 -0.01004 0.00205 -0.00844
Mg3 0.00662 0.00977 -0.01091
Mg4 -0.00170 0.00113 0.00085
Mg5 -0.00090 -0.00246 -0.00020
Mg6 0.00512 -0.00211 -0.00459
Mg7 0.00188 0.00029 0.00887
Cl1 0.00060 -0.00079 0.00016
Cl2 -0.00106 -0.00272 -0.00120
Cl3 -0.00005 0.00009 0.00148
Cl4 0.00007 -0.00057 0.00089
Cl5 -0.00027 -0.00006 0.00150
Cl6 0.00003 0.00022 0.00088
Cl7 0.00043 -0.00382 -0.00283
Cl8 0.00013 0.00014 0.00132
Cl9 0.00014 0.00017 0.00149
Cl10 0.00141 -0.00017 -0.00213
Cl11 -0.00011 -0.00050 0.00072
Cl12 0.00075 0.00209 0.00147
Cl13 -0.00077 0.00197 0.00130
Cl14 0.00005 0.00013 0.00150
Cl15 0.00657 -0.00371 -0.06989
Cl16 -0.00007 0.00022 0.00097
Cl17 0.00014 0.00121 0.00099
Cl18 0.00022 -0.00006 0.00075
Cl19 -0.00013 0.00004 0.00092
Cl20 0.00042 -0.00019 0.00176
Cl21 -0.00065 -0.00032 -0.00038
Cl22 0.00014 -0.00007 0.00137
Cl23 0.00047 -0.00077 -0.00042
Cl24 -0.00099 0.00011 0.00073
As1 -0.00411 0.00806 -0.00662
As2 -0.00820 -0.01403 -0.02063
As3 -0.00026 0.00110 -0.00174
As4 0.00024 -0.00112 0.00123
As5 0.00725 -0.00047 -0.00579
As6 -0.00020 0.00013 -0.00231
Ba1 -0.00006 -0.00041 -0.00047
Ba2 -0.00031 0.00002 -0.00210
Ba3 -0.00349 -0.00044 -0.00180
Ba4 0.00001 0.00109 -0.00219
Ba5 -0.00026 0.00025 -0.00329
Ba6 -0.00007 0.00009 -0.00221
Ba7 0.00031 -0.00048 -0.00149
Ba8 0.00095 -0.00943 0.00218
Ba9 0.00035 -0.00111 -0.00332
Ba10 0.00031 0.00321 -0.00143
Ba11 -0.00060 -0.00014 -0.00282
Ba12 -0.00023 0.00295 0.00340

Mg2 moved by 0.01500 0.00000 0.00000; energy -140497.123445
Be1 0.00413 0.00040 -0.00208
Be2 0.00105 -0.00010 -0.00154
Mg1 0.01489 -0.00114 0.00964
Mg2 -0.09395 0.02511 0.00457
Mg3 0.01049 -0.00178 0.00153
Mg4 -0.00309 -0.01000 -0.00467
Mg5 -0.00266 -0.00108 -0.00065
Mg6 0.00898 0.00738 0.00170
Mg7 0.00307 -0.00016 0.00235
Cl1 0.00547 -0.00283 0.00670
Cl2 0.00006 -0.00034 -0.00017
Cl3 -0.00008 0.00015 0.00021
Cl4 0.00000 -0.00046 0.00003
Cl5 0.00011 0.00037 0.00008
Cl6 -0.00008 0.00007 0.00011
Cl7 -0.00071 -0.00091 -0.00062
Cl8 -0.00130 -0.00010 0.00115
Cl9 0.00020 0.00006 0.00033
Cl10 0.00124 0.00152 0.00122
Cl11 -0.00003 -0.00036 -0.00014
Cl12 -0.00017 0.00047 -0.00032
Cl13 0.00016 0.00049 -0.00025
Cl14 0.00000 -0.00006 0.00031
Cl15 -0.00204 0.00047 0.00103
Cl16 0.00014 0.00052 0.00019
Cl17 0.00044 0.00076 0.00056
Cl18 0.00012 -0.00017 -0.00048
Cl19 -0.00009 -0.00011 -0.00025
Cl20 -0.00006 0.00040 -0.00001
Cl21 0.00003 -0.00075 0.00003
Cl22 0.00014 -0.00019 -0.00028
Cl23 -0.00015 -0.00084 -0.00007
Cl24 -0.00190 -0.00142 -0.00110
As1 0.00415 0.00957 0.00586
As2 0.02147 -0.02844 0.00180
As3 -0.00083 -0.00114 0.00029
As4 -0.00206 0.00151 0.00052
As5 0.03678 0.00120 -0.02226
As6 -0.00139 0.00005 -0.00004
Ba1 0.00005 0.00081 0.00072
Ba2 0.00090 -0.00035 0.00052
Ba3 -0.00051 -0.00071 -0.00303
Ba4 -0.00157 0.00045 -0.00223
Ba5 -0.00011 -0.00008 -0.00046
Ba6 -0.00016 0.00029 -0.00019
Ba7 0.00042 0.00019 0.00013
Ba8 0.00051 -0.00005 0.00075
Ba9 0.00013 -0.00086 0.00056
Ba10 0.00007 0.00078 0.00019
Ba11 -0.00215 0.00010 -0.00187
Ba12 -0.00013 0.00128 -0.00035

Mg2 moved by -0.01500 0.00000 0.00000; energy -140497.123414
Be1 -0.00432 -0.00027 0.00212
Be2 -0.00268 0.00118 0.00107
Mg1 -0.01532 -0.00073 -0.01014
Mg2 0.09688 -0.02593 -0.00749
Mg3 -0.01095 0.00254 -0.00239
Mg4 0.00307 0.01019 0.00289
Mg5 0.00363 0.00204 0.00104
Mg6 -0.01030 -0.00714 -0.00214
Mg7 -0.00429 -0.00019 -0.00106
Cl1 -0.00594 0.00193 -0.00712
Cl2 -0.00092 0.00087 0.00085
Cl3 0.00001 0.00015 -0.00008
Cl4 -0.00002 -0.00034 0.00011
Cl5 -0.00015 0.00070 -0.00018
Cl6 0.00019 0.00024 -0.00039
Cl7 0.00110 0.00074 0.00053
Cl8 0.00197 0.00072 -0.00076
Cl9 -0.00019 0.00025 0.00017
Cl10 -0.00074 -0.00203 0.00024
Cl11 -0.00001 -0.00025 -0.00006
Cl12 0.00034 -0.00021 -0.00011
Cl13 -0.00029 -0.00024 -0.00025
Cl14 0.00030 0.00027 0.00024
Cl15 0.00193 -0.00015 0.00022
Cl16 -0.00018 -0.00041 -0.00024
Cl17 -0.00058 -0.00091 -0.00138
Cl18 0.00011 -0.00032 -0.00044
Cl19 0.00002 -0.00024 -0.00025
Cl20 0.00023 0.00068 -0.00032
Cl21 -0.00034 -0.00066 0.00046
Cl22 0.00011 0.00024 0.00028
Cl23 0.00019 -0.00065 0.00034
Cl24 0.00105 0.00154 0.00049
As1 -0.00331 -0.00932 -0.00444
As2 -0.02039 0.02734 -0.00231
As3 0.00150 0.00061 -0.00091
As4 0.00266 -0.00275 0.00038
As5 -0.03843 -0.00070 0.02553
As6 0.00212 -0.00014 0.00050
Ba1 0.00002 0.00117 0.00047
Ba2 -0.00175 0.00040 0.00002
Ba3 0.00056 -0.00168 0.00206
Ba4 0.00181 0.00025 0.00253
Ba5 -0.00027 -0.00051 -0.00045
Ba6 -0.00001 0.00036 0.00010
Ba7 0.00025 -0.00047 0.00084
Ba8 -0.00076 0.00154 -0.00236
Ba9 0.00031 -0.00058 0.00051
Ba10 0.00000 0.00017 -0.00033
Ba11 0.00112 -0.00064 0.00300
Ba12 0.00063 0.00134 -0.00139

Mg2 moved by 0.00011 0.01500 0.00000; energy -140497.123543
Be1 0.00004 0.00542 -0.00098
Be2 -0.00004 0.00312 0.00026
Mg1 -0.00204 -0.00848 -0.00306
Mg2 0.02445 -0.07952 -0.00093
Mg3 0.00209 -0.00194 -0.00013
Mg4 -0.00909 0.00756 0.00761
Mg5 0.00064 0.00541 0.00011
Mg6 0.00065 0.00039 0.00019
Mg7 -0.00174 0.00410 -0.00184
Cl1 -0.00318 0.00805 -0.00966
Cl2 -0.00059 0.00001 0.00128
Cl3 0.00011 0.00064 -0.00001
Cl4 -0.00003 -0.00056 0.00009
Cl5 0.00004 0.00071 0.00016
Cl6 -0.00018 -0.00047 0.00020
Cl7 0.00084 -0.00033 0.00117
Cl8 -0.00030 0.00149 0.00067
Cl9 0.00002 -0.00015 -0.00016
Cl10 0.00101 0.00007 0.00041
Cl11 0.00001 -0.00047 -0.00007
Cl12 -0.00007 0.00042 -0.00036
Cl13 0.00010 0.00037 -0.00041
Cl14 0.00010 -0.00018 -0.00016
Cl15 -0.00036 0.00158 0.00046
Cl16 0.00027 -0.00078 0.00044
Cl17 -0.00011 -0.00208 -0.00104
Cl18 0.00026 -0.00037 -0.00022
Cl19 -0.00012 -0.00027 -0.00005
Cl20 0.00002 0.00070 -0.00002
Cl21 0.00016 -0.00128 0.00028
Cl22 0.00001 0.00072 0.00029
Cl23 -0.00023 -0.00131 0.00015
Cl24 -0.00018 0.00015 -0.00218
As1 0.00607 0.01563 0.00710
As2 -0.02386 0.03606 -0.00139
As3 0.00131 -0.00414 0.00018
As4 -0.00074 -0.00289 0.00046
As5 0.00268 0.00569 0.00047
As6 0.00151 -0.00500 0.00030
Ba1 0.00003 0.00131 0.00053
Ba2 -0.00131 0.00036 -0.00137
Ba3 0.00013 -0.00207 -0.00112
Ba4 0.00170 0.00773 -0.00349
Ba5 -0.00025 -0.00054 -0.00024
Ba6 -0.00004 0.00107 -0.00013
Ba7 0.00027 0.00205 0.00135
Ba8 0.00008 0.00131 0.00114
Ba9 0.00027 -0.00106 0.00042
Ba10 -0.00002 0.00084 -0.00070
Ba11 -0.00050 -0.00198 0.00557
Ba12 0.00012 0.00291 -0.00158

Mg2 moved by -0.00011 -0.01500 0.00000; energy -140497.123567
Be1 -0.00025 -0.00526 0.00105
Be2 -0.00160 -0.00205 -0.00074
Mg1 0.00132 0.00666 0.00224
Mg2 -0.02517 0.07820 -0.00013
Mg3 -0.00256 0.00259 -0.00078
Mg4 0.00885 -0.00720 -0.00916
Mg5 0.00035 -0.00448 0.00029
Mg6 -0.00193 -0.00006 -0.00064
Mg7 0.00050 -0.00446 0.00312
Cl1 0.00261 -0.00899 0.00904
Cl2 -0.00027 0.00053 -0.00060
Cl3 -0.00018 -0.00034 0.00014
Cl4 0.00002 -0.00024 0.00005
Cl5 -0.00007 0.00036 -0.00026
Cl6 0.00028 0.00079 -0.00047
Cl7 -0.00045 0.00015 -0.00126
Cl8 0.00100 -0.00085 -0.00031
Cl9 -0.00001 0.00045 0.00066
Cl10 -0.00051 -0.00056 0.00107
Cl11 -0.00005 -0.00015 -0.00013
Cl12 0.00024 -0.00016 -0.00007
Cl13 -0.00022 -0.00011 -0.00009
Cl14 0.00020 0.00039 0.00071
Cl15 0.00025 -0.00126 0.00077
Cl16 -0.00031 0.00090 -0.00049
Cl17 -0.00003 0.00193 0.00022
Cl18 -0.00003 -0.00011 -0.00070
Cl19 0.00006 -0.00008 -0.00046
Cl20 0.00014 0.00038 -0.00030
Cl21 -0.00046 -0.00013 0.00021
Cl22 0.00025 -0.00067 -0.00029
Cl23 0.00027 -0.00018 0.00012
Cl24 -0.00066 -0.00004 0.00157
As1 -0.00471 -0.01486 -0.00532
As2 0.02605 -0.03759 0.00094
As3 -0.00062 0.00362 -0.00080
As4 0.00134 0.00167 0.00042
As5 -0.00183 -0.00513 0.00103
As6 -0.00077 0.00491 0.00016
Ba1 0.00003 0.00067 0.00065
Ba2 0.00044 -0.00032 0.00192
Ba3 -0.00008 -0.00032 0.00014
Ba4 -0.00140 -0.00691 0.00369
Ba5 -0.00013 -0.00005 -0.00067
Ba6 -0.00013 -0.00043 0.00004
Ba7 0.00041 -0.00233 -0.00038
Ba8 -0.00033 0.00020 -0.00275
Ba9 0.00017 -0.00039 0.00065
Ba10 0.00009 0.00011 0.00055
Ba11 -0.00048 0.00146 -0.00447
Ba12 0.00039 -0.00030 -0.00017

Mg2 moved by 0.00085 0.00014 0.01498; energy -140497.123590
Be1 0.00177 0.00222 0.00075
Be2 -0.00044 0.00064 0.00024
Mg1 0.01008 -0.00433 0.00780
Mg2 0.00216 -0.00136 -0.07350
Mg3 0.00226 -0.00015 -0.00940
Mg4 -0.00471 0.00769 0.00109
Mg5 -0.00011 -0.00031 -0.00048
Mg6 0.00232 0.00027 -0.00498
Mg7 -0.00043 0.00030 0.00129
Cl1 0.00618 -0.00667 0.02826
Cl2 -0.00059 0.00051 -0.00032
Cl3 -0.00007 -0.00022 -0.00092
Cl4 0.00004 -0.00039 -0.00058
Cl5 -0.00003 0.00046 -0.00099
Cl6 -0.00008 0.00094 0.00046
Cl7 0.00035 -0.00017 -0.00026
Cl8 0.00181 0.00144 0.00316
Cl9 -0.00024 -0.00035 0.00016
Cl10 0.00073 -0.00079 -0.00015
Cl11 -0.00006 -0.00029 -0.00076
Cl12 0.00012 0.00012 -0.00120
Cl13 -0.00009 0.00013 -0.00121
Cl14 0.00052 -0.00066 0.00008
Cl15 -0.00052 0.00026 -0.00036
Cl16 0.00017 0.00203 0.00025
Cl17 0.00026 0.00087 0.00121
Cl18 -0.00019 0.00022 -0.00152
Cl19 0.00009 0.00019 -0.00122
Cl20 0.00012 0.00053 -0.00107
Cl21 -0.00008 -0.00079 -0.00045
Cl22 0.00010 -0.00074 -0.00179
Cl23 0.00000 -0.00086 -0.00057
Cl24 -0.00303 -0.00217 0.00154
As1 0.00645 0.00665 0.01130
As2 0.00535 -0.00291 0.00674
As3 0.00030 0.00011 0.00012
As4 -0.00158 -0.00158 0.00379
As5 -0.02452 0.00066 0.01968
As6 0.00014 -0.00214 -0.00028
Ba1 0.00004 0.00090 0.00232
Ba2 0.00239 -0.00218 0.00497
Ba3 -0.00025 -0.00131 0.00172
Ba4 -0.00315 -0.00746 -0.00493
Ba5 -0.00005 0.00042 0.00100
Ba6 -0.00027 -0.00008 0.00070
Ba7 0.00053 0.00048 -0.00222
Ba8 -0.00002 0.00132 0.00135
Ba9 0.00007 -0.00081 0.00276
Ba10 0.00012 0.00052 0.00140
Ba11 -0.00402 0.00742 0.00514
Ba12 0.00005 0.00142 -0.00013

Mg2 moved by -0.00085 -0.00014 -0.01498; energy -140497.123586
Be1 -0.00196 -0.00207 -0.00069
Be2 -0.00119 0.00043 -0.00072
Mg1 -0.01042 0.00248 -0.00847
Mg2 0.00054 -0.00197 0.07527
Mg3 -0.00273 0.00082 0.00857
Mg4 0.00460 -0.00748 -0.00290
Mg5 0.00108 0.00128 0.00087
Mg6 -0.00349 0.00009 0.00458
Mg7 -0.00080 -0.00066 0.00000
Cl1 -0.00747 0.00682 -0.03118
Cl2 -0.00028 0.00003 0.00101
Cl3 0.00000 0.00052 0.00105
Cl4 -0.00006 -0.00040 0.00072
Cl5 0.00000 0.00061 0.00090
Cl6 0.00018 -0.00063 -0.00074
Cl7 0.00004 -0.00001 0.00018
Cl8 -0.00113 -0.00082 -0.00282
Cl9 0.00026 0.00066 0.00034
Cl10 -0.00024 0.00031 0.00164
Cl11 0.00002 -0.00032 0.00056
Cl12 0.00005 0.00014 0.00078
Cl13 -0.00003 0.00013 0.00072
Cl14 -0.00022 0.00088 0.00048
Cl15 0.00041 0.00005 0.00162
Cl16 -0.00021 -0.00193 -0.00029
Cl17 -0.00040 -0.00103 -0.00204
Cl18 0.00041 -0.00071 0.00061
Cl19 -0.00016 -0.00055 0.00071
Cl20 0.00005 0.00055 0.00075
Cl21 -0.00022 -0.00062 0.00095
Cl22 0.00016 0.00080 0.00180
Cl23 0.00004 -0.00063 0.00084
Cl24 0.00221 0.00230 -0.00218
As1 -0.00558 -0.00644 -0.01001
As2 -0.00497 0.00317 -0.00753
As3 0.00034 -0.00064 -0.00075
As4 0.00216 0.00035 -0.00291
As5 0.02443 -0.00008 -0.01790
As6 0.00059 0.00205 0.00074
Ba1 0.00003 0.00109 -0.00115
Ba2 -0.00327 0.00223 -0.00446
Ba3 0.00030 -0.00107 -0.00271
Ba4 0.00342 0.00821 0.00525
Ba5 -0.00033 -0.00101 -0.00192
Ba6 0.00010 0.00073 -0.00079
Ba7 0.00014 -0.00077 0.00321
Ba8 -0.00023 0.00018 -0.00297
Ba9 0.00037 -0.00063 -0.00170
Ba10 -0.00004 0.00043 -0.00156
Ba11 0.00307 -0.00806 -0.00412
Ba12 0.00046 0.00119 -0.00161

Mg3 moved by 0.01500 0.00000 0.00000; energy -140497.123620
Be1 -0.00565 -0.00813 -0.00001
Be2 -0.00236 0.00228 0.00198
Mg1 -0.00526 0.00557 -0.00693
Mg2 0.01150 0.00135 0.00161
Mg3 -0.06967 -0.00064 -0.03303
Mg4 0.01530 0.00731 0.01007
Mg5 0.00197 0.00093 0.00017
Mg6 -0.00367 -0.00327 -0.00228
Mg7 -0.00231 -0.00057 0.00010
Cl1 -0.00421 0.00010 0.00087
Cl2 -0.00070 0.00048 0.00017
Cl3 -0.00007 -0.00021 -0.00054
Cl4 0.00003 -0.00031 0.00003
Cl5 -0.00013 0.00052 -0.00027
Cl6 0.00046 0.00091 -0.00024
Cl7 0.00064 0.00054 -0.00051
Cl8 0.00962 0.00451 0.01765
Cl9 -0.00017 0.00010 0.00041
Cl10 -0.00170 -0.00059 0.00083
Cl11 -0.00005 -0.00023 -0.00012
Cl12 0.00034 -0.00019 -0.00005
Cl13 -0.00030 -0.00015 -0.00019
Cl14 0.00025 0.00013 0.00046
Cl15 0.00148 -0.00089 0.00097
Cl16 -0.00043 0.00008 -0.00001
Cl17 -0.00029 0.00007 -0.00051
Cl18 0.00007 -0.00015 -0.00055
Cl19 0.00010 -0.00007 -0.00040
Cl20 0.00022 0.00050 -0.00041
Cl21 -0.00037 -0.00032 0.00020
Cl22 0.00020 -0.00006 0.00017
Cl23 0.00025 -0.00024 0.00010
Cl24 0.00012 0.00029 0.00049
As1 0.01562 -0.00299 -0.00722
As2 0.00050 -0.00255 0.00039
As3 0.00055 -0.00048 -0.00070
As4 0.01243 0.01419 -0.00049
As5 0.01679 -0.01278 0.01393
As6 0.00277 0.00050 -0.00055
Ba1 0.00001 0.00084 0.00063
Ba2 -0.00255 -0.00054 0.00036
Ba3 0.00041 -0.00067 0.00136
Ba4 0.00717 -0.00557 0.00464
Ba5 -0.00033 -0.00015 -0.00039
Ba6 0.00004 0.00008 -0.00003
Ba7 0.00046 -0.00009 -0.00072
Ba8 -0.00102 0.00013 -0.00271
Ba9 0.00036 -0.00053 0.00070
Ba10 0.00001 0.00024 0.00028
Ba11 0.00105 0.00010 0.00054
Ba12 0.00051 0.00062 -0.00022

Mg3 moved by -0.01500 0.00000 0.00000; energy -140497.123623
Be1 0.00555 0.00826 -0.00003
Be2 0.00079 -0.00121 -0.00247
Mg1 0.00469 -0.00742 0.00617
Mg2 -0.00994 -0.00313 -0.00213
Mg3 0.06993 0.00102 0.03076
Mg4 -0.01514 -0.00701 -0.01153
Mg5 -0.00102 0.00003 0.00022
Mg6 0.00245 0.00367 0.00183
Mg7 0.00109 0.00021 0.00122
Cl1 0.00361 -0.00099 -0.00123
Cl2 -0.00017 0.00005 0.00052
Cl3 0.00000 0.00050 0.00066
Cl4 -0.00004 -0.00048 0.00010
Cl5 0.00010 0.00055 0.00017
Cl6 -0.00035 -0.00059 -0.00004
Cl7 -0.00026 -0.00071 0.00042
Cl8 -0.00883 -0.00393 -0.01757
Cl9 0.00019 0.00020 0.00009
Cl10 0.00216 0.00010 0.00066
Cl11 0.00001 -0.00039 -0.00007
Cl12 -0.00017 0.00045 -0.00038
Cl13 0.00018 0.00041 -0.00031
Cl14 0.00005 0.00008 0.00009
Cl15 -0.00158 0.00121 0.00024
Cl16 0.00040 0.00001 -0.00003
Cl17 0.00015 -0.00023 -0.00030
Cl18 0.00015 -0.00033 -0.00037
Cl19 -0.00017 -0.00029 -0.00010
Cl20 -0.00005 0.00059 0.00009
Cl21 0.00006 -0.00109 0.00029
Cl22 0.00006 0.00012 -0.00016
Cl23 -0.00020 -0.00125 0.00017
Cl24 -0.00096 -0.00018 -0.00111
As1 -0.01611 0.00325 0.00925
As2 0.00010 0.00255 -0.00109
As3 0.00007 -0.00002 0.00008
As4 -0.01198 -0.01519 0.00141
As5 -0.01598 0.01290 -0.01167
As6 -0.00204 -0.00061 0.00100
Ba1 0.00006 0.00115 0.00055
Ba2 0.00163 0.00058 0.00017
Ba3 -0.00035 -0.00171 -0.00236
Ba4 -0.00694 0.00642 -0.00442
Ba5 -0.00005 -0.00044 -0.00053
Ba6 -0.00021 0.00057 -0.00006
Ba7 0.00022 -0.00019 0.00170
Ba8 0.00076 0.00136 0.00111
Ba9 0.00008 -0.00091 0.00037
Ba10 0.00006 0.00071 -0.00042
Ba11 -0.00202 -0.00066 0.00057
Ba12 -0.00001 0.00200 -0.00152

Mg3 moved by 0.00011 0.01500 0.00000; energy -140497.123408
Be1 -0.00875 0.00985 0.00848
Be2 -0.00206 0.00595 0.00044
Mg1 0.00599 0.00173 -0.01005
Mg2 -0.00130 -0.00306 -0.00064
Mg3 -0.00243 -0.09899 0.00141
Mg4 0.00506 -0.00596 0.00562
Mg5 0.00143 0.00391 -0.00014
Mg6 -0.00343 0.01264 -0.00175
Mg7 -0.00165 0.00249 0.00002
Cl1 0.00016 0.00154 -0.00049
Cl2 -0.00038 -0.00074 0.00042
Cl3 0.00005 -0.00002 -0.00037
Cl4 0.00005 -0.00055 0.00007
Cl5 0.00011 0.00040 0.00007
Cl6 0.00016 0.00069 0.00116
Cl7 0.00022 -0.00091 -0.00023
Cl8 0.00512 0.00770 0.01267
Cl9 -0.00010 -0.00043 0.00036
Cl10 0.00034 0.00180 -0.00045
Cl11 -0.00007 -0.00045 -0.00009
Cl12 0.00004 0.00048 -0.00030
Cl13 -0.00002 0.00051 -0.00035
Cl14 0.00031 -0.00045 0.00043
Cl15 -0.00108 0.00082 0.00081
Cl16 -0.00009 0.00024 0.00119
Cl17 -0.00023 -0.00135 -0.00032
Cl18 0.00007 0.00006 -0.00048
Cl19 0.00004 0.00013 -0.00029
Cl20 -0.00007 0.00038 -0.00005
Cl21 -0.00013 -0.00071 -0.00016
Cl22 0.00008 -0.00003 -0.00028
Cl23 0.00004 -0.00079 -0.00028
Cl24 -0.00003 -0.00169 -0.00073
As1 -0.00255 0.00686 0.00236
As2 -0.00046 -0.00483 0.00098
As3 0.00020 -0.00481 0.00011
As4 0.01675 0.04388 -0.00100
As5 -0.01017 0.02105 -0.01237
As6 0.00364 -0.00375 -0.00136
Ba1 0.00003 0.00077 0.00088
Ba2 -0.00139 -0.00194 0.00108
Ba3 -0.00004 -0.00110 -0.00234
Ba4 -0.00393 0.00107 -0.00543
Ba5 -0.00022 0.00021 -0.00041
Ba6 -0.00008 0.00057 -0.00064
Ba7 0.00037 0.00275 -0.00158
Ba8 -0.00003 0.00000 0.00026
Ba9 0.00025 -0.00104 0.00078
Ba10 -0.00001 0.00104 0.00006
Ba11 -0.00013 0.00129 0.00169
Ba12 0.00033 0.00274 0.00124

Mg3 moved by -0.00011 -0.01500 0.00000; energy -140497.123412
Be1 0.00842 -0.00936 -0.00827
Be2 0.00053 -0.00482 -0.00097
Mg1 -0.00667 -0.00357 0.00946
Mg2 0.00286 0.00140 0.00002
Mg3 0.00030 0.09690 -0.00336
Mg4 -0.00515 0.00604 -0.00742
Mg5 -0.00049 -0.00298 0.00051
Mg6 0.00233 -0.01258 0.00134
Mg7 0.00045 -0.00286 0.00130
Cl1 -0.00068 -0.00247 0.00008
Cl2 -0.00048 0.00127 0.00026
Cl3 -0.00012 0.00031 0.00048
Cl4 -0.00007 -0.00025 0.00007
Cl5 -0.00015 0.00067 -0.00017
Cl6 -0.00005 -0.00037 -0.00142
Cl7 0.00016 0.00073 0.00014
Cl8 -0.00438 -0.00685 -0.01226
Cl9 0.00012 0.00073 0.00015
Cl10 0.00013 -0.00229 0.00192
Cl11 0.00003 -0.00017 -0.00011
Cl12 0.00013 -0.00022 -0.00012
Cl13 -0.00010 -0.00025 -0.00015
Cl14 -0.00001 0.00066 0.00012
Cl15 0.00098 -0.00051 0.00042
Cl16 0.00005 -0.00014 -0.00123
Cl17 0.00009 0.00120 -0.00049
Cl18 0.00016 -0.00054 -0.00044
Cl19 -0.00010 -0.00048 -0.00022
Cl20 0.00024 0.00070 -0.00027
Cl21 -0.00018 -0.00069 0.00065
Cl22 0.00018 0.00008 0.00029
Cl23 0.00000 -0.00070 0.00055
Cl24 -0.00083 0.00179 0.00011
As1 0.00331 -0.00695 -0.00115
As2 0.00110 0.00491 -0.00169
As3 0.00043 0.00436 -0.00073
As4 -0.01515 -0.04241 0.00203
As5 0.01129 -0.02080 0.01472
As6 -0.00289 0.00367 0.00181
Ba1 0.00004 0.00121 0.00030
Ba2 0.00048 0.00196 -0.00052
Ba3 0.00009 -0.00129 0.00135
Ba4 0.00415 -0.00037 0.00567
Ba5 -0.00016 -0.00080 -0.00051
Ba6 -0.00009 0.00007 0.00054
Ba7 0.00031 -0.00303 0.00255
Ba8 -0.00023 0.00149 -0.00186
Ba9 0.00019 -0.00041 0.00029
Ba10 0.00009 -0.00009 -0.00020
Ba11 -0.00086 -0.00180 -0.00059
Ba12 0.00017 -0.00012 -0.00297

Mg3 moved by 0.00085 0.00014 0.01498; energy -140497.123314
Be1 -0.00050 0.00859 0.00131
Be2 0.00043 0.00040 0.00238
Mg1 -0.00699 -0.01094 0.01008
Mg2 0.00334 -0.00044 -0.00929
Mg3 -0.03536 0.00304 -0.10804
Mg4 0.00835 0.00678 0.00557
Mg5 0.00056 -0.00006 -0.00060
Mg6 -0.00247 0.00023 -0.00718
Mg7 -0.00108 -0.00040 0.00096
Cl1 0.00040 -0.00153 0.00411
Cl2 -0.00061 0.00042 -0.00020
Cl3 -0.00007 -0.00091 -0.00218
Cl4 0.00004 -0.00037 -0.00066
Cl5 -0.00004 0.00048 -0.00103
Cl6 -0.00008 0.00251 0.00024
Cl7 0.00027 0.00010 -0.00068
Cl8 0.01808 0.01196 0.04941
Cl9 -0.00042 -0.00047 0.00022
Cl10 0.00078 -0.00127 -0.00030
Cl11 -0.00006 -0.00026 -0.00081
Cl12 0.00013 0.00012 -0.00136
Cl13 -0.00009 0.00011 -0.00136
Cl14 0.00053 -0.00037 0.00037
Cl15 0.00020 0.00032 -0.00084
Cl16 0.00027 0.00124 0.00083
Cl17 -0.00014 0.00041 0.00100
Cl18 -0.00013 0.00028 -0.00170
Cl19 0.00028 0.00033 -0.00143
Cl20 0.00013 0.00049 -0.00127
Cl21 -0.00007 -0.00086 -0.00053
Cl22 0.00029 -0.00063 -0.00099
Cl23 0.00001 -0.00086 -0.00064
Cl24 -0.00003 -0.00169 0.00196
As1 -0.00759 0.00085 0.01294
As2 0.00052 0.00104 0.00321
As3 -0.00007 0.00124 -0.00025
As4 0.00048 -0.00194 0.00752
As5 0.01650 -0.01503 0.02714
As6 -0.00008 -0.00118 -0.00015
Ba1 0.00001 0.00086 0.00261
Ba2 -0.00431 -0.00271 0.00731
Ba3 0.00018 -0.00141 0.00191
Ba4 0.00636 -0.00733 -0.00510
Ba5 -0.00041 0.00063 0.00105
Ba6 0.00020 -0.00036 0.00085
Ba7 0.00008 0.00042 -0.00303
Ba8 -0.00024 0.00154 0.00159
Ba9 0.00042 -0.00080 0.00314
Ba10 0.00003 0.00051 0.00158
Ba11 0.00183 0.00569 0.00071
Ba12 0.00016 0.00119 -0.00038

Mg3 moved by -0.00085 -0.00014 -0.01498; energy -140497.123313
Be1 0.00027 -0.00836 -0.00134
Be2 -0.00206 0.00069 -0.00287
Mg1 0.00622 0.00887 -0.01067
Mg2 -0.00175 -0.00127 0.00870
Mg3 0.03631 -0.00029 0.10996
Mg4 -0.00818 -0.00656 -0.00727
Mg5 0.00041 0.00103 0.00100
Mg6 0.00124 0.00018 0.00674
Mg7 -0.00015 0.00004 0.00035
Cl1 -0.00094 0.00062 -0.00455
Cl2 -0.00026 0.00011 0.00089
Cl3 0.00001 0.00121 0.00230
Cl4 -0.00006 -0.00043 0.00080
Cl5 0.00001 0.00059 0.00094
Cl6 0.00018 -0.00221 -0.00051
Cl7 0.00011 -0.00027 0.00059
Cl8 -0.01902 -0.01240 -0.05281
Cl9 0.00044 0.00078 0.00028
Cl10 -0.00030 0.00078 0.00179
Cl11 0.00002 -0.00036 0.00061
Cl12 0.00004 0.00014 0.00094
Cl13 -0.00002 0.00015 0.00087
Cl14 -0.00022 0.00059 0.00018
Cl15 -0.00029 -0.00001 0.00208
Cl16 -0.00031 -0.00115 -0.00087
Cl17 0.00000 -0.00057 -0.00182
Cl18 0.00035 -0.00077 0.00079
Cl19 -0.00034 -0.00069 0.00094
Cl20 0.00003 0.00059 0.00095
Cl21 -0.00024 -0.00055 0.00103
Cl22 -0.00004 0.00068 0.00099
Cl23 0.00004 -0.00063 0.00091
Cl24 -0.00082 0.00181 -0.00259
As1 0.00793 -0.00083 -0.01156
As2 0.00006 -0.00106 -0.00391
As3 0.00070 -0.00175 -0.00038
As4 -0.00001 0.00038 -0.00664
As5 -0.01523 0.01483 -0.02481
As6 0.00081 0.00108 0.00061
Ba1 0.00006 0.00112 -0.00144
Ba2 0.00343 0.00276 -0.00683
Ba3 -0.00012 -0.00099 -0.00291
Ba4 -0.00611 0.00808 0.00544
Ba5 0.00003 -0.00121 -0.00197
Ba6 -0.00038 0.00101 -0.00095
Ba7 0.00060 -0.00069 0.00401
Ba8 -0.00002 -0.00004 -0.00319
Ba9 0.00001 -0.00065 -0.00208
Ba10 0.00004 0.00044 -0.00174
Ba11 -0.00282 -0.00625 0.00039
Ba12 0.00034 0.00142 -0.00136

Mg4 moved by 0.01500 0.00000 0.00000; energy -140497.123578
Be1 0.00792 0.00462 -0.00091
Be2 0.00202 -0.00224 -0.00267
Mg1 0.00298 -0.00411 0.00114
Mg2 -0.00233 -0.00982 -0.00472
Mg3 0.01491 0.00527 0.00681
Mg4 -0.07602 0.00571 0.00295
Mg5 -0.00082 0.00027 0.00014
Mg6 0.00170 0.00059 0.00065
Mg7 0.00068 0.00037 0.00083
Cl1 0.00053 -0.00015 0.00018
Cl2 -0.00020 0.00035 0.00037
Cl3 -0.00004 0.00022 0.00017
Cl4 -0.00003 -0.00039 0.00005
Cl5 0.00002 0.00055 -0.00004
Cl6 -0.00048 -0.00011 -0.00030
Cl7 -0.00018 -0.00025 0.00006
Cl8 -0.00080 0.00041 0.00156
Cl9 0.00019 0.00025 0.00010
Cl10 0.00552 -0.00323 -0.01093
Cl11 -0.00001 -0.00030 -0.00013
Cl12 -0.00020 0.00020 -0.00041
Cl13 0.00041 -0.00002 -0.00011
Cl14 -0.00001 0.00022 0.00015
Cl15 -0.00099 0.00086 -0.00057
Cl16 0.00057 -0.00016 0.00006
Cl17 0.00009 -0.00006 -0.00003
Cl18 0.00014 -0.00031 -0.00046
Cl19 -0.00006 -0.00024 -0.00022
Cl20 0.00003 0.00059 -0.00020
Cl21 0.00036 -0.00062 0.00033
Cl22 0.00015 0.00008 0.00007
Cl23 -0.00029 -0.00094 0.00006
Cl24 -0.00050 0.00010 -0.00078
As1 0.03369 -0.00663 -0.00307
As2 0.00087 0.00186 0.00017
As3 -0.00032 -0.00010 0.00046
As4 0.00578 -0.00821 0.01139
As5 0.00550 0.01258 0.00052
As6 -0.00204 -0.00145 0.00047
Ba1 0.00011 0.00097 0.00025
Ba2 -0.00036 0.00036 0.00011
Ba3 -0.00022 -0.00086 -0.00098
Ba4 0.00074 0.00318 -0.00547
Ba5 -0.00017 -0.00042 -0.00038
Ba6 -0.00007 0.00037 0.00002
Ba7 0.00010 -0.00086 0.00158
Ba8 0.00215 0.00170 0.00194
Ba9 0.00016 -0.00068 0.00054
Ba10 0.00000 0.00034 -0.00002
Ba11 -0.00062 -0.00061 0.00018
Ba12 -0.00059 0.00074 -0.00093

Mg4 moved by -0.01500 0.00000 0.00000; energy -140497.123592
Be1 -0.00807 -0.00443 0.00086
Be2 -0.00365 0.00329 0.00216
Mg1 -0.00356 0.00224 -0.00190
Mg2 0.00383 0.00807 0.00409
Mg3 -0.01553 -0.00472 -0.00793
Mg4 0.07331 -0.00498 -0.00330
Mg5 0.00177 0.00069 0.00024
Mg6 -0.00290 -0.00022 -0.00109
Mg7 -0.00190 -0.00072 0.00049
Cl1 -0.00104 -0.00077 -0.00059
Cl2 -0.00067 0.00019 0.00031
Cl3 -0.00002 0.00008 -0.00004
Cl4 0.00001 -0.00041 0.00009
Cl5 -0.00006 0.00052 -0.00005
Cl6 0.00058 0.00042 0.00003
Cl7 0.00056 0.00007 -0.00015
Cl8 0.00149 0.00023 -0.00120
Cl9 -0.00017 0.00005 0.00040
Cl10 -0.00482 0.00265 0.01208
Cl11 -0.00003 -0.00032 -0.00007
Cl12 0.00036 0.00005 -0.00002
Cl13 -0.00053 0.00027 -0.00039
Cl14 0.00032 0.00000 0.00040
Cl15 0.00089 -0.00054 0.00178
Cl16 -0.00061 0.00026 -0.00010
Cl17 -0.00023 -0.00009 -0.00078
Cl18 0.00009 -0.00018 -0.00046
Cl19 0.00000 -0.00012 -0.00028
Cl20 0.00013 0.00049 -0.00012
Cl21 -0.00066 -0.00079 0.00016
Cl22 0.00011 -0.00002 -0.00006
Cl23 0.00032 -0.00054 0.00021
Cl24 -0.00035 0.00000 0.00015
As1 -0.03035 0.00610 0.00393
As2 -0.00029 -0.00186 -0.00085
As3 0.00094 -0.00043 -0.00108
As4 -0.00534 0.00730 -0.01086
As5 -0.00485 -0.01218 0.00114
As6 0.00274 0.00134 0.00000
Ba1 -0.00004 0.00101 0.00092
Ba2 -0.00053 -0.00031 0.00042
Ba3 0.00027 -0.00151 -0.00001
Ba4 -0.00046 -0.00243 0.00572
Ba5 -0.00021 -0.00017 -0.00054
Ba6 -0.00010 0.00028 -0.00012
Ba7 0.00057 0.00059 -0.00061
Ba8 -0.00239 -0.00019 -0.00348
Ba9 0.00027 -0.00076 0.00052
Ba10 0.00007 0.00060 -0.00013
Ba11 -0.00037 0.00006 0.00093
Ba12 0.00109 0.00184 -0.00081

Mg4 moved by 0.00011 0.01500 0.00000; energy -140497.123567
Be1 -0.00344 -0.00330 0.00299
Be2 -0.00045 0.00413 -0.00116
Mg1 0.00454 -0.00159 -0.00170
Mg2 -0.00924 0.00644 0.00767
Mg3 0.00704 -0.00564 0.00596
Mg4 0.00550 -0.07682 -0.02191
Mg5 0.00046 0.00337 -0.00047
Mg6 -0.00001 0.00538 0.00204
Mg7 -0.00041 0.00307 0.00012
Cl1 0.00019 0.00085 -0.00175
Cl2 -0.00045 -0.00098 0.00056
Cl3 0.00001 0.00025 -0.00018
Cl4 -0.00001 -0.00061 -0.00002
Cl5 0.00012 0.00049 0.00016
Cl6 0.00032 0.00011 0.00084
Cl7 0.00012 -0.00146 0.00042
Cl8 0.00015 0.00187 -0.00047
Cl9 0.00000 -0.00022 0.00015
Cl10 -0.00228 0.00945 0.01916
Cl11 -0.00002 -0.00052 -0.00019
Cl12 0.00046 0.00080 -0.00084
Cl13 -0.00039 0.00085 -0.00067
Cl14 0.00018 -0.00027 0.00016
Cl15 -0.00098 0.00083 0.00198
Cl16 -0.00014 0.00006 0.00044
Cl17 -0.00005 -0.00109 -0.00040
Cl18 0.00011 -0.00010 -0.00056
Cl19 -0.00005 -0.00004 -0.00036
Cl20 -0.00006 0.00048 0.00010
Cl21 -0.00031 -0.00104 -0.00025
Cl22 0.00007 0.00011 -0.00032
Cl23 0.00017 -0.00112 -0.00029
Cl24 -0.00039 -0.00126 -0.00156
As1 -0.00475 0.00985 0.00148
As2 -0.00101 -0.00313 -0.00106
As3 -0.00043 -0.00402 0.00084
As4 -0.00437 0.01360 -0.01290
As5 0.00979 0.03700 0.00337
As6 0.00022 -0.00224 0.00018
Ba1 0.00006 0.00114 0.00146
Ba2 -0.00024 -0.00096 0.00060
Ba3 -0.00009 -0.00199 -0.00414
Ba4 0.00055 -0.00100 -0.00271
Ba5 -0.00018 0.00000 -0.00031
Ba6 -0.00018 0.00068 -0.00018
Ba7 0.00062 0.00178 0.00004
Ba8 -0.00027 -0.00110 -0.00056
Ba9 0.00017 -0.00125 0.00084
Ba10 0.00007 0.00138 -0.00027
Ba11 -0.00070 0.00022 0.00168
Ba12 -0.00005 0.00757 0.00198

Mg4 moved by -0.00011 -0.01500 0.00000; energy -140497.123552
Be1 0.00326 0.00344 -0.00299
Be2 -0.00117 -0.00308 0.00062
Mg1 -0.00518 -0.00027 0.00094
Mg2 0.01099 -0.00833 -0.00848
Mg3 -0.00750 0.00639 -0.00680
Mg4 -0.00405 0.07951 0.02097
Mg5 0.00051 -0.00240 0.00085
Mg6 -0.00120 -0.00506 -0.00245
Mg7 -0.00083 -0.00341 0.00119
Cl1 -0.00072 -0.00178 0.00134
Cl2 -0.00042 0.00152 0.00012
Cl3 -0.00008 0.00005 0.00031
Cl4 -0.00001 -0.00018 0.00016
Cl5 -0.00015 0.00058 -0.00026
Cl6 -0.00022 0.00020 -0.00112
Cl7 0.00026 0.00129 -0.00051
Cl8 0.00057 -0.00122 0.00083
Cl9 0.00002 0.00053 0.00035
Cl10 0.00276 -0.01016 -0.01769
Cl11 -0.00003 -0.00010 -0.00001
Cl12 -0.00029 -0.00055 0.00041
Cl13 0.00027 -0.00060 0.00018
Cl14 0.00012 0.00049 0.00039
Cl15 0.00090 -0.00053 -0.00076
Cl16 0.00010 0.00004 -0.00048
Cl17 -0.00009 0.00093 -0.00042
Cl18 0.00011 -0.00039 -0.00036
Cl19 -0.00001 -0.00032 -0.00014
Cl20 0.00023 0.00060 -0.00042
Cl21 0.00001 -0.00036 0.00074
Cl22 0.00019 -0.00006 0.00033
Cl23 -0.00013 -0.00036 0.00057
Cl24 -0.00046 0.00137 0.00095
As1 0.00523 -0.00988 -0.00023
As2 0.00158 0.00312 0.00037
As3 0.00105 0.00348 -0.00145
As4 0.00457 -0.01458 0.01333
As5 -0.01026 -0.03886 -0.00198
As6 0.00046 0.00215 0.00030
Ba1 0.00000 0.00084 -0.00030
Ba2 -0.00064 0.00101 -0.00007
Ba3 0.00014 -0.00040 0.00319
Ba4 -0.00028 0.00171 0.00300
Ba5 -0.00020 -0.00059 -0.00061
Ba6 0.00000 -0.00003 0.00009
Ba7 0.00005 -0.00206 0.00093
Ba8 0.00002 0.00259 -0.00106
Ba9 0.00026 -0.00019 0.00022
Ba10 0.00000 -0.00043 0.00012
Ba11 -0.00030 -0.00078 -0.00057
Ba12 0.00055 -0.00489 -0.00364

Mg4 moved by 0.00085 0.00014 0.01498; energy -140497.123252
Be1 0.00328 -0.00011 -0.00297
Be2 -0.00032 -0.00371 -0.00346
Mg1 0.00114 -0.00093 -0.00213
Mg2 -0.00322 0.00705 0.00168
Mg3 0.01137 0.00696 0.00576
Mg4 -0.00015 -0.02299 -0.11890
Mg5 0.00024 -0.00003 0.00041
Mg6 -0.00064 -0.00062 0.00112
Mg7 -0.00052 -0.00050 -0.00045
Cl1 -0.00014 -0.00146 -0.00082
Cl2 -0.00086 0.00019 0.00111
Cl3 -0.00009 0.00022 -0.00075
Cl4 -0.00014 -0.00062 -0.00068
Cl5 0.00004 0.00084 -0.00047
Cl6 0.00018 0.00012 -0.00122
Cl7 0.00052 -0.00028 0.00172
Cl8 0.00008 -0.00019 0.00015
Cl9 0.00004 0.00027 -0.00056
Cl10 -0.01030 0.01860 0.07347
Cl11 0.00012 -0.00053 -0.00089
Cl12 0.00090 0.00087 -0.00207
Cl13 -0.00085 0.00087 -0.00221
Cl14 0.00013 0.00020 -0.00053
Cl15 -0.00023 0.00092 0.00273
Cl16 -0.00002 0.00013 -0.00122
Cl17 0.00000 0.00031 -0.00066
Cl18 0.00011 -0.00030 -0.00156
Cl19 -0.00006 -0.00025 -0.00134
Cl20 0.00010 0.00084 -0.00055
Cl21 -0.00084 -0.00250 -0.00017
Cl22 0.00017 0.00005 -0.00089
Cl23 0.00092 -0.00307 -0.00064
Cl24 -0.00045 0.00032 -0.00024
As1 -0.00311 0.00080 0.00756
As2 0.00053 0.00038 -0.00059
As3 0.00090 0.00149 0.00092
As4 0.00814 -0.01133 0.02133
As5 0.00010 0.00239 0.00740
As6 -0.00285 0.00198 0.00466
Ba1 0.00012 0.00205 0.00394
Ba2 -0.00024 0.00026 0.00225
Ba3 -0.00064 -0.00700 0.00024
Ba4 -0.00330 -0.00113 0.00578
Ba5 -0.00018 -0.00029 0.00099
Ba6 -0.00011 0.00037 0.00182
Ba7 0.00020 -0.00121 0.00257
Ba8 -0.00047 0.00140 -0.00112
Ba9 0.00021 -0.00145 0.00267
Ba10 0.00005 0.00158 -0.00025
Ba11 -0.00070 -0.00002 0.00178
Ba12 0.00085 0.00907 -0.00471

Mg4 moved by -0.00085 -0.00014 -0.01498; energy -140497.123299
Be1 -0.00343 0.00023 0.00298
Be2 -0.00130 0.00476 0.00294
Mg1 -0.00175 -0.00091 0.00135
Mg2 0.00486 -0.00886 -0.00223
Mg3 -0.01206 -0.00636 -0.00667
Mg4 0.00198 0.02070 0.11296
Mg5 0.00073 0.00099 -0.00002
Mg6 -0.00058 0.00096 -0.00156
Mg7 -0.00071 0.00015 0.00176
Cl1 -0.00039 0.00056 0.00042
Cl2 0.00000 0.00035 -0.00043
Cl3 0.00002 0.00008 0.00087
Cl4 0.00012 -0.00018 0.00081
Cl5 -0.00007 0.00023 0.00037
Cl6 -0.00009 0.00019 0.00094
Cl7 -0.00013 0.00011 -0.00180
Cl8 0.00062 0.00084 0.00020
Cl9 -0.00003 0.00004 0.00106
Cl10 0.00977 -0.01749 -0.06721
Cl11 -0.00016 -0.00009 0.00069
Cl12 -0.00073 -0.00062 0.00164
Cl13 0.00073 -0.00061 0.00170
Cl14 0.00017 0.00001 0.00108
Cl15 0.00014 -0.00061 -0.00149
Cl16 -0.00002 -0.00003 0.00118
Cl17 -0.00014 -0.00047 -0.00016
Cl18 0.00012 -0.00019 0.00064
Cl19 0.00000 -0.00011 0.00084
Cl20 0.00007 0.00024 0.00023
Cl21 0.00053 0.00109 0.00065
Cl22 0.00009 0.00000 0.00089
Cl23 -0.00088 0.00158 0.00091
Cl24 -0.00040 -0.00021 -0.00039
As1 0.00352 -0.00080 -0.00623
As2 0.00006 -0.00040 -0.00010
As3 -0.00027 -0.00203 -0.00153
As4 -0.00823 0.01084 -0.02110
As5 0.00055 -0.00157 -0.00565
As6 0.00358 -0.00208 -0.00418
Ba1 -0.00005 -0.00006 -0.00276
Ba2 -0.00065 -0.00021 -0.00172
Ba3 0.00069 0.00457 -0.00120
Ba4 0.00367 0.00192 -0.00556
Ba5 -0.00021 -0.00030 -0.00190
Ba6 -0.00006 0.00029 -0.00191
Ba7 0.00047 0.00093 -0.00159
Ba8 0.00024 0.00011 -0.00048
Ba9 0.00023 0.00000 -0.00160
Ba10 0.00003 -0.00062 0.00010
Ba11 -0.00029 -0.00054 -0.00066
Ba12 -0.00034 -0.00644 0.00295

Mg5 moved by 0.01500 0.00000 0.00000; energy -140497.123415
Be1 0.00339 -0.00163 -0.00281
Be2 0.00637 0.00540 -0.00110
Mg1 0.00183 -0.00062 0.00088
Mg2 -0.00235 -0.00069 -0.00072
Mg3 0.00126 0.00129 -0.00046
Mg4 -0.00132 0.00006 -0.00106
Mg5 -0.09726 -0.01399 0.00112
Mg6 0.00309 -0.00446 0.00133
Mg7 0.01725 0.00273 0.00943
Cl1 0.00019 -0.00056 0.00016
Cl2 0.00009 0.00064 0.00059
Cl3 -0.00010 0.00021 0.00010
Cl4 -0.00005 -0.00045 0.00011
Cl5 -0.00002 0.00062 0.00001
Cl6 -0.00026 -0.00017 -0.00020
Cl7 -0.00077 0.00047 0.00154
Cl8 -0.00013 -0.00015 0.00050
Cl9 0.00057 0.00011 0.00045
Cl10 0.00030 -0.00038 0.00094
Cl11 0.00001 -0.00036 -0.00008
Cl12 -0.00009 0.00020 -0.00041
Cl13 0.00012 0.00022 -0.00042
Cl14 -0.00015 0.00030 0.00001
Cl15 -0.00030 0.00029 0.00016
Cl16 0.00052 0.00003 0.00010
Cl17 0.00527 -0.00237 -0.00984
Cl18 0.00013 -0.00027 -0.00048
Cl19 -0.00005 -0.00020 -0.00025
Cl20 0.00008 0.00065 -0.00006
Cl21 0.00043 -0.00113 0.00041
Cl22 0.00023 0.00005 0.00004
Cl23 -0.00042 -0.00110 0.00017
Cl24 -0.00086 0.00106 -0.00137
As1 -0.00008 -0.00068 0.00128
As2 0.01209 0.02052 0.00007
As3 0.05003 -0.00233 -0.00684
As4 -0.00170 -0.00240 0.00078
As5 0.00038 0.00109 0.00110
As6 0.00229 -0.00703 0.00763
Ba1 0.00004 0.00115 0.00061
Ba2 -0.00046 -0.00001 0.00019
Ba3 -0.00002 -0.00169 -0.00069
Ba4 -0.00056 -0.00006 -0.00020
Ba5 -0.00025 -0.00033 -0.00043
Ba6 0.00002 0.00036 -0.00027
Ba7 0.00197 0.00117 0.00495
Ba8 -0.00001 0.00042 0.00047
Ba9 0.00022 -0.00084 0.00061
Ba10 0.00016 0.00068 -0.00032
Ba11 -0.00102 -0.00007 -0.00045
Ba12 -0.00008 0.00429 -0.00729

Mg5 moved by -0.01500 0.00000 0.00000; energy -140497.123382
Be1 -0.00357 0.00180 0.00285
Be2 -0.00810 -0.00434 0.00066
Mg1 -0.00245 -0.00123 -0.00165
Mg2 0.00394 -0.00102 0.00011
Mg3 -0.00173 -0.00061 -0.00043
Mg4 0.00127 0.00009 -0.00072
Mg5 0.10178 0.01447 -0.00216
Mg6 -0.00433 0.00488 -0.00178
Mg7 -0.01827 -0.00297 -0.00784
Cl1 -0.00072 -0.00037 -0.00058
Cl2 -0.00096 -0.00010 0.00010
Cl3 0.00003 0.00009 0.00003
Cl4 0.00003 -0.00035 0.00002
Cl5 -0.00002 0.00045 -0.00010
Cl6 0.00037 0.00048 -0.00008
Cl7 0.00117 -0.00064 -0.00165
Cl8 0.00084 0.00079 -0.00015
Cl9 -0.00056 0.00020 0.00004
Cl10 0.00019 -0.00010 0.00054
Cl11 -0.00005 -0.00026 -0.00012
Cl12 0.00026 0.00005 -0.00002
Cl13 -0.00024 0.00004 -0.00008
Cl14 0.00046 -0.00008 0.00054
Cl15 0.00020 0.00002 0.00108
Cl16 -0.00056 0.00007 -0.00015
Cl17 -0.00558 0.00228 0.00926
Cl18 0.00010 -0.00022 -0.00044
Cl19 -0.00001 -0.00015 -0.00026
Cl20 0.00009 0.00043 -0.00026
Cl21 -0.00074 -0.00027 0.00007
Cl22 0.00003 0.00000 -0.00003
Cl23 0.00047 -0.00038 0.00010
Cl24 0.00000 -0.00098 0.00076
As1 0.00075 0.00062 -0.00002
As2 -0.01144 -0.01999 -0.00070
As3 -0.05308 0.00183 0.00678
As4 0.00231 0.00120 0.00010
As5 0.00018 -0.00053 0.00060
As6 -0.00146 0.00664 -0.00690
Ba1 0.00003 0.00084 0.00058
Ba2 -0.00042 0.00006 0.00034
Ba3 0.00008 -0.00069 -0.00029
Ba4 0.00083 0.00082 0.00048
Ba5 -0.00013 -0.00026 -0.00049
Ba6 -0.00019 0.00030 0.00019
Ba7 -0.00131 -0.00147 -0.00405
Ba8 -0.00024 0.00107 -0.00208
Ba9 0.00021 -0.00060 0.00046
Ba10 -0.00008 0.00028 0.00018
Ba11 0.00002 -0.00051 0.00158
Ba12 0.00061 -0.00169 0.00558

Mg5 moved by 0.00011 0.01500 0.00000; energy -140497.123639
Be1 0.00008 0.00500 0.00046
Be2 -0.00377 -0.00129 0.00271
Mg1 0.00015 0.00322 0.00250
Mg2 -0.00078 0.00412 -0.00106
Mg3 0.00023 0.00378 -0.00104
Mg4 -0.00024 0.00296 -0.00141
Mg5 -0.01563 -0.06813 -0.00908
Mg6 0.00198 -0.00175 -0.00059
Mg7 0.00587 -0.00734 0.00547
Cl1 0.00001 -0.00208 0.00056
Cl2 -0.00029 0.00121 -0.00067
Cl3 -0.00015 0.00011 0.00036
Cl4 -0.00003 -0.00027 0.00000
Cl5 -0.00006 0.00058 -0.00029
Cl6 0.00022 -0.00028 -0.00061
Cl7 -0.00019 0.00139 -0.00030
Cl8 0.00015 -0.00124 0.00087
Cl9 -0.00034 0.00091 -0.00028
Cl10 0.00044 -0.00132 0.00061
Cl11 -0.00002 -0.00016 -0.00015
Cl12 0.00012 -0.00024 -0.00024
Cl13 -0.00015 -0.00023 -0.00022
Cl14 0.00045 0.00083 -0.00021
Cl15 -0.00005 -0.00077 -0.00037
Cl16 -0.00016 -0.00034 -0.00048
Cl17 -0.00240 0.00919 0.01398
Cl18 0.00013 -0.00045 -0.00048
Cl19 -0.00004 -0.00039 -0.00027
Cl20 0.00013 0.00064 -0.00035
Cl21 -0.00030 -0.00065 0.00070
Cl22 0.00027 -0.00006 0.00033
Cl23 0.00023 -0.00073 0.00099
Cl24 -0.00105 0.00095 0.00074
As1 -0.00068 -0.00495 0.00105
As2 0.01839 0.03974 -0.00053
As3 -0.00028 0.00620 -0.00041
As4 0.00147 -0.00290 -0.00017
As5 -0.00160 -0.00306 -0.00006
As6 -0.00324 0.01235 -0.00941
Ba1 -0.00001 0.00130 0.00036
Ba2 -0.00038 0.00101 -0.00011
Ba3 -0.00008 -0.00081 0.00061
Ba4 -0.00043 0.00663 0.00294
Ba5 -0.00020 -0.00083 -0.00026
Ba6 -0.00010 0.00048 0.00069
Ba7 0.00136 -0.00174 0.00133
Ba8 0.00014 0.00278 -0.00141
Ba9 0.00023 -0.00042 0.00051
Ba10 0.00030 -0.00042 0.00019
Ba11 -0.00046 -0.00176 -0.00317
Ba12 0.00080 -0.00078 -0.00430

Mg5 moved by -0.00011 -0.01500 0.00000; energy -140497.123633
Be1 -0.00026 -0.00485 -0.00040
Be2 0.00213 0.00236 -0.00320
Mg1 -0.00076 -0.00503 -0.00329
Mg2 0.00238 -0.00578 0.00046
Mg3 -0.00070 -0.00311 0.00016
Mg4 0.00019 -0.00281 -0.00036
Mg5 0.01434 0.06733 0.00912
Mg6 -0.00321 0.00213 0.00015
Mg7 -0.00716 0.00692 -0.00423
Cl1 -0.00053 0.00115 -0.00098
Cl2 -0.00057 -0.00067 0.00135
Cl3 0.00008 0.00019 -0.00023
Cl4 0.00001 -0.00053 0.00013
Cl5 0.00002 0.00049 0.00019
Cl6 -0.00012 0.00059 0.00033
Cl7 0.00057 -0.00156 0.00021
Cl8 0.00056 0.00189 -0.00051
Cl9 0.00035 -0.00060 0.00077
Cl10 0.00005 0.00084 0.00087
Cl11 -0.00002 -0.00045 -0.00005
Cl12 0.00005 0.00050 -0.00018
Cl13 0.00003 0.00049 -0.00028
Cl14 -0.00014 -0.00061 0.00075
Cl15 -0.00004 0.00108 0.00160
Cl16 0.00012 0.00043 0.00043
Cl17 0.00228 -0.00921 -0.01483
Cl18 0.00009 -0.00004 -0.00044
Cl19 -0.00003 0.00004 -0.00023
Cl20 0.00004 0.00045 0.00003
Cl21 0.00000 -0.00076 -0.00021
Cl22 -0.00001 0.00011 -0.00032
Cl23 -0.00019 -0.00076 -0.00072
Cl24 0.00020 -0.00084 -0.00135
As1 0.00136 0.00490 0.00019
As2 -0.01640 -0.03765 -0.00008
As3 0.00128 -0.00670 -0.00024
As4 -0.00085 0.00167 0.00106
As5 0.00217 0.00363 0.00177
As6 0.00441 -0.01293 0.01037
Ba1 0.00008 0.00068 0.00082
Ba2 -0.00051 -0.00096 0.00065
Ba3 0.00014 -0.00157 -0.00158
Ba4 0.00072 -0.00597 -0.00272
Ba5 -0.00018 0.00024 -0.00065
Ba6 -0.00007 0.00017 -0.00077
Ba7 -0.00068 0.00146 -0.00035
Ba8 -0.00039 -0.00129 -0.00021
Ba9 0.00021 -0.00102 0.00055
Ba10 -0.00022 0.00137 -0.00033
Ba11 -0.00053 0.00120 0.00426
Ba12 -0.00029 0.00342 0.00256

Mg5 moved by 0.00085 0.00014 0.01498; energy -140497.123469
Be1 0.00043 -0.00380 -0.00295
Be2 0.00220 0.00079 -0.00134
Mg1 -0.00004 -0.00157 0.00008
Mg2 -0.00024 -0.00088 -0.00096
Mg3 -0.00017 0.00010 -0.00124
Mg4 -0.00016 -0.00056 -0.00068
Mg5 -0.00441 -0.00897 -0.08957
Mg6 0.00075 -0.00015 -0.00142
Mg7 0.01232 0.00506 0.00608
Cl1 -0.00032 -0.00064 0.00112
Cl2 -0.00053 -0.00067 -0.00157
Cl3 0.00001 0.00053 -0.00038
Cl4 -0.00002 -0.00046 -0.00098
Cl5 0.00006 0.00052 -0.00100
Cl6 0.00088 -0.00186 -0.00052
Cl7 0.00012 -0.00044 0.00027
Cl8 0.00047 0.00002 0.00194
Cl9 -0.00085 0.00081 -0.00165
Cl10 0.00031 0.00015 0.00053
Cl11 -0.00001 -0.00036 -0.00113
Cl12 0.00007 0.00021 -0.00096
Cl13 -0.00001 0.00023 -0.00098
Cl14 0.00097 0.00071 -0.00156
Cl15 -0.00010 0.00028 0.00063
Cl16 -0.00076 -0.00182 -0.00037
Cl17 -0.00802 0.01243 0.05119
Cl18 0.00023 -0.00044 -0.00113
Cl19 -0.00015 -0.00037 -0.00092
Cl20 0.00002 0.00059 -0.00095
Cl21 -0.00010 -0.00059 -0.00071
Cl22 0.00010 0.00036 -0.00043
Cl23 0.00013 -0.00069 -0.00086
Cl24 -0.00199 0.00096 0.00144
As1 0.00114 0.00209 0.00175
As2 0.00212 0.00096 0.00565
As3 -0.00459 0.00009 0.00566
As4 -0.00245 0.00100 0.00416
As5 0.00084 0.00076 0.00075
As6 0.00461 -0.00759 0.01484
Ba1 0.00003 0.00106 0.00226
Ba2 -0.00035 0.00088 -0.00007
Ba3 -0.00034 -0.00071 0.00059
Ba4 -0.00012 0.00868 -0.00393
Ba5 -0.00019 -0.00100 0.00170
Ba6 -0.00017 0.00148 0.00302
Ba7 0.00384 0.00152 0.00076
Ba8 -0.00017 -0.00015 0.00096
Ba9 0.00024 -0.00071 0.00190
Ba10 0.00046 0.00048 0.00191
Ba11 -0.00132 -0.00669 0.00212
Ba12 -0.00476 -0.00164 0.00695

Mg5 moved by -0.00085 -0.00014 -0.01498; energy -140497.123445
Be1 -0.00063 0.00396 0.00301
Be2 -0.00385 0.00030 0.00087
Mg1 -0.00058 -0.00027 -0.00085
Mg2 0.00183 -0.00083 0.00036
Mg3 -0.00030 0.00058 0.00036
Mg4 0.00010 0.00071 -0.00110
Mg5 0.00387 0.01210 0.09351
Mg6 -0.00196 0.00050 0.00100
Mg7 -0.01333 -0.00537 -0.00477
Cl1 -0.00020 -0.00028 -0.00155
Cl2 -0.00033 0.00119 0.00221
Cl3 -0.00008 -0.00023 0.00051
Cl4 0.00001 -0.00033 0.00111
Cl5 -0.00009 0.00054 0.00090
Cl6 -0.00077 0.00218 0.00024
Cl7 0.00027 0.00027 -0.00035
Cl8 0.00023 0.00062 -0.00160
Cl9 0.00086 -0.00050 0.00215
Cl10 0.00018 -0.00064 0.00096
Cl11 -0.00003 -0.00025 0.00094
Cl12 0.00011 0.00005 0.00054
Cl13 -0.00011 0.00002 0.00049
Cl14 -0.00067 -0.00049 0.00212
Cl15 0.00000 0.00002 0.00061
Cl16 0.00073 0.00193 0.00032
Cl17 0.00868 -0.01391 -0.05585
Cl18 -0.00001 -0.00004 0.00021
Cl19 0.00009 0.00002 0.00042
Cl20 0.00015 0.00049 0.00063
Cl21 -0.00020 -0.00081 0.00120
Cl22 0.00016 -0.00031 0.00043
Cl23 -0.00008 -0.00079 0.00113
Cl24 0.00115 -0.00087 -0.00208
As1 -0.00046 -0.00214 -0.00050
As2 -0.00169 -0.00126 -0.00639
As3 0.00562 -0.00064 -0.00640
As4 0.00304 -0.00222 -0.00328
As5 -0.00028 -0.00019 0.00096
As6 -0.00349 0.00697 -0.01404
Ba1 0.00004 0.00092 -0.00109
Ba2 -0.00054 -0.00084 0.00061
Ba3 0.00038 -0.00166 -0.00157
Ba4 0.00040 -0.00798 0.00425
Ba5 -0.00019 0.00041 -0.00262
Ba6 -0.00001 -0.00084 -0.00310
Ba7 -0.00321 -0.00183 0.00019
Ba8 -0.00009 0.00165 -0.00259
Ba9 0.00019 -0.00073 -0.00084
Ba10 -0.00038 0.00046 -0.00205
Ba11 0.00034 0.00619 -0.00104
Ba12 0.00514 0.00416 -0.00856

Mg6 moved by 0.01500 0.00000 0.00000; energy -140497.123593
Be1 -0.00146 0.00009 0.00098
Be2 -0.00335 0.00042 -0.00064
Mg1 -0.00339 -0.00720 -0.00580
Mg2 0.01045 0.00043 0.00207
Mg3 -0.00327 -0.00253 -0.00210
Mg4 0.00226 0.00065 -0.00105
Mg5 0.00418 0.00303 0.00132
Mg6 -0.07241 0.00150 0.01720
Mg7 -0.00338 0.00739 -0.00618
Cl1 -0.00126 -0.00033 -0.00048
Cl2 -0.00094 0.00002 0.00123
Cl3 0.00019 0.00004 0.00006
Cl4 -0.00002 -0.00040 0.00015
Cl5 -0.00005 0.00061 0.00005
Cl6 0.00023 0.00043 -0.00017
Cl7 0.00090 -0.00028 0.00015
Cl8 0.00086 0.00157 -0.00051
Cl9 -0.00040 0.00018 0.00034
Cl10 -0.00020 -0.00107 0.00018
Cl11 0.00000 -0.00031 -0.00001
Cl12 0.00017 0.00016 -0.00016
Cl13 -0.00013 0.00012 -0.00024
Cl14 0.00068 0.00032 0.00043
Cl15 0.00090 0.00077 0.00092
Cl16 -0.00019 0.00009 -0.00007
Cl17 -0.00075 -0.00118 -0.00114
Cl18 0.00009 -0.00023 -0.00046
Cl19 0.00000 -0.00015 -0.00026
Cl20 0.00012 0.00057 -0.00009
Cl21 -0.00032 -0.00075 0.00014
Cl22 -0.00013 0.00002 0.00003
Cl23 0.00010 -0.00082 0.00014
Cl24 0.00734 0.00057 -0.01386
As1 0.00170 0.00163 0.00057
As2 0.03916 0.00168 -0.00803
As3 0.00923 -0.01541 0.00362
As4 0.00138 -0.00038 0.00079
As5 0.00667 0.00962 0.00770
As6 0.00314 -0.00170 0.00040
Ba1 0.00002 0.00100 0.00059
Ba2 -0.00084 0.00033 0.00043
Ba3 0.00042 -0.00174 0.00000
Ba4 0.00050 0.00051 0.00026
Ba5 -0.00020 -0.00031 -0.00095
Ba6 -0.00007 0.00016 -0.00003
Ba7 -0.00049 -0.00147 0.00038
Ba8 -0.00031 0.00082 -0.00103
Ba9 0.00023 -0.00071 0.00042
Ba10 -0.00009 0.00063 -0.00046
Ba11 0.00178 -0.00021 0.00360
Ba12 0.00093 0.00180 -0.00041

Mg6 moved by -0.01500 0.00000 0.00000; energy -140497.123594
Be1 0.00129 0.00006 -0.00099
Be2 0.00176 0.00065 0.00015
Mg1 0.00279 0.00543 0.00511
Mg2 -0.00882 -0.00201 -0.00263
Mg3 0.00285 0.00319 0.00122
Mg4 -0.00234 -0.00051 -0.00072
Mg5 -0.00324 -0.00210 -0.00092
Mg6 0.07469 -0.00112 -0.01844
Mg7 0.00222 -0.00781 0.00756
Cl1 0.00075 -0.00060 0.00007
Cl2 0.00008 0.00051 -0.00055
Cl3 -0.00026 0.00026 0.00007
Cl4 0.00000 -0.00040 -0.00002
Cl5 0.00002 0.00047 -0.00015
Cl6 -0.00013 -0.00011 -0.00010
Cl7 -0.00052 0.00012 -0.00024
Cl8 -0.00017 -0.00094 0.00087
Cl9 0.00042 0.00011 0.00015
Cl10 0.00069 0.00060 0.00130
Cl11 -0.00004 -0.00031 -0.00019
Cl12 0.00000 0.00010 -0.00027
Cl13 0.00001 0.00014 -0.00026
Cl14 -0.00038 -0.00011 0.00011
Cl15 -0.00100 -0.00046 0.00031
Cl16 0.00015 0.00001 0.00003
Cl17 0.00061 0.00104 0.00033
Cl18 0.00013 -0.00026 -0.00046
Cl19 -0.00007 -0.00020 -0.00024
Cl20 0.00005 0.00051 -0.00023
Cl21 0.00002 -0.00066 0.00035
Cl22 0.00039 0.00004 -0.00003
Cl23 -0.00006 -0.00067 0.00013
Cl24 -0.00837 -0.00048 0.01325
As1 -0.00104 -0.00172 0.00068
As2 -0.04162 -0.00181 0.00793
As3 -0.00884 0.01485 -0.00421
As4 -0.00081 -0.00084 0.00011
As5 -0.00627 -0.00900 -0.00595
As6 -0.00243 0.00163 0.00006
Ba1 0.00005 0.00099 0.00059
Ba2 -0.00004 -0.00029 0.00010
Ba3 -0.00037 -0.00064 -0.00099
Ba4 -0.00023 0.00022 0.00002
Ba5 -0.00018 -0.00028 0.00004
Ba6 -0.00010 0.00049 -0.00006
Ba7 0.00116 0.00123 0.00060
Ba8 0.00005 0.00067 -0.00057
Ba9 0.00021 -0.00073 0.00065
Ba10 0.00016 0.00032 0.00032
Ba11 -0.00281 -0.00034 -0.00253
Ba12 -0.00043 0.00081 -0.00133

Mg6 moved by 0.00011 0.01500 0.00000; energy -140497.123426
Be1 0.00001 0.00247 0.00028
Be2 0.00225 0.00628 0.00115
Mg1 -0.00712 -0.00128 0.00225
Mg2 0.00814 -0.00068 -0.00061
Mg3 -0.00376 0.01312 -0.00032
Mg4 0.00039 0.00529 -0.00173
Mg5 -0.00415 -0.00140 0.00016
Mg6 -0.00063 -0.09584 -0.00464
Mg7 0.00764 0.00112 -0.00774
Cl1 -0.00086 -0.00075 0.00092
Cl2 -0.00039 0.00166 0.00067
Cl3 -0.00009 0.00045 0.00015
Cl4 -0.00005 -0.00037 0.00008
Cl5 -0.00018 0.00084 -0.00033
Cl6 -0.00020 -0.00074 -0.00029
Cl7 -0.00004 0.00142 0.00142
Cl8 0.00122 -0.00139 0.00160
Cl9 0.00003 0.00061 0.00003
Cl10 0.00009 -0.00287 0.00000
Cl11 0.00001 -0.00029 -0.00012
Cl12 0.00019 -0.00019 -0.00046
Cl13 -0.00017 -0.00026 -0.00054
Cl14 -0.00001 0.00045 -0.00029
Cl15 0.00101 0.00027 -0.00025
Cl16 0.00023 -0.00074 -0.00024
Cl17 0.00075 -0.00016 -0.00118
Cl18 0.00016 -0.00044 -0.00044
Cl19 -0.00008 -0.00037 -0.00025
Cl20 0.00027 0.00088 -0.00042
Cl21 0.00036 -0.00134 0.00100
Cl22 0.00023 0.00033 -0.00010
Cl23 -0.00028 -0.00124 0.00063
Cl24 -0.00023 0.00468 0.00166
As1 0.00011 -0.00264 0.00078
As2 0.00147 0.00898 -0.00101
As3 -0.01282 0.04191 -0.01406
As4 0.00074 -0.00628 0.00027
As5 0.00805 0.02236 0.01597
As6 -0.00078 -0.00228 0.00068
Ba1 0.00007 0.00159 0.00049
Ba2 -0.00007 0.00057 -0.00081
Ba3 0.00022 -0.00237 0.00243
Ba4 -0.00009 0.00295 0.00053
Ba5 -0.00020 -0.00070 -0.00002
Ba6 -0.00008 0.00069 0.00026
Ba7 -0.00014 0.00363 0.00629
Ba8 -0.00031 0.00257 -0.00061
Ba9 0.00019 -0.00071 0.00083
Ba10 0.00013 -0.00003 -0.00045
Ba11 -0.00085 -0.00229 0.00057
Ba12 -0.00036 0.00254 -0.00412

Mg6 moved by -0.00011 -0.01500 0.00000; energy -140497.123413
Be1 -0.00019 -0.00232 -0.00028
Be2 -0.00382 -0.00527 -0.00159
Mg1 0.00646 -0.00058 -0.00296
Mg2 -0.00652 -0.00104 0.00001
Mg3 0.00323 -0.01212 -0.00051
Mg4 -0.00046 -0.00515 0.00000
Mg5 0.00514 0.00237 0.00022
Mg6 -0.00216 0.09769 0.00154
Mg7 -0.00894 -0.00146 0.00917
Cl1 0.00033 -0.00017 -0.00133
Cl2 -0.00048 -0.00113 0.00001
Cl3 0.00002 -0.00015 -0.00003
Cl4 0.00004 -0.00042 0.00005
Cl5 0.00014 0.00024 0.00023
Cl6 0.00030 0.00105 0.00002
Cl7 0.00044 -0.00159 -0.00151
Cl8 -0.00049 0.00200 -0.00121
Cl9 -0.00001 -0.00032 0.00046
Cl10 0.00041 0.00241 0.00150
Cl11 -0.00006 -0.00032 -0.00008
Cl12 -0.00002 0.00045 0.00003
Cl13 0.00006 0.00051 0.00004
Cl14 0.00031 -0.00024 0.00084
Cl15 -0.00110 0.00004 0.00148
Cl16 -0.00027 0.00084 0.00020
Cl17 -0.00090 0.00000 0.00037
Cl18 0.00007 -0.00005 -0.00048
Cl19 0.00001 0.00001 -0.00025
Cl20 -0.00010 0.00020 0.00010
Cl21 -0.00067 -0.00007 -0.00051
Cl22 0.00003 -0.00027 0.00010
Cl23 0.00032 -0.00025 -0.00035
Cl24 -0.00070 -0.00457 -0.00188
As1 0.00057 0.00256 0.00047
As2 -0.00057 -0.00898 0.00029
As3 0.01434 -0.04502 0.01454
As4 -0.00017 0.00504 0.00060
As5 -0.00702 -0.02084 -0.01330
As6 0.00152 0.00220 -0.00022
Ba1 0.00000 0.00039 0.00069
Ba2 -0.00080 -0.00053 0.00133
Ba3 -0.00016 -0.00001 -0.00340
Ba4 0.00036 -0.00221 -0.00023
Ba5 -0.00018 0.00012 -0.00088
Ba6 -0.00009 -0.00004 -0.00036
Ba7 0.00084 -0.00395 -0.00541
Ba8 0.00006 -0.00108 -0.00100
Ba9 0.00024 -0.00073 0.00024
Ba10 -0.00006 0.00098 0.00031
Ba11 -0.00016 0.00172 0.00057
Ba12 0.00087 0.00006 0.00238

Mg6 moved by 0.00085 0.00014 0.01498; energy -140497.123381
Be1 -0.00073 0.00055 0.00034
Be2 -0.00156 0.00145 0.00193
Mg1 -0.00646 0.00097 0.00402
Mg2 0.00330 -0.00040 -0.00506
Mg3 -0.00248 -0.00127 -0.00735
Mg4 0.00097 0.00239 0.00038
Mg5 0.00220 0.00023 -0.00103
Mg6 0.01224 -0.00401 -0.10179
Mg7 -0.00864 -0.00781 0.00820
Cl1 0.00024 0.00100 0.00340
Cl2 -0.00084 0.00025 -0.00009
Cl3 -0.00021 0.00078 -0.00134
Cl4 0.00008 -0.00060 -0.00091
Cl5 0.00002 0.00057 -0.00115
Cl6 -0.00031 0.00001 0.00056
Cl7 0.00048 -0.00003 -0.00093
Cl8 0.00002 0.00312 0.00263
Cl9 0.00064 -0.00171 -0.00129
Cl10 0.00020 -0.00111 -0.00047
Cl11 -0.00010 -0.00050 -0.00103
Cl12 0.00016 0.00018 -0.00118
Cl13 -0.00013 0.00014 -0.00123
Cl14 -0.00032 -0.00148 -0.00094
Cl15 0.00041 0.00015 -0.00023
Cl16 0.00036 -0.00029 0.00068
Cl17 -0.00048 -0.00052 0.00211
Cl18 0.00018 -0.00008 -0.00105
Cl19 -0.00010 0.00001 -0.00084
Cl20 0.00008 0.00058 -0.00132
Cl21 -0.00005 -0.00088 -0.00052
Cl22 0.00045 0.00079 -0.00155
Cl23 0.00005 -0.00078 -0.00070
Cl24 -0.01053 -0.00044 0.05363
As1 0.00034 -0.00119 0.00139
As2 -0.00320 -0.00027 0.00796
As3 0.00476 -0.01726 0.00758
As4 0.00135 -0.00148 0.00282
As5 0.00824 0.02011 0.02244
As6 0.00070 -0.00019 -0.00034
Ba1 0.00006 0.00119 0.00230
Ba2 -0.00064 -0.00256 0.00091
Ba3 0.00028 -0.00117 0.00209
Ba4 0.00037 -0.00040 -0.00319
Ba5 -0.00007 0.00002 0.00274
Ba6 -0.00016 0.00162 0.00067
Ba7 -0.00009 0.01024 -0.00177
Ba8 -0.00023 0.00097 0.00083
Ba9 0.00017 -0.00121 0.00279
Ba10 -0.00012 0.00049 0.00188
Ba11 -0.00162 -0.00091 0.00150
Ba12 0.00072 0.00075 0.00151

Mg6 moved by -0.00085 -0.00014 -0.01498; energy -140497.123371
Be1 0.00053 -0.00039 -0.00034
Be2 -0.00005 -0.00038 -0.00239
Mg1 0.00576 -0.00272 -0.00472
Mg2 -0.00176 -0.00135 0.00446
Mg3 0.00203 0.00188 0.00649
Mg4 -0.00104 -0.00225 -0.00212
Mg5 -0.00124 0.00074 0.00143
Mg6 -0.01504 0.00406 0.10504
Mg7 0.00724 0.00724 -0.00679
Cl1 -0.00077 -0.00193 -0.00384
Cl2 -0.00002 0.00028 0.00078
Cl3 0.00014 -0.00048 0.00148
Cl4 -0.00010 -0.00019 0.00105
Cl5 -0.00006 0.00050 0.00105
Cl6 0.00042 0.00031 -0.00083
Cl7 -0.00010 -0.00014 0.00086
Cl8 0.00069 -0.00251 -0.00230
Cl9 -0.00062 0.00202 0.00179
Cl10 0.00029 0.00065 0.00196
Cl11 0.00005 -0.00011 0.00084
Cl12 0.00000 0.00008 0.00076
Cl13 0.00002 0.00011 0.00074
Cl14 0.00063 0.00170 0.00150
Cl15 -0.00050 0.00016 0.00146
Cl16 -0.00040 0.00039 -0.00072
Cl17 0.00033 0.00037 -0.00294
Cl18 0.00005 -0.00040 0.00013
Cl19 0.00004 -0.00036 0.00034
Cl20 0.00009 0.00050 0.00100
Cl21 -0.00025 -0.00053 0.00101
Cl22 -0.00019 -0.00073 0.00155
Cl23 -0.00001 -0.00071 0.00098
Cl24 0.01098 0.00028 -0.05841
As1 0.00033 0.00111 -0.00015
As2 0.00403 0.00026 -0.00878
As3 -0.00414 0.01665 -0.00835
As4 -0.00076 0.00023 -0.00194
As5 -0.00735 -0.01858 -0.02020
As6 0.00003 0.00010 0.00081
Ba1 0.00001 0.00080 -0.00113
Ba2 -0.00024 0.00262 -0.00039
Ba3 -0.00022 -0.00120 -0.00308
Ba4 -0.00010 0.00113 0.00349
Ba5 -0.00031 -0.00061 -0.00366
Ba6 -0.00002 -0.00097 -0.00076
Ba7 0.00078 -0.01058 0.00274
Ba8 -0.00003 0.00053 -0.00244
Ba9 0.00027 -0.00023 -0.00174
Ba10 0.00019 0.00046 -0.00203
Ba11 0.00060 0.00036 -0.00041
Ba12 -0.00021 0.00185 -0.00327

Mg7 moved by 0.01500 0.00000 0.00000; energy -140497.123557
Be1 -0.00291 0.00182 0.00218
Be2 -0.00730 -0.00758 -0.00050
Mg1 -0.00390 -0.00286 -0.00265
Mg2 0.00448 -0.00201 -0.00033
Mg3 -0.00194 -0.00070 -0.00080
Mg4 0.00127 0.00028 -0.00087
Mg5 0.01810 0.00680 0.01178
Mg6 -0.00342 0.00850 -0.00812
Mg7 -0.07796 -0.00246 -0.01969
Cl1 -0.00086 -0.00005 -0.00068
Cl2 -0.00366 0.00075 0.00340
Cl3 0.00008 0.00008 -0.00021
Cl4 0.00013 -0.00029 -0.00008
Cl5 0.00008 0.00051 0.00022
Cl6 0.00034 0.00074 -0.00022
Cl7 0.01001 0.00482 0.01738
Cl8 0.00097 0.00138 -0.00055
Cl9 -0.00034 -0.00021 0.00034
Cl10 0.00010 0.00003 0.00080
Cl11 -0.00004 -0.00025 -0.00019
Cl12 0.00020 0.00018 0.00001
Cl13 -0.00022 0.00005 -0.00013
Cl14 0.00052 -0.00033 0.00048
Cl15 0.00075 -0.00025 0.00136
Cl16 -0.00030 0.00055 -0.00012
Cl17 -0.00191 -0.00052 -0.00019
Cl18 0.00008 -0.00014 -0.00051
Cl19 0.00000 -0.00007 -0.00032
Cl20 0.00006 0.00017 -0.00073
Cl21 -0.00063 -0.00051 0.00018
Cl22 -0.00003 0.00002 -0.00023
Cl23 0.00042 0.00019 -0.00011
Cl24 0.00038 -0.00132 0.00051
As1 0.00050 -0.00011 0.00038
As2 0.00986 -0.00936 0.00772
As3 0.03027 -0.00666 -0.01638
As4 0.00300 0.00069 -0.00035
As5 0.00033 -0.00084 0.00155
As6 0.01426 0.01307 0.00005
Ba1 0.00018 0.00069 0.00068
Ba2 -0.00052 -0.00026 0.00074
Ba3 0.00186 -0.00049 -0.00035
Ba4 0.00050 -0.00048 0.00112
Ba5 -0.00004 -0.00005 -0.00037
Ba6 -0.00011 0.00013 -0.00001
Ba7 -0.00028 -0.00059 -0.00168
Ba8 -0.00031 0.00085 -0.00224
Ba9 0.00008 -0.00061 0.00063
Ba10 -0.00250 0.00013 0.00021
Ba11 0.00009 0.00053 0.00246
Ba12 0.01028 -0.00397 0.00444

Mg7 moved by -0.01500 0.00000 0.00000; energy -140497.123581
Be1 0.00266 -0.00168 -0.00218
Be2 0.00559 0.00869 0.00007
Mg1 0.00328 0.00096 0.00190
Mg2 -0.00288 0.00029 -0.00030
Mg3 0.00146 0.00138 -0.00009
Mg4 -0.00131 -0.00012 -0.00091
Mg5 -0.01742 -0.00597 -0.01178
Mg6 0.00218 -0.00812 0.00762
Mg7 0.07555 0.00287 0.02254
Cl1 0.00032 -0.00086 0.00025
Cl2 0.00285 -0.00025 -0.00281
Cl3 -0.00014 0.00022 0.00033
Cl4 -0.00015 -0.00050 0.00021
Cl5 -0.00011 0.00056 -0.00032
Cl6 -0.00023 -0.00042 -0.00006
Cl7 -0.00967 -0.00489 -0.01711
Cl8 -0.00026 -0.00073 0.00091
Cl9 0.00035 0.00051 0.00015
Cl10 0.00039 -0.00052 0.00067
Cl11 0.00000 -0.00036 -0.00001
Cl12 -0.00003 0.00007 -0.00044
Cl13 0.00010 0.00020 -0.00037
Cl14 -0.00022 0.00054 0.00007
Cl15 -0.00085 0.00057 -0.00012
Cl16 0.00026 -0.00045 0.00007
Cl17 0.00179 0.00036 -0.00065
Cl18 0.00015 -0.00035 -0.00041
Cl19 -0.00007 -0.00028 -0.00019
Cl20 0.00011 0.00091 0.00042
Cl21 0.00032 -0.00089 0.00030
Cl22 0.00029 0.00003 0.00023
Cl23 -0.00037 -0.00169 0.00038
Cl24 -0.00124 0.00141 -0.00111
As1 0.00018 0.00002 0.00088
As2 -0.00937 0.00961 -0.00871
As3 -0.02806 0.00565 0.01460
As4 -0.00241 -0.00189 0.00126
As5 0.00020 0.00139 0.00015
As6 -0.01349 -0.01350 0.00037
Ba1 -0.00012 0.00129 0.00050
Ba2 -0.00037 0.00030 -0.00021
Ba3 -0.00184 -0.00189 -0.00063
Ba4 -0.00022 0.00121 -0.00082
Ba5 -0.00035 -0.00054 -0.00054
Ba6 -0.00006 0.00052 -0.00007
Ba7 0.00097 0.00032 0.00266
Ba8 0.00005 0.00065 0.00063
Ba9 0.00036 -0.00083 0.00044
Ba10 0.00261 0.00082 -0.00035
Ba11 -0.00109 -0.00108 -0.00133
Ba12 -0.00971 0.00645 -0.00608

Mg7 moved by 0.00011 0.01500 0.00000; energy -140497.123488
Be1 -0.00162 0.00642 0.00095
Be2 -0.00891 0.01121 0.00859
Mg1 -0.00185 0.01332 -0.00088
Mg2 0.00086 0.00341 0.00012
Mg3 -0.00065 0.00301 -0.00067
Mg4 0.00053 0.00332 -0.00127
Mg5 0.00350 -0.00660 0.00543
Mg6 0.00701 0.00148 -0.00834
Mg7 -0.00315 -0.08712 -0.00585
Cl1 0.00010 -0.00231 0.00047
Cl2 0.00007 0.00228 -0.00008
Cl3 -0.00021 -0.00004 0.00022
Cl4 0.00006 -0.00007 0.00001
Cl5 -0.00006 0.00044 -0.00030
Cl6 0.00008 0.00006 -0.00074
Cl7 0.00538 0.00822 0.01311
Cl8 0.00014 -0.00088 0.00009
Cl9 0.00012 0.00067 0.00011
Cl10 0.00013 -0.00139 0.00098
Cl11 -0.00005 0.00000 -0.00012
Cl12 0.00019 -0.00044 -0.00002
Cl13 -0.00020 -0.00045 -0.00007
Cl14 -0.00002 0.00063 0.00019
Cl15 0.00015 -0.00151 0.00019
Cl16 -0.00002 0.00000 -0.00055
Cl17 0.00042 0.00203 -0.00161
Cl18 0.00008 -0.00041 -0.00047
Cl19 0.00002 -0.00035 -0.00026
Cl20 0.00016 0.00036 -0.00060
Cl21 -0.00022 -0.00051 0.00136
Cl22 0.00036 -0.00019 0.00023
Cl23 0.00010 -0.00007 0.00129
Cl24 -0.00109 0.00115 -0.00049
As1 -0.00045 -0.00558 0.00080
As2 -0.00823 0.01607 -0.01090
As3 -0.00588 0.00619 0.00306
As4 0.00341 -0.00393 -0.00103
As5 -0.00085 -0.00314 0.00138
As6 0.01409 0.03083 0.00008
Ba1 0.00008 0.00119 0.00001
Ba2 -0.00049 0.00080 0.00036
Ba3 0.00048 0.00060 0.00055
Ba4 0.00041 0.00194 0.00291
Ba5 -0.00015 -0.00065 -0.00023
Ba6 -0.00008 0.00004 0.00034
Ba7 0.00052 -0.00088 0.00195
Ba8 -0.00038 0.00355 -0.00292
Ba9 0.00019 -0.00016 0.00051
Ba10 -0.00078 -0.00138 0.00092
Ba11 -0.00076 -0.00066 -0.00192
Ba12 -0.00251 -0.00050 -0.00689

Mg7 moved by -0.00011 -0.01500 0.00000; energy -140497.123484
Be1 0.00135 -0.00633 -0.00093
Be2 0.00745 -0.01052 -0.00933
Mg1 0.00115 -0.01483 0.00010
Mg2 0.00076 -0.00513 -0.00077
Mg3 0.00016 -0.00232 -0.00022
Mg4 -0.00058 -0.00315 -0.00049
Mg5 -0.00246 0.00761 -0.00499
Mg6 -0.00815 -0.00111 0.00775
Mg7 0.00335 0.08865 0.00828
Cl1 -0.00064 0.00141 -0.00089
Cl2 -0.00094 -0.00174 0.00077
Cl3 0.00014 0.00034 -0.00009
Cl4 -0.00008 -0.00073 0.00013
Cl5 0.00002 0.00064 0.00021
Cl6 0.00003 0.00026 0.00047
Cl7 -0.00499 -0.00858 -0.01317
Cl8 0.00057 0.00153 0.00027
Cl9 -0.00011 -0.00037 0.00039
Cl10 0.00036 0.00090 0.00049
Cl11 0.00001 -0.00062 -0.00007
Cl12 -0.00002 0.00069 -0.00041
Cl13 0.00008 0.00071 -0.00043
Cl14 0.00032 -0.00041 0.00036
Cl15 -0.00024 0.00181 0.00103
Cl16 -0.00002 0.00011 0.00051
Cl17 -0.00055 -0.00218 0.00080
Cl18 0.00015 -0.00008 -0.00045
Cl19 -0.00008 0.00000 -0.00025
Cl20 0.00001 0.00072 0.00029
Cl21 -0.00009 -0.00090 -0.00088
Cl22 -0.00010 0.00025 -0.00023
Cl23 -0.00006 -0.00143 -0.00102
Cl24 0.00023 -0.00105 -0.00012
As1 0.00112 0.00545 0.00045
As2 0.00833 -0.01561 0.00958
As3 0.00637 -0.00664 -0.00360
As4 -0.00284 0.00271 0.00194
As5 0.00136 0.00366 0.00034
As6 -0.01430 -0.03306 0.00012
Ba1 -0.00001 0.00080 0.00118
Ba2 -0.00039 -0.00076 0.00017
Ba3 -0.00044 -0.00303 -0.00152
Ba4 -0.00014 -0.00123 -0.00263
Ba5 -0.00023 0.00006 -0.00070
Ba6 -0.00009 0.00061 -0.00043
Ba7 0.00016 0.00060 -0.00099
Ba8 0.00012 -0.00206 0.00131
Ba9 0.00025 -0.00129 0.00055
Ba10 0.00087 0.00236 -0.00110
Ba11 -0.00023 0.00012 0.00303
Ba12 0.00305 0.00317 0.00519

Mg7 moved by 0.00085 0.00014 0.01498; energy -140497.123378
Be1 0.00103 -0.00055 0.00259
Be2 -0.00117 0.00867 0.00168
Mg1 -0.00190 0.00116 -0.00867
Mg2 0.00271 -0.00337 0.00025
Mg3 -0.00089 -0.00033 -0.00013
Mg4 0.00022 -0.00042 -0.00201
Mg5 0.01003 0.00553 0.00578
Mg6 -0.00748 -0.00765 0.00717
Mg7 -0.02701 -0.00898 -0.10192
Cl1 -0.00085 0.00039 -0.00111
Cl2 0.00102 -0.00014 0.00000
Cl3 0.00003 0.00010 -0.00120
Cl4 0.00029 0.00014 -0.00131
Cl5 0.00011 -0.00012 -0.00142
Cl6 0.00000 0.00008 -0.00100
Cl7 0.01910 0.01361 0.04929
Cl8 0.00049 0.00066 -0.00076
Cl9 -0.00009 0.00008 -0.00104
Cl10 -0.00003 0.00043 0.00244
Cl11 -0.00020 0.00014 -0.00148
Cl12 0.00045 -0.00036 -0.00025
Cl13 -0.00051 -0.00055 -0.00038
Cl14 0.00024 0.00002 -0.00104
Cl15 0.00062 -0.00232 0.00285
Cl16 0.00006 -0.00009 -0.00091
Cl17 0.00031 -0.00106 -0.00149
Cl18 0.00004 -0.00016 -0.00136
Cl19 0.00001 -0.00012 -0.00116
Cl20 0.00006 -0.00046 -0.00234
Cl21 0.00014 0.00055 0.00089
Cl22 0.00007 0.00001 -0.00122
Cl23 -0.00026 0.00188 -0.00004
Cl24 0.00009 0.00022 -0.00184
As1 0.00051 0.00237 0.00126
As2 0.01136 -0.01188 0.01763
As3 -0.01520 0.00287 0.01527
As4 -0.00043 -0.00186 -0.00009
As5 0.00017 0.00154 0.00388
As6 0.00149 0.00205 0.00808
Ba1 0.00035 0.00023 0.00186
Ba2 -0.00047 -0.00002 0.00234
Ba3 0.00189 0.00571 0.00013
Ba4 -0.00012 -0.00002 0.00041
Ba5 -0.00003 -0.00036 0.00253
Ba6 -0.00012 0.00020 0.00228
Ba7 0.00035 0.00075 0.00328
Ba8 -0.00067 0.00107 -0.00461
Ba9 0.00007 0.00020 0.00238
Ba10 -0.00296 -0.00193 0.00754
Ba11 -0.00054 -0.00027 0.00377
Ba12 0.00760 -0.00763 -0.00681

Mg7 moved by -0.00085 -0.00014 -0.01498; energy -140497.123373
Be1 -0.00122 0.00069 -0.00258
Be2 -0.00042 -0.00769 -0.00212
Mg1 0.00130 -0.00307 0.00790
Mg2 -0.00112 0.00166 -0.00090
Mg3 0.00043 0.00101 -0.00076
Mg4 -0.00028 0.00057 0.00022
Mg5 -0.00928 -0.00462 -0.00544
Mg6 0.00642 0.00817 -0.00772
Mg7 0.02397 0.00673 0.10056
Cl1 0.00032 -0.00130 0.00068
Cl2 -0.00185 0.00067 0.00068
Cl3 -0.00010 0.00020 0.00132
Cl4 -0.00031 -0.00093 0.00143
Cl5 -0.00015 0.00119 0.00131
Cl6 0.00010 0.00023 0.00072
Cl7 -0.01703 -0.01263 -0.04595
Cl8 0.00022 -0.00001 0.00111
Cl9 0.00010 0.00022 0.00154
Cl10 0.00051 -0.00092 -0.00096
Cl11 0.00015 -0.00076 0.00128
Cl12 -0.00028 0.00062 -0.00018
Cl13 0.00039 0.00081 -0.00012
Cl14 0.00007 0.00019 0.00158
Cl15 -0.00071 0.00262 -0.00160
Cl16 -0.00010 0.00019 0.00086
Cl17 -0.00043 0.00090 0.00065
Cl18 0.00018 -0.00033 0.00043
Cl19 -0.00008 -0.00023 0.00065
Cl20 0.00011 0.00155 0.00202
Cl21 -0.00044 -0.00195 -0.00040
Cl22 0.00019 0.00004 0.00122
Cl23 0.00030 -0.00335 0.00030
Cl24 -0.00094 -0.00012 0.00121
As1 0.00016 -0.00246 0.00000
As2 -0.01132 0.01257 -0.01886
As3 0.01632 -0.00351 -0.01599
As4 0.00102 0.00064 0.00100
As5 0.00038 -0.00098 -0.00217
As6 -0.00065 -0.00190 -0.00757
Ba1 -0.00028 0.00175 -0.00067
Ba2 -0.00041 0.00007 -0.00179
Ba3 -0.00184 -0.00808 -0.00110
Ba4 0.00039 0.00075 -0.00011
Ba5 -0.00035 -0.00022 -0.00343
Ba6 -0.00005 0.00045 -0.00236
Ba7 0.00034 -0.00103 -0.00231
Ba8 0.00041 0.00042 0.00299
Ba9 0.00037 -0.00164 -0.00130
Ba10 0.00303 0.00289 -0.00763
Ba11 -0.00046 -0.00028 -0.00263
Ba12 -0.00707 0.01022 0.00501

Cl1 moved by 0.01500 0.00000 0.00000; energy -140497.123841
Be1 -0.00121 -0.00112 0.00069
Be2 -0.00112 0.00122 -0.00017
Mg1 -0.00172 -0.00093 -0.00116
Mg2 0.00645 -0.00380 0.00628
Mg3 -0.00411 0.00079 0.00041
Mg4 0.00075 0.00053 -0.00081
Mg5 0.00094 0.00075 0.00011
Mg6 -0.00161 -0.00041 0.00034
Mg7 -0.00121 0.00019 0.00011
Cl1 -0.04029 -0.00880 -0.01127
Cl2 -0.00051 0.00037 0.00048
Cl3 0.00034 0.00055 -0.00016
Cl4 -0.00001 -0.00044 0.00009
Cl5 -0.00003 0.00061 0.00000
Cl6 0.00051 0.00010 -0.00068
Cl7 0.00040 0.00008 0.00014
Cl8 0.02248 0.00168 -0.00025
Cl9 -0.00027 -0.00008 0.00006
Cl10 0.00011 -0.00039 0.00077
Cl11 -0.00003 -0.00037 -0.00007
Cl12 0.00014 0.00006 -0.00004
Cl13 -0.00012 0.00005 -0.00011
Cl14 0.00070 -0.00032 -0.00005
Cl15 0.00039 0.00000 0.00064
Cl16 -0.00065 -0.00101 -0.00004
Cl17 -0.00027 0.00048 -0.00064
Cl18 0.00060 -0.00065 0.00017
Cl19 -0.00014 -0.00031 -0.00003
Cl20 0.00010 0.00059 -0.00014
Cl21 -0.00022 -0.00066 0.00037
Cl22 -0.00033 0.00052 0.00032
Cl23 0.00008 -0.00070 0.00026
Cl24 0.00255 0.00623 -0.00011
As1 0.00229 0.00133 0.00298
As2 0.00146 -0.00126 0.00145
As3 0.00068 -0.00039 -0.00049
As4 0.00175 -0.00187 -0.00065
As5 0.00195 0.00106 -0.00255
As6 0.00104 -0.00024 0.00026
Ba1 0.00006 0.00115 0.00025
Ba2 -0.00068 -0.00022 0.00096
Ba3 0.00016 -0.00126 -0.00014
Ba4 0.00619 0.00799 0.00374
Ba5 -0.00031 -0.00052 -0.00041
Ba6 0.00008 0.00070 0.00010
Ba7 0.00025 -0.00034 0.00061
Ba8 -0.00021 0.00082 -0.00143
Ba9 0.00029 -0.00085 0.00031
Ba10 0.00004 0.00040 -0.00024
Ba11 0.00199 -0.00263 0.00078
Ba12 0.00029 0.00131 -0.00102

Cl1 moved by -0.01500 0.00000 0.00000; energy -140497.123851
Be1 0.00103 0.00128 -0.00070
Be2 -0.00050 -0.00016 -0.00032
Mg1 0.00109 -0.00092 0.00041
Mg2 -0.00496 0.00207 -0.00679
Mg3 0.00371 -0.00011 -0.00138
Mg4 -0.00082 -0.00037 -0.00097
Mg5 0.00003 0.00021 0.00028
Mg6 0.00040 0.00077 -0.00080
Mg7 -0.00003 -0.00056 0.00121
Cl1 0.03937 0.00783 0.01095
Cl2 -0.00035 0.00016 0.00021
Cl3 -0.00041 -0.00026 0.00028
Cl4 -0.00001 -0.00036 0.00004
Cl5 -0.00001 0.00046 -0.00010
Cl6 -0.00041 0.00022 0.00041
Cl7 -0.00002 -0.00025 -0.00023
Cl8 -0.02135 -0.00101 0.00056
Cl9 0.00029 0.00039 0.00044
Cl10 0.00037 -0.00010 0.00070
Cl11 -0.00001 -0.00025 -0.00013
Cl12 0.00003 0.00020 -0.00040
Cl13 0.00000 0.00021 -0.00039
Cl14 -0.00040 0.00054 0.00060
Cl15 -0.00048 0.00031 0.00058
Cl16 0.00063 0.00111 0.00000
Cl17 0.00012 -0.00063 -0.00018
Cl18 -0.00039 0.00017 -0.00110
Cl19 0.00008 -0.00004 -0.00049
Cl20 0.00007 0.00049 -0.00018
Cl21 -0.00008 -0.00074 0.00011
Cl22 0.00060 -0.00047 -0.00030
Cl23 -0.00004 -0.00079 0.00001
Cl24 -0.00341 -0.00623 -0.00052
As1 -0.00164 -0.00140 -0.00172
As2 -0.00088 0.00125 -0.00214
As3 -0.00006 -0.00012 -0.00013
As4 -0.00117 0.00067 0.00158
As5 -0.00138 -0.00050 0.00427
As6 -0.00031 0.00015 0.00020
Ba1 0.00001 0.00083 0.00094
Ba2 -0.00026 0.00030 -0.00050
Ba3 -0.00010 -0.00113 -0.00084
Ba4 -0.00588 -0.00701 -0.00340
Ba5 -0.00007 -0.00007 -0.00051
Ba6 -0.00025 -0.00006 -0.00019
Ba7 0.00043 0.00006 0.00035
Ba8 -0.00004 0.00068 -0.00017
Ba9 0.00015 -0.00059 0.00076
Ba10 0.00003 0.00055 0.00010
Ba11 -0.00293 0.00194 0.00026
Ba12 0.00022 0.00131 -0.00072

Cl1 moved by 0.00011 0.01500 0.00000; energy -140497.123813
Be1 0.00074 0.00025 -0.00049
Be2 -0.00120 -0.00135 -0.00027
Mg1 -0.00096 0.00071 -0.00003
Mg2 -0.00149 0.00766 -0.00679
Mg3 0.00027 0.00237 -0.00154
Mg4 0.00029 0.00140 -0.00194
Mg5 0.00039 -0.00114 0.00002
Mg6 -0.00048 -0.00013 0.00124
Mg7 -0.00022 -0.00204 0.00149
Cl1 -0.00915 -0.04374 0.00507
Cl2 -0.00041 0.00052 0.00022
Cl3 -0.00055 -0.00071 0.00055
Cl4 -0.00009 -0.00012 0.00003
Cl5 -0.00009 0.00053 0.00002
Cl6 0.00077 0.00081 -0.00104
Cl7 0.00005 0.00025 -0.00033
Cl8 0.00002 -0.00265 0.00035
Cl9 0.00026 0.00143 0.00060
Cl10 0.00019 -0.00064 0.00094
Cl11 0.00009 0.00001 -0.00011
Cl12 0.00009 -0.00006 -0.00028
Cl13 -0.00007 -0.00006 -0.00031
Cl14 -0.00066 0.00197 0.00129
Cl15 0.00034 -0.00025 0.00044
Cl16 -0.00080 0.00429 -0.00238
Cl17 -0.00027 0.00277 -0.00062
Cl18 -0.00018 -0.00019 -0.00109
Cl19 0.00009 -0.00035 -0.00078
Cl20 0.00015 0.00053 -0.00014
Cl21 -0.00020 -0.00060 0.00028
Cl22 0.00062 -0.00061 0.00134
Cl23 0.00004 -0.00063 0.00019
Cl24 0.00649 0.01025 0.00013
As1 0.00127 -0.00119 0.00266
As2 -0.00164 0.00195 -0.00386
As3 -0.00009 0.00141 -0.00062
As4 -0.00129 0.00098 0.00289
As5 0.00153 -0.00093 -0.00140
As6 -0.00042 0.00185 0.00092
Ba1 0.00005 0.00082 0.00093
Ba2 0.00030 0.00301 0.00153
Ba3 0.00014 -0.00101 -0.00003
Ba4 0.00687 0.01400 0.00308
Ba5 -0.00016 -0.00054 -0.00112
Ba6 -0.00058 -0.00128 0.00100
Ba7 0.00080 -0.00373 0.00028
Ba8 -0.00017 0.00096 -0.00114
Ba9 0.00029 0.00001 0.00044
Ba10 0.00003 0.00018 0.00001
Ba11 -0.00135 0.00226 -0.00055
Ba12 0.00035 0.00077 -0.00110

Cl1 moved by -0.00011 -0.01500 0.00000; energy -140497.123830
Be1 -0.00092 -0.00007 0.00047
Be2 -0.00044 0.00242 -0.00021
Mg1 0.00031 -0.00257 -0.00072
Mg2 0.00318 -0.00936 0.00648
Mg3 -0.00077 -0.00164 0.00070
Mg4 -0.00035 -0.00123 0.00015
Mg5 0.00058 0.00209 0.00035
Mg6 -0.00073 0.00046 -0.00169
Mg7 -0.00102 0.00168 -0.00018
Cl1 0.00809 0.04239 -0.00567
Cl2 -0.00046 0.00002 0.00046
Cl3 0.00049 0.00102 -0.00043
Cl4 0.00007 -0.00068 0.00010
Cl5 0.00006 0.00054 -0.00012
Cl6 -0.00065 -0.00050 0.00075
Cl7 0.00034 -0.00042 0.00024
Cl8 0.00063 0.00327 0.00000
Cl9 -0.00025 -0.00112 -0.00011
Cl10 0.00030 0.00015 0.00053
Cl11 -0.00013 -0.00062 -0.00009
Cl12 0.00008 0.00031 -0.00015
Cl13 -0.00005 0.00032 -0.00019
Cl14 0.00098 -0.00177 -0.00076
Cl15 -0.00043 0.00056 0.00079
Cl16 0.00075 -0.00410 0.00228
Cl17 0.00012 -0.00290 -0.00019
Cl18 0.00041 -0.00031 0.00017
Cl19 -0.00016 -0.00001 0.00027
Cl20 0.00002 0.00056 -0.00018
Cl21 -0.00011 -0.00081 0.00021
Cl22 -0.00037 0.00068 -0.00132
Cl23 0.00000 -0.00087 0.00008
Cl24 -0.00757 -0.01044 -0.00080
As1 -0.00062 0.00108 -0.00143
As2 0.00225 -0.00196 0.00320
As3 0.00072 -0.00193 0.00000
As4 0.00187 -0.00219 -0.00196
As5 -0.00095 0.00152 0.00304
As6 0.00115 -0.00194 -0.00044
Ba1 0.00002 0.00117 0.00025
Ba2 -0.00121 -0.00292 -0.00105
Ba3 -0.00008 -0.00138 -0.00094
Ba4 -0.00605 -0.01234 -0.00258
Ba5 -0.00023 -0.00007 0.00021
Ba6 0.00040 0.00194 -0.00107
Ba7 -0.00013 0.00345 0.00067
Ba8 -0.00008 0.00054 -0.00046
Ba9 0.00015 -0.00146 0.00063
Ba10 0.00005 0.00077 -0.00016
Ba11 0.00058 -0.00318 0.00149
Ba12 0.00016 0.00185 -0.00064

Cl1 moved by 0.00085 0.00014 0.01498; energy -140497.123743
Be1 -0.00134 -0.00169 0.00135
Be2 -0.00118 0.00013 -0.00048
Mg1 0.00169 -0.00012 -0.00091
Mg2 0.00838 -0.01088 0.03067
Mg3 0.00058 0.00010 0.00390
Mg4 0.00040 -0.00143 -0.00152
Mg5 0.00088 0.00125 0.00149
Mg6 -0.00093 0.00127 0.00346
Mg7 -0.00111 0.00051 -0.00024
Cl1 -0.01396 0.00465 -0.05305
Cl2 -0.00031 0.00015 0.00107
Cl3 0.00017 0.00087 0.00086
Cl4 -0.00010 -0.00043 0.00086
Cl5 0.00006 0.00067 0.00138
Cl6 0.00060 -0.00066 -0.00162
Cl7 0.00022 -0.00047 0.00083
Cl8 0.00033 0.00004 -0.00530
Cl9 0.00030 0.00057 0.00001
Cl10 0.00019 0.00027 0.00139
Cl11 0.00006 -0.00035 0.00073
Cl12 0.00006 0.00012 0.00117
Cl13 -0.00006 0.00017 0.00110
Cl14 -0.00050 0.00098 0.00032
Cl15 -0.00075 0.00011 0.00223
Cl16 -0.00023 -0.00392 -0.00045
Cl17 -0.00015 0.00009 -0.00212
Cl18 0.00091 -0.00125 0.00141
Cl19 -0.00021 -0.00081 0.00106
Cl20 0.00000 0.00058 0.00109
Cl21 -0.00032 -0.00055 0.00118
Cl22 0.00042 0.00233 0.00434
Cl23 0.00012 -0.00067 0.00108
Cl24 0.00140 0.00276 -0.00346
As1 0.00431 0.00370 0.00361
As2 0.00116 -0.00226 -0.00036
As3 0.00100 -0.00048 -0.00127
As4 0.00016 0.00069 -0.00078
As5 -0.00423 -0.00132 0.00620
As6 0.00029 0.00054 0.00033
Ba1 0.00004 0.00124 -0.00184
Ba2 -0.00297 0.00175 -0.00012
Ba3 -0.00043 -0.00110 -0.00345
Ba4 0.00386 0.00465 0.00829
Ba5 -0.00064 -0.00161 -0.00219
Ba6 0.00029 0.00117 -0.00073
Ba7 0.00013 -0.00014 0.00370
Ba8 -0.00008 0.00019 -0.00319
Ba9 0.00065 -0.00063 -0.00276
Ba10 0.00010 0.00042 -0.00210
Ba11 0.00044 -0.00258 0.00471
Ba12 0.00029 0.00137 -0.00186

Cl1 moved by -0.00085 -0.00014 -0.01498; energy -140497.123762
Be1 0.00113 0.00182 -0.00133
Be2 -0.00045 0.00095 0.00000
Mg1 -0.00230 -0.00172 0.00017
Mg2 -0.00604 0.00810 -0.02878
Mg3 -0.00108 0.00060 -0.00472
Mg4 -0.00046 0.00158 -0.00025
Mg5 0.00009 -0.00029 -0.00111
Mg6 -0.00028 -0.00092 -0.00388
Mg7 -0.00013 -0.00086 0.00155
Cl1 0.01292 -0.00454 0.05030
Cl2 -0.00056 0.00038 -0.00039
Cl3 -0.00025 -0.00059 -0.00073
Cl4 0.00008 -0.00037 -0.00073
Cl5 -0.00010 0.00040 -0.00148
Cl6 -0.00051 0.00098 0.00137
Cl7 0.00017 0.00030 -0.00092
Cl8 0.00029 0.00059 0.00569
Cl9 -0.00029 -0.00027 0.00050
Cl10 0.00030 -0.00076 0.00008
Cl11 -0.00010 -0.00027 -0.00093
Cl12 0.00011 0.00013 -0.00161
Cl13 -0.00006 0.00009 -0.00160
Cl14 0.00080 -0.00076 0.00024
Cl15 0.00065 0.00020 -0.00100
Cl16 0.00019 0.00406 0.00042
Cl17 0.00001 -0.00026 0.00131
Cl18 -0.00070 0.00077 -0.00235
Cl19 0.00015 0.00046 -0.00157
Cl20 0.00017 0.00050 -0.00141
Cl21 0.00002 -0.00086 -0.00069
Cl22 -0.00017 -0.00233 -0.00444
Cl23 -0.00007 -0.00082 -0.00081
Cl24 -0.00222 -0.00260 0.00287
As1 -0.00357 -0.00371 -0.00231
As2 -0.00058 0.00224 -0.00034
As3 -0.00037 -0.00005 0.00064
As4 0.00044 -0.00191 0.00166
As5 0.00471 0.00185 -0.00442
As6 0.00044 -0.00063 0.00013
Ba1 0.00003 0.00074 0.00303
Ba2 0.00194 -0.00165 0.00040
Ba3 0.00048 -0.00129 0.00248
Ba4 -0.00357 -0.00388 -0.00805
Ba5 0.00027 0.00103 0.00127
Ba6 -0.00046 -0.00053 0.00063
Ba7 0.00055 -0.00015 -0.00275
Ba8 -0.00018 0.00130 0.00159
Ba9 -0.00022 -0.00081 0.00384
Ba10 -0.00003 0.00054 0.00196
Ba11 -0.00141 0.00196 -0.00367
Ba12 0.00021 0.00125 0.00014

Cl2 moved by 0.01500 0.00000 0.00000; energy -140497.123837
Be1 -0.00055 0.00047 -0.00004
Be2 -0.00136 0.00007 -0.00013
Mg1 -0.00108 -0.00142 0.00030
Mg2 0.00128 -0.00101 -0.00049
Mg3 -0.00050 0.00040 -0.00060
Mg4 0.00021 0.00006 -0.00133
Mg5 0.00101 0.00061 0.00005
Mg6 -0.00111 0.00023 -0.00061
Mg7 -0.00388 0.00036 0.00230
Cl1 -0.00034 -0.00044 -0.00008
Cl2 -0.04068 -0.00422 -0.01406
Cl3 -0.00006 0.00022 0.00007
Cl4 -0.00048 -0.00072 0.00052
Cl5 -0.00130 0.00101 -0.00021
Cl6 0.00010 0.00014 0.00000
Cl7 0.01916 0.00092 0.00153
Cl8 0.00045 0.00043 0.00031
Cl9 -0.00002 0.00016 0.00043
Cl10 0.00029 0.00057 0.00072
Cl11 0.00114 -0.00116 0.00126
Cl12 0.00084 -0.00072 -0.00089
Cl13 -0.00049 -0.00033 -0.00064
Cl14 0.00017 0.00013 0.00048
Cl15 0.00285 0.00378 0.00042
Cl16 -0.00007 0.00003 0.00010
Cl17 -0.00016 -0.00013 -0.00032
Cl18 0.00010 -0.00042 -0.00052
Cl19 -0.00003 -0.00031 -0.00030
Cl20 0.00107 0.00148 -0.00060
Cl21 -0.00131 -0.00161 -0.00002
Cl22 0.00015 0.00011 0.00002
Cl23 0.00097 -0.00108 -0.00073
Cl24 -0.00033 0.00001 -0.00014
As1 0.00035 -0.00014 0.00063
As2 0.00074 0.00027 -0.00141
As3 0.00092 -0.00026 0.00046
As4 0.00075 -0.00073 0.00061
As5 0.00066 0.00014 0.00147
As6 0.00101 -0.00100 -0.00041
Ba1 0.00014 0.00173 0.00109
Ba2 -0.00044 0.00002 0.00015
Ba3 0.00455 -0.00668 -0.00149
Ba4 0.00017 0.00043 0.00007
Ba5 -0.00024 -0.00074 -0.00056
Ba6 0.00001 0.00066 -0.00057
Ba7 0.00032 -0.00009 0.00007
Ba8 -0.00024 0.00072 -0.00093
Ba9 0.00015 -0.00099 0.00082
Ba10 0.00703 -0.00314 0.00879
Ba11 -0.00041 -0.00037 0.00057
Ba12 0.00846 0.01256 0.00380

Cl2 moved by -0.01500 0.00000 0.00000; energy -140497.123849
Be1 0.00035 -0.00031 0.00004
Be2 -0.00027 0.00100 -0.00035
Mg1 0.00046 -0.00043 -0.00106
Mg2 0.00030 -0.00069 -0.00013
Mg3 0.00003 0.00029 -0.00028
Mg4 -0.00026 0.00010 -0.00044
Mg5 -0.00004 0.00034 0.00032
Mg6 -0.00010 0.00013 0.00016
Mg7 0.00263 -0.00069 -0.00093
Cl1 -0.00018 -0.00048 -0.00034
Cl2 0.03988 0.00494 0.01440
Cl3 0.00000 0.00008 0.00006
Cl4 0.00046 -0.00008 -0.00039
Cl5 0.00125 0.00005 0.00006
Cl6 0.00001 0.00018 -0.00027
Cl7 -0.01887 -0.00114 -0.00168
Cl8 0.00025 0.00021 0.00005
Cl9 0.00004 0.00015 0.00007
Cl10 0.00019 -0.00106 0.00075
Cl11 -0.00117 0.00053 -0.00144
Cl12 -0.00068 0.00098 0.00046
Cl13 0.00037 0.00059 0.00014
Cl14 0.00013 0.00009 0.00006
Cl15 -0.00292 -0.00339 0.00082
Cl16 0.00003 0.00007 -0.00014
Cl17 0.00002 -0.00002 -0.00050
Cl18 0.00013 -0.00007 -0.00040
Cl19 -0.00004 -0.00004 -0.00021
Cl20 -0.00090 -0.00039 0.00028
Cl21 0.00099 0.00023 0.00050
Cl22 0.00010 -0.00005 -0.00002
Cl23 -0.00092 -0.00041 0.00100
Cl24 -0.00052 0.00009 -0.00049
As1 0.00033 0.00006 0.00062
As2 -0.00016 -0.00028 0.00071
As3 -0.00028 -0.00026 -0.00108
As4 -0.00016 -0.00049 0.00029
As5 -0.00012 0.00043 0.00023
As6 -0.00028 0.00090 0.00086
Ba1 -0.00008 0.00026 0.00010
Ba2 -0.00044 0.00003 0.00039
Ba3 -0.00465 0.00461 0.00062
Ba4 0.00011 0.00030 0.00022
Ba5 -0.00015 0.00014 -0.00035
Ba6 -0.00019 -0.00001 0.00047
Ba7 0.00036 -0.00019 0.00090
Ba8 -0.00001 0.00077 -0.00068
Ba9 0.00030 -0.00045 0.00024
Ba10 -0.00669 0.00392 -0.00852
Ba11 -0.00058 -0.00019 0.00054
Ba12 -0.00805 -0.01031 -0.00567

Cl2 moved by 0.00011 0.01500 0.00000; energy -140497.123799
Be1 0.00000 -0.00166 0.00001
Be2 -0.00014 0.00037 -0.00071
Mg1 -0.00101 -0.00141 0.00268
Mg2 0.00019 -0.00110 -0.00003
Mg3 -0.00002 -0.00066 -0.00029
Mg4 0.00005 -0.00117 -0.00096
Mg5 0.00086 0.00142 -0.00077
Mg6 -0.00085 0.00157 -0.00024
Mg7 -0.00012 0.00181 0.00018
Cl1 -0.00015 -0.00021 -0.00033
Cl2 -0.00481 -0.04623 -0.00535
Cl3 0.00003 0.00015 0.00040
Cl4 0.00019 -0.00073 -0.00056
Cl5 0.00063 0.00029 0.00417
Cl6 0.00005 0.00028 0.00007
Cl7 -0.00032 -0.00333 -0.00056
Cl8 0.00030 0.00057 0.00017
Cl9 0.00004 -0.00010 0.00039
Cl10 0.00042 0.00276 0.00027
Cl11 -0.00046 -0.00027 -0.00091
Cl12 -0.00094 0.00280 0.00107
Cl13 0.00054 0.00229 0.00023
Cl14 0.00013 -0.00013 0.00043
Cl15 0.00434 0.00582 -0.00088
Cl16 -0.00003 0.00017 0.00016
Cl17 -0.00014 -0.00033 -0.00006
Cl18 0.00029 0.00021 -0.00031
Cl19 -0.00018 0.00027 -0.00017
Cl20 -0.00088 -0.00084 0.00090
Cl21 -0.00107 0.00487 -0.00241
Cl22 0.00006 0.00009 0.00049
Cl23 0.00083 0.00007 -0.00100
Cl24 -0.00034 -0.00034 -0.00013
As1 0.00037 0.00143 0.00020
As2 0.00071 -0.00090 -0.00122
As3 0.00074 -0.00133 0.00132
As4 -0.00037 0.00069 0.00084
As5 -0.00013 0.00086 -0.00086
As6 -0.00109 0.00153 0.00217
Ba1 -0.00066 -0.00128 0.00194
Ba2 -0.00042 -0.00039 -0.00007
Ba3 -0.00399 0.00619 0.00096
Ba4 0.00009 -0.00010 -0.00043
Ba5 0.00012 0.00106 -0.00138
Ba6 -0.00009 0.00007 0.00013
Ba7 0.00031 -0.00002 -0.00013
Ba8 0.00055 -0.00372 -0.00051
Ba9 0.00001 -0.00161 -0.00076
Ba10 -0.00349 0.00760 -0.00349
Ba11 -0.00045 0.00003 0.00036
Ba12 0.01032 0.02259 0.00499

Cl2 moved by -0.00011 -0.01500 0.00000; energy -140497.123788
Be1 -0.00019 0.00181 -0.00002
Be2 -0.00148 0.00070 0.00024
Mg1 0.00039 -0.00041 -0.00342
Mg2 0.00139 -0.00059 -0.00057
Mg3 -0.00044 0.00135 -0.00059
Mg4 -0.00011 0.00133 -0.00081
Mg5 0.00011 -0.00047 0.00115
Mg6 -0.00035 -0.00122 -0.00021
Mg7 -0.00108 -0.00220 0.00106
Cl1 -0.00037 -0.00071 -0.00009
Cl2 0.00495 0.04734 0.00609
Cl3 -0.00010 0.00015 -0.00027
Cl4 -0.00020 -0.00005 0.00068
Cl5 -0.00067 0.00074 -0.00426
Cl6 0.00006 0.00004 -0.00035
Cl7 0.00071 0.00318 0.00051
Cl8 0.00040 0.00007 0.00018
Cl9 -0.00002 0.00041 0.00011
Cl10 0.00007 -0.00326 0.00121
Cl11 0.00041 -0.00034 0.00069
Cl12 0.00110 -0.00252 -0.00147
Cl13 -0.00066 -0.00203 -0.00072
Cl14 0.00018 0.00035 0.00011
Cl15 -0.00430 -0.00538 0.00210
Cl16 -0.00001 -0.00007 -0.00020
Cl17 0.00000 0.00018 -0.00076
Cl18 -0.00006 -0.00070 -0.00060
Cl19 0.00012 -0.00062 -0.00034
Cl20 0.00103 0.00190 -0.00122
Cl21 0.00078 -0.00638 0.00297
Cl22 0.00020 -0.00004 -0.00049
Cl23 -0.00080 -0.00154 0.00129
Cl24 -0.00051 0.00044 -0.00049
As1 0.00031 -0.00150 0.00104
As2 -0.00013 0.00087 0.00056
As3 -0.00011 0.00082 -0.00194
As4 0.00096 -0.00191 0.00005
As5 0.00067 -0.00030 0.00254
As6 0.00182 -0.00161 -0.00172
Ba1 0.00073 0.00324 -0.00078
Ba2 -0.00046 0.00044 0.00061
Ba3 0.00359 -0.00797 -0.00173
Ba4 0.00018 0.00082 0.00073
Ba5 -0.00050 -0.00164 0.00048
Ba6 -0.00009 0.00057 -0.00021
Ba7 0.00036 -0.00026 0.00110
Ba8 -0.00081 0.00520 -0.00108
Ba9 0.00043 0.00019 0.00181
Ba10 0.00365 -0.00666 0.00347
Ba11 -0.00055 -0.00057 0.00075
Ba12 -0.01059 -0.02117 -0.00721

Cl2 moved by 0.00085 0.00014 0.01498; energy -140497.123929
Be1 0.00016 -0.00080 -0.00008
Be2 -0.00082 0.00015 -0.00012
Mg1 0.00040 0.00021 0.00117
Mg2 0.00030 0.00008 -0.00096
Mg3 -0.00042 0.00042 -0.00098
Mg4 0.00001 0.00028 -0.00015
Mg5 0.00076 -0.00051 -0.00171
Mg6 0.00024 0.00051 -0.00073
Mg7 0.00229 -0.00058 0.00021
Cl1 -0.00013 -0.00058 0.00052
Cl2 -0.01728 -0.00587 -0.02821
Cl3 -0.00012 0.00029 0.00109
Cl4 -0.00028 -0.00130 0.00121
Cl5 0.00026 0.00406 0.00649
Cl6 0.00009 0.00013 0.00078
Cl7 0.00114 -0.00030 -0.00395
Cl8 0.00032 0.00015 0.00112
Cl9 0.00009 0.00014 0.00143
Cl10 0.00039 0.00075 -0.00047
Cl11 0.00107 -0.00165 0.00199
Cl12 -0.00023 0.00064 -0.00067
Cl13 0.00014 0.00058 -0.00086
Cl14 0.00006 0.00011 0.00148
Cl15 -0.00009 0.00037 -0.00158
Cl16 -0.00007 0.00008 0.00088
Cl17 -0.00009 0.00011 0.00036
Cl18 0.00026 -0.00029 0.00012
Cl19 -0.00017 -0.00018 0.00030
Cl20 0.00048 0.00158 0.00013
Cl21 -0.00045 -0.00330 -0.00132
Cl22 0.00023 0.00022 0.00133
Cl23 0.00104 -0.00147 -0.00194
Cl24 -0.00085 0.00004 0.00069
As1 0.00046 0.00006 0.00021
As2 -0.00096 -0.00091 0.00226
As3 0.00103 0.00038 0.00055
As4 -0.00009 -0.00014 0.00095
As5 0.00051 -0.00033 0.00052
As6 -0.00058 0.00156 0.00064
Ba1 0.00027 0.00194 0.00089
Ba2 -0.00034 -0.00019 -0.00151
Ba3 -0.00128 0.00117 0.00539
Ba4 0.00013 0.00039 -0.00114
Ba5 0.00036 -0.00017 -0.00352
Ba6 -0.00004 0.00082 -0.00224
Ba7 0.00034 -0.00022 -0.00145
Ba8 -0.00033 0.00073 0.00172
Ba9 -0.00044 -0.00245 -0.00058
Ba10 0.00856 -0.00308 0.01535
Ba11 -0.00065 -0.00034 -0.00185
Ba12 0.00432 0.00672 0.00622

Cl2 moved by -0.00085 -0.00014 -0.01498; energy -140497.123924
Be1 -0.00035 0.00096 0.00008
Be2 -0.00080 0.00093 -0.00037
Mg1 -0.00103 -0.00206 -0.00195
Mg2 0.00128 -0.00179 0.00034
Mg3 -0.00004 0.00026 0.00010
Mg4 -0.00007 -0.00013 -0.00163
Mg5 0.00021 0.00148 0.00211
Mg6 -0.00146 -0.00016 0.00028
Mg7 -0.00355 0.00022 0.00107
Cl1 -0.00039 -0.00034 -0.00094
Cl2 0.01581 0.00669 0.02808
Cl3 0.00005 0.00001 -0.00096
Cl4 0.00026 0.00050 -0.00107
Cl5 -0.00029 -0.00290 -0.00643
Cl6 0.00002 0.00018 -0.00105
Cl7 -0.00072 0.00014 0.00391
Cl8 0.00039 0.00049 -0.00076
Cl9 -0.00007 0.00016 -0.00093
Cl10 0.00009 -0.00124 0.00195
Cl11 -0.00110 0.00102 -0.00217
Cl12 0.00040 -0.00039 0.00022
Cl13 -0.00027 -0.00032 0.00035
Cl14 0.00024 0.00011 -0.00093
Cl15 -0.00003 -0.00009 0.00282
Cl16 0.00003 0.00002 -0.00092
Cl17 -0.00005 -0.00027 -0.00117
Cl18 -0.00004 -0.00020 -0.00104
Cl19 0.00010 -0.00017 -0.00081
Cl20 -0.00030 -0.00048 -0.00046
Cl21 0.00014 0.00190 0.00180
Cl22 0.00002 -0.00016 -0.00132
Cl23 -0.00099 -0.00002 0.00220
Cl24 0.00001 0.00006 -0.00132
As1 0.00022 -0.00013 0.00105
As2 0.00157 0.00091 -0.00299
As3 -0.00042 -0.00092 -0.00117
As4 0.00068 -0.00109 -0.00005
As5 0.00004 0.00090 0.00119
As6 0.00132 -0.00166 -0.00018
Ba1 -0.00020 0.00005 0.00030
Ba2 -0.00054 0.00023 0.00204
Ba3 0.00129 -0.00349 -0.00637
Ba4 0.00015 0.00033 0.00143
Ba5 -0.00073 -0.00042 0.00260
Ba6 -0.00014 -0.00016 0.00215
Ba7 0.00034 -0.00005 0.00242
Ba8 0.00008 0.00078 -0.00333
Ba9 0.00086 0.00099 0.00165
Ba10 -0.00784 0.00370 -0.01482
Ba11 -0.00034 -0.00021 0.00297
Ba12 -0.00385 -0.00418 -0.00793

Cl3 moved by 0.01500 0.00000 0.00000; energy -140497.123821
Be1 -0.00003 0.00007 -0.00003
Be2 -0.00078 0.00051 -0.00023
Mg1 -0.00028 -0.00075 -0.00037
Mg2 0.00074 -0.00070 -0.00034
Mg3 -0.00026 0.00043 -0.00048
Mg4 -0.00004 0.00012 -0.00095
Mg5 0.00042 0.00036 0.00024
Mg6 -0.00038 0.00012 -0.00041
Mg7 -0.00051 -0.00035 0.00072
Cl1 0.00011 -0.00098 -0.00001
Cl2 -0.00046 0.00033 0.00026
Cl3 -0.04320 -0.00136 -0.00257
Cl4 0.00085 -0.00147 -0.00046
Cl5 0.00071 0.00122 -0.00029
Cl6 -0.00027 0.00052 0.00014
Cl7 0.00018 -0.00003 -0.00014
Cl8 -0.00041 -0.00002 0.00016
Cl9 0.00071 0.00055 0.00099
Cl10 0.00026 -0.00032 0.00085
Cl11 -0.00031 -0.00059 -0.00029
Cl12 -0.00029 -0.00012 0.00001
Cl13 0.00079 -0.00040 0.00069
Cl14 -0.00127 0.00071 0.00041
Cl15 -0.00007 0.00016 0.00063
Cl16 0.00108 0.00156 0.00063
Cl17 -0.00002 0.00048 -0.00042
Cl18 -0.00117 -0.00012 -0.00072
Cl19 0.00066 -0.00053 -0.00094
Cl20 -0.00080 0.00073 -0.00036
Cl21 -0.00016 -0.00084 0.00009
Cl22 0.02182 -0.00046 0.00048
Cl23 0.00002 -0.00083 0.00002
Cl24 0.00023 -0.00019 0.00032
As1 0.00032 -0.00012 0.00074
As2 0.00009 0.00000 -0.00081
As3 0.00027 -0.00026 -0.00022
As4 0.00026 -0.00066 0.00057
As5 0.00023 0.00023 0.00088
As6 0.00031 0.00001 0.00023
Ba1 0.00003 0.00149 0.00111
Ba2 0.00678 0.00788 0.00387
Ba3 -0.00004 -0.00145 -0.00045
Ba4 0.00003 0.00052 -0.00034
Ba5 0.00547 -0.00615 -0.00414
Ba6 -0.00025 0.00014 -0.00015
Ba7 0.00047 -0.00047 0.00022
Ba8 -0.00006 0.00098 -0.00097
Ba9 0.00488 -0.00281 0.00542
Ba10 0.00000 0.00024 0.00027
Ba11 0.00305 0.00131 -0.00305
Ba12 0.00025 0.00130 -0.00080

Cl3 moved by -0.01500 0.00000 0.00000; energy -140497.123821
Be1 -0.00017 0.00008 0.00003
Be2 -0.00085 0.00057 -0.00025
Mg1 -0.00035 -0.00110 -0.00039
Mg2 0.00084 -0.00100 -0.00027
Mg3 -0.00020 0.00026 -0.00040
Mg4 -0.00002 0.00003 -0.00083
Mg5 0.00055 0.00060 0.00014
Mg6 -0.00083 0.00023 -0.00003
Mg7 -0.00073 0.00000 0.00059
Cl1 -0.00063 0.00006 -0.00040
Cl2 -0.00040 0.00020 0.00042
Cl3 0.04318 0.00157 0.00272
Cl4 -0.00086 0.00067 0.00059
Cl5 -0.00075 -0.00015 0.00019
Cl6 0.00037 -0.00020 -0.00042
Cl7 0.00021 -0.00014 0.00005
Cl8 0.00111 0.00065 0.00016
Cl9 -0.00070 -0.00025 -0.00049
Cl10 0.00022 -0.00017 0.00063
Cl11 0.00027 -0.00003 0.00009
Cl12 0.00046 0.00037 -0.00044
Cl13 -0.00091 0.00066 -0.00119
Cl14 0.00158 -0.00044 0.00012
Cl15 -0.00003 0.00015 0.00060
Cl16 -0.00110 -0.00144 -0.00067
Cl17 -0.00012 -0.00064 -0.00040
Cl18 0.00139 -0.00042 -0.00019
Cl19 -0.00073 0.00018 0.00044
Cl20 0.00096 0.00036 0.00007
Cl21 -0.00015 -0.00057 0.00040
Cl22 -0.02174 0.00052 -0.00048
Cl23 0.00002 -0.00066 0.00025
Cl24 -0.00108 0.00028 -0.00093
As1 0.00036 0.00005 0.00051
As2 0.00050 -0.00001 0.00013
As3 0.00036 -0.00026 -0.00040
As4 0.00032 -0.00057 0.00033
As5 0.00032 0.00034 0.00082
As6 0.00042 -0.00011 0.00024
Ba1 0.00004 0.00050 0.00007
Ba2 -0.00742 -0.00745 -0.00316
Ba3 0.00009 -0.00093 -0.00054
Ba4 0.00024 0.00021 0.00062
Ba5 -0.00566 0.00525 0.00305
Ba6 0.00006 0.00051 0.00006
Ba7 0.00022 0.00019 0.00075
Ba8 -0.00020 0.00051 -0.00063
Ba9 -0.00459 0.00149 -0.00463
Ba10 0.00007 0.00071 -0.00042
Ba11 -0.00421 -0.00198 0.00441
Ba12 0.00025 0.00131 -0.00094

Cl3 moved by 0.00011 0.01500 0.00000; energy -140497.123825
Be1 0.00000 -0.00008 -0.00006
Be2 -0.00083 0.00022 -0.00028
Mg1 -0.00025 -0.00059 -0.00032
Mg2 0.00079 -0.00036 -0.00068
Mg3 -0.00059 0.00018 -0.00148
Mg4 0.00004 0.00017 -0.00083
Mg5 0.00054 0.00044 0.00057
Mg6 -0.00071 0.00048 0.00041
Mg7 -0.00069 -0.00037 0.00062
Cl1 0.00015 -0.00134 0.00051
Cl2 -0.00036 0.00027 0.00047
Cl3 -0.00225 -0.04279 -0.00037
Cl4 -0.00104 0.00188 0.00084
Cl5 -0.00077 -0.00067 0.00064
Cl6 -0.00030 0.00203 0.00038
Cl7 0.00017 -0.00005 0.00008
Cl8 0.00034 0.00040 0.00322
Cl9 -0.00031 0.00117 -0.00036
Cl10 0.00023 -0.00018 0.00062
Cl11 0.00034 0.00145 0.00036
Cl12 0.00028 -0.00002 -0.00098
Cl13 -0.00056 0.00027 -0.00125
Cl14 -0.00012 0.00948 -0.00304
Cl15 -0.00003 -0.00007 0.00059
Cl16 0.00127 0.00291 0.00095
Cl17 0.00003 0.00065 -0.00087
Cl18 0.00012 0.00723 -0.00368
Cl19 0.00036 0.00076 -0.00100
Cl20 0.00024 -0.00031 0.00185
Cl21 -0.00001 -0.00028 0.00023
Cl22 0.00068 -0.00454 -0.00022
Cl23 -0.00008 -0.00037 0.00012
Cl24 -0.00029 -0.00012 -0.00141
As1 0.00030 -0.00008 0.00093
As2 0.00015 -0.00029 -0.00085
As3 0.00040 -0.00001 -0.00063
As4 0.00024 -0.00029 0.00066
As5 0.00024 0.00003 0.00097
As6 0.00029 0.00026 0.00020
Ba1 -0.00064 -0.00113 0.00204
Ba2 0.00660 0.01103 0.00384
Ba3 0.00015 -0.00026 -0.00075
Ba4 0.00017 -0.00031 -0.00088
Ba5 -0.00428 0.00819 0.00221
Ba6 -0.00015 -0.00432 -0.00044
Ba7 0.00111 -0.00228 0.00188
Ba8 -0.00014 0.00045 -0.00040
Ba9 -0.00166 0.00508 -0.00169
Ba10 -0.00008 0.00003 -0.00105
Ba11 0.00063 0.00504 -0.00083
Ba12 0.00027 0.00102 -0.00086

Cl3 moved by -0.00011 -0.01500 0.00000; energy -140497.123821
Be1 -0.00019 0.00023 0.00006
Be2 -0.00080 0.00085 -0.00021
Mg1 -0.00038 -0.00126 -0.00043
Mg2 0.00079 -0.00134 0.00007
Mg3 0.00012 0.00051 0.00060
Mg4 -0.00010 -0.00002 -0.00095
Mg5 0.00043 0.00052 -0.00019
Mg6 -0.00050 -0.00012 -0.00085
Mg7 -0.00055 0.00001 0.00070
Cl1 -0.00067 0.00041 -0.00093
Cl2 -0.00051 0.00027 0.00021
Cl3 0.00133 0.04308 0.00043
Cl4 0.00103 -0.00269 -0.00072
Cl5 0.00074 0.00175 -0.00073
Cl6 0.00040 -0.00172 -0.00065
Cl7 0.00022 -0.00012 -0.00017
Cl8 0.00036 0.00022 -0.00286
Cl9 0.00033 -0.00085 0.00086
Cl10 0.00026 -0.00031 0.00085
Cl11 -0.00038 -0.00205 -0.00056
Cl12 -0.00011 0.00027 0.00056
Cl13 0.00045 -0.00002 0.00076
Cl14 0.00043 -0.00953 0.00369
Cl15 -0.00007 0.00038 0.00064
Cl16 -0.00130 -0.00278 -0.00099
Cl17 -0.00017 -0.00080 0.00006
Cl18 0.00012 -0.00754 0.00268
Cl19 -0.00042 -0.00113 0.00048
Cl20 -0.00007 0.00141 -0.00216
Cl21 -0.00029 -0.00113 0.00025
Cl22 -0.00039 0.00459 0.00023
Cl23 0.00012 -0.00112 0.00015
Cl24 -0.00056 0.00023 0.00078
As1 0.00038 0.00000 0.00032
As2 0.00044 0.00027 0.00016
As3 0.00023 -0.00051 0.00001
As4 0.00034 -0.00093 0.00024
As5 0.00030 0.00053 0.00072
As6 0.00044 -0.00035 0.00026
Ba1 0.00070 0.00313 -0.00084
Ba2 -0.00695 -0.01041 -0.00299
Ba3 -0.00010 -0.00213 -0.00023
Ba4 0.00011 0.00104 0.00115
Ba5 0.00431 -0.00922 -0.00342
Ba6 -0.00001 0.00497 0.00035
Ba7 -0.00044 0.00199 -0.00093
Ba8 -0.00012 0.00105 -0.00120
Ba9 0.00202 -0.00650 0.00263
Ba10 0.00015 0.00091 0.00091
Ba11 -0.00172 -0.00565 0.00209
Ba12 0.00024 0.00160 -0.00087

Cl3 moved by 0.00085 0.00014 0.01498; energy -140497.123892
Be1 0.00011 -0.00014 -0.00005
Be2 -0.00040 0.00044 -0.00021
Mg1 -0.00029 -0.00115 -0.00179
Mg2 0.00093 -0.00091 -0.00130
Mg3 -0.00084 -0.00008 -0.00266
Mg4 0.00008 -0.00017 -0.00170
Mg5 0.00052 0.00077 -0.00025
Mg6 -0.00059 0.00027 -0.00164
Mg7 -0.00088 -0.00003 -0.00059
Cl1 -0.00046 0.00000 0.00060
Cl2 -0.00043 0.00060 0.00136
Cl3 -0.00486 -0.00076 -0.03351
Cl4 -0.00074 0.00074 -0.00005
Cl5 0.00028 0.00125 0.00068
Cl6 -0.00017 0.00054 -0.00075
Cl7 0.00038 0.00019 0.00139
Cl8 0.00111 0.00301 0.00591
Cl9 -0.00077 -0.00031 -0.00176
Cl10 0.00014 -0.00025 0.00184
Cl11 0.00031 0.00031 -0.00054
Cl12 -0.00021 -0.00071 0.00108
Cl13 0.00099 -0.00098 0.00201
Cl14 0.00043 -0.00291 -0.00163
Cl15 -0.00001 0.00016 0.00196
Cl16 0.00073 0.00116 -0.00026
Cl17 -0.00007 -0.00059 -0.00006
Cl18 -0.00027 -0.00328 -0.00180
Cl19 0.00078 -0.00090 -0.00197
Cl20 -0.00024 0.00251 0.00478
Cl21 -0.00003 -0.00072 0.00101
Cl22 0.00087 -0.00028 -0.00505
Cl23 -0.00010 -0.00076 0.00085
Cl24 -0.00043 -0.00089 0.00138
As1 0.00022 0.00025 0.00181
As2 0.00060 -0.00023 0.00112
As3 0.00025 -0.00055 0.00052
As4 0.00016 -0.00028 0.00107
As5 0.00036 0.00045 0.00208
As6 0.00014 -0.00004 0.00099
Ba1 0.00021 0.00172 0.00030
Ba2 0.00292 0.00389 0.00754
Ba3 0.00031 -0.00112 -0.00364
Ba4 0.00042 -0.00063 -0.00036
Ba5 -0.00215 0.00155 0.00663
Ba6 -0.00014 0.00083 0.00279
Ba7 0.00026 0.00062 0.00061
Ba8 -0.00011 0.00125 -0.00306
Ba9 0.00374 -0.00239 0.00988
Ba10 -0.00045 -0.00115 -0.00178
Ba11 -0.00284 -0.00156 0.00875
Ba12 0.00022 0.00125 -0.00251

Cl3 moved by -0.00085 -0.00014 -0.01498; energy -140497.123889
Be1 -0.00030 0.00029 0.00006
Be2 -0.00123 0.00064 -0.00027
Mg1 -0.00034 -0.00070 0.00104
Mg2 0.00065 -0.00079 0.00070
Mg3 0.00037 0.00076 0.00177
Mg4 -0.00014 0.00032 -0.00007
Mg5 0.00046 0.00019 0.00063
Mg6 -0.00061 0.00009 0.00119
Mg7 -0.00036 -0.00032 0.00190
Cl1 -0.00007 -0.00091 -0.00103
Cl2 -0.00044 -0.00007 -0.00067
Cl3 0.00536 0.00094 0.03382
Cl4 0.00072 -0.00153 0.00019
Cl5 -0.00032 -0.00019 -0.00077
Cl6 0.00028 -0.00023 0.00046
Cl7 0.00000 -0.00037 -0.00148
Cl8 -0.00040 -0.00230 -0.00543
Cl9 0.00078 0.00062 0.00224
Cl10 0.00034 -0.00024 -0.00037
Cl11 -0.00035 -0.00093 0.00036
Cl12 0.00038 0.00097 -0.00150
Cl13 -0.00113 0.00125 -0.00253
Cl14 -0.00013 0.00316 0.00214
Cl15 -0.00009 0.00015 -0.00073
Cl16 -0.00078 -0.00107 0.00021
Cl17 -0.00007 0.00042 -0.00076
Cl18 0.00049 0.00278 0.00091
Cl19 -0.00085 0.00055 0.00148
Cl20 0.00041 -0.00147 -0.00520
Cl21 -0.00028 -0.00069 -0.00052
Cl22 -0.00061 0.00033 0.00505
Cl23 0.00014 -0.00073 -0.00057
Cl24 -0.00041 0.00098 -0.00198
As1 0.00045 -0.00032 -0.00056
As2 -0.00001 0.00021 -0.00181
As3 0.00038 0.00002 -0.00114
As4 0.00043 -0.00094 -0.00017
As5 0.00019 0.00012 -0.00038
As6 0.00059 -0.00005 -0.00053
Ba1 -0.00014 0.00025 0.00085
Ba2 -0.00370 -0.00366 -0.00698
Ba3 -0.00026 -0.00127 0.00267
Ba4 -0.00014 0.00135 0.00067
Ba5 0.00187 -0.00229 -0.00760
Ba6 -0.00004 -0.00018 -0.00289
Ba7 0.00043 -0.00089 0.00038
Ba8 -0.00014 0.00024 0.00146
Ba9 -0.00375 0.00124 -0.00939
Ba10 0.00053 0.00212 0.00162
Ba11 0.00153 0.00077 -0.00722
Ba12 0.00029 0.00137 0.00077

Cl4 moved by 0.01500 0.00000 0.00000; energy -140497.123811
Be1 -0.00005 0.00011 -0.00002
Be2 -0.00079 0.00053 -0.00026
Mg1 -0.00029 -0.00099 -0.00046
Mg2 0.00080 -0.00088 -0.00025
Mg3 -0.00020 0.00040 -0.00040
Mg4 -0.00005 0.00008 -0.00102
Mg5 0.00045 0.00046 0.00018
Mg6 -0.00061 0.00013 -0.00013
Mg7 -0.00048 -0.00011 0.00095
Cl1 -0.00026 -0.00054 -0.00030
Cl2 -0.00091 0.00047 0.00010
Cl3 0.00082 -0.00089 -0.00071
Cl4 -0.04449 0.00279 -0.00140
Cl5 -0.00129 0.00066 0.00016
Cl6 0.00119 -0.00057 0.00120
Cl7 0.00084 0.00009 -0.00110
Cl8 0.00033 0.00019 0.00006
Cl9 -0.00172 0.00026 0.00032
Cl10 0.00020 -0.00034 0.00089
Cl11 0.02149 -0.00027 -0.00011
Cl12 0.00101 0.00120 0.00042
Cl13 -0.00033 0.00041 0.00006
Cl14 0.00081 0.00087 -0.00005
Cl15 -0.00003 0.00032 0.00084
Cl16 -0.00038 -0.00018 0.00021
Cl17 -0.00007 0.00003 -0.00044
Cl18 0.00082 -0.00065 -0.00115
Cl19 -0.00107 -0.00035 -0.00051
Cl20 0.00078 0.00094 0.00062
Cl21 -0.00190 -0.00107 -0.00060
Cl22 -0.00013 -0.00030 -0.00033
Cl23 0.00064 -0.00140 0.00054
Cl24 -0.00040 0.00014 -0.00040
As1 0.00033 -0.00008 0.00072
As2 0.00027 0.00004 -0.00043
As3 0.00032 -0.00026 -0.00041
As4 0.00030 -0.00066 0.00056
As5 0.00028 0.00031 0.00086
As6 0.00036 -0.00011 0.00026
Ba1 0.00435 0.00561 0.00247
Ba2 -0.00045 0.00073 0.00081
Ba3 0.00008 -0.00167 -0.00100
Ba4 0.00026 0.00055 -0.00017
Ba5 0.00513 -0.00627 -0.00311
Ba6 0.00800 -0.00436 0.00913
Ba7 0.00027 -0.00048 0.00062
Ba8 -0.00026 0.00100 -0.00120
Ba9 0.00011 -0.00072 0.00054
Ba10 0.00619 0.00376 -0.00642
Ba11 -0.00055 -0.00051 0.00099
Ba12 0.00026 0.00158 -0.00113

Cl4 moved by -0.01500 0.00000 0.00000; energy -140497.123811
Be1 -0.00014 0.00004 0.00003
Be2 -0.00084 0.00054 -0.00023
Mg1 -0.00034 -0.00085 -0.00030
Mg2 0.00078 -0.00083 -0.00035
Mg3 -0.00027 0.00028 -0.00049
Mg4 -0.00001 0.00007 -0.00076
Mg5 0.00052 0.00050 0.00020
Mg6 -0.00060 0.00022 -0.00031
Mg7 -0.00076 -0.00025 0.00036
Cl1 -0.00026 -0.00038 -0.00012
Cl2 0.00003 0.00006 0.00058
Cl3 -0.00089 0.00120 0.00084
Cl4 0.04449 -0.00356 0.00138
Cl5 0.00125 0.00037 -0.00024
Cl6 -0.00107 0.00088 -0.00147
Cl7 -0.00045 -0.00026 0.00100
Cl8 0.00037 0.00045 0.00029
Cl9 0.00173 0.00002 0.00011
Cl10 0.00029 -0.00015 0.00059
Cl11 -0.02165 -0.00035 -0.00008
Cl12 -0.00085 -0.00095 -0.00085
Cl13 0.00021 -0.00016 -0.00056
Cl14 -0.00051 -0.00065 0.00060
Cl15 -0.00007 -0.00001 0.00040
Cl16 0.00034 0.00029 -0.00025
Cl17 -0.00007 -0.00019 -0.00038
Cl18 -0.00060 0.00016 0.00023
Cl19 0.00100 0.00003 -0.00001
Cl20 -0.00062 0.00015 -0.00094
Cl21 0.00158 -0.00030 0.00117
Cl22 0.00039 0.00036 0.00033
Cl23 -0.00060 -0.00010 -0.00027
Cl24 -0.00044 -0.00004 -0.00023
As1 0.00035 0.00001 0.00053
As2 0.00032 -0.00006 -0.00026
As3 0.00031 -0.00026 -0.00021
As4 0.00029 -0.00056 0.00034
As5 0.00027 0.00026 0.00084
As6 0.00037 0.00001 0.00021
Ba1 -0.00445 -0.00391 -0.00141
Ba2 -0.00044 -0.00068 -0.00028
Ba3 -0.00004 -0.00072 0.00002
Ba4 0.00002 0.00018 0.00045
Ba5 -0.00570 0.00600 0.00235
Ba6 -0.00791 0.00479 -0.00880
Ba7 0.00040 0.00019 0.00035
Ba8 0.00001 0.00048 -0.00041
Ba9 0.00034 -0.00073 0.00053
Ba10 -0.00591 -0.00263 0.00594
Ba11 -0.00043 -0.00004 0.00013
Ba12 0.00023 0.00105 -0.00062

Cl4 moved by 0.00011 0.01500 0.00000; energy -140497.123836
Be1 -0.00018 0.00006 0.00001
Be2 -0.00069 0.00066 -0.00025
Mg1 -0.00029 -0.00114 -0.00020
Mg2 0.00073 -0.00101 -0.00029
Mg3 -0.00015 0.00020 -0.00042
Mg4 -0.00002 -0.00014 -0.00111
Mg5 0.00043 0.00061 0.00013
Mg6 -0.00060 0.00020 -0.00043
Mg7 -0.00051 0.00016 0.00118
Cl1 -0.00030 -0.00018 -0.00024
Cl2 -0.00075 -0.00007 -0.00053
Cl3 -0.00110 0.00244 0.00124
Cl4 0.00319 -0.04084 -0.00223
Cl5 0.00022 0.00796 -0.00295
Cl6 -0.00070 0.00053 -0.00156
Cl7 0.00066 -0.00018 -0.00131
Cl8 0.00046 0.00063 0.00013
Cl9 0.00020 -0.00093 0.00451
Cl10 0.00027 -0.00009 0.00098
Cl11 0.00013 -0.00495 0.00023
Cl12 0.00133 0.00258 0.00077
Cl13 -0.00031 0.00194 0.00024
Cl14 -0.00058 -0.00120 0.00093
Cl15 -0.00006 0.00065 0.00056
Cl16 0.00022 -0.00007 -0.00089
Cl17 0.00001 -0.00043 -0.00019
Cl18 0.00042 0.00094 -0.00111
Cl19 -0.00023 0.00564 -0.00233
Cl20 -0.00023 0.00153 -0.00082
Cl21 -0.00056 -0.00068 0.00635
Cl22 0.00039 0.00169 0.00061
Cl23 0.00073 -0.00199 0.00083
Cl24 -0.00053 0.00007 0.00001
As1 0.00033 0.00018 0.00066
As2 0.00032 0.00002 -0.00034
As3 0.00030 -0.00049 -0.00026
As4 0.00029 -0.00061 0.00035
As5 0.00028 0.00047 0.00077
As6 0.00033 -0.00029 0.00040
Ba1 0.00329 0.00928 0.00177
Ba2 -0.00101 -0.00227 0.00143
Ba3 0.00069 -0.00312 0.00081
Ba4 0.00010 0.00021 0.00080
Ba5 -0.00510 0.01027 0.00191
Ba6 -0.00379 0.00714 -0.00420
Ba7 0.00059 0.00108 0.00023
Ba8 0.00005 0.00005 -0.00173
Ba9 0.00002 -0.00539 -0.00010
Ba10 0.00237 0.00689 -0.00244
Ba11 -0.00062 -0.00060 -0.00043
Ba12 -0.00005 0.00259 -0.00146

Cl4 moved by -0.00011 -0.01500 0.00000; energy -140497.123848
Be1 -0.00001 0.00009 0.00000
Be2 -0.00093 0.00041 -0.00024
Mg1 -0.00033 -0.00070 -0.00055
Mg2 0.00085 -0.00069 -0.00031
Mg3 -0.00032 0.00049 -0.00047
Mg4 -0.00004 0.00029 -0.00067
Mg5 0.00054 0.00035 0.00026
Mg6 -0.00061 0.00015 -0.00002
Mg7 -0.00072 -0.00051 0.00012
Cl1 -0.00022 -0.00074 -0.00018
Cl2 -0.00011 0.00059 0.00122
Cl3 0.00102 -0.00212 -0.00110
Cl4 -0.00249 0.03996 0.00236
Cl5 -0.00026 -0.00671 0.00277
Cl6 0.00079 -0.00021 0.00127
Cl7 -0.00027 0.00000 0.00123
Cl8 0.00024 0.00001 0.00023
Cl9 -0.00019 0.00119 -0.00404
Cl10 0.00022 -0.00039 0.00050
Cl11 -0.00017 0.00434 -0.00043
Cl12 -0.00117 -0.00234 -0.00121
Cl13 0.00019 -0.00168 -0.00074
Cl14 0.00088 0.00141 -0.00038
Cl15 -0.00004 -0.00034 0.00067
Cl16 -0.00025 0.00018 0.00084
Cl17 -0.00015 0.00028 -0.00063
Cl18 -0.00020 -0.00142 0.00019
Cl19 0.00017 -0.00612 0.00188
Cl20 0.00039 -0.00046 0.00049
Cl21 0.00025 -0.00069 -0.00587
Cl22 -0.00014 -0.00165 -0.00060
Cl23 -0.00070 0.00052 -0.00056
Cl24 -0.00031 0.00003 -0.00063
As1 0.00034 -0.00025 0.00060
As2 0.00027 -0.00004 -0.00034
As3 0.00033 -0.00003 -0.00036
As4 0.00030 -0.00062 0.00055
As5 0.00026 0.00010 0.00093
As6 0.00040 0.00020 0.00007
Ba1 -0.00365 -0.00785 -0.00084
Ba2 0.00014 0.00230 -0.00092
Ba3 -0.00063 0.00074 -0.00177
Ba4 0.00017 0.00051 -0.00051
Ba5 0.00425 -0.01030 -0.00252
Ba6 0.00374 -0.00653 0.00429
Ba7 0.00008 -0.00136 0.00075
Ba8 -0.00031 0.00142 0.00014
Ba9 0.00040 0.00395 0.00117
Ba10 -0.00219 -0.00588 0.00213
Ba11 -0.00037 0.00007 0.00154
Ba12 0.00055 0.00003 -0.00029

Cl4 moved by 0.00085 0.00014 0.01498; energy -140497.123769
Be1 0.00032 -0.00027 -0.00012
Be2 -0.00035 0.00031 -0.00029
Mg1 -0.00032 -0.00087 -0.00121
Mg2 0.00075 -0.00083 -0.00095
Mg3 -0.00026 0.00035 -0.00116
Mg4 -0.00005 -0.00001 -0.00164
Mg5 0.00053 0.00041 -0.00085
Mg6 -0.00052 0.00019 -0.00121
Mg7 -0.00076 -0.00023 -0.00069
Cl1 -0.00023 -0.00050 0.00058
Cl2 -0.00001 -0.00035 0.00144
Cl3 -0.00051 0.00089 -0.00007
Cl4 -0.00438 -0.00276 -0.04999
Cl5 0.00006 -0.00233 -0.00146
Cl6 0.00122 -0.00102 0.00226
Cl7 -0.00037 -0.00035 0.00220
Cl8 0.00040 0.00036 0.00101
Cl9 0.00019 0.00442 0.01032
Cl10 0.00035 0.00022 0.00158
Cl11 0.00118 -0.00001 -0.00485
Cl12 0.00068 0.00095 -0.00044
Cl13 -0.00023 0.00051 -0.00071
Cl14 0.00051 0.00078 0.00074
Cl15 -0.00007 0.00018 0.00117
Cl16 -0.00026 -0.00070 0.00110
Cl17 0.00003 -0.00016 0.00089
Cl18 0.00085 -0.00096 -0.00204
Cl19 -0.00032 -0.00229 -0.00165
Cl20 -0.00058 -0.00018 -0.00180
Cl21 -0.00101 0.00514 0.01174
Cl22 0.00029 0.00046 -0.00044
Cl23 -0.00028 -0.00019 0.00047
Cl24 -0.00080 0.00042 0.00093
As1 0.00034 0.00005 0.00149
As2 0.00046 -0.00004 0.00065
As3 0.00022 -0.00035 0.00113
As4 -0.00001 -0.00059 0.00137
As5 0.00027 0.00032 0.00159
As6 -0.00005 0.00011 0.00138
Ba1 0.00187 0.00321 0.00691
Ba2 -0.00033 0.00074 0.00011
Ba3 -0.00025 -0.00060 -0.00087
Ba4 0.00016 0.00089 -0.00190
Ba5 -0.00268 0.00267 0.00655
Ba6 0.00841 -0.00466 0.01392
Ba7 0.00084 0.00019 -0.00252
Ba8 0.00052 -0.00094 -0.00216
Ba9 0.00028 0.00001 0.00329
Ba10 -0.00435 -0.00214 0.00920
Ba11 -0.00115 -0.00199 -0.00110
Ba12 -0.00059 0.00156 -0.00391

Cl4 moved by -0.00085 -0.00014 -0.01498; energy -140497.123768
Be1 -0.00051 0.00043 0.00013
Be2 -0.00127 0.00076 -0.00019
Mg1 -0.00031 -0.00098 0.00045
Mg2 0.00083 -0.00087 0.00034
Mg3 -0.00020 0.00034 0.00028
Mg4 -0.00001 0.00017 -0.00014
Mg5 0.00044 0.00055 0.00124
Mg6 -0.00069 0.00016 0.00076
Mg7 -0.00048 -0.00012 0.00200
Cl1 -0.00029 -0.00042 -0.00100
Cl2 -0.00086 0.00089 -0.00075
Cl3 0.00045 -0.00060 0.00019
Cl4 0.00340 0.00217 0.04999
Cl5 -0.00009 0.00339 0.00139
Cl6 -0.00110 0.00133 -0.00252
Cl7 0.00076 0.00018 -0.00230
Cl8 0.00030 0.00028 -0.00066
Cl9 -0.00016 -0.00399 -0.00953
Cl10 0.00014 -0.00071 -0.00010
Cl11 -0.00120 -0.00060 0.00466
Cl12 -0.00050 -0.00068 0.00002
Cl13 0.00011 -0.00026 0.00022
Cl14 -0.00020 -0.00056 -0.00021
Cl15 -0.00003 0.00013 0.00007
Cl16 0.00022 0.00080 -0.00115
Cl17 -0.00017 0.00001 -0.00171
Cl18 -0.00062 0.00048 0.00111
Cl19 0.00026 0.00195 0.00112
Cl20 0.00075 0.00127 0.00150
Cl21 0.00075 -0.00674 -0.01159
Cl22 -0.00004 -0.00041 0.00043
Cl23 0.00033 -0.00131 -0.00019
Cl24 -0.00005 -0.00032 -0.00156
As1 0.00033 -0.00012 -0.00024
As2 0.00013 0.00002 -0.00133
As3 0.00041 -0.00017 -0.00175
As4 0.00060 -0.00063 -0.00047
As5 0.00027 0.00024 0.00011
As6 0.00078 -0.00020 -0.00092
Ba1 -0.00189 -0.00136 -0.00575
Ba2 -0.00056 -0.00069 0.00044
Ba3 0.00030 -0.00180 -0.00013
Ba4 0.00011 -0.00016 0.00218
Ba5 0.00221 -0.00313 -0.00745
Ba6 -0.00799 0.00491 -0.01341
Ba7 -0.00016 -0.00046 0.00349
Ba8 -0.00078 0.00245 0.00054
Ba9 0.00016 -0.00145 -0.00223
Ba10 0.00483 0.00336 -0.00979
Ba11 0.00015 0.00143 0.00223
Ba12 0.00110 0.00105 0.00217

Cl5 moved by 0.01500 0.00000 0.00000; energy -140497.123819
Be1 -0.00013 0.00012 0.00001
Be2 -0.00087 0.00054 -0.00022
Mg1 -0.00039 -0.00086 -0.00012
Mg2 0.00092 -0.00080 -0.00033
Mg3 -0.00035 0.00047 -0.00046
Mg4 0.00001 0.00021 -0.00084
Mg5 0.00049 0.00044 0.00027
Mg6 -0.00064 0.00002 -0.00018
Mg7 -0.00052 -0.00022 0.00078
Cl1 -0.00027 -0.00054 -0.00013
Cl2 -0.00171 0.00094 0.00070
Cl3 0.00069 -0.00061 0.00033
Cl4 -0.00128 -0.00013 0.00021
Cl5 -0.04349 -0.00299 0.00496
Cl6 0.00003 0.00031 -0.00001
Cl7 0.00056 0.00027 -0.00043
Cl8 0.00035 0.00027 0.00026
Cl9 -0.00045 0.00042 -0.00008
Cl10 0.00027 -0.00056 0.00060
Cl11 0.00069 0.00011 0.00061
Cl12 0.00074 -0.00012 -0.00094
Cl13 -0.00155 -0.00025 -0.00042
Cl14 0.00113 0.00072 -0.00083
Cl15 0.00055 0.00028 0.00007
Cl16 -0.00001 0.00017 0.00009
Cl17 -0.00004 0.00000 -0.00057
Cl18 0.00103 0.00088 0.00018
Cl19 -0.00041 0.00024 0.00001
Cl20 0.02162 0.00088 -0.00059
Cl21 -0.00049 -0.00109 0.00002
Cl22 -0.00092 -0.00017 0.00019
Cl23 0.00093 -0.00180 -0.00037
Cl24 -0.00043 0.00004 -0.00035
As1 0.00033 -0.00009 0.00054
As2 0.00029 0.00002 -0.00039
As3 0.00033 -0.00021 -0.00047
As4 0.00034 -0.00067 0.00043
As5 0.00040 0.00024 0.00123
As6 0.00038 -0.00002 0.00010
Ba1 -0.00011 0.00096 0.00062
Ba2 -0.00049 0.00031 -0.00011
Ba3 0.00239 -0.00197 0.00138
Ba4 0.00014 0.00035 0.00011
Ba5 0.00582 0.00271 -0.00684
Ba6 -0.00005 -0.00032 -0.00053
Ba7 0.00042 -0.00040 0.00075
Ba8 -0.00002 0.00100 -0.00048
Ba9 0.00734 0.00686 0.00474
Ba10 0.00687 -0.00710 -0.00356
Ba11 -0.00057 0.00006 0.00056
Ba12 0.00012 0.00105 -0.00048

Cl5 moved by -0.01500 0.00000 0.00000; energy -140497.123819
Be1 -0.00006 0.00004 -0.00001
Be2 -0.00075 0.00053 -0.00027
Mg1 -0.00023 -0.00099 -0.00063
Mg2 0.00066 -0.00091 -0.00028
Mg3 -0.00012 0.00021 -0.00042
Mg4 -0.00007 -0.00006 -0.00094
Mg5 0.00049 0.00052 0.00012
Mg6 -0.00057 0.00034 -0.00027
Mg7 -0.00071 -0.00014 0.00053
Cl1 -0.00025 -0.00038 -0.00029
Cl2 0.00084 -0.00038 0.00002
Cl3 -0.00076 0.00091 -0.00020
Cl4 0.00126 -0.00062 -0.00009
Cl5 0.04350 0.00414 -0.00521
Cl6 0.00007 0.00000 -0.00027
Cl7 -0.00018 -0.00045 0.00034
Cl8 0.00035 0.00037 0.00010
Cl9 0.00047 -0.00012 0.00058
Cl10 0.00022 0.00007 0.00088
Cl11 -0.00073 -0.00073 -0.00080
Cl12 -0.00057 0.00038 0.00051
Cl13 0.00143 0.00044 -0.00006
Cl14 -0.00083 -0.00051 0.00138
Cl15 -0.00064 0.00004 0.00115
Cl16 -0.00003 -0.00007 -0.00014
Cl17 -0.00010 -0.00016 -0.00025
Cl18 -0.00079 -0.00136 -0.00110
Cl19 0.00034 -0.00059 -0.00052
Cl20 -0.02163 0.00020 0.00025
Cl21 0.00018 -0.00032 0.00047
Cl22 0.00117 0.00022 -0.00022
Cl23 -0.00088 0.00030 0.00064
Cl24 -0.00042 0.00006 -0.00027
As1 0.00035 0.00002 0.00072
As2 0.00030 -0.00004 -0.00029
As3 0.00030 -0.00031 -0.00015
As4 0.00025 -0.00055 0.00047
As5 0.00014 0.00033 0.00047
As6 0.00035 -0.00007 0.00037
Ba1 0.00016 0.00102 0.00056
Ba2 -0.00040 -0.00026 0.00064
Ba3 -0.00248 -0.00033 -0.00255
Ba4 0.00013 0.00038 0.00018
Ba5 -0.00640 -0.00346 0.00627
Ba6 -0.00011 0.00097 0.00045
Ba7 0.00026 0.00013 0.00022
Ba8 -0.00022 0.00050 -0.00113
Ba9 -0.00666 -0.00793 -0.00348
Ba10 -0.00658 0.00770 0.00324
Ba11 -0.00042 -0.00061 0.00056
Ba12 0.00038 0.00156 -0.00126

Cl5 moved by 0.00011 0.01500 0.00000; energy -140497.123818
Be1 -0.00008 -0.00022 -0.00001
Be2 -0.00076 0.00039 -0.00027
Mg1 -0.00021 -0.00055 0.00021
Mg2 0.00063 -0.00067 -0.00037
Mg3 -0.00025 0.00021 -0.00050
Mg4 -0.00002 0.00003 -0.00058
Mg5 0.00057 0.00053 0.00018
Mg6 -0.00053 0.00047 -0.00019
Mg7 -0.00064 -0.00028 0.00000
Cl1 -0.00019 -0.00047 -0.00008
Cl2 0.00004 0.00006 0.00381
Cl3 0.00066 -0.00108 0.00076
Cl4 0.00013 0.00685 -0.00283
Cl5 -0.00437 -0.04408 -0.00240
Cl6 -0.00010 0.00057 -0.00014
Cl7 -0.00021 -0.00064 0.00089
Cl8 0.00030 0.00032 0.00032
Cl9 -0.00024 0.00002 -0.00056
Cl10 0.00018 0.00036 0.00034
Cl11 -0.00036 0.00073 -0.00074
Cl12 0.00054 0.00107 -0.00102
Cl13 0.00046 0.01001 -0.00426
Cl14 0.00075 0.00031 -0.00084
Cl15 -0.00007 -0.00007 -0.00032
Cl16 0.00009 0.00046 0.00002
Cl17 -0.00008 -0.00001 -0.00056
Cl18 0.00118 0.00206 0.00043
Cl19 -0.00044 0.00165 0.00026
Cl20 0.00015 -0.00390 -0.00037
Cl21 0.00020 0.00131 0.00069
Cl22 0.00000 -0.00090 0.00233
Cl23 -0.00105 0.00157 0.00092
Cl24 -0.00047 -0.00018 -0.00034
As1 0.00036 0.00012 0.00039
As2 0.00026 -0.00028 -0.00019
As3 0.00039 -0.00025 -0.00009
As4 0.00020 -0.00036 0.00040
As5 0.00026 0.00016 0.00042
As6 0.00024 0.00032 0.00040
Ba1 0.00009 -0.00363 0.00020
Ba2 -0.00031 -0.00042 -0.00083
Ba3 -0.00047 0.00379 -0.00075
Ba4 0.00013 0.00009 0.00012
Ba5 0.00270 0.00598 -0.00368
Ba6 0.00058 -0.00197 0.00136
Ba7 0.00036 -0.00045 0.00093
Ba8 -0.00091 -0.00139 0.00061
Ba9 0.00673 0.01012 0.00444
Ba10 -0.00586 0.01104 0.00302
Ba11 -0.00067 0.00080 0.00032
Ba12 0.00012 0.00039 -0.00183

Cl5 moved by -0.00011 -0.01500 0.00000; energy -140497.123803
Be1 -0.00011 0.00037 0.00001
Be2 -0.00086 0.00068 -0.00021
Mg1 -0.00041 -0.00129 -0.00097
Mg2 0.00095 -0.00103 -0.00024
Mg3 -0.00022 0.00048 -0.00039
Mg4 -0.00004 0.00012 -0.00120
Mg5 0.00040 0.00043 0.00021
Mg6 -0.00067 -0.00012 -0.00026
Mg7 -0.00060 -0.00008 0.00131
Cl1 -0.00033 -0.00045 -0.00034
Cl2 -0.00090 0.00051 -0.00312
Cl3 -0.00073 0.00137 -0.00063
Cl4 -0.00014 -0.00782 0.00305
Cl5 0.00342 0.04508 0.00230
Cl6 0.00021 -0.00026 -0.00013
Cl7 0.00061 0.00048 -0.00098
Cl8 0.00040 0.00032 0.00004
Cl9 0.00025 0.00029 0.00105
Cl10 0.00031 -0.00086 0.00114
Cl11 0.00032 -0.00133 0.00055
Cl12 -0.00036 -0.00082 0.00058
Cl13 -0.00056 -0.00948 0.00364
Cl14 -0.00043 -0.00009 0.00138
Cl15 -0.00003 0.00038 0.00156
Cl16 -0.00013 -0.00036 -0.00006
Cl17 -0.00007 -0.00014 -0.00026
Cl18 -0.00094 -0.00253 -0.00134
Cl19 0.00037 -0.00201 -0.00076
Cl20 0.00004 0.00499 0.00006
Cl21 -0.00051 -0.00271 -0.00021
Cl22 0.00026 0.00093 -0.00234
Cl23 0.00111 -0.00308 -0.00066
Cl24 -0.00038 0.00028 -0.00029
As1 0.00031 -0.00019 0.00087
As2 0.00033 0.00026 -0.00050
As3 0.00024 -0.00027 -0.00053
As4 0.00039 -0.00087 0.00050
As5 0.00029 0.00040 0.00129
As6 0.00049 -0.00041 0.00006
Ba1 -0.00001 0.00561 0.00098
Ba2 -0.00058 0.00048 0.00135
Ba3 0.00046 -0.00614 -0.00034
Ba4 0.00014 0.00064 0.00017
Ba5 -0.00317 -0.00659 0.00292
Ba6 -0.00076 0.00261 -0.00146
Ba7 0.00032 0.00017 0.00004
Ba8 0.00065 0.00289 -0.00220
Ba9 -0.00580 -0.01105 -0.00305
Ba10 0.00643 -0.01065 -0.00348
Ba11 -0.00033 -0.00135 0.00080
Ba12 0.00038 0.00221 0.00010

Cl5 moved by 0.00085 0.00014 0.01498; energy -140497.123875
Be1 0.00023 -0.00007 -0.00002
Be2 -0.00059 0.00042 -0.00021
Mg1 -0.00034 -0.00092 -0.00190
Mg2 0.00092 -0.00064 -0.00126
Mg3 -0.00046 0.00047 -0.00142
Mg4 -0.00002 0.00029 -0.00131
Mg5 0.00054 0.00024 -0.00076
Mg6 -0.00050 -0.00011 -0.00132
Mg7 -0.00035 -0.00043 -0.00072
Cl1 -0.00021 -0.00040 0.00122
Cl2 -0.00063 0.00446 0.00674
Cl3 -0.00023 0.00079 0.00081
Cl4 0.00012 -0.00316 -0.00138
Cl5 0.00284 -0.00243 -0.03612
Cl6 -0.00009 0.00015 0.00062
Cl7 0.00041 0.00046 0.00083
Cl8 0.00040 0.00047 0.00144
Cl9 0.00028 -0.00066 0.00145
Cl10 0.00022 -0.00040 0.00109
Cl11 -0.00074 -0.00094 -0.00178
Cl12 0.00081 -0.00030 -0.00214
Cl13 -0.00059 -0.00364 -0.00176
Cl14 -0.00082 -0.00097 0.00238
Cl15 -0.00002 -0.00065 0.00202
Cl16 0.00013 0.00007 0.00070
Cl17 -0.00013 -0.00016 0.00062
Cl18 0.00082 0.00086 -0.00056
Cl19 -0.00037 0.00050 -0.00073
Cl20 0.00195 0.00032 -0.00524
Cl21 0.00013 -0.00030 -0.00034
Cl22 0.00027 0.00235 0.00590
Cl23 -0.00056 0.00018 -0.00019
Cl24 -0.00070 0.00007 0.00099
As1 0.00038 -0.00021 0.00139
As2 0.00041 0.00002 0.00094
As3 0.00031 -0.00021 0.00074
As4 0.00010 -0.00068 0.00115
As5 0.00030 0.00021 0.00232
As6 0.00009 0.00024 0.00086
Ba1 -0.00004 0.00148 0.00343
Ba2 0.00015 -0.00173 -0.00143
Ba3 0.00034 -0.00108 0.00503
Ba4 0.00009 0.00046 -0.00136
Ba5 -0.00567 -0.00322 0.01106
Ba6 -0.00025 0.00101 -0.00022
Ba7 0.00025 0.00034 -0.00166
Ba8 0.00007 0.00144 -0.00091
Ba9 0.00408 0.00336 0.00852
Ba10 -0.00202 0.00313 0.00682
Ba11 -0.00093 -0.00008 -0.00263
Ba12 -0.00038 -0.00039 -0.00170

Cl5 moved by -0.00085 -0.00014 -0.01498; energy -140497.123877
Be1 -0.00042 0.00022 0.00002
Be2 -0.00103 0.00065 -0.00027
Mg1 -0.00028 -0.00092 0.00115
Mg2 0.00065 -0.00106 0.00065
Mg3 0.00000 0.00021 0.00053
Mg4 -0.00004 -0.00014 -0.00047
Mg5 0.00043 0.00073 0.00114
Mg6 -0.00071 0.00047 0.00088
Mg7 -0.00090 0.00008 0.00203
Cl1 -0.00031 -0.00052 -0.00164
Cl2 -0.00023 -0.00403 -0.00622
Cl3 0.00016 -0.00048 -0.00070
Cl4 -0.00014 0.00239 0.00148
Cl5 -0.00231 0.00353 0.03596
Cl6 0.00020 0.00017 -0.00090
Cl7 -0.00003 -0.00064 -0.00090
Cl8 0.00030 0.00017 -0.00109
Cl9 -0.00027 0.00096 -0.00096
Cl10 0.00027 -0.00008 0.00040
Cl11 0.00070 0.00033 0.00157
Cl12 -0.00065 0.00055 0.00172
Cl13 0.00047 0.00388 0.00130
Cl14 0.00112 0.00118 -0.00182
Cl15 -0.00008 0.00098 -0.00080
Cl16 -0.00017 0.00003 -0.00075
Cl17 -0.00001 0.00000 -0.00144
Cl18 -0.00060 -0.00135 -0.00037
Cl19 0.00031 -0.00085 0.00021
Cl20 -0.00177 0.00077 0.00494
Cl21 -0.00043 -0.00110 0.00084
Cl22 -0.00002 -0.00224 -0.00577
Cl23 0.00060 -0.00167 0.00048
Cl24 -0.00015 0.00003 -0.00162
As1 0.00029 0.00015 -0.00013
As2 0.00018 -0.00003 -0.00162
As3 0.00032 -0.00031 -0.00136
As4 0.00049 -0.00054 -0.00025
As5 0.00024 0.00036 -0.00062
As6 0.00064 -0.00034 -0.00039
Ba1 0.00010 0.00050 -0.00226
Ba2 -0.00103 0.00177 0.00198
Ba3 -0.00059 -0.00110 -0.00646
Ba4 0.00018 0.00026 0.00166
Ba5 0.00484 0.00234 -0.01148
Ba6 0.00008 -0.00036 0.00016
Ba7 0.00043 -0.00062 0.00263
Ba8 -0.00032 0.00004 -0.00072
Ba9 -0.00350 -0.00459 -0.00740
Ba10 0.00217 -0.00230 -0.00700
Ba11 -0.00007 -0.00047 0.00375
Ba12 0.00090 0.00302 -0.00005

Cl6 moved by 0.01500 0.00000 0.00000; energy -140497.123738
Be1 0.00075 0.00026 0.00017
Be2 -0.00024 0.00047 -0.00030
Mg1 -0.00016 -0.00126 -0.00036
Mg2 0.00065 -0.00108 -0.00043
Mg3 0.00017 0.00045 -0.00059
Mg4 -0.00056 0.00035 -0.00073
Mg5 0.00017 0.00065 0.00104
Mg6 -0.00042 -0.00008 -0.00060
Mg7 -0.00033 -0.00015 0.00059
Cl1 0.00020 0.00024 0.00031
Cl2 -0.00039 0.00026 0.00038
Cl3 -0.00035 -0.00020 -0.00014
Cl4 0.00112 -0.00115 0.00117
Cl5 -0.00004 0.00038 -0.00019
Cl6 -0.05424 0.00207 0.00399
Cl7 0.00012 -0.00008 0.00007
Cl8 -0.00082 0.00078 0.00028
Cl9 0.00073 -0.00016 -0.00034
Cl10 0.00038 -0.00034 0.00095
Cl11 -0.00044 -0.00055 0.00014
Cl12 0.00012 0.00018 -0.00033
Cl13 -0.00007 0.00017 -0.00033
Cl14 -0.00104 0.00040 -0.00004
Cl15 -0.00012 0.00025 0.00043
Cl16 0.02058 -0.00043 0.00025
Cl17 0.00199 -0.00301 -0.00256
Cl18 -0.00152 -0.00026 -0.00079
Cl19 0.00054 0.00052 -0.00056
Cl20 0.00008 0.00044 -0.00028
Cl21 -0.00010 -0.00068 0.00035
Cl22 0.00112 -0.00113 -0.00056
Cl23 -0.00002 -0.00073 0.00018
Cl24 -0.00045 0.00118 -0.00008
As1 -0.00027 0.00051 -0.00034
As2 0.00021 0.00002 -0.00033
As3 0.00031 -0.00021 0.00057
As4 0.00090 -0.00099 0.00202
As5 0.00019 0.00031 0.00092
As6 -0.00005 -0.00017 -0.00009
Ba1 -0.00007 0.00061 0.00077
Ba2 0.00385 -0.00465 -0.00158
Ba3 0.00003 -0.00118 -0.00041
Ba4 0.01367 0.00361 -0.01406
Ba5 -0.00026 0.00028 0.00017
Ba6 0.00761 -0.00379 0.00903
Ba7 0.00651 0.00600 0.00345
Ba8 -0.00007 0.00077 -0.00066
Ba9 0.00023 -0.00084 0.00097
Ba10 0.00013 0.00071 -0.00030
Ba11 -0.00048 -0.00007 -0.00008
Ba12 0.00015 0.00130 -0.00112

Cl6 moved by -0.01500 0.00000 0.00000; energy -140497.123737
Be1 -0.00095 -0.00011 -0.00016
Be2 -0.00139 0.00061 -0.00018
Mg1 -0.00046 -0.00058 -0.00039
Mg2 0.00093 -0.00062 -0.00018
Mg3 -0.00064 0.00024 -0.00028
Mg4 0.00050 -0.00020 -0.00105
Mg5 0.00080 0.00031 -0.00065
Mg6 -0.00079 0.00043 0.00015
Mg7 -0.00090 -0.00020 0.00072
Cl1 -0.00072 -0.00117 -0.00073
Cl2 -0.00048 0.00027 0.00031
Cl3 0.00028 0.00050 0.00027
Cl4 -0.00114 0.00036 -0.00104
Cl5 0.00000 0.00069 0.00009
Cl6 0.05438 -0.00188 -0.00468
Cl7 0.00026 -0.00010 -0.00016
Cl8 0.00153 -0.00009 0.00005
Cl9 -0.00071 0.00047 0.00084
Cl10 0.00011 -0.00014 0.00053
Cl11 0.00041 -0.00006 -0.00033
Cl12 0.00005 0.00008 -0.00010
Cl13 -0.00005 0.00009 -0.00017
Cl14 0.00134 -0.00024 0.00060
Cl15 0.00002 0.00006 0.00080
Cl16 -0.02033 0.00053 -0.00031
Cl17 -0.00213 0.00289 0.00177
Cl18 0.00174 -0.00021 -0.00008
Cl19 -0.00060 -0.00087 0.00005
Cl20 0.00008 0.00064 -0.00004
Cl21 -0.00020 -0.00073 0.00015
Cl22 -0.00086 0.00118 0.00056
Cl23 0.00007 -0.00076 0.00010
Cl24 -0.00041 -0.00107 -0.00054
As1 0.00095 -0.00059 0.00161
As2 0.00038 -0.00004 -0.00035
As3 0.00032 -0.00032 -0.00118
As4 -0.00032 -0.00023 -0.00112
As5 0.00035 0.00026 0.00077
As6 0.00078 0.00008 0.00056
Ba1 0.00015 0.00138 0.00041
Ba2 -0.00457 0.00442 0.00200
Ba3 0.00002 -0.00121 -0.00058
Ba4 -0.01388 -0.00306 0.01501
Ba5 -0.00011 -0.00087 -0.00109
Ba6 -0.00800 0.00463 -0.00952
Ba7 -0.00560 -0.00595 -0.00230
Ba8 -0.00018 0.00072 -0.00095
Ba9 0.00020 -0.00061 0.00009
Ba10 -0.00006 0.00024 0.00015
Ba11 -0.00053 -0.00048 0.00120
Ba12 0.00036 0.00132 -0.00062

Cl6 moved by 0.00011 0.01500 0.00000; energy -140497.123824
Be1 -0.00018 0.00036 0.00026
Be2 -0.00078 0.00149 -0.00046
Mg1 -0.00034 -0.00130 -0.00044
Mg2 0.00071 -0.00149 0.00049
Mg3 0.00052 0.00086 0.00186
Mg4 -0.00030 0.00003 -0.00090
Mg5 0.00015 0.00005 -0.00180
Mg6 -0.00033 -0.00072 -0.00039
Mg7 -0.00004 -0.00028 0.00055
Cl1 -0.00032 0.00021 -0.00102
Cl2 -0.00045 0.00038 0.00032
Cl3 0.00033 0.00202 0.00041
Cl4 -0.00072 -0.00003 -0.00106
Cl5 0.00014 0.00095 -0.00008
Cl6 0.00124 -0.04295 0.00252
Cl7 0.00014 0.00004 0.00015
Cl8 0.00020 0.00702 -0.00469
Cl9 0.00024 0.00104 -0.00040
Cl10 0.00029 -0.00034 0.00067
Cl11 0.00021 -0.00045 -0.00082
Cl12 0.00002 0.00019 0.00017
Cl13 -0.00001 0.00013 -0.00010
Cl14 -0.00031 0.00772 -0.00215
Cl15 -0.00005 0.00029 0.00057
Cl16 0.00049 -0.00370 0.00001
Cl17 -0.00285 0.00262 0.00358
Cl18 0.00017 -0.00061 0.00437
Cl19 -0.00065 -0.00128 0.00033
Cl20 -0.00001 0.00090 -0.00020
Cl21 -0.00015 -0.00094 0.00025
Cl22 -0.00114 0.00250 0.00083
Cl23 0.00003 -0.00096 0.00010
Cl24 -0.00062 0.00201 0.00009
As1 0.00031 0.00011 -0.00013
As2 0.00036 0.00098 -0.00025
As3 -0.00017 -0.00038 0.00142
As4 0.00058 -0.00176 -0.00020
As5 0.00027 0.00049 0.00053
As6 0.00046 -0.00070 0.00034
Ba1 0.00039 0.00229 0.00013
Ba2 -0.00411 0.00794 0.00196
Ba3 0.00005 -0.00153 -0.00047
Ba4 0.00398 0.00467 -0.00434
Ba5 -0.00077 -0.00232 0.00075
Ba6 -0.00415 0.00662 -0.00509
Ba7 0.00740 0.01062 0.00401
Ba8 -0.00014 0.00106 -0.00081
Ba9 0.00000 -0.00144 -0.00037
Ba10 0.00004 0.00021 0.00039
Ba11 -0.00028 -0.00420 0.00011
Ba12 0.00017 0.00161 -0.00099

Cl6 moved by -0.00011 -0.01500 0.00000; energy -140497.123820
Be1 -0.00002 -0.00021 -0.00025
Be2 -0.00085 -0.00040 -0.00002
Mg1 -0.00028 -0.00055 -0.00032
Mg2 0.00087 -0.00022 -0.00110
Mg3 -0.00099 -0.00019 -0.00277
Mg4 0.00024 0.00011 -0.00087
Mg5 0.00081 0.00092 0.00218
Mg6 -0.00088 0.00108 -0.00007
Mg7 -0.00120 -0.00007 0.00076
Cl1 -0.00020 -0.00111 0.00061
Cl2 -0.00041 0.00015 0.00036
Cl3 -0.00040 -0.00172 -0.00029
Cl4 0.00071 -0.00077 0.00120
Cl5 -0.00017 0.00012 -0.00003
Cl6 -0.00190 0.04315 -0.00277
Cl7 0.00024 -0.00021 -0.00024
Cl8 0.00050 -0.00658 0.00518
Cl9 -0.00022 -0.00075 0.00089
Cl10 0.00020 -0.00015 0.00080
Cl11 -0.00026 -0.00017 0.00063
Cl12 0.00015 0.00007 -0.00060
Cl13 -0.00010 0.00013 -0.00041
Cl14 0.00061 -0.00730 0.00262
Cl15 -0.00004 0.00002 0.00066
Cl16 -0.00055 0.00381 -0.00006
Cl17 0.00265 -0.00273 -0.00433
Cl18 0.00006 0.00016 -0.00531
Cl19 0.00059 0.00094 -0.00084
Cl20 0.00017 0.00018 -0.00012
Cl21 -0.00016 -0.00047 0.00024
Cl22 0.00142 -0.00247 -0.00084
Cl23 0.00002 -0.00053 0.00017
Cl24 -0.00023 -0.00190 -0.00071
As1 0.00036 -0.00017 0.00137
As2 0.00023 -0.00100 -0.00043
As3 0.00080 -0.00015 -0.00203
As4 0.00000 0.00054 0.00107
As5 0.00028 0.00008 0.00117
As6 0.00027 0.00060 0.00012
Ba1 -0.00032 -0.00031 0.00105
Ba2 0.00364 -0.00841 -0.00166
Ba3 0.00000 -0.00086 -0.00051
Ba4 -0.00368 -0.00390 0.00465
Ba5 0.00039 0.00174 -0.00164
Ba6 0.00388 -0.00596 0.00483
Ba7 -0.00624 -0.01037 -0.00274
Ba8 -0.00012 0.00043 -0.00079
Ba9 0.00044 -0.00002 0.00145
Ba10 0.00004 0.00074 -0.00054
Ba11 -0.00070 0.00366 0.00100
Ba12 0.00033 0.00102 -0.00075

Cl6 moved by 0.00085 0.00014 0.01498; energy -140497.123747
Be1 0.00115 -0.00022 -0.00097
Be2 -0.00049 -0.00076 -0.00045
Mg1 -0.00036 -0.00033 -0.00140
Mg2 0.00103 -0.00054 0.00029
Mg3 -0.00030 0.00165 -0.00005
Mg4 -0.00023 0.00108 -0.00196
Mg5 0.00041 0.00002 -0.00014
Mg6 -0.00063 0.00000 0.00046
Mg7 -0.00068 -0.00078 -0.00020
Cl1 -0.00079 -0.00131 -0.00165
Cl2 -0.00030 0.00048 0.00125
Cl3 0.00023 0.00066 -0.00056
Cl4 0.00137 -0.00185 0.00243
Cl5 0.00011 0.00052 0.00070
Cl6 0.00192 0.00244 -0.05305
Cl7 0.00023 0.00013 0.00108
Cl8 0.00045 -0.00295 -0.00071
Cl9 0.00074 -0.00062 -0.00174
Cl10 0.00023 -0.00043 0.00233
Cl11 -0.00041 -0.00123 0.00116
Cl12 0.00015 0.00040 0.00153
Cl13 -0.00011 0.00023 0.00097
Cl14 -0.00006 -0.00291 -0.00148
Cl15 0.00006 0.00010 0.00175
Cl16 0.00033 0.00002 -0.00479
Cl17 -0.00205 0.00286 0.00020
Cl18 -0.00010 0.00443 0.00918
Cl19 0.00036 0.00054 0.00010
Cl20 -0.00002 0.00051 0.00061
Cl21 -0.00030 -0.00069 0.00165
Cl22 -0.00049 0.00095 -0.00032
Cl23 0.00006 -0.00077 0.00150
Cl24 -0.00038 0.00059 -0.00136
As1 0.00045 -0.00112 0.00203
As2 0.00023 0.00006 -0.00050
As3 0.00036 0.00037 0.00002
As4 0.00111 -0.00119 0.00486
As5 0.00032 -0.00027 0.00110
As6 -0.00024 0.00089 0.00140
Ba1 0.00078 0.00123 -0.00288
Ba2 -0.00122 0.00065 0.00565
Ba3 -0.00001 -0.00138 -0.00252
Ba4 -0.01406 -0.00365 0.01990
Ba5 -0.00003 0.00058 -0.00034
Ba6 0.00722 -0.00324 0.01303
Ba7 0.00512 0.00466 0.00827
Ba8 -0.00019 0.00082 -0.00335
Ba9 -0.00052 -0.00251 -0.00105
Ba10 0.00010 0.00086 -0.00256
Ba11 -0.00076 0.00003 0.00372
Ba12 0.00019 0.00101 -0.00315

Cl6 moved by -0.00085 -0.00014 -0.01498; energy -140497.123750
Be1 -0.00133 0.00037 0.00096
Be2 -0.00114 0.00182 -0.00003
Mg1 -0.00026 -0.00151 0.00065
Mg2 0.00055 -0.00116 -0.00089
Mg3 -0.00016 -0.00095 -0.00081
Mg4 0.00017 -0.00091 0.00018
Mg5 0.00056 0.00094 0.00054
Mg6 -0.00058 0.00035 -0.00090
Mg7 -0.00056 0.00043 0.00151
Cl1 0.00026 0.00038 0.00122
Cl2 -0.00057 0.00006 -0.00057
Cl3 -0.00029 -0.00035 0.00070
Cl4 -0.00141 0.00107 -0.00233
Cl5 -0.00015 0.00055 -0.00079
Cl6 -0.00060 -0.00224 0.05295
Cl7 0.00015 -0.00030 -0.00118
Cl8 0.00025 0.00358 0.00103
Cl9 -0.00073 0.00092 0.00225
Cl10 0.00026 -0.00006 -0.00085
Cl11 0.00037 0.00062 -0.00136
Cl12 0.00002 -0.00015 -0.00197
Cl13 -0.00001 0.00002 -0.00147
Cl14 0.00036 0.00310 0.00206
Cl15 -0.00016 0.00021 -0.00051
Cl16 -0.00042 0.00007 0.00475
Cl17 0.00188 -0.00299 -0.00103
Cl18 0.00032 -0.00507 -0.01038
Cl19 -0.00043 -0.00091 -0.00059
Cl20 0.00019 0.00058 -0.00093
Cl21 -0.00001 -0.00071 -0.00117
Cl22 0.00073 -0.00088 0.00034
Cl23 -0.00002 -0.00072 -0.00123
Cl24 -0.00047 -0.00049 0.00073
As1 0.00023 0.00104 -0.00077
As2 0.00036 -0.00007 -0.00019
As3 0.00027 -0.00088 -0.00065
As4 -0.00049 -0.00005 -0.00388
As5 0.00022 0.00083 0.00059
As6 0.00097 -0.00098 -0.00094
Ba1 -0.00071 0.00075 0.00407
Ba2 0.00039 -0.00069 -0.00514
Ba3 0.00006 -0.00100 0.00154
Ba4 0.01361 0.00413 -0.01896
Ba5 -0.00035 -0.00118 -0.00059
Ba6 -0.00797 0.00429 -0.01376
Ba7 -0.00431 -0.00476 -0.00727
Ba8 -0.00006 0.00067 0.00175
Ba9 0.00097 0.00108 0.00210
Ba10 -0.00003 0.00009 0.00242
Ba11 -0.00024 -0.00058 -0.00260
Ba12 0.00032 0.00160 0.00141

Cl7 moved by 0.01500 0.00000 0.00000; energy -140497.123813
Be1 0.00113 -0.00050 -0.00003
Be2 0.00023 0.00105 -0.00082
Mg1 0.00027 0.00055 -0.00066
Mg2 -0.00012 -0.00020 -0.00010
Mg3 0.00022 0.00037 -0.00039
Mg4 -0.00040 0.00001 -0.00054
Mg5 -0.00048 0.00011 0.00018
Mg6 0.00010 -0.00006 0.00003
Mg7 0.00925 0.00487 0.01791
Cl1 -0.00005 -0.00060 -0.00019
Cl2 0.01865 -0.00038 0.00023
Cl3 -0.00005 0.00013 0.00026
Cl4 0.00063 0.00006 -0.00053
Cl5 0.00035 0.00012 0.00016
Cl6 -0.00002 0.00011 -0.00009
Cl7 -0.04455 0.00137 -0.00732
Cl8 0.00021 0.00018 0.00022
Cl9 0.00009 0.00019 0.00027
Cl10 0.00012 -0.00077 0.00058
Cl11 -0.00022 -0.00022 -0.00015
Cl12 -0.00013 0.00030 -0.00013
Cl13 0.00045 0.00059 0.00004
Cl14 0.00007 0.00017 0.00030
Cl15 0.00138 -0.00533 -0.00018
Cl16 0.00005 0.00001 0.00003
Cl17 0.00015 0.00004 -0.00035
Cl18 0.00013 -0.00020 -0.00035
Cl19 -0.00006 -0.00010 -0.00013
Cl20 -0.00050 0.00066 0.00082
Cl21 0.00042 -0.00068 0.00087
Cl22 0.00016 -0.00002 0.00016
Cl23 -0.00135 -0.00115 0.00019
Cl24 -0.00049 0.00017 -0.00036
As1 0.00025 0.00033 0.00054
As2 0.00114 -0.00068 0.00151
As3 -0.00010 -0.00105 -0.00320
As4 -0.00018 -0.00058 0.00048
As5 0.00020 0.00071 -0.00002
As6 0.00071 0.00224 0.00191
Ba1 -0.00002 0.00080 0.00014
Ba2 -0.00045 0.00004 0.00008
Ba3 0.00082 -0.00097 -0.00063
Ba4 0.00005 0.00030 -0.00024
Ba5 -0.00035 -0.00003 -0.00076
Ba6 -0.00001 0.00019 -0.00003
Ba7 0.00039 -0.00018 0.00071
Ba8 -0.00008 0.00108 -0.00023
Ba9 0.00032 -0.00078 0.00021
Ba10 0.00589 0.00315 -0.00755
Ba11 -0.00056 -0.00029 -0.00008
Ba12 0.00633 -0.00513 -0.00274

Cl7 moved by -0.01500 0.00000 0.00000; energy -140497.123809
Be1 -0.00133 0.00066 0.00003
Be2 -0.00186 0.00001 0.00034
Mg1 -0.00091 -0.00239 -0.00010
Mg2 0.00170 -0.00150 -0.00051
Mg3 -0.00069 0.00032 -0.00050
Mg4 0.00034 0.00015 -0.00123
Mg5 0.00146 0.00086 0.00021
Mg6 -0.00132 0.00043 -0.00048
Mg7 -0.01043 -0.00536 -0.01704
Cl1 -0.00047 -0.00032 -0.00022
Cl2 -0.01938 0.00093 0.00052
Cl3 -0.00002 0.00017 -0.00013
Cl4 -0.00065 -0.00086 0.00067
Cl5 -0.00039 0.00095 -0.00025
Cl6 0.00012 0.00021 -0.00018
Cl7 0.04457 -0.00117 0.00735
Cl8 0.00050 0.00046 0.00014
Cl9 -0.00007 0.00012 0.00024
Cl10 0.00037 0.00027 0.00090
Cl11 0.00018 -0.00040 -0.00005
Cl12 0.00029 -0.00004 -0.00030
Cl13 -0.00057 -0.00033 -0.00053
Cl14 0.00023 0.00004 0.00025
Cl15 -0.00145 0.00569 0.00141
Cl16 -0.00009 0.00009 -0.00008
Cl17 -0.00030 -0.00019 -0.00047
Cl18 0.00010 -0.00029 -0.00057
Cl19 -0.00001 -0.00026 -0.00037
Cl20 0.00066 0.00042 -0.00114
Cl21 -0.00072 -0.00073 -0.00037
Cl22 0.00010 0.00007 -0.00015
Cl23 0.00139 -0.00029 0.00006
Cl24 -0.00036 -0.00007 -0.00026
As1 0.00042 -0.00040 0.00071
As2 -0.00055 0.00066 -0.00221
As3 0.00070 0.00054 0.00261
As4 0.00077 -0.00065 0.00042
As5 0.00034 -0.00015 0.00172
As6 0.00003 -0.00234 -0.00146
Ba1 0.00009 0.00119 0.00104
Ba2 -0.00044 0.00000 0.00045
Ba3 -0.00070 -0.00133 -0.00030
Ba4 0.00022 0.00042 0.00053
Ba5 -0.00002 -0.00056 -0.00017
Ba6 -0.00016 0.00046 -0.00007
Ba7 0.00028 -0.00009 0.00025
Ba8 -0.00018 0.00042 -0.00136
Ba9 0.00011 -0.00066 0.00085
Ba10 -0.00595 -0.00228 0.00770
Ba11 -0.00043 -0.00026 0.00119
Ba12 -0.00555 0.00738 0.00092

Cl7 moved by 0.00011 0.01500 0.00000; energy -140497.123829
Be1 0.00095 -0.00186 0.00000
Be2 0.00027 -0.00017 -0.00116
Mg1 0.00113 -0.00343 0.00334
Mg2 -0.00005 -0.00107 -0.00033
Mg3 0.00040 -0.00048 -0.00028
Mg4 -0.00019 -0.00130 -0.00106
Mg5 0.00104 0.00195 -0.00020
Mg6 -0.00080 0.00169 -0.00017
Mg7 0.00430 0.00831 0.01350
Cl1 -0.00009 -0.00013 -0.00061
Cl2 0.00075 -0.00301 0.00008
Cl3 0.00002 0.00018 0.00035
Cl4 0.00018 -0.00048 -0.00022
Cl5 0.00035 -0.00004 0.00049
Cl6 0.00006 0.00029 0.00007
Cl7 0.00091 -0.04206 -0.01465
Cl8 0.00031 0.00057 0.00012
Cl9 0.00002 -0.00005 0.00043
Cl10 0.00035 0.00111 0.00057
Cl11 -0.00008 -0.00063 -0.00033
Cl12 -0.00003 0.00142 0.00003
Cl13 0.00043 0.00167 0.00057
Cl14 0.00018 -0.00010 0.00045
Cl15 -0.00610 0.01262 0.00080
Cl16 -0.00004 0.00019 0.00016
Cl17 -0.00027 -0.00044 0.00008
Cl18 0.00020 0.00001 -0.00040
Cl19 -0.00018 0.00014 -0.00019
Cl20 -0.00028 0.00060 0.00204
Cl21 -0.00057 -0.00029 -0.00049
Cl22 0.00007 0.00004 0.00018
Cl23 0.00002 0.00703 -0.00427
Cl24 -0.00039 -0.00036 -0.00017
As1 0.00050 0.00194 0.00012
As2 -0.00018 -0.00055 -0.00158
As3 -0.00058 -0.00085 0.00255
As4 -0.00057 0.00083 0.00075
As5 0.00100 0.00205 -0.00130
As6 0.00034 0.00286 0.00392
Ba1 0.00063 -0.00032 0.00161
Ba2 -0.00043 -0.00032 0.00009
Ba3 0.00014 -0.00019 -0.00114
Ba4 0.00003 -0.00036 -0.00066
Ba5 -0.00037 0.00046 -0.00116
Ba6 -0.00010 0.00023 -0.00012
Ba7 0.00022 -0.00002 -0.00022
Ba8 -0.00068 -0.00290 -0.00065
Ba9 0.00031 -0.00131 -0.00032
Ba10 0.00269 0.00471 -0.00347
Ba11 -0.00044 0.00007 0.00062
Ba12 -0.00537 0.01175 0.00223

Cl7 moved by -0.00011 -0.01500 0.00000; energy -140497.123832
Be1 -0.00114 0.00201 0.00000
Be2 -0.00191 0.00122 0.00067
Mg1 -0.00174 0.00158 -0.00406
Mg2 0.00162 -0.00062 -0.00027
Mg3 -0.00086 0.00117 -0.00060
Mg4 0.00013 0.00145 -0.00072
Mg5 -0.00006 -0.00099 0.00059
Mg6 -0.00041 -0.00132 -0.00028
Mg7 -0.00555 -0.00849 -0.01230
Cl1 -0.00043 -0.00080 0.00019
Cl2 -0.00160 0.00352 0.00059
Cl3 -0.00008 0.00012 -0.00022
Cl4 -0.00018 -0.00031 0.00034
Cl5 -0.00038 0.00109 -0.00059
Cl6 0.00004 0.00003 -0.00035
Cl7 -0.00097 0.04175 0.01447
Cl8 0.00039 0.00007 0.00023
Cl9 -0.00001 0.00036 0.00006
Cl10 0.00014 -0.00160 0.00091
Cl11 0.00004 0.00001 0.00013
Cl12 0.00020 -0.00116 -0.00045
Cl13 -0.00054 -0.00139 -0.00105
Cl14 0.00013 0.00032 0.00010
Cl15 0.00578 -0.01192 0.00047
Cl16 0.00000 -0.00008 -0.00021
Cl17 0.00012 0.00029 -0.00090
Cl18 0.00003 -0.00050 -0.00052
Cl19 0.00012 -0.00050 -0.00031
Cl20 0.00044 0.00047 -0.00234
Cl21 0.00027 -0.00111 0.00098
Cl22 0.00019 0.00001 -0.00018
Cl23 0.00004 -0.00872 0.00468
Cl24 -0.00046 0.00046 -0.00045
As1 0.00017 -0.00201 0.00113
As2 0.00078 0.00052 0.00090
As3 0.00120 0.00035 -0.00313
As4 0.00116 -0.00204 0.00015
As5 -0.00045 -0.00146 0.00297
As6 0.00038 -0.00295 -0.00348
Ba1 -0.00056 0.00229 -0.00044
Ba2 -0.00046 0.00037 0.00044
Ba3 0.00007 -0.00195 0.00025
Ba4 0.00025 0.00108 0.00096
Ba5 -0.00001 -0.00104 0.00024
Ba6 -0.00008 0.00042 0.00003
Ba7 0.00046 -0.00026 0.00118
Ba8 0.00042 0.00436 -0.00095
Ba9 0.00012 -0.00013 0.00137
Ba10 -0.00264 -0.00372 0.00338
Ba11 -0.00055 -0.00061 0.00049
Ba12 0.00637 -0.00963 -0.00412

Cl7 moved by 0.00085 0.00014 0.01498; energy -140497.123580
Be1 0.00061 -0.00075 -0.00010
Be2 -0.00167 -0.00123 -0.00026
Mg1 -0.00086 0.00144 0.00244
Mg2 0.00016 0.00040 -0.00050
Mg3 -0.00067 0.00016 -0.00105
Mg4 0.00005 0.00052 0.00088
Mg5 0.00203 0.00021 0.00040
Mg6 -0.00037 0.00164 -0.00114
Mg7 0.01638 0.01261 0.04658
Cl1 -0.00006 -0.00075 0.00066
Cl2 0.00225 -0.00035 -0.00372
Cl3 -0.00013 0.00028 0.00152
Cl4 -0.00103 -0.00165 0.00236
Cl5 -0.00038 0.00145 0.00084
Cl6 0.00016 0.00035 0.00099
Cl7 -0.00865 -0.01420 -0.07428
Cl8 0.00028 0.00023 0.00107
Cl9 0.00008 0.00010 0.00179
Cl10 0.00051 -0.00035 -0.00099
Cl11 0.00023 -0.00104 0.00140
Cl12 -0.00024 0.00050 -0.00048
Cl13 0.00052 0.00089 -0.00030
Cl14 0.00016 0.00001 0.00182
Cl15 -0.00100 0.00207 -0.00262
Cl16 -0.00014 0.00025 0.00111
Cl17 -0.00072 0.00029 0.00080
Cl18 0.00021 -0.00031 0.00044
Cl19 -0.00012 -0.00022 0.00067
Cl20 0.00003 0.00303 0.00434
Cl21 -0.00080 -0.00168 -0.00133
Cl22 0.00023 0.00008 0.00130
Cl23 0.00016 -0.00682 0.00017
Cl24 -0.00056 -0.00021 0.00069
As1 0.00036 0.00043 -0.00041
As2 0.00188 -0.00172 0.00197
As3 -0.00276 0.00275 0.00658
As4 0.00025 0.00028 0.00069
As5 -0.00031 -0.00126 0.00021
As6 0.00119 0.00281 0.00084
Ba1 -0.00035 0.00201 -0.00019
Ba2 -0.00045 -0.00020 -0.00192
Ba3 -0.00120 -0.00457 0.00256
Ba4 0.00020 0.00000 -0.00129
Ba5 -0.00059 -0.00022 -0.00401
Ba6 -0.00012 0.00068 -0.00288
Ba7 -0.00006 -0.00025 -0.00242
Ba8 0.00030 0.00075 0.00264
Ba9 0.00066 -0.00216 -0.00125
Ba10 -0.00362 -0.00041 0.00832
Ba11 -0.00046 -0.00012 -0.00232
Ba12 -0.00158 0.00428 0.00738

Cl7 moved by -0.00085 -0.00014 -0.01498; energy -140497.123566
Be1 -0.00079 0.00089 0.00010
Be2 0.00005 0.00230 -0.00023
Mg1 0.00022 -0.00328 -0.00322
Mg2 0.00143 -0.00211 -0.00012
Mg3 0.00020 0.00053 0.00016
Mg4 -0.00011 -0.00037 -0.00266
Mg5 -0.00106 0.00076 -0.00003
Mg6 -0.00084 -0.00128 0.00067
Mg7 -0.01929 -0.01413 -0.04868
Cl1 -0.00047 -0.00017 -0.00107
Cl2 -0.00314 0.00088 0.00434
Cl3 0.00006 0.00003 -0.00138
Cl4 0.00099 0.00083 -0.00220
Cl5 0.00034 -0.00036 -0.00095
Cl6 -0.00006 -0.00003 -0.00126
Cl7 0.01107 0.01541 0.07717
Cl8 0.00042 0.00042 -0.00071
Cl9 -0.00006 0.00020 -0.00129
Cl10 -0.00002 -0.00013 0.00247
Cl11 -0.00027 0.00042 -0.00160
Cl12 0.00041 -0.00024 0.00004
Cl13 -0.00064 -0.00063 -0.00021
Cl14 0.00014 0.00020 -0.00127
Cl15 0.00094 -0.00183 0.00383
Cl16 0.00010 -0.00015 -0.00115
Cl17 0.00059 -0.00045 -0.00162
Cl18 0.00001 -0.00018 -0.00136
Cl19 0.00006 -0.00014 -0.00118
Cl20 0.00013 -0.00188 -0.00456
Cl21 0.00049 0.00027 0.00180
Cl22 0.00003 -0.00002 -0.00129
Cl23 -0.00012 0.00529 0.00006
Cl24 -0.00029 0.00032 -0.00131
As1 0.00032 -0.00050 0.00167
As2 -0.00132 0.00172 -0.00268
As3 0.00345 -0.00333 -0.00730
As4 0.00034 -0.00150 0.00022
As5 0.00086 0.00184 0.00150
As6 -0.00047 -0.00291 -0.00036
Ba1 0.00042 -0.00002 0.00138
Ba2 -0.00044 0.00025 0.00245
Ba3 0.00127 0.00224 -0.00347
Ba4 0.00008 0.00073 0.00156
Ba5 0.00020 -0.00037 0.00308
Ba6 -0.00006 -0.00003 0.00278
Ba7 0.00074 -0.00003 0.00337
Ba8 -0.00055 0.00075 -0.00423
Ba9 -0.00022 0.00069 0.00232
Ba10 0.00331 0.00121 -0.00794
Ba11 -0.00053 -0.00043 0.00343
Ba12 0.00209 -0.00169 -0.00909

Cl8 moved by 0.01500 0.00000 0.00000; energy -140497.123824
Be1 0.00133 0.00067 -0.00062
Be2 0.00042 -0.00021 -0.00027
Mg1 0.00047 -0.00100 -0.00020
Mg2 -0.00084 -0.00149 0.00125
Mg3 0.00894 0.00507 0.01773
Mg4 -0.00118 -0.00013 -0.00110
Mg5 0.00000 0.00028 0.00034
Mg6 -0.00008 0.00102 -0.00059
Mg7 0.00000 -0.00040 0.00076
Cl1 0.02141 -0.00093 -0.00140
Cl2 -0.00033 0.00021 0.00030
Cl3 -0.00079 0.00014 0.00086
Cl4 -0.00003 -0.00029 0.00012
Cl5 -0.00002 0.00049 0.00000
Cl6 -0.00112 0.00000 0.00004
Cl7 0.00005 -0.00012 -0.00011
Cl8 -0.04310 -0.00784 -0.00666
Cl9 0.00048 0.00061 0.00055
Cl10 0.00052 -0.00024 0.00080
Cl11 -0.00001 -0.00022 -0.00005
Cl12 0.00002 0.00016 -0.00032
Cl13 0.00000 0.00014 -0.00035
Cl14 -0.00008 0.00035 0.00044
Cl15 -0.00022 0.00026 0.00048
Cl16 0.00057 0.00029 0.00053
Cl17 -0.00002 -0.00045 -0.00043
Cl18 -0.00026 -0.00004 -0.00075
Cl19 0.00075 0.00034 -0.00109
Cl20 0.00008 0.00051 -0.00007
Cl21 -0.00009 -0.00073 0.00021
Cl22 0.00068 -0.00056 0.00019
Cl23 -0.00005 -0.00078 0.00010
Cl24 0.00171 -0.00337 -0.00045
As1 0.00073 -0.00089 -0.00230
As2 -0.00007 0.00114 -0.00157
As3 0.00008 0.00034 -0.00032
As4 0.00000 0.00200 0.00275
As5 0.00116 0.00020 0.00268
As6 -0.00029 0.00018 0.00022
Ba1 0.00011 0.00080 0.00086
Ba2 0.00710 0.00387 -0.00991
Ba3 0.00003 -0.00114 -0.00088
Ba4 0.00167 0.00053 -0.00040
Ba5 -0.00009 -0.00028 -0.00068
Ba6 -0.00015 -0.00004 -0.00041
Ba7 0.00040 0.00002 0.00088
Ba8 0.00004 0.00081 -0.00040
Ba9 0.00007 -0.00038 0.00048
Ba10 0.00002 0.00048 -0.00008
Ba11 -0.00017 -0.00058 -0.00007
Ba12 0.00017 0.00122 -0.00110

Cl8 moved by -0.01500 0.00000 0.00000; energy -140497.123810
Be1 -0.00152 -0.00051 0.00062
Be2 -0.00205 0.00129 -0.00021
Mg1 -0.00109 -0.00084 -0.00055
Mg2 0.00242 -0.00021 -0.00190
Mg3 -0.00951 -0.00430 -0.01826
Mg4 0.00111 0.00028 -0.00068
Mg5 0.00097 0.00068 0.00004
Mg6 -0.00111 -0.00067 0.00015
Mg7 -0.00123 0.00004 0.00055
Cl1 -0.02242 0.00000 0.00105
Cl2 -0.00054 0.00032 0.00038
Cl3 0.00073 0.00016 -0.00073
Cl4 0.00001 -0.00051 0.00001
Cl5 -0.00001 0.00058 -0.00010
Cl6 0.00123 0.00028 -0.00030
Cl7 0.00034 -0.00005 0.00002
Cl8 0.04437 0.00831 0.00700
Cl9 -0.00046 -0.00031 -0.00006
Cl10 -0.00003 -0.00025 0.00068
Cl11 -0.00003 -0.00039 -0.00015
Cl12 0.00015 0.00010 -0.00012
Cl13 -0.00012 0.00012 -0.00016
Cl14 0.00039 -0.00015 0.00011
Cl15 0.00013 0.00005 0.00075
Cl16 -0.00061 -0.00018 -0.00058
Cl17 -0.00012 0.00030 -0.00039
Cl18 0.00048 -0.00044 -0.00018
Cl19 -0.00081 -0.00069 0.00058
Cl20 0.00009 0.00058 -0.00025
Cl21 -0.00022 -0.00067 0.00028
Cl22 -0.00042 0.00061 -0.00019
Cl23 0.00009 -0.00071 0.00017
Cl24 -0.00255 0.00340 -0.00017
As1 -0.00003 0.00082 0.00355
As2 0.00067 -0.00114 0.00088
As3 0.00055 -0.00086 -0.00030
As4 0.00058 -0.00322 -0.00185
As5 -0.00063 0.00036 -0.00097
As6 0.00102 -0.00027 0.00025
Ba1 -0.00004 0.00118 0.00033
Ba2 -0.00782 -0.00370 0.01006
Ba3 0.00002 -0.00125 -0.00010
Ba4 -0.00152 0.00033 0.00072
Ba5 -0.00028 -0.00031 -0.00023
Ba6 -0.00003 0.00069 0.00032
Ba7 0.00028 -0.00029 0.00008
Ba8 -0.00029 0.00068 -0.00120
Ba9 0.00036 -0.00106 0.00060
Ba10 0.00005 0.00048 -0.00006
Ba11 -0.00088 -0.00005 0.00115
Ba12 0.00033 0.00139 -0.00064

Cl8 moved by 0.00011 0.01500 0.00000; energy -140497.123929
Be1 0.00155 -0.00029 -0.00131
Be2 0.00065 -0.00127 -0.00025
Mg1 -0.00042 0.00049 -0.00020
Mg2 0.00038 0.00030 0.00085
Mg3 0.00404 0.00753 0.01159
Mg4 0.00005 0.00163 -0.00143
Mg5 0.00001 -0.00108 -0.00007
Mg6 0.00065 -0.00153 0.00253
Mg7 0.00044 -0.00139 0.00094
Cl1 0.00126 -0.00343 -0.00055
Cl2 -0.00032 0.00052 0.00016
Cl3 -0.00037 0.00025 0.00273
Cl4 -0.00014 -0.00009 0.00011
Cl5 -0.00007 0.00054 0.00010
Cl6 0.00048 0.00704 -0.00355
Cl7 0.00006 0.00017 -0.00013
Cl8 -0.00794 -0.02899 -0.00986
Cl9 0.00054 0.00160 0.00098
Cl10 0.00016 -0.00061 0.00127
Cl11 0.00007 -0.00004 -0.00009
Cl12 0.00007 -0.00006 -0.00011
Cl13 -0.00003 -0.00005 -0.00012
Cl14 -0.00010 0.00145 0.00049
Cl15 0.00009 -0.00018 0.00068
Cl16 -0.00028 0.00035 -0.00058
Cl17 -0.00004 0.00155 -0.00068
Cl18 0.00001 -0.00051 -0.00078
Cl19 0.00024 -0.00019 -0.00068
Cl20 0.00013 0.00058 0.00010
Cl21 -0.00017 -0.00059 0.00039
Cl22 0.00061 -0.00069 0.00053
Cl23 0.00002 -0.00062 0.00028
Cl24 -0.00430 0.00573 -0.00113
As1 -0.00054 -0.00109 0.00255
As2 0.00032 0.00292 -0.00348
As3 0.00023 0.00191 -0.00077
As4 0.00065 0.00270 0.00512
As5 -0.00023 -0.00068 -0.00044
As6 -0.00059 0.00165 0.00069
Ba1 0.00003 0.00087 0.00063
Ba2 0.00335 0.00450 -0.00422
Ba3 0.00002 -0.00091 -0.00041
Ba4 -0.00008 0.00357 0.00123
Ba5 -0.00006 -0.00089 -0.00117
Ba6 0.00050 -0.00092 0.00097
Ba7 -0.00030 -0.00318 0.00066
Ba8 -0.00020 0.00088 -0.00131
Ba9 0.00002 0.00006 -0.00005
Ba10 0.00006 0.00016 -0.00018
Ba11 -0.00067 -0.00026 -0.00053
Ba12 0.00017 0.00059 -0.00152

Cl8 moved by -0.00011 -0.01500 0.00000; energy -140497.123919
Be1 -0.00174 0.00046 0.00132
Be2 -0.00227 0.00235 -0.00022
Mg1 -0.00021 -0.00235 -0.00056
Mg2 0.00121 -0.00203 -0.00146
Mg3 -0.00453 -0.00703 -0.01243
Mg4 -0.00011 -0.00146 -0.00035
Mg5 0.00096 0.00205 0.00045
Mg6 -0.00187 0.00188 -0.00300
Mg7 -0.00168 0.00104 0.00037
Cl1 -0.00175 0.00253 0.00012
Cl2 -0.00054 0.00002 0.00052
Cl3 0.00031 0.00006 -0.00263
Cl4 0.00012 -0.00071 0.00002
Cl5 0.00003 0.00054 -0.00020
Cl6 -0.00037 -0.00655 0.00317
Cl7 0.00033 -0.00034 0.00005
Cl8 0.00886 0.02972 0.01034
Cl9 -0.00054 -0.00131 -0.00050
Cl10 0.00033 0.00011 0.00021
Cl11 -0.00011 -0.00058 -0.00011
Cl12 0.00010 0.00032 -0.00032
Cl13 -0.00009 0.00031 -0.00038
Cl14 0.00041 -0.00124 0.00005
Cl15 -0.00018 0.00049 0.00055
Cl16 0.00023 -0.00027 0.00053
Cl17 -0.00010 -0.00171 -0.00013
Cl18 0.00022 0.00001 -0.00013
Cl19 -0.00031 -0.00017 0.00019
Cl20 0.00004 0.00051 -0.00042
Cl21 -0.00014 -0.00082 0.00010
Cl22 -0.00036 0.00075 -0.00053
Cl23 0.00003 -0.00087 -0.00001
Cl24 0.00358 -0.00577 0.00051
As1 0.00124 0.00100 -0.00134
As2 0.00027 -0.00296 0.00284
As3 0.00040 -0.00244 0.00015
As4 -0.00004 -0.00391 -0.00419
As5 0.00076 0.00126 0.00211
As6 0.00132 -0.00176 -0.00022
Ba1 0.00004 0.00111 0.00055
Ba2 -0.00421 -0.00451 0.00467
Ba3 0.00003 -0.00148 -0.00056
Ba4 0.00012 -0.00251 -0.00084
Ba5 -0.00032 0.00030 0.00026
Ba6 -0.00067 0.00159 -0.00105
Ba7 0.00097 0.00292 0.00030
Ba8 -0.00005 0.00062 -0.00029
Ba9 0.00042 -0.00151 0.00112
Ba10 0.00001 0.00080 0.00003
Ba11 -0.00047 -0.00050 0.00157
Ba12 0.00033 0.00203 -0.00023

Cl8 moved by 0.00085 0.00014 0.01498; energy -140497.123523
Be1 -0.00028 -0.00141 -0.00042
Be2 0.00019 -0.00039 -0.00043
Mg1 -0.00005 0.00019 -0.00153
Mg2 0.00164 -0.00040 0.00275
Mg3 0.01874 0.01356 0.05256
Mg4 0.00129 -0.00059 -0.00099
Mg5 0.00078 0.00114 0.00194
Mg6 -0.00125 0.00161 0.00228
Mg7 -0.00131 -0.00029 -0.00022
Cl1 0.00064 -0.00033 -0.00576
Cl2 -0.00029 0.00026 0.00127
Cl3 -0.00008 0.00315 0.00570
Cl4 -0.00012 -0.00044 0.00091
Cl5 0.00006 0.00067 0.00122
Cl6 0.00011 -0.00471 -0.00097
Cl7 0.00023 -0.00014 0.00083
Cl8 -0.01010 -0.01111 -0.08320
Cl9 0.00054 0.00088 0.00003
Cl10 -0.00044 0.00018 0.00196
Cl11 0.00007 -0.00037 0.00072
Cl12 0.00006 0.00003 0.00133
Cl13 0.00001 0.00008 0.00128
Cl14 -0.00018 0.00058 -0.00015
Cl15 0.00002 -0.00001 0.00171
Cl16 -0.00079 -0.00114 -0.00185
Cl17 0.00004 0.00002 -0.00216
Cl18 0.00052 -0.00115 0.00110
Cl19 -0.00112 -0.00143 0.00206
Cl20 -0.00003 0.00070 0.00136
Cl21 -0.00031 -0.00056 0.00136
Cl22 -0.00033 0.00115 0.00068
Cl23 0.00010 -0.00059 0.00126
Cl24 -0.00062 0.00097 -0.00306
As1 -0.00286 0.00223 0.00605
As2 -0.00036 -0.00278 -0.00079
As3 0.00045 0.00066 -0.00128
As4 0.00088 0.00299 0.00176
As5 0.00189 -0.00041 0.00339
As6 0.00017 0.00060 0.00056
Ba1 0.00000 0.00141 -0.00222
Ba2 -0.00561 -0.00146 0.01045
Ba3 0.00001 -0.00105 -0.00342
Ba4 -0.00029 0.00091 0.00765
Ba5 0.00037 -0.00190 -0.00214
Ba6 -0.00042 0.00145 -0.00053
Ba7 0.00072 -0.00014 0.00411
Ba8 -0.00047 0.00050 -0.00363
Ba9 -0.00024 -0.00069 -0.00306
Ba10 -0.00001 0.00027 -0.00225
Ba11 -0.00226 -0.00369 0.00415
Ba12 0.00031 0.00098 -0.00238

Cl8 moved by -0.00085 -0.00014 -0.01498; energy -140497.123533
Be1 0.00007 0.00156 0.00043
Be2 -0.00182 0.00147 -0.00005
Mg1 -0.00057 -0.00203 0.00079
Mg2 -0.00007 -0.00131 -0.00331
Mg3 -0.01758 -0.01175 -0.04969
Mg4 -0.00134 0.00073 -0.00077
Mg5 0.00019 -0.00018 -0.00156
Mg6 0.00005 -0.00126 -0.00270
Mg7 0.00007 -0.00007 0.00154
Cl1 -0.00107 -0.00058 0.00533
Cl2 -0.00057 0.00027 -0.00059
Cl3 0.00002 -0.00293 -0.00572
Cl4 0.00011 -0.00035 -0.00078
Cl5 -0.00010 0.00040 -0.00132
Cl6 0.00000 0.00503 0.00073
Cl7 0.00016 -0.00003 -0.00093
Cl8 0.00868 0.01042 0.08035
Cl9 -0.00052 -0.00057 0.00048
Cl10 0.00092 -0.00066 -0.00048
Cl11 -0.00011 -0.00025 -0.00092
Cl12 0.00011 0.00023 -0.00177
Cl13 -0.00012 0.00017 -0.00179
Cl14 0.00048 -0.00037 0.00071
Cl15 -0.00011 0.00032 -0.00049
Cl16 0.00076 0.00125 0.00182
Cl17 -0.00018 -0.00018 0.00134
Cl18 -0.00030 0.00067 -0.00203
Cl19 0.00107 0.00110 -0.00259
Cl20 0.00020 0.00038 -0.00169
Cl21 0.00000 -0.00084 -0.00088
Cl22 0.00059 -0.00111 -0.00067
Cl23 -0.00006 -0.00090 -0.00099
Cl24 -0.00025 -0.00083 0.00244
As1 0.00348 -0.00226 -0.00471
As2 0.00093 0.00274 0.00010
As3 0.00018 -0.00118 0.00065
As4 -0.00028 -0.00421 -0.00088
As5 -0.00132 0.00097 -0.00166
As6 0.00056 -0.00069 -0.00011
Ba1 0.00007 0.00056 0.00341
Ba2 0.00520 0.00172 -0.01047
Ba3 0.00004 -0.00134 0.00245
Ba4 0.00054 -0.00012 -0.00736
Ba5 -0.00076 0.00133 0.00122
Ba6 0.00025 -0.00082 0.00042
Ba7 -0.00004 -0.00014 -0.00315
Ba8 0.00021 0.00099 0.00204
Ba9 0.00068 -0.00075 0.00414
Ba10 0.00009 0.00068 0.00211
Ba11 0.00125 0.00308 -0.00311
Ba12 0.00020 0.00164 0.00066

Cl9 moved by 0.01500 0.00000 0.00000; energy -140497.123774
Be1 -0.00032 0.00019 0.00010
Be2 -0.00107 0.00043 -0.00020
Mg1 -0.00043 -0.00107 -0.00050
Mg2 0.00099 -0.00084 -0.00057
Mg3 -0.00041 0.00023 -0.00086
Mg4 0.00015 0.00007 -0.00086
Mg5 0.00105 0.00013 -0.00069
Mg6 -0.00101 0.00020 0.00043
Mg7 -0.00096 -0.00006 0.00058
Cl1 -0.00054 -0.00020 0.00010
Cl2 -0.00046 0.00029 0.00042
Cl3 0.00067 -0.00018 -0.00075
Cl4 -0.00173 -0.00018 0.00036
Cl5 -0.00047 0.00029 0.00025
Cl6 0.00077 0.00038 0.00056
Cl7 0.00027 -0.00007 0.00002
Cl8 0.00082 0.00086 0.00068
Cl9 -0.04950 0.00967 -0.00350
Cl10 0.00022 -0.00025 0.00069
Cl11 0.00080 0.00058 -0.00049
Cl12 0.00009 -0.00003 -0.00036
Cl13 -0.00008 0.00001 -0.00036
Cl14 0.02041 -0.00085 0.00049
Cl15 -0.00001 0.00011 0.00073
Cl16 -0.00107 0.00094 -0.00001
Cl17 0.00123 -0.00175 0.00490
Cl18 0.00103 -0.00144 -0.00093
Cl19 -0.00034 -0.00053 -0.00045
Cl20 0.00107 -0.00004 0.00111
Cl21 -0.00013 -0.00061 0.00021
Cl22 -0.00126 0.00026 -0.00039
Cl23 0.00000 -0.00068 0.00009
Cl24 0.00093 -0.00263 -0.00425
As1 0.00042 0.00002 0.00074
As2 0.00061 -0.00001 0.00023
As3 0.00019 -0.00029 -0.00103
As4 0.00032 -0.00018 0.00014
As5 0.00031 0.00029 0.00083
As6 0.00058 -0.00017 0.00048
Ba1 -0.00006 0.00075 0.00098
Ba2 -0.00059 0.00003 -0.00003
Ba3 0.00011 -0.00096 -0.00075
Ba4 0.00029 0.00069 -0.00004
Ba5 0.00811 -0.00525 0.00880
Ba6 0.00679 -0.00769 -0.00417
Ba7 0.00729 0.00312 -0.00618
Ba8 -0.00013 0.00079 -0.00080
Ba9 0.00020 -0.00011 0.00116
Ba10 0.00000 0.00009 -0.00004
Ba11 0.00457 0.00444 0.00393
Ba12 0.00029 0.00119 -0.00081

Cl9 moved by -0.01500 0.00000 0.00000; energy -140497.123774
Be1 0.00013 -0.00004 -0.00010
Be2 -0.00055 0.00064 -0.00029
Mg1 -0.00019 -0.00078 -0.00025
Mg2 0.00059 -0.00087 -0.00004
Mg3 -0.00005 0.00045 -0.00003
Mg4 -0.00021 0.00009 -0.00091
Mg5 -0.00008 0.00083 0.00108
Mg6 -0.00020 0.00015 -0.00087
Mg7 -0.00027 -0.00030 0.00073
Cl1 0.00002 -0.00072 -0.00052
Cl2 -0.00041 0.00024 0.00026
Cl3 -0.00074 0.00048 0.00087
Cl4 0.00172 -0.00059 -0.00018
Cl5 0.00044 0.00078 -0.00035
Cl6 -0.00067 -0.00007 -0.00083
Cl7 0.00011 -0.00010 -0.00011
Cl8 -0.00012 -0.00022 -0.00032
Cl9 0.04948 -0.00934 0.00391
Cl10 0.00027 -0.00024 0.00079
Cl11 -0.00084 -0.00119 0.00029
Cl12 0.00008 0.00029 -0.00007
Cl13 -0.00004 0.00025 -0.00014
Cl14 -0.01998 0.00106 0.00009
Cl15 -0.00008 0.00020 0.00050
Cl16 0.00104 -0.00080 -0.00005
Cl17 -0.00138 0.00159 -0.00567
Cl18 -0.00079 0.00095 0.00001
Cl19 0.00027 0.00017 -0.00005
Cl20 -0.00092 0.00112 -0.00144
Cl21 -0.00018 -0.00080 0.00028
Cl22 0.00152 -0.00025 0.00040
Cl23 0.00004 -0.00081 0.00018
Cl24 -0.00176 0.00275 0.00365
As1 0.00025 -0.00009 0.00051
As2 -0.00001 0.00000 -0.00091
As3 0.00044 -0.00023 0.00041
As4 0.00027 -0.00104 0.00077
As5 0.00023 0.00028 0.00087
As6 0.00015 0.00007 -0.00002
Ba1 0.00012 0.00123 0.00020
Ba2 -0.00031 0.00001 0.00056
Ba3 -0.00006 -0.00143 -0.00023
Ba4 -0.00001 0.00003 0.00034
Ba5 -0.00874 0.00489 -0.01014
Ba6 -0.00677 0.00798 0.00390
Ba7 -0.00684 -0.00357 0.00749
Ba8 -0.00012 0.00070 -0.00080
Ba9 0.00024 -0.00133 -0.00010
Ba10 0.00008 0.00087 -0.00011
Ba11 -0.00538 -0.00472 -0.00263
Ba12 0.00021 0.00143 -0.00092

Cl9 moved by 0.00011 0.01500 0.00000; energy -140497.123794
Be1 -0.00041 0.00001 0.00009
Be2 -0.00074 0.00065 -0.00017
Mg1 -0.00030 -0.00130 -0.00039
Mg2 0.00070 -0.00115 -0.00081
Mg3 -0.00028 -0.00024 -0.00107
Mg4 0.00007 -0.00030 -0.00078
Mg5 0.00044 0.00123 0.00084
Mg6 -0.00057 0.00065 -0.00209
Mg7 -0.00098 0.00035 0.00060
Cl1 -0.00050 0.00082 0.00022
Cl2 -0.00043 0.00001 0.00033
Cl3 0.00037 0.00114 -0.00044
Cl4 0.00010 -0.00144 0.00428
Cl5 0.00025 0.00040 -0.00087
Cl6 -0.00025 0.00106 -0.00089
Cl7 0.00023 -0.00029 -0.00009
Cl8 0.00082 0.00178 0.00087
Cl9 0.00883 -0.04698 0.00021
Cl10 0.00022 -0.00006 0.00068
Cl11 -0.00088 -0.00181 0.00062
Cl12 0.00024 0.00056 -0.00021
Cl13 -0.00015 0.00050 -0.00027
Cl14 0.00114 -0.00390 0.00026
Cl15 -0.00010 0.00030 0.00057
Cl16 0.00015 0.00729 -0.00303
Cl17 -0.00142 -0.00094 -0.00383
Cl18 -0.00100 0.00221 0.00018
Cl19 0.00027 0.00168 0.00007
Cl20 -0.00056 0.00077 -0.00144
Cl21 -0.00024 -0.00062 0.00057
Cl22 -0.00048 0.00971 -0.00256
Cl23 0.00008 -0.00075 0.00028
Cl24 -0.00383 0.00178 0.00602
As1 0.00042 0.00046 0.00053
As2 0.00043 -0.00041 0.00069
As3 0.00022 -0.00095 -0.00088
As4 0.00037 -0.00014 -0.00011
As5 0.00030 0.00066 0.00119
As6 0.00039 -0.00018 0.00002
Ba1 -0.00010 0.00038 -0.00037
Ba2 -0.00023 -0.00456 -0.00032
Ba3 0.00000 -0.00145 -0.00009
Ba4 0.00082 -0.00121 0.00208
Ba5 -0.00494 0.00685 -0.00550
Ba6 -0.00628 0.01211 0.00412
Ba7 0.00393 0.00614 -0.00273
Ba8 -0.00011 0.00040 -0.00081
Ba9 -0.00042 -0.00284 0.00189
Ba10 0.00029 0.00174 -0.00039
Ba11 0.00385 0.00839 0.00381
Ba12 0.00025 0.00148 -0.00088

Cl9 moved by -0.00011 -0.01500 0.00000; energy -140497.123789
Be1 0.00021 0.00014 -0.00009
Be2 -0.00089 0.00041 -0.00031
Mg1 -0.00032 -0.00055 -0.00036
Mg2 0.00088 -0.00055 0.00019
Mg3 -0.00018 0.00092 0.00018
Mg4 -0.00013 0.00045 -0.00100
Mg5 0.00053 -0.00027 -0.00044
Mg6 -0.00064 -0.00029 0.00165
Mg7 -0.00026 -0.00070 0.00071
Cl1 -0.00003 -0.00174 -0.00063
Cl2 -0.00044 0.00052 0.00035
Cl3 -0.00043 -0.00086 0.00056
Cl4 -0.00011 0.00068 -0.00415
Cl5 -0.00029 0.00067 0.00077
Cl6 0.00036 -0.00074 0.00062
Cl7 0.00016 0.00012 0.00001
Cl8 -0.00011 -0.00113 -0.00050
Cl9 -0.00944 0.04734 0.00026
Cl10 0.00026 -0.00043 0.00080
Cl11 0.00084 0.00121 -0.00082
Cl12 -0.00007 -0.00030 -0.00022
Cl13 0.00003 -0.00024 -0.00023
Cl14 -0.00084 0.00411 0.00028
Cl15 0.00000 0.00001 0.00066
Cl16 -0.00019 -0.00740 0.00307
Cl17 0.00127 0.00082 0.00299
Cl18 0.00124 -0.00272 -0.00111
Cl19 -0.00034 -0.00203 -0.00059
Cl20 0.00073 0.00030 0.00113
Cl21 -0.00007 -0.00079 -0.00008
Cl22 0.00073 -0.00939 0.00247
Cl23 -0.00004 -0.00073 0.00000
Cl24 0.00295 -0.00166 -0.00658
As1 0.00026 -0.00053 0.00073
As2 0.00016 0.00039 -0.00137
As3 0.00041 0.00043 0.00026
As4 0.00022 -0.00107 0.00101
As5 0.00024 -0.00009 0.00051
As6 0.00033 0.00009 0.00044
Ba1 0.00017 0.00159 0.00156
Ba2 -0.00064 0.00461 0.00085
Ba3 0.00005 -0.00094 -0.00089
Ba4 -0.00055 0.00192 -0.00181
Ba5 0.00442 -0.00743 0.00440
Ba6 0.00662 -0.01205 -0.00455
Ba7 -0.00336 -0.00647 0.00385
Ba8 -0.00014 0.00109 -0.00079
Ba9 0.00085 0.00141 -0.00080
Ba10 -0.00021 -0.00078 0.00024
Ba11 -0.00447 -0.00852 -0.00237
Ba12 0.00025 0.00113 -0.00086

Cl9 moved by 0.00085 0.00014 0.01498; energy -140497.123731
Be1 0.00018 0.00012 0.00001
Be2 -0.00051 0.00078 -0.00028
Mg1 -0.00032 -0.00115 -0.00163
Mg2 0.00088 -0.00126 -0.00041
Mg3 -0.00008 0.00044 -0.00050
Mg4 -0.00017 -0.00003 -0.00169
Mg5 0.00072 -0.00006 -0.00176
Mg6 -0.00053 -0.00003 -0.00175
Mg7 -0.00055 -0.00031 -0.00064
Cl1 -0.00047 -0.00008 -0.00043
Cl2 -0.00026 0.00040 0.00152
Cl3 0.00075 -0.00047 -0.00202
Cl4 -0.00001 0.00380 0.00985
Cl5 -0.00037 -0.00028 0.00119
Cl6 -0.00050 -0.00046 -0.00207
Cl7 0.00021 0.00010 0.00150
Cl8 0.00069 0.00110 -0.00004
Cl9 -0.00604 0.00021 -0.05513
Cl10 0.00020 -0.00013 0.00170
Cl11 0.00034 0.00044 0.00031
Cl12 0.00026 0.00011 0.00055
Cl13 -0.00018 0.00007 0.00048
Cl14 0.00134 -0.00002 -0.00447
Cl15 -0.00003 0.00017 0.00171
Cl16 0.00014 -0.00206 -0.00169
Cl17 0.00459 -0.00359 0.00902
Cl18 -0.00052 0.00075 -0.00077
Cl19 0.00023 0.00034 -0.00079
Cl20 0.00107 -0.00050 0.00219
Cl21 -0.00012 -0.00027 0.00203
Cl22 -0.00011 -0.00282 -0.00204
Cl23 -0.00007 -0.00058 0.00132
Cl24 -0.00434 0.00430 0.00514
As1 0.00026 -0.00001 0.00118
As2 0.00039 0.00039 0.00074
As3 0.00022 -0.00039 0.00139
As4 0.00024 -0.00120 0.00112
As5 0.00033 0.00050 0.00170
As6 0.00029 -0.00039 0.00148
Ba1 -0.00068 -0.00094 -0.00089
Ba2 -0.00060 0.00056 0.00305
Ba3 -0.00005 -0.00089 -0.00286
Ba4 0.00003 0.00163 0.00047
Ba5 0.00800 -0.00499 0.01296
Ba6 -0.00250 0.00328 0.00695
Ba7 -0.00671 -0.00332 0.01249
Ba8 -0.00006 0.00065 -0.00277
Ba9 0.00035 0.00014 0.00050
Ba10 0.00072 0.00073 -0.00352
Ba11 0.00322 0.00382 0.00875
Ba12 0.00008 0.00143 -0.00312

Cl9 moved by -0.00085 -0.00014 -0.01498; energy -140497.123724
Be1 -0.00037 0.00004 -0.00001
Be2 -0.00112 0.00029 -0.00021
Mg1 -0.00031 -0.00069 0.00088
Mg2 0.00070 -0.00044 -0.00019
Mg3 -0.00038 0.00025 -0.00037
Mg4 0.00011 0.00018 -0.00009
Mg5 0.00025 0.00101 0.00214
Mg6 -0.00068 0.00039 0.00131
Mg7 -0.00069 -0.00005 0.00195
Cl1 -0.00005 -0.00084 0.00000
Cl2 -0.00061 0.00013 -0.00083
Cl3 -0.00082 0.00078 0.00215
Cl4 -0.00002 -0.00474 -0.01001
Cl5 0.00034 0.00136 -0.00129
Cl6 0.00060 0.00078 0.00178
Cl7 0.00017 -0.00027 -0.00159
Cl8 0.00001 -0.00046 0.00039
Cl9 0.00681 -0.00004 0.05558
Cl10 0.00028 -0.00036 -0.00022
Cl11 -0.00039 -0.00107 -0.00049
Cl12 -0.00009 0.00014 -0.00097
Cl13 0.00007 0.00018 -0.00097
Cl14 -0.00106 0.00023 0.00500
Cl15 -0.00007 0.00014 -0.00047
Cl16 -0.00018 0.00219 0.00161
Cl17 -0.00457 0.00332 -0.00958
Cl18 0.00074 -0.00123 -0.00014
Cl19 -0.00030 -0.00069 0.00029
Cl20 -0.00091 0.00159 -0.00253
Cl21 -0.00018 -0.00115 -0.00154
Cl22 0.00036 0.00284 0.00207
Cl23 0.00011 -0.00091 -0.00105
Cl24 0.00341 -0.00410 -0.00568
As1 0.00041 -0.00006 0.00007
As2 0.00020 -0.00040 -0.00143
As3 0.00041 -0.00013 -0.00202
As4 0.00035 -0.00002 -0.00022
As5 0.00021 0.00007 0.00000
As6 0.00044 0.00030 -0.00101
Ba1 0.00076 0.00294 0.00206
Ba2 -0.00030 -0.00052 -0.00251
Ba3 0.00010 -0.00150 0.00188
Ba4 0.00025 -0.00090 -0.00016
Ba5 -0.00897 0.00481 -0.01445
Ba6 0.00241 -0.00276 -0.00706
Ba7 0.00694 0.00277 -0.01102
Ba8 -0.00020 0.00085 0.00117
Ba9 0.00009 -0.00159 0.00054
Ba10 -0.00066 0.00023 0.00337
Ba11 -0.00403 -0.00410 -0.00750
Ba12 0.00042 0.00119 0.00138

Cl10 moved by 0.01500 0.00000 0.00000; energy -140497.124031
Be1 -0.00139 -0.00096 -0.00050
Be2 -0.00118 0.00117 0.00010
Mg1 -0.00091 -0.00036 -0.00150
Mg2 0.00179 -0.00010 0.00012
Mg3 -0.00217 0.00046 0.00020
Mg4 0.00505 -0.00246 -0.01111
Mg5 0.00054 0.00067 0.00026
Mg6 -0.00106 0.00002 -0.00025
Mg7 -0.00077 -0.00029 0.00039
Cl1 -0.00039 -0.00052 -0.00026
Cl2 -0.00039 0.00044 0.00048
Cl3 -0.00001 0.00013 -0.00004
Cl4 -0.00006 -0.00037 0.00017
Cl5 0.00001 0.00047 -0.00008
Cl6 0.00019 0.00020 -0.00016
Cl7 0.00007 0.00002 0.00022
Cl8 0.00063 0.00024 -0.00052
Cl9 -0.00002 0.00013 0.00021
Cl10 -0.01534 0.00428 0.01457
Cl11 -0.00001 -0.00039 -0.00035
Cl12 0.00162 0.00130 -0.00382
Cl13 0.00202 -0.00092 0.00345
Cl14 0.00017 0.00008 0.00020
Cl15 0.00049 0.00055 0.00100
Cl16 -0.00014 0.00007 -0.00008
Cl17 -0.00004 -0.00010 -0.00046
Cl18 0.00010 -0.00027 -0.00069
Cl19 -0.00004 -0.00012 -0.00026
Cl20 0.00009 0.00066 -0.00015
Cl21 0.00190 0.00154 0.00250
Cl22 0.00014 0.00003 -0.00011
Cl23 0.00194 -0.00512 -0.00310
Cl24 -0.00038 0.00006 -0.00028
As1 0.00531 -0.00181 -0.00368
As2 0.00021 -0.00040 -0.00040
As3 0.00051 -0.00014 -0.00053
As4 0.00106 -0.00085 0.00197
As5 0.00011 0.00126 0.00229
As6 0.00133 0.00019 0.00032
Ba1 0.00112 0.00111 0.00094
Ba2 -0.00047 -0.00010 0.00051
Ba3 0.00163 -0.00175 -0.00072
Ba4 0.00044 -0.00023 0.00100
Ba5 -0.00011 -0.00026 -0.00033
Ba6 -0.00020 0.00035 0.00010
Ba7 0.00041 0.00006 0.00051
Ba8 -0.00485 0.00065 -0.00201
Ba9 -0.00042 -0.00083 0.00074
Ba10 -0.00067 0.00058 -0.00014
Ba11 -0.00045 -0.00016 0.00077
Ba12 0.00256 0.00179 -0.00152

Cl10 moved by -0.01500 0.00000 0.00000; energy -140497.124021
Be1 0.00119 0.00111 0.00054
Be2 -0.00046 -0.00008 -0.00058
Mg1 0.00027 -0.00147 0.00077
Mg2 -0.00019 -0.00160 -0.00073
Mg3 0.00169 0.00022 -0.00109
Mg4 -0.00529 0.00265 0.00950
Mg5 0.00044 0.00028 0.00013
Mg6 -0.00016 0.00033 -0.00021
Mg7 -0.00048 -0.00007 0.00092
Cl1 -0.00013 -0.00040 -0.00016
Cl2 -0.00049 0.00009 0.00019
Cl3 -0.00005 0.00017 0.00017
Cl4 0.00004 -0.00042 -0.00004
Cl5 -0.00005 0.00060 -0.00002
Cl6 -0.00008 0.00011 -0.00011
Cl7 0.00032 -0.00019 -0.00032
Cl8 0.00008 0.00040 0.00087
Cl9 0.00003 0.00017 0.00029
Cl10 0.01632 -0.00486 -0.01358
Cl11 -0.00003 -0.00022 0.00016
Cl12 -0.00145 -0.00107 0.00345
Cl13 -0.00215 0.00115 -0.00389
Cl14 0.00013 0.00014 0.00036
Cl15 -0.00059 -0.00026 0.00022
Cl16 0.00010 0.00003 0.00004
Cl17 -0.00011 -0.00005 -0.00036
Cl18 0.00013 -0.00022 -0.00022
Cl19 -0.00002 -0.00023 -0.00025
Cl20 0.00008 0.00043 -0.00017
Cl21 -0.00220 -0.00289 -0.00197
Cl22 0.00011 0.00002 0.00012
Cl23 -0.00190 0.00370 0.00342
Cl24 -0.00047 0.00004 -0.00034
As1 -0.00461 0.00172 0.00488
As2 0.00038 0.00039 -0.00029
As3 0.00013 -0.00038 -0.00009
As4 -0.00044 -0.00038 -0.00105
As5 0.00045 -0.00066 -0.00056
As6 -0.00060 -0.00027 0.00012
Ba1 -0.00105 0.00087 0.00024
Ba2 -0.00041 0.00014 0.00001
Ba3 -0.00158 -0.00065 -0.00024
Ba4 -0.00017 0.00095 -0.00071
Ba5 -0.00027 -0.00033 -0.00059
Ba6 0.00003 0.00030 -0.00020
Ba7 0.00027 -0.00033 0.00045
Ba8 0.00426 0.00086 0.00046
Ba9 0.00085 -0.00061 0.00032
Ba10 0.00074 0.00036 0.00000
Ba11 -0.00055 -0.00039 0.00034
Ba12 -0.00206 0.00081 -0.00019

Cl10 moved by 0.00011 0.01500 0.00000; energy -140497.123894
Be1 0.00039 0.00176 -0.00007
Be2 -0.00144 0.00068 0.00024
Mg1 -0.00158 -0.00156 -0.00038
Mg2 0.00256 -0.00056 -0.00096
Mg3 -0.00058 0.00238 -0.00147
Mg4 -0.00291 0.00998 0.01709
Mg5 0.00034 -0.00060 0.00061
Mg6 -0.00144 -0.00246 -0.00104
Mg7 -0.00034 -0.00132 0.00133
Cl1 -0.00041 -0.00085 0.00032
Cl2 0.00039 0.00328 0.00127
Cl3 -0.00011 0.00022 0.00006
Cl4 -0.00011 -0.00025 0.00054
Cl5 -0.00033 0.00115 -0.00019
Cl6 -0.00005 0.00006 -0.00032
Cl7 -0.00033 0.00128 -0.00013
Cl8 0.00036 -0.00004 0.00060
Cl9 0.00000 0.00034 0.00036
Cl10 0.00466 -0.03347 -0.02370
Cl11 0.00006 -0.00014 0.00047
Cl12 0.00138 -0.00039 -0.00281
Cl13 -0.00172 -0.00033 -0.00324
Cl14 0.00014 0.00029 0.00039
Cl15 0.00051 0.00042 0.00054
Cl16 0.00004 -0.00006 -0.00006
Cl17 -0.00007 0.00015 -0.00058
Cl18 0.00003 -0.00056 -0.00048
Cl19 0.00007 -0.00050 -0.00026
Cl20 0.00047 0.00116 -0.00049
Cl21 0.00247 0.00117 0.00303
Cl22 0.00020 0.00009 0.00003
Cl23 -0.00419 0.00404 0.00521
Cl24 -0.00041 0.00078 0.00021
As1 -0.00115 -0.00153 0.00205
As2 0.00059 0.00138 -0.00042
As3 0.00028 0.00120 -0.00197
As4 -0.00065 -0.00217 -0.00123
As5 0.00149 0.00500 0.00716
As6 0.00112 -0.00006 -0.00112
Ba1 -0.00002 0.00278 -0.00108
Ba2 -0.00046 0.00037 0.00013
Ba3 0.00020 -0.00545 0.00221
Ba4 0.00023 0.00107 0.00013
Ba5 -0.00019 -0.00088 -0.00059
Ba6 -0.00005 0.00053 -0.00038
Ba7 0.00028 -0.00055 0.00071
Ba8 -0.00031 0.00621 -0.00061
Ba9 0.00022 -0.00093 0.00113
Ba10 0.00012 -0.00157 -0.00094
Ba11 -0.00045 -0.00062 0.00025
Ba12 0.00070 0.00907 -0.00154

Cl10 moved by -0.00011 -0.01500 0.00000; energy -140497.123907
Be1 -0.00060 -0.00159 0.00007
Be2 -0.00019 0.00042 -0.00071
Mg1 0.00096 -0.00031 -0.00036
Mg2 -0.00099 -0.00116 0.00034
Mg3 0.00014 -0.00172 0.00057
Mg4 0.00289 -0.00964 -0.01902
Mg5 0.00062 0.00156 -0.00022
Mg6 0.00023 0.00281 0.00058
Mg7 -0.00089 0.00097 0.00000
Cl1 -0.00011 -0.00006 -0.00074
Cl2 -0.00123 -0.00272 -0.00057
Cl3 0.00004 0.00008 0.00006
Cl4 0.00009 -0.00055 -0.00040
Cl5 0.00030 -0.00007 0.00011
Cl6 0.00015 0.00025 0.00005
Cl7 0.00070 -0.00144 0.00004
Cl8 0.00034 0.00068 -0.00024
Cl9 0.00001 -0.00003 0.00014
Cl10 -0.00425 0.03184 0.02523
Cl11 -0.00010 -0.00048 -0.00066
Cl12 -0.00121 0.00067 0.00237
Cl13 0.00161 0.00062 0.00273
Cl14 0.00016 -0.00008 0.00016
Cl15 -0.00061 -0.00010 0.00068
Cl16 -0.00008 0.00016 0.00002
Cl17 -0.00007 -0.00031 -0.00024
Cl18 0.00019 0.00007 -0.00043
Cl19 -0.00013 0.00015 -0.00025
Cl20 -0.00031 -0.00008 0.00018
Cl21 -0.00272 -0.00255 -0.00249
Cl22 0.00006 -0.00003 -0.00002
Cl23 0.00414 -0.00545 -0.00483
Cl24 -0.00044 -0.00068 -0.00084
As1 0.00180 0.00149 -0.00077
As2 -0.00001 -0.00139 -0.00027
As3 0.00034 -0.00173 0.00133
As4 0.00126 0.00091 0.00217
As5 -0.00097 -0.00446 -0.00553
As6 -0.00038 -0.00005 0.00157
Ba1 0.00009 -0.00078 0.00226
Ba2 -0.00042 -0.00033 0.00040
Ba3 -0.00014 0.00292 -0.00316
Ba4 0.00004 -0.00034 0.00015
Ba5 -0.00020 0.00029 -0.00033
Ba6 -0.00012 0.00013 0.00028
Ba7 0.00040 0.00028 0.00026
Ba8 0.00007 -0.00470 -0.00096
Ba9 0.00022 -0.00052 -0.00007
Ba10 -0.00005 0.00252 0.00078
Ba11 -0.00055 0.00007 0.00086
Ba12 -0.00010 -0.00553 -0.00029

Cl10 moved by 0.00085 0.00014 0.01498; energy -140497.123425
Be1 -0.00166 0.00096 0.00153
Be2 -0.00181 0.00269 0.00080
Mg1 -0.00102 -0.00170 0.00248
Mg2 0.00135 -0.00114 -0.00121
Mg3 -0.00026 -0.00081 -0.00146
Mg4 -0.01075 0.01771 0.06715
Mg5 0.00069 0.00035 -0.00003
Mg6 -0.00120 -0.00060 -0.00141
Mg7 -0.00056 0.00005 0.00234
Cl1 -0.00023 -0.00026 0.00045
Cl2 -0.00044 -0.00017 -0.00085
Cl3 0.00008 0.00004 0.00116
Cl4 0.00014 -0.00015 0.00091
Cl5 -0.00016 0.00014 0.00030
Cl6 0.00027 0.00009 0.00144
Cl7 0.00002 -0.00024 -0.00175
Cl8 0.00043 0.00084 0.00136
Cl9 -0.00005 0.00009 0.00121
Cl10 0.01293 -0.02397 -0.09671
Cl11 -0.00017 -0.00007 0.00077
Cl12 -0.00369 -0.00245 0.00605
Cl13 0.00416 -0.00273 0.00606
Cl14 0.00021 0.00003 0.00121
Cl15 -0.00014 -0.00043 -0.00139
Cl16 -0.00011 0.00005 0.00124
Cl17 -0.00011 -0.00025 -0.00007
Cl18 0.00014 -0.00010 0.00088
Cl19 -0.00005 -0.00003 0.00104
Cl20 0.00015 0.00019 0.00015
Cl21 0.00230 0.00325 0.00157
Cl22 0.00002 -0.00009 0.00106
Cl23 -0.00350 0.00542 0.00239
Cl24 -0.00049 0.00021 0.00047
As1 -0.00227 0.00135 0.00147
As2 0.00053 0.00062 -0.00043
As3 0.00021 -0.00038 -0.00111
As4 0.00333 -0.00266 0.00531
As5 0.00068 0.00424 0.00293
As6 0.00106 -0.00088 -0.00161
Ba1 -0.00005 -0.00062 -0.00362
Ba2 -0.00033 -0.00023 -0.00215
Ba3 0.00022 0.00332 0.00144
Ba4 -0.00009 0.00073 -0.00134
Ba5 -0.00019 -0.00025 -0.00217
Ba6 -0.00011 0.00020 -0.00224
Ba7 0.00050 0.00087 -0.00134
Ba8 0.00020 0.00065 0.00408
Ba9 0.00024 0.00035 -0.00221
Ba10 0.00015 -0.00095 0.00024
Ba11 -0.00046 -0.00041 -0.00104
Ba12 -0.00012 -0.00287 0.00469

Cl10 moved by -0.00085 -0.00014 -0.01498; energy -140497.123381
Be1 0.00147 -0.00080 -0.00155
Be2 0.00019 -0.00163 -0.00130
Mg1 0.00039 -0.00015 -0.00323
Mg2 0.00023 -0.00056 0.00059
Mg3 -0.00020 0.00150 0.00057
Mg4 0.01173 -0.01918 -0.07366
Mg5 0.00028 0.00061 0.00041
Mg6 -0.00001 0.00095 0.00096
Mg7 -0.00068 -0.00040 -0.00103
Cl1 -0.00029 -0.00066 -0.00086
Cl2 -0.00043 0.00069 0.00153
Cl3 -0.00014 0.00026 -0.00103
Cl4 -0.00015 -0.00064 -0.00077
Cl5 0.00012 0.00093 -0.00040
Cl6 -0.00016 0.00022 -0.00172
Cl7 0.00037 0.00006 0.00166
Cl8 0.00028 -0.00020 -0.00100
Cl9 0.00006 0.00021 -0.00071
Cl10 -0.01349 0.02520 0.10264
Cl11 0.00013 -0.00055 -0.00097
Cl12 0.00374 0.00263 -0.00632
Cl13 -0.00415 0.00290 -0.00641
Cl14 0.00010 0.00018 -0.00066
Cl15 0.00005 0.00075 0.00261
Cl16 0.00007 0.00005 -0.00128
Cl17 -0.00003 0.00010 -0.00075
Cl18 0.00008 -0.00038 -0.00180
Cl19 -0.00002 -0.00032 -0.00154
Cl20 0.00002 0.00089 -0.00048
Cl21 -0.00255 -0.00460 -0.00107
Cl22 0.00023 0.00014 -0.00105
Cl23 0.00348 -0.00682 -0.00212
Cl24 -0.00036 -0.00011 -0.00109
As1 0.00295 -0.00142 -0.00020
As2 0.00006 -0.00064 -0.00026
As3 0.00043 -0.00014 0.00050
As4 -0.00278 0.00146 -0.00448
As5 -0.00014 -0.00369 -0.00123
As6 -0.00033 0.00078 0.00209
Ba1 0.00011 0.00258 0.00476
Ba2 -0.00056 0.00028 0.00267
Ba3 -0.00017 -0.00571 -0.00238
Ba4 0.00036 0.00000 0.00162
Ba5 -0.00019 -0.00033 0.00125
Ba6 -0.00006 0.00044 0.00215
Ba7 0.00018 -0.00116 0.00230
Ba8 -0.00045 0.00084 -0.00563
Ba9 0.00020 -0.00179 0.00326
Ba10 -0.00008 0.00190 -0.00038
Ba11 -0.00053 -0.00014 0.00215
Ba12 0.00063 0.00548 -0.00638

Cl11 moved by 0.01500 0.00000 0.00000; energy -140497.123805
Be1 -0.00015 0.00005 0.00002
Be2 -0.00084 0.00055 -0.00023
Mg1 -0.00031 -0.00087 -0.00029
Mg2 0.00078 -0.00082 -0.00034
Mg3 -0.00026 0.00029 -0.00048
Mg4 -0.00002 0.00008 -0.00075
Mg5 0.00051 0.00048 0.00020
Mg6 -0.00059 0.00021 -0.00030
Mg7 -0.00064 -0.00021 0.00048
Cl1 -0.00027 -0.00035 -0.00013
Cl2 0.00072 -0.00018 0.00136
Cl3 -0.00033 0.00051 0.00040
Cl4 0.02162 -0.00041 0.00003
Cl5 0.00069 0.00019 -0.00081
Cl6 -0.00037 0.00040 -0.00050
Cl7 0.00000 -0.00014 0.00022
Cl8 0.00036 0.00041 0.00027
Cl9 0.00083 -0.00071 0.00058
Cl10 0.00026 -0.00016 0.00058
Cl11 -0.04526 -0.00428 0.00369
Cl12 -0.00026 -0.00020 -0.00048
Cl13 0.00064 -0.00075 -0.00086
Cl14 -0.00123 -0.00003 0.00034
Cl15 -0.00004 0.00001 0.00041
Cl16 0.00116 0.00079 -0.00120
Cl17 -0.00009 -0.00020 -0.00040
Cl18 -0.00094 -0.00004 -0.00023
Cl19 0.00070 0.00021 0.00048
Cl20 -0.00111 0.00057 -0.00042
Cl21 0.00044 -0.00003 -0.00008
Cl22 0.00090 0.00099 0.00074
Cl23 -0.00155 -0.00077 -0.00002
Cl24 -0.00046 -0.00004 -0.00023
As1 0.00035 0.00001 0.00052
As2 0.00029 -0.00005 -0.00026
As3 0.00033 -0.00027 -0.00027
As4 0.00032 -0.00057 0.00034
As5 0.00028 0.00026 0.00083
As6 0.00037 0.00001 0.00018
Ba1 0.00450 -0.00364 -0.00134
Ba2 -0.00044 -0.00071 -0.00027
Ba3 -0.00001 -0.00069 0.00004
Ba4 0.00024 0.00018 0.00052
Ba5 0.00508 0.00580 0.00217
Ba6 0.00863 0.00557 -0.01008
Ba7 0.00028 0.00024 0.00038
Ba8 -0.00015 0.00055 -0.00044
Ba9 0.00016 -0.00076 0.00050
Ba10 0.00523 -0.00242 0.00559
Ba11 -0.00052 -0.00003 0.00016
Ba12 0.00015 0.00095 -0.00062

Cl11 moved by -0.01500 0.00000 0.00000; energy -140497.123806
Be1 -0.00004 0.00010 -0.00002
Be2 -0.00079 0.00052 -0.00026
Mg1 -0.00032 -0.00098 -0.00046
Mg2 0.00080 -0.00088 -0.00026
Mg3 -0.00020 0.00039 -0.00040
Mg4 -0.00004 0.00007 -0.00103
Mg5 0.00046 0.00048 0.00019
Mg6 -0.00062 0.00014 -0.00015
Mg7 -0.00060 -0.00014 0.00083
Cl1 -0.00025 -0.00057 -0.00029
Cl2 -0.00159 0.00071 -0.00068
Cl3 0.00026 -0.00021 -0.00028
Cl4 -0.02152 -0.00039 0.00011
Cl5 -0.00073 0.00089 0.00071
Cl6 0.00048 -0.00008 0.00023
Cl7 0.00039 -0.00003 -0.00031
Cl8 0.00034 0.00023 0.00009
Cl9 -0.00081 0.00102 -0.00008
Cl10 0.00023 -0.00032 0.00089
Cl11 0.04521 0.00370 -0.00407
Cl12 0.00042 0.00045 0.00006
Cl13 -0.00075 0.00100 0.00036
Cl14 0.00153 0.00022 0.00015
Cl15 -0.00006 0.00031 0.00082
Cl16 -0.00121 -0.00070 0.00116
Cl17 -0.00005 0.00004 -0.00042
Cl18 0.00117 -0.00042 -0.00070
Cl19 -0.00077 -0.00057 -0.00098
Cl20 0.00128 0.00047 0.00011
Cl21 -0.00074 -0.00138 0.00057
Cl22 -0.00064 -0.00094 -0.00073
Cl23 0.00160 -0.00069 0.00036
Cl24 -0.00039 0.00014 -0.00039
As1 0.00032 -0.00008 0.00073
As2 0.00030 0.00004 -0.00043
As3 0.00030 -0.00026 -0.00035
As4 0.00027 -0.00065 0.00056
As5 0.00026 0.00031 0.00087
As6 0.00036 -0.00010 0.00028
Ba1 -0.00426 0.00535 0.00240
Ba2 -0.00044 0.00075 0.00080
Ba3 0.00006 -0.00170 -0.00103
Ba4 0.00004 0.00055 -0.00024
Ba5 -0.00527 -0.00608 -0.00294
Ba6 -0.00908 -0.00517 0.01044
Ba7 0.00040 -0.00052 0.00059
Ba8 -0.00012 0.00094 -0.00116
Ba9 0.00026 -0.00068 0.00056
Ba10 -0.00535 0.00354 -0.00605
Ba11 -0.00048 -0.00051 0.00096
Ba12 0.00037 0.00167 -0.00112

Cl11 moved by 0.00011 0.01500 0.00000; energy -140497.123849
Be1 -0.00019 0.00006 0.00001
Be2 -0.00072 0.00067 -0.00027
Mg1 -0.00032 -0.00112 -0.00018
Mg2 0.00074 -0.00101 -0.00028
Mg3 -0.00015 0.00020 -0.00040
Mg4 -0.00002 -0.00013 -0.00111
Mg5 0.00043 0.00063 0.00014
Mg6 -0.00060 0.00019 -0.00042
Mg7 -0.00056 0.00013 0.00110
Cl1 -0.00032 -0.00014 -0.00025
Cl2 -0.00127 0.00030 -0.00094
Cl3 -0.00032 0.00190 0.00069
Cl4 0.00018 -0.00505 0.00040
Cl5 0.00041 0.00156 -0.00073
Cl6 -0.00020 0.00003 -0.00106
Cl7 0.00028 -0.00041 -0.00077
Cl8 0.00044 0.00059 0.00011
Cl9 0.00090 -0.00138 0.00097
Cl10 0.00016 -0.00007 0.00098
Cl11 -0.00469 -0.03916 0.00108
Cl12 0.00047 0.00200 0.00035
Cl13 -0.00096 0.00224 0.00071
Cl14 -0.00002 -0.00081 0.00392
Cl15 -0.00015 0.00063 0.00048
Cl16 0.00079 0.00044 -0.00139
Cl17 -0.00010 -0.00042 -0.00023
Cl18 0.00022 0.00559 -0.00276
Cl19 -0.00040 0.00106 -0.00087
Cl20 0.00011 0.00763 -0.00343
Cl21 -0.00089 -0.00194 0.00095
Cl22 0.00109 0.00223 0.00115
Cl23 0.00000 -0.00136 0.00474
Cl24 -0.00040 0.00005 -0.00004
As1 0.00032 0.00018 0.00063
As2 0.00032 0.00002 -0.00034
As3 0.00031 -0.00047 -0.00026
As4 0.00031 -0.00061 0.00035
As5 0.00027 0.00046 0.00076
As6 0.00041 -0.00028 0.00038
Ba1 -0.00306 0.00891 0.00159
Ba2 0.00011 -0.00234 0.00149
Ba3 -0.00048 -0.00313 0.00084
Ba4 0.00015 0.00020 0.00084
Ba5 0.00448 0.00996 0.00175
Ba6 0.00428 0.00775 -0.00521
Ba7 0.00013 0.00109 0.00025
Ba8 -0.00028 0.00012 -0.00173
Ba9 0.00029 -0.00535 -0.00010
Ba10 -0.00178 0.00650 -0.00209
Ba11 -0.00031 -0.00062 -0.00043
Ba12 0.00059 0.00248 -0.00137

Cl11 moved by -0.00011 -0.01500 0.00000; energy -140497.123859
Be1 0.00000 0.00009 0.00000
Be2 -0.00091 0.00040 -0.00022
Mg1 -0.00030 -0.00072 -0.00057
Mg2 0.00084 -0.00069 -0.00033
Mg3 -0.00031 0.00049 -0.00049
Mg4 -0.00004 0.00028 -0.00067
Mg5 0.00054 0.00034 0.00024
Mg6 -0.00061 0.00016 -0.00003
Mg7 -0.00067 -0.00048 0.00021
Cl1 -0.00020 -0.00078 -0.00017
Cl2 0.00041 0.00023 0.00163
Cl3 0.00025 -0.00161 -0.00055
Cl4 -0.00021 0.00425 -0.00027
Cl5 -0.00044 -0.00050 0.00062
Cl6 0.00030 0.00030 0.00078
Cl7 0.00010 0.00023 0.00069
Cl8 0.00027 0.00005 0.00024
Cl9 -0.00088 0.00167 -0.00047
Cl10 0.00033 -0.00041 0.00049
Cl11 0.00396 0.03845 -0.00134
Cl12 -0.00031 -0.00173 -0.00079
Cl13 0.00086 -0.00200 -0.00122
Cl14 0.00033 0.00099 -0.00339
Cl15 0.00006 -0.00032 0.00074
Cl16 -0.00082 -0.00033 0.00133
Cl17 -0.00004 0.00027 -0.00059
Cl18 0.00001 -0.00620 0.00190
Cl19 0.00034 -0.00140 0.00038
Cl20 0.00006 -0.00637 0.00302
Cl21 0.00059 0.00055 -0.00046
Cl22 -0.00082 -0.00216 -0.00113
Cl23 0.00005 -0.00009 -0.00446
Cl24 -0.00045 0.00005 -0.00059
As1 0.00035 -0.00025 0.00062
As2 0.00027 -0.00004 -0.00034
As3 0.00032 -0.00005 -0.00036
As4 0.00028 -0.00061 0.00055
As5 0.00027 0.00011 0.00094
As6 0.00032 0.00019 0.00009
Ba1 0.00354 -0.00745 -0.00065
Ba2 -0.00100 0.00237 -0.00098
Ba3 0.00053 0.00075 -0.00180
Ba4 0.00012 0.00052 -0.00055
Ba5 -0.00440 -0.00999 -0.00236
Ba6 -0.00459 -0.00714 0.00531
Ba7 0.00056 -0.00137 0.00072
Ba8 0.00002 0.00136 0.00013
Ba9 0.00016 0.00390 0.00117
Ba10 0.00175 -0.00550 0.00179
Ba11 -0.00069 0.00008 0.00154
Ba12 -0.00008 0.00014 -0.00038

Cl11 moved by 0.00085 0.00014 0.01498; energy -140497.123789
Be1 0.00031 -0.00027 -0.00012
Be2 -0.00039 0.00035 -0.00033
Mg1 -0.00031 -0.00086 -0.00119
Mg2 0.00075 -0.00083 -0.00096
Mg3 -0.00026 0.00035 -0.00115
Mg4 -0.00006 -0.00001 -0.00167
Mg5 0.00051 0.00044 -0.00084
Mg6 -0.00052 0.00015 -0.00117
Mg7 -0.00071 -0.00020 -0.00072
Cl1 -0.00024 -0.00046 0.00062
Cl2 0.00096 -0.00057 0.00239
Cl3 -0.00024 0.00065 -0.00036
Cl4 0.00119 -0.00011 -0.00469
Cl5 0.00073 -0.00012 -0.00180
Cl6 0.00026 -0.00056 0.00108
Cl7 0.00013 -0.00032 0.00147
Cl8 0.00040 0.00034 0.00100
Cl9 -0.00033 0.00081 0.00068
Cl10 -0.00001 0.00033 0.00161
Cl11 0.00170 0.00029 -0.04753
Cl12 0.00031 0.00048 -0.00074
Cl13 -0.00045 0.00077 -0.00051
Cl14 -0.00005 0.00362 0.00864
Cl15 -0.00009 0.00012 0.00116
Cl16 -0.00115 -0.00112 0.00208
Cl17 -0.00023 -0.00013 0.00081
Cl18 0.00029 -0.00237 -0.00180
Cl19 -0.00071 -0.00079 -0.00187
Cl20 -0.00018 -0.00254 -0.00134
Cl21 0.00024 -0.00005 0.00055
Cl22 0.00065 0.00081 -0.00007
Cl23 -0.00024 0.00372 0.01025
Cl24 -0.00039 0.00035 0.00080
As1 0.00033 0.00004 0.00148
As2 0.00046 -0.00003 0.00066
As3 0.00026 -0.00034 0.00107
As4 -0.00002 -0.00060 0.00136
As5 0.00027 0.00032 0.00159
As6 0.00011 0.00012 0.00136
Ba1 -0.00123 0.00234 0.00664
Ba2 -0.00053 0.00070 0.00006
Ba3 0.00007 -0.00051 -0.00081
Ba4 0.00004 0.00085 -0.00190
Ba5 0.00281 0.00333 0.00676
Ba6 -0.00880 -0.00507 0.01439
Ba7 -0.00035 0.00016 -0.00250
Ba8 -0.00077 -0.00088 -0.00209
Ba9 0.00013 -0.00004 0.00328
Ba10 0.00420 -0.00213 0.00911
Ba11 0.00016 -0.00191 -0.00110
Ba12 0.00096 0.00140 -0.00361

Cl11 moved by -0.00085 -0.00014 -0.01498; energy -140497.123791
Be1 -0.00050 0.00043 0.00012
Be2 -0.00123 0.00072 -0.00015
Mg1 -0.00031 -0.00099 0.00044
Mg2 0.00083 -0.00088 0.00036
Mg3 -0.00020 0.00034 0.00027
Mg4 0.00000 0.00017 -0.00011
Mg5 0.00046 0.00053 0.00123
Mg6 -0.00069 0.00020 0.00072
Mg7 -0.00053 -0.00016 0.00203
Cl1 -0.00029 -0.00046 -0.00104
Cl2 -0.00185 0.00111 -0.00172
Cl3 0.00018 -0.00035 0.00048
Cl4 -0.00123 -0.00068 0.00482
Cl5 -0.00077 0.00119 0.00172
Cl6 -0.00016 0.00087 -0.00137
Cl7 0.00025 0.00015 -0.00156
Cl8 0.00030 0.00030 -0.00065
Cl9 0.00034 -0.00050 -0.00020
Cl10 0.00050 -0.00082 -0.00013
Cl11 -0.00083 -0.00092 0.04740
Cl12 -0.00014 -0.00022 0.00032
Cl13 0.00033 -0.00050 0.00002
Cl14 0.00034 -0.00330 -0.00786
Cl15 -0.00001 0.00020 0.00008
Cl16 0.00110 0.00122 -0.00211
Cl17 0.00009 -0.00003 -0.00163
Cl18 -0.00006 0.00190 0.00086
Cl19 0.00065 0.00044 0.00135
Cl20 0.00034 0.00362 0.00105
Cl21 -0.00055 -0.00137 -0.00004
Cl22 -0.00040 -0.00077 0.00006
Cl23 0.00028 -0.00536 -0.01028
Cl24 -0.00045 -0.00025 -0.00142
As1 0.00035 -0.00012 -0.00022
As2 0.00013 0.00002 -0.00134
As3 0.00037 -0.00019 -0.00170
As4 0.00061 -0.00062 -0.00046
As5 0.00027 0.00025 0.00011
As6 0.00062 -0.00021 -0.00090
Ba1 0.00135 -0.00045 -0.00548
Ba2 -0.00035 -0.00065 0.00049
Ba3 -0.00002 -0.00188 -0.00019
Ba4 0.00023 -0.00013 0.00219
Ba5 -0.00308 -0.00374 -0.00764
Ba6 0.00809 0.00537 -0.01397
Ba7 0.00102 -0.00043 0.00347
Ba8 0.00052 0.00239 0.00047
Ba9 0.00030 -0.00141 -0.00222
Ba10 -0.00457 0.00340 -0.00977
Ba11 -0.00115 0.00135 0.00223
Ba12 -0.00046 0.00122 0.00187

Cl12 moved by 0.01500 0.00000 0.00000; energy -140497.123776
Be1 0.00012 0.00013 -0.00009
Be2 -0.00060 0.00042 -0.00029
Mg1 0.00008 -0.00098 -0.00107
Mg2 0.00054 -0.00100 -0.00025
Mg3 0.00002 0.00029 -0.00041
Mg4 -0.00031 0.00046 -0.00006
Mg5 0.00031 0.00051 0.00018
Mg6 -0.00052 0.00028 -0.00015
Mg7 -0.00051 -0.00008 0.00101
Cl1 -0.00021 -0.00046 -0.00024
Cl2 0.00033 -0.00076 -0.00001
Cl3 -0.00041 0.00035 -0.00021
Cl4 0.00093 0.00085 0.00059
Cl5 0.00064 0.00098 0.00064
Cl6 0.00008 0.00009 -0.00007
Cl7 -0.00002 -0.00020 -0.00035
Cl8 0.00029 0.00030 0.00016
Cl9 0.00001 0.00031 0.00042
Cl10 0.00178 0.00104 -0.00310
Cl11 -0.00036 0.00009 0.00014
Cl12 -0.04926 -0.01180 -0.00249
Cl13 0.02050 0.00110 -0.00049
Cl14 0.00014 0.00023 0.00041
Cl15 0.00126 0.00326 0.00499
Cl16 -0.00005 -0.00001 0.00006
Cl17 -0.00004 -0.00007 -0.00033
Cl18 -0.00146 -0.00043 -0.00062
Cl19 0.00081 -0.00108 0.00013
Cl20 -0.00120 0.00045 0.00020
Cl21 0.00069 -0.00106 -0.00051
Cl22 0.00101 0.00051 -0.00108
Cl23 -0.00111 -0.00114 -0.00015
Cl24 -0.00041 0.00009 -0.00039
As1 0.00051 0.00010 0.00122
As2 0.00028 0.00002 -0.00031
As3 0.00020 -0.00027 -0.00041
As4 0.00010 -0.00054 0.00032
As5 0.00010 0.00025 0.00046
As6 0.00032 -0.00050 0.00056
Ba1 0.00742 0.00992 0.00509
Ba2 -0.00049 0.00041 0.00014
Ba3 0.00294 -0.00352 -0.00244
Ba4 0.00014 0.00046 0.00003
Ba5 -0.00020 -0.00090 -0.00105
Ba6 -0.00016 0.00057 -0.00048
Ba7 0.00033 -0.00018 0.00040
Ba8 0.00748 -0.00338 0.00769
Ba9 0.00817 0.00388 -0.00815
Ba10 -0.00007 0.00037 0.00017
Ba11 -0.00043 -0.00053 0.00072
Ba12 0.00029 0.00118 -0.00055

Cl12 moved by -0.01500 0.00000 0.00000; energy -140497.123774
Be1 -0.00031 0.00002 0.00009
Be2 -0.00103 0.00066 -0.00019
Mg1 -0.00071 -0.00087 0.00030
Mg2 0.00105 -0.00070 -0.00036
Mg3 -0.00048 0.00039 -0.00048
Mg4 0.00025 -0.00030 -0.00172
Mg5 0.00066 0.00045 0.00020
Mg6 -0.00069 0.00007 -0.00030
Mg7 -0.00073 -0.00028 0.00029
Cl1 -0.00032 -0.00046 -0.00018
Cl2 -0.00119 0.00129 0.00069
Cl3 0.00035 -0.00005 0.00034
Cl4 -0.00094 -0.00164 -0.00046
Cl5 -0.00067 0.00009 -0.00074
Cl6 0.00002 0.00022 -0.00021
Cl7 0.00040 0.00002 0.00027
Cl8 0.00041 0.00034 0.00020
Cl9 0.00000 -0.00001 0.00007
Cl10 -0.00129 -0.00152 0.00454
Cl11 0.00032 -0.00070 -0.00034
Cl12 0.04940 0.01192 0.00213
Cl13 -0.02045 -0.00085 -0.00005
Cl14 0.00017 -0.00001 0.00013
Cl15 -0.00134 -0.00297 -0.00380
Cl16 0.00001 0.00012 -0.00011
Cl17 -0.00010 -0.00008 -0.00049
Cl18 0.00169 -0.00008 -0.00035
Cl19 -0.00088 0.00073 -0.00064
Cl20 0.00137 0.00069 -0.00054
Cl21 -0.00100 -0.00035 0.00100
Cl22 -0.00077 -0.00046 0.00110
Cl23 0.00115 -0.00039 0.00043
Cl24 -0.00044 0.00001 -0.00023
As1 0.00016 -0.00018 0.00004
As2 0.00031 -0.00003 -0.00038
As3 0.00043 -0.00025 -0.00021
As4 0.00049 -0.00068 0.00058
As5 0.00045 0.00032 0.00124
As6 0.00041 0.00041 -0.00010
Ba1 -0.00714 -0.00755 -0.00372
Ba2 -0.00039 -0.00037 0.00039
Ba3 -0.00276 0.00094 0.00133
Ba4 0.00014 0.00026 0.00026
Ba5 -0.00017 0.00031 0.00014
Ba6 -0.00003 0.00008 0.00039
Ba7 0.00035 -0.00010 0.00056
Ba8 -0.00796 0.00507 -0.00967
Ba9 -0.00800 -0.00555 0.00962
Ba10 0.00013 0.00059 -0.00031
Ba11 -0.00057 -0.00002 0.00039
Ba12 0.00022 0.00144 -0.00120

Cl12 moved by 0.00011 0.01500 0.00000; energy -140497.123800
Be1 -0.00003 0.00028 0.00013
Be2 -0.00111 0.00055 -0.00014
Mg1 0.00000 -0.00064 -0.00237
Mg2 0.00113 -0.00056 -0.00034
Mg3 -0.00055 0.00069 -0.00043
Mg4 0.00005 0.00075 -0.00015
Mg5 0.00056 0.00011 0.00027
Mg6 -0.00058 -0.00014 -0.00017
Mg7 -0.00056 -0.00074 0.00018
Cl1 -0.00033 -0.00065 -0.00021
Cl2 -0.00127 0.00292 0.00088
Cl3 -0.00028 0.00002 -0.00077
Cl4 0.00108 0.00207 0.00081
Cl5 -0.00026 0.00149 -0.00046
Cl6 0.00010 0.00021 0.00013
Cl7 0.00036 0.00121 0.00030
Cl8 0.00038 0.00013 0.00008
Cl9 -0.00015 0.00058 0.00024
Cl10 0.00144 -0.00079 -0.00189
Cl11 -0.00035 0.00156 0.00026
Cl12 -0.01243 -0.04607 -0.00003
Cl13 -0.00090 -0.00385 -0.00010
Cl14 0.00024 0.00047 0.00026
Cl15 0.00346 0.00241 0.00753
Cl16 -0.00007 0.00003 0.00010
Cl17 -0.00009 0.00010 -0.00050
Cl18 0.00007 -0.00138 0.00329
Cl19 0.00085 -0.00177 0.00044
Cl20 0.00081 0.00969 -0.00268
Cl21 0.00015 0.00033 -0.00048
Cl22 0.00075 0.00021 -0.00124
Cl23 0.00036 0.00567 -0.00269
Cl24 -0.00042 0.00019 -0.00039
As1 0.00037 -0.00097 0.00008
As2 0.00026 0.00020 -0.00006
As3 0.00033 0.00005 -0.00046
As4 0.00036 -0.00079 0.00032
As5 0.00025 -0.00003 0.00153
As6 0.00044 0.00035 -0.00035
Ba1 0.00802 0.01498 0.00559
Ba2 -0.00070 0.00125 0.00004
Ba3 -0.00160 0.00365 0.00086
Ba4 0.00019 0.00047 0.00017
Ba5 0.00048 -0.00250 0.00095
Ba6 0.00003 -0.00019 -0.00103
Ba7 0.00032 -0.00042 0.00051
Ba8 -0.00420 0.00795 -0.00558
Ba9 0.00415 0.00603 -0.00353
Ba10 -0.00011 -0.00395 -0.00050
Ba11 -0.00049 -0.00060 0.00098
Ba12 -0.00049 -0.00058 0.00066

Cl12 moved by -0.00011 -0.01500 0.00000; energy -140497.123797
Be1 -0.00016 -0.00013 -0.00013
Be2 -0.00051 0.00053 -0.00034
Mg1 -0.00063 -0.00121 0.00161
Mg2 0.00045 -0.00114 -0.00027
Mg3 0.00009 -0.00001 -0.00045
Mg4 -0.00010 -0.00061 -0.00164
Mg5 0.00041 0.00085 0.00011
Mg6 -0.00063 0.00050 -0.00027
Mg7 -0.00067 0.00039 0.00114
Cl1 -0.00019 -0.00027 -0.00021
Cl2 0.00041 -0.00240 -0.00020
Cl3 0.00021 0.00029 0.00089
Cl4 -0.00109 -0.00285 -0.00066
Cl5 0.00023 -0.00041 0.00037
Cl6 0.00000 0.00010 -0.00041
Cl7 0.00002 -0.00137 -0.00040
Cl8 0.00032 0.00051 0.00028
Cl9 0.00017 -0.00028 0.00026
Cl10 -0.00096 0.00028 0.00338
Cl11 0.00030 -0.00218 -0.00045
Cl12 0.01203 0.04621 -0.00042
Cl13 0.00078 0.00411 -0.00040
Cl14 0.00007 -0.00026 0.00029
Cl15 -0.00361 -0.00212 -0.00638
Cl16 0.00003 0.00007 -0.00015
Cl17 -0.00005 -0.00026 -0.00031
Cl18 0.00016 0.00086 -0.00422
Cl19 -0.00091 0.00140 -0.00095
Cl20 -0.00066 -0.00887 0.00245
Cl21 -0.00045 -0.00175 0.00096
Cl22 -0.00049 -0.00015 0.00124
Cl23 -0.00031 -0.00700 0.00288
Cl24 -0.00043 -0.00009 -0.00023
As1 0.00030 0.00091 0.00118
As2 0.00033 -0.00022 -0.00062
As3 0.00030 -0.00058 -0.00016
As4 0.00023 -0.00044 0.00058
As5 0.00029 0.00061 0.00017
As6 0.00029 -0.00045 0.00082
Ba1 -0.00738 -0.01237 -0.00404
Ba2 -0.00018 -0.00121 0.00050
Ba3 0.00193 -0.00639 -0.00211
Ba4 0.00008 0.00026 0.00012
Ba5 -0.00087 0.00190 -0.00188
Ba6 -0.00021 0.00086 0.00093
Ba7 0.00036 0.00015 0.00046
Ba8 0.00383 -0.00640 0.00380
Ba9 -0.00384 -0.00751 0.00478
Ba10 0.00020 0.00490 0.00035
Ba11 -0.00050 0.00005 0.00014
Ba12 0.00099 0.00320 -0.00238

Cl12 moved by 0.00085 0.00014 0.01498; energy -140497.123751
Be1 0.00029 0.00026 -0.00019
Be2 -0.00037 0.00047 -0.00027
Mg1 0.00005 -0.00134 -0.00214
Mg2 0.00067 -0.00100 -0.00128
Mg3 -0.00006 0.00025 -0.00160
Mg4 -0.00024 -0.00051 -0.00267
Mg5 0.00028 0.00045 -0.00054
Mg6 -0.00055 -0.00006 -0.00119
Mg7 -0.00039 0.00001 0.00062
Cl1 -0.00008 -0.00053 0.00117
Cl2 -0.00107 0.00151 -0.00009
Cl3 0.00017 -0.00061 0.00132
Cl4 0.00069 0.00067 -0.00017
Cl5 -0.00071 -0.00023 -0.00190
Cl6 -0.00006 0.00054 0.00162
Cl7 0.00027 0.00016 -0.00032
Cl8 0.00025 0.00042 0.00173
Cl9 -0.00014 0.00018 0.00102
Cl10 -0.00323 -0.00269 0.00684
Cl11 -0.00031 0.00030 -0.00060
Cl12 -0.00469 -0.00083 -0.05207
Cl13 0.00099 0.00027 -0.00511
Cl14 0.00026 0.00009 0.00101
Cl15 0.00418 0.00535 0.00686
Cl16 0.00012 0.00028 0.00122
Cl17 -0.00007 -0.00002 0.00053
Cl18 0.00011 0.00376 0.00920
Cl19 -0.00033 0.00050 0.00023
Cl20 0.00014 -0.00233 -0.00213
Cl21 0.00072 -0.00150 -0.00189
Cl22 -0.00063 -0.00090 0.00204
Cl23 -0.00049 -0.00291 -0.00152
Cl24 -0.00061 0.00009 0.00074
As1 0.00021 0.00022 0.00244
As2 0.00047 0.00020 0.00060
As3 0.00009 -0.00036 0.00030
As4 0.00017 -0.00081 0.00148
As5 0.00020 0.00062 0.00184
As6 0.00012 -0.00076 0.00109
Ba1 0.00384 0.00562 0.00844
Ba2 -0.00112 0.00036 -0.00326
Ba3 -0.00144 0.00042 0.00594
Ba4 0.00016 0.00067 -0.00201
Ba5 -0.00032 0.00048 -0.00065
Ba6 0.00063 -0.00164 -0.00155
Ba7 0.00023 -0.00026 -0.00143
Ba8 0.00815 -0.00365 0.01341
Ba9 -0.00654 -0.00449 0.01244
Ba10 0.00020 0.00103 0.00287
Ba11 -0.00050 0.00001 -0.00181
Ba12 0.00028 0.00226 -0.00058

Cl12 moved by -0.00085 -0.00014 -0.01498; energy -140497.123756
Be1 -0.00048 -0.00011 0.00019
Be2 -0.00126 0.00060 -0.00021
Mg1 -0.00068 -0.00050 0.00138
Mg2 0.00091 -0.00070 0.00067
Mg3 -0.00041 0.00043 0.00072
Mg4 0.00018 0.00067 0.00090
Mg5 0.00069 0.00051 0.00093
Mg6 -0.00066 0.00042 0.00074
Mg7 -0.00085 -0.00037 0.00068
Cl1 -0.00044 -0.00040 -0.00159
Cl2 0.00020 -0.00097 0.00078
Cl3 -0.00023 0.00091 -0.00120
Cl4 -0.00071 -0.00148 0.00030
Cl5 0.00067 0.00130 0.00179
Cl6 0.00016 -0.00022 -0.00190
Cl7 0.00012 -0.00033 0.00024
Cl8 0.00045 0.00022 -0.00138
Cl9 0.00015 0.00013 -0.00053
Cl10 0.00382 0.00228 -0.00551
Cl11 0.00027 -0.00092 0.00040
Cl12 0.00575 0.00092 0.05191
Cl13 -0.00114 -0.00001 0.00463
Cl14 0.00004 0.00012 -0.00047
Cl15 -0.00439 -0.00517 -0.00573
Cl16 -0.00015 -0.00018 -0.00127
Cl17 -0.00007 -0.00013 -0.00135
Cl18 0.00010 -0.00413 -0.00984
Cl19 0.00026 -0.00084 -0.00075
Cl20 0.00003 0.00345 0.00178
Cl21 -0.00103 0.00010 0.00239
Cl22 0.00088 0.00095 -0.00203
Cl23 0.00053 0.00139 0.00182
Cl24 -0.00024 0.00001 -0.00136
As1 0.00046 -0.00029 -0.00119
As2 0.00013 -0.00021 -0.00129
As3 0.00055 -0.00016 -0.00092
As4 0.00042 -0.00041 -0.00058
As5 0.00035 -0.00005 -0.00013
As6 0.00061 0.00068 -0.00063
Ba1 -0.00363 -0.00344 -0.00724
Ba2 0.00023 -0.00031 0.00380
Ba3 0.00161 -0.00299 -0.00701
Ba4 0.00012 0.00005 0.00230
Ba5 -0.00006 -0.00107 -0.00024
Ba6 -0.00080 0.00228 0.00148
Ba7 0.00044 -0.00002 0.00241
Ba8 -0.00900 0.00553 -0.01568
Ba9 0.00651 0.00274 -0.01094
Ba10 -0.00014 -0.00007 -0.00303
Ba11 -0.00050 -0.00056 0.00293
Ba12 0.00023 0.00035 -0.00118

Cl13 moved by 0.01500 0.00000 0.00000; energy -140497.123794
Be1 -0.00032 0.00002 0.00011
Be2 -0.00104 0.00064 -0.00015
Mg1 -0.00040 -0.00081 0.00033
Mg2 0.00102 -0.00069 -0.00034
Mg3 -0.00047 0.00039 -0.00046
Mg4 0.00044 -0.00026 -0.00171
Mg5 0.00066 0.00039 0.00023
Mg6 -0.00067 0.00006 -0.00029
Mg7 -0.00077 -0.00032 0.00022
Cl1 -0.00032 -0.00047 -0.00021
Cl2 -0.00086 0.00087 0.00057
Cl3 0.00082 -0.00036 0.00109
Cl4 -0.00028 -0.00065 -0.00009
Cl5 -0.00151 0.00108 -0.00051
Cl6 0.00004 0.00020 -0.00019
Cl7 0.00070 0.00039 0.00050
Cl8 0.00041 0.00035 0.00024
Cl9 -0.00001 0.00006 0.00013
Cl10 0.00233 -0.00192 0.00477
Cl11 0.00068 -0.00122 -0.00052
Cl12 0.02047 -0.00085 -0.00029
Cl13 -0.04676 0.00415 0.00022
Cl14 0.00016 -0.00003 0.00014
Cl15 0.00273 -0.00246 -0.00286
Cl16 0.00001 0.00012 -0.00008
Cl17 -0.00011 -0.00007 -0.00050
Cl18 0.00073 0.00045 -0.00076
Cl19 -0.00137 0.00000 -0.00020
Cl20 0.00075 0.00028 -0.00093
Cl21 -0.00142 0.00043 0.00025
Cl22 -0.00019 -0.00014 0.00021
Cl23 0.00076 -0.00044 0.00081
Cl24 -0.00043 0.00002 -0.00024
As1 0.00011 -0.00014 0.00011
As2 0.00032 0.00001 -0.00034
As3 0.00038 -0.00021 -0.00023
As4 0.00048 -0.00070 0.00065
As5 0.00052 0.00032 0.00124
As6 0.00027 0.00047 -0.00012
Ba1 0.00465 -0.00343 -0.00205
Ba2 -0.00049 -0.00031 0.00034
Ba3 0.00317 0.00174 0.00136
Ba4 0.00014 0.00029 0.00024
Ba5 -0.00026 0.00015 0.00016
Ba6 -0.00015 0.00012 0.00031
Ba7 0.00035 -0.00009 0.00054
Ba8 0.00776 0.00499 -0.00879
Ba9 0.00695 -0.00409 0.00809
Ba10 0.00000 0.00034 -0.00034
Ba11 -0.00041 -0.00006 0.00041
Ba12 0.00043 0.00139 -0.00103

Cl13 moved by -0.01500 0.00000 0.00000; energy -140497.123796
Be1 0.00013 0.00013 -0.00011
Be2 -0.00059 0.00044 -0.00033
Mg1 -0.00022 -0.00104 -0.00109
Mg2 0.00057 -0.00101 -0.00026
Mg3 0.00001 0.00030 -0.00042
Mg4 -0.00050 0.00041 -0.00008
Mg5 0.00031 0.00057 0.00015
Mg6 -0.00054 0.00029 -0.00015
Mg7 -0.00046 -0.00004 0.00109
Cl1 -0.00020 -0.00045 -0.00021
Cl2 0.00000 -0.00034 0.00012
Cl3 -0.00088 0.00066 -0.00095
Cl4 0.00026 -0.00014 0.00022
Cl5 0.00148 0.00005 0.00039
Cl6 0.00006 0.00011 -0.00009
Cl7 -0.00032 -0.00057 -0.00059
Cl8 0.00029 0.00029 0.00012
Cl9 0.00002 0.00024 0.00037
Cl10 -0.00184 0.00144 -0.00334
Cl11 -0.00072 0.00061 0.00032
Cl12 -0.02047 0.00113 -0.00012
Cl13 0.04664 -0.00396 -0.00053
Cl14 0.00014 0.00024 0.00041
Cl15 -0.00281 0.00273 0.00404
Cl16 -0.00004 -0.00001 0.00003
Cl17 -0.00004 -0.00009 -0.00032
Cl18 -0.00050 -0.00094 -0.00015
Cl19 0.00131 -0.00037 -0.00035
Cl20 -0.00058 0.00080 0.00061
Cl21 0.00111 -0.00189 0.00026
Cl22 0.00044 0.00020 -0.00020
Cl23 -0.00071 -0.00105 -0.00054
Cl24 -0.00042 0.00008 -0.00038
As1 0.00057 0.00007 0.00114
As2 0.00027 -0.00002 -0.00034
As3 0.00025 -0.00031 -0.00039
As4 0.00011 -0.00052 0.00025
As5 0.00002 0.00025 0.00046
As6 0.00046 -0.00056 0.00058
Ba1 -0.00474 0.00567 0.00338
Ba2 -0.00040 0.00035 0.00020
Ba3 -0.00330 -0.00437 -0.00249
Ba4 0.00014 0.00043 0.00005
Ba5 -0.00013 -0.00074 -0.00107
Ba6 -0.00002 0.00053 -0.00040
Ba7 0.00033 -0.00018 0.00043
Ba8 -0.00772 -0.00327 0.00679
Ba9 -0.00631 0.00248 -0.00667
Ba10 0.00009 0.00062 0.00019
Ba11 -0.00058 -0.00049 0.00071
Ba12 0.00006 0.00123 -0.00072

Cl13 moved by 0.00011 0.01500 0.00000; energy -140497.123825
Be1 -0.00001 0.00032 0.00014
Be2 -0.00113 0.00053 -0.00015
Mg1 -0.00054 -0.00072 -0.00221
Mg2 0.00116 -0.00061 -0.00033
Mg3 -0.00052 0.00072 -0.00045
Mg4 -0.00017 0.00080 -0.00016
Mg5 0.00057 0.00012 0.00029
Mg6 -0.00061 -0.00021 -0.00020
Mg7 -0.00069 -0.00075 -0.00001
Cl1 -0.00034 -0.00065 -0.00016
Cl2 -0.00089 0.00244 0.00080
Cl3 -0.00056 0.00030 -0.00102
Cl4 0.00027 0.00140 0.00042
Cl5 -0.00037 0.01015 -0.00382
Cl6 0.00009 0.00015 -0.00004
Cl7 0.00065 0.00144 0.00068
Cl8 0.00036 0.00014 0.00013
Cl9 -0.00011 0.00053 0.00020
Cl10 -0.00077 -0.00074 -0.00198
Cl11 -0.00090 0.00182 0.00057
Cl12 0.00122 -0.00387 -0.00010
Cl13 0.00387 -0.04279 0.00445
Cl14 0.00028 0.00049 0.00022
Cl15 -0.00295 0.00094 0.00519
Cl16 -0.00007 0.00010 0.00025
Cl17 -0.00009 0.00009 -0.00052
Cl18 -0.00058 -0.00147 0.00016
Cl19 0.00012 -0.00118 0.00288
Cl20 0.00053 0.00143 -0.00075
Cl21 0.00020 0.00835 -0.00289
Cl22 0.00032 -0.00019 -0.00073
Cl23 -0.00020 0.00027 -0.00047
Cl24 -0.00042 0.00020 -0.00039
As1 0.00021 -0.00080 0.00026
As2 0.00028 0.00022 -0.00014
As3 0.00031 0.00009 -0.00050
As4 0.00036 -0.00081 0.00027
As5 0.00016 -0.00007 0.00167
As6 0.00044 0.00039 -0.00035
Ba1 -0.00353 0.00974 0.00332
Ba2 -0.00021 0.00115 -0.00001
Ba3 0.00277 0.00485 0.00121
Ba4 0.00014 0.00050 0.00015
Ba5 -0.00090 -0.00231 0.00103
Ba6 -0.00019 -0.00022 -0.00090
Ba7 0.00035 -0.00042 0.00055
Ba8 0.00408 0.00782 -0.00485
Ba9 -0.00261 0.00564 -0.00282
Ba10 0.00020 -0.00408 -0.00077
Ba11 -0.00053 -0.00057 0.00095
Ba12 0.00095 -0.00069 0.00093

Cl13 moved by -0.00011 -0.01500 0.00000; energy -140497.123822
Be1 -0.00018 -0.00016 -0.00013
Be2 -0.00049 0.00054 -0.00033
Mg1 -0.00009 -0.00113 0.00145
Mg2 0.00042 -0.00109 -0.00028
Mg3 0.00006 -0.00004 -0.00044
Mg4 0.00011 -0.00065 -0.00163
Mg5 0.00040 0.00084 0.00009
Mg6 -0.00060 0.00056 -0.00024
Mg7 -0.00054 0.00040 0.00133
Cl1 -0.00018 -0.00027 -0.00026
Cl2 0.00003 -0.00190 -0.00012
Cl3 0.00048 0.00001 0.00114
Cl4 -0.00029 -0.00221 -0.00028
Cl5 0.00034 -0.00935 0.00385
Cl6 0.00001 0.00016 -0.00024
Cl7 -0.00027 -0.00162 -0.00078
Cl8 0.00034 0.00050 0.00022
Cl9 0.00013 -0.00022 0.00030
Cl10 0.00126 0.00022 0.00347
Cl11 0.00085 -0.00242 -0.00076
Cl12 -0.00104 0.00412 -0.00033
Cl13 -0.00354 0.04296 -0.00490
Cl14 0.00002 -0.00028 0.00033
Cl15 0.00289 -0.00063 -0.00400
Cl16 0.00003 -0.00001 -0.00030
Cl17 -0.00005 -0.00025 -0.00030
Cl18 0.00080 0.00096 -0.00108
Cl19 -0.00019 0.00079 -0.00339
Cl20 -0.00037 -0.00033 0.00043
Cl21 -0.00049 -0.00950 0.00328
Cl22 -0.00006 0.00025 0.00072
Cl23 0.00024 -0.00177 0.00073
Cl24 -0.00043 -0.00010 -0.00024
As1 0.00046 0.00073 0.00100
As2 0.00031 -0.00023 -0.00054
As3 0.00032 -0.00061 -0.00012
As4 0.00023 -0.00041 0.00063
As5 0.00038 0.00064 0.00003
As6 0.00030 -0.00049 0.00081
Ba1 0.00322 -0.00728 -0.00185
Ba2 -0.00068 -0.00110 0.00055
Ba3 -0.00304 -0.00760 -0.00245
Ba4 0.00014 0.00023 0.00014
Ba5 0.00053 0.00171 -0.00197
Ba6 0.00001 0.00089 0.00080
Ba7 0.00033 0.00015 0.00042
Ba8 -0.00421 -0.00626 0.00306
Ba9 0.00313 -0.00711 0.00403
Ba10 -0.00015 0.00503 0.00062
Ba11 -0.00046 0.00001 0.00017
Ba12 -0.00043 0.00331 -0.00265

Cl13 moved by 0.00085 0.00014 0.01498; energy -140497.123813
Be1 0.00015 0.00031 -0.00018
Be2 -0.00050 0.00061 -0.00025
Mg1 -0.00045 -0.00139 -0.00190
Mg2 0.00080 -0.00100 -0.00127
Mg3 -0.00019 0.00025 -0.00156
Mg4 0.00014 -0.00036 -0.00288
Mg5 0.00033 0.00050 -0.00053
Mg6 -0.00060 -0.00013 -0.00121
Mg7 -0.00051 -0.00001 0.00049
Cl1 -0.00013 -0.00053 0.00114
Cl2 -0.00085 0.00080 -0.00023
Cl3 0.00096 -0.00089 0.00235
Cl4 0.00028 0.00009 -0.00043
Cl5 -0.00029 -0.00327 -0.00162
Cl6 -0.00003 0.00032 0.00108
Cl7 0.00051 0.00076 -0.00008
Cl8 0.00026 0.00045 0.00172
Cl9 -0.00010 0.00013 0.00097
Cl10 0.00395 -0.00330 0.00693
Cl11 -0.00059 0.00062 -0.00036
Cl12 0.00106 0.00019 -0.00508
Cl13 -0.00267 0.00467 -0.04405
Cl14 0.00027 0.00005 0.00103
Cl15 -0.00392 0.00305 0.00390
Cl16 0.00008 0.00047 0.00170
Cl17 -0.00005 -0.00005 0.00050
Cl18 0.00046 0.00045 0.00006
Cl19 -0.00018 0.00317 0.00732
Cl20 0.00087 -0.00010 -0.00233
Cl21 0.00007 -0.00288 -0.00173
Cl22 -0.00013 -0.00072 0.00131
Cl23 -0.00062 -0.00143 -0.00191
Cl24 -0.00058 0.00010 0.00073
As1 0.00027 0.00004 0.00214
As2 0.00049 0.00017 0.00050
As3 0.00016 -0.00038 0.00029
As4 0.00022 -0.00089 0.00158
As5 0.00022 0.00063 0.00202
As6 0.00040 -0.00069 0.00092
Ba1 -0.00104 0.00220 0.00733
Ba2 0.00025 0.00017 -0.00311
Ba3 0.00263 0.00105 0.00631
Ba4 0.00001 0.00064 -0.00194
Ba5 0.00000 0.00054 -0.00065
Ba6 -0.00070 -0.00150 -0.00152
Ba7 0.00035 -0.00021 -0.00141
Ba8 -0.00702 -0.00253 0.01116
Ba9 0.00618 -0.00364 0.01233
Ba10 -0.00011 0.00106 0.00279
Ba11 -0.00041 0.00003 -0.00180
Ba12 0.00026 0.00237 -0.00057

Cl13 moved by -0.00085 -0.00014 -0.01498; energy -140497.123821
Be1 -0.00034 -0.00016 0.00018
Be2 -0.00113 0.00046 -0.00023
Mg1 -0.00017 -0.00045 0.00114
Mg2 0.00078 -0.00070 0.00066
Mg3 -0.00028 0.00044 0.00068
Mg4 -0.00020 0.00051 0.00111
Mg5 0.00064 0.00046 0.00091
Mg6 -0.00061 0.00048 0.00076
Mg7 -0.00073 -0.00035 0.00082
Cl1 -0.00040 -0.00040 -0.00155
Cl2 -0.00002 -0.00027 0.00092
Cl3 -0.00101 0.00118 -0.00220
Cl4 -0.00030 -0.00089 0.00055
Cl5 0.00025 0.00437 0.00148
Cl6 0.00013 0.00000 -0.00136
Cl7 -0.00012 -0.00094 -0.00001
Cl8 0.00044 0.00019 -0.00136
Cl9 0.00012 0.00017 -0.00048
Cl10 -0.00359 0.00291 -0.00560
Cl11 0.00056 -0.00125 0.00015
Cl12 -0.00085 0.00007 0.00464
Cl13 0.00182 -0.00436 0.04339
Cl14 0.00003 0.00016 -0.00049
Cl15 0.00390 -0.00280 -0.00269
Cl16 -0.00012 -0.00037 -0.00174
Cl17 -0.00009 -0.00011 -0.00132
Cl18 -0.00023 -0.00093 -0.00099
Cl19 0.00012 -0.00342 -0.00763
Cl20 -0.00070 0.00118 0.00200
Cl21 -0.00037 0.00143 0.00225
Cl22 0.00038 0.00077 -0.00131
Cl23 0.00066 -0.00006 0.00220
Cl24 -0.00027 0.00000 -0.00136
As1 0.00040 -0.00011 -0.00089
As2 0.00010 -0.00019 -0.00118
As3 0.00048 -0.00015 -0.00091
As4 0.00036 -0.00033 -0.00068
As5 0.00032 -0.00006 -0.00032
As6 0.00032 0.00060 -0.00046
Ba1 0.00102 -0.00008 -0.00610
Ba2 -0.00113 -0.00012 0.00364
Ba3 -0.00274 -0.00365 -0.00738
Ba4 0.00027 0.00009 0.00222
Ba5 -0.00038 -0.00112 -0.00024
Ba6 0.00052 0.00213 0.00144
Ba7 0.00033 -0.00007 0.00238
Ba8 0.00720 0.00430 -0.01318
Ba9 -0.00523 0.00186 -0.01067
Ba10 0.00020 -0.00010 -0.00294
Ba11 -0.00058 -0.00058 0.00291
Ba12 0.00023 0.00024 -0.00119

Cl14 moved by 0.01500 0.00000 0.00000; energy -140497.123776
Be1 0.00014 -0.00006 -0.00007
Be2 -0.00056 0.00065 -0.00035
Mg1 -0.00021 -0.00077 -0.00028
Mg2 0.00064 -0.00090 0.00007
Mg3 -0.00013 0.00050 -0.00007
Mg4 -0.00019 0.00011 -0.00090
Mg5 0.00018 0.00078 0.00103
Mg6 -0.00007 0.00002 -0.00072
Mg7 -0.00025 -0.00035 0.00072
Cl1 0.00029 -0.00128 -0.00088
Cl2 -0.00041 0.00024 0.00025
Cl3 -0.00146 -0.00014 0.00044
Cl4 0.00065 -0.00113 0.00039
Cl5 0.00097 0.00112 -0.00109
Cl6 -0.00114 -0.00027 -0.00029
Cl7 0.00011 -0.00006 -0.00003
Cl8 0.00012 0.00007 -0.00014
Cl9 0.02014 0.00099 0.00029
Cl10 0.00027 -0.00025 0.00079
Cl11 -0.00140 -0.00047 -0.00019
Cl12 0.00007 0.00021 -0.00010
Cl13 -0.00005 0.00026 -0.00013
Cl14 -0.04928 -0.00076 0.00078
Cl15 -0.00006 0.00018 0.00053
Cl16 0.00065 -0.00033 -0.00065
Cl17 0.00246 0.00137 -0.00424
Cl18 -0.00016 0.00003 -0.00030
Cl19 0.00066 0.00072 0.00014
Cl20 -0.00024 0.00073 -0.00040
Cl21 -0.00016 -0.00077 0.00032
Cl22 0.00081 0.00021 0.00080
Cl23 0.00005 -0.00081 0.00019
Cl24 0.00168 0.00211 0.00223
As1 0.00020 -0.00013 0.00051
As2 0.00002 0.00003 -0.00095
As3 0.00026 -0.00013 0.00054
As4 0.00013 -0.00103 0.00079
As5 0.00024 0.00028 0.00083
As6 0.00016 0.00003 0.00009
Ba1 -0.00001 0.00120 0.00024
Ba2 -0.00049 0.00016 0.00052
Ba3 0.00010 -0.00139 -0.00030
Ba4 0.00017 0.00019 0.00033
Ba5 0.00616 0.00322 -0.00769
Ba6 0.00504 0.00549 0.00284
Ba7 0.00873 -0.00536 0.00949
Ba8 -0.00012 0.00074 -0.00083
Ba9 0.00019 -0.00120 -0.00009
Ba10 0.00000 0.00080 -0.00013
Ba11 0.00493 -0.00626 -0.00340
Ba12 0.00021 0.00141 -0.00097

Cl14 moved by -0.01500 0.00000 0.00000; energy -140497.123772
Be1 -0.00033 0.00021 0.00007
Be2 -0.00106 0.00042 -0.00013
Mg1 -0.00041 -0.00108 -0.00047
Mg2 0.00094 -0.00080 -0.00068
Mg3 -0.00033 0.00018 -0.00081
Mg4 0.00013 0.00004 -0.00088
Mg5 0.00079 0.00019 -0.00064
Mg6 -0.00113 0.00034 0.00028
Mg7 -0.00099 0.00000 0.00059
Cl1 -0.00081 0.00037 0.00047
Cl2 -0.00045 0.00029 0.00043
Cl3 0.00139 0.00039 -0.00029
Cl4 -0.00067 0.00033 -0.00026
Cl5 -0.00099 -0.00005 0.00098
Cl6 0.00124 0.00063 -0.00001
Cl7 0.00027 -0.00011 -0.00006
Cl8 0.00059 0.00058 0.00049
Cl9 -0.02025 -0.00069 0.00020
Cl10 0.00022 -0.00023 0.00068
Cl11 0.00136 -0.00014 0.00004
Cl12 0.00010 0.00004 -0.00032
Cl13 -0.00007 0.00000 -0.00037
Cl14 0.04962 0.00097 -0.00049
Cl15 -0.00003 0.00013 0.00070
Cl16 -0.00069 0.00043 0.00060
Cl17 -0.00261 -0.00154 0.00348
Cl18 0.00039 -0.00052 -0.00062
Cl19 -0.00073 -0.00108 -0.00065
Cl20 0.00040 0.00036 0.00008
Cl21 -0.00014 -0.00064 0.00017
Cl22 -0.00055 -0.00015 -0.00080
Cl23 0.00000 -0.00068 0.00009
Cl24 -0.00253 -0.00199 -0.00282
As1 0.00047 0.00006 0.00074
As2 0.00057 -0.00005 0.00026
As3 0.00037 -0.00039 -0.00116
As4 0.00046 -0.00020 0.00011
As5 0.00030 0.00029 0.00087
As6 0.00057 -0.00012 0.00037
Ba1 0.00009 0.00078 0.00093
Ba2 -0.00038 -0.00011 0.00002
Ba3 -0.00005 -0.00100 -0.00068
Ba4 0.00010 0.00053 -0.00003
Ba5 -0.00634 -0.00364 0.00643
Ba6 -0.00538 -0.00512 -0.00309
Ba7 -0.00778 0.00486 -0.00811
Ba8 -0.00013 0.00075 -0.00077
Ba9 0.00024 -0.00025 0.00115
Ba10 0.00007 0.00016 -0.00002
Ba11 -0.00613 0.00603 0.00473
Ba12 0.00029 0.00120 -0.00077

Cl14 moved by 0.00011 0.01500 0.00000; energy -140497.123810
Be1 -0.00043 0.00005 0.00013
Be2 -0.00080 0.00061 -0.00010
Mg1 -0.00030 -0.00128 -0.00040
Mg2 0.00063 -0.00113 -0.00107
Mg3 -0.00021 -0.00021 -0.00092
Mg4 0.00008 -0.00030 -0.00080
Mg5 0.00067 0.00120 0.00079
Mg6 -0.00038 0.00052 -0.00184
Mg7 -0.00105 0.00035 0.00059
Cl1 -0.00069 0.00141 0.00067
Cl2 -0.00041 0.00003 0.00034
Cl3 0.00054 0.00978 -0.00315
Cl4 0.00075 -0.00171 0.00070
Cl5 0.00060 0.00074 -0.00117
Cl6 0.00037 0.00756 -0.00319
Cl7 0.00025 -0.00030 -0.00014
Cl8 0.00060 0.00166 0.00063
Cl9 -0.00079 -0.00384 0.00021
Cl10 0.00021 -0.00006 0.00066
Cl11 -0.00016 -0.00119 0.00338
Cl12 0.00021 0.00050 -0.00024
Cl13 -0.00020 0.00051 -0.00030
Cl14 -0.00078 -0.04483 0.00292
Cl15 -0.00009 0.00028 0.00059
Cl16 0.00025 0.00106 -0.00058
Cl17 0.00087 -0.00094 -0.00254
Cl18 -0.00020 0.00159 -0.00019
Cl19 0.00084 0.00196 0.00036
Cl20 -0.00011 0.00034 -0.00089
Cl21 -0.00021 -0.00069 0.00036
Cl22 -0.00037 0.00096 -0.00066
Cl23 0.00007 -0.00068 0.00043
Cl24 0.00155 0.00043 0.00358
As1 0.00045 0.00046 0.00055
As2 0.00057 -0.00033 0.00069
As3 0.00059 -0.00106 -0.00111
As4 0.00036 -0.00015 -0.00014
As5 0.00026 0.00062 0.00118
As6 0.00046 -0.00018 0.00009
Ba1 0.00016 0.00037 -0.00027
Ba2 -0.00065 -0.00448 -0.00041
Ba3 0.00006 -0.00139 -0.00013
Ba4 -0.00060 -0.00125 0.00194
Ba5 0.00306 0.00617 -0.00410
Ba6 0.00371 0.00899 0.00257
Ba7 -0.00416 0.00708 -0.00401
Ba8 -0.00015 0.00042 -0.00080
Ba9 0.00085 -0.00270 0.00198
Ba10 -0.00025 0.00162 -0.00040
Ba11 -0.00636 0.01001 0.00498
Ba12 0.00033 0.00145 -0.00083

Cl14 moved by -0.00011 -0.01500 0.00000; energy -140497.123807
Be1 0.00024 0.00011 -0.00013
Be2 -0.00082 0.00046 -0.00039
Mg1 -0.00032 -0.00056 -0.00036
Mg2 0.00096 -0.00057 0.00045
Mg3 -0.00026 0.00089 0.00003
Mg4 -0.00014 0.00045 -0.00098
Mg5 0.00030 -0.00023 -0.00039
Mg6 -0.00082 -0.00016 0.00139
Mg7 -0.00019 -0.00070 0.00072
Cl1 0.00016 -0.00232 -0.00108
Cl2 -0.00045 0.00051 0.00034
Cl3 -0.00060 -0.00921 0.00317
Cl4 -0.00078 0.00093 -0.00057
Cl5 -0.00064 0.00033 0.00108
Cl6 -0.00027 -0.00745 0.00301
Cl7 0.00013 0.00012 0.00005
Cl8 0.00010 -0.00102 -0.00027
Cl9 0.00082 0.00415 0.00029
Cl10 0.00027 -0.00043 0.00081
Cl11 0.00011 0.00061 -0.00358
Cl12 -0.00004 -0.00024 -0.00019
Cl13 0.00008 -0.00026 -0.00020
Cl14 0.00169 0.04499 -0.00246
Cl15 -0.00001 0.00003 0.00064
Cl16 -0.00030 -0.00094 0.00054
Cl17 -0.00100 0.00081 0.00171
Cl18 0.00043 -0.00208 -0.00074
Cl19 -0.00092 -0.00233 -0.00088
Cl20 0.00028 0.00074 0.00058
Cl21 -0.00009 -0.00071 0.00013
Cl22 0.00062 -0.00092 0.00066
Cl23 -0.00003 -0.00081 -0.00016
Cl24 -0.00238 -0.00033 -0.00417
As1 0.00023 -0.00053 0.00071
As2 0.00002 0.00031 -0.00137
As3 0.00005 0.00054 0.00049
As4 0.00023 -0.00106 0.00104
As5 0.00029 -0.00006 0.00052
As6 0.00027 0.00009 0.00038
Ba1 -0.00009 0.00160 0.00146
Ba2 -0.00025 0.00453 0.00093
Ba3 -0.00001 -0.00099 -0.00085
Ba4 0.00088 0.00196 -0.00167
Ba5 -0.00333 -0.00674 0.00301
Ba6 -0.00429 -0.00883 -0.00296
Ba7 0.00496 -0.00740 0.00514
Ba8 -0.00010 0.00107 -0.00081
Ba9 -0.00041 0.00127 -0.00090
Ba10 0.00032 -0.00067 0.00024
Ba11 0.00493 -0.01011 -0.00351
Ba12 0.00017 0.00117 -0.00091

Cl14 moved by 0.00085 0.00014 0.01498; energy -140497.123798
Be1 0.00024 -0.00002 -0.00002
Be2 -0.00039 0.00086 -0.00037
Mg1 -0.00034 -0.00117 -0.00160
Mg2 0.00082 -0.00129 -0.00048
Mg3 -0.00004 0.00050 -0.00034
Mg4 -0.00016 -0.00004 -0.00169
Mg5 0.00020 0.00003 -0.00158
Mg6 -0.00041 -0.00039 -0.00149
Mg7 -0.00040 -0.00027 -0.00066
Cl1 -0.00056 0.00053 -0.00019
Cl2 -0.00022 0.00042 0.00153
Cl3 0.00004 -0.00315 -0.00179
Cl4 -0.00029 0.00020 0.00059
Cl5 -0.00106 -0.00053 0.00205
Cl6 -0.00033 -0.00216 -0.00192
Cl7 0.00022 0.00008 0.00150
Cl8 0.00050 0.00053 -0.00028
Cl9 0.00136 0.00015 -0.00449
Cl10 0.00016 -0.00013 0.00168
Cl11 0.00000 0.00327 0.00802
Cl12 0.00022 0.00012 0.00053
Cl13 -0.00020 0.00008 0.00052
Cl14 -0.00241 0.00244 -0.04652
Cl15 -0.00004 0.00019 0.00168
Cl16 0.00066 -0.00074 -0.00214
Cl17 -0.00366 -0.00226 0.00482
Cl18 -0.00024 0.00037 -0.00097
Cl19 0.00064 0.00087 -0.00050
Cl20 0.00030 -0.00018 0.00114
Cl21 -0.00007 -0.00054 0.00146
Cl22 -0.00057 -0.00046 -0.00205
Cl23 -0.00008 -0.00042 0.00180
Cl24 0.00269 0.00264 0.00252
As1 0.00024 0.00002 0.00116
As2 0.00042 0.00047 0.00068
As3 -0.00005 -0.00023 0.00172
As4 -0.00001 -0.00122 0.00113
As5 0.00030 0.00051 0.00164
As6 0.00016 -0.00030 0.00125
Ba1 0.00067 -0.00083 -0.00096
Ba2 -0.00027 0.00058 0.00310
Ba3 -0.00013 -0.00095 -0.00280
Ba4 0.00005 0.00148 0.00049
Ba5 -0.00473 -0.00261 0.00932
Ba6 0.00165 0.00212 0.00691
Ba7 0.01039 -0.00575 0.01568
Ba8 -0.00018 0.00063 -0.00273
Ba9 0.00007 0.00004 0.00037
Ba10 -0.00061 0.00075 -0.00348
Ba11 -0.00475 0.00427 0.00886
Ba12 0.00021 0.00147 -0.00312

Cl14 moved by -0.00085 -0.00014 -0.01498; energy -140497.123790
Be1 -0.00043 0.00017 0.00002
Be2 -0.00123 0.00022 -0.00012
Mg1 -0.00029 -0.00067 0.00084
Mg2 0.00076 -0.00042 -0.00012
Mg3 -0.00042 0.00019 -0.00054
Mg4 0.00010 0.00019 -0.00009
Mg5 0.00076 0.00093 0.00196
Mg6 -0.00080 0.00074 0.00104
Mg7 -0.00084 -0.00009 0.00197
Cl1 0.00004 -0.00146 -0.00023
Cl2 -0.00064 0.00011 -0.00085
Cl3 -0.00010 0.00342 0.00195
Cl4 0.00027 -0.00100 -0.00044
Cl5 0.00103 0.00161 -0.00216
Cl6 0.00044 0.00250 0.00161
Cl7 0.00017 -0.00026 -0.00159
Cl8 0.00020 0.00011 0.00062
Cl9 -0.00132 0.00015 0.00500
Cl10 0.00032 -0.00036 -0.00020
Cl11 -0.00003 -0.00399 -0.00845
Cl12 -0.00006 0.00013 -0.00095
Cl13 0.00008 0.00017 -0.00102
Cl14 0.00195 -0.00202 0.04698
Cl15 -0.00005 0.00012 -0.00044
Cl16 -0.00070 0.00084 0.00207
Cl17 0.00342 0.00204 -0.00553
Cl18 0.00046 -0.00086 0.00006
Cl19 -0.00070 -0.00122 0.00000
Cl20 -0.00013 0.00127 -0.00146
Cl21 -0.00024 -0.00087 -0.00097
Cl22 0.00083 0.00051 0.00206
Cl23 0.00012 -0.00107 -0.00153
Cl24 -0.00347 -0.00249 -0.00311
As1 0.00043 -0.00009 0.00009
As2 0.00017 -0.00048 -0.00137
As3 0.00068 -0.00029 -0.00234
As4 0.00060 -0.00001 -0.00023
As5 0.00025 0.00006 0.00006
As6 0.00057 0.00020 -0.00079
Ba1 -0.00061 0.00283 0.00213
Ba2 -0.00060 -0.00053 -0.00256
Ba3 0.00018 -0.00144 0.00182
Ba4 0.00022 -0.00075 -0.00018
Ba5 0.00478 0.00230 -0.01068
Ba6 -0.00194 -0.00166 -0.00706
Ba7 -0.00911 0.00508 -0.01411
Ba8 -0.00007 0.00086 0.00112
Ba9 0.00036 -0.00149 0.00068
Ba10 0.00069 0.00020 0.00333
Ba11 0.00360 -0.00462 -0.00768
Ba12 0.00029 0.00114 0.00137

Cl15 moved by 0.01500 0.00000 0.00000; energy -140497.124014
Be1 0.00095 0.00092 0.00056
Be2 -0.00061 0.00061 -0.00035
Mg1 0.00477 -0.00140 -0.00742
Mg2 -0.00120 -0.00114 -0.00066
Mg3 0.00130 -0.00070 -0.00028
Mg4 -0.00098 -0.00086 -0.00100
Mg5 0.00023 0.00048 0.00015
Mg6 0.00035 0.00123 0.00017
Mg7 0.00018 0.00001 0.00128
Cl1 0.00018 -0.00008 -0.00093
Cl2 0.00244 0.00451 0.00010
Cl3 -0.00005 0.00017 0.00011
Cl4 0.00001 -0.00041 0.00005
Cl5 0.00058 0.00050 -0.00003
Cl6 -0.00002 0.00015 -0.00002
Cl7 0.00160 -0.00606 -0.00105
Cl8 0.00017 0.00046 0.00026
Cl9 0.00004 0.00010 0.00027
Cl10 0.00079 0.00032 0.00060
Cl11 -0.00001 -0.00041 -0.00014
Cl12 0.00138 0.00367 0.00399
Cl13 0.00270 -0.00277 -0.00426
Cl14 0.00013 0.00006 0.00028
Cl15 -0.01744 0.00488 0.00655
Cl16 0.00011 0.00006 0.00011
Cl17 0.00001 -0.00009 -0.00033
Cl18 0.00012 -0.00015 -0.00025
Cl19 -0.00005 -0.00021 -0.00045
Cl20 0.00007 0.00008 0.00086
Cl21 -0.00019 -0.00056 0.00029
Cl22 0.00013 0.00002 -0.00002
Cl23 -0.00024 -0.00114 -0.00002
Cl24 -0.00054 -0.00020 -0.00055
As1 -0.00080 -0.00236 0.00374
As2 0.00022 0.00005 0.00051
As3 0.00032 -0.00058 -0.00032
As4 -0.00042 -0.00036 0.00040
As5 0.00336 0.00033 -0.00338
As6 0.00020 -0.00043 0.00011
Ba1 -0.00081 0.00103 0.00069
Ba2 -0.00045 -0.00012 0.00032
Ba3 -0.00175 -0.00145 0.00005
Ba4 -0.00006 0.00017 -0.00016
Ba5 -0.00038 -0.00018 -0.00057
Ba6 -0.00001 0.00036 -0.00010
Ba7 0.00034 0.00001 0.00046
Ba8 0.00239 0.00104 -0.00022
Ba9 0.00110 -0.00085 0.00083
Ba10 0.00093 0.00030 0.00030
Ba11 -0.00061 -0.00011 0.00045
Ba12 -0.00051 0.00112 -0.00098

Cl15 moved by -0.01500 0.00000 0.00000; energy -140497.124018
Be1 -0.00113 -0.00075 -0.00056
Be2 -0.00101 0.00047 -0.00013
Mg1 -0.00552 -0.00043 0.00696
Mg2 0.00277 -0.00057 0.00004
Mg3 -0.00175 0.00138 -0.00061
Mg4 0.00090 0.00101 -0.00075
Mg5 0.00073 0.00048 0.00023
Mg6 -0.00155 -0.00087 -0.00062
Mg7 -0.00142 -0.00037 0.00004
Cl1 -0.00069 -0.00084 0.00052
Cl2 -0.00333 -0.00409 0.00057
Cl3 -0.00001 0.00013 0.00002
Cl4 -0.00003 -0.00039 0.00009
Cl5 -0.00061 0.00055 -0.00003
Cl6 0.00012 0.00016 -0.00025
Cl7 -0.00123 0.00584 0.00094
Cl8 0.00053 0.00018 0.00010
Cl9 -0.00003 0.00020 0.00023
Cl10 -0.00029 -0.00080 0.00086
Cl11 -0.00003 -0.00020 -0.00006
Cl12 -0.00122 -0.00338 -0.00438
Cl13 -0.00283 0.00311 0.00384
Cl14 0.00017 0.00015 0.00027
Cl15 0.01685 -0.00434 -0.00591
Cl16 -0.00015 0.00004 -0.00015
Cl17 -0.00015 -0.00006 -0.00048
Cl18 0.00010 -0.00034 -0.00066
Cl19 -0.00001 -0.00014 -0.00005
Cl20 0.00008 0.00099 -0.00117
Cl21 -0.00010 -0.00086 0.00019
Cl22 0.00013 0.00003 0.00003
Cl23 0.00028 -0.00036 0.00029
Cl24 -0.00030 0.00030 -0.00007
As1 0.00150 0.00225 -0.00244
As2 0.00037 -0.00006 -0.00118
As3 0.00031 0.00006 -0.00030
As4 0.00101 -0.00087 0.00051
As5 -0.00282 0.00024 0.00503
As6 0.00053 0.00033 0.00035
Ba1 0.00088 0.00095 0.00048
Ba2 -0.00044 0.00016 0.00020
Ba3 0.00244 -0.00099 -0.00091
Ba4 0.00034 0.00055 0.00044
Ba5 0.00000 -0.00040 -0.00037
Ba6 -0.00016 0.00029 0.00000
Ba7 0.00034 -0.00029 0.00050
Ba8 -0.00266 0.00038 -0.00134
Ba9 -0.00068 -0.00059 0.00022
Ba10 -0.00087 0.00067 -0.00044
Ba11 -0.00039 -0.00044 0.00065
Ba12 0.00102 0.00151 -0.00074

Cl15 moved by 0.00011 0.01500 0.00000; energy -140497.123774
Be1 -0.00074 -0.00116 -0.00010
Be2 -0.00120 0.00011 -0.00023
Mg1 -0.00033 0.00335 0.00390
Mg2 0.00109 0.00057 -0.00023
Mg3 -0.00128 0.00102 -0.00023
Mg4 0.00066 0.00075 -0.00016
Mg5 0.00061 -0.00045 0.00032
Mg6 0.00002 0.00029 -0.00026
Mg7 -0.00102 -0.00184 -0.00177
Cl1 -0.00041 -0.00086 -0.00024
Cl2 0.00312 0.00582 0.00031
Cl3 -0.00003 -0.00007 0.00007
Cl4 0.00016 0.00010 0.00008
Cl5 0.00011 0.00031 -0.00087
Cl6 0.00015 0.00029 -0.00020
Cl7 -0.00520 0.01200 0.00207
Cl8 0.00045 -0.00001 0.00001
Cl9 -0.00004 0.00030 0.00027
Cl10 0.00066 0.00002 0.00012
Cl11 -0.00017 0.00017 -0.00013
Cl12 0.00324 0.00241 0.00493
Cl13 -0.00266 0.00091 0.00281
Cl14 0.00018 0.00023 0.00031
Cl15 0.00446 -0.04988 -0.00945
Cl16 -0.00017 0.00019 -0.00013
Cl17 -0.00008 0.00050 -0.00035
Cl18 0.00003 -0.00021 -0.00006
Cl19 0.00006 -0.00019 0.00005
Cl20 -0.00040 0.00053 -0.00183
Cl21 -0.00146 0.00151 0.00097
Cl22 0.00014 -0.00020 0.00005
Cl23 0.00103 0.00136 0.00043
Cl24 -0.00059 0.00002 -0.00016
As1 -0.00070 0.00155 -0.00423
As2 0.00045 0.00018 0.00173
As3 0.00033 0.00034 0.00018
As4 0.00058 -0.00037 0.00036
As5 -0.00033 -0.00121 0.00125
As6 0.00022 0.00153 -0.00001
Ba1 -0.00004 -0.00010 -0.00019
Ba2 -0.00046 0.00033 0.00009
Ba3 -0.00023 0.00347 0.00092
Ba4 0.00019 0.00015 0.00047
Ba5 -0.00011 -0.00059 0.00003
Ba6 -0.00008 -0.00011 -0.00013
Ba7 0.00033 -0.00058 0.00034
Ba8 -0.00080 0.02125 -0.00248
Ba9 0.00029 0.00081 0.00005
Ba10 -0.00026 -0.00260 0.00210
Ba11 -0.00059 -0.00010 0.00002
Ba12 0.00081 -0.00186 -0.00076

Cl15 moved by -0.00011 -0.01500 0.00000; energy -140497.123775
Be1 0.00056 0.00133 0.00011
Be2 -0.00044 0.00096 -0.00025
Mg1 -0.00033 -0.00507 -0.00436
Mg2 0.00050 -0.00227 -0.00038
Mg3 0.00080 -0.00032 -0.00067
Mg4 -0.00072 -0.00058 -0.00160
Mg5 0.00036 0.00140 0.00006
Mg6 -0.00123 0.00005 -0.00019
Mg7 -0.00021 0.00147 0.00310
Cl1 -0.00011 -0.00006 -0.00017
Cl2 -0.00410 -0.00539 0.00037
Cl3 -0.00004 0.00037 0.00006
Cl4 -0.00018 -0.00089 0.00006
Cl5 -0.00015 0.00076 0.00077
Cl6 -0.00005 0.00002 -0.00008
Cl7 0.00580 -0.01253 -0.00222
Cl8 0.00025 0.00065 0.00035
Cl9 0.00006 0.00001 0.00023
Cl10 -0.00016 -0.00051 0.00135
Cl11 0.00013 -0.00079 -0.00006
Cl12 -0.00301 -0.00213 -0.00528
Cl13 0.00250 -0.00066 -0.00327
Cl14 0.00012 -0.00002 0.00024
Cl15 -0.00450 0.04895 0.01024
Cl16 0.00014 -0.00009 0.00009
Cl17 -0.00006 -0.00065 -0.00047
Cl18 0.00020 -0.00028 -0.00086
Cl19 -0.00012 -0.00017 -0.00055
Cl20 0.00058 0.00056 0.00151
Cl21 0.00113 -0.00289 -0.00046
Cl22 0.00012 0.00025 -0.00004
Cl23 -0.00097 -0.00283 -0.00014
Cl24 -0.00026 0.00009 -0.00046
As1 0.00136 -0.00165 0.00546
As2 0.00013 -0.00018 -0.00241
As3 0.00030 -0.00086 -0.00081
As4 0.00001 -0.00087 0.00054
As5 0.00084 0.00177 0.00050
As6 0.00051 -0.00162 0.00045
Ba1 0.00011 0.00209 0.00135
Ba2 -0.00043 -0.00028 0.00044
Ba3 0.00027 -0.00586 -0.00187
Ba4 0.00008 0.00058 -0.00018
Ba5 -0.00027 -0.00001 -0.00094
Ba6 -0.00009 0.00076 0.00003
Ba7 0.00035 0.00030 0.00063
Ba8 0.00046 -0.01823 0.00089
Ba9 0.00014 -0.00224 0.00102
Ba10 0.00034 0.00353 -0.00226
Ba11 -0.00040 -0.00046 0.00109
Ba12 -0.00031 0.00447 -0.00096

Cl15 moved by 0.00085 0.00014 0.01498; energy -140497.123428
Be1 0.00158 0.00242 0.00063
Be2 -0.00105 0.00094 -0.00008
Mg1 -0.00587 0.00517 0.07008
Mg2 0.00109 -0.00101 -0.00134
Mg3 0.00021 0.00048 -0.00192
Mg4 -0.00125 0.00140 0.00127
Mg5 0.00001 -0.00051 0.00023
Mg6 -0.00024 -0.00063 -0.00106
Mg7 0.00016 -0.00061 0.00285
Cl1 -0.00021 -0.00062 0.00137
Cl2 -0.00043 -0.00091 -0.00184
Cl3 -0.00002 0.00012 0.00141
Cl4 0.00022 -0.00045 0.00060
Cl5 -0.00053 -0.00040 0.00141
Cl6 -0.00014 0.00011 0.00101
Cl7 -0.00058 -0.00012 -0.00326
Cl8 0.00021 0.00039 0.00129
Cl9 0.00013 0.00010 0.00133
Cl10 0.00067 -0.00029 -0.00130
Cl11 -0.00022 -0.00044 0.00045
Cl12 0.00464 0.00735 0.00611
Cl13 -0.00341 0.00462 0.00301
Cl14 0.00007 0.00008 0.00134
Cl15 0.00492 -0.00969 -0.09575
Cl16 0.00026 0.00002 0.00125
Cl17 0.00005 0.00020 0.00026
Cl18 0.00021 0.00003 0.00087
Cl19 -0.00013 0.00010 0.00092
Cl20 0.00146 -0.00125 0.00301
Cl21 -0.00030 -0.00037 -0.00070
Cl22 0.00013 -0.00001 0.00134
Cl23 0.00023 -0.00033 -0.00085
Cl24 -0.00065 0.00034 0.00061
As1 0.00107 -0.00670 0.00626
As2 0.00029 0.00171 0.00165
As3 0.00006 0.00005 -0.00090
As4 -0.00001 -0.00145 0.00069
As5 -0.00327 0.00020 0.00316
As6 0.00049 -0.00080 -0.00142
Ba1 -0.00028 -0.00128 -0.00011
Ba2 -0.00050 -0.00008 -0.00220
Ba3 -0.00018 0.00036 0.00419
Ba4 0.00017 0.00083 -0.00144
Ba5 -0.00038 0.00042 -0.00310
Ba6 -0.00003 0.00012 -0.00204
Ba7 0.00030 -0.00007 -0.00102
Ba8 0.00044 -0.00300 0.00532
Ba9 0.00063 -0.00108 -0.00382
Ba10 0.00023 0.00338 0.00049
Ba11 -0.00050 -0.00038 -0.00198
Ba12 0.00026 0.00155 0.00169

Cl15 moved by -0.00085 -0.00014 -0.01498; energy -140497.123383
Be1 -0.00178 -0.00227 -0.00064
Be2 -0.00057 0.00013 -0.00040
Mg1 0.00583 -0.00771 -0.07625
Mg2 0.00050 -0.00069 0.00072
Mg3 -0.00067 0.00021 0.00103
Mg4 0.00119 -0.00125 -0.00306
Mg5 0.00096 0.00148 0.00015
Mg6 -0.00097 0.00098 0.00061
Mg7 -0.00140 0.00026 -0.00155
Cl1 -0.00032 -0.00030 -0.00178
Cl2 -0.00042 0.00147 0.00253
Cl3 -0.00005 0.00018 -0.00128
Cl4 -0.00023 -0.00035 -0.00047
Cl5 0.00048 0.00147 -0.00149
Cl6 0.00024 0.00020 -0.00129
Cl7 0.00095 0.00000 0.00318
Cl8 0.00049 0.00025 -0.00093
Cl9 -0.00011 0.00020 -0.00083
Cl10 -0.00019 -0.00021 0.00278
Cl11 0.00018 -0.00018 -0.00065
Cl12 -0.00434 -0.00692 -0.00642
Cl13 0.00321 -0.00428 -0.00349
Cl14 0.00024 0.00013 -0.00079
Cl15 -0.00569 0.01046 0.10224
Cl16 -0.00030 0.00008 -0.00129
Cl17 -0.00019 -0.00036 -0.00108
Cl18 0.00001 -0.00052 -0.00179
Cl19 0.00006 -0.00045 -0.00143
Cl20 -0.00124 0.00229 -0.00326
Cl21 0.00001 -0.00105 0.00118
Cl22 0.00012 0.00007 -0.00134
Cl23 -0.00020 -0.00117 0.00110
Cl24 -0.00020 -0.00024 -0.00123
As1 -0.00041 0.00672 -0.00509
As2 0.00030 -0.00174 -0.00235
As3 0.00057 -0.00058 0.00029
As4 0.00060 0.00022 0.00021
As5 0.00384 0.00037 -0.00147
As6 0.00024 0.00071 0.00189
Ba1 0.00034 0.00325 0.00130
Ba2 -0.00038 0.00013 0.00273
Ba3 0.00025 -0.00277 -0.00511
Ba4 0.00011 -0.00010 0.00172
Ba5 -0.00001 -0.00100 0.00218
Ba6 -0.00014 0.00053 0.00195
Ba7 0.00038 -0.00020 0.00198
Ba8 -0.00069 0.00443 -0.00688
Ba9 -0.00019 -0.00038 0.00486
Ba10 -0.00016 -0.00239 -0.00063
Ba11 -0.00050 -0.00017 0.00309
Ba12 0.00024 0.00107 -0.00344

Cl16 moved by 0.01500 0.00000 0.00000; energy -140497.123710
Be1 -0.00098 -0.00017 -0.00021
Be2 -0.00120 0.00065 -0.00021
Mg1 -0.00061 -0.00047 -0.00032
Mg2 0.00096 -0.00056 -0.00012
Mg3 -0.00065 0.00027 -0.00013
Mg4 0.00056 -0.00005 -0.00092
Mg5 0.00103 0.00034 -0.00058
Mg6 -0.00078 0.00043 0.00017
Mg7 -0.00090 -0.00018 0.00075
Cl1 -0.00091 -0.00122 -0.00039
Cl2 -0.00048 0.00026 0.00030
Cl3 0.00105 0.00143 0.00074
Cl4 -0.00037 -0.00016 -0.00016
Cl5 -0.00001 0.00065 0.00010
Cl6 0.02037 0.00053 -0.00091
Cl7 0.00026 -0.00011 -0.00017
Cl8 0.00094 0.00006 -0.00063
Cl9 -0.00105 0.00031 0.00048
Cl10 0.00013 -0.00018 0.00065
Cl11 0.00117 0.00049 -0.00130
Cl12 0.00006 0.00008 -0.00008
Cl13 -0.00003 0.00008 -0.00015
Cl14 0.00082 0.00038 0.00092
Cl15 0.00008 0.00000 0.00089
Cl16 -0.05795 -0.00553 -0.00776
Cl17 0.00092 0.00283 0.00186
Cl18 0.00082 -0.00106 0.00002
Cl19 -0.00176 -0.00042 -0.00062
Cl20 0.00007 0.00069 0.00000
Cl21 -0.00022 -0.00070 0.00019
Cl22 -0.00032 0.00052 0.00027
Cl23 0.00006 -0.00076 0.00006
Cl24 -0.00069 -0.00088 -0.00053
As1 0.00088 -0.00111 0.00213
As2 0.00037 -0.00002 -0.00035
As3 0.00022 -0.00028 -0.00123
As4 0.00118 -0.00047 -0.00078
As5 0.00031 0.00024 0.00073
As6 0.00089 0.00004 0.00050
Ba1 0.00000 0.00136 0.00035
Ba2 0.00625 0.00965 0.00339
Ba3 0.00001 -0.00116 -0.00060
Ba4 0.01384 -0.00290 0.01799
Ba5 -0.00018 -0.00096 -0.00111
Ba6 0.00829 0.00495 -0.00899
Ba7 0.00771 -0.00789 -0.00397
Ba8 -0.00019 0.00064 -0.00099
Ba9 0.00014 -0.00055 -0.00002
Ba10 0.00014 0.00023 0.00014
Ba11 -0.00057 -0.00057 0.00121
Ba12 0.00030 0.00123 -0.00064

Cl16 moved by -0.01500 0.00000 0.00000; energy -140497.123711
Be1 0.00078 0.00032 0.00020
Be2 -0.00043 0.00043 -0.00027
Mg1 -0.00002 -0.00137 -0.00043
Mg2 0.00063 -0.00114 -0.00048
Mg3 0.00018 0.00041 -0.00076
Mg4 -0.00062 0.00019 -0.00086
Mg5 -0.00005 0.00063 0.00097
Mg6 -0.00043 -0.00008 -0.00062
Mg7 -0.00034 -0.00018 0.00056
Cl1 0.00038 0.00032 -0.00005
Cl2 -0.00039 0.00027 0.00039
Cl3 -0.00113 -0.00113 -0.00062
Cl4 0.00035 -0.00064 0.00029
Cl5 -0.00002 0.00043 -0.00020
Cl6 -0.02054 -0.00020 0.00068
Cl7 0.00013 -0.00007 0.00008
Cl8 -0.00024 0.00058 0.00098
Cl9 0.00106 -0.00005 0.00003
Cl10 0.00036 -0.00031 0.00083
Cl11 -0.00120 -0.00110 0.00109
Cl12 0.00011 0.00018 -0.00035
Cl13 -0.00009 0.00018 -0.00035
Cl14 -0.00052 -0.00016 -0.00037
Cl15 -0.00018 0.00031 0.00034
Cl16 0.05791 0.00558 0.00731
Cl17 -0.00106 -0.00296 -0.00266
Cl18 -0.00059 0.00057 -0.00095
Cl19 0.00168 0.00010 0.00018
Cl20 0.00010 0.00039 -0.00032
Cl21 -0.00009 -0.00071 0.00030
Cl22 0.00058 -0.00047 -0.00027
Cl23 -0.00002 -0.00073 0.00022
Cl24 -0.00015 0.00098 -0.00009
As1 -0.00020 0.00102 -0.00086
As2 0.00022 0.00000 -0.00033
As3 0.00042 -0.00025 0.00061
As4 -0.00058 -0.00075 0.00167
As5 0.00024 0.00033 0.00096
As6 -0.00016 -0.00014 -0.00003
Ba1 0.00006 0.00063 0.00083
Ba2 -0.00730 -0.01000 -0.00300
Ba3 0.00004 -0.00122 -0.00038
Ba4 -0.01324 0.00347 -0.01706
Ba5 -0.00021 0.00037 0.00019
Ba6 -0.00818 -0.00408 0.00848
Ba7 -0.00719 0.00794 0.00512
Ba8 -0.00007 0.00085 -0.00062
Ba9 0.00031 -0.00090 0.00108
Ba10 -0.00007 0.00072 -0.00028
Ba11 -0.00041 0.00002 -0.00009
Ba12 0.00020 0.00139 -0.00110

Cl16 moved by 0.00011 0.01500 0.00000; energy -140497.123769
Be1 -0.00018 0.00029 0.00003
Be2 -0.00061 0.00143 -0.00045
Mg1 -0.00044 -0.00133 -0.00054
Mg2 0.00126 -0.00170 0.00165
Mg3 -0.00020 0.00053 0.00075
Mg4 -0.00023 0.00008 -0.00080
Mg5 0.00047 0.00010 -0.00169
Mg6 -0.00057 -0.00061 -0.00056
Mg7 -0.00012 -0.00023 0.00049
Cl1 -0.00131 0.00369 -0.00414
Cl2 -0.00046 0.00039 0.00037
Cl3 0.00146 0.00297 0.00107
Cl4 -0.00024 -0.00052 -0.00067
Cl5 0.00010 0.00095 -0.00004
Cl6 -0.00027 -0.00359 -0.00011
Cl7 0.00015 0.00005 0.00016
Cl8 0.00059 0.00063 -0.00103
Cl9 0.00088 0.00759 -0.00203
Cl10 0.00026 -0.00036 0.00073
Cl11 0.00073 0.00007 -0.00132
Cl12 0.00002 0.00011 0.00002
Cl13 0.00001 0.00018 0.00017
Cl14 -0.00023 0.00111 -0.00051
Cl15 -0.00004 0.00030 0.00059
Cl16 -0.00549 -0.05014 -0.00485
Cl17 0.00261 0.00308 0.00410
Cl18 0.00093 -0.00165 0.00035
Cl19 -0.00031 -0.00035 0.00551
Cl20 -0.00005 0.00096 -0.00014
Cl21 -0.00013 -0.00095 0.00027
Cl22 -0.00039 0.00210 0.00040
Cl23 0.00004 -0.00098 0.00015
Cl24 -0.00008 0.00198 0.00005
As1 0.00010 0.00014 -0.00003
As2 0.00022 0.00100 -0.00012
As3 0.00020 -0.00033 0.00142
As4 0.00048 -0.00163 0.00011
As5 0.00051 0.00055 0.00048
As6 0.00050 -0.00076 0.00037
Ba1 -0.00029 0.00239 0.00005
Ba2 0.00820 0.01490 0.00439
Ba3 0.00002 -0.00153 -0.00055
Ba4 -0.00373 0.00443 -0.00539
Ba5 0.00043 -0.00257 0.00072
Ba6 0.00402 0.00646 -0.00404
Ba7 -0.00860 0.01366 0.00646
Ba8 -0.00009 0.00108 -0.00090
Ba9 0.00042 -0.00147 -0.00056
Ba10 0.00008 0.00018 0.00036
Ba11 -0.00082 -0.00426 0.00031
Ba12 0.00018 0.00159 -0.00106

Cl16 moved by -0.00011 -0.01500 0.00000; energy -140497.123768
Be1 -0.00002 -0.00013 -0.00003
Be2 -0.00101 -0.00034 -0.00004
Mg1 -0.00018 -0.00053 -0.00022
Mg2 0.00032 -0.00001 -0.00228
Mg3 -0.00026 0.00015 -0.00164
Mg4 0.00017 0.00006 -0.00098
Mg5 0.00050 0.00087 0.00207
Mg6 -0.00064 0.00096 0.00011
Mg7 -0.00112 -0.00012 0.00082
Cl1 0.00081 -0.00470 0.00381
Cl2 -0.00041 0.00014 0.00032
Cl3 -0.00156 -0.00271 -0.00096
Cl4 0.00023 -0.00028 0.00081
Cl5 -0.00014 0.00013 -0.00007
Cl6 0.00039 0.00391 -0.00017
Cl7 0.00023 -0.00022 -0.00025
Cl8 0.00011 0.00002 0.00140
Cl9 -0.00085 -0.00709 0.00246
Cl10 0.00022 -0.00013 0.00074
Cl11 -0.00078 -0.00070 0.00113
Cl12 0.00015 0.00015 -0.00045
Cl13 -0.00013 0.00008 -0.00067
Cl14 0.00053 -0.00091 0.00105
Cl15 -0.00006 0.00002 0.00064
Cl16 0.00648 0.05011 0.00489
Cl17 -0.00270 -0.00318 -0.00484
Cl18 -0.00071 0.00118 -0.00128
Cl19 0.00024 0.00004 -0.00604
Cl20 0.00022 0.00012 -0.00018
Cl21 -0.00018 -0.00046 0.00021
Cl22 0.00065 -0.00204 -0.00040
Cl23 0.00000 -0.00051 0.00012
Cl24 -0.00077 -0.00188 -0.00067
As1 0.00058 -0.00018 0.00126
As2 0.00037 -0.00101 -0.00055
As3 0.00044 -0.00020 -0.00203
As4 0.00012 0.00040 0.00077
As5 0.00003 0.00002 0.00123
As6 0.00023 0.00066 0.00010
Ba1 0.00035 -0.00041 0.00112
Ba2 -0.00974 -0.01565 -0.00419
Ba3 0.00003 -0.00086 -0.00043
Ba4 0.00396 -0.00366 0.00567
Ba5 -0.00081 0.00200 -0.00161
Ba6 -0.00407 -0.00579 0.00378
Ba7 0.00874 -0.01328 -0.00507
Ba8 -0.00017 0.00042 -0.00070
Ba9 0.00002 0.00001 0.00164
Ba10 -0.00001 0.00078 -0.00051
Ba11 -0.00018 0.00371 0.00079
Ba12 0.00032 0.00103 -0.00068

Cl16 moved by 0.00085 0.00014 0.01498; energy -140497.123680
Be1 0.00090 -0.00046 -0.00016
Be2 -0.00071 -0.00065 -0.00037
Mg1 -0.00058 -0.00018 -0.00136
Mg2 0.00102 -0.00038 -0.00001
Mg3 -0.00025 0.00156 0.00043
Mg4 0.00008 0.00053 -0.00210
Mg5 0.00064 0.00001 -0.00021
Mg6 -0.00066 -0.00003 0.00051
Mg7 -0.00073 -0.00071 -0.00022
Cl1 -0.00033 -0.00279 -0.00068
Cl2 -0.00032 0.00045 0.00123
Cl3 0.00069 0.00122 -0.00016
Cl4 0.00020 -0.00125 0.00117
Cl5 0.00010 0.00058 0.00068
Cl6 0.00152 0.00017 -0.00498
Cl7 0.00025 0.00010 0.00108
Cl8 0.00095 -0.00025 -0.00175
Cl9 -0.00003 -0.00283 -0.00137
Cl10 0.00018 -0.00028 0.00200
Cl11 -0.00112 -0.00160 0.00199
Cl12 0.00017 0.00025 0.00104
Cl13 -0.00011 0.00040 0.00148
Cl14 -0.00043 -0.00042 -0.00176
Cl15 0.00009 0.00003 0.00190
Cl16 -0.01162 -0.00542 -0.06150
Cl17 0.00194 0.00357 0.00081
Cl18 -0.00012 0.00032 -0.00013
Cl19 -0.00073 0.00551 0.01165
Cl20 -0.00007 0.00056 0.00068
Cl21 -0.00027 -0.00073 0.00157
Cl22 -0.00020 0.00066 -0.00063
Cl23 0.00013 -0.00077 0.00152
Cl24 -0.00015 0.00048 -0.00138
As1 0.00026 -0.00162 0.00285
As2 0.00030 0.00013 -0.00044
As3 0.00042 0.00032 0.00001
As4 -0.00126 -0.00061 0.00327
As5 0.00023 -0.00011 0.00115
As6 -0.00023 0.00090 0.00133
Ba1 -0.00080 0.00141 -0.00297
Ba2 0.00205 0.00372 0.00579
Ba3 -0.00014 -0.00142 -0.00254
Ba4 0.01956 -0.00487 0.02785
Ba5 -0.00040 0.00042 -0.00040
Ba6 -0.00623 -0.00233 0.00981
Ba7 -0.00491 0.00639 0.00946
Ba8 -0.00010 0.00071 -0.00338
Ba9 0.00105 -0.00265 -0.00112
Ba10 0.00001 0.00082 -0.00246
Ba11 -0.00046 -0.00009 0.00384
Ba12 0.00023 0.00119 -0.00299

Cl16 moved by -0.00085 -0.00014 -0.01498; energy -140497.123684
Be1 -0.00109 0.00061 0.00016
Be2 -0.00092 0.00171 -0.00012
Mg1 -0.00005 -0.00166 0.00061
Mg2 0.00056 -0.00132 -0.00058
Mg3 -0.00022 -0.00086 -0.00130
Mg4 -0.00014 -0.00037 0.00032
Mg5 0.00033 0.00094 0.00061
Mg6 -0.00055 0.00039 -0.00094
Mg7 -0.00051 0.00035 0.00153
Cl1 -0.00020 0.00187 0.00024
Cl2 -0.00055 0.00009 -0.00055
Cl3 -0.00075 -0.00090 0.00030
Cl4 -0.00021 0.00045 -0.00104
Cl5 -0.00014 0.00049 -0.00077
Cl6 -0.00137 0.00014 0.00468
Cl7 0.00014 -0.00027 -0.00116
Cl8 -0.00024 0.00089 0.00209
Cl9 0.00004 0.00311 0.00189
Cl10 0.00031 -0.00021 -0.00052
Cl11 0.00109 0.00100 -0.00220
Cl12 0.00000 0.00001 -0.00146
Cl13 -0.00001 -0.00015 -0.00198
Cl14 0.00074 0.00064 0.00231
Cl15 -0.00018 0.00028 -0.00066
Cl16 0.01012 0.00572 0.06087
Cl17 -0.00204 -0.00368 -0.00163
Cl18 0.00036 -0.00081 -0.00077
Cl19 0.00070 -0.00606 -0.01251
Cl20 0.00023 0.00053 -0.00099
Cl21 -0.00004 -0.00068 -0.00108
Cl22 0.00045 -0.00060 0.00064
Cl23 -0.00008 -0.00071 -0.00124
Cl24 -0.00070 -0.00039 0.00075
As1 0.00041 0.00153 -0.00158
As2 0.00029 -0.00014 -0.00025
As3 0.00021 -0.00084 -0.00064
As4 0.00183 -0.00062 -0.00232
As5 0.00031 0.00067 0.00054
As6 0.00095 -0.00099 -0.00087
Ba1 0.00088 0.00057 0.00415
Ba2 -0.00300 -0.00379 -0.00523
Ba3 0.00019 -0.00096 0.00156
Ba4 -0.01819 0.00522 -0.02636
Ba5 0.00002 -0.00102 -0.00053
Ba6 0.00650 0.00325 -0.01027
Ba7 0.00547 -0.00648 -0.00846
Ba8 -0.00016 0.00078 0.00177
Ba9 -0.00062 0.00122 0.00217
Ba10 0.00006 0.00013 0.00231
Ba11 -0.00053 -0.00046 -0.00271
Ba12 0.00028 0.00142 0.00125

Cl17 moved by 0.01500 0.00000 0.00000; energy -140497.124010
Be1 -0.00061 0.00054 0.00037
Be2 -0.00198 -0.00077 -0.00080
Mg1 -0.00091 -0.00109 -0.00055
Mg2 0.00129 -0.00089 -0.00001
Mg3 -0.00044 0.00019 -0.00050
Mg4 0.00013 0.00010 -0.00083
Mg5 0.00598 -0.00191 -0.00849
Mg6 -0.00128 0.00100 -0.00061
Mg7 -0.00246 0.00032 0.00113
Cl1 -0.00045 -0.00065 -0.00027
Cl2 -0.00052 0.00020 0.00033
Cl3 0.00001 0.00025 0.00006
Cl4 -0.00001 -0.00032 0.00016
Cl5 0.00001 0.00053 -0.00011
Cl6 0.00212 -0.00265 -0.00222
Cl7 0.00042 -0.00028 -0.00071
Cl8 0.00039 0.00035 0.00029
Cl9 0.00132 -0.00119 0.00475
Cl10 0.00028 -0.00024 0.00070
Cl11 -0.00004 -0.00034 -0.00026
Cl12 0.00012 0.00011 -0.00021
Cl13 -0.00009 0.00011 -0.00023
Cl14 0.00269 0.00104 -0.00348
Cl15 0.00003 0.00015 0.00073
Cl16 0.00098 0.00268 0.00188
Cl17 -0.01790 0.00297 0.00822
Cl18 0.00011 -0.00030 -0.00062
Cl19 -0.00006 -0.00014 -0.00010
Cl20 0.00010 0.00051 -0.00020
Cl21 -0.00027 -0.00064 0.00025
Cl22 0.00008 -0.00005 -0.00008
Cl23 0.00013 -0.00067 0.00013
Cl24 0.00027 -0.00061 -0.00017
As1 0.00056 0.00036 0.00052
As2 0.00048 0.00171 0.00169
As3 0.00570 -0.00152 -0.00494
As4 0.00084 -0.00016 0.00039
As5 0.00027 0.00014 0.00073
As6 0.00152 -0.00031 0.00209
Ba1 -0.00007 0.00098 0.00061
Ba2 -0.00108 0.00011 0.00023
Ba3 0.00007 -0.00107 -0.00040
Ba4 0.00234 0.00118 0.00010
Ba5 -0.00084 -0.00032 -0.00037
Ba6 0.00092 0.00045 0.00047
Ba7 -0.00250 -0.00013 -0.00022
Ba8 -0.00013 0.00088 -0.00094
Ba9 0.00029 -0.00070 0.00056
Ba10 0.00001 0.00040 0.00004
Ba11 0.00146 -0.00111 0.00085
Ba12 0.00072 0.00080 0.00005

Cl17 moved by -0.01500 0.00000 0.00000; energy -140497.124010
Be1 0.00044 -0.00040 -0.00038
Be2 0.00037 0.00185 0.00029
Mg1 0.00029 -0.00075 -0.00019
Mg2 0.00028 -0.00081 -0.00060
Mg3 -0.00001 0.00050 -0.00039
Mg4 -0.00019 0.00006 -0.00095
Mg5 -0.00487 0.00284 0.00878
Mg6 0.00008 -0.00065 0.00014
Mg7 0.00124 -0.00067 0.00019
Cl1 -0.00006 -0.00026 -0.00014
Cl2 -0.00034 0.00034 0.00036
Cl3 -0.00008 0.00005 0.00006
Cl4 -0.00001 -0.00048 -0.00004
Cl5 -0.00005 0.00054 0.00001
Cl6 -0.00201 0.00288 0.00190
Cl7 -0.00003 0.00011 0.00063
Cl8 0.00030 0.00029 0.00008
Cl9 -0.00129 0.00151 -0.00429
Cl10 0.00021 -0.00025 0.00078
Cl11 -0.00001 -0.00028 0.00006
Cl12 0.00005 0.00015 -0.00022
Cl13 -0.00002 0.00015 -0.00028
Cl14 -0.00238 -0.00079 0.00393
Cl15 -0.00013 0.00016 0.00050
Cl16 -0.00100 -0.00261 -0.00194
Cl17 0.01814 -0.00310 -0.00863
Cl18 0.00012 -0.00019 -0.00031
Cl19 -0.00001 -0.00022 -0.00041
Cl20 0.00006 0.00057 -0.00013
Cl21 -0.00003 -0.00077 0.00024
Cl22 0.00018 0.00010 0.00008
Cl23 -0.00009 -0.00082 0.00014
Cl24 -0.00112 0.00074 -0.00044
As1 0.00010 -0.00044 0.00074
As2 0.00009 -0.00175 -0.00241
As3 -0.00509 0.00101 0.00438
As4 -0.00026 -0.00107 0.00053
As5 0.00026 0.00042 0.00097
As6 -0.00083 0.00022 -0.00165
Ba1 0.00013 0.00100 0.00057
Ba2 0.00019 -0.00006 0.00030
Ba3 -0.00002 -0.00132 -0.00057
Ba4 -0.00206 -0.00038 0.00015
Ba5 0.00046 -0.00027 -0.00053
Ba6 -0.00108 0.00021 -0.00055
Ba7 0.00263 -0.00018 0.00111
Ba8 -0.00013 0.00061 -0.00065
Ba9 0.00015 -0.00074 0.00051
Ba10 0.00006 0.00056 -0.00018
Ba11 -0.00244 0.00055 0.00025
Ba12 -0.00021 0.00182 -0.00179

Cl17 moved by 0.00011 0.01500 0.00000; energy -140497.123837
Be1 -0.00064 -0.00011 0.00057
Be2 -0.00029 0.00199 -0.00004
Mg1 -0.00096 -0.00321 -0.00162
Mg2 0.00163 -0.00286 0.00061
Mg3 -0.00009 -0.00094 0.00004
Mg4 -0.00001 -0.00094 -0.00049
Mg5 -0.00181 0.00963 0.01346
Mg6 -0.00172 0.00012 -0.00062
Mg7 -0.00108 0.00195 -0.00031
Cl1 0.00028 0.00236 -0.00009
Cl2 -0.00049 0.00000 0.00053
Cl3 0.00053 0.00087 -0.00049
Cl4 0.00010 -0.00075 -0.00002
Cl5 0.00006 0.00060 -0.00014
Cl6 -0.00285 0.00282 0.00289
Cl7 0.00031 -0.00046 0.00032
Cl8 -0.00002 0.00195 0.00028
Cl9 -0.00165 -0.00074 -0.00306
Cl10 0.00022 -0.00001 0.00056
Cl11 -0.00014 -0.00065 -0.00014
Cl12 0.00009 0.00031 -0.00016
Cl13 -0.00005 0.00030 -0.00023
Cl14 0.00162 -0.00079 -0.00197
Cl15 -0.00006 0.00073 0.00090
Cl16 0.00285 0.00315 0.00340
Cl17 0.00280 -0.04074 -0.01608
Cl18 0.00020 -0.00005 0.00001
Cl19 -0.00012 0.00005 0.00025
Cl20 0.00001 0.00059 -0.00025
Cl21 -0.00007 -0.00082 0.00013
Cl22 -0.00043 0.00077 -0.00052
Cl23 -0.00006 -0.00086 -0.00005
Cl24 -0.00120 0.00046 -0.00010
As1 0.00054 0.00247 -0.00115
As2 0.00269 0.00565 0.00656
As3 -0.00081 -0.00237 0.00075
As4 0.00069 -0.00038 -0.00084
As5 0.00106 0.00167 0.00084
As6 -0.00072 -0.00095 -0.00218
Ba1 0.00004 0.00119 0.00037
Ba2 -0.00056 -0.00242 -0.00061
Ba3 0.00002 -0.00148 -0.00067
Ba4 0.00005 0.01374 -0.00114
Ba5 -0.00014 -0.00037 0.00030
Ba6 -0.00004 0.00211 -0.00192
Ba7 0.00050 0.00564 0.00039
Ba8 -0.00014 0.00034 -0.00053
Ba9 0.00023 -0.00138 0.00063
Ba10 0.00002 0.00081 -0.00008
Ba11 -0.00056 -0.00102 0.00254
Ba12 0.00018 0.00198 -0.00084

Cl17 moved by -0.00011 -0.01500 0.00000; energy -140497.123834
Be1 0.00046 0.00023 -0.00059
Be2 -0.00132 -0.00095 -0.00045
Mg1 0.00033 0.00138 0.00087
Mg2 -0.00005 0.00117 -0.00124
Mg3 -0.00039 0.00162 -0.00095
Mg4 -0.00004 0.00108 -0.00129
Mg5 0.00275 -0.00877 -0.01285
Mg6 0.00051 0.00026 0.00016
Mg7 -0.00017 -0.00228 0.00164
Cl1 -0.00083 -0.00331 -0.00032
Cl2 -0.00038 0.00052 0.00015
Cl3 -0.00059 -0.00057 0.00060
Cl4 -0.00012 -0.00004 0.00015
Cl5 -0.00010 0.00047 0.00004
Cl6 0.00301 -0.00253 -0.00322
Cl7 0.00008 0.00028 -0.00041
Cl8 0.00073 -0.00132 0.00008
Cl9 0.00167 0.00101 0.00359
Cl10 0.00027 -0.00047 0.00091
Cl11 0.00010 0.00004 -0.00006
Cl12 0.00008 -0.00005 -0.00027
Cl13 -0.00007 -0.00004 -0.00028
Cl14 -0.00132 0.00097 0.00254
Cl15 -0.00003 -0.00042 0.00035
Cl16 -0.00296 -0.00310 -0.00351
Cl17 -0.00300 0.04181 0.01509
Cl18 0.00003 -0.00043 -0.00093
Cl19 0.00006 -0.00040 -0.00077
Cl20 0.00016 0.00049 -0.00007
Cl21 -0.00023 -0.00059 0.00036
Cl22 0.00068 -0.00072 0.00051
Cl23 0.00010 -0.00062 0.00032
Cl24 0.00033 -0.00037 -0.00051
As1 0.00015 -0.00254 0.00243
As2 -0.00206 -0.00563 -0.00716
As3 0.00148 0.00183 -0.00142
As4 -0.00011 -0.00082 0.00176
As5 -0.00051 -0.00111 0.00086
As6 0.00143 0.00091 0.00261
Ba1 0.00003 0.00079 0.00082
Ba2 -0.00032 0.00246 0.00116
Ba3 0.00003 -0.00090 -0.00031
Ba4 0.00023 -0.01434 0.00161
Ba5 -0.00024 -0.00021 -0.00122
Ba6 -0.00013 -0.00148 0.00183
Ba7 0.00019 -0.00593 0.00054
Ba8 -0.00012 0.00114 -0.00108
Ba9 0.00021 -0.00007 0.00045
Ba10 0.00005 0.00014 -0.00007
Ba11 -0.00041 0.00081 -0.00155
Ba12 0.00032 0.00063 -0.00089

Cl17 moved by 0.00085 0.00014 0.01498; energy -140497.123485
Be1 -0.00143 0.00229 0.00125
Be2 -0.00208 0.00155 0.00122
Mg1 -0.00080 -0.00133 -0.00177
Mg2 0.00179 -0.00151 0.00129
Mg3 -0.00035 0.00041 0.00097
Mg4 0.00035 0.00008 -0.00115
Mg5 -0.00920 0.01557 0.05566
Mg6 -0.00139 -0.00054 0.00232
Mg7 -0.00050 -0.00133 -0.00039
Cl1 -0.00050 -0.00066 -0.00191
Cl2 -0.00035 0.00061 0.00110
Cl3 -0.00003 -0.00030 0.00041
Cl4 -0.00004 -0.00018 0.00137
Cl5 -0.00017 0.00039 0.00098
Cl6 -0.00200 0.00397 0.00048
Cl7 0.00027 0.00039 0.00112
Cl8 0.00033 0.00007 -0.00156
Cl9 0.00525 -0.00332 0.00937
Cl10 0.00019 -0.00041 0.00108
Cl11 -0.00001 -0.00013 0.00111
Cl12 0.00017 0.00003 0.00072
Cl13 -0.00015 0.00002 0.00067
Cl14 -0.00349 -0.00192 0.00541
Cl15 0.00003 0.00022 0.00129
Cl16 0.00230 0.00464 0.00117
Cl17 0.00781 -0.01668 -0.08854
Cl18 -0.00004 -0.00002 0.00024
Cl19 0.00011 0.00004 0.00050
Cl20 0.00021 0.00040 0.00094
Cl21 -0.00030 -0.00068 0.00145
Cl22 0.00014 -0.00044 0.00031
Cl23 0.00015 -0.00077 0.00144
Cl24 0.00022 -0.00058 -0.00234
As1 0.00037 0.00004 -0.00005
As2 0.00081 0.00463 0.00133
As3 -0.00287 0.00091 0.00111
As4 0.00110 -0.00112 -0.00141
As5 0.00071 0.00075 0.00063
As6 0.00283 -0.00332 0.00532
Ba1 -0.00001 0.00078 -0.00144
Ba2 -0.00058 -0.00107 0.00083
Ba3 -0.00005 -0.00131 -0.00199
Ba4 0.00043 -0.00527 0.00638
Ba5 -0.00043 0.00083 -0.00321
Ba6 0.00024 -0.00151 -0.00379
Ba7 0.00074 -0.00055 0.00599
Ba8 -0.00009 0.00167 -0.00267
Ba9 0.00024 -0.00060 -0.00108
Ba10 0.00010 0.00029 -0.00235
Ba11 -0.00034 0.00358 0.00291
Ba12 0.00027 0.00136 -0.00271

Cl17 moved by -0.00085 -0.00014 -0.01498; energy -140497.123515
Be1 0.00123 -0.00212 -0.00123
Be2 0.00046 -0.00049 -0.00168
Mg1 0.00018 -0.00051 0.00102
Mg2 -0.00021 -0.00019 -0.00190
Mg3 -0.00012 0.00027 -0.00186
Mg4 -0.00041 0.00007 -0.00062
Mg5 0.00933 -0.01326 -0.05146
Mg6 0.00018 0.00090 -0.00277
Mg7 -0.00074 0.00097 0.00171
Cl1 -0.00002 -0.00026 0.00150
Cl2 -0.00052 -0.00008 -0.00042
Cl3 -0.00003 0.00060 -0.00029
Cl4 0.00002 -0.00062 -0.00124
Cl5 0.00014 0.00068 -0.00109
Cl6 0.00214 -0.00369 -0.00075
Cl7 0.00012 -0.00056 -0.00122
Cl8 0.00037 0.00058 0.00192
Cl9 -0.00542 0.00374 -0.00915
Cl10 0.00030 -0.00008 0.00040
Cl11 -0.00003 -0.00049 -0.00131
Cl12 0.00000 0.00022 -0.00115
Cl13 0.00003 0.00024 -0.00117
Cl14 0.00390 0.00219 -0.00497
Cl15 -0.00012 0.00009 -0.00006
Cl16 -0.00238 -0.00461 -0.00122
Cl17 -0.00706 0.01500 0.08425
Cl18 0.00026 -0.00047 -0.00116
Cl19 -0.00018 -0.00040 -0.00100
Cl20 -0.00005 0.00068 -0.00126
Cl21 -0.00001 -0.00073 -0.00096
Cl22 0.00012 0.00050 -0.00031
Cl23 -0.00010 -0.00072 -0.00116
Cl24 -0.00107 0.00067 0.00172
As1 0.00030 -0.00011 0.00130
As2 -0.00022 -0.00462 -0.00202
As3 0.00349 -0.00142 -0.00173
As4 -0.00051 -0.00010 0.00230
As5 -0.00017 -0.00018 0.00107
As6 -0.00206 0.00318 -0.00478
Ba1 0.00008 0.00120 0.00262
Ba2 -0.00030 0.00111 -0.00030
Ba3 0.00010 -0.00108 0.00102
Ba4 -0.00015 0.00601 -0.00613
Ba5 0.00005 -0.00143 0.00231
Ba6 -0.00042 0.00218 0.00373
Ba7 -0.00006 0.00028 -0.00507
Ba8 -0.00016 -0.00017 0.00107
Ba9 0.00019 -0.00084 0.00215
Ba10 -0.00003 0.00066 0.00221
Ba11 -0.00066 -0.00410 -0.00184
Ba12 0.00024 0.00124 0.00099

Cl18 moved by 0.01500 0.00000 0.00000; energy -140497.123814
Be1 -0.00011 0.00007 0.00001
Be2 -0.00085 0.00050 -0.00023
Mg1 -0.00030 -0.00089 -0.00048
Mg2 0.00079 -0.00071 -0.00060
Mg3 -0.00027 0.00030 -0.00068
Mg4 0.00000 0.00008 -0.00089
Mg5 0.00050 0.00050 0.00031
Mg6 -0.00062 0.00022 -0.00016
Mg7 -0.00066 -0.00021 0.00059
Cl1 0.00023 -0.00076 0.00057
Cl2 -0.00045 0.00044 0.00049
Cl3 -0.00131 0.00018 -0.00025
Cl4 0.00070 -0.00009 0.00076
Cl5 0.00089 0.00159 0.00060
Cl6 -0.00158 0.00021 -0.00029
Cl7 0.00021 0.00000 0.00006
Cl8 -0.00002 0.00021 0.00061
Cl9 0.00092 -0.00097 -0.00042
Cl10 0.00023 -0.00033 0.00077
Cl11 -0.00108 -0.00021 0.00014
Cl12 -0.00149 0.00011 -0.00008
Cl13 0.00055 -0.00056 0.00007
Cl14 -0.00012 -0.00020 -0.00006
Cl15 -0.00004 0.00007 0.00072
Cl16 0.00069 0.00087 -0.00031
Cl17 -0.00007 0.00001 -0.00056
Cl18 -0.04422 0.00036 -0.00010
Cl19 0.02134 -0.00013 -0.00040
Cl20 -0.00015 0.00084 0.00014
Cl21 0.00098 -0.00007 -0.00078
Cl22 0.00087 -0.00055 -0.00077
Cl23 -0.00034 -0.00050 -0.00013
Cl24 -0.00040 -0.00013 -0.00050
As1 0.00037 -0.00002 0.00073
As2 0.00031 -0.00009 -0.00032
As3 0.00034 -0.00023 -0.00041
As4 0.00029 -0.00054 0.00043
As5 0.00025 0.00024 0.00096
As6 0.00038 0.00000 0.00016
Ba1 0.00725 0.00500 -0.00755
Ba2 0.00693 -0.00409 0.00858
Ba3 -0.00001 -0.00105 -0.00094
Ba4 0.00006 0.00009 0.00035
Ba5 -0.00025 -0.00016 -0.00039
Ba6 0.00468 -0.00512 -0.00209
Ba7 0.00034 -0.00037 0.00086
Ba8 -0.00019 0.00109 -0.00098
Ba9 0.00454 0.00382 0.00272
Ba10 0.00005 -0.00013 -0.00064
Ba11 -0.00049 0.00025 0.00102
Ba12 0.00033 0.00108 -0.00063

Cl18 moved by -0.01500 0.00000 0.00000; energy -140497.123811
Be1 -0.00008 0.00008 -0.00001
Be2 -0.00078 0.00058 -0.00025
Mg1 -0.00033 -0.00096 -0.00027
Mg2 0.00079 -0.00100 0.00000
Mg3 -0.00019 0.00039 -0.00020
Mg4 -0.00006 0.00007 -0.00088
Mg5 0.00047 0.00046 0.00007
Mg6 -0.00059 0.00013 -0.00029
Mg7 -0.00058 -0.00014 0.00072
Cl1 -0.00075 -0.00016 -0.00099
Cl2 -0.00042 0.00009 0.00019
Cl3 0.00125 0.00016 0.00036
Cl4 -0.00072 -0.00070 -0.00062
Cl5 -0.00093 -0.00052 -0.00070
Cl6 0.00168 0.00008 -0.00005
Cl7 0.00018 -0.00017 -0.00014
Cl8 0.00072 0.00043 -0.00026
Cl9 -0.00091 0.00128 0.00092
Cl10 0.00026 -0.00016 0.00071
Cl11 0.00104 -0.00044 -0.00033
Cl12 0.00166 0.00017 -0.00028
Cl13 -0.00067 0.00082 -0.00057
Cl14 0.00043 0.00042 0.00060
Cl15 -0.00006 0.00024 0.00052
Cl16 -0.00072 -0.00076 0.00027
Cl17 -0.00007 -0.00016 -0.00026
Cl18 0.04443 -0.00088 -0.00077
Cl19 -0.02149 -0.00022 -0.00012
Cl20 0.00032 0.00024 -0.00046
Cl21 -0.00128 -0.00133 0.00127
Cl22 -0.00062 0.00060 0.00078
Cl23 0.00038 -0.00099 0.00040
Cl24 -0.00045 0.00023 -0.00012
As1 0.00031 -0.00005 0.00052
As2 0.00028 0.00007 -0.00036
As3 0.00029 -0.00029 -0.00021
As4 0.00029 -0.00068 0.00047
As5 0.00030 0.00032 0.00074
As6 0.00035 -0.00009 0.00030
Ba1 -0.00695 -0.00281 0.00835
Ba2 -0.00759 0.00394 -0.00767
Ba3 0.00007 -0.00134 -0.00004
Ba4 0.00020 0.00063 -0.00006
Ba5 -0.00011 -0.00043 -0.00053
Ba6 -0.00504 0.00608 0.00212
Ba7 0.00035 0.00010 0.00011
Ba8 -0.00007 0.00041 -0.00063
Ba9 -0.00428 -0.00555 -0.00180
Ba10 0.00001 0.00109 0.00048
Ba11 -0.00051 -0.00080 0.00010
Ba12 0.00018 0.00153 -0.00111

Cl18 moved by 0.00011 0.01500 0.00000; energy -140497.123847
Be1 0.00001 0.00022 -0.00004
Be2 -0.00088 0.00054 -0.00025
Mg1 -0.00033 -0.00092 -0.00056
Mg2 0.00086 -0.00098 0.00016
Mg3 -0.00014 0.00064 0.00007
Mg4 -0.00010 0.00022 -0.00094
Mg5 0.00046 0.00027 0.00000
Mg6 -0.00059 -0.00002 -0.00006
Mg7 -0.00051 -0.00034 0.00074
Cl1 -0.00067 -0.00040 -0.00119
Cl2 -0.00061 0.00072 0.00031
Cl3 0.00010 0.00745 -0.00301
Cl4 -0.00041 0.00078 -0.00064
Cl5 0.00110 0.00282 0.00097
Cl6 0.00001 -0.00025 0.00462
Cl7 0.00024 0.00017 -0.00012
Cl8 0.00055 0.00006 -0.00075
Cl9 -0.00119 0.00263 0.00129
Cl10 0.00021 -0.00056 0.00089
Cl11 0.00016 0.00565 -0.00233
Cl12 -0.00010 -0.00097 0.00377
Cl13 0.00064 -0.00109 0.00042
Cl14 0.00043 0.00193 0.00086
Cl15 0.00005 0.00019 0.00088
Cl16 -0.00083 -0.00136 0.00060
Cl17 -0.00013 0.00011 -0.00018
Cl18 0.00076 -0.03947 -0.00016
Cl19 0.00001 -0.00477 0.00007
Cl20 -0.00017 0.00216 0.00041
Cl21 0.00066 -0.00040 -0.00104
Cl22 0.00031 0.00106 -0.00050
Cl23 -0.00020 -0.00086 -0.00073
Cl24 -0.00041 0.00052 -0.00039
As1 0.00031 -0.00030 0.00061
As2 0.00024 0.00021 -0.00050
As3 0.00027 -0.00011 -0.00029
As4 0.00034 -0.00087 0.00063
As5 0.00029 0.00025 0.00078
As6 0.00039 -0.00008 0.00016
Ba1 0.00321 0.00756 -0.00319
Ba2 -0.00334 0.00693 -0.00321
Ba3 0.00013 -0.00160 -0.00137
Ba4 0.00047 0.00132 -0.00045
Ba5 -0.00006 -0.00491 -0.00106
Ba6 -0.00452 0.01015 0.00177
Ba7 0.00014 -0.00068 -0.00049
Ba8 -0.00036 0.00200 -0.00102
Ba9 0.00350 0.00737 0.00177
Ba10 0.00062 -0.00173 0.00116
Ba11 -0.00118 -0.00237 0.00180
Ba12 0.00025 0.00107 -0.00025

Cl18 moved by -0.00011 -0.01500 0.00000; energy -140497.123855
Be1 -0.00020 -0.00007 0.00005
Be2 -0.00074 0.00054 -0.00023
Mg1 -0.00029 -0.00092 -0.00019
Mg2 0.00072 -0.00072 -0.00077
Mg3 -0.00032 0.00004 -0.00096
Mg4 0.00004 -0.00007 -0.00084
Mg5 0.00051 0.00069 0.00039
Mg6 -0.00062 0.00037 -0.00039
Mg7 -0.00073 -0.00001 0.00058
Cl1 0.00014 -0.00052 0.00077
Cl2 -0.00026 -0.00019 0.00037
Cl3 -0.00018 -0.00732 0.00322
Cl4 0.00039 -0.00159 0.00077
Cl5 -0.00115 -0.00177 -0.00108
Cl6 0.00009 0.00052 -0.00490
Cl7 0.00015 -0.00034 0.00003
Cl8 0.00015 0.00059 0.00109
Cl9 0.00119 -0.00230 -0.00078
Cl10 0.00027 0.00007 0.00059
Cl11 -0.00020 -0.00614 0.00207
Cl12 0.00027 0.00127 -0.00418
Cl13 -0.00076 0.00136 -0.00092
Cl14 -0.00012 -0.00173 -0.00030
Cl15 -0.00014 0.00012 0.00035
Cl16 0.00079 0.00145 -0.00065
Cl17 -0.00001 -0.00027 -0.00063
Cl18 0.00018 0.03894 -0.00080
Cl19 -0.00007 0.00441 -0.00057
Cl20 0.00034 -0.00107 -0.00074
Cl21 -0.00097 -0.00101 0.00154
Cl22 -0.00006 -0.00099 0.00051
Cl23 0.00025 -0.00064 0.00100
Cl24 -0.00044 -0.00042 -0.00022
As1 0.00036 0.00023 0.00064
As2 0.00036 -0.00023 -0.00018
As3 0.00037 -0.00042 -0.00033
As4 0.00024 -0.00036 0.00027
As5 0.00025 0.00032 0.00092
As6 0.00034 -0.00001 0.00030
Ba1 -0.00303 -0.00553 0.00420
Ba2 0.00256 -0.00693 0.00391
Ba3 -0.00008 -0.00080 0.00040
Ba4 -0.00020 -0.00059 0.00075
Ba5 -0.00033 0.00432 0.00015
Ba6 0.00389 -0.00892 -0.00160
Ba7 0.00054 0.00042 0.00145
Ba8 0.00010 -0.00050 -0.00059
Ba9 -0.00347 -0.00930 -0.00097
Ba10 -0.00055 0.00269 -0.00129
Ba11 0.00019 0.00181 -0.00070
Ba12 0.00025 0.00155 -0.00149

Cl18 moved by 0.00085 0.00014 0.01498; energy -140497.123773
Be1 0.00036 -0.00018 -0.00017
Be2 -0.00041 0.00021 -0.00032
Mg1 -0.00024 -0.00093 -0.00160
Mg2 0.00077 -0.00060 -0.00138
Mg3 -0.00033 0.00033 -0.00169
Mg4 -0.00003 -0.00002 -0.00199
Mg5 0.00047 0.00046 -0.00047
Mg6 -0.00061 0.00020 -0.00081
Mg7 -0.00067 -0.00019 -0.00024
Cl1 0.00040 -0.00112 0.00168
Cl2 -0.00049 0.00043 0.00094
Cl3 -0.00037 -0.00295 -0.00131
Cl4 -0.00066 -0.00101 -0.00143
Cl5 0.00068 0.00150 -0.00014
Cl6 -0.00040 0.00507 0.00980
Cl7 0.00030 -0.00002 0.00086
Cl8 0.00005 -0.00001 0.00178
Cl9 -0.00042 0.00075 -0.00008
Cl10 0.00001 -0.00027 0.00210
Cl11 0.00016 -0.00258 -0.00142
Cl12 -0.00013 0.00381 0.00918
Cl13 -0.00032 0.00070 0.00032
Cl14 0.00030 0.00038 -0.00027
Cl15 0.00016 0.00055 0.00194
Cl16 0.00050 0.00090 0.00024
Cl17 -0.00023 0.00040 0.00029
Cl18 -0.00253 -0.00016 -0.04908
Cl19 0.00143 0.00010 -0.00504
Cl20 -0.00013 0.00103 -0.00054
Cl21 -0.00133 -0.00184 0.00233
Cl22 0.00098 -0.00093 -0.00182
Cl23 0.00021 -0.00147 0.00131
Cl24 -0.00050 0.00001 0.00016
As1 0.00035 -0.00001 0.00192
As2 0.00045 -0.00011 0.00043
As3 0.00027 -0.00025 0.00062
As4 0.00009 -0.00056 0.00155
As5 0.00022 0.00029 0.00184
As6 0.00003 0.00007 0.00122
Ba1 -0.00555 -0.00226 0.01176
Ba2 0.00689 -0.00457 0.01391
Ba3 0.00052 -0.00281 -0.00222
Ba4 0.00091 0.00054 -0.00256
Ba5 -0.00022 0.00046 0.00238
Ba6 -0.00194 0.00263 0.00645
Ba7 -0.00032 -0.00167 -0.00068
Ba8 -0.00079 0.00111 -0.00394
Ba9 0.00232 0.00145 0.00721
Ba10 -0.00006 0.00114 -0.00033
Ba11 -0.00033 0.00028 0.00022
Ba12 0.00016 0.00175 -0.00294

Cl18 moved by -0.00085 -0.00014 -0.01498; energy -140497.123788
Be1 -0.00055 0.00033 0.00017
Be2 -0.00122 0.00086 -0.00017
Mg1 -0.00039 -0.00091 0.00085
Mg2 0.00081 -0.00110 0.00077
Mg3 -0.00014 0.00036 0.00080
Mg4 -0.00003 0.00017 0.00021
Mg5 0.00050 0.00050 0.00085
Mg6 -0.00060 0.00016 0.00036
Mg7 -0.00057 -0.00017 0.00155
Cl1 -0.00091 0.00019 -0.00209
Cl2 -0.00037 0.00011 -0.00025
Cl3 0.00030 0.00326 0.00140
Cl4 0.00065 0.00022 0.00157
Cl5 -0.00072 -0.00042 0.00005
Cl6 0.00050 -0.00460 -0.00979
Cl7 0.00008 -0.00015 -0.00094
Cl8 0.00065 0.00065 -0.00142
Cl9 0.00044 -0.00046 0.00056
Cl10 0.00048 -0.00021 -0.00062
Cl11 -0.00020 0.00195 0.00124
Cl12 0.00032 -0.00367 -0.00988
Cl13 0.00021 -0.00044 -0.00080
Cl14 0.00000 -0.00017 0.00080
Cl15 -0.00025 -0.00024 -0.00071
Cl16 -0.00053 -0.00079 -0.00030
Cl17 0.00009 -0.00055 -0.00111
Cl18 0.00183 -0.00017 0.04804
Cl19 -0.00148 -0.00046 0.00454
Cl20 0.00029 0.00005 0.00023
Cl21 0.00103 0.00044 -0.00185
Cl22 -0.00072 0.00098 0.00180
Cl23 -0.00016 -0.00001 -0.00103
Cl24 -0.00035 0.00008 -0.00079
As1 0.00032 -0.00006 -0.00067
As2 0.00014 0.00009 -0.00112
As3 0.00036 -0.00027 -0.00124
As4 0.00050 -0.00066 -0.00065
As5 0.00032 0.00028 -0.00013
As6 0.00069 -0.00016 -0.00076
Ba1 0.00608 0.00454 -0.01106
Ba2 -0.00722 0.00423 -0.01274
Ba3 -0.00047 0.00043 0.00123
Ba4 -0.00063 0.00018 0.00285
Ba5 -0.00016 -0.00104 -0.00330
Ba6 0.00172 -0.00189 -0.00653
Ba7 0.00099 0.00139 0.00166
Ba8 0.00054 0.00038 0.00234
Ba9 -0.00199 -0.00307 -0.00619
Ba10 0.00013 -0.00019 0.00016
Ba11 -0.00067 -0.00082 0.00092
Ba12 0.00035 0.00086 0.00120

Cl19 moved by 0.01500 0.00000 0.00000; energy -140497.123810
Be1 -0.00007 0.00007 -0.00001
Be2 -0.00078 0.00057 -0.00026
Mg1 -0.00032 -0.00096 -0.00028
Mg2 0.00074 -0.00094 -0.00018
Mg3 -0.00010 0.00041 -0.00014
Mg4 -0.00006 0.00006 -0.00092
Mg5 0.00046 0.00048 0.00007
Mg6 -0.00057 0.00013 -0.00030
Mg7 -0.00058 -0.00013 0.00070
Cl1 -0.00037 -0.00034 -0.00038
Cl2 -0.00043 0.00012 0.00021
Cl3 0.00066 0.00054 0.00084
Cl4 -0.00104 -0.00061 -0.00016
Cl5 -0.00039 0.00013 -0.00037
Cl6 0.00062 -0.00047 0.00023
Cl7 0.00017 -0.00023 -0.00013
Cl8 0.00113 0.00059 -0.00096
Cl9 -0.00030 0.00046 0.00053
Cl10 0.00023 -0.00015 0.00073
Cl11 0.00071 -0.00068 -0.00082
Cl12 0.00093 0.00100 -0.00057
Cl13 -0.00140 0.00030 -0.00030
Cl14 0.00085 0.00098 0.00090
Cl15 -0.00007 0.00025 0.00052
Cl16 -0.00173 -0.00023 -0.00068
Cl17 -0.00009 -0.00017 -0.00026
Cl18 0.02157 -0.00036 -0.00022
Cl19 -0.04458 0.00596 -0.00275
Cl20 0.00097 -0.00055 -0.00096
Cl21 -0.00056 -0.00091 0.00049
Cl22 -0.00116 0.00023 0.00018
Cl23 0.00117 -0.00154 0.00145
Cl24 -0.00043 0.00019 -0.00013
As1 0.00034 -0.00003 0.00052
As2 0.00030 0.00007 -0.00034
As3 0.00030 -0.00030 -0.00020
As4 0.00028 -0.00068 0.00047
As5 0.00027 0.00032 0.00077
As6 0.00037 -0.00008 0.00032
Ba1 0.00816 -0.00380 0.00983
Ba2 0.00421 0.00237 -0.00462
Ba3 0.00000 -0.00140 -0.00002
Ba4 0.00014 0.00057 -0.00006
Ba5 -0.00030 -0.00028 -0.00053
Ba6 0.00427 0.00482 0.00174
Ba7 0.00021 0.00010 0.00011
Ba8 -0.00021 0.00037 -0.00063
Ba9 0.00652 -0.00830 -0.00287
Ba10 0.00003 0.00119 0.00048
Ba11 -0.00044 -0.00070 0.00009
Ba12 0.00038 0.00154 -0.00115

Cl19 moved by -0.01500 0.00000 0.00000; energy -140497.123811
Be1 -0.00012 0.00008 0.00001
Be2 -0.00085 0.00050 -0.00023
Mg1 -0.00031 -0.00089 -0.00048
Mg2 0.00085 -0.00076 -0.00043
Mg3 -0.00037 0.00027 -0.00075
Mg4 0.00000 0.00009 -0.00086
Mg5 0.00051 0.00049 0.00031
Mg6 -0.00064 0.00022 -0.00015
Mg7 -0.00065 -0.00023 0.00061
Cl1 -0.00015 -0.00058 -0.00004
Cl2 -0.00044 0.00041 0.00047
Cl3 -0.00073 -0.00024 -0.00071
Cl4 0.00102 -0.00022 0.00030
Cl5 0.00035 0.00094 0.00027
Cl6 -0.00052 0.00079 -0.00050
Cl7 0.00022 0.00006 0.00004
Cl8 -0.00043 0.00005 0.00133
Cl9 0.00031 -0.00015 -0.00003
Cl10 0.00025 -0.00034 0.00075
Cl11 -0.00075 0.00007 0.00062
Cl12 -0.00076 -0.00075 0.00014
Cl13 0.00128 -0.00003 -0.00015
Cl14 -0.00054 -0.00077 -0.00035
Cl15 -0.00003 0.00007 0.00071
Cl16 0.00170 0.00030 0.00055
Cl17 -0.00005 0.00001 -0.00055
Cl18 -0.02126 -0.00013 -0.00070
Cl19 0.04453 -0.00632 0.00245
Cl20 -0.00079 0.00163 0.00063
Cl21 0.00026 -0.00049 -0.00001
Cl22 0.00141 -0.00014 -0.00020
Cl23 -0.00114 0.00006 -0.00118
Cl24 -0.00042 -0.00009 -0.00050
As1 0.00033 -0.00004 0.00073
As2 0.00029 -0.00008 -0.00034
As3 0.00033 -0.00022 -0.00042
As4 0.00031 -0.00055 0.00043
As5 0.00027 0.00025 0.00093
As6 0.00036 -0.00001 0.00014
Ba1 -0.00834 0.00601 -0.00907
Ba2 -0.00529 -0.00248 0.00545
Ba3 0.00005 -0.00099 -0.00096
Ba4 0.00015 0.00015 0.00036
Ba5 -0.00010 -0.00031 -0.00038
Ba6 -0.00427 -0.00390 -0.00172
Ba7 0.00046 -0.00037 0.00086
Ba8 -0.00004 0.00113 -0.00097
Ba9 -0.00589 0.00651 0.00377
Ba10 0.00005 -0.00023 -0.00063
Ba11 -0.00055 0.00015 0.00103
Ba12 0.00013 0.00107 -0.00059

Cl19 moved by 0.00011 0.01500 0.00000; energy -140497.123838
Be1 0.00001 0.00021 -0.00003
Be2 -0.00088 0.00052 -0.00025
Mg1 -0.00034 -0.00091 -0.00059
Mg2 0.00086 -0.00095 0.00007
Mg3 -0.00012 0.00065 0.00006
Mg4 -0.00009 0.00022 -0.00096
Mg5 0.00046 0.00027 0.00000
Mg6 -0.00058 -0.00001 -0.00004
Mg7 -0.00051 -0.00035 0.00071
Cl1 -0.00040 -0.00062 -0.00084
Cl2 -0.00057 0.00071 0.00034
Cl3 -0.00038 0.00111 -0.00064
Cl4 -0.00020 0.00554 -0.00213
Cl5 0.00039 0.00236 0.00058
Cl6 0.00075 -0.00097 0.00056
Cl7 0.00028 0.00023 -0.00009
Cl8 0.00088 0.00031 -0.00113
Cl9 -0.00034 0.00201 0.00078
Cl10 0.00030 -0.00057 0.00088
Cl11 0.00037 0.00091 -0.00076
Cl12 -0.00081 -0.00143 0.00052
Cl13 0.00012 -0.00084 0.00306
Cl14 0.00106 0.00226 0.00126
Cl15 -0.00009 0.00015 0.00090
Cl16 -0.00029 -0.00017 0.00578
Cl17 -0.00003 0.00015 -0.00019
Cl18 0.00032 -0.00484 -0.00014
Cl19 0.00539 -0.04081 -0.00187
Cl20 -0.00101 0.00286 0.00102
Cl21 0.00013 -0.00084 -0.00064
Cl22 0.00022 0.00723 -0.00338
Cl23 -0.00074 -0.00031 -0.00124
Cl24 -0.00030 0.00052 -0.00047
As1 0.00031 -0.00032 0.00065
As2 0.00025 0.00021 -0.00050
As3 0.00027 -0.00009 -0.00029
As4 0.00026 -0.00084 0.00064
As5 0.00028 0.00025 0.00081
As6 0.00038 -0.00007 0.00016
Ba1 -0.00404 0.00800 -0.00416
Ba2 0.00091 0.00609 -0.00118
Ba3 -0.00010 -0.00156 -0.00150
Ba4 -0.00019 0.00130 -0.00057
Ba5 -0.00025 -0.00488 -0.00100
Ba6 0.00322 0.00842 0.00109
Ba7 0.00046 -0.00080 -0.00044
Ba8 0.00009 0.00205 -0.00101
Ba9 -0.00557 0.01078 0.00342
Ba10 -0.00047 -0.00185 0.00108
Ba11 0.00011 -0.00233 0.00191
Ba12 0.00021 0.00105 -0.00025

Cl19 moved by -0.00011 -0.01500 0.00000; energy -140497.123842
Be1 -0.00020 -0.00006 0.00003
Be2 -0.00074 0.00055 -0.00023
Mg1 -0.00028 -0.00094 -0.00016
Mg2 0.00072 -0.00075 -0.00067
Mg3 -0.00034 0.00003 -0.00094
Mg4 0.00003 -0.00007 -0.00082
Mg5 0.00051 0.00070 0.00039
Mg6 -0.00063 0.00037 -0.00041
Mg7 -0.00072 0.00000 0.00060
Cl1 -0.00013 -0.00029 0.00042
Cl2 -0.00030 -0.00018 0.00034
Cl3 0.00032 -0.00079 0.00077
Cl4 0.00019 -0.00621 0.00221
Cl5 -0.00043 -0.00128 -0.00069
Cl6 -0.00064 0.00127 -0.00084
Cl7 0.00011 -0.00040 0.00000
Cl8 -0.00017 0.00033 0.00148
Cl9 0.00036 -0.00171 -0.00027
Cl10 0.00019 0.00008 0.00059
Cl11 -0.00041 -0.00154 0.00055
Cl12 0.00098 0.00170 -0.00095
Cl13 -0.00023 0.00113 -0.00354
Cl14 -0.00075 -0.00203 -0.00070
Cl15 -0.00001 0.00017 0.00034
Cl16 0.00026 0.00022 -0.00583
Cl17 -0.00011 -0.00031 -0.00063
Cl18 -0.00009 0.00435 -0.00078
Cl19 -0.00622 0.04062 0.00143
Cl20 0.00119 -0.00180 -0.00136
Cl21 -0.00044 -0.00058 0.00113
Cl22 0.00004 -0.00736 0.00348
Cl23 0.00079 -0.00119 0.00152
Cl24 -0.00055 -0.00041 -0.00015
As1 0.00037 0.00025 0.00060
As2 0.00034 -0.00022 -0.00018
As3 0.00036 -0.00043 -0.00033
As4 0.00032 -0.00038 0.00026
As5 0.00026 0.00032 0.00089
As6 0.00035 -0.00003 0.00030
Ba1 0.00399 -0.00598 0.00516
Ba2 -0.00189 -0.00609 0.00186
Ba3 0.00015 -0.00085 0.00052
Ba4 0.00047 -0.00057 0.00087
Ba5 -0.00012 0.00429 0.00008
Ba6 -0.00299 -0.00725 -0.00095
Ba7 0.00021 0.00054 0.00140
Ba8 -0.00034 -0.00055 -0.00060
Ba9 0.00652 -0.01282 -0.00270
Ba10 0.00053 0.00282 -0.00121
Ba11 -0.00111 0.00177 -0.00081
Ba12 0.00029 0.00157 -0.00149

Cl19 moved by 0.00085 0.00014 0.01498; energy -140497.123784
Be1 0.00035 -0.00020 -0.00013
Be2 -0.00042 0.00023 -0.00031
Mg1 -0.00029 -0.00093 -0.00155
Mg2 0.00079 -0.00065 -0.00126
Mg3 -0.00037 0.00032 -0.00160
Mg4 0.00000 -0.00003 -0.00198
Mg5 0.00049 0.00046 -0.00049
Mg6 -0.00061 0.00017 -0.00081
Mg7 -0.00068 -0.00018 -0.00025
Cl1 -0.00004 -0.00099 0.00108
Cl2 -0.00048 0.00035 0.00089
Cl3 -0.00069 -0.00055 -0.00159
Cl4 -0.00032 -0.00246 -0.00131
Cl5 0.00023 0.00104 -0.00055
Cl6 -0.00021 0.00070 0.00024
Cl7 0.00031 -0.00003 0.00087
Cl8 -0.00044 -0.00010 0.00248
Cl9 -0.00021 0.00052 -0.00027
Cl10 0.00024 -0.00025 0.00203
Cl11 0.00075 -0.00095 -0.00178
Cl12 0.00051 0.00085 0.00025
Cl13 -0.00006 0.00322 0.00712
Cl14 0.00059 0.00079 0.00004
Cl15 -0.00025 0.00046 0.00180
Cl16 -0.00054 0.00590 0.01222
Cl17 0.00009 0.00043 0.00034
Cl18 0.00119 0.00003 -0.00523
Cl19 -0.00464 -0.00196 -0.04769
Cl20 -0.00044 0.00134 -0.00023
Cl21 -0.00043 -0.00149 0.00144
Cl22 0.00022 -0.00331 -0.00112
Cl23 0.00121 -0.00203 0.00250
Cl24 -0.00048 0.00007 0.00019
As1 0.00029 -0.00004 0.00193
As2 0.00045 -0.00009 0.00042
As3 0.00028 -0.00026 0.00065
As4 -0.00008 -0.00055 0.00152
As5 0.00023 0.00030 0.00181
As6 0.00006 0.00007 0.00123
Ba1 0.00861 -0.00417 0.01480
Ba2 -0.00358 -0.00183 0.00860
Ba3 -0.00058 -0.00270 -0.00209
Ba4 -0.00078 0.00066 -0.00282
Ba5 -0.00011 0.00036 0.00236
Ba6 0.00160 0.00217 0.00623
Ba7 0.00091 -0.00180 -0.00080
Ba8 0.00041 0.00099 -0.00378
Ba9 -0.00278 0.00296 0.00766
Ba10 0.00015 0.00119 -0.00020
Ba11 -0.00070 0.00016 0.00013
Ba12 0.00028 0.00180 -0.00298

Cl19 moved by -0.00085 -0.00014 -0.01498; energy -140497.123791
Be1 -0.00054 0.00035 0.00013
Be2 -0.00120 0.00084 -0.00017
Mg1 -0.00033 -0.00091 0.00079
Mg2 0.00079 -0.00105 0.00065
Mg3 -0.00009 0.00037 0.00071
Mg4 -0.00006 0.00019 0.00020
Mg5 0.00048 0.00050 0.00087
Mg6 -0.00060 0.00018 0.00037
Mg7 -0.00056 -0.00018 0.00156
Cl1 -0.00048 0.00006 -0.00150
Cl2 -0.00039 0.00019 -0.00020
Cl3 0.00062 0.00085 0.00170
Cl4 0.00030 0.00165 0.00146
Cl5 -0.00026 0.00004 0.00046
Cl6 0.00032 -0.00038 -0.00053
Cl7 0.00008 -0.00014 -0.00096
Cl8 0.00113 0.00073 -0.00212
Cl9 0.00023 -0.00022 0.00075
Cl10 0.00025 -0.00024 -0.00055
Cl11 -0.00080 0.00033 0.00160
Cl12 -0.00034 -0.00060 -0.00066
Cl13 -0.00006 -0.00305 -0.00781
Cl14 -0.00030 -0.00058 0.00050
Cl15 0.00016 -0.00015 -0.00056
Cl16 0.00046 -0.00561 -0.01191
Cl17 -0.00023 -0.00058 -0.00116
Cl18 -0.00098 -0.00052 0.00430
Cl19 0.00550 0.00132 0.04726
Cl20 0.00060 -0.00025 -0.00008
Cl21 0.00013 0.00008 -0.00095
Cl22 0.00003 0.00336 0.00109
Cl23 -0.00118 0.00056 -0.00225
Cl24 -0.00036 0.00004 -0.00082
As1 0.00038 -0.00003 -0.00067
As2 0.00014 0.00007 -0.00111
As3 0.00035 -0.00026 -0.00127
As4 0.00067 -0.00067 -0.00062
As5 0.00031 0.00026 -0.00011
As6 0.00067 -0.00016 -0.00076
Ba1 -0.00916 0.00658 -0.01426
Ba2 0.00233 0.00165 -0.00766
Ba3 0.00064 0.00032 0.00109
Ba4 0.00104 0.00007 0.00311
Ba5 -0.00027 -0.00095 -0.00327
Ba6 -0.00170 -0.00138 -0.00630
Ba7 -0.00023 0.00151 0.00178
Ba8 -0.00067 0.00051 0.00217
Ba9 0.00330 -0.00454 -0.00661
Ba10 -0.00007 -0.00025 0.00003
Ba11 -0.00029 -0.00071 0.00101
Ba12 0.00022 0.00081 0.00124

Cl20 moved by 0.01500 0.00000 0.00000; energy -140497.123808
Be1 -0.00005 0.00005 0.00000
Be2 -0.00075 0.00053 -0.00026
Mg1 -0.00014 -0.00104 -0.00073
Mg2 0.00064 -0.00091 -0.00026
Mg3 -0.00010 0.00019 -0.00040
Mg4 -0.00008 -0.00007 -0.00087
Mg5 0.00048 0.00052 0.00013
Mg6 -0.00057 0.00036 -0.00023
Mg7 -0.00064 -0.00010 0.00063
Cl1 -0.00024 -0.00039 -0.00030
Cl2 0.00055 -0.00070 0.00069
Cl3 -0.00091 0.00031 -0.00023
Cl4 0.00069 -0.00071 -0.00063
Cl5 0.02169 0.00043 0.00059
Cl6 0.00005 0.00007 -0.00025
Cl7 -0.00038 -0.00043 -0.00004
Cl8 0.00034 0.00037 0.00006
Cl9 0.00100 -0.00050 0.00119
Cl10 0.00025 0.00015 0.00080
Cl11 -0.00121 -0.00026 -0.00030
Cl12 -0.00120 0.00085 -0.00008
Cl13 0.00061 0.00057 0.00050
Cl14 -0.00017 -0.00009 0.00051
Cl15 -0.00005 -0.00033 0.00197
Cl16 -0.00003 -0.00009 -0.00017
Cl17 -0.00005 -0.00015 -0.00028
Cl18 -0.00012 -0.00049 -0.00065
Cl19 0.00084 -0.00128 -0.00081
Cl20 -0.04503 -0.00229 -0.00387
Cl21 0.00079 0.00075 0.00084
Cl22 0.00068 0.00064 -0.00021
Cl23 -0.00032 -0.00041 0.00038
Cl24 -0.00044 0.00005 -0.00030
As1 0.00035 -0.00003 0.00075
As2 0.00027 -0.00005 -0.00031
As3 0.00031 -0.00032 -0.00019
As4 0.00024 -0.00054 0.00045
As5 0.00005 0.00033 0.00040
As6 0.00033 -0.00008 0.00035
Ba1 -0.00017 0.00084 0.00049
Ba2 -0.00048 -0.00019 0.00062
Ba3 0.00490 0.00126 -0.00548
Ba4 0.00013 0.00036 0.00020
Ba5 0.00505 -0.00279 0.00554
Ba6 -0.00010 0.00083 0.00047
Ba7 0.00040 0.00009 0.00030
Ba8 0.00001 0.00048 -0.00103
Ba9 0.00536 -0.00593 -0.00277
Ba10 0.00764 0.00914 0.00344
Ba11 -0.00057 -0.00056 0.00060
Ba12 0.00014 0.00156 -0.00126

Cl20 moved by -0.01500 0.00000 0.00000; energy -140497.123806
Be1 -0.00014 0.00010 0.00000
Be2 -0.00088 0.00054 -0.00022
Mg1 -0.00049 -0.00081 -0.00003
Mg2 0.00094 -0.00079 -0.00035
Mg3 -0.00036 0.00050 -0.00048
Mg4 0.00002 0.00022 -0.00091
Mg5 0.00049 0.00044 0.00026
Mg6 -0.00064 -0.00001 -0.00022
Mg7 -0.00060 -0.00025 0.00068
Cl1 -0.00028 -0.00053 -0.00012
Cl2 -0.00142 0.00123 -0.00001
Cl3 0.00085 -0.00002 0.00033
Cl4 -0.00071 -0.00009 0.00077
Cl5 -0.02156 0.00064 -0.00067
Cl6 0.00005 0.00025 -0.00003
Cl7 0.00077 0.00027 -0.00002
Cl8 0.00036 0.00027 0.00029
Cl9 -0.00098 0.00081 -0.00069
Cl10 0.00024 -0.00063 0.00067
Cl11 0.00118 -0.00032 0.00009
Cl12 0.00137 -0.00064 -0.00033
Cl13 -0.00073 -0.00031 -0.00100
Cl14 0.00047 0.00030 0.00004
Cl15 -0.00004 0.00065 -0.00074
Cl16 -0.00001 0.00019 0.00012
Cl17 -0.00009 0.00000 -0.00054
Cl18 0.00035 0.00001 -0.00027
Cl19 -0.00092 0.00094 0.00031
Cl20 0.04517 0.00350 0.00354
Cl21 -0.00110 -0.00217 -0.00036
Cl22 -0.00043 -0.00058 0.00021
Cl23 0.00037 -0.00109 -0.00011
Cl24 -0.00041 0.00005 -0.00033
As1 0.00032 -0.00004 0.00050
As2 0.00032 0.00004 -0.00038
As3 0.00032 -0.00020 -0.00043
As4 0.00035 -0.00068 0.00045
As5 0.00049 0.00023 0.00129
As6 0.00040 -0.00001 0.00012
Ba1 0.00026 0.00115 0.00069
Ba2 -0.00040 0.00024 -0.00008
Ba3 -0.00469 -0.00351 0.00422
Ba4 0.00014 0.00036 0.00009
Ba5 -0.00528 0.00206 -0.00616
Ba6 -0.00008 -0.00019 -0.00056
Ba7 0.00028 -0.00036 0.00067
Ba8 -0.00028 0.00102 -0.00058
Ba9 -0.00512 0.00477 0.00400
Ba10 -0.00783 -0.00860 -0.00378
Ba11 -0.00042 0.00000 0.00052
Ba12 0.00038 0.00106 -0.00048

Cl20 moved by 0.00011 0.01500 0.00000; energy -140497.123830
Be1 -0.00010 -0.00025 -0.00003
Be2 -0.00077 0.00036 -0.00028
Mg1 -0.00037 -0.00047 0.00035
Mg2 0.00065 -0.00069 -0.00030
Mg3 -0.00028 0.00018 -0.00049
Mg4 0.00002 0.00001 -0.00059
Mg5 0.00059 0.00058 0.00024
Mg6 -0.00057 0.00052 -0.00019
Mg7 -0.00099 -0.00036 -0.00033
Cl1 -0.00021 -0.00048 -0.00017
Cl2 0.00050 -0.00111 0.00133
Cl3 0.00015 -0.00072 0.00205
Cl4 0.00039 0.00060 -0.00069
Cl5 0.00047 -0.00392 -0.00025
Cl6 -0.00005 0.00051 -0.00017
Cl7 0.00031 -0.00002 0.00240
Cl8 0.00032 0.00036 0.00034
Cl9 -0.00057 0.00039 -0.00077
Cl10 0.00036 0.00037 0.00037
Cl11 0.00002 0.00661 -0.00321
Cl12 -0.00005 0.00955 -0.00323
Cl13 -0.00031 0.00101 -0.00088
Cl14 0.00034 -0.00009 -0.00046
Cl15 -0.00050 0.00014 -0.00112
Cl16 0.00013 0.00047 -0.00002
Cl17 -0.00010 -0.00002 -0.00055
Cl18 0.00041 0.00136 0.00000
Cl19 -0.00112 0.00216 0.00059
Cl20 -0.00271 -0.04254 0.00095
Cl21 0.00086 0.00196 0.00108
Cl22 -0.00047 -0.00100 0.00061
Cl23 -0.00031 0.00107 0.00062
Cl24 -0.00044 -0.00017 -0.00036
As1 0.00036 0.00020 0.00032
As2 0.00032 -0.00031 -0.00025
As3 0.00032 -0.00024 0.00001
As4 0.00021 -0.00034 0.00040
As5 0.00018 0.00017 0.00038
As6 0.00028 0.00033 0.00044
Ba1 -0.00020 -0.00353 0.00020
Ba2 -0.00053 -0.00041 -0.00067
Ba3 0.00204 0.00466 -0.00271
Ba4 0.00014 0.00009 0.00016
Ba5 -0.00232 0.00542 -0.00310
Ba6 -0.00075 -0.00182 0.00139
Ba7 0.00033 -0.00041 0.00090
Ba8 0.00060 -0.00149 0.00054
Ba9 -0.00402 0.00778 0.00337
Ba10 0.00743 0.01224 0.00334
Ba11 -0.00035 0.00070 0.00038
Ba12 0.00033 0.00059 -0.00192

Cl20 moved by -0.00011 -0.01500 0.00000; energy -140497.123813
Be1 -0.00009 0.00040 0.00003
Be2 -0.00086 0.00071 -0.00021
Mg1 -0.00025 -0.00138 -0.00111
Mg2 0.00093 -0.00101 -0.00030
Mg3 -0.00019 0.00050 -0.00040
Mg4 -0.00008 0.00014 -0.00119
Mg5 0.00038 0.00038 0.00015
Mg6 -0.00064 -0.00017 -0.00026
Mg7 -0.00025 0.00000 0.00164
Cl1 -0.00031 -0.00044 -0.00025
Cl2 -0.00138 0.00166 -0.00065
Cl3 -0.00021 0.00100 -0.00193
Cl4 -0.00041 -0.00138 0.00083
Cl5 -0.00053 0.00499 0.00015
Cl6 0.00015 -0.00020 -0.00010
Cl7 0.00008 -0.00014 -0.00249
Cl8 0.00039 0.00028 0.00002
Cl9 0.00058 -0.00008 0.00126
Cl10 0.00013 -0.00087 0.00110
Cl11 -0.00007 -0.00739 0.00310
Cl12 0.00021 -0.00903 0.00271
Cl13 0.00019 -0.00076 0.00037
Cl14 -0.00003 0.00031 0.00100
Cl15 0.00041 0.00017 0.00236
Cl16 -0.00017 -0.00037 -0.00002
Cl17 -0.00004 -0.00013 -0.00027
Cl18 -0.00019 -0.00186 -0.00092
Cl19 0.00104 -0.00250 -0.00108
Cl20 0.00376 0.04367 -0.00120
Cl21 -0.00118 -0.00339 -0.00060
Cl22 0.00072 0.00104 -0.00061
Cl23 0.00036 -0.00255 -0.00035
Cl24 -0.00041 0.00027 -0.00027
As1 0.00031 -0.00027 0.00094
As2 0.00027 0.00030 -0.00044
As3 0.00031 -0.00028 -0.00063
As4 0.00037 -0.00089 0.00050
As5 0.00036 0.00040 0.00132
As6 0.00045 -0.00042 0.00003
Ba1 0.00025 0.00552 0.00098
Ba2 -0.00035 0.00047 0.00120
Ba3 -0.00191 -0.00701 0.00159
Ba4 0.00013 0.00064 0.00013
Ba5 0.00202 -0.00603 0.00231
Ba6 0.00058 0.00246 -0.00150
Ba7 0.00035 0.00013 0.00007
Ba8 -0.00084 0.00299 -0.00213
Ba9 0.00406 -0.00879 -0.00202
Ba10 -0.00792 -0.01186 -0.00381
Ba11 -0.00065 -0.00125 0.00075
Ba12 0.00017 0.00202 0.00019

Cl20 moved by 0.00085 0.00014 0.01498; energy -140497.123868
Be1 0.00032 0.00003 0.00000
Be2 -0.00062 0.00038 -0.00022
Mg1 -0.00030 -0.00098 -0.00231
Mg2 0.00093 -0.00071 -0.00122
Mg3 -0.00047 0.00044 -0.00154
Mg4 -0.00007 0.00033 -0.00127
Mg5 0.00058 0.00029 -0.00061
Mg6 -0.00053 -0.00007 -0.00139
Mg7 -0.00119 -0.00061 -0.00150
Cl1 -0.00024 -0.00044 0.00103
Cl2 -0.00080 0.00126 0.00069
Cl3 -0.00030 0.00218 0.00510
Cl4 0.00081 -0.00107 -0.00168
Cl5 0.00079 0.00028 -0.00509
Cl6 -0.00007 0.00012 0.00063
Cl7 0.00113 0.00205 0.00431
Cl8 0.00044 0.00058 0.00169
Cl9 0.00134 -0.00119 0.00260
Cl10 0.00025 -0.00055 0.00106
Cl11 -0.00035 -0.00345 -0.00131
Cl12 0.00038 -0.00233 -0.00217
Cl13 -0.00079 -0.00042 -0.00232
Cl14 -0.00010 -0.00064 0.00160
Cl15 0.00095 -0.00153 0.00374
Cl16 0.00014 0.00006 0.00079
Cl17 -0.00011 -0.00017 0.00070
Cl18 0.00040 0.00032 -0.00088
Cl19 -0.00078 0.00097 -0.00032
Cl20 -0.00653 0.00114 -0.03644
Cl21 0.00054 0.00039 -0.00005
Cl22 0.00039 0.00069 0.00083
Cl23 -0.00023 -0.00027 -0.00052
Cl24 -0.00062 0.00009 0.00098
As1 0.00034 -0.00035 0.00155
As2 0.00056 0.00006 0.00092
As3 0.00011 -0.00015 0.00093
As4 0.00011 -0.00070 0.00117
As5 0.00034 0.00019 0.00228
As6 0.00021 0.00023 0.00086
Ba1 -0.00005 0.00149 0.00342
Ba2 -0.00093 -0.00169 -0.00148
Ba3 -0.00347 -0.00310 0.00883
Ba4 0.00013 0.00048 -0.00143
Ba5 0.00434 -0.00250 0.01041
Ba6 0.00009 0.00111 -0.00035
Ba7 0.00032 0.00036 -0.00179
Ba8 -0.00025 0.00167 -0.00066
Ba9 -0.00160 0.00089 0.00730
Ba10 0.00394 0.00495 0.00729
Ba11 -0.00003 -0.00020 -0.00264
Ba12 0.00054 0.00007 -0.00155

Cl20 moved by -0.00085 -0.00014 -0.01498; energy -140497.123874
Be1 -0.00051 0.00012 0.00000
Be2 -0.00100 0.00069 -0.00026
Mg1 -0.00033 -0.00086 0.00156
Mg2 0.00065 -0.00099 0.00061
Mg3 0.00001 0.00024 0.00065
Mg4 0.00001 -0.00018 -0.00051
Mg5 0.00039 0.00067 0.00099
Mg6 -0.00068 0.00043 0.00094
Mg7 -0.00004 0.00026 0.00281
Cl1 -0.00028 -0.00048 -0.00145
Cl2 -0.00006 -0.00074 0.00001
Cl3 0.00023 -0.00183 -0.00487
Cl4 -0.00083 0.00027 0.00180
Cl5 -0.00084 0.00079 0.00497
Cl6 0.00017 0.00020 -0.00091
Cl7 -0.00076 -0.00227 -0.00448
Cl8 0.00026 0.00006 -0.00134
Cl9 -0.00130 0.00147 -0.00208
Cl10 0.00024 0.00007 0.00043
Cl11 0.00031 0.00285 0.00108
Cl12 -0.00021 0.00254 0.00178
Cl13 0.00068 0.00068 0.00183
Cl14 0.00040 0.00085 -0.00105
Cl15 -0.00107 0.00188 -0.00257
Cl16 -0.00018 0.00004 -0.00084
Cl17 -0.00003 0.00001 -0.00152
Cl18 -0.00018 -0.00081 -0.00005
Cl19 0.00072 -0.00134 -0.00019
Cl20 0.00605 0.00003 0.03600
Cl21 -0.00084 -0.00179 0.00055
Cl22 -0.00012 -0.00063 -0.00084
Cl23 0.00027 -0.00121 0.00080
Cl24 -0.00022 0.00001 -0.00160
As1 0.00033 0.00029 -0.00030
As2 0.00003 -0.00007 -0.00161
As3 0.00052 -0.00038 -0.00155
As4 0.00048 -0.00053 -0.00027
As5 0.00020 0.00038 -0.00058
As6 0.00052 -0.00032 -0.00039
Ba1 0.00013 0.00050 -0.00224
Ba2 0.00004 0.00172 0.00202
Ba3 0.00390 0.00097 -0.01032
Ba4 0.00015 0.00024 0.00173
Ba5 -0.00425 0.00160 -0.01071
Ba6 -0.00027 -0.00045 0.00028
Ba7 0.00036 -0.00064 0.00276
Ba8 -0.00001 -0.00018 -0.00097
Ba9 0.00194 -0.00218 -0.00617
Ba10 -0.00398 -0.00418 -0.00746
Ba11 -0.00096 -0.00035 0.00375
Ba12 -0.00004 0.00256 -0.00021

Cl21 moved by 0.01500 0.00000 0.00000; energy -140497.123702
Be1 -0.00050 0.00023 0.00008
Be2 -0.00164 0.00010 -0.00025
Mg1 -0.00043 -0.00065 0.00013
Mg2 0.00097 -0.00054 -0.00025
Mg3 -0.00045 0.00037 -0.00034
Mg4 0.00048 -0.00009 -0.00160
Mg5 0.00107 0.00033 0.00021
Mg6 -0.00077 0.00069 -0.00012
Mg7 -0.00109 -0.00024 0.00097
Cl1 -0.00033 -0.00050 -0.00038
Cl2 -0.00158 -0.00067 0.00012
Cl3 -0.00004 0.00029 0.00018
Cl4 -0.00174 -0.00080 -0.00074
Cl5 -0.00035 0.00090 0.00024
Cl6 0.00010 0.00016 -0.00029
Cl7 0.00076 -0.00051 -0.00072
Cl8 0.00042 0.00031 0.00002
Cl9 0.00003 0.00007 0.00027
Cl10 0.00229 0.00232 0.00301
Cl11 0.00057 -0.00105 0.00027
Cl12 0.00093 0.00042 0.00061
Cl13 -0.00132 0.00050 0.00003
Cl14 0.00014 0.00005 0.00036
Cl15 -0.00009 -0.00114 0.00047
Cl16 -0.00008 0.00008 -0.00013
Cl17 -0.00019 0.00000 -0.00055
Cl18 0.00124 0.00055 -0.00171
Cl19 -0.00044 0.00011 -0.00051
Cl20 0.00103 0.00155 0.00047
Cl21 -0.05893 -0.00068 -0.00086
Cl22 0.00012 0.00012 0.00011
Cl23 0.02118 0.00010 -0.00040
Cl24 -0.00043 -0.00015 -0.00010
As1 0.00007 -0.00027 -0.00016
As2 0.00036 -0.00018 -0.00046
As3 0.00118 -0.00090 0.00161
As4 0.00069 -0.00059 0.00050
As5 0.00031 0.00030 0.00086
As6 0.00074 0.00021 -0.00107
Ba1 0.00952 0.00576 -0.00968
Ba2 -0.00034 -0.00024 0.00059
Ba3 -0.00016 -0.00127 -0.00006
Ba4 0.00018 0.00027 0.00051
Ba5 -0.00030 -0.00003 -0.00093
Ba6 -0.00008 0.00064 -0.00017
Ba7 0.00033 -0.00027 0.00037
Ba8 0.00855 -0.00877 -0.00734
Ba9 0.00024 -0.00131 -0.00016
Ba10 0.00591 0.00876 0.00253
Ba11 -0.00047 -0.00021 0.00056
Ba12 0.01239 -0.00413 0.01387

Cl21 moved by -0.01500 0.00000 0.00000; energy -140497.123707
Be1 0.00032 -0.00008 -0.00008
Be2 0.00003 0.00097 -0.00023
Mg1 -0.00019 -0.00119 -0.00088
Mg2 0.00061 -0.00116 -0.00036
Mg3 -0.00002 0.00032 -0.00054
Mg4 -0.00054 0.00024 -0.00018
Mg5 -0.00010 0.00064 0.00017
Mg6 -0.00044 -0.00034 -0.00033
Mg7 -0.00014 -0.00011 0.00034
Cl1 -0.00019 -0.00042 -0.00004
Cl2 0.00072 0.00117 0.00057
Cl3 -0.00003 0.00001 -0.00006
Cl4 0.00173 -0.00002 0.00081
Cl5 0.00031 0.00018 -0.00034
Cl6 0.00000 0.00015 0.00001
Cl7 -0.00038 0.00033 0.00063
Cl8 0.00028 0.00034 0.00034
Cl9 -0.00002 0.00024 0.00022
Cl10 -0.00181 -0.00284 -0.00157
Cl11 -0.00061 0.00043 -0.00047
Cl12 -0.00076 -0.00017 -0.00105
Cl13 0.00121 -0.00020 -0.00055
Cl14 0.00016 0.00017 0.00019
Cl15 0.00000 0.00144 0.00076
Cl16 0.00004 0.00002 0.00009
Cl17 0.00005 -0.00016 -0.00027
Cl18 -0.00102 -0.00105 0.00080
Cl19 0.00038 -0.00047 0.00001
Cl20 -0.00086 -0.00047 -0.00079
Cl21 0.05859 -0.00059 0.00169
Cl22 0.00014 -0.00007 -0.00011
Cl23 -0.02080 -0.00157 0.00062
Cl24 -0.00042 0.00025 -0.00053
As1 0.00061 0.00020 0.00141
As2 0.00023 0.00017 -0.00022
As3 -0.00056 0.00038 -0.00225
As4 -0.00011 -0.00064 0.00040
As5 0.00023 0.00027 0.00084
As6 -0.00003 -0.00031 0.00154
Ba1 -0.00979 -0.00403 0.01134
Ba2 -0.00055 0.00029 -0.00006
Ba3 0.00020 -0.00111 -0.00092
Ba4 0.00010 0.00045 -0.00022
Ba5 -0.00009 -0.00055 0.00001
Ba6 -0.00008 0.00001 0.00008
Ba7 0.00035 -0.00001 0.00060
Ba8 -0.00860 0.00987 0.00550
Ba9 0.00021 -0.00013 0.00123
Ba10 -0.00572 -0.00748 -0.00256
Ba11 -0.00052 -0.00034 0.00056
Ba12 -0.01215 0.00697 -0.01617

Cl21 moved by 0.00011 0.01500 0.00000; energy -140497.123725
Be1 -0.00010 0.00089 -0.00024
Be2 -0.00078 0.00091 -0.00029
Mg1 -0.00042 -0.00182 -0.00073
Mg2 0.00075 -0.00142 -0.00038
Mg3 0.00015 0.00033 -0.00062
Mg4 0.00006 -0.00027 -0.00269
Mg5 0.00006 0.00054 0.00033
Mg6 -0.00065 -0.00045 -0.00039
Mg7 -0.00044 0.00002 0.00190
Cl1 -0.00022 -0.00036 -0.00006
Cl2 -0.00137 0.00596 -0.00230
Cl3 -0.00017 0.00058 0.00006
Cl4 -0.00041 -0.00041 0.00605
Cl5 -0.00041 0.00255 0.00036
Cl6 0.00008 -0.00008 -0.00013
Cl7 0.00023 0.00031 -0.00104
Cl8 0.00032 0.00044 0.00031
Cl9 0.00010 0.00023 0.00068
Cl10 0.00246 0.00161 0.00452
Cl11 0.00067 -0.00157 0.00054
Cl12 -0.00026 0.00118 -0.00099
Cl13 0.00108 0.00892 -0.00252
Cl14 0.00008 0.00012 0.00045
Cl15 0.00010 0.00234 0.00092
Cl16 -0.00001 -0.00019 -0.00005
Cl17 0.00000 -0.00019 -0.00039
Cl18 0.00075 0.00007 -0.00165
Cl19 -0.00025 -0.00030 -0.00103
Cl20 0.00156 0.00323 0.00084
Cl21 -0.00110 -0.05529 -0.00165
Cl22 0.00022 0.00042 -0.00001
Cl23 -0.00004 -0.00461 0.00020
Cl24 -0.00041 0.00029 -0.00039
As1 0.00044 0.00026 0.00201
As2 0.00033 0.00045 -0.00057
As3 -0.00010 0.00015 -0.00165
As4 0.00053 -0.00116 0.00070
As5 0.00026 0.00094 0.00123
As6 0.00077 -0.00136 -0.00008
Ba1 0.00488 0.00740 -0.00407
Ba2 -0.00042 -0.00027 0.00073
Ba3 0.00008 -0.00546 -0.00110
Ba4 0.00013 0.00070 0.00004
Ba5 0.00003 -0.00103 -0.00144
Ba6 -0.00046 0.00175 -0.00052
Ba7 0.00039 0.00024 0.00047
Ba8 -0.01025 0.01544 0.00664
Ba9 0.00084 -0.00303 0.00188
Ba10 0.00692 0.01480 0.00320
Ba11 -0.00052 -0.00063 0.00051
Ba12 -0.00549 0.00684 -0.00759

Cl21 moved by -0.00011 -0.01500 0.00000; energy -140497.123746
Be1 -0.00009 -0.00075 0.00024
Be2 -0.00084 0.00015 -0.00019
Mg1 -0.00021 -0.00002 -0.00001
Mg2 0.00083 -0.00028 -0.00023
Mg3 -0.00061 0.00035 -0.00027
Mg4 -0.00012 0.00042 0.00092
Mg5 0.00091 0.00043 0.00006
Mg6 -0.00056 0.00082 -0.00006
Mg7 -0.00080 -0.00036 -0.00058
Cl1 -0.00030 -0.00056 -0.00036
Cl2 0.00048 -0.00530 0.00291
Cl3 0.00011 -0.00028 0.00007
Cl4 0.00039 -0.00043 -0.00589
Cl5 0.00036 -0.00148 -0.00045
Cl6 0.00003 0.00040 -0.00015
Cl7 0.00017 -0.00050 0.00093
Cl8 0.00038 0.00021 0.00004
Cl9 -0.00009 0.00007 -0.00019
Cl10 -0.00201 -0.00212 -0.00310
Cl11 -0.00070 0.00094 -0.00074
Cl12 0.00044 -0.00091 0.00057
Cl13 -0.00122 -0.00892 0.00209
Cl14 0.00022 0.00010 0.00010
Cl15 -0.00020 -0.00203 0.00031
Cl16 -0.00003 0.00030 0.00000
Cl17 -0.00014 0.00004 -0.00043
Cl18 -0.00052 -0.00055 0.00072
Cl19 0.00018 -0.00004 0.00052
Cl20 -0.00137 -0.00212 -0.00114
Cl21 -0.00013 0.05396 0.00222
Cl22 0.00004 -0.00036 0.00002
Cl23 0.00005 0.00310 0.00008
Cl24 -0.00044 -0.00019 -0.00023
As1 0.00023 -0.00033 -0.00077
As2 0.00027 -0.00047 -0.00012
As3 0.00073 -0.00068 0.00105
As4 0.00006 -0.00006 0.00020
As5 0.00029 -0.00037 0.00047
As6 -0.00006 0.00127 0.00057
Ba1 -0.00494 -0.00542 0.00541
Ba2 -0.00047 0.00031 -0.00020
Ba3 -0.00002 0.00306 0.00013
Ba4 0.00014 0.00001 0.00025
Ba5 -0.00042 0.00045 0.00050
Ba6 0.00029 -0.00110 0.00043
Ba7 0.00029 -0.00052 0.00049
Ba8 0.01060 -0.01459 -0.00872
Ba9 -0.00041 0.00157 -0.00084
Ba10 -0.00627 -0.01303 -0.00303
Ba11 -0.00047 0.00008 0.00061
Ba12 0.00595 -0.00425 0.00574

Cl21 moved by 0.00085 0.00014 0.01498; energy -140497.123713
Be1 0.00018 -0.00113 -0.00026
Be2 0.00027 -0.00006 -0.00014
Mg1 -0.00030 -0.00114 0.00027
Mg2 0.00059 -0.00080 -0.00099
Mg3 -0.00029 -0.00006 -0.00121
Mg4 0.00009 -0.00043 -0.00136
Mg5 0.00068 0.00093 -0.00077
Mg6 -0.00072 0.00095 -0.00099
Mg7 -0.00070 0.00094 0.00131
Cl1 -0.00014 -0.00043 0.00071
Cl2 -0.00076 -0.00242 -0.00120
Cl3 -0.00019 0.00016 0.00084
Cl4 -0.00102 0.00579 0.01191
Cl5 -0.00026 0.00103 -0.00061
Cl6 0.00015 0.00016 0.00126
Cl7 0.00084 -0.00084 -0.00167
Cl8 0.00032 0.00046 0.00129
Cl9 -0.00003 0.00047 0.00204
Cl10 0.00259 0.00264 0.00207
Cl11 -0.00031 0.00035 0.00023
Cl12 -0.00063 -0.00056 -0.00227
Cl13 -0.00013 -0.00284 -0.00223
Cl14 0.00023 0.00022 0.00148
Cl15 0.00000 0.00082 -0.00033
Cl16 -0.00007 0.00008 0.00130
Cl17 -0.00007 -0.00019 0.00079
Cl18 -0.00084 -0.00148 0.00163
Cl19 0.00019 -0.00105 0.00091
Cl20 0.00075 0.00145 -0.00046
Cl21 -0.00409 -0.00327 -0.05759
Cl22 0.00024 0.00000 0.00075
Cl23 0.00104 -0.00050 -0.00459
Cl24 -0.00059 -0.00012 0.00091
As1 0.00043 0.00054 0.00106
As2 0.00049 -0.00040 0.00014
As3 0.00046 -0.00132 0.00250
As4 -0.00042 0.00008 0.00126
As5 0.00029 0.00052 0.00092
As6 -0.00136 0.00024 0.00298
Ba1 -0.00805 -0.00238 0.01214
Ba2 -0.00043 0.00036 -0.00212
Ba3 0.00019 -0.00077 0.00238
Ba4 0.00005 0.00033 -0.00190
Ba5 0.00063 -0.00220 -0.00199
Ba6 -0.00091 0.00068 -0.00359
Ba7 0.00034 -0.00019 -0.00203
Ba8 -0.00690 0.00806 0.00870
Ba9 0.00003 0.00011 0.00061
Ba10 0.00234 0.00374 0.00580
Ba11 -0.00051 -0.00051 -0.00149
Ba12 0.01629 -0.00603 0.02160

Cl21 moved by -0.00085 -0.00014 -0.01498; energy -140497.123704
Be1 -0.00037 0.00130 0.00027
Be2 -0.00190 0.00113 -0.00035
Mg1 -0.00033 -0.00071 -0.00103
Mg2 0.00099 -0.00091 0.00038
Mg3 -0.00018 0.00075 0.00033
Mg4 -0.00015 0.00059 -0.00043
Mg5 0.00029 0.00003 0.00116
Mg6 -0.00049 -0.00060 0.00054
Mg7 -0.00053 -0.00130 -0.00002
Cl1 -0.00039 -0.00049 -0.00113
Cl2 -0.00010 0.00294 0.00191
Cl3 0.00012 0.00015 -0.00072
Cl4 0.00095 -0.00638 -0.01143
Cl5 0.00023 0.00004 0.00051
Cl6 -0.00005 0.00015 -0.00153
Cl7 -0.00046 0.00068 0.00161
Cl8 0.00038 0.00018 -0.00093
Cl9 0.00004 -0.00017 -0.00154
Cl10 -0.00215 -0.00317 -0.00060
Cl11 0.00026 -0.00096 -0.00044
Cl12 0.00079 0.00082 0.00183
Cl13 0.00001 0.00312 0.00170
Cl14 0.00008 -0.00001 -0.00094
Cl15 -0.00010 -0.00050 0.00157
Cl16 0.00004 0.00002 -0.00135
Cl17 -0.00007 0.00003 -0.00161
Cl18 0.00106 0.00099 -0.00254
Cl19 -0.00026 0.00069 -0.00142
Cl20 -0.00059 -0.00038 0.00013
Cl21 0.00514 0.00156 0.05843
Cl22 0.00002 0.00006 -0.00075
Cl23 -0.00106 -0.00099 0.00487
Cl24 -0.00026 0.00022 -0.00153
As1 0.00025 -0.00061 0.00020
As2 0.00010 0.00039 -0.00083
As3 0.00017 0.00081 -0.00314
As4 0.00101 -0.00131 -0.00036
As5 0.00025 0.00005 0.00078
As6 0.00211 -0.00034 -0.00256
Ba1 0.00763 0.00408 -0.01057
Ba2 -0.00046 -0.00031 0.00266
Ba3 -0.00014 -0.00162 -0.00337
Ba4 0.00022 0.00040 0.00219
Ba5 -0.00100 0.00159 0.00109
Ba6 0.00073 -0.00003 0.00350
Ba7 0.00033 -0.00009 0.00300
Ba8 0.00680 -0.00677 -0.01032
Ba9 0.00041 -0.00155 0.00047
Ba10 -0.00221 -0.00267 -0.00597
Ba11 -0.00048 -0.00005 0.00260
Ba12 -0.01671 0.00915 -0.02432

Cl22 moved by 0.01500 0.00000 0.00000; energy -140497.123819
Be1 -0.00019 0.00008 0.00004
Be2 -0.00088 0.00056 -0.00025
Mg1 -0.00039 -0.00115 -0.00039
Mg2 0.00081 -0.00098 -0.00033
Mg3 -0.00016 0.00029 -0.00028
Mg4 -0.00001 0.00002 -0.00085
Mg5 0.00059 0.00062 0.00015
Mg6 -0.00087 0.00028 0.00012
Mg7 -0.00078 0.00005 0.00060
Cl1 -0.00073 0.00003 0.00010
Cl2 -0.00041 0.00020 0.00045
Cl3 0.02183 0.00052 -0.00044
Cl4 -0.00027 -0.00013 0.00024
Cl5 -0.00106 0.00042 0.00018
Cl6 0.00104 -0.00113 -0.00079
Cl7 0.00022 -0.00015 0.00005
Cl8 0.00090 0.00080 -0.00032
Cl9 -0.00138 -0.00042 0.00009
Cl10 0.00026 -0.00017 0.00063
Cl11 0.00075 0.00064 0.00037
Cl12 0.00098 0.00074 -0.00103
Cl13 -0.00038 0.00032 -0.00049
Cl14 0.00083 -0.00040 -0.00046
Cl15 -0.00005 0.00017 0.00062
Cl16 -0.00046 -0.00046 -0.00032
Cl17 -0.00013 -0.00063 -0.00039
Cl18 0.00085 -0.00006 0.00034
Cl19 -0.00132 -0.00010 -0.00008
Cl20 0.00064 -0.00005 0.00007
Cl21 -0.00016 -0.00061 0.00036
Cl22 -0.04360 0.00508 0.00233
Cl23 0.00001 -0.00064 0.00027
Cl24 -0.00023 0.00051 -0.00149
As1 0.00038 0.00007 0.00050
As2 0.00055 0.00002 0.00031
As3 0.00037 -0.00024 -0.00044
As4 0.00031 -0.00057 0.00031
As5 0.00028 0.00033 0.00082
As6 0.00043 -0.00012 0.00023
Ba1 0.00006 0.00055 0.00005
Ba2 0.00740 -0.00920 -0.00372
Ba3 -0.00002 -0.00096 -0.00054
Ba4 0.00000 0.00017 0.00063
Ba5 0.00462 0.00411 0.00242
Ba6 -0.00026 0.00059 0.00004
Ba7 0.00044 0.00016 0.00069
Ba8 -0.00006 0.00052 -0.00064
Ba9 0.00456 0.00099 -0.00384
Ba10 0.00000 0.00069 -0.00041
Ba11 0.00439 -0.00269 0.00541
Ba12 0.00026 0.00133 -0.00093

Cl22 moved by -0.01500 0.00000 0.00000; energy -140497.123815
Be1 0.00000 0.00007 -0.00004
Be2 -0.00075 0.00051 -0.00023
Mg1 -0.00024 -0.00069 -0.00037
Mg2 0.00078 -0.00073 -0.00027
Mg3 -0.00030 0.00039 -0.00060
Mg4 -0.00005 0.00014 -0.00093
Mg5 0.00039 0.00034 0.00023
Mg6 -0.00034 0.00008 -0.00056
Mg7 -0.00046 -0.00041 0.00071
Cl1 0.00020 -0.00096 -0.00054
Cl2 -0.00046 0.00034 0.00024
Cl3 -0.02173 -0.00022 0.00057
Cl4 0.00025 -0.00067 -0.00011
Cl5 0.00103 0.00067 -0.00024
Cl6 -0.00094 0.00145 0.00052
Cl7 0.00017 -0.00003 -0.00014
Cl8 -0.00020 -0.00016 0.00068
Cl9 0.00140 0.00078 0.00039
Cl10 0.00023 -0.00031 0.00085
Cl11 -0.00080 -0.00126 -0.00057
Cl12 -0.00080 -0.00048 0.00060
Cl13 0.00026 -0.00006 -0.00001
Cl14 -0.00053 0.00061 0.00101
Cl15 -0.00004 0.00015 0.00061
Cl16 0.00043 0.00057 0.00027
Cl17 -0.00002 0.00047 -0.00043
Cl18 -0.00063 -0.00042 -0.00126
Cl19 0.00125 -0.00030 -0.00041
Cl20 -0.00047 0.00114 -0.00039
Cl21 -0.00014 -0.00079 0.00013
Cl22 0.04381 -0.00516 -0.00238
Cl23 0.00003 -0.00085 0.00000
Cl24 -0.00061 -0.00041 0.00087
As1 0.00030 -0.00015 0.00075
As2 0.00004 -0.00003 -0.00099
As3 0.00026 -0.00028 -0.00018
As4 0.00027 -0.00065 0.00059
As5 0.00026 0.00024 0.00087
As6 0.00030 0.00003 0.00023
Ba1 0.00000 0.00143 0.00113
Ba2 -0.00854 0.00967 0.00445
Ba3 0.00007 -0.00142 -0.00045
Ba4 0.00028 0.00055 -0.00035
Ba5 -0.00519 -0.00497 -0.00349
Ba6 0.00010 0.00006 -0.00013
Ba7 0.00023 -0.00044 0.00028
Ba8 -0.00019 0.00097 -0.00096
Ba9 -0.00397 -0.00231 0.00464
Ba10 0.00008 0.00026 0.00026
Ba11 -0.00522 0.00199 -0.00403
Ba12 0.00024 0.00129 -0.00081

Cl22 moved by 0.00011 0.01500 0.00000; energy -140497.123819
Be1 0.00001 -0.00008 -0.00005
Be2 -0.00086 0.00021 -0.00029
Mg1 -0.00018 -0.00054 -0.00029
Mg2 0.00057 -0.00016 -0.00107
Mg3 -0.00032 0.00029 -0.00109
Mg4 0.00002 0.00016 -0.00087
Mg5 0.00051 0.00040 0.00053
Mg6 -0.00062 0.00048 0.00054
Mg7 -0.00062 -0.00040 0.00064
Cl1 0.00023 -0.00112 0.00210
Cl2 -0.00035 0.00033 0.00053
Cl3 -0.00038 -0.00441 -0.00018
Cl4 -0.00034 0.00128 0.00051
Cl5 -0.00022 -0.00037 0.00228
Cl6 -0.00110 0.00265 0.00082
Cl7 0.00015 -0.00007 0.00001
Cl8 -0.00024 -0.00040 0.00135
Cl9 0.00025 0.00956 -0.00264
Cl10 0.00025 -0.00018 0.00062
Cl11 0.00095 0.00188 0.00062
Cl12 0.00057 0.00030 -0.00117
Cl13 -0.00023 -0.00009 -0.00098
Cl14 0.00033 0.00105 -0.00023
Cl15 -0.00005 -0.00007 0.00058
Cl16 0.00047 0.00211 0.00057
Cl17 -0.00015 0.00067 -0.00088
Cl18 -0.00046 0.00078 -0.00139
Cl19 0.00014 0.00721 -0.00372
Cl20 0.00069 -0.00048 0.00048
Cl21 -0.00006 -0.00032 0.00020
Cl22 0.00535 -0.04351 0.00036
Cl23 -0.00013 -0.00035 0.00008
Cl24 0.00019 0.00000 -0.00192
As1 0.00041 -0.00009 0.00091
As2 0.00017 -0.00030 -0.00102
As3 0.00038 0.00002 -0.00063
As4 0.00021 -0.00033 0.00066
As5 0.00013 0.00000 0.00101
As6 0.00027 0.00028 0.00020
Ba1 0.00067 -0.00110 0.00212
Ba2 -0.00885 0.01331 0.00458
Ba3 -0.00016 -0.00027 -0.00075
Ba4 0.00012 -0.00037 -0.00096
Ba5 0.00291 0.00679 0.00134
Ba6 0.00009 -0.00431 -0.00044
Ba7 -0.00031 -0.00233 0.00180
Ba8 -0.00012 0.00048 -0.00039
Ba9 0.00186 0.00492 -0.00117
Ba10 0.00015 -0.00001 -0.00097
Ba11 -0.00257 0.00549 -0.00149
Ba12 0.00025 0.00100 -0.00084

Cl22 moved by -0.00011 -0.01500 0.00000; energy -140497.123819
Be1 -0.00019 0.00024 0.00005
Be2 -0.00077 0.00086 -0.00020
Mg1 -0.00045 -0.00131 -0.00046
Mg2 0.00101 -0.00155 0.00046
Mg3 -0.00015 0.00040 0.00021
Mg4 -0.00008 -0.00001 -0.00091
Mg5 0.00046 0.00056 -0.00014
Mg6 -0.00059 -0.00013 -0.00098
Mg7 -0.00061 0.00004 0.00067
Cl1 -0.00076 0.00018 -0.00253
Cl2 -0.00051 0.00020 0.00016
Cl3 0.00028 0.00471 0.00030
Cl4 0.00032 -0.00207 -0.00038
Cl5 0.00018 0.00146 -0.00236
Cl6 0.00119 -0.00231 -0.00109
Cl7 0.00024 -0.00010 -0.00009
Cl8 0.00093 0.00103 -0.00099
Cl9 -0.00024 -0.00953 0.00323
Cl10 0.00024 -0.00031 0.00085
Cl11 -0.00100 -0.00251 -0.00082
Cl12 -0.00041 -0.00005 0.00075
Cl13 0.00011 0.00034 0.00049
Cl14 -0.00003 -0.00082 0.00079
Cl15 -0.00004 0.00038 0.00066
Cl16 -0.00051 -0.00202 -0.00061
Cl17 0.00001 -0.00082 0.00007
Cl18 0.00068 -0.00128 0.00046
Cl19 -0.00021 -0.00738 0.00312
Cl20 -0.00053 0.00158 -0.00080
Cl21 -0.00025 -0.00109 0.00028
Cl22 -0.00424 0.04345 -0.00049
Cl23 0.00017 -0.00114 0.00019
Cl24 -0.00103 0.00011 0.00129
As1 0.00027 0.00001 0.00034
As2 0.00042 0.00029 0.00033
As3 0.00025 -0.00054 0.00001
As4 0.00038 -0.00089 0.00025
As5 0.00041 0.00057 0.00069
As6 0.00045 -0.00038 0.00027
Ba1 -0.00059 0.00310 -0.00093
Ba2 0.00738 -0.01264 -0.00371
Ba3 0.00021 -0.00211 -0.00023
Ba4 0.00015 0.00110 0.00124
Ba5 -0.00365 -0.00778 -0.00253
Ba6 -0.00027 0.00496 0.00035
Ba7 0.00099 0.00204 -0.00085
Ba8 -0.00014 0.00102 -0.00121
Ba9 -0.00135 -0.00633 0.00211
Ba10 -0.00008 0.00095 0.00083
Ba11 0.00168 -0.00610 0.00277
Ba12 0.00026 0.00162 -0.00090

Cl22 moved by 0.00085 0.00014 0.01498; energy -140497.123890
Be1 0.00004 -0.00013 0.00004
Be2 -0.00047 0.00050 -0.00021
Mg1 -0.00026 -0.00125 -0.00175
Mg2 0.00051 -0.00056 -0.00210
Mg3 -0.00006 0.00005 -0.00143
Mg4 0.00004 -0.00025 -0.00178
Mg5 0.00053 0.00082 -0.00024
Mg6 -0.00059 0.00009 -0.00175
Mg7 -0.00086 0.00007 -0.00056
Cl1 0.00003 0.00091 0.00423
Cl2 -0.00041 0.00075 0.00167
Cl3 0.00167 -0.00010 -0.00504
Cl4 -0.00036 0.00024 -0.00034
Cl5 0.00012 0.00282 0.00572
Cl6 -0.00046 0.00093 -0.00048
Cl7 0.00035 0.00009 0.00125
Cl8 0.00057 0.00087 0.00081
Cl9 -0.00046 -0.00228 -0.00181
Cl10 0.00013 -0.00022 0.00180
Cl11 0.00077 0.00090 -0.00018
Cl12 -0.00094 -0.00106 0.00183
Cl13 0.00012 -0.00059 0.00104
Cl14 0.00100 -0.00058 -0.00188
Cl15 -0.00007 0.00020 0.00196
Cl16 0.00023 0.00044 -0.00069
Cl17 -0.00016 -0.00062 -0.00009
Cl18 -0.00062 -0.00072 -0.00218
Cl19 0.00009 -0.00354 -0.00134
Cl20 -0.00009 0.00110 0.00071
Cl21 -0.00004 -0.00071 0.00100
Cl22 -0.00025 0.00044 -0.03402
Cl23 -0.00012 -0.00075 0.00090
Cl24 -0.00176 -0.00139 0.00238
As1 0.00054 0.00033 0.00163
As2 0.00067 -0.00014 0.00141
As3 0.00032 -0.00069 0.00056
As4 0.00010 -0.00041 0.00088
As5 0.00013 0.00046 0.00216
As6 0.00015 -0.00007 0.00099
Ba1 -0.00019 0.00169 0.00019
Ba2 -0.00408 0.00447 0.00724
Ba3 -0.00060 -0.00107 -0.00367
Ba4 -0.00019 -0.00074 -0.00025
Ba5 0.00155 0.00096 0.00631
Ba6 0.00003 0.00083 0.00275
Ba7 0.00045 0.00076 0.00079
Ba8 -0.00017 0.00119 -0.00303
Ba9 -0.00179 -0.00134 0.00790
Ba10 0.00062 -0.00119 -0.00185
Ba11 0.00410 -0.00274 0.01107
Ba12 0.00016 0.00124 -0.00252

Cl22 moved by -0.00085 -0.00014 -0.01498; energy -140497.123890
Be1 -0.00023 0.00028 -0.00003
Be2 -0.00116 0.00057 -0.00028
Mg1 -0.00036 -0.00060 0.00099
Mg2 0.00107 -0.00114 0.00148
Mg3 -0.00040 0.00063 0.00055
Mg4 -0.00010 0.00040 0.00000
Mg5 0.00044 0.00015 0.00063
Mg6 -0.00063 0.00027 0.00130
Mg7 -0.00038 -0.00042 0.00187
Cl1 -0.00055 -0.00179 -0.00457
Cl2 -0.00045 -0.00022 -0.00099
Cl3 -0.00175 0.00040 0.00517
Cl4 0.00034 -0.00103 0.00048
Cl5 -0.00016 -0.00181 -0.00595
Cl6 0.00057 -0.00063 0.00019
Cl7 0.00004 -0.00026 -0.00133
Cl8 0.00014 -0.00022 -0.00047
Cl9 0.00048 0.00263 0.00228
Cl10 0.00036 -0.00027 -0.00032
Cl11 -0.00081 -0.00151 -0.00001
Cl12 0.00113 0.00133 -0.00227
Cl13 -0.00024 0.00085 -0.00153
Cl14 -0.00069 0.00079 0.00241
Cl15 -0.00002 0.00011 -0.00072
Cl16 -0.00027 -0.00034 0.00063
Cl17 0.00001 0.00046 -0.00073
Cl18 0.00085 0.00023 0.00127
Cl19 -0.00015 0.00317 0.00087
Cl20 0.00026 -0.00003 -0.00102
Cl21 -0.00026 -0.00069 -0.00050
Cl22 -0.00008 -0.00018 0.03404
Cl23 0.00016 -0.00074 -0.00063
Cl24 0.00089 0.00146 -0.00297
As1 0.00014 -0.00040 -0.00038
As2 -0.00007 0.00013 -0.00209
As3 0.00031 0.00016 -0.00118
As4 0.00049 -0.00081 0.00002
As5 0.00041 0.00011 -0.00045
As6 0.00058 -0.00003 -0.00052
Ba1 0.00026 0.00029 0.00097
Ba2 0.00312 -0.00430 -0.00671
Ba3 0.00066 -0.00132 0.00269
Ba4 0.00046 0.00146 0.00056
Ba5 -0.00206 -0.00174 -0.00731
Ba6 -0.00019 -0.00017 -0.00284
Ba7 0.00022 -0.00103 0.00021
Ba8 -0.00008 0.00030 0.00142
Ba9 0.00257 0.00012 -0.00729
Ba10 -0.00056 0.00216 0.00169
Ba11 -0.00466 0.00186 -0.00940
Ba12 0.00035 0.00138 0.00078

Cl23 moved by 0.01500 0.00000 0.00000; energy -140497.123738
Be1 0.00045 0.00008 -0.00012
Be2 -0.00024 0.00077 -0.00024
Mg1 -0.00018 -0.00114 -0.00083
Mg2 0.00062 -0.00110 -0.00031
Mg3 -0.00001 0.00036 -0.00047
Mg4 -0.00033 0.00023 0.00003
Mg5 0.00004 0.00070 0.00032
Mg6 -0.00052 -0.00012 -0.00019
Mg7 -0.00022 -0.00010 0.00034
Cl1 -0.00020 -0.00044 -0.00012
Cl2 0.00051 0.00108 0.00130
Cl3 -0.00004 0.00005 -0.00006
Cl4 0.00061 0.00031 -0.00028
Cl5 0.00088 -0.00055 -0.00067
Cl6 0.00001 0.00016 -0.00010
Cl7 -0.00118 -0.00011 0.00019
Cl8 0.00028 0.00032 0.00026
Cl9 -0.00001 0.00021 0.00016
Cl10 0.00216 -0.00444 -0.00285
Cl11 -0.00160 -0.00033 -0.00030
Cl12 -0.00105 0.00049 -0.00067
Cl13 0.00068 -0.00009 -0.00093
Cl14 0.00018 0.00016 0.00017
Cl15 -0.00030 0.00115 0.00084
Cl16 0.00002 0.00007 0.00008
Cl17 0.00004 -0.00016 -0.00029
Cl18 -0.00025 -0.00047 -0.00025
Cl19 0.00113 -0.00095 0.00089
Cl20 -0.00026 0.00021 -0.00039
Cl21 0.02067 -0.00092 0.00011
Cl22 0.00012 -0.00012 -0.00014
Cl23 -0.05421 0.00354 0.00586
Cl24 -0.00041 0.00014 -0.00046
As1 0.00054 0.00015 0.00135
As2 0.00021 0.00014 -0.00029
As3 -0.00042 -0.00004 -0.00128
As4 0.00007 -0.00073 0.00029
As5 0.00020 0.00018 0.00080
As6 0.00120 -0.00050 0.00123
Ba1 0.00767 -0.00357 0.00988
Ba2 -0.00034 0.00027 0.00004
Ba3 0.00017 -0.00112 -0.00105
Ba4 0.00007 0.00038 -0.00010
Ba5 -0.00021 -0.00048 -0.00003
Ba6 -0.00018 -0.00004 0.00014
Ba7 0.00034 -0.00013 0.00066
Ba8 0.00575 0.00605 0.00192
Ba9 0.00015 -0.00015 0.00121
Ba10 0.00489 -0.00469 -0.00232
Ba11 -0.00051 -0.00028 0.00064
Ba12 0.01300 0.00557 -0.01399

Cl23 moved by -0.01500 0.00000 0.00000; energy -140497.123738
Be1 -0.00064 0.00007 0.00012
Be2 -0.00138 0.00031 -0.00025
Mg1 -0.00045 -0.00071 0.00008
Mg2 0.00096 -0.00061 -0.00030
Mg3 -0.00046 0.00032 -0.00041
Mg4 0.00027 -0.00008 -0.00181
Mg5 0.00093 0.00027 0.00006
Mg6 -0.00069 0.00048 -0.00025
Mg7 -0.00102 -0.00026 0.00096
Cl1 -0.00032 -0.00048 -0.00030
Cl2 -0.00138 -0.00053 -0.00061
Cl3 -0.00003 0.00025 0.00018
Cl4 -0.00063 -0.00111 0.00042
Cl5 -0.00093 0.00163 0.00058
Cl6 0.00010 0.00015 -0.00018
Cl7 0.00156 -0.00011 -0.00024
Cl8 0.00042 0.00033 0.00009
Cl9 0.00003 0.00010 0.00034
Cl10 -0.00168 0.00391 0.00429
Cl11 0.00156 -0.00031 0.00004
Cl12 0.00122 -0.00019 0.00023
Cl13 -0.00079 0.00035 0.00043
Cl14 0.00013 0.00005 0.00037
Cl15 0.00021 -0.00085 0.00039
Cl16 -0.00006 0.00003 -0.00013
Cl17 -0.00018 0.00000 -0.00053
Cl18 0.00047 -0.00002 -0.00067
Cl19 -0.00118 0.00059 -0.00139
Cl20 0.00043 0.00087 0.00007
Cl21 -0.02132 -0.00053 0.00040
Cl22 0.00013 0.00017 0.00014
Cl23 0.05431 -0.00493 -0.00527
Cl24 -0.00044 -0.00004 -0.00017
As1 0.00013 -0.00022 -0.00010
As2 0.00038 -0.00015 -0.00039
As3 0.00104 -0.00048 0.00064
As4 0.00052 -0.00049 0.00061
As5 0.00035 0.00038 0.00090
As6 -0.00046 0.00041 -0.00076
Ba1 -0.00738 0.00535 -0.00832
Ba2 -0.00054 -0.00022 0.00049
Ba3 -0.00010 -0.00127 0.00007
Ba4 0.00020 0.00034 0.00039
Ba5 -0.00016 -0.00011 -0.00088
Ba6 0.00000 0.00068 -0.00023
Ba7 0.00034 -0.00015 0.00031
Ba8 -0.00621 -0.00487 -0.00369
Ba9 0.00027 -0.00130 -0.00014
Ba10 -0.00501 0.00596 0.00230
Ba11 -0.00048 -0.00027 0.00048
Ba12 -0.01203 -0.00273 0.01166

Cl23 moved by 0.00011 0.01500 0.00000; energy -140497.123779
Be1 -0.00013 0.00097 -0.00019
Be2 -0.00078 0.00090 -0.00010
Mg1 -0.00010 -0.00213 -0.00035
Mg2 0.00070 -0.00142 -0.00040
Mg3 0.00027 0.00030 -0.00058
Mg4 -0.00023 -0.00031 -0.00319
Mg5 0.00012 0.00050 0.00026
Mg6 -0.00068 -0.00031 -0.00025
Mg7 0.00033 0.00051 0.00322
Cl1 -0.00022 -0.00034 -0.00014
Cl2 -0.00077 0.00107 -0.00037
Cl3 -0.00012 0.00052 0.00005
Cl4 -0.00066 -0.00165 0.00067
Cl5 -0.00107 0.00287 0.00092
Cl6 0.00007 -0.00006 -0.00016
Cl7 -0.00025 0.00791 -0.00624
Cl8 0.00031 0.00044 0.00033
Cl9 0.00008 0.00014 0.00041
Cl10 -0.00411 0.00446 0.00699
Cl11 -0.00008 -0.00096 0.00445
Cl12 -0.00030 0.00639 -0.00238
Cl13 0.00025 0.00115 -0.00096
Cl14 0.00008 0.00017 0.00060
Cl15 -0.00044 0.00226 0.00104
Cl16 -0.00003 -0.00018 -0.00005
Cl17 0.00000 -0.00020 -0.00043
Cl18 0.00035 -0.00035 -0.00121
Cl19 -0.00083 0.00027 -0.00150
Cl20 0.00042 0.00234 0.00028
Cl21 0.00085 -0.00456 0.00048
Cl22 0.00023 0.00042 -0.00001
Cl23 0.00420 -0.04803 0.00177
Cl24 -0.00040 0.00022 -0.00035
As1 0.00006 0.00024 0.00223
As2 0.00019 0.00048 -0.00070
As3 0.00014 -0.00024 -0.00125
As4 0.00048 -0.00113 0.00065
As5 0.00043 0.00107 0.00112
As6 0.00081 -0.00145 -0.00025
Ba1 -0.00397 0.00775 -0.00448
Ba2 -0.00047 -0.00026 0.00075
Ba3 0.00020 -0.00536 -0.00106
Ba4 0.00010 0.00070 0.00008
Ba5 -0.00038 -0.00092 -0.00143
Ba6 0.00023 0.00164 -0.00045
Ba7 0.00034 0.00017 0.00051
Ba8 0.00624 0.01121 0.00252
Ba9 -0.00036 -0.00288 0.00161
Ba10 -0.00490 0.00975 0.00227
Ba11 -0.00047 -0.00059 0.00058
Ba12 0.00425 0.00650 -0.00530

Cl23 moved by -0.00011 -0.01500 0.00000; energy -140497.123801
Be1 -0.00006 -0.00083 0.00019
Be2 -0.00083 0.00017 -0.00038
Mg1 -0.00052 0.00028 -0.00039
Mg2 0.00088 -0.00029 -0.00020
Mg3 -0.00074 0.00039 -0.00030
Mg4 0.00018 0.00045 0.00142
Mg5 0.00085 0.00047 0.00012
Mg6 -0.00053 0.00068 -0.00020
Mg7 -0.00156 -0.00084 -0.00190
Cl1 -0.00030 -0.00058 -0.00028
Cl2 -0.00011 -0.00056 0.00104
Cl3 0.00005 -0.00022 0.00008
Cl4 0.00063 0.00084 -0.00054
Cl5 0.00102 -0.00178 -0.00100
Cl6 0.00004 0.00038 -0.00012
Cl7 0.00063 -0.00785 0.00598
Cl8 0.00039 0.00020 0.00002
Cl9 -0.00006 0.00016 0.00009
Cl10 0.00469 -0.00504 -0.00563
Cl11 0.00003 0.00031 -0.00465
Cl12 0.00047 -0.00629 0.00201
Cl13 -0.00037 -0.00088 0.00047
Cl14 0.00022 0.00004 -0.00005
Cl15 0.00035 -0.00195 0.00019
Cl16 -0.00001 0.00028 0.00000
Cl17 -0.00015 0.00004 -0.00038
Cl18 -0.00012 -0.00013 0.00028
Cl19 0.00076 -0.00061 0.00099
Cl20 -0.00025 -0.00126 -0.00059
Cl21 -0.00113 0.00316 0.00001
Cl22 0.00002 -0.00037 0.00002
Cl23 -0.00347 0.04668 -0.00136
Cl24 -0.00045 -0.00012 -0.00028
As1 0.00062 -0.00030 -0.00099
As2 0.00040 -0.00050 0.00001
As3 0.00050 -0.00029 0.00064
As4 0.00011 -0.00008 0.00025
As5 0.00011 -0.00051 0.00058
As6 -0.00008 0.00136 0.00074
Ba1 0.00416 -0.00580 0.00585
Ba2 -0.00042 0.00030 -0.00022
Ba3 -0.00016 0.00297 0.00009
Ba4 0.00017 0.00002 0.00021
Ba5 0.00001 0.00034 0.00050
Ba6 -0.00041 -0.00099 0.00036
Ba7 0.00034 -0.00045 0.00046
Ba8 -0.00699 -0.01030 -0.00444
Ba9 0.00081 0.00142 -0.00057
Ba10 0.00453 -0.00828 -0.00217
Ba11 -0.00052 0.00004 0.00054
Ba12 -0.00372 -0.00390 0.00349

Cl23 moved by 0.00085 0.00014 0.01498; energy -140497.123775
Be1 0.00030 -0.00111 -0.00026
Be2 0.00004 0.00036 -0.00081
Mg1 -0.00037 -0.00104 0.00016
Mg2 0.00057 -0.00086 -0.00100
Mg3 -0.00025 -0.00006 -0.00122
Mg4 -0.00012 -0.00035 -0.00163
Mg5 0.00049 0.00134 -0.00080
Mg6 -0.00059 0.00064 -0.00107
Mg7 -0.00083 0.00098 0.00048
Cl1 -0.00013 -0.00041 0.00073
Cl2 -0.00124 -0.00082 -0.00161
Cl3 -0.00015 0.00014 0.00077
Cl4 0.00043 0.00033 0.00034
Cl5 -0.00048 0.00128 -0.00039
Cl6 0.00009 0.00012 0.00123
Cl7 0.00018 -0.00447 0.00002
Cl8 0.00031 0.00047 0.00131
Cl9 -0.00004 0.00030 0.00143
Cl10 -0.00292 0.00456 0.00299
Cl11 -0.00030 0.00436 0.01032
Cl12 -0.00027 -0.00257 -0.00190
Cl13 0.00066 -0.00048 -0.00239
Cl14 0.00020 0.00040 0.00193
Cl15 -0.00022 0.00052 -0.00033
Cl16 -0.00010 0.00006 0.00137
Cl17 -0.00007 -0.00026 0.00090
Cl18 -0.00017 -0.00112 0.00074
Cl19 0.00135 -0.00161 0.00212
Cl20 0.00031 0.00102 -0.00085
Cl21 0.00057 -0.00068 -0.00446
Cl22 0.00026 -0.00003 0.00075
Cl23 0.00196 0.00067 -0.04968
Cl24 -0.00054 0.00001 0.00073
As1 0.00029 0.00055 0.00111
As2 0.00054 -0.00038 0.00022
As3 0.00054 -0.00091 0.00116
As4 -0.00026 -0.00008 0.00142
As5 0.00029 0.00048 0.00100
As6 0.00072 0.00017 0.00316
Ba1 0.00775 -0.00356 0.01387
Ba2 -0.00034 0.00038 -0.00215
Ba3 0.00003 -0.00078 0.00242
Ba4 0.00007 0.00026 -0.00204
Ba5 -0.00097 -0.00214 -0.00190
Ba6 0.00074 0.00065 -0.00345
Ba7 0.00020 -0.00007 -0.00191
Ba8 0.00407 0.00517 0.00690
Ba9 0.00040 0.00013 0.00075
Ba10 -0.00125 0.00185 0.00577
Ba11 -0.00039 -0.00051 -0.00145
Ba12 -0.01135 -0.00290 0.01522

Cl23 moved by -0.00085 -0.00014 -0.01498; energy -140497.123773
Be1 -0.00050 0.00127 0.00027
Be2 -0.00167 0.00071 0.00033
Mg1 -0.00025 -0.00080 -0.00092
Mg2 0.00101 -0.00085 0.00039
Mg3 -0.00022 0.00075 0.00033
Mg4 0.00007 0.00050 -0.00016
Mg5 0.00048 -0.00039 0.00119
Mg6 -0.00061 -0.00029 0.00062
Mg7 -0.00041 -0.00135 0.00080
Cl1 -0.00039 -0.00052 -0.00115
Cl2 0.00038 0.00135 0.00231
Cl3 0.00008 0.00016 -0.00065
Cl4 -0.00044 -0.00111 -0.00023
Cl5 0.00045 -0.00022 0.00029
Cl6 0.00002 0.00019 -0.00150
Cl7 0.00022 0.00433 -0.00008
Cl8 0.00039 0.00017 -0.00095
Cl9 0.00006 0.00001 -0.00094
Cl10 0.00345 -0.00512 -0.00151
Cl11 0.00026 -0.00483 -0.01022
Cl12 0.00044 0.00284 0.00145
Cl13 -0.00078 0.00073 0.00188
Cl14 0.00010 -0.00019 -0.00138
Cl15 0.00012 -0.00021 0.00157
Cl16 0.00006 0.00004 -0.00141
Cl17 -0.00007 0.00011 -0.00172
Cl18 0.00040 0.00063 -0.00166
Cl19 -0.00139 0.00125 -0.00260
Cl20 -0.00015 0.00006 0.00052
Cl21 -0.00082 -0.00072 0.00495
Cl22 -0.00001 0.00009 -0.00075
Cl23 -0.00306 -0.00201 0.04964
Cl24 -0.00031 0.00010 -0.00135
As1 0.00038 -0.00062 0.00016
As2 0.00006 0.00037 -0.00090
As3 0.00009 0.00039 -0.00178
As4 0.00086 -0.00115 -0.00051
As5 0.00026 0.00009 0.00071
As6 -0.00001 -0.00027 -0.00274
Ba1 -0.00712 0.00513 -0.01210
Ba2 -0.00055 -0.00033 0.00268
Ba3 0.00002 -0.00160 -0.00341
Ba4 0.00021 0.00047 0.00234
Ba5 0.00058 0.00154 0.00100
Ba6 -0.00090 0.00000 0.00335
Ba7 0.00048 -0.00021 0.00288
Ba8 -0.00444 -0.00386 -0.00854
Ba9 0.00003 -0.00156 0.00033
Ba10 0.00127 -0.00081 -0.00592
Ba11 -0.00061 -0.00004 0.00257
Ba12 0.01248 0.00577 -0.01747

Cl24 moved by 0.01500 0.00000 0.00000; energy -140497.124005
Be1 0.00002 0.00012 -0.00004
Be2 -0.00077 0.00051 0.00015
Mg1 0.00059 -0.00024 0.00013
Mg2 -0.00067 -0.00061 -0.00286
Mg3 0.00030 0.00074 -0.00009
Mg4 -0.00010 0.00012 -0.00091
Mg5 0.00006 -0.00013 -0.00136
Mg6 0.00731 0.00036 -0.01136
Mg7 0.00018 -0.00083 0.00114
Cl1 0.00272 0.00660 0.00138
Cl2 -0.00034 0.00034 -0.00010
Cl3 0.00063 0.00029 0.00000
Cl4 0.00001 -0.00051 -0.00031
Cl5 -0.00002 0.00049 -0.00033
Cl6 0.00004 -0.00004 -0.00008
Cl7 0.00013 -0.00005 -0.00018
Cl8 0.00248 -0.00360 -0.00009
Cl9 0.00135 -0.00327 -0.00370
Cl10 0.00029 -0.00023 0.00066
Cl11 -0.00006 -0.00028 -0.00007
Cl12 0.00010 0.00013 -0.00040
Cl13 -0.00006 0.00013 -0.00041
Cl14 0.00226 0.00203 0.00320
Cl15 -0.00017 0.00000 0.00040
Cl16 -0.00029 0.00040 0.00027
Cl17 0.00063 -0.00087 0.00021
Cl18 0.00014 -0.00023 -0.00054
Cl19 -0.00004 -0.00005 -0.00031
Cl20 0.00007 0.00053 -0.00036
Cl21 -0.00016 -0.00068 0.00008
Cl22 0.00031 0.00064 -0.00135
Cl23 0.00004 -0.00072 0.00002
Cl24 -0.01828 -0.00299 0.01818
As1 0.00047 -0.00036 0.00080
As2 0.00379 -0.00041 -0.00305
As3 -0.00123 -0.00039 -0.00032
As4 0.00016 -0.00057 0.00056
As5 0.00008 0.00015 0.00110
As6 -0.00006 0.00018 0.00024
Ba1 0.00011 0.00100 0.00087
Ba2 0.00052 -0.00033 -0.00003
Ba3 -0.00002 -0.00108 -0.00014
Ba4 -0.00051 0.00031 -0.00020
Ba5 0.00074 -0.00013 -0.00002
Ba6 -0.00091 0.00054 0.00000
Ba7 0.00305 0.00120 -0.00042
Ba8 -0.00012 0.00078 -0.00059
Ba9 -0.00002 -0.00087 0.00103
Ba10 0.00002 0.00046 0.00035
Ba11 -0.00489 0.00025 -0.00039
Ba12 0.00013 0.00114 -0.00076

Cl24 moved by -0.01500 0.00000 0.00000; energy -140497.124021
Be1 -0.00022 0.00003 0.00004
Be2 -0.00089 0.00054 -0.00065
Mg1 -0.00124 -0.00162 -0.00088
Mg2 0.00227 -0.00111 0.00223
Mg3 -0.00078 -0.00005 -0.00081
Mg4 0.00005 0.00004 -0.00087
Mg5 0.00092 0.00111 0.00172
Mg6 -0.00840 0.00001 0.01104
Mg7 -0.00144 0.00050 0.00018
Cl1 -0.00324 -0.00741 -0.00178
Cl2 -0.00053 0.00018 0.00078
Cl3 -0.00068 0.00003 0.00010
Cl4 -0.00003 -0.00029 0.00044
Cl5 -0.00001 0.00058 0.00022
Cl6 0.00008 0.00036 -0.00019
Cl7 0.00026 -0.00012 0.00008
Cl8 -0.00178 0.00432 0.00046
Cl9 -0.00135 0.00353 0.00415
Cl10 0.00020 -0.00026 0.00081
Cl11 0.00002 -0.00034 -0.00014
Cl12 0.00007 0.00012 -0.00003
Cl13 -0.00006 0.00012 -0.00010
Cl14 -0.00195 -0.00188 -0.00270
Cl15 0.00007 0.00032 0.00083
Cl16 0.00025 -0.00029 -0.00031
Cl17 -0.00076 0.00068 -0.00102
Cl18 0.00008 -0.00025 -0.00038
Cl19 -0.00003 -0.00030 -0.00019
Cl20 0.00010 0.00055 0.00004
Cl21 -0.00015 -0.00072 0.00040
Cl22 -0.00007 -0.00058 0.00133
Cl23 0.00000 -0.00077 0.00025
Cl24 0.01684 0.00283 -0.01865
As1 0.00020 0.00029 0.00046
As2 -0.00320 0.00040 0.00245
As3 0.00188 -0.00007 -0.00037
As4 0.00043 -0.00064 0.00035
As5 0.00046 0.00040 0.00058
As6 0.00080 -0.00028 0.00023
Ba1 -0.00004 0.00098 0.00032
Ba2 -0.00141 0.00037 0.00055
Ba3 0.00007 -0.00131 -0.00083
Ba4 0.00079 0.00041 0.00048
Ba5 -0.00113 -0.00045 -0.00088
Ba6 0.00073 0.00012 -0.00009
Ba7 -0.00235 -0.00143 0.00135
Ba8 -0.00014 0.00071 -0.00101
Ba9 0.00046 -0.00058 0.00005
Ba10 0.00006 0.00050 -0.00048
Ba11 0.00435 -0.00077 0.00142
Ba12 0.00038 0.00148 -0.00097

Cl24 moved by 0.00011 0.01500 0.00000; energy -140497.123796
Be1 -0.00043 -0.00051 0.00002
Be2 -0.00201 -0.00122 -0.00095
Mg1 0.00056 -0.00071 -0.00048
Mg2 -0.00070 -0.00073 -0.00248
Mg3 0.00001 -0.00139 -0.00220
Mg4 0.00002 -0.00123 -0.00062
Mg5 0.00150 0.00135 0.00103
Mg6 0.00001 0.00478 -0.00087
Mg7 -0.00197 0.00092 0.00090
Cl1 0.00610 0.01004 0.00207
Cl2 -0.00047 -0.00012 0.00033
Cl3 -0.00027 -0.00003 -0.00086
Cl4 0.00008 -0.00038 0.00043
Cl5 -0.00003 0.00030 -0.00003
Cl6 0.00116 0.00209 0.00031
Cl7 0.00031 -0.00050 -0.00031
Cl8 -0.00308 0.00613 0.00123
Cl9 -0.00265 0.00186 0.00453
Cl10 0.00026 0.00048 0.00089
Cl11 -0.00011 -0.00031 0.00020
Cl12 0.00013 0.00027 -0.00018
Cl13 -0.00009 0.00028 -0.00021
Cl14 0.00220 0.00049 0.00273
Cl15 -0.00030 0.00012 0.00092
Cl16 -0.00094 0.00198 0.00044
Cl17 -0.00074 0.00034 -0.00099
Cl18 -0.00006 0.00023 -0.00049
Cl19 0.00011 0.00029 -0.00025
Cl20 0.00008 0.00032 -0.00012
Cl21 -0.00035 -0.00046 0.00008
Cl22 0.00059 -0.00003 -0.00146
Cl23 0.00011 -0.00058 0.00008
Cl24 -0.00351 -0.04637 -0.00385
As1 0.00060 0.00084 0.00111
As2 0.00024 -0.00178 0.00024
As3 0.00122 0.00307 -0.00600
As4 0.00025 0.00108 0.00010
As5 0.00013 0.00150 0.00355
As6 0.00099 0.00048 0.00023
Ba1 0.00001 0.00055 0.00051
Ba2 -0.00036 -0.00318 0.00233
Ba3 -0.00006 -0.00088 -0.00116
Ba4 0.00009 -0.00283 0.00046
Ba5 -0.00023 0.00118 -0.00097
Ba6 0.00001 -0.00070 -0.00082
Ba7 0.00167 0.01741 -0.00067
Ba8 -0.00010 0.00018 -0.00097
Ba9 0.00017 -0.00100 0.00099
Ba10 0.00002 0.00080 -0.00022
Ba11 -0.00068 0.00445 0.00179
Ba12 0.00046 0.00114 -0.00034

Cl24 moved by -0.00011 -0.01500 0.00000; energy -140497.123789
Be1 0.00024 0.00066 -0.00003
Be2 0.00038 0.00228 0.00046
Mg1 -0.00119 -0.00112 -0.00026
Mg2 0.00228 -0.00094 0.00187
Mg3 -0.00047 0.00209 0.00130
Mg4 -0.00008 0.00140 -0.00116
Mg5 -0.00053 -0.00041 -0.00065
Mg6 -0.00116 -0.00446 0.00016
Mg7 0.00074 -0.00129 0.00042
Cl1 -0.00640 -0.01067 -0.00243
Cl2 -0.00039 0.00066 0.00035
Cl3 0.00019 0.00032 0.00099
Cl4 -0.00010 -0.00042 -0.00030
Cl5 -0.00001 0.00077 -0.00007
Cl6 -0.00108 -0.00180 -0.00060
Cl7 0.00007 0.00033 0.00022
Cl8 0.00366 -0.00536 -0.00085
Cl9 0.00271 -0.00157 -0.00410
Cl10 0.00023 -0.00097 0.00059
Cl11 0.00007 -0.00031 -0.00040
Cl12 0.00004 -0.00002 -0.00025
Cl13 -0.00003 -0.00002 -0.00030
Cl14 -0.00193 -0.00027 -0.00221
Cl15 0.00020 0.00019 0.00031
Cl16 0.00092 -0.00190 -0.00050
Cl17 0.00061 -0.00049 0.00018
Cl18 0.00029 -0.00072 -0.00043
Cl19 -0.00017 -0.00064 -0.00026
Cl20 0.00008 0.00076 -0.00021
Cl21 0.00005 -0.00095 0.00041
Cl22 -0.00033 0.00007 0.00147
Cl23 -0.00007 -0.00091 0.00019
Cl24 0.00258 0.04760 0.00360
As1 0.00007 -0.00092 0.00016
As2 0.00036 0.00176 -0.00096
As3 -0.00058 -0.00357 0.00542
As4 0.00034 -0.00230 0.00083
As5 0.00041 -0.00095 -0.00185
As6 -0.00026 -0.00057 0.00023
Ba1 0.00006 0.00144 0.00068
Ba2 -0.00053 0.00325 -0.00178
Ba3 0.00011 -0.00151 0.00018
Ba4 0.00018 0.00356 -0.00020
Ba5 -0.00015 -0.00177 0.00005
Ba6 -0.00018 0.00134 0.00074
Ba7 -0.00112 -0.01913 0.00159
Ba8 -0.00016 0.00132 -0.00063
Ba9 0.00026 -0.00044 0.00008
Ba10 0.00005 0.00016 0.00008
Ba11 -0.00033 -0.00501 -0.00071
Ba12 0.00004 0.00147 -0.00139

Cl24 moved by 0.00085 0.00014 0.01498; energy -140497.123536
Be1 -0.00035 0.00038 0.00008
Be2 0.00136 0.00271 0.00113
Mg1 0.00047 -0.00121 -0.00142
Mg2 -0.00011 -0.00270 0.00146
Mg3 0.00060 -0.00007 0.00180
Mg4 -0.00050 -0.00119 -0.00077
Mg5 -0.00059 0.00150 0.00194
Mg6 -0.01437 0.00222 0.05796
Mg7 0.00023 -0.00040 -0.00088
Cl1 0.00016 0.00047 -0.00329
Cl2 -0.00025 0.00044 0.00131
Cl3 0.00061 -0.00093 0.00170
Cl4 -0.00009 -0.00009 0.00130
Cl5 -0.00006 0.00051 0.00124
Cl6 0.00030 0.00057 -0.00118
Cl7 0.00014 0.00005 0.00094
Cl8 0.00031 -0.00068 -0.00257
Cl9 -0.00383 0.00622 0.00560
Cl10 0.00028 0.00029 0.00151
Cl11 0.00006 -0.00003 0.00101
Cl12 0.00000 0.00005 0.00083
Cl13 0.00001 0.00006 0.00078
Cl14 0.00278 0.00404 0.00308
Cl15 -0.00030 0.00030 0.00154
Cl16 -0.00027 0.00046 -0.00105
Cl17 0.00009 0.00009 -0.00242
Cl18 -0.00007 -0.00032 0.00003
Cl19 0.00015 -0.00033 0.00024
Cl20 0.00010 0.00049 0.00112
Cl21 0.00006 -0.00079 0.00144
Cl22 -0.00102 -0.00152 0.00264
Cl23 -0.00012 -0.00078 0.00118
Cl24 0.01760 -0.00441 -0.08257
As1 0.00026 0.00041 0.00010
As2 -0.00170 0.00015 0.00025
As3 -0.00136 -0.00796 0.00530
As4 0.00025 -0.00103 -0.00132
As5 0.00026 0.00291 0.00336
As6 -0.00048 -0.00074 0.00027
Ba1 0.00002 0.00077 -0.00131
Ba2 -0.00062 0.00309 0.00096
Ba3 -0.00012 -0.00113 -0.00296
Ba4 0.00009 0.00028 0.00271
Ba5 -0.00044 -0.00062 -0.00464
Ba6 0.00011 -0.00183 -0.00064
Ba7 0.00030 -0.00327 0.00680
Ba8 -0.00008 0.00079 -0.00231
Ba9 0.00033 -0.00004 -0.00199
Ba10 0.00004 0.00036 -0.00236
Ba11 -0.00026 0.00095 0.00472
Ba12 0.00001 0.00149 -0.00262

Cl24 moved by -0.00085 -0.00014 -0.01498; energy -140497.123566
Be1 0.00015 -0.00023 -0.00008
Be2 -0.00298 -0.00164 -0.00160
Mg1 -0.00108 -0.00063 0.00068
Mg2 0.00168 0.00100 -0.00206
Mg3 -0.00106 0.00076 -0.00267
Mg4 0.00044 0.00133 -0.00100
Mg5 0.00156 -0.00054 -0.00153
Mg6 0.01184 -0.00162 -0.05431
Mg7 -0.00146 0.00004 0.00220
Cl1 -0.00070 -0.00144 0.00285
Cl2 -0.00061 0.00009 -0.00063
Cl3 -0.00070 0.00125 -0.00159
Cl4 0.00007 -0.00071 -0.00117
Cl5 0.00002 0.00056 -0.00134
Cl6 -0.00018 -0.00024 0.00092
Cl7 0.00025 -0.00023 -0.00104
Cl8 0.00040 0.00130 0.00292
Cl9 0.00395 -0.00606 -0.00519
Cl10 0.00021 -0.00077 -0.00004
Cl11 -0.00010 -0.00058 -0.00121
Cl12 0.00017 0.00021 -0.00126
Cl13 -0.00013 0.00020 -0.00128
Cl14 -0.00254 -0.00389 -0.00256
Cl15 0.00020 0.00001 -0.00031
Cl16 0.00022 -0.00034 0.00102
Cl17 -0.00024 -0.00024 0.00160
Cl18 0.00030 -0.00016 -0.00094
Cl19 -0.00022 -0.00002 -0.00074
Cl20 0.00007 0.00059 -0.00144
Cl21 -0.00037 -0.00062 -0.00095
Cl22 0.00131 0.00161 -0.00269
Cl23 0.00017 -0.00071 -0.00091
Cl24 -0.01716 0.00449 0.07798
As1 0.00041 -0.00048 0.00115
As2 0.00228 -0.00017 -0.00094
As3 0.00198 0.00734 -0.00585
As4 0.00034 -0.00019 0.00221
As5 0.00029 -0.00231 -0.00162
As6 0.00120 0.00065 0.00019
Ba1 0.00004 0.00122 0.00249
Ba2 -0.00027 -0.00307 -0.00044
Ba3 0.00017 -0.00125 0.00198
Ba4 0.00018 0.00044 -0.00241
Ba5 0.00006 0.00005 0.00375
Ba6 -0.00029 0.00249 0.00054
Ba7 0.00038 0.00306 -0.00586
Ba8 -0.00017 0.00070 0.00071
Ba9 0.00010 -0.00141 0.00306
Ba10 0.00004 0.00059 0.00222
Ba11 -0.00073 -0.00148 -0.00367
Ba12 0.00049 0.00112 0.00088

As1 moved by 0.01500 0.00000 0.00000; energy -140497.123157
Be1 0.02923 0.02687 -0.00053
Be2 0.00011 -0.00118 -0.00068
Mg1 0.01025 -0.01042 0.00363
Mg2 0.00441 0.00434 0.00538
Mg3 0.01619 -0.00286 -0.00950
Mg4 0.03070 -0.00494 -0.00579
Mg5 0.00006 -0.00055 0.00103
Mg6 0.00078 -0.00006 -0.00029
Mg7 -0.00044 -0.00097 0.00084
Cl1 0.00170 0.00046 0.00359
Cl2 -0.00042 0.00029 0.00046
Cl3 -0.00005 0.00011 -0.00005
Cl4 -0.00002 -0.00041 0.00007
Cl5 -0.00003 0.00056 0.00000
Cl6 -0.00056 0.00014 0.00000
Cl7 0.00011 0.00008 -0.00002
Cl8 0.00071 -0.00057 -0.00299
Cl9 0.00009 0.00023 0.00017
Cl10 0.00518 -0.00174 -0.00212
Cl11 -0.00001 -0.00032 -0.00011
Cl12 0.00026 0.00016 -0.00035
Cl13 -0.00029 0.00000 -0.00030
Cl14 0.00002 0.00022 0.00018
Cl15 -0.00121 -0.00085 0.00141
Cl16 0.00053 -0.00019 -0.00012
Cl17 0.00016 0.00012 -0.00039
Cl18 0.00014 -0.00027 -0.00044
Cl19 -0.00002 -0.00021 -0.00030
Cl20 0.00010 0.00057 -0.00016
Cl21 -0.00042 -0.00059 0.00035
Cl22 0.00017 0.00009 0.00020
Cl23 0.00022 -0.00103 0.00008
Cl24 -0.00029 0.00031 -0.00040
As1 -0.13181 -0.02174 0.00923
As2 0.00063 0.00399 0.00002
As3 -0.00050 0.00139 0.00007
As4 0.01505 0.00429 -0.00468
As5 0.01856 0.00023 -0.00052
As6 -0.00243 0.00254 -0.00034
Ba1 0.00009 0.00112 0.00074
Ba2 -0.00113 0.00016 0.00029
Ba3 -0.00016 -0.00184 -0.00027
Ba4 0.00166 0.00052 0.00253
Ba5 -0.00023 -0.00036 -0.00045
Ba6 -0.00011 0.00037 -0.00004
Ba7 0.00070 -0.00105 0.00169
Ba8 0.00174 0.00177 -0.00007
Ba9 0.00025 -0.00076 0.00053
Ba10 -0.00005 0.00051 -0.00017
Ba11 -0.00003 -0.00050 0.00013
Ba12 0.00041 0.00193 -0.00152

As1 moved by -0.01500 0.00000 0.00000; energy -140497.123141
Be1 -0.02883 -0.02524 0.00038
Be2 -0.00173 0.00223 0.00018
Mg1 -0.01092 0.00829 -0.00425
Mg2 -0.00306 -0.00638 -0.00615
Mg3 -0.01553 0.00325 0.00780
Mg4 -0.03334 0.00553 0.00440
Mg5 0.00088 0.00148 -0.00064
Mg6 -0.00196 0.00042 -0.00015
Mg7 -0.00077 0.00061 0.00049
Cl1 -0.00223 -0.00140 -0.00406
Cl2 -0.00044 0.00024 0.00022
Cl3 -0.00002 0.00019 0.00018
Cl4 0.00000 -0.00039 0.00006
Cl5 -0.00001 0.00051 -0.00009
Cl6 0.00067 0.00017 -0.00029
Cl7 0.00028 -0.00025 -0.00007
Cl8 -0.00004 0.00122 0.00339
Cl9 -0.00007 0.00007 0.00033
Cl10 -0.00475 0.00128 0.00365
Cl11 -0.00004 -0.00030 -0.00009
Cl12 -0.00010 0.00010 -0.00008
Cl13 0.00017 0.00025 -0.00020
Cl14 0.00029 0.00000 0.00036
Cl15 0.00109 0.00119 -0.00022
Cl16 -0.00056 0.00030 0.00008
Cl17 -0.00030 -0.00027 -0.00043
Cl18 0.00008 -0.00022 -0.00048
Cl19 -0.00004 -0.00015 -0.00021
Cl20 0.00007 0.00052 -0.00017
Cl21 0.00012 -0.00082 0.00014
Cl22 0.00009 -0.00004 -0.00020
Cl23 -0.00018 -0.00046 0.00019
Cl24 -0.00056 -0.00021 -0.00023
As1 0.13371 0.02060 -0.00729
As2 -0.00001 -0.00390 -0.00071
As3 0.00113 -0.00191 -0.00069
As4 -0.01442 -0.00539 0.00548
As5 -0.01806 0.00021 0.00223
As6 0.00314 -0.00267 0.00080
Ba1 -0.00003 0.00086 0.00043
Ba2 0.00025 -0.00011 0.00024
Ba3 0.00022 -0.00053 -0.00073
Ba4 -0.00140 0.00018 -0.00218
Ba5 -0.00015 -0.00023 -0.00046
Ba6 -0.00007 0.00028 -0.00005
Ba7 -0.00003 0.00076 -0.00071
Ba8 -0.00201 -0.00027 -0.00157
Ba9 0.00018 -0.00068 0.00054
Ba10 0.00012 0.00044 0.00002
Ba11 -0.00097 -0.00005 0.00098
Ba12 0.00009 0.00067 -0.00023

As1 moved by 0.00011 0.01500 0.00000; energy -140497.123099
Be1 0.02904 0.04644 -0.00836
Be2 -0.00348 -0.00184 0.00066
Mg1 -0.01053 0.02425 -0.00774
Mg2 0.00995 0.01394 0.00533
Mg3 -0.00327 0.00726 0.00049
Mg4 -0.00607 0.00990 0.00016
Mg5 -0.00016 -0.00444 0.00240
Mg6 0.00107 -0.00244 -0.00145
Mg7 -0.00069 -0.00568 0.00313
Cl1 0.00111 -0.00159 0.00346
Cl2 -0.00053 0.00173 0.00043
Cl3 -0.00012 0.00011 0.00035
Cl4 -0.00006 -0.00019 0.00015
Cl5 -0.00007 0.00069 -0.00023
Cl6 0.00060 0.00029 -0.00125
Cl7 0.00056 0.00189 0.00038
Cl8 -0.00050 -0.00072 0.00245
Cl9 0.00007 0.00065 0.00027
Cl10 -0.00148 -0.00176 0.00221
Cl11 0.00002 -0.00009 -0.00002
Cl12 0.00023 -0.00081 0.00004
Cl13 -0.00017 -0.00064 -0.00016
Cl14 0.00005 0.00060 0.00033
Cl15 -0.00236 0.00178 -0.00597
Cl16 -0.00108 0.00022 -0.00154
Cl17 0.00033 0.00242 -0.00039
Cl18 0.00013 -0.00051 -0.00044
Cl19 -0.00003 -0.00046 -0.00026
Cl20 0.00009 0.00077 -0.00049
Cl21 -0.00039 -0.00041 0.00083
Cl22 0.00024 -0.00002 0.00036
Cl23 0.00020 -0.00048 0.00071
Cl24 -0.00075 0.00093 0.00014
As1 -0.02322 -0.13927 0.00906
As2 0.00045 0.01364 0.00079
As3 0.00097 0.00318 -0.00160
As4 0.00427 -0.00138 -0.00163
As5 0.00305 0.00220 0.00118
As6 0.00163 0.01927 0.00251
Ba1 0.00003 0.00130 0.00007
Ba2 -0.00047 0.00159 -0.00035
Ba3 0.00034 -0.00122 0.00136
Ba4 -0.00044 0.00841 -0.00658
Ba5 -0.00017 -0.00078 -0.00050
Ba6 -0.00012 -0.00007 0.00040
Ba7 0.00046 -0.00213 0.00112
Ba8 0.00077 0.00581 0.00123
Ba9 0.00022 -0.00021 0.00055
Ba10 0.00006 -0.00072 -0.00030
Ba11 -0.00055 -0.00112 -0.00108
Ba12 0.00075 -0.00031 -0.00224

As1 moved by -0.00011 -0.01500 0.00000; energy -140497.123100
Be1 -0.02689 -0.04383 0.00795
Be2 0.00185 0.00292 -0.00113
Mg1 0.01077 -0.02764 0.00761
Mg2 -0.00900 -0.01649 -0.00653
Mg3 0.00273 -0.00656 -0.00131
Mg4 0.00618 -0.00985 -0.00191
Mg5 0.00115 0.00541 -0.00202
Mg6 -0.00230 0.00279 0.00099
Mg7 -0.00056 0.00536 -0.00182
Cl1 -0.00164 0.00069 -0.00388
Cl2 -0.00034 -0.00120 0.00026
Cl3 0.00006 0.00019 -0.00023
Cl4 0.00004 -0.00061 -0.00002
Cl5 0.00003 0.00038 0.00013
Cl6 -0.00050 0.00002 0.00098
Cl7 -0.00017 -0.00205 -0.00046
Cl8 0.00120 0.00137 -0.00211
Cl9 -0.00005 -0.00034 0.00023
Cl10 0.00198 0.00125 -0.00075
Cl11 -0.00006 -0.00052 -0.00017
Cl12 -0.00006 0.00107 -0.00047
Cl13 0.00005 0.00090 -0.00034
Cl14 0.00025 -0.00039 0.00022
Cl15 0.00227 -0.00145 0.00723
Cl16 0.00104 -0.00011 0.00150
Cl17 -0.00048 -0.00259 -0.00044
Cl18 0.00009 0.00002 -0.00048
Cl19 -0.00004 0.00010 -0.00025
Cl20 0.00008 0.00031 0.00016
Cl21 0.00008 -0.00100 -0.00035
Cl22 0.00002 0.00008 -0.00036
Cl23 -0.00016 -0.00101 -0.00044
Cl24 -0.00010 -0.00083 -0.00077
As1 0.02116 0.13916 -0.00740
As2 0.00016 -0.01382 -0.00152
As3 -0.00034 -0.00372 0.00098
As4 -0.00372 0.00013 0.00256
As5 -0.00250 -0.00163 0.00054
As6 -0.00085 -0.01921 -0.00201
Ba1 0.00004 0.00068 0.00111
Ba2 -0.00041 -0.00155 0.00088
Ba3 -0.00029 -0.00117 -0.00234
Ba4 0.00073 -0.00768 0.00667
Ba5 -0.00021 0.00019 -0.00042
Ba6 -0.00006 0.00072 -0.00049
Ba7 0.00022 0.00186 -0.00016
Ba8 -0.00101 -0.00431 -0.00278
Ba9 0.00022 -0.00124 0.00052
Ba10 0.00002 0.00168 0.00015
Ba11 -0.00044 0.00056 0.00220
Ba12 -0.00025 0.00294 0.00050

As1 moved by 0.00085 0.00014 0.01498; energy -140497.123614
Be1 -0.00128 -0.00530 0.00954
Be2 -0.00214 0.00206 0.00039
Mg1 0.00289 -0.00891 0.00695
Mg2 0.00610 0.00558 0.01039
Mg3 -0.00736 0.00200 0.01172
Mg4 -0.00166 0.00073 0.00589
Mg5 0.00110 0.00080 0.00134
Mg6 -0.00057 0.00029 0.00053
Mg7 -0.00086 -0.00010 0.00134
Cl1 0.00219 0.00160 0.00284
Cl2 -0.00043 -0.00014 -0.00007
Cl3 0.00008 0.00045 0.00123
Cl4 0.00009 -0.00037 0.00093
Cl5 -0.00011 0.00030 0.00072
Cl6 -0.00095 -0.00059 0.00132
Cl7 0.00010 -0.00056 -0.00107
Cl8 -0.00254 0.00221 0.00551
Cl9 0.00013 0.00006 0.00080
Cl10 -0.00377 0.00110 0.00165
Cl11 -0.00013 -0.00030 0.00076
Cl12 0.00069 -0.00044 0.00157
Cl13 -0.00059 -0.00025 0.00130
Cl14 0.00003 0.00004 0.00082
Cl15 0.00296 -0.00479 0.00619
Cl16 0.00149 -0.00062 0.00209
Cl17 -0.00016 -0.00182 -0.00105
Cl18 0.00022 -0.00026 0.00083
Cl19 -0.00013 -0.00015 0.00105
Cl20 0.00021 0.00023 0.00076
Cl21 -0.00095 0.00071 0.00072
Cl22 0.00000 0.00031 0.00103
Cl23 0.00077 0.00085 0.00056
Cl24 -0.00025 0.00054 -0.00084
As1 0.00077 0.00583 -0.07166
As2 0.00023 0.00173 -0.00325
As3 0.00084 -0.00114 -0.00123
As4 -0.00230 -0.00221 -0.00354
As5 0.00169 -0.00004 -0.00378
As6 0.00020 0.00307 -0.00348
Ba1 -0.00002 0.00045 -0.00171
Ba2 -0.00023 0.00004 -0.00270
Ba3 -0.00020 0.00051 -0.00064
Ba4 0.00203 -0.00454 0.01350
Ba5 -0.00019 -0.00041 -0.00218
Ba6 -0.00004 0.00083 -0.00218
Ba7 0.00019 0.00092 0.00093
Ba8 0.00151 0.00159 0.00612
Ba9 0.00027 -0.00049 -0.00216
Ba10 0.00005 0.00033 -0.00084
Ba11 -0.00050 -0.00179 -0.00010
Ba12 0.00052 0.00005 0.00120

As1 moved by -0.00085 -0.00014 -0.01498; energy -140497.123593
Be1 0.00082 0.00511 -0.00935
Be2 0.00051 -0.00098 -0.00087
Mg1 -0.00346 0.00691 -0.00777
Mg2 -0.00477 -0.00761 -0.01099
Mg3 0.00732 -0.00141 -0.01272
Mg4 0.00179 -0.00062 -0.00772
Mg5 -0.00014 0.00016 -0.00097
Mg6 -0.00064 0.00006 -0.00099
Mg7 -0.00037 -0.00025 -0.00001
Cl1 -0.00274 -0.00254 -0.00329
Cl2 -0.00044 0.00067 0.00074
Cl3 -0.00015 -0.00016 -0.00111
Cl4 -0.00010 -0.00043 -0.00079
Cl5 0.00007 0.00077 -0.00082
Cl6 0.00106 0.00090 -0.00160
Cl7 0.00028 0.00039 0.00097
Cl8 0.00328 -0.00160 -0.00523
Cl9 -0.00011 0.00025 -0.00030
Cl10 0.00424 -0.00158 -0.00018
Cl11 0.00008 -0.00031 -0.00095
Cl12 -0.00051 0.00068 -0.00199
Cl13 0.00047 0.00050 -0.00180
Cl14 0.00027 0.00017 -0.00026
Cl15 -0.00303 0.00503 -0.00487
Cl16 -0.00154 0.00072 -0.00215
Cl17 0.00002 0.00168 0.00025
Cl18 0.00001 -0.00022 -0.00175
Cl19 0.00007 -0.00020 -0.00156
Cl20 -0.00004 0.00085 -0.00108
Cl21 0.00064 -0.00210 -0.00023
Cl22 0.00025 -0.00026 -0.00102
Cl23 -0.00071 -0.00232 -0.00029
Cl24 -0.00060 -0.00045 0.00023
As1 -0.00022 -0.00555 0.07315
As2 0.00037 -0.00171 0.00256
As3 -0.00021 0.00061 0.00061
As4 0.00287 0.00098 0.00447
As5 -0.00117 0.00062 0.00548
As6 0.00052 -0.00321 0.00392
Ba1 0.00009 0.00153 0.00289
Ba2 -0.00065 0.00001 0.00323
Ba3 0.00025 -0.00289 -0.00032
Ba4 -0.00191 0.00575 -0.01396
Ba5 -0.00019 -0.00018 0.00126
Ba6 -0.00014 -0.00019 0.00209
Ba7 0.00048 -0.00120 0.00001
Ba8 -0.00161 0.00014 -0.00713
Ba9 0.00016 -0.00094 0.00322
Ba10 0.00002 0.00062 0.00070
Ba11 -0.00049 0.00124 0.00120
Ba12 -0.00002 0.00256 -0.00291

As2 moved by 0.01500 0.00000 0.00000; energy -140497.123218
Be1 0.00015 -0.00001 0.00004
Be2 0.00071 0.00008 0.00012
Mg1 0.00647 0.00456 0.00751
Mg2 0.02149 -0.02538 0.00382
Mg3 -0.00003 -0.00045 -0.00022
Mg4 0.00055 -0.00123 -0.00067
Mg5 0.01224 0.01748 0.00124
Mg6 0.04128 0.00095 -0.00646
Mg7 0.00905 -0.00868 0.01169
Cl1 0.00091 -0.00240 0.00061
Cl2 0.00002 0.00068 -0.00096
Cl3 -0.00024 0.00001 0.00038
Cl4 -0.00003 -0.00038 0.00023
Cl5 -0.00003 0.00050 0.00007
Cl6 -0.00003 0.00022 -0.00020
Cl7 0.00103 -0.00057 0.00152
Cl8 -0.00001 0.00035 -0.00045
Cl9 0.00032 0.00029 0.00032
Cl10 0.00016 0.00006 0.00098
Cl11 -0.00002 -0.00028 0.00007
Cl12 0.00007 0.00009 -0.00004
Cl13 -0.00004 0.00012 -0.00006
Cl14 -0.00012 0.00038 0.00041
Cl15 -0.00013 0.00031 0.00061
Cl16 0.00006 -0.00002 -0.00002
Cl17 0.00012 0.00229 0.00008
Cl18 0.00013 -0.00030 -0.00031
Cl19 -0.00003 -0.00022 -0.00010
Cl20 0.00006 0.00056 0.00010
Cl21 -0.00009 -0.00067 0.00043
Cl22 0.00038 -0.00010 0.00036
Cl23 -0.00007 -0.00085 0.00038
Cl24 0.00307 -0.00004 -0.00251
As1 0.00065 0.00010 0.00055
As2 -0.12431 0.00988 -0.01618
As3 0.01218 -0.00167 -0.00041
As4 -0.00004 -0.00093 -0.00004
As5 0.01320 0.00430 0.00116
As6 0.00117 -0.00080 0.00004
Ba1 0.00000 0.00101 0.00020
Ba2 -0.00071 0.00020 0.00004
Ba3 -0.00030 -0.00104 -0.00092
Ba4 0.00040 0.00038 0.00089
Ba5 -0.00022 -0.00039 -0.00079
Ba6 -0.00007 0.00024 -0.00033
Ba7 0.00028 0.00014 0.00132
Ba8 -0.00011 0.00086 -0.00101
Ba9 0.00025 -0.00064 0.00010
Ba10 0.00051 0.00039 -0.00044
Ba11 0.00015 -0.00048 -0.00175
Ba12 -0.00043 0.00112 -0.00138

As2 moved by -0.01500 0.00000 0.00000; energy -140497.123222
Be1 -0.00030 0.00016 -0.00006
Be2 -0.00232 0.00098 -0.00062
Mg1 -0.00714 -0.00630 -0.00820
Mg2 -0.02036 0.02484 -0.00460
Mg3 -0.00043 0.00112 -0.00066
Mg4 -0.00061 0.00138 -0.00110
Mg5 -0.01130 -0.01710 -0.00093
Mg6 -0.03951 -0.00049 0.00541
Mg7 -0.01018 0.00803 -0.01008
Cl1 -0.00144 0.00150 -0.00104
Cl2 -0.00087 -0.00015 0.00163
Cl3 0.00017 0.00029 -0.00026
Cl4 0.00001 -0.00042 -0.00010
Cl5 -0.00001 0.00057 -0.00017
Cl6 0.00014 0.00009 -0.00008
Cl7 -0.00065 0.00040 -0.00160
Cl8 0.00072 0.00029 0.00080
Cl9 -0.00030 0.00001 0.00017
Cl10 0.00033 -0.00054 0.00050
Cl11 -0.00002 -0.00034 -0.00027
Cl12 0.00010 0.00016 -0.00039
Cl13 -0.00008 0.00014 -0.00045
Cl14 0.00043 -0.00017 0.00014
Cl15 0.00003 -0.00001 0.00061
Cl16 -0.00010 0.00013 -0.00002
Cl17 -0.00026 -0.00245 -0.00089
Cl18 0.00010 -0.00018 -0.00062
Cl19 -0.00004 -0.00013 -0.00041
Cl20 0.00010 0.00052 -0.00043
Cl21 -0.00021 -0.00073 0.00006
Cl22 -0.00013 0.00016 -0.00036
Cl23 0.00011 -0.00064 -0.00011
Cl24 -0.00393 0.00013 0.00187
As1 0.00001 -0.00019 0.00072
As2 0.12232 -0.01039 0.01598
As3 -0.01151 0.00104 -0.00021
As4 0.00062 -0.00028 0.00095
As5 -0.01262 -0.00364 0.00059
As6 -0.00048 0.00077 0.00043
Ba1 0.00007 0.00098 0.00098
Ba2 -0.00017 -0.00016 0.00050
Ba3 0.00035 -0.00134 -0.00006
Ba4 -0.00013 0.00034 -0.00061
Ba5 -0.00016 -0.00020 -0.00012
Ba6 -0.00011 0.00041 0.00024
Ba7 0.00040 -0.00041 -0.00035
Ba8 -0.00015 0.00064 -0.00059
Ba9 0.00018 -0.00080 0.00097
Ba10 -0.00044 0.00057 0.00030
Ba11 -0.00115 -0.00007 0.00288
Ba12 0.00093 0.00149 -0.00037

As2 moved by 0.00011 0.01500 0.00000; energy -140497.123028
Be1 -0.00164 -0.00481 -0.00201
Be2 0.00026 -0.00240 -0.00173
Mg1 0.00698 0.01913 0.01314
Mg2 -0.02774 0.03670 -0.00217
Mg3 -0.00280 -0.00453 0.00080
Mg4 0.00184 -0.00306 -0.00058
Mg5 0.02014 0.03812 -0.00021
Mg6 0.00132 0.00912 -0.00068
Mg7 -0.00980 0.01544 -0.01077
Cl1 -0.00151 0.00149 -0.00241
Cl2 -0.00016 -0.00061 -0.00059
Cl3 -0.00003 -0.00013 -0.00015
Cl4 0.00004 -0.00036 0.00004
Cl5 0.00001 0.00026 -0.00002
Cl6 0.00008 0.00115 -0.00009
Cl7 -0.00047 -0.00062 -0.00171
Cl8 0.00150 0.00327 -0.00271
Cl9 0.00000 -0.00024 0.00065
Cl10 -0.00015 0.00114 0.00138
Cl11 -0.00007 -0.00028 -0.00012
Cl12 0.00011 0.00034 -0.00001
Cl13 -0.00004 0.00035 -0.00007
Cl14 0.00019 -0.00021 0.00075
Cl15 0.00000 0.00034 0.00234
Cl16 -0.00003 0.00106 0.00010
Cl17 0.00164 0.00553 0.00405
Cl18 0.00003 -0.00002 -0.00056
Cl19 0.00004 0.00004 -0.00034
Cl20 0.00004 0.00024 -0.00009
Cl21 -0.00033 -0.00024 -0.00014
Cl22 0.00016 -0.00027 -0.00013
Cl23 0.00017 -0.00026 -0.00025
Cl24 -0.00083 -0.00171 -0.00011
As1 0.00428 0.01373 0.00202
As2 0.01075 -0.14889 -0.00043
As3 -0.00497 0.00400 -0.00087
As4 -0.00021 0.00311 0.00068
As5 0.00479 0.00369 0.00309
As6 -0.00309 0.01326 -0.00096
Ba1 0.00002 0.00045 0.00073
Ba2 -0.00065 -0.00067 0.00158
Ba3 -0.00008 0.00001 -0.00188
Ba4 0.00039 -0.00375 0.00113
Ba5 -0.00020 0.00018 -0.00067
Ba6 -0.00005 -0.00018 -0.00046
Ba7 0.00040 -0.00121 -0.00172
Ba8 -0.00025 -0.00141 -0.00127
Ba9 0.00025 -0.00066 0.00046
Ba10 -0.00002 0.00073 0.00053
Ba11 -0.00056 0.00351 0.00114
Ba12 0.00023 0.00013 0.00132

As2 moved by -0.00011 -0.01500 0.00000; energy -140497.123025
Be1 0.00145 0.00497 0.00203
Be2 -0.00190 0.00345 0.00126
Mg1 -0.00724 -0.02038 -0.01306
Mg2 0.02773 -0.03698 0.00136
Mg3 0.00230 0.00518 -0.00169
Mg4 -0.00189 0.00323 -0.00120
Mg5 -0.02057 -0.03922 0.00056
Mg6 -0.00277 -0.00881 0.00030
Mg7 0.00904 -0.01626 0.01276
Cl1 0.00097 -0.00240 0.00198
Cl2 -0.00071 0.00115 0.00128
Cl3 -0.00004 0.00043 0.00028
Cl4 -0.00006 -0.00043 0.00010
Cl5 -0.00005 0.00081 -0.00008
Cl6 0.00002 -0.00083 -0.00019
Cl7 0.00085 0.00046 0.00162
Cl8 -0.00078 -0.00260 0.00301
Cl9 0.00001 0.00055 -0.00015
Cl10 0.00063 -0.00164 0.00010
Cl11 0.00003 -0.00034 -0.00008
Cl12 0.00006 -0.00008 -0.00041
Cl13 -0.00007 -0.00010 -0.00043
Cl14 0.00012 0.00043 -0.00020
Cl15 -0.00010 -0.00003 -0.00111
Cl16 -0.00001 -0.00096 -0.00015
Cl17 -0.00182 -0.00575 -0.00493
Cl18 0.00019 -0.00046 -0.00036
Cl19 -0.00011 -0.00039 -0.00017
Cl20 0.00013 0.00084 -0.00023
Cl21 0.00002 -0.00116 0.00063
Cl22 0.00010 0.00032 0.00014
Cl23 -0.00012 -0.00123 0.00052
Cl24 -0.00007 0.00182 -0.00048
As1 -0.00362 -0.01367 -0.00072
As2 -0.00765 0.14946 -0.00163
As3 0.00563 -0.00452 0.00025
As4 0.00081 -0.00433 0.00022
As5 -0.00425 -0.00317 -0.00136
As6 0.00383 -0.01344 0.00145
Ba1 0.00005 0.00153 0.00045
Ba2 -0.00023 0.00072 -0.00104
Ba3 0.00014 -0.00240 0.00090
Ba4 -0.00012 0.00447 -0.00083
Ba5 -0.00018 -0.00077 -0.00025
Ba6 -0.00012 0.00083 0.00038
Ba7 0.00027 0.00092 0.00270
Ba8 0.00000 0.00291 -0.00035
Ba9 0.00019 -0.00078 0.00060
Ba10 0.00009 0.00022 -0.00068
Ba11 -0.00045 -0.00406 -0.00002
Ba12 0.00029 0.00248 -0.00307

As2 moved by 0.00085 0.00014 0.01498; energy -140497.123681
Be1 -0.00192 0.00036 0.00049
Be2 -0.00176 0.00066 -0.00028
Mg1 0.00582 0.01091 0.02005
Mg2 0.00388 -0.00323 0.00697
Mg3 0.00050 0.00158 0.00308
Mg4 0.00053 -0.00074 -0.00114
Mg5 0.00179 0.00171 0.00627
Mg6 -0.00633 -0.00029 0.00834
Mg7 0.00834 -0.01118 0.01929
Cl1 0.00158 -0.00408 -0.00026
Cl2 -0.00147 -0.00060 0.00297
Cl3 -0.00051 -0.00036 0.00157
Cl4 -0.00010 -0.00040 0.00107
Cl5 -0.00007 0.00069 0.00124
Cl6 0.00006 0.00026 -0.00030
Cl7 0.00210 -0.00138 0.00228
Cl8 -0.00088 -0.00279 -0.00023
Cl9 0.00059 0.00118 0.00130
Cl10 0.00018 -0.00029 0.00067
Cl11 0.00006 -0.00031 0.00091
Cl12 0.00012 0.00041 0.00074
Cl13 -0.00006 0.00033 0.00060
Cl14 -0.00046 0.00115 0.00133
Cl15 0.00079 0.00224 0.00257
Cl16 -0.00002 0.00027 -0.00012
Cl17 0.00200 0.00691 0.00115
Cl18 0.00013 -0.00041 0.00033
Cl19 -0.00003 -0.00034 0.00052
Cl20 0.00012 0.00064 0.00111
Cl21 -0.00027 -0.00093 0.00074
Cl22 0.00078 -0.00066 0.00174
Cl23 0.00007 -0.00111 0.00071
Cl24 -0.00297 0.00065 0.00031
As1 0.00075 0.00124 -0.00230
As2 -0.02330 -0.00015 -0.06051
As3 0.00315 -0.00060 -0.00423
As4 0.00097 -0.00076 -0.00127
As5 0.00331 0.00261 -0.00264
As6 0.00246 -0.00310 -0.00119
Ba1 0.00000 0.00095 -0.00104
Ba2 -0.00049 0.00114 -0.00090
Ba3 0.00003 -0.00250 -0.00212
Ba4 0.00038 0.00027 0.00322
Ba5 -0.00021 -0.00050 -0.00304
Ba6 -0.00006 -0.00033 -0.00153
Ba7 0.00058 -0.00268 0.00202
Ba8 -0.00006 0.00001 -0.00140
Ba9 0.00027 -0.00061 -0.00186
Ba10 -0.00004 0.00114 -0.00284
Ba11 -0.00075 -0.00013 -0.00366
Ba12 0.00040 0.00316 -0.00073

As2 moved by -0.00085 -0.00014 -0.01498; energy -140497.123697
Be1 0.00175 -0.00021 -0.00050
Be2 0.00013 0.00040 -0.00020
Mg1 -0.00598 -0.01182 -0.02013
Mg2 -0.00210 0.00131 -0.00753
Mg3 -0.00097 -0.00090 -0.00399
Mg4 -0.00059 0.00090 -0.00063
Mg5 -0.00068 -0.00050 -0.00585
Mg6 0.00496 0.00064 -0.00864
Mg7 -0.00898 0.01006 -0.01747
Cl1 -0.00212 0.00319 -0.00016
Cl2 0.00059 0.00113 -0.00226
Cl3 0.00045 0.00066 -0.00145
Cl4 0.00008 -0.00040 -0.00094
Cl5 0.00003 0.00039 -0.00134
Cl6 0.00005 0.00006 0.00003
Cl7 -0.00169 0.00119 -0.00233
Cl8 0.00159 0.00345 0.00059
Cl9 -0.00058 -0.00088 -0.00080
Cl10 0.00031 -0.00020 0.00080
Cl11 -0.00010 -0.00031 -0.00111
Cl12 0.00005 -0.00015 -0.00117
Cl13 -0.00006 -0.00007 -0.00110
Cl14 0.00077 -0.00095 -0.00078
Cl15 -0.00088 -0.00191 -0.00133
Cl16 -0.00001 -0.00017 0.00008
Cl17 -0.00215 -0.00713 -0.00198
Cl18 0.00009 -0.00008 -0.00125
Cl19 -0.00003 -0.00001 -0.00103
Cl20 0.00005 0.00045 -0.00144
Cl21 -0.00003 -0.00048 -0.00026
Cl22 -0.00054 0.00072 -0.00175
Cl23 -0.00002 -0.00039 -0.00044
Cl24 0.00213 -0.00055 -0.00093
As1 -0.00009 -0.00133 0.00356
As2 0.02267 -0.00004 0.05869
As3 -0.00252 0.00010 0.00359
As4 -0.00039 -0.00047 0.00218
As5 -0.00274 -0.00205 0.00432
As6 -0.00174 0.00301 0.00163
Ba1 0.00007 0.00103 0.00222
Ba2 -0.00039 -0.00110 0.00143
Ba3 0.00002 0.00010 0.00115
Ba4 -0.00010 0.00045 -0.00295
Ba5 -0.00017 -0.00008 0.00213
Ba6 -0.00012 0.00099 0.00144
Ba7 0.00010 0.00241 -0.00107
Ba8 -0.00020 0.00148 -0.00019
Ba9 0.00017 -0.00083 0.00293
Ba10 0.00011 -0.00018 0.00269
Ba11 -0.00029 -0.00040 0.00453
Ba12 0.00011 -0.00053 -0.00099

As3 moved by 0.01500 0.00000 0.00000; energy -140497.122905
Be1 0.00169 -0.00149 -0.00035
Be2 0.03944 0.03861 -0.00052
Mg1 0.00081 -0.00075 0.00013
Mg2 -0.00037 0.00012 -0.00027
Mg3 -0.00001 0.00022 -0.00084
Mg4 -0.00065 -0.00065 -0.00025
Mg5 0.05383 -0.00071 -0.00816
Mg6 0.00859 -0.01345 0.00383
Mg7 0.02776 -0.00628 -0.01612
Cl1 0.00011 -0.00086 0.00046
Cl2 0.00017 0.00069 0.00104
Cl3 -0.00008 0.00024 0.00000
Cl4 0.00000 -0.00041 -0.00003
Cl5 0.00000 0.00061 -0.00005
Cl6 0.00005 -0.00033 -0.00009
Cl7 -0.00019 -0.00098 -0.00316
Cl8 0.00012 0.00024 0.00033
Cl9 -0.00012 0.00006 0.00016
Cl10 0.00043 -0.00028 0.00062
Cl11 0.00000 -0.00031 -0.00015
Cl12 -0.00003 0.00014 -0.00044
Cl13 0.00001 0.00013 -0.00041
Cl14 0.00010 0.00038 -0.00009
Cl15 -0.00004 0.00017 0.00036
Cl16 -0.00012 -0.00006 0.00008
Cl17 0.00537 -0.00127 -0.00394
Cl18 0.00014 -0.00029 -0.00051
Cl19 -0.00005 -0.00022 -0.00028
Cl20 0.00008 0.00055 -0.00036
Cl21 0.00071 -0.00112 0.00034
Cl22 0.00018 0.00009 0.00001
Cl23 -0.00071 -0.00092 0.00041
Cl24 -0.00200 0.00095 -0.00189
As1 -0.00048 0.00063 0.00119
As2 0.01215 -0.00536 0.00187
As3 -0.16591 -0.01844 0.02538
As4 -0.00302 0.00035 -0.00039
As5 0.00123 0.00302 0.00106
As6 0.01706 0.00488 -0.00466
Ba1 0.00002 0.00118 0.00061
Ba2 -0.00056 0.00003 0.00010
Ba3 0.00043 -0.00124 -0.00050
Ba4 0.00010 0.00152 -0.00089
Ba5 -0.00021 -0.00042 -0.00017
Ba6 -0.00002 0.00057 0.00024
Ba7 0.00308 0.00113 0.00153
Ba8 0.00044 0.00037 0.00046
Ba9 0.00019 -0.00075 0.00072
Ba10 -0.00041 0.00031 0.00021
Ba11 -0.00061 -0.00122 -0.00003
Ba12 0.00130 0.00065 0.00342

As3 moved by -0.01500 0.00000 0.00000; energy -140497.122904
Be1 -0.00190 0.00164 0.00037
Be2 -0.04176 -0.03952 0.00027
Mg1 -0.00144 -0.00109 -0.00088
Mg2 0.00196 -0.00183 -0.00034
Mg3 -0.00049 0.00046 -0.00005
Mg4 0.00061 0.00082 -0.00151
Mg5 -0.04928 0.00162 0.00793
Mg6 -0.00948 0.01384 -0.00431
Mg7 -0.03057 0.00641 0.01868
Cl1 -0.00064 -0.00006 -0.00088
Cl2 -0.00103 -0.00015 -0.00033
Cl3 0.00001 0.00006 0.00013
Cl4 -0.00001 -0.00039 0.00016
Cl5 -0.00003 0.00046 -0.00004
Cl6 0.00006 0.00064 -0.00019
Cl7 0.00060 0.00079 0.00300
Cl8 0.00058 0.00041 0.00003
Cl9 0.00013 0.00025 0.00033
Cl10 0.00005 -0.00021 0.00086
Cl11 -0.00004 -0.00030 -0.00004
Cl12 0.00020 0.00011 0.00001
Cl13 -0.00013 0.00013 -0.00008
Cl14 0.00021 -0.00016 0.00064
Cl15 -0.00005 0.00014 0.00087
Cl16 0.00008 0.00017 -0.00013
Cl17 -0.00541 0.00110 0.00303
Cl18 0.00009 -0.00019 -0.00041
Cl19 -0.00002 -0.00013 -0.00022
Cl20 0.00009 0.00054 0.00004
Cl21 -0.00103 -0.00028 0.00014
Cl22 0.00007 -0.00004 0.00000
Cl23 0.00075 -0.00056 -0.00013
Cl24 0.00111 -0.00087 0.00129
As1 0.00115 -0.00070 0.00006
As2 -0.01153 0.00542 -0.00256
As3 0.16486 0.01939 -0.02692
As4 0.00359 -0.00148 0.00129
As5 -0.00070 -0.00248 0.00064
As6 -0.01637 -0.00510 0.00523
Ba1 0.00005 0.00080 0.00057
Ba2 -0.00032 0.00002 0.00043
Ba3 -0.00037 -0.00114 -0.00048
Ba4 0.00017 -0.00077 0.00119
Ba5 -0.00017 -0.00017 -0.00075
Ba6 -0.00016 0.00008 -0.00032
Ba7 -0.00234 -0.00138 -0.00047
Ba8 -0.00070 0.00113 -0.00208
Ba9 0.00025 -0.00069 0.00034
Ba10 0.00047 0.00064 -0.00035
Ba11 -0.00039 0.00066 0.00116
Ba12 -0.00080 0.00195 -0.00519

As3 moved by 0.00011 0.01500 0.00000; energy -140497.122976
Be1 -0.00296 -0.00172 0.00181
Be2 0.03875 0.06614 -0.00885
Mg1 0.00034 -0.00313 -0.00176
Mg2 -0.00010 -0.00471 0.00016
Mg3 -0.00047 -0.00425 0.00111
Mg4 0.00012 -0.00369 0.00090
Mg5 -0.00141 0.00696 0.00058
Mg6 -0.01620 0.04496 -0.01727
Mg7 -0.00653 0.00618 0.00398
Cl1 -0.00040 0.00120 -0.00043
Cl2 -0.00042 -0.00081 0.00101
Cl3 -0.00003 0.00040 -0.00022
Cl4 -0.00001 -0.00063 -0.00002
Cl5 0.00003 0.00054 0.00000
Cl6 0.00011 0.00004 0.00049
Cl7 -0.00061 -0.00069 0.00304
Cl8 0.00094 0.00248 0.00104
Cl9 -0.00003 -0.00054 0.00013
Cl10 0.00037 0.00123 0.00060
Cl11 -0.00003 -0.00052 -0.00017
Cl12 0.00007 0.00044 -0.00032
Cl13 -0.00001 0.00048 -0.00037
Cl14 0.00028 -0.00069 0.00030
Cl15 -0.00036 0.00076 0.00094
Cl16 -0.00004 -0.00001 0.00056
Cl17 -0.00131 -0.00217 0.00083
Cl18 0.00015 -0.00009 -0.00045
Cl19 -0.00008 -0.00001 -0.00025
Cl20 0.00003 0.00056 -0.00004
Cl21 -0.00079 -0.00028 -0.00079
Cl22 0.00015 0.00031 -0.00043
Cl23 0.00024 -0.00072 -0.00053
Cl24 -0.00060 0.00338 -0.00804
As1 0.00198 0.00341 -0.00037
As2 -0.00097 0.00422 -0.00064
As3 -0.01754 -0.15534 0.02313
As4 0.00359 0.01747 0.00288
As5 0.00117 0.00946 0.00166
As6 0.00438 -0.00083 -0.00063
Ba1 -0.00002 0.00080 0.00106
Ba2 -0.00028 -0.00121 -0.00001
Ba3 -0.00015 -0.00183 -0.00131
Ba4 0.00013 -0.00046 -0.00164
Ba5 -0.00016 0.00008 -0.00007
Ba6 -0.00013 0.00075 -0.00032
Ba7 0.00100 0.00609 0.00423
Ba8 -0.00003 -0.00058 -0.00009
Ba9 0.00021 -0.00114 0.00078
Ba10 0.00023 0.00148 -0.00033
Ba11 -0.00102 -0.00030 0.00226
Ba12 -0.00160 0.00651 -0.00808

As3 moved by -0.00011 -0.01500 0.00000; energy -140497.122981
Be1 0.00277 0.00185 -0.00183
Be2 -0.04350 -0.06815 0.00874
Mg1 -0.00095 0.00128 0.00100
Mg2 0.00166 0.00301 -0.00077
Mg3 0.00000 0.00492 -0.00199
Mg4 -0.00019 0.00383 -0.00268
Mg5 0.00198 -0.00595 -0.00016
Mg6 0.01394 -0.04199 0.01573
Mg7 0.00535 -0.00665 -0.00274
Cl1 -0.00013 -0.00213 0.00001
Cl2 -0.00044 0.00134 -0.00032
Cl3 -0.00004 -0.00010 0.00035
Cl4 -0.00001 -0.00017 0.00015
Cl5 -0.00007 0.00053 -0.00010
Cl6 0.00000 0.00028 -0.00076
Cl7 0.00099 0.00051 -0.00310
Cl8 -0.00025 -0.00185 -0.00070
Cl9 0.00004 0.00084 0.00037
Cl10 0.00012 -0.00170 0.00088
Cl11 -0.00002 -0.00010 -0.00002
Cl12 0.00010 -0.00019 -0.00011
Cl13 -0.00011 -0.00022 -0.00013
Cl14 0.00002 0.00090 0.00025
Cl15 0.00027 -0.00045 0.00029
Cl16 0.00000 0.00012 -0.00061
Cl17 0.00115 0.00203 -0.00163
Cl18 0.00008 -0.00040 -0.00047
Cl19 0.00001 -0.00034 -0.00026
Cl20 0.00014 0.00052 -0.00028
Cl21 0.00048 -0.00112 0.00127
Cl22 0.00011 -0.00025 0.00043
Cl23 -0.00019 -0.00076 0.00080
Cl24 -0.00025 -0.00327 0.00736
As1 -0.00131 -0.00348 0.00163
As2 0.00156 -0.00424 -0.00006
As3 0.02280 0.15540 -0.02295
As4 -0.00307 -0.01886 -0.00202
As5 -0.00062 -0.00884 0.00006
As6 -0.00364 0.00075 0.00110
Ba1 0.00009 0.00119 0.00012
Ba2 -0.00060 0.00125 0.00055
Ba3 0.00020 -0.00056 0.00032
Ba4 0.00015 0.00117 0.00193
Ba5 -0.00023 -0.00067 -0.00084
Ba6 -0.00004 -0.00010 0.00023
Ba7 -0.00034 -0.00635 -0.00328
Ba8 -0.00023 0.00207 -0.00151
Ba9 0.00023 -0.00031 0.00029
Ba10 -0.00016 -0.00052 0.00018
Ba11 0.00002 -0.00024 -0.00113
Ba12 0.00211 -0.00381 0.00640

As3 moved by 0.00085 0.00014 0.01498; energy -140497.123574
Be1 -0.00152 0.00241 0.00072
Be2 -0.00166 -0.00378 0.00732
Mg1 -0.00030 -0.00111 0.00109
Mg2 0.00131 -0.00034 0.00009
Mg3 -0.00062 0.00071 -0.00038
Mg4 0.00071 0.00114 0.00035
Mg5 -0.00355 0.00045 0.00619
Mg6 0.00367 -0.01442 0.00779
Mg7 -0.01478 0.00302 0.01625
Cl1 -0.00042 -0.00078 -0.00111
Cl2 0.00037 0.00191 0.00119
Cl3 0.00005 -0.00016 0.00089
Cl4 -0.00011 -0.00035 0.00150
Cl5 -0.00017 0.00076 0.00101
Cl6 0.00092 0.00183 0.00014
Cl7 -0.00276 0.00273 0.00693
Cl8 0.00033 -0.00012 -0.00076
Cl9 -0.00071 -0.00042 0.00199
Cl10 0.00004 -0.00189 -0.00006
Cl11 0.00002 -0.00027 0.00128
Cl12 -0.00002 -0.00002 0.00039
Cl13 0.00002 -0.00006 0.00033
Cl14 0.00100 -0.00069 0.00224
Cl15 -0.00006 0.00065 0.00000
Cl16 -0.00094 0.00177 0.00035
Cl17 -0.00441 0.00096 0.00107
Cl18 0.00002 -0.00022 0.00047
Cl19 0.00008 -0.00016 0.00070
Cl20 0.00020 0.00086 0.00106
Cl21 0.00183 -0.00210 0.00297
Cl22 0.00000 -0.00028 0.00088
Cl23 -0.00098 -0.00169 0.00168
Cl24 -0.00048 -0.00552 0.00511
As1 0.00068 -0.00126 -0.00028
As2 0.00088 -0.00085 -0.00411
As3 0.01701 0.01997 -0.07717
As4 0.00058 0.00195 -0.00343
As5 0.00054 0.00058 -0.00096
As6 -0.00235 -0.00283 -0.00398
Ba1 0.00014 0.00159 -0.00182
Ba2 -0.00052 -0.00017 -0.00049
Ba3 -0.00014 -0.00283 -0.00105
Ba4 0.00057 -0.00119 0.00276
Ba5 -0.00020 0.00002 -0.00337
Ba6 -0.00009 -0.00032 -0.00256
Ba7 0.00142 0.00214 0.01301
Ba8 -0.00018 0.00219 -0.00026
Ba9 0.00026 -0.00081 -0.00129
Ba10 0.00040 0.00023 -0.00313
Ba11 -0.00005 0.00159 0.00051
Ba12 0.00396 -0.00485 0.01793

As3 moved by -0.00085 -0.00014 -0.01498; energy -140497.123585
Be1 0.00132 -0.00227 -0.00072
Be2 0.00041 0.00533 -0.00780
Mg1 -0.00033 -0.00074 -0.00182
Mg2 0.00027 -0.00135 -0.00071
Mg3 0.00014 -0.00003 -0.00052
Mg4 -0.00076 -0.00098 -0.00210
Mg5 0.00421 0.00053 -0.00573
Mg6 -0.00489 0.01494 -0.00812
Mg7 0.01293 -0.00325 -0.01481
Cl1 -0.00010 -0.00015 0.00070
Cl2 -0.00124 -0.00136 -0.00051
Cl3 -0.00012 0.00046 -0.00076
Cl4 0.00009 -0.00045 -0.00137
Cl5 0.00014 0.00031 -0.00111
Cl6 -0.00083 -0.00154 -0.00041
Cl7 0.00310 -0.00286 -0.00693
Cl8 0.00037 0.00076 0.00113
Cl9 0.00074 0.00073 -0.00150
Cl10 0.00045 0.00138 0.00152
Cl11 -0.00006 -0.00035 -0.00148
Cl12 0.00019 0.00027 -0.00082
Cl13 -0.00014 0.00031 -0.00084
Cl14 -0.00070 0.00091 -0.00170
Cl15 -0.00003 -0.00034 0.00122
Cl16 0.00091 -0.00168 -0.00039
Cl17 0.00431 -0.00112 -0.00190
Cl18 0.00021 -0.00027 -0.00139
Cl19 -0.00014 -0.00020 -0.00121
Cl20 -0.00004 0.00023 -0.00138
Cl21 -0.00211 0.00067 -0.00246
Cl22 0.00025 0.00034 -0.00088
Cl23 0.00102 0.00020 -0.00140
Cl24 -0.00036 0.00571 -0.00582
As1 -0.00001 0.00119 0.00153
As2 -0.00025 0.00081 0.00344
As3 -0.01603 -0.02065 0.07615
As4 0.00000 -0.00311 0.00434
As5 0.00000 -0.00003 0.00265
As6 0.00307 0.00276 0.00441
Ba1 -0.00007 0.00041 0.00300
Ba2 -0.00036 0.00022 0.00101
Ba3 0.00019 0.00043 0.00009
Ba4 -0.00030 0.00192 -0.00250
Ba5 -0.00018 -0.00062 0.00246
Ba6 -0.00008 0.00098 0.00247
Ba7 -0.00085 -0.00271 -0.01298
Ba8 -0.00008 -0.00069 -0.00132
Ba9 0.00018 -0.00064 0.00235
Ba10 -0.00033 0.00072 0.00298
Ba11 -0.00095 -0.00215 0.00058
Ba12 -0.00317 0.00699 -0.01868

As4 moved by 0.01500 0.00000 0.00000; energy -140497.123385
Be1 0.04206 0.00044 -0.02007
Be2 0.01795 -0.01840 -0.00858
Mg1 0.00250 -0.00137 -0.00048
Mg2 -0.00157 -0.00187 -0.00205
Mg3 0.01209 0.01606 -0.00106
Mg4 0.00561 -0.00464 0.00723
Mg5 -0.00151 0.00165 -0.00247
Mg6 0.00049 0.00063 0.00076
Mg7 0.00208 0.00293 -0.00024
Cl1 0.00121 -0.00208 -0.00043
Cl2 0.00002 -0.00041 -0.00007
Cl3 -0.00006 0.00010 -0.00007
Cl4 -0.00001 -0.00040 -0.00024
Cl5 0.00003 0.00044 -0.00025
Cl6 0.00068 0.00044 0.00062
Cl7 -0.00028 -0.00095 -0.00006
Cl8 0.00007 0.00067 0.00079
Cl9 0.00003 0.00023 0.00019
Cl10 0.00098 -0.00120 0.00375
Cl11 0.00000 -0.00029 -0.00041
Cl12 -0.00011 0.00019 -0.00033
Cl13 0.00013 0.00019 -0.00033
Cl14 -0.00001 0.00018 -0.00002
Cl15 -0.00076 0.00045 0.00035
Cl16 0.00086 0.00023 -0.00164
Cl17 0.00048 0.00033 0.00037
Cl18 0.00011 -0.00020 -0.00067
Cl19 -0.00005 -0.00021 -0.00063
Cl20 0.00003 0.00046 -0.00035
Cl21 0.00024 -0.00047 -0.00050
Cl22 0.00015 -0.00006 -0.00020
Cl23 -0.00021 -0.00056 -0.00042
Cl24 -0.00056 0.00000 -0.00034
As1 0.01509 0.00381 -0.00280
As2 -0.00003 -0.00051 0.00036
As3 -0.00300 0.00306 0.00014
As4 -0.10131 0.01397 0.03465
As5 0.00103 -0.00314 0.00280
As6 0.00958 -0.00850 -0.00729
Ba1 0.00001 0.00067 0.00111
Ba2 0.00006 0.00049 0.00115
Ba3 -0.00016 -0.00069 -0.00089
Ba4 -0.00387 0.00044 -0.00283
Ba5 -0.00019 -0.00025 -0.00003
Ba6 -0.00039 0.00010 0.00055
Ba7 0.00219 -0.00126 0.00015
Ba8 0.00040 -0.00038 0.00072
Ba9 0.00018 -0.00064 0.00092
Ba10 0.00015 0.00080 0.00075
Ba11 -0.00074 0.00002 0.00044
Ba12 -0.00163 -0.00054 -0.00209

As4 moved by -0.01500 0.00000 0.00000; energy -140497.123366
Be1 -0.04495 -0.00033 0.02214
Be2 -0.01934 0.01981 0.00823
Mg1 -0.00313 -0.00048 -0.00026
Mg2 0.00315 0.00018 0.00141
Mg3 -0.01232 -0.01562 0.00013
Mg4 -0.00552 0.00439 -0.00861
Mg5 0.00249 -0.00070 0.00283
Mg6 -0.00171 -0.00026 -0.00122
Mg7 -0.00333 -0.00328 0.00157
Cl1 -0.00171 0.00110 -0.00001
Cl2 -0.00089 0.00094 0.00075
Cl3 0.00000 0.00020 0.00019
Cl4 -0.00001 -0.00040 0.00037
Cl5 -0.00006 0.00063 0.00015
Cl6 -0.00055 -0.00012 -0.00090
Cl7 0.00067 0.00078 -0.00003
Cl8 0.00065 -0.00002 -0.00040
Cl9 -0.00002 0.00008 0.00030
Cl10 -0.00052 0.00072 -0.00230
Cl11 -0.00004 -0.00032 0.00021
Cl12 0.00028 0.00006 -0.00010
Cl13 -0.00025 0.00007 -0.00017
Cl14 0.00032 0.00004 0.00057
Cl15 0.00067 -0.00014 0.00089
Cl16 -0.00090 -0.00012 0.00155
Cl17 -0.00062 -0.00046 -0.00118
Cl18 0.00011 -0.00029 -0.00026
Cl19 -0.00002 -0.00015 0.00012
Cl20 0.00014 0.00062 0.00002
Cl21 -0.00055 -0.00094 0.00099
Cl22 0.00011 0.00011 0.00020
Cl23 0.00025 -0.00093 0.00068
Cl24 -0.00029 0.00009 -0.00027
As1 -0.01438 -0.00396 0.00413
As2 0.00063 0.00050 -0.00104
As3 0.00361 -0.00364 -0.00076
As4 0.10386 -0.01470 -0.03636
As5 -0.00051 0.00370 -0.00107
As6 -0.00884 0.00845 0.00786
Ba1 0.00006 0.00131 0.00008
Ba2 -0.00093 -0.00043 -0.00061
Ba3 0.00021 -0.00170 -0.00009
Ba4 0.00422 0.00025 0.00303
Ba5 -0.00019 -0.00034 -0.00088
Ba6 0.00021 0.00054 -0.00063
Ba7 -0.00149 0.00093 0.00083
Ba8 -0.00065 0.00187 -0.00232
Ba9 0.00026 -0.00080 0.00015
Ba10 -0.00008 0.00015 -0.00089
Ba11 -0.00026 -0.00057 0.00067
Ba12 0.00215 0.00317 0.00037

As4 moved by 0.00011 0.01500 0.00000; energy -140497.122948
Be1 0.00087 0.01340 -0.00386
Be2 -0.02270 0.05538 0.02621
Mg1 -0.00286 -0.00273 0.00030
Mg2 0.00289 -0.00316 -0.00139
Mg3 0.01393 0.04217 -0.00282
Mg4 -0.00757 0.01409 -0.01139
Mg5 -0.00133 -0.00177 0.00189
Mg6 -0.00037 -0.00546 -0.00104
Mg7 0.00069 -0.00347 -0.00064
Cl1 -0.00151 0.00111 0.00114
Cl2 -0.00055 0.00156 0.00081
Cl3 -0.00008 0.00047 0.00039
Cl4 -0.00006 -0.00039 0.00008
Cl5 -0.00007 0.00079 -0.00012
Cl6 -0.00032 -0.00099 -0.00067
Cl7 0.00022 0.00134 0.00083
Cl8 0.00294 0.00359 0.00359
Cl9 0.00044 0.00062 -0.00037
Cl10 0.00001 -0.00178 -0.00130
Cl11 0.00002 -0.00031 -0.00010
Cl12 0.00015 -0.00005 -0.00042
Cl13 -0.00015 -0.00007 -0.00053
Cl14 -0.00026 0.00057 -0.00032
Cl15 0.00020 0.00041 -0.00024
Cl16 0.00013 -0.00096 -0.00003
Cl17 0.00039 0.00015 -0.00094
Cl18 0.00019 -0.00050 -0.00041
Cl19 -0.00010 -0.00041 -0.00019
Cl20 0.00015 0.00081 -0.00026
Cl21 -0.00013 -0.00125 0.00094
Cl22 0.00017 0.00030 0.00019
Cl23 -0.00010 -0.00127 0.00067
Cl24 -0.00039 0.00174 -0.00074
As1 0.00527 -0.00078 -0.00125
As2 -0.00003 0.00370 -0.00049
As3 0.00124 0.01800 0.00204
As4 0.01503 -0.15911 -0.00925
As5 0.00133 0.01236 -0.00177
As6 -0.00754 0.00168 0.00532
Ba1 0.00007 0.00161 0.00050
Ba2 -0.00018 0.00072 -0.00150
Ba3 0.00023 -0.00203 0.00117
Ba4 0.00066 0.00543 -0.00059
Ba5 -0.00015 -0.00086 -0.00017
Ba6 -0.00006 0.00077 0.00025
Ba7 -0.00014 0.00339 0.00146
Ba8 -0.00036 0.00316 -0.00003
Ba9 0.00020 -0.00073 0.00059
Ba10 0.00000 0.00001 -0.00054
Ba11 -0.00075 -0.00254 0.00016
Ba12 0.00034 0.00133 -0.00514

As4 moved by -0.00011 -0.01500 0.00000; energy -140497.122969
Be1 -0.00076 -0.01327 0.00356
Be2 0.01937 -0.05116 -0.02483
Mg1 0.00225 0.00087 -0.00105
Mg2 -0.00133 0.00145 0.00077
Mg3 -0.01566 -0.04414 0.00196
Mg4 0.00786 -0.01414 0.01007
Mg5 0.00230 0.00275 -0.00154
Mg6 -0.00084 0.00585 0.00058
Mg7 -0.00192 0.00315 0.00196
Cl1 0.00100 -0.00205 -0.00157
Cl2 -0.00032 -0.00103 -0.00013
Cl3 0.00001 -0.00017 -0.00027
Cl4 0.00004 -0.00040 0.00005
Cl5 0.00004 0.00028 0.00002
Cl6 0.00043 0.00130 0.00040
Cl7 0.00016 -0.00152 -0.00092
Cl8 -0.00227 -0.00299 -0.00327
Cl9 -0.00042 -0.00031 0.00086
Cl10 0.00047 0.00132 0.00273
Cl11 -0.00006 -0.00031 -0.00011
Cl12 0.00002 0.00030 -0.00001
Cl13 0.00002 0.00033 0.00002
Cl14 0.00057 -0.00035 0.00086
Cl15 -0.00030 -0.00009 0.00147
Cl16 -0.00016 0.00107 -0.00002
Cl17 -0.00053 -0.00029 0.00013
Cl18 0.00004 0.00001 -0.00051
Cl19 0.00003 0.00006 -0.00032
Cl20 0.00001 0.00027 -0.00007
Cl21 -0.00018 -0.00015 -0.00045
Cl22 0.00009 -0.00025 -0.00019
Cl23 0.00015 -0.00022 -0.00041
Cl24 -0.00046 -0.00164 0.00013
As1 -0.00463 0.00075 0.00253
As2 0.00062 -0.00373 -0.00018
As3 -0.00055 -0.01836 -0.00260
As4 -0.01212 0.15747 0.00821
As5 -0.00077 -0.01192 0.00353
As6 0.00830 -0.00185 -0.00480
Ba1 0.00000 0.00038 0.00070
Ba2 -0.00070 -0.00066 0.00205
Ba3 -0.00018 -0.00036 -0.00215
Ba4 -0.00042 -0.00468 0.00086
Ba5 -0.00023 0.00027 -0.00074
Ba6 -0.00012 -0.00012 -0.00033
Ba7 0.00081 -0.00353 -0.00067
Ba8 0.00010 -0.00167 -0.00156
Ba9 0.00024 -0.00072 0.00049
Ba10 0.00008 0.00095 0.00040
Ba11 -0.00024 0.00200 0.00096
Ba12 0.00016 0.00130 0.00342

As4 moved by 0.00085 0.00014 0.01498; energy -140497.123578
Be1 -0.02091 -0.00355 0.02577
Be2 -0.01026 0.02463 0.01925
Mg1 0.00007 -0.00027 -0.00117
Mg2 0.00074 -0.00091 0.00292
Mg3 -0.00029 0.00025 0.00665
Mg4 0.01164 -0.01359 0.02044
Mg5 0.00069 -0.00009 0.00376
Mg6 -0.00020 -0.00002 0.00218
Mg7 -0.00125 -0.00151 0.00011
Cl1 -0.00130 0.00188 -0.00139
Cl2 -0.00025 0.00064 0.00081
Cl3 0.00008 0.00036 0.00067
Cl4 0.00010 -0.00049 0.00096
Cl5 -0.00004 0.00049 0.00064
Cl6 0.00164 -0.00048 0.00415
Cl7 0.00020 0.00018 0.00019
Cl8 0.00264 0.00498 0.00138
Cl9 -0.00030 -0.00039 0.00093
Cl10 0.00182 -0.00204 0.00576
Cl11 -0.00013 -0.00040 0.00080
Cl12 -0.00006 0.00000 0.00082
Cl13 0.00015 -0.00005 0.00087
Cl14 0.00048 -0.00048 0.00092
Cl15 -0.00014 0.00009 0.00083
Cl16 -0.00118 -0.00027 0.00273
Cl17 -0.00010 -0.00135 -0.00221
Cl18 0.00009 -0.00007 0.00063
Cl19 -0.00001 0.00001 0.00079
Cl20 0.00008 0.00049 0.00055
Cl21 -0.00008 -0.00044 0.00101
Cl22 -0.00001 0.00023 0.00043
Cl23 -0.00015 -0.00053 0.00108
Cl24 -0.00033 -0.00030 -0.00208
As1 -0.00383 -0.00187 -0.00333
As2 -0.00022 0.00023 -0.00200
As3 -0.00071 0.00254 -0.00414
As4 0.03020 -0.01026 -0.07787
As5 -0.00028 -0.00214 -0.00142
As6 -0.00608 0.00502 -0.00190
Ba1 0.00003 0.00086 -0.00159
Ba2 -0.00001 -0.00167 -0.00204
Ba3 0.00004 -0.00049 -0.00168
Ba4 -0.00264 0.00006 0.00361
Ba5 -0.00016 -0.00009 -0.00183
Ba6 -0.00023 0.00111 -0.00229
Ba7 0.00080 0.00118 0.00292
Ba8 0.00037 0.00108 -0.00259
Ba9 0.00017 -0.00085 -0.00115
Ba10 0.00002 0.00029 -0.00149
Ba11 -0.00077 -0.00076 0.00137
Ba12 -0.00013 -0.00124 -0.00374

As4 moved by -0.00085 -0.00014 -0.01498; energy -140497.123565
Be1 0.01980 0.00367 -0.02547
Be2 0.00845 -0.02305 -0.01992
Mg1 -0.00070 -0.00159 0.00043
Mg2 0.00083 -0.00079 -0.00355
Mg3 -0.00004 0.00068 -0.00753
Mg4 -0.01107 0.01303 -0.02166
Mg5 0.00027 0.00105 -0.00338
Mg6 -0.00101 0.00037 -0.00265
Mg7 0.00002 0.00115 0.00120
Cl1 0.00079 -0.00282 0.00096
Cl2 -0.00062 -0.00010 -0.00013
Cl3 -0.00015 -0.00006 -0.00054
Cl4 -0.00012 -0.00030 -0.00083
Cl5 0.00000 0.00059 -0.00074
Cl6 -0.00156 0.00080 -0.00450
Cl7 0.00019 -0.00035 -0.00028
Cl8 -0.00196 -0.00438 -0.00104
Cl9 0.00032 0.00070 -0.00044
Cl10 -0.00127 0.00151 -0.00420
Cl11 0.00009 -0.00021 -0.00100
Cl12 0.00022 0.00026 -0.00125
Cl13 -0.00026 0.00031 -0.00136
Cl14 -0.00018 0.00069 -0.00037
Cl15 0.00004 0.00023 0.00039
Cl16 0.00116 0.00037 -0.00282
Cl17 -0.00004 0.00120 0.00139
Cl18 0.00013 -0.00042 -0.00155
Cl19 -0.00005 -0.00036 -0.00130
Cl20 0.00009 0.00059 -0.00087
Cl21 -0.00023 -0.00096 -0.00053
Cl22 0.00027 -0.00017 -0.00043
Cl23 0.00019 -0.00095 -0.00081
Cl24 -0.00052 0.00041 0.00147
As1 0.00454 0.00181 0.00450
As2 0.00081 -0.00024 0.00132
As3 0.00132 -0.00308 0.00348
As4 -0.02925 0.00888 0.07854
As5 0.00083 0.00272 0.00310
As6 0.00676 -0.00509 0.00233
Ba1 0.00004 0.00112 0.00277
Ba2 -0.00087 0.00171 0.00257
Ba3 0.00001 -0.00189 0.00070
Ba4 0.00290 0.00067 -0.00334
Ba5 -0.00022 -0.00050 0.00092
Ba6 0.00006 -0.00045 0.00220
Ba7 -0.00012 -0.00128 -0.00207
Ba8 -0.00061 0.00042 0.00098
Ba9 0.00026 -0.00059 0.00222
Ba10 0.00005 0.00066 0.00134
Ba11 -0.00022 0.00020 -0.00026
Ba12 0.00062 0.00383 0.00200

As5 moved by 0.01500 0.00000 0.00000; energy -140497.123063
Be1 0.00127 -0.00176 0.00050
Be2 -0.00096 -0.00029 -0.00063
Mg1 0.03732 0.00171 -0.00929
Mg2 0.03950 0.00117 -0.02784
Mg3 0.01602 -0.01027 0.01435
Mg4 0.00511 0.01015 -0.00147
Mg5 0.00059 -0.00141 0.00076
Mg6 0.00591 0.00762 0.00714
Mg7 -0.00056 -0.00128 0.00056
Cl1 0.00139 0.00076 -0.00479
Cl2 -0.00004 -0.00014 0.00056
Cl3 -0.00008 0.00012 0.00015
Cl4 0.00000 -0.00039 0.00006
Cl5 0.00011 0.00052 -0.00002
Cl6 -0.00003 0.00015 -0.00009
Cl7 0.00013 0.00064 -0.00064
Cl8 0.00125 -0.00018 0.00173
Cl9 0.00004 0.00018 0.00031
Cl10 0.00007 0.00099 0.00115
Cl11 -0.00001 -0.00031 -0.00010
Cl12 -0.00009 0.00011 -0.00028
Cl13 0.00019 0.00001 -0.00031
Cl14 0.00013 0.00009 0.00030
Cl15 0.00304 -0.00045 -0.00310
Cl16 0.00001 0.00029 -0.00007
Cl17 -0.00006 0.00070 0.00002
Cl18 0.00009 -0.00022 -0.00051
Cl19 -0.00003 -0.00017 -0.00029
Cl20 -0.00013 0.00045 -0.00007
Cl21 -0.00012 -0.00072 0.00026
Cl22 0.00014 -0.00011 -0.00014
Cl23 -0.00005 -0.00059 0.00016
Cl24 -0.00062 -0.00008 -0.00031
As1 0.01865 0.00266 0.00099
As2 0.01318 0.00438 0.00189
As3 0.00128 0.00063 -0.00011
As4 0.00108 0.00040 -0.00016
As5 -0.14437 -0.01830 0.02047
As6 -0.00032 0.00087 0.00027
Ba1 0.00006 0.00101 0.00056
Ba2 0.00027 -0.00005 0.00053
Ba3 0.00150 -0.00104 -0.00133
Ba4 -0.00023 -0.00015 -0.00024
Ba5 -0.00015 -0.00025 -0.00048
Ba6 -0.00013 0.00025 -0.00008
Ba7 0.00030 -0.00034 0.00047
Ba8 -0.00022 0.00163 -0.00091
Ba9 0.00017 -0.00071 0.00071
Ba10 -0.00018 0.00033 0.00007
Ba11 -0.00089 0.00035 0.00001
Ba12 0.00049 0.00104 -0.00073

As5 moved by -0.01500 0.00000 0.00000; energy -140497.123051
Be1 -0.00146 0.00192 -0.00048
Be2 -0.00069 0.00137 0.00017
Mg1 -0.04074 -0.00384 0.00938
Mg2 -0.03571 -0.00279 0.02553
Mg3 -0.01675 0.01144 -0.01577
Mg4 -0.00523 -0.00980 -0.00026
Mg5 0.00039 0.00237 -0.00038
Mg6 -0.00702 -0.00735 -0.00760
Mg7 -0.00069 0.00093 0.00075
Cl1 -0.00194 -0.00169 0.00437
Cl2 -0.00082 0.00067 0.00013
Cl3 0.00001 0.00018 -0.00002
Cl4 -0.00001 -0.00041 0.00007
Cl5 -0.00015 0.00055 -0.00007
Cl6 0.00014 0.00016 -0.00019
Cl7 0.00026 -0.00081 0.00055
Cl8 -0.00054 0.00082 -0.00138
Cl9 -0.00003 0.00012 0.00019
Cl10 0.00040 -0.00147 0.00033
Cl11 -0.00003 -0.00031 -0.00010
Cl12 0.00026 0.00015 -0.00015
Cl13 -0.00031 0.00024 -0.00019
Cl14 0.00018 0.00012 0.00025
Cl15 -0.00314 0.00077 0.00436
Cl16 -0.00005 -0.00019 0.00002
Cl17 -0.00008 -0.00086 -0.00084
Cl18 0.00014 -0.00026 -0.00041
Cl19 -0.00003 -0.00019 -0.00021
Cl20 0.00030 0.00063 -0.00025
Cl21 -0.00019 -0.00069 0.00023
Cl22 0.00012 0.00017 0.00014
Cl23 0.00010 -0.00090 0.00012
Cl24 -0.00023 0.00019 -0.00030
As1 -0.01796 -0.00262 0.00026
As2 -0.01264 -0.00448 -0.00262
As3 -0.00065 -0.00115 -0.00053
As4 -0.00045 -0.00169 0.00105
As5 0.14577 0.01851 -0.01742
As6 0.00106 -0.00096 0.00019
Ba1 0.00001 0.00097 0.00061
Ba2 -0.00115 0.00010 0.00000
Ba3 -0.00144 -0.00134 0.00034
Ba4 0.00050 0.00088 0.00055
Ba5 -0.00023 -0.00034 -0.00044
Ba6 -0.00004 0.00040 -0.00002
Ba7 0.00038 0.00006 0.00050
Ba8 -0.00004 -0.00015 -0.00071
Ba9 0.00027 -0.00073 0.00035
Ba10 0.00025 0.00062 -0.00022
Ba11 -0.00010 -0.00090 0.00111
Ba12 0.00002 0.00158 -0.00100

As5 moved by 0.00011 0.01500 0.00000; energy -140497.123306
Be1 0.00228 -0.00222 -0.00142
Be2 -0.00167 -0.00307 -0.00322
Mg1 0.00313 0.00416 0.00006
Mg2 0.00188 0.00458 -0.00013
Mg3 -0.01321 0.02143 -0.01506
Mg4 0.01294 0.03918 0.00014
Mg5 0.00129 -0.00289 0.00066
Mg6 0.00847 0.02130 0.01792
Mg7 -0.00173 -0.00357 0.00201
Cl1 0.00053 -0.00169 -0.00187
Cl2 -0.00057 0.00085 -0.00027
Cl3 -0.00009 -0.00010 0.00024
Cl4 0.00002 -0.00021 0.00010
Cl5 -0.00007 0.00042 -0.00012
Cl6 0.00007 0.00036 -0.00069
Cl7 0.00062 0.00166 -0.00163
Cl8 0.00028 -0.00066 -0.00048
Cl9 0.00001 0.00053 0.00046
Cl10 0.00122 0.00452 0.00464
Cl11 -0.00005 -0.00013 -0.00006
Cl12 0.00005 -0.00019 0.00013
Cl13 -0.00002 -0.00023 0.00010
Cl14 0.00015 0.00045 0.00049
Cl15 0.00002 -0.00134 0.00051
Cl16 -0.00007 0.00032 -0.00041
Cl17 -0.00021 0.00132 0.00005
Cl18 0.00007 -0.00028 -0.00045
Cl19 0.00001 -0.00021 -0.00024
Cl20 0.00013 0.00042 -0.00025
Cl21 -0.00014 -0.00005 0.00047
Cl22 0.00017 -0.00026 0.00018
Cl23 -0.00008 0.00005 0.00033
Cl24 -0.00055 0.00128 0.00230
As1 0.00050 0.00191 0.00028
As2 0.00435 0.00343 0.00174
As3 0.00308 0.00886 -0.00025
As4 -0.00313 0.01162 -0.00193
As5 -0.01919 -0.11235 -0.00477
As6 -0.00067 0.00307 0.00070
Ba1 0.00005 0.00072 0.00005
Ba2 -0.00041 0.00057 0.00059
Ba3 0.00011 0.00120 -0.00003
Ba4 0.00015 -0.00036 0.00180
Ba5 -0.00019 -0.00035 -0.00073
Ba6 -0.00006 -0.00018 0.00004
Ba7 0.00003 -0.00266 0.00090
Ba8 0.00019 0.00039 -0.00239
Ba9 0.00022 -0.00032 0.00026
Ba10 -0.00009 -0.00011 0.00051
Ba11 -0.00040 0.00043 -0.00103
Ba12 0.00059 -0.00156 -0.00019

As5 moved by -0.00011 -0.01500 0.00000; energy -140497.123307
Be1 -0.00245 0.00239 0.00142
Be2 0.00004 0.00412 0.00273
Mg1 -0.00354 -0.00592 -0.00086
Mg2 -0.00058 -0.00626 -0.00027
Mg3 0.01222 -0.02044 0.01355
Mg4 -0.01193 -0.03664 -0.00172
Mg5 -0.00033 0.00384 -0.00027
Mg6 -0.01025 -0.02188 -0.01950
Mg7 0.00050 0.00322 -0.00070
Cl1 -0.00105 0.00076 0.00144
Cl2 -0.00029 -0.00031 0.00095
Cl3 0.00002 0.00040 -0.00011
Cl4 -0.00004 -0.00059 0.00003
Cl5 0.00003 0.00066 0.00002
Cl6 0.00003 -0.00005 0.00042
Cl7 -0.00024 -0.00185 0.00156
Cl8 0.00043 0.00129 0.00085
Cl9 0.00000 -0.00022 0.00004
Cl10 -0.00071 -0.00495 -0.00311
Cl11 0.00000 -0.00049 -0.00013
Cl12 0.00012 0.00045 -0.00055
Cl13 -0.00009 0.00048 -0.00060
Cl14 0.00016 -0.00023 0.00005
Cl15 -0.00011 0.00165 0.00071
Cl16 0.00003 -0.00022 0.00036
Cl17 0.00007 -0.00148 -0.00087
Cl18 0.00015 -0.00021 -0.00047
Cl19 -0.00007 -0.00014 -0.00027
Cl20 0.00003 0.00066 -0.00007
Cl21 -0.00016 -0.00136 0.00002
Cl22 0.00008 0.00031 -0.00018
Cl23 0.00012 -0.00154 -0.00006
Cl24 -0.00030 -0.00117 -0.00292
As1 0.00020 -0.00197 0.00097
As2 -0.00378 -0.00344 -0.00245
As3 -0.00244 -0.00942 -0.00038
As4 0.00369 -0.01273 0.00278
As5 0.01981 0.11096 0.00792
As6 0.00139 -0.00316 -0.00024
Ba1 0.00002 0.00127 0.00113
Ba2 -0.00047 -0.00052 -0.00006
Ba3 -0.00006 -0.00358 -0.00096
Ba4 0.00013 0.00109 -0.00151
Ba5 -0.00019 -0.00024 -0.00018
Ba6 -0.00012 0.00083 -0.00013
Ba7 0.00064 0.00238 0.00008
Ba8 -0.00045 0.00110 0.00079
Ba9 0.00022 -0.00112 0.00081
Ba10 0.00017 0.00106 -0.00066
Ba11 -0.00059 -0.00098 0.00215
Ba12 -0.00008 0.00416 -0.00155

As5 moved by 0.00085 0.00014 0.01498; energy -140497.123537
Be1 -0.00112 -0.00028 -0.00034
Be2 -0.00220 0.00053 0.00030
Mg1 -0.00848 -0.00002 0.00636
Mg2 -0.02058 -0.00079 0.01831
Mg3 0.01297 -0.01329 0.02535
Mg4 0.00003 0.00356 0.00560
Mg5 0.00074 -0.00058 0.00011
Mg6 0.00648 0.01488 0.02092
Mg7 0.00008 0.00025 0.00365
Cl1 -0.00353 -0.00258 0.00499
Cl2 0.00021 -0.00146 -0.00001
Cl3 -0.00001 0.00027 0.00130
Cl4 0.00000 -0.00048 0.00081
Cl5 0.00037 0.00010 0.00141
Cl6 0.00012 -0.00016 0.00012
Cl7 -0.00068 -0.00217 -0.00067
Cl8 0.00221 -0.00099 0.00268
Cl9 -0.00001 0.00050 0.00110
Cl10 0.00168 0.00623 0.00274
Cl11 -0.00004 -0.00040 0.00064
Cl12 -0.00032 0.00081 0.00079
Cl13 0.00034 0.00094 0.00089
Cl14 0.00013 0.00044 0.00107
Cl15 -0.00410 0.00051 0.00297
Cl16 -0.00013 -0.00031 0.00029
Cl17 -0.00019 -0.00003 -0.00059
Cl18 0.00022 -0.00032 0.00052
Cl19 -0.00011 -0.00021 0.00071
Cl20 -0.00038 0.00006 0.00131
Cl21 -0.00014 -0.00032 0.00031
Cl22 0.00010 0.00018 0.00130
Cl23 -0.00004 -0.00046 0.00028
Cl24 -0.00018 0.00273 0.00215
As1 0.00002 0.00044 -0.00392
As2 0.00135 0.00251 -0.00371
As3 0.00060 0.00066 -0.00212
As4 0.00225 -0.00314 -0.00194
As5 0.01094 -0.00805 -0.08239
As6 0.00093 0.00035 -0.00109
Ba1 0.00003 0.00040 -0.00101
Ba2 -0.00054 0.00094 -0.00253
Ba3 -0.00028 0.00012 -0.00343
Ba4 0.00043 0.00221 0.00145
Ba5 -0.00021 -0.00027 -0.00273
Ba6 -0.00006 0.00025 -0.00150
Ba7 0.00027 -0.00127 0.00025
Ba8 0.00047 -0.00157 -0.00011
Ba9 0.00022 -0.00085 -0.00198
Ba10 0.00003 0.00123 -0.00106
Ba11 -0.00007 -0.00190 -0.00097
Ba12 0.00013 0.00080 0.00143

As5 moved by -0.00085 -0.00014 -0.01498; energy -140497.123506
Be1 0.00092 0.00045 0.00036
Be2 0.00056 0.00055 -0.00076
Mg1 0.00793 -0.00186 -0.00718
Mg2 0.02282 -0.00091 -0.01896
Mg3 -0.01422 0.01481 -0.02685
Mg4 -0.00016 -0.00360 -0.00739
Mg5 0.00022 0.00153 0.00026
Mg6 -0.00805 -0.01548 -0.02185
Mg7 -0.00131 -0.00059 -0.00232
Cl1 0.00307 0.00169 -0.00550
Cl2 -0.00107 0.00198 0.00069
Cl3 -0.00006 0.00003 -0.00117
Cl4 -0.00002 -0.00032 -0.00067
Cl5 -0.00040 0.00097 -0.00150
Cl6 -0.00002 0.00048 -0.00039
Cl7 0.00106 0.00197 0.00058
Cl8 -0.00153 0.00166 -0.00235
Cl9 0.00003 -0.00020 -0.00060
Cl10 -0.00116 -0.00664 -0.00125
Cl11 0.00000 -0.00022 -0.00084
Cl12 0.00049 -0.00055 -0.00122
Cl13 -0.00046 -0.00067 -0.00139
Cl14 0.00017 -0.00023 -0.00052
Cl15 0.00395 -0.00020 -0.00170
Cl16 0.00009 0.00041 -0.00033
Cl17 0.00005 -0.00013 -0.00022
Cl18 0.00001 -0.00017 -0.00144
Cl19 0.00005 -0.00014 -0.00121
Cl20 0.00054 0.00101 -0.00162
Cl21 -0.00016 -0.00109 0.00017
Cl22 0.00015 -0.00012 -0.00130
Cl23 0.00008 -0.00103 -0.00001
Cl24 -0.00067 -0.00266 -0.00280
As1 0.00069 -0.00056 0.00516
As2 -0.00075 -0.00250 0.00303
As3 0.00002 -0.00120 0.00150
As4 -0.00164 0.00185 0.00287
As5 -0.01000 0.00900 0.08513
As6 -0.00020 -0.00046 0.00154
Ba1 0.00004 0.00158 0.00219
Ba2 -0.00034 -0.00090 0.00306
Ba3 0.00036 -0.00252 0.00266
Ba4 -0.00016 -0.00150 -0.00119
Ba5 -0.00017 -0.00032 0.00180
Ba6 -0.00012 0.00040 0.00140
Ba7 0.00041 0.00101 0.00070
Ba8 -0.00072 0.00305 -0.00147
Ba9 0.00022 -0.00060 0.00304
Ba10 0.00004 -0.00027 0.00091
Ba11 -0.00093 0.00137 0.00208
Ba12 0.00037 0.00182 -0.00315

As6 moved by 0.01500 0.00000 0.00000; energy -140497.123358
Be1 0.01981 -0.02070 -0.00780
Be2 0.04112 0.00072 -0.01812
Mg1 0.00080 -0.00036 0.00013
Mg2 -0.00097 0.00030 -0.00044
Mg3 0.00217 0.00359 -0.00106
Mg4 -0.00242 -0.00002 -0.00396
Mg5 0.00231 -0.00317 0.00405
Mg6 0.00219 -0.00099 -0.00004
Mg7 0.01318 0.01408 0.00085
Cl1 0.00042 -0.00125 -0.00031
Cl2 0.00021 -0.00118 -0.00062
Cl3 -0.00009 0.00008 -0.00015
Cl4 -0.00002 -0.00043 -0.00035
Cl5 0.00000 0.00041 -0.00032
Cl6 -0.00037 0.00026 -0.00072
Cl7 0.00052 -0.00011 0.00075
Cl8 -0.00031 -0.00063 0.00003
Cl9 0.00022 0.00018 0.00017
Cl10 0.00120 0.00049 0.00137
Cl11 -0.00002 -0.00026 -0.00035
Cl12 0.00003 0.00020 -0.00045
Cl13 -0.00015 0.00020 -0.00021
Cl14 -0.00006 0.00020 0.00008
Cl15 -0.00021 0.00001 0.00075
Cl16 0.00051 0.00019 -0.00064
Cl17 0.00111 -0.00117 0.00200
Cl18 0.00012 -0.00022 -0.00079
Cl19 -0.00003 -0.00016 -0.00056
Cl20 0.00005 0.00046 -0.00031
Cl21 0.00024 -0.00029 -0.00151
Cl22 0.00020 -0.00006 -0.00022
Cl23 0.00084 -0.00031 0.00046
Cl24 -0.00086 0.00068 -0.00114
As1 -0.00244 0.00125 0.00061
As2 0.00113 -0.00347 0.00174
As3 0.01701 0.00366 -0.00405
As4 0.00950 -0.00863 -0.00649
As5 -0.00042 -0.00074 0.00146
As6 -0.10568 0.01971 0.03768
Ba1 -0.00031 0.00068 0.00126
Ba2 -0.00041 0.00033 0.00116
Ba3 -0.00030 -0.00077 -0.00068
Ba4 -0.00054 -0.00182 -0.00145
Ba5 -0.00025 -0.00020 0.00003
Ba6 -0.00005 0.00004 0.00056
Ba7 0.00044 -0.00099 0.00213
Ba8 0.00188 -0.00057 -0.00135
Ba9 0.00022 -0.00065 0.00096
Ba10 0.00064 0.00086 0.00078
Ba11 -0.00070 0.00021 0.00018
Ba12 -0.00149 0.00037 -0.00507

As6 moved by -0.01500 0.00000 0.00000; energy -140497.123357
Be1 -0.02015 0.02032 0.00764
Be2 -0.03992 0.00038 0.01579
Mg1 -0.00142 -0.00149 -0.00087
Mg2 0.00254 -0.00200 -0.00017
Mg3 -0.00263 -0.00291 0.00017
Mg4 0.00236 0.00019 0.00221
Mg5 -0.00145 0.00451 -0.00392
Mg6 -0.00339 0.00136 -0.00042
Mg7 -0.01457 -0.01408 0.00053
Cl1 -0.00093 0.00033 -0.00010
Cl2 -0.00108 0.00175 0.00133
Cl3 0.00002 0.00022 0.00028
Cl4 0.00000 -0.00036 0.00049
Cl5 -0.00004 0.00066 0.00023
Cl6 0.00047 0.00006 0.00045
Cl7 -0.00016 -0.00007 -0.00086
Cl8 0.00101 0.00127 0.00033
Cl9 -0.00020 0.00012 0.00034
Cl10 -0.00073 -0.00099 0.00010
Cl11 -0.00002 -0.00035 0.00016
Cl12 0.00013 0.00006 0.00002
Cl13 0.00004 0.00006 -0.00029
Cl14 0.00036 0.00001 0.00047
Cl15 0.00011 0.00031 0.00048
Cl16 -0.00054 -0.00008 0.00060
Cl17 -0.00123 0.00100 -0.00279
Cl18 0.00010 -0.00027 -0.00013
Cl19 -0.00003 -0.00019 0.00006
Cl20 0.00012 0.00062 -0.00001
Cl21 -0.00053 -0.00112 0.00202
Cl22 0.00006 0.00012 0.00022
Cl23 -0.00081 -0.00119 -0.00017
Cl24 0.00001 -0.00057 0.00051
As1 0.00314 -0.00127 0.00064
As2 -0.00052 0.00346 -0.00244
As3 -0.01642 -0.00411 0.00335
As4 -0.00892 0.00735 0.00728
As5 0.00096 0.00131 0.00023
As6 0.10433 -0.02022 -0.03501
Ba1 0.00038 0.00131 -0.00009
Ba2 -0.00048 -0.00029 -0.00063
Ba3 0.00036 -0.00163 -0.00030
Ba4 0.00080 0.00252 0.00171
Ba5 -0.00013 -0.00039 -0.00095
Ba6 -0.00013 0.00061 -0.00066
Ba7 0.00024 0.00071 -0.00116
Ba8 -0.00214 0.00209 -0.00026
Ba9 0.00021 -0.00079 0.00011
Ba10 -0.00058 0.00009 -0.00093
Ba11 -0.00029 -0.00075 0.00093
Ba12 0.00170 0.00232 0.00350

As6 moved by 0.00011 0.01500 0.00000; energy -140497.123065
Be1 -0.02268 0.04908 0.02020
Be2 -0.00136 0.01510 -0.00220
Mg1 0.00062 -0.00568 -0.00055
Mg2 0.00088 -0.00581 -0.00236
Mg3 0.00033 -0.00336 -0.00158
Mg4 -0.00144 -0.00211 0.00124
Mg5 -0.00654 0.01336 -0.00705
Mg6 -0.00225 -0.00205 -0.00025
Mg7 0.01336 0.03283 0.00165
Cl1 -0.00045 0.00144 0.00036
Cl2 -0.00138 0.00184 0.00199
Cl3 0.00003 0.00045 0.00006
Cl4 -0.00007 -0.00064 0.00023
Cl5 0.00001 0.00090 0.00024
Cl6 -0.00008 -0.00049 0.00081
Cl7 0.00250 0.00282 0.00268
Cl8 0.00057 0.00202 0.00079
Cl9 -0.00011 0.00002 -0.00009
Cl10 0.00048 -0.00025 -0.00010
Cl11 0.00003 -0.00054 0.00007
Cl12 -0.00037 0.00053 -0.00091
Cl13 0.00045 0.00057 -0.00092
Cl14 0.00023 -0.00003 0.00002
Cl15 -0.00043 0.00173 -0.00013
Cl16 0.00008 -0.00066 0.00092
Cl17 -0.00032 -0.00103 -0.00360
Cl18 0.00016 -0.00028 -0.00035
Cl19 -0.00007 -0.00019 -0.00013
Cl20 0.00005 0.00092 0.00011
Cl21 0.00011 -0.00202 0.00052
Cl22 0.00005 0.00036 -0.00002
Cl23 -0.00043 -0.00215 0.00039
Cl24 -0.00020 0.00057 -0.00103
As1 0.00291 0.01911 0.00343
As2 -0.00049 0.01338 -0.00349
As3 0.00544 -0.00109 -0.00342
As4 -0.00812 0.00119 0.00591
As5 0.00118 0.00339 0.00118
As6 0.01834 -0.14396 -0.00906
Ba1 0.00005 0.00170 0.00062
Ba2 -0.00050 -0.00059 -0.00049
Ba3 0.00009 -0.00371 -0.00072
Ba4 -0.00020 0.00191 -0.00497
Ba5 -0.00017 -0.00040 -0.00049
Ba6 -0.00010 0.00112 -0.00036
Ba7 0.00061 0.00265 0.00156
Ba8 -0.00061 0.00357 0.00110
Ba9 0.00021 -0.00131 0.00077
Ba10 0.00008 0.00088 -0.00207
Ba11 -0.00036 -0.00125 0.00195
Ba12 -0.00010 0.00618 -0.00246

As6 moved by -0.00011 -0.01500 0.00000; energy -140497.123062
Be1 0.02441 -0.05207 -0.02183
Be2 -0.00054 -0.01403 0.00191
Mg1 -0.00126 0.00382 -0.00020
Mg2 0.00071 0.00409 0.00175
Mg3 -0.00081 0.00402 0.00069
Mg4 0.00139 0.00225 -0.00298
Mg5 0.00710 -0.01196 0.00693
Mg6 0.00103 0.00242 -0.00020
Mg7 -0.01344 -0.03107 -0.00021
Cl1 -0.00008 -0.00234 -0.00079
Cl2 0.00051 -0.00129 -0.00130
Cl3 -0.00009 -0.00015 0.00007
Cl4 0.00005 -0.00015 -0.00009
Cl5 -0.00005 0.00017 -0.00033
Cl6 0.00018 0.00081 -0.00108
Cl7 -0.00208 -0.00296 -0.00275
Cl8 0.00013 -0.00137 -0.00044
Cl9 0.00013 0.00029 0.00059
Cl10 0.00000 -0.00025 0.00157
Cl11 -0.00008 -0.00007 -0.00026
Cl12 0.00054 -0.00028 0.00049
Cl13 -0.00057 -0.00031 0.00043
Cl14 0.00008 0.00024 0.00053
Cl15 0.00034 -0.00142 0.00136
Cl16 -0.00011 0.00076 -0.00096
Cl17 0.00019 0.00084 0.00282
Cl18 0.00007 -0.00021 -0.00057
Cl19 0.00000 -0.00016 -0.00037
Cl20 0.00012 0.00017 -0.00043
Cl21 -0.00042 0.00061 -0.00003
Cl22 0.00020 -0.00030 0.00002
Cl23 0.00047 0.00066 -0.00013
Cl24 -0.00065 -0.00048 0.00041
As1 -0.00227 -0.01935 -0.00222
As2 0.00107 -0.01329 0.00275
As3 -0.00479 0.00051 0.00279
As4 0.00869 -0.00234 -0.00505
As5 -0.00064 -0.00281 0.00051
As6 -0.02002 0.14470 0.01130
Ba1 0.00002 0.00028 0.00055
Ba2 -0.00038 0.00063 0.00102
Ba3 -0.00003 0.00132 -0.00026
Ba4 0.00049 -0.00123 0.00524
Ba5 -0.00021 -0.00019 -0.00044
Ba6 -0.00008 -0.00047 0.00026
Ba7 0.00007 -0.00293 -0.00061
Ba8 0.00038 -0.00219 -0.00258
Ba9 0.00023 -0.00013 0.00029
Ba10 -0.00001 0.00008 0.00191
Ba11 -0.00063 0.00071 -0.00083
Ba12 0.00066 -0.00358 0.00073

As6 moved by 0.00085 0.00014 0.01498; energy -140497.123689
Be1 -0.00825 0.01931 0.01705
Be2 -0.01700 -0.00255 0.02067
Mg1 0.00014 -0.00167 0.00219
Mg2 0.00042 -0.00075 -0.00082
Mg3 -0.00086 -0.00108 -0.00080
Mg4 0.00006 -0.00001 0.00337
Mg5 0.00760 -0.00929 0.01437
Mg6 -0.00029 0.00054 -0.00081
Mg7 0.00007 0.00082 0.00850
Cl1 -0.00019 0.00019 -0.00012
Cl2 -0.00104 0.00215 0.00073
Cl3 -0.00004 0.00012 0.00081
Cl4 0.00002 -0.00024 0.00119
Cl5 -0.00015 0.00070 0.00057
Cl6 -0.00029 0.00027 0.00103
Cl7 0.00192 0.00363 0.00050
Cl8 0.00030 0.00074 0.00051
Cl9 0.00027 -0.00005 0.00147
Cl10 0.00040 -0.00155 -0.00108
Cl11 -0.00007 -0.00016 0.00102
Cl12 0.00041 -0.00045 0.00061
Cl13 -0.00041 -0.00044 0.00046
Cl14 0.00000 -0.00003 0.00129
Cl15 -0.00018 -0.00007 -0.00103
Cl16 0.00027 0.00019 0.00103
Cl17 0.00184 -0.00253 0.00462
Cl18 0.00005 -0.00031 0.00052
Cl19 0.00006 -0.00025 0.00072
Cl20 0.00020 0.00074 0.00045
Cl21 -0.00144 -0.00101 0.00301
Cl22 0.00013 -0.00001 0.00074
Cl23 0.00106 -0.00124 0.00307
Cl24 -0.00044 0.00009 -0.00032
As1 -0.00036 0.00248 -0.00302
As2 0.00014 -0.00130 -0.00164
As3 -0.00365 -0.00089 -0.00442
As4 -0.00680 0.00405 -0.00160
As5 0.00028 0.00072 -0.00043
As6 0.03078 -0.01061 -0.06277
Ba1 0.00001 0.00172 -0.00173
Ba2 -0.00043 -0.00033 -0.00128
Ba3 0.00002 -0.00192 0.00020
Ba4 -0.00056 -0.00255 -0.00347
Ba5 -0.00022 -0.00038 -0.00226
Ba6 -0.00006 0.00029 -0.00236
Ba7 0.00041 0.00042 -0.00116
Ba8 0.00001 0.00283 0.00147
Ba9 0.00023 -0.00057 -0.00099
Ba10 0.00019 -0.00105 -0.00252
Ba11 -0.00040 0.00054 -0.00070
Ba12 -0.00416 0.00077 0.00314

As6 moved by -0.00085 -0.00014 -0.01498; energy -140497.123683
Be1 0.00814 -0.01944 -0.01677
Be2 0.01603 0.00362 -0.02128
Mg1 -0.00077 -0.00017 -0.00293
Mg2 0.00116 -0.00094 0.00021
Mg3 0.00039 0.00176 -0.00008
Mg4 -0.00011 0.00017 -0.00513
Mg5 -0.00700 0.01076 -0.01419
Mg6 -0.00092 -0.00018 0.00035
Mg7 -0.00142 -0.00131 -0.00721
Cl1 -0.00033 -0.00112 -0.00030
Cl2 0.00017 -0.00160 -0.00004
Cl3 -0.00003 0.00018 -0.00068
Cl4 -0.00003 -0.00056 -0.00106
Cl5 0.00011 0.00037 -0.00066
Cl6 0.00040 0.00005 -0.00130
Cl7 -0.00152 -0.00378 -0.00058
Cl8 0.00040 -0.00010 -0.00015
Cl9 -0.00025 0.00036 -0.00098
Cl10 0.00009 0.00106 0.00255
Cl11 0.00003 -0.00045 -0.00121
Cl12 -0.00023 0.00070 -0.00104
Cl13 0.00029 0.00070 -0.00096
Cl14 0.00030 0.00025 -0.00074
Cl15 0.00008 0.00038 0.00226
Cl16 -0.00031 -0.00008 -0.00108
Cl17 -0.00203 0.00242 -0.00552
Cl18 0.00018 -0.00018 -0.00143
Cl19 -0.00012 -0.00011 -0.00122
Cl20 -0.00003 0.00034 -0.00077
Cl21 0.00112 -0.00040 -0.00249
Cl22 0.00012 0.00006 -0.00074
Cl23 -0.00101 -0.00026 -0.00276
Cl24 -0.00040 0.00001 -0.00030
As1 0.00105 -0.00253 0.00430
As2 0.00045 0.00126 0.00096
As3 0.00423 0.00034 0.00387
As4 0.00742 -0.00529 0.00254
As5 0.00026 -0.00016 0.00213
As6 -0.03017 0.01056 0.06300
Ba1 0.00006 0.00026 0.00291
Ba2 -0.00045 0.00038 0.00181
Ba3 0.00003 -0.00047 -0.00117
Ba4 0.00084 0.00326 0.00372
Ba5 -0.00016 -0.00021 0.00134
Ba6 -0.00012 0.00036 0.00227
Ba7 0.00025 -0.00070 0.00212
Ba8 -0.00025 -0.00149 -0.00294
Ba9 0.00020 -0.00087 0.00205
Ba10 -0.00011 0.00200 0.00237
Ba11 -0.00059 -0.00110 0.00181
Ba12 0.00456 0.00187 -0.00485

Ba1 moved by 0.01500 0.00000 0.00000; energy -140497.123640
Be1 -0.00012 0.00004 -0.00001
Be2 -0.00074 0.00049 -0.00015
Mg1 -0.00034 -0.00097 -0.00028
Mg2 0.00081 -0.00085 -0.00030
Mg3 -0.00026 0.00034 -0.00047
Mg4 0.00005 0.00011 -0.00081
Mg5 0.00049 0.00043 0.00018
Mg6 -0.00062 0.00021 -0.00020
Mg7 -0.00047 -0.00013 0.00096
Cl1 -0.00023 -0.00045 -0.00021
Cl2 -0.00032 -0.00043 0.00058
Cl3 -0.00004 -0.00052 0.00024
Cl4 0.00448 0.00316 0.00172
Cl5 -0.00015 0.00059 -0.00011
Cl6 -0.00006 0.00052 0.00061
Cl7 0.00014 0.00051 -0.00043
Cl8 0.00043 0.00032 0.00014
Cl9 -0.00008 0.00002 -0.00047
Cl10 0.00133 -0.00031 0.00059
Cl11 0.00427 -0.00351 -0.00155
Cl12 0.00726 0.00759 0.00295
Cl13 0.00472 -0.00340 -0.00158
Cl14 0.00010 0.00024 0.00091
Cl15 -0.00089 0.00009 0.00035
Cl16 -0.00005 -0.00027 -0.00086
Cl17 -0.00017 -0.00007 -0.00045
Cl18 0.00709 0.00272 -0.00653
Cl19 0.00834 -0.00437 0.00841
Cl20 -0.00013 0.00032 -0.00024
Cl21 0.00968 0.00426 -0.00844
Cl22 0.00016 0.00066 -0.00023
Cl23 0.00744 -0.00477 0.00701
Cl24 -0.00035 0.00002 -0.00033
As1 0.00040 -0.00004 0.00057
As2 0.00026 -0.00002 -0.00038
As3 0.00030 -0.00032 -0.00020
As4 0.00027 -0.00057 0.00045
As5 0.00029 0.00030 0.00084
As6 0.00002 -0.00002 0.00023
Ba1 -0.06738 -0.00308 -0.00184
Ba2 -0.00445 0.00010 0.00020
Ba3 -0.00331 -0.00087 -0.00025
Ba4 0.00047 0.00035 0.00021
Ba5 -0.00404 -0.00018 -0.00040
Ba6 0.00814 0.00025 0.00005
Ba7 -0.00013 -0.00014 0.00050
Ba8 0.00687 0.00042 -0.00027
Ba9 0.00777 -0.00098 0.00034
Ba10 0.00661 0.00083 -0.00001
Ba11 -0.00003 -0.00026 0.00059
Ba12 -0.00381 0.00168 -0.00167

Ba1 moved by -0.01500 0.00000 0.00000; energy -140497.123639
Be1 -0.00007 0.00012 0.00001
Be2 -0.00088 0.00058 -0.00033
Mg1 -0.00028 -0.00087 -0.00047
Mg2 0.00077 -0.00085 -0.00031
Mg3 -0.00021 0.00035 -0.00042
Mg4 -0.00011 0.00005 -0.00097
Mg5 0.00048 0.00053 0.00020
Mg6 -0.00059 0.00014 -0.00025
Mg7 -0.00077 -0.00022 0.00035
Cl1 -0.00029 -0.00047 -0.00021
Cl2 -0.00055 0.00096 0.00011
Cl3 -0.00003 0.00082 -0.00012
Cl4 -0.00433 -0.00370 -0.00149
Cl5 0.00012 0.00049 0.00001
Cl6 0.00016 -0.00020 -0.00089
Cl7 0.00025 -0.00068 0.00034
Cl8 0.00028 0.00032 0.00022
Cl9 0.00009 0.00029 0.00096
Cl10 -0.00084 -0.00018 0.00088
Cl11 -0.00449 0.00315 0.00147
Cl12 -0.00730 -0.00770 -0.00356
Cl13 -0.00467 0.00342 0.00095
Cl14 0.00020 -0.00002 -0.00037
Cl15 0.00080 0.00022 0.00087
Cl16 0.00001 0.00037 0.00081
Cl17 0.00003 -0.00008 -0.00037
Cl18 -0.00711 -0.00341 0.00597
Cl19 -0.00816 0.00379 -0.00851
Cl20 0.00030 0.00076 -0.00009
Cl21 -0.00963 -0.00542 0.00845
Cl22 0.00010 -0.00060 0.00023
Cl23 -0.00762 0.00348 -0.00710
Cl24 -0.00050 0.00008 -0.00030
As1 0.00028 -0.00003 0.00069
As2 0.00033 0.00001 -0.00031
As3 0.00033 -0.00020 -0.00042
As4 0.00032 -0.00065 0.00045
As5 0.00025 0.00027 0.00086
As6 0.00071 -0.00007 0.00024
Ba1 0.06737 0.00515 0.00318
Ba2 0.00356 -0.00006 0.00033
Ba3 0.00336 -0.00152 -0.00073
Ba4 -0.00020 0.00037 0.00008
Ba5 0.00366 -0.00041 -0.00052
Ba6 -0.00831 0.00043 -0.00007
Ba7 0.00080 -0.00014 0.00046
Ba8 -0.00712 0.00105 -0.00140
Ba9 -0.00733 -0.00051 0.00074
Ba10 -0.00653 0.00015 -0.00014
Ba11 -0.00096 -0.00029 0.00053
Ba12 0.00430 0.00093 -0.00006

Ba1 moved by 0.00011 0.01500 0.00000; energy -140497.123656
Be1 -0.00001 -0.00074 -0.00007
Be2 -0.00052 0.00015 -0.00036
Mg1 -0.00033 -0.00041 0.00102
Mg2 0.00061 -0.00053 -0.00039
Mg3 -0.00039 0.00013 -0.00056
Mg4 -0.00005 0.00023 0.00017
Mg5 0.00064 0.00079 0.00025
Mg6 -0.00060 0.00078 -0.00003
Mg7 -0.00091 0.00002 -0.00009
Cl1 -0.00010 -0.00064 0.00004
Cl2 0.00030 -0.00200 0.00127
Cl3 0.00046 -0.00199 0.00079
Cl4 0.00499 0.00844 0.00214
Cl5 -0.00005 -0.00408 0.00049
Cl6 -0.00034 0.00146 0.00012
Cl7 0.00000 -0.00138 0.00100
Cl8 0.00016 0.00020 0.00062
Cl9 -0.00024 -0.00045 -0.00169
Cl10 0.00037 0.00153 -0.00089
Cl11 -0.00468 0.00814 0.00159
Cl12 0.00860 0.01347 0.00355
Cl13 -0.00439 0.00840 0.00093
Cl14 0.00036 -0.00051 -0.00157
Cl15 -0.00001 -0.00094 -0.00164
Cl16 0.00035 0.00145 0.00036
Cl17 -0.00008 0.00012 -0.00062
Cl18 0.00403 0.00629 -0.00414
Cl19 -0.00482 0.00681 -0.00529
Cl20 -0.00007 -0.00398 0.00038
Cl21 0.00485 0.00570 -0.00343
Cl22 -0.00031 -0.00207 0.00074
Cl23 -0.00443 0.00604 -0.00404
Cl24 -0.00042 -0.00039 -0.00053
As1 0.00047 0.00027 0.00007
As2 0.00031 -0.00055 -0.00038
As3 0.00051 -0.00046 0.00027
As4 -0.00003 0.00000 0.00033
As5 0.00029 0.00001 0.00026
As6 0.00004 0.00067 0.00097
Ba1 -0.00450 -0.06616 0.01052
Ba2 -0.00041 0.00123 -0.00418
Ba3 -0.00004 0.00650 0.00286
Ba4 0.00013 -0.00017 -0.00022
Ba5 -0.00022 0.00884 0.00251
Ba6 -0.00002 -0.00919 0.00633
Ba7 0.00035 -0.00112 0.00150
Ba8 0.00002 -0.00855 0.00412
Ba9 0.00025 0.00715 -0.00406
Ba10 -0.00011 0.00801 -0.00535
Ba11 -0.00049 0.00160 0.00068
Ba12 0.00046 0.00190 -0.00631

Ba1 moved by -0.00011 -0.01500 0.00000; energy -140497.123625
Be1 -0.00018 0.00089 0.00007
Be2 -0.00110 0.00092 -0.00012
Mg1 -0.00029 -0.00144 -0.00178
Mg2 0.00097 -0.00117 -0.00022
Mg3 -0.00008 0.00056 -0.00032
Mg4 -0.00001 -0.00008 -0.00194
Mg5 0.00033 0.00017 0.00013
Mg6 -0.00061 -0.00042 -0.00041
Mg7 -0.00032 -0.00038 0.00140
Cl1 -0.00042 -0.00028 -0.00045
Cl2 -0.00117 0.00254 -0.00058
Cl3 -0.00053 0.00228 -0.00067
Cl4 -0.00460 -0.00867 -0.00176
Cl5 0.00001 0.00516 -0.00058
Cl6 0.00044 -0.00114 -0.00039
Cl7 0.00039 0.00121 -0.00108
Cl8 0.00054 0.00044 -0.00026
Cl9 0.00025 0.00076 0.00218
Cl10 0.00011 -0.00203 0.00237
Cl11 0.00425 -0.00823 -0.00155
Cl12 -0.00899 -0.01387 -0.00434
Cl13 0.00464 -0.00863 -0.00170
Cl14 -0.00006 0.00072 0.00211
Cl15 -0.00008 0.00125 0.00288
Cl16 -0.00039 -0.00134 -0.00040
Cl17 -0.00006 -0.00027 -0.00020
Cl18 -0.00389 -0.00680 0.00333
Cl19 0.00486 -0.00718 0.00492
Cl20 0.00024 0.00507 -0.00070
Cl21 -0.00508 -0.00711 0.00383
Cl22 0.00057 0.00211 -0.00074
Cl23 0.00437 -0.00752 0.00418
Cl24 -0.00043 0.00049 -0.00009
As1 0.00021 -0.00035 0.00118
As2 0.00028 0.00053 -0.00030
As3 0.00012 -0.00006 -0.00089
As4 0.00062 -0.00123 0.00057
As5 0.00025 0.00056 0.00144
As6 0.00069 -0.00076 -0.00051
Ba1 0.00474 0.06826 -0.00920
Ba2 -0.00047 -0.00116 0.00470
Ba3 0.00009 -0.00890 -0.00387
Ba4 0.00014 0.00089 0.00050
Ba5 -0.00016 -0.00939 -0.00339
Ba6 -0.00015 0.00978 -0.00641
Ba7 0.00033 0.00084 -0.00052
Ba8 -0.00028 0.01009 -0.00573
Ba9 0.00018 -0.00857 0.00518
Ba10 0.00018 -0.00707 0.00516
Ba11 -0.00050 -0.00215 0.00044
Ba12 0.00005 0.00069 0.00458

Ba1 moved by 0.00085 0.00014 0.01498; energy -140497.123579
Be1 -0.00075 0.00076 0.00029
Be2 -0.00178 0.00090 -0.00008
Mg1 -0.00025 -0.00064 0.00071
Mg2 0.00091 -0.00091 0.00143
Mg3 -0.00019 0.00063 0.00157
Mg4 -0.00035 0.00095 0.00247
Mg5 0.00050 0.00026 0.00187
Mg6 -0.00060 0.00008 0.00149
Mg7 -0.00052 -0.00076 0.00194
Cl1 -0.00060 -0.00012 -0.00262
Cl2 0.00007 0.00155 0.00062
Cl3 0.00049 0.00153 -0.00023
Cl4 0.00225 0.00120 0.00639
Cl5 0.00000 0.00010 0.00280
Cl6 0.00023 -0.00027 -0.00358
Cl7 -0.00026 0.00096 -0.00083
Cl8 0.00062 0.00036 -0.00265
Cl9 0.00039 -0.00083 -0.00129
Cl10 0.00066 -0.00189 -0.00345
Cl11 -0.00170 0.00073 0.00599
Cl12 0.00492 0.00539 0.00756
Cl13 -0.00251 0.00256 0.00652
Cl14 -0.00019 -0.00075 -0.00122
Cl15 0.00001 -0.00063 -0.00013
Cl16 -0.00026 -0.00049 -0.00361
Cl17 -0.00006 -0.00030 -0.00244
Cl18 -0.00760 -0.00379 0.01128
Cl19 0.01013 -0.00528 0.01454
Cl20 -0.00003 0.00010 0.00268
Cl21 -0.00982 -0.00489 0.01152
Cl22 -0.00041 0.00157 -0.00038
Cl23 0.00922 -0.00594 0.01271
Cl24 -0.00014 -0.00004 -0.00223
As1 0.00049 -0.00055 -0.00169
As2 -0.00009 0.00013 -0.00195
As3 0.00034 0.00020 -0.00272
As4 0.00081 -0.00071 -0.00176
As5 0.00025 -0.00025 -0.00075
As6 0.00102 -0.00001 -0.00212
Ba1 -0.00637 0.01008 -0.07589
Ba2 -0.00083 -0.00413 0.00885
Ba3 -0.00002 0.00174 -0.00140
Ba4 0.00029 -0.00013 0.00493
Ba5 -0.00040 0.00236 -0.00176
Ba6 0.00033 0.00648 0.00536
Ba7 0.00042 0.00080 0.00493
Ba8 0.00075 0.00566 0.00401
Ba9 0.00098 -0.00603 -0.01012
Ba10 0.00052 -0.00440 -0.00915
Ba11 -0.00052 -0.00010 0.00406
Ba12 -0.00034 -0.00325 0.00754

Ba1 moved by -0.00085 -0.00014 -0.01498; energy -140497.123562
Be1 0.00056 -0.00060 -0.00028
Be2 0.00016 0.00018 -0.00040
Mg1 -0.00037 -0.00121 -0.00144
Mg2 0.00067 -0.00080 -0.00203
Mg3 -0.00027 0.00006 -0.00246
Mg4 0.00030 -0.00081 -0.00428
Mg5 0.00047 0.00071 -0.00148
Mg6 -0.00061 0.00027 -0.00194
Mg7 -0.00072 0.00040 -0.00062
Cl1 0.00008 -0.00080 0.00220
Cl2 -0.00094 -0.00103 0.00006
Cl3 -0.00056 -0.00122 0.00037
Cl4 -0.00221 -0.00192 -0.00624
Cl5 -0.00004 0.00097 -0.00290
Cl6 -0.00012 0.00059 0.00329
Cl7 0.00065 -0.00114 0.00073
Cl8 0.00008 0.00028 0.00301
Cl9 -0.00038 0.00113 0.00180
Cl10 -0.00017 0.00143 0.00499
Cl11 0.00162 -0.00130 -0.00618
Cl12 -0.00486 -0.00528 -0.00799
Cl13 0.00246 -0.00240 -0.00704
Cl14 0.00050 0.00096 0.00178
Cl15 -0.00010 0.00094 0.00135
Cl16 0.00021 0.00059 0.00356
Cl17 -0.00008 0.00015 0.00162
Cl18 0.00739 0.00300 -0.01173
Cl19 -0.00960 0.00450 -0.01440
Cl20 0.00020 0.00099 -0.00300
Cl21 0.00999 0.00376 -0.01144
Cl22 0.00067 -0.00151 0.00039
Cl23 -0.00973 0.00486 -0.01305
Cl24 -0.00070 0.00014 0.00161
As1 0.00018 0.00048 0.00294
As2 0.00068 -0.00014 0.00127
As3 0.00029 -0.00072 0.00210
As4 -0.00022 -0.00052 0.00266
As5 0.00030 0.00083 0.00245
As6 -0.00029 -0.00009 0.00258
Ba1 0.00638 -0.00799 0.07695
Ba2 -0.00006 0.00414 -0.00828
Ba3 0.00007 -0.00412 0.00045
Ba4 -0.00002 0.00086 -0.00464
Ba5 0.00002 -0.00297 0.00081
Ba6 -0.00049 -0.00578 -0.00547
Ba7 0.00025 -0.00107 -0.00397
Ba8 -0.00102 -0.00420 -0.00560
Ba9 -0.00054 0.00459 0.01114
Ba10 -0.00045 0.00535 0.00904
Ba11 -0.00047 -0.00045 -0.00295
Ba12 0.00086 0.00593 -0.00934

Ba2 moved by 0.01500 0.00000 0.00000; energy -140497.123690
Be1 -0.00001 0.00006 -0.00025
Be2 -0.00060 0.00048 -0.00026
Mg1 -0.00049 -0.00090 -0.00050
Mg2 0.00212 -0.00174 0.00246
Mg3 -0.00232 -0.00057 -0.00419
Mg4 0.00006 0.00028 -0.00069
Mg5 0.00046 0.00054 0.00029
Mg6 -0.00100 0.00054 -0.00041
Mg7 -0.00070 -0.00023 0.00063
Cl1 -0.00043 0.00028 -0.00261
Cl2 -0.00043 0.00029 0.00044
Cl3 0.00695 0.00668 0.00283
Cl4 -0.00001 -0.00097 0.00019
Cl5 -0.00006 0.00068 0.00055
Cl6 0.00418 -0.00362 -0.00110
Cl7 0.00019 -0.00007 -0.00005
Cl8 0.00771 0.00398 -0.00551
Cl9 -0.00013 0.00036 0.00011
Cl10 0.00022 -0.00027 0.00086
Cl11 -0.00002 0.00025 -0.00019
Cl12 0.00003 -0.00013 -0.00088
Cl13 -0.00010 0.00037 0.00044
Cl14 0.00010 -0.00009 0.00044
Cl15 -0.00005 0.00014 0.00056
Cl16 0.00685 0.00915 0.00210
Cl17 -0.00070 -0.00019 -0.00051
Cl18 0.00726 -0.00315 0.00603
Cl19 0.00482 0.00125 -0.00363
Cl20 0.00004 0.00045 -0.00065
Cl21 -0.00005 -0.00068 0.00025
Cl22 0.00823 -0.00836 -0.00408
Cl23 0.00012 -0.00077 0.00024
Cl24 0.00054 0.00013 -0.00054
As1 -0.00035 -0.00006 0.00088
As2 0.00002 -0.00022 -0.00038
As3 0.00019 -0.00010 -0.00038
As4 0.00079 -0.00036 0.00085
As5 0.00098 0.00031 0.00071
As6 0.00040 -0.00010 0.00024
Ba1 -0.00397 0.00105 0.00043
Ba2 -0.06023 -0.00528 0.00499
Ba3 -0.00033 -0.00117 -0.00055
Ba4 0.00643 0.00066 0.00111
Ba5 -0.00434 -0.00028 -0.00047
Ba6 0.00661 0.00016 0.00005
Ba7 -0.00266 0.00013 0.00082
Ba8 0.00009 0.00076 -0.00089
Ba9 0.00752 -0.00091 0.00046
Ba10 0.00046 0.00045 -0.00014
Ba11 0.00541 -0.00046 0.00090
Ba12 0.00022 0.00124 -0.00099

Ba2 moved by -0.01500 0.00000 0.00000; energy -140497.123702
Be1 -0.00018 0.00009 0.00025
Be2 -0.00103 0.00059 -0.00022
Mg1 -0.00014 -0.00094 -0.00025
Mg2 -0.00053 0.00004 -0.00307
Mg3 0.00185 0.00126 0.00331
Mg4 -0.00012 -0.00012 -0.00109
Mg5 0.00051 0.00042 0.00010
Mg6 -0.00021 -0.00019 -0.00005
Mg7 -0.00054 -0.00013 0.00068
Cl1 -0.00001 -0.00123 0.00230
Cl2 -0.00043 0.00024 0.00024
Cl3 -0.00726 -0.00677 -0.00288
Cl4 -0.00001 0.00018 -0.00006
Cl5 0.00003 0.00040 -0.00064
Cl6 -0.00424 0.00419 0.00092
Cl7 0.00020 -0.00010 -0.00004
Cl8 -0.00722 -0.00347 0.00624
Cl9 0.00014 -0.00005 0.00039
Cl10 0.00027 -0.00022 0.00062
Cl11 -0.00002 -0.00086 -0.00001
Cl12 0.00014 0.00038 0.00046
Cl13 -0.00002 -0.00011 -0.00094
Cl14 0.00021 0.00031 0.00011
Cl15 -0.00004 0.00017 0.00068
Cl16 -0.00671 -0.00867 -0.00202
Cl17 0.00056 0.00004 -0.00031
Cl18 -0.00727 0.00286 -0.00733
Cl19 -0.00468 -0.00147 0.00285
Cl20 0.00013 0.00063 0.00033
Cl21 -0.00026 -0.00073 0.00024
Cl22 -0.00771 0.00799 0.00389
Cl23 -0.00008 -0.00072 0.00004
Cl24 -0.00139 -0.00003 -0.00008
As1 0.00103 -0.00001 0.00038
As2 0.00057 0.00020 -0.00031
As3 0.00044 -0.00042 -0.00024
As4 -0.00020 -0.00087 0.00005
As5 -0.00044 0.00026 0.00099
As6 0.00033 0.00001 0.00023
Ba1 0.00403 0.00093 0.00075
Ba2 0.05947 0.00533 -0.00415
Ba3 0.00039 -0.00122 -0.00044
Ba4 -0.00615 0.00009 -0.00078
Ba5 0.00396 -0.00031 -0.00044
Ba6 -0.00679 0.00052 -0.00015
Ba7 0.00334 -0.00041 0.00015
Ba8 -0.00034 0.00074 -0.00072
Ba9 -0.00708 -0.00055 0.00055
Ba10 -0.00039 0.00050 -0.00001
Ba11 -0.00640 -0.00013 0.00024
Ba12 0.00029 0.00138 -0.00076

Ba2 moved by 0.00011 0.01500 0.00000; energy -140497.123615
Be1 -0.00114 -0.00010 0.00038
Be2 -0.00067 0.00141 -0.00008
Mg1 -0.00009 -0.00144 -0.00038
Mg2 0.00043 -0.00051 -0.00249
Mg3 -0.00081 -0.00162 -0.00319
Mg4 0.00031 -0.00092 -0.00066
Mg5 0.00045 0.00147 0.00105
Mg6 -0.00030 0.00073 -0.00283
Mg7 -0.00090 0.00060 0.00062
Cl1 -0.00051 0.00250 0.00148
Cl2 -0.00044 -0.00015 0.00014
Cl3 0.00743 0.01057 0.00318
Cl4 0.00069 -0.00269 0.00077
Cl5 0.00026 0.00008 -0.00181
Cl6 -0.00465 0.00861 0.00083
Cl7 0.00021 -0.00043 -0.00027
Cl8 0.00418 0.00484 -0.00169
Cl9 0.00001 -0.00443 0.00083
Cl10 0.00012 0.00011 0.00049
Cl11 -0.00075 -0.00265 0.00065
Cl12 0.00047 0.00135 0.00008
Cl13 -0.00039 0.00125 -0.00009
Cl14 0.00029 -0.00440 0.00087
Cl15 -0.00019 0.00046 0.00052
Cl16 0.01018 0.01574 0.00323
Cl17 0.00001 -0.00252 -0.00149
Cl18 -0.00390 0.00671 -0.00471
Cl19 0.00246 0.00592 -0.00225
Cl20 -0.00013 0.00010 -0.00185
Cl21 -0.00041 -0.00099 0.00060
Cl22 -0.00895 0.01269 0.00461
Cl23 0.00027 -0.00103 0.00048
Cl24 -0.00077 -0.00315 0.00279
As1 0.00047 0.00153 0.00063
As2 0.00048 -0.00072 0.00077
As3 0.00032 -0.00148 -0.00050
As4 0.00076 0.00008 -0.00128
As5 0.00020 0.00082 0.00177
As6 0.00068 -0.00066 -0.00014
Ba1 0.00008 0.00218 -0.00357
Ba2 -0.00633 -0.07068 -0.00690
Ba3 0.00006 -0.00198 0.00030
Ba4 0.00075 -0.00509 0.00840
Ba5 -0.00034 0.00919 0.00337
Ba6 -0.00012 0.00790 -0.00522
Ba7 0.00054 0.00903 0.00348
Ba8 -0.00018 0.00032 -0.00094
Ba9 0.00020 -0.00949 0.00641
Ba10 -0.00001 0.00237 0.00011
Ba11 -0.00061 0.00670 -0.00579
Ba12 0.00029 0.00182 -0.00072

Ba2 moved by -0.00011 -0.01500 0.00000; energy -140497.123616
Be1 0.00094 0.00025 -0.00038
Be2 -0.00096 -0.00035 -0.00040
Mg1 -0.00053 -0.00040 -0.00037
Mg2 0.00116 -0.00118 0.00185
Mg3 0.00034 0.00229 0.00226
Mg4 -0.00036 0.00106 -0.00111
Mg5 0.00052 -0.00051 -0.00066
Mg6 -0.00092 -0.00036 0.00241
Mg7 -0.00034 -0.00095 0.00069
Cl1 0.00001 -0.00344 -0.00186
Cl2 -0.00042 0.00068 0.00055
Cl3 -0.00801 -0.01086 -0.00336
Cl4 -0.00071 0.00190 -0.00063
Cl5 -0.00030 0.00099 0.00172
Cl6 0.00436 -0.00775 -0.00088
Cl7 0.00018 0.00026 0.00018
Cl8 -0.00350 -0.00416 0.00209
Cl9 -0.00001 0.00474 -0.00033
Cl10 0.00037 -0.00059 0.00099
Cl11 0.00071 0.00204 -0.00084
Cl12 -0.00031 -0.00110 -0.00051
Cl13 0.00027 -0.00100 -0.00041
Cl14 0.00002 0.00461 -0.00032
Cl15 0.00009 -0.00015 0.00072
Cl16 -0.00958 -0.01480 -0.00295
Cl17 -0.00015 0.00236 0.00066
Cl18 0.00402 -0.00717 0.00366
Cl19 -0.00246 -0.00624 0.00166
Cl20 0.00030 0.00098 0.00153
Cl21 0.00011 -0.00042 -0.00011
Cl22 0.00979 -0.01328 -0.00495
Cl23 -0.00023 -0.00046 -0.00021
Cl24 -0.00008 0.00327 -0.00347
As1 0.00020 -0.00159 0.00063
As2 0.00012 0.00069 -0.00146
As3 0.00031 0.00097 -0.00013
As4 -0.00017 -0.00129 0.00217
As5 0.00034 -0.00026 -0.00006
As6 0.00005 0.00057 0.00060
Ba1 -0.00002 -0.00022 0.00475
Ba2 0.00518 0.07049 0.00775
Ba3 -0.00001 -0.00040 -0.00128
Ba4 -0.00047 0.00576 -0.00809
Ba5 -0.00004 -0.00982 -0.00433
Ba6 -0.00006 -0.00727 0.00508
Ba7 0.00014 -0.00929 -0.00248
Ba8 -0.00008 0.00117 -0.00066
Ba9 0.00024 0.00810 -0.00535
Ba10 0.00008 -0.00142 -0.00027
Ba11 -0.00038 -0.00724 0.00694
Ba12 0.00021 0.00079 -0.00102

Ba2 moved by 0.00085 0.00014 0.01498; energy -140497.123708
Be1 -0.00113 0.00071 0.00023
Be2 -0.00172 0.00193 -0.00028
Mg1 -0.00074 -0.00130 0.00202
Mg2 0.00112 -0.00255 0.00456
Mg3 -0.00027 0.00107 0.00640
Mg4 -0.00017 0.00041 0.00112
Mg5 0.00041 0.00011 -0.00013
Mg6 -0.00046 -0.00087 0.00039
Mg7 -0.00015 -0.00008 0.00269
Cl1 0.00054 0.00085 -0.00051
Cl2 -0.00055 -0.00008 -0.00142
Cl3 0.00391 0.00396 0.00728
Cl4 0.00054 0.00071 -0.00013
Cl5 -0.00039 -0.00054 -0.00171
Cl6 -0.00155 0.00184 0.00528
Cl7 0.00001 -0.00026 -0.00222
Cl8 -0.00942 -0.00391 0.01118
Cl9 -0.00030 -0.00046 0.00305
Cl10 0.00049 -0.00038 -0.00168
Cl11 -0.00056 0.00094 -0.00030
Cl12 -0.00003 -0.00011 -0.00377
Cl13 0.00001 -0.00013 -0.00359
Cl14 0.00040 -0.00062 0.00311
Cl15 0.00001 -0.00001 -0.00186
Cl16 0.00366 0.00498 0.00539
Cl17 -0.00014 -0.00099 0.00016
Cl18 0.00832 -0.00376 0.01244
Cl19 -0.00459 -0.00141 0.00776
Cl20 0.00043 -0.00040 -0.00197
Cl21 0.00017 -0.00024 -0.00217
Cl22 -0.00355 0.00381 0.00700
Cl23 -0.00019 -0.00027 -0.00226
Cl24 -0.00066 0.00209 0.00041
As1 0.00033 -0.00064 -0.00232
As2 0.00005 0.00129 -0.00149
As3 0.00014 -0.00054 -0.00105
As4 0.00121 -0.00238 -0.00190
As5 0.00058 0.00062 -0.00197
As6 0.00127 -0.00082 -0.00136
Ba1 -0.00026 -0.00341 0.00914
Ba2 0.00096 -0.00835 -0.05855
Ba3 0.00024 -0.00024 0.00437
Ba4 0.00086 0.00542 0.00221
Ba5 -0.00042 0.00328 -0.00136
Ba6 0.00061 -0.00498 -0.00906
Ba7 0.00018 0.00200 -0.00168
Ba8 -0.00003 0.00042 0.00438
Ba9 0.00066 0.00472 0.00657
Ba10 0.00003 0.00062 0.00333
Ba11 -0.00017 -0.00326 -0.00865
Ba12 0.00032 0.00123 0.00291

Ba2 moved by -0.00085 -0.00014 -0.01498; energy -140497.123699
Be1 0.00093 -0.00056 -0.00022
Be2 0.00009 -0.00084 -0.00021
Mg1 0.00011 -0.00054 -0.00277
Mg2 0.00047 0.00084 -0.00515
Mg3 -0.00022 -0.00039 -0.00723
Mg4 0.00012 -0.00026 -0.00289
Mg5 0.00056 0.00085 0.00050
Mg6 -0.00075 0.00122 -0.00084
Mg7 -0.00108 -0.00027 -0.00138
Cl1 -0.00088 -0.00186 0.00035
Cl2 -0.00031 0.00061 0.00210
Cl3 -0.00406 -0.00377 -0.00716
Cl4 -0.00056 -0.00151 0.00025
Cl5 0.00035 0.00162 0.00160
Cl6 0.00163 -0.00151 -0.00558
Cl7 0.00038 0.00009 0.00213
Cl8 0.00960 0.00432 -0.01026
Cl9 0.00031 0.00076 -0.00255
Cl10 0.00000 -0.00011 0.00315
Cl11 0.00052 -0.00156 0.00009
Cl12 0.00021 0.00036 0.00334
Cl13 -0.00013 0.00039 0.00309
Cl14 -0.00010 0.00083 -0.00256
Cl15 -0.00010 0.00033 0.00309
Cl16 -0.00366 -0.00482 -0.00548
Cl17 0.00000 0.00084 -0.00096
Cl18 -0.00866 0.00368 -0.01403
Cl19 0.00488 0.00129 -0.00869
Cl20 -0.00026 0.00149 0.00164
Cl21 -0.00048 -0.00117 0.00265
Cl22 0.00386 -0.00383 -0.00698
Cl23 0.00024 -0.00123 0.00253
Cl24 -0.00019 -0.00197 -0.00102
As1 0.00035 0.00057 0.00357
As2 0.00054 -0.00130 0.00081
As3 0.00049 0.00001 0.00044
As4 -0.00061 0.00113 0.00277
As5 -0.00003 -0.00005 0.00366
As6 -0.00053 0.00072 0.00182
Ba1 0.00033 0.00543 -0.00799
Ba2 -0.00126 0.00819 0.05941
Ba3 -0.00019 -0.00216 -0.00535
Ba4 -0.00058 -0.00465 -0.00196
Ba5 0.00004 -0.00386 0.00047
Ba6 -0.00079 0.00563 0.00901
Ba7 0.00050 -0.00229 0.00261
Ba8 -0.00023 0.00108 -0.00598
Ba9 -0.00024 -0.00621 -0.00549
Ba10 0.00004 0.00033 -0.00346
Ba11 -0.00083 0.00271 0.00970
Ba12 0.00019 0.00139 -0.00464

Ba3 moved by 0.01500 0.00000 0.00000; energy -140497.123913
Be1 -0.00020 -0.00008 0.00003
Be2 -0.00072 0.00058 -0.00025
Mg1 0.00171 -0.00088 0.00296
Mg2 0.00025 -0.00074 -0.00055
Mg3 0.00016 0.00027 -0.00031
Mg4 -0.00028 -0.00004 -0.00153
Mg5 0.00043 0.00037 -0.00017
Mg6 -0.00021 0.00037 0.00001
Mg7 0.00123 0.00027 0.00241
Cl1 -0.00013 -0.00035 -0.00068
Cl2 0.00425 -0.00370 -0.00122
Cl3 -0.00010 0.00028 0.00035
Cl4 0.00005 0.00026 -0.00022
Cl5 0.00249 0.00001 0.00038
Cl6 0.00006 0.00018 -0.00018
Cl7 0.00091 -0.00010 -0.00134
Cl8 0.00036 0.00032 0.00016
Cl9 0.00010 0.00013 0.00017
Cl10 0.00185 -0.00007 0.00083
Cl11 -0.00006 -0.00081 -0.00005
Cl12 0.00287 -0.00158 -0.00184
Cl13 0.00327 0.00313 0.00231
Cl14 0.00023 0.00014 0.00011
Cl15 -0.00247 -0.00006 0.00051
Cl16 -0.00003 0.00004 -0.00019
Cl17 -0.00003 -0.00009 -0.00049
Cl18 0.00007 -0.00014 0.00003
Cl19 -0.00006 -0.00030 -0.00086
Cl20 0.00479 0.00241 -0.00400
Cl21 -0.00033 -0.00066 0.00042
Cl22 0.00009 -0.00016 -0.00062
Cl23 0.00015 -0.00057 0.00013
Cl24 -0.00047 -0.00004 -0.00046
As1 0.00015 0.00027 0.00042
As2 -0.00003 -0.00011 -0.00031
As3 0.00071 -0.00044 -0.00050
As4 0.00010 -0.00041 0.00047
As5 0.00172 0.00036 0.00043
As6 0.00003 0.00001 0.00025
Ba1 -0.00330 0.00095 0.00074
Ba2 -0.00080 0.00006 0.00050
Ba3 -0.03082 0.00219 0.00230
Ba4 0.00011 0.00030 0.00023
Ba5 -0.00339 -0.00035 -0.00021
Ba6 0.00034 0.00027 0.00017
Ba7 0.00035 -0.00014 0.00065
Ba8 0.00462 -0.00079 -0.00129
Ba9 0.00624 -0.00061 0.00066
Ba10 0.00667 0.00034 0.00050
Ba11 -0.00039 -0.00023 0.00080
Ba12 -0.00254 -0.00006 -0.00169

Ba3 moved by -0.01500 0.00000 0.00000; energy -140497.123910
Be1 0.00002 0.00024 -0.00003
Be2 -0.00090 0.00049 -0.00024
Mg1 -0.00232 -0.00098 -0.00388
Mg2 0.00131 -0.00096 -0.00006
Mg3 -0.00061 0.00041 -0.00057
Mg4 0.00021 0.00019 -0.00022
Mg5 0.00053 0.00059 0.00055
Mg6 -0.00100 0.00000 -0.00045
Mg7 -0.00247 -0.00063 -0.00110
Cl1 -0.00039 -0.00057 0.00026
Cl2 -0.00495 0.00394 0.00181
Cl3 0.00003 0.00003 -0.00022
Cl4 -0.00007 -0.00106 0.00035
Cl5 -0.00238 0.00098 -0.00028
Cl6 0.00005 0.00013 -0.00010
Cl7 -0.00060 -0.00016 0.00121
Cl8 0.00034 0.00033 0.00019
Cl9 -0.00008 0.00018 0.00033
Cl10 -0.00136 -0.00039 0.00063
Cl11 0.00001 0.00020 -0.00015
Cl12 -0.00283 0.00199 0.00150
Cl13 -0.00320 -0.00263 -0.00265
Cl14 0.00008 0.00008 0.00044
Cl15 0.00172 0.00041 0.00069
Cl16 -0.00001 0.00006 0.00014
Cl17 -0.00011 -0.00007 -0.00033
Cl18 0.00015 -0.00035 -0.00096
Cl19 -0.00001 -0.00005 0.00035
Cl20 -0.00480 -0.00146 0.00396
Cl21 0.00003 -0.00076 0.00007
Cl22 0.00017 0.00022 0.00063
Cl23 -0.00012 -0.00093 0.00014
Cl24 -0.00038 0.00013 -0.00017
As1 0.00053 -0.00036 0.00086
As2 0.00061 0.00010 -0.00036
As3 -0.00009 -0.00009 -0.00012
As4 0.00048 -0.00081 0.00042
As5 -0.00122 0.00021 0.00124
As6 0.00070 -0.00011 0.00022
Ba1 0.00337 0.00104 0.00044
Ba2 -0.00008 -0.00002 0.00003
Ba3 0.03144 -0.00445 -0.00375
Ba4 0.00016 0.00042 0.00006
Ba5 0.00301 -0.00024 -0.00070
Ba6 -0.00051 0.00038 -0.00026
Ba7 0.00033 -0.00014 0.00032
Ba8 -0.00488 0.00239 -0.00031
Ba9 -0.00580 -0.00082 0.00044
Ba10 -0.00660 0.00057 -0.00062
Ba11 -0.00061 -0.00032 0.00032
Ba12 0.00305 0.00267 -0.00005

Ba3 moved by 0.00011 0.01500 0.00000; energy -140497.123811
Be1 -0.00058 0.00145 0.00001
Be2 -0.00083 0.00142 -0.00020
Mg1 -0.00054 -0.00381 -0.00104
Mg2 0.00126 -0.00173 -0.00044
Mg3 0.00030 0.00042 -0.00068
Mg4 0.00029 -0.00074 -0.00673
Mg5 -0.00001 0.00087 0.00069
Mg6 -0.00115 -0.00099 -0.00017
Mg7 0.00009 0.00163 0.00750
Cl1 -0.00032 -0.00027 -0.00012
Cl2 -0.00582 0.00704 0.00280
Cl3 -0.00030 0.00109 0.00015
Cl4 -0.00049 -0.00232 0.00071
Cl5 -0.00079 0.00549 0.00000
Cl6 0.00007 -0.00017 -0.00032
Cl7 0.00030 0.00066 -0.00353
Cl8 0.00040 0.00060 0.00032
Cl9 0.00025 -0.00011 0.00055
Cl10 -0.00029 -0.00437 0.00534
Cl11 0.00048 -0.00226 0.00057
Cl12 -0.00225 0.00533 0.00168
Cl13 0.00317 0.00654 0.00202
Cl14 -0.00004 -0.00009 0.00053
Cl15 -0.00030 0.00483 0.00214
Cl16 0.00001 -0.00029 -0.00025
Cl17 0.00006 -0.00037 -0.00053
Cl18 0.00026 -0.00064 -0.00208
Cl19 -0.00024 -0.00053 -0.00175
Cl20 0.00246 0.00636 -0.00235
Cl21 -0.00024 -0.00497 0.00071
Cl22 0.00036 0.00095 0.00010
Cl23 0.00010 -0.00491 0.00058
Cl24 -0.00031 0.00036 -0.00026
As1 -0.00032 -0.00004 0.00237
As2 0.00044 0.00119 -0.00166
As3 0.00027 -0.00090 -0.00193
As4 0.00080 -0.00144 0.00113
As5 0.00043 0.00268 0.00213
As6 0.00079 -0.00256 -0.00049
Ba1 0.00033 0.00870 0.00346
Ba2 -0.00042 -0.00077 0.00124
Ba3 0.00296 -0.04338 -0.00496
Ba4 0.00008 0.00081 0.00023
Ba5 -0.00027 0.00058 -0.00377
Ba6 -0.00012 0.00215 -0.00001
Ba7 0.00040 0.00045 0.00073
Ba8 -0.00078 0.00687 -0.00572
Ba9 0.00008 -0.00877 0.00518
Ba10 -0.00055 0.00681 -0.00506
Ba11 -0.00044 -0.00065 0.00073
Ba12 0.00095 0.01179 0.00045

Ba3 moved by -0.00011 -0.01500 0.00000; energy -140497.123846
Be1 0.00038 -0.00131 -0.00001
Be2 -0.00079 -0.00036 -0.00029
Mg1 -0.00007 0.00198 0.00034
Mg2 0.00030 0.00003 -0.00016
Mg3 -0.00075 0.00025 -0.00020
Mg4 -0.00035 0.00086 0.00489
Mg5 0.00099 0.00010 -0.00031
Mg6 -0.00006 0.00136 -0.00028
Mg7 -0.00133 -0.00199 -0.00623
Cl1 -0.00019 -0.00065 -0.00030
Cl2 0.00541 -0.00714 -0.00237
Cl3 0.00023 -0.00078 -0.00002
Cl4 0.00047 0.00152 -0.00058
Cl5 0.00081 -0.00444 -0.00003
Cl6 0.00004 0.00049 0.00005
Cl7 -0.00007 -0.00110 0.00335
Cl8 0.00030 0.00004 0.00003
Cl9 -0.00023 0.00041 -0.00005
Cl10 0.00078 0.00399 -0.00384
Cl11 -0.00052 0.00164 -0.00078
Cl12 0.00217 -0.00472 -0.00187
Cl13 -0.00298 -0.00590 -0.00226
Cl14 0.00035 0.00030 0.00002
Cl15 0.00020 -0.00450 -0.00093
Cl16 -0.00005 0.00039 0.00020
Cl17 -0.00020 0.00021 -0.00029
Cl18 -0.00003 0.00016 0.00116
Cl19 0.00017 0.00018 0.00124
Cl20 -0.00238 -0.00531 0.00216
Cl21 -0.00007 0.00355 -0.00023
Cl22 -0.00010 -0.00089 -0.00010
Cl23 -0.00005 0.00342 -0.00031
Cl24 -0.00054 -0.00027 -0.00036
As1 0.00099 -0.00001 -0.00111
As2 0.00015 -0.00122 0.00098
As3 0.00036 0.00038 0.00132
As4 -0.00021 0.00023 -0.00022
As5 0.00011 -0.00210 -0.00045
As6 -0.00006 0.00247 0.00097
Ba1 -0.00026 -0.00670 -0.00224
Ba2 -0.00047 0.00081 -0.00070
Ba3 -0.00321 0.04111 0.00367
Ba4 0.00020 -0.00009 0.00006
Ba5 -0.00011 -0.00115 0.00283
Ba6 -0.00005 -0.00150 -0.00008
Ba7 0.00028 -0.00072 0.00023
Ba8 0.00051 -0.00538 0.00409
Ba9 0.00036 0.00727 -0.00412
Ba10 0.00062 -0.00583 0.00497
Ba11 -0.00056 0.00010 0.00038
Ba12 -0.00044 -0.00919 -0.00222

Ba3 moved by 0.00085 0.00014 0.01498; energy -140497.123862
Be1 -0.00025 -0.00074 -0.00027
Be2 -0.00026 0.00034 -0.00080
Mg1 0.00288 -0.00097 0.00098
Mg2 -0.00177 -0.00146 0.00204
Mg3 0.00164 -0.00151 0.00188
Mg4 -0.00052 -0.00356 -0.00020
Mg5 0.00028 0.00157 0.00126
Mg6 -0.00009 0.00308 0.00231
Mg7 -0.00037 0.00089 0.00143
Cl1 0.00010 0.00000 -0.00323
Cl2 -0.00127 0.00144 0.00622
Cl3 0.00001 -0.00010 -0.00308
Cl4 -0.00052 0.00091 -0.00030
Cl5 0.00223 0.00023 0.00584
Cl6 0.00014 0.00017 -0.00218
Cl7 0.00006 -0.00079 0.00286
Cl8 -0.00003 0.00040 -0.00274
Cl9 -0.00024 0.00055 -0.00211
Cl10 0.00009 0.00242 0.00266
Cl11 0.00052 0.00097 -0.00044
Cl12 -0.00170 0.00163 0.00631
Cl13 0.00214 0.00224 0.00667
Cl14 0.00035 0.00047 -0.00205
Cl15 0.00030 0.00158 0.00521
Cl16 -0.00013 -0.00001 -0.00208
Cl17 0.00002 -0.00026 -0.00192
Cl18 -0.00033 -0.00112 -0.00213
Cl19 0.00043 -0.00120 -0.00191
Cl20 -0.00466 -0.00154 0.00972
Cl21 0.00027 -0.00136 0.00312
Cl22 0.00008 -0.00024 -0.00321
Cl23 -0.00053 -0.00134 0.00310
Cl24 -0.00008 -0.00062 -0.00280
As1 0.00055 0.00182 0.00044
As2 -0.00015 -0.00138 -0.00195
As3 0.00033 -0.00109 -0.00090
As4 -0.00011 0.00105 -0.00073
As5 -0.00049 0.00079 -0.00225
As6 0.00016 -0.00029 0.00091
Ba1 0.00009 0.00441 -0.00035
Ba2 -0.00052 0.00081 0.00514
Ba3 0.00138 -0.00561 -0.03744
Ba4 0.00011 -0.00049 0.00308
Ba5 -0.00032 -0.00389 0.00741
Ba6 -0.00009 0.00039 0.00337
Ba7 0.00043 -0.00025 0.00421
Ba8 0.00041 -0.00001 -0.00944
Ba9 0.00034 0.00380 0.00621
Ba10 -0.00036 -0.00536 -0.00962
Ba11 -0.00061 -0.00006 0.00556
Ba12 0.00008 0.00333 -0.00381

Ba3 moved by -0.00085 -0.00014 -0.01498; energy -140497.123881
Be1 0.00005 0.00091 0.00028
Be2 -0.00138 0.00074 0.00032
Mg1 -0.00357 -0.00087 -0.00170
Mg2 0.00337 -0.00023 -0.00266
Mg3 -0.00212 0.00221 -0.00278
Mg4 0.00047 0.00377 -0.00157
Mg5 0.00069 -0.00061 -0.00087
Mg6 -0.00112 -0.00273 -0.00278
Mg7 -0.00087 -0.00125 -0.00009
Cl1 -0.00062 -0.00092 0.00281
Cl2 0.00042 -0.00095 -0.00551
Cl3 -0.00007 0.00040 0.00320
Cl4 0.00050 -0.00170 0.00043
Cl5 -0.00196 0.00064 -0.00547
Cl6 -0.00003 0.00014 0.00190
Cl7 0.00030 0.00058 -0.00299
Cl8 0.00074 0.00024 0.00309
Cl9 0.00026 -0.00024 0.00261
Cl10 0.00040 -0.00289 -0.00123
Cl11 -0.00056 -0.00158 0.00025
Cl12 0.00177 -0.00124 -0.00667
Cl13 -0.00213 -0.00182 -0.00708
Cl14 -0.00004 -0.00025 0.00260
Cl15 -0.00041 -0.00126 -0.00403
Cl16 0.00009 0.00011 0.00203
Cl17 -0.00016 0.00011 0.00110
Cl18 0.00056 0.00063 0.00122
Cl19 -0.00049 0.00084 0.00141
Cl20 0.00444 0.00236 -0.00953
Cl21 -0.00057 -0.00005 -0.00263
Cl22 0.00017 0.00029 0.00321
Cl23 0.00058 -0.00015 -0.00282
Cl24 -0.00077 0.00073 0.00218
As1 0.00012 -0.00191 0.00081
As2 0.00074 0.00138 0.00126
As3 0.00031 0.00058 0.00027
As4 0.00070 -0.00229 0.00163
As5 0.00100 -0.00021 0.00378
As6 0.00058 0.00019 -0.00047
Ba1 -0.00002 -0.00244 0.00151
Ba2 -0.00037 -0.00076 -0.00461
Ba3 -0.00119 0.00342 0.03561
Ba4 0.00016 0.00122 -0.00279
Ba5 -0.00007 0.00328 -0.00831
Ba6 -0.00008 0.00026 -0.00346
Ba7 0.00025 -0.00003 -0.00324
Ba8 -0.00066 0.00147 0.00786
Ba9 0.00010 -0.00521 -0.00515
Ba10 0.00043 0.00631 0.00943
Ba11 -0.00038 -0.00049 -0.00444
Ba12 0.00044 -0.00070 0.00210

Ba4 moved by 0.01500 0.00000 0.00000; energy -140497.123747
Be1 0.00552 0.00033 0.01086
Be2 -0.00080 -0.00032 -0.00002
Mg1 0.00029 -0.00095 -0.00028
Mg2 -0.00089 0.00073 -0.00352
Mg3 0.00684 -0.00382 0.00548
Mg4 0.00060 0.00047 -0.00440
Mg5 -0.00020 -0.00010 -0.00005
Mg6 -0.00024 -0.00005 -0.00001
Mg7 -0.00026 0.00009 0.00038
Cl1 0.00575 0.00583 0.00308
Cl2 -0.00040 0.00022 0.00033
Cl3 -0.00014 0.00018 0.00035
Cl4 0.00011 -0.00044 0.00009
Cl5 -0.00001 0.00053 -0.00009
Cl6 0.01408 0.00398 -0.01517
Cl7 0.00011 -0.00020 0.00002
Cl8 0.00201 0.00014 -0.00035
Cl9 0.00016 0.00083 0.00012
Cl10 0.00054 -0.00015 0.00049
Cl11 0.00008 -0.00030 -0.00020
Cl12 0.00008 0.00018 -0.00019
Cl13 -0.00006 0.00013 -0.00038
Cl14 0.00019 -0.00064 0.00019
Cl15 -0.00024 0.00021 0.00067
Cl16 0.01337 -0.00381 0.01780
Cl17 0.00213 -0.00020 -0.00024
Cl18 0.00004 0.00009 0.00031
Cl19 -0.00004 -0.00051 -0.00116
Cl20 0.00008 0.00055 -0.00017
Cl21 -0.00011 -0.00071 0.00016
Cl22 -0.00002 0.00001 -0.00032
Cl23 -0.00004 -0.00078 0.00007
Cl24 -0.00108 0.00000 -0.00032
As1 0.00189 -0.00063 0.00252
As2 0.00056 0.00024 -0.00012
As3 0.00028 -0.00028 0.00012
As4 -0.00378 -0.00005 -0.00207
As5 -0.00009 0.00030 0.00116
As6 -0.00027 -0.00039 -0.00042
Ba1 0.00037 0.00098 0.00073
Ba2 0.00585 0.00057 0.00061
Ba3 0.00000 -0.00125 -0.00051
Ba4 -0.05327 -0.00140 -0.01586
Ba5 0.00016 -0.00031 -0.00037
Ba6 -0.00418 0.00046 -0.00029
Ba7 0.00729 -0.00182 0.00112
Ba8 0.00004 0.00061 -0.00067
Ba9 -0.00021 -0.00072 0.00061
Ba10 0.00002 0.00054 0.00001
Ba11 -0.00223 0.00000 0.00082
Ba12 0.00010 0.00159 -0.00093

Ba4 moved by -0.01500 0.00000 0.00000; energy -140497.123744
Be1 -0.00580 -0.00018 -0.01069
Be2 -0.00087 0.00144 -0.00043
Mg1 -0.00093 -0.00088 -0.00047
Mg2 0.00249 -0.00240 0.00290
Mg3 -0.00727 0.00436 -0.00628
Mg4 -0.00061 -0.00034 0.00266
Mg5 0.00119 0.00104 0.00038
Mg6 -0.00097 0.00041 -0.00044
Mg7 -0.00098 -0.00045 0.00094
Cl1 -0.00632 -0.00700 -0.00356
Cl2 -0.00046 0.00031 0.00035
Cl3 0.00007 0.00012 -0.00022
Cl4 -0.00013 -0.00036 0.00005
Cl5 -0.00003 0.00054 0.00000
Cl6 -0.01346 -0.00348 0.01418
Cl7 0.00028 0.00002 -0.00011
Cl8 -0.00117 0.00036 0.00066
Cl9 -0.00015 -0.00053 0.00037
Cl10 -0.00006 -0.00033 0.00098
Cl11 -0.00012 -0.00032 0.00000
Cl12 0.00009 0.00007 -0.00024
Cl13 -0.00006 0.00013 -0.00012
Cl14 0.00012 0.00084 0.00036
Cl15 0.00015 0.00010 0.00058
Cl16 -0.01371 0.00409 -0.01854
Cl17 -0.00227 0.00001 -0.00057
Cl18 0.00018 -0.00057 -0.00123
Cl19 -0.00002 0.00016 0.00066
Cl20 0.00009 0.00054 -0.00015
Cl21 -0.00019 -0.00070 0.00033
Cl22 0.00027 0.00004 0.00032
Cl23 0.00009 -0.00071 0.00020
Cl24 0.00022 0.00009 -0.00030
As1 -0.00117 0.00056 -0.00127
As2 0.00003 -0.00026 -0.00056
As3 0.00035 -0.00027 -0.00075
As4 0.00430 -0.00119 0.00304
As5 0.00064 0.00028 0.00053
As6 0.00107 0.00029 0.00090
Ba1 -0.00030 0.00100 0.00045
Ba2 -0.00673 -0.00055 -0.00011
Ba3 0.00005 -0.00114 -0.00046
Ba4 0.05323 0.00225 0.01736
Ba5 -0.00054 -0.00027 -0.00055
Ba6 0.00400 0.00019 0.00020
Ba7 -0.00661 0.00165 -0.00020
Ba8 -0.00030 0.00087 -0.00094
Ba9 0.00065 -0.00073 0.00045
Ba10 0.00005 0.00041 -0.00016
Ba11 0.00123 -0.00056 0.00031
Ba12 0.00041 0.00103 -0.00080

Ba4 moved by 0.00011 0.01500 0.00000; energy -140497.123691
Be1 -0.00035 -0.00547 0.00164
Be2 0.00067 -0.00076 -0.00029
Mg1 0.00030 0.00060 -0.00114
Mg2 0.00087 0.00642 -0.00819
Mg3 -0.00614 0.00109 -0.00775
Mg4 0.00278 -0.00128 -0.00259
Mg5 0.00003 0.00682 0.00856
Mg6 -0.00045 0.00276 -0.00102
Mg7 -0.00146 0.00140 0.00031
Cl1 0.00703 0.01221 0.00344
Cl2 -0.00037 -0.00019 0.00037
Cl3 0.00012 -0.00053 -0.00092
Cl4 0.00017 -0.00054 0.00058
Cl5 -0.00003 0.00026 0.00005
Cl6 0.00348 0.00442 -0.00435
Cl7 0.00014 -0.00080 -0.00040
Cl8 0.00056 0.00319 0.00062
Cl9 0.00034 -0.00140 0.00152
Cl10 -0.00034 0.00046 0.00113
Cl11 -0.00021 -0.00046 0.00040
Cl12 0.00018 0.00023 0.00009
Cl13 -0.00013 0.00027 0.00003
Cl14 -0.00002 -0.00150 0.00142
Cl15 -0.00024 -0.00006 0.00110
Cl16 -0.00308 0.00406 -0.00476
Cl17 0.00074 0.01463 -0.00636
Cl18 -0.00016 0.00071 -0.00027
Cl19 0.00017 0.00075 0.00001
Cl20 0.00009 0.00027 -0.00003
Cl21 -0.00024 -0.00036 0.00021
Cl22 -0.00006 -0.00071 -0.00108
Cl23 0.00004 -0.00040 0.00003
Cl24 -0.00048 -0.00315 -0.00036
As1 0.00053 0.00797 -0.00450
As2 0.00031 -0.00412 -0.00041
As3 0.00147 -0.00108 -0.00193
As4 0.00036 0.00444 0.00009
As5 -0.00025 -0.00045 0.00274
As6 -0.00181 0.00158 -0.00256
Ba1 0.00003 0.00046 0.00010
Ba2 -0.00011 -0.00536 0.00533
Ba3 -0.00003 -0.00075 -0.00135
Ba4 -0.00195 -0.06084 0.02648
Ba5 -0.00021 0.00131 -0.00107
Ba6 -0.00001 0.00031 -0.00407
Ba7 -0.00167 0.00434 -0.00103
Ba8 -0.00033 -0.00045 -0.00184
Ba9 0.00021 -0.00114 0.00086
Ba10 -0.00002 0.00089 -0.00033
Ba11 -0.00083 0.00894 0.00177
Ba12 0.00035 0.00101 -0.00028

Ba4 moved by -0.00011 -0.01500 0.00000; energy -140497.123679
Be1 0.00010 0.00560 -0.00178
Be2 -0.00229 0.00179 -0.00019
Mg1 -0.00092 -0.00243 0.00040
Mg2 0.00069 -0.00824 0.00770
Mg3 0.00574 -0.00037 0.00693
Mg4 -0.00284 0.00147 0.00080
Mg5 0.00092 -0.00578 -0.00806
Mg6 -0.00075 -0.00240 0.00058
Mg7 0.00022 -0.00178 0.00102
Cl1 -0.00807 -0.01411 -0.00406
Cl2 -0.00050 0.00073 0.00031
Cl3 -0.00019 0.00083 0.00106
Cl4 -0.00019 -0.00025 -0.00045
Cl5 -0.00001 0.00081 -0.00015
Cl6 -0.00340 -0.00416 0.00411
Cl7 0.00025 0.00064 0.00031
Cl8 0.00034 -0.00289 -0.00035
Cl9 -0.00032 0.00172 -0.00100
Cl10 0.00083 -0.00095 0.00035
Cl11 0.00017 -0.00015 -0.00060
Cl12 -0.00001 0.00002 -0.00052
Cl13 0.00001 -0.00001 -0.00053
Cl14 0.00031 0.00172 -0.00086
Cl15 0.00015 0.00036 0.00014
Cl16 0.00309 -0.00401 0.00478
Cl17 -0.00086 -0.01344 0.00528
Cl18 0.00039 -0.00121 -0.00066
Cl19 -0.00024 -0.00111 -0.00053
Cl20 0.00008 0.00082 -0.00029
Cl21 -0.00006 -0.00105 0.00028
Cl22 0.00032 0.00076 0.00109
Cl23 0.00001 -0.00109 0.00024
Cl24 -0.00037 0.00324 -0.00027
As1 0.00016 -0.00811 0.00593
As2 0.00027 0.00410 -0.00030
As3 -0.00081 0.00057 0.00129
As4 0.00022 -0.00568 0.00084
As5 0.00079 0.00100 -0.00106
As6 0.00254 -0.00159 0.00304
Ba1 0.00004 0.00152 0.00108
Ba2 -0.00078 0.00548 -0.00482
Ba3 0.00009 -0.00164 0.00037
Ba4 0.00252 0.06171 -0.02605
Ba5 -0.00018 -0.00190 0.00014
Ba6 -0.00017 0.00030 0.00400
Ba7 0.00231 -0.00466 0.00195
Ba8 0.00007 0.00195 0.00024
Ba9 0.00023 -0.00029 0.00020
Ba10 0.00009 0.00006 0.00018
Ba11 -0.00016 -0.00950 -0.00067
Ba12 0.00015 0.00160 -0.00146

Ba4 moved by 0.00085 0.00014 0.01498; energy -140497.123444
Be1 0.01298 0.00236 0.01537
Be2 0.00135 0.00220 -0.00012
Mg1 0.00045 -0.00355 0.00196
Mg2 -0.00169 -0.00426 -0.00551
Mg3 0.00465 -0.00546 -0.00569
Mg4 -0.00561 -0.00274 0.00494
Mg5 0.00010 0.00333 -0.00386
Mg6 -0.00046 0.00057 -0.00358
Mg7 0.00037 0.00261 0.00082
Cl1 0.00372 0.00281 0.00798
Cl2 -0.00050 -0.00032 -0.00093
Cl3 -0.00052 -0.00086 -0.00041
Cl4 -0.00031 0.00025 -0.00195
Cl5 -0.00005 0.00051 -0.00156
Cl6 -0.01328 -0.00385 0.01896
Cl7 -0.00020 -0.00091 -0.00144
Cl8 -0.00011 0.00137 0.00768
Cl9 -0.00017 0.00211 0.00056
Cl10 0.00111 -0.00025 -0.00080
Cl11 0.00036 0.00038 -0.00217
Cl12 -0.00003 0.00016 -0.00236
Cl13 0.00004 0.00014 -0.00234
Cl14 0.00034 0.00184 0.00058
Cl15 -0.00035 0.00048 -0.00093
Cl16 0.01769 -0.00559 0.02652
Cl17 0.00004 -0.00135 0.00584
Cl18 0.00031 -0.00081 -0.00312
Cl19 -0.00024 -0.00090 -0.00324
Cl20 0.00014 0.00055 -0.00174
Cl21 0.00021 -0.00081 -0.00182
Cl22 0.00061 -0.00108 -0.00045
Cl23 -0.00023 -0.00081 -0.00204
Cl24 -0.00080 0.00034 0.00227
As1 0.00286 -0.00688 0.01472
As2 0.00106 0.00095 0.00271
As3 -0.00071 -0.00205 0.00241
As4 -0.00287 -0.00123 0.00399
As5 -0.00015 0.00194 0.00222
As6 -0.00127 -0.00514 -0.00327
Ba1 0.00012 0.00063 0.00537
Ba2 0.00086 0.00821 0.00230
Ba3 0.00010 -0.00111 0.00243
Ba4 -0.01955 0.02601 -0.09274
Ba5 -0.00015 -0.00081 0.00172
Ba6 -0.00084 -0.00496 0.00890
Ba7 0.00099 -0.00718 -0.00903
Ba8 0.00010 0.00017 0.00390
Ba9 0.00013 0.00061 0.00408
Ba10 0.00001 0.00056 0.00363
Ba11 -0.00053 -0.00023 -0.00272
Ba12 -0.00009 0.00204 0.00200

Ba4 moved by -0.00085 -0.00014 -0.01498; energy -140497.123437
Be1 -0.01283 -0.00216 -0.01506
Be2 -0.00296 -0.00114 -0.00036
Mg1 -0.00109 0.00172 -0.00268
Mg2 0.00326 0.00255 0.00484
Mg3 -0.00509 0.00614 0.00473
Mg4 0.00546 0.00286 -0.00665
Mg5 0.00087 -0.00236 0.00421
Mg6 -0.00075 -0.00021 0.00311
Mg7 -0.00160 -0.00296 0.00049
Cl1 -0.00424 -0.00375 -0.00835
Cl2 -0.00036 0.00085 0.00162
Cl3 0.00045 0.00116 0.00053
Cl4 0.00029 -0.00106 0.00209
Cl5 0.00002 0.00057 0.00146
Cl6 0.01412 0.00441 -0.01989
Cl7 0.00058 0.00073 0.00135
Cl8 0.00083 -0.00075 -0.00733
Cl9 0.00019 -0.00182 -0.00007
Cl10 -0.00062 -0.00024 0.00228
Cl11 -0.00041 -0.00100 0.00198
Cl12 0.00020 0.00010 0.00194
Cl13 -0.00016 0.00012 0.00184
Cl14 -0.00003 -0.00164 -0.00005
Cl15 0.00027 -0.00018 0.00219
Cl16 -0.01879 0.00609 -0.02779
Cl17 -0.00018 0.00115 -0.00661
Cl18 -0.00009 0.00033 0.00221
Cl19 0.00018 0.00055 0.00275
Cl20 0.00002 0.00053 0.00142
Cl21 -0.00052 -0.00059 0.00232
Cl22 -0.00035 0.00114 0.00045
Cl23 0.00027 -0.00068 0.00232
Cl24 -0.00005 -0.00026 -0.00289
As1 -0.00201 0.00632 -0.01271
As2 -0.00047 -0.00095 -0.00338
As3 0.00134 0.00152 -0.00302
As4 0.00344 0.00001 -0.00302
As5 0.00069 -0.00136 -0.00050
As6 0.00200 0.00504 0.00378
Ba1 -0.00005 0.00136 -0.00420
Ba2 -0.00176 -0.00821 -0.00175
Ba3 -0.00006 -0.00128 -0.00341
Ba4 0.01971 -0.02538 0.09366
Ba5 -0.00024 0.00022 -0.00263
Ba6 0.00068 0.00567 -0.00908
Ba7 -0.00031 0.00691 0.01005
Ba8 -0.00035 0.00131 -0.00550
Ba9 0.00031 -0.00206 -0.00302
Ba10 0.00006 0.00040 -0.00378
Ba11 -0.00047 -0.00031 0.00387
Ba12 0.00059 0.00058 -0.00374

Ba5 moved by 0.01500 0.00000 0.00000; energy -140497.123683
Be1 -0.00010 0.00004 -0.00003
Be2 -0.00078 0.00053 -0.00024
Mg1 -0.00033 -0.00092 -0.00031
Mg2 0.00087 -0.00091 -0.00017
Mg3 -0.00037 0.00032 -0.00066
Mg4 -0.00001 0.00009 -0.00087
Mg5 0.00042 0.00047 0.00020
Mg6 -0.00061 0.00017 -0.00011
Mg7 -0.00046 -0.00014 0.00081
Cl1 -0.00038 -0.00042 -0.00066
Cl2 -0.00047 0.00058 0.00089
Cl3 0.00543 -0.00404 -0.00214
Cl4 0.00550 -0.00526 -0.00272
Cl5 0.00620 0.00350 -0.00585
Cl6 -0.00002 -0.00042 0.00003
Cl7 0.00003 -0.00027 -0.00043
Cl8 0.00045 0.00045 0.00073
Cl9 0.00857 -0.00471 0.00852
Cl10 0.00032 -0.00024 0.00074
Cl11 0.00506 0.00394 0.00245
Cl12 0.00007 0.00081 -0.00035
Cl13 -0.00012 -0.00059 -0.00005
Cl14 0.00630 0.00317 -0.00471
Cl15 -0.00024 0.00024 0.00044
Cl16 -0.00001 0.00067 -0.00024
Cl17 -0.00072 -0.00003 -0.00061
Cl18 0.00004 -0.00011 -0.00049
Cl19 -0.00013 -0.00024 -0.00016
Cl20 0.00517 -0.00161 0.00373
Cl21 -0.00026 -0.00048 0.00106
Cl22 0.00513 0.00339 0.00158
Cl23 0.00000 -0.00094 -0.00063
Cl24 0.00051 0.00000 -0.00061
As1 0.00029 -0.00001 0.00062
As2 0.00027 -0.00002 -0.00036
As3 0.00030 -0.00023 -0.00032
As4 0.00029 -0.00057 0.00048
As5 0.00031 0.00029 0.00082
As6 0.00030 -0.00003 0.00020
Ba1 -0.00382 0.00099 0.00060
Ba2 -0.00459 -0.00010 0.00027
Ba3 -0.00318 -0.00125 -0.00043
Ba4 0.00049 0.00034 0.00017
Ba5 -0.06147 0.00237 -0.00127
Ba6 0.00743 0.00017 -0.00016
Ba7 -0.00309 -0.00020 0.00061
Ba8 0.00035 0.00069 -0.00082
Ba9 0.00792 -0.00084 0.00082
Ba10 0.00745 0.00038 -0.00015
Ba11 0.00592 -0.00028 0.00072
Ba12 -0.00023 0.00125 -0.00096

Ba5 moved by -0.01500 0.00000 0.00000; energy -140497.123689
Be1 -0.00009 0.00011 0.00003
Be2 -0.00085 0.00054 -0.00024
Mg1 -0.00029 -0.00093 -0.00044
Mg2 0.00071 -0.00079 -0.00044
Mg3 -0.00009 0.00037 -0.00023
Mg4 -0.00005 0.00007 -0.00090
Mg5 0.00055 0.00049 0.00018
Mg6 -0.00059 0.00019 -0.00034
Mg7 -0.00077 -0.00021 0.00050
Cl1 -0.00014 -0.00050 0.00024
Cl2 -0.00039 -0.00004 -0.00020
Cl3 -0.00570 0.00463 0.00244
Cl4 -0.00533 0.00416 0.00271
Cl5 -0.00603 -0.00227 0.00542
Cl6 0.00013 0.00074 -0.00031
Cl7 0.00036 0.00009 0.00034
Cl8 0.00026 0.00019 -0.00038
Cl9 -0.00829 0.00478 -0.00761
Cl10 0.00016 -0.00025 0.00074
Cl11 -0.00529 -0.00486 -0.00278
Cl12 0.00010 -0.00055 -0.00008
Cl13 0.00001 0.00084 -0.00045
Cl14 -0.00620 -0.00312 0.00558
Cl15 0.00014 0.00007 0.00079
Cl16 -0.00003 -0.00057 0.00019
Cl17 0.00058 -0.00013 -0.00020
Cl18 0.00018 -0.00038 -0.00043
Cl19 0.00007 -0.00011 -0.00034
Cl20 -0.00516 0.00281 -0.00433
Cl21 -0.00005 -0.00093 -0.00057
Cl22 -0.00468 -0.00309 -0.00142
Cl23 0.00004 -0.00055 0.00091
Cl24 -0.00136 0.00010 -0.00001
As1 0.00038 -0.00006 0.00063
As2 0.00032 0.00000 -0.00033
As3 0.00033 -0.00030 -0.00030
As4 0.00030 -0.00065 0.00042
As5 0.00023 0.00028 0.00088
As6 0.00043 -0.00006 0.00026
Ba1 0.00389 0.00100 0.00058
Ba2 0.00371 0.00014 0.00026
Ba3 0.00323 -0.00114 -0.00055
Ba4 -0.00022 0.00038 0.00012
Ba5 0.06100 -0.00279 0.00019
Ba6 -0.00761 0.00043 0.00007
Ba7 0.00376 -0.00008 0.00036
Ba8 -0.00060 0.00080 -0.00078
Ba9 -0.00748 -0.00054 0.00022
Ba10 -0.00738 0.00056 -0.00005
Ba11 -0.00692 -0.00026 0.00043
Ba12 0.00074 0.00136 -0.00078

Ba5 moved by 0.00011 0.01500 0.00000; energy -140497.123652
Be1 0.00005 0.00038 0.00000
Be2 -0.00096 0.00067 -0.00026
Mg1 -0.00037 -0.00096 -0.00092
Mg2 0.00100 -0.00110 0.00041
Mg3 -0.00008 0.00085 0.00047
Mg4 -0.00015 0.00037 -0.00088
Mg5 0.00045 -0.00006 -0.00051
Mg6 -0.00062 -0.00023 0.00010
Mg7 -0.00038 -0.00054 0.00057
Cl1 -0.00049 -0.00069 -0.00152
Cl2 -0.00087 0.00162 0.00048
Cl3 -0.00588 0.00909 0.00236
Cl4 -0.00588 0.00961 0.00307
Cl5 0.00315 0.00682 -0.00316
Cl6 0.00062 -0.00189 0.00072
Cl7 0.00045 0.00066 0.00001
Cl8 0.00037 -0.00027 -0.00144
Cl9 -0.00495 0.00729 -0.00431
Cl10 0.00028 -0.00083 0.00078
Cl11 0.00574 0.00937 0.00288
Cl12 -0.00052 -0.00206 0.00062
Cl13 0.00039 -0.00189 0.00058
Cl14 0.00358 0.00655 -0.00242
Cl15 0.00006 -0.00013 0.00132
Cl16 -0.00069 -0.00222 0.00075
Cl17 -0.00010 -0.00016 0.00073
Cl18 0.00025 -0.00486 0.00032
Cl19 -0.00002 -0.00476 0.00045
Cl20 -0.00233 0.00627 -0.00213
Cl21 0.00010 -0.00144 -0.00165
Cl22 0.00487 0.00751 0.00117
Cl23 -0.00016 -0.00138 -0.00169
Cl24 -0.00026 0.00152 -0.00067
As1 0.00028 -0.00051 0.00052
As2 0.00020 0.00047 -0.00055
As3 0.00019 0.00011 0.00001
As4 0.00034 -0.00117 0.00066
As5 0.00032 0.00023 0.00087
As6 0.00046 -0.00016 0.00015
Ba1 0.00012 0.01009 0.00315
Ba2 -0.00046 0.00955 0.00378
Ba3 -0.00005 -0.00034 -0.00408
Ba4 0.00012 0.00197 -0.00038
Ba5 0.00192 -0.06542 0.00401
Ba6 -0.00005 0.00821 -0.00548
Ba7 0.00020 0.00097 -0.00397
Ba8 -0.00013 0.00286 -0.00084
Ba9 0.00009 0.00681 -0.00448
Ba10 0.00015 -0.00841 0.00538
Ba11 -0.00054 -0.00903 0.00469
Ba12 0.00019 0.00067 0.00035

Ba5 moved by -0.00011 -0.01500 0.00000; energy -140497.123659
Be1 -0.00025 -0.00022 0.00000
Be2 -0.00066 0.00040 -0.00023
Mg1 -0.00026 -0.00088 0.00017
Mg2 0.00058 -0.00061 -0.00101
Mg3 -0.00038 -0.00016 -0.00135
Mg4 0.00010 -0.00022 -0.00090
Mg5 0.00052 0.00102 0.00089
Mg6 -0.00059 0.00059 -0.00055
Mg7 -0.00086 0.00018 0.00074
Cl1 -0.00004 -0.00023 0.00110
Cl2 0.00001 -0.00109 0.00020
Cl3 0.00543 -0.00834 -0.00194
Cl4 0.00631 -0.01097 -0.00323
Cl5 -0.00311 -0.00574 0.00296
Cl6 -0.00052 0.00220 -0.00101
Cl7 -0.00007 -0.00084 -0.00010
Cl8 0.00034 0.00092 0.00178
Cl9 0.00507 -0.00700 0.00494
Cl10 0.00020 0.00034 0.00070
Cl11 -0.00623 -0.01056 -0.00338
Cl12 0.00070 0.00232 -0.00104
Cl13 -0.00051 0.00215 -0.00107
Cl14 -0.00336 -0.00635 0.00307
Cl15 -0.00016 0.00045 -0.00009
Cl16 0.00065 0.00232 -0.00081
Cl17 -0.00004 0.00000 -0.00154
Cl18 -0.00001 0.00437 -0.00125
Cl19 -0.00005 0.00441 -0.00095
Cl20 0.00244 -0.00518 0.00173
Cl21 -0.00041 0.00004 0.00215
Cl22 -0.00428 -0.00704 -0.00091
Cl23 0.00021 -0.00011 0.00198
Cl24 -0.00059 -0.00142 0.00005
As1 0.00040 0.00045 0.00073
As2 0.00039 -0.00048 -0.00014
As3 0.00044 -0.00064 -0.00063
As4 0.00025 -0.00005 0.00024
As5 0.00022 0.00034 0.00083
As6 0.00027 0.00006 0.00032
Ba1 -0.00005 -0.00814 -0.00201
Ba2 -0.00043 -0.00946 -0.00320
Ba3 0.00010 -0.00207 0.00311
Ba4 0.00015 -0.00124 0.00068
Ba5 -0.00231 0.06509 -0.00495
Ba6 -0.00012 -0.00755 0.00544
Ba7 0.00048 -0.00122 0.00494
Ba8 -0.00013 -0.00137 -0.00077
Ba9 0.00034 -0.00826 0.00550
Ba10 -0.00008 0.00941 -0.00553
Ba11 -0.00046 0.00844 -0.00357
Ba12 0.00032 0.00196 -0.00210

Ba5 moved by 0.00085 0.00014 0.01498; energy -140497.123607
Be1 -0.00075 0.00036 0.00007
Be2 -0.00158 0.00049 -0.00025
Mg1 -0.00035 -0.00066 0.00246
Mg2 0.00079 -0.00064 0.00117
Mg3 -0.00017 0.00040 0.00105
Mg4 0.00005 0.00023 0.00055
Mg5 0.00051 0.00067 0.00234
Mg6 -0.00110 0.00061 0.00302
Mg7 -0.00052 0.00005 0.00363
Cl1 -0.00022 -0.00113 -0.00197
Cl2 -0.00055 -0.00063 -0.00267
Cl3 -0.00340 0.00288 0.00726
Cl4 -0.00245 0.00162 0.00708
Cl5 -0.00598 -0.00235 0.01102
Cl6 0.00068 0.00130 -0.00004
Cl7 -0.00011 -0.00078 -0.00358
Cl8 0.00013 -0.00039 -0.00146
Cl9 0.01020 -0.00527 0.01418
Cl10 0.00038 -0.00038 -0.00098
Cl11 0.00283 0.00200 0.00710
Cl12 -0.00052 0.00156 -0.00040
Cl13 0.00055 0.00156 -0.00049
Cl14 -0.00672 -0.00330 0.01062
Cl15 -0.00016 0.00064 -0.00203
Cl16 -0.00067 0.00124 0.00007
Cl17 -0.00003 0.00068 -0.00318
Cl18 0.00018 -0.00088 0.00239
Cl19 -0.00011 -0.00076 0.00258
Cl20 0.00596 -0.00212 0.00999
Cl21 -0.00062 -0.00166 -0.00123
Cl22 0.00346 0.00226 0.00675
Cl23 0.00045 -0.00173 -0.00140
Cl24 0.00006 -0.00045 -0.00457
As1 0.00034 -0.00008 -0.00109
As2 -0.00004 -0.00021 -0.00291
As3 0.00060 0.00013 -0.00325
As4 0.00072 -0.00033 -0.00095
As5 0.00025 0.00001 -0.00141
As6 0.00085 -0.00007 -0.00160
Ba1 -0.00012 0.00403 -0.00069
Ba2 -0.00069 0.00394 -0.00067
Ba3 0.00009 -0.00448 0.00735
Ba4 0.00025 -0.00023 0.00231
Ba5 -0.00444 0.00379 -0.07115
Ba6 0.00050 -0.00416 -0.01066
Ba7 0.00038 -0.00462 0.00795
Ba8 -0.00009 0.00047 0.00241
Ba9 0.00049 -0.00626 -0.01026
Ba10 0.00041 0.00625 0.00591
Ba11 -0.00016 0.00429 0.00658
Ba12 0.00043 0.00213 0.00304

Ba5 moved by -0.00085 -0.00014 -0.01498; energy -140497.123621
Be1 0.00056 -0.00021 -0.00007
Be2 -0.00005 0.00058 -0.00024
Mg1 -0.00027 -0.00118 -0.00321
Mg2 0.00079 -0.00106 -0.00178
Mg3 -0.00030 0.00029 -0.00194
Mg4 -0.00011 -0.00007 -0.00233
Mg5 0.00046 0.00029 -0.00196
Mg6 -0.00011 -0.00025 -0.00345
Mg7 -0.00072 -0.00041 -0.00232
Cl1 -0.00030 0.00020 0.00156
Cl2 -0.00032 0.00116 0.00336
Cl3 0.00325 -0.00247 -0.00710
Cl4 0.00249 -0.00249 -0.00695
Cl5 0.00637 0.00370 -0.01163
Cl6 -0.00058 -0.00098 -0.00023
Cl7 0.00050 0.00062 0.00350
Cl8 0.00057 0.00103 0.00183
Cl9 -0.00959 0.00517 -0.01308
Cl10 0.00011 -0.00011 0.00246
Cl11 -0.00297 -0.00274 -0.00733
Cl12 0.00069 -0.00131 -0.00003
Cl13 -0.00067 -0.00131 -0.00002
Cl14 0.00661 0.00323 -0.00962
Cl15 0.00006 -0.00033 0.00326
Cl16 0.00063 -0.00113 -0.00011
Cl17 -0.00011 -0.00084 0.00237
Cl18 0.00004 0.00039 -0.00331
Cl19 0.00005 0.00041 -0.00309
Cl20 -0.00626 0.00352 -0.01093
Cl21 0.00032 0.00026 0.00171
Cl22 -0.00308 -0.00206 -0.00669
Cl23 -0.00040 0.00024 0.00166
Cl24 -0.00091 0.00055 0.00390
As1 0.00033 0.00001 0.00235
As2 0.00063 0.00019 0.00222
As3 0.00003 -0.00064 0.00262
As4 -0.00013 -0.00089 0.00185
As5 0.00029 0.00056 0.00311
As6 -0.00012 -0.00002 0.00207
Ba1 0.00019 -0.00203 0.00189
Ba2 -0.00019 -0.00391 0.00117
Ba3 -0.00003 0.00211 -0.00835
Ba4 0.00003 0.00096 -0.00203
Ba5 0.00393 -0.00431 0.07026
Ba6 -0.00067 0.00481 0.01053
Ba7 0.00029 0.00431 -0.00695
Ba8 -0.00016 0.00102 -0.00400
Ba9 -0.00006 0.00482 0.01138
Ba10 -0.00035 -0.00535 -0.00605
Ba11 -0.00082 -0.00481 -0.00548
Ba12 0.00008 0.00048 -0.00478

Ba6 moved by 0.01500 0.00000 0.00000; energy -140497.123640
Be1 -0.00013 0.00007 0.00011
Be2 -0.00087 0.00056 -0.00022
Mg1 -0.00032 -0.00092 -0.00039
Mg2 0.00071 -0.00081 -0.00048
Mg3 -0.00011 0.00035 -0.00016
Mg4 -0.00001 -0.00001 -0.00092
Mg5 0.00059 0.00047 0.00010
Mg6 -0.00059 0.00018 -0.00029
Mg7 -0.00064 -0.00017 0.00062
Cl1 -0.00009 -0.00095 0.00016
Cl2 -0.00033 0.00027 0.00039
Cl3 -0.00019 0.00008 0.00003
Cl4 0.00782 -0.00411 0.00766
Cl5 0.00001 0.00121 -0.00022
Cl6 0.00797 -0.00401 0.00725
Cl7 0.00027 -0.00010 -0.00008
Cl8 0.00029 0.00090 -0.00016
Cl9 0.00669 -0.00618 -0.00246
Cl10 0.00013 -0.00021 0.00072
Cl11 0.00898 0.00418 -0.00932
Cl12 0.00002 0.00025 0.00051
Cl13 -0.00012 0.00003 -0.00086
Cl14 0.00545 0.00420 0.00181
Cl15 0.00003 0.00016 0.00067
Cl16 0.00807 0.00393 -0.00671
Cl17 0.00093 -0.00004 -0.00013
Cl18 0.00506 -0.00463 -0.00259
Cl19 0.00415 0.00277 0.00108
Cl20 0.00008 -0.00012 0.00002
Cl21 -0.00015 -0.00108 -0.00057
Cl22 -0.00005 0.00021 0.00012
Cl23 -0.00006 -0.00042 0.00096
Cl24 -0.00124 0.00015 -0.00006
As1 0.00032 -0.00006 0.00068
As2 0.00032 0.00003 -0.00031
As3 0.00038 -0.00031 -0.00032
As4 -0.00001 -0.00058 0.00032
As5 0.00023 0.00031 0.00088
As6 0.00040 -0.00006 0.00026
Ba1 0.00825 0.00098 0.00050
Ba2 0.00626 -0.00007 0.00059
Ba3 0.00045 -0.00123 -0.00052
Ba4 -0.00395 0.00048 -0.00039
Ba5 0.00733 -0.00029 -0.00030
Ba6 -0.06726 0.00338 0.00259
Ba7 0.00675 -0.00027 0.00027
Ba8 -0.00063 0.00077 -0.00085
Ba9 -0.00365 -0.00072 0.00053
Ba10 -0.00397 0.00051 -0.00011
Ba11 -0.00416 -0.00036 0.00041
Ba12 0.00060 0.00132 -0.00080

Ba6 moved by -0.01500 0.00000 0.00000; energy -140497.123642
Be1 -0.00006 0.00008 -0.00011
Be2 -0.00076 0.00051 -0.00027
Mg1 -0.00031 -0.00093 -0.00036
Mg2 0.00087 -0.00089 -0.00012
Mg3 -0.00036 0.00034 -0.00072
Mg4 -0.00004 0.00017 -0.00086
Mg5 0.00038 0.00050 0.00028
Mg6 -0.00062 0.00017 -0.00016
Mg7 -0.00060 -0.00018 0.00069
Cl1 -0.00043 0.00003 -0.00058
Cl2 -0.00053 0.00027 0.00030
Cl3 0.00013 0.00022 0.00010
Cl4 -0.00810 0.00354 -0.00792
Cl5 -0.00005 -0.00014 0.00013
Cl6 -0.00764 0.00414 -0.00715
Cl7 0.00012 -0.00008 -0.00001
Cl8 0.00041 -0.00026 0.00051
Cl9 -0.00688 0.00682 0.00311
Cl10 0.00036 -0.00028 0.00076
Cl11 -0.00873 -0.00455 0.00868
Cl12 0.00015 0.00001 -0.00093
Cl13 0.00000 0.00023 0.00036
Cl14 -0.00497 -0.00372 -0.00112
Cl15 -0.00012 0.00015 0.00056
Cl16 -0.00841 -0.00404 0.00706
Cl17 -0.00108 -0.00011 -0.00068
Cl18 -0.00466 0.00385 0.00156
Cl19 -0.00439 -0.00338 -0.00169
Cl20 0.00009 0.00120 -0.00034
Cl21 -0.00015 -0.00033 0.00107
Cl22 0.00030 -0.00016 -0.00012
Cl23 0.00011 -0.00107 -0.00069
Cl24 0.00040 -0.00005 -0.00056
As1 0.00036 -0.00001 0.00057
As2 0.00027 -0.00004 -0.00037
As3 0.00025 -0.00022 -0.00030
As4 0.00060 -0.00065 0.00058
As5 0.00032 0.00025 0.00082
As6 0.00033 -0.00003 0.00020
Ba1 -0.00819 0.00098 0.00062
Ba2 -0.00714 0.00009 -0.00005
Ba3 -0.00040 -0.00116 -0.00046
Ba4 0.00423 0.00025 0.00067
Ba5 -0.00771 -0.00025 -0.00063
Ba6 0.06715 -0.00286 -0.00269
Ba7 -0.00608 0.00002 0.00075
Ba8 0.00038 0.00073 -0.00076
Ba9 0.00409 -0.00072 0.00054
Ba10 0.00404 0.00044 -0.00003
Ba11 0.00317 -0.00019 0.00071
Ba12 -0.00010 0.00129 -0.00094

Ba6 moved by 0.00011 0.01500 0.00000; energy -140497.123644
Be1 0.00032 -0.00029 -0.00022
Be2 -0.00082 -0.00030 -0.00033
Mg1 -0.00028 -0.00032 -0.00015
Mg2 0.00076 -0.00010 -0.00072
Mg3 -0.00048 0.00060 -0.00111
Mg4 0.00002 0.00043 -0.00085
Mg5 0.00052 0.00063 0.00135
Mg6 -0.00077 0.00054 0.00108
Mg7 -0.00082 -0.00046 0.00055
Cl1 0.00012 -0.00208 0.00064
Cl2 -0.00009 0.00002 0.00081
Cl3 -0.00022 -0.00449 0.00062
Cl4 -0.00457 0.00645 -0.00453
Cl5 -0.00066 -0.00174 0.00070
Cl6 -0.00406 0.00645 -0.00363
Cl7 0.00006 -0.00018 0.00032
Cl8 -0.00001 -0.00093 0.00134
Cl9 -0.00804 0.01255 0.00376
Cl10 0.00027 -0.00004 0.00062
Cl11 0.00547 0.00714 -0.00584
Cl12 0.00033 -0.00040 -0.00218
Cl13 -0.00026 -0.00043 -0.00205
Cl14 0.00570 0.00926 0.00194
Cl15 -0.00001 -0.00028 0.00041
Cl16 0.00452 0.00617 -0.00313
Cl17 0.00006 0.00172 -0.00228
Cl18 -0.00523 0.00901 0.00190
Cl19 0.00417 0.00738 0.00110
Cl20 0.00059 -0.00160 0.00061
Cl21 0.00016 0.00071 0.00056
Cl22 0.00040 -0.00460 0.00053
Cl23 -0.00034 0.00057 0.00047
Cl24 -0.00022 -0.00097 -0.00248
As1 0.00038 -0.00044 0.00114
As2 0.00021 -0.00051 -0.00099
As3 0.00056 0.00016 -0.00098
As4 0.00007 -0.00017 0.00124
As5 0.00020 -0.00022 0.00078
As6 0.00008 0.00075 0.00021
Ba1 0.00001 -0.00846 0.00681
Ba2 -0.00057 0.00762 -0.00508
Ba3 -0.00002 0.00063 -0.00044
Ba4 0.00024 0.00037 -0.00520
Ba5 -0.00026 0.00758 -0.00504
Ba6 0.00255 -0.06714 0.01009
Ba7 0.00023 -0.00877 0.00544
Ba8 -0.00011 -0.00029 0.00017
Ba9 0.00025 0.00847 0.00375
Ba10 -0.00005 0.00175 -0.00467
Ba11 -0.00060 0.00749 0.00420
Ba12 0.00028 0.00075 -0.00124

Ba6 moved by -0.00011 -0.01500 0.00000; energy -140497.123635
Be1 -0.00051 0.00044 0.00022
Be2 -0.00080 0.00137 -0.00015
Mg1 -0.00035 -0.00152 -0.00061
Mg2 0.00083 -0.00160 0.00011
Mg3 0.00001 0.00010 0.00023
Mg4 -0.00008 -0.00027 -0.00092
Mg5 0.00046 0.00033 -0.00097
Mg6 -0.00044 -0.00019 -0.00153
Mg7 -0.00042 0.00010 0.00076
Cl1 -0.00064 0.00115 -0.00106
Cl2 -0.00077 0.00052 -0.00013
Cl3 0.00015 0.00479 -0.00049
Cl4 0.00446 -0.00723 0.00454
Cl5 0.00063 0.00283 -0.00079
Cl6 0.00424 -0.00613 0.00344
Cl7 0.00033 0.00001 -0.00041
Cl8 0.00071 0.00156 -0.00099
Cl9 0.00755 -0.01163 -0.00293
Cl10 0.00022 -0.00045 0.00086
Cl11 -0.00540 -0.00774 0.00549
Cl12 -0.00016 0.00065 0.00176
Cl13 0.00015 0.00068 0.00156
Cl14 -0.00500 -0.00853 -0.00111
Cl15 -0.00009 0.00059 0.00083
Cl16 -0.00464 -0.00607 0.00318
Cl17 -0.00020 -0.00187 0.00146
Cl18 0.00590 -0.01008 -0.00307
Cl19 -0.00462 -0.00827 -0.00184
Cl20 -0.00043 0.00269 -0.00092
Cl21 -0.00047 -0.00213 -0.00008
Cl22 -0.00013 0.00466 -0.00053
Cl23 0.00038 -0.00207 -0.00021
Cl24 -0.00063 0.00107 0.00185
As1 0.00029 0.00036 0.00011
As2 0.00038 0.00050 0.00030
As3 0.00007 -0.00068 0.00036
As4 0.00052 -0.00106 -0.00034
As5 0.00035 0.00079 0.00092
As6 0.00065 -0.00084 0.00026
Ba1 0.00006 0.01051 -0.00564
Ba2 -0.00031 -0.00756 0.00566
Ba3 0.00008 -0.00302 -0.00055
Ba4 0.00003 0.00037 0.00548
Ba5 -0.00012 -0.00818 0.00407
Ba6 -0.00267 0.06773 -0.01025
Ba7 0.00044 0.00846 -0.00447
Ba8 -0.00015 0.00179 -0.00178
Ba9 0.00019 -0.00995 -0.00272
Ba10 0.00012 -0.00082 0.00453
Ba11 -0.00040 -0.00802 -0.00304
Ba12 0.00023 0.00186 -0.00050

Ba6 moved by 0.00085 0.00014 0.01498; energy -140497.123567
Be1 -0.00112 0.00051 0.00032
Be2 -0.00148 0.00112 -0.00009
Mg1 -0.00025 -0.00109 0.00179
Mg2 0.00064 -0.00093 0.00043
Mg3 -0.00021 -0.00024 0.00047
Mg4 0.00004 -0.00006 0.00097
Mg5 0.00026 0.00122 0.00328
Mg6 -0.00059 0.00049 0.00049
Mg7 -0.00059 0.00021 0.00297
Cl1 -0.00010 0.00053 -0.00088
Cl2 -0.00094 0.00044 -0.00182
Cl3 -0.00015 -0.00029 0.00292
Cl4 0.00906 -0.00466 0.01335
Cl5 -0.00051 0.00196 -0.00023
Cl6 0.01001 -0.00524 0.01348
Cl7 0.00022 -0.00016 -0.00287
Cl8 -0.00002 0.00135 -0.00029
Cl9 -0.00374 0.00429 0.00731
Cl10 0.00038 -0.00057 -0.00146
Cl11 -0.00945 -0.00499 0.01389
Cl12 -0.00035 -0.00084 -0.00168
Cl13 0.00029 -0.00073 -0.00180
Cl14 0.00351 0.00322 0.00718
Cl15 -0.00009 0.00007 -0.00137
Cl16 -0.00844 -0.00364 0.01032
Cl17 0.00051 -0.00195 -0.00421
Cl18 -0.00175 0.00128 0.00604
Cl19 0.00194 0.00103 0.00599
Cl20 0.00060 0.00192 -0.00051
Cl21 -0.00027 -0.00118 -0.00333
Cl22 0.00020 -0.00040 0.00281
Cl23 0.00020 -0.00112 -0.00322
Cl24 -0.00042 -0.00073 -0.00089
As1 0.00034 0.00041 -0.00150
As2 0.00001 -0.00043 -0.00181
As3 0.00060 -0.00054 -0.00285
As4 0.00087 -0.00032 -0.00183
As5 0.00024 0.00036 -0.00060
As6 0.00097 -0.00035 -0.00212
Ba1 0.00056 0.00724 0.00601
Ba2 0.00004 -0.00505 -0.00878
Ba3 0.00027 -0.00114 0.00291
Ba4 -0.00034 -0.00368 0.00914
Ba5 0.00012 -0.00568 -0.01101
Ba6 -0.00130 0.00997 -0.07716
Ba7 0.00097 0.00452 0.00509
Ba8 -0.00015 0.00178 0.00375
Ba9 -0.00006 0.00182 -0.00075
Ba10 -0.00014 -0.00380 0.00852
Ba11 -0.00078 0.00310 -0.00046
Ba12 0.00042 0.00100 0.00409

Ba6 moved by -0.00085 -0.00014 -0.01498; energy -140497.123568
Be1 0.00093 -0.00036 -0.00032
Be2 -0.00014 -0.00005 -0.00039
Mg1 -0.00038 -0.00075 -0.00254
Mg2 0.00093 -0.00077 -0.00105
Mg3 -0.00025 0.00093 -0.00136
Mg4 -0.00010 0.00021 -0.00275
Mg5 0.00070 -0.00024 -0.00287
Mg6 -0.00062 -0.00013 -0.00095
Mg7 -0.00065 -0.00056 -0.00166
Cl1 -0.00042 -0.00145 0.00047
Cl2 0.00008 0.00009 0.00250
Cl3 0.00008 0.00059 -0.00279
Cl4 -0.00966 0.00426 -0.01384
Cl5 0.00047 -0.00090 0.00013
Cl6 -0.00932 0.00516 -0.01310
Cl7 0.00017 -0.00001 0.00278
Cl8 0.00072 -0.00071 0.00065
Cl9 0.00369 -0.00390 -0.00683
Cl10 0.00011 0.00008 0.00294
Cl11 0.00993 0.00473 -0.01460
Cl12 0.00052 0.00111 0.00124
Cl13 -0.00041 0.00099 0.00129
Cl14 -0.00310 -0.00287 -0.00659
Cl15 -0.00001 0.00024 0.00260
Cl16 0.00799 0.00348 -0.00999
Cl17 -0.00063 0.00176 0.00333
Cl18 0.00201 -0.00180 -0.00695
Cl19 -0.00208 -0.00147 -0.00651
Cl20 -0.00043 -0.00084 0.00018
Cl21 -0.00002 -0.00022 0.00382
Cl22 0.00005 0.00045 -0.00280
Cl23 -0.00016 -0.00037 0.00350
Cl24 -0.00043 0.00083 0.00029
As1 0.00033 -0.00047 0.00275
As2 0.00058 0.00041 0.00113
As3 0.00003 0.00001 0.00223
As4 -0.00028 -0.00090 0.00273
As5 0.00030 0.00020 0.00230
As6 -0.00024 0.00026 0.00258
Ba1 -0.00050 -0.00531 -0.00481
Ba2 -0.00092 0.00510 0.00927
Ba3 -0.00022 -0.00124 -0.00389
Ba4 0.00061 0.00435 -0.00878
Ba5 -0.00050 0.00509 0.01013
Ba6 0.00101 -0.00947 0.07717
Ba7 -0.00029 -0.00476 -0.00415
Ba8 -0.00011 -0.00030 -0.00535
Ba9 0.00050 -0.00325 0.00185
Ba10 0.00022 0.00479 -0.00870
Ba11 -0.00022 -0.00365 0.00154
Ba12 0.00009 0.00162 -0.00583

Ba7 moved by 0.01500 0.00000 0.00000; energy -140497.123801
Be1 0.00016 0.00042 -0.00020
Be2 -0.00150 0.00058 -0.00350
Mg1 -0.00039 -0.00096 -0.00034
Mg2 0.00087 -0.00092 -0.00011
Mg3 -0.00010 0.00037 -0.00070
Mg4 -0.00027 0.00036 -0.00101
Mg5 0.00212 0.00152 0.00370
Mg6 -0.00141 -0.00032 -0.00063
Mg7 -0.00123 0.00001 0.00069
Cl1 -0.00035 0.00001 -0.00042
Cl2 -0.00045 0.00024 0.00035
Cl3 0.00009 0.00093 -0.00003
Cl4 -0.00008 -0.00014 0.00057
Cl5 0.00006 0.00056 -0.00014
Cl6 0.00600 0.00675 0.00409
Cl7 0.00024 -0.00021 -0.00044
Cl8 0.00041 -0.00031 0.00056
Cl9 0.00718 0.00383 -0.00719
Cl10 0.00031 -0.00031 0.00090
Cl11 -0.00008 -0.00052 -0.00078
Cl12 0.00008 0.00011 -0.00032
Cl13 -0.00005 0.00014 -0.00024
Cl14 0.00827 -0.00440 0.00939
Cl15 -0.00005 0.00015 0.00057
Cl16 0.00751 -0.00884 -0.00566
Cl17 -0.00236 0.00011 0.00013
Cl18 0.00011 -0.00044 -0.00111
Cl19 -0.00015 -0.00005 0.00032
Cl20 0.00015 0.00053 -0.00018
Cl21 -0.00016 -0.00066 0.00025
Cl22 0.00023 -0.00063 0.00012
Cl23 0.00002 -0.00075 0.00000
Cl24 0.00227 0.00141 -0.00052
As1 0.00070 0.00008 0.00046
As2 0.00023 0.00005 -0.00011
As3 0.00303 0.00038 0.00066
As4 0.00213 -0.00111 0.00081
As5 0.00023 -0.00003 0.00079
As6 0.00045 0.00023 0.00029
Ba1 -0.00043 0.00100 0.00070
Ba2 -0.00344 0.00024 0.00028
Ba3 0.00004 -0.00113 -0.00040
Ba4 0.00709 -0.00176 0.00044
Ba5 -0.00362 -0.00041 -0.00022
Ba6 0.00632 0.00016 0.00019
Ba7 -0.04621 0.00219 -0.00134
Ba8 -0.00008 0.00074 -0.00071
Ba9 0.00065 -0.00070 0.00061
Ba10 0.00023 0.00044 0.00009
Ba11 0.00479 -0.00007 -0.00003
Ba12 0.00046 0.00112 -0.00062

Ba7 moved by -0.01500 0.00000 0.00000; energy -140497.123794
Be1 -0.00032 -0.00029 0.00019
Be2 -0.00007 0.00050 0.00299
Mg1 -0.00022 -0.00088 -0.00041
Mg2 0.00070 -0.00078 -0.00050
Mg3 -0.00035 0.00032 -0.00017
Mg4 0.00019 -0.00021 -0.00077
Mg5 -0.00117 -0.00051 -0.00315
Mg6 0.00024 0.00065 0.00014
Mg7 0.00002 -0.00037 0.00062
Cl1 -0.00016 -0.00092 0.00000
Cl2 -0.00041 0.00029 0.00034
Cl3 -0.00016 -0.00063 0.00016
Cl4 0.00006 -0.00065 -0.00043
Cl5 -0.00010 0.00052 0.00005
Cl6 -0.00612 -0.00679 -0.00455
Cl7 0.00014 0.00004 0.00036
Cl8 0.00028 0.00096 -0.00021
Cl9 -0.00694 -0.00335 0.00734
Cl10 0.00018 -0.00018 0.00058
Cl11 0.00004 -0.00009 0.00059
Cl12 0.00009 0.00015 -0.00011
Cl13 -0.00007 0.00012 -0.00026
Cl14 -0.00824 0.00484 -0.00928
Cl15 -0.00005 0.00016 0.00066
Cl16 -0.00739 0.00861 0.00543
Cl17 0.00277 -0.00025 -0.00096
Cl18 0.00012 -0.00004 0.00020
Cl19 0.00009 -0.00030 -0.00083
Cl20 0.00002 0.00055 -0.00013
Cl21 -0.00014 -0.00075 0.00024
Cl22 0.00003 0.00068 -0.00012
Cl23 0.00002 -0.00075 0.00028
Cl24 -0.00312 -0.00134 -0.00011
As1 -0.00004 -0.00015 0.00079
As2 0.00035 -0.00008 -0.00060
As3 -0.00239 -0.00092 -0.00129
As4 -0.00155 -0.00012 0.00010
As5 0.00031 0.00059 0.00092
As6 0.00025 -0.00031 0.00015
Ba1 0.00050 0.00098 0.00047
Ba2 0.00256 -0.00021 0.00026
Ba3 0.00001 -0.00126 -0.00059
Ba4 -0.00681 0.00233 -0.00011
Ba5 0.00324 -0.00018 -0.00070
Ba6 -0.00650 0.00046 -0.00034
Ba7 0.04641 -0.00210 0.00346
Ba8 -0.00017 0.00075 -0.00089
Ba9 -0.00021 -0.00074 0.00045
Ba10 -0.00015 0.00051 -0.00025
Ba11 -0.00579 -0.00038 0.00112
Ba12 0.00004 0.00150 -0.00113

Ba7 moved by 0.00011 0.01500 0.00000; energy -140497.123593
Be1 0.00314 -0.00119 -0.00129
Be2 -0.00114 -0.00448 -0.00359
Mg1 -0.00018 0.00070 -0.00005
Mg2 0.00112 0.00134 0.00029
Mg3 -0.00018 0.00324 0.00010
Mg4 -0.00076 0.00200 -0.00194
Mg5 0.00181 -0.00114 0.00181
Mg6 -0.00197 0.00399 0.01032
Mg7 -0.00106 -0.00092 0.00158
Cl1 -0.00046 -0.00405 -0.00017
Cl2 -0.00038 0.00039 0.00026
Cl3 -0.00036 -0.00197 0.00086
Cl4 -0.00034 0.00083 0.00040
Cl5 -0.00028 0.00023 0.00045
Cl6 0.00585 0.01039 0.00403
Cl7 0.00015 0.00003 -0.00015
Cl8 0.00051 -0.00273 0.00020
Cl9 0.00346 0.00648 -0.00316
Cl10 0.00044 -0.00066 0.00175
Cl11 0.00036 0.00091 0.00016
Cl12 0.00004 -0.00016 -0.00033
Cl13 -0.00001 -0.00016 -0.00032
Cl14 -0.00496 0.00737 -0.00494
Cl15 0.00010 -0.00028 0.00068
Cl16 -0.00763 0.01318 0.00650
Cl17 -0.00007 0.00571 -0.00087
Cl18 -0.00012 -0.00079 -0.00198
Cl19 0.00020 -0.00085 -0.00191
Cl20 0.00031 0.00027 0.00033
Cl21 -0.00028 -0.00033 0.00020
Cl22 0.00043 -0.00216 0.00091
Cl23 0.00003 -0.00043 0.00020
Cl24 0.00098 0.01906 -0.00372
As1 -0.00057 -0.00202 0.00175
As2 0.00057 -0.00107 -0.00292
As3 0.00159 0.00596 0.00203
As4 -0.00079 0.00275 0.00179
As5 0.00007 -0.00224 -0.00027
As6 -0.00048 0.00274 0.00082
Ba1 0.00003 0.00001 0.00153
Ba2 -0.00020 0.00917 0.00230
Ba3 0.00002 -0.00062 -0.00061
Ba4 -0.00153 0.00487 -0.00683
Ba5 -0.00028 0.00079 -0.00493
Ba6 -0.00018 -0.00826 0.00469
Ba7 0.00203 -0.07352 -0.00275
Ba8 -0.00007 0.00068 -0.00133
Ba9 0.00022 0.00125 0.00027
Ba10 0.00007 0.00013 -0.00045
Ba11 0.00045 0.00519 -0.00046
Ba12 0.00030 0.00038 -0.00125

Ba7 moved by -0.00011 -0.01500 0.00000; energy -140497.123598
Be1 -0.00334 0.00134 0.00130
Be2 -0.00048 0.00561 0.00305
Mg1 -0.00044 -0.00255 -0.00070
Mg2 0.00046 -0.00304 -0.00088
Mg3 -0.00028 -0.00255 -0.00095
Mg4 0.00069 -0.00186 0.00016
Mg5 -0.00086 0.00207 -0.00147
Mg6 0.00074 -0.00360 -0.01061
Mg7 -0.00014 0.00055 -0.00027
Cl1 -0.00006 0.00313 -0.00026
Cl2 -0.00048 0.00014 0.00043
Cl3 0.00030 0.00228 -0.00072
Cl4 0.00033 -0.00163 -0.00027
Cl5 0.00025 0.00084 -0.00055
Cl6 -0.00619 -0.01061 -0.00460
Cl7 0.00023 -0.00020 0.00008
Cl8 0.00020 0.00337 0.00015
Cl9 -0.00334 -0.00613 0.00354
Cl10 0.00005 0.00017 -0.00027
Cl11 -0.00040 -0.00154 -0.00036
Cl12 0.00013 0.00041 -0.00010
Cl13 -0.00011 0.00041 -0.00018
Cl14 0.00513 -0.00712 0.00532
Cl15 -0.00020 0.00060 0.00056
Cl16 0.00810 -0.01375 -0.00697
Cl17 -0.00008 -0.00587 0.00007
Cl18 0.00035 0.00030 0.00106
Cl19 -0.00027 0.00049 0.00141
Cl20 -0.00014 0.00082 -0.00065
Cl21 -0.00002 -0.00108 0.00029
Cl22 -0.00018 0.00222 -0.00089
Cl23 0.00001 -0.00106 0.00007
Cl24 -0.00169 -0.01749 0.00311
As1 0.00124 0.00195 -0.00051
As2 0.00002 0.00107 0.00220
As3 -0.00095 -0.00647 -0.00257
As4 0.00138 -0.00417 -0.00074
As5 0.00047 0.00279 0.00195
As6 0.00122 -0.00286 -0.00035
Ba1 0.00004 0.00198 -0.00036
Ba2 -0.00069 -0.00915 -0.00180
Ba3 0.00003 -0.00178 -0.00037
Ba4 0.00183 -0.00413 0.00716
Ba5 -0.00011 -0.00140 0.00402
Ba6 0.00001 0.00897 -0.00479
Ba7 -0.00155 0.07307 0.00441
Ba8 -0.00018 0.00082 -0.00028
Ba9 0.00021 -0.00269 0.00079
Ba10 0.00001 0.00083 0.00030
Ba11 -0.00143 -0.00577 0.00153
Ba12 0.00020 0.00225 -0.00049

Ba7 moved by 0.00085 0.00014 0.01498; energy -140497.123607
Be1 -0.00166 -0.00013 0.00077
Be2 -0.00383 -0.00364 0.00876
Mg1 -0.00048 -0.00087 0.00162
Mg2 0.00044 0.00003 -0.00300
Mg3 -0.00144 -0.00168 -0.00389
Mg4 0.00104 -0.00034 0.00112
Mg5 0.00512 0.00133 0.00041
Mg6 -0.00077 0.00606 -0.00247
Mg7 -0.00282 0.00132 0.00359
Cl1 -0.00014 -0.00066 0.00301
Cl2 -0.00084 -0.00035 -0.00156
Cl3 -0.00029 0.00158 0.00018
Cl4 0.00011 -0.00063 -0.00291
Cl5 0.00025 0.00097 -0.00221
Cl6 0.00326 0.00391 0.00771
Cl7 0.00042 -0.00079 -0.00296
Cl8 0.00076 0.00043 0.00381
Cl9 -0.00618 -0.00267 0.01173
Cl10 0.00029 -0.00003 -0.00107
Cl11 -0.00013 -0.00054 -0.00311
Cl12 0.00000 0.00015 -0.00214
Cl13 0.00000 0.00019 -0.00215
Cl14 0.00907 -0.00453 0.01489
Cl15 -0.00007 0.00001 -0.00088
Cl16 -0.00414 0.00537 0.00888
Cl17 -0.00089 -0.00008 0.00520
Cl18 0.00049 -0.00122 -0.00170
Cl19 -0.00041 -0.00109 -0.00150
Cl20 -0.00010 0.00095 -0.00243
Cl21 -0.00027 -0.00071 -0.00226
Cl22 0.00034 0.00129 0.00028
Cl23 0.00020 -0.00072 -0.00228
Cl24 -0.00115 -0.00087 0.00606
As1 0.00155 0.00059 0.00101
As2 0.00113 -0.00224 0.00118
As3 0.00152 0.00370 0.01313
As4 0.00004 0.00041 0.00306
As5 0.00025 0.00065 0.00061
As6 0.00202 0.00107 -0.00151
Ba1 0.00003 0.00199 0.00505
Ba2 -0.00027 0.00311 -0.00190
Ba3 0.00020 -0.00094 0.00323
Ba4 0.00118 -0.00119 -0.00951
Ba5 -0.00026 -0.00472 0.00699
Ba6 0.00003 0.00516 0.00461
Ba7 -0.00461 -0.00445 -0.07213
Ba8 -0.00013 0.00020 0.00277
Ba9 0.00022 -0.00072 0.00357
Ba10 0.00000 0.00029 0.00501
Ba11 0.00035 -0.00562 -0.00894
Ba12 0.00058 0.00068 0.00430

Ba7 moved by -0.00085 -0.00014 -0.01498; energy -140497.123593
Be1 0.00148 0.00025 -0.00076
Be2 0.00214 0.00462 -0.00899
Mg1 -0.00014 -0.00098 -0.00236
Mg2 0.00114 -0.00173 0.00237
Mg3 0.00097 0.00236 0.00299
Mg4 -0.00111 0.00049 -0.00289
Mg5 -0.00408 -0.00036 -0.00004
Mg6 -0.00044 -0.00564 0.00198
Mg7 0.00159 -0.00166 -0.00224
Cl1 -0.00038 -0.00026 -0.00341
Cl2 -0.00002 0.00088 0.00225
Cl3 0.00023 -0.00128 -0.00006
Cl4 -0.00014 -0.00016 0.00305
Cl5 -0.00029 0.00010 0.00212
Cl6 -0.00328 -0.00375 -0.00801
Cl7 -0.00004 0.00062 0.00289
Cl8 -0.00005 0.00021 -0.00344
Cl9 0.00662 0.00327 -0.01173
Cl10 0.00021 -0.00046 0.00255
Cl11 0.00009 -0.00007 0.00292
Cl12 0.00017 0.00011 0.00171
Cl13 -0.00012 0.00007 0.00164
Cl14 -0.00935 0.00514 -0.01496
Cl15 -0.00003 0.00031 0.00211
Cl16 0.00423 -0.00545 -0.00894
Cl17 0.00073 -0.00006 -0.00599
Cl18 -0.00026 0.00074 0.00077
Cl19 0.00034 0.00074 0.00098
Cl20 0.00026 0.00013 0.00210
Cl21 -0.00004 -0.00070 0.00275
Cl22 -0.00009 -0.00125 -0.00028
Cl23 -0.00015 -0.00077 0.00255
Cl24 0.00029 0.00089 -0.00664
As1 -0.00087 -0.00065 0.00024
As2 -0.00053 0.00220 -0.00185
As3 -0.00081 -0.00397 -0.01283
As4 0.00053 -0.00173 -0.00201
As5 0.00029 -0.00009 0.00109
As6 -0.00126 -0.00115 0.00196
Ba1 0.00004 -0.00001 -0.00386
Ba2 -0.00061 -0.00304 0.00245
Ba3 -0.00014 -0.00145 -0.00420
Ba4 -0.00091 0.00194 0.00972
Ba5 -0.00012 0.00418 -0.00793
Ba6 -0.00022 -0.00456 -0.00468
Ba7 0.00539 0.00373 0.07289
Ba8 -0.00012 0.00129 -0.00437
Ba9 0.00021 -0.00072 -0.00250
Ba10 0.00008 0.00067 -0.00515
Ba11 -0.00136 0.00506 0.01008
Ba12 -0.00008 0.00194 -0.00601

Ba8 moved by 0.01500 0.00000 0.00000; energy -140497.123819
Be1 -0.00162 0.00025 -0.00214
Be2 -0.00134 0.00116 -0.00036
Mg1 -0.00114 -0.00115 -0.00139
Mg2 0.00144 -0.00064 -0.00024
Mg3 -0.00113 0.00045 -0.00050
Mg4 0.00226 -0.00011 -0.00146
Mg5 0.00061 0.00074 0.00015
Mg6 -0.00079 -0.00001 -0.00032
Mg7 -0.00080 -0.00044 0.00012
Cl1 -0.00035 -0.00051 -0.00016
Cl2 -0.00055 0.00094 0.00014
Cl3 0.00003 0.00014 0.00007
Cl4 -0.00014 -0.00022 0.00072
Cl5 0.00008 -0.00025 0.00015
Cl6 0.00011 0.00015 -0.00021
Cl7 0.00025 -0.00064 0.00039
Cl8 0.00052 0.00024 -0.00018
Cl9 0.00000 0.00017 0.00032
Cl10 -0.00412 -0.00040 0.00135
Cl11 -0.00004 -0.00046 -0.00075
Cl12 0.00791 -0.00404 0.00816
Cl13 0.00752 0.00410 -0.00764
Cl14 0.00016 0.00008 0.00021
Cl15 0.00248 -0.00047 0.00105
Cl16 -0.00008 0.00009 0.00001
Cl17 -0.00007 -0.00009 -0.00038
Cl18 0.00005 -0.00048 -0.00113
Cl19 -0.00012 0.00004 0.00028
Cl20 0.00023 0.00126 -0.00029
Cl21 0.00832 -0.01098 -0.00688
Cl22 0.00019 0.00004 -0.00005
Cl23 0.00610 0.00598 0.00408
Cl24 -0.00042 0.00008 -0.00027
As1 0.00219 0.00084 0.00206
As2 0.00031 -0.00013 -0.00027
As3 0.00089 -0.00016 -0.00039
As4 0.00083 -0.00085 0.00092
As5 0.00019 0.00061 0.00146
As6 0.00237 -0.00055 0.00024
Ba1 0.00703 0.00110 0.00111
Ba2 -0.00023 -0.00003 0.00036
Ba3 0.00477 -0.00192 -0.00021
Ba4 0.00030 0.00016 0.00037
Ba5 0.00028 -0.00030 -0.00045
Ba6 -0.00059 0.00035 -0.00004
Ba7 0.00038 -0.00008 0.00048
Ba8 -0.04340 0.00604 0.00079
Ba9 -0.00347 -0.00075 0.00039
Ba10 -0.00311 0.00017 0.00000
Ba11 -0.00050 -0.00023 0.00059
Ba12 0.00619 0.00068 -0.00027

Ba8 moved by -0.01500 0.00000 0.00000; energy -140497.123824
Be1 0.00138 -0.00010 0.00218
Be2 -0.00031 -0.00008 -0.00012
Mg1 0.00050 -0.00067 0.00068
Mg2 0.00017 -0.00104 -0.00037
Mg3 0.00065 0.00023 -0.00039
Mg4 -0.00228 0.00021 -0.00049
Mg5 0.00038 0.00021 0.00024
Mg6 -0.00043 0.00036 -0.00013
Mg7 -0.00045 0.00007 0.00118
Cl1 -0.00018 -0.00042 -0.00027
Cl2 -0.00033 -0.00042 0.00055
Cl3 -0.00010 0.00016 0.00005
Cl4 0.00013 -0.00058 -0.00059
Cl5 -0.00012 0.00132 -0.00025
Cl6 0.00000 0.00016 -0.00007
Cl7 0.00015 0.00046 -0.00047
Cl8 0.00019 0.00040 0.00053
Cl9 0.00001 0.00014 0.00018
Cl10 0.00499 -0.00008 0.00018
Cl11 0.00000 -0.00016 0.00055
Cl12 -0.00752 0.00411 -0.00821
Cl13 -0.00796 -0.00408 0.00756
Cl14 0.00015 0.00013 0.00033
Cl15 -0.00256 0.00082 0.00019
Cl16 0.00004 0.00001 -0.00006
Cl17 -0.00008 -0.00006 -0.00045
Cl18 0.00017 -0.00001 0.00020
Cl19 0.00005 -0.00039 -0.00080
Cl20 -0.00006 -0.00018 -0.00003
Cl21 -0.00883 0.00999 0.00762
Cl22 0.00007 0.00002 0.00005
Cl23 -0.00586 -0.00716 -0.00365
Cl24 -0.00043 0.00002 -0.00036
As1 -0.00155 -0.00091 -0.00083
As2 0.00028 0.00012 -0.00042
As3 -0.00025 -0.00036 -0.00022
As4 -0.00022 -0.00039 0.00000
As5 0.00036 -0.00003 0.00027
As6 -0.00165 0.00048 0.00020
Ba1 -0.00695 0.00091 0.00014
Ba2 -0.00065 0.00007 0.00018
Ba3 -0.00473 -0.00055 -0.00075
Ba4 -0.00003 0.00056 -0.00007
Ba5 -0.00067 -0.00029 -0.00046
Ba6 0.00042 0.00030 -0.00005
Ba7 0.00030 -0.00019 0.00050
Ba8 0.04291 -0.00495 -0.00361
Ba9 0.00391 -0.00070 0.00068
Ba10 0.00318 0.00080 -0.00016
Ba11 -0.00050 -0.00032 0.00054
Ba12 -0.00568 0.00206 -0.00149

Ba8 moved by 0.00011 0.01500 0.00000; energy -140497.123600
Be1 -0.00020 -0.00541 -0.00283
Be2 0.00208 -0.00056 -0.00126
Mg1 -0.00090 0.00308 0.00976
Mg2 0.00001 -0.00027 0.00030
Mg3 -0.00087 -0.00039 0.00039
Mg4 0.00094 -0.00176 -0.00026
Mg5 0.00017 0.00252 -0.00071
Mg6 -0.00053 0.00200 -0.00002
Mg7 -0.00052 0.00263 0.00093
Cl1 -0.00020 -0.00026 -0.00077
Cl2 -0.00046 -0.00418 0.00036
Cl3 0.00020 -0.00015 0.00056
Cl4 0.00025 -0.00108 -0.00164
Cl5 0.00024 -0.00161 0.00065
Cl6 0.00008 0.00047 -0.00007
Cl7 0.00052 -0.00372 -0.00002
Cl8 0.00042 0.00045 -0.00008
Cl9 0.00005 -0.00019 0.00015
Cl10 0.00011 0.00522 0.00060
Cl11 -0.00021 -0.00093 -0.00173
Cl12 -0.00402 0.00728 -0.00450
Cl13 0.00407 0.00714 -0.00395
Cl14 0.00015 -0.00022 0.00016
Cl15 0.00034 0.01912 -0.00329
Cl16 -0.00012 0.00038 -0.00006
Cl17 0.00006 -0.00048 0.00050
Cl18 0.00046 0.00101 -0.00013
Cl19 -0.00041 0.00113 0.00000
Cl20 -0.00019 -0.00170 0.00079
Cl21 -0.00970 0.01464 0.00825
Cl22 -0.00010 -0.00025 0.00046
Cl23 0.00576 0.01032 0.00444
Cl24 -0.00039 -0.00052 -0.00026
As1 0.00136 0.00500 0.00122
As2 0.00040 -0.00217 -0.00106
As3 -0.00006 -0.00158 0.00117
As4 -0.00084 0.00182 0.00082
As5 0.00115 -0.00008 -0.00150
As6 -0.00096 0.00291 0.00240
Ba1 -0.00023 -0.00835 0.00563
Ba2 -0.00043 -0.00041 -0.00006
Ba3 -0.00152 0.00495 -0.00118
Ba4 0.00001 -0.00085 -0.00041
Ba5 -0.00024 0.00182 -0.00074
Ba6 -0.00007 -0.00072 0.00101
Ba7 0.00034 -0.00021 -0.00006
Ba8 0.00509 -0.07344 -0.00481
Ba9 0.00026 0.00047 -0.00423
Ba10 0.00002 0.00991 0.00196
Ba11 -0.00046 0.00047 0.00047
Ba12 -0.00090 0.00678 -0.00738

Ba8 moved by -0.00011 -0.01500 0.00000; energy -140497.123576
Be1 0.00001 0.00551 0.00288
Be2 -0.00369 0.00164 0.00077
Mg1 0.00029 -0.00497 -0.01066
Mg2 0.00159 -0.00140 -0.00092
Mg3 0.00038 0.00108 -0.00127
Mg4 -0.00098 0.00194 -0.00147
Mg5 0.00082 -0.00156 0.00110
Mg6 -0.00068 -0.00165 -0.00042
Mg7 -0.00072 -0.00298 0.00035
Cl1 -0.00033 -0.00067 0.00035
Cl2 -0.00040 0.00472 0.00033
Cl3 -0.00027 0.00045 -0.00043
Cl4 -0.00027 0.00029 0.00177
Cl5 -0.00027 0.00268 -0.00076
Cl6 0.00003 -0.00016 -0.00021
Cl7 -0.00013 0.00355 -0.00006
Cl8 0.00029 0.00019 0.00042
Cl9 -0.00004 0.00050 0.00035
Cl10 0.00038 -0.00569 0.00086
Cl11 0.00017 0.00031 0.00152
Cl12 0.00431 -0.00707 0.00422
Cl13 -0.00431 -0.00694 0.00360
Cl14 0.00016 0.00043 0.00038
Cl15 -0.00036 -0.02035 0.00454
Cl16 0.00008 -0.00028 0.00001
Cl17 -0.00020 0.00033 -0.00132
Cl18 -0.00023 -0.00149 -0.00079
Cl19 0.00034 -0.00148 -0.00051
Cl20 0.00035 0.00277 -0.00113
Cl21 0.00882 -0.01537 -0.00730
Cl22 0.00035 0.00030 -0.00046
Cl23 -0.00526 -0.01121 -0.00385
Cl24 -0.00046 0.00062 -0.00036
As1 -0.00070 -0.00512 -0.00005
As2 0.00019 0.00216 0.00039
As3 0.00070 0.00106 -0.00178
As4 0.00141 -0.00302 0.00007
As5 -0.00063 0.00064 0.00322
As6 0.00166 -0.00286 -0.00203
Ba1 0.00030 0.01028 -0.00445
Ba2 -0.00045 0.00045 0.00060
Ba3 0.00159 -0.00732 0.00024
Ba4 0.00027 0.00156 0.00070
Ba5 -0.00014 -0.00240 -0.00016
Ba6 -0.00010 0.00136 -0.00109
Ba7 0.00034 -0.00007 0.00103
Ba8 -0.00525 0.07524 0.00234
Ba9 0.00017 -0.00188 0.00529
Ba10 0.00005 -0.00894 -0.00208
Ba11 -0.00054 -0.00101 0.00064
Ba12 0.00139 -0.00417 0.00560

Ba8 moved by 0.00085 0.00014 0.01498; energy -140497.123632
Be1 -0.00233 -0.00352 0.00985
Be2 -0.00241 0.00032 0.00042
Mg1 -0.00074 0.00400 -0.00332
Mg2 0.00238 0.00110 0.00174
Mg3 -0.00219 0.00141 0.00204
Mg4 0.00280 0.00028 -0.00136
Mg5 0.00176 -0.00010 0.00189
Mg6 -0.00085 0.00038 0.00141
Mg7 -0.00206 -0.00226 -0.00306
Cl1 -0.00090 -0.00079 -0.00257
Cl2 -0.00056 0.00055 0.00286
Cl3 -0.00020 0.00055 -0.00219
Cl4 -0.00041 -0.00133 -0.00122
Cl5 0.00031 0.00188 -0.00015
Cl6 0.00020 0.00015 -0.00269
Cl7 0.00076 0.00000 0.00337
Cl8 0.00076 -0.00019 -0.00270
Cl9 0.00001 0.00014 -0.00172
Cl10 -0.00124 -0.00002 0.00568
Cl11 0.00033 -0.00125 -0.00143
Cl12 0.00944 -0.00499 0.01465
Cl13 -0.00757 -0.00361 0.01215
Cl14 0.00012 0.00011 -0.00165
Cl15 0.00066 -0.00134 0.00666
Cl16 -0.00021 -0.00004 -0.00258
Cl17 -0.00021 0.00019 -0.00227
Cl18 -0.00007 -0.00046 -0.00362
Cl19 0.00013 -0.00036 -0.00320
Cl20 -0.00014 0.00190 0.00000
Cl21 -0.00623 0.00665 0.00971
Cl22 0.00029 0.00043 -0.00224
Cl23 0.00328 0.00326 0.00794
Cl24 -0.00021 -0.00012 -0.00183
As1 0.00114 0.00194 0.00699
As2 0.00009 -0.00048 -0.00093
As3 0.00161 0.00043 0.00014
As4 0.00182 0.00014 -0.00139
As5 0.00018 -0.00128 0.00156
As6 -0.00007 0.00184 0.00240
Ba1 0.00100 0.00585 0.00538
Ba2 -0.00051 -0.00013 0.00546
Ba3 -0.00021 -0.00606 -0.00907
Ba4 0.00028 -0.00070 0.00485
Ba5 -0.00018 -0.00031 0.00274
Ba6 -0.00016 0.00129 0.00450
Ba7 0.00043 -0.00066 0.00404
Ba8 -0.00034 -0.00302 -0.06767
Ba9 -0.00038 -0.00518 0.00804
Ba10 0.00006 0.00345 -0.00193
Ba11 -0.00056 -0.00007 0.00444
Ba12 0.00110 0.00005 -0.01013

Ba8 moved by -0.00085 -0.00014 -0.01498; energy -140497.123656
Be1 0.00219 0.00377 -0.01014
Be2 0.00077 0.00077 -0.00091
Mg1 0.00012 -0.00589 0.00262
Mg2 -0.00079 -0.00279 -0.00238
Mg3 0.00173 -0.00073 -0.00295
Mg4 -0.00289 -0.00013 -0.00037
Mg5 -0.00079 0.00105 -0.00151
Mg6 -0.00036 -0.00003 -0.00187
Mg7 0.00083 0.00192 0.00439
Cl1 0.00037 -0.00013 0.00214
Cl2 -0.00030 -0.00002 -0.00218
Cl3 0.00013 -0.00025 0.00232
Cl4 0.00039 0.00053 0.00137
Cl5 -0.00035 -0.00080 0.00006
Cl6 -0.00009 0.00016 0.00242
Cl7 -0.00038 -0.00017 -0.00348
Cl8 -0.00006 0.00084 0.00305
Cl9 0.00000 0.00016 0.00222
Cl10 0.00174 -0.00047 -0.00424
Cl11 -0.00038 0.00063 0.00125
Cl12 -0.00869 0.00483 -0.01439
Cl13 0.00703 0.00358 -0.01223
Cl14 0.00018 0.00010 0.00221
Cl15 -0.00075 0.00175 -0.00548
Cl16 0.00017 0.00014 0.00254
Cl17 0.00007 -0.00035 0.00144
Cl18 0.00029 -0.00003 0.00270
Cl19 -0.00019 0.00001 0.00270
Cl20 0.00030 -0.00081 -0.00032
Cl21 0.00577 -0.00786 -0.00922
Cl22 -0.00004 -0.00038 0.00224
Cl23 -0.00311 -0.00458 -0.00763
Cl24 -0.00064 0.00022 0.00121
As1 -0.00059 -0.00224 -0.00631
As2 0.00050 0.00048 0.00025
As3 -0.00098 -0.00096 -0.00077
As4 -0.00126 -0.00138 0.00231
As5 0.00037 0.00186 0.00014
As6 0.00081 -0.00184 -0.00208
Ba1 -0.00091 -0.00382 -0.00422
Ba2 -0.00037 0.00017 -0.00492
Ba3 0.00026 0.00369 0.00807
Ba4 0.00000 0.00142 -0.00457
Ba5 -0.00020 -0.00028 -0.00367
Ba6 -0.00001 -0.00064 -0.00460
Ba7 0.00025 0.00039 -0.00308
Ba8 0.00007 0.00486 0.06597
Ba9 0.00081 0.00369 -0.00695
Ba10 0.00001 -0.00252 0.00176
Ba11 -0.00044 -0.00048 -0.00333
Ba12 -0.00060 0.00253 0.00847

Ba9 moved by 0.01500 0.00000 0.00000; energy -140497.123696
Be1 -0.00007 0.00009 0.00003
Be2 -0.00082 0.00053 -0.00025
Mg1 -0.00023 -0.00093 -0.00051
Mg2 0.00070 -0.00080 -0.00045
Mg3 -0.00009 0.00037 -0.00024
Mg4 -0.00009 0.00003 -0.00089
Mg5 0.00049 0.00049 0.00022
Mg6 -0.00059 0.00015 -0.00027
Mg7 -0.00076 -0.00021 0.00051
Cl1 -0.00019 -0.00039 0.00022
Cl2 -0.00051 0.00006 -0.00030
Cl3 0.00478 -0.00178 0.00369
Cl4 -0.00013 -0.00058 0.00013
Cl5 0.00686 0.00656 0.00320
Cl6 0.00007 -0.00006 -0.00089
Cl7 0.00030 0.00001 0.00039
Cl8 0.00021 0.00012 -0.00027
Cl9 -0.00001 -0.00048 0.00038
Cl10 -0.00039 -0.00024 0.00079
Cl11 -0.00007 -0.00024 -0.00018
Cl12 0.00831 0.00417 -0.00744
Cl13 0.00646 -0.00271 0.00494
Cl14 0.00013 0.00074 0.00013
Cl15 0.00084 0.00023 0.00097
Cl16 -0.00011 0.00025 0.00081
Cl17 0.00000 -0.00007 -0.00039
Cl18 0.00462 0.00334 0.00148
Cl19 0.00608 -0.00610 -0.00352
Cl20 0.00542 -0.00368 -0.00228
Cl21 -0.00014 -0.00008 0.00005
Cl22 0.00431 0.00155 -0.00232
Cl23 -0.00004 -0.00133 0.00033
Cl24 -0.00067 0.00001 -0.00018
As1 0.00037 -0.00003 0.00068
As2 0.00033 0.00002 -0.00029
As3 0.00029 -0.00027 -0.00027
As4 0.00026 -0.00063 0.00041
As5 0.00022 0.00029 0.00085
As6 0.00037 -0.00006 0.00025
Ba1 0.00759 0.00099 0.00091
Ba2 0.00686 -0.00005 0.00032
Ba3 0.00605 -0.00138 -0.00073
Ba4 -0.00029 0.00036 0.00008
Ba5 0.00751 -0.00051 -0.00061
Ba6 -0.00396 0.00038 -0.00010
Ba7 0.00077 -0.00014 0.00047
Ba8 -0.00382 0.00082 -0.00119
Ba9 -0.06003 -0.00067 0.00160
Ba10 -0.00417 0.00069 0.00007
Ba11 -0.00363 -0.00020 0.00044
Ba12 0.00066 0.00138 -0.00080

Ba9 moved by -0.01500 0.00000 0.00000; energy -140497.123690
Be1 -0.00012 0.00006 -0.00003
Be2 -0.00080 0.00054 -0.00024
Mg1 -0.00040 -0.00091 -0.00024
Mg2 0.00088 -0.00090 -0.00016
Mg3 -0.00037 0.00032 -0.00064
Mg4 0.00003 0.00012 -0.00088
Mg5 0.00048 0.00047 0.00017
Mg6 -0.00061 0.00020 -0.00018
Mg7 -0.00047 -0.00015 0.00080
Cl1 -0.00033 -0.00053 -0.00064
Cl2 -0.00036 0.00047 0.00099
Cl3 -0.00469 0.00197 -0.00331
Cl4 0.00011 -0.00021 0.00000
Cl5 -0.00715 -0.00585 -0.00350
Cl6 0.00004 0.00038 0.00061
Cl7 0.00009 -0.00018 -0.00048
Cl8 0.00050 0.00052 0.00063
Cl9 0.00003 0.00079 0.00011
Cl10 0.00088 -0.00025 0.00068
Cl11 0.00003 -0.00038 -0.00002
Cl12 -0.00786 -0.00370 0.00662
Cl13 -0.00679 0.00313 -0.00578
Cl14 0.00018 -0.00052 0.00042
Cl15 -0.00094 0.00009 0.00026
Cl16 0.00007 -0.00015 -0.00086
Cl17 -0.00014 -0.00009 -0.00043
Cl18 -0.00421 -0.00357 -0.00227
Cl19 -0.00634 0.00608 0.00317
Cl20 -0.00506 0.00448 0.00179
Cl21 -0.00017 -0.00133 0.00044
Cl22 -0.00422 -0.00160 0.00256
Cl23 0.00008 -0.00016 -0.00005
Cl24 -0.00018 0.00009 -0.00044
As1 0.00031 -0.00004 0.00057
As2 0.00026 -0.00003 -0.00039
As3 0.00034 -0.00025 -0.00035
As4 0.00033 -0.00060 0.00049
As5 0.00032 0.00028 0.00085
As6 0.00036 -0.00004 0.00022
Ba1 -0.00752 0.00104 0.00026
Ba2 -0.00774 0.00011 0.00026
Ba3 -0.00599 -0.00102 -0.00028
Ba4 0.00057 0.00037 0.00021
Ba5 -0.00789 -0.00014 -0.00028
Ba6 0.00378 0.00027 0.00001
Ba7 -0.00009 -0.00014 0.00050
Ba8 0.00356 0.00067 -0.00042
Ba9 0.06049 -0.00089 -0.00024
Ba10 0.00425 0.00027 -0.00022
Ba11 0.00264 -0.00035 0.00067
Ba12 -0.00016 0.00124 -0.00095

Ba9 moved by 0.00011 0.01500 0.00000; energy -140497.123628
Be1 -0.00030 0.00017 0.00001
Be2 -0.00065 0.00081 -0.00023
Mg1 -0.00030 -0.00132 0.00001
Mg2 0.00065 -0.00118 -0.00039
Mg3 -0.00004 0.00003 -0.00052
Mg4 0.00001 -0.00045 -0.00161
Mg5 0.00037 0.00078 0.00021
Mg6 -0.00060 0.00019 -0.00071
Mg7 -0.00051 0.00038 0.00156
Cl1 -0.00039 0.00028 -0.00011
Cl2 -0.00070 -0.00063 -0.00136
Cl3 -0.00212 0.00593 -0.00162
Cl4 0.00000 -0.00507 0.00084
Cl5 0.00719 0.01085 0.00328
Cl6 -0.00006 -0.00055 -0.00194
Cl7 0.00013 -0.00068 -0.00146
Cl8 0.00069 0.00110 0.00018
Cl9 0.00062 -0.00199 0.00109
Cl10 0.00013 -0.00045 0.00181
Cl11 -0.00007 -0.00493 0.00063
Cl12 0.00491 0.00690 -0.00428
Cl13 -0.00333 0.00651 -0.00288
Cl14 -0.00033 -0.00187 0.00108
Cl15 -0.00017 0.00168 0.00026
Cl16 0.00016 -0.00069 -0.00196
Cl17 -0.00005 -0.00073 -0.00029
Cl18 0.00502 0.00833 0.00160
Cl19 -0.00764 0.01193 0.00397
Cl20 -0.00505 0.00861 0.00146
Cl21 -0.00074 -0.00299 0.00113
Cl22 0.00178 0.00565 -0.00086
Cl23 0.00060 -0.00290 0.00098
Cl24 -0.00057 -0.00023 0.00039
As1 0.00030 0.00048 0.00085
As2 0.00037 0.00005 -0.00024
As3 0.00028 -0.00068 -0.00039
As4 0.00038 -0.00062 0.00031
As5 0.00028 0.00069 0.00072
As6 0.00044 -0.00064 0.00039
Ba1 -0.00015 0.00885 -0.00481
Ba2 -0.00057 -0.00880 0.00583
Ba3 0.00017 -0.00920 0.00408
Ba4 0.00014 -0.00006 0.00149
Ba5 -0.00028 0.00725 -0.00604
Ba6 -0.00012 0.00955 0.00243
Ba7 0.00037 0.00183 0.00047
Ba8 -0.00018 0.00191 -0.00526
Ba9 -0.00004 -0.06820 0.00037
Ba10 0.00005 0.00998 0.00355
Ba11 -0.00044 0.00090 -0.00285
Ba12 0.00033 0.00326 -0.00120

Ba9 moved by -0.00011 -0.01500 0.00000; energy -140497.123650
Be1 0.00011 -0.00002 -0.00001
Be2 -0.00098 0.00026 -0.00025
Mg1 -0.00032 -0.00052 -0.00076
Mg2 0.00093 -0.00052 -0.00022
Mg3 -0.00042 0.00066 -0.00036
Mg4 -0.00007 0.00061 -0.00016
Mg5 0.00060 0.00018 0.00018
Mg6 -0.00061 0.00017 0.00026
Mg7 -0.00073 -0.00074 -0.00026
Cl1 -0.00013 -0.00120 -0.00030
Cl2 -0.00016 0.00117 0.00205
Cl3 0.00211 -0.00565 0.00182
Cl4 -0.00001 0.00428 -0.00071
Cl5 -0.00771 -0.01030 -0.00371
Cl6 0.00016 0.00087 0.00165
Cl7 0.00025 0.00050 0.00137
Cl8 0.00002 -0.00046 0.00018
Cl9 -0.00060 0.00229 -0.00061
Cl10 0.00036 -0.00003 -0.00035
Cl11 0.00002 0.00432 -0.00083
Cl12 -0.00463 -0.00662 0.00372
Cl13 0.00314 -0.00625 0.00229
Cl14 0.00063 0.00208 -0.00055
Cl15 0.00008 -0.00137 0.00097
Cl16 -0.00019 0.00079 0.00190
Cl17 -0.00009 0.00058 -0.00053
Cl18 -0.00442 -0.00833 -0.00227
Cl19 0.00708 -0.01168 -0.00414
Cl20 0.00558 -0.00797 -0.00206
Cl21 0.00044 0.00159 -0.00063
Cl22 -0.00158 -0.00561 0.00093
Cl23 -0.00055 0.00142 -0.00070
Cl24 -0.00028 0.00033 -0.00101
As1 0.00037 -0.00055 0.00040
As2 0.00022 -0.00007 -0.00045
As3 0.00035 0.00015 -0.00023
As4 0.00021 -0.00061 0.00059
As5 0.00026 -0.00012 0.00098
As6 0.00029 0.00055 0.00008
Ba1 0.00021 -0.00688 0.00594
Ba2 -0.00032 0.00879 -0.00530
Ba3 -0.00012 0.00684 -0.00507
Ba4 0.00013 0.00078 -0.00119
Ba5 -0.00010 -0.00783 0.00518
Ba6 -0.00006 -0.00887 -0.00248
Ba7 0.00031 -0.00211 0.00051
Ba8 -0.00008 -0.00044 0.00365
Ba9 0.00065 0.06665 0.00080
Ba10 0.00002 -0.00907 -0.00374
Ba11 -0.00055 -0.00143 0.00396
Ba12 0.00017 -0.00065 -0.00055

Ba9 moved by 0.00085 0.00014 0.01498; energy -140497.123657
Be1 -0.00079 0.00015 0.00013
Be2 -0.00151 0.00073 -0.00024
Mg1 -0.00048 -0.00036 0.00347
Mg2 0.00081 -0.00096 0.00192
Mg3 -0.00006 0.00059 0.00217
Mg4 -0.00002 0.00038 0.00124
Mg5 0.00056 0.00046 0.00156
Mg6 -0.00071 0.00047 0.00204
Mg7 -0.00053 -0.00020 0.00249
Cl1 -0.00048 -0.00054 -0.00347
Cl2 -0.00015 -0.00104 -0.00083
Cl3 0.00545 -0.00225 0.00991
Cl4 -0.00001 -0.00108 0.00285
Cl5 0.00448 0.00461 0.00784
Cl6 0.00049 -0.00078 -0.00178
Cl7 -0.00012 -0.00093 -0.00180
Cl8 0.00028 -0.00027 -0.00345
Cl9 0.00065 0.00144 0.00020
Cl10 0.00042 0.00035 -0.00201
Cl11 -0.00006 -0.00098 0.00266
Cl12 -0.00806 -0.00352 0.01135
Cl13 0.00740 -0.00328 0.01083
Cl14 -0.00047 0.00157 0.00014
Cl15 0.00030 -0.00031 -0.00369
Cl16 -0.00057 -0.00104 -0.00159
Cl17 -0.00004 0.00001 -0.00202
Cl18 0.00271 0.00143 0.00625
Cl19 -0.00309 0.00270 0.00689
Cl20 -0.00300 0.00305 0.00663
Cl21 -0.00085 0.00067 0.00034
Cl22 -0.00401 -0.00155 0.00793
Cl23 0.00070 0.00028 0.00031
Cl24 0.00005 0.00050 -0.00286
As1 0.00033 -0.00002 -0.00206
As2 -0.00014 -0.00007 -0.00271
As3 0.00050 -0.00002 -0.00214
As4 0.00068 -0.00057 -0.00126
As5 0.00045 0.00001 -0.00167
As6 0.00079 0.00018 -0.00131
Ba1 0.00026 -0.00355 -0.01000
Ba2 -0.00006 0.00584 0.00629
Ba3 0.00048 0.00335 0.00518
Ba4 0.00019 0.00069 0.00370
Ba5 0.00055 -0.00522 -0.01134
Ba6 -0.00032 0.00363 -0.00137
Ba7 0.00045 -0.00038 0.00351
Ba8 -0.00048 -0.00397 0.00667
Ba9 -0.00230 -0.00159 -0.06554
Ba10 -0.00024 0.00425 -0.00104
Ba11 -0.00080 -0.00390 0.00820
Ba12 0.00040 0.00103 0.00148

Ba9 moved by -0.00085 -0.00014 -0.01498; energy -140497.123641
Be1 0.00060 0.00001 -0.00013
Be2 -0.00011 0.00034 -0.00024
Mg1 -0.00015 -0.00149 -0.00424
Mg2 0.00077 -0.00074 -0.00252
Mg3 -0.00040 0.00010 -0.00305
Mg4 -0.00004 -0.00022 -0.00301
Mg5 0.00041 0.00050 -0.00118
Mg6 -0.00049 -0.00011 -0.00249
Mg7 -0.00070 -0.00016 -0.00118
Cl1 -0.00004 -0.00038 0.00305
Cl2 -0.00072 0.00158 0.00151
Cl3 -0.00509 0.00226 -0.00920
Cl4 0.00000 0.00029 -0.00271
Cl5 -0.00465 -0.00370 -0.00798
Cl6 -0.00039 0.00109 0.00151
Cl7 0.00050 0.00076 0.00170
Cl8 0.00041 0.00091 0.00379
Cl9 -0.00063 -0.00112 0.00030
Cl10 0.00007 -0.00084 0.00347
Cl11 0.00001 0.00036 -0.00286
Cl12 0.00869 0.00409 -0.01224
Cl13 -0.00804 0.00389 -0.01195
Cl14 0.00078 -0.00135 0.00041
Cl15 -0.00040 0.00062 0.00497
Cl16 0.00053 0.00114 0.00156
Cl17 -0.00010 -0.00016 0.00121
Cl18 -0.00239 -0.00181 -0.00713
Cl19 0.00296 -0.00297 -0.00740
Cl20 0.00325 -0.00207 -0.00698
Cl21 0.00055 -0.00208 0.00015
Cl22 0.00395 0.00139 -0.00748
Cl23 -0.00065 -0.00178 -0.00005
Cl24 -0.00090 -0.00039 0.00223
As1 0.00034 -0.00006 0.00332
As2 0.00072 0.00006 0.00202
As3 0.00013 -0.00050 0.00152
As4 -0.00009 -0.00066 0.00216
As5 0.00009 0.00055 0.00337
As6 -0.00006 -0.00028 0.00177
Ba1 -0.00020 0.00553 0.01121
Ba2 -0.00081 -0.00574 -0.00577
Ba3 -0.00043 -0.00577 -0.00614
Ba4 0.00008 0.00004 -0.00341
Ba5 -0.00092 0.00463 0.01036
Ba6 0.00014 -0.00299 0.00125
Ba7 0.00023 0.00010 -0.00255
Ba8 0.00023 0.00550 -0.00830
Ba9 0.00272 0.00003 0.06666
Ba10 0.00031 -0.00328 0.00092
Ba11 -0.00020 0.00332 -0.00705
Ba12 0.00010 0.00158 -0.00321

Ba10 moved by 0.01500 0.00000 0.00000; energy -140497.123668
Be1 -0.00001 0.00015 -0.00001
Be2 -0.00095 0.00045 -0.00036
Mg1 -0.00090 -0.00056 -0.00062
Mg2 0.00082 -0.00091 -0.00022
Mg3 -0.00025 0.00029 -0.00044
Mg4 -0.00007 0.00011 -0.00088
Mg5 0.00061 0.00074 0.00061
Mg6 -0.00073 0.00027 -0.00037
Mg7 -0.00317 -0.00099 -0.00219
Cl1 -0.00026 -0.00047 -0.00014
Cl2 0.00629 -0.00327 0.00798
Cl3 -0.00007 0.00003 -0.00043
Cl4 0.00593 0.00175 -0.00473
Cl5 0.00659 -0.00548 -0.00239
Cl6 0.00015 0.00016 -0.00008
Cl7 0.00620 0.00258 -0.00401
Cl8 0.00034 0.00034 0.00013
Cl9 -0.00003 0.00041 0.00094
Cl10 -0.00046 -0.00016 0.00089
Cl11 0.00537 -0.00219 0.00415
Cl12 -0.00002 -0.00003 -0.00004
Cl13 -0.00011 0.00030 -0.00040
Cl14 0.00012 -0.00017 -0.00037
Cl15 0.00085 -0.00015 0.00076
Cl16 0.00008 0.00010 -0.00006
Cl17 -0.00010 -0.00010 -0.00034
Cl18 0.00013 0.00034 -0.00056
Cl19 -0.00004 -0.00068 -0.00014
Cl20 0.00795 0.00836 0.00339
Cl21 0.00559 0.00570 0.00208
Cl22 0.00009 0.00014 0.00059
Cl23 0.00506 -0.00564 -0.00142
Cl24 -0.00044 0.00003 -0.00031
As1 0.00025 -0.00001 0.00064
As2 0.00077 -0.00007 -0.00044
As3 -0.00013 -0.00006 0.00008
As4 0.00041 -0.00065 0.00043
As5 0.00006 0.00016 0.00086
As6 0.00098 -0.00001 0.00035
Ba1 0.00661 0.00078 0.00071
Ba2 -0.00002 -0.00003 0.00024
Ba3 0.00666 -0.00180 -0.00126
Ba4 0.00012 0.00030 0.00013
Ba5 0.00723 -0.00022 -0.00047
Ba6 -0.00409 0.00027 0.00000
Ba7 0.00053 -0.00011 0.00043
Ba8 -0.00328 0.00076 -0.00060
Ba9 -0.00399 -0.00067 0.00050
Ba10 -0.06360 -0.00288 -0.00394
Ba11 -0.00090 -0.00023 0.00053
Ba12 0.00785 0.00300 0.00084

Ba10 moved by -0.01500 0.00000 0.00000; energy -140497.123667
Be1 -0.00018 0.00000 0.00001
Be2 -0.00067 0.00062 -0.00012
Mg1 0.00028 -0.00128 -0.00013
Mg2 0.00076 -0.00080 -0.00038
Mg3 -0.00021 0.00039 -0.00044
Mg4 0.00001 0.00004 -0.00090
Mg5 0.00037 0.00022 -0.00022
Mg6 -0.00048 0.00008 -0.00008
Mg7 0.00194 0.00063 0.00350
Cl1 -0.00027 -0.00045 -0.00027
Cl2 -0.00743 0.00398 -0.00772
Cl3 0.00000 0.00027 0.00055
Cl4 -0.00617 -0.00271 0.00519
Cl5 -0.00686 0.00690 0.00246
Cl6 -0.00004 0.00016 -0.00019
Cl7 -0.00565 -0.00266 0.00365
Cl8 0.00036 0.00030 0.00023
Cl9 0.00005 -0.00010 -0.00045
Cl10 0.00095 -0.00033 0.00058
Cl11 -0.00521 0.00142 -0.00407
Cl12 0.00018 0.00029 -0.00039
Cl13 -0.00001 -0.00005 -0.00010
Cl14 0.00019 0.00039 0.00092
Cl15 -0.00094 0.00046 0.00047
Cl16 -0.00012 0.00000 0.00001
Cl17 -0.00004 -0.00006 -0.00048
Cl18 0.00009 -0.00083 -0.00036
Cl19 -0.00002 0.00032 -0.00037
Cl20 -0.00752 -0.00687 -0.00353
Cl21 -0.00604 -0.00740 -0.00169
Cl22 0.00017 -0.00009 -0.00059
Cl23 -0.00483 0.00386 0.00158
Cl24 -0.00041 0.00007 -0.00031
As1 0.00042 -0.00006 0.00061
As2 -0.00018 0.00005 -0.00024
As3 0.00076 -0.00046 -0.00070
As4 0.00018 -0.00057 0.00047
As5 0.00049 0.00041 0.00084
As6 -0.00025 -0.00009 0.00012
Ba1 -0.00653 0.00117 0.00048
Ba2 -0.00087 0.00007 0.00029
Ba3 -0.00661 -0.00053 0.00026
Ba4 0.00016 0.00042 0.00017
Ba5 -0.00760 -0.00035 -0.00039
Ba6 0.00392 0.00038 -0.00010
Ba7 0.00015 -0.00017 0.00054
Ba8 0.00301 0.00074 -0.00100
Ba9 0.00443 -0.00077 0.00057
Ba10 0.06374 0.00372 0.00380
Ba11 -0.00010 -0.00032 0.00058
Ba12 -0.00735 -0.00042 -0.00264

Ba10 moved by 0.00011 0.01500 0.00000; energy -140497.123626
Be1 -0.00002 0.00092 0.00015
Be2 -0.00167 0.00047 -0.00003
Mg1 -0.00017 -0.00046 -0.00314
Mg2 0.00109 -0.00049 -0.00029
Mg3 -0.00046 0.00091 -0.00040
Mg4 -0.00016 0.00098 0.00021
Mg5 0.00068 -0.00041 0.00020
Mg6 -0.00045 -0.00033 -0.00022
Mg7 -0.00098 -0.00204 -0.00172
Cl1 -0.00034 -0.00076 -0.00026
Cl2 -0.00394 0.00739 -0.00289
Cl3 -0.00027 -0.00028 -0.00156
Cl4 0.00319 0.00596 -0.00291
Cl5 -0.00761 0.01168 0.00314
Cl6 0.00029 -0.00011 0.00024
Cl7 0.00296 0.00411 -0.00110
Cl8 0.00035 0.00000 -0.00002
Cl9 -0.00038 0.00142 0.00052
Cl10 0.00035 -0.00229 -0.00067
Cl11 -0.00292 0.00569 -0.00268
Cl12 -0.00003 -0.00429 0.00038
Cl13 -0.00020 -0.00442 0.00037
Cl14 0.00047 0.00125 0.00051
Cl15 -0.00023 -0.00291 0.00357
Cl16 -0.00026 -0.00025 0.00034
Cl17 -0.00015 0.00026 -0.00059
Cl18 -0.00050 -0.00245 0.00025
Cl19 0.00068 -0.00253 0.00045
Cl20 0.00929 0.01289 0.00399
Cl21 0.00773 0.01278 0.00273
Cl22 0.00034 -0.00045 -0.00169
Cl23 -0.00506 0.00801 0.00157
Cl24 -0.00044 0.00037 -0.00043
As1 0.00037 -0.00124 0.00049
As2 0.00021 0.00025 0.00032
As3 0.00015 0.00074 -0.00056
As4 0.00062 -0.00109 0.00025
As5 0.00012 -0.00030 0.00161
As6 0.00075 0.00034 -0.00132
Ba1 0.00043 0.00854 -0.00435
Ba2 -0.00046 0.00192 0.00040
Ba3 -0.00003 0.00511 -0.00641
Ba4 0.00020 0.00078 0.00021
Ba5 -0.00022 -0.00922 0.00544
Ba6 -0.00008 0.00162 -0.00436
Ba7 0.00030 -0.00049 0.00030
Ba8 -0.00046 0.01016 0.00211
Ba9 0.00040 0.00882 0.00423
Ba10 -0.00367 -0.06956 -0.00430
Ba11 -0.00054 -0.00120 0.00129
Ba12 0.00074 -0.00579 0.00660

Ba10 moved by -0.00011 -0.01500 0.00000; energy -140497.123611
Be1 -0.00017 -0.00077 -0.00015
Be2 0.00005 0.00060 -0.00045
Mg1 -0.00045 -0.00140 0.00237
Mg2 0.00049 -0.00122 -0.00032
Mg3 0.00000 -0.00022 -0.00049
Mg4 0.00010 -0.00083 -0.00199
Mg5 0.00028 0.00138 0.00018
Mg6 -0.00076 0.00069 -0.00023
Mg7 -0.00025 0.00170 0.00308
Cl1 -0.00019 -0.00016 -0.00016
Cl2 0.00301 -0.00687 0.00351
Cl3 0.00020 0.00059 0.00168
Cl4 -0.00329 -0.00679 0.00314
Cl5 0.00709 -0.01003 -0.00292
Cl6 -0.00019 0.00042 -0.00052
Cl7 -0.00256 -0.00432 0.00097
Cl8 0.00035 0.00064 0.00038
Cl9 0.00040 -0.00111 -0.00002
Cl10 0.00014 0.00180 0.00215
Cl11 0.00295 -0.00633 0.00256
Cl12 0.00019 0.00455 -0.00081
Cl13 0.00009 0.00468 -0.00087
Cl14 -0.00017 -0.00103 0.00004
Cl15 0.00013 0.00321 -0.00229
Cl16 0.00023 0.00035 -0.00039
Cl17 0.00001 -0.00041 -0.00023
Cl18 0.00072 0.00195 -0.00118
Cl19 -0.00074 0.00217 -0.00096
Cl20 -0.00857 -0.01119 -0.00398
Cl21 -0.00860 -0.01503 -0.00255
Cl22 -0.00008 0.00051 0.00168
Cl23 0.00552 -0.01004 -0.00153
Cl24 -0.00041 -0.00027 -0.00020
As1 0.00031 0.00116 0.00077
As2 0.00038 -0.00026 -0.00101
As3 0.00048 -0.00127 -0.00007
As4 -0.00003 -0.00014 0.00065
As5 0.00042 0.00087 0.00009
As6 -0.00002 -0.00045 0.00179
Ba1 -0.00036 -0.00654 0.00558
Ba2 -0.00042 -0.00187 0.00014
Ba3 0.00009 -0.00753 0.00539
Ba4 0.00007 -0.00005 0.00007
Ba5 -0.00016 0.00859 -0.00636
Ba6 -0.00009 -0.00095 0.00427
Ba7 0.00037 0.00021 0.00067
Ba8 0.00021 -0.00869 -0.00375
Ba9 0.00004 -0.01023 -0.00312
Ba10 0.00388 0.07078 0.00389
Ba11 -0.00045 0.00065 -0.00017
Ba12 -0.00024 0.00848 -0.00835

Ba10 moved by 0.00085 0.00014 0.01498; energy -140497.123630
Be1 -0.00112 0.00141 0.00005
Be2 -0.00168 0.00109 -0.00011
Mg1 -0.00038 -0.00240 0.00097
Mg2 0.00105 -0.00147 0.00117
Mg3 0.00011 0.00047 0.00120
Mg4 0.00002 -0.00011 -0.00105
Mg5 0.00024 0.00075 0.00221
Mg6 -0.00099 -0.00020 0.00175
Mg7 -0.00048 0.00077 0.00801
Cl1 -0.00043 -0.00038 -0.00223
Cl2 0.00825 -0.00325 0.01503
Cl3 0.00030 -0.00084 -0.00169
Cl4 -0.00600 -0.00258 0.00985
Cl5 -0.00313 0.00358 0.00691
Cl6 -0.00017 0.00063 -0.00261
Cl7 -0.00685 -0.00317 0.00805
Cl8 0.00034 0.00022 -0.00201
Cl9 0.00004 -0.00014 -0.00316
Cl10 0.00014 -0.00112 0.00104
Cl11 0.00629 -0.00249 0.00950
Cl12 0.00032 -0.00035 0.00274
Cl13 -0.00033 -0.00059 0.00264
Cl14 0.00009 -0.00022 -0.00316
Cl15 0.00037 0.00228 0.00116
Cl16 0.00020 0.00048 -0.00242
Cl17 0.00004 -0.00008 -0.00270
Cl18 -0.00045 0.00100 -0.00068
Cl19 0.00053 0.00092 -0.00039
Cl20 0.00425 0.00468 0.00721
Cl21 0.00277 0.00286 0.00610
Cl22 -0.00021 -0.00087 -0.00172
Cl23 -0.00203 0.00128 0.00603
Cl24 -0.00001 -0.00010 -0.00262
As1 0.00024 -0.00026 -0.00014
As2 -0.00005 0.00059 -0.00309
As3 0.00057 -0.00050 -0.00336
As4 0.00112 -0.00109 -0.00101
As5 0.00040 0.00085 -0.00014
As6 0.00125 -0.00203 -0.00224
Ba1 0.00048 -0.00420 -0.00852
Ba2 -0.00048 0.00023 0.00366
Ba3 0.00096 -0.00618 -0.01007
Ba4 0.00022 0.00010 0.00385
Ba5 0.00018 0.00509 0.00552
Ba6 -0.00036 -0.00428 0.00858
Ba7 0.00052 -0.00052 0.00555
Ba8 -0.00023 0.00286 -0.00261
Ba9 0.00012 0.00300 -0.00047
Ba10 -0.00740 -0.00441 -0.06821
Ba11 -0.00054 0.00078 0.00547
Ba12 0.00190 0.00789 0.00219

Ba10 moved by -0.00085 -0.00014 -0.01498; energy -140497.123631
Be1 0.00094 -0.00127 -0.00004
Be2 0.00006 -0.00002 -0.00038
Mg1 -0.00024 0.00056 -0.00172
Mg2 0.00052 -0.00022 -0.00178
Mg3 -0.00058 0.00021 -0.00208
Mg4 -0.00008 0.00026 -0.00071
Mg5 0.00073 0.00021 -0.00182
Mg6 -0.00021 0.00055 -0.00219
Mg7 -0.00074 -0.00112 -0.00675
Cl1 -0.00009 -0.00054 0.00181
Cl2 -0.00975 0.00412 -0.01505
Cl3 -0.00037 0.00114 0.00182
Cl4 0.00560 0.00152 -0.00926
Cl5 0.00303 -0.00244 -0.00701
Cl6 0.00027 -0.00031 0.00233
Cl7 0.00766 0.00319 -0.00869
Cl8 0.00036 0.00043 0.00236
Cl9 -0.00002 0.00044 0.00365
Cl10 0.00035 0.00063 0.00042
Cl11 -0.00589 0.00157 -0.00917
Cl12 -0.00015 0.00060 -0.00317
Cl13 0.00021 0.00085 -0.00314
Cl14 0.00021 0.00043 0.00370
Cl15 -0.00047 -0.00198 0.00006
Cl16 -0.00023 -0.00038 0.00238
Cl17 -0.00018 -0.00007 0.00188
Cl18 0.00068 -0.00148 -0.00023
Cl19 -0.00059 -0.00127 -0.00010
Cl20 -0.00400 -0.00348 -0.00753
Cl21 -0.00311 -0.00431 -0.00558
Cl22 0.00047 0.00092 0.00173
Cl23 0.00211 -0.00280 -0.00574
Cl24 -0.00084 0.00020 0.00200
As1 0.00044 0.00020 0.00139
As2 0.00064 -0.00061 0.00241
As3 0.00006 -0.00003 0.00274
As4 -0.00054 -0.00012 0.00191
As5 0.00014 -0.00029 0.00184
As6 -0.00053 0.00196 0.00273
Ba1 -0.00040 0.00618 0.00966
Ba2 -0.00040 -0.00018 -0.00313
Ba3 -0.00091 0.00380 0.00915
Ba4 0.00006 0.00062 -0.00356
Ba5 -0.00055 -0.00564 -0.00645
Ba6 0.00018 0.00489 -0.00864
Ba7 0.00016 0.00024 -0.00458
Ba8 -0.00003 -0.00135 0.00104
Ba9 0.00031 -0.00445 0.00150
Ba10 0.00762 0.00532 0.06830
Ba11 -0.00045 -0.00133 -0.00435
Ba12 -0.00143 -0.00533 -0.00390

Ba11 moved by 0.01500 0.00000 0.00000; energy -140497.123904
Be1 -0.00005 0.00010 0.00009
Be2 -0.00076 0.00071 -0.00017
Mg1 0.00034 -0.00060 -0.00031
Mg2 -0.00083 -0.00085 -0.00377
Mg3 0.00130 0.00070 0.00180
Mg4 -0.00015 -0.00012 -0.00109
Mg5 -0.00002 0.00052 -0.00062
Mg6 0.00167 -0.00018 -0.00139
Mg7 -0.00004 -0.00044 0.00058
Cl1 0.00216 -0.00139 0.00061
Cl2 -0.00035 0.00031 0.00018
Cl3 0.00369 0.00136 -0.00246
Cl4 -0.00007 -0.00052 -0.00058
Cl5 -0.00010 0.00037 -0.00047
Cl6 0.00008 0.00037 -0.00040
Cl7 0.00013 -0.00003 0.00000
Cl8 0.00074 0.00026 -0.00158
Cl9 0.00488 0.00415 0.00348
Cl10 0.00029 -0.00020 0.00077
Cl11 -0.00004 -0.00012 0.00056
Cl12 0.00015 0.00014 -0.00022
Cl13 0.00002 0.00009 -0.00017
Cl14 0.00579 -0.00574 -0.00428
Cl15 -0.00016 0.00007 0.00062
Cl16 -0.00010 -0.00026 0.00002
Cl17 0.00187 -0.00018 -0.00035
Cl18 0.00012 -0.00093 -0.00029
Cl19 0.00002 0.00044 -0.00047
Cl20 0.00001 0.00069 0.00031
Cl21 -0.00013 -0.00073 0.00023
Cl22 0.00485 -0.00206 0.00400
Cl23 0.00001 -0.00072 0.00025
Cl24 -0.00530 -0.00009 0.00019
As1 0.00081 -0.00010 0.00059
As2 0.00096 -0.00007 -0.00059
As3 0.00021 -0.00077 0.00014
As4 0.00005 -0.00086 0.00019
As5 -0.00012 0.00038 0.00129
As6 0.00016 0.00009 0.00034
Ba1 0.00050 0.00099 0.00054
Ba2 0.00546 -0.00012 0.00025
Ba3 0.00014 -0.00114 -0.00061
Ba4 -0.00159 0.00004 0.00021
Ba5 0.00623 -0.00039 -0.00051
Ba6 -0.00375 0.00025 -0.00011
Ba7 0.00563 0.00071 0.00103
Ba8 -0.00013 0.00079 -0.00086
Ba9 -0.00292 -0.00064 0.00041
Ba10 -0.00036 0.00043 -0.00010
Ba11 -0.03154 0.00403 0.00373
Ba12 0.00023 0.00127 -0.00098

Ba11 moved by -0.01500 0.00000 0.00000; energy -140497.123917
Be1 -0.00014 0.00005 -0.00008
Be2 -0.00088 0.00035 -0.00032
Mg1 -0.00097 -0.00126 -0.00045
Mg2 0.00244 -0.00086 0.00315
Mg3 -0.00177 0.00000 -0.00268
Mg4 0.00010 0.00027 -0.00070
Mg5 0.00102 0.00045 0.00098
Mg6 -0.00292 0.00054 0.00109
Mg7 -0.00122 0.00010 0.00073
Cl1 -0.00276 0.00058 -0.00098
Cl2 -0.00052 0.00022 0.00050
Cl3 -0.00358 -0.00093 0.00234
Cl4 0.00005 -0.00027 0.00071
Cl5 0.00006 0.00071 0.00038
Cl6 0.00003 -0.00005 0.00013
Cl7 0.00026 -0.00014 -0.00008
Cl8 0.00003 0.00046 0.00197
Cl9 -0.00506 -0.00410 -0.00315
Cl10 0.00019 -0.00029 0.00071
Cl11 0.00000 -0.00050 -0.00075
Cl12 0.00001 0.00012 -0.00021
Cl13 -0.00014 0.00016 -0.00033
Cl14 -0.00528 0.00563 0.00461
Cl15 0.00007 0.00025 0.00061
Cl16 0.00006 0.00037 -0.00007
Cl17 -0.00203 0.00000 -0.00045
Cl18 0.00010 0.00044 -0.00063
Cl19 -0.00009 -0.00079 -0.00004
Cl20 0.00016 0.00039 -0.00063
Cl21 -0.00018 -0.00068 0.00026
Cl22 -0.00476 0.00226 -0.00427
Cl23 0.00004 -0.00077 0.00003
Cl24 0.00394 0.00018 -0.00081
As1 -0.00013 0.00003 0.00066
As2 -0.00034 0.00005 -0.00005
As3 0.00043 0.00027 -0.00078
As4 0.00054 -0.00035 0.00071
As5 0.00067 0.00018 0.00039
As6 0.00058 -0.00019 0.00013
Ba1 -0.00043 0.00099 0.00064
Ba2 -0.00634 0.00020 0.00026
Ba3 -0.00008 -0.00125 -0.00037
Ba4 0.00186 0.00069 0.00008
Ba5 -0.00661 -0.00021 -0.00044
Ba6 0.00358 0.00040 0.00002
Ba7 -0.00495 -0.00110 -0.00006
Ba8 -0.00013 0.00071 -0.00074
Ba9 0.00336 -0.00080 0.00065
Ba10 0.00044 0.00052 -0.00005
Ba11 0.03102 -0.00439 -0.00187
Ba12 0.00028 0.00135 -0.00075

Ba11 moved by 0.00011 0.01500 0.00000; energy -140497.123794
Be1 -0.00020 0.00096 0.00007
Be2 -0.00117 0.00179 -0.00018
Mg1 -0.00102 -0.00165 -0.00047
Mg2 0.00115 -0.00260 0.00744
Mg3 0.00016 0.00189 0.00554
Mg4 -0.00037 0.00057 -0.00061
Mg5 0.00070 -0.00098 -0.00624
Mg6 -0.00053 -0.00183 -0.00088
Mg7 0.00018 -0.00057 0.00062
Cl1 -0.00263 0.00245 -0.00230
Cl2 -0.00052 0.00057 0.00028
Cl3 0.00169 0.00552 -0.00133
Cl4 -0.00024 -0.00073 -0.00163
Cl5 0.00032 0.00161 0.00011
Cl6 0.00025 -0.00377 0.00019
Cl7 0.00018 0.00025 0.00011
Cl8 0.00015 0.00055 -0.00318
Cl9 0.00445 0.00839 0.00374
Cl10 0.00036 -0.00059 0.00060
Cl11 0.00022 -0.00066 -0.00174
Cl12 -0.00017 -0.00019 0.00009
Cl13 0.00015 -0.00016 0.00005
Cl14 -0.00575 0.00994 0.00478
Cl15 0.00012 0.00034 0.00050
Cl16 -0.00031 -0.00393 0.00022
Cl17 -0.00089 -0.00114 0.00353
Cl18 0.00064 -0.00234 0.00008
Cl19 -0.00045 -0.00221 0.00023
Cl20 -0.00020 0.00152 -0.00008
Cl21 -0.00009 -0.00106 0.00001
Cl22 -0.00223 0.00585 -0.00226
Cl23 0.00001 -0.00106 -0.00009
Cl24 0.00005 0.00477 0.00085
As1 0.00011 -0.00087 -0.00088
As2 0.00010 0.00377 -0.00022
As3 -0.00062 -0.00029 0.00162
As4 0.00059 -0.00289 -0.00003
As5 0.00090 0.00099 -0.00083
As6 0.00084 -0.00104 0.00103
Ba1 0.00005 0.00287 0.00074
Ba2 -0.00057 0.00698 -0.00280
Ba3 0.00007 -0.00157 -0.00027
Ba4 0.00041 0.00958 0.00010
Ba5 -0.00015 -0.00901 0.00418
Ba6 -0.00019 0.00807 0.00325
Ba7 0.00053 0.00535 -0.00491
Ba8 -0.00008 0.00148 -0.00061
Ba9 0.00027 0.00043 -0.00309
Ba10 0.00008 -0.00045 0.00099
Ba11 0.00350 -0.04644 -0.00539
Ba12 0.00016 0.00155 -0.00094

Ba11 moved by -0.00011 -0.01500 0.00000; energy -140497.123799
Be1 0.00001 -0.00081 -0.00007
Be2 -0.00045 -0.00072 -0.00030
Mg1 0.00039 -0.00022 -0.00028
Mg2 0.00044 0.00085 -0.00801
Mg3 -0.00062 -0.00120 -0.00638
Mg4 0.00031 -0.00043 -0.00116
Mg5 0.00027 0.00198 0.00668
Mg6 -0.00069 0.00218 0.00038
Mg7 -0.00143 0.00024 0.00069
Cl1 0.00190 -0.00301 0.00203
Cl2 -0.00034 -0.00004 0.00041
Cl3 -0.00166 -0.00517 0.00132
Cl4 0.00023 -0.00006 0.00177
Cl5 -0.00035 -0.00054 -0.00021
Cl6 -0.00016 0.00409 -0.00046
Cl7 0.00021 -0.00043 -0.00019
Cl8 0.00068 0.00031 0.00360
Cl9 -0.00479 -0.00852 -0.00356
Cl10 0.00013 0.00010 0.00087
Cl11 -0.00026 0.00004 0.00154
Cl12 0.00034 0.00045 -0.00052
Cl13 -0.00027 0.00042 -0.00055
Cl14 0.00647 -0.01020 -0.00458
Cl15 -0.00021 -0.00002 0.00073
Cl16 0.00028 0.00404 -0.00026
Cl17 0.00075 0.00067 -0.00427
Cl18 -0.00041 0.00186 -0.00100
Cl19 0.00039 0.00187 -0.00073
Cl20 0.00036 -0.00044 -0.00024
Cl21 -0.00021 -0.00035 0.00048
Cl22 0.00238 -0.00575 0.00212
Cl23 0.00003 -0.00043 0.00037
Cl24 -0.00090 -0.00468 -0.00145
As1 0.00056 0.00081 0.00211
As2 0.00050 -0.00380 -0.00043
As3 0.00126 -0.00025 -0.00224
As4 0.00000 0.00166 0.00092
As5 -0.00035 -0.00041 0.00252
As6 -0.00011 0.00094 -0.00058
Ba1 0.00001 -0.00089 0.00043
Ba2 -0.00032 -0.00696 0.00328
Ba3 -0.00002 -0.00082 -0.00071
Ba4 -0.00013 -0.00885 0.00022
Ba5 -0.00023 0.00846 -0.00509
Ba6 0.00002 -0.00744 -0.00338
Ba7 0.00014 -0.00562 0.00590
Ba8 -0.00017 0.00001 -0.00099
Ba9 0.00016 -0.00189 0.00417
Ba10 -0.00001 0.00141 -0.00114
Ba11 -0.00445 0.04647 0.00704
Ba12 0.00034 0.00107 -0.00079

Ba11 moved by 0.00085 0.00014 0.01498; energy -140497.123814
Be1 0.00066 0.00007 -0.00056
Be2 -0.00093 -0.00001 -0.00050
Mg1 0.00047 0.00186 0.00295
Mg2 -0.00176 0.00421 0.00433
Mg3 -0.00015 0.00152 -0.00012
Mg4 -0.00042 0.00120 0.00033
Mg5 -0.00056 -0.00326 0.00176
Mg6 0.00261 0.00012 0.00046
Mg7 0.00132 -0.00268 0.00378
Cl1 0.00010 -0.00149 0.00402
Cl2 -0.00041 0.00008 -0.00208
Cl3 -0.00338 -0.00105 0.00791
Cl4 0.00042 -0.00139 -0.00167
Cl5 -0.00002 0.00030 -0.00326
Cl6 -0.00059 -0.00031 0.00305
Cl7 -0.00044 -0.00001 -0.00288
Cl8 -0.00024 -0.00072 0.00374
Cl9 0.00352 0.00341 0.00832
Cl10 0.00046 -0.00055 -0.00086
Cl11 -0.00042 -0.00128 -0.00171
Cl12 0.00025 0.00054 -0.00260
Cl13 -0.00021 0.00051 -0.00259
Cl14 -0.00358 0.00406 0.00850
Cl15 -0.00015 -0.00038 -0.00191
Cl16 0.00062 -0.00025 0.00322
Cl17 0.00033 0.00192 0.00200
Cl18 0.00057 0.00094 -0.00083
Cl19 -0.00050 0.00120 -0.00069
Cl20 0.00012 0.00037 -0.00333
Cl21 -0.00015 -0.00076 -0.00180
Cl22 0.00488 -0.00205 0.00991
Cl23 0.00010 -0.00072 -0.00188
Cl24 -0.00160 0.00134 0.00398
As1 -0.00007 -0.00169 0.00001
As2 -0.00197 0.00062 -0.00423
As3 -0.00030 0.00141 -0.00028
As4 0.00017 -0.00104 0.00126
As5 -0.00029 -0.00129 -0.00061
As6 -0.00002 0.00135 -0.00100
Ba1 0.00009 0.00113 0.00409
Ba2 0.00022 -0.00628 -0.00889
Ba3 0.00027 -0.00102 0.00449
Ba4 0.00030 0.00164 -0.00318
Ba5 0.00032 0.00373 0.00557
Ba6 -0.00045 0.00401 -0.00103
Ba7 0.00007 -0.00101 -0.00902
Ba8 -0.00010 0.00067 0.00309
Ba9 -0.00007 -0.00410 0.00815
Ba10 -0.00001 0.00119 0.00484
Ba11 0.00065 -0.00679 -0.04463
Ba12 0.00026 0.00074 0.00237

Ba11 moved by -0.00085 -0.00014 -0.01498; energy -140497.123794
Be1 -0.00084 0.00008 0.00055
Be2 -0.00069 0.00108 0.00001
Mg1 -0.00109 -0.00370 -0.00368
Mg2 0.00329 -0.00582 -0.00487
Mg3 -0.00031 -0.00082 -0.00079
Mg4 0.00036 -0.00104 -0.00211
Mg5 0.00152 0.00417 -0.00137
Mg6 -0.00377 0.00024 -0.00094
Mg7 -0.00255 0.00233 -0.00244
Cl1 -0.00064 0.00061 -0.00440
Cl2 -0.00045 0.00046 0.00276
Cl3 0.00363 0.00158 -0.00820
Cl4 -0.00043 0.00060 0.00179
Cl5 -0.00002 0.00077 0.00317
Cl6 0.00069 0.00062 -0.00333
Cl7 0.00083 -0.00016 0.00280
Cl8 0.00095 0.00139 -0.00335
Cl9 -0.00368 -0.00333 -0.00794
Cl10 0.00003 0.00006 0.00234
Cl11 0.00038 0.00067 0.00151
Cl12 -0.00009 -0.00029 0.00217
Cl13 0.00009 -0.00026 0.00209
Cl14 0.00401 -0.00401 -0.00801
Cl15 0.00006 0.00070 0.00314
Cl16 -0.00066 0.00035 -0.00326
Cl17 -0.00048 -0.00213 -0.00276
Cl18 -0.00035 -0.00143 -0.00009
Cl19 0.00044 -0.00156 0.00018
Cl20 0.00005 0.00071 0.00301
Cl21 -0.00015 -0.00065 0.00229
Cl22 -0.00505 0.00243 -0.01049
Cl23 -0.00005 -0.00077 0.00215
Cl24 0.00073 -0.00124 -0.00456
As1 0.00074 0.00160 0.00126
As2 0.00259 -0.00063 0.00374
As3 0.00092 -0.00192 -0.00033
As4 0.00042 -0.00018 -0.00035
As5 0.00083 0.00185 0.00232
As6 0.00074 -0.00143 0.00146
Ba1 -0.00002 0.00086 -0.00291
Ba2 -0.00111 0.00633 0.00945
Ba3 -0.00022 -0.00137 -0.00547
Ba4 -0.00002 -0.00092 0.00346
Ba5 -0.00071 -0.00435 -0.00648
Ba6 0.00028 -0.00335 0.00096
Ba7 0.00061 0.00077 0.00995
Ba8 -0.00015 0.00082 -0.00469
Ba9 0.00051 0.00267 -0.00710
Ba10 0.00008 -0.00025 -0.00499
Ba11 -0.00145 0.00600 0.04645
Ba12 0.00024 0.00187 -0.00410

Ba12 moved by 0.01500 0.00000 0.00000; energy -140497.123691
Be1 0.00057 -0.00179 -0.00065
Be2 0.00442 0.00146 0.00509
Mg1 0.00049 -0.00152 0.00008
Mg2 0.00040 -0.00099 -0.00049
Mg3 0.00003 0.00042 -0.00055
Mg4 -0.00088 -0.00020 -0.00022
Mg5 0.00011 0.00105 -0.00476
Mg6 0.00008 -0.00046 0.00021
Mg7 0.00935 -0.00296 0.00740
Cl1 -0.00022 -0.00036 -0.00017
Cl2 0.00787 0.01083 0.00393
Cl3 -0.00004 0.00017 0.00003
Cl4 0.00001 -0.00069 -0.00078
Cl5 -0.00015 0.00041 -0.00068
Cl6 -0.00005 0.00008 -0.00020
Cl7 0.00598 -0.00581 -0.00211
Cl8 0.00027 0.00024 0.00024
Cl9 0.00005 0.00015 0.00008
Cl10 0.00254 0.00013 0.00023
Cl11 -0.00013 0.00003 0.00061
Cl12 0.00011 -0.00061 -0.00019
Cl13 0.00013 0.00082 -0.00025
Cl14 0.00011 0.00019 0.00023
Cl15 -0.00081 0.00073 0.00066
Cl16 0.00003 -0.00002 -0.00005
Cl17 0.00040 -0.00016 -0.00041
Cl18 0.00019 -0.00024 -0.00056
Cl19 0.00009 -0.00022 -0.00023
Cl20 -0.00004 0.00062 0.00014
Cl21 0.01223 -0.00663 0.01641
Cl22 0.00014 0.00002 -0.00009
Cl23 0.01228 0.00303 -0.01222
Cl24 -0.00055 0.00027 -0.00055
As1 0.00050 0.00048 0.00088
As2 -0.00039 -0.00003 -0.00016
As3 0.00134 -0.00213 0.00321
As4 -0.00162 -0.00051 0.00018
As5 0.00051 0.00062 0.00071
As6 -0.00107 -0.00044 -0.00409
Ba1 -0.00402 0.00122 0.00021
Ba2 -0.00047 0.00006 0.00033
Ba3 -0.00276 -0.00047 -0.00052
Ba4 -0.00002 0.00046 -0.00020
Ba5 -0.00068 -0.00036 -0.00026
Ba6 0.00026 0.00035 0.00010
Ba7 0.00055 -0.00009 0.00081
Ba8 0.00581 -0.00049 -0.00026
Ba9 0.00063 -0.00065 0.00065
Ba10 0.00764 0.00093 0.00118
Ba11 -0.00052 -0.00036 0.00057
Ba12 -0.06070 0.00343 -0.01354

Ba12 moved by -0.01500 0.00000 0.00000; energy -140497.123682
Be1 -0.00068 0.00190 0.00061
Be2 -0.00599 -0.00039 -0.00568
Mg1 -0.00111 -0.00033 -0.00082
Mg2 0.00117 -0.00072 -0.00012
Mg3 -0.00049 0.00027 -0.00034
Mg4 0.00080 0.00038 -0.00151
Mg5 0.00080 -0.00005 0.00512
Mg6 -0.00128 0.00079 -0.00065
Mg7 -0.01064 0.00274 -0.00621
Cl1 -0.00029 -0.00055 -0.00024
Cl2 -0.00865 -0.00994 -0.00312
Cl3 -0.00003 0.00013 0.00010
Cl4 -0.00003 -0.00010 0.00091
Cl5 0.00011 0.00066 0.00059
Cl6 0.00015 0.00024 -0.00008
Cl7 -0.00590 0.00603 0.00213
Cl8 0.00043 0.00040 0.00012
Cl9 -0.00003 0.00015 0.00042
Cl10 -0.00207 -0.00062 0.00124
Cl11 0.00009 -0.00064 -0.00081
Cl12 0.00005 0.00087 -0.00024
Cl13 -0.00024 -0.00056 -0.00025
Cl14 0.00019 0.00003 0.00031
Cl15 0.00072 -0.00040 0.00056
Cl16 -0.00007 0.00012 0.00001
Cl17 -0.00053 -0.00001 -0.00039
Cl18 0.00004 -0.00024 -0.00036
Cl19 -0.00016 -0.00014 -0.00027
Cl20 0.00020 0.00046 -0.00046
Cl21 -0.01231 0.00499 -0.01535
Cl22 0.00012 0.00003 0.00010
Cl23 -0.01275 -0.00476 0.01314
Cl24 -0.00030 -0.00016 -0.00008
As1 0.00018 -0.00052 0.00037
As2 0.00097 0.00002 -0.00052
As3 -0.00076 0.00160 -0.00385
As4 0.00217 -0.00072 0.00071
As5 0.00003 -0.00005 0.00098
As6 0.00212 0.00030 0.00446
Ba1 0.00409 0.00076 0.00096
Ba2 -0.00041 -0.00002 0.00020
Ba3 0.00283 -0.00190 -0.00047
Ba4 0.00029 0.00025 0.00047
Ba5 0.00030 -0.00023 -0.00066
Ba6 -0.00044 0.00030 -0.00019
Ba7 0.00013 -0.00018 0.00017
Ba8 -0.00606 0.00189 -0.00131
Ba9 -0.00019 -0.00080 0.00041
Ba10 -0.00757 0.00006 -0.00128
Ba11 -0.00047 -0.00019 0.00054
Ba12 0.06145 -0.00115 0.01066

Ba12 moved by 0.00011 0.01500 0.00000; energy -140497.123684
Be1 0.00085 -0.00024 -0.00007
Be2 -0.00112 -0.00243 0.00271
Mg1 0.00000 0.00209 -0.00207
Mg2 0.00077 0.00075 -0.00021
Mg3 -0.00092 0.00178 -0.00053
Mg4 -0.00058 0.00627 0.00680
Mg5 0.00347 -0.00167 -0.00289
Mg6 -0.00010 0.00139 -0.00081
Mg7 -0.00576 -0.00203 -0.00795
Cl1 -0.00026 -0.00100 -0.00014
Cl2 0.01146 0.02276 0.00521
Cl3 -0.00004 -0.00014 0.00000
Cl4 0.00026 0.00088 0.00029
Cl5 -0.00027 -0.00038 -0.00174
Cl6 0.00004 0.00045 -0.00044
Cl7 -0.00625 0.01087 0.00327
Cl8 0.00026 -0.00040 -0.00014
Cl9 -0.00011 0.00033 0.00037
Cl10 0.00070 0.00659 -0.00346
Cl11 -0.00039 0.00087 0.00001
Cl12 -0.00005 -0.00177 0.00076
Cl13 0.00001 -0.00187 0.00083
Cl14 0.00026 0.00025 0.00043
Cl15 -0.00025 -0.00300 0.00090
Cl16 -0.00010 0.00033 -0.00013
Cl17 -0.00057 0.00061 -0.00033
Cl18 -0.00011 -0.00048 0.00000
Cl19 0.00020 -0.00044 0.00023
Cl20 0.00033 -0.00018 -0.00142
Cl21 -0.00560 0.00487 -0.00695
Cl22 0.00015 -0.00028 -0.00007
Cl23 0.00426 0.00447 -0.00457
Cl24 -0.00060 -0.00011 -0.00012
As1 0.00096 -0.00167 -0.00064
As2 0.00010 -0.00118 0.00154
As3 -0.00035 0.00488 -0.00626
As4 -0.00156 -0.00060 -0.00198
As5 0.00000 -0.00257 0.00039
As6 -0.00062 0.00483 -0.00035
Ba1 0.00038 0.00161 -0.00404
Ba2 -0.00051 0.00054 0.00019
Ba3 -0.00136 0.00933 0.00152
Ba4 0.00041 0.00007 0.00086
Ba5 -0.00025 -0.00095 0.00038
Ba6 -0.00007 -0.00023 -0.00035
Ba7 0.00015 -0.00107 -0.00012
Ba8 -0.00077 0.00623 -0.00204
Ba9 0.00029 0.00123 0.00024
Ba10 0.00181 -0.00670 0.00653
Ba11 -0.00054 -0.00004 -0.00001
Ba12 0.00199 -0.06288 0.01637

Ba12 moved by -0.00011 -0.01500 0.00000; energy -140497.123649
Be1 -0.00104 0.00044 0.00008
Be2 -0.00049 0.00354 -0.00313
Mg1 -0.00063 -0.00393 0.00131
Mg2 0.00082 -0.00246 -0.00040
Mg3 0.00046 -0.00108 -0.00036
Mg4 0.00053 -0.00619 -0.00869
Mg5 -0.00251 0.00258 0.00329
Mg6 -0.00110 -0.00106 0.00036
Mg7 0.00451 0.00160 0.00920
Cl1 -0.00026 0.00008 -0.00027
Cl2 -0.01155 -0.02098 -0.00407
Cl3 -0.00003 0.00044 0.00012
Cl4 -0.00027 -0.00167 -0.00015
Cl5 0.00023 0.00145 0.00164
Cl6 0.00006 -0.00014 0.00016
Cl7 0.00617 -0.01052 -0.00320
Cl8 0.00044 0.00104 0.00050
Cl9 0.00013 -0.00002 0.00013
Cl10 -0.00032 -0.00801 0.00510
Cl11 0.00034 -0.00148 -0.00020
Cl12 0.00022 0.00202 -0.00120
Cl13 -0.00014 0.00212 -0.00134
Cl14 0.00005 -0.00003 0.00011
Cl15 0.00015 0.00332 0.00034
Cl16 0.00006 -0.00023 0.00009
Cl17 0.00043 -0.00076 -0.00050
Cl18 0.00034 -0.00001 -0.00092
Cl19 -0.00027 0.00008 -0.00074
Cl20 -0.00016 0.00126 0.00109
Cl21 0.00531 -0.00621 0.00747
Cl22 0.00011 0.00034 0.00007
Cl23 -0.00423 -0.00592 0.00487
Cl24 -0.00025 0.00022 -0.00051
As1 -0.00030 0.00159 0.00192
As2 0.00048 0.00118 -0.00221
As3 0.00093 -0.00542 0.00556
As4 0.00218 -0.00066 0.00289
As5 0.00054 0.00315 0.00134
As6 0.00136 -0.00494 0.00079
Ba1 -0.00031 0.00041 0.00522
Ba2 -0.00037 -0.00049 0.00034
Ba3 0.00141 -0.01169 -0.00248
Ba4 -0.00014 0.00066 -0.00057
Ba5 -0.00013 0.00035 -0.00129
Ba6 -0.00010 0.00088 0.00026
Ba7 0.00053 0.00080 0.00110
Ba8 0.00053 -0.00471 0.00047
Ba9 0.00014 -0.00267 0.00083
Ba10 -0.00173 0.00759 -0.00666
Ba11 -0.00046 -0.00052 0.00113
Ba12 -0.00166 0.06469 -0.01886

Ba12 moved by 0.00085 0.00014 0.01498; energy -140497.123462
Be1 0.00121 0.00231 0.00024
Be2 0.00626 0.00379 0.00760
Mg1 -0.00024 -0.00034 -0.00463
Mg2 0.00129 -0.00155 0.00040
Mg3 0.00042 0.00245 -0.00001
Mg4 -0.00014 0.00292 -0.00461
Mg5 -0.00587 -0.00285 0.00798
Mg6 -0.00011 -0.00310 0.00217
Mg7 0.00514 -0.00641 -0.00514
Cl1 -0.00041 -0.00069 -0.00120
Cl2 0.00489 0.00716 0.00732
Cl3 0.00004 0.00015 -0.00158
Cl4 -0.00027 -0.00098 -0.00301
Cl5 0.00036 -0.00045 -0.00093
Cl6 -0.00021 0.00004 -0.00241
Cl7 -0.00135 0.00285 0.00815
Cl8 0.00012 -0.00033 -0.00132
Cl9 0.00007 0.00014 -0.00201
Cl10 -0.00029 -0.00076 0.00623
Cl11 0.00022 -0.00077 -0.00280
Cl12 0.00041 0.00159 0.00007
Cl13 -0.00020 0.00194 0.00006
Cl14 0.00005 0.00015 -0.00197
Cl15 -0.00021 0.00027 0.00319
Cl16 0.00021 -0.00014 -0.00215
Cl17 0.00086 -0.00005 -0.00231
Cl18 0.00036 0.00037 -0.00255
Cl19 -0.00030 0.00044 -0.00234
Cl20 -0.00031 -0.00052 -0.00079
Cl21 0.01594 -0.00802 0.02376
Cl22 0.00007 0.00005 -0.00165
Cl23 -0.01235 -0.00491 0.01675
Cl24 -0.00032 0.00059 -0.00209
As1 -0.00029 -0.00138 0.00273
As2 -0.00025 0.00217 -0.00018
As3 0.00451 -0.00735 0.01747
As4 -0.00104 -0.00485 -0.00234
As5 0.00041 0.00095 0.00311
As6 -0.00397 -0.00159 0.00420
Ba1 -0.00101 -0.00445 0.00909
Ba2 -0.00056 0.00018 0.00404
Ba3 -0.00096 0.00027 -0.00341
Ba4 0.00006 0.00095 0.00300
Ba5 -0.00031 0.00093 0.00346
Ba6 0.00000 -0.00005 0.00492
Ba7 0.00060 -0.00052 0.00563
Ba8 0.00081 -0.00575 -0.01007
Ba9 0.00032 -0.00103 0.00288
Ba10 0.00224 0.00791 0.00292
Ba11 -0.00061 -0.00035 0.00379
Ba12 -0.01529 0.01861 -0.08967

Ba12 moved by -0.00085 -0.00014 -0.01498; energy -140497.123488
Be1 -0.00142 -0.00215 -0.00024
Be2 -0.00805 -0.00276 -0.00824
Mg1 -0.00039 -0.00152 0.00391
Mg2 0.00029 -0.00015 -0.00101
Mg3 -0.00089 -0.00178 -0.00087
Mg4 0.00009 -0.00278 0.00288
Mg5 0.00696 0.00387 -0.00772
Mg6 -0.00111 0.00345 -0.00266
Mg7 -0.00641 0.00608 0.00655
Cl1 -0.00011 -0.00023 0.00078
Cl2 -0.00570 -0.00651 -0.00667
Cl3 -0.00010 0.00015 0.00171
Cl4 0.00024 0.00019 0.00313
Cl5 -0.00039 0.00152 0.00085
Cl6 0.00031 0.00028 0.00213
Cl7 0.00174 -0.00304 -0.00828
Cl8 0.00059 0.00098 0.00168
Cl9 -0.00005 0.00016 0.00251
Cl10 0.00077 0.00030 -0.00479
Cl11 -0.00026 0.00015 0.00261
Cl12 -0.00024 -0.00132 -0.00049
Cl13 0.00009 -0.00167 -0.00056
Cl14 0.00025 0.00006 0.00251
Cl15 0.00012 0.00006 -0.00196
Cl16 -0.00025 0.00024 0.00211
Cl17 -0.00102 -0.00010 0.00150
Cl18 -0.00013 -0.00086 0.00163
Cl19 0.00023 -0.00079 0.00184
Cl20 0.00048 0.00159 0.00048
Cl21 -0.01535 0.00609 -0.02225
Cl22 0.00018 0.00000 0.00166
Cl23 0.01177 0.00315 -0.01596
Cl24 -0.00052 -0.00048 0.00145
As1 0.00097 0.00132 -0.00149
As2 0.00084 -0.00220 -0.00051
As3 -0.00420 0.00729 -0.01907
As4 0.00166 0.00367 0.00326
As5 0.00013 -0.00039 -0.00142
As6 0.00478 0.00149 -0.00380
Ba1 0.00106 0.00637 -0.00785
Ba2 -0.00032 -0.00014 -0.00352
Ba3 0.00102 -0.00268 0.00240
Ba4 0.00021 -0.00023 -0.00271
Ba5 -0.00007 -0.00151 -0.00438
Ba6 -0.00018 0.00070 -0.00501
Ba7 0.00008 0.00026 -0.00468
Ba8 -0.00106 0.00725 0.00845
Ba9 0.00012 -0.00042 -0.00183
Ba10 -0.00214 -0.00690 -0.00310
Ba11 -0.00038 -0.00020 -0.00268
Ba12 0.01577 -0.01588 0.08774
```

The force constants are Φ(iα, jβ) = −ΔF(jβ)/Δu(iα), with the forces at rest taken off. In the first cell the force on Be1 changes by -0.10452 eV/Å along its shift, so its spring that way is 0.10452/0.015 = 6.968 eV/Å² from this one sense. The two senses are averaged, and symmetry supplies the other atoms.

An exact Φ is symmetric, and each row sums to zero over the atoms, since moving the whole crystal costs nothing. The raw one is asymmetric by 0.00011 eV/Å² in root mean square and 0.002 at most, and its sums miss zero by up to 0.00051. Both faults were taken out. That repair, weighted by the masses and applied to a mode's eigenvector, measures the mode's noise, which is taken as no less than the root-mean-square asymmetry divided by the mode's mean mass, weighted by the squared displacements. For the lowest mode its size is 6.29e-06 eV/Å²/amu, which is worth 521.47 × √6.29e-06 = 1.3 cm⁻¹. A mode whose frequency is under its own noise can't be told from zero.

Each site's own block of Φ gives the springs that hold it when all other atoms stand still, and the frequencies at which it would rattle alone:

| Site | Atoms | Principal springs (eV/Å²) | Lone frequencies (cm⁻¹) |
| --- | --- | --- | --- |
| Be1 | 1 | 4.03 7.58 9.93 | 349 478 547 |
| Be2 | 1 | 3.25 7.44 12.14 | 313 474 605 |
| Mg1 | 1 | 4.45 4.76 8.61 | 223 231 310 |
| Mg2 | 1 | 3.98 4.99 7.65 | 211 236 292 |
| Mg3 | 1 | 3.43 6.53 8.38 | 196 270 306 |
| Mg4 | 1 | 4.45 5.06 8.42 | 223 238 307 |
| Mg5 | 1 | 3.97 6.27 7.01 | 211 265 280 |
| Mg6 | 1 | 4.36 6.40 7.56 | 221 268 291 |
| Mg7 | 1 | 4.28 5.73 7.64 | 219 253 292 |
| Cl1 | 1 | 1.79 3.28 3.87 | 117 159 172 |
| Cl2 | 1 | 1.20 2.75 3.68 | 96 145 168 |
| Cl3 | 1 | 2.19 2.79 3.00 | 130 146 152 |
| Cl4 | 1 | 2.54 3.08 3.37 | 140 154 161 |
| Cl5 | 1 | 2.17 2.93 3.20 | 129 150 157 |
| Cl6 | 1 | 2.78 3.39 3.88 | 146 161 173 |
| Cl7 | 1 | 2.33 3.00 5.46 | 134 152 205 |
| Cl8 | 1 | 1.66 2.97 5.66 | 113 151 208 |
| Cl9 | 1 | 2.56 3.59 3.98 | 140 166 175 |
| Cl10 | 1 | 0.90 1.65 7.38 | 83 112 238 |
| Cl11 | 1 | 2.46 2.90 3.43 | 137 149 162 |
| Cl12 | 1 | 2.37 3.45 4.00 | 135 163 175 |
| Cl13 | 1 | 2.50 3.05 3.35 | 138 153 160 |
| Cl14 | 1 | 2.87 3.20 3.35 | 148 157 160 |
| Cl15 | 1 | 1.08 3.19 6.79 | 91 157 228 |
| Cl16 | 1 | 3.14 3.47 4.65 | 155 163 189 |
| Cl17 | 1 | 1.13 2.43 6.19 | 93 137 218 |
| Cl18 | 1 | 2.61 2.96 3.25 | 141 151 158 |
| Cl19 | 1 | 2.37 3.16 3.32 | 135 156 160 |
| Cl20 | 1 | 2.28 2.82 3.18 | 132 147 156 |
| Cl21 | 1 | 3.58 3.84 4.00 | 166 172 175 |
| Cl22 | 1 | 2.22 2.61 3.26 | 131 142 158 |
| Cl23 | 1 | 2.86 3.34 3.92 | 148 160 173 |
| Cl24 | 1 | 0.81 3.14 5.77 | 79 155 210 |
| As1 | 1 | 4.77 7.63 10.59 | 132 166 196 |
| As2 | 1 | 3.67 8.22 10.21 | 115 173 192 |
| As3 | 1 | 4.51 9.38 12.71 | 128 185 215 |
| As4 | 1 | 3.61 8.07 11.07 | 115 171 200 |
| As5 | 1 | 5.03 7.31 10.43 | 135 163 195 |
| As6 | 1 | 2.90 7.42 10.65 | 103 164 197 |
| Ba1 | 1 | 3.89 4.66 5.52 | 88 96 105 |
| Ba2 | 1 | 3.39 4.27 4.98 | 82 92 99 |
| Ba3 | 1 | 1.98 2.30 3.06 | 63 68 78 |
| Ba4 | 1 | 2.56 3.86 7.39 | 71 87 121 |
| Ba5 | 1 | 3.99 4.26 4.91 | 89 92 99 |
| Ba6 | 1 | 3.94 4.61 5.59 | 88 96 105 |
| Ba7 | 1 | 3.06 4.65 5.10 | 78 96 100 |
| Ba8 | 1 | 2.81 4.37 5.13 | 75 93 101 |
| Ba9 | 1 | 4.01 4.42 4.50 | 89 94 94 |
| Ba10 | 1 | 4.09 4.34 5.03 | 90 93 100 |
| Ba11 | 1 | 2.01 2.66 3.56 | 63 73 84 |
| Ba12 | 1 | 3.49 3.99 6.74 | 83 89 116 |

### The modes

Dividing Φ by the square roots of the two masses gives the dynamical matrix, whose eigenvalues are the squared frequencies. Three are the crystal's rigid translations, which leaves 150 optical modes. The matrix was first split by the point group's representations, so that each mode has a label however close two frequencies lie. By symmetry the optical modes are 150A, allowed in both Raman and infrared spectra.

For the highest mode the eigenvalue is 1.5741 eV/Å²/amu, and 521.47 × √1.5741 = 654.2 cm⁻¹. These are transverse frequencies, without the field of a long polar wave. The number of atoms that take part is the inverse of the sum of the squares of their shares of the kinetic energy.

| Mode | cm⁻¹ | THz | Symmetry | Allowed in | Atoms taking part | Kinetic energy and motion |
| --- | --- | --- | --- | --- | --- | --- |
| 1 | 28.7 | 0.86 | A | Raman and infrared | 20.7 | Ba 54%, Cl 21%, As 18% |
| 2 | 30.7 | 0.92 | A | Raman and infrared | 12.8 | Ba 75%, Cl 23% |
| 3 | 32.5 | 0.97 | A | Raman and infrared | 23.9 | Ba 42%, Cl 26%, As 23% |
| 4 | 34.1 | 1.02 | A | Raman and infrared | 24.4 | Ba 45%, As 27%, Cl 19% |
| 5 | 38.6 | 1.16 | A | Raman and infrared | 23.1 | Ba 56%, Cl 22%, As 16% |
| 6 | 40.8 | 1.22 | A | Raman and infrared | 17.7 | Ba 56%, Cl 34% |
| 7 | 41.8 | 1.25 | A | Raman and infrared | 9.7 | Ba 66%, Cl 29% |
| 8 | 45.1 | 1.35 | A | Raman and infrared | 14.8 | Ba 62%, Cl 27% |
| 9 | 46.9 | 1.40 | A | Raman and infrared | 7.1 | Ba 78%, Cl 18% |
| 10 | 50.1 | 1.50 | A | Raman and infrared | 17.2 | Ba 60%, Cl 25% |
| 11 | 51.3 | 1.54 | A | Raman and infrared | 12.1 | Ba 67%, Cl 17% |
| 12 | 53.9 | 1.62 | A | Raman and infrared | 14.3 | Ba 72%, Cl 19% |
| 13 | 54.5 | 1.63 | A | Raman and infrared | 7.4 | Ba 84% |
| 14 | 55.2 | 1.66 | A | Raman and infrared | 9.8 | Ba 77%, Cl 19% |
| 15 | 56.1 | 1.68 | A | Raman and infrared | 16.0 | Ba 53%, Cl 28% |
| 16 | 56.5 | 1.69 | A | Raman and infrared | 14.2 | Ba 65%, Cl 29% |
| 17 | 58.0 | 1.74 | A | Raman and infrared | 21.2 | Ba 54%, Cl 22%, As 18% |
| 18 | 58.9 | 1.77 | A | Raman and infrared | 12.7 | Ba 69% |
| 19 | 61.6 | 1.85 | A | Raman and infrared | 13.7 | Ba 66%, Cl 26% |
| 20 | 62.8 | 1.88 | A | Raman and infrared | 15.4 | Ba 74%, Cl 18% |
| 21 | 65.1 | 1.95 | A | Raman and infrared | 14.3 | Ba 66%, Cl 23% |
| 22 | 65.5 | 1.96 | A | Raman and infrared | 16.9 | Ba 51%, Cl 30% |
| 23 | 66.4 | 1.99 | A | Raman and infrared | 15.1 | Ba 71%, Cl 19% |
| 24 | 67.3 | 2.02 | A | Raman and infrared | 16.5 | Ba 63%, Cl 25% |
| 25 | 70.1 | 2.10 | A | Raman and infrared | 14.1 | Ba 70%, Cl 23% |
| 26 | 71.0 | 2.13 | A | Raman and infrared | 15.9 | Ba 63%, Cl 25% |
| 27 | 72.4 | 2.17 | A | Raman and infrared | 10.3 | Ba 64%, Cl 24% |
| 28 | 72.8 | 2.18 | A | Raman and infrared | 19.8 | Ba 62%, Cl 20% |
| 29 | 73.4 | 2.20 | A | Raman and infrared | 15.1 | Ba 54%, Cl 27%, As 16% |
| 30 | 74.0 | 2.22 | A | Raman and infrared | 18.7 | Ba 52%, Cl 37% |
| 31 | 76.3 | 2.29 | A | Raman and infrared | 17.6 | Ba 63%, Cl 32% |
| 32 | 78.4 | 2.35 | A | Raman and infrared | 20.0 | Ba 47%, Cl 26%, As 21% |
| 33 | 82.3 | 2.47 | A | Raman and infrared | 19.5 | As 34%, Ba 32%, Cl 27% |
| 34 | 84.0 | 2.52 | A | Raman and infrared | 14.5 | Cl 52%, Ba 37% |
| 35 | 84.4 | 2.53 | A | Raman and infrared | 25.6 | Ba 44%, Cl 39% |
| 36 | 86.4 | 2.59 | A | Raman and infrared | 17.3 | Cl 44%, Ba 41% |
| 37 | 88.9 | 2.67 | A | Raman and infrared | 14.0 | Cl 40%, Ba 37%, As 17% |
| 38 | 91.5 | 2.74 | A | Raman and infrared | 25.5 | Ba 50%, Cl 30%, As 15% |
| 39 | 93.1 | 2.79 | A | Raman and infrared | 20.7 | Ba 54%, Cl 23%, As 18% |
| 40 | 96.2 | 2.88 | A | Raman and infrared | 11.3 | Ba 62%, Cl 31% |
| 41 | 96.6 | 2.90 | A | Raman and infrared | 20.5 | Ba 51%, Cl 35% |
| 42 | 98.4 | 2.95 | A | Raman and infrared | 24.0 | Ba 31%, As 31%, Cl 30% |
| 43 | 99.2 | 2.97 | A | Raman and infrared | 18.0 | Ba 47%, Cl 44% |
| 44 | 100.3 | 3.01 | A | Raman and infrared | 18.6 | As 38%, Cl 26%, Ba 23% |
| 45 | 101.6 | 3.05 | A | Raman and infrared | 19.3 | Cl 53%, Ba 42% |
| 46 | 102.9 | 3.08 | A | Raman and infrared | 22.6 | Ba 53%, Cl 37% |
| 47 | 104.3 | 3.13 | A | Raman and infrared | 15.8 | Cl 67%, Ba 22% |
| 48 | 105.7 | 3.17 | A | Raman and infrared | 17.4 | Cl 43%, Ba 40% |
| 49 | 106.7 | 3.20 | A | Raman and infrared | 22.1 | Cl 46%, Ba 26%, As 23% |
| 50 | 108.3 | 3.25 | A | Raman and infrared | 22.3 | Cl 55%, Ba 39% |
| 51 | 109.9 | 3.30 | A | Raman and infrared | 26.1 | Cl 49%, Ba 38% |
| 52 | 111.1 | 3.33 | A | Raman and infrared | 25.6 | Cl 51%, As 22%, Ba 21% |
| 53 | 112.0 | 3.36 | A | Raman and infrared | 22.8 | Cl 65%, Ba 19% |
| 54 | 113.0 | 3.39 | A | Raman and infrared | 24.7 | Cl 64%, Ba 20% |
| 55 | 114.8 | 3.44 | A | Raman and infrared | 21.0 | Cl 60%, Ba 20% |
| 56 | 115.9 | 3.47 | A | Raman and infrared | 28.4 | Cl 56%, Ba 23% |
| 57 | 116.0 | 3.48 | A | Raman and infrared | 15.1 | Cl 75%, Ba 17% |
| 58 | 117.9 | 3.53 | A | Raman and infrared | 25.5 | Cl 60%, As 18%, Ba 17% |
| 59 | 119.5 | 3.58 | A | Raman and infrared | 15.2 | Cl 67%, As 17% |
| 60 | 120.5 | 3.61 | A | Raman and infrared | 23.6 | Cl 64%, As 20% |
| 61 | 121.9 | 3.65 | A | Raman and infrared | 21.7 | Cl 67%, Ba 16% |
| 62 | 123.3 | 3.70 | A | Raman and infrared | 24.7 | Cl 68%, Ba 15% |
| 63 | 123.8 | 3.71 | A | Raman and infrared | 28.4 | Cl 49%, Ba 23%, As 22% |
| 64 | 126.3 | 3.79 | A | Raman and infrared | 25.9 | Cl 65% |
| 65 | 127.1 | 3.81 | A | Raman and infrared | 16.5 | Cl 84% |
| 66 | 128.7 | 3.86 | A | Raman and infrared | 20.2 | Cl 78% |
| 67 | 129.4 | 3.88 | A | Raman and infrared | 22.0 | Cl 72%, As 15% |
| 68 | 131.1 | 3.93 | A | Raman and infrared | 22.4 | Cl 63%, As 17% |
| 69 | 131.3 | 3.94 | A | Raman and infrared | 16.1 | Cl 73% |
| 70 | 132.8 | 3.98 | A | Raman and infrared | 25.3 | Cl 70%, As 16% |
| 71 | 134.4 | 4.03 | A | Raman and infrared | 16.7 | Cl 82% |
| 72 | 136.5 | 4.09 | A | Raman and infrared | 20.4 | Cl 46%, As 34% |
| 73 | 137.8 | 4.13 | A | Raman and infrared | 14.3 | Cl 82% |
| 74 | 138.5 | 4.15 | A | Raman and infrared | 14.0 | Cl 70% |
| 75 | 140.6 | 4.22 | A | Raman and infrared | 16.4 | Cl 85% |
| 76 | 140.7 | 4.22 | A | Raman and infrared | 14.6 | Cl 85% |
| 77 | 142.3 | 4.27 | A | Raman and infrared | 18.5 | Cl 85% |
| 78 | 142.7 | 4.28 | A | Raman and infrared | 17.0 | Cl 86% |
| 79 | 145.0 | 4.35 | A | Raman and infrared | 12.0 | Cl 80% |
| 80 | 145.9 | 4.37 | A | Raman and infrared | 20.2 | Cl 84% |
| 81 | 147.3 | 4.41 | A | Raman and infrared | 25.6 | Cl 65%, As 21% |
| 82 | 147.5 | 4.42 | A | Raman and infrared | 23.8 | Cl 50%, As 34% |
| 83 | 149.7 | 4.49 | A | Raman and infrared | 23.6 | Cl 68% |
| 84 | 151.2 | 4.53 | A | Raman and infrared | 23.0 | Cl 71% |
| 85 | 153.3 | 4.59 | A | Raman and infrared | 26.9 | Cl 69% |
| 86 | 155.9 | 4.67 | A | Raman and infrared | 19.5 | Cl 77% |
| 87 | 157.6 | 4.73 | A | Raman and infrared | 16.7 | Cl 85% |
| 88 | 158.0 | 4.74 | A | Raman and infrared | 18.9 | Cl 80% |
| 89 | 159.9 | 4.79 | A | Raman and infrared | 27.1 | Cl 63%, As 18% |
| 90 | 160.9 | 4.82 | A | Raman and infrared | 15.2 | Cl 82% |
| 91 | 162.8 | 4.88 | A | Raman and infrared | 19.2 | Cl 82% |
| 92 | 163.5 | 4.90 | A | Raman and infrared | 21.3 | Cl 62%, As 23% |
| 93 | 165.1 | 4.95 | A | Raman and infrared | 27.3 | Cl 75% |
| 94 | 165.5 | 4.96 | A | Raman and infrared | 15.5 | Cl 82% |
| 95 | 167.1 | 5.01 | A | Raman and infrared | 21.0 | Cl 77% |
| 96 | 167.4 | 5.02 | A | Raman and infrared | 25.0 | Cl 70%, As 19% |
| 97 | 169.9 | 5.09 | A | Raman and infrared | 24.6 | Cl 66%, As 22% |
| 98 | 171.0 | 5.13 | A | Raman and infrared | 9.6 | Cl 90% |
| 99 | 172.5 | 5.17 | A | Raman and infrared | 27.6 | Cl 64%, As 23% |
| 100 | 174.0 | 5.22 | A | Raman and infrared | 14.2 | Cl 84% |
| 101 | 175.3 | 5.26 | A | Raman and infrared | 19.9 | Cl 74% |
| 102 | 178.1 | 5.34 | A | Raman and infrared | 20.8 | Cl 63%, As 25% |
| 103 | 178.6 | 5.36 | A | Raman and infrared | 9.6 | Cl 81% |
| 104 | 181.4 | 5.44 | A | Raman and infrared | 25.4 | Cl 73% |
| 105 | 181.9 | 5.45 | A | Raman and infrared | 11.9 | Cl 84% |
| 106 | 183.0 | 5.48 | A | Raman and infrared | 24.2 | Cl 60%, As 26% |
| 107 | 184.6 | 5.54 | A | Raman and infrared | 25.6 | Cl 73%, As 16% |
| 108 | 185.3 | 5.55 | A | Raman and infrared | 6.7 | Cl 81% |
| 109 | 187.0 | 5.61 | A | Raman and infrared | 10.6 | Cl 89% |
| 110 | 188.1 | 5.64 | A | Raman and infrared | 12.0 | Cl 81% |
| 111 | 188.7 | 5.66 | A | Raman and infrared | 12.8 | Cl 88% |
| 112 | 189.5 | 5.68 | A | Raman and infrared | 9.6 | Cl 86% |
| 113 | 191.1 | 5.73 | A | Raman and infrared | 12.6 | Cl 85% |
| 114 | 192.4 | 5.77 | A | Raman and infrared | 11.6 | Cl 35%, As 32%, Mg 30% |
| 115 | 192.9 | 5.78 | A | Raman and infrared | 19.0 | Cl 80% |
| 116 | 193.8 | 5.81 | A | Raman and infrared | 13.3 | Cl 88% |
| 117 | 196.4 | 5.89 | A | Raman and infrared | 12.8 | Cl 86% |
| 118 | 200.1 | 6.00 | A | Raman and infrared | 12.6 | Cl 91% |
| 119 | 202.2 | 6.06 | A | Raman and infrared | 10.3 | Mg 49%, Cl 24%, As 24% |
| 120 | 202.7 | 6.08 | A | Raman and infrared | 15.8 | Cl 81% |
| 121 | 204.6 | 6.13 | A | Raman and infrared | 8.8 | Cl 85% |
| 122 | 206.9 | 6.20 | A | Raman and infrared | 6.9 | Cl 85% |
| 123 | 210.2 | 6.30 | A | Raman and infrared | 15.9 | Cl 66%, Mg 17% |
| 124 | 213.0 | 6.39 | A | Raman and infrared | 13.6 | Cl 42%, Mg 30%, As 23% |
| 125 | 215.9 | 6.47 | A | Raman and infrared | 5.5 | Cl 67%, Mg 18% |
| 126 | 217.8 | 6.53 | A | Raman and infrared | 7.5 | Mg 72% |
| 127 | 227.8 | 6.83 | A | Raman and infrared | 7.0 | Mg 62%, Cl 24% |
| 128 | 232.1 | 6.96 | A | Raman and infrared | 7.9 | Mg 75%, As 21% |
| 129 | 234.8 | 7.04 | A | Raman and infrared | 7.0 | Mg 60%, As 28% |
| 130 | 244.3 | 7.32 | A | Raman and infrared | 6.7 | Mg 71%, As 26% |
| 131 | 251.1 | 7.53 | A | Raman and infrared | 8.4 | Mg 71%, As 23% |
| 132 | 264.6 | 7.93 | A | Raman and infrared | 7.5 | Mg 73%, As 19% |
| 133 | 276.2 | 8.28 | A | Raman and infrared | 6.3 | Mg 76%, As 19% |
| 134 | 283.3 | 8.49 | A | Raman and infrared | 7.8 | Mg 74%, As 18% |
| 135 | 287.2 | 8.61 | A | Raman and infrared | 7.9 | Mg 76%, As 15% |
| 136 | 291.0 | 8.72 | A | Raman and infrared | 6.4 | Mg 74% |
| 137 | 302.8 | 9.08 | A | Raman and infrared | 6.7 | Mg 73% |
| 138 | 312.8 | 9.38 | A | Raman and infrared | 4.1 | Mg 49%, Be 27%, Cl 21% |
| 139 | 315.5 | 9.46 | A | Raman and infrared | 4.4 | Be 46%, Mg 35% |
| 140 | 324.2 | 9.72 | A | Raman and infrared | 7.3 | Mg 74% |
| 141 | 327.4 | 9.82 | A | Raman and infrared | 3.5 | Mg 76%, Cl 21% |
| 142 | 335.1 | 10.04 | A | Raman and infrared | 4.5 | Mg 75%, Cl 18% |
| 143 | 344.1 | 10.32 | A | Raman and infrared | 5.5 | Mg 72%, Cl 22% |
| 144 | 357.6 | 10.72 | A | Raman and infrared | 1.7 | Be 82% |
| 145 | 362.0 | 10.85 | A | Raman and infrared | 6.1 | Mg 68%, Cl 19% |
| 146 | 372.1 | 11.16 | A | Raman and infrared | 6.0 | Mg 75%, Cl 23% |
| 147 | 457.1 | 13.70 | A | Raman and infrared | 2.3 | Be 93%; stretches Be–As |
| 148 | 505.8 | 15.16 | A | Raman and infrared | 2.1 | Be 91%; stretches Be–As |
| 149 | 544.1 | 16.31 | A | Raman and infrared | 2.3 | Be 91%; stretches Be–As |
| 150 | 654.2 | 19.61 | A | Raman and infrared | 1.8 | Be 96%; stretches Be–As |

The eigenvectors of the lowest and highest modes follow, weighted by mass and of unit length, with one partner of any degenerate set:

| Atom | 29 cm⁻¹ (A) | 31 cm⁻¹ (A) | 32 cm⁻¹ (A) | 544 cm⁻¹ (A) | 654 cm⁻¹ (A) |
| --- | --- | --- | --- | --- | --- |
| Be1 | -0.030 -0.051 -0.019 | 0.008 0.003 -0.009 | -0.066 0.030 -0.002 | -0.163 0.676 0.269 | -0.251 -0.447 0.057 |
| Be2 | -0.001 -0.063 0.010 | 0.016 0.006 0.007 | -0.057 0.030 -0.002 | -0.261 0.448 0.300 | 0.365 0.751 -0.011 |
| Mg1 | -0.029 -0.078 0.043 | 0.029 0.010 0.000 | -0.100 0.048 -0.001 | -0.008 -0.021 -0.004 | -0.004 0.004 -0.003 |
| Mg2 | -0.033 -0.085 0.026 | 0.024 0.011 -0.001 | -0.106 0.030 -0.001 | 0.020 -0.027 -0.009 | 0.003 -0.001 0.005 |
| Mg3 | -0.057 -0.104 0.000 | 0.006 0.014 -0.015 | -0.117 0.045 -0.004 | 0.009 -0.066 -0.041 | -0.019 -0.006 0.013 |
| Mg4 | -0.047 -0.029 -0.037 | 0.012 -0.012 0.020 | -0.107 0.031 -0.011 | 0.006 0.005 0.035 | 0.016 -0.018 0.013 |
| Mg5 | 0.003 -0.104 -0.013 | 0.013 0.029 -0.013 | -0.082 0.027 0.011 | 0.014 -0.019 0.029 | -0.016 0.016 -0.009 |
| Mg6 | -0.012 -0.086 0.037 | 0.008 0.008 -0.001 | -0.124 0.036 -0.034 | -0.007 -0.020 -0.014 | 0.000 -0.011 -0.002 |
| Mg7 | -0.004 -0.089 -0.006 | 0.024 0.007 0.023 | -0.073 0.049 0.019 | -0.005 -0.075 -0.027 | 0.030 -0.008 -0.024 |
| Cl1 | -0.041 -0.121 0.011 | -0.062 0.018 0.010 | -0.088 -0.028 -0.030 | -0.001 0.005 0.004 | -0.004 0.005 -0.002 |
| Cl2 | -0.010 0.127 0.061 | 0.142 -0.008 -0.050 | 0.013 -0.020 0.008 | -0.001 0.008 0.004 | 0.002 -0.002 0.000 |
| Cl3 | -0.022 -0.005 -0.010 | -0.079 -0.008 0.005 | 0.113 -0.051 -0.006 | 0.000 0.001 0.001 | 0.000 0.001 0.000 |
| Cl4 | 0.028 0.083 -0.001 | 0.008 0.019 -0.032 | 0.089 -0.036 0.001 | 0.000 0.000 0.002 | 0.000 0.000 0.000 |
| Cl5 | 0.016 0.093 0.026 | 0.038 -0.027 -0.014 | 0.102 -0.009 0.003 | 0.000 0.001 0.001 | 0.000 0.000 0.000 |
| Cl6 | -0.024 -0.071 -0.041 | -0.140 -0.023 0.050 | -0.033 -0.040 0.026 | 0.000 -0.003 0.006 | 0.000 -0.002 0.003 |
| Cl7 | -0.028 0.056 -0.049 | 0.118 -0.019 0.007 | 0.000 0.034 -0.001 | 0.006 0.013 0.011 | -0.002 -0.001 0.005 |
| Cl8 | -0.028 -0.105 -0.029 | -0.070 -0.004 0.023 | -0.105 0.057 -0.019 | 0.006 0.011 0.015 | 0.002 0.003 -0.001 |
| Cl9 | -0.028 -0.035 0.029 | -0.124 -0.038 -0.008 | 0.051 -0.007 0.054 | -0.001 -0.001 0.000 | 0.000 -0.001 -0.001 |
| Cl10 | -0.037 0.079 -0.064 | 0.000 -0.011 0.017 | -0.057 0.006 0.006 | 0.002 -0.009 -0.020 | -0.003 0.003 -0.004 |
| Cl11 | 0.009 0.067 0.014 | 0.000 -0.051 0.026 | 0.087 -0.028 0.000 | 0.000 0.000 0.002 | 0.000 0.000 0.000 |
| Cl12 | 0.022 0.111 -0.002 | 0.113 -0.040 0.040 | 0.051 -0.016 -0.013 | 0.001 -0.001 0.001 | 0.000 0.001 0.000 |
| Cl13 | 0.026 0.107 -0.032 | 0.107 0.009 -0.037 | 0.057 0.000 0.024 | -0.001 -0.002 0.000 | 0.000 0.001 0.000 |
| Cl14 | 0.001 -0.023 0.009 | -0.111 0.029 -0.023 | 0.018 -0.047 -0.074 | 0.001 -0.001 0.001 | 0.000 0.000 -0.001 |
| Cl15 | 0.038 0.073 0.045 | 0.110 -0.006 0.008 | -0.069 0.016 0.003 | -0.002 0.003 -0.008 | 0.001 -0.001 0.004 |
| Cl16 | -0.011 -0.052 -0.026 | -0.130 0.029 0.014 | -0.053 0.046 -0.046 | 0.000 -0.002 0.006 | -0.001 -0.002 0.002 |
| Cl17 | 0.015 -0.132 -0.002 | -0.050 0.039 -0.024 | -0.001 0.024 0.028 | 0.000 -0.005 -0.017 | 0.004 -0.005 0.000 |
| Cl18 | 0.021 0.041 -0.024 | -0.012 0.031 -0.011 | 0.093 -0.035 0.017 | 0.000 0.000 0.002 | 0.000 0.000 0.000 |
| Cl19 | -0.003 0.026 -0.013 | -0.011 -0.037 0.035 | 0.082 -0.060 0.013 | 0.000 0.000 0.002 | 0.000 0.000 0.000 |
| Cl20 | 0.044 0.091 0.003 | 0.036 0.001 -0.022 | 0.109 -0.032 -0.014 | 0.000 0.001 0.000 | 0.000 0.000 0.000 |
| Cl21 | 0.068 0.075 0.022 | 0.118 -0.039 -0.013 | -0.007 0.020 -0.037 | -0.001 -0.003 0.007 | 0.002 0.000 -0.001 |
| Cl22 | 0.020 0.004 0.014 | -0.095 0.007 -0.036 | 0.120 -0.029 0.034 | 0.000 0.001 0.001 | 0.000 0.001 0.000 |
| Cl23 | 0.044 0.102 0.012 | 0.130 0.025 0.000 | 0.019 -0.015 0.031 | 0.000 -0.003 0.006 | -0.001 0.001 -0.002 |
| Cl24 | -0.021 -0.106 0.048 | -0.008 0.003 -0.009 | -0.297 0.036 -0.078 | 0.000 0.004 -0.003 | 0.000 0.004 -0.007 |
| As1 | -0.082 -0.137 -0.002 | 0.028 0.015 0.027 | -0.191 0.076 -0.014 | -0.034 -0.061 0.003 | 0.035 0.054 -0.010 |
| As2 | -0.038 -0.145 0.041 | 0.035 0.018 0.022 | -0.195 0.063 0.046 | 0.000 0.024 -0.003 | 0.000 -0.002 0.000 |
| As3 | 0.001 -0.182 0.011 | 0.028 0.020 0.006 | -0.156 0.083 -0.033 | -0.019 -0.042 -0.004 | -0.082 -0.120 0.017 |
| As4 | -0.141 -0.167 -0.131 | 0.053 0.012 0.035 | -0.186 0.071 -0.002 | 0.077 -0.118 -0.074 | 0.035 -0.045 -0.042 |
| As5 | -0.061 -0.093 0.035 | 0.031 0.008 -0.023 | -0.199 0.062 -0.047 | 0.005 0.017 0.000 | 0.000 0.007 0.000 |
| As6 | -0.013 -0.139 0.035 | 0.020 0.014 -0.049 | -0.130 0.085 0.048 | 0.095 -0.131 -0.079 | -0.033 0.008 0.027 |
| Ba1 | 0.062 0.196 0.008 | 0.155 -0.019 0.003 | 0.154 -0.065 0.024 | 0.000 0.002 -0.003 | 0.000 0.000 0.000 |
| Ba2 | -0.041 -0.063 -0.046 | -0.202 0.007 0.039 | 0.124 -0.115 0.073 | 0.000 -0.001 -0.003 | 0.000 -0.001 -0.001 |
| Ba3 | 0.024 0.285 0.015 | 0.228 -0.047 -0.024 | 0.137 0.020 -0.012 | 0.000 -0.003 0.002 | 0.000 0.000 -0.001 |
| Ba4 | -0.013 -0.320 -0.127 | -0.331 0.104 0.130 | -0.227 0.028 -0.056 | -0.003 0.009 -0.008 | 0.002 -0.003 0.002 |
| Ba5 | 0.033 0.090 0.046 | -0.103 -0.016 -0.048 | 0.245 -0.070 0.002 | 0.000 -0.001 -0.001 | 0.000 0.000 0.000 |
| Ba6 | -0.008 0.030 -0.016 | -0.141 -0.026 0.030 | 0.113 -0.083 -0.020 | 0.000 0.002 -0.002 | 0.000 0.001 0.000 |
| Ba7 | -0.075 -0.198 0.028 | -0.312 0.032 0.007 | -0.139 0.029 -0.025 | 0.001 0.010 -0.003 | 0.001 0.006 0.005 |
| Ba8 | 0.102 0.176 -0.074 | 0.378 -0.012 0.014 | 0.023 0.031 0.015 | 0.000 0.012 -0.002 | -0.001 -0.003 -0.003 |
| Ba9 | 0.036 0.146 -0.039 | 0.026 -0.008 -0.016 | 0.225 -0.072 0.024 | 0.000 0.000 -0.001 | 0.000 0.000 0.000 |
| Ba10 | 0.073 0.231 0.032 | 0.167 -0.041 -0.012 | 0.133 -0.043 0.000 | 0.000 -0.002 -0.003 | 0.000 0.001 0.000 |
| Ba11 | -0.034 -0.130 0.038 | -0.336 0.000 -0.075 | 0.275 -0.042 0.053 | 0.000 -0.002 0.001 | 0.000 -0.001 0.001 |
| Ba12 | 0.123 0.221 0.123 | 0.260 -0.018 -0.047 | -0.104 0.039 -0.034 | 0.002 0.001 -0.007 | -0.004 0.003 -0.005 |

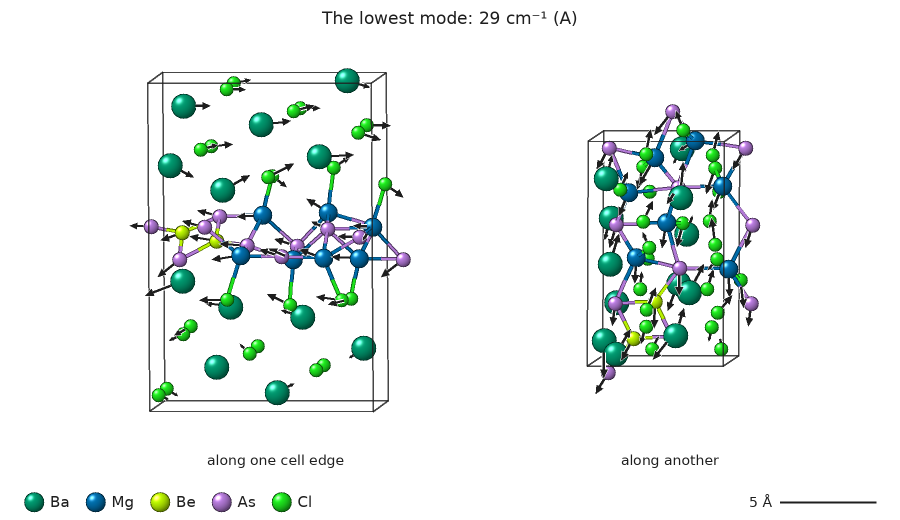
The lowest mode of polymorph F1 of Ba12Mg7Be2As6Cl24, at 29 cm⁻¹ (A). Its kinetic energy and motion: Ba 54%, Cl 21%, As 18%. The arrows give the atoms' displacements, much enlarged and seen along two edges of the cell. Those under 15% of the largest are left out.

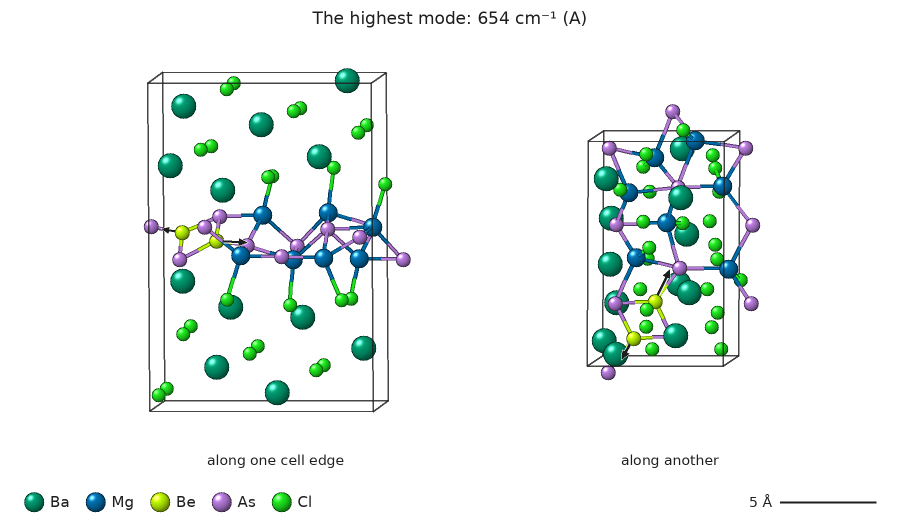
The highest mode of polymorph F1 of Ba12Mg7Be2As6Cl24, at 654 cm⁻¹ (A). Its kinetic energy and motion: Be 96%; stretches Be–As. The arrows give the atoms' displacements, much enlarged and seen along two edges of the cell. Those under 15% of the largest are left out.

### Convergence and error bars

To test the settings, a mode was frozen in, by 0.03 Å for the atom that moves most, in both senses. The table has its normal coordinate Q in Å √amu, and the returned forces projected on it, in eV/(Å √amu). The frequency is 521.47 times the root of (F₋ − F₊)/2Q.

| Mode | k-mesh | Cutoff (eV) | Q | F₊ | F₋ | cm⁻¹ |
| --- | --- | --- | --- | --- | --- | --- |
| 32 cm⁻¹ (A) | 3×2×2 | 500 | 0.57815 | -0.002137 | 0.002358 | 32.52 |
| 32 cm⁻¹ (A) | 5×3×2 | 500 | 0.57815 | -0.002158 | 0.002338 | 32.52 |
| 32 cm⁻¹ (A) | 3×2×2 | 650 | 0.57815 | -0.002143 | 0.002348 | 32.50 |
| 654 cm⁻¹ (A) | 3×2×2 | 500 | 0.10783 | -0.170592 | 0.169689 | 655.03 |
| 654 cm⁻¹ (A) | 5×3×2 | 500 | 0.10783 | -0.170979 | 0.169286 | 655.02 |
| 654 cm⁻¹ (A) | 3×2×2 | 650 | 0.10783 | -0.170552 | 0.169708 | 655.01 |

So the mode at 32 cm⁻¹ (A) moves by 0.00 for the finer mesh, 0.02 for the higher cutoff, 0.04 for freezing the mode in place of single atoms and 0.03 for the noise in the force constants, which add in quadrature to ±0.1 cm⁻¹.

So the mode at 654 cm⁻¹ (A) moves by 0.01 for the finer mesh, 0.02 for the higher cutoff, 0.79 for freezing the mode in place of single atoms and 0.01 for the noise in the force constants, which add in quadrature to ±0.8 cm⁻¹.

The error bars are numerical, and rounded up. They leave out the functional's own error, which is usually the larger, and all effects of temperature.

### Against the learned potential

The search for structures calculated the same modes in its learned interatomic potential, which is neither PET-MAD nor PET-OMat, and returned the frequencies in the last column.

| Place | DFT (cm⁻¹) | Potential (cm⁻¹) |
| --- | --- | --- |
| 1 | 29 | 14 |
| 2 | 31 | 29 |
| 3 | 32 | 31 |
| 4 | 34 | 34 |
| 5 | 39 | 37 |
| 6 | 41 | 40 |
| 7 | 42 | 44 |
| 8 | 45 | 45 |
| 9 | 47 | 48 |
| 10 | 50 | 51 |
| 11 | 51 | 52 |
| 12 | 54 | 52 |
| 13 | 54 | 55 |
| 14 | 55 | 55 |
| 15 | 56 | 56 |
| 16 | 56 | 57 |
| 17 | 58 | 59 |
| 18 | 59 | 60 |
| 19 | 62 | 63 |
| 20 | 63 | 64 |
| 21 | 65 | 66 |
| 22 | 66 | 67 |
| 23 | 66 | 68 |
| 24 | 67 | 68 |
| 25 | 70 | 72 |
| 26 | 71 | 72 |
| 27 | 72 | 73 |
| 28 | 73 | 74 |
| 29 | 73 | 74 |
| 30 | 74 | 75 |
| 31 | 76 | 77 |
| 32 | 78 | 80 |
| 33 | 82 | 83 |
| 34 | 84 | 85 |
| 35 | 84 | 86 |
| 36 | 86 | 88 |
| 37 | 89 | 89 |
| 38 | 92 | 92 |
| 39 | 93 | 94 |
| 40 | 96 | 97 |
| 41 | 97 | 98 |
| 42 | 98 | 99 |
| 43 | 99 | 100 |
| 44 | 100 | 101 |
| 45 | 102 | 103 |
| 46 | 103 | 105 |
| 47 | 104 | 106 |
| 48 | 106 | 107 |
| 49 | 107 | 108 |
| 50 | 108 | 110 |
| 51 | 110 | 111 |
| 52 | 111 | 112 |
| 53 | 112 | 114 |
| 54 | 113 | 115 |
| 55 | 115 | 116 |
| 56 | 116 | 117 |
| 57 | 116 | 118 |
| 58 | 118 | 120 |
| 59 | 120 | 121 |
| 60 | 121 | 122 |
| 61 | 122 | 124 |
| 62 | 123 | 125 |
| 63 | 124 | 126 |
| 64 | 126 | 128 |
| 65 | 127 | 128 |
| 66 | 129 | 130 |
| 67 | 129 | 131 |
| 68 | 131 | 132 |
| 69 | 131 | 134 |
| 70 | 133 | 136 |
| 71 | 134 | 136 |
| 72 | 137 | 138 |
| 73 | 138 | 140 |
| 74 | 138 | 140 |
| 75 | 141 | 143 |
| 76 | 141 | 144 |
| 77 | 142 | 145 |
| 78 | 143 | 145 |
| 79 | 145 | 148 |
| 80 | 146 | 148 |
| 81 | 147 | 149 |
| 82 | 147 | 150 |
| 83 | 150 | 152 |
| 84 | 151 | 154 |
| 85 | 153 | 157 |
| 86 | 156 | 159 |
| 87 | 158 | 160 |
| 88 | 158 | 161 |
| 89 | 160 | 163 |
| 90 | 161 | 165 |
| 91 | 163 | 165 |
| 92 | 163 | 166 |
| 93 | 165 | 167 |
| 94 | 166 | 168 |
| 95 | 167 | 169 |
| 96 | 167 | 170 |
| 97 | 170 | 172 |
| 98 | 171 | 174 |
| 99 | 172 | 176 |
| 100 | 174 | 177 |
| 101 | 175 | 178 |
| 102 | 178 | 181 |
| 103 | 179 | 182 |
| 104 | 181 | 184 |
| 105 | 182 | 185 |
| 106 | 183 | 185 |
| 107 | 185 | 187 |
| 108 | 185 | 188 |
| 109 | 187 | 189 |
| 110 | 188 | 191 |
| 111 | 189 | 191 |
| 112 | 189 | 192 |
| 113 | 191 | 193 |
| 114 | 192 | 194 |
| 115 | 193 | 196 |
| 116 | 194 | 196 |
| 117 | 196 | 199 |
| 118 | 200 | 202 |
| 119 | 202 | 204 |
| 120 | 203 | 205 |
| 121 | 205 | 207 |
| 122 | 207 | 209 |
| 123 | 210 | 212 |
| 124 | 213 | 216 |
| 125 | 216 | 220 |
| 126 | 218 | 221 |
| 127 | 228 | 231 |
| 128 | 232 | 236 |
| 129 | 235 | 239 |
| 130 | 244 | 249 |
| 131 | 251 | 255 |
| 132 | 265 | 269 |
| 133 | 276 | 280 |
| 134 | 283 | 289 |
| 135 | 287 | 292 |
| 136 | 291 | 295 |
| 137 | 303 | 305 |
| 138 | 313 | 317 |
| 139 | 316 | 320 |
| 140 | 324 | 329 |
| 141 | 327 | 333 |
| 142 | 335 | 342 |
| 143 | 344 | 351 |
| 144 | 358 | 360 |
| 145 | 362 | 366 |
| 146 | 372 | 382 |
| 147 | 457 | 457 |
| 148 | 506 | 512 |
| 149 | 544 | 549 |
| 150 | 654 | 657 |

Paired in order of frequency, the learned potential's 150 optical modes differ from DFT's by 3 cm⁻¹ in root mean square, and by 15 at most. Above 100 cm⁻¹ the potential is 1.5% higher at the median. Its lowest is 14 cm⁻¹ and its highest 657. Each method is on its own relaxed cell.

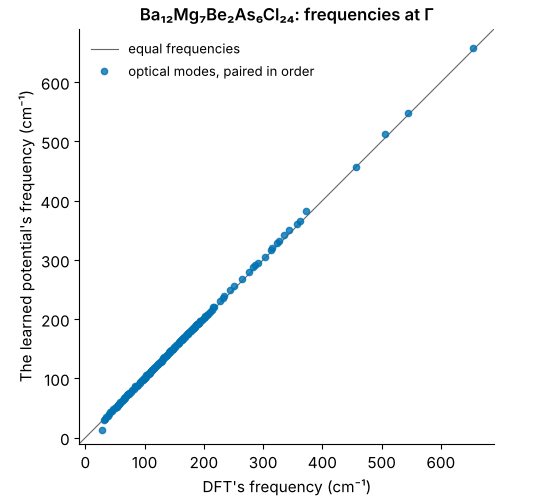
The optical frequencies at Γ of polymorph F1 of Ba12Mg7Be2As6Cl24, in the learned potential against DFT, paired in order of frequency and not by symmetry. An imaginary frequency is drawn as negative.

```
Our DFT code, r²SCAN+rVV10, a relaxation of the cell and the atoms: 51 atoms (P1 at rest), 3×2×2 k-points, 500 eV, 7 s on one NVIDIA H100 GPU
Our DFT code, r²SCAN+rVV10, the forces and stress at rest: 51 atoms (P1 at rest), 3×2×2 k-points, 500 eV, 4 s on one NVIDIA H100 GPU
Our DFT code, r²SCAN+rVV10, the forces of a displaced cell: 51 atoms (P1 at rest), 3×2×2 k-points, 500 eV, 4 s (median of 306 runs) on one NVIDIA H100 GPU
Our DFT code, r²SCAN+rVV10, the forces of a frozen mode: 51 atoms (P1 at rest), 3×2×2 k-points, 500 eV, 4 s (median of 4 runs) on one NVIDIA H100 GPU
Our DFT code, r²SCAN+rVV10, the forces of a frozen mode: 51 atoms (P1 at rest), 5×3×2 k-points, 500 eV, 6 s (median of 4 runs) on one NVIDIA H100 GPU
Our DFT code, r²SCAN+rVV10, the forces of a frozen mode: 51 atoms (P1 at rest), 3×2×2 k-points, 650 eV, 5 s (median of 4 runs) on one NVIDIA H100 GPU
```

### Limits

Only Γ was calculated, so these modes say nothing of distortions that enlarge the cell. They are harmonic, at 0 K.

## The vibrations under pressure: polymorph F1 of Ba12Mg7Be2As6Cl24

The state of this polymorph that was run is F1-1.

The modes are from r²SCAN+rVV10, in our DFT code.

Pressure shortens bonds and usually raises their frequencies, and a mode that falls instead may point to a coming distortion. The elastic constants and the atoms' shifts under strain, from strained cells, gave the cell and the atoms for a small pressure of each sign. Each of those cells then had its force constants calculated as the relaxed one had, by displacements of 0.015 Å in r²SCAN+rVV10, in our DFT code.

### The squeezed cell

Its vectors, as rows in Å, are:

```
 7.1120  -0.0022  -0.0008
 0.0841  11.7155   0.0048
 0.9768   0.1631  17.1894
```

It returned this stress in GPa, positive in tension:

```
-0.3699  -0.0002  -0.0003
-0.0002  -0.3712   0.0007
-0.0003   0.0007  -0.3716
```

So its pressure is +0.3707 GPa from the relaxed cell's 0.0003, at a volume -1.20% from it. The largest force left on an atom is 3.4 meV/Å. Its displaced cells returned these forces in eV/Å, with the shifts in Å:

```
at rest
Be1 0.00017 0.00067 -0.00004
Be2 -0.00137 0.00003 -0.00045
Mg1 -0.00041 -0.00132 -0.00059
Mg2 0.00092 -0.00064 -0.00045
Mg3 0.00003 0.00034 -0.00109
Mg4 -0.00065 0.00028 -0.00080
Mg5 0.00073 0.00017 -0.00012
Mg6 -0.00029 0.00058 -0.00044
Mg7 -0.00218 0.00004 0.00255
Cl1 0.00079 -0.00108 0.00156
Cl2 -0.00010 -0.00231 -0.00073
Cl3 0.00005 0.00020 -0.00038
Cl4 0.00019 -0.00033 -0.00019
Cl5 0.00012 0.00053 0.00129
Cl6 -0.00017 -0.00031 -0.00011
Cl7 0.00056 -0.00099 -0.00064
Cl8 0.00055 0.00201 0.00047
Cl9 0.00000 0.00023 0.00028
Cl10 0.00032 0.00098 -0.00056
Cl11 -0.00027 -0.00002 -0.00013
Cl12 -0.00022 -0.00022 -0.00004
Cl13 -0.00021 -0.00004 0.00037
Cl14 -0.00002 0.00067 -0.00020
Cl15 -0.00028 0.00126 0.00012
Cl16 0.00003 0.00000 0.00000
Cl17 0.00003 -0.00091 0.00058
Cl18 0.00012 -0.00025 -0.00033
Cl19 -0.00011 -0.00048 -0.00037
Cl20 -0.00030 0.00062 -0.00032
Cl21 -0.00019 -0.00019 -0.00008
Cl22 -0.00014 0.00012 0.00055
Cl23 0.00020 -0.00084 0.00013
Cl24 -0.00045 -0.00041 0.00025
As1 0.00060 -0.00073 0.00019
As2 0.00097 0.00052 -0.00006
As3 0.00040 0.00006 0.00035
As4 -0.00056 -0.00004 0.00114
As5 -0.00005 0.00043 -0.00153
As6 0.00181 -0.00073 -0.00104
Ba1 -0.00011 0.00101 0.00069
Ba2 -0.00153 0.00036 -0.00083
Ba3 0.00093 -0.00027 0.00204
Ba4 0.00081 0.00039 -0.00018
Ba5 0.00012 -0.00001 -0.00035
Ba6 -0.00004 0.00020 0.00001
Ba7 0.00049 -0.00019 0.00045
Ba8 0.00047 0.00074 -0.00036
Ba9 0.00010 -0.00112 0.00058
Ba10 -0.00003 0.00038 0.00005
Ba11 -0.00093 -0.00073 -0.00066
Ba12 -0.00088 0.00136 -0.00057

Be1 moved by 0.01500 0.00000 0.00000
Be1 -0.10601 -0.01778 0.02508
Be2 -0.00105 0.02200 -0.00002
Mg1 -0.00479 0.00095 -0.00123
Mg2 0.00513 -0.00054 0.00117
Mg3 -0.00561 -0.00826 -0.00112
Mg4 0.00745 -0.00318 0.00216
Mg5 0.00425 0.00030 0.00024
Mg6 -0.00166 0.00070 -0.00100
Mg7 -0.00497 -0.00142 0.00384
Cl1 -0.00036 -0.00022 0.00040
Cl2 -0.00062 -0.00217 -0.00041
Cl3 0.00012 0.00029 -0.00018
Cl4 0.00024 -0.00041 0.00022
Cl5 0.00009 0.00055 0.00162
Cl6 0.00070 -0.00040 0.00110
Cl7 0.00176 0.00003 -0.00007
Cl8 0.00199 0.00364 0.00019
Cl9 -0.00024 -0.00007 0.00058
Cl10 -0.00100 0.00150 -0.00204
Cl11 -0.00032 -0.00012 0.00028
Cl12 0.00000 -0.00016 0.00032
Cl13 -0.00044 0.00004 0.00063
Cl14 0.00022 0.00034 0.00013
Cl15 0.00073 0.00058 0.00177
Cl16 -0.00085 -0.00007 0.00103
Cl17 -0.00047 -0.00142 -0.00073
Cl18 0.00010 -0.00015 0.00013
Cl19 -0.00009 -0.00037 0.00008
Cl20 -0.00025 0.00062 0.00010
Cl21 -0.00061 -0.00020 0.00023
Cl22 -0.00023 0.00022 0.00069
Cl23 0.00076 -0.00088 0.00050
Cl24 -0.00032 -0.00074 0.00000
As1 0.02973 0.02702 -0.00277
As2 0.00120 -0.00099 -0.00192
As3 0.00215 -0.00287 -0.00114
As4 0.04499 0.00072 -0.02345
As5 0.00130 0.00277 -0.00268
As6 0.02217 -0.02468 -0.01027
Ba1 -0.00013 0.00110 0.00003
Ba2 -0.00144 -0.00069 -0.00187
Ba3 0.00087 -0.00076 0.00191
Ba4 0.00665 0.00013 0.01263
Ba5 0.00011 0.00014 -0.00100
Ba6 -0.00008 0.00062 -0.00102
Ba7 0.00072 0.00302 -0.00120
Ba8 -0.00105 0.00068 -0.00265
Ba9 0.00012 -0.00133 -0.00013
Ba10 0.00004 0.00045 -0.00100
Ba11 -0.00089 -0.00085 0.00009
Ba12 -0.00014 0.00233 0.00074

Be1 moved by -0.01500 0.00000 0.00000
Be1 0.10419 0.01960 -0.02315
Be2 -0.00172 -0.02161 -0.00095
Mg1 0.00395 -0.00360 0.00005
Mg2 -0.00330 -0.00073 -0.00204
Mg3 0.00561 0.00893 -0.00104
Mg4 -0.00870 0.00370 -0.00375
Mg5 -0.00276 0.00003 -0.00048
Mg6 0.00107 0.00048 0.00011
Mg7 0.00057 0.00151 0.00127
Cl1 0.00194 -0.00194 0.00271
Cl2 0.00040 -0.00244 -0.00103
Cl3 -0.00002 0.00010 -0.00058
Cl4 0.00014 -0.00024 -0.00060
Cl5 0.00016 0.00052 0.00095
Cl6 -0.00103 -0.00021 -0.00131
Cl7 -0.00065 -0.00202 -0.00121
Cl8 -0.00087 0.00039 0.00078
Cl9 0.00023 0.00054 -0.00001
Cl10 0.00164 0.00047 0.00090
Cl11 -0.00022 0.00007 -0.00055
Cl12 -0.00044 -0.00029 -0.00041
Cl13 0.00002 -0.00013 0.00012
Cl14 -0.00026 0.00101 -0.00053
Cl15 -0.00129 0.00195 -0.00154
Cl16 0.00093 0.00007 -0.00106
Cl17 0.00053 -0.00038 0.00189
Cl18 0.00013 -0.00036 -0.00078
Cl19 -0.00014 -0.00059 -0.00082
Cl20 -0.00035 0.00063 -0.00073
Cl21 0.00022 -0.00019 -0.00038
Cl22 -0.00005 0.00002 0.00041
Cl23 -0.00036 -0.00081 -0.00024
Cl24 -0.00057 -0.00009 0.00050
As1 -0.02918 -0.02999 0.00330
As2 0.00075 0.00203 0.00178
As3 -0.00138 0.00294 0.00184
As4 -0.04333 -0.00056 0.02364
As5 -0.00146 -0.00191 -0.00039
As6 -0.01841 0.02372 0.00837
Ba1 -0.00009 0.00091 0.00134
Ba2 -0.00161 0.00141 0.00020
Ba3 0.00099 0.00022 0.00216
Ba4 -0.00510 0.00066 -0.01313
Ba5 0.00012 -0.00016 0.00031
Ba6 0.00000 -0.00021 0.00104
Ba7 0.00029 -0.00341 0.00208
Ba8 0.00201 0.00082 0.00187
Ba9 0.00008 -0.00092 0.00128
Ba10 -0.00010 0.00030 0.00110
Ba11 -0.00098 -0.00062 -0.00142
Ba12 -0.00159 0.00040 -0.00186

Be1 moved by 0.00011 0.01500 0.00001
Be1 -0.01765 -0.14429 -0.00984
Be2 0.02094 0.02534 -0.00888
Mg1 -0.00148 0.00417 -0.00090
Mg2 0.00131 0.00465 0.00167
Mg3 -0.00815 0.01001 0.00779
Mg4 0.00385 -0.00317 -0.00118
Mg5 -0.00094 0.00513 -0.00390
Mg6 -0.00029 0.00297 0.00001
Mg7 -0.00052 0.00644 0.00183
Cl1 -0.00045 -0.00083 -0.00011
Cl2 0.00031 -0.00411 -0.00164
Cl3 0.00005 0.00004 -0.00059
Cl4 0.00022 -0.00035 -0.00054
Cl5 0.00016 0.00023 0.00116
Cl6 0.00001 -0.00003 -0.00040
Cl7 0.00002 -0.00291 -0.00137
Cl8 0.00115 0.00162 -0.00106
Cl9 0.00012 0.00016 0.00032
Cl10 -0.00072 0.00266 0.00034
Cl11 -0.00030 -0.00004 -0.00048
Cl12 -0.00016 -0.00002 0.00014
Cl13 -0.00027 0.00020 0.00060
Cl14 -0.00015 0.00064 -0.00028
Cl15 0.00052 -0.00002 0.00245
Cl16 -0.00021 0.00020 -0.00053
Cl17 0.00046 -0.00111 0.00276
Cl18 0.00011 -0.00011 -0.00058
Cl19 -0.00012 -0.00035 -0.00064
Cl20 -0.00032 0.00029 -0.00034
Cl21 -0.00004 0.00064 -0.00134
Cl22 -0.00013 -0.00004 0.00035
Cl23 0.00021 0.00007 -0.00111
Cl24 -0.00039 -0.00100 0.00055
As1 0.02647 0.04405 -0.00693
As2 0.00090 -0.00430 0.00021
As3 -0.00116 -0.00176 0.00279
As4 -0.00006 0.01335 -0.00259
As5 -0.00189 -0.00183 -0.00176
As6 -0.01973 0.05178 0.01983
Ba1 -0.00015 0.00018 0.00138
Ba2 -0.00154 0.00018 -0.00021
Ba3 0.00080 0.00111 0.00118
Ba4 0.00113 -0.00520 0.00223
Ba5 0.00008 0.00029 -0.00008
Ba6 -0.00004 -0.00016 0.00044
Ba7 0.00087 -0.00143 0.00023
Ba8 0.00066 -0.00475 -0.00411
Ba9 0.00012 -0.00104 0.00063
Ba10 0.00006 0.00126 0.00138
Ba11 -0.00090 0.00015 -0.00068
Ba12 -0.00273 0.00104 0.00178

Be1 moved by -0.00011 -0.01500 -0.00001
Be1 0.02131 0.14402 0.00804
Be2 -0.02279 -0.02395 0.00772
Mg1 0.00062 -0.00687 -0.00030
Mg2 0.00053 -0.00597 -0.00250
Mg3 0.00838 -0.00975 -0.01025
Mg4 -0.00518 0.00372 -0.00041
Mg5 0.00242 -0.00475 0.00371
Mg6 -0.00030 -0.00180 -0.00090
Mg7 -0.00391 -0.00629 0.00331
Cl1 0.00203 -0.00131 0.00323
Cl2 -0.00053 -0.00049 0.00021
Cl3 0.00006 0.00035 -0.00017
Cl4 0.00015 -0.00031 0.00016
Cl5 0.00008 0.00084 0.00142
Cl6 -0.00036 -0.00059 0.00018
Cl7 0.00111 0.00093 0.00010
Cl8 -0.00004 0.00240 0.00201
Cl9 -0.00012 0.00030 0.00024
Cl10 0.00139 -0.00070 -0.00148
Cl11 -0.00024 -0.00001 0.00021
Cl12 -0.00028 -0.00043 -0.00023
Cl13 -0.00015 -0.00028 0.00014
Cl14 0.00011 0.00071 -0.00012
Cl15 -0.00108 0.00256 -0.00222
Cl16 0.00028 -0.00021 0.00052
Cl17 -0.00041 -0.00071 -0.00159
Cl18 0.00012 -0.00040 -0.00008
Cl19 -0.00011 -0.00062 -0.00010
Cl20 -0.00027 0.00095 -0.00029
Cl21 -0.00034 -0.00103 0.00116
Cl22 -0.00014 0.00028 0.00074
Cl23 0.00019 -0.00176 0.00135
Cl24 -0.00050 0.00017 -0.00006
As1 -0.02752 -0.04801 0.00762
As2 0.00106 0.00533 -0.00038
As3 0.00194 0.00184 -0.00208
As4 -0.00164 -0.01338 0.00530
As5 0.00175 0.00270 -0.00131
As6 0.02180 -0.05015 -0.02054
Ba1 -0.00007 0.00183 0.00001
Ba2 -0.00152 0.00054 -0.00146
Ba3 0.00106 -0.00166 0.00289
Ba4 0.00059 0.00600 -0.00247
Ba5 0.00015 -0.00032 -0.00062
Ba6 -0.00003 0.00057 -0.00041
Ba7 0.00011 0.00105 0.00065
Ba8 0.00030 0.00626 0.00335
Ba9 0.00009 -0.00121 0.00053
Ba10 -0.00011 -0.00049 -0.00128
Ba11 -0.00097 -0.00163 -0.00064
Ba12 0.00098 0.00171 -0.00292

Be1 moved by 0.00085 0.00014 0.01498
Be1 0.01779 -0.01097 -0.07733
Be2 -0.00057 -0.00659 -0.00501
Mg1 -0.00107 -0.00031 0.00067
Mg2 -0.00091 -0.00155 0.00050
Mg3 -0.00037 0.00840 0.00029
Mg4 -0.00101 0.00299 -0.00362
Mg5 -0.00187 0.00066 -0.00293
Mg6 0.00060 0.00089 -0.00019
Mg7 -0.00018 0.00095 0.00507
Cl1 0.00142 -0.00152 0.00276
Cl2 -0.00017 -0.00228 -0.00079
Cl3 0.00003 0.00014 -0.00043
Cl4 0.00017 -0.00033 -0.00030
Cl5 0.00013 0.00052 0.00128
Cl6 0.00005 -0.00005 -0.00105
Cl7 0.00059 -0.00097 -0.00070
Cl8 0.00001 0.00078 0.00008
Cl9 0.00009 0.00031 0.00030
Cl10 -0.00029 0.00097 0.00092
Cl11 -0.00025 -0.00003 -0.00024
Cl12 -0.00030 -0.00008 -0.00022
Cl13 -0.00010 0.00011 0.00018
Cl14 -0.00008 0.00078 -0.00021
Cl15 0.00035 0.00110 0.00086
Cl16 -0.00024 0.00003 -0.00011
Cl17 0.00036 -0.00036 0.00176
Cl18 0.00013 -0.00029 -0.00048
Cl19 -0.00012 -0.00050 -0.00049
Cl20 -0.00030 0.00059 -0.00030
Cl21 -0.00013 -0.00044 -0.00036
Cl22 -0.00010 0.00008 0.00058
Cl23 0.00011 -0.00104 -0.00012
Cl24 -0.00048 -0.00042 0.00032
As1 0.00207 -0.00680 0.00941
As2 0.00104 -0.00160 0.00034
As3 0.00014 0.00169 0.00103
As4 -0.01923 -0.00342 0.02686
As5 0.00049 -0.00086 -0.00195
As6 -0.00517 0.01969 0.01568
Ba1 -0.00013 0.00094 0.00096
Ba2 -0.00178 0.00069 -0.00064
Ba3 0.00096 -0.00028 0.00173
Ba4 0.01203 0.00186 0.01523
Ba5 0.00009 0.00000 -0.00030
Ba6 0.00007 0.00000 0.00029
Ba7 0.00032 -0.00132 0.00115
Ba8 -0.00193 -0.00228 0.01017
Ba9 0.00014 -0.00113 0.00068
Ba10 -0.00003 0.00055 0.00005
Ba11 -0.00085 -0.00065 -0.00118
Ba12 -0.00149 0.00136 -0.00020

Be1 moved by -0.00085 -0.00014 -0.01498
Be1 -0.01802 0.01199 0.07781
Be2 -0.00230 0.00644 0.00420
Mg1 0.00023 -0.00233 -0.00188
Mg2 0.00274 0.00026 -0.00137
Mg3 0.00045 -0.00779 -0.00243
Mg4 -0.00027 -0.00247 0.00198
Mg5 0.00333 -0.00031 0.00273
Mg6 -0.00118 0.00028 -0.00069
Mg7 -0.00420 -0.00085 0.00004
Cl1 0.00017 -0.00063 0.00035
Cl2 -0.00004 -0.00233 -0.00065
Cl3 0.00008 0.00026 -0.00034
Cl4 0.00021 -0.00033 -0.00008
Cl5 0.00011 0.00055 0.00129
Cl6 -0.00040 -0.00057 0.00084
Cl7 0.00053 -0.00102 -0.00057
Cl8 0.00109 0.00323 0.00086
Cl9 -0.00009 0.00015 0.00026
Cl10 0.00092 0.00100 -0.00206
Cl11 -0.00029 -0.00002 -0.00003
Cl12 -0.00013 -0.00036 0.00013
Cl13 -0.00031 -0.00019 0.00056
Cl14 0.00004 0.00056 -0.00020
Cl15 -0.00091 0.00143 -0.00062
Cl16 0.00031 -0.00004 0.00010
Cl17 -0.00030 -0.00146 -0.00058
Cl18 0.00010 -0.00021 -0.00018
Cl19 -0.00011 -0.00046 -0.00026
Cl20 -0.00030 0.00065 -0.00034
Cl21 -0.00025 0.00004 0.00018
Cl22 -0.00018 0.00016 0.00051
Cl23 0.00029 -0.00065 0.00038
Cl24 -0.00041 -0.00041 0.00018
As1 -0.00059 0.00574 -0.00915
As2 0.00091 0.00261 -0.00050
As3 0.00066 -0.00160 -0.00032
As4 0.01909 0.00340 -0.02500
As5 -0.00061 0.00173 -0.00111
As6 0.00863 -0.02088 -0.01794
Ba1 -0.00010 0.00108 0.00042
Ba2 -0.00128 0.00002 -0.00102
Ba3 0.00090 -0.00027 0.00234
Ba4 -0.01075 -0.00110 -0.01589
Ba5 0.00014 -0.00003 -0.00039
Ba6 -0.00014 0.00041 -0.00026
Ba7 0.00067 0.00094 -0.00025
Ba8 0.00280 0.00368 -0.01056
Ba9 0.00007 -0.00112 0.00048
Ba10 -0.00003 0.00022 0.00005
Ba11 -0.00102 -0.00082 -0.00014
Ba12 -0.00025 0.00140 -0.00094

Be2 moved by 0.01500 0.00000 0.00000
Be1 0.00050 0.02235 0.00065
Be2 -0.10895 -0.03563 0.02519
Mg1 -0.00158 -0.00102 -0.00058
Mg2 0.00278 0.00010 -0.00017
Mg3 -0.00157 -0.00095 0.00025
Mg4 0.00224 0.00061 -0.00043
Mg5 0.00800 -0.00280 0.00251
Mg6 -0.00279 0.00359 -0.00103
Mg7 -0.00852 -0.00807 0.00260
Cl1 0.00047 -0.00144 0.00122
Cl2 -0.00069 -0.00159 -0.00070
Cl3 0.00009 0.00018 0.00004
Cl4 0.00022 -0.00021 0.00027
Cl5 0.00006 0.00059 0.00151
Cl6 0.00041 -0.00028 0.00018
Cl7 0.00157 0.00007 -0.00160
Cl8 0.00180 0.00346 0.00138
Cl9 -0.00027 0.00031 0.00060
Cl10 -0.00006 0.00036 -0.00155
Cl11 -0.00030 0.00007 0.00029
Cl12 0.00000 -0.00053 0.00040
Cl13 -0.00044 -0.00036 0.00071
Cl14 0.00023 0.00068 0.00021
Cl15 -0.00008 0.00089 -0.00012
Cl16 -0.00036 0.00020 0.00013
Cl17 -0.00112 -0.00037 -0.00061
Cl18 0.00008 -0.00032 0.00008
Cl19 -0.00008 -0.00055 0.00002
Cl20 -0.00023 0.00067 -0.00014
Cl21 -0.00103 -0.00017 0.00107
Cl22 -0.00020 0.00008 0.00090
Cl23 0.00078 -0.00083 0.00097
Cl24 -0.00034 -0.00162 0.00242
As1 0.00152 -0.00337 -0.00115
As2 0.00251 0.00159 -0.00111
As3 0.04168 0.04278 -0.00364
As4 0.01822 -0.02180 -0.00935
As5 -0.00018 -0.00037 -0.00294
As6 0.04169 -0.00139 -0.01965
Ba1 -0.00004 0.00130 -0.00030
Ba2 -0.00132 0.00050 -0.00176
Ba3 0.00104 -0.00029 0.00262
Ba4 0.00095 0.00190 0.00199
Ba5 0.00015 -0.00017 -0.00112
Ba6 -0.00009 0.00020 -0.00066
Ba7 -0.00028 -0.00050 -0.00253
Ba8 -0.00005 0.00364 -0.00195
Ba9 0.00009 -0.00095 -0.00013
Ba10 -0.00018 -0.00049 -0.00081
Ba11 -0.00090 -0.00112 -0.00078
Ba12 0.00453 0.00107 0.00660

Be2 moved by -0.01500 0.00000 0.00000
Be1 -0.00016 -0.02135 -0.00064
Be2 0.10848 0.03451 -0.02788
Mg1 0.00077 -0.00162 -0.00059
Mg2 -0.00097 -0.00139 -0.00073
Mg3 0.00168 0.00162 -0.00243
Mg4 -0.00355 -0.00003 -0.00116
Mg5 -0.00656 0.00318 -0.00275
Mg6 0.00227 -0.00241 0.00013
Mg7 0.00422 0.00813 0.00249
Cl1 0.00113 -0.00072 0.00189
Cl2 0.00049 -0.00302 -0.00075
Cl3 0.00001 0.00022 -0.00080
Cl4 0.00016 -0.00045 -0.00065
Cl5 0.00019 0.00048 0.00106
Cl6 -0.00076 -0.00034 -0.00039
Cl7 -0.00047 -0.00206 0.00030
Cl8 -0.00070 0.00056 -0.00042
Cl9 0.00026 0.00016 -0.00004
Cl10 0.00070 0.00159 0.00043
Cl11 -0.00025 -0.00012 -0.00056
Cl12 -0.00044 0.00008 -0.00048
Cl13 0.00002 0.00028 0.00004
Cl14 -0.00027 0.00066 -0.00061
Cl15 -0.00048 0.00164 0.00035
Cl16 0.00043 -0.00020 -0.00014
Cl17 0.00117 -0.00144 0.00178
Cl18 0.00015 -0.00018 -0.00073
Cl19 -0.00015 -0.00041 -0.00076
Cl20 -0.00036 0.00058 -0.00050
Cl21 0.00065 -0.00022 -0.00122
Cl22 -0.00007 0.00016 0.00020
Cl23 -0.00040 -0.00086 -0.00071
Cl24 -0.00057 0.00079 -0.00193
As1 -0.00029 0.00195 0.00152
As2 -0.00052 -0.00059 0.00100
As3 -0.04015 -0.04070 0.00416
As4 -0.01958 0.02146 0.01151
As5 0.00007 0.00123 -0.00012
As6 -0.04102 -0.00025 0.01948
Ba1 -0.00018 0.00071 0.00167
Ba2 -0.00174 0.00022 0.00010
Ba3 0.00082 -0.00024 0.00146
Ba4 0.00064 -0.00113 -0.00237
Ba5 0.00008 0.00014 0.00042
Ba6 0.00002 0.00021 0.00068
Ba7 0.00124 0.00011 0.00346
Ba8 0.00097 -0.00214 0.00122
Ba9 0.00011 -0.00129 0.00128
Ba10 0.00012 0.00125 0.00092
Ba11 -0.00097 -0.00035 -0.00056
Ba12 -0.00624 0.00165 -0.00764

Be2 moved by 0.00011 0.01500 0.00001
Be1 0.02154 0.02465 -0.00791
Be2 -0.03923 -0.16858 -0.01310
Mg1 0.00000 0.00059 -0.00046
Mg2 0.00029 0.00197 -0.00032
Mg3 0.00180 0.00571 -0.00136
Mg4 -0.00339 0.00390 -0.00494
Mg5 0.00563 -0.00170 -0.00008
Mg6 -0.00039 0.00645 0.00046
Mg7 -0.01039 0.01099 0.01129
Cl1 0.00151 -0.00301 0.00107
Cl2 -0.00060 -0.00242 -0.00108
Cl3 0.00002 -0.00012 -0.00046
Cl4 0.00018 -0.00020 -0.00040
Cl5 0.00013 0.00038 0.00119
Cl6 -0.00022 0.00066 -0.00141
Cl7 0.00106 -0.00172 -0.00245
Cl8 -0.00019 0.00021 -0.00039
Cl9 -0.00012 0.00035 0.00055
Cl10 0.00096 0.00109 0.00156
Cl11 -0.00025 0.00012 -0.00031
Cl12 -0.00034 -0.00022 -0.00009
Cl13 -0.00011 -0.00005 0.00045
Cl14 0.00010 0.00074 0.00013
Cl15 -0.00021 0.00083 0.00052
Cl16 0.00013 0.00090 -0.00120
Cl17 -0.00132 0.00057 0.00162
Cl18 0.00007 -0.00025 -0.00064
Cl19 -0.00008 -0.00049 -0.00067
Cl20 -0.00030 0.00045 -0.00047
Cl21 -0.00064 0.00018 -0.00064
Cl22 -0.00011 -0.00021 0.00052
Cl23 0.00043 -0.00049 -0.00004
Cl24 -0.00041 -0.00221 0.00246
As1 -0.00110 -0.00312 0.00182
As2 0.00055 -0.00240 0.00010
As3 0.04228 0.07024 -0.00754
As4 -0.01916 0.05182 0.02472
As5 -0.00089 -0.00312 -0.00146
As6 0.00262 0.01376 -0.00465
Ba1 -0.00016 0.00062 0.00103
Ba2 -0.00158 0.00125 0.00055
Ba3 0.00098 0.00063 0.00181
Ba4 -0.00009 -0.00090 0.00164
Ba5 0.00011 0.00013 -0.00042
Ba6 -0.00002 -0.00064 0.00059
Ba7 0.00054 -0.00526 -0.00373
Ba8 0.00109 -0.00033 -0.00064
Ba9 0.00009 -0.00084 0.00075
Ba10 -0.00012 0.00031 0.00059
Ba11 -0.00077 0.00055 -0.00124
Ba12 0.00005 -0.00173 0.00273

Be2 moved by -0.00011 -0.01500 -0.00001
Be1 -0.02210 -0.02465 0.00808
Be2 0.03256 0.16962 0.01411
Mg1 -0.00080 -0.00323 -0.00072
Mg2 0.00153 -0.00325 -0.00058
Mg3 -0.00166 -0.00508 -0.00087
Mg4 0.00208 -0.00338 0.00332
Mg5 -0.00413 0.00209 -0.00016
Mg6 -0.00014 -0.00520 -0.00135
Mg7 0.00585 -0.01048 -0.00587
Cl1 0.00008 0.00084 0.00203
Cl2 0.00040 -0.00220 -0.00037
Cl3 0.00008 0.00052 -0.00030
Cl4 0.00019 -0.00046 0.00003
Cl5 0.00011 0.00068 0.00139
Cl6 -0.00012 -0.00127 0.00121
Cl7 0.00006 -0.00027 0.00117
Cl8 0.00128 0.00378 0.00131
Cl9 0.00011 0.00011 0.00002
Cl10 -0.00030 0.00089 -0.00268
Cl11 -0.00029 -0.00017 0.00005
Cl12 -0.00009 -0.00023 0.00000
Cl13 -0.00031 -0.00003 0.00030
Cl14 -0.00014 0.00060 -0.00052
Cl15 -0.00036 0.00170 -0.00029
Cl16 -0.00007 -0.00090 0.00120
Cl17 0.00134 -0.00238 -0.00044
Cl18 0.00016 -0.00025 -0.00001
Cl19 -0.00015 -0.00047 -0.00007
Cl20 -0.00029 0.00079 -0.00017
Cl21 0.00025 -0.00057 0.00048
Cl22 -0.00016 0.00045 0.00058
Cl23 -0.00003 -0.00120 0.00030
Cl24 -0.00049 0.00136 -0.00196
As1 0.00230 0.00170 -0.00144
As2 0.00142 0.00343 -0.00023
As3 -0.03847 -0.06698 0.00787
As4 0.01940 -0.05504 -0.02409
As5 0.00078 0.00398 -0.00156
As6 0.00154 -0.01526 0.00220
Ba1 -0.00007 0.00139 0.00034
Ba2 -0.00148 -0.00054 -0.00220
Ba3 0.00088 -0.00116 0.00225
Ba4 0.00171 0.00166 -0.00198
Ba5 0.00012 -0.00015 -0.00028
Ba6 -0.00005 0.00105 -0.00057
Ba7 0.00042 0.00486 0.00466
Ba8 -0.00015 0.00181 -0.00009
Ba9 0.00011 -0.00140 0.00040
Ba10 0.00007 0.00045 -0.00049
Ba11 -0.00110 -0.00200 -0.00008
Ba12 -0.00187 0.00441 -0.00391

Be2 moved by 0.00085 0.00014 0.01498
Be1 0.00091 -0.00604 -0.00466
Be2 0.01884 -0.01694 -0.06862
Mg1 0.00070 -0.00095 -0.00049
Mg2 -0.00028 -0.00008 0.00012
Mg3 0.00218 0.00098 0.00146
Mg4 -0.00289 -0.00059 -0.00385
Mg5 0.00029 0.00293 -0.00109
Mg6 -0.00081 0.00212 0.00171
Mg7 -0.00291 0.00866 0.00446
Cl1 0.00085 -0.00113 0.00128
Cl2 -0.00001 -0.00278 -0.00061
Cl3 0.00006 0.00016 -0.00033
Cl4 0.00018 -0.00033 -0.00022
Cl5 0.00014 0.00050 0.00133
Cl6 -0.00020 -0.00053 -0.00030
Cl7 0.00005 -0.00186 -0.00066
Cl8 0.00059 0.00205 0.00034
Cl9 0.00003 0.00031 0.00025
Cl10 0.00065 0.00141 0.00041
Cl11 -0.00026 -0.00004 -0.00021
Cl12 -0.00026 -0.00014 -0.00005
Cl13 -0.00013 0.00003 0.00037
Cl14 -0.00011 0.00082 -0.00030
Cl15 -0.00038 0.00124 0.00027
Cl16 0.00005 -0.00020 -0.00013
Cl17 -0.00065 -0.00065 0.00201
Cl18 0.00012 -0.00027 -0.00038
Cl19 -0.00013 -0.00049 -0.00042
Cl20 -0.00032 0.00059 -0.00029
Cl21 -0.00026 -0.00023 0.00009
Cl22 -0.00015 0.00007 0.00060
Cl23 0.00025 -0.00069 -0.00043
Cl24 -0.00002 -0.00120 0.00172
As1 0.00024 0.00003 0.00078
As2 0.00142 -0.00091 -0.00016
As3 0.00232 -0.00623 0.00768
As4 -0.00810 0.02453 0.02055
As5 -0.00046 -0.00254 -0.00099
As6 -0.01379 -0.00263 0.02030
Ba1 -0.00001 0.00090 0.00080
Ba2 -0.00154 0.00054 -0.00091
Ba3 0.00092 -0.00021 0.00149
Ba4 0.00103 0.00046 0.00007
Ba5 0.00012 -0.00004 -0.00039
Ba6 -0.00002 0.00011 0.00014
Ba7 -0.00281 -0.00358 0.00949
Ba8 0.00033 -0.00013 0.00024
Ba9 0.00010 -0.00110 0.00054
Ba10 -0.00015 0.00055 0.00016
Ba11 -0.00086 -0.00070 -0.00094
Ba12 0.00516 0.00423 0.00777

Be2 moved by -0.00085 -0.00014 -0.01498
Be1 -0.00047 0.00758 0.00451
Be2 -0.02109 0.01770 0.06762
Mg1 -0.00152 -0.00170 -0.00069
Mg2 0.00211 -0.00121 -0.00102
Mg3 -0.00208 -0.00032 -0.00366
Mg4 0.00161 0.00114 0.00223
Mg5 0.00117 -0.00256 0.00089
Mg6 0.00025 -0.00093 -0.00259
Mg7 -0.00149 -0.00849 0.00062
Cl1 0.00074 -0.00104 0.00183
Cl2 -0.00019 -0.00185 -0.00085
Cl3 0.00004 0.00023 -0.00044
Cl4 0.00020 -0.00033 -0.00016
Cl5 0.00010 0.00056 0.00125
Cl6 -0.00015 -0.00008 0.00010
Cl7 0.00107 -0.00011 -0.00062
Cl8 0.00051 0.00196 0.00060
Cl9 -0.00003 0.00015 0.00032
Cl10 -0.00001 0.00056 -0.00154
Cl11 -0.00028 -0.00001 -0.00005
Cl12 -0.00018 -0.00031 -0.00003
Cl13 -0.00029 -0.00011 0.00037
Cl14 0.00007 0.00052 -0.00009
Cl15 -0.00018 0.00128 -0.00004
Cl16 0.00002 0.00020 0.00013
Cl17 0.00072 -0.00117 -0.00083
Cl18 0.00011 -0.00024 -0.00027
Cl19 -0.00010 -0.00047 -0.00032
Cl20 -0.00028 0.00066 -0.00034
Cl21 -0.00012 -0.00015 -0.00025
Cl22 -0.00013 0.00016 0.00050
Cl23 0.00015 -0.00100 0.00068
Cl24 -0.00088 0.00036 -0.00123
As1 0.00096 -0.00147 -0.00040
As2 0.00053 0.00195 0.00003
As3 -0.00194 0.00574 -0.00691
As4 0.00720 -0.02510 -0.01821
As5 0.00036 0.00342 -0.00205
As6 0.01670 0.00114 -0.02217
Ba1 -0.00021 0.00112 0.00057
Ba2 -0.00152 0.00017 -0.00075
Ba3 0.00093 -0.00032 0.00258
Ba4 0.00055 0.00028 -0.00043
Ba5 0.00011 0.00001 -0.00031
Ba6 -0.00006 0.00029 -0.00013
Ba7 0.00390 0.00329 -0.00891
Ba8 0.00061 0.00162 -0.00097
Ba9 0.00011 -0.00114 0.00061
Ba10 0.00010 0.00021 -0.00006
Ba11 -0.00100 -0.00075 -0.00039
Ba12 -0.00673 -0.00146 -0.00873

Mg1 moved by 0.01500 0.00000 0.00000
Be1 -0.00422 -0.00036 -0.00042
Be2 -0.00256 0.00044 0.00073
Mg1 -0.07396 0.00047 0.00493
Mg2 0.01597 -0.00249 0.00904
Mg3 -0.00493 0.00669 -0.00748
Mg4 0.00262 0.00506 0.00042
Mg5 0.00286 0.00061 0.00004
Mg6 -0.00334 -0.00613 -0.00638
Mg7 -0.00587 -0.00150 0.00118
Cl1 -0.00061 -0.00172 0.00366
Cl2 -0.00092 -0.00310 0.00010
Cl3 0.00009 0.00026 -0.00036
Cl4 0.00021 -0.00031 -0.00019
Cl5 0.00003 0.00064 0.00126
Cl6 -0.00002 -0.00034 -0.00016
Cl7 0.00112 0.00052 -0.00130
Cl8 0.00132 0.00191 0.00068
Cl9 -0.00012 0.00024 0.00028
Cl10 -0.00028 -0.00028 -0.00124
Cl11 -0.00026 -0.00004 -0.00013
Cl12 0.00020 0.00011 0.00030
Cl13 -0.00032 -0.00027 0.00024
Cl14 0.00009 0.00068 -0.00022
Cl15 0.00494 0.00117 -0.00701
Cl16 -0.00026 -0.00013 -0.00025
Cl17 -0.00057 -0.00156 0.00013
Cl18 0.00013 -0.00027 -0.00025
Cl19 -0.00012 -0.00051 -0.00035
Cl20 -0.00011 0.00055 -0.00030
Cl21 -0.00032 -0.00031 -0.00006
Cl22 -0.00021 0.00026 0.00060
Cl23 0.00034 -0.00062 0.00005
Cl24 0.00048 0.00043 0.00095
As1 0.01116 -0.01166 0.00296
As2 0.00777 0.00758 0.00557
As3 0.00151 0.00070 0.00029
As4 0.00224 -0.00261 0.00140
As5 0.04094 0.00374 -0.01248
As6 0.00290 0.00021 -0.00068
Ba1 -0.00014 0.00098 0.00075
Ba2 -0.00172 0.00058 -0.00127
Ba3 0.00322 -0.00054 0.00526
Ba4 0.00142 0.00100 0.00053
Ba5 0.00009 -0.00006 -0.00040
Ba6 -0.00004 0.00024 0.00006
Ba7 0.00041 -0.00006 0.00026
Ba8 -0.00036 0.00008 -0.00071
Ba9 0.00019 -0.00112 0.00037
Ba10 -0.00067 0.00055 0.00000
Ba11 -0.00029 -0.00143 0.00009
Ba12 -0.00002 0.00168 -0.00052

Mg1 moved by -0.01500 0.00000 0.00000
Be1 0.00452 0.00168 0.00037
Be2 -0.00020 -0.00037 -0.00161
Mg1 0.07019 -0.00369 -0.00428
Mg2 -0.01428 0.00126 -0.01022
Mg3 0.00489 -0.00600 0.00530
Mg4 -0.00386 -0.00447 -0.00203
Mg5 -0.00137 -0.00027 -0.00029
Mg6 0.00274 0.00723 0.00544
Mg7 0.00149 0.00164 0.00394
Cl1 0.00217 -0.00044 -0.00054
Cl2 0.00071 -0.00150 -0.00158
Cl3 0.00001 0.00014 -0.00040
Cl4 0.00016 -0.00035 -0.00019
Cl5 0.00021 0.00042 0.00132
Cl6 -0.00032 -0.00028 -0.00005
Cl7 0.00002 -0.00250 0.00002
Cl8 -0.00021 0.00210 0.00029
Cl9 0.00012 0.00023 0.00028
Cl10 0.00092 0.00223 0.00011
Cl11 -0.00028 -0.00001 -0.00014
Cl12 -0.00063 -0.00055 -0.00038
Cl13 -0.00011 0.00019 0.00051
Cl14 -0.00012 0.00066 -0.00018
Cl15 -0.00535 0.00132 0.00678
Cl16 0.00032 0.00013 0.00024
Cl17 0.00061 -0.00027 0.00103
Cl18 0.00010 -0.00023 -0.00040
Cl19 -0.00011 -0.00045 -0.00039
Cl20 -0.00049 0.00069 -0.00033
Cl21 -0.00007 -0.00007 -0.00011
Cl22 -0.00007 -0.00002 0.00049
Cl23 0.00006 -0.00107 0.00020
Cl24 -0.00138 -0.00125 -0.00044
As1 -0.00993 0.01047 -0.00270
As2 -0.00574 -0.00659 -0.00578
As3 -0.00070 -0.00057 0.00041
As4 -0.00336 0.00249 0.00088
As5 -0.03815 -0.00257 0.00851
As6 0.00073 -0.00166 -0.00141
Ba1 -0.00009 0.00103 0.00063
Ba2 -0.00134 0.00014 -0.00041
Ba3 -0.00136 0.00001 -0.00110
Ba4 0.00019 -0.00021 -0.00088
Ba5 0.00014 0.00004 -0.00030
Ba6 -0.00003 0.00016 -0.00004
Ba7 0.00058 -0.00032 0.00062
Ba8 0.00131 0.00136 -0.00003
Ba9 0.00002 -0.00112 0.00077
Ba10 0.00063 0.00021 0.00011
Ba11 -0.00157 -0.00004 -0.00142
Ba12 -0.00173 0.00103 -0.00061

Mg1 moved by 0.00011 0.01500 0.00001
Be1 0.00240 0.00618 0.00078
Be2 -0.00108 0.00194 -0.00010
Mg1 0.00179 -0.07135 -0.00915
Mg2 0.00074 -0.00824 -0.00377
Mg3 0.00651 0.00292 -0.01147
Mg4 -0.00378 -0.00027 -0.00061
Mg5 0.00105 0.00427 -0.00079
Mg6 -0.00652 0.00020 0.00166
Mg7 -0.00415 0.01448 0.00479
Cl1 0.00078 0.00054 0.00237
Cl2 -0.00066 -0.00292 0.00052
Cl3 0.00023 0.00054 -0.00062
Cl4 0.00012 -0.00056 -0.00012
Cl5 0.00020 0.00092 0.00128
Cl6 -0.00051 -0.00068 0.00051
Cl7 0.00209 -0.00353 0.00167
Cl8 0.00048 0.00345 0.00159
Cl9 -0.00015 -0.00014 0.00007
Cl10 0.00089 0.00035 -0.00138
Cl11 -0.00021 -0.00023 -0.00006
Cl12 -0.00027 0.00008 -0.00048
Cl13 -0.00010 0.00018 -0.00010
Cl14 0.00014 0.00031 -0.00044
Cl15 -0.00072 0.00528 0.00638
Cl16 0.00049 -0.00041 0.00073
Cl17 -0.00012 -0.00319 0.00022
Cl18 0.00015 -0.00025 -0.00033
Cl19 -0.00015 -0.00047 -0.00037
Cl20 -0.00042 0.00109 -0.00036
Cl21 0.00009 -0.00113 -0.00030
Cl22 -0.00037 0.00051 0.00023
Cl23 -0.00003 -0.00207 0.00003
Cl24 0.00026 -0.00020 -0.00010
As1 -0.00945 0.02695 -0.00816
As2 0.00628 0.02017 0.01087
As3 0.00057 -0.00214 0.00015
As4 -0.00101 -0.00188 0.00185
As5 0.00294 0.00533 -0.00086
As6 0.00239 -0.00545 -0.00179
Ba1 -0.00016 0.00153 0.00097
Ba2 -0.00151 -0.00017 -0.00123
Ba3 0.00094 -0.00329 0.00204
Ba4 0.00078 0.00191 -0.00282
Ba5 0.00012 -0.00005 -0.00010
Ba6 -0.00003 0.00081 -0.00018
Ba7 0.00045 0.00143 0.00046
Ba8 0.00021 0.00489 0.00468
Ba9 0.00009 -0.00153 0.00114
Ba10 0.00033 0.00086 -0.00153
Ba11 -0.00063 -0.00145 0.00210
Ba12 -0.00145 0.00447 0.00009

Mg1 moved by -0.00011 -0.01500 -0.00001
Be1 -0.00210 -0.00481 -0.00088
Be2 -0.00167 -0.00187 -0.00079
Mg1 -0.00131 0.06806 0.01007
Mg2 0.00115 0.00693 0.00296
Mg3 -0.00638 -0.00225 0.00915
Mg4 0.00248 0.00083 -0.00100
Mg5 0.00043 -0.00393 0.00052
Mg6 0.00598 0.00099 -0.00259
Mg7 -0.00017 -0.01477 0.00023
Cl1 0.00081 -0.00269 0.00075
Cl2 0.00047 -0.00170 -0.00199
Cl3 -0.00013 -0.00014 -0.00014
Cl4 0.00026 -0.00010 -0.00026
Cl5 0.00005 0.00014 0.00130
Cl6 0.00016 0.00006 -0.00072
Cl7 -0.00101 0.00160 -0.00300
Cl8 0.00061 0.00056 -0.00064
Cl9 0.00014 0.00061 0.00049
Cl10 -0.00024 0.00162 0.00025
Cl11 -0.00033 0.00018 -0.00021
Cl12 -0.00016 -0.00051 0.00040
Cl13 -0.00032 -0.00026 0.00085
Cl14 -0.00017 0.00104 0.00004
Cl15 0.00019 -0.00284 -0.00660
Cl16 -0.00042 0.00040 -0.00074
Cl17 0.00017 0.00135 0.00093
Cl18 0.00008 -0.00025 -0.00032
Cl19 -0.00008 -0.00049 -0.00037
Cl20 -0.00018 0.00015 -0.00027
Cl21 -0.00047 0.00074 0.00014
Cl22 0.00009 -0.00027 0.00087
Cl23 0.00043 0.00040 0.00022
Cl24 -0.00116 -0.00062 0.00059
As1 0.00982 -0.02679 0.00783
As2 -0.00469 -0.01977 -0.01178
As3 0.00023 0.00226 0.00057
As4 -0.00013 0.00181 0.00042
As5 -0.00331 -0.00452 -0.00214
As6 0.00123 0.00402 -0.00028
Ba1 -0.00007 0.00047 0.00041
Ba2 -0.00155 0.00089 -0.00044
Ba3 0.00091 0.00279 0.00201
Ba4 0.00083 -0.00111 0.00246
Ba5 0.00011 0.00003 -0.00059
Ba6 -0.00004 -0.00041 0.00021
Ba7 0.00054 -0.00181 0.00043
Ba8 0.00072 -0.00338 -0.00533
Ba9 0.00011 -0.00071 0.00000
Ba10 -0.00039 -0.00010 0.00166
Ba11 -0.00124 -0.00003 -0.00343
Ba12 -0.00030 -0.00177 -0.00123

Mg1 moved by 0.00085 0.00014 0.01498
Be1 -0.00070 0.00036 0.00126
Be2 -0.00143 0.00020 -0.00028
Mg1 0.00070 -0.01157 -0.13191
Mg2 0.01177 -0.00363 0.00775
Mg3 -0.00666 -0.00879 0.00909
Mg4 0.00100 -0.00077 -0.00254
Mg5 0.00213 0.00313 0.00018
Mg6 -0.00597 0.00275 0.00388
Mg7 -0.00464 -0.00031 -0.00581
Cl1 -0.00008 -0.00073 0.00119
Cl2 0.00053 0.00078 0.00095
Cl3 0.00007 0.00026 -0.00182
Cl4 0.00011 -0.00014 -0.00102
Cl5 0.00040 0.00114 -0.00031
Cl6 -0.00015 -0.00038 -0.00113
Cl7 0.00029 0.00281 0.00214
Cl8 0.00077 0.00221 -0.00068
Cl9 -0.00014 0.00021 -0.00099
Cl10 -0.00079 0.00092 0.00230
Cl11 -0.00019 0.00018 -0.00096
Cl12 -0.00088 -0.00218 -0.00170
Cl13 0.00051 -0.00192 -0.00120
Cl14 0.00009 0.00064 -0.00145
Cl15 -0.00791 0.00607 0.07758
Cl16 0.00008 -0.00018 -0.00100
Cl17 -0.00018 -0.00225 -0.00083
Cl18 0.00001 -0.00044 -0.00154
Cl19 -0.00001 -0.00070 -0.00155
Cl20 -0.00065 0.00135 -0.00226
Cl21 0.00031 -0.00056 0.00055
Cl22 -0.00016 0.00022 -0.00085
Cl23 -0.00025 -0.00080 0.00069
Cl24 0.00012 -0.00048 -0.00081
As1 0.00515 -0.00909 0.00756
As2 0.00921 0.01408 0.02005
As3 0.00097 -0.00132 0.00180
As4 -0.00052 0.00048 0.00037
As5 -0.00719 0.00118 0.00534
As6 0.00235 -0.00083 0.00152
Ba1 -0.00003 0.00240 0.00175
Ba2 -0.00167 0.00035 0.00156
Ba3 0.00415 -0.00090 0.00326
Ba4 0.00093 -0.00034 0.00216
Ba5 0.00018 -0.00057 0.00254
Ba6 -0.00005 0.00044 0.00220
Ba7 0.00052 0.00017 0.00243
Ba8 -0.00056 0.01094 -0.00338
Ba9 -0.00001 -0.00071 0.00449
Ba10 -0.00031 -0.00247 0.00147
Ba11 -0.00081 -0.00088 0.00282
Ba12 -0.00040 -0.00033 -0.00485

Mg1 moved by -0.00085 -0.00014 -0.01498
Be1 0.00103 0.00096 -0.00135
Be2 -0.00131 -0.00014 -0.00062
Mg1 -0.00032 0.00869 0.12604
Mg2 -0.01014 0.00237 -0.00872
Mg3 0.00689 0.00971 -0.01144
Mg4 -0.00229 0.00132 0.00092
Mg5 -0.00065 -0.00279 -0.00046
Mg6 0.00548 -0.00165 -0.00482
Mg7 0.00029 0.00048 0.01092
Cl1 0.00166 -0.00142 0.00192
Cl2 -0.00073 -0.00538 -0.00240
Cl3 0.00004 0.00013 0.00106
Cl4 0.00027 -0.00052 0.00064
Cl5 -0.00016 -0.00008 0.00288
Cl6 -0.00020 -0.00024 0.00092
Cl7 0.00082 -0.00476 -0.00338
Cl8 0.00033 0.00180 0.00161
Cl9 0.00013 0.00025 0.00154
Cl10 0.00144 0.00105 -0.00342
Cl11 -0.00036 -0.00023 0.00069
Cl12 0.00045 0.00174 0.00160
Cl13 -0.00093 0.00183 0.00193
Cl14 -0.00013 0.00070 0.00104
Cl15 0.00672 -0.00282 -0.07181
Cl16 -0.00002 0.00017 0.00099
Cl17 0.00023 0.00042 0.00199
Cl18 0.00022 -0.00007 0.00089
Cl19 -0.00022 -0.00027 0.00081
Cl20 0.00006 -0.00010 0.00162
Cl21 -0.00069 0.00017 -0.00071
Cl22 -0.00012 0.00002 0.00194
Cl23 0.00065 -0.00088 -0.00044
Cl24 -0.00102 -0.00035 0.00131
As1 -0.00396 0.00769 -0.00709
As2 -0.00771 -0.01393 -0.02092
As3 -0.00018 0.00144 -0.00108
As4 -0.00062 -0.00054 0.00190
As5 0.00690 -0.00033 -0.00827
As6 0.00126 -0.00059 -0.00359
Ba1 -0.00019 -0.00039 -0.00037
Ba2 -0.00139 0.00037 -0.00322
Ba3 -0.00226 0.00036 0.00085
Ba4 0.00068 0.00113 -0.00251
Ba5 0.00005 0.00054 -0.00322
Ba6 -0.00002 -0.00004 -0.00217
Ba7 0.00047 -0.00055 -0.00154
Ba8 0.00150 -0.00942 0.00264
Ba9 0.00021 -0.00153 -0.00334
Ba10 0.00025 0.00322 -0.00136
Ba11 -0.00105 -0.00060 -0.00414
Ba12 -0.00135 0.00304 0.00370

Mg2 moved by 0.01500 0.00000 0.00000
Be1 0.00438 0.00102 -0.00208
Be2 0.00049 -0.00060 -0.00174
Mg1 0.01480 -0.00165 0.00965
Mg2 -0.09565 0.02619 0.00411
Mg3 0.01100 -0.00177 0.00089
Mg4 -0.00370 -0.00990 -0.00467
Mg5 -0.00238 -0.00140 -0.00095
Mg6 0.00947 0.00785 0.00153
Mg7 0.00149 0.00007 0.00428
Cl1 0.00655 -0.00362 0.00895
Cl2 0.00044 -0.00292 -0.00131
Cl3 -0.00001 0.00020 -0.00022
Cl4 0.00020 -0.00039 -0.00022
Cl5 0.00026 0.00036 0.00144
Cl6 -0.00031 -0.00040 0.00016
Cl7 -0.00034 -0.00187 -0.00116
Cl8 -0.00114 0.00156 0.00150
Cl9 0.00020 0.00015 0.00037
Cl10 0.00135 0.00276 -0.00008
Cl11 -0.00028 -0.00008 -0.00017
Cl12 -0.00048 0.00012 -0.00015
Cl13 0.00002 0.00033 0.00037
Cl14 -0.00018 0.00051 -0.00016
Cl15 -0.00223 0.00157 0.00048
Cl16 0.00020 0.00048 0.00021
Cl17 0.00052 -0.00004 0.00156
Cl18 0.00011 -0.00018 -0.00035
Cl19 -0.00017 -0.00041 -0.00037
Cl20 -0.00045 0.00049 -0.00015
Cl21 -0.00001 -0.00023 -0.00029
Cl22 -0.00012 -0.00011 0.00027
Cl23 0.00003 -0.00095 -0.00008
Cl24 -0.00196 -0.00185 -0.00052
As1 0.00468 0.00928 0.00570
As2 0.02275 -0.02901 0.00208
As3 -0.00070 -0.00082 0.00094
As4 -0.00293 0.00205 0.00120
As5 0.03687 0.00156 -0.02522
As6 0.00007 -0.00066 -0.00133
Ba1 -0.00010 0.00083 0.00081
Ba2 -0.00010 -0.00003 -0.00053
Ba3 0.00033 0.00022 -0.00058
Ba4 -0.00094 0.00051 -0.00256
Ba5 0.00020 0.00020 -0.00037
Ba6 -0.00012 0.00016 -0.00014
Ba7 0.00059 0.00012 0.00009
Ba8 0.00111 -0.00006 0.00118
Ba9 0.00001 -0.00126 0.00059
Ba10 0.00002 0.00069 0.00031
Ba11 -0.00257 -0.00043 -0.00321
Ba12 -0.00128 0.00134 -0.00004

Mg2 moved by -0.01500 0.00000 0.00000
Be1 -0.00405 0.00030 0.00206
Be2 -0.00325 0.00067 0.00086
Mg1 -0.01544 -0.00102 -0.01058
Mg2 0.09881 -0.02657 -0.00734
Mg3 -0.01093 0.00253 -0.00303
Mg4 0.00246 0.01049 0.00307
Mg5 0.00386 0.00173 0.00071
Mg6 -0.01016 -0.00680 -0.00241
Mg7 -0.00583 0.00001 0.00081
Cl1 -0.00491 0.00149 -0.00584
Cl2 -0.00064 -0.00170 -0.00015
Cl3 0.00011 0.00020 -0.00054
Cl4 0.00018 -0.00027 -0.00015
Cl5 -0.00002 0.00071 0.00114
Cl6 -0.00003 -0.00022 -0.00037
Cl7 0.00147 -0.00011 -0.00011
Cl8 0.00222 0.00243 -0.00052
Cl9 -0.00020 0.00032 0.00019
Cl10 -0.00069 -0.00081 -0.00106
Cl11 -0.00026 0.00003 -0.00009
Cl12 0.00005 -0.00057 0.00007
Cl13 -0.00045 -0.00042 0.00038
Cl14 0.00014 0.00084 -0.00024
Cl15 0.00166 0.00096 -0.00022
Cl16 -0.00013 -0.00048 -0.00022
Cl17 -0.00047 -0.00176 -0.00039
Cl18 0.00012 -0.00033 -0.00031
Cl19 -0.00006 -0.00055 -0.00037
Cl20 -0.00015 0.00076 -0.00048
Cl21 -0.00038 -0.00015 0.00013
Cl22 -0.00016 0.00034 0.00082
Cl23 0.00037 -0.00074 0.00034
Cl24 0.00106 0.00103 0.00103
As1 -0.00332 -0.01041 -0.00514
As2 -0.02031 0.02893 -0.00204
As3 0.00154 0.00093 -0.00024
As4 0.00181 -0.00214 0.00107
As5 -0.03915 -0.00077 0.02375
As6 0.00355 -0.00078 -0.00076
Ba1 -0.00013 0.00118 0.00057
Ba2 -0.00293 0.00074 -0.00113
Ba3 0.00152 -0.00076 0.00466
Ba4 0.00252 0.00025 0.00221
Ba5 0.00003 -0.00023 -0.00033
Ba6 0.00004 0.00024 0.00016
Ba7 0.00040 -0.00051 0.00080
Ba8 -0.00017 0.00154 -0.00192
Ba9 0.00020 -0.00098 0.00056
Ba10 -0.00008 0.00007 -0.00021
Ba11 0.00067 -0.00103 0.00190
Ba12 -0.00048 0.00139 -0.00109

Mg2 moved by 0.00011 0.01500 0.00001
Be1 0.00028 0.00598 -0.00098
Be2 -0.00062 0.00263 0.00005
Mg1 -0.00222 -0.00888 -0.00338
Mg2 0.02540 -0.08163 -0.00110
Mg3 0.00227 -0.00199 -0.00075
Mg4 -0.00979 0.00798 0.00795
Mg5 0.00090 0.00511 -0.00021
Mg6 0.00116 0.00089 0.00002
Mg7 -0.00331 0.00430 0.00005
Cl1 -0.00232 0.00749 -0.00843
Cl2 -0.00030 -0.00261 0.00027
Cl3 0.00021 0.00070 -0.00046
Cl4 0.00016 -0.00049 -0.00017
Cl5 0.00018 0.00071 0.00150
Cl6 -0.00040 -0.00095 0.00023
Cl7 0.00121 -0.00120 0.00054
Cl8 -0.00010 0.00321 0.00098
Cl9 0.00001 -0.00007 -0.00013
Cl10 0.00110 0.00132 -0.00090
Cl11 -0.00024 -0.00019 -0.00010
Cl12 -0.00038 0.00008 -0.00019
Cl13 -0.00005 0.00021 0.00021
Cl14 -0.00006 0.00038 -0.00063
Cl15 -0.00059 0.00269 -0.00004
Cl16 0.00033 -0.00085 0.00047
Cl17 -0.00001 -0.00294 -0.00004
Cl18 0.00026 -0.00039 -0.00008
Cl19 -0.00021 -0.00058 -0.00016
Cl20 -0.00036 0.00078 -0.00017
Cl21 0.00012 -0.00078 -0.00004
Cl22 -0.00027 0.00082 0.00083
Cl23 -0.00005 -0.00141 0.00014
Cl24 -0.00018 -0.00027 -0.00163
As1 0.00675 0.01545 0.00705
As2 -0.02434 0.03790 -0.00110
As3 0.00136 -0.00383 0.00083
As4 -0.00157 -0.00233 0.00114
As5 0.00258 0.00573 -0.00198
As6 0.00295 -0.00562 -0.00097
Ba1 -0.00011 0.00133 0.00063
Ba2 -0.00242 0.00070 -0.00252
Ba3 0.00102 -0.00116 0.00137
Ba4 0.00240 0.00789 -0.00385
Ba5 0.00006 -0.00025 -0.00013
Ba6 0.00001 0.00096 -0.00008
Ba7 0.00041 0.00199 0.00130
Ba8 0.00067 0.00128 0.00155
Ba9 0.00015 -0.00147 0.00047
Ba10 -0.00009 0.00075 -0.00058
Ba11 -0.00098 -0.00238 0.00449
Ba12 -0.00100 0.00299 -0.00125

Mg2 moved by -0.00011 -0.01500 -0.00001
Be1 0.00003 -0.00464 0.00098
Be2 -0.00214 -0.00256 -0.00093
Mg1 0.00130 0.00626 0.00213
Mg2 -0.02593 0.08077 -0.00024
Mg3 -0.00221 0.00263 -0.00145
Mg4 0.00831 -0.00720 -0.00931
Mg5 0.00059 -0.00481 -0.00001
Mg6 -0.00181 0.00025 -0.00090
Mg7 -0.00104 -0.00423 0.00502
Cl1 0.00384 -0.00966 0.01134
Cl2 0.00009 -0.00201 -0.00173
Cl3 -0.00010 -0.00031 -0.00030
Cl4 0.00021 -0.00016 -0.00021
Cl5 0.00006 0.00035 0.00107
Cl6 0.00005 0.00033 -0.00044
Cl7 -0.00009 -0.00079 -0.00181
Cl8 0.00120 0.00080 -0.00002
Cl9 -0.00002 0.00054 0.00069
Cl10 -0.00045 0.00065 -0.00023
Cl11 -0.00030 0.00014 -0.00016
Cl12 -0.00006 -0.00052 0.00010
Cl13 -0.00037 -0.00029 0.00053
Cl14 0.00002 0.00097 0.00023
Cl15 0.00002 -0.00016 0.00027
Cl16 -0.00026 0.00085 -0.00048
Cl17 0.00006 0.00113 0.00121
Cl18 -0.00004 -0.00012 -0.00058
Cl19 -0.00002 -0.00038 -0.00058
Cl20 -0.00024 0.00046 -0.00046
Cl21 -0.00051 0.00039 -0.00012
Cl22 -0.00001 -0.00058 0.00026
Cl23 0.00045 -0.00028 0.00011
Cl24 -0.00071 -0.00056 0.00214
As1 -0.00486 -0.01606 -0.00614
As2 0.02793 -0.03843 0.00120
As3 -0.00051 0.00395 -0.00013
As4 0.00045 0.00225 0.00112
As5 -0.00237 -0.00487 -0.00129
As6 0.00068 0.00418 -0.00112
Ba1 -0.00012 0.00068 0.00075
Ba2 -0.00062 0.00001 0.00088
Ba3 0.00083 0.00062 0.00270
Ba4 -0.00076 -0.00701 0.00341
Ba5 0.00018 0.00023 -0.00056
Ba6 -0.00008 -0.00056 0.00010
Ba7 0.00057 -0.00238 -0.00042
Ba8 0.00027 0.00021 -0.00228
Ba9 0.00005 -0.00077 0.00069
Ba10 0.00004 0.00000 0.00069
Ba11 -0.00088 0.00093 -0.00584
Ba12 -0.00075 -0.00027 0.00012

Mg2 moved by 0.00085 0.00014 0.01498
Be1 0.00201 0.00281 0.00069
Be2 -0.00099 0.00015 0.00004
Mg1 0.01018 -0.00485 0.00772
Mg2 0.00193 -0.00118 -0.07566
Mg3 0.00259 -0.00019 -0.01021
Mg4 -0.00540 0.00810 0.00125
Mg5 0.00016 -0.00060 -0.00077
Mg6 0.00267 0.00076 -0.00528
Mg7 -0.00198 0.00048 0.00313
Cl1 0.00765 -0.00782 0.03118
Cl2 -0.00027 -0.00206 -0.00137
Cl3 0.00000 -0.00019 -0.00137
Cl4 0.00024 -0.00032 -0.00084
Cl5 0.00011 0.00046 0.00033
Cl6 -0.00032 0.00049 0.00050
Cl7 0.00072 -0.00105 -0.00086
Cl8 0.00203 0.00313 0.00344
Cl9 -0.00025 -0.00027 0.00019
Cl10 0.00081 0.00043 -0.00147
Cl11 -0.00031 0.00000 -0.00080
Cl12 -0.00018 -0.00024 -0.00104
Cl13 -0.00024 -0.00005 -0.00061
Cl14 0.00034 -0.00010 -0.00041
Cl15 -0.00072 0.00138 -0.00089
Cl16 0.00024 0.00198 0.00027
Cl17 0.00034 0.00005 0.00220
Cl18 -0.00020 0.00023 -0.00141
Cl19 0.00002 -0.00010 -0.00135
Cl20 -0.00026 0.00062 -0.00123
Cl21 -0.00012 -0.00028 -0.00078
Cl22 -0.00015 -0.00066 -0.00124
Cl23 0.00018 -0.00096 -0.00057
Cl24 -0.00303 -0.00265 0.00209
As1 0.00702 0.00639 0.01108
As2 0.00602 -0.00234 0.00693
As3 0.00041 0.00042 0.00080
As4 -0.00245 -0.00101 0.00451
As5 -0.02552 0.00073 0.01788
As6 0.00159 -0.00284 -0.00152
Ba1 -0.00011 0.00091 0.00244
Ba2 0.00133 -0.00186 0.00401
Ba3 0.00063 -0.00040 0.00433
Ba4 -0.00246 -0.00743 -0.00526
Ba5 0.00025 0.00070 0.00113
Ba6 -0.00022 -0.00022 0.00076
Ba7 0.00069 0.00042 -0.00226
Ba8 0.00058 0.00134 0.00183
Ba9 -0.00005 -0.00121 0.00283
Ba10 0.00005 0.00041 0.00154
Ba11 -0.00449 0.00699 0.00394
Ba12 -0.00109 0.00146 0.00015

Mg2 moved by -0.00085 -0.00014 -0.01498
Be1 -0.00168 -0.00147 -0.00070
Be2 -0.00177 -0.00008 -0.00092
Mg1 -0.01072 0.00220 -0.00882
Mg2 0.00109 -0.00179 0.07718
Mg3 -0.00254 0.00085 0.00809
Mg4 0.00406 -0.00748 -0.00289
Mg5 0.00131 0.00094 0.00054
Mg6 -0.00320 0.00042 0.00444
Mg7 -0.00237 -0.00040 0.00196
Cl1 -0.00687 0.00677 -0.03061
Cl2 0.00006 -0.00256 -0.00009
Cl3 0.00010 0.00059 0.00062
Cl4 0.00014 -0.00034 0.00047
Cl5 0.00014 0.00060 0.00224
Cl6 -0.00003 -0.00111 -0.00072
Cl7 0.00040 -0.00094 -0.00041
Cl8 -0.00095 0.00086 -0.00251
Cl9 0.00025 0.00074 0.00037
Cl10 -0.00016 0.00155 0.00034
Cl11 -0.00023 -0.00004 0.00054
Cl12 -0.00026 -0.00021 0.00096
Cl13 -0.00018 -0.00004 0.00135
Cl14 -0.00038 0.00145 0.00001
Cl15 0.00015 0.00115 0.00114
Cl16 -0.00017 -0.00199 -0.00028
Cl17 -0.00029 -0.00187 -0.00104
Cl18 0.00043 -0.00074 0.00076
Cl19 -0.00025 -0.00086 0.00061
Cl20 -0.00033 0.00063 0.00060
Cl21 -0.00027 -0.00010 0.00062
Cl22 -0.00012 0.00090 0.00235
Cl23 0.00022 -0.00073 0.00083
Cl24 0.00216 0.00184 -0.00160
As1 -0.00562 -0.00757 -0.01066
As2 -0.00430 0.00367 -0.00715
As3 0.00040 -0.00032 -0.00010
As4 0.00132 0.00092 -0.00226
As5 0.02475 0.00014 -0.02085
As6 0.00203 0.00139 -0.00057
Ba1 -0.00012 0.00110 -0.00107
Ba2 -0.00438 0.00259 -0.00569
Ba3 0.00122 -0.00014 -0.00027
Ba4 0.00407 0.00824 0.00494
Ba5 -0.00002 -0.00073 -0.00183
Ba6 0.00015 0.00062 -0.00074
Ba7 0.00030 -0.00081 0.00316
Ba8 0.00036 0.00015 -0.00258
Ba9 0.00025 -0.00103 -0.00169
Ba10 -0.00010 0.00035 -0.00144
Ba11 0.00267 -0.00855 -0.00537
Ba12 -0.00067 0.00125 -0.00128

Mg3 moved by 0.01500 0.00000 0.00000
Be1 -0.00540 -0.00757 -0.00007
Be2 -0.00297 0.00178 0.00177
Mg1 -0.00530 0.00516 -0.00716
Mg2 0.01187 0.00148 0.00153
Mg3 -0.07064 -0.00051 -0.03418
Mg4 0.01484 0.00764 0.01035
Mg5 0.00223 0.00064 -0.00013
Mg6 -0.00342 -0.00295 -0.00250
Mg7 -0.00388 -0.00035 0.00197
Cl1 -0.00329 -0.00050 0.00275
Cl2 -0.00038 -0.00210 -0.00088
Cl3 0.00003 -0.00016 -0.00100
Cl4 0.00022 -0.00025 -0.00022
Cl5 0.00000 0.00053 0.00106
Cl6 0.00023 0.00045 -0.00021
Cl7 0.00101 -0.00033 -0.00113
Cl8 0.01003 0.00630 0.01865
Cl9 -0.00019 0.00018 0.00043
Cl10 -0.00163 0.00062 -0.00047
Cl11 -0.00030 0.00006 -0.00016
Cl12 0.00004 -0.00055 0.00013
Cl13 -0.00046 -0.00033 0.00043
Cl14 0.00009 0.00070 -0.00001
Cl15 0.00122 0.00022 0.00051
Cl16 -0.00038 0.00001 0.00000
Cl17 -0.00018 -0.00077 0.00047
Cl18 0.00008 -0.00017 -0.00041
Cl19 0.00002 -0.00037 -0.00052
Cl20 -0.00016 0.00057 -0.00057
Cl21 -0.00041 0.00019 -0.00013
Cl22 -0.00007 0.00004 0.00072
Cl23 0.00043 -0.00033 0.00009
Cl24 0.00014 -0.00019 0.00104
As1 0.01660 -0.00396 -0.00823
As2 0.00115 -0.00208 0.00068
As3 0.00063 -0.00019 -0.00003
As4 0.01167 0.01490 0.00018
As5 0.01640 -0.01267 0.01166
As6 0.00420 -0.00019 -0.00180
Ba1 -0.00014 0.00085 0.00073
Ba2 -0.00372 -0.00018 -0.00081
Ba3 0.00137 0.00026 0.00390
Ba4 0.00790 -0.00554 0.00430
Ba5 -0.00003 0.00013 -0.00028
Ba6 0.00009 -0.00004 0.00003
Ba7 0.00061 -0.00014 -0.00076
Ba8 -0.00042 0.00013 -0.00227
Ba9 0.00025 -0.00093 0.00074
Ba10 -0.00006 0.00015 0.00040
Ba11 0.00066 -0.00032 -0.00065
Ba12 -0.00060 0.00067 0.00007

Mg3 moved by -0.01500 0.00000 0.00000
Be1 0.00582 0.00888 -0.00004
Be2 0.00028 -0.00170 -0.00266
Mg1 0.00453 -0.00780 0.00598
Mg2 -0.01006 -0.00285 -0.00233
Mg3 0.07145 0.00087 0.03060
Mg4 -0.01591 -0.00694 -0.01163
Mg5 -0.00077 -0.00031 -0.00011
Mg6 0.00282 0.00417 0.00161
Mg7 -0.00046 0.00043 0.00314
Cl1 0.00479 -0.00162 0.00043
Cl2 0.00018 -0.00253 -0.00057
Cl3 0.00007 0.00056 0.00023
Cl4 0.00015 -0.00041 -0.00015
Cl5 0.00025 0.00054 0.00152
Cl6 -0.00058 -0.00106 0.00000
Cl7 0.00010 -0.00165 -0.00015
Cl8 -0.00884 -0.00236 -0.01801
Cl9 0.00019 0.00029 0.00013
Cl10 0.00226 0.00135 -0.00064
Cl11 -0.00024 -0.00011 -0.00011
Cl12 -0.00048 0.00010 -0.00021
Cl13 0.00004 0.00025 0.00031
Cl14 -0.00013 0.00065 -0.00039
Cl15 -0.00178 0.00231 -0.00029
Cl16 0.00045 -0.00003 -0.00001
Cl17 0.00023 -0.00104 0.00070
Cl18 0.00015 -0.00034 -0.00024
Cl19 -0.00025 -0.00059 -0.00022
Cl20 -0.00043 0.00067 -0.00007
Cl21 0.00003 -0.00058 -0.00003
Cl22 -0.00020 0.00020 0.00038
Cl23 -0.00003 -0.00135 0.00016
Cl24 -0.00103 -0.00063 -0.00054
As1 -0.01660 0.00284 0.00941
As2 0.00080 0.00313 -0.00081
As3 0.00016 0.00033 0.00073
As4 -0.01294 -0.01475 0.00212
As5 -0.01624 0.01309 -0.01417
As6 -0.00058 -0.00129 -0.00030
Ba1 -0.00009 0.00116 0.00065
Ba2 0.00062 0.00089 -0.00086
Ba3 0.00049 -0.00079 0.00016
Ba4 -0.00633 0.00645 -0.00472
Ba5 0.00026 -0.00016 -0.00042
Ba6 -0.00016 0.00045 -0.00001
Ba7 0.00038 -0.00024 0.00165
Ba8 0.00136 0.00135 0.00154
Ba9 -0.00004 -0.00131 0.00041
Ba10 0.00001 0.00061 -0.00029
Ba11 -0.00250 -0.00115 -0.00069
Ba12 -0.00116 0.00204 -0.00121

Mg3 moved by 0.00011 0.01500 0.00001
Be1 -0.00854 0.01072 0.00857
Be2 -0.00262 0.00549 0.00022
Mg1 0.00587 0.00127 -0.01020
Mg2 -0.00117 -0.00290 -0.00082
Mg3 -0.00206 -0.09974 0.00026
Mg4 0.00457 -0.00569 0.00584
Mg5 0.00169 0.00363 -0.00045
Mg6 -0.00323 0.01352 -0.00193
Mg7 -0.00321 0.00274 0.00190
Cl1 0.00122 0.00098 0.00127
Cl2 -0.00006 -0.00335 -0.00063
Cl3 0.00014 0.00004 -0.00081
Cl4 0.00025 -0.00048 -0.00019
Cl5 0.00026 0.00039 0.00143
Cl6 -0.00007 0.00022 0.00120
Cl7 0.00059 -0.00182 -0.00082
Cl8 0.00550 0.00925 0.01321
Cl9 -0.00011 -0.00036 0.00039
Cl10 0.00044 0.00304 -0.00173
Cl11 -0.00032 -0.00017 -0.00012
Cl12 -0.00027 0.00013 -0.00014
Cl13 -0.00017 0.00034 0.00027
Cl14 0.00014 0.00011 -0.00004
Cl15 -0.00130 0.00193 0.00028
Cl16 -0.00004 0.00018 0.00122
Cl17 -0.00013 -0.00220 0.00067
Cl18 0.00007 0.00005 -0.00034
Cl19 -0.00004 -0.00017 -0.00040
Cl20 -0.00046 0.00046 -0.00020
Cl21 -0.00017 -0.00020 -0.00049
Cl22 -0.00019 0.00007 0.00026
Cl23 0.00022 -0.00089 -0.00030
Cl24 -0.00005 -0.00215 -0.00018
As1 -0.00248 0.00615 0.00206
As2 0.00018 -0.00437 0.00125
As3 0.00027 -0.00452 0.00079
As4 0.01592 0.04449 -0.00041
As5 -0.01057 0.02123 -0.01488
As6 0.00508 -0.00446 -0.00261
Ba1 -0.00012 0.00078 0.00098
Ba2 -0.00245 -0.00162 -0.00005
Ba3 0.00084 -0.00018 0.00018
Ba4 -0.00329 0.00118 -0.00578
Ba5 0.00009 0.00050 -0.00030
Ba6 -0.00003 0.00046 -0.00059
Ba7 0.00051 0.00271 -0.00161
Ba8 0.00057 0.00000 0.00072
Ba9 0.00013 -0.00144 0.00082
Ba10 -0.00008 0.00096 0.00018
Ba11 -0.00055 0.00085 0.00050
Ba12 -0.00078 0.00282 0.00158

Mg3 moved by -0.00011 -0.01500 -0.00001
Be1 0.00872 -0.00904 -0.00844
Be2 -0.00003 -0.00535 -0.00115
Mg1 -0.00675 -0.00391 0.00918
Mg2 0.00298 0.00166 -0.00009
Mg3 0.00045 0.09763 -0.00352
Mg4 -0.00589 0.00618 -0.00746
Mg5 -0.00024 -0.00334 0.00020
Mg6 0.00277 -0.01266 0.00108
Mg7 -0.00110 -0.00267 0.00323
Cl1 0.00036 -0.00314 0.00186
Cl2 -0.00015 -0.00128 -0.00083
Cl3 -0.00003 0.00035 0.00004
Cl4 0.00013 -0.00018 -0.00019
Cl5 -0.00002 0.00068 0.00115
Cl6 -0.00027 -0.00083 -0.00139
Cl7 0.00052 -0.00017 -0.00046
Cl8 -0.00435 -0.00502 -0.01220
Cl9 0.00011 0.00082 0.00018
Cl10 0.00019 -0.00107 0.00060
Cl11 -0.00022 0.00012 -0.00014
Cl12 -0.00017 -0.00058 0.00005
Cl13 -0.00025 -0.00043 0.00047
Cl14 -0.00018 0.00123 -0.00035
Cl15 0.00075 0.00059 -0.00006
Cl16 0.00011 -0.00019 -0.00122
Cl17 0.00018 0.00039 0.00051
Cl18 0.00016 -0.00055 -0.00031
Cl19 -0.00018 -0.00079 -0.00034
Cl20 -0.00014 0.00078 -0.00043
Cl21 -0.00022 -0.00019 0.00033
Cl22 -0.00009 0.00016 0.00084
Cl23 0.00018 -0.00080 0.00055
Cl24 -0.00085 0.00132 0.00069
As1 0.00376 -0.00763 -0.00173
As2 0.00182 0.00550 -0.00141
As3 0.00052 0.00471 -0.00008
As4 -0.01603 -0.04187 0.00281
As5 0.01104 -0.02068 0.01248
As6 -0.00145 0.00301 0.00051
Ba1 -0.00011 0.00122 0.00040
Ba2 -0.00063 0.00231 -0.00159
Ba3 0.00102 -0.00036 0.00389
Ba4 0.00484 -0.00042 0.00537
Ba5 0.00014 -0.00052 -0.00040
Ba6 -0.00004 -0.00006 0.00060
Ba7 0.00048 -0.00309 0.00250
Ba8 0.00036 0.00148 -0.00145
Ba9 0.00008 -0.00080 0.00034
Ba10 0.00002 -0.00020 -0.00007
Ba11 -0.00130 -0.00228 -0.00185
Ba12 -0.00097 -0.00010 -0.00270

Mg3 moved by 0.00085 0.00014 0.01498
Be1 -0.00029 0.00934 0.00130
Be2 -0.00014 -0.00006 0.00217
Mg1 -0.00709 -0.01129 0.00975
Mg2 0.00348 -0.00020 -0.00959
Mg3 -0.03565 0.00255 -0.10991
Mg4 0.00801 0.00713 0.00577
Mg5 0.00082 -0.00036 -0.00091
Mg6 -0.00219 0.00079 -0.00753
Mg7 -0.00266 -0.00020 0.00282
Cl1 0.00154 -0.00215 0.00587
Cl2 -0.00028 -0.00214 -0.00124
Cl3 0.00003 -0.00086 -0.00262
Cl4 0.00024 -0.00030 -0.00092
Cl5 0.00009 0.00048 0.00029
Cl6 -0.00029 0.00205 0.00028
Cl7 0.00064 -0.00078 -0.00128
Cl8 0.01900 0.01370 0.05059
Cl9 -0.00044 -0.00041 0.00024
Cl10 0.00085 -0.00005 -0.00161
Cl11 -0.00031 0.00002 -0.00085
Cl12 -0.00017 -0.00023 -0.00120
Cl13 -0.00025 -0.00006 -0.00076
Cl14 0.00036 0.00018 -0.00012
Cl15 -0.00001 0.00144 -0.00135
Cl16 0.00032 0.00119 0.00085
Cl17 -0.00005 -0.00042 0.00199
Cl18 -0.00012 0.00027 -0.00157
Cl19 0.00020 0.00003 -0.00156
Cl20 -0.00025 0.00057 -0.00143
Cl21 -0.00010 -0.00035 -0.00086
Cl22 0.00001 -0.00053 -0.00046
Cl23 0.00019 -0.00096 -0.00064
Cl24 -0.00002 -0.00223 0.00249
As1 -0.00790 0.00033 0.01281
As2 0.00120 0.00152 0.00358
As3 0.00003 0.00155 0.00044
As4 -0.00041 -0.00152 0.00820
As5 0.01631 -0.01501 0.02495
As6 0.00137 -0.00189 -0.00140
Ba1 -0.00014 0.00088 0.00272
Ba2 -0.00539 -0.00236 0.00623
Ba3 0.00108 -0.00049 0.00453
Ba4 0.00698 -0.00732 -0.00547
Ba5 -0.00010 0.00090 0.00119
Ba6 0.00025 -0.00048 0.00092
Ba7 0.00023 0.00039 -0.00307
Ba8 0.00037 0.00156 0.00206
Ba9 0.00031 -0.00120 0.00321
Ba10 -0.00004 0.00040 0.00172
Ba11 0.00136 0.00535 -0.00048
Ba12 -0.00098 0.00123 -0.00011

Mg3 moved by -0.00085 -0.00014 -0.01498
Be1 0.00058 -0.00792 -0.00141
Be2 -0.00261 0.00015 -0.00307
Mg1 0.00612 0.00843 -0.01077
Mg2 -0.00164 -0.00109 0.00872
Mg3 0.03717 0.00020 0.11055
Mg4 -0.00907 -0.00649 -0.00728
Mg5 0.00065 0.00069 0.00068
Mg6 0.00159 0.00044 0.00666
Mg7 -0.00169 0.00028 0.00229
Cl1 0.00002 0.00000 -0.00277
Cl2 0.00008 -0.00248 -0.00020
Cl3 0.00008 0.00125 0.00186
Cl4 0.00014 -0.00036 0.00055
Cl5 0.00015 0.00058 0.00229
Cl6 -0.00005 -0.00268 -0.00049
Cl7 0.00047 -0.00121 0.00000
Cl8 -0.01960 -0.01077 -0.05343
Cl9 0.00043 0.00087 0.00033
Cl10 -0.00022 0.00202 0.00050
Cl11 -0.00023 -0.00007 0.00059
Cl12 -0.00027 -0.00021 0.00112
Cl13 -0.00017 -0.00002 0.00150
Cl14 -0.00040 0.00116 -0.00028
Cl15 -0.00055 0.00109 0.00159
Cl16 -0.00025 -0.00120 -0.00086
Cl17 0.00011 -0.00139 -0.00083
Cl18 0.00035 -0.00078 0.00092
Cl19 -0.00043 -0.00100 0.00083
Cl20 -0.00035 0.00067 0.00081
Cl21 -0.00028 -0.00004 0.00070
Cl22 -0.00029 0.00078 0.00157
Cl23 0.00021 -0.00073 0.00090
Cl24 -0.00088 0.00142 -0.00201
As1 0.00875 -0.00170 -0.01230
As2 0.00073 -0.00050 -0.00373
As3 0.00077 -0.00142 0.00026
As4 -0.00084 0.00110 -0.00594
As5 -0.01569 0.01511 -0.02736
As6 0.00225 0.00043 -0.00069
Ba1 -0.00009 0.00113 -0.00135
Ba2 0.00233 0.00307 -0.00796
Ba3 0.00078 -0.00005 -0.00047
Ba4 -0.00539 0.00813 0.00518
Ba5 0.00033 -0.00093 -0.00189
Ba6 -0.00032 0.00089 -0.00091
Ba7 0.00076 -0.00076 0.00398
Ba8 0.00057 -0.00007 -0.00279
Ba9 -0.00010 -0.00105 -0.00207
Ba10 -0.00002 0.00035 -0.00162
Ba11 -0.00323 -0.00683 -0.00086
Ba12 -0.00077 0.00150 -0.00102

Mg4 moved by 0.01500 0.00000 0.00000
Be1 0.00827 0.00514 -0.00093
Be2 0.00152 -0.00273 -0.00286
Mg1 0.00285 -0.00449 0.00090
Mg2 -0.00220 -0.00970 -0.00494
Mg3 0.01532 0.00539 0.00642
Mg4 -0.07880 0.00643 0.00295
Mg5 -0.00056 -0.00004 -0.00018
Mg6 0.00199 0.00100 0.00045
Mg7 -0.00089 0.00060 0.00273
Cl1 0.00159 -0.00078 0.00193
Cl2 0.00015 -0.00224 -0.00071
Cl3 0.00004 0.00027 -0.00027
Cl4 0.00017 -0.00032 -0.00021
Cl5 0.00017 0.00054 0.00129
Cl6 -0.00071 -0.00057 -0.00026
Cl7 0.00019 -0.00116 -0.00052
Cl8 -0.00059 0.00211 0.00188
Cl9 0.00018 0.00033 0.00013
Cl10 0.00541 -0.00202 -0.01239
Cl11 -0.00026 -0.00001 -0.00016
Cl12 -0.00050 -0.00014 -0.00025
Cl13 0.00028 -0.00019 0.00053
Cl14 -0.00018 0.00078 -0.00033
Cl15 -0.00119 0.00198 -0.00107
Cl16 0.00063 -0.00021 0.00007
Cl17 0.00017 -0.00089 0.00096
Cl18 0.00014 -0.00032 -0.00032
Cl19 -0.00015 -0.00054 -0.00034
Cl20 -0.00035 0.00067 -0.00036
Cl21 0.00033 -0.00011 0.00001
Cl22 -0.00012 0.00017 0.00061
Cl23 -0.00010 -0.00105 0.00005
Cl24 -0.00054 -0.00035 -0.00021
As1 0.03574 -0.00774 -0.00380
As2 0.00157 0.00237 0.00046
As3 -0.00024 0.00023 0.00112
As4 0.00510 -0.00798 0.01250
As5 0.00524 0.01293 -0.00192
As6 -0.00060 -0.00214 -0.00080
Ba1 -0.00003 0.00098 0.00035
Ba2 -0.00144 0.00069 -0.00098
Ba3 0.00062 0.00006 0.00153
Ba4 0.00142 0.00324 -0.00589
Ba5 0.00014 -0.00014 -0.00027
Ba6 -0.00002 0.00025 0.00008
Ba7 0.00029 -0.00091 0.00154
Ba8 0.00280 0.00169 0.00242
Ba9 0.00004 -0.00108 0.00059
Ba10 -0.00006 0.00025 0.00011
Ba11 -0.00106 -0.00107 -0.00105
Ba12 -0.00176 0.00081 -0.00063

Mg4 moved by -0.01500 0.00000 0.00000
Be1 -0.00789 -0.00377 0.00081
Be2 -0.00427 0.00278 0.00193
Mg1 -0.00362 0.00182 -0.00209
Mg2 0.00395 0.00836 0.00402
Mg3 -0.01543 -0.00486 -0.00884
Mg4 0.07475 -0.00527 -0.00307
Mg5 0.00202 0.00036 -0.00006
Mg6 -0.00256 0.00018 -0.00132
Mg7 -0.00345 -0.00050 0.00239
Cl1 0.00000 -0.00137 0.00120
Cl2 -0.00035 -0.00238 -0.00075
Cl3 0.00006 0.00013 -0.00049
Cl4 0.00021 -0.00034 -0.00017
Cl5 0.00008 0.00052 0.00128
Cl6 0.00036 -0.00005 0.00005
Cl7 0.00092 -0.00083 -0.00075
Cl8 0.00169 0.00191 -0.00092
Cl9 -0.00018 0.00013 0.00043
Cl10 -0.00455 0.00389 0.01092
Cl11 -0.00029 -0.00004 -0.00010
Cl12 0.00006 -0.00031 0.00017
Cl13 -0.00069 0.00010 0.00021
Cl14 0.00015 0.00056 -0.00007
Cl15 0.00062 0.00056 0.00128
Cl16 -0.00056 0.00020 -0.00007
Cl17 -0.00012 -0.00092 0.00020
Cl18 0.00009 -0.00019 -0.00033
Cl19 -0.00008 -0.00042 -0.00040
Cl20 -0.00025 0.00057 -0.00028
Cl21 -0.00071 -0.00028 -0.00017
Cl22 -0.00016 0.00007 0.00049
Cl23 0.00050 -0.00063 0.00021
Cl24 -0.00036 -0.00048 0.00070
As1 -0.03179 0.00579 0.00377
As2 0.00037 -0.00132 -0.00058
As3 0.00104 -0.00013 -0.00042
As4 -0.00637 0.00821 -0.01060
As5 -0.00523 -0.01223 -0.00119
As6 0.00419 0.00067 -0.00127
Ba1 -0.00020 0.00103 0.00101
Ba2 -0.00162 0.00002 -0.00069
Ba3 0.00123 -0.00058 0.00253
Ba4 0.00020 -0.00243 0.00549
Ba5 0.00009 0.00011 -0.00043
Ba6 -0.00005 0.00016 -0.00007
Ba7 0.00069 0.00054 -0.00065
Ba8 -0.00184 -0.00019 -0.00308
Ba9 0.00016 -0.00116 0.00056
Ba10 0.00001 0.00050 -0.00001
Ba11 -0.00081 -0.00040 -0.00029
Ba12 0.00000 0.00187 -0.00050

Mg4 moved by 0.00011 0.01500 0.00001
Be1 -0.00321 -0.00273 0.00291
Be2 -0.00103 0.00364 -0.00141
Mg1 0.00437 -0.00193 -0.00190
Mg2 -0.00922 0.00686 0.00773
Mg3 0.00744 -0.00558 0.00545
Mg4 0.00538 -0.07788 -0.02182
Mg5 0.00071 0.00305 -0.00079
Mg6 0.00031 0.00575 0.00187
Mg7 -0.00195 0.00332 0.00204
Cl1 0.00123 0.00025 0.00000
Cl2 -0.00013 -0.00359 -0.00051
Cl3 0.00010 0.00030 -0.00062
Cl4 0.00019 -0.00055 -0.00027
Cl5 0.00026 0.00048 0.00152
Cl6 0.00010 -0.00036 0.00089
Cl7 0.00049 -0.00242 -0.00016
Cl8 0.00036 0.00354 -0.00015
Cl9 -0.00001 -0.00014 0.00019
Cl10 -0.00225 0.01058 0.01826
Cl11 -0.00027 -0.00024 -0.00021
Cl12 0.00017 0.00046 -0.00069
Cl13 -0.00055 0.00069 -0.00006
Cl14 0.00001 0.00029 -0.00031
Cl15 -0.00122 0.00191 0.00145
Cl16 -0.00009 0.00000 0.00047
Cl17 0.00005 -0.00192 0.00060
Cl18 0.00012 -0.00010 -0.00042
Cl19 -0.00013 -0.00034 -0.00048
Cl20 -0.00044 0.00056 -0.00005
Cl21 -0.00035 -0.00052 -0.00058
Cl22 -0.00020 0.00021 0.00023
Cl23 0.00035 -0.00121 -0.00031
Cl24 -0.00042 -0.00169 -0.00098
As1 -0.00477 0.00905 0.00111
As2 -0.00033 -0.00259 -0.00082
As3 -0.00036 -0.00370 0.00151
As4 -0.00564 0.01455 -0.01281
As5 0.00966 0.03773 0.00091
As6 0.00164 -0.00292 -0.00109
Ba1 -0.00008 0.00116 0.00155
Ba2 -0.00132 -0.00064 -0.00050
Ba3 0.00080 -0.00103 -0.00179
Ba4 0.00129 -0.00095 -0.00311
Ba5 0.00013 0.00029 -0.00021
Ba6 -0.00012 0.00056 -0.00014
Ba7 0.00076 0.00172 0.00000
Ba8 0.00038 -0.00112 -0.00010
Ba9 0.00006 -0.00166 0.00087
Ba10 0.00002 0.00129 -0.00015
Ba11 -0.00112 -0.00024 0.00046
Ba12 -0.00118 0.00782 0.00241

Mg4 moved by -0.00011 -0.01500 -0.00001
Be1 0.00355 0.00405 -0.00299
Be2 -0.00172 -0.00359 0.00047
Mg1 -0.00520 -0.00072 0.00071
Mg2 0.01122 -0.00834 -0.00883
Mg3 -0.00737 0.00632 -0.00759
Mg4 -0.00513 0.08101 0.02109
Mg5 0.00076 -0.00272 0.00055
Mg6 -0.00089 -0.00461 -0.00271
Mg7 -0.00240 -0.00322 0.00307
Cl1 0.00035 -0.00241 0.00312
Cl2 -0.00008 -0.00103 -0.00095
Cl3 0.00001 0.00010 -0.00013
Cl4 0.00019 -0.00011 -0.00010
Cl5 -0.00002 0.00059 0.00105
Cl6 -0.00045 -0.00026 -0.00110
Cl7 0.00063 0.00043 -0.00112
Cl8 0.00075 0.00048 0.00111
Cl9 0.00001 0.00061 0.00037
Cl10 0.00288 -0.00885 -0.01941
Cl11 -0.00028 0.00019 -0.00005
Cl12 -0.00061 -0.00091 0.00061
Cl13 0.00013 -0.00078 0.00081
Cl14 -0.00005 0.00105 -0.00009
Cl15 0.00067 0.00061 -0.00123
Cl16 0.00015 -0.00001 -0.00048
Cl17 0.00000 0.00011 0.00057
Cl18 0.00011 -0.00040 -0.00023
Cl19 -0.00010 -0.00062 -0.00026
Cl20 -0.00015 0.00068 -0.00059
Cl21 -0.00003 0.00014 0.00042
Cl22 -0.00008 0.00003 0.00087
Cl23 0.00005 -0.00047 0.00056
Cl24 -0.00047 0.00087 0.00148
As1 0.00576 -0.01047 -0.00074
As2 0.00225 0.00362 0.00069
As3 0.00115 0.00379 -0.00079
As4 0.00411 -0.01438 0.01460
As5 -0.01079 -0.03932 -0.00428
As6 0.00192 0.00146 -0.00098
Ba1 -0.00014 0.00084 -0.00019
Ba2 -0.00174 0.00136 -0.00117
Ba3 0.00105 0.00050 0.00589
Ba4 0.00032 0.00172 0.00275
Ba5 0.00011 -0.00032 -0.00049
Ba6 0.00005 -0.00015 0.00015
Ba7 0.00022 -0.00210 0.00089
Ba8 0.00057 0.00260 -0.00063
Ba9 0.00015 -0.00058 0.00027
Ba10 -0.00007 -0.00054 0.00026
Ba11 -0.00075 -0.00123 -0.00179
Ba12 -0.00058 -0.00503 -0.00346

Mg4 moved by 0.00085 0.00014 0.01498
Be1 0.00356 0.00047 -0.00302
Be2 -0.00084 -0.00422 -0.00363
Mg1 0.00104 -0.00131 -0.00233
Mg2 -0.00319 0.00750 0.00161
Mg3 0.01183 0.00708 0.00523
Mg4 -0.00100 -0.02279 -0.12207
Mg5 0.00049 -0.00037 0.00009
Mg6 -0.00031 -0.00019 0.00085
Mg7 -0.00206 -0.00030 0.00144
Cl1 0.00090 -0.00208 0.00094
Cl2 -0.00056 -0.00237 0.00009
Cl3 -0.00001 0.00027 -0.00120
Cl4 0.00005 -0.00055 -0.00093
Cl5 0.00017 0.00084 0.00087
Cl6 -0.00003 -0.00034 -0.00119
Cl7 0.00088 -0.00121 0.00114
Cl8 0.00027 0.00149 0.00046
Cl9 0.00004 0.00035 -0.00054
Cl10 -0.01043 0.02031 0.07448
Cl11 -0.00013 -0.00025 -0.00092
Cl12 0.00062 0.00052 -0.00195
Cl13 -0.00102 0.00070 -0.00161
Cl14 -0.00004 0.00077 -0.00102
Cl15 -0.00052 0.00200 0.00221
Cl16 0.00004 0.00008 -0.00122
Cl17 0.00009 -0.00051 0.00033
Cl18 0.00011 -0.00031 -0.00144
Cl19 -0.00014 -0.00056 -0.00147
Cl20 -0.00028 0.00093 -0.00070
Cl21 -0.00088 -0.00202 -0.00048
Cl22 -0.00009 0.00015 -0.00035
Cl23 0.00110 -0.00320 -0.00061
Cl24 -0.00047 -0.00016 0.00031
As1 -0.00295 0.00016 0.00702
As2 0.00122 0.00091 -0.00030
As3 0.00099 0.00187 0.00157
As4 0.00771 -0.01133 0.02267
As5 -0.00026 0.00242 0.00511
As6 -0.00141 0.00132 0.00336
Ba1 -0.00004 0.00210 0.00408
Ba2 -0.00132 0.00059 0.00118
Ba3 0.00027 -0.00631 0.00281
Ba4 -0.00273 -0.00118 0.00559
Ba5 0.00013 -0.00002 0.00111
Ba6 -0.00006 0.00025 0.00188
Ba7 0.00037 -0.00125 0.00253
Ba8 0.00027 0.00144 -0.00067
Ba9 0.00009 -0.00187 0.00274
Ba10 -0.00002 0.00148 -0.00015
Ba11 -0.00114 -0.00048 0.00055
Ba12 -0.00030 0.00917 -0.00447

Mg4 moved by -0.00085 -0.00014 -0.01498
Be1 -0.00319 0.00084 0.00296
Be2 -0.00190 0.00427 0.00270
Mg1 -0.00186 -0.00132 0.00112
Mg2 0.00508 -0.00890 -0.00245
Mg3 -0.01200 -0.00649 -0.00743
Mg4 0.00162 0.02086 0.11619
Mg5 0.00098 0.00069 -0.00033
Mg6 -0.00027 0.00135 -0.00172
Mg7 -0.00229 0.00039 0.00366
Cl1 0.00067 -0.00005 0.00220
Cl2 0.00035 -0.00225 -0.00155
Cl3 0.00011 0.00013 0.00044
Cl4 0.00032 -0.00011 0.00055
Cl5 0.00007 0.00022 0.00170
Cl6 -0.00032 -0.00028 0.00097
Cl7 0.00024 -0.00077 -0.00241
Cl8 0.00083 0.00252 0.00048
Cl9 -0.00004 0.00012 0.00109
Cl10 0.01006 -0.01672 -0.07069
Cl11 -0.00041 0.00020 0.00065
Cl12 -0.00106 -0.00098 0.00187
Cl13 0.00060 -0.00079 0.00234
Cl14 0.00000 0.00058 0.00061
Cl15 -0.00004 0.00053 -0.00197
Cl16 0.00003 -0.00009 0.00121
Cl17 -0.00004 -0.00131 0.00083
Cl18 0.00012 -0.00020 0.00078
Cl19 -0.00009 -0.00041 0.00073
Cl20 -0.00031 0.00031 0.00007
Cl21 0.00049 0.00162 0.00031
Cl22 -0.00019 0.00010 0.00145
Cl23 -0.00071 0.00151 0.00086
Cl24 -0.00042 -0.00066 0.00018
As1 0.00387 -0.00156 -0.00656
As2 0.00072 0.00011 0.00016
As3 -0.00018 -0.00177 -0.00086
As4 -0.00954 0.01201 -0.02109
As5 0.00027 -0.00129 -0.00812
As6 0.00503 -0.00277 -0.00543
Ba1 -0.00020 -0.00009 -0.00270
Ba2 -0.00175 0.00013 -0.00285
Ba3 0.00158 0.00573 0.00129
Ba4 0.00444 0.00203 -0.00603
Ba5 0.00010 -0.00001 -0.00180
Ba6 -0.00001 0.00016 -0.00186
Ba7 0.00061 0.00087 -0.00163
Ba8 0.00070 0.00006 -0.00005
Ba9 0.00012 -0.00038 -0.00158
Ba10 -0.00004 -0.00072 0.00025
Ba11 -0.00073 -0.00100 -0.00188
Ba12 -0.00146 -0.00644 0.00332

Mg5 moved by 0.01500 0.00000 0.00000
Be1 0.00368 -0.00103 -0.00280
Be2 0.00586 0.00486 -0.00133
Mg1 0.00170 -0.00103 0.00067
Mg2 -0.00220 -0.00047 -0.00085
Mg3 0.00153 0.00128 -0.00110
Mg4 -0.00193 0.00027 -0.00097
Mg5 -0.09946 -0.01468 0.00116
Mg6 0.00339 -0.00402 0.00110
Mg7 0.01585 0.00309 0.01164
Cl1 0.00125 -0.00118 0.00191
Cl2 0.00047 -0.00194 -0.00050
Cl3 -0.00002 0.00025 -0.00035
Cl4 0.00015 -0.00038 -0.00014
Cl5 0.00012 0.00061 0.00134
Cl6 -0.00050 -0.00063 -0.00016
Cl7 -0.00038 -0.00042 0.00096
Cl8 0.00006 0.00152 0.00081
Cl9 0.00059 0.00018 0.00050
Cl10 0.00039 0.00085 -0.00035
Cl11 -0.00025 -0.00008 -0.00011
Cl12 -0.00039 -0.00015 -0.00024
Cl13 -0.00003 0.00004 0.00021
Cl14 -0.00034 0.00087 -0.00047
Cl15 -0.00051 0.00140 -0.00034
Cl16 0.00059 -0.00002 0.00012
Cl17 0.00544 -0.00338 -0.00963
Cl18 0.00013 -0.00028 -0.00034
Cl19 -0.00014 -0.00051 -0.00037
Cl20 -0.00030 0.00073 -0.00021
Cl21 0.00040 -0.00062 0.00009
Cl22 -0.00004 0.00014 0.00059
Cl23 -0.00025 -0.00120 0.00017
Cl24 -0.00091 0.00060 -0.00080
As1 0.00018 -0.00136 0.00082
As2 0.01293 0.02176 0.00040
As3 0.05178 -0.00218 -0.00625
As4 -0.00254 -0.00183 0.00147
As5 0.00009 0.00123 -0.00128
As6 0.00384 -0.00795 0.00658
Ba1 -0.00011 0.00116 0.00070
Ba2 -0.00155 0.00032 -0.00090
Ba3 0.00086 -0.00076 0.00182
Ba4 0.00006 -0.00008 -0.00047
Ba5 0.00005 -0.00004 -0.00033
Ba6 0.00007 0.00022 -0.00024
Ba7 0.00222 0.00112 0.00498
Ba8 0.00059 0.00043 0.00088
Ba9 0.00011 -0.00124 0.00065
Ba10 0.00010 0.00058 -0.00020
Ba11 -0.00144 -0.00048 -0.00171
Ba12 -0.00118 0.00442 -0.00715

Mg5 moved by -0.01500 0.00000 0.00000
Be1 -0.00334 0.00239 0.00277
Be2 -0.00871 -0.00480 0.00047
Mg1 -0.00252 -0.00161 -0.00187
Mg2 0.00404 -0.00082 -0.00005
Mg3 -0.00148 -0.00062 -0.00109
Mg4 0.00065 0.00029 -0.00062
Mg5 0.10461 0.01451 -0.00283
Mg6 -0.00400 0.00526 -0.00199
Mg7 -0.01998 -0.00290 -0.00623
Cl1 0.00033 -0.00098 0.00121
Cl2 -0.00068 -0.00268 -0.00095
Cl3 0.00012 0.00014 -0.00042
Cl4 0.00023 -0.00028 -0.00024
Cl5 0.00012 0.00045 0.00123
Cl6 0.00016 0.00001 -0.00005
Cl7 0.00150 -0.00157 -0.00226
Cl8 0.00105 0.00249 0.00014
Cl9 -0.00060 0.00028 0.00006
Cl10 0.00026 0.00112 -0.00077
Cl11 -0.00030 0.00003 -0.00016
Cl12 -0.00004 -0.00030 0.00015
Cl13 -0.00039 -0.00013 0.00053
Cl14 0.00031 0.00048 0.00007
Cl15 -0.00005 0.00112 0.00057
Cl16 -0.00052 0.00001 -0.00013
Cl17 -0.00557 0.00163 0.01103
Cl18 0.00010 -0.00023 -0.00031
Cl19 -0.00009 -0.00046 -0.00038
Cl20 -0.00029 0.00051 -0.00043
Cl21 -0.00079 0.00023 -0.00026
Cl22 -0.00024 0.00010 0.00051
Cl23 0.00065 -0.00048 0.00008
Cl24 0.00001 -0.00144 0.00132
As1 0.00101 -0.00009 -0.00044
As2 -0.01094 -0.02018 -0.00047
As3 -0.05476 0.00233 0.00753
As4 0.00143 0.00177 0.00079
As5 -0.00017 -0.00037 -0.00179
As6 -0.00013 0.00619 -0.00840
Ba1 -0.00012 0.00085 0.00068
Ba2 -0.00151 0.00040 -0.00076
Ba3 0.00100 0.00023 0.00225
Ba4 0.00155 0.00090 0.00012
Ba5 0.00018 0.00001 -0.00036
Ba6 -0.00014 0.00019 0.00027
Ba7 -0.00125 -0.00152 -0.00416
Ba8 0.00035 0.00106 -0.00162
Ba9 0.00010 -0.00100 0.00051
Ba10 -0.00016 0.00018 0.00031
Ba11 -0.00043 -0.00101 0.00039
Ba12 -0.00055 -0.00171 0.00605

Mg5 moved by 0.00011 0.01500 0.00001
Be1 0.00033 0.00560 0.00040
Be2 -0.00431 -0.00180 0.00248
Mg1 0.00005 0.00279 0.00231
Mg2 -0.00066 0.00435 -0.00118
Mg3 0.00051 0.00382 -0.00168
Mg4 -0.00085 0.00317 -0.00134
Mg5 -0.01578 -0.07034 -0.00930
Mg6 0.00225 -0.00130 -0.00083
Mg7 0.00444 -0.00712 0.00748
Cl1 0.00107 -0.00271 0.00232
Cl2 0.00006 -0.00132 -0.00181
Cl3 -0.00007 0.00016 -0.00008
Cl4 0.00017 -0.00019 -0.00026
Cl5 0.00008 0.00058 0.00103
Cl6 -0.00001 -0.00074 -0.00058
Cl7 0.00018 0.00048 -0.00089
Cl8 0.00034 0.00041 0.00117
Cl9 -0.00035 0.00099 -0.00024
Cl10 0.00051 -0.00009 -0.00069
Cl11 -0.00027 0.00012 -0.00018
Cl12 -0.00019 -0.00060 -0.00007
Cl13 -0.00030 -0.00041 0.00041
Cl14 0.00028 0.00140 -0.00071
Cl15 -0.00027 0.00035 -0.00085
Cl16 -0.00011 -0.00038 -0.00047
Cl17 -0.00243 0.00836 0.01525
Cl18 0.00013 -0.00047 -0.00035
Cl19 -0.00012 -0.00070 -0.00039
Cl20 -0.00026 0.00072 -0.00051
Cl21 -0.00034 -0.00013 0.00038
Cl22 0.00000 0.00003 0.00088
Cl23 0.00041 -0.00083 0.00101
Cl24 -0.00109 0.00047 0.00130
As1 -0.00043 -0.00564 0.00061
As2 0.01990 0.04177 -0.00023
As3 -0.00041 0.00633 0.00031
As4 0.00060 -0.00232 0.00051
As5 -0.00191 -0.00288 -0.00248
As6 -0.00201 0.01198 -0.01103
Ba1 -0.00017 0.00132 0.00046
Ba2 -0.00147 0.00136 -0.00121
Ba3 0.00080 0.00014 0.00315
Ba4 0.00021 0.00681 0.00273
Ba5 0.00010 -0.00056 -0.00014
Ba6 -0.00005 0.00036 0.00075
Ba7 0.00147 -0.00179 0.00131
Ba8 0.00074 0.00278 -0.00097
Ba9 0.00011 -0.00081 0.00056
Ba10 0.00025 -0.00054 0.00034
Ba11 -0.00088 -0.00221 -0.00450
Ba12 -0.00027 -0.00075 -0.00415

Mg5 moved by -0.00011 -0.01500 -0.00001
Be1 0.00001 -0.00426 -0.00041
Be2 0.00156 0.00188 -0.00338
Mg1 -0.00087 -0.00540 -0.00352
Mg2 0.00251 -0.00559 0.00029
Mg3 -0.00046 -0.00316 -0.00050
Mg4 -0.00044 -0.00261 -0.00025
Mg5 0.01493 0.06883 0.00870
Mg6 -0.00284 0.00249 -0.00006
Mg7 -0.00885 0.00714 -0.00243
Cl1 0.00051 0.00055 0.00080
Cl2 -0.00026 -0.00330 0.00036
Cl3 0.00017 0.00024 -0.00069
Cl4 0.00021 -0.00046 -0.00012
Cl5 0.00017 0.00048 0.00154
Cl6 -0.00034 0.00012 0.00037
Cl7 0.00093 -0.00246 -0.00038
Cl8 0.00076 0.00360 -0.00023
Cl9 0.00034 -0.00052 0.00080
Cl10 0.00014 0.00206 -0.00044
Cl11 -0.00027 -0.00017 -0.00008
Cl12 -0.00025 0.00015 -0.00002
Cl13 -0.00012 0.00032 0.00034
Cl14 -0.00032 -0.00005 0.00030
Cl15 -0.00029 0.00217 0.00108
Cl16 0.00018 0.00037 0.00046
Cl17 0.00250 -0.01002 -0.01411
Cl18 0.00010 -0.00004 -0.00031
Cl19 -0.00011 -0.00026 -0.00035
Cl20 -0.00034 0.00053 -0.00012
Cl21 -0.00004 -0.00026 -0.00055
Cl22 -0.00028 0.00021 0.00022
Cl23 -0.00001 -0.00085 -0.00076
Cl24 0.00019 -0.00129 -0.00080
As1 0.00162 0.00419 -0.00024
As2 -0.01652 -0.03855 0.00018
As3 0.00159 -0.00621 0.00036
As4 -0.00170 0.00224 0.00174
As5 0.00184 0.00374 -0.00057
As6 0.00608 -0.01393 0.00945
Ba1 -0.00006 0.00069 0.00092
Ba2 -0.00160 -0.00064 -0.00045
Ba3 0.00105 -0.00067 0.00092
Ba4 0.00142 -0.00610 -0.00316
Ba5 0.00013 0.00053 -0.00055
Ba6 -0.00002 0.00005 -0.00072
Ba7 -0.00047 0.00142 -0.00041
Ba8 0.00020 -0.00129 0.00024
Ba9 0.00009 -0.00143 0.00060
Ba10 -0.00030 0.00130 -0.00023
Ba11 -0.00099 0.00073 0.00314
Ba12 -0.00148 0.00350 0.00301

Mg5 moved by 0.00085 0.00014 0.01498
Be1 0.00073 -0.00318 -0.00298
Be2 0.00162 0.00032 -0.00161
Mg1 -0.00012 -0.00192 -0.00019
Mg2 -0.00010 -0.00068 -0.00108
Mg3 0.00010 0.00010 -0.00188
Mg4 -0.00078 -0.00036 -0.00060
Mg5 -0.00400 -0.00920 -0.09133
Mg6 0.00101 0.00023 -0.00161
Mg7 0.01115 0.00539 0.00809
Cl1 0.00072 -0.00125 0.00288
Cl2 -0.00023 -0.00330 -0.00272
Cl3 0.00010 0.00058 -0.00084
Cl4 0.00018 -0.00039 -0.00124
Cl5 0.00020 0.00051 0.00031
Cl6 0.00066 -0.00236 -0.00049
Cl7 0.00049 -0.00134 -0.00030
Cl8 0.00067 0.00169 0.00225
Cl9 -0.00086 0.00088 -0.00164
Cl10 0.00039 0.00139 -0.00077
Cl11 -0.00027 -0.00007 -0.00118
Cl12 -0.00024 -0.00015 -0.00080
Cl13 -0.00016 0.00006 -0.00037
Cl14 0.00082 0.00128 -0.00207
Cl15 -0.00035 0.00137 0.00013
Cl16 -0.00070 -0.00187 -0.00034
Cl17 -0.00842 0.01193 0.05325
Cl18 0.00024 -0.00045 -0.00100
Cl19 -0.00024 -0.00068 -0.00105
Cl20 -0.00037 0.00067 -0.00112
Cl21 -0.00014 -0.00007 -0.00104
Cl22 -0.00017 0.00046 0.00011
Cl23 0.00032 -0.00078 -0.00088
Cl24 -0.00194 0.00048 0.00199
As1 0.00140 0.00142 0.00133
As2 0.00286 0.00152 0.00578
As3 -0.00455 0.00042 0.00625
As4 -0.00330 0.00156 0.00482
As5 0.00053 0.00092 -0.00162
As6 0.00620 -0.00864 0.01386
Ba1 -0.00013 0.00107 0.00237
Ba2 -0.00145 0.00121 -0.00117
Ba3 0.00054 0.00025 0.00312
Ba4 0.00060 0.00878 -0.00426
Ba5 0.00012 -0.00073 0.00184
Ba6 -0.00010 0.00138 0.00310
Ba7 0.00382 0.00149 0.00080
Ba8 0.00043 -0.00016 0.00139
Ba9 0.00013 -0.00111 0.00197
Ba10 0.00043 0.00038 0.00208
Ba11 -0.00181 -0.00727 0.00095
Ba12 -0.00606 -0.00176 0.00746

Mg5 moved by -0.00085 -0.00014 -0.01498
Be1 -0.00039 0.00452 0.00296
Be2 -0.00440 -0.00023 0.00072
Mg1 -0.00070 -0.00071 -0.00102
Mg2 0.00193 -0.00061 0.00019
Mg3 -0.00005 0.00057 -0.00029
Mg4 -0.00051 0.00092 -0.00100
Mg5 0.00388 0.01173 0.09469
Mg6 -0.00159 0.00094 0.00075
Mg7 -0.01527 -0.00525 -0.00298
Cl1 0.00085 -0.00090 0.00023
Cl2 0.00002 -0.00134 0.00122
Cl3 0.00000 -0.00019 0.00007
Cl4 0.00020 -0.00026 0.00087
Cl5 0.00005 0.00055 0.00226
Cl6 -0.00101 0.00175 0.00028
Cl7 0.00063 -0.00065 -0.00096
Cl8 0.00043 0.00232 -0.00131
Cl9 0.00086 -0.00041 0.00220
Cl10 0.00026 0.00058 -0.00036
Cl11 -0.00028 0.00003 0.00092
Cl12 -0.00020 -0.00030 0.00072
Cl13 -0.00026 -0.00015 0.00112
Cl14 -0.00085 0.00007 0.00167
Cl15 -0.00022 0.00115 0.00011
Cl16 0.00077 0.00187 0.00033
Cl17 0.00934 -0.01507 -0.05598
Cl18 -0.00001 -0.00005 0.00035
Cl19 0.00001 -0.00028 0.00031
Cl20 -0.00023 0.00057 0.00049
Cl21 -0.00024 -0.00031 0.00088
Cl22 -0.00011 -0.00022 0.00099
Cl23 0.00009 -0.00090 0.00113
Cl24 0.00106 -0.00131 -0.00151
As1 -0.00022 -0.00286 -0.00095
As2 -0.00108 -0.00079 -0.00597
As3 0.00575 -0.00034 -0.00567
As4 0.00216 -0.00164 -0.00257
As5 -0.00062 -0.00005 -0.00143
As6 -0.00218 0.00664 -0.01560
Ba1 -0.00010 0.00093 -0.00100
Ba2 -0.00162 -0.00050 -0.00049
Ba3 0.00130 -0.00076 0.00095
Ba4 0.00102 -0.00801 0.00394
Ba5 0.00011 0.00070 -0.00253
Ba6 0.00003 -0.00098 -0.00308
Ba7 -0.00289 -0.00190 0.00007
Ba8 0.00051 0.00164 -0.00214
Ba9 0.00007 -0.00113 -0.00082
Ba10 -0.00047 0.00037 -0.00197
Ba11 -0.00005 0.00585 -0.00231
Ba12 0.00417 0.00437 -0.00846

Mg6 moved by 0.01500 0.00000 0.00000
Be1 -0.00119 0.00068 0.00093
Be2 -0.00388 -0.00007 -0.00084
Mg1 -0.00344 -0.00751 -0.00607
Mg2 0.01076 0.00084 0.00194
Mg3 -0.00307 -0.00265 -0.00277
Mg4 0.00162 0.00086 -0.00095
Mg5 0.00442 0.00266 0.00096
Mg6 -0.07350 0.00234 0.01679
Mg7 -0.00491 0.00753 -0.00424
Cl1 -0.00021 -0.00096 0.00133
Cl2 -0.00066 -0.00258 0.00024
Cl3 0.00029 0.00009 -0.00038
Cl4 0.00018 -0.00033 -0.00012
Cl5 0.00009 0.00061 0.00138
Cl6 0.00001 -0.00004 -0.00014
Cl7 0.00125 -0.00118 -0.00048
Cl8 0.00104 0.00329 -0.00024
Cl9 -0.00040 0.00023 0.00034
Cl10 -0.00014 0.00015 -0.00112
Cl11 -0.00026 -0.00002 -0.00005
Cl12 -0.00013 -0.00020 0.00000
Cl13 -0.00028 -0.00005 0.00037
Cl14 0.00051 0.00089 -0.00003
Cl15 0.00065 0.00186 0.00042
Cl16 -0.00014 0.00002 -0.00005
Cl17 -0.00062 -0.00202 -0.00013
Cl18 0.00010 -0.00024 -0.00033
Cl19 -0.00008 -0.00046 -0.00039
Cl20 -0.00026 0.00065 -0.00025
Cl21 -0.00036 -0.00024 -0.00020
Cl22 -0.00040 0.00012 0.00056
Cl23 0.00028 -0.00091 0.00013
Cl24 0.00718 0.00009 -0.01313
As1 0.00195 0.00091 0.00016
As2 0.04136 0.00232 -0.00811
As3 0.00925 -0.01567 0.00442
As4 0.00049 0.00021 0.00148
As5 0.00633 0.00973 0.00543
As6 0.00457 -0.00234 -0.00087
Ba1 -0.00013 0.00102 0.00071
Ba2 -0.00195 0.00067 -0.00068
Ba3 0.00136 -0.00083 0.00256
Ba4 0.00119 0.00055 -0.00008
Ba5 0.00012 -0.00003 -0.00082
Ba6 -0.00003 0.00005 0.00003
Ba7 -0.00034 -0.00146 0.00032
Ba8 0.00029 0.00082 -0.00058
Ba9 0.00011 -0.00112 0.00048
Ba10 -0.00017 0.00054 -0.00033
Ba11 0.00132 -0.00067 0.00250
Ba12 -0.00019 0.00184 -0.00010

Mg6 moved by -0.01500 0.00000 0.00000
Be1 0.00154 0.00065 -0.00101
Be2 0.00117 0.00014 -0.00006
Mg1 0.00264 0.00494 0.00495
Mg2 -0.00887 -0.00199 -0.00279
Mg3 0.00318 0.00330 0.00059
Mg4 -0.00293 -0.00031 -0.00064
Mg5 -0.00298 -0.00237 -0.00119
Mg6 0.07650 -0.00114 -0.01852
Mg7 0.00064 -0.00751 0.00941
Cl1 0.00180 -0.00120 0.00180
Cl2 0.00046 -0.00204 -0.00170
Cl3 -0.00019 0.00031 -0.00038
Cl4 0.00020 -0.00033 -0.00026
Cl5 0.00016 0.00046 0.00119
Cl6 -0.00036 -0.00058 -0.00007
Cl7 -0.00014 -0.00081 -0.00081
Cl8 0.00005 0.00071 0.00119
Cl9 0.00040 0.00022 0.00021
Cl10 0.00079 0.00183 0.00001
Cl11 -0.00029 -0.00002 -0.00022
Cl12 -0.00031 -0.00025 -0.00009
Cl13 -0.00014 -0.00003 0.00037
Cl14 -0.00055 0.00045 -0.00037
Cl15 -0.00121 0.00066 -0.00020
Cl16 0.00021 -0.00003 0.00004
Cl17 0.00068 0.00023 0.00131
Cl18 0.00013 -0.00027 -0.00032
Cl19 -0.00015 -0.00051 -0.00036
Cl20 -0.00033 0.00059 -0.00038
Cl21 -0.00002 -0.00015 0.00003
Cl22 0.00013 0.00012 0.00053
Cl23 0.00012 -0.00077 0.00013
Cl24 -0.00826 -0.00094 0.01367
As1 -0.00077 -0.00240 0.00022
As2 -0.04255 -0.00142 0.00859
As3 -0.00870 0.01576 -0.00369
As4 -0.00164 -0.00029 0.00079
As5 -0.00658 -0.00881 -0.00844
As6 -0.00097 0.00091 -0.00122
Ba1 -0.00010 0.00100 0.00067
Ba2 -0.00111 0.00004 -0.00099
Ba3 0.00049 0.00030 0.00151
Ba4 0.00042 0.00024 -0.00028
Ba5 0.00012 0.00000 0.00013
Ba6 -0.00005 0.00036 -0.00002
Ba7 0.00132 0.00112 0.00058
Ba8 0.00065 0.00066 -0.00014
Ba9 0.00010 -0.00113 0.00068
Ba10 0.00011 0.00022 0.00044
Ba11 -0.00322 -0.00080 -0.00389
Ba12 -0.00157 0.00087 -0.00104

Mg6 moved by 0.00011 0.01500 0.00001
Be1 0.00027 0.00305 0.00024
Be2 0.00164 0.00580 0.00088
Mg1 -0.00714 -0.00172 0.00197
Mg2 0.00833 -0.00038 -0.00067
Mg3 -0.00358 0.01360 -0.00083
Mg4 -0.00023 0.00546 -0.00163
Mg5 -0.00387 -0.00168 -0.00019
Mg6 0.00009 -0.09729 -0.00453
Mg7 0.00600 0.00127 -0.00582
Cl1 0.00019 -0.00141 0.00268
Cl2 -0.00006 -0.00091 -0.00039
Cl3 -0.00001 0.00051 -0.00030
Cl4 0.00014 -0.00030 -0.00017
Cl5 -0.00005 0.00085 0.00098
Cl6 -0.00043 -0.00123 -0.00026
Cl7 0.00035 0.00056 0.00081
Cl8 0.00145 0.00030 0.00190
Cl9 0.00002 0.00071 0.00005
Cl10 0.00016 -0.00161 -0.00128
Cl11 -0.00024 -0.00001 -0.00016
Cl12 -0.00011 -0.00055 -0.00029
Cl13 -0.00033 -0.00044 0.00008
Cl14 -0.00017 0.00103 -0.00077
Cl15 0.00076 0.00139 -0.00072
Cl16 0.00029 -0.00081 -0.00023
Cl17 0.00083 -0.00098 -0.00017
Cl18 0.00016 -0.00045 -0.00031
Cl19 -0.00016 -0.00068 -0.00037
Cl20 -0.00011 0.00097 -0.00059
Cl21 0.00033 -0.00083 0.00069
Cl22 -0.00003 0.00043 0.00044
Cl23 -0.00010 -0.00133 0.00063
Cl24 -0.00026 0.00414 0.00211
As1 0.00037 -0.00333 0.00033
As2 0.00228 0.00933 -0.00073
As3 -0.01326 0.04395 -0.01394
As4 -0.00011 -0.00567 0.00097
As5 0.00768 0.02227 0.01361
As6 0.00065 -0.00298 -0.00057
Ba1 -0.00008 0.00161 0.00058
Ba2 -0.00117 0.00090 -0.00194
Ba3 0.00114 -0.00144 0.00499
Ba4 0.00058 0.00302 0.00024
Ba5 0.00010 -0.00043 0.00010
Ba6 -0.00003 0.00058 0.00032
Ba7 0.00003 0.00363 0.00633
Ba8 0.00029 0.00257 -0.00019
Ba9 0.00008 -0.00111 0.00087
Ba10 0.00007 -0.00015 -0.00033
Ba11 -0.00127 -0.00282 -0.00065
Ba12 -0.00149 0.00259 -0.00381

Mg6 moved by -0.00011 -0.01500 -0.00001
Be1 0.00007 -0.00172 -0.00032
Be2 -0.00432 -0.00580 -0.00172
Mg1 0.00627 -0.00094 -0.00312
Mg2 -0.00646 -0.00093 -0.00021
Mg3 0.00357 -0.01259 -0.00130
Mg4 -0.00108 -0.00491 0.00007
Mg5 0.00535 0.00201 -0.00005
Mg6 -0.00228 0.10006 0.00096
Mg7 -0.01041 -0.00118 0.01104
Cl1 0.00138 -0.00074 0.00044
Cl2 -0.00015 -0.00371 -0.00106
Cl3 0.00011 -0.00011 -0.00046
Cl4 0.00024 -0.00036 -0.00020
Cl5 0.00029 0.00022 0.00159
Cl6 0.00009 0.00061 0.00006
Cl7 0.00077 -0.00255 -0.00210
Cl8 -0.00032 0.00368 -0.00092
Cl9 -0.00002 -0.00025 0.00051
Cl10 0.00049 0.00361 0.00017
Cl11 -0.00031 -0.00004 -0.00011
Cl12 -0.00033 0.00010 0.00020
Cl13 -0.00009 0.00035 0.00066
Cl14 0.00014 0.00030 0.00037
Cl15 -0.00131 0.00113 0.00095
Cl16 -0.00023 0.00080 0.00022
Cl17 -0.00078 -0.00083 0.00135
Cl18 0.00007 -0.00006 -0.00034
Cl19 -0.00007 -0.00029 -0.00037
Cl20 -0.00049 0.00028 -0.00005
Cl21 -0.00072 0.00044 -0.00085
Cl22 -0.00024 -0.00018 0.00065
Cl23 0.00050 -0.00035 -0.00038
Cl24 -0.00072 -0.00497 -0.00120
As1 0.00082 0.00186 0.00005
As2 -0.00001 -0.00828 0.00057
As3 0.01498 -0.04650 0.01577
As4 -0.00103 0.00557 0.00128
As5 -0.00731 -0.02049 -0.01571
As6 0.00298 0.00154 -0.00153
Ba1 -0.00015 0.00040 0.00079
Ba2 -0.00188 -0.00019 0.00025
Ba3 0.00072 0.00092 -0.00091
Ba4 0.00103 -0.00223 -0.00059
Ba5 0.00013 0.00041 -0.00078
Ba6 -0.00004 -0.00016 -0.00031
Ba7 0.00098 -0.00405 -0.00553
Ba8 0.00065 -0.00109 -0.00054
Ba9 0.00012 -0.00114 0.00028
Ba10 -0.00012 0.00091 0.00044
Ba11 -0.00061 0.00133 -0.00067
Ba12 -0.00027 0.00011 0.00268

Mg6 moved by 0.00085 0.00014 0.01498
Be1 -0.00046 0.00115 0.00030
Be2 -0.00206 0.00099 0.00173
Mg1 -0.00659 0.00054 0.00381
Mg2 0.00349 -0.00013 -0.00529
Mg3 -0.00223 -0.00123 -0.00814
Mg4 0.00037 0.00263 0.00042
Mg5 0.00244 -0.00010 -0.00132
Mg6 0.01230 -0.00326 -0.10371
Mg7 -0.01013 -0.00757 0.01005
Cl1 0.00129 0.00036 0.00521
Cl2 -0.00053 -0.00232 -0.00111
Cl3 -0.00015 0.00083 -0.00183
Cl4 0.00028 -0.00054 -0.00117
Cl5 0.00016 0.00057 0.00016
Cl6 -0.00054 -0.00045 0.00059
Cl7 0.00084 -0.00092 -0.00152
Cl8 0.00020 0.00482 0.00294
Cl9 0.00063 -0.00165 -0.00125
Cl10 0.00026 0.00007 -0.00180
Cl11 -0.00035 -0.00022 -0.00107
Cl12 -0.00013 -0.00018 -0.00103
Cl13 -0.00029 -0.00003 -0.00063
Cl14 -0.00050 -0.00094 -0.00141
Cl15 0.00019 0.00126 -0.00074
Cl16 0.00042 -0.00034 0.00070
Cl17 -0.00044 -0.00133 0.00309
Cl18 0.00018 -0.00009 -0.00093
Cl19 -0.00019 -0.00029 -0.00097
Cl20 -0.00030 0.00066 -0.00150
Cl21 -0.00009 -0.00037 -0.00084
Cl22 0.00020 0.00088 -0.00103
Cl23 0.00023 -0.00088 -0.00071
Cl24 -0.01061 -0.00092 0.05563
As1 0.00060 -0.00191 0.00099
As2 -0.00273 0.00026 0.00820
As3 0.00492 -0.01752 0.00821
As4 0.00046 -0.00090 0.00350
As5 0.00805 0.02042 0.02053
As6 0.00213 -0.00087 -0.00160
Ba1 -0.00009 0.00121 0.00242
Ba2 -0.00174 -0.00232 -0.00015
Ba3 0.00120 -0.00026 0.00472
Ba4 0.00105 -0.00040 -0.00354
Ba5 0.00023 0.00033 0.00291
Ba6 -0.00010 0.00150 0.00073
Ba7 0.00004 0.01022 -0.00181
Ba8 0.00037 0.00098 0.00128
Ba9 0.00006 -0.00162 0.00289
Ba10 -0.00019 0.00038 0.00202
Ba11 -0.00172 -0.00130 0.00024
Ba12 -0.00041 0.00078 0.00181

Mg6 moved by -0.00085 -0.00014 -0.01498
Be1 0.00079 0.00019 -0.00037
Be2 -0.00067 -0.00092 -0.00260
Mg1 0.00568 -0.00308 -0.00494
Mg2 -0.00170 -0.00120 0.00440
Mg3 0.00230 0.00183 0.00598
Mg4 -0.00167 -0.00209 -0.00198
Mg5 -0.00098 0.00044 0.00109
Mg6 -0.01446 0.00409 0.10662
Mg7 0.00561 0.00744 -0.00484
Cl1 0.00028 -0.00253 -0.00211
Cl2 0.00033 -0.00230 -0.00034
Cl3 0.00025 -0.00044 0.00107
Cl4 0.00010 -0.00012 0.00080
Cl5 0.00009 0.00049 0.00241
Cl6 0.00020 -0.00017 -0.00081
Cl7 0.00028 -0.00107 0.00025
Cl8 0.00091 -0.00084 -0.00201
Cl9 -0.00063 0.00211 0.00182
Cl10 0.00039 0.00192 0.00068
Cl11 -0.00019 0.00017 0.00081
Cl12 -0.00031 -0.00027 0.00095
Cl13 -0.00013 -0.00005 0.00138
Cl14 0.00046 0.00229 0.00102
Cl15 -0.00075 0.00126 0.00097
Cl16 -0.00036 0.00033 -0.00071
Cl17 0.00049 -0.00048 -0.00193
Cl18 0.00005 -0.00042 0.00028
Cl19 -0.00004 -0.00067 0.00023
Cl20 -0.00029 0.00058 0.00087
Cl21 -0.00029 -0.00001 0.00069
Cl22 -0.00048 -0.00064 0.00213
Cl23 0.00017 -0.00081 0.00097
Cl24 0.01099 -0.00015 -0.05940
As1 0.00059 0.00045 -0.00062
As2 0.00493 0.00077 -0.00847
As3 -0.00414 0.01756 -0.00767
As4 -0.00159 0.00080 -0.00125
As5 -0.00779 -0.01857 -0.02302
As6 0.00149 -0.00059 -0.00049
Ba1 -0.00014 0.00080 -0.00105
Ba2 -0.00132 0.00305 -0.00152
Ba3 0.00066 -0.00027 -0.00066
Ba4 0.00056 0.00119 0.00320
Ba5 0.00000 -0.00035 -0.00361
Ba6 0.00002 -0.00110 -0.00071
Ba7 0.00095 -0.01066 0.00270
Ba8 0.00057 0.00050 -0.00202
Ba9 0.00015 -0.00062 -0.00175
Ba10 0.00013 0.00037 -0.00192
Ba11 -0.00018 -0.00017 -0.00160
Ba12 -0.00134 0.00193 -0.00296

Mg7 moved by 0.01500 0.00000 0.00000
Be1 -0.00263 0.00238 0.00212
Be2 -0.00779 -0.00802 -0.00069
Mg1 -0.00408 -0.00332 -0.00284
Mg2 0.00459 -0.00182 -0.00047
Mg3 -0.00169 -0.00071 -0.00147
Mg4 0.00064 0.00050 -0.00076
Mg5 0.01850 0.00661 0.01184
Mg6 -0.00308 0.00883 -0.00827
Mg7 -0.07932 -0.00285 -0.01986
Cl1 0.00020 -0.00068 0.00112
Cl2 -0.00376 -0.00171 0.00277
Cl3 0.00017 0.00013 -0.00064
Cl4 0.00033 -0.00023 -0.00032
Cl5 0.00022 0.00053 0.00160
Cl6 0.00012 0.00028 -0.00018
Cl7 0.01081 0.00426 0.01775
Cl8 0.00117 0.00308 -0.00028
Cl9 -0.00035 -0.00013 0.00039
Cl10 0.00017 0.00125 -0.00052
Cl11 -0.00029 0.00003 -0.00021
Cl12 -0.00011 -0.00016 0.00018
Cl13 -0.00037 -0.00012 0.00048
Cl14 0.00036 0.00023 0.00002
Cl15 0.00055 0.00087 0.00083
Cl16 -0.00025 0.00050 -0.00009
Cl17 -0.00178 -0.00137 0.00078
Cl18 0.00008 -0.00014 -0.00037
Cl19 -0.00008 -0.00038 -0.00043
Cl20 -0.00031 0.00024 -0.00091
Cl21 -0.00067 -0.00004 -0.00015
Cl22 -0.00030 0.00012 0.00033
Cl23 0.00061 0.00010 -0.00012
Cl24 0.00039 -0.00177 0.00104
As1 0.00074 -0.00080 -0.00005
As2 0.01052 -0.00893 0.00824
As3 0.02981 -0.00624 -0.01568
As4 0.00211 0.00123 0.00034
As5 -0.00002 -0.00070 -0.00083
As6 0.01565 0.01260 -0.00115
Ba1 0.00004 0.00071 0.00077
Ba2 -0.00161 0.00008 -0.00038
Ba3 0.00291 0.00037 0.00217
Ba4 0.00118 -0.00045 0.00077
Ba5 0.00028 0.00023 -0.00028
Ba6 -0.00006 0.00001 0.00002
Ba7 -0.00013 -0.00063 -0.00170
Ba8 0.00029 0.00083 -0.00177
Ba9 -0.00005 -0.00102 0.00066
Ba10 -0.00274 0.00006 0.00021
Ba11 -0.00037 0.00008 0.00123
Ba12 0.00939 -0.00391 0.00476

Mg7 moved by -0.01500 0.00000 0.00000
Be1 0.00291 -0.00105 -0.00219
Be2 0.00496 0.00813 -0.00015
Mg1 0.00327 0.00061 0.00165
Mg2 -0.00274 0.00051 -0.00045
Mg3 0.00173 0.00137 -0.00072
Mg4 -0.00192 0.00007 -0.00084
Mg5 -0.01732 -0.00642 -0.01247
Mg6 0.00246 -0.00763 0.00733
Mg7 0.07379 0.00368 0.02647
Cl1 0.00137 -0.00146 0.00199
Cl2 0.00361 -0.00294 -0.00432
Cl3 -0.00006 0.00027 -0.00012
Cl4 0.00005 -0.00043 -0.00005
Cl5 0.00002 0.00053 0.00096
Cl6 -0.00046 -0.00090 -0.00003
Cl7 -0.00972 -0.00613 -0.01862
Cl8 -0.00006 0.00094 0.00123
Cl9 0.00034 0.00059 0.00017
Cl10 0.00047 0.00072 -0.00061
Cl11 -0.00026 -0.00007 -0.00006
Cl12 -0.00033 -0.00029 -0.00027
Cl13 -0.00005 0.00003 0.00026
Cl14 -0.00039 0.00111 -0.00043
Cl15 -0.00112 0.00166 -0.00059
Cl16 0.00032 -0.00051 0.00008
Cl17 0.00186 -0.00045 0.00036
Cl18 0.00015 -0.00036 -0.00029
Cl19 -0.00015 -0.00059 -0.00032
Cl20 -0.00029 0.00100 0.00028
Cl21 0.00028 -0.00034 -0.00002
Cl22 0.00002 0.00012 0.00076
Cl23 -0.00021 -0.00179 0.00038
Cl24 -0.00130 0.00093 -0.00053
As1 0.00045 -0.00068 0.00044
As2 -0.00867 0.01023 -0.00868
As3 -0.02746 0.00588 0.01522
As4 -0.00324 -0.00128 0.00195
As5 -0.00008 0.00155 -0.00222
As6 -0.01198 -0.01439 -0.00099
Ba1 -0.00027 0.00130 0.00061
Ba2 -0.00145 0.00064 -0.00129
Ba3 -0.00109 -0.00090 0.00191
Ba4 0.00043 0.00125 -0.00112
Ba5 -0.00005 -0.00025 -0.00041
Ba6 -0.00001 0.00040 0.00000
Ba7 0.00113 0.00025 0.00259
Ba8 0.00065 0.00065 0.00103
Ba9 0.00026 -0.00122 0.00050
Ba10 0.00273 0.00069 -0.00010
Ba11 -0.00150 -0.00155 -0.00254
Ba12 -0.01108 0.00648 -0.00579

Mg7 moved by 0.00011 0.01500 0.00001
Be1 -0.00136 0.00702 0.00091
Be2 -0.00943 0.01058 0.00837
Mg1 -0.00205 0.01348 -0.00107
Mg2 0.00100 0.00361 -0.00007
Mg3 -0.00038 0.00304 -0.00134
Mg4 -0.00008 0.00356 -0.00120
Mg5 0.00390 -0.00691 0.00522
Mg6 0.00724 0.00182 -0.00852
Mg7 -0.00532 -0.08819 -0.00418
Cl1 0.00116 -0.00293 0.00223
Cl2 0.00050 -0.00013 -0.00123
Cl3 -0.00013 0.00001 -0.00023
Cl4 0.00026 0.00001 -0.00025
Cl5 0.00008 0.00043 0.00102
Cl6 -0.00015 -0.00041 -0.00072
Cl7 0.00621 0.00741 0.01295
Cl8 0.00034 0.00080 0.00038
Cl9 0.00011 0.00076 0.00013
Cl10 0.00020 -0.00017 -0.00032
Cl11 -0.00031 0.00029 -0.00016
Cl12 -0.00012 -0.00080 0.00015
Cl13 -0.00035 -0.00063 0.00055
Cl14 -0.00019 0.00120 -0.00029
Cl15 -0.00006 -0.00041 -0.00031
Cl16 0.00003 -0.00005 -0.00054
Cl17 0.00053 0.00123 -0.00060
Cl18 0.00008 -0.00042 -0.00034
Cl19 -0.00006 -0.00066 -0.00038
Cl20 -0.00022 0.00044 -0.00077
Cl21 -0.00026 0.00000 0.00105
Cl22 0.00009 -0.00010 0.00078
Cl23 0.00029 -0.00018 0.00131
Cl24 -0.00115 0.00067 0.00009
As1 -0.00020 -0.00628 0.00037
As2 -0.00767 0.01676 -0.01091
As3 -0.00569 0.00646 0.00368
As4 0.00255 -0.00339 -0.00033
As5 -0.00120 -0.00300 -0.00098
As6 0.01569 0.03063 -0.00116
Ba1 -0.00008 0.00121 0.00010
Ba2 -0.00158 0.00115 -0.00073
Ba3 0.00139 0.00161 0.00310
Ba4 0.00107 0.00196 0.00261
Ba5 0.00015 -0.00038 -0.00010
Ba6 -0.00003 -0.00008 0.00040
Ba7 0.00068 -0.00093 0.00193
Ba8 0.00023 0.00357 -0.00249
Ba9 0.00008 -0.00055 0.00057
Ba10 -0.00083 -0.00155 0.00106
Ba11 -0.00117 -0.00113 -0.00313
Ba12 -0.00378 -0.00042 -0.00664

Mg7 moved by -0.00011 -0.01500 -0.00001
Be1 0.00161 -0.00575 -0.00097
Be2 0.00684 -0.01089 -0.00952
Mg1 0.00114 -0.01577 -0.00013
Mg2 0.00088 -0.00491 -0.00086
Mg3 0.00042 -0.00236 -0.00085
Mg4 -0.00120 -0.00298 -0.00039
Mg5 -0.00236 0.00730 -0.00541
Mg6 -0.00775 -0.00064 0.00750
Mg7 0.00241 0.09015 0.01040
Cl1 0.00041 0.00079 0.00089
Cl2 -0.00071 -0.00448 -0.00022
Cl3 0.00024 0.00039 -0.00053
Cl4 0.00012 -0.00067 -0.00012
Cl5 0.00017 0.00064 0.00156
Cl6 -0.00020 -0.00021 0.00052
Cl7 -0.00509 -0.00958 -0.01419
Cl8 0.00077 0.00322 0.00057
Cl9 -0.00012 -0.00029 0.00043
Cl10 0.00044 0.00213 -0.00081
Cl11 -0.00024 -0.00035 -0.00011
Cl12 -0.00032 0.00036 -0.00024
Cl13 -0.00007 0.00055 0.00019
Cl14 0.00015 0.00014 -0.00010
Cl15 -0.00050 0.00293 0.00053
Cl16 0.00004 0.00005 0.00054
Cl17 -0.00046 -0.00303 0.00178
Cl18 0.00015 -0.00009 -0.00032
Cl19 -0.00017 -0.00030 -0.00037
Cl20 -0.00038 0.00081 0.00015
Cl21 -0.00013 -0.00040 -0.00122
Cl22 -0.00037 0.00034 0.00032
Cl23 0.00011 -0.00151 -0.00107
Cl24 0.00025 -0.00150 0.00042
As1 0.00139 0.00475 0.00000
As2 0.00912 -0.01527 0.01014
As3 0.00635 -0.00628 -0.00289
As4 -0.00370 0.00331 0.00262
As5 0.00106 0.00382 -0.00207
As6 -0.01302 -0.03425 -0.00120
Ba1 -0.00015 0.00080 0.00128
Ba2 -0.00148 -0.00043 -0.00094
Ba3 0.00046 -0.00218 0.00098
Ba4 0.00054 -0.00118 -0.00296
Ba5 0.00008 0.00036 -0.00060
Ba6 -0.00004 0.00049 -0.00039
Ba7 0.00031 0.00055 -0.00105
Ba8 0.00071 -0.00209 0.00176
Ba9 0.00013 -0.00170 0.00059
Ba10 0.00079 0.00233 -0.00098
Ba11 -0.00070 -0.00033 0.00180
Ba12 0.00206 0.00320 0.00555

Mg7 moved by 0.00085 0.00014 0.01498
Be1 0.00128 0.00007 0.00255
Be2 -0.00173 0.00820 0.00148
Mg1 -0.00200 0.00096 -0.00904
Mg2 0.00286 -0.00317 0.00005
Mg3 -0.00066 -0.00036 -0.00081
Mg4 -0.00040 -0.00019 -0.00192
Mg5 0.01059 0.00532 0.00558
Mg6 -0.00712 -0.00723 0.00690
Mg7 -0.03064 -0.00904 -0.10066
Cl1 0.00019 -0.00021 0.00068
Cl2 0.00166 -0.00277 -0.00109
Cl3 0.00012 0.00015 -0.00167
Cl4 0.00049 0.00021 -0.00158
Cl5 0.00025 -0.00015 -0.00011
Cl6 -0.00023 -0.00039 -0.00097
Cl7 0.02063 0.01299 0.04903
Cl8 0.00070 0.00237 -0.00047
Cl9 -0.00010 0.00016 -0.00103
Cl10 0.00006 0.00165 0.00114
Cl11 -0.00045 0.00043 -0.00153
Cl12 0.00015 -0.00072 -0.00008
Cl13 -0.00066 -0.00073 0.00023
Cl14 0.00007 0.00059 -0.00154
Cl15 0.00037 -0.00124 0.00231
Cl16 0.00012 -0.00015 -0.00089
Cl17 0.00044 -0.00191 -0.00051
Cl18 0.00004 -0.00017 -0.00123
Cl19 -0.00007 -0.00042 -0.00129
Cl20 -0.00032 -0.00039 -0.00252
Cl21 0.00010 0.00108 0.00057
Cl22 -0.00020 0.00011 -0.00070
Cl23 -0.00008 0.00178 -0.00003
Cl24 0.00006 -0.00023 -0.00130
As1 0.00076 0.00164 0.00086
As2 0.01228 -0.01162 0.01823
As3 -0.01507 0.00314 0.01595
As4 -0.00127 -0.00132 0.00064
As5 -0.00014 0.00167 0.00163
As6 0.00299 0.00137 0.00676
Ba1 0.00019 0.00023 0.00197
Ba2 -0.00156 0.00030 0.00125
Ba3 0.00277 0.00676 0.00263
Ba4 0.00054 0.00004 0.00008
Ba5 0.00028 -0.00008 0.00268
Ba6 -0.00007 0.00008 0.00236
Ba7 0.00051 0.00073 0.00330
Ba8 -0.00007 0.00107 -0.00419
Ba9 -0.00004 -0.00019 0.00246
Ba10 -0.00300 -0.00203 0.00783
Ba11 -0.00096 -0.00074 0.00263
Ba12 0.00635 -0.00766 -0.00663

Mg7 moved by -0.00085 -0.00014 -0.01498
Be1 -0.00095 0.00125 -0.00261
Be2 -0.00098 -0.00822 -0.00233
Mg1 0.00120 -0.00367 0.00784
Mg2 -0.00102 0.00187 -0.00099
Mg3 0.00072 0.00103 -0.00138
Mg4 -0.00089 0.00075 0.00032
Mg5 -0.00935 -0.00504 -0.00587
Mg6 0.00669 0.00856 -0.00788
Mg7 0.02444 0.00719 0.10317
Cl1 0.00138 -0.00192 0.00243
Cl2 -0.00183 -0.00186 -0.00037
Cl3 -0.00002 0.00024 0.00090
Cl4 -0.00011 -0.00087 0.00119
Cl5 -0.00001 0.00121 0.00267
Cl6 -0.00012 -0.00023 0.00075
Cl7 -0.01776 -0.01381 -0.04691
Cl8 0.00041 0.00165 0.00141
Cl9 0.00009 0.00030 0.00159
Cl10 0.00058 0.00032 -0.00226
Cl11 -0.00009 -0.00048 0.00126
Cl12 -0.00059 0.00028 -0.00001
Cl13 0.00024 0.00065 0.00051
Cl14 -0.00010 0.00076 0.00113
Cl15 -0.00093 0.00375 -0.00207
Cl16 -0.00005 0.00015 0.00088
Cl17 -0.00037 0.00009 0.00165
Cl18 0.00019 -0.00034 0.00057
Cl19 -0.00016 -0.00054 0.00055
Cl20 -0.00028 0.00163 0.00189
Cl21 -0.00048 -0.00146 -0.00073
Cl22 -0.00008 0.00013 0.00179
Cl23 0.00048 -0.00345 0.00027
Cl24 -0.00096 -0.00060 0.00179
As1 0.00043 -0.00313 -0.00047
As2 -0.01089 0.01337 -0.01891
As3 0.01637 -0.00314 -0.01535
As4 0.00014 0.00125 0.00164
As5 0.00005 -0.00080 -0.00469
As6 0.00074 -0.00257 -0.00881
Ba1 -0.00042 0.00177 -0.00059
Ba2 -0.00150 0.00041 -0.00291
Ba3 -0.00091 -0.00728 0.00145
Ba4 0.00107 0.00074 -0.00043
Ba5 -0.00005 0.00006 -0.00337
Ba6 0.00000 0.00032 -0.00233
Ba7 0.00049 -0.00111 -0.00241
Ba8 0.00101 0.00041 0.00344
Ba9 0.00025 -0.00205 -0.00130
Ba10 0.00294 0.00279 -0.00765
Ba11 -0.00091 -0.00073 -0.00394
Ba12 -0.00807 0.01035 0.00543

Cl1 moved by 0.01500 0.00000 0.00000
Be1 -0.00098 -0.00056 0.00066
Be2 -0.00170 0.00075 -0.00038
Mg1 -0.00181 -0.00132 -0.00139
Mg2 0.00660 -0.00379 0.00657
Mg3 -0.00398 0.00079 -0.00015
Mg4 0.00015 0.00072 -0.00073
Mg5 0.00119 0.00044 -0.00021
Mg6 -0.00129 0.00000 0.00012
Mg7 -0.00276 0.00042 0.00199
Cl1 -0.04052 -0.00929 -0.01093
Cl2 -0.00019 -0.00221 -0.00058
Cl3 0.00044 0.00062 -0.00060
Cl4 0.00019 -0.00037 -0.00016
Cl5 0.00011 0.00061 0.00133
Cl6 0.00029 -0.00038 -0.00067
Cl7 0.00077 -0.00081 -0.00046
Cl8 0.02344 0.00335 0.00006
Cl9 -0.00027 0.00001 0.00009
Cl10 0.00019 0.00084 -0.00053
Cl11 -0.00028 -0.00009 -0.00011
Cl12 -0.00016 -0.00029 0.00014
Cl13 -0.00027 -0.00013 0.00052
Cl14 0.00053 0.00024 -0.00054
Cl15 0.00014 0.00111 0.00016
Cl16 -0.00062 -0.00105 -0.00004
Cl17 -0.00015 -0.00034 0.00034
Cl18 0.00064 -0.00069 0.00034
Cl19 -0.00023 -0.00062 -0.00014
Cl20 -0.00028 0.00067 -0.00030
Cl21 -0.00026 -0.00015 0.00005
Cl22 -0.00061 0.00060 0.00081
Cl23 0.00026 -0.00080 0.00026
Cl24 0.00264 0.00595 0.00051
As1 0.00260 0.00065 0.00255
As2 0.00215 -0.00076 0.00176
As3 0.00078 -0.00011 0.00018
As4 0.00096 -0.00140 -0.00005
As5 0.00158 0.00120 -0.00494
As6 0.00250 -0.00092 -0.00100
Ba1 -0.00008 0.00117 0.00033
Ba2 -0.00131 -0.00014 0.00058
Ba3 0.00107 -0.00033 0.00239
Ba4 0.00690 0.00808 0.00349
Ba5 0.00000 -0.00023 -0.00030
Ba6 0.00013 0.00059 0.00017
Ba7 0.00040 -0.00039 0.00058
Ba8 0.00039 0.00081 -0.00099
Ba9 0.00016 -0.00126 0.00035
Ba10 -0.00002 0.00030 -0.00012
Ba11 0.00141 -0.00287 -0.00031
Ba12 -0.00084 0.00137 -0.00071

Cl1 moved by -0.01500 0.00000 0.00000
Be1 0.00132 0.00191 -0.00074
Be2 -0.00104 -0.00069 -0.00051
Mg1 0.00098 -0.00132 0.00020
Mg2 -0.00486 0.00246 -0.00736
Mg3 0.00410 -0.00013 -0.00212
Mg4 -0.00145 -0.00015 -0.00086
Mg5 0.00028 -0.00012 -0.00002
Mg6 0.00072 0.00117 -0.00102
Mg7 -0.00159 -0.00034 0.00312
Cl1 0.04169 0.00708 0.01416
Cl2 -0.00001 -0.00241 -0.00088
Cl3 -0.00034 -0.00023 -0.00016
Cl4 0.00019 -0.00029 -0.00022
Cl5 0.00013 0.00046 0.00124
Cl6 -0.00064 -0.00024 0.00047
Cl7 0.00035 -0.00117 -0.00082
Cl8 -0.02190 0.00069 0.00083
Cl9 0.00026 0.00046 0.00047
Cl10 0.00045 0.00113 -0.00060
Cl11 -0.00026 0.00004 -0.00016
Cl12 -0.00028 -0.00015 -0.00023
Cl13 -0.00015 0.00004 0.00022
Cl14 -0.00057 0.00111 0.00014
Cl15 -0.00070 0.00141 0.00006
Cl16 0.00070 0.00103 0.00004
Cl17 0.00021 -0.00147 0.00082
Cl18 -0.00042 0.00019 -0.00101
Cl19 0.00000 -0.00034 -0.00061
Cl20 -0.00031 0.00057 -0.00034
Cl21 -0.00012 -0.00024 -0.00022
Cl22 0.00034 -0.00036 0.00030
Cl23 0.00014 -0.00089 0.00000
Cl24 -0.00354 -0.00689 -0.00002
As1 -0.00143 -0.00212 -0.00217
As2 -0.00022 0.00179 -0.00189
As3 0.00002 0.00023 0.00053
As4 -0.00210 0.00135 0.00235
As5 -0.00165 -0.00034 0.00190
As6 0.00111 -0.00053 -0.00109
Ba1 -0.00015 0.00084 0.00105
Ba2 -0.00183 0.00089 -0.00235
Ba3 0.00078 -0.00020 0.00169
Ba4 -0.00525 -0.00704 -0.00380
Ba5 0.00023 0.00021 -0.00040
Ba6 -0.00019 -0.00019 -0.00015
Ba7 0.00059 0.00001 0.00031
Ba8 0.00055 0.00067 0.00027
Ba9 0.00005 -0.00098 0.00081
Ba10 -0.00003 0.00045 0.00023
Ba11 -0.00322 0.00126 -0.00110
Ba12 -0.00092 0.00135 -0.00042

Cl1 moved by 0.00011 0.01500 0.00001
Be1 0.00102 0.00090 -0.00053
Be2 -0.00174 -0.00188 -0.00045
Mg1 -0.00107 0.00029 -0.00023
Mg2 -0.00154 0.00793 -0.00746
Mg3 0.00055 0.00242 -0.00219
Mg4 -0.00034 0.00163 -0.00184
Mg5 0.00064 -0.00146 -0.00028
Mg6 -0.00018 0.00023 0.00100
Mg7 -0.00179 -0.00182 0.00340
Cl1 -0.00798 -0.04493 0.00763
Cl2 -0.00007 -0.00203 -0.00086
Cl3 -0.00046 -0.00066 0.00010
Cl4 0.00011 -0.00005 -0.00023
Cl5 0.00004 0.00053 0.00134
Cl6 0.00052 0.00033 -0.00098
Cl7 0.00042 -0.00065 -0.00092
Cl8 0.00016 -0.00100 0.00067
Cl9 0.00023 0.00149 0.00062
Cl10 0.00027 0.00057 -0.00037
Cl11 -0.00016 0.00029 -0.00015
Cl12 -0.00021 -0.00041 -0.00011
Cl13 -0.00022 -0.00024 0.00030
Cl14 -0.00078 0.00251 0.00082
Cl15 0.00011 0.00086 -0.00007
Cl16 -0.00074 0.00431 -0.00240
Cl17 -0.00015 0.00194 0.00036
Cl18 -0.00019 -0.00018 -0.00098
Cl19 0.00001 -0.00065 -0.00090
Cl20 -0.00023 0.00061 -0.00031
Cl21 -0.00023 -0.00009 -0.00005
Cl22 0.00035 -0.00048 0.00191
Cl23 0.00022 -0.00073 0.00018
Cl24 0.00667 0.01006 0.00084
As1 0.00150 -0.00191 0.00218
As2 -0.00096 0.00249 -0.00359
As3 -0.00001 0.00175 0.00005
As4 -0.00227 0.00166 0.00368
As5 0.00122 -0.00075 -0.00387
As6 0.00100 0.00117 -0.00036
Ba1 -0.00010 0.00083 0.00105
Ba2 -0.00102 0.00339 0.00008
Ba3 0.00105 -0.00008 0.00253
Ba4 0.00774 0.01423 0.00283
Ba5 0.00015 -0.00026 -0.00099
Ba6 -0.00053 -0.00139 0.00105
Ba7 0.00096 -0.00377 0.00024
Ba8 0.00043 0.00097 -0.00068
Ba9 0.00018 -0.00038 0.00049
Ba10 -0.00003 0.00007 0.00015
Ba11 -0.00172 0.00153 -0.00191
Ba12 -0.00079 0.00081 -0.00081

Cl1 moved by -0.00011 -0.01500 -0.00001
Be1 -0.00068 0.00046 0.00045
Be2 -0.00102 0.00195 -0.00044
Mg1 0.00022 -0.00294 -0.00095
Mg2 0.00348 -0.00921 0.00687
Mg3 -0.00052 -0.00170 0.00005
Mg4 -0.00095 -0.00104 0.00024
Mg5 0.00083 0.00178 0.00003
Mg6 -0.00040 0.00091 -0.00190
Mg7 -0.00256 0.00190 0.00171
Cl1 0.00902 0.04233 -0.00471
Cl2 -0.00013 -0.00258 -0.00059
Cl3 0.00057 0.00107 -0.00087
Cl4 0.00026 -0.00061 -0.00015
Cl5 0.00020 0.00054 0.00123
Cl6 -0.00085 -0.00095 0.00075
Cl7 0.00070 -0.00133 -0.00035
Cl8 0.00089 0.00499 0.00028
Cl9 -0.00024 -0.00102 -0.00006
Cl10 0.00038 0.00139 -0.00076
Cl11 -0.00038 -0.00034 -0.00012
Cl12 -0.00022 -0.00003 0.00002
Cl13 -0.00020 0.00015 0.00044
Cl14 0.00076 -0.00118 -0.00124
Cl15 -0.00066 0.00166 0.00029
Cl16 0.00079 -0.00423 0.00232
Cl17 0.00020 -0.00372 0.00081
Cl18 0.00043 -0.00033 0.00032
Cl19 -0.00024 -0.00032 0.00016
Cl20 -0.00037 0.00064 -0.00033
Cl21 -0.00015 -0.00030 -0.00011
Cl22 -0.00063 0.00074 -0.00080
Cl23 0.00018 -0.00096 0.00007
Cl24 -0.00781 -0.01119 -0.00039
As1 -0.00033 0.00040 -0.00181
As2 0.00292 -0.00145 0.00349
As3 0.00081 -0.00163 0.00066
As4 0.00112 -0.00173 -0.00137
As5 -0.00129 0.00164 0.00075
As6 0.00261 -0.00262 -0.00172
Ba1 -0.00012 0.00118 0.00033
Ba2 -0.00207 -0.00263 -0.00180
Ba3 0.00081 -0.00046 0.00156
Ba4 -0.00557 -0.01251 -0.00297
Ba5 0.00008 0.00022 0.00031
Ba6 0.00046 0.00180 -0.00101
Ba7 0.00002 0.00339 0.00064
Ba8 0.00051 0.00052 -0.00004
Ba9 0.00003 -0.00186 0.00066
Ba10 -0.00002 0.00068 -0.00004
Ba11 0.00007 -0.00336 0.00042
Ba12 -0.00097 0.00191 -0.00033

Cl1 moved by 0.00085 0.00014 0.01498
Be1 -0.00105 -0.00107 0.00130
Be2 -0.00173 -0.00041 -0.00069
Mg1 0.00161 -0.00051 -0.00112
Mg2 0.00901 -0.01125 0.03172
Mg3 0.00094 0.00008 0.00325
Mg4 -0.00023 -0.00124 -0.00143
Mg5 0.00111 0.00092 0.00117
Mg6 -0.00058 0.00166 0.00328
Mg7 -0.00264 0.00072 0.00168
Cl1 -0.01442 0.00486 -0.05354
Cl2 0.00001 -0.00243 -0.00001
Cl3 0.00030 0.00097 0.00041
Cl4 0.00010 -0.00037 0.00061
Cl5 0.00021 0.00066 0.00273
Cl6 0.00039 -0.00115 -0.00161
Cl7 0.00058 -0.00141 0.00024
Cl8 0.00054 0.00176 -0.00505
Cl9 0.00028 0.00063 0.00003
Cl10 0.00027 0.00150 0.00009
Cl11 -0.00019 -0.00008 0.00070
Cl12 -0.00025 -0.00022 0.00136
Cl13 -0.00021 0.00000 0.00174
Cl14 -0.00064 0.00152 -0.00017
Cl15 -0.00101 0.00121 0.00171
Cl16 -0.00019 -0.00404 -0.00042
Cl17 -0.00004 -0.00073 -0.00113
Cl18 0.00098 -0.00131 0.00163
Cl19 -0.00031 -0.00113 0.00097
Cl20 -0.00038 0.00067 0.00094
Cl21 -0.00037 -0.00004 0.00086
Cl22 0.00012 0.00247 0.00492
Cl23 0.00030 -0.00077 0.00107
Cl24 0.00143 0.00246 -0.00291
As1 0.00458 0.00298 0.00315
As2 0.00184 -0.00172 -0.00011
As3 0.00109 -0.00015 -0.00062
As4 -0.00078 0.00135 -0.00003
As5 -0.00454 -0.00118 0.00396
As6 0.00172 -0.00014 -0.00095
Ba1 -0.00010 0.00127 -0.00178
Ba2 -0.00338 0.00173 -0.00034
Ba3 0.00046 -0.00018 -0.00098
Ba4 0.00460 0.00473 0.00801
Ba5 -0.00034 -0.00132 -0.00209
Ba6 0.00034 0.00110 -0.00068
Ba7 0.00028 -0.00018 0.00367
Ba8 0.00053 0.00019 -0.00274
Ba9 0.00053 -0.00106 -0.00275
Ba10 0.00004 0.00034 -0.00199
Ba11 0.00004 -0.00311 0.00348
Ba12 -0.00083 0.00144 -0.00155

Cl1 moved by -0.00085 -0.00014 -0.01498
Be1 0.00137 0.00239 -0.00135
Be2 -0.00102 0.00049 -0.00020
Mg1 -0.00242 -0.00213 -0.00005
Mg2 -0.00638 0.00884 -0.03007
Mg3 -0.00092 0.00060 -0.00536
Mg4 -0.00106 0.00180 -0.00015
Mg5 0.00036 -0.00059 -0.00141
Mg6 0.00000 -0.00050 -0.00414
Mg7 -0.00171 -0.00064 0.00344
Cl1 0.01548 -0.00597 0.05432
Cl2 -0.00022 -0.00219 -0.00145
Cl3 -0.00020 -0.00059 -0.00116
Cl4 0.00028 -0.00029 -0.00099
Cl5 0.00003 0.00040 -0.00017
Cl6 -0.00075 0.00054 0.00142
Cl7 0.00054 -0.00058 -0.00152
Cl8 0.00048 0.00225 0.00604
Cl9 -0.00029 -0.00016 0.00054
Cl10 0.00038 0.00047 -0.00123
Cl11 -0.00035 0.00003 -0.00097
Cl12 -0.00019 -0.00022 -0.00145
Cl13 -0.00021 -0.00009 -0.00100
Cl14 0.00060 -0.00017 -0.00022
Cl15 0.00044 0.00131 -0.00148
Cl16 0.00025 0.00408 0.00043
Cl17 0.00009 -0.00110 0.00230
Cl18 -0.00076 0.00082 -0.00231
Cl19 0.00009 0.00018 -0.00171
Cl20 -0.00021 0.00058 -0.00158
Cl21 -0.00002 -0.00035 -0.00103
Cl22 -0.00040 -0.00229 -0.00392
Cl23 0.00011 -0.00091 -0.00082
Cl24 -0.00229 -0.00323 0.00343
As1 -0.00332 -0.00439 -0.00273
As2 0.00010 0.00275 -0.00004
As3 -0.00029 0.00026 0.00132
As4 -0.00034 -0.00143 0.00229
As5 0.00437 0.00202 -0.00694
As6 0.00190 -0.00131 -0.00115
Ba1 -0.00013 0.00073 0.00317
Ba2 0.00014 -0.00094 -0.00163
Ba3 0.00139 -0.00035 0.00506
Ba4 -0.00298 -0.00391 -0.00842
Ba5 0.00057 0.00131 0.00139
Ba6 -0.00041 -0.00070 0.00068
Ba7 0.00071 -0.00021 -0.00279
Ba8 0.00042 0.00129 0.00202
Ba9 -0.00033 -0.00118 0.00392
Ba10 -0.00009 0.00042 0.00210
Ba11 -0.00188 0.00157 -0.00488
Ba12 -0.00092 0.00128 0.00044

Cl2 moved by 0.01500 0.00000 0.00000
Be1 -0.00035 0.00109 -0.00008
Be2 -0.00196 -0.00046 -0.00031
Mg1 -0.00123 -0.00188 0.00009
Mg2 0.00146 -0.00084 -0.00064
Mg3 -0.00025 0.00039 -0.00125
Mg4 -0.00040 0.00025 -0.00127
Mg5 0.00131 0.00032 -0.00028
Mg6 -0.00085 0.00064 -0.00084
Mg7 -0.00587 0.00068 0.00454
Cl1 0.00070 -0.00105 0.00168
Cl2 -0.04114 -0.00824 -0.01537
Cl3 0.00003 0.00027 -0.00039
Cl4 -0.00027 -0.00063 0.00023
Cl5 -0.00111 0.00094 0.00099
Cl6 -0.00012 -0.00033 0.00001
Cl7 0.02052 0.00004 0.00103
Cl8 0.00067 0.00213 0.00059
Cl9 -0.00004 0.00023 0.00044
Cl10 0.00037 0.00182 -0.00057
Cl11 0.00087 -0.00087 0.00119
Cl12 0.00053 -0.00102 -0.00068
Cl13 -0.00063 -0.00048 0.00000
Cl14 0.00001 0.00069 -0.00001
Cl15 0.00280 0.00545 0.00001
Cl16 -0.00002 -0.00002 0.00010
Cl17 -0.00007 -0.00097 0.00066
Cl18 0.00010 -0.00042 -0.00039
Cl19 -0.00011 -0.00061 -0.00042
Cl20 0.00065 0.00153 -0.00073
Cl21 -0.00136 -0.00098 -0.00035
Cl22 -0.00012 0.00020 0.00054
Cl23 0.00114 -0.00116 -0.00074
Cl24 -0.00034 -0.00046 0.00041
As1 0.00061 -0.00085 0.00020
As2 0.00144 0.00086 -0.00133
As3 0.00107 0.00008 0.00115
As4 -0.00007 -0.00016 0.00130
As5 0.00036 0.00028 -0.00086
As6 0.00253 -0.00184 -0.00179
Ba1 -0.00003 0.00170 0.00120
Ba2 -0.00153 0.00035 -0.00092
Ba3 0.00512 -0.00527 0.00108
Ba4 0.00084 0.00046 -0.00022
Ba5 0.00005 -0.00045 -0.00041
Ba6 0.00007 0.00053 -0.00047
Ba7 0.00048 -0.00013 0.00005
Ba8 0.00038 0.00065 -0.00053
Ba9 0.00006 -0.00135 0.00087
Ba10 0.00699 -0.00322 0.00913
Ba11 -0.00084 -0.00082 -0.00059
Ba12 0.00755 0.01294 0.00396

Cl2 moved by -0.01500 0.00000 0.00000
Be1 0.00067 0.00024 0.00000
Be2 -0.00079 0.00053 -0.00057
Mg1 0.00041 -0.00076 -0.00127
Mg2 0.00038 -0.00045 -0.00026
Mg3 0.00031 0.00029 -0.00093
Mg4 -0.00090 0.00031 -0.00033
Mg5 0.00016 0.00001 0.00003
Mg6 0.00027 0.00053 -0.00004
Mg7 0.00151 -0.00058 0.00064
Cl1 0.00088 -0.00111 0.00144
Cl2 0.04102 0.00381 0.01357
Cl3 0.00008 0.00013 -0.00037
Cl4 0.00064 -0.00003 -0.00060
Cl5 0.00135 0.00011 0.00154
Cl6 -0.00022 -0.00029 -0.00023
Cl7 -0.01950 -0.00207 -0.00235
Cl8 0.00044 0.00188 0.00036
Cl9 0.00003 0.00023 0.00013
Cl10 0.00028 0.00014 -0.00056
Cl11 -0.00140 0.00082 -0.00144
Cl12 -0.00097 0.00058 0.00060
Cl13 0.00021 0.00039 0.00074
Cl14 -0.00004 0.00066 -0.00039
Cl15 -0.00333 -0.00284 0.00023
Cl16 0.00008 0.00002 -0.00011
Cl17 0.00012 -0.00084 0.00050
Cl18 0.00013 -0.00009 -0.00026
Cl19 -0.00012 -0.00036 -0.00032
Cl20 -0.00124 -0.00028 0.00010
Cl21 0.00096 0.00062 0.00018
Cl22 -0.00016 0.00004 0.00056
Cl23 -0.00073 -0.00053 0.00098
Cl24 -0.00056 -0.00037 0.00009
As1 0.00058 -0.00062 0.00018
As2 0.00049 0.00018 0.00120
As3 -0.00026 0.00004 -0.00045
As4 -0.00106 0.00008 0.00098
As5 -0.00046 0.00058 -0.00220
As6 0.00108 0.00037 -0.00031
Ba1 -0.00021 0.00031 0.00018
Ba2 -0.00153 0.00037 -0.00074
Ba3 -0.00342 0.00504 0.00310
Ba4 0.00077 0.00033 -0.00014
Ba5 0.00018 0.00042 -0.00029
Ba6 -0.00014 -0.00013 0.00049
Ba7 0.00051 -0.00024 0.00084
Ba8 0.00057 0.00083 -0.00020
Ba9 0.00016 -0.00088 0.00028
Ba10 -0.00679 0.00381 -0.00861
Ba11 -0.00103 -0.00065 -0.00074
Ba12 -0.00941 -0.01060 -0.00522

Cl2 moved by 0.00011 0.01500 0.00001
Be1 0.00030 -0.00114 0.00000
Be2 -0.00066 -0.00009 -0.00094
Mg1 -0.00121 -0.00191 0.00255
Mg2 0.00031 -0.00094 -0.00016
Mg3 0.00024 -0.00070 -0.00092
Mg4 -0.00058 -0.00100 -0.00084
Mg5 0.00111 0.00115 -0.00113
Mg6 -0.00056 0.00199 -0.00045
Mg7 -0.00156 0.00220 0.00202
Cl1 0.00089 -0.00080 0.00143
Cl2 -0.00596 -0.04953 -0.00595
Cl3 0.00012 0.00020 -0.00006
Cl4 0.00038 -0.00066 -0.00079
Cl5 0.00076 0.00030 0.00533
Cl6 -0.00018 -0.00019 0.00011
Cl7 -0.00001 -0.00432 -0.00119
Cl8 0.00050 0.00227 0.00046
Cl9 0.00002 -0.00002 0.00042
Cl10 0.00049 0.00399 -0.00106
Cl11 -0.00070 0.00002 -0.00092
Cl12 -0.00119 0.00239 0.00124
Cl13 0.00035 0.00206 0.00084
Cl14 -0.00004 0.00043 -0.00004
Cl15 0.00482 0.00781 -0.00118
Cl16 0.00003 0.00012 0.00018
Cl17 -0.00005 -0.00118 0.00093
Cl18 0.00029 0.00020 -0.00018
Cl19 -0.00026 -0.00004 -0.00029
Cl20 -0.00122 -0.00072 0.00071
Cl21 -0.00107 0.00529 -0.00278
Cl22 -0.00021 0.00018 0.00102
Cl23 0.00101 -0.00006 -0.00102
Cl24 -0.00035 -0.00080 0.00041
As1 0.00062 0.00080 -0.00024
As2 0.00143 -0.00037 -0.00108
As3 0.00081 -0.00102 0.00197
As4 -0.00127 0.00131 0.00154
As5 -0.00047 0.00105 -0.00330
As6 0.00023 0.00103 0.00104
Ba1 -0.00080 -0.00121 0.00202
Ba2 -0.00151 -0.00005 -0.00117
Ba3 -0.00280 0.00653 0.00336
Ba4 0.00075 -0.00007 -0.00078
Ba5 0.00041 0.00130 -0.00125
Ba6 -0.00004 -0.00004 0.00017
Ba7 0.00047 -0.00005 -0.00017
Ba8 0.00115 -0.00375 -0.00006
Ba9 -0.00009 -0.00198 -0.00070
Ba10 -0.00353 0.00740 -0.00351
Ba11 -0.00088 -0.00044 -0.00083
Ba12 0.00968 0.02312 0.00523

Cl2 moved by -0.00011 -0.01500 -0.00001
Be1 0.00003 0.00247 -0.00007
Be2 -0.00208 0.00015 0.00006
Mg1 0.00039 -0.00070 -0.00372
Mg2 0.00151 -0.00034 -0.00073
Mg3 -0.00018 0.00137 -0.00126
Mg4 -0.00072 0.00157 -0.00074
Mg5 0.00036 -0.00083 0.00089
Mg6 -0.00001 -0.00082 -0.00044
Mg7 -0.00274 -0.00215 0.00301
Cl1 0.00069 -0.00135 0.00169
Cl2 0.00674 0.04550 0.00455
Cl3 -0.00002 0.00019 -0.00070
Cl4 0.00000 0.00002 0.00040
Cl5 -0.00052 0.00073 -0.00275
Cl6 -0.00017 -0.00042 -0.00032
Cl7 0.00113 0.00235 -0.00006
Cl8 0.00060 0.00174 0.00048
Cl9 -0.00003 0.00049 0.00014
Cl10 0.00016 -0.00203 -0.00008
Cl11 0.00014 -0.00005 0.00063
Cl12 0.00074 -0.00281 -0.00131
Cl13 -0.00076 -0.00214 -0.00009
Cl14 0.00000 0.00092 -0.00036
Cl15 -0.00523 -0.00513 0.00141
Cl16 0.00004 -0.00012 -0.00019
Cl17 0.00010 -0.00062 0.00023
Cl18 -0.00006 -0.00070 -0.00047
Cl19 0.00003 -0.00092 -0.00045
Cl20 0.00061 0.00193 -0.00134
Cl21 0.00070 -0.00579 0.00269
Cl22 -0.00007 0.00005 0.00008
Cl23 -0.00063 -0.00160 0.00129
Cl24 -0.00055 -0.00003 0.00008
As1 0.00057 -0.00226 0.00062
As2 0.00051 0.00139 0.00098
As3 -0.00001 0.00116 -0.00126
As4 0.00014 -0.00138 0.00073
As5 0.00036 -0.00019 0.00022
As6 0.00339 -0.00248 -0.00315
Ba1 0.00058 0.00320 -0.00066
Ba2 -0.00155 0.00077 -0.00050
Ba3 0.00422 -0.00647 0.00092
Ba4 0.00086 0.00086 0.00043
Ba5 -0.00019 -0.00132 0.00057
Ba6 -0.00004 0.00043 -0.00015
Ba7 0.00052 -0.00033 0.00106
Ba8 -0.00021 0.00521 -0.00065
Ba9 0.00030 -0.00024 0.00184
Ba10 0.00356 -0.00664 0.00374
Ba11 -0.00099 -0.00103 -0.00051
Ba12 -0.01223 -0.02161 -0.00681

Cl2 moved by 0.00085 0.00014 0.01498
Be1 0.00045 -0.00025 -0.00012
Be2 -0.00137 -0.00035 -0.00032
Mg1 0.00037 -0.00011 0.00108
Mg2 0.00036 0.00034 -0.00107
Mg3 -0.00013 0.00043 -0.00161
Mg4 -0.00061 0.00048 -0.00001
Mg5 0.00099 -0.00089 -0.00210
Mg6 0.00064 0.00093 -0.00092
Mg7 0.00115 -0.00043 0.00209
Cl1 0.00093 -0.00121 0.00228
Cl2 -0.01726 -0.00808 -0.02939
Cl3 -0.00004 0.00033 0.00067
Cl4 -0.00009 -0.00122 0.00098
Cl5 0.00036 0.00396 0.00757
Cl6 -0.00014 -0.00033 0.00082
Cl7 0.00128 -0.00126 -0.00476
Cl8 0.00051 0.00181 0.00142
Cl9 0.00008 0.00023 0.00148
Cl10 0.00047 0.00195 -0.00181
Cl11 0.00086 -0.00141 0.00203
Cl12 -0.00055 0.00029 -0.00048
Cl13 0.00000 0.00040 -0.00022
Cl14 -0.00011 0.00068 0.00103
Cl15 -0.00015 0.00169 -0.00221
Cl16 -0.00002 0.00002 0.00091
Cl17 0.00000 -0.00070 0.00135
Cl18 0.00026 -0.00030 0.00028
Cl19 -0.00025 -0.00049 0.00020
Cl20 0.00011 0.00167 0.00001
Cl21 -0.00049 -0.00290 -0.00158
Cl22 -0.00003 0.00030 0.00188
Cl23 0.00122 -0.00160 -0.00194
Cl24 -0.00090 -0.00042 0.00127
As1 0.00072 -0.00063 -0.00026
As2 -0.00044 -0.00051 0.00288
As3 0.00113 0.00076 0.00118
As4 -0.00098 0.00045 0.00163
As5 0.00018 -0.00020 -0.00195
As6 0.00077 0.00103 -0.00058
Ba1 0.00013 0.00198 0.00094
Ba2 -0.00143 0.00017 -0.00263
Ba3 -0.00025 0.00181 0.00790
Ba4 0.00079 0.00043 -0.00147
Ba5 0.00064 0.00008 -0.00344
Ba6 0.00002 0.00070 -0.00223
Ba7 0.00050 -0.00028 -0.00150
Ba8 0.00027 0.00072 0.00221
Ba9 -0.00053 -0.00282 -0.00058
Ba10 0.00847 -0.00320 0.01576
Ba11 -0.00111 -0.00080 -0.00314
Ba12 0.00320 0.00677 0.00649

Cl2 moved by -0.00085 -0.00014 -0.01498
Be1 -0.00012 0.00159 0.00005
Be2 -0.00137 0.00042 -0.00057
Mg1 -0.00120 -0.00253 -0.00229
Mg2 0.00148 -0.00164 0.00017
Mg3 0.00020 0.00024 -0.00057
Mg4 -0.00068 0.00008 -0.00159
Mg5 0.00048 0.00124 0.00188
Mg6 -0.00123 0.00024 0.00002
Mg7 -0.00553 0.00051 0.00298
Cl1 0.00065 -0.00094 0.00084
Cl2 0.01643 0.00374 0.02710
Cl3 0.00014 0.00007 -0.00143
Cl4 0.00046 0.00056 -0.00135
Cl5 -0.00011 -0.00280 -0.00484
Cl6 -0.00021 -0.00029 -0.00103
Cl7 -0.00013 -0.00071 0.00353
Cl8 0.00060 0.00221 -0.00047
Cl9 -0.00009 0.00023 -0.00092
Cl10 0.00018 0.00002 0.00069
Cl11 -0.00139 0.00134 -0.00227
Cl12 0.00012 -0.00075 0.00038
Cl13 -0.00042 -0.00049 0.00095
Cl14 0.00007 0.00066 -0.00143
Cl15 -0.00044 0.00080 0.00245
Cl16 0.00008 -0.00003 -0.00091
Cl17 0.00005 -0.00111 -0.00018
Cl18 -0.00003 -0.00020 -0.00093
Cl19 0.00002 -0.00047 -0.00095
Cl20 -0.00070 -0.00041 -0.00066
Cl21 0.00011 0.00250 0.00140
Cl22 -0.00025 -0.00006 -0.00078
Cl23 -0.00081 -0.00010 0.00218
Cl24 0.00001 -0.00041 -0.00077
As1 0.00047 -0.00084 0.00065
As2 0.00241 0.00156 -0.00305
As3 -0.00035 -0.00066 -0.00047
As4 -0.00015 -0.00053 0.00065
As5 -0.00028 0.00107 -0.00111
As6 0.00285 -0.00249 -0.00150
Ba1 -0.00036 0.00004 0.00045
Ba2 -0.00163 0.00055 0.00097
Ba3 0.00206 -0.00226 -0.00382
Ba4 0.00082 0.00036 0.00111
Ba5 -0.00041 -0.00011 0.00274
Ba6 -0.00009 -0.00028 0.00224
Ba7 0.00049 -0.00009 0.00239
Ba8 0.00067 0.00078 -0.00294
Ba9 0.00073 0.00056 0.00174
Ba10 -0.00786 0.00362 -0.01494
Ba11 -0.00075 -0.00067 0.00181
Ba12 -0.00498 -0.00412 -0.00759

Cl3 moved by 0.01500 0.00000 0.00000
Be1 0.00024 0.00066 -0.00006
Be2 -0.00133 0.00001 -0.00044
Mg1 -0.00037 -0.00114 -0.00058
Mg2 0.00086 -0.00049 -0.00050
Mg3 0.00002 0.00042 -0.00111
Mg4 -0.00066 0.00033 -0.00086
Mg5 0.00067 0.00004 -0.00006
Mg6 -0.00005 0.00052 -0.00066
Mg7 -0.00206 -0.00014 0.00262
Cl1 0.00118 -0.00159 0.00180
Cl2 -0.00013 -0.00224 -0.00081
Cl3 -0.04505 -0.00146 -0.00320
Cl4 0.00107 -0.00144 -0.00072
Cl5 0.00083 0.00122 0.00104
Cl6 -0.00049 0.00006 0.00017
Cl7 0.00054 -0.00094 -0.00073
Cl8 -0.00022 0.00163 0.00039
Cl9 0.00069 0.00063 0.00102
Cl10 0.00035 0.00091 -0.00045
Cl11 -0.00056 -0.00031 -0.00032
Cl12 -0.00059 -0.00047 0.00018
Cl13 0.00067 -0.00060 0.00134
Cl14 -0.00145 0.00132 -0.00008
Cl15 -0.00030 0.00127 0.00013
Cl16 0.00114 0.00155 0.00065
Cl17 0.00007 -0.00033 0.00057
Cl18 -0.00117 -0.00014 -0.00057
Cl19 0.00057 -0.00083 -0.00107
Cl20 -0.00117 0.00081 -0.00053
Cl21 -0.00019 -0.00034 -0.00023
Cl22 0.02218 -0.00037 0.00106
Cl23 0.00020 -0.00093 0.00001
Cl24 0.00021 -0.00070 0.00100
As1 0.00058 -0.00082 0.00031
As2 0.00076 0.00052 -0.00056
As3 0.00035 0.00005 0.00045
As4 -0.00060 -0.00009 0.00125
As5 -0.00010 0.00038 -0.00150
As6 0.00175 -0.00067 -0.00105
Ba1 -0.00011 0.00151 0.00122
Ba2 0.00610 0.00887 0.00309
Ba3 0.00086 -0.00053 0.00207
Ba4 0.00068 0.00055 -0.00067
Ba5 0.00605 -0.00630 -0.00435
Ba6 -0.00022 0.00002 -0.00010
Ba7 0.00064 -0.00052 0.00018
Ba8 0.00054 0.00098 -0.00054
Ba9 0.00506 -0.00345 0.00600
Ba10 -0.00007 0.00014 0.00040
Ba11 0.00294 0.00107 -0.00471
Ba12 -0.00088 0.00136 -0.00050

Cl3 moved by -0.01500 0.00000 0.00000
Be1 0.00009 0.00067 -0.00001
Be2 -0.00141 0.00006 -0.00046
Mg1 -0.00045 -0.00150 -0.00061
Mg2 0.00097 -0.00080 -0.00040
Mg3 0.00005 0.00025 -0.00106
Mg4 -0.00064 0.00023 -0.00074
Mg5 0.00080 0.00029 -0.00017
Mg6 -0.00053 0.00065 -0.00023
Mg7 -0.00229 0.00023 0.00249
Cl1 0.00040 -0.00056 0.00133
Cl2 -0.00008 -0.00238 -0.00064
Cl3 0.04520 0.00176 0.00246
Cl4 -0.00068 0.00077 0.00034
Cl5 -0.00059 -0.00016 0.00153
Cl6 0.00014 -0.00067 -0.00038
Cl7 0.00057 -0.00105 -0.00054
Cl8 0.00132 0.00236 0.00053
Cl9 -0.00070 -0.00016 -0.00046
Cl10 0.00030 0.00106 -0.00068
Cl11 0.00001 0.00026 0.00006
Cl12 0.00016 0.00002 -0.00027
Cl13 -0.00109 0.00051 -0.00060
Cl14 0.00142 0.00008 -0.00034
Cl15 -0.00026 0.00126 0.00010
Cl16 -0.00106 -0.00155 -0.00066
Cl17 -0.00002 -0.00149 0.00060
Cl18 0.00139 -0.00042 -0.00007
Cl19 -0.00080 -0.00013 0.00033
Cl20 0.00057 0.00044 -0.00008
Cl21 -0.00019 -0.00005 0.00007
Cl22 -0.02263 0.00062 0.00005
Cl23 0.00020 -0.00076 0.00024
Cl24 -0.00110 -0.00013 -0.00050
As1 0.00061 -0.00064 0.00007
As2 0.00119 0.00051 0.00043
As3 0.00045 0.00006 0.00026
As4 -0.00053 0.00001 0.00102
As5 0.00000 0.00049 -0.00156
As6 0.00186 -0.00079 -0.00104
Ba1 -0.00011 0.00050 0.00016
Ba2 -0.00891 -0.00776 -0.00457
Ba3 0.00100 0.00000 0.00199
Ba4 0.00092 0.00024 0.00031
Ba5 -0.00562 0.00596 0.00347
Ba6 0.00013 0.00039 0.00012
Ba7 0.00036 0.00014 0.00071
Ba8 0.00040 0.00050 -0.00019
Ba9 -0.00501 0.00134 -0.00513
Ba10 0.00001 0.00061 -0.00030
Ba11 -0.00498 -0.00267 0.00363
Ba12 -0.00087 0.00136 -0.00063

Cl3 moved by 0.00011 0.01500 0.00001
Be1 0.00026 0.00051 -0.00010
Be2 -0.00139 -0.00029 -0.00048
Mg1 -0.00035 -0.00098 -0.00054
Mg2 0.00091 -0.00014 -0.00084
Mg3 -0.00033 0.00018 -0.00212
Mg4 -0.00058 0.00038 -0.00074
Mg5 0.00079 0.00012 0.00026
Mg6 -0.00039 0.00089 0.00020
Mg7 -0.00225 -0.00015 0.00252
Cl1 0.00122 -0.00195 0.00233
Cl2 -0.00003 -0.00231 -0.00060
Cl3 -0.00234 -0.04457 -0.00082
Cl4 -0.00087 0.00199 0.00059
Cl5 -0.00063 -0.00066 0.00197
Cl6 -0.00053 0.00156 0.00040
Cl7 0.00054 -0.00096 -0.00051
Cl8 0.00054 0.00210 0.00356
Cl9 -0.00032 0.00124 -0.00032
Cl10 0.00031 0.00105 -0.00068
Cl11 0.00008 0.00172 0.00032
Cl12 -0.00003 -0.00037 -0.00081
Cl13 -0.00072 0.00012 -0.00064
Cl14 -0.00029 0.01039 -0.00356
Cl15 -0.00026 0.00103 0.00009
Cl16 0.00134 0.00291 0.00097
Cl17 0.00013 -0.00017 0.00012
Cl18 0.00011 0.00734 -0.00359
Cl19 0.00029 0.00046 -0.00112
Cl20 -0.00014 -0.00023 0.00168
Cl21 -0.00005 0.00024 -0.00009
Cl22 0.00041 -0.00450 0.00030
Cl23 0.00010 -0.00047 0.00011
Cl24 -0.00038 -0.00058 -0.00091
As1 0.00055 -0.00077 0.00050
As2 0.00082 0.00023 -0.00059
As3 0.00049 0.00031 0.00003
As4 -0.00062 0.00028 0.00135
As5 -0.00008 0.00018 -0.00141
As6 0.00174 -0.00042 -0.00108
Ba1 -0.00079 -0.00114 0.00214
Ba2 0.00617 0.01207 0.00315
Ba3 0.00105 0.00066 0.00178
Ba4 0.00083 -0.00029 -0.00119
Ba5 -0.00440 0.00890 0.00268
Ba6 -0.00012 -0.00446 -0.00038
Ba7 0.00128 -0.00235 0.00186
Ba8 0.00046 0.00044 0.00004
Ba9 -0.00203 0.00475 -0.00200
Ba10 -0.00014 -0.00006 -0.00093
Ba11 0.00049 0.00468 -0.00235
Ba12 -0.00086 0.00107 -0.00056

Cl3 moved by -0.00011 -0.01500 -0.00001
Be1 0.00007 0.00082 0.00003
Be2 -0.00136 0.00036 -0.00041
Mg1 -0.00047 -0.00166 -0.00065
Mg2 0.00092 -0.00115 -0.00005
Mg3 0.00039 0.00049 -0.00005
Mg4 -0.00071 0.00018 -0.00086
Mg5 0.00068 0.00021 -0.00050
Mg6 -0.00018 0.00028 -0.00107
Mg7 -0.00210 0.00023 0.00259
Cl1 0.00037 -0.00021 0.00079
Cl2 -0.00018 -0.00231 -0.00085
Cl3 0.00156 0.04495 -0.00002
Cl4 0.00126 -0.00266 -0.00098
Cl5 0.00087 0.00174 0.00060
Cl6 0.00018 -0.00219 -0.00061
Cl7 0.00058 -0.00102 -0.00076
Cl8 0.00056 0.00189 -0.00262
Cl9 0.00032 -0.00076 0.00089
Cl10 0.00034 0.00092 -0.00045
Cl11 -0.00063 -0.00176 -0.00059
Cl12 -0.00041 -0.00009 0.00073
Cl13 0.00031 -0.00021 0.00140
Cl14 0.00026 -0.00932 0.00327
Cl15 -0.00030 0.00149 0.00014
Cl16 -0.00126 -0.00289 -0.00097
Cl17 -0.00008 -0.00164 0.00105
Cl18 0.00013 -0.00766 0.00285
Cl19 -0.00052 -0.00144 0.00037
Cl20 -0.00046 0.00150 -0.00230
Cl21 -0.00034 -0.00063 -0.00007
Cl22 -0.00066 0.00473 0.00079
Cl23 0.00030 -0.00122 0.00014
Cl24 -0.00052 -0.00024 0.00140
As1 0.00064 -0.00069 -0.00012
As2 0.00112 0.00080 0.00046
As3 0.00031 -0.00019 0.00068
As4 -0.00051 -0.00036 0.00093
As5 -0.00002 0.00069 -0.00166
As6 0.00188 -0.00103 -0.00101
Ba1 0.00056 0.00316 -0.00075
Ba2 -0.00868 -0.01077 -0.00449
Ba3 0.00080 -0.00120 0.00229
Ba4 0.00078 0.00109 0.00083
Ba5 0.00505 -0.00937 -0.00368
Ba6 0.00006 0.00486 0.00040
Ba7 -0.00030 0.00196 -0.00099
Ba8 0.00048 0.00104 -0.00077
Ba9 0.00216 -0.00697 0.00302
Ba10 0.00009 0.00080 0.00104
Ba11 -0.00245 -0.00621 0.00117
Ba12 -0.00089 0.00165 -0.00057

Cl3 moved by 0.00085 0.00014 0.01498
Be1 0.00037 0.00046 -0.00009
Be2 -0.00095 -0.00005 -0.00041
Mg1 -0.00039 -0.00155 -0.00203
Mg2 0.00107 -0.00072 -0.00146
Mg3 -0.00059 -0.00008 -0.00330
Mg4 -0.00054 0.00004 -0.00163
Mg5 0.00077 0.00046 -0.00057
Mg6 -0.00028 0.00067 -0.00190
Mg7 -0.00243 0.00019 0.00129
Cl1 0.00060 -0.00063 0.00236
Cl2 -0.00011 -0.00199 0.00032
Cl3 -0.00506 -0.00074 -0.03568
Cl4 -0.00058 0.00085 -0.00029
Cl5 0.00041 0.00124 0.00206
Cl6 -0.00040 0.00008 -0.00072
Cl7 0.00076 -0.00071 0.00080
Cl8 0.00131 0.00473 0.00629
Cl9 -0.00078 -0.00023 -0.00175
Cl10 0.00023 0.00097 0.00055
Cl11 0.00006 0.00060 -0.00057
Cl12 -0.00051 -0.00106 0.00126
Cl13 0.00089 -0.00119 0.00270
Cl14 0.00025 -0.00235 -0.00214
Cl15 -0.00026 0.00126 0.00147
Cl16 0.00080 0.00114 -0.00024
Cl17 0.00003 -0.00144 0.00093
Cl18 -0.00025 -0.00333 -0.00166
Cl19 0.00070 -0.00120 -0.00210
Cl20 -0.00062 0.00259 0.00462
Cl21 -0.00007 -0.00021 0.00070
Cl22 0.00061 -0.00021 -0.00457
Cl23 0.00008 -0.00086 0.00084
Cl24 -0.00032 -0.00144 0.00210
As1 0.00048 -0.00044 0.00139
As2 0.00129 0.00029 0.00145
As3 0.00033 -0.00025 0.00120
As4 -0.00069 0.00029 0.00175
As5 0.00004 0.00061 -0.00027
As6 0.00158 -0.00073 -0.00028
Ba1 0.00006 0.00174 0.00040
Ba2 0.00218 0.00467 0.00657
Ba3 0.00120 -0.00021 -0.00115
Ba4 0.00108 -0.00059 -0.00068
Ba5 -0.00209 0.00210 0.00686
Ba6 -0.00009 0.00069 0.00286
Ba7 0.00042 0.00059 0.00060
Ba8 0.00048 0.00126 -0.00265
Ba9 0.00415 -0.00311 0.01058
Ba10 -0.00051 -0.00125 -0.00168
Ba11 -0.00380 -0.00229 0.00808
Ba12 -0.00091 0.00132 -0.00222

Cl3 moved by -0.00085 -0.00014 -0.01498
Be1 -0.00004 0.00088 0.00002
Be2 -0.00179 0.00012 -0.00048
Mg1 -0.00044 -0.00109 0.00085
Mg2 0.00076 -0.00058 0.00056
Mg3 0.00065 0.00075 0.00112
Mg4 -0.00075 0.00052 0.00003
Mg5 0.00070 -0.00013 0.00033
Mg6 -0.00030 0.00051 0.00101
Mg7 -0.00192 -0.00010 0.00382
Cl1 0.00098 -0.00152 0.00074
Cl2 -0.00009 -0.00264 -0.00177
Cl3 0.00575 0.00101 0.03511
Cl4 0.00095 -0.00151 -0.00008
Cl5 -0.00018 -0.00019 0.00053
Cl6 0.00006 -0.00070 0.00050
Cl7 0.00036 -0.00128 -0.00207
Cl8 -0.00020 -0.00065 -0.00522
Cl9 0.00077 0.00069 0.00230
Cl10 0.00042 0.00100 -0.00168
Cl11 -0.00060 -0.00064 0.00032
Cl12 0.00008 0.00062 -0.00134
Cl13 -0.00133 0.00112 -0.00198
Cl14 -0.00030 0.00373 0.00171
Cl15 -0.00030 0.00126 -0.00123
Cl16 -0.00074 -0.00116 0.00022
Cl17 0.00002 -0.00038 0.00023
Cl18 0.00048 0.00281 0.00104
Cl19 -0.00094 0.00023 0.00138
Cl20 0.00003 -0.00139 -0.00536
Cl21 -0.00032 -0.00018 -0.00086
Cl22 -0.00087 0.00045 0.00567
Cl23 0.00033 -0.00082 -0.00059
Cl24 -0.00057 0.00059 -0.00158
As1 0.00071 -0.00102 -0.00101
As2 0.00065 0.00074 -0.00157
As3 0.00047 0.00036 -0.00049
As4 -0.00044 -0.00036 0.00052
As5 -0.00014 0.00026 -0.00279
As6 0.00203 -0.00073 -0.00181
Ba1 -0.00028 0.00026 0.00095
Ba2 -0.00513 -0.00377 -0.00822
Ba3 0.00065 -0.00033 0.00522
Ba4 0.00053 0.00137 0.00035
Ba5 0.00243 -0.00229 -0.00762
Ba6 0.00001 -0.00029 -0.00284
Ba7 0.00058 -0.00096 0.00032
Ba8 0.00045 0.00022 0.00192
Ba9 -0.00440 0.00118 -0.01003
Ba10 0.00047 0.00202 0.00178
Ba11 0.00159 0.00057 -0.00898
Ba12 -0.00085 0.00140 0.00108

Cl4 moved by 0.01500 0.00000 0.00000
Be1 0.00021 0.00070 -0.00006
Be2 -0.00135 0.00003 -0.00046
Mg1 -0.00039 -0.00139 -0.00067
Mg2 0.00092 -0.00067 -0.00040
Mg3 0.00007 0.00040 -0.00104
Mg4 -0.00067 0.00028 -0.00093
Mg5 0.00070 0.00015 -0.00013
Mg6 -0.00030 0.00054 -0.00035
Mg7 -0.00204 0.00011 0.00285
Cl1 0.00079 -0.00115 0.00147
Cl2 -0.00056 -0.00212 -0.00098
Cl3 0.00093 -0.00087 -0.00118
Cl4 -0.04599 0.00333 -0.00178
Cl5 -0.00115 0.00065 0.00149
Cl6 0.00098 -0.00105 0.00127
Cl7 0.00123 -0.00080 -0.00170
Cl8 0.00053 0.00187 0.00036
Cl9 -0.00174 0.00032 0.00035
Cl10 0.00028 0.00089 -0.00041
Cl11 0.02186 0.00000 -0.00014
Cl12 0.00072 0.00087 0.00061
Cl13 -0.00048 0.00024 0.00068
Cl14 0.00064 0.00145 -0.00053
Cl15 -0.00026 0.00143 0.00034
Cl16 -0.00033 -0.00024 0.00023
Cl17 0.00002 -0.00079 0.00055
Cl18 0.00083 -0.00067 -0.00103
Cl19 -0.00113 -0.00066 -0.00062
Cl20 0.00040 0.00102 0.00047
Cl21 -0.00198 -0.00056 -0.00098
Cl22 -0.00040 -0.00021 0.00021
Cl23 0.00080 -0.00150 0.00053
Cl24 -0.00043 -0.00032 0.00016
As1 0.00058 -0.00078 0.00029
As2 0.00095 0.00057 -0.00015
As3 0.00040 0.00006 0.00025
As4 -0.00056 -0.00009 0.00125
As5 -0.00005 0.00046 -0.00152
As6 0.00180 -0.00079 -0.00102
Ba1 0.00442 0.00599 0.00271
Ba2 -0.00154 0.00108 -0.00028
Ba3 0.00098 -0.00075 0.00151
Ba4 0.00093 0.00058 -0.00049
Ba5 0.00576 -0.00659 -0.00327
Ba6 0.00843 -0.00484 0.00980
Ba7 0.00042 -0.00054 0.00058
Ba8 0.00033 0.00101 -0.00076
Ba9 -0.00001 -0.00111 0.00058
Ba10 0.00627 0.00380 -0.00660
Ba11 -0.00098 -0.00097 -0.00022
Ba12 -0.00086 0.00163 -0.00083

Cl4 moved by -0.01500 0.00000 0.00000
Be1 0.00012 0.00063 -0.00001
Be2 -0.00140 0.00004 -0.00043
Mg1 -0.00044 -0.00125 -0.00051
Mg2 0.00091 -0.00062 -0.00050
Mg3 0.00000 0.00028 -0.00114
Mg4 -0.00063 0.00028 -0.00066
Mg5 0.00077 0.00018 -0.00011
Mg6 -0.00028 0.00063 -0.00054
Mg7 -0.00231 -0.00003 0.00226
Cl1 0.00079 -0.00100 0.00165
Cl2 0.00035 -0.00251 -0.00048
Cl3 -0.00083 0.00127 0.00043
Cl4 0.04640 -0.00397 0.00124
Cl5 0.00139 0.00037 0.00110
Cl6 -0.00132 0.00043 -0.00147
Cl7 -0.00010 -0.00118 0.00042
Cl8 0.00057 0.00214 0.00059
Cl9 0.00173 0.00012 0.00014
Cl10 0.00037 0.00108 -0.00071
Cl11 -0.02253 -0.00006 -0.00012
Cl12 -0.00116 -0.00132 -0.00070
Cl13 0.00006 -0.00033 0.00007
Cl14 -0.00068 -0.00010 0.00013
Cl15 -0.00030 0.00109 -0.00011
Cl16 0.00039 0.00023 -0.00023
Cl17 0.00003 -0.00102 0.00062
Cl18 -0.00059 0.00015 0.00037
Cl19 0.00090 -0.00027 -0.00013
Cl20 -0.00100 0.00023 -0.00111
Cl21 0.00158 0.00021 0.00090
Cl22 0.00013 0.00046 0.00089
Cl23 -0.00040 -0.00019 -0.00028
Cl24 -0.00047 -0.00051 0.00033
As1 0.00061 -0.00068 0.00009
As2 0.00099 0.00046 0.00002
As3 0.00040 0.00006 0.00045
As4 -0.00057 0.00001 0.00103
As5 -0.00006 0.00040 -0.00154
As6 0.00181 -0.00067 -0.00107
Ba1 -0.00482 -0.00428 -0.00146
Ba2 -0.00153 -0.00036 -0.00138
Ba3 0.00087 0.00021 0.00256
Ba4 0.00068 0.00021 0.00014
Ba5 -0.00572 0.00690 0.00273
Ba6 -0.00824 0.00501 -0.00935
Ba7 0.00056 0.00015 0.00031
Ba8 0.00061 0.00047 0.00004
Ba9 0.00023 -0.00113 0.00058
Ba10 -0.00610 -0.00286 0.00637
Ba11 -0.00087 -0.00049 -0.00111
Ba12 -0.00090 0.00110 -0.00031

Cl4 moved by 0.00011 0.01500 0.00001
Be1 0.00008 0.00064 -0.00003
Be2 -0.00125 0.00016 -0.00045
Mg1 -0.00039 -0.00155 -0.00040
Mg2 0.00086 -0.00081 -0.00043
Mg3 0.00012 0.00018 -0.00106
Mg4 -0.00064 0.00006 -0.00102
Mg5 0.00068 0.00030 -0.00018
Mg6 -0.00029 0.00062 -0.00065
Mg7 -0.00208 0.00038 0.00309
Cl1 0.00075 -0.00079 0.00152
Cl2 -0.00040 -0.00265 -0.00160
Cl3 -0.00105 0.00253 0.00084
Cl4 0.00387 -0.04230 -0.00274
Cl5 0.00035 0.00803 -0.00171
Cl6 -0.00094 0.00009 -0.00156
Cl7 0.00104 -0.00107 -0.00192
Cl8 0.00066 0.00232 0.00043
Cl9 0.00017 -0.00085 0.00461
Cl10 0.00035 0.00114 -0.00032
Cl11 -0.00012 -0.00474 0.00021
Cl12 0.00104 0.00227 0.00096
Cl13 -0.00047 0.00178 0.00086
Cl14 -0.00077 -0.00067 0.00046
Cl15 -0.00028 0.00177 0.00005
Cl16 0.00028 -0.00012 -0.00087
Cl17 0.00010 -0.00127 0.00081
Cl18 0.00043 0.00095 -0.00098
Cl19 -0.00031 0.00527 -0.00244
Cl20 -0.00062 0.00161 -0.00099
Cl21 -0.00060 -0.00008 0.00630
Cl22 0.00013 0.00179 0.00117
Cl23 0.00091 -0.00210 0.00082
Cl24 -0.00055 -0.00040 0.00057
As1 0.00059 -0.00051 0.00022
As2 0.00100 0.00055 -0.00006
As3 0.00039 -0.00018 0.00041
As4 -0.00057 -0.00003 0.00104
As5 -0.00004 0.00062 -0.00163
As6 0.00177 -0.00097 -0.00088
Ba1 0.00351 0.00973 0.00205
Ba2 -0.00210 -0.00196 0.00032
Ba3 0.00158 -0.00220 0.00335
Ba4 0.00077 0.00024 0.00049
Ba5 -0.00536 0.01129 0.00237
Ba6 -0.00407 0.00718 -0.00455
Ba7 0.00075 0.00105 0.00019
Ba8 0.00065 0.00003 -0.00130
Ba9 -0.00009 -0.00581 -0.00005
Ba10 0.00240 0.00684 -0.00246
Ba11 -0.00106 -0.00105 -0.00166
Ba12 -0.00118 0.00264 -0.00117

Cl4 moved by -0.00011 -0.01500 -0.00001
Be1 0.00025 0.00069 -0.00004
Be2 -0.00150 -0.00010 -0.00044
Mg1 -0.00043 -0.00109 -0.00078
Mg2 0.00097 -0.00048 -0.00046
Mg3 -0.00005 0.00049 -0.00111
Mg4 -0.00065 0.00050 -0.00058
Mg5 0.00079 0.00003 -0.00005
Mg6 -0.00029 0.00056 -0.00023
Mg7 -0.00228 -0.00030 0.00202
Cl1 0.00083 -0.00136 0.00160
Cl2 0.00020 -0.00198 0.00015
Cl3 0.00114 -0.00212 -0.00159
Cl4 -0.00274 0.04155 0.00236
Cl5 -0.00011 -0.00679 0.00419
Cl6 0.00059 -0.00070 0.00134
Cl7 0.00008 -0.00091 0.00065
Cl8 0.00044 0.00169 0.00052
Cl9 -0.00018 0.00127 -0.00407
Cl10 0.00030 0.00083 -0.00080
Cl11 -0.00041 0.00470 -0.00048
Cl12 -0.00150 -0.00274 -0.00106
Cl13 0.00006 -0.00186 -0.00013
Cl14 0.00073 0.00200 -0.00086
Cl15 -0.00029 0.00075 0.00018
Cl16 -0.00021 0.00012 0.00086
Cl17 -0.00005 -0.00054 0.00036
Cl18 -0.00020 -0.00145 0.00033
Cl19 0.00009 -0.00636 0.00175
Cl20 0.00002 -0.00039 0.00035
Cl21 0.00021 -0.00026 -0.00647
Cl22 -0.00041 -0.00156 -0.00006
Cl23 -0.00052 0.00042 -0.00057
Cl24 -0.00034 -0.00044 -0.00007
As1 0.00060 -0.00095 0.00016
As2 0.00095 0.00048 -0.00006
As3 0.00041 0.00029 0.00030
As4 -0.00056 -0.00005 0.00123
As5 -0.00006 0.00024 -0.00144
As6 0.00184 -0.00048 -0.00121
Ba1 -0.00418 -0.00829 -0.00093
Ba2 -0.00096 0.00267 -0.00201
Ba3 0.00028 0.00167 0.00074
Ba4 0.00085 0.00054 -0.00084
Ba5 0.00510 -0.01073 -0.00274
Ba6 0.00412 -0.00682 0.00475
Ba7 0.00023 -0.00143 0.00071
Ba8 0.00030 0.00143 0.00058
Ba9 0.00029 0.00357 0.00120
Ba10 -0.00235 -0.00603 0.00240
Ba11 -0.00080 -0.00040 0.00032
Ba12 -0.00058 0.00008 0.00003

Cl4 moved by 0.00085 0.00014 0.01498
Be1 0.00058 0.00032 -0.00017
Be2 -0.00091 -0.00018 -0.00050
Mg1 -0.00041 -0.00126 -0.00143
Mg2 0.00088 -0.00063 -0.00109
Mg3 0.00000 0.00034 -0.00182
Mg4 -0.00067 0.00020 -0.00155
Mg5 0.00078 0.00010 -0.00118
Mg6 -0.00022 0.00060 -0.00143
Mg7 -0.00230 -0.00002 0.00120
Cl1 0.00082 -0.00112 0.00235
Cl2 0.00028 -0.00290 0.00040
Cl3 -0.00043 0.00094 -0.00050
Cl4 -0.00441 -0.00292 -0.05197
Cl5 0.00019 -0.00241 -0.00009
Cl6 0.00101 -0.00151 0.00234
Cl7 -0.00003 -0.00128 0.00161
Cl8 0.00061 0.00205 0.00131
Cl9 0.00017 0.00456 0.01053
Cl10 0.00043 0.00145 0.00027
Cl11 0.00095 0.00028 -0.00494
Cl12 0.00037 0.00060 -0.00026
Cl13 -0.00038 0.00033 -0.00010
Cl14 0.00035 0.00135 0.00026
Cl15 -0.00030 0.00128 0.00066
Cl16 -0.00021 -0.00075 0.00113
Cl17 0.00012 -0.00099 0.00188
Cl18 0.00086 -0.00098 -0.00191
Cl19 -0.00040 -0.00257 -0.00175
Cl20 -0.00096 -0.00010 -0.00197
Cl21 -0.00109 0.00592 0.01189
Cl22 0.00003 0.00055 0.00010
Cl23 -0.00011 -0.00029 0.00046
Cl24 -0.00081 -0.00004 0.00149
As1 0.00060 -0.00065 0.00106
As2 0.00113 0.00049 0.00094
As3 0.00031 -0.00003 0.00180
As4 -0.00087 -0.00002 0.00206
As5 -0.00005 0.00047 -0.00078
As6 0.00138 -0.00057 0.00011
Ba1 0.00188 0.00343 0.00703
Ba2 -0.00142 0.00108 -0.00099
Ba3 0.00066 0.00032 0.00163
Ba4 0.00084 0.00092 -0.00223
Ba5 -0.00265 0.00333 0.00677
Ba6 0.00910 -0.00525 0.01466
Ba7 0.00101 0.00014 -0.00257
Ba8 0.00112 -0.00096 -0.00171
Ba9 0.00017 -0.00039 0.00336
Ba10 -0.00465 -0.00239 0.00958
Ba11 -0.00160 -0.00244 -0.00234
Ba12 -0.00173 0.00162 -0.00362

Cl4 moved by -0.00085 -0.00014 -0.01498
Be1 -0.00025 0.00102 0.00010
Be2 -0.00183 0.00025 -0.00039
Mg1 -0.00041 -0.00139 0.00024
Mg2 0.00095 -0.00066 0.00020
Mg3 0.00006 0.00033 -0.00036
Mg4 -0.00062 0.00037 -0.00005
Mg5 0.00069 0.00023 0.00094
Mg6 -0.00036 0.00057 0.00055
Mg7 -0.00205 0.00010 0.00391
Cl1 0.00076 -0.00103 0.00076
Cl2 -0.00049 -0.00172 -0.00185
Cl3 0.00055 -0.00055 -0.00027
Cl4 0.00379 0.00248 0.05146
Cl5 0.00006 0.00346 0.00269
Cl6 -0.00134 0.00088 -0.00253
Cl7 0.00115 -0.00070 -0.00290
Cl8 0.00050 0.00196 -0.00037
Cl9 -0.00016 -0.00396 -0.00967
Cl10 0.00021 0.00051 -0.00139
Cl11 -0.00147 -0.00033 0.00467
Cl12 -0.00080 -0.00104 0.00019
Cl13 -0.00004 -0.00042 0.00085
Cl14 -0.00038 0.00000 -0.00068
Cl15 -0.00026 0.00124 -0.00042
Cl16 0.00028 0.00074 -0.00114
Cl17 -0.00007 -0.00082 -0.00072
Cl18 -0.00062 0.00047 0.00125
Cl19 0.00018 0.00163 0.00099
Cl20 0.00037 0.00134 0.00135
Cl21 0.00075 -0.00652 -0.01241
Cl22 -0.00031 -0.00031 0.00098
Cl23 0.00051 -0.00140 -0.00019
Cl24 -0.00008 -0.00078 -0.00099
As1 0.00059 -0.00081 -0.00068
As2 0.00081 0.00055 -0.00107
As3 0.00049 0.00015 -0.00110
As4 -0.00026 -0.00006 0.00021
As5 -0.00005 0.00040 -0.00228
As6 0.00223 -0.00088 -0.00220
Ba1 -0.00219 -0.00156 -0.00568
Ba2 -0.00164 -0.00036 -0.00065
Ba3 0.00119 -0.00087 0.00242
Ba4 0.00077 -0.00013 0.00188
Ba5 0.00280 -0.00323 -0.00745
Ba6 -0.00855 0.00524 -0.01402
Ba7 -0.00001 -0.00051 0.00346
Ba8 -0.00018 0.00246 0.00096
Ba9 0.00004 -0.00184 -0.00221
Ba10 0.00501 0.00342 -0.00992
Ba11 -0.00028 0.00096 0.00102
Ba12 -0.00002 0.00110 0.00249

Cl5 moved by 0.01500 0.00000 0.00000
Be1 0.00013 0.00071 -0.00003
Be2 -0.00144 0.00004 -0.00042
Mg1 -0.00050 -0.00124 -0.00031
Mg2 0.00106 -0.00059 -0.00047
Mg3 -0.00009 0.00048 -0.00111
Mg4 -0.00060 0.00042 -0.00075
Mg5 0.00074 0.00012 -0.00004
Mg6 -0.00033 0.00041 -0.00040
Mg7 -0.00208 0.00000 0.00268
Cl1 0.00078 -0.00115 0.00165
Cl2 -0.00133 -0.00165 -0.00041
Cl3 0.00076 -0.00056 -0.00012
Cl4 -0.00108 -0.00007 -0.00006
Cl5 -0.04536 -0.00219 0.00641
Cl6 -0.00019 -0.00015 0.00003
Cl7 0.00095 -0.00061 -0.00102
Cl8 0.00055 0.00195 0.00056
Cl9 -0.00045 0.00050 -0.00004
Cl10 0.00035 0.00065 -0.00070
Cl11 0.00043 0.00038 0.00058
Cl12 0.00042 -0.00047 -0.00077
Cl13 -0.00171 -0.00046 0.00022
Cl14 0.00097 0.00130 -0.00131
Cl15 0.00033 0.00144 -0.00056
Cl16 0.00004 0.00012 0.00011
Cl17 0.00006 -0.00082 0.00043
Cl18 0.00103 0.00089 0.00032
Cl19 -0.00047 -0.00008 -0.00011
Cl20 0.02191 0.00096 -0.00080
Cl21 -0.00053 -0.00059 -0.00030
Cl22 -0.00115 -0.00007 0.00074
Cl23 0.00114 -0.00195 -0.00040
Cl24 -0.00045 -0.00042 0.00021
As1 0.00059 -0.00078 0.00009
As2 0.00097 0.00055 -0.00011
As3 0.00041 0.00011 0.00019
As4 -0.00052 -0.00010 0.00112
As5 0.00009 0.00039 -0.00110
As6 0.00183 -0.00070 -0.00118
Ba1 -0.00027 0.00099 0.00072
Ba2 -0.00158 0.00064 -0.00121
Ba3 0.00367 -0.00132 0.00443
Ba4 0.00081 0.00038 -0.00021
Ba5 0.00630 0.00313 -0.00708
Ba6 0.00000 -0.00044 -0.00048
Ba7 0.00058 -0.00045 0.00071
Ba8 0.00058 0.00099 -0.00005
Ba9 0.00735 0.00670 0.00503
Ba10 0.00734 -0.00808 -0.00381
Ba11 -0.00101 -0.00040 -0.00067
Ba12 -0.00101 0.00111 -0.00017

Cl5 moved by -0.01500 0.00000 0.00000
Be1 0.00020 0.00063 -0.00004
Be2 -0.00131 0.00003 -0.00047
Mg1 -0.00032 -0.00139 -0.00088
Mg2 0.00077 -0.00070 -0.00042
Mg3 0.00016 0.00019 -0.00107
Mg4 -0.00069 0.00014 -0.00085
Mg5 0.00073 0.00021 -0.00020
Mg6 -0.00025 0.00076 -0.00048
Mg7 -0.00227 0.00009 0.00243
Cl1 0.00080 -0.00100 0.00147
Cl2 0.00113 -0.00295 -0.00100
Cl3 -0.00066 0.00095 -0.00064
Cl4 0.00146 -0.00055 -0.00033
Cl5 0.04566 0.00335 -0.00399
Cl6 -0.00016 -0.00046 -0.00024
Cl7 0.00017 -0.00137 -0.00025
Cl8 0.00055 0.00206 0.00039
Cl9 0.00044 -0.00004 0.00060
Cl10 0.00030 0.00132 -0.00043
Cl11 -0.00097 -0.00044 -0.00084
Cl12 -0.00086 0.00003 0.00068
Cl13 0.00129 0.00031 0.00054
Cl14 -0.00101 0.00004 0.00091
Cl15 -0.00089 0.00109 0.00079
Cl16 0.00003 -0.00012 -0.00012
Cl17 0.00000 -0.00099 0.00074
Cl18 -0.00079 -0.00139 -0.00097
Cl19 0.00024 -0.00088 -0.00063
Cl20 -0.02269 0.00027 0.00015
Cl21 0.00014 0.00019 0.00014
Cl22 0.00087 0.00030 0.00032
Cl23 -0.00073 0.00026 0.00065
Cl24 -0.00044 -0.00041 0.00028
As1 0.00060 -0.00068 0.00029
As2 0.00098 0.00048 -0.00001
As3 0.00039 0.00001 0.00051
As4 -0.00061 0.00002 0.00116
As5 -0.00020 0.00048 -0.00196
As6 0.00179 -0.00075 -0.00091
Ba1 0.00002 0.00102 0.00066
Ba2 -0.00149 0.00008 -0.00045
Ba3 -0.00196 0.00088 -0.00056
Ba4 0.00080 0.00040 -0.00014
Ba5 -0.00627 -0.00333 0.00673
Ba6 -0.00006 0.00085 0.00051
Ba7 0.00041 0.00008 0.00018
Ba8 0.00037 0.00049 -0.00068
Ba9 -0.00690 -0.00857 -0.00367
Ba10 -0.00716 0.00846 0.00374
Ba11 -0.00086 -0.00107 -0.00066
Ba12 -0.00075 0.00161 -0.00096

Cl5 moved by 0.00011 0.01500 0.00001
Be1 0.00018 0.00036 -0.00005
Be2 -0.00132 -0.00012 -0.00048
Mg1 -0.00030 -0.00093 0.00001
Mg2 0.00074 -0.00046 -0.00051
Mg3 0.00002 0.00019 -0.00114
Mg4 -0.00063 0.00023 -0.00049
Mg5 0.00082 0.00021 -0.00014
Mg6 -0.00021 0.00089 -0.00041
Mg7 -0.00218 -0.00006 0.00187
Cl1 0.00086 -0.00108 0.00168
Cl2 0.00031 -0.00251 0.00264
Cl3 0.00075 -0.00102 0.00031
Cl4 0.00033 0.00699 -0.00316
Cl5 -0.00346 -0.04580 -0.00086
Cl6 -0.00033 0.00010 -0.00011
Cl7 0.00013 -0.00158 0.00030
Cl8 0.00050 0.00200 0.00060
Cl9 -0.00025 0.00010 -0.00052
Cl10 0.00025 0.00160 -0.00097
Cl11 -0.00063 0.00102 -0.00079
Cl12 0.00023 0.00071 -0.00083
Cl13 0.00033 0.01023 -0.00365
Cl14 0.00058 0.00089 -0.00132
Cl15 -0.00023 0.00105 -0.00089
Cl16 0.00014 0.00040 0.00003
Cl17 0.00002 -0.00084 0.00044
Cl18 0.00119 0.00207 0.00056
Cl19 -0.00051 0.00131 0.00013
Cl20 -0.00026 -0.00389 -0.00056
Cl21 0.00017 0.00184 0.00036
Cl22 -0.00027 -0.00079 0.00283
Cl23 -0.00091 0.00154 0.00093
Cl24 -0.00049 -0.00065 0.00022
As1 0.00062 -0.00057 -0.00005
As2 0.00093 0.00024 0.00010
As3 0.00048 0.00006 0.00057
As4 -0.00066 0.00022 0.00109
As5 -0.00007 0.00031 -0.00201
As6 0.00168 -0.00035 -0.00087
Ba1 -0.00004 -0.00363 0.00030
Ba2 -0.00140 -0.00008 -0.00191
Ba3 0.00014 0.00481 0.00143
Ba4 0.00080 0.00012 -0.00020
Ba5 0.00316 0.00629 -0.00379
Ba6 0.00063 -0.00209 0.00142
Ba7 0.00051 -0.00049 0.00089
Ba8 -0.00033 -0.00142 0.00106
Ba9 0.00682 0.00990 0.00472
Ba10 -0.00674 0.01186 0.00363
Ba11 -0.00110 0.00033 -0.00090
Ba12 -0.00100 0.00045 -0.00154

Cl5 moved by -0.00011 -0.01500 -0.00001
Be1 0.00015 0.00097 -0.00002
Be2 -0.00143 0.00019 -0.00042
Mg1 -0.00052 -0.00171 -0.00120
Mg2 0.00109 -0.00082 -0.00038
Mg3 0.00004 0.00048 -0.00104
Mg4 -0.00066 0.00033 -0.00111
Mg5 0.00065 0.00012 -0.00010
Mg6 -0.00036 0.00027 -0.00048
Mg7 -0.00217 0.00014 0.00323
Cl1 0.00071 -0.00107 0.00144
Cl2 -0.00051 -0.00208 -0.00409
Cl3 -0.00064 0.00140 -0.00107
Cl4 0.00005 -0.00783 0.00287
Cl5 0.00275 0.04681 0.00345
Cl6 -0.00002 -0.00072 -0.00009
Cl7 0.00099 -0.00040 -0.00157
Cl8 0.00060 0.00201 0.00034
Cl9 0.00023 0.00037 0.00108
Cl10 0.00039 0.00036 -0.00016
Cl11 0.00009 -0.00105 0.00054
Cl12 -0.00066 -0.00117 0.00074
Cl13 -0.00073 -0.01003 0.00427
Cl14 -0.00061 0.00047 0.00091
Cl15 -0.00033 0.00147 0.00113
Cl16 -0.00008 -0.00041 -0.00003
Cl17 0.00003 -0.00097 0.00073
Cl18 -0.00095 -0.00256 -0.00120
Cl19 0.00028 -0.00228 -0.00087
Cl20 -0.00031 0.00514 -0.00007
Cl21 -0.00056 -0.00223 -0.00053
Cl22 0.00000 0.00101 -0.00175
Cl23 0.00132 -0.00325 -0.00069
Cl24 -0.00041 -0.00018 0.00027
As1 0.00057 -0.00090 0.00043
As2 0.00101 0.00080 -0.00023
As3 0.00032 0.00006 0.00013
As4 -0.00047 -0.00030 0.00119
As5 -0.00003 0.00055 -0.00105
As6 0.00194 -0.00110 -0.00122
Ba1 -0.00017 0.00564 0.00108
Ba2 -0.00167 0.00081 0.00024
Ba3 0.00165 -0.00531 0.00253
Ba4 0.00081 0.00067 -0.00015
Ba5 -0.00302 -0.00635 0.00325
Ba6 -0.00071 0.00249 -0.00142
Ba7 0.00047 0.00011 0.00000
Ba8 0.00126 0.00291 -0.00177
Ba9 -0.00612 -0.01164 -0.00324
Ba10 0.00722 -0.01169 -0.00386
Ba11 -0.00077 -0.00180 -0.00043
Ba12 -0.00076 0.00226 0.00042

Cl5 moved by 0.00085 0.00014 0.01498
Be1 0.00050 0.00054 -0.00006
Be2 -0.00115 -0.00007 -0.00042
Mg1 -0.00045 -0.00132 -0.00216
Mg2 0.00107 -0.00043 -0.00141
Mg3 -0.00021 0.00048 -0.00208
Mg4 -0.00064 0.00052 -0.00121
Mg5 0.00079 -0.00009 -0.00109
Mg6 -0.00020 0.00027 -0.00157
Mg7 -0.00186 -0.00023 0.00115
Cl1 0.00083 -0.00103 0.00301
Cl2 -0.00044 0.00171 0.00543
Cl3 -0.00014 0.00083 0.00041
Cl4 0.00031 -0.00318 -0.00160
Cl5 0.00299 -0.00223 -0.03588
Cl6 -0.00032 -0.00032 0.00067
Cl7 0.00078 -0.00043 0.00022
Cl8 0.00061 0.00216 0.00175
Cl9 0.00027 -0.00057 0.00150
Cl10 0.00030 0.00079 -0.00023
Cl11 -0.00100 -0.00066 -0.00182
Cl12 0.00051 -0.00064 -0.00201
Cl13 -0.00074 -0.00377 -0.00123
Cl14 -0.00103 -0.00044 0.00196
Cl15 -0.00042 0.00037 0.00167
Cl16 0.00019 0.00001 0.00073
Cl17 -0.00004 -0.00099 0.00163
Cl18 0.00086 0.00090 -0.00040
Cl19 -0.00046 0.00020 -0.00083
Cl20 0.00164 0.00037 -0.00549
Cl21 0.00009 0.00020 -0.00068
Cl22 0.00002 0.00240 0.00638
Cl23 -0.00040 0.00011 -0.00020
Cl24 -0.00071 -0.00039 0.00157
As1 0.00064 -0.00093 0.00096
As2 0.00109 0.00055 0.00125
As3 0.00039 0.00012 0.00141
As4 -0.00076 -0.00012 0.00185
As5 -0.00001 0.00036 0.00003
As6 0.00153 -0.00043 -0.00042
Ba1 -0.00018 0.00148 0.00354
Ba2 -0.00095 -0.00139 -0.00258
Ba3 0.00192 -0.00055 0.00831
Ba4 0.00076 0.00050 -0.00171
Ba5 -0.00563 -0.00309 0.01151
Ba6 -0.00020 0.00089 -0.00020
Ba7 0.00040 0.00030 -0.00173
Ba8 0.00066 0.00146 -0.00042
Ba9 0.00412 0.00310 0.00866
Ba10 -0.00247 0.00352 0.00709
Ba11 -0.00137 -0.00055 -0.00389
Ba12 -0.00149 -0.00030 -0.00136

Cl5 moved by -0.00085 -0.00014 -0.01498
Be1 -0.00017 0.00080 -0.00001
Be2 -0.00159 0.00014 -0.00047
Mg1 -0.00038 -0.00132 0.00098
Mg2 0.00076 -0.00086 0.00052
Mg3 0.00027 0.00019 -0.00010
Mg4 -0.00065 0.00004 -0.00039
Mg5 0.00068 0.00042 0.00085
Mg6 -0.00038 0.00090 0.00068
Mg7 -0.00250 0.00032 0.00396
Cl1 0.00075 -0.00112 0.00011
Cl2 0.00024 -0.00643 -0.00704
Cl3 0.00025 -0.00043 -0.00118
Cl4 0.00006 0.00254 0.00119
Cl5 -0.00217 0.00330 0.03841
Cl6 -0.00003 -0.00030 -0.00089
Cl7 0.00034 -0.00156 -0.00148
Cl8 0.00049 0.00186 -0.00081
Cl9 -0.00027 0.00103 -0.00094
Cl10 0.00035 0.00119 -0.00089
Cl11 0.00045 0.00061 0.00154
Cl12 -0.00095 0.00020 0.00193
Cl13 0.00031 0.00366 0.00201
Cl14 0.00098 0.00177 -0.00235
Cl15 -0.00014 0.00217 -0.00145
Cl16 -0.00012 -0.00002 -0.00075
Cl17 0.00009 -0.00082 -0.00046
Cl18 -0.00063 -0.00141 -0.00026
Cl19 0.00024 -0.00116 0.00008
Cl20 -0.00223 0.00088 0.00487
Cl21 -0.00047 -0.00059 0.00053
Cl22 -0.00029 -0.00210 -0.00515
Cl23 0.00079 -0.00179 0.00047
Cl24 -0.00019 -0.00044 -0.00107
As1 0.00055 -0.00053 -0.00058
As2 0.00086 0.00048 -0.00138
As3 0.00041 0.00000 -0.00070
As4 -0.00037 0.00004 0.00043
As5 -0.00009 0.00051 -0.00309
As6 0.00209 -0.00103 -0.00166
Ba1 -0.00006 0.00052 -0.00217
Ba2 -0.00210 0.00209 0.00092
Ba3 -0.00039 0.00024 -0.00473
Ba4 0.00085 0.00028 0.00135
Ba5 0.00540 0.00277 -0.01168
Ba6 0.00013 -0.00048 0.00024
Ba7 0.00058 -0.00067 0.00262
Ba8 0.00029 0.00001 -0.00033
Ba9 -0.00377 -0.00513 -0.00745
Ba10 0.00249 -0.00289 -0.00701
Ba11 -0.00050 -0.00091 0.00256
Ba12 -0.00025 0.00304 0.00021

Cl6 moved by 0.01500 0.00000 0.00000
Be1 0.00103 0.00084 0.00014
Be2 -0.00078 -0.00002 -0.00050
Mg1 -0.00027 -0.00165 -0.00057
Mg2 0.00077 -0.00087 -0.00058
Mg3 0.00044 0.00044 -0.00123
Mg4 -0.00118 0.00055 -0.00063
Mg5 0.00040 0.00033 0.00073
Mg6 -0.00010 0.00032 -0.00082
Mg7 -0.00189 0.00006 0.00249
Cl1 0.00126 -0.00039 0.00210
Cl2 -0.00005 -0.00231 -0.00069
Cl3 -0.00026 -0.00015 -0.00059
Cl4 0.00133 -0.00110 0.00093
Cl5 0.00010 0.00038 0.00114
Cl6 -0.05634 0.00172 0.00421
Cl7 0.00049 -0.00098 -0.00052
Cl8 -0.00063 0.00252 0.00053
Cl9 0.00072 -0.00007 -0.00031
Cl10 0.00046 0.00088 -0.00036
Cl11 -0.00069 -0.00027 0.00010
Cl12 -0.00019 -0.00017 -0.00016
Cl13 -0.00022 0.00000 0.00029
Cl14 -0.00119 0.00097 -0.00052
Cl15 -0.00035 0.00136 -0.00007
Cl16 0.02129 -0.00049 0.00027
Cl17 0.00212 -0.00396 -0.00166
Cl18 -0.00153 -0.00029 -0.00066
Cl19 0.00045 0.00022 -0.00068
Cl20 -0.00030 0.00052 -0.00044
Cl21 -0.00014 -0.00017 0.00002
Cl22 0.00086 -0.00105 -0.00003
Cl23 0.00016 -0.00083 0.00016
Cl24 -0.00049 0.00072 0.00048
As1 -0.00001 -0.00018 -0.00077
As2 0.00089 0.00054 -0.00006
As3 0.00039 0.00011 0.00125
As4 0.00010 -0.00041 0.00273
As5 -0.00014 0.00046 -0.00146
As6 0.00138 -0.00086 -0.00138
Ba1 -0.00023 0.00061 0.00087
Ba2 0.00293 -0.00464 -0.00281
Ba3 0.00093 -0.00025 0.00212
Ba4 0.01472 0.00369 -0.01499
Ba5 0.00005 0.00057 0.00029
Ba6 0.00788 -0.00413 0.00953
Ba7 0.00701 0.00647 0.00362
Ba8 0.00053 0.00076 -0.00022
Ba9 0.00011 -0.00124 0.00102
Ba10 0.00007 0.00062 -0.00017
Ba11 -0.00091 -0.00052 -0.00132
Ba12 -0.00098 0.00135 -0.00082

Cl6 moved by -0.01500 0.00000 0.00000
Be1 -0.00070 0.00049 -0.00021
Be2 -0.00196 0.00009 -0.00039
Mg1 -0.00056 -0.00098 -0.00061
Mg2 0.00106 -0.00042 -0.00031
Mg3 -0.00038 0.00024 -0.00094
Mg4 -0.00011 0.00000 -0.00097
Mg5 0.00107 0.00000 -0.00097
Mg6 -0.00047 0.00084 -0.00006
Mg7 -0.00246 0.00002 0.00262
Cl1 0.00032 -0.00176 0.00102
Cl2 -0.00015 -0.00231 -0.00076
Cl3 0.00036 0.00055 -0.00017
Cl4 -0.00096 0.00045 -0.00131
Cl5 0.00014 0.00069 0.00143
Cl6 0.05602 -0.00249 -0.00484
Cl7 0.00063 -0.00100 -0.00075
Cl8 0.00174 0.00154 0.00039
Cl9 -0.00072 0.00054 0.00088
Cl10 0.00018 0.00109 -0.00077
Cl11 0.00015 0.00022 -0.00036
Cl12 -0.00025 -0.00027 0.00008
Cl13 -0.00020 -0.00008 0.00045
Cl14 0.00115 0.00032 0.00014
Cl15 -0.00021 0.00116 0.00031
Cl16 -0.02093 0.00049 -0.00030
Cl17 -0.00207 0.00219 0.00285
Cl18 0.00176 -0.00019 0.00007
Cl19 -0.00068 -0.00119 -0.00006
Cl20 -0.00030 0.00072 -0.00020
Cl21 -0.00024 -0.00022 -0.00018
Cl22 -0.00114 0.00128 0.00113
Cl23 0.00025 -0.00086 0.00009
Cl24 -0.00041 -0.00154 0.00002
As1 0.00120 -0.00129 0.00116
As2 0.00106 0.00049 -0.00007
As3 0.00041 0.00001 -0.00054
As4 -0.00124 0.00034 -0.00047
As5 0.00003 0.00041 -0.00161
As6 0.00223 -0.00060 -0.00071
Ba1 0.00001 0.00140 0.00050
Ba2 -0.00583 0.00508 0.00103
Ba3 0.00093 -0.00028 0.00195
Ba4 -0.01360 -0.00308 0.01532
Ba5 0.00019 -0.00059 -0.00099
Ba6 -0.00817 0.00473 -0.00991
Ba7 -0.00579 -0.00651 -0.00255
Ba8 0.00041 0.00072 -0.00051
Ba9 0.00008 -0.00101 0.00013
Ba10 -0.00012 0.00014 0.00028
Ba11 -0.00097 -0.00094 0.00000
Ba12 -0.00077 0.00137 -0.00031

Cl6 moved by 0.00011 0.01500 0.00001
Be1 0.00007 0.00095 0.00023
Be2 -0.00134 0.00101 -0.00068
Mg1 -0.00044 -0.00169 -0.00066
Mg2 0.00083 -0.00129 0.00036
Mg3 0.00079 0.00085 0.00122
Mg4 -0.00091 0.00023 -0.00081
Mg5 0.00041 -0.00026 -0.00215
Mg6 -0.00002 -0.00034 -0.00060
Mg7 -0.00158 -0.00006 0.00244
Cl1 0.00073 -0.00042 0.00072
Cl2 -0.00012 -0.00220 -0.00075
Cl3 0.00041 0.00207 -0.00003
Cl4 -0.00054 0.00006 -0.00133
Cl5 0.00028 0.00094 0.00126
Cl6 0.00112 -0.04485 0.00228
Cl7 0.00051 -0.00086 -0.00044
Cl8 0.00044 0.00896 -0.00449
Cl9 0.00024 0.00113 -0.00039
Cl10 0.00037 0.00089 -0.00063
Cl11 -0.00004 -0.00017 -0.00085
Cl12 -0.00028 -0.00016 0.00035
Cl13 -0.00016 -0.00005 0.00053
Cl14 -0.00048 0.00818 -0.00261
Cl15 -0.00029 0.00140 0.00007
Cl16 0.00058 -0.00381 0.00004
Cl17 -0.00295 0.00203 0.00474
Cl18 0.00015 -0.00059 0.00466
Cl19 -0.00074 -0.00160 0.00022
Cl20 -0.00039 0.00098 -0.00036
Cl21 -0.00019 -0.00044 -0.00007
Cl22 -0.00142 0.00261 0.00140
Cl23 0.00020 -0.00106 0.00009
Cl24 -0.00066 0.00157 0.00064
As1 0.00058 -0.00059 -0.00057
As2 0.00104 0.00153 0.00003
As3 -0.00010 -0.00006 0.00213
As4 -0.00027 -0.00119 0.00046
As5 -0.00005 0.00064 -0.00185
As6 0.00190 -0.00140 -0.00094
Ba1 0.00025 0.00232 0.00022
Ba2 -0.00549 0.00859 0.00101
Ba3 0.00095 -0.00060 0.00205
Ba4 0.00465 0.00461 -0.00473
Ba5 -0.00046 -0.00205 0.00085
Ba6 -0.00432 0.00660 -0.00535
Ba7 0.00815 0.01128 0.00429
Ba8 0.00046 0.00106 -0.00037
Ba9 -0.00012 -0.00185 -0.00034
Ba10 -0.00003 0.00011 0.00052
Ba11 -0.00075 -0.00470 -0.00112
Ba12 -0.00096 0.00167 -0.00068

Cl6 moved by -0.00011 -0.01500 -0.00001
Be1 0.00025 0.00039 -0.00030
Be2 -0.00141 -0.00092 -0.00021
Mg1 -0.00038 -0.00095 -0.00053
Mg2 0.00101 -0.00001 -0.00126
Mg3 -0.00073 -0.00019 -0.00342
Mg4 -0.00038 0.00032 -0.00078
Mg5 0.00106 0.00059 0.00191
Mg6 -0.00056 0.00151 -0.00030
Mg7 -0.00276 0.00015 0.00267
Cl1 0.00086 -0.00171 0.00241
Cl2 -0.00009 -0.00243 -0.00070
Cl3 -0.00031 -0.00167 -0.00074
Cl4 0.00093 -0.00073 0.00097
Cl5 -0.00003 0.00012 0.00131
Cl6 -0.00226 0.04410 -0.00247
Cl7 0.00061 -0.00113 -0.00083
Cl8 0.00067 -0.00516 0.00558
Cl9 -0.00024 -0.00068 0.00094
Cl10 0.00028 0.00108 -0.00050
Cl11 -0.00051 0.00011 0.00059
Cl12 -0.00015 -0.00028 -0.00043
Cl13 -0.00026 -0.00004 0.00021
Cl14 0.00044 -0.00663 0.00214
Cl15 -0.00028 0.00113 0.00016
Cl16 -0.00054 0.00381 -0.00004
Cl17 0.00294 -0.00378 -0.00350
Cl18 0.00009 0.00012 -0.00533
Cl19 0.00052 0.00065 -0.00096
Cl20 -0.00021 0.00026 -0.00028
Cl21 -0.00020 0.00005 -0.00009
Cl22 0.00117 -0.00240 -0.00032
Cl23 0.00020 -0.00063 0.00016
Cl24 -0.00024 -0.00240 -0.00014
As1 0.00061 -0.00086 0.00093
As2 0.00090 -0.00050 -0.00014
As3 0.00089 0.00017 -0.00141
As4 -0.00087 0.00112 0.00178
As5 -0.00005 0.00023 -0.00121
As6 0.00172 -0.00007 -0.00116
Ba1 -0.00048 -0.00031 0.00115
Ba2 0.00286 -0.00841 -0.00292
Ba3 0.00091 0.00006 0.00202
Ba4 -0.00301 -0.00378 0.00439
Ba5 0.00069 0.00203 -0.00152
Ba6 0.00415 -0.00619 0.00520
Ba7 -0.00665 -0.01111 -0.00309
Ba8 0.00048 0.00043 -0.00035
Ba9 0.00032 -0.00041 0.00151
Ba10 -0.00002 0.00065 -0.00042
Ba11 -0.00110 0.00324 -0.00022
Ba12 -0.00080 0.00106 -0.00044

Cl6 moved by 0.00085 0.00014 0.01498
Be1 0.00142 0.00039 -0.00104
Be2 -0.00105 -0.00127 -0.00065
Mg1 -0.00046 -0.00072 -0.00162
Mg2 0.00117 -0.00033 0.00015
Mg3 -0.00004 0.00165 -0.00069
Mg4 -0.00084 0.00130 -0.00187
Mg5 0.00066 -0.00031 -0.00046
Mg6 -0.00031 0.00040 0.00024
Mg7 -0.00223 -0.00058 0.00170
Cl1 0.00025 -0.00189 0.00010
Cl2 0.00002 -0.00209 0.00019
Cl3 0.00032 0.00070 -0.00101
Cl4 0.00161 -0.00182 0.00222
Cl5 0.00026 0.00052 0.00205
Cl6 0.00180 0.00170 -0.05466
Cl7 0.00060 -0.00078 0.00048
Cl8 0.00061 -0.00136 -0.00038
Cl9 0.00073 -0.00053 -0.00173
Cl10 0.00032 0.00078 0.00104
Cl11 -0.00066 -0.00095 0.00113
Cl12 -0.00015 0.00005 0.00172
Cl13 -0.00026 0.00006 0.00161
Cl14 -0.00024 -0.00235 -0.00194
Cl15 -0.00018 0.00121 0.00124
Cl16 0.00036 -0.00003 -0.00483
Cl17 -0.00203 0.00216 0.00124
Cl18 -0.00010 0.00456 0.00965
Cl19 0.00028 0.00024 -0.00003
Cl20 -0.00040 0.00059 0.00046
Cl21 -0.00034 -0.00018 0.00134
Cl22 -0.00076 0.00104 0.00023
Cl23 0.00024 -0.00087 0.00150
Cl24 -0.00042 0.00012 -0.00080
As1 0.00070 -0.00183 0.00160
As2 0.00091 0.00058 -0.00023
As3 0.00045 0.00069 0.00066
As4 0.00025 -0.00060 0.00566
As5 0.00000 -0.00012 -0.00127
As6 0.00119 0.00023 0.00014
Ba1 0.00064 0.00125 -0.00281
Ba2 -0.00241 0.00109 0.00453
Ba3 0.00090 -0.00045 -0.00001
Ba4 -0.01396 -0.00370 0.02019
Ba5 0.00027 0.00087 -0.00023
Ba6 0.00767 -0.00365 0.01356
Ba7 0.00554 0.00499 0.00836
Ba8 0.00040 0.00083 -0.00292
Ba9 -0.00065 -0.00293 -0.00102
Ba10 0.00004 0.00077 -0.00245
Ba11 -0.00118 -0.00045 0.00251
Ba12 -0.00094 0.00105 -0.00286

Cl6 moved by -0.00085 -0.00014 -0.01498
Be1 -0.00108 0.00095 0.00096
Be2 -0.00169 0.00133 -0.00023
Mg1 -0.00037 -0.00191 0.00044
Mg2 0.00066 -0.00096 -0.00103
Mg3 0.00011 -0.00096 -0.00146
Mg4 -0.00046 -0.00072 0.00027
Mg5 0.00081 0.00063 0.00023
Mg6 -0.00027 0.00077 -0.00112
Mg7 -0.00212 0.00066 0.00341
Cl1 0.00133 -0.00026 0.00300
Cl2 -0.00023 -0.00253 -0.00165
Cl3 -0.00021 -0.00030 0.00026
Cl4 -0.00125 0.00118 -0.00263
Cl5 -0.00001 0.00055 0.00053
Cl6 -0.00088 -0.00243 0.05464
Cl7 0.00052 -0.00120 -0.00176
Cl8 0.00048 0.00536 0.00129
Cl9 -0.00074 0.00100 0.00230
Cl10 0.00033 0.00118 -0.00216
Cl11 0.00011 0.00091 -0.00139
Cl12 -0.00029 -0.00050 -0.00182
Cl13 -0.00016 -0.00015 -0.00086
Cl14 0.00020 0.00368 0.00157
Cl15 -0.00038 0.00132 -0.00101
Cl16 -0.00035 0.00002 0.00482
Cl17 0.00205 -0.00395 -0.00009
Cl18 0.00033 -0.00522 -0.01059
Cl19 -0.00052 -0.00122 -0.00070
Cl20 -0.00019 0.00066 -0.00109
Cl21 -0.00005 -0.00020 -0.00150
Cl22 0.00047 -0.00079 0.00088
Cl23 0.00016 -0.00082 -0.00124
Cl24 -0.00048 -0.00095 0.00129
As1 0.00049 0.00035 -0.00122
As2 0.00103 0.00045 0.00009
As3 0.00036 -0.00057 0.00003
As4 -0.00134 0.00051 -0.00330
As5 -0.00010 0.00098 -0.00181
As6 0.00242 -0.00167 -0.00223
Ba1 -0.00087 0.00076 0.00419
Ba2 -0.00060 -0.00046 -0.00622
Ba3 0.00096 -0.00008 0.00409
Ba4 0.01482 0.00425 -0.01988
Ba5 -0.00004 -0.00091 -0.00048
Ba6 -0.00834 0.00447 -0.01419
Ba7 -0.00443 -0.00519 -0.00743
Ba8 0.00054 0.00066 0.00219
Ba9 0.00086 0.00070 0.00215
Ba10 -0.00009 -0.00001 0.00256
Ba11 -0.00070 -0.00103 -0.00384
Ba12 -0.00081 0.00166 0.00173

Cl7 moved by 0.01500 0.00000 0.00000
Be1 0.00137 0.00011 -0.00007
Be2 -0.00036 0.00052 -0.00102
Mg1 0.00013 0.00023 -0.00091
Mg2 0.00001 0.00001 -0.00024
Mg3 0.00048 0.00037 -0.00103
Mg4 -0.00101 0.00021 -0.00045
Mg5 -0.00020 -0.00021 -0.00013
Mg6 0.00040 0.00037 -0.00021
Mg7 0.00811 0.00553 0.02087
Cl1 0.00100 -0.00122 0.00157
Cl2 0.01997 -0.00301 -0.00112
Cl3 0.00004 0.00017 -0.00018
Cl4 0.00085 0.00015 -0.00082
Cl5 0.00051 0.00010 0.00149
Cl6 -0.00024 -0.00035 -0.00006
Cl7 -0.04650 -0.00044 -0.00803
Cl8 0.00041 0.00187 0.00052
Cl9 0.00008 0.00026 0.00030
Cl10 0.00020 0.00049 -0.00072
Cl11 -0.00047 0.00006 -0.00018
Cl12 -0.00043 -0.00004 0.00005
Cl13 0.00033 0.00044 0.00068
Cl14 -0.00010 0.00073 -0.00017
Cl15 0.00138 -0.00443 -0.00073
Cl16 0.00010 -0.00004 0.00005
Cl17 0.00023 -0.00079 0.00065
Cl18 0.00013 -0.00020 -0.00022
Cl19 -0.00014 -0.00039 -0.00025
Cl20 -0.00091 0.00077 0.00073
Cl21 0.00037 -0.00015 0.00052
Cl22 -0.00011 0.00008 0.00071
Cl23 -0.00117 -0.00120 0.00014
Cl24 -0.00051 -0.00031 0.00021
As1 0.00051 -0.00038 0.00010
As2 0.00184 -0.00015 0.00176
As3 -0.00003 -0.00072 -0.00247
As4 -0.00102 0.00001 0.00117
As5 -0.00013 0.00089 -0.00245
As6 0.00220 0.00149 0.00059
Ba1 -0.00017 0.00079 0.00024
Ba2 -0.00154 0.00037 -0.00102
Ba3 0.00188 0.00043 0.00208
Ba4 0.00072 0.00033 -0.00056
Ba5 -0.00006 0.00027 -0.00066
Ba6 0.00004 0.00006 0.00003
Ba7 0.00054 -0.00024 0.00065
Ba8 0.00053 0.00107 0.00020
Ba9 0.00021 -0.00119 0.00025
Ba10 0.00638 0.00331 -0.00806
Ba11 -0.00099 -0.00074 -0.00130
Ba12 0.00515 -0.00532 -0.00247

Cl7 moved by -0.01500 0.00000 0.00000
Be1 -0.00104 0.00122 0.00000
Be2 -0.00240 -0.00046 0.00013
Mg1 -0.00097 -0.00286 -0.00028
Mg2 0.00182 -0.00130 -0.00065
Mg3 -0.00043 0.00031 -0.00115
Mg4 -0.00028 0.00035 -0.00113
Mg5 0.00168 0.00054 -0.00010
Mg6 -0.00098 0.00080 -0.00069
Mg7 -0.01242 -0.00559 -0.01626
Cl1 0.00058 -0.00094 0.00155
Cl2 -0.02004 -0.00159 -0.00028
Cl3 0.00007 0.00022 -0.00058
Cl4 -0.00048 -0.00081 0.00045
Cl5 -0.00027 0.00097 0.00109
Cl6 -0.00010 -0.00026 -0.00015
Cl7 0.04729 -0.00117 0.00690
Cl8 0.00070 0.00214 0.00043
Cl9 -0.00008 0.00020 0.00027
Cl10 0.00044 0.00147 -0.00041
Cl11 -0.00007 -0.00011 -0.00007
Cl12 -0.00001 -0.00040 -0.00013
Cl13 -0.00074 -0.00052 0.00007
Cl14 0.00006 0.00061 -0.00023
Cl15 -0.00193 0.00701 0.00097
Cl16 -0.00003 0.00003 -0.00006
Cl17 -0.00018 -0.00102 0.00052
Cl18 0.00010 -0.00030 -0.00044
Cl19 -0.00009 -0.00057 -0.00049
Cl20 0.00030 0.00048 -0.00136
Cl21 -0.00075 -0.00024 -0.00068
Cl22 -0.00017 0.00016 0.00039
Cl23 0.00156 -0.00044 0.00009
Cl24 -0.00038 -0.00053 0.00029
As1 0.00068 -0.00109 0.00027
As2 0.00011 0.00118 -0.00190
As3 0.00080 0.00085 0.00321
As4 -0.00010 -0.00009 0.00111
As5 0.00002 -0.00003 -0.00061
As6 0.00143 -0.00295 -0.00269
Ba1 -0.00005 0.00122 0.00113
Ba2 -0.00153 0.00034 -0.00065
Ba3 0.00005 -0.00086 0.00204
Ba4 0.00089 0.00045 0.00020
Ba5 0.00029 -0.00029 -0.00004
Ba6 -0.00012 0.00034 -0.00002
Ba7 0.00044 -0.00014 0.00023
Ba8 0.00041 0.00042 -0.00092
Ba9 -0.00001 -0.00105 0.00090
Ba10 -0.00658 -0.00265 0.00848
Ba11 -0.00087 -0.00073 -0.00004
Ba12 -0.00664 0.00769 0.00126

Cl7 moved by 0.00011 0.01500 0.00001
Be1 0.00120 -0.00126 -0.00005
Be2 -0.00031 -0.00070 -0.00138
Mg1 0.00111 -0.00388 0.00315
Mg2 0.00002 -0.00083 -0.00045
Mg3 0.00070 -0.00050 -0.00090
Mg4 -0.00082 -0.00114 -0.00099
Mg5 0.00131 0.00162 -0.00051
Mg6 -0.00047 0.00215 -0.00037
Mg7 0.00309 0.00863 0.01567
Cl1 0.00097 -0.00074 0.00113
Cl2 0.00110 -0.00567 -0.00104
Cl3 0.00011 0.00023 -0.00010
Cl4 0.00039 -0.00040 -0.00049
Cl5 0.00051 -0.00007 0.00184
Cl6 -0.00016 -0.00017 0.00010
Cl7 0.00034 -0.04433 -0.01586
Cl8 0.00051 0.00225 0.00041
Cl9 0.00001 0.00002 0.00047
Cl10 0.00042 0.00238 -0.00075
Cl11 -0.00034 -0.00034 -0.00038
Cl12 -0.00034 0.00108 0.00020
Cl13 0.00030 0.00156 0.00125
Cl14 0.00001 0.00046 -0.00003
Cl15 -0.00660 0.01365 0.00039
Cl16 0.00001 0.00014 0.00018
Cl17 -0.00018 -0.00126 0.00107
Cl18 0.00020 0.00001 -0.00027
Cl19 -0.00026 -0.00015 -0.00030
Cl20 -0.00067 0.00070 0.00198
Cl21 -0.00060 0.00024 -0.00081
Cl22 -0.00020 0.00013 0.00073
Cl23 0.00028 0.00705 -0.00428
Cl24 -0.00041 -0.00083 0.00039
As1 0.00078 0.00126 -0.00031
As2 0.00051 -0.00006 -0.00127
As3 -0.00052 -0.00049 0.00333
As4 -0.00144 0.00146 0.00143
As5 0.00076 0.00236 -0.00387
As6 0.00177 0.00214 0.00261
Ba1 0.00049 -0.00034 0.00172
Ba2 -0.00151 0.00001 -0.00100
Ba3 0.00158 0.00145 0.00165
Ba4 0.00070 -0.00033 -0.00098
Ba5 -0.00007 0.00077 -0.00106
Ba6 -0.00005 0.00009 -0.00006
Ba7 0.00037 -0.00008 -0.00026
Ba8 -0.00011 -0.00294 -0.00020
Ba9 0.00020 -0.00171 -0.00030
Ba10 0.00282 0.00466 -0.00348
Ba11 -0.00089 -0.00038 -0.00061
Ba12 -0.00659 0.01212 0.00262

Cl7 moved by -0.00011 -0.01500 -0.00001
Be1 -0.00087 0.00260 -0.00002
Be2 -0.00245 0.00075 0.00049
Mg1 -0.00192 0.00124 -0.00431
Mg2 0.00180 -0.00044 -0.00044
Mg3 -0.00063 0.00117 -0.00127
Mg4 -0.00047 0.00170 -0.00060
Mg5 0.00017 -0.00130 0.00028
Mg6 -0.00011 -0.00096 -0.00051
Mg7 -0.00746 -0.00837 -0.01069
Cl1 0.00061 -0.00142 0.00199
Cl2 -0.00129 0.00102 -0.00043
Cl3 0.00000 0.00017 -0.00066
Cl4 0.00000 -0.00025 0.00011
Cl5 -0.00026 0.00112 0.00073
Cl6 -0.00018 -0.00044 -0.00031
Cl7 0.00031 0.04220 0.01449
Cl8 0.00059 0.00176 0.00053
Cl9 -0.00002 0.00044 0.00009
Cl10 0.00022 -0.00041 -0.00038
Cl11 -0.00021 0.00030 0.00011
Cl12 -0.00010 -0.00152 -0.00028
Cl13 -0.00071 -0.00162 -0.00049
Cl14 -0.00004 0.00089 -0.00037
Cl15 0.00581 -0.01075 -0.00011
Cl16 0.00005 -0.00014 -0.00019
Cl17 0.00023 -0.00054 0.00010
Cl18 0.00003 -0.00052 -0.00038
Cl19 0.00003 -0.00081 -0.00043
Cl20 0.00007 0.00053 -0.00260
Cl21 0.00022 -0.00061 0.00066
Cl22 -0.00008 0.00011 0.00037
Cl23 0.00013 -0.00895 0.00468
Cl24 -0.00049 0.00000 0.00011
As1 0.00041 -0.00272 0.00068
As2 0.00144 0.00107 0.00115
As3 0.00131 0.00063 -0.00258
As4 0.00031 -0.00152 0.00084
As5 -0.00085 -0.00147 0.00077
As6 0.00184 -0.00359 -0.00473
Ba1 -0.00072 0.00233 -0.00035
Ba2 -0.00155 0.00071 -0.00067
Ba3 0.00047 -0.00171 0.00253
Ba4 0.00091 0.00112 0.00063
Ba5 0.00030 -0.00078 0.00036
Ba6 -0.00002 0.00031 0.00007
Ba7 0.00062 -0.00031 0.00114
Ba8 0.00105 0.00439 -0.00052
Ba9 0.00001 -0.00053 0.00144
Ba10 -0.00289 -0.00386 0.00365
Ba11 -0.00098 -0.00109 -0.00073
Ba12 0.00534 -0.00993 -0.00391

Cl7 moved by 0.00085 0.00014 0.01498
Be1 0.00082 -0.00013 -0.00013
Be2 -0.00225 -0.00174 -0.00044
Mg1 -0.00103 0.00108 0.00219
Mg2 0.00033 0.00057 -0.00065
Mg3 -0.00043 0.00015 -0.00170
Mg4 -0.00055 0.00074 0.00098
Mg5 0.00229 -0.00011 0.00011
Mg6 -0.00009 0.00204 -0.00135
Mg7 0.01578 0.01326 0.04886
Cl1 0.00098 -0.00136 0.00243
Cl2 0.00272 -0.00296 -0.00502
Cl3 -0.00005 0.00032 0.00107
Cl4 -0.00083 -0.00159 0.00211
Cl5 -0.00024 0.00144 0.00216
Cl6 -0.00006 -0.00011 0.00101
Cl7 -0.00852 -0.01576 -0.07608
Cl8 0.00049 0.00191 0.00135
Cl9 0.00007 0.00018 0.00182
Cl10 0.00057 0.00091 -0.00228
Cl11 -0.00002 -0.00076 0.00135
Cl12 -0.00054 0.00016 -0.00032
Cl13 0.00037 0.00073 0.00034
Cl14 -0.00001 0.00057 0.00135
Cl15 -0.00126 0.00323 -0.00307
Cl16 -0.00009 0.00020 0.00112
Cl17 -0.00063 -0.00054 0.00177
Cl18 0.00022 -0.00032 0.00056
Cl19 -0.00021 -0.00052 0.00055
Cl20 -0.00039 0.00319 0.00438
Cl21 -0.00084 -0.00116 -0.00165
Cl22 -0.00004 0.00017 0.00184
Cl23 0.00027 -0.00685 0.00012
Cl24 -0.00056 -0.00068 0.00124
As1 0.00061 -0.00030 -0.00085
As2 0.00255 -0.00116 0.00219
As3 -0.00269 0.00313 0.00740
As4 -0.00060 0.00082 0.00136
As5 -0.00071 -0.00124 -0.00211
As6 0.00264 0.00202 -0.00049
Ba1 -0.00048 0.00202 -0.00006
Ba2 -0.00154 0.00013 -0.00301
Ba3 -0.00009 -0.00327 0.00521
Ba4 0.00087 0.00003 -0.00159
Ba5 -0.00029 0.00007 -0.00391
Ba6 -0.00007 0.00056 -0.00281
Ba7 0.00010 -0.00028 -0.00243
Ba8 0.00089 0.00073 0.00303
Ba9 0.00055 -0.00256 -0.00121
Ba10 -0.00432 -0.00079 0.00916
Ba11 -0.00090 -0.00057 -0.00352
Ba12 -0.00277 0.00440 0.00757

Cl7 moved by -0.00085 -0.00014 -0.01498
Be1 -0.00048 0.00145 0.00006
Be2 -0.00049 0.00181 -0.00046
Mg1 0.00020 -0.00371 -0.00340
Mg2 0.00151 -0.00186 -0.00026
Mg3 0.00048 0.00052 -0.00049
Mg4 -0.00074 -0.00018 -0.00258
Mg5 -0.00083 0.00044 -0.00037
Mg6 -0.00049 -0.00087 0.00045
Mg7 -0.02186 -0.01436 -0.04712
Cl1 0.00059 -0.00079 0.00070
Cl2 -0.00295 -0.00166 0.00350
Cl3 0.00015 0.00008 -0.00183
Cl4 0.00120 0.00091 -0.00247
Cl5 0.00048 -0.00037 0.00041
Cl6 -0.00029 -0.00051 -0.00122
Cl7 0.01176 0.01517 0.07774
Cl8 0.00062 0.00210 -0.00039
Cl9 -0.00007 0.00029 -0.00125
Cl10 0.00007 0.00107 0.00115
Cl11 -0.00052 0.00071 -0.00161
Cl12 0.00010 -0.00061 0.00022
Cl13 -0.00079 -0.00082 0.00040
Cl14 -0.00003 0.00077 -0.00175
Cl15 0.00074 -0.00077 0.00328
Cl16 0.00016 -0.00021 -0.00112
Cl17 0.00069 -0.00127 -0.00060
Cl18 0.00001 -0.00019 -0.00122
Cl19 -0.00002 -0.00045 -0.00129
Cl20 -0.00021 -0.00187 -0.00489
Cl21 0.00045 0.00076 0.00146
Cl22 -0.00024 0.00007 -0.00074
Cl23 0.00012 0.00513 0.00010
Cl24 -0.00033 -0.00015 -0.00074
As1 0.00058 -0.00117 0.00123
As2 -0.00063 0.00221 -0.00235
As3 0.00354 -0.00308 -0.00679
As4 -0.00054 -0.00090 0.00092
As5 0.00061 0.00213 -0.00095
As6 0.00097 -0.00347 -0.00158
Ba1 0.00026 0.00000 0.00146
Ba2 -0.00152 0.00058 0.00133
Ba3 0.00197 0.00279 -0.00106
Ba4 0.00074 0.00076 0.00122
Ba5 0.00051 -0.00010 0.00319
Ba6 0.00000 -0.00015 0.00281
Ba7 0.00089 -0.00010 0.00330
Ba8 0.00006 0.00076 -0.00375
Ba9 -0.00034 0.00030 0.00236
Ba10 0.00386 0.00138 -0.00852
Ba11 -0.00097 -0.00090 0.00218
Ba12 0.00103 -0.00170 -0.00867

Cl8 moved by 0.01500 0.00000 0.00000
Be1 0.00160 0.00126 -0.00066
Be2 -0.00013 -0.00071 -0.00047
Mg1 0.00036 -0.00139 -0.00041
Mg2 -0.00077 -0.00128 0.00113
Mg3 0.00942 0.00523 0.01782
Mg4 -0.00179 0.00009 -0.00101
Mg5 0.00024 -0.00004 0.00003
Mg6 0.00022 0.00147 -0.00084
Mg7 -0.00156 -0.00018 0.00267
Cl1 0.02321 -0.00161 0.00034
Cl2 0.00001 -0.00236 -0.00078
Cl3 -0.00072 0.00019 0.00042
Cl4 0.00017 -0.00022 -0.00014
Cl5 0.00012 0.00048 0.00134
Cl6 -0.00136 -0.00044 0.00004
Cl7 0.00041 -0.00103 -0.00070
Cl8 -0.04466 -0.00650 -0.00660
Cl9 0.00049 0.00070 0.00059
Cl10 0.00060 0.00099 -0.00051
Cl11 -0.00026 0.00006 -0.00008
Cl12 -0.00028 -0.00020 -0.00014
Cl13 -0.00015 -0.00003 0.00027
Cl14 -0.00026 0.00093 -0.00003
Cl15 -0.00045 0.00137 -0.00002
Cl16 0.00061 0.00023 0.00055
Cl17 0.00006 -0.00125 0.00056
Cl18 -0.00024 -0.00006 -0.00060
Cl19 0.00069 0.00006 -0.00124
Cl20 -0.00030 0.00059 -0.00023
Cl21 -0.00013 -0.00022 -0.00012
Cl22 0.00041 -0.00047 0.00074
Cl23 0.00013 -0.00088 0.00009
Cl24 0.00183 -0.00413 0.00008
As1 0.00097 -0.00160 -0.00277
As2 0.00059 0.00171 -0.00134
As3 0.00016 0.00066 0.00034
As4 -0.00081 0.00257 0.00346
As5 0.00083 0.00036 0.00028
As6 0.00115 -0.00050 -0.00106
Ba1 -0.00003 0.00081 0.00096
Ba2 0.00635 0.00434 -0.01139
Ba3 0.00093 -0.00022 0.00165
Ba4 0.00244 0.00035 -0.00078
Ba5 0.00021 0.00000 -0.00057
Ba6 -0.00010 -0.00017 -0.00036
Ba7 0.00056 -0.00002 0.00085
Ba8 0.00063 0.00081 0.00003
Ba9 -0.00005 -0.00078 0.00051
Ba10 -0.00004 0.00038 0.00005
Ba11 -0.00037 -0.00062 -0.00116
Ba12 -0.00096 0.00127 -0.00081

Cl8 moved by -0.01500 0.00000 0.00000
Be1 -0.00126 0.00009 0.00060
Be2 -0.00262 0.00078 -0.00042
Mg1 -0.00117 -0.00125 -0.00077
Mg2 0.00259 0.00000 -0.00207
Mg3 -0.00945 -0.00447 -0.01962
Mg4 0.00049 0.00046 -0.00059
Mg5 0.00123 0.00037 -0.00027
Mg6 -0.00078 -0.00030 -0.00005
Mg7 -0.00279 0.00026 0.00244
Cl1 -0.02214 -0.00055 0.00285
Cl2 -0.00022 -0.00226 -0.00068
Cl3 0.00082 0.00020 -0.00117
Cl4 0.00021 -0.00044 -0.00024
Cl5 0.00012 0.00058 0.00123
Cl6 0.00101 -0.00022 -0.00023
Cl7 0.00070 -0.00095 -0.00058
Cl8 0.04633 0.01034 0.00751
Cl9 -0.00050 -0.00024 -0.00004
Cl10 0.00005 0.00098 -0.00063
Cl11 -0.00028 -0.00011 -0.00018
Cl12 -0.00016 -0.00025 0.00005
Cl13 -0.00027 -0.00005 0.00046
Cl14 0.00023 0.00041 -0.00037
Cl15 -0.00012 0.00116 0.00025
Cl16 -0.00054 -0.00024 -0.00055
Cl17 -0.00001 -0.00055 0.00061
Cl18 0.00047 -0.00045 -0.00005
Cl19 -0.00091 -0.00102 0.00049
Cl20 -0.00029 0.00066 -0.00041
Cl21 -0.00026 -0.00017 -0.00005
Cl22 -0.00069 0.00071 0.00036
Cl23 0.00027 -0.00080 0.00016
Cl24 -0.00271 0.00323 0.00042
As1 0.00025 0.00014 0.00314
As2 0.00136 -0.00067 0.00121
As3 0.00064 -0.00055 0.00036
As4 -0.00033 -0.00265 -0.00119
As5 -0.00094 0.00051 -0.00333
As6 0.00246 -0.00096 -0.00103
Ba1 -0.00019 0.00119 0.00043
Ba2 -0.00923 -0.00349 0.00932
Ba3 0.00093 -0.00032 0.00243
Ba4 -0.00095 0.00057 0.00045
Ba5 0.00002 -0.00003 -0.00012
Ba6 0.00002 0.00057 0.00038
Ba7 0.00043 -0.00035 0.00003
Ba8 0.00031 0.00068 -0.00075
Ba9 0.00025 -0.00146 0.00065
Ba10 -0.00001 0.00038 0.00006
Ba11 -0.00156 -0.00094 -0.00022
Ba12 -0.00079 0.00146 -0.00032

Cl8 moved by 0.00011 0.01500 0.00001
Be1 0.00181 0.00028 -0.00136
Be2 0.00008 -0.00176 -0.00046
Mg1 -0.00051 0.00012 -0.00040
Mg2 0.00047 0.00055 0.00072
Mg3 0.00442 0.00738 0.01101
Mg4 -0.00056 0.00181 -0.00134
Mg5 0.00025 -0.00142 -0.00039
Mg6 0.00099 -0.00112 0.00232
Mg7 -0.00110 -0.00118 0.00286
Cl1 0.00230 -0.00407 0.00125
Cl2 0.00002 -0.00205 -0.00094
Cl3 -0.00031 0.00031 0.00233
Cl4 0.00005 -0.00001 -0.00014
Cl5 0.00007 0.00053 0.00144
Cl6 0.00031 0.00684 -0.00362
Cl7 0.00042 -0.00074 -0.00073
Cl8 -0.00809 -0.02885 -0.00999
Cl9 0.00057 0.00172 0.00105
Cl10 0.00024 0.00063 -0.00004
Cl11 -0.00018 0.00025 -0.00012
Cl12 -0.00024 -0.00041 0.00007
Cl13 -0.00018 -0.00022 0.00051
Cl14 -0.00028 0.00202 0.00002
Cl15 -0.00015 0.00093 0.00019
Cl16 -0.00023 0.00031 -0.00057
Cl17 0.00007 0.00076 0.00029
Cl18 0.00001 -0.00052 -0.00065
Cl19 0.00016 -0.00049 -0.00081
Cl20 -0.00025 0.00066 -0.00005
Cl21 -0.00021 -0.00008 0.00006
Cl22 0.00035 -0.00060 0.00108
Cl23 0.00020 -0.00072 0.00028
Cl24 -0.00461 0.00563 -0.00052
As1 -0.00031 -0.00176 0.00219
As2 0.00101 0.00360 -0.00331
As3 0.00032 0.00225 -0.00012
As4 -0.00018 0.00326 0.00581
As5 -0.00053 -0.00053 -0.00278
As6 0.00086 0.00099 -0.00060
Ba1 -0.00012 0.00088 0.00073
Ba2 0.00236 0.00476 -0.00531
Ba3 0.00093 0.00003 0.00210
Ba4 0.00043 0.00378 0.00103
Ba5 0.00024 -0.00060 -0.00108
Ba6 0.00056 -0.00107 0.00103
Ba7 -0.00015 -0.00328 0.00063
Ba8 0.00039 0.00087 -0.00088
Ba9 -0.00010 -0.00033 -0.00002
Ba10 0.00000 0.00005 -0.00005
Ba11 -0.00063 -0.00002 -0.00152
Ba12 -0.00096 0.00062 -0.00122

Cl8 moved by -0.00011 -0.01500 -0.00001
Be1 -0.00147 0.00107 0.00129
Be2 -0.00283 0.00184 -0.00042
Mg1 -0.00033 -0.00278 -0.00079
Mg2 0.00137 -0.00186 -0.00161
Mg3 -0.00439 -0.00689 -0.01316
Mg4 -0.00074 -0.00124 -0.00026
Mg5 0.00122 0.00176 0.00015
Mg6 -0.00158 0.00228 -0.00323
Mg7 -0.00325 0.00126 0.00224
Cl1 -0.00068 0.00194 0.00185
Cl2 -0.00023 -0.00257 -0.00051
Cl3 0.00042 0.00010 -0.00311
Cl4 0.00032 -0.00065 -0.00024
Cl5 0.00018 0.00054 0.00113
Cl6 -0.00066 -0.00727 0.00330
Cl7 0.00070 -0.00124 -0.00055
Cl8 0.00943 0.03299 0.01109
Cl9 -0.00059 -0.00128 -0.00051
Cl10 0.00041 0.00133 -0.00109
Cl11 -0.00036 -0.00030 -0.00015
Cl12 -0.00020 -0.00003 -0.00016
Cl13 -0.00024 0.00014 0.00023
Cl14 0.00024 -0.00068 -0.00043
Cl15 -0.00041 0.00160 0.00004
Cl16 0.00029 -0.00033 0.00055
Cl17 -0.00002 -0.00257 0.00088
Cl18 0.00023 0.00000 0.00000
Cl19 -0.00040 -0.00048 0.00008
Cl20 -0.00035 0.00059 -0.00058
Cl21 -0.00018 -0.00032 -0.00023
Cl22 -0.00064 0.00086 0.00001
Cl23 0.00021 -0.00097 -0.00003
Cl24 0.00386 -0.00662 0.00102
As1 0.00152 0.00028 -0.00184
As2 0.00092 -0.00260 0.00324
As3 0.00048 -0.00214 0.00083
As4 -0.00093 -0.00333 -0.00350
As5 0.00042 0.00141 -0.00031
As6 0.00276 -0.00246 -0.00149
Ba1 -0.00011 0.00114 0.00065
Ba2 -0.00539 -0.00410 0.00357
Ba3 0.00093 -0.00057 0.00198
Ba4 0.00094 -0.00265 -0.00127
Ba5 -0.00001 0.00057 0.00039
Ba6 -0.00062 0.00149 -0.00099
Ba7 0.00114 0.00291 0.00025
Ba8 0.00055 0.00062 0.00016
Ba9 0.00030 -0.00192 0.00117
Ba10 -0.00005 0.00070 0.00016
Ba11 -0.00141 -0.00168 0.00010
Ba12 -0.00079 0.00210 0.00009

Cl8 moved by 0.00085 0.00014 0.01498
Be1 -0.00004 -0.00084 -0.00044
Be2 -0.00039 -0.00087 -0.00062
Mg1 -0.00017 -0.00019 -0.00174
Mg2 0.00182 -0.00018 0.00259
Mg3 0.01978 0.01379 0.05283
Mg4 0.00069 -0.00036 -0.00089
Mg5 0.00103 0.00084 0.00164
Mg6 -0.00096 0.00202 0.00208
Mg7 -0.00288 -0.00007 0.00167
Cl1 0.00175 -0.00094 -0.00404
Cl2 0.00002 -0.00232 0.00020
Cl3 -0.00006 0.00324 0.00535
Cl4 0.00007 -0.00037 0.00066
Cl5 0.00021 0.00066 0.00256
Cl6 -0.00016 -0.00527 -0.00090
Cl7 0.00059 -0.00105 0.00022
Cl8 -0.01027 -0.00988 -0.08431
Cl9 0.00055 0.00098 0.00009
Cl10 -0.00037 0.00140 0.00065
Cl11 -0.00018 -0.00008 0.00069
Cl12 -0.00024 -0.00033 0.00151
Cl13 -0.00014 -0.00009 0.00191
Cl14 -0.00036 0.00116 -0.00060
Cl15 -0.00022 0.00108 0.00120
Cl16 -0.00072 -0.00117 -0.00182
Cl17 0.00015 -0.00078 -0.00117
Cl18 0.00051 -0.00115 0.00121
Cl19 -0.00120 -0.00176 0.00195
Cl20 -0.00041 0.00078 0.00121
Cl21 -0.00035 -0.00005 0.00103
Cl22 -0.00058 0.00122 0.00124
Cl23 0.00028 -0.00068 0.00124
Cl24 -0.00074 0.00060 -0.00253
As1 -0.00264 0.00159 0.00578
As2 0.00029 -0.00241 -0.00047
As3 0.00053 0.00098 -0.00064
As4 0.00006 0.00351 0.00244
As5 0.00152 -0.00025 0.00095
As6 0.00163 -0.00011 -0.00073
Ba1 -0.00015 0.00142 -0.00212
Ba2 -0.00705 -0.00121 0.00957
Ba3 0.00092 -0.00011 -0.00089
Ba4 0.00032 0.00103 0.00732
Ba5 0.00067 -0.00161 -0.00205
Ba6 -0.00036 0.00132 -0.00049
Ba7 0.00086 -0.00021 0.00406
Ba8 0.00012 0.00050 -0.00318
Ba9 -0.00035 -0.00108 -0.00303
Ba10 -0.00008 0.00018 -0.00212
Ba11 -0.00248 -0.00391 0.00299
Ba12 -0.00081 0.00103 -0.00206

Cl8 moved by -0.00085 -0.00014 -0.01498
Be1 0.00035 0.00217 0.00038
Be2 -0.00236 0.00095 -0.00027
Mg1 -0.00065 -0.00244 0.00057
Mg2 0.00000 -0.00111 -0.00344
Mg3 -0.01804 -0.01199 -0.05123
Mg4 -0.00197 0.00091 -0.00068
Mg5 0.00044 -0.00051 -0.00188
Mg6 0.00039 -0.00086 -0.00294
Mg7 -0.00147 0.00015 0.00344
Cl1 -0.00008 -0.00122 0.00715
Cl2 -0.00022 -0.00230 -0.00166
Cl3 0.00017 -0.00293 -0.00626
Cl4 0.00031 -0.00029 -0.00104
Cl5 0.00004 0.00040 0.00001
Cl6 -0.00018 0.00466 0.00073
Cl7 0.00052 -0.00093 -0.00151
Cl8 0.00919 0.01256 0.08201
Cl9 -0.00055 -0.00051 0.00049
Cl10 0.00100 0.00058 -0.00179
Cl11 -0.00037 0.00003 -0.00096
Cl12 -0.00020 -0.00012 -0.00160
Cl13 -0.00028 0.00000 -0.00117
Cl14 0.00032 0.00018 0.00022
Cl15 -0.00034 0.00144 -0.00098
Cl16 0.00080 0.00117 0.00183
Cl17 -0.00010 -0.00103 0.00234
Cl18 -0.00028 0.00065 -0.00187
Cl19 0.00099 0.00081 -0.00272
Cl20 -0.00019 0.00046 -0.00185
Cl21 -0.00004 -0.00034 -0.00120
Cl22 0.00031 -0.00100 -0.00014
Cl23 0.00012 -0.00100 -0.00099
Cl24 -0.00018 -0.00139 0.00304
As1 0.00377 -0.00301 -0.00532
As2 0.00164 0.00342 0.00034
As3 0.00027 -0.00086 0.00134
As4 -0.00118 -0.00358 -0.00018
As5 -0.00160 0.00111 -0.00399
As6 0.00199 -0.00135 -0.00137
Ba1 -0.00008 0.00058 0.00351
Ba2 0.00447 0.00213 -0.01179
Ba3 0.00094 -0.00042 0.00497
Ba4 0.00127 -0.00018 -0.00767
Ba5 -0.00045 0.00160 0.00135
Ba6 0.00029 -0.00092 0.00049
Ba7 0.00012 -0.00017 -0.00318
Ba8 0.00082 0.00098 0.00246
Ba9 0.00056 -0.00116 0.00420
Ba10 0.00002 0.00058 0.00223
Ba11 0.00059 0.00239 -0.00440
Ba12 -0.00094 0.00169 0.00094

Cl9 moved by 0.01500 0.00000 0.00000
Be1 -0.00007 0.00079 0.00007
Be2 -0.00164 -0.00008 -0.00040
Mg1 -0.00053 -0.00146 -0.00072
Mg2 0.00112 -0.00063 -0.00071
Mg3 -0.00016 0.00023 -0.00151
Mg4 -0.00047 0.00027 -0.00077
Mg5 0.00133 -0.00018 -0.00101
Mg6 -0.00069 0.00061 0.00022
Mg7 -0.00252 0.00016 0.00248
Cl1 0.00052 -0.00084 0.00185
Cl2 -0.00014 -0.00228 -0.00064
Cl3 0.00075 -0.00012 -0.00119
Cl4 -0.00154 -0.00014 0.00010
Cl5 -0.00032 0.00030 0.00158
Cl6 0.00055 -0.00007 0.00059
Cl7 0.00064 -0.00098 -0.00057
Cl8 0.00105 0.00258 0.00099
Cl9 -0.05127 0.00998 -0.00348
Cl10 0.00030 0.00098 -0.00062
Cl11 0.00052 0.00086 -0.00052
Cl12 -0.00021 -0.00038 -0.00019
Cl13 -0.00023 -0.00016 0.00026
Cl14 0.02087 -0.00032 0.00002
Cl15 -0.00025 0.00121 0.00023
Cl16 -0.00103 0.00092 -0.00001
Cl17 0.00148 -0.00266 0.00612
Cl18 0.00104 -0.00147 -0.00080
Cl19 -0.00042 -0.00083 -0.00057
Cl20 0.00072 0.00003 0.00098
Cl21 -0.00017 -0.00010 -0.00012
Cl22 -0.00154 0.00040 0.00016
Cl23 0.00018 -0.00078 0.00008
Cl24 0.00103 -0.00319 -0.00377
As1 0.00068 -0.00067 0.00031
As2 0.00129 0.00051 0.00052
As3 0.00027 0.00002 -0.00038
As4 -0.00054 0.00039 0.00082
As5 -0.00001 0.00044 -0.00155
As6 0.00202 -0.00085 -0.00079
Ba1 -0.00020 0.00076 0.00109
Ba2 -0.00167 0.00036 -0.00115
Ba3 0.00102 -0.00003 0.00178
Ba4 0.00098 0.00073 -0.00036
Ba5 0.00870 -0.00523 0.00939
Ba6 0.00695 -0.00806 -0.00427
Ba7 0.00788 0.00339 -0.00683
Ba8 0.00047 0.00079 -0.00036
Ba9 0.00008 -0.00051 0.00122
Ba10 -0.00007 -0.00001 0.00009
Ba11 0.00411 0.00409 0.00280
Ba12 -0.00084 0.00124 -0.00050

Cl9 moved by -0.01500 0.00000 0.00000
Be1 0.00040 0.00055 -0.00014
Be2 -0.00111 0.00014 -0.00049
Mg1 -0.00029 -0.00118 -0.00047
Mg2 0.00072 -0.00066 -0.00018
Mg3 0.00022 0.00045 -0.00067
Mg4 -0.00083 0.00029 -0.00083
Mg5 0.00014 0.00051 0.00078
Mg6 0.00011 0.00056 -0.00109
Mg7 -0.00183 -0.00008 0.00263
Cl1 0.00106 -0.00131 0.00126
Cl2 -0.00007 -0.00234 -0.00081
Cl3 -0.00064 0.00053 0.00043
Cl4 0.00192 -0.00050 -0.00042
Cl5 0.00057 0.00077 0.00099
Cl6 -0.00089 -0.00055 -0.00080
Cl7 0.00048 -0.00100 -0.00070
Cl8 0.00006 0.00143 -0.00004
Cl9 0.05123 -0.00949 0.00393
Cl10 0.00035 0.00099 -0.00051
Cl11 -0.00107 -0.00091 0.00025
Cl12 -0.00023 -0.00006 0.00010
Cl13 -0.00019 0.00007 0.00048
Cl14 -0.02077 0.00167 -0.00039
Cl15 -0.00032 0.00131 0.00000
Cl16 0.00110 -0.00089 -0.00002
Cl17 -0.00144 0.00084 -0.00491
Cl18 -0.00080 0.00095 0.00014
Cl19 0.00019 -0.00014 -0.00017
Cl20 -0.00132 0.00122 -0.00163
Cl21 -0.00022 -0.00029 -0.00004
Cl22 0.00127 -0.00021 0.00095
Cl23 0.00022 -0.00091 0.00018
Cl24 -0.00191 0.00238 0.00430
As1 0.00051 -0.00079 0.00007
As2 0.00065 0.00052 -0.00065
As3 0.00054 0.00010 0.00109
As4 -0.00059 -0.00048 0.00146
As5 -0.00009 0.00042 -0.00151
As6 0.00159 -0.00060 -0.00130
Ba1 -0.00003 0.00125 0.00029
Ba2 -0.00140 0.00036 -0.00052
Ba3 0.00084 -0.00051 0.00229
Ba4 0.00064 0.00005 0.00002
Ba5 -0.00872 0.00544 -0.01052
Ba6 -0.00683 0.00810 0.00411
Ba7 -0.00714 -0.00396 0.00808
Ba8 0.00047 0.00070 -0.00037
Ba9 0.00014 -0.00173 -0.00007
Ba10 0.00003 0.00078 0.00001
Ba11 -0.00579 -0.00529 -0.00395
Ba12 -0.00092 0.00148 -0.00063

Cl9 moved by 0.00011 0.01500 0.00001
Be1 -0.00014 0.00060 0.00006
Be2 -0.00130 0.00015 -0.00037
Mg1 -0.00041 -0.00170 -0.00061
Mg2 0.00083 -0.00095 -0.00095
Mg3 -0.00002 -0.00025 -0.00173
Mg4 -0.00054 -0.00010 -0.00069
Mg5 0.00069 0.00092 0.00053
Mg6 -0.00029 0.00107 -0.00232
Mg7 -0.00254 0.00057 0.00250
Cl1 0.00056 0.00018 0.00196
Cl2 -0.00010 -0.00257 -0.00072
Cl3 0.00045 0.00118 -0.00088
Cl4 0.00028 -0.00137 0.00409
Cl5 0.00039 0.00039 0.00047
Cl6 -0.00047 0.00061 -0.00085
Cl7 0.00059 -0.00120 -0.00069
Cl8 0.00103 0.00351 0.00118
Cl9 0.00904 -0.04816 0.00073
Cl10 0.00030 0.00117 -0.00063
Cl11 -0.00112 -0.00152 0.00058
Cl12 -0.00006 0.00021 -0.00004
Cl13 -0.00030 0.00033 0.00035
Cl14 0.00101 -0.00338 -0.00020
Cl15 -0.00033 0.00141 0.00006
Cl16 0.00020 0.00740 -0.00307
Cl17 -0.00138 -0.00176 -0.00294
Cl18 -0.00101 0.00223 0.00032
Cl19 0.00019 0.00139 -0.00005
Cl20 -0.00096 0.00087 -0.00163
Cl21 -0.00028 -0.00011 0.00025
Cl22 -0.00074 0.01010 -0.00208
Cl23 0.00026 -0.00085 0.00026
Cl24 -0.00394 0.00142 0.00666
As1 0.00068 -0.00023 0.00009
As2 0.00111 0.00011 0.00100
As3 0.00029 -0.00064 -0.00024
As4 -0.00049 0.00043 0.00058
As5 -0.00002 0.00080 -0.00119
As6 0.00184 -0.00086 -0.00126
Ba1 -0.00025 0.00039 -0.00027
Ba2 -0.00131 -0.00424 -0.00142
Ba3 0.00090 -0.00052 0.00243
Ba4 0.00149 -0.00117 0.00177
Ba5 -0.00488 0.00722 -0.00572
Ba6 -0.00649 0.01233 0.00439
Ba7 0.00442 0.00624 -0.00313
Ba8 0.00049 0.00039 -0.00037
Ba9 -0.00055 -0.00325 0.00194
Ba10 0.00023 0.00164 -0.00027
Ba11 0.00353 0.00802 0.00271
Ba12 -0.00088 0.00153 -0.00057

Cl9 moved by -0.00011 -0.01500 -0.00001
Be1 0.00047 0.00073 -0.00013
Be2 -0.00145 -0.00008 -0.00052
Mg1 -0.00042 -0.00094 -0.00057
Mg2 0.00100 -0.00034 0.00004
Mg3 0.00009 0.00092 -0.00046
Mg4 -0.00075 0.00066 -0.00091
Mg5 0.00078 -0.00058 -0.00075
Mg6 -0.00029 0.00010 0.00144
Mg7 -0.00181 -0.00049 0.00261
Cl1 0.00102 -0.00234 0.00116
Cl2 -0.00010 -0.00206 -0.00073
Cl3 -0.00035 -0.00080 0.00011
Cl4 0.00010 0.00075 -0.00446
Cl5 -0.00015 0.00067 0.00210
Cl6 0.00013 -0.00121 0.00065
Cl7 0.00053 -0.00078 -0.00058
Cl8 0.00008 0.00051 -0.00023
Cl9 -0.00967 0.04868 -0.00019
Cl10 0.00034 0.00080 -0.00050
Cl11 0.00059 0.00149 -0.00085
Cl12 -0.00038 -0.00066 -0.00005
Cl13 -0.00012 -0.00042 0.00039
Cl14 -0.00105 0.00472 -0.00020
Cl15 -0.00023 0.00111 0.00017
Cl16 -0.00014 -0.00762 0.00316
Cl17 0.00142 -0.00001 0.00409
Cl18 0.00125 -0.00276 -0.00098
Cl19 -0.00042 -0.00235 -0.00070
Cl20 0.00037 0.00037 0.00101
Cl21 -0.00010 -0.00028 -0.00041
Cl22 0.00046 -0.00958 0.00309
Cl23 0.00014 -0.00083 -0.00001
Cl24 0.00300 -0.00224 -0.00609
As1 0.00051 -0.00123 0.00030
As2 0.00083 0.00091 -0.00112
As3 0.00051 0.00076 0.00094
As4 -0.00064 -0.00050 0.00169
As5 -0.00008 0.00007 -0.00187
As6 0.00177 -0.00059 -0.00084
Ba1 0.00002 0.00161 0.00166
Ba2 -0.00173 0.00496 -0.00025
Ba3 0.00095 -0.00001 0.00164
Ba4 0.00011 0.00194 -0.00214
Ba5 0.00497 -0.00723 0.00483
Ba6 0.00694 -0.01252 -0.00472
Ba7 -0.00353 -0.00667 0.00419
Ba8 0.00046 0.00109 -0.00036
Ba9 0.00075 0.00102 -0.00077
Ba10 -0.00028 -0.00089 0.00036
Ba11 -0.00503 -0.00907 -0.00371
Ba12 -0.00088 0.00119 -0.00056

Cl9 moved by 0.00085 0.00014 0.01498
Be1 0.00044 0.00071 -0.00003
Be2 -0.00107 0.00029 -0.00050
Mg1 -0.00042 -0.00154 -0.00186
Mg2 0.00102 -0.00106 -0.00055
Mg3 0.00017 0.00043 -0.00117
Mg4 -0.00078 0.00019 -0.00160
Mg5 0.00099 -0.00037 -0.00209
Mg6 -0.00025 0.00036 -0.00196
Mg7 -0.00209 -0.00010 0.00124
Cl1 0.00058 -0.00071 0.00133
Cl2 0.00005 -0.00217 0.00047
Cl3 0.00083 -0.00042 -0.00248
Cl4 0.00020 0.00393 0.00977
Cl5 -0.00022 -0.00028 0.00254
Cl6 -0.00073 -0.00095 -0.00205
Cl7 0.00058 -0.00081 0.00090
Cl8 0.00090 0.00283 0.00028
Cl9 -0.00614 0.00077 -0.05675
Cl10 0.00029 0.00109 0.00039
Cl11 0.00009 0.00072 0.00027
Cl12 -0.00004 -0.00024 0.00072
Cl13 -0.00034 -0.00009 0.00110
Cl14 0.00116 0.00055 -0.00501
Cl15 -0.00027 0.00127 0.00121
Cl16 0.00020 -0.00215 -0.00168
Cl17 0.00496 -0.00456 0.01032
Cl18 -0.00053 0.00077 -0.00064
Cl19 0.00016 0.00004 -0.00091
Cl20 0.00073 -0.00044 0.00210
Cl21 -0.00016 0.00025 0.00172
Cl22 -0.00036 -0.00281 -0.00150
Cl23 0.00011 -0.00068 0.00132
Cl24 -0.00446 0.00390 0.00564
As1 0.00052 -0.00071 0.00076
As2 0.00107 0.00091 0.00103
As3 0.00032 -0.00007 0.00208
As4 -0.00061 -0.00064 0.00181
As5 0.00002 0.00064 -0.00067
As6 0.00173 -0.00108 0.00021
Ba1 -0.00083 -0.00095 -0.00080
Ba2 -0.00169 0.00089 0.00197
Ba3 0.00087 0.00004 -0.00036
Ba4 0.00072 0.00168 0.00014
Ba5 0.00873 -0.00500 0.01355
Ba6 -0.00254 0.00328 0.00706
Ba7 -0.00719 -0.00372 0.01309
Ba8 0.00053 0.00064 -0.00234
Ba9 0.00023 -0.00025 0.00055
Ba10 0.00066 0.00063 -0.00342
Ba11 0.00293 0.00347 0.00761
Ba12 -0.00104 0.00149 -0.00282

Cl9 moved by -0.00085 -0.00014 -0.01498
Be1 -0.00011 0.00062 -0.00004
Be2 -0.00168 -0.00022 -0.00039
Mg1 -0.00041 -0.00110 0.00068
Mg2 0.00082 -0.00023 -0.00033
Mg3 -0.00011 0.00025 -0.00100
Mg4 -0.00051 0.00038 0.00001
Mg5 0.00049 0.00069 0.00185
Mg6 -0.00033 0.00081 0.00107
Mg7 -0.00226 0.00018 0.00387
Cl1 0.00100 -0.00144 0.00178
Cl2 -0.00026 -0.00245 -0.00192
Cl3 -0.00073 0.00082 0.00173
Cl4 0.00017 -0.00473 -0.01045
Cl5 0.00047 0.00135 0.00003
Cl6 0.00038 0.00033 0.00183
Cl7 0.00054 -0.00118 -0.00218
Cl8 0.00021 0.00118 0.00066
Cl9 0.00691 -0.00044 0.05727
Cl10 0.00036 0.00088 -0.00152
Cl11 -0.00064 -0.00078 -0.00052
Cl12 -0.00040 -0.00020 -0.00081
Cl13 -0.00008 0.00001 -0.00035
Cl14 -0.00123 0.00079 0.00460
Cl15 -0.00029 0.00126 -0.00098
Cl16 -0.00013 0.00217 0.00163
Cl17 -0.00473 0.00263 -0.00888
Cl18 0.00075 -0.00126 -0.00001
Cl19 -0.00038 -0.00100 0.00018
Cl20 -0.00134 0.00170 -0.00276
Cl21 -0.00022 -0.00065 -0.00189
Cl22 0.00009 0.00302 0.00263
Cl23 0.00029 -0.00101 -0.00107
Cl24 0.00347 -0.00463 -0.00507
As1 0.00067 -0.00076 -0.00038
As2 0.00088 0.00012 -0.00117
As3 0.00048 0.00018 -0.00137
As4 -0.00052 0.00055 0.00046
As5 -0.00012 0.00023 -0.00240
As6 0.00189 -0.00038 -0.00230
Ba1 0.00061 0.00297 0.00216
Ba2 -0.00138 -0.00018 -0.00363
Ba3 0.00099 -0.00058 0.00443
Ba4 0.00090 -0.00089 -0.00047
Ba5 -0.00910 0.00540 -0.01484
Ba6 0.00256 -0.00301 -0.00705
Ba7 0.00771 0.00306 -0.01169
Ba8 0.00041 0.00084 0.00161
Ba9 -0.00002 -0.00200 0.00059
Ba10 -0.00072 0.00013 0.00352
Ba11 -0.00460 -0.00467 -0.00882
Ba12 -0.00071 0.00123 0.00169

Cl10 moved by 0.01500 0.00000 0.00000
Be1 -0.00116 -0.00038 -0.00054
Be2 -0.00176 0.00068 -0.00009
Mg1 -0.00102 -0.00075 -0.00167
Mg2 0.00194 0.00013 -0.00002
Mg3 -0.00192 0.00047 -0.00045
Mg4 0.00424 -0.00230 -0.01122
Mg5 0.00080 0.00034 -0.00006
Mg6 -0.00076 0.00042 -0.00049
Mg7 -0.00233 -0.00008 0.00231
Cl1 0.00066 -0.00113 0.00152
Cl2 -0.00007 -0.00215 -0.00059
Cl3 0.00007 0.00018 -0.00047
Cl4 0.00014 -0.00030 -0.00007
Cl5 0.00015 0.00046 0.00126
Cl6 -0.00003 -0.00026 -0.00012
Cl7 0.00044 -0.00089 -0.00038
Cl8 0.00083 0.00192 -0.00023
Cl9 -0.00003 0.00021 0.00025
Cl10 -0.01595 0.00553 0.01356
Cl11 -0.00026 -0.00011 -0.00038
Cl12 0.00149 0.00105 -0.00399
Cl13 0.00202 -0.00120 0.00440
Cl14 0.00000 0.00064 -0.00028
Cl15 0.00024 0.00161 0.00048
Cl16 -0.00009 0.00002 -0.00006
Cl17 0.00006 -0.00093 0.00053
Cl18 0.00010 -0.00028 -0.00056
Cl19 -0.00012 -0.00042 -0.00036
Cl20 -0.00029 0.00074 -0.00030
Cl21 0.00191 0.00218 0.00223
Cl22 -0.00012 0.00013 0.00044
Cl23 0.00223 -0.00537 -0.00316
Cl24 -0.00040 -0.00040 0.00029
As1 0.00564 -0.00252 -0.00424
As2 0.00088 0.00013 -0.00013
As3 0.00059 0.00018 0.00013
As4 0.00023 -0.00027 0.00266
As5 -0.00021 0.00147 0.00000
As6 0.00274 -0.00047 -0.00098
Ba1 0.00097 0.00113 0.00103
Ba2 -0.00156 0.00023 -0.00060
Ba3 0.00256 -0.00079 0.00181
Ba4 0.00112 -0.00020 0.00068
Ba5 0.00019 0.00003 -0.00023
Ba6 -0.00015 0.00023 0.00014
Ba7 0.00056 0.00001 0.00046
Ba8 -0.00385 0.00060 -0.00161
Ba9 -0.00055 -0.00123 0.00077
Ba10 -0.00073 0.00048 -0.00001
Ba11 -0.00088 -0.00062 -0.00046
Ba12 0.00140 0.00188 -0.00119

Cl10 moved by -0.01500 0.00000 0.00000
Be1 0.00148 0.00171 0.00050
Be2 -0.00100 -0.00059 -0.00079
Mg1 0.00018 -0.00188 0.00051
Mg2 -0.00010 -0.00141 -0.00087
Mg3 0.00197 0.00020 -0.00174
Mg4 -0.00572 0.00290 0.00981
Mg5 0.00067 -0.00002 -0.00018
Mg6 0.00017 0.00074 -0.00041
Mg7 -0.00203 0.00016 0.00281
Cl1 0.00092 -0.00102 0.00161
Cl2 -0.00015 -0.00248 -0.00087
Cl3 0.00003 0.00021 -0.00028
Cl4 0.00024 -0.00036 -0.00030
Cl5 0.00009 0.00060 0.00131
Cl6 -0.00031 -0.00035 -0.00009
Cl7 0.00068 -0.00109 -0.00090
Cl8 0.00028 0.00210 0.00118
Cl9 0.00002 0.00025 0.00032
Cl10 0.01709 -0.00365 -0.01521
Cl11 -0.00028 0.00006 0.00012
Cl12 -0.00193 -0.00153 0.00397
Cl13 -0.00245 0.00108 -0.00358
Cl14 -0.00004 0.00070 -0.00012
Cl15 -0.00080 0.00089 -0.00026
Cl16 0.00015 -0.00002 0.00005
Cl17 -0.00001 -0.00088 0.00064
Cl18 0.00013 -0.00022 -0.00009
Cl19 -0.00010 -0.00054 -0.00037
Cl20 -0.00030 0.00051 -0.00033
Cl21 -0.00230 -0.00250 -0.00235
Cl22 -0.00016 0.00011 0.00066
Cl23 -0.00183 0.00376 0.00346
Cl24 -0.00049 -0.00043 0.00021
As1 -0.00443 0.00104 0.00456
As2 0.00107 0.00090 0.00000
As3 0.00021 -0.00007 0.00057
As4 -0.00132 0.00019 -0.00037
As5 0.00013 -0.00057 -0.00303
As6 0.00088 -0.00097 -0.00113
Ba1 -0.00120 0.00088 0.00034
Ba2 -0.00150 0.00048 -0.00108
Ba3 -0.00072 0.00025 0.00229
Ba4 0.00049 0.00098 -0.00104
Ba5 0.00004 -0.00005 -0.00048
Ba6 0.00008 0.00018 -0.00013
Ba7 0.00043 -0.00038 0.00042
Ba8 0.00446 0.00089 0.00095
Ba9 0.00076 -0.00101 0.00037
Ba10 0.00068 0.00026 0.00012
Ba11 -0.00099 -0.00085 -0.00088
Ba12 -0.00316 0.00082 0.00009

Cl10 moved by 0.00011 0.01500 0.00001
Be1 0.00066 0.00235 -0.00010
Be2 -0.00199 0.00016 0.00003
Mg1 -0.00167 -0.00195 -0.00058
Mg2 0.00271 -0.00033 -0.00111
Mg3 -0.00034 0.00239 -0.00213
Mg4 -0.00354 0.01010 0.01769
Mg5 0.00060 -0.00091 0.00030
Mg6 -0.00114 -0.00202 -0.00130
Mg7 -0.00191 -0.00111 0.00322
Cl1 0.00065 -0.00148 0.00209
Cl2 0.00075 0.00071 0.00017
Cl3 -0.00002 0.00027 -0.00039
Cl4 0.00009 -0.00017 0.00029
Cl5 -0.00021 0.00116 0.00111
Cl6 -0.00027 -0.00040 -0.00030
Cl7 0.00006 0.00041 -0.00070
Cl8 0.00056 0.00166 0.00089
Cl9 -0.00001 0.00042 0.00039
Cl10 0.00475 -0.03344 -0.02508
Cl11 -0.00019 0.00015 0.00044
Cl12 0.00121 -0.00074 -0.00286
Cl13 -0.00197 -0.00051 -0.00277
Cl14 -0.00003 0.00086 -0.00009
Cl15 0.00024 0.00151 0.00005
Cl16 0.00009 -0.00012 -0.00005
Cl17 0.00003 -0.00067 0.00041
Cl18 0.00003 -0.00058 -0.00036
Cl19 -0.00001 -0.00081 -0.00038
Cl20 0.00010 0.00125 -0.00066
Cl21 0.00254 0.00184 0.00279
Cl22 -0.00007 0.00018 0.00056
Cl23 -0.00417 0.00420 0.00529
Cl24 -0.00043 0.00030 0.00076
As1 -0.00092 -0.00225 0.00162
As2 0.00128 0.00189 -0.00014
As3 0.00037 0.00155 -0.00131
As4 -0.00151 -0.00156 -0.00057
As5 0.00118 0.00520 0.00494
As6 0.00257 -0.00074 -0.00238
Ba1 -0.00016 0.00280 -0.00101
Ba2 -0.00156 0.00071 -0.00096
Ba3 0.00112 -0.00419 0.00462
Ba4 0.00089 0.00109 -0.00018
Ba5 0.00012 -0.00061 -0.00047
Ba6 0.00000 0.00041 -0.00032
Ba7 0.00043 -0.00060 0.00067
Ba8 0.00030 0.00620 -0.00022
Ba9 0.00010 -0.00133 0.00119
Ba10 0.00006 -0.00172 -0.00082
Ba11 -0.00089 -0.00108 -0.00097
Ba12 -0.00045 0.00955 -0.00134

Cl10 moved by -0.00011 -0.01500 -0.00001
Be1 -0.00035 -0.00099 0.00003
Be2 -0.00076 -0.00006 -0.00090
Mg1 0.00085 -0.00071 -0.00059
Mg2 -0.00089 -0.00098 0.00021
Mg3 0.00042 -0.00173 -0.00006
Mg4 0.00229 -0.00933 -0.01942
Mg5 0.00087 0.00124 -0.00054
Mg6 0.00056 0.00319 0.00040
Mg7 -0.00243 0.00120 0.00190
Cl1 0.00094 -0.00066 0.00103
Cl2 -0.00093 -0.00530 -0.00161
Cl3 0.00013 0.00013 -0.00037
Cl4 0.00029 -0.00049 -0.00066
Cl5 0.00046 -0.00009 0.00148
Cl6 -0.00007 -0.00022 0.00009
Cl7 0.00104 -0.00239 -0.00058
Cl8 0.00055 0.00236 0.00007
Cl9 0.00000 0.00004 0.00018
Cl10 -0.00418 0.03425 0.02399
Cl11 -0.00035 -0.00020 -0.00070
Cl12 -0.00164 0.00032 0.00277
Cl13 0.00155 0.00045 0.00350
Cl14 -0.00001 0.00048 -0.00031
Cl15 -0.00081 0.00103 0.00017
Cl16 -0.00003 0.00011 0.00005
Cl17 0.00002 -0.00114 0.00075
Cl18 0.00020 0.00007 -0.00029
Cl19 -0.00021 -0.00015 -0.00036
Cl20 -0.00070 0.00000 0.00004
Cl21 -0.00287 -0.00221 -0.00291
Cl22 -0.00021 0.00006 0.00054
Cl23 0.00447 -0.00580 -0.00493
Cl24 -0.00047 -0.00113 -0.00027
As1 0.00208 0.00081 -0.00121
As2 0.00067 -0.00086 0.00001
As3 0.00042 -0.00145 0.00199
As4 0.00040 0.00145 0.00288
As5 -0.00130 -0.00437 -0.00808
As6 0.00105 -0.00073 0.00028
Ba1 -0.00007 -0.00078 0.00239
Ba2 -0.00150 0.00000 -0.00071
Ba3 0.00074 0.00348 -0.00050
Ba4 0.00072 -0.00030 -0.00018
Ba5 0.00011 0.00059 -0.00024
Ba6 -0.00007 0.00000 0.00033
Ba7 0.00056 0.00024 0.00022
Ba8 0.00066 -0.00471 -0.00048
Ba9 0.00010 -0.00092 -0.00004
Ba10 -0.00011 0.00248 0.00091
Ba11 -0.00098 -0.00039 -0.00037
Ba12 -0.00121 -0.00589 0.00010

Cl10 moved by 0.00085 0.00014 0.01498
Be1 -0.00137 0.00154 0.00149
Be2 -0.00238 0.00219 0.00058
Mg1 -0.00113 -0.00211 0.00226
Mg2 0.00148 -0.00093 -0.00136
Mg3 0.00000 -0.00080 -0.00212
Mg4 -0.01150 0.01829 0.06942
Mg5 0.00095 0.00003 -0.00033
Mg6 -0.00089 -0.00017 -0.00166
Mg7 -0.00214 0.00027 0.00425
Cl1 0.00082 -0.00089 0.00222
Cl2 -0.00010 -0.00277 -0.00196
Cl3 0.00017 0.00008 0.00073
Cl4 0.00034 -0.00009 0.00064
Cl5 -0.00002 0.00013 0.00163
Cl6 0.00004 -0.00038 0.00148
Cl7 0.00039 -0.00116 -0.00234
Cl8 0.00063 0.00252 0.00166
Cl9 -0.00006 0.00017 0.00124
Cl10 0.01326 -0.02278 -0.10143
Cl11 -0.00043 0.00022 0.00072
Cl12 -0.00434 -0.00302 0.00675
Cl13 0.00434 -0.00308 0.00715
Cl14 0.00004 0.00060 0.00074
Cl15 -0.00033 0.00070 -0.00187
Cl16 -0.00006 -0.00001 0.00126
Cl17 -0.00002 -0.00108 0.00093
Cl18 0.00015 -0.00010 0.00102
Cl19 -0.00013 -0.00033 0.00093
Cl20 -0.00022 0.00026 -0.00001
Cl21 0.00234 0.00388 0.00126
Cl22 -0.00025 0.00000 0.00163
Cl23 -0.00337 0.00540 0.00230
Cl24 -0.00051 -0.00026 0.00104
As1 -0.00209 0.00066 0.00111
As2 0.00122 0.00115 -0.00014
As3 0.00030 -0.00006 -0.00042
As4 0.00240 -0.00207 0.00594
As5 0.00037 0.00446 0.00062
As6 0.00250 -0.00155 -0.00288
Ba1 -0.00018 -0.00065 -0.00351
Ba2 -0.00142 0.00011 -0.00326
Ba3 0.00111 0.00415 0.00412
Ba4 0.00061 0.00077 -0.00167
Ba5 0.00012 0.00004 -0.00207
Ba6 -0.00006 0.00007 -0.00219
Ba7 0.00065 0.00081 -0.00139
Ba8 0.00076 0.00061 0.00454
Ba9 0.00012 -0.00003 -0.00219
Ba10 0.00008 -0.00102 0.00040
Ba11 -0.00091 -0.00086 -0.00228
Ba12 -0.00124 -0.00293 0.00501

Cl10 moved by -0.00085 -0.00014 -0.01498
Be1 0.00170 -0.00020 -0.00158
Be2 -0.00036 -0.00213 -0.00149
Mg1 0.00031 -0.00054 -0.00344
Mg2 0.00035 -0.00036 0.00046
Mg3 0.00007 0.00148 -0.00007
Mg4 0.01126 -0.01937 -0.07589
Mg5 0.00052 0.00029 0.00009
Mg6 0.00031 0.00134 0.00077
Mg7 -0.00221 -0.00018 0.00087
Cl1 0.00076 -0.00127 0.00090
Cl2 -0.00011 -0.00186 0.00050
Cl3 -0.00006 0.00032 -0.00148
Cl4 0.00004 -0.00057 -0.00102
Cl5 0.00026 0.00093 0.00094
Cl6 -0.00039 -0.00024 -0.00169
Cl7 0.00073 -0.00083 0.00105
Cl8 0.00047 0.00149 -0.00070
Cl9 0.00005 0.00029 -0.00068
Cl10 -0.01366 0.02649 0.10486
Cl11 -0.00012 -0.00026 -0.00099
Cl12 0.00377 0.00248 -0.00667
Cl13 -0.00461 0.00290 -0.00624
Cl14 -0.00008 0.00075 -0.00114
Cl15 -0.00023 0.00183 0.00209
Cl16 0.00013 0.00000 -0.00127
Cl17 0.00007 -0.00073 0.00024
Cl18 0.00008 -0.00040 -0.00167
Cl19 -0.00010 -0.00064 -0.00166
Cl20 -0.00037 0.00098 -0.00062
Cl21 -0.00267 -0.00421 -0.00142
Cl22 -0.00002 0.00024 -0.00052
Cl23 0.00370 -0.00700 -0.00205
Cl24 -0.00039 -0.00057 -0.00054
As1 0.00328 -0.00213 -0.00072
As2 0.00073 -0.00011 0.00001
As3 0.00050 0.00018 0.00114
As4 -0.00357 0.00202 -0.00373
As5 -0.00047 -0.00361 -0.00368
As6 0.00111 0.00010 0.00079
Ba1 -0.00005 0.00264 0.00484
Ba2 -0.00164 0.00061 0.00158
Ba3 0.00075 -0.00469 -0.00001
Ba4 0.00101 0.00002 0.00130
Ba5 0.00011 -0.00007 0.00137
Ba6 -0.00001 0.00033 0.00220
Ba7 0.00034 -0.00120 0.00227
Ba8 0.00020 0.00087 -0.00521
Ba9 0.00009 -0.00221 0.00332
Ba10 -0.00013 0.00178 -0.00028
Ba11 -0.00096 -0.00061 0.00093
Ba12 -0.00051 0.00564 -0.00609

Cl11 moved by 0.01500 0.00000 0.00000
Be1 0.00011 0.00064 -0.00001
Be2 -0.00140 0.00005 -0.00043
Mg1 -0.00040 -0.00126 -0.00051
Mg2 0.00090 -0.00062 -0.00049
Mg3 0.00000 0.00029 -0.00113
Mg4 -0.00063 0.00029 -0.00066
Mg5 0.00076 0.00017 -0.00012
Mg6 -0.00027 0.00062 -0.00052
Mg7 -0.00219 0.00001 0.00237
Cl1 0.00078 -0.00097 0.00164
Cl2 0.00103 -0.00274 0.00034
Cl3 -0.00023 0.00055 -0.00003
Cl4 0.02245 -0.00034 -0.00023
Cl5 0.00082 0.00017 0.00052
Cl6 -0.00059 -0.00007 -0.00047
Cl7 0.00036 -0.00106 -0.00038
Cl8 0.00056 0.00210 0.00056
Cl9 0.00079 -0.00063 0.00061
Cl10 0.00033 0.00107 -0.00072
Cl11 -0.04717 -0.00371 0.00370
Cl12 -0.00056 -0.00055 -0.00032
Cl13 0.00052 -0.00096 -0.00026
Cl14 -0.00143 0.00055 -0.00016
Cl15 -0.00027 0.00111 -0.00009
Cl16 0.00123 0.00075 -0.00121
Cl17 0.00001 -0.00102 0.00060
Cl18 -0.00093 -0.00005 -0.00010
Cl19 0.00062 -0.00009 0.00037
Cl20 -0.00150 0.00066 -0.00057
Cl21 0.00040 0.00049 -0.00042
Cl22 0.00065 0.00110 0.00131
Cl23 -0.00140 -0.00088 -0.00001
Cl24 -0.00048 -0.00050 0.00033
As1 0.00061 -0.00069 0.00008
As2 0.00097 0.00047 0.00002
As3 0.00042 0.00005 0.00039
As4 -0.00054 0.00000 0.00103
As5 -0.00004 0.00041 -0.00155
As6 0.00181 -0.00067 -0.00109
Ba1 0.00467 -0.00421 -0.00147
Ba2 -0.00153 -0.00038 -0.00137
Ba3 0.00090 0.00024 0.00258
Ba4 0.00091 0.00021 0.00020
Ba5 0.00558 0.00643 0.00243
Ba6 0.00893 0.00567 -0.01045
Ba7 0.00044 0.00019 0.00033
Ba8 0.00045 0.00054 0.00000
Ba9 0.00004 -0.00116 0.00054
Ba10 0.00546 -0.00278 0.00618
Ba11 -0.00097 -0.00049 -0.00107
Ba12 -0.00099 0.00099 -0.00031

Cl11 moved by -0.01500 0.00000 0.00000
Be1 0.00022 0.00069 -0.00006
Be2 -0.00135 0.00002 -0.00046
Mg1 -0.00042 -0.00138 -0.00068
Mg2 0.00093 -0.00067 -0.00041
Mg3 0.00006 0.00039 -0.00105
Mg4 -0.00066 0.00027 -0.00094
Mg5 0.00071 0.00016 -0.00012
Mg6 -0.00031 0.00055 -0.00036
Mg7 -0.00216 0.00008 0.00273
Cl1 0.00080 -0.00119 0.00148
Cl2 -0.00125 -0.00188 -0.00180
Cl3 0.00033 -0.00015 -0.00073
Cl4 -0.02194 -0.00032 -0.00014
Cl5 -0.00058 0.00090 0.00205
Cl6 0.00025 -0.00055 0.00026
Cl7 0.00076 -0.00093 -0.00090
Cl8 0.00054 0.00192 0.00038
Cl9 -0.00080 0.00110 -0.00005
Cl10 0.00031 0.00090 -0.00041
Cl11 0.04662 0.00372 -0.00415
Cl12 0.00012 0.00010 0.00023
Cl13 -0.00094 0.00087 0.00100
Cl14 0.00139 0.00078 -0.00030
Cl15 -0.00029 0.00142 0.00032
Cl16 -0.00118 -0.00076 0.00121
Cl17 0.00004 -0.00079 0.00057
Cl18 0.00116 -0.00043 -0.00057
Cl19 -0.00085 -0.00087 -0.00111
Cl20 0.00090 0.00054 -0.00005
Cl21 -0.00078 -0.00088 0.00025
Cl22 -0.00092 -0.00086 -0.00021
Cl23 0.00180 -0.00078 0.00033
Cl24 -0.00041 -0.00033 0.00017
As1 0.00058 -0.00077 0.00030
As2 0.00097 0.00056 -0.00015
As3 0.00038 0.00006 0.00031
As4 -0.00059 -0.00008 0.00125
As5 -0.00006 0.00046 -0.00151
As6 0.00181 -0.00079 -0.00099
Ba1 -0.00473 0.00593 0.00272
Ba2 -0.00153 0.00109 -0.00029
Ba3 0.00096 -0.00078 0.00149
Ba4 0.00070 0.00058 -0.00056
Ba5 -0.00516 -0.00614 -0.00298
Ba6 -0.00928 -0.00552 0.01093
Ba7 0.00056 -0.00057 0.00056
Ba8 0.00049 0.00094 -0.00073
Ba9 0.00015 -0.00109 0.00061
Ba10 -0.00572 0.00370 -0.00640
Ba11 -0.00091 -0.00098 -0.00026
Ba12 -0.00076 0.00173 -0.00082

Cl11 moved by 0.00011 0.01500 0.00001
Be1 0.00007 0.00065 -0.00003
Be2 -0.00127 0.00018 -0.00047
Mg1 -0.00042 -0.00153 -0.00039
Mg2 0.00086 -0.00081 -0.00042
Mg3 0.00011 0.00019 -0.00105
Mg4 -0.00063 0.00007 -0.00102
Mg5 0.00068 0.00031 -0.00017
Mg6 -0.00029 0.00060 -0.00064
Mg7 -0.00213 0.00036 0.00300
Cl1 0.00072 -0.00076 0.00151
Cl2 -0.00094 -0.00228 -0.00205
Cl3 -0.00024 0.00194 0.00025
Cl4 0.00037 -0.00505 0.00016
Cl5 0.00054 0.00155 0.00061
Cl6 -0.00042 -0.00044 -0.00102
Cl7 0.00064 -0.00131 -0.00137
Cl8 0.00064 0.00228 0.00041
Cl9 0.00089 -0.00129 0.00100
Cl10 0.00024 0.00116 -0.00032
Cl11 -0.00470 -0.04034 0.00086
Cl12 0.00017 0.00166 0.00052
Cl13 -0.00117 0.00213 0.00136
Cl14 -0.00018 -0.00024 0.00360
Cl15 -0.00038 0.00175 -0.00002
Cl16 0.00086 0.00039 -0.00140
Cl17 -0.00001 -0.00126 0.00077
Cl18 0.00023 0.00555 -0.00262
Cl19 -0.00049 0.00077 -0.00101
Cl20 -0.00026 0.00780 -0.00360
Cl21 -0.00094 -0.00145 0.00063
Cl22 0.00085 0.00235 0.00172
Cl23 0.00017 -0.00143 0.00489
Cl24 -0.00041 -0.00041 0.00052
As1 0.00058 -0.00051 0.00020
As2 0.00100 0.00055 -0.00007
As3 0.00039 -0.00016 0.00040
As4 -0.00055 -0.00004 0.00104
As5 -0.00005 0.00061 -0.00163
As6 0.00185 -0.00097 -0.00090
Ba1 -0.00375 0.00964 0.00198
Ba2 -0.00098 -0.00201 0.00039
Ba3 0.00042 -0.00221 0.00336
Ba4 0.00082 0.00023 0.00052
Ba5 0.00511 0.01064 0.00201
Ba6 0.00455 0.00773 -0.00543
Ba7 0.00028 0.00106 0.00021
Ba8 0.00031 0.00011 -0.00131
Ba9 0.00019 -0.00577 -0.00005
Ba10 -0.00207 0.00653 -0.00224
Ba11 -0.00076 -0.00108 -0.00166
Ba12 -0.00053 0.00254 -0.00108

Cl11 moved by -0.00011 -0.01500 -0.00001
Be1 0.00026 0.00068 -0.00004
Be2 -0.00147 -0.00011 -0.00042
Mg1 -0.00040 -0.00111 -0.00080
Mg2 0.00097 -0.00048 -0.00047
Mg3 -0.00005 0.00048 -0.00113
Mg4 -0.00066 0.00049 -0.00058
Mg5 0.00079 0.00002 -0.00007
Mg6 -0.00029 0.00057 -0.00025
Mg7 -0.00223 -0.00028 0.00210
Cl1 0.00086 -0.00139 0.00161
Cl2 0.00074 -0.00235 0.00060
Cl3 0.00034 -0.00155 -0.00100
Cl4 0.00000 0.00439 -0.00054
Cl5 -0.00029 -0.00050 0.00196
Cl6 0.00007 -0.00017 0.00081
Cl7 0.00047 -0.00068 0.00010
Cl8 0.00047 0.00173 0.00054
Cl9 -0.00089 0.00175 -0.00044
Cl10 0.00041 0.00081 -0.00081
Cl11 0.00343 0.04021 -0.00117
Cl12 -0.00061 -0.00210 -0.00062
Cl13 0.00076 -0.00224 -0.00063
Cl14 0.00015 0.00155 -0.00402
Cl15 -0.00018 0.00077 0.00025
Cl16 -0.00079 -0.00039 0.00138
Cl17 0.00006 -0.00055 0.00039
Cl18 0.00000 -0.00618 0.00203
Cl19 0.00027 -0.00172 0.00028
Cl20 -0.00033 -0.00639 0.00288
Cl21 0.00056 0.00108 -0.00079
Cl22 -0.00112 -0.00209 -0.00061
Cl23 0.00024 -0.00021 -0.00463
Cl24 -0.00048 -0.00042 -0.00003
As1 0.00061 -0.00095 0.00018
As2 0.00094 0.00048 -0.00006
As3 0.00041 0.00027 0.00031
As4 -0.00058 -0.00004 0.00123
As5 -0.00005 0.00025 -0.00144
As6 0.00176 -0.00049 -0.00119
Ba1 0.00395 -0.00818 -0.00086
Ba2 -0.00209 0.00272 -0.00208
Ba3 0.00143 0.00168 0.00073
Ba4 0.00079 0.00055 -0.00087
Ba5 -0.00441 -0.01009 -0.00241
Ba6 -0.00476 -0.00736 0.00565
Ba7 0.00072 -0.00144 0.00069
Ba8 0.00062 0.00136 0.00058
Ba9 0.00003 0.00353 0.00121
Ba10 0.00191 -0.00572 0.00219
Ba11 -0.00112 -0.00038 0.00032
Ba12 -0.00122 0.00018 -0.00006

Cl11 moved by 0.00085 0.00014 0.01498
Be1 0.00057 0.00032 -0.00016
Be2 -0.00095 -0.00015 -0.00054
Mg1 -0.00041 -0.00124 -0.00142
Mg2 0.00088 -0.00062 -0.00111
Mg3 0.00000 0.00034 -0.00180
Mg4 -0.00068 0.00020 -0.00157
Mg5 0.00076 0.00012 -0.00117
Mg6 -0.00020 0.00056 -0.00140
Mg7 -0.00225 0.00002 0.00116
Cl1 0.00081 -0.00108 0.00239
Cl2 0.00126 -0.00312 0.00139
Cl3 -0.00015 0.00069 -0.00080
Cl4 0.00143 -0.00003 -0.00500
Cl5 0.00087 -0.00014 -0.00047
Cl6 0.00003 -0.00102 0.00112
Cl7 0.00049 -0.00124 0.00085
Cl8 0.00060 0.00203 0.00130
Cl9 -0.00034 0.00089 0.00071
Cl10 0.00007 0.00155 0.00029
Cl11 0.00142 0.00038 -0.04928
Cl12 0.00000 0.00012 -0.00057
Cl13 -0.00061 0.00060 0.00011
Cl14 -0.00024 0.00433 0.00854
Cl15 -0.00033 0.00121 0.00065
Cl16 -0.00112 -0.00119 0.00214
Cl17 -0.00015 -0.00096 0.00181
Cl18 0.00029 -0.00238 -0.00165
Cl19 -0.00080 -0.00110 -0.00198
Cl20 -0.00056 -0.00248 -0.00151
Cl21 0.00020 0.00047 0.00020
Cl22 0.00039 0.00091 0.00049
Cl23 -0.00005 0.00377 0.01057
Cl24 -0.00040 -0.00011 0.00136
As1 0.00058 -0.00065 0.00105
As2 0.00114 0.00049 0.00096
As3 0.00035 -0.00002 0.00175
As4 -0.00088 -0.00003 0.00205
As5 -0.00005 0.00047 -0.00078
As6 0.00155 -0.00056 0.00009
Ba1 -0.00161 0.00266 0.00680
Ba2 -0.00161 0.00104 -0.00106
Ba3 0.00098 0.00040 0.00171
Ba4 0.00071 0.00088 -0.00224
Ba5 0.00329 0.00383 0.00692
Ba6 -0.00914 -0.00545 0.01483
Ba7 -0.00020 0.00012 -0.00257
Ba8 -0.00018 -0.00090 -0.00163
Ba9 0.00002 -0.00044 0.00334
Ba10 0.00463 -0.00258 0.00978
Ba11 -0.00029 -0.00237 -0.00234
Ba12 -0.00016 0.00145 -0.00330

Cl11 moved by -0.00085 -0.00014 -0.01498
Be1 -0.00024 0.00102 0.00009
Be2 -0.00180 0.00022 -0.00035
Mg1 -0.00042 -0.00140 0.00023
Mg2 0.00096 -0.00067 0.00022
Mg3 0.00006 0.00033 -0.00037
Mg4 -0.00062 0.00036 -0.00002
Mg5 0.00071 0.00021 0.00093
Mg6 -0.00037 0.00061 0.00051
Mg7 -0.00210 0.00006 0.00395
Cl1 0.00076 -0.00107 0.00072
Cl2 -0.00148 -0.00150 -0.00286
Cl3 0.00026 -0.00030 0.00003
Cl4 -0.00107 -0.00063 0.00462
Cl5 -0.00063 0.00121 0.00306
Cl6 -0.00038 0.00040 -0.00133
Cl7 0.00062 -0.00074 -0.00213
Cl8 0.00050 0.00198 -0.00035
Cl9 0.00033 -0.00042 -0.00016
Cl10 0.00058 0.00041 -0.00142
Cl11 -0.00102 -0.00045 0.04909
Cl12 -0.00043 -0.00056 0.00049
Cl13 0.00018 -0.00068 0.00064
Cl14 0.00019 -0.00287 -0.00870
Cl15 -0.00023 0.00131 -0.00041
Cl16 0.00118 0.00117 -0.00214
Cl17 0.00020 -0.00085 -0.00065
Cl18 -0.00006 0.00189 0.00098
Cl19 0.00057 0.00014 0.00123
Cl20 -0.00004 0.00372 0.00091
Cl21 -0.00059 -0.00086 -0.00035
Cl22 -0.00068 -0.00068 0.00060
Cl23 0.00044 -0.00561 -0.01063
Cl24 -0.00049 -0.00072 -0.00087
As1 0.00060 -0.00081 -0.00066
As2 0.00081 0.00054 -0.00109
As3 0.00045 0.00013 -0.00105
As4 -0.00025 -0.00005 0.00023
As5 -0.00005 0.00040 -0.00228
As6 0.00206 -0.00090 -0.00218
Ba1 0.00143 -0.00075 -0.00544
Ba2 -0.00144 -0.00032 -0.00059
Ba3 0.00088 -0.00095 0.00234
Ba4 0.00090 -0.00010 0.00188
Ba5 -0.00295 -0.00368 -0.00758
Ba6 0.00851 0.00549 -0.01428
Ba7 0.00118 -0.00049 0.00346
Ba8 0.00113 0.00239 0.00088
Ba9 0.00018 -0.00180 -0.00219
Ba10 -0.00515 0.00366 -0.01020
Ba11 -0.00157 0.00089 0.00103
Ba12 -0.00160 0.00127 0.00217

Cl12 moved by 0.01500 0.00000 0.00000
Be1 0.00038 0.00072 -0.00013
Be2 -0.00116 -0.00009 -0.00050
Mg1 0.00000 -0.00138 -0.00128
Mg2 0.00065 -0.00080 -0.00039
Mg3 0.00029 0.00029 -0.00105
Mg4 -0.00093 0.00067 0.00005
Mg5 0.00056 0.00020 -0.00013
Mg6 -0.00020 0.00069 -0.00036
Mg7 -0.00207 0.00014 0.00292
Cl1 0.00085 -0.00107 0.00152
Cl2 0.00065 -0.00328 -0.00109
Cl3 -0.00032 0.00039 -0.00066
Cl4 0.00113 0.00094 0.00033
Cl5 0.00076 0.00097 0.00198
Cl6 -0.00014 -0.00038 -0.00004
Cl7 0.00034 -0.00111 -0.00094
Cl8 0.00049 0.00199 0.00046
Cl9 0.00000 0.00039 0.00046
Cl10 0.00203 0.00240 -0.00476
Cl11 -0.00062 0.00037 0.00010
Cl12 -0.05158 -0.01275 -0.00218
Cl13 0.02102 0.00097 0.00010
Cl14 -0.00003 0.00079 -0.00006
Cl15 0.00120 0.00447 0.00459
Cl16 0.00001 -0.00007 0.00008
Cl17 0.00006 -0.00090 0.00067
Cl18 -0.00147 -0.00043 -0.00051
Cl19 0.00071 -0.00138 0.00002
Cl20 -0.00161 0.00048 0.00004
Cl21 0.00065 -0.00055 -0.00084
Cl22 0.00078 0.00062 -0.00058
Cl23 -0.00092 -0.00127 -0.00015
Cl24 -0.00043 -0.00037 0.00016
As1 0.00078 -0.00059 0.00079
As2 0.00095 0.00054 -0.00003
As3 0.00029 0.00004 0.00026
As4 -0.00076 0.00003 0.00100
As5 -0.00023 0.00040 -0.00195
As6 0.00176 -0.00119 -0.00071
Ba1 0.00741 0.01030 0.00540
Ba2 -0.00158 0.00075 -0.00095
Ba3 0.00379 -0.00260 0.00008
Ba4 0.00080 0.00049 -0.00029
Ba5 0.00010 -0.00063 -0.00096
Ba6 -0.00010 0.00045 -0.00043
Ba7 0.00049 -0.00023 0.00036
Ba8 0.00854 -0.00374 0.00874
Ba9 0.00850 0.00382 -0.00872
Ba10 -0.00012 0.00027 0.00032
Ba11 -0.00086 -0.00099 -0.00049
Ba12 -0.00085 0.00121 -0.00025

Cl12 moved by -0.01500 0.00000 0.00000
Be1 -0.00005 0.00061 0.00006
Be2 -0.00159 0.00016 -0.00039
Mg1 -0.00083 -0.00126 0.00009
Mg2 0.00118 -0.00049 -0.00050
Mg3 -0.00023 0.00039 -0.00113
Mg4 -0.00037 -0.00011 -0.00165
Mg5 0.00091 0.00013 -0.00011
Mg6 -0.00038 0.00048 -0.00052
Mg7 -0.00229 -0.00006 0.00219
Cl1 0.00073 -0.00108 0.00160
Cl2 -0.00085 -0.00134 -0.00036
Cl3 0.00043 0.00000 -0.00010
Cl4 -0.00075 -0.00159 -0.00071
Cl5 -0.00052 0.00009 0.00059
Cl6 -0.00021 -0.00024 -0.00017
Cl7 0.00077 -0.00088 -0.00033
Cl8 0.00061 0.00202 0.00049
Cl9 -0.00001 0.00007 0.00010
Cl10 -0.00139 -0.00042 0.00359
Cl11 0.00007 -0.00042 -0.00037
Cl12 0.05111 0.01216 0.00218
Cl13 -0.02125 -0.00107 0.00060
Cl14 -0.00001 0.00055 -0.00034
Cl15 -0.00174 -0.00198 -0.00440
Cl16 0.00006 0.00006 -0.00009
Cl17 -0.00001 -0.00091 0.00050
Cl18 0.00170 -0.00009 -0.00020
Cl19 -0.00094 0.00042 -0.00076
Cl20 0.00102 0.00082 -0.00069
Cl21 -0.00103 0.00016 0.00068
Cl22 -0.00106 -0.00038 0.00169
Cl23 0.00132 -0.00045 0.00041
Cl24 -0.00046 -0.00046 0.00034
As1 0.00041 -0.00088 -0.00041
As2 0.00099 0.00049 -0.00010
As3 0.00052 0.00007 0.00045
As4 -0.00036 -0.00011 0.00127
As5 0.00013 0.00047 -0.00111
As6 0.00186 -0.00026 -0.00139
Ba1 -0.00744 -0.00790 -0.00382
Ba2 -0.00147 -0.00004 -0.00071
Ba3 -0.00181 0.00187 0.00386
Ba4 0.00081 0.00030 -0.00006
Ba5 0.00014 0.00060 0.00027
Ba6 0.00003 -0.00004 0.00045
Ba7 0.00050 -0.00015 0.00052
Ba8 -0.00783 0.00543 -0.00987
Ba9 -0.00856 -0.00629 0.01030
Ba10 0.00006 0.00049 -0.00021
Ba11 -0.00101 -0.00048 -0.00084
Ba12 -0.00090 0.00152 -0.00088

Cl12 moved by 0.00011 0.01500 0.00001
Be1 0.00023 0.00087 0.00010
Be2 -0.00168 0.00004 -0.00035
Mg1 -0.00008 -0.00103 -0.00258
Mg2 0.00126 -0.00035 -0.00048
Mg3 -0.00029 0.00069 -0.00108
Mg4 -0.00056 0.00096 -0.00006
Mg5 0.00081 -0.00021 -0.00004
Mg6 -0.00026 0.00026 -0.00039
Mg7 -0.00211 -0.00053 0.00206
Cl1 0.00072 -0.00126 0.00157
Cl2 -0.00089 0.00028 -0.00019
Cl3 -0.00020 0.00006 -0.00121
Cl4 0.00130 0.00218 0.00055
Cl5 -0.00012 0.00148 0.00088
Cl6 -0.00012 -0.00025 0.00017
Cl7 0.00074 0.00031 -0.00028
Cl8 0.00058 0.00182 0.00037
Cl9 -0.00016 0.00067 0.00027
Cl10 0.00162 0.00044 -0.00341
Cl11 -0.00060 0.00186 0.00021
Cl12 -0.01335 -0.04770 0.00080
Cl13 -0.00111 -0.00406 0.00053
Cl14 0.00007 0.00104 -0.00021
Cl15 0.00336 0.00361 0.00706
Cl16 -0.00002 -0.00002 0.00012
Cl17 0.00001 -0.00072 0.00048
Cl18 0.00008 -0.00138 0.00349
Cl19 0.00077 -0.00207 0.00033
Cl20 0.00045 0.01018 -0.00292
Cl21 0.00012 0.00084 -0.00081
Cl22 0.00051 0.00031 -0.00073
Cl23 0.00053 0.00554 -0.00271
Cl24 -0.00045 -0.00027 0.00017
As1 0.00063 -0.00169 -0.00039
As2 0.00094 0.00072 0.00022
As3 0.00042 0.00038 0.00020
As4 -0.00050 -0.00022 0.00101
As5 -0.00007 0.00011 -0.00082
As6 0.00188 -0.00033 -0.00163
Ba1 0.00827 0.01557 0.00605
Ba2 -0.00179 0.00160 -0.00106
Ba3 -0.00078 0.00456 0.00338
Ba4 0.00086 0.00049 -0.00015
Ba5 0.00081 -0.00224 0.00107
Ba6 0.00008 -0.00032 -0.00098
Ba7 0.00047 -0.00048 0.00047
Ba8 -0.00398 0.00812 -0.00556
Ba9 0.00436 0.00574 -0.00387
Ba10 -0.00021 -0.00406 -0.00038
Ba11 -0.00092 -0.00106 -0.00024
Ba12 -0.00162 -0.00051 0.00098

Cl12 moved by -0.00011 -0.01500 -0.00001
Be1 0.00010 0.00046 -0.00017
Be2 -0.00107 0.00003 -0.00055
Mg1 -0.00075 -0.00162 0.00139
Mg2 0.00057 -0.00094 -0.00041
Mg3 0.00036 -0.00002 -0.00110
Mg4 -0.00073 -0.00041 -0.00155
Mg5 0.00066 0.00054 -0.00020
Mg6 -0.00032 0.00091 -0.00049
Mg7 -0.00224 0.00062 0.00305
Cl1 0.00086 -0.00089 0.00155
Cl2 0.00069 -0.00491 -0.00127
Cl3 0.00030 0.00034 0.00045
Cl4 -0.00091 -0.00282 -0.00092
Cl5 0.00037 -0.00040 0.00170
Cl6 -0.00022 -0.00037 -0.00038
Cl7 0.00038 -0.00229 -0.00100
Cl8 0.00052 0.00220 0.00058
Cl9 0.00016 -0.00020 0.00030
Cl10 -0.00098 0.00150 0.00229
Cl11 0.00006 -0.00192 -0.00047
Cl12 0.01234 0.04712 -0.00092
Cl13 0.00068 0.00398 0.00022
Cl14 -0.00011 0.00030 -0.00018
Cl15 -0.00398 -0.00111 -0.00692
Cl16 0.00009 0.00001 -0.00013
Cl17 0.00004 -0.00109 0.00068
Cl18 0.00016 0.00084 -0.00415
Cl19 -0.00099 0.00110 -0.00106
Cl20 -0.00106 -0.00922 0.00238
Cl21 -0.00050 -0.00124 0.00063
Cl22 -0.00078 -0.00007 0.00182
Cl23 -0.00013 -0.00707 0.00288
Cl24 -0.00045 -0.00056 0.00033
As1 0.00056 0.00023 0.00077
As2 0.00101 0.00031 -0.00035
As3 0.00038 -0.00026 0.00050
As4 -0.00063 0.00014 0.00127
As5 -0.00004 0.00076 -0.00224
As6 0.00173 -0.00114 -0.00046
Ba1 -0.00791 -0.01291 -0.00429
Ba2 -0.00127 -0.00088 -0.00060
Ba3 0.00291 -0.00544 0.00042
Ba4 0.00075 0.00029 -0.00021
Ba5 -0.00058 0.00220 -0.00179
Ba6 -0.00016 0.00074 0.00099
Ba7 0.00052 0.00010 0.00042
Ba8 0.00480 -0.00658 0.00465
Ba9 -0.00429 -0.00801 0.00520
Ba10 0.00017 0.00482 0.00049
Ba11 -0.00095 -0.00041 -0.00109
Ba12 -0.00014 0.00325 -0.00209

Cl12 moved by 0.00085 0.00014 0.01498
Be1 0.00055 0.00085 -0.00023
Be2 -0.00093 -0.00002 -0.00048
Mg1 -0.00005 -0.00176 -0.00232
Mg2 0.00080 -0.00080 -0.00144
Mg3 0.00021 0.00025 -0.00226
Mg4 -0.00087 -0.00033 -0.00263
Mg5 0.00053 0.00014 -0.00086
Mg6 -0.00024 0.00035 -0.00143
Mg7 -0.00194 0.00024 0.00252
Cl1 0.00098 -0.00115 0.00295
Cl2 -0.00071 -0.00107 -0.00114
Cl3 0.00026 -0.00056 0.00089
Cl4 0.00090 0.00077 -0.00042
Cl5 -0.00057 -0.00021 -0.00060
Cl6 -0.00029 0.00008 0.00168
Cl7 0.00064 -0.00075 -0.00092
Cl8 0.00045 0.00212 0.00203
Cl9 -0.00015 0.00025 0.00106
Cl10 -0.00348 -0.00168 0.00605
Cl11 -0.00057 0.00059 -0.00064
Cl12 -0.00497 -0.00057 -0.05373
Cl13 0.00089 0.00010 -0.00457
Cl14 0.00009 0.00066 0.00054
Cl15 0.00411 0.00649 0.00626
Cl16 0.00017 0.00022 0.00125
Cl17 0.00002 -0.00086 0.00153
Cl18 0.00009 0.00382 0.00946
Cl19 -0.00042 0.00019 0.00011
Cl20 -0.00026 -0.00233 -0.00230
Cl21 0.00069 -0.00101 -0.00223
Cl22 -0.00094 -0.00083 0.00265
Cl23 -0.00031 -0.00299 -0.00153
Cl24 -0.00062 -0.00038 0.00131
As1 0.00046 -0.00046 0.00202
As2 0.00114 0.00072 0.00089
As3 0.00017 -0.00005 0.00098
As4 -0.00069 -0.00025 0.00218
As5 -0.00012 0.00078 -0.00053
As6 0.00156 -0.00146 -0.00018
Ba1 0.00384 0.00591 0.00863
Ba2 -0.00221 0.00069 -0.00439
Ba3 -0.00065 0.00137 0.00848
Ba4 0.00083 0.00070 -0.00235
Ba5 -0.00001 0.00077 -0.00054
Ba6 0.00068 -0.00178 -0.00150
Ba7 0.00039 -0.00031 -0.00149
Ba8 0.00943 -0.00406 0.01454
Ba9 -0.00722 -0.00523 0.01302
Ba10 0.00014 0.00092 0.00301
Ba11 -0.00095 -0.00044 -0.00306
Ba12 -0.00086 0.00234 -0.00027

Cl12 moved by -0.00085 -0.00014 -0.01498
Be1 -0.00021 0.00048 0.00016
Be2 -0.00182 0.00009 -0.00041
Mg1 -0.00078 -0.00088 0.00113
Mg2 0.00104 -0.00049 0.00054
Mg3 -0.00015 0.00043 0.00008
Mg4 -0.00042 0.00090 0.00104
Mg5 0.00094 0.00019 0.00063
Mg6 -0.00034 0.00082 0.00054
Mg7 -0.00241 -0.00016 0.00258
Cl1 0.00060 -0.00100 0.00016
Cl2 0.00050 -0.00356 -0.00031
Cl3 -0.00015 0.00096 -0.00165
Cl4 -0.00053 -0.00143 0.00004
Cl5 0.00081 0.00127 0.00317
Cl6 -0.00006 -0.00069 -0.00188
Cl7 0.00048 -0.00124 -0.00034
Cl8 0.00065 0.00190 -0.00108
Cl9 0.00014 0.00021 -0.00050
Cl10 0.00424 0.00374 -0.00734
Cl11 0.00003 -0.00064 0.00037
Cl12 0.00545 -0.00007 0.05392
Cl13 -0.00135 -0.00019 0.00533
Cl14 -0.00013 0.00069 -0.00095
Cl15 -0.00479 -0.00409 -0.00613
Cl16 -0.00010 -0.00023 -0.00126
Cl17 0.00003 -0.00095 -0.00036
Cl18 0.00012 -0.00420 -0.00984
Cl19 0.00018 -0.00114 -0.00087
Cl20 -0.00034 0.00361 0.00164
Cl21 -0.00108 0.00062 0.00209
Cl22 0.00065 0.00106 -0.00154
Cl23 0.00071 0.00128 0.00182
Cl24 -0.00028 -0.00045 -0.00082
As1 0.00073 -0.00101 -0.00165
As2 0.00080 0.00031 -0.00102
As3 0.00063 0.00016 -0.00027
As4 -0.00044 0.00017 0.00009
As5 0.00002 0.00009 -0.00253
As6 0.00206 0.00001 -0.00192
Ba1 -0.00393 -0.00370 -0.00724
Ba2 -0.00086 0.00003 0.00272
Ba3 0.00263 -0.00210 -0.00450
Ba4 0.00078 0.00008 0.00200
Ba5 0.00025 -0.00079 -0.00014
Ba6 -0.00075 0.00217 0.00154
Ba7 0.00059 -0.00007 0.00238
Ba8 -0.00910 0.00595 -0.01596
Ba9 0.00694 0.00266 -0.01142
Ba10 -0.00020 -0.00016 -0.00292
Ba11 -0.00092 -0.00103 0.00173
Ba12 -0.00088 0.00037 -0.00088

Cl13 moved by 0.01500 0.00000 0.00000
Be1 -0.00006 0.00061 0.00008
Be2 -0.00160 0.00014 -0.00035
Mg1 -0.00052 -0.00121 0.00013
Mg2 0.00115 -0.00048 -0.00049
Mg3 -0.00022 0.00038 -0.00111
Mg4 -0.00016 -0.00006 -0.00164
Mg5 0.00091 0.00007 -0.00008
Mg6 -0.00036 0.00046 -0.00052
Mg7 -0.00233 -0.00010 0.00211
Cl1 0.00073 -0.00108 0.00156
Cl2 -0.00052 -0.00175 -0.00049
Cl3 0.00093 -0.00033 0.00069
Cl4 -0.00008 -0.00059 -0.00034
Cl5 -0.00138 0.00110 0.00083
Cl6 -0.00018 -0.00026 -0.00016
Cl7 0.00109 -0.00050 -0.00009
Cl8 0.00061 0.00203 0.00053
Cl9 -0.00002 0.00014 0.00016
Cl10 0.00256 -0.00079 0.00378
Cl11 0.00046 -0.00099 -0.00056
Cl12 0.02082 -0.00126 -0.00010
Cl13 -0.04927 0.00487 0.00086
Cl14 -0.00001 0.00053 -0.00034
Cl15 0.00253 -0.00152 -0.00360
Cl16 0.00006 0.00006 -0.00006
Cl17 -0.00001 -0.00090 0.00049
Cl18 0.00073 0.00046 -0.00064
Cl19 -0.00149 -0.00032 -0.00031
Cl20 0.00035 0.00035 -0.00107
Cl21 -0.00146 0.00094 -0.00008
Cl22 -0.00046 -0.00005 0.00076
Cl23 0.00094 -0.00053 0.00081
Cl24 -0.00045 -0.00045 0.00032
As1 0.00035 -0.00085 -0.00034
As2 0.00099 0.00053 -0.00007
As3 0.00047 0.00011 0.00043
As4 -0.00037 -0.00013 0.00134
As5 0.00020 0.00047 -0.00112
As6 0.00171 -0.00020 -0.00140
Ba1 0.00482 -0.00398 -0.00225
Ba2 -0.00158 0.00001 -0.00076
Ba3 0.00414 0.00281 0.00403
Ba4 0.00081 0.00032 -0.00007
Ba5 0.00004 0.00045 0.00028
Ba6 -0.00009 0.00000 0.00038
Ba7 0.00050 -0.00014 0.00051
Ba8 0.00894 0.00537 -0.00916
Ba9 0.00738 -0.00496 0.00891
Ba10 -0.00007 0.00026 -0.00023
Ba11 -0.00085 -0.00052 -0.00083
Ba12 -0.00069 0.00146 -0.00073

Cl13 moved by -0.01500 0.00000 0.00000
Be1 0.00039 0.00072 -0.00015
Be2 -0.00114 -0.00007 -0.00054
Mg1 -0.00031 -0.00143 -0.00132
Mg2 0.00068 -0.00081 -0.00041
Mg3 0.00028 0.00029 -0.00107
Mg4 -0.00113 0.00062 0.00003
Mg5 0.00056 0.00026 -0.00016
Mg6 -0.00022 0.00070 -0.00037
Mg7 -0.00202 0.00018 0.00299
Cl1 0.00085 -0.00107 0.00155
Cl2 0.00032 -0.00287 -0.00095
Cl3 -0.00082 0.00072 -0.00145
Cl4 0.00046 -0.00006 -0.00004
Cl5 0.00162 0.00002 0.00172
Cl6 -0.00016 -0.00035 -0.00006
Cl7 0.00002 -0.00149 -0.00119
Cl8 0.00049 0.00198 0.00041
Cl9 0.00001 0.00032 0.00040
Cl10 -0.00192 0.00277 -0.00496
Cl11 -0.00101 0.00095 0.00030
Cl12 -0.02145 0.00083 0.00003
Cl13 0.04886 -0.00504 0.00008
Cl14 -0.00003 0.00081 -0.00006
Cl15 -0.00308 0.00400 0.00378
Cl16 0.00001 -0.00007 0.00005
Cl17 0.00006 -0.00092 0.00067
Cl18 -0.00050 -0.00097 -0.00001
Cl19 0.00126 -0.00066 -0.00047
Cl20 -0.00095 0.00089 0.00044
Cl21 0.00107 -0.00138 -0.00007
Cl22 0.00018 0.00029 0.00034
Cl23 -0.00054 -0.00115 -0.00056
Cl24 -0.00045 -0.00038 0.00017
As1 0.00083 -0.00062 0.00072
As2 0.00095 0.00050 -0.00006
As3 0.00033 0.00001 0.00028
As4 -0.00076 0.00005 0.00093
As5 -0.00031 0.00040 -0.00194
As6 0.00191 -0.00125 -0.00069
Ba1 -0.00521 0.00627 0.00378
Ba2 -0.00149 0.00070 -0.00091
Ba3 -0.00245 -0.00358 -0.00011
Ba4 0.00080 0.00046 -0.00028
Ba5 0.00018 -0.00048 -0.00097
Ba6 0.00003 0.00041 -0.00035
Ba7 0.00048 -0.00024 0.00039
Ba8 -0.00770 -0.00365 0.00802
Ba9 -0.00695 0.00254 -0.00739
Ba10 0.00003 0.00050 0.00033
Ba11 -0.00102 -0.00095 -0.00050
Ba12 -0.00107 0.00126 -0.00041

Cl13 moved by 0.00011 0.01500 0.00001
Be1 0.00025 0.00091 0.00011
Be2 -0.00169 0.00003 -0.00035
Mg1 -0.00064 -0.00110 -0.00246
Mg2 0.00129 -0.00040 -0.00047
Mg3 -0.00026 0.00073 -0.00110
Mg4 -0.00079 0.00101 -0.00007
Mg5 0.00082 -0.00020 -0.00002
Mg6 -0.00030 0.00019 -0.00043
Mg7 -0.00225 -0.00055 0.00187
Cl1 0.00070 -0.00127 0.00161
Cl2 -0.00054 -0.00020 -0.00028
Cl3 -0.00050 0.00037 -0.00151
Cl4 0.00047 0.00148 0.00016
Cl5 -0.00028 0.01052 -0.00245
Cl6 -0.00013 -0.00031 0.00000
Cl7 0.00104 0.00059 0.00010
Cl8 0.00056 0.00183 0.00043
Cl9 -0.00012 0.00061 0.00023
Cl10 -0.00080 0.00049 -0.00345
Cl11 -0.00119 0.00217 0.00054
Cl12 0.00096 -0.00426 0.00008
Cl13 0.00461 -0.04493 0.00521
Cl14 0.00012 0.00106 -0.00025
Cl15 -0.00347 0.00229 0.00499
Cl16 -0.00002 0.00005 0.00028
Cl17 0.00001 -0.00073 0.00047
Cl18 -0.00059 -0.00150 0.00030
Cl19 0.00002 -0.00149 0.00290
Cl20 0.00013 0.00151 -0.00088
Cl21 0.00014 0.00894 -0.00328
Cl22 0.00006 -0.00009 -0.00018
Cl23 -0.00002 0.00018 -0.00049
Cl24 -0.00045 -0.00026 0.00017
As1 0.00045 -0.00152 -0.00019
As2 0.00096 0.00074 0.00014
As3 0.00040 0.00042 0.00016
As4 -0.00050 -0.00024 0.00096
As5 -0.00016 0.00007 -0.00067
As6 0.00188 -0.00028 -0.00163
Ba1 -0.00428 0.01049 0.00383
Ba2 -0.00129 0.00150 -0.00111
Ba3 0.00386 0.00596 0.00391
Ba4 0.00080 0.00053 -0.00017
Ba5 -0.00060 -0.00205 0.00114
Ba6 -0.00013 -0.00035 -0.00086
Ba7 0.00050 -0.00048 0.00050
Ba8 0.00509 0.00799 -0.00490
Ba9 -0.00313 0.00539 -0.00325
Ba10 0.00015 -0.00419 -0.00063
Ba11 -0.00097 -0.00103 -0.00027
Ba12 -0.00018 -0.00062 0.00126

Cl13 moved by -0.00011 -0.01500 -0.00001
Be1 0.00008 0.00043 -0.00018
Be2 -0.00105 0.00004 -0.00054
Mg1 -0.00018 -0.00155 0.00127
Mg2 0.00054 -0.00090 -0.00042
Mg3 0.00032 -0.00005 -0.00108
Mg4 -0.00051 -0.00045 -0.00155
Mg5 0.00065 0.00053 -0.00022
Mg6 -0.00028 0.00098 -0.00046
Mg7 -0.00210 0.00064 0.00324
Cl1 0.00087 -0.00088 0.00150
Cl2 0.00034 -0.00442 -0.00118
Cl3 0.00060 0.00003 0.00074
Cl4 -0.00009 -0.00215 -0.00052
Cl5 0.00052 -0.00975 0.00515
Cl6 -0.00021 -0.00031 -0.00021
Cl7 0.00007 -0.00258 -0.00138
Cl8 0.00054 0.00219 0.00052
Cl9 0.00011 -0.00014 0.00033
Cl10 0.00145 0.00145 0.00233
Cl11 0.00063 -0.00220 -0.00080
Cl12 -0.00138 0.00381 -0.00017
Cl13 -0.00457 0.04477 -0.00443
Cl14 -0.00015 0.00028 -0.00015
Cl15 0.00294 0.00023 -0.00481
Cl16 0.00009 -0.00006 -0.00029
Cl17 0.00004 -0.00108 0.00070
Cl18 0.00081 0.00098 -0.00095
Cl19 -0.00025 0.00049 -0.00365
Cl20 -0.00073 -0.00025 0.00025
Cl21 -0.00050 -0.00907 0.00302
Cl22 -0.00034 0.00034 0.00128
Cl23 0.00041 -0.00188 0.00073
Cl24 -0.00045 -0.00057 0.00032
As1 0.00073 0.00005 0.00058
As2 0.00098 0.00029 -0.00027
As3 0.00040 -0.00031 0.00054
As4 -0.00063 0.00016 0.00132
As5 0.00006 0.00080 -0.00239
As6 0.00174 -0.00118 -0.00046
Ba1 0.00365 -0.00798 -0.00215
Ba2 -0.00178 -0.00078 -0.00055
Ba3 -0.00232 -0.00687 -0.00011
Ba4 0.00081 0.00026 -0.00018
Ba5 0.00084 0.00201 -0.00186
Ba6 0.00007 0.00077 0.00087
Ba7 0.00049 0.00010 0.00039
Ba8 -0.00402 -0.00644 0.00399
Ba9 0.00343 -0.00765 0.00455
Ba10 -0.00022 0.00495 0.00074
Ba11 -0.00090 -0.00044 -0.00106
Ba12 -0.00156 0.00335 -0.00237

Cl13 moved by 0.00085 0.00014 0.01498
Be1 0.00041 0.00090 -0.00023
Be2 -0.00105 0.00011 -0.00046
Mg1 -0.00056 -0.00178 -0.00213
Mg2 0.00093 -0.00079 -0.00143
Mg3 0.00007 0.00024 -0.00222
Mg4 -0.00046 -0.00017 -0.00281
Mg5 0.00058 0.00019 -0.00085
Mg6 -0.00029 0.00029 -0.00145
Mg7 -0.00207 0.00021 0.00237
Cl1 0.00093 -0.00115 0.00293
Cl2 -0.00050 -0.00179 -0.00127
Cl3 0.00107 -0.00086 0.00197
Cl4 0.00048 0.00016 -0.00070
Cl5 -0.00013 -0.00328 -0.00037
Cl6 -0.00026 -0.00015 0.00113
Cl7 0.00090 -0.00009 -0.00065
Cl8 0.00046 0.00214 0.00202
Cl9 -0.00012 0.00021 0.00101
Cl10 0.00435 -0.00223 0.00608
Cl11 -0.00086 0.00094 -0.00039
Cl12 0.00076 -0.00016 -0.00499
Cl13 -0.00295 0.00467 -0.04623
Cl14 0.00011 0.00062 0.00056
Cl15 -0.00436 0.00441 0.00362
Cl16 0.00013 0.00043 0.00175
Cl17 0.00004 -0.00088 0.00150
Cl18 0.00047 0.00045 0.00019
Cl19 -0.00025 0.00300 0.00759
Cl20 0.00049 -0.00003 -0.00249
Cl21 0.00003 -0.00241 -0.00205
Cl22 -0.00040 -0.00063 0.00187
Cl23 -0.00044 -0.00155 -0.00193
Cl24 -0.00059 -0.00038 0.00131
As1 0.00054 -0.00064 0.00172
As2 0.00117 0.00069 0.00080
As3 0.00024 -0.00006 0.00097
As4 -0.00063 -0.00032 0.00228
As5 -0.00010 0.00078 -0.00034
As6 0.00185 -0.00138 -0.00034
Ba1 -0.00145 0.00255 0.00753
Ba2 -0.00083 0.00051 -0.00426
Ba3 0.00371 0.00221 0.00898
Ba4 0.00068 0.00067 -0.00228
Ba5 0.00029 0.00084 -0.00052
Ba6 -0.00067 -0.00166 -0.00147
Ba7 0.00051 -0.00026 -0.00146
Ba8 -0.00720 -0.00297 0.01242
Ba9 0.00684 -0.00456 0.01314
Ba10 -0.00018 0.00095 0.00294
Ba11 -0.00086 -0.00042 -0.00305
Ba12 -0.00086 0.00244 -0.00028

Cl13 moved by -0.00085 -0.00014 -0.01498
Be1 -0.00008 0.00043 0.00017
Be2 -0.00169 -0.00004 -0.00043
Mg1 -0.00027 -0.00085 0.00094
Mg2 0.00090 -0.00049 0.00053
Mg3 -0.00001 0.00043 0.00004
Mg4 -0.00083 0.00073 0.00122
Mg5 0.00089 0.00014 0.00061
Mg6 -0.00029 0.00088 0.00056
Mg7 -0.00228 -0.00013 0.00273
Cl1 0.00065 -0.00100 0.00020
Cl2 0.00030 -0.00283 -0.00017
Cl3 -0.00095 0.00125 -0.00271
Cl4 -0.00011 -0.00082 0.00031
Cl5 0.00038 0.00437 0.00290
Cl6 -0.00009 -0.00047 -0.00134
Cl7 0.00022 -0.00190 -0.00062
Cl8 0.00064 0.00187 -0.00107
Cl9 0.00011 0.00026 -0.00045
Cl10 -0.00385 0.00430 -0.00737
Cl11 0.00032 -0.00099 0.00012
Cl12 -0.00116 -0.00029 0.00489
Cl13 0.00175 -0.00470 0.04683
Cl14 -0.00015 0.00073 -0.00097
Cl15 0.00388 -0.00194 -0.00342
Cl16 -0.00007 -0.00044 -0.00175
Cl17 0.00001 -0.00093 -0.00033
Cl18 -0.00024 -0.00095 -0.00085
Cl19 0.00003 -0.00386 -0.00812
Cl20 -0.00108 0.00127 0.00185
Cl21 -0.00042 0.00197 0.00192
Cl22 0.00012 0.00087 -0.00077
Cl23 0.00084 -0.00014 0.00220
Cl24 -0.00031 -0.00045 -0.00081
As1 0.00065 -0.00082 -0.00134
As2 0.00077 0.00034 -0.00092
As3 0.00056 0.00018 -0.00026
As4 -0.00050 0.00025 -0.00001
As5 0.00000 0.00008 -0.00272
As6 0.00176 -0.00007 -0.00175
Ba1 0.00113 -0.00040 -0.00610
Ba2 -0.00222 0.00020 0.00258
Ba3 -0.00202 -0.00296 -0.00500
Ba4 0.00093 0.00012 0.00192
Ba5 -0.00006 -0.00085 -0.00015
Ba6 0.00059 0.00205 0.00150
Ba7 0.00048 -0.00012 0.00235
Ba8 0.00861 0.00475 -0.01359
Ba9 -0.00609 0.00196 -0.01138
Ba10 0.00014 -0.00019 -0.00284
Ba11 -0.00101 -0.00105 0.00172
Ba12 -0.00090 0.00028 -0.00087

Cl14 moved by 0.01500 0.00000 0.00000
Be1 0.00041 0.00053 -0.00011
Be2 -0.00112 0.00015 -0.00056
Mg1 -0.00031 -0.00117 -0.00049
Mg2 0.00076 -0.00069 -0.00007
Mg3 0.00014 0.00050 -0.00072
Mg4 -0.00081 0.00031 -0.00081
Mg5 0.00041 0.00047 0.00073
Mg6 0.00025 0.00043 -0.00095
Mg7 -0.00180 -0.00013 0.00262
Cl1 0.00133 -0.00185 0.00092
Cl2 -0.00008 -0.00233 -0.00082
Cl3 -0.00138 -0.00009 -0.00001
Cl4 0.00085 -0.00108 0.00014
Cl5 0.00112 0.00112 0.00021
Cl6 -0.00135 -0.00074 -0.00026
Cl7 0.00048 -0.00097 -0.00062
Cl8 0.00031 0.00175 0.00015
Cl9 0.02075 0.00111 0.00029
Cl10 0.00035 0.00097 -0.00051
Cl11 -0.00168 -0.00017 -0.00025
Cl12 -0.00023 -0.00013 0.00007
Cl13 -0.00020 0.00009 0.00050
Cl14 -0.05158 -0.00088 0.00019
Cl15 -0.00030 0.00129 0.00003
Cl16 0.00071 -0.00039 -0.00064
Cl17 0.00263 0.00059 -0.00347
Cl18 -0.00016 0.00003 -0.00016
Cl19 0.00061 0.00047 0.00004
Cl20 -0.00063 0.00081 -0.00056
Cl21 -0.00020 -0.00026 0.00000
Cl22 0.00053 0.00032 0.00135
Cl23 0.00023 -0.00091 0.00018
Cl24 0.00166 0.00174 0.00293
As1 0.00046 -0.00083 0.00008
As2 0.00069 0.00055 -0.00069
As3 0.00033 0.00020 0.00123
As4 -0.00073 -0.00046 0.00148
As5 -0.00008 0.00042 -0.00155
As6 0.00159 -0.00065 -0.00119
Ba1 -0.00016 0.00122 0.00033
Ba2 -0.00158 0.00048 -0.00057
Ba3 0.00100 -0.00047 0.00223
Ba4 0.00082 0.00021 0.00002
Ba5 0.00692 0.00388 -0.00821
Ba6 0.00546 0.00602 0.00322
Ba7 0.00944 -0.00581 0.01026
Ba8 0.00048 0.00073 -0.00040
Ba9 0.00007 -0.00161 -0.00006
Ba10 -0.00006 0.00071 -0.00001
Ba11 0.00461 -0.00694 -0.00486
Ba12 -0.00092 0.00147 -0.00067

Cl14 moved by -0.01500 0.00000 0.00000
Be1 -0.00007 0.00080 0.00004
Be2 -0.00162 -0.00009 -0.00034
Mg1 -0.00051 -0.00147 -0.00070
Mg2 0.00107 -0.00060 -0.00082
Mg3 -0.00007 0.00018 -0.00146
Mg4 -0.00048 0.00025 -0.00079
Mg5 0.00106 -0.00014 -0.00097
Mg6 -0.00082 0.00074 0.00007
Mg7 -0.00255 0.00022 0.00249
Cl1 0.00024 -0.00029 0.00220
Cl2 -0.00013 -0.00229 -0.00063
Cl3 0.00149 0.00043 -0.00073
Cl4 -0.00047 0.00042 -0.00052
Cl5 -0.00086 -0.00005 0.00235
Cl6 0.00100 0.00017 0.00003
Cl7 0.00064 -0.00102 -0.00065
Cl8 0.00080 0.00227 0.00079
Cl9 -0.02089 -0.00065 0.00027
Cl10 0.00030 0.00099 -0.00062
Cl11 0.00114 0.00014 0.00003
Cl12 -0.00021 -0.00031 -0.00016
Cl13 -0.00022 -0.00018 0.00025
Cl14 0.05158 0.00225 -0.00085
Cl15 -0.00027 0.00123 0.00021
Cl16 -0.00064 0.00038 0.00063
Cl17 -0.00258 -0.00241 0.00469
Cl18 0.00040 -0.00054 -0.00049
Cl19 -0.00084 -0.00143 -0.00078
Cl20 0.00003 0.00043 -0.00007
Cl21 -0.00018 -0.00013 -0.00016
Cl22 -0.00081 -0.00007 -0.00025
Cl23 0.00017 -0.00077 0.00008
Cl24 -0.00255 -0.00254 -0.00240
As1 0.00073 -0.00063 0.00030
As2 0.00125 0.00048 0.00056
As3 0.00046 -0.00009 -0.00052
As4 -0.00040 0.00037 0.00079
As5 -0.00002 0.00044 -0.00152
As6 0.00202 -0.00081 -0.00090
Ba1 -0.00006 0.00079 0.00104
Ba2 -0.00147 0.00024 -0.00110
Ba3 0.00085 -0.00007 0.00184
Ba4 0.00078 0.00057 -0.00036
Ba5 -0.00648 -0.00372 0.00715
Ba6 -0.00570 -0.00592 -0.00336
Ba7 -0.00817 0.00520 -0.00894
Ba8 0.00047 0.00075 -0.00033
Ba9 0.00012 -0.00063 0.00120
Ba10 0.00001 0.00005 0.00011
Ba11 -0.00668 0.00579 0.00374
Ba12 -0.00083 0.00125 -0.00046

Cl14 moved by 0.00011 0.01500 0.00001
Be1 -0.00017 0.00063 0.00010
Be2 -0.00136 0.00010 -0.00030
Mg1 -0.00040 -0.00169 -0.00062
Mg2 0.00075 -0.00093 -0.00121
Mg3 0.00006 -0.00022 -0.00158
Mg4 -0.00053 -0.00010 -0.00071
Mg5 0.00093 0.00089 0.00048
Mg6 -0.00007 0.00095 -0.00208
Mg7 -0.00262 0.00057 0.00249
Cl1 0.00036 0.00077 0.00241
Cl2 -0.00009 -0.00255 -0.00071
Cl3 0.00067 0.01019 -0.00361
Cl4 0.00096 -0.00167 0.00046
Cl5 0.00075 0.00074 0.00014
Cl6 0.00014 0.00699 -0.00317
Cl7 0.00062 -0.00121 -0.00074
Cl8 0.00081 0.00335 0.00094
Cl9 -0.00084 -0.00380 0.00025
Cl10 0.00029 0.00117 -0.00064
Cl11 -0.00040 -0.00090 0.00349
Cl12 -0.00010 0.00015 -0.00007
Cl13 -0.00035 0.00035 0.00032
Cl14 -0.00165 -0.04608 0.00242
Cl15 -0.00032 0.00139 0.00009
Cl16 0.00031 0.00101 -0.00057
Cl17 0.00105 -0.00178 -0.00167
Cl18 -0.00020 0.00160 -0.00006
Cl19 0.00081 0.00173 0.00026
Cl20 -0.00050 0.00042 -0.00106
Cl21 -0.00026 -0.00018 0.00004
Cl22 -0.00063 0.00104 -0.00011
Cl23 0.00026 -0.00078 0.00043
Cl24 0.00170 0.00012 0.00434
As1 0.00070 -0.00024 0.00012
As2 0.00126 0.00019 0.00100
As3 0.00068 -0.00076 -0.00049
As4 -0.00049 0.00042 0.00055
As5 -0.00006 0.00077 -0.00120
As6 0.00190 -0.00086 -0.00119
Ba1 0.00002 0.00038 -0.00019
Ba2 -0.00177 -0.00416 -0.00148
Ba3 0.00096 -0.00047 0.00240
Ba4 0.00008 -0.00121 0.00161
Ba5 0.00370 0.00659 -0.00434
Ba6 0.00442 0.00967 0.00307
Ba7 -0.00443 0.00722 -0.00455
Ba8 0.00044 0.00041 -0.00036
Ba9 0.00075 -0.00313 0.00203
Ba10 -0.00031 0.00154 -0.00027
Ba11 -0.00704 0.00984 0.00406
Ba12 -0.00079 0.00150 -0.00052

Cl14 moved by -0.00011 -0.01500 -0.00001
Be1 0.00049 0.00070 -0.00017
Be2 -0.00138 -0.00003 -0.00060
Mg1 -0.00042 -0.00095 -0.00057
Mg2 0.00108 -0.00035 0.00031
Mg3 0.00000 0.00089 -0.00061
Mg4 -0.00076 0.00066 -0.00089
Mg5 0.00054 -0.00056 -0.00071
Mg6 -0.00051 0.00022 0.00120
Mg7 -0.00174 -0.00049 0.00262
Cl1 0.00121 -0.00292 0.00072
Cl2 -0.00012 -0.00207 -0.00074
Cl3 -0.00056 -0.00951 0.00274
Cl4 -0.00059 0.00103 -0.00083
Cl5 -0.00052 0.00032 0.00244
Cl6 -0.00050 -0.00781 0.00305
Cl7 0.00050 -0.00078 -0.00053
Cl8 0.00029 0.00065 0.00002
Cl9 0.00085 0.00427 0.00031
Cl10 0.00035 0.00080 -0.00049
Cl11 -0.00015 0.00088 -0.00375
Cl12 -0.00034 -0.00059 -0.00002
Cl13 -0.00007 -0.00044 0.00042
Cl14 0.00225 0.04737 -0.00291
Cl15 -0.00024 0.00114 0.00015
Cl16 -0.00025 -0.00101 0.00057
Cl17 -0.00099 -0.00001 0.00282
Cl18 0.00044 -0.00211 -0.00060
Cl19 -0.00105 -0.00271 -0.00101
Cl20 -0.00010 0.00082 0.00043
Cl21 -0.00013 -0.00020 -0.00020
Cl22 0.00034 -0.00082 0.00120
Cl23 0.00015 -0.00091 -0.00017
Cl24 -0.00257 -0.00095 -0.00380
As1 0.00049 -0.00123 0.00027
As2 0.00069 0.00084 -0.00113
As3 0.00012 0.00087 0.00119
As4 -0.00063 -0.00049 0.00172
As5 -0.00004 0.00009 -0.00186
As6 0.00171 -0.00059 -0.00090
Ba1 -0.00024 0.00162 0.00157
Ba2 -0.00131 0.00488 -0.00019
Ba3 0.00089 -0.00006 0.00167
Ba4 0.00154 0.00199 -0.00198
Ba5 -0.00336 -0.00659 0.00347
Ba6 -0.00492 -0.00978 -0.00336
Ba7 0.00554 -0.00764 0.00561
Ba8 0.00050 0.00107 -0.00037
Ba9 -0.00054 0.00090 -0.00086
Ba10 0.00026 -0.00078 0.00037
Ba11 0.00474 -0.01086 -0.00503
Ba12 -0.00096 0.00122 -0.00061

Cl14 moved by 0.00085 0.00014 0.01498
Be1 0.00051 0.00058 -0.00006
Be2 -0.00095 0.00037 -0.00058
Mg1 -0.00043 -0.00156 -0.00183
Mg2 0.00095 -0.00108 -0.00064
Mg3 0.00023 0.00049 -0.00100
Mg4 -0.00078 0.00017 -0.00160
Mg5 0.00045 -0.00031 -0.00192
Mg6 -0.00009 0.00001 -0.00171
Mg7 -0.00193 -0.00006 0.00121
Cl1 0.00048 -0.00007 0.00156
Cl2 0.00009 -0.00216 0.00048
Cl3 0.00011 -0.00315 -0.00227
Cl4 -0.00009 0.00027 0.00032
Cl5 -0.00092 -0.00053 0.00344
Cl6 -0.00057 -0.00262 -0.00187
Cl7 0.00058 -0.00082 0.00091
Cl8 0.00071 0.00223 0.00003
Cl9 0.00139 0.00024 -0.00453
Cl10 0.00025 0.00110 0.00038
Cl11 -0.00028 0.00370 0.00835
Cl12 -0.00008 -0.00023 0.00070
Cl13 -0.00035 -0.00008 0.00115
Cl14 -0.00285 0.00294 -0.04967
Cl15 -0.00029 0.00129 0.00118
Cl16 0.00073 -0.00082 -0.00214
Cl17 -0.00382 -0.00319 0.00618
Cl18 -0.00023 0.00037 -0.00084
Cl19 0.00058 0.00060 -0.00061
Cl20 -0.00008 -0.00010 0.00099
Cl21 -0.00010 -0.00003 0.00114
Cl22 -0.00084 -0.00037 -0.00152
Cl23 0.00010 -0.00051 0.00181
Cl24 0.00278 0.00233 0.00323
As1 0.00050 -0.00068 0.00074
As2 0.00109 0.00099 0.00096
As3 0.00002 0.00010 0.00243
As4 -0.00087 -0.00066 0.00183
As5 -0.00002 0.00065 -0.00071
As6 0.00159 -0.00098 -0.00001
Ba1 0.00053 -0.00085 -0.00087
Ba2 -0.00136 0.00090 0.00202
Ba3 0.00077 -0.00002 -0.00030
Ba4 0.00071 0.00153 0.00016
Ba5 -0.00500 -0.00268 0.00995
Ba6 0.00201 0.00244 0.00711
Ba7 0.01143 -0.00635 0.01665
Ba8 0.00041 0.00063 -0.00230
Ba9 -0.00004 -0.00035 0.00041
Ba10 -0.00067 0.00066 -0.00339
Ba11 -0.00544 0.00413 0.00786
Ba12 -0.00091 0.00154 -0.00283

Cl14 moved by -0.00085 -0.00014 -0.01498
Be1 -0.00018 0.00076 -0.00001
Be2 -0.00179 -0.00029 -0.00031
Mg1 -0.00040 -0.00108 0.00064
Mg2 0.00088 -0.00021 -0.00025
Mg3 -0.00016 0.00018 -0.00117
Mg4 -0.00051 0.00039 0.00001
Mg5 0.00102 0.00064 0.00168
Mg6 -0.00049 0.00115 0.00082
Mg7 -0.00242 0.00014 0.00390
Cl1 0.00110 -0.00208 0.00155
Cl2 -0.00029 -0.00246 -0.00194
Cl3 0.00000 0.00351 0.00155
Cl4 0.00047 -0.00094 -0.00069
Cl5 0.00117 0.00161 -0.00088
Cl6 0.00022 0.00203 0.00163
Cl7 0.00053 -0.00116 -0.00218
Cl8 0.00040 0.00179 0.00090
Cl9 -0.00137 0.00022 0.00510
Cl10 0.00040 0.00087 -0.00151
Cl11 -0.00026 -0.00386 -0.00886
Cl12 -0.00036 -0.00022 -0.00079
Cl13 -0.00007 0.00000 -0.00041
Cl14 0.00201 -0.00137 0.04915
Cl15 -0.00027 0.00123 -0.00095
Cl16 -0.00066 0.00081 0.00211
Cl17 0.00376 0.00131 -0.00490
Cl18 0.00046 -0.00087 0.00019
Cl19 -0.00081 -0.00156 -0.00012
Cl20 -0.00052 0.00135 -0.00162
Cl21 -0.00028 -0.00036 -0.00130
Cl22 0.00057 0.00061 0.00262
Cl23 0.00030 -0.00118 -0.00156
Cl24 -0.00360 -0.00310 -0.00270
As1 0.00069 -0.00078 -0.00036
As2 0.00085 0.00005 -0.00109
As3 0.00078 0.00001 -0.00172
As4 -0.00026 0.00057 0.00044
As5 -0.00008 0.00021 -0.00235
As6 0.00202 -0.00047 -0.00208
Ba1 -0.00077 0.00288 0.00224
Ba2 -0.00169 -0.00019 -0.00368
Ba3 0.00108 -0.00052 0.00437
Ba4 0.00089 -0.00074 -0.00049
Ba5 0.00567 0.00295 -0.01110
Ba6 -0.00221 -0.00223 -0.00715
Ba7 -0.00981 0.00556 -0.01512
Ba8 0.00053 0.00086 0.00157
Ba9 0.00024 -0.00190 0.00072
Ba10 0.00063 0.00009 0.00349
Ba11 0.00340 -0.00539 -0.00912
Ba12 -0.00084 0.00118 0.00170

Cl15 moved by 0.01500 0.00000 0.00000
Be1 0.00118 0.00147 0.00053
Be2 -0.00117 0.00011 -0.00056
Mg1 0.00467 -0.00181 -0.00806
Mg2 -0.00104 -0.00094 -0.00077
Mg3 0.00154 -0.00070 -0.00089
Mg4 -0.00156 -0.00066 -0.00097
Mg5 0.00050 0.00018 -0.00017
Mg6 0.00064 0.00162 -0.00003
Mg7 -0.00134 0.00025 0.00316
Cl1 0.00121 -0.00069 0.00081
Cl2 0.00295 0.00263 -0.00081
Cl3 0.00003 0.00022 -0.00035
Cl4 0.00021 -0.00033 -0.00021
Cl5 0.00074 0.00057 0.00113
Cl6 -0.00024 -0.00031 0.00000
Cl7 0.00220 -0.00724 -0.00168
Cl8 0.00039 0.00214 0.00054
Cl9 0.00003 0.00019 0.00029
Cl10 0.00084 0.00151 -0.00066
Cl11 -0.00026 -0.00012 -0.00018
Cl12 0.00125 0.00346 0.00431
Cl13 0.00259 -0.00323 -0.00384
Cl14 -0.00003 0.00063 -0.00021
Cl15 -0.01719 0.00552 0.00696
Cl16 0.00016 0.00000 0.00011
Cl17 0.00010 -0.00093 0.00065
Cl18 0.00012 -0.00016 -0.00013
Cl19 -0.00013 -0.00053 -0.00059
Cl20 -0.00021 0.00014 0.00078
Cl21 -0.00025 -0.00001 -0.00001
Cl22 -0.00014 0.00011 0.00050
Cl23 -0.00005 -0.00123 -0.00001
Cl24 -0.00057 -0.00066 0.00001
As1 -0.00063 -0.00299 0.00320
As2 0.00091 0.00054 0.00072
As3 0.00042 -0.00027 0.00035
As4 -0.00128 0.00022 0.00108
As5 0.00309 0.00048 -0.00575
As6 0.00165 -0.00109 -0.00115
Ba1 -0.00098 0.00106 0.00079
Ba2 -0.00153 0.00022 -0.00075
Ba3 -0.00209 -0.00046 0.00229
Ba4 0.00060 0.00020 -0.00045
Ba5 -0.00010 0.00008 -0.00041
Ba6 0.00004 0.00024 -0.00001
Ba7 0.00050 -0.00004 0.00044
Ba8 0.00299 0.00110 0.00010
Ba9 0.00103 -0.00123 0.00091
Ba10 0.00093 0.00016 0.00041
Ba11 -0.00104 -0.00057 -0.00073
Ba12 -0.00169 0.00115 -0.00070

Cl15 moved by -0.01500 0.00000 0.00000
Be1 -0.00083 -0.00012 -0.00060
Be2 -0.00157 -0.00004 -0.00034
Mg1 -0.00562 -0.00082 0.00717
Mg2 0.00286 -0.00036 -0.00013
Mg3 -0.00146 0.00137 -0.00129
Mg4 0.00025 0.00121 -0.00061
Mg5 0.00096 0.00015 -0.00006
Mg6 -0.00121 -0.00044 -0.00085
Mg7 -0.00301 -0.00017 0.00196
Cl1 0.00037 -0.00146 0.00231
Cl2 -0.00318 -0.00737 -0.00066
Cl3 0.00007 0.00018 -0.00040
Cl4 0.00017 -0.00034 -0.00016
Cl5 -0.00049 0.00048 0.00148
Cl6 -0.00011 -0.00030 -0.00020
Cl7 -0.00111 0.00520 0.00039
Cl8 0.00072 0.00187 0.00041
Cl9 -0.00004 0.00028 0.00028
Cl10 -0.00019 0.00047 -0.00049
Cl11 -0.00028 0.00007 -0.00009
Cl12 -0.00170 -0.00386 -0.00436
Cl13 -0.00302 0.00322 0.00467
Cl14 0.00000 0.00071 -0.00019
Cl15 0.01622 -0.00276 -0.00731
Cl16 -0.00009 -0.00001 -0.00011
Cl17 -0.00005 -0.00088 0.00052
Cl18 0.00011 -0.00035 -0.00052
Cl19 -0.00010 -0.00043 -0.00014
Cl20 -0.00040 0.00109 -0.00139
Cl21 -0.00012 -0.00038 -0.00016
Cl22 -0.00014 0.00013 0.00060
Cl23 0.00045 -0.00046 0.00026
Cl24 -0.00033 -0.00018 0.00049
As1 0.00184 0.00149 -0.00277
As2 0.00104 0.00050 -0.00083
As3 0.00038 0.00038 0.00036
As4 0.00014 -0.00030 0.00119
As5 -0.00319 0.00038 0.00263
As6 0.00197 -0.00038 -0.00095
Ba1 0.00076 0.00094 0.00059
Ba2 -0.00153 0.00049 -0.00093
Ba3 0.00452 -0.00013 0.00187
Ba4 0.00101 0.00059 0.00009
Ba5 0.00033 -0.00010 -0.00031
Ba6 -0.00011 0.00016 0.00002
Ba7 0.00049 -0.00034 0.00044
Ba8 -0.00206 0.00031 -0.00079
Ba9 -0.00083 -0.00102 0.00023
Ba10 -0.00099 0.00061 -0.00030
Ba11 -0.00083 -0.00089 -0.00061
Ba12 -0.00006 0.00157 -0.00042

Cl15 moved by 0.00011 0.01500 0.00001
Be1 -0.00051 -0.00060 -0.00014
Be2 -0.00175 -0.00039 -0.00044
Mg1 -0.00047 0.00280 0.00394
Mg2 0.00122 0.00078 -0.00037
Mg3 -0.00101 0.00101 -0.00087
Mg4 0.00006 0.00093 -0.00010
Mg5 0.00087 -0.00076 -0.00001
Mg6 0.00032 0.00071 -0.00048
Mg7 -0.00256 -0.00163 0.00011
Cl1 0.00064 -0.00147 0.00152
Cl2 0.00400 0.00410 -0.00059
Cl3 0.00006 -0.00003 -0.00038
Cl4 0.00036 0.00018 -0.00018
Cl5 0.00030 0.00033 0.00038
Cl6 -0.00007 -0.00017 -0.00017
Cl7 -0.00504 0.01103 0.00154
Cl8 0.00065 0.00167 0.00029
Cl9 -0.00005 0.00038 0.00029
Cl10 0.00069 0.00122 -0.00116
Cl11 -0.00043 0.00047 -0.00017
Cl12 0.00305 0.00215 0.00513
Cl13 -0.00297 0.00099 0.00369
Cl14 0.00001 0.00080 -0.00017
Cl15 0.00376 -0.05002 -0.01027
Cl16 -0.00013 0.00014 -0.00012
Cl17 0.00002 -0.00033 0.00063
Cl18 0.00003 -0.00022 0.00007
Cl19 -0.00002 -0.00049 -0.00007
Cl20 -0.00085 0.00062 -0.00208
Cl21 -0.00149 0.00203 0.00062
Cl22 -0.00013 -0.00011 0.00059
Cl23 0.00123 0.00128 0.00043
Cl24 -0.00061 -0.00045 0.00040
As1 -0.00039 0.00095 -0.00476
As2 0.00112 0.00067 0.00199
As3 0.00043 0.00066 0.00085
As4 -0.00027 0.00022 0.00105
As5 -0.00062 -0.00103 -0.00117
As6 0.00165 0.00084 -0.00127
Ba1 -0.00018 -0.00012 -0.00008
Ba2 -0.00155 0.00067 -0.00100
Ba3 0.00073 0.00446 0.00341
Ba4 0.00086 0.00019 0.00014
Ba5 0.00019 -0.00032 0.00016
Ba6 -0.00004 -0.00024 -0.00007
Ba7 0.00049 -0.00063 0.00030
Ba8 -0.00008 0.02148 -0.00217
Ba9 0.00017 0.00043 0.00009
Ba10 -0.00029 -0.00279 0.00230
Ba11 -0.00102 -0.00055 -0.00119
Ba12 -0.00038 -0.00185 -0.00046

Cl15 moved by -0.00011 -0.01500 -0.00001
Be1 0.00084 0.00195 0.00008
Be2 -0.00100 0.00047 -0.00045
Mg1 -0.00039 -0.00532 -0.00483
Mg2 0.00063 -0.00206 -0.00053
Mg3 0.00106 -0.00033 -0.00132
Mg4 -0.00135 -0.00035 -0.00148
Mg5 0.00060 0.00107 -0.00022
Mg6 -0.00090 0.00045 -0.00041
Mg7 -0.00178 0.00170 0.00501
Cl1 0.00093 -0.00068 0.00161
Cl2 -0.00433 -0.00885 -0.00088
Cl3 0.00005 0.00043 -0.00038
Cl4 0.00002 -0.00083 -0.00019
Cl5 -0.00006 0.00074 0.00219
Cl6 -0.00027 -0.00044 -0.00004
Cl7 0.00637 -0.01337 -0.00287
Cl8 0.00045 0.00234 0.00066
Cl9 0.00005 0.00008 0.00027
Cl10 -0.00004 0.00074 0.00002
Cl11 -0.00012 -0.00051 -0.00008
Cl12 -0.00343 -0.00258 -0.00513
Cl13 0.00251 -0.00107 -0.00290
Cl14 -0.00005 0.00055 -0.00023
Cl15 -0.00426 0.05130 0.01006
Cl16 0.00019 -0.00015 0.00012
Cl17 0.00003 -0.00148 0.00053
Cl18 0.00020 -0.00029 -0.00072
Cl19 -0.00021 -0.00048 -0.00067
Cl20 0.00026 0.00063 0.00144
Cl21 0.00108 -0.00239 -0.00076
Cl22 -0.00015 0.00035 0.00051
Cl23 -0.00081 -0.00295 -0.00016
Cl24 -0.00029 -0.00037 0.00010
As1 0.00157 -0.00245 0.00512
As2 0.00082 0.00037 -0.00211
As3 0.00038 -0.00054 -0.00016
As4 -0.00086 -0.00031 0.00122
As5 0.00049 0.00189 -0.00186
As6 0.00197 -0.00229 -0.00084
Ba1 -0.00005 0.00214 0.00144
Ba2 -0.00152 0.00005 -0.00067
Ba3 0.00112 -0.00500 0.00070
Ba4 0.00075 0.00060 -0.00050
Ba5 0.00004 0.00028 -0.00086
Ba6 -0.00004 0.00065 0.00008
Ba7 0.00050 0.00025 0.00058
Ba8 0.00095 -0.01846 0.00146
Ba9 0.00004 -0.00266 0.00106
Ba10 0.00024 0.00352 -0.00221
Ba11 -0.00084 -0.00092 -0.00014
Ba12 -0.00138 0.00456 -0.00065

Cl15 moved by 0.00085 0.00014 0.01498
Be1 0.00187 0.00302 0.00062
Be2 -0.00160 0.00044 -0.00029
Mg1 -0.00668 0.00485 0.07130
Mg2 0.00116 -0.00080 -0.00150
Mg3 0.00050 0.00045 -0.00257
Mg4 -0.00186 0.00158 0.00133
Mg5 0.00027 -0.00080 -0.00008
Mg6 0.00008 -0.00020 -0.00129
Mg7 -0.00142 -0.00038 0.00472
Cl1 0.00086 -0.00123 0.00312
Cl2 0.00000 -0.00324 -0.00304
Cl3 0.00006 0.00017 0.00097
Cl4 0.00042 -0.00039 0.00034
Cl5 -0.00053 -0.00048 0.00289
Cl6 -0.00036 -0.00035 0.00104
Cl7 -0.00026 -0.00094 -0.00379
Cl8 0.00041 0.00208 0.00158
Cl9 0.00012 0.00017 0.00137
Cl10 0.00072 0.00095 -0.00257
Cl11 -0.00048 -0.00016 0.00040
Cl12 0.00446 0.00704 0.00618
Cl13 -0.00380 0.00475 0.00385
Cl14 -0.00011 0.00064 0.00087
Cl15 0.00556 -0.00893 -0.09811
Cl16 0.00032 -0.00003 0.00127
Cl17 0.00013 -0.00063 0.00126
Cl18 0.00022 0.00002 0.00099
Cl19 -0.00021 -0.00020 0.00081
Cl20 0.00122 -0.00124 0.00300
Cl21 -0.00034 0.00013 -0.00104
Cl22 -0.00014 0.00008 0.00189
Cl23 0.00041 -0.00044 -0.00086
Cl24 -0.00066 -0.00014 0.00117
As1 0.00123 -0.00751 0.00594
As2 0.00096 0.00220 0.00194
As3 0.00015 0.00036 -0.00021
As4 -0.00089 -0.00086 0.00138
As5 -0.00350 0.00035 0.00070
As6 0.00193 -0.00149 -0.00267
Ba1 -0.00039 -0.00126 0.00002
Ba2 -0.00159 0.00025 -0.00330
Ba3 0.00072 0.00123 0.00687
Ba4 0.00083 0.00084 -0.00175
Ba5 -0.00006 0.00071 -0.00301
Ba6 0.00002 0.00000 -0.00197
Ba7 0.00046 -0.00011 -0.00106
Ba8 0.00099 -0.00310 0.00575
Ba9 0.00047 -0.00151 -0.00381
Ba10 0.00017 0.00339 0.00066
Ba11 -0.00095 -0.00083 -0.00320
Ba12 -0.00088 0.00156 0.00194

Cl15 moved by -0.00085 -0.00014 -0.01498
Be1 -0.00155 -0.00169 -0.00069
Be2 -0.00114 -0.00037 -0.00060
Mg1 0.00651 -0.00819 -0.07797
Mg2 0.00068 -0.00049 0.00060
Mg3 -0.00044 0.00022 0.00039
Mg4 0.00057 -0.00102 -0.00294
Mg5 0.00120 0.00114 -0.00017
Mg6 -0.00066 0.00136 0.00040
Mg7 -0.00293 0.00047 0.00038
Cl1 0.00072 -0.00092 0.00001
Cl2 -0.00020 -0.00135 0.00159
Cl3 0.00004 0.00022 -0.00173
Cl4 -0.00004 -0.00027 -0.00072
Cl5 0.00075 0.00153 -0.00029
Cl6 0.00002 -0.00027 -0.00125
Cl7 0.00136 -0.00099 0.00253
Cl8 0.00069 0.00193 -0.00062
Cl9 -0.00012 0.00029 -0.00080
Cl10 -0.00008 0.00101 0.00145
Cl11 -0.00006 0.00011 -0.00067
Cl12 -0.00476 -0.00731 -0.00616
Cl13 0.00330 -0.00475 -0.00309
Cl14 0.00007 0.00070 -0.00127
Cl15 -0.00685 0.01191 0.10366
Cl16 -0.00025 0.00002 -0.00128
Cl17 -0.00008 -0.00118 -0.00009
Cl18 0.00002 -0.00052 -0.00164
Cl19 -0.00002 -0.00076 -0.00155
Cl20 -0.00176 0.00244 -0.00356
Cl21 -0.00003 -0.00053 0.00087
Cl22 -0.00014 0.00016 -0.00079
Cl23 -0.00002 -0.00126 0.00110
Cl24 -0.00023 -0.00069 -0.00067
As1 -0.00006 0.00614 -0.00564
As2 0.00098 -0.00118 -0.00208
As3 0.00065 -0.00025 0.00092
As4 -0.00024 0.00078 0.00090
As5 0.00342 0.00053 -0.00377
As6 0.00169 0.00003 0.00059
Ba1 0.00015 0.00326 0.00137
Ba2 -0.00147 0.00047 0.00162
Ba3 0.00114 -0.00179 -0.00274
Ba4 0.00078 -0.00005 0.00139
Ba5 0.00029 -0.00073 0.00230
Ba6 -0.00009 0.00041 0.00199
Ba7 0.00053 -0.00026 0.00194
Ba8 -0.00004 0.00451 -0.00643
Ba9 -0.00026 -0.00075 0.00493
Ba10 -0.00021 -0.00260 -0.00053
Ba11 -0.00092 -0.00064 0.00186
Ba12 -0.00087 0.00116 -0.00308

Cl16 moved by 0.01500 0.00000 0.00000
Be1 -0.00073 0.00043 -0.00026
Be2 -0.00177 0.00014 -0.00041
Mg1 -0.00071 -0.00086 -0.00053
Mg2 0.00108 -0.00035 -0.00025
Mg3 -0.00039 0.00027 -0.00078
Mg4 -0.00005 0.00016 -0.00083
Mg5 0.00129 0.00002 -0.00088
Mg6 -0.00046 0.00085 -0.00005
Mg7 -0.00246 0.00004 0.00265
Cl1 0.00013 -0.00183 0.00137
Cl2 -0.00015 -0.00232 -0.00077
Cl3 0.00115 0.00148 0.00031
Cl4 -0.00018 -0.00008 -0.00041
Cl5 0.00013 0.00064 0.00144
Cl6 0.02079 0.00011 -0.00092
Cl7 0.00063 -0.00101 -0.00077
Cl8 0.00113 0.00174 -0.00032
Cl9 -0.00107 0.00039 0.00051
Cl10 0.00020 0.00105 -0.00065
Cl11 0.00094 0.00080 -0.00136
Cl12 -0.00025 -0.00028 0.00009
Cl13 -0.00018 -0.00010 0.00047
Cl14 0.00066 0.00095 0.00046
Cl15 -0.00015 0.00110 0.00040
Cl16 -0.05980 -0.00570 -0.00746
Cl17 0.00110 0.00204 0.00286
Cl18 0.00080 -0.00107 0.00015
Cl19 -0.00187 -0.00073 -0.00080
Cl20 -0.00031 0.00077 -0.00015
Cl21 -0.00026 -0.00019 -0.00014
Cl22 -0.00057 0.00060 0.00082
Cl23 0.00024 -0.00086 0.00004
Cl24 -0.00071 -0.00135 0.00003
As1 0.00114 -0.00183 0.00170
As2 0.00105 0.00051 -0.00008
As3 0.00030 0.00004 -0.00059
As4 0.00032 0.00011 -0.00012
As5 -0.00001 0.00038 -0.00165
As6 0.00234 -0.00062 -0.00077
Ba1 -0.00015 0.00138 0.00045
Ba2 0.00529 0.01042 0.00237
Ba3 0.00092 -0.00024 0.00193
Ba4 0.01483 -0.00300 0.01836
Ba5 0.00012 -0.00069 -0.00101
Ba6 0.00881 0.00510 -0.00957
Ba7 0.00815 -0.00849 -0.00429
Ba8 0.00041 0.00064 -0.00055
Ba9 0.00002 -0.00094 0.00002
Ba10 0.00008 0.00013 0.00027
Ba11 -0.00101 -0.00103 -0.00001
Ba12 -0.00082 0.00128 -0.00033

Cl16 moved by -0.01500 0.00000 0.00000
Be1 0.00105 0.00091 0.00019
Be2 -0.00098 -0.00006 -0.00048
Mg1 -0.00012 -0.00178 -0.00065
Mg2 0.00075 -0.00094 -0.00063
Mg3 0.00044 0.00041 -0.00140
Mg4 -0.00124 0.00040 -0.00077
Mg5 0.00018 0.00031 0.00064
Mg6 -0.00012 0.00032 -0.00084
Mg7 -0.00189 0.00004 0.00245
Cl1 0.00144 -0.00030 0.00172
Cl2 -0.00005 -0.00230 -0.00068
Cl3 -0.00105 -0.00109 -0.00108
Cl4 0.00055 -0.00057 0.00004
Cl5 0.00012 0.00042 0.00114
Cl6 -0.02143 -0.00071 0.00077
Cl7 0.00049 -0.00097 -0.00051
Cl8 -0.00003 0.00227 0.00127
Cl9 0.00106 0.00003 0.00006
Cl10 0.00044 0.00092 -0.00047
Cl11 -0.00147 -0.00084 0.00109
Cl12 -0.00019 -0.00017 -0.00018
Cl13 -0.00024 0.00001 0.00027
Cl14 -0.00069 0.00040 -0.00086
Cl15 -0.00041 0.00142 -0.00016
Cl16 0.05987 0.00563 0.00704
Cl17 -0.00106 -0.00383 -0.00167
Cl18 -0.00057 0.00056 -0.00081
Cl19 0.00163 -0.00020 0.00012
Cl20 -0.00029 0.00047 -0.00048
Cl21 -0.00013 -0.00020 -0.00003
Cl22 0.00030 -0.00037 0.00027
Cl23 0.00016 -0.00083 0.00021
Cl24 -0.00018 0.00053 0.00047
As1 0.00006 0.00035 -0.00131
As2 0.00090 0.00052 -0.00005
As3 0.00050 0.00007 0.00130
As4 -0.00144 -0.00018 0.00239
As5 -0.00009 0.00048 -0.00142
As6 0.00127 -0.00083 -0.00132
Ba1 -0.00009 0.00064 0.00092
Ba2 -0.00850 -0.01011 -0.00418
Ba3 0.00094 -0.00030 0.00214
Ba4 -0.01291 0.00364 -0.01806
Ba5 0.00010 0.00066 0.00031
Ba6 -0.00858 -0.00447 0.00916
Ba7 -0.00732 0.00845 0.00537
Ba8 0.00053 0.00084 -0.00019
Ba9 0.00020 -0.00130 0.00113
Ba10 -0.00013 0.00063 -0.00016
Ba11 -0.00085 -0.00044 -0.00132
Ba12 -0.00093 0.00144 -0.00080

Cl16 moved by 0.00011 0.01500 0.00001
Be1 0.00008 0.00088 0.00000
Be2 -0.00117 0.00094 -0.00067
Mg1 -0.00054 -0.00173 -0.00075
Mg2 0.00140 -0.00150 0.00151
Mg3 0.00005 0.00051 0.00010
Mg4 -0.00085 0.00028 -0.00070
Mg5 0.00072 -0.00021 -0.00199
Mg6 -0.00026 -0.00022 -0.00078
Mg7 -0.00167 -0.00001 0.00238
Cl1 -0.00024 0.00315 -0.00244
Cl2 -0.00012 -0.00219 -0.00070
Cl3 0.00160 0.00308 0.00065
Cl4 -0.00005 -0.00045 -0.00092
Cl5 0.00024 0.00094 0.00129
Cl6 -0.00050 -0.00411 -0.00008
Cl7 0.00052 -0.00085 -0.00043
Cl8 0.00079 0.00233 -0.00071
Cl9 0.00090 0.00784 -0.00204
Cl10 0.00034 0.00087 -0.00057
Cl11 0.00048 0.00036 -0.00137
Cl12 -0.00028 -0.00024 0.00019
Cl13 -0.00014 0.00001 0.00080
Cl14 -0.00040 0.00168 -0.00100
Cl15 -0.00027 0.00141 0.00009
Cl16 -0.00554 -0.05200 -0.00500
Cl17 0.00275 0.00227 0.00508
Cl18 0.00093 -0.00166 0.00048
Cl19 -0.00041 -0.00058 0.00562
Cl20 -0.00044 0.00105 -0.00030
Cl21 -0.00016 -0.00044 -0.00005
Cl22 -0.00066 0.00220 0.00095
Cl23 0.00022 -0.00108 0.00014
Cl24 -0.00011 0.00154 0.00060
As1 0.00036 -0.00056 -0.00047
As2 0.00090 0.00153 0.00016
As3 0.00029 -0.00001 0.00212
As4 -0.00037 -0.00106 0.00079
As5 0.00019 0.00070 -0.00191
As6 0.00194 -0.00146 -0.00092
Ba1 -0.00044 0.00243 0.00015
Ba2 0.00750 0.01592 0.00345
Ba3 0.00092 -0.00061 0.00198
Ba4 -0.00319 0.00441 -0.00594
Ba5 0.00074 -0.00230 0.00084
Ba6 0.00437 0.00641 -0.00430
Ba7 -0.00904 0.01432 0.00682
Ba8 0.00051 0.00107 -0.00046
Ba9 0.00031 -0.00188 -0.00052
Ba10 0.00002 0.00008 0.00049
Ba11 -0.00126 -0.00473 -0.00091
Ba12 -0.00095 0.00164 -0.00075

Cl16 moved by -0.00011 -0.01500 -0.00001
Be1 0.00024 0.00047 -0.00007
Be2 -0.00157 -0.00085 -0.00022
Mg1 -0.00028 -0.00092 -0.00043
Mg2 0.00043 0.00020 -0.00243
Mg3 0.00002 0.00015 -0.00229
Mg4 -0.00045 0.00027 -0.00089
Mg5 0.00075 0.00054 0.00175
Mg6 -0.00032 0.00139 -0.00012
Mg7 -0.00267 0.00010 0.00273
Cl1 0.00184 -0.00540 0.00566
Cl2 -0.00008 -0.00243 -0.00075
Cl3 -0.00152 -0.00272 -0.00144
Cl4 0.00043 -0.00022 0.00055
Cl5 0.00000 0.00012 0.00127
Cl6 0.00018 0.00349 -0.00014
Cl7 0.00060 -0.00113 -0.00084
Cl8 0.00031 0.00169 0.00168
Cl9 -0.00089 -0.00717 0.00253
Cl10 0.00030 0.00110 -0.00057
Cl11 -0.00104 -0.00042 0.00111
Cl12 -0.00015 -0.00020 -0.00028
Cl13 -0.00028 -0.00010 -0.00006
Cl14 0.00036 -0.00035 0.00059
Cl15 -0.00029 0.00112 0.00014
Cl16 0.00669 0.05188 0.00508
Cl17 -0.00264 -0.00402 -0.00384
Cl18 -0.00071 0.00117 -0.00114
Cl19 0.00018 -0.00034 -0.00639
Cl20 -0.00016 0.00019 -0.00034
Cl21 -0.00022 0.00005 -0.00011
Cl22 0.00038 -0.00195 0.00014
Cl23 0.00018 -0.00061 0.00012
Cl24 -0.00079 -0.00237 -0.00010
As1 0.00083 -0.00089 0.00082
As2 0.00105 -0.00050 -0.00028
As3 0.00051 0.00011 -0.00140
As4 -0.00075 0.00098 0.00147
As5 -0.00029 0.00017 -0.00115
As6 0.00168 -0.00001 -0.00118
Ba1 0.00021 -0.00042 0.00122
Ba2 -0.01123 -0.01603 -0.00546
Ba3 0.00094 0.00007 0.00209
Ba4 0.00475 -0.00357 0.00557
Ba5 -0.00051 0.00229 -0.00151
Ba6 -0.00432 -0.00599 0.00415
Ba7 0.00946 -0.01403 -0.00549
Ba8 0.00043 0.00041 -0.00026
Ba9 -0.00010 -0.00038 0.00168
Ba10 -0.00007 0.00068 -0.00039
Ba11 -0.00062 0.00326 -0.00043
Ba12 -0.00081 0.00108 -0.00038

Cl16 moved by 0.00085 0.00014 0.01498
Be1 0.00116 0.00012 -0.00021
Be2 -0.00126 -0.00116 -0.00058
Mg1 -0.00067 -0.00056 -0.00158
Mg2 0.00115 -0.00016 -0.00015
Mg3 0.00001 0.00156 -0.00021
Mg4 -0.00054 0.00075 -0.00202
Mg5 0.00089 -0.00032 -0.00051
Mg6 -0.00034 0.00037 0.00029
Mg7 -0.00227 -0.00050 0.00168
Cl1 0.00070 -0.00344 0.00109
Cl2 0.00000 -0.00213 0.00017
Cl3 0.00079 0.00127 -0.00060
Cl4 0.00040 -0.00118 0.00092
Cl5 0.00024 0.00057 0.00203
Cl6 0.00133 -0.00029 -0.00500
Cl7 0.00062 -0.00081 0.00047
Cl8 0.00114 0.00143 -0.00144
Cl9 -0.00005 -0.00280 -0.00134
Cl10 0.00026 0.00094 0.00070
Cl11 -0.00140 -0.00135 0.00200
Cl12 -0.00013 -0.00010 0.00122
Cl13 -0.00026 0.00024 0.00213
Cl14 -0.00062 0.00013 -0.00225
Cl15 -0.00016 0.00113 0.00140
Cl16 -0.01143 -0.00566 -0.06344
Cl17 0.00208 0.00275 0.00177
Cl18 -0.00013 0.00032 -0.00001
Cl19 -0.00088 0.00543 0.01186
Cl20 -0.00045 0.00064 0.00053
Cl21 -0.00031 -0.00022 0.00125
Cl22 -0.00047 0.00074 -0.00008
Cl23 0.00031 -0.00087 0.00152
Cl24 -0.00019 0.00002 -0.00083
As1 0.00052 -0.00236 0.00245
As2 0.00097 0.00065 -0.00018
As3 0.00051 0.00065 0.00066
As4 -0.00214 -0.00004 0.00404
As5 -0.00009 0.00004 -0.00122
As6 0.00121 0.00024 0.00006
Ba1 -0.00095 0.00142 -0.00290
Ba2 0.00106 0.00426 0.00466
Ba3 0.00077 -0.00049 -0.00004
Ba4 0.02095 -0.00506 0.02853
Ba5 -0.00010 0.00072 -0.00030
Ba6 -0.00671 -0.00269 0.01034
Ba7 -0.00509 0.00673 0.00956
Ba8 0.00050 0.00071 -0.00295
Ba9 0.00094 -0.00305 -0.00109
Ba10 -0.00006 0.00073 -0.00235
Ba11 -0.00087 -0.00057 0.00262
Ba12 -0.00090 0.00125 -0.00269

Cl16 moved by -0.00085 -0.00014 -0.01498
Be1 -0.00083 0.00121 0.00013
Be2 -0.00149 0.00122 -0.00032
Mg1 -0.00016 -0.00208 0.00039
Mg2 0.00069 -0.00112 -0.00073
Mg3 0.00005 -0.00087 -0.00195
Mg4 -0.00075 -0.00018 0.00042
Mg5 0.00058 0.00064 0.00028
Mg6 -0.00024 0.00080 -0.00117
Mg7 -0.00208 0.00058 0.00343
Cl1 0.00087 0.00128 0.00200
Cl2 -0.00021 -0.00249 -0.00163
Cl3 -0.00067 -0.00086 -0.00015
Cl4 -0.00002 0.00053 -0.00129
Cl5 0.00000 0.00049 0.00055
Cl6 -0.00162 -0.00034 0.00477
Cl7 0.00050 -0.00118 -0.00175
Cl8 -0.00003 0.00258 0.00237
Cl9 0.00005 0.00325 0.00193
Cl10 0.00038 0.00103 -0.00182
Cl11 0.00086 0.00131 -0.00228
Cl12 -0.00030 -0.00034 -0.00130
Cl13 -0.00016 -0.00032 -0.00139
Cl14 0.00058 0.00121 0.00185
Cl15 -0.00040 0.00139 -0.00117
Cl16 0.00998 0.00585 0.06282
Cl17 -0.00199 -0.00451 -0.00061
Cl18 0.00037 -0.00083 -0.00063
Cl19 0.00070 -0.00659 -0.01297
Cl20 -0.00015 0.00061 -0.00116
Cl21 -0.00008 -0.00017 -0.00141
Cl22 0.00018 -0.00050 0.00118
Cl23 0.00010 -0.00082 -0.00126
Cl24 -0.00071 -0.00085 0.00132
As1 0.00067 0.00087 -0.00205
As2 0.00098 0.00038 0.00004
As3 0.00030 -0.00053 0.00003
As4 0.00099 -0.00004 -0.00171
As5 -0.00001 0.00082 -0.00186
As6 0.00240 -0.00169 -0.00215
Ba1 0.00073 0.00059 0.00427
Ba2 -0.00418 -0.00365 -0.00629
Ba3 0.00108 -0.00004 0.00411
Ba4 -0.01822 0.00547 -0.02764
Ba5 0.00032 -0.00075 -0.00041
Ba6 0.00710 0.00337 -0.01070
Ba7 0.00596 -0.00692 -0.00864
Ba8 0.00044 0.00077 0.00222
Ba9 -0.00074 0.00082 0.00223
Ba10 0.00001 0.00002 0.00246
Ba11 -0.00099 -0.00090 -0.00394
Ba12 -0.00085 0.00147 0.00156

Cl17 moved by 0.01500 0.00000 0.00000
Be1 -0.00033 0.00110 0.00032
Be2 -0.00251 -0.00128 -0.00107
Mg1 -0.00100 -0.00146 -0.00075
Mg2 0.00140 -0.00068 -0.00016
Mg3 -0.00017 0.00019 -0.00116
Mg4 -0.00050 0.00030 -0.00074
Mg5 0.00631 -0.00235 -0.00934
Mg6 -0.00093 0.00139 -0.00089
Mg7 -0.00399 0.00055 0.00306
Cl1 0.00061 -0.00125 0.00151
Cl2 -0.00020 -0.00238 -0.00074
Cl3 0.00010 0.00030 -0.00038
Cl4 0.00019 -0.00025 -0.00010
Cl5 0.00015 0.00053 0.00121
Cl6 0.00193 -0.00331 -0.00226
Cl7 0.00076 -0.00120 -0.00131
Cl8 0.00059 0.00205 0.00060
Cl9 0.00147 -0.00117 0.00504
Cl10 0.00036 0.00099 -0.00061
Cl11 -0.00029 -0.00006 -0.00031
Cl12 -0.00019 -0.00024 -0.00005
Cl13 -0.00024 -0.00006 0.00039
Cl14 0.00259 0.00170 -0.00420
Cl15 -0.00021 0.00125 0.00022
Cl16 0.00112 0.00266 0.00194
Cl17 -0.01775 0.00220 0.01004
Cl18 0.00012 -0.00031 -0.00050
Cl19 -0.00014 -0.00044 -0.00022
Cl20 -0.00028 0.00059 -0.00036
Cl21 -0.00031 -0.00013 -0.00008
Cl22 -0.00019 0.00005 0.00046
Cl23 0.00031 -0.00077 0.00010
Cl24 0.00021 -0.00099 0.00041
As1 0.00081 -0.00033 0.00008
As2 0.00110 0.00222 0.00196
As3 0.00586 -0.00120 -0.00424
As4 -0.00006 0.00041 0.00112
As5 -0.00007 0.00028 -0.00165
As6 0.00291 -0.00095 0.00075
Ba1 -0.00022 0.00100 0.00073
Ba2 -0.00217 0.00045 -0.00088
Ba3 0.00098 -0.00014 0.00214
Ba4 0.00298 0.00133 -0.00029
Ba5 -0.00055 -0.00005 -0.00024
Ba6 0.00099 0.00034 0.00055
Ba7 -0.00276 -0.00020 -0.00035
Ba8 0.00047 0.00086 -0.00048
Ba9 0.00017 -0.00110 0.00062
Ba10 -0.00005 0.00030 0.00019
Ba11 0.00102 -0.00158 -0.00043
Ba12 -0.00040 0.00086 0.00037

Cl17 moved by -0.01500 0.00000 0.00000
Be1 0.00067 0.00022 -0.00039
Be2 -0.00022 0.00136 0.00015
Mg1 0.00018 -0.00118 -0.00042
Mg2 0.00042 -0.00060 -0.00074
Mg3 0.00024 0.00049 -0.00102
Mg4 -0.00080 0.00026 -0.00086
Mg5 -0.00470 0.00266 0.00902
Mg6 0.00037 -0.00023 -0.00002
Mg7 -0.00035 -0.00047 0.00205
Cl1 0.00097 -0.00090 0.00161
Cl2 -0.00001 -0.00224 -0.00071
Cl3 0.00000 0.00010 -0.00038
Cl4 0.00019 -0.00041 -0.00028
Cl5 0.00009 0.00054 0.00136
Cl6 -0.00227 0.00261 0.00201
Cl7 0.00035 -0.00079 0.00004
Cl8 0.00051 0.00196 0.00036
Cl9 -0.00145 0.00166 -0.00452
Cl10 0.00029 0.00098 -0.00052
Cl11 -0.00026 0.00001 0.00004
Cl12 -0.00025 -0.00020 -0.00004
Cl13 -0.00018 -0.00003 0.00035
Cl14 -0.00262 -0.00031 0.00370
Cl15 -0.00036 0.00127 0.00001
Cl16 -0.00104 -0.00270 -0.00196
Cl17 0.01812 -0.00399 -0.00847
Cl18 0.00012 -0.00020 -0.00016
Cl19 -0.00009 -0.00052 -0.00053
Cl20 -0.00032 0.00065 -0.00028
Cl21 -0.00007 -0.00026 -0.00008
Cl22 -0.00008 0.00019 0.00064
Cl23 0.00009 -0.00092 0.00014
Cl24 -0.00111 0.00019 0.00009
As1 0.00038 -0.00114 0.00030
As2 0.00083 -0.00121 -0.00211
As3 -0.00508 0.00132 0.00502
As4 -0.00107 -0.00049 0.00118
As5 -0.00004 0.00058 -0.00141
As6 0.00067 -0.00049 -0.00287
Ba1 -0.00001 0.00102 0.00065
Ba2 -0.00089 0.00027 -0.00079
Ba3 0.00088 -0.00039 0.00194
Ba4 -0.00135 -0.00046 -0.00010
Ba5 0.00078 0.00002 -0.00044
Ba6 -0.00105 0.00007 -0.00053
Ba7 0.00325 -0.00020 0.00117
Ba8 0.00047 0.00062 -0.00024
Ba9 0.00003 -0.00114 0.00054
Ba10 0.00000 0.00046 -0.00008
Ba11 -0.00288 0.00010 -0.00093
Ba12 -0.00135 0.00187 -0.00150

Cl17 moved by 0.00011 0.01500 0.00001
Be1 -0.00036 0.00046 0.00054
Be2 -0.00084 0.00148 -0.00024
Mg1 -0.00106 -0.00358 -0.00187
Mg2 0.00178 -0.00268 0.00048
Mg3 0.00016 -0.00096 -0.00061
Mg4 -0.00062 -0.00074 -0.00039
Mg5 -0.00174 0.00930 0.01350
Mg6 -0.00142 0.00054 -0.00082
Mg7 -0.00266 0.00219 0.00157
Cl1 0.00134 0.00173 0.00169
Cl2 -0.00017 -0.00259 -0.00052
Cl3 0.00064 0.00093 -0.00096
Cl4 0.00030 -0.00069 -0.00028
Cl5 0.00021 0.00060 0.00119
Cl6 -0.00320 0.00258 0.00306
Cl7 0.00068 -0.00136 -0.00029
Cl8 0.00021 0.00367 0.00061
Cl9 -0.00174 -0.00066 -0.00316
Cl10 0.00030 0.00122 -0.00074
Cl11 -0.00039 -0.00037 -0.00018
Cl12 -0.00022 -0.00004 0.00000
Cl13 -0.00020 0.00013 0.00039
Cl14 0.00149 -0.00023 -0.00254
Cl15 -0.00030 0.00184 0.00039
Cl16 0.00295 0.00312 0.00341
Cl17 0.00296 -0.04344 -0.01493
Cl18 0.00020 -0.00005 0.00015
Cl19 -0.00021 -0.00025 0.00013
Cl20 -0.00038 0.00068 -0.00041
Cl21 -0.00011 -0.00031 -0.00021
Cl22 -0.00071 0.00087 0.00001
Cl23 0.00012 -0.00096 -0.00007
Cl24 -0.00111 -0.00006 0.00046
As1 0.00079 0.00181 -0.00159
As2 0.00335 0.00634 0.00705
As3 -0.00068 -0.00206 0.00138
As4 -0.00019 0.00019 -0.00014
As5 0.00073 0.00182 -0.00154
As6 0.00073 -0.00158 -0.00350
Ba1 -0.00011 0.00120 0.00047
Ba2 -0.00164 -0.00211 -0.00172
Ba3 0.00092 -0.00056 0.00185
Ba4 0.00081 0.01457 -0.00169
Ba5 0.00016 -0.00008 0.00042
Ba6 0.00000 0.00200 -0.00188
Ba7 0.00065 0.00560 0.00031
Ba8 0.00045 0.00032 -0.00009
Ba9 0.00011 -0.00179 0.00069
Ba10 -0.00005 0.00072 0.00006
Ba11 -0.00099 -0.00082 0.00105
Ba12 -0.00095 0.00205 -0.00052

Cl17 moved by -0.00011 -0.01500 -0.00001
Be1 0.00069 0.00084 -0.00063
Be2 -0.00189 -0.00144 -0.00066
Mg1 0.00024 0.00095 0.00069
Mg2 0.00005 0.00140 -0.00139
Mg3 -0.00011 0.00163 -0.00159
Mg4 -0.00066 0.00129 -0.00121
Mg5 0.00318 -0.00908 -0.01352
Mg6 0.00084 0.00066 -0.00009
Mg7 -0.00171 -0.00208 0.00355
Cl1 0.00021 -0.00392 0.00144
Cl2 -0.00004 -0.00203 -0.00094
Cl3 -0.00052 -0.00053 0.00018
Cl4 0.00008 0.00003 -0.00010
Cl5 0.00004 0.00047 0.00138
Cl6 0.00292 -0.00323 -0.00332
Cl7 0.00044 -0.00063 -0.00100
Cl8 0.00091 0.00034 0.00035
Cl9 0.00174 0.00109 0.00375
Cl10 0.00035 0.00075 -0.00039
Cl11 -0.00015 0.00033 -0.00009
Cl12 -0.00022 -0.00041 -0.00009
Cl13 -0.00022 -0.00022 0.00035
Cl14 -0.00154 0.00154 0.00217
Cl15 -0.00026 0.00069 -0.00015
Cl16 -0.00295 -0.00317 -0.00349
Cl17 -0.00295 0.04287 0.01593
Cl18 0.00003 -0.00045 -0.00080
Cl19 -0.00002 -0.00071 -0.00088
Cl20 -0.00022 0.00057 -0.00022
Cl21 -0.00027 -0.00008 0.00004
Cl22 0.00042 -0.00063 0.00107
Cl23 0.00028 -0.00073 0.00032
Cl24 0.00020 -0.00078 0.00005
As1 0.00041 -0.00327 0.00200
As2 -0.00137 -0.00527 -0.00708
As3 0.00153 0.00215 -0.00073
As4 -0.00095 -0.00025 0.00243
As5 -0.00083 -0.00096 -0.00153
As6 0.00287 0.00018 0.00138
Ba1 -0.00012 0.00080 0.00091
Ba2 -0.00142 0.00283 0.00006
Ba3 0.00093 0.00003 0.00222
Ba4 0.00080 -0.01515 0.00153
Ba5 0.00007 0.00007 -0.00112
Ba6 -0.00007 -0.00162 0.00190
Ba7 0.00035 -0.00599 0.00054
Ba8 0.00049 0.00114 -0.00064
Ba9 0.00009 -0.00046 0.00048
Ba10 -0.00001 0.00004 0.00005
Ba11 -0.00086 -0.00027 -0.00252
Ba12 -0.00081 0.00067 -0.00060

Cl17 moved by 0.00085 0.00014 0.01498
Be1 -0.00118 0.00288 0.00122
Be2 -0.00263 0.00101 0.00101
Mg1 -0.00090 -0.00169 -0.00199
Mg2 0.00193 -0.00130 0.00115
Mg3 -0.00010 0.00039 0.00033
Mg4 -0.00026 0.00029 -0.00106
Mg5 -0.00974 0.01551 0.05648
Mg6 -0.00105 -0.00012 0.00209
Mg7 -0.00208 -0.00110 0.00150
Cl1 0.00055 -0.00128 -0.00014
Cl2 -0.00003 -0.00197 0.00003
Cl3 0.00005 -0.00025 -0.00003
Cl4 0.00016 -0.00010 0.00111
Cl5 -0.00003 0.00039 0.00233
Cl6 -0.00232 0.00366 0.00056
Cl7 0.00064 -0.00053 0.00050
Cl8 0.00052 0.00173 -0.00127
Cl9 0.00548 -0.00335 0.00970
Cl10 0.00027 0.00082 -0.00022
Cl11 -0.00026 0.00016 0.00108
Cl12 -0.00013 -0.00032 0.00090
Cl13 -0.00030 -0.00016 0.00130
Cl14 -0.00387 -0.00146 0.00528
Cl15 -0.00022 0.00132 0.00079
Cl16 0.00236 0.00458 0.00115
Cl17 0.00875 -0.01737 -0.08964
Cl18 -0.00004 -0.00003 0.00037
Cl19 0.00003 -0.00026 0.00037
Cl20 -0.00016 0.00048 0.00079
Cl21 -0.00034 -0.00017 0.00113
Cl22 -0.00013 -0.00035 0.00086
Cl23 0.00033 -0.00086 0.00144
Cl24 0.00014 -0.00101 -0.00176
As1 0.00063 -0.00064 -0.00047
As2 0.00148 0.00529 0.00172
As3 -0.00269 0.00119 0.00171
As4 0.00024 -0.00054 -0.00070
As5 0.00038 0.00089 -0.00173
As6 0.00425 -0.00402 0.00410
Ba1 -0.00016 0.00079 -0.00134
Ba2 -0.00164 -0.00072 -0.00025
Ba3 0.00086 -0.00038 0.00053
Ba4 0.00103 -0.00542 0.00607
Ba5 -0.00010 0.00112 -0.00311
Ba6 0.00027 -0.00165 -0.00372
Ba7 0.00096 -0.00063 0.00593
Ba8 0.00050 0.00166 -0.00223
Ba9 0.00013 -0.00099 -0.00105
Ba10 0.00004 0.00019 -0.00223
Ba11 -0.00077 0.00289 0.00180
Ba12 -0.00083 0.00142 -0.00238

Cl17 moved by -0.00085 -0.00014 -0.01498
Be1 0.00151 -0.00153 -0.00128
Be2 -0.00012 -0.00095 -0.00188
Mg1 0.00008 -0.00094 0.00081
Mg2 -0.00010 0.00001 -0.00204
Mg3 0.00016 0.00028 -0.00251
Mg4 -0.00103 0.00028 -0.00053
Mg5 0.01031 -0.01383 -0.05286
Mg6 0.00048 0.00130 -0.00297
Mg7 -0.00228 0.00118 0.00362
Cl1 0.00104 -0.00086 0.00327
Cl2 -0.00018 -0.00266 -0.00149
Cl3 0.00006 0.00065 -0.00073
Cl4 0.00022 -0.00056 -0.00149
Cl5 0.00028 0.00068 0.00024
Cl6 0.00201 -0.00432 -0.00076
Cl7 0.00048 -0.00146 -0.00179
Cl8 0.00058 0.00228 0.00222
Cl9 -0.00568 0.00394 -0.00942
Cl10 0.00038 0.00115 -0.00091
Cl11 -0.00029 -0.00021 -0.00135
Cl12 -0.00030 -0.00012 -0.00099
Cl13 -0.00012 0.00007 -0.00055
Cl14 0.00396 0.00287 -0.00580
Cl15 -0.00035 0.00120 -0.00056
Cl16 -0.00234 -0.00466 -0.00117
Cl17 -0.00775 0.01401 0.08730
Cl18 0.00027 -0.00048 -0.00102
Cl19 -0.00026 -0.00070 -0.00111
Cl20 -0.00044 0.00077 -0.00143
Cl21 -0.00005 -0.00022 -0.00130
Cl22 -0.00015 0.00059 0.00024
Cl23 0.00007 -0.00082 -0.00118
Cl24 -0.00103 0.00018 0.00226
As1 0.00055 -0.00082 0.00084
As2 0.00047 -0.00423 -0.00184
As3 0.00348 -0.00107 -0.00101
As4 -0.00137 0.00046 0.00297
As5 -0.00049 -0.00003 -0.00133
As6 -0.00059 0.00252 -0.00610
Ba1 -0.00007 0.00122 0.00272
Ba2 -0.00142 0.00143 -0.00142
Ba3 0.00099 -0.00015 0.00355
Ba4 0.00058 0.00623 -0.00647
Ba5 0.00034 -0.00116 0.00243
Ba6 -0.00034 0.00208 0.00377
Ba7 0.00003 0.00025 -0.00509
Ba8 0.00044 -0.00017 0.00151
Ba9 0.00008 -0.00125 0.00220
Ba10 -0.00009 0.00057 0.00235
Ba11 -0.00109 -0.00432 -0.00317
Ba12 -0.00092 0.00129 0.00126

Cl18 moved by 0.01500 0.00000 0.00000
Be1 0.00015 0.00067 -0.00002
Be2 -0.00141 -0.00001 -0.00044
Mg1 -0.00039 -0.00129 -0.00070
Mg2 0.00091 -0.00049 -0.00076
Mg3 0.00000 0.00029 -0.00132
Mg4 -0.00062 0.00028 -0.00080
Mg5 0.00075 0.00018 0.00000
Mg6 -0.00031 0.00063 -0.00038
Mg7 -0.00221 0.00000 0.00249
Cl1 0.00132 -0.00139 0.00241
Cl2 -0.00012 -0.00214 -0.00058
Cl3 -0.00122 0.00022 -0.00068
Cl4 0.00090 -0.00002 0.00051
Cl5 0.00103 0.00159 0.00197
Cl6 -0.00182 -0.00028 -0.00026
Cl7 0.00057 -0.00091 -0.00054
Cl8 0.00019 0.00190 0.00089
Cl9 0.00091 -0.00090 -0.00040
Cl10 0.00031 0.00090 -0.00053
Cl11 -0.00132 0.00008 0.00011
Cl12 -0.00180 -0.00024 0.00006
Cl13 0.00040 -0.00075 0.00070
Cl14 -0.00030 0.00036 -0.00053
Cl15 -0.00027 0.00118 0.00022
Cl16 0.00072 0.00081 -0.00030
Cl17 0.00003 -0.00082 0.00043
Cl18 -0.04596 0.00020 0.00029
Cl19 0.02189 -0.00043 -0.00052
Cl20 -0.00053 0.00093 -0.00001
Cl21 0.00097 0.00045 -0.00114
Cl22 0.00060 -0.00045 -0.00024
Cl23 -0.00016 -0.00060 -0.00014
Cl24 -0.00042 -0.00060 0.00006
As1 0.00063 -0.00071 0.00029
As2 0.00099 0.00043 -0.00004
As3 0.00042 0.00009 0.00025
As4 -0.00056 0.00003 0.00112
As5 -0.00008 0.00039 -0.00142
As6 0.00182 -0.00068 -0.00112
Ba1 0.00749 0.00536 -0.00809
Ba2 0.00600 -0.00395 0.00781
Ba3 0.00089 -0.00012 0.00158
Ba4 0.00072 0.00011 0.00003
Ba5 0.00005 0.00011 -0.00028
Ba6 0.00499 -0.00568 -0.00220
Ba7 0.00049 -0.00042 0.00083
Ba8 0.00040 0.00110 -0.00055
Ba9 0.00470 0.00390 0.00299
Ba10 -0.00001 -0.00025 -0.00052
Ba11 -0.00092 -0.00021 -0.00020
Ba12 -0.00080 0.00113 -0.00031

Cl18 moved by -0.01500 0.00000 0.00000
Be1 0.00018 0.00067 -0.00005
Be2 -0.00134 0.00008 -0.00045
Mg1 -0.00043 -0.00135 -0.00049
Mg2 0.00092 -0.00079 -0.00014
Mg3 0.00007 0.00038 -0.00086
Mg4 -0.00067 0.00028 -0.00079
Mg5 0.00072 0.00015 -0.00024
Mg6 -0.00027 0.00054 -0.00051
Mg7 -0.00214 0.00008 0.00262
Cl1 0.00026 -0.00076 0.00072
Cl2 -0.00008 -0.00248 -0.00087
Cl3 0.00133 0.00022 -0.00009
Cl4 -0.00052 -0.00064 -0.00089
Cl5 -0.00079 -0.00053 0.00060
Cl6 0.00148 -0.00037 -0.00002
Cl7 0.00055 -0.00108 -0.00074
Cl8 0.00091 0.00211 0.00006
Cl9 -0.00093 0.00137 0.00097
Cl10 0.00034 0.00107 -0.00060
Cl11 0.00077 -0.00016 -0.00036
Cl12 0.00136 -0.00018 -0.00008
Cl13 -0.00082 0.00066 0.00004
Cl14 0.00026 0.00099 0.00013
Cl15 -0.00028 0.00135 0.00002
Cl16 -0.00065 -0.00082 0.00029
Cl17 0.00003 -0.00099 0.00073
Cl18 0.04618 -0.00074 -0.00088
Cl19 -0.02220 -0.00053 -0.00023
Cl20 -0.00006 0.00032 -0.00063
Cl21 -0.00135 -0.00084 0.00098
Cl22 -0.00087 0.00069 0.00134
Cl23 0.00055 -0.00109 0.00039
Cl24 -0.00048 -0.00023 0.00044
As1 0.00056 -0.00075 0.00009
As2 0.00096 0.00060 -0.00008
As3 0.00038 0.00002 0.00045
As4 -0.00057 -0.00011 0.00116
As5 -0.00002 0.00047 -0.00165
As6 0.00180 -0.00077 -0.00097
Ba1 -0.00748 -0.00314 0.00908
Ba2 -0.00883 0.00446 -0.00910
Ba3 0.00097 -0.00042 0.00250
Ba4 0.00088 0.00067 -0.00038
Ba5 0.00019 -0.00014 -0.00042
Ba6 -0.00524 0.00641 0.00234
Ba7 0.00050 0.00005 0.00006
Ba8 0.00053 0.00039 -0.00019
Ba9 -0.00467 -0.00644 -0.00198
Ba10 -0.00005 0.00101 0.00062
Ba11 -0.00095 -0.00126 -0.00113
Ba12 -0.00096 0.00158 -0.00082

Cl18 moved by 0.00011 0.01500 0.00001
Be1 0.00027 0.00082 -0.00008
Be2 -0.00144 0.00004 -0.00046
Mg1 -0.00043 -0.00132 -0.00078
Mg2 0.00099 -0.00078 0.00003
Mg3 0.00012 0.00064 -0.00057
Mg4 -0.00071 0.00043 -0.00085
Mg5 0.00071 -0.00005 -0.00032
Mg6 -0.00027 0.00039 -0.00028
Mg7 -0.00207 -0.00013 0.00264
Cl1 0.00035 -0.00100 0.00052
Cl2 -0.00027 -0.00186 -0.00077
Cl3 0.00018 0.00761 -0.00349
Cl4 -0.00022 0.00087 -0.00090
Cl5 0.00126 0.00284 0.00235
Cl6 -0.00024 -0.00068 0.00480
Cl7 0.00061 -0.00073 -0.00071
Cl8 0.00075 0.00175 -0.00044
Cl9 -0.00121 0.00274 0.00134
Cl10 0.00029 0.00066 -0.00041
Cl11 -0.00009 0.00590 -0.00237
Cl12 -0.00040 -0.00131 0.00401
Cl13 0.00050 -0.00129 0.00105
Cl14 0.00027 0.00252 0.00039
Cl15 -0.00019 0.00130 0.00038
Cl16 -0.00078 -0.00142 0.00063
Cl17 -0.00003 -0.00071 0.00081
Cl18 0.00062 -0.04096 -0.00008
Cl19 -0.00008 -0.00514 -0.00003
Cl20 -0.00056 0.00224 0.00026
Cl21 0.00065 0.00013 -0.00141
Cl22 0.00006 0.00115 0.00004
Cl23 -0.00003 -0.00095 -0.00074
Cl24 -0.00045 0.00007 0.00016
As1 0.00056 -0.00100 0.00017
As2 0.00091 0.00074 -0.00023
As3 0.00035 0.00022 0.00038
As4 -0.00052 -0.00030 0.00132
As5 -0.00003 0.00040 -0.00161
As6 0.00183 -0.00076 -0.00112
Ba1 0.00337 0.00774 -0.00350
Ba2 -0.00457 0.00732 -0.00448
Ba3 0.00103 -0.00066 0.00115
Ba4 0.00114 0.00135 -0.00078
Ba5 0.00026 -0.00465 -0.00095
Ba6 -0.00492 0.01058 0.00204
Ba7 0.00030 -0.00074 -0.00054
Ba8 0.00023 0.00201 -0.00058
Ba9 0.00382 0.00755 0.00208
Ba10 0.00056 -0.00185 0.00129
Ba11 -0.00161 -0.00284 0.00059
Ba12 -0.00087 0.00113 0.00007

Cl18 moved by -0.00011 -0.01500 -0.00001
Be1 0.00006 0.00052 0.00001
Be2 -0.00130 0.00004 -0.00043
Mg1 -0.00039 -0.00132 -0.00041
Mg2 0.00084 -0.00051 -0.00092
Mg3 -0.00005 0.00004 -0.00160
Mg4 -0.00058 0.00013 -0.00075
Mg5 0.00076 0.00038 0.00008
Mg6 -0.00030 0.00078 -0.00061
Mg7 -0.00228 0.00021 0.00247
Cl1 0.00122 -0.00115 0.00259
Cl2 0.00006 -0.00276 -0.00069
Cl3 -0.00008 -0.00739 0.00283
Cl4 0.00059 -0.00154 0.00052
Cl5 -0.00103 -0.00179 0.00021
Cl6 -0.00011 0.00002 -0.00501
Cl7 0.00051 -0.00126 -0.00057
Cl8 0.00036 0.00227 0.00138
Cl9 0.00119 -0.00225 -0.00077
Cl10 0.00035 0.00131 -0.00072
Cl11 -0.00046 -0.00582 0.00205
Cl12 -0.00004 0.00090 -0.00407
Cl13 -0.00093 0.00122 -0.00030
Cl14 -0.00030 -0.00118 -0.00078
Cl15 -0.00037 0.00123 -0.00015
Cl16 0.00084 0.00139 -0.00064
Cl17 0.00009 -0.00111 0.00036
Cl18 0.00036 0.04041 -0.00061
Cl19 -0.00015 0.00418 -0.00071
Cl20 -0.00004 -0.00099 -0.00090
Cl21 -0.00104 -0.00052 0.00125
Cl22 -0.00034 -0.00089 0.00107
Cl23 0.00043 -0.00074 0.00100
Cl24 -0.00045 -0.00090 0.00035
As1 0.00062 -0.00046 0.00021
As2 0.00103 0.00029 0.00010
As3 0.00045 -0.00010 0.00033
As4 -0.00061 0.00022 0.00095
As5 -0.00007 0.00047 -0.00146
As6 0.00178 -0.00069 -0.00097
Ba1 -0.00349 -0.00569 0.00470
Ba2 0.00162 -0.00665 0.00299
Ba3 0.00083 0.00011 0.00293
Ba4 0.00047 -0.00057 0.00044
Ba5 -0.00004 0.00462 0.00026
Ba6 0.00437 -0.00957 -0.00175
Ba7 0.00069 0.00038 0.00142
Ba8 0.00070 -0.00053 -0.00015
Ba9 -0.00403 -0.01030 -0.00121
Ba10 -0.00060 0.00262 -0.00116
Ba11 -0.00025 0.00136 -0.00194
Ba12 -0.00088 0.00160 -0.00120

Cl18 moved by 0.00085 0.00014 0.01498
Be1 0.00062 0.00042 -0.00021
Be2 -0.00097 -0.00029 -0.00052
Mg1 -0.00033 -0.00132 -0.00182
Mg2 0.00090 -0.00039 -0.00155
Mg3 -0.00006 0.00032 -0.00234
Mg4 -0.00064 0.00019 -0.00191
Mg5 0.00072 0.00015 -0.00078
Mg6 -0.00029 0.00061 -0.00104
Mg7 -0.00222 0.00003 0.00165
Cl1 0.00149 -0.00175 0.00354
Cl2 -0.00017 -0.00215 -0.00011
Cl3 -0.00027 -0.00294 -0.00175
Cl4 -0.00047 -0.00095 -0.00168
Cl5 0.00083 0.00149 0.00123
Cl6 -0.00063 0.00476 0.01018
Cl7 0.00067 -0.00093 0.00025
Cl8 0.00026 0.00168 0.00205
Cl9 -0.00042 0.00084 -0.00005
Cl10 0.00009 0.00095 0.00080
Cl11 -0.00009 -0.00229 -0.00144
Cl12 -0.00045 0.00351 0.00948
Cl13 -0.00048 0.00053 0.00093
Cl14 0.00013 0.00093 -0.00075
Cl15 -0.00008 0.00165 0.00142
Cl16 0.00055 0.00084 0.00025
Cl17 -0.00014 -0.00042 0.00128
Cl18 -0.00240 -0.00025 -0.05054
Cl19 0.00138 -0.00019 -0.00521
Cl20 -0.00051 0.00111 -0.00069
Cl21 -0.00140 -0.00135 0.00205
Cl22 0.00071 -0.00083 -0.00129
Cl23 0.00038 -0.00157 0.00130
Cl24 -0.00052 -0.00046 0.00072
As1 0.00062 -0.00071 0.00150
As2 0.00113 0.00041 0.00073
As3 0.00036 0.00007 0.00129
As4 -0.00077 0.00001 0.00224
As5 -0.00010 0.00044 -0.00052
As6 0.00147 -0.00061 -0.00005
Ba1 -0.00627 -0.00265 0.01251
Ba2 0.00612 -0.00447 0.01312
Ba3 0.00141 -0.00186 0.00028
Ba4 0.00159 0.00056 -0.00288
Ba5 0.00009 0.00073 0.00250
Ba6 -0.00204 0.00270 0.00651
Ba7 -0.00016 -0.00174 -0.00071
Ba8 -0.00020 0.00110 -0.00351
Ba9 0.00247 0.00142 0.00739
Ba10 -0.00012 0.00104 -0.00022
Ba11 -0.00077 -0.00018 -0.00100
Ba12 -0.00097 0.00181 -0.00265

Cl18 moved by -0.00085 -0.00014 -0.01498
Be1 -0.00029 0.00092 0.00014
Be2 -0.00178 0.00035 -0.00037
Mg1 -0.00049 -0.00132 0.00063
Mg2 0.00093 -0.00090 0.00065
Mg3 0.00012 0.00035 0.00016
Mg4 -0.00065 0.00038 0.00031
Mg5 0.00075 0.00018 0.00055
Mg6 -0.00028 0.00057 0.00015
Mg7 -0.00213 0.00005 0.00346
Cl1 0.00009 -0.00041 -0.00041
Cl2 -0.00004 -0.00247 -0.00134
Cl3 0.00038 0.00334 0.00095
Cl4 0.00085 0.00029 0.00132
Cl5 -0.00058 -0.00042 0.00135
Cl6 0.00029 -0.00522 -0.01009
Cl7 0.00045 -0.00106 -0.00152
Cl8 0.00084 0.00234 -0.00110
Cl9 0.00043 -0.00038 0.00060
Cl10 0.00056 0.00102 -0.00192
Cl11 -0.00045 0.00223 0.00120
Cl12 0.00004 -0.00408 -0.00985
Cl13 0.00006 -0.00062 -0.00018
Cl14 -0.00017 0.00041 0.00034
Cl15 -0.00048 0.00088 -0.00119
Cl16 -0.00048 -0.00084 -0.00028
Cl17 0.00019 -0.00138 -0.00012
Cl18 0.00166 -0.00010 0.04976
Cl19 -0.00160 -0.00077 0.00448
Cl20 -0.00009 0.00013 0.00007
Cl21 0.00103 0.00097 -0.00223
Cl22 -0.00098 0.00106 0.00236
Cl23 0.00002 -0.00011 -0.00104
Cl24 -0.00038 -0.00037 -0.00023
As1 0.00057 -0.00076 -0.00112
As2 0.00082 0.00062 -0.00085
As3 0.00044 0.00005 -0.00058
As4 -0.00036 -0.00009 0.00003
As5 0.00000 0.00043 -0.00254
As6 0.00214 -0.00084 -0.00204
Ba1 0.00653 0.00497 -0.01163
Ba2 -0.00861 0.00479 -0.01414
Ba3 0.00044 0.00133 0.00378
Ba4 0.00003 0.00022 0.00253
Ba5 0.00015 -0.00076 -0.00320
Ba6 0.00192 -0.00220 -0.00648
Ba7 0.00115 0.00135 0.00161
Ba8 0.00115 0.00038 0.00278
Ba9 -0.00238 -0.00384 -0.00629
Ba10 0.00006 -0.00029 0.00030
Ba11 -0.00110 -0.00128 -0.00031
Ba12 -0.00078 0.00090 0.00152

Cl19 moved by 0.01500 0.00000 0.00000
Be1 0.00019 0.00066 -0.00004
Be2 -0.00134 0.00007 -0.00046
Mg1 -0.00042 -0.00135 -0.00049
Mg2 0.00086 -0.00074 -0.00031
Mg3 0.00016 0.00041 -0.00079
Mg4 -0.00068 0.00026 -0.00083
Mg5 0.00071 0.00016 -0.00024
Mg6 -0.00025 0.00054 -0.00052
Mg7 -0.00214 0.00009 0.00260
Cl1 0.00067 -0.00095 0.00137
Cl2 -0.00010 -0.00245 -0.00086
Cl3 0.00074 0.00059 0.00040
Cl4 -0.00083 -0.00054 -0.00041
Cl5 -0.00024 0.00014 0.00096
Cl6 0.00039 -0.00094 0.00027
Cl7 0.00053 -0.00114 -0.00073
Cl8 0.00135 0.00228 -0.00067
Cl9 -0.00031 0.00054 0.00057
Cl10 0.00031 0.00108 -0.00058
Cl11 0.00046 -0.00041 -0.00086
Cl12 0.00061 0.00065 -0.00040
Cl13 -0.00158 0.00011 0.00034
Cl14 0.00071 0.00159 0.00045
Cl15 -0.00030 0.00136 0.00002
Cl16 -0.00171 -0.00030 -0.00074
Cl17 0.00000 -0.00100 0.00073
Cl18 0.02220 -0.00037 -0.00008
Cl19 -0.04627 0.00544 -0.00287
Cl20 0.00059 -0.00048 -0.00113
Cl21 -0.00060 -0.00041 0.00017
Cl22 -0.00143 0.00031 0.00072
Cl23 0.00136 -0.00165 0.00146
Cl24 -0.00045 -0.00027 0.00044
As1 0.00060 -0.00073 0.00008
As2 0.00097 0.00059 -0.00006
As3 0.00039 0.00001 0.00046
As4 -0.00058 -0.00010 0.00116
As5 -0.00005 0.00047 -0.00161
As6 0.00181 -0.00076 -0.00095
Ba1 0.00831 -0.00404 0.01037
Ba2 0.00339 0.00293 -0.00618
Ba3 0.00090 -0.00047 0.00251
Ba4 0.00081 0.00060 -0.00039
Ba5 0.00001 0.00000 -0.00042
Ba6 0.00462 0.00522 0.00200
Ba7 0.00036 0.00006 0.00006
Ba8 0.00039 0.00037 -0.00019
Ba9 0.00653 -0.00898 -0.00296
Ba10 -0.00003 0.00109 0.00061
Ba11 -0.00088 -0.00117 -0.00115
Ba12 -0.00075 0.00159 -0.00085

Cl19 moved by -0.01500 0.00000 0.00000
Be1 0.00014 0.00067 -0.00003
Be2 -0.00141 0.00000 -0.00043
Mg1 -0.00041 -0.00129 -0.00070
Mg2 0.00097 -0.00055 -0.00058
Mg3 -0.00010 0.00027 -0.00139
Mg4 -0.00061 0.00030 -0.00077
Mg5 0.00076 0.00017 0.00000
Mg6 -0.00032 0.00063 -0.00037
Mg7 -0.00221 -0.00001 0.00251
Cl1 0.00091 -0.00120 0.00175
Cl2 -0.00011 -0.00217 -0.00060
Cl3 -0.00064 -0.00020 -0.00116
Cl4 0.00121 -0.00015 0.00005
Cl5 0.00048 0.00093 0.00161
Cl6 -0.00073 0.00033 -0.00048
Cl7 0.00059 -0.00084 -0.00055
Cl8 -0.00025 0.00173 0.00163
Cl9 0.00030 -0.00007 0.00000
Cl10 0.00033 0.00088 -0.00054
Cl11 -0.00101 0.00036 0.00059
Cl12 -0.00105 -0.00110 0.00031
Cl13 0.00116 -0.00018 0.00046
Cl14 -0.00074 -0.00024 -0.00084
Cl15 -0.00026 0.00117 0.00021
Cl16 0.00179 0.00026 0.00065
Cl17 0.00005 -0.00081 0.00043
Cl18 -0.02189 -0.00013 -0.00057
Cl19 0.04605 -0.00642 0.00233
Cl20 -0.00118 0.00172 0.00049
Cl21 0.00022 0.00002 -0.00033
Cl22 0.00115 -0.00003 0.00036
Cl23 -0.00097 -0.00003 -0.00121
Cl24 -0.00045 -0.00056 0.00006
As1 0.00059 -0.00074 0.00030
As2 0.00097 0.00044 -0.00006
As3 0.00042 0.00010 0.00024
As4 -0.00055 0.00002 0.00111
As5 -0.00005 0.00039 -0.00145
As6 0.00181 -0.00069 -0.00114
Ba1 -0.00878 0.00628 -0.00943
Ba2 -0.00666 -0.00237 0.00483
Ba3 0.00095 -0.00007 0.00156
Ba4 0.00081 0.00018 0.00004
Ba5 0.00021 -0.00002 -0.00028
Ba6 -0.00451 -0.00453 -0.00187
Ba7 0.00062 -0.00043 0.00083
Ba8 0.00056 0.00112 -0.00054
Ba9 -0.00613 0.00638 0.00394
Ba10 -0.00001 -0.00034 -0.00051
Ba11 -0.00098 -0.00030 -0.00018
Ba12 -0.00100 0.00113 -0.00028

Cl19 moved by 0.00011 0.01500 0.00001
Be1 0.00027 0.00080 -0.00007
Be2 -0.00144 0.00002 -0.00045
Mg1 -0.00044 -0.00131 -0.00081
Mg2 0.00098 -0.00074 -0.00007
Mg3 0.00014 0.00065 -0.00058
Mg4 -0.00070 0.00042 -0.00087
Mg5 0.00071 -0.00006 -0.00032
Mg6 -0.00026 0.00039 -0.00025
Mg7 -0.00207 -0.00014 0.00261
Cl1 0.00065 -0.00123 0.00091
Cl2 -0.00023 -0.00187 -0.00074
Cl3 -0.00029 0.00116 -0.00108
Cl4 -0.00001 0.00555 -0.00237
Cl5 0.00052 0.00233 0.00192
Cl6 0.00054 -0.00145 0.00060
Cl7 0.00065 -0.00067 -0.00068
Cl8 0.00110 0.00200 -0.00085
Cl9 -0.00035 0.00210 0.00081
Cl10 0.00038 0.00065 -0.00041
Cl11 0.00013 0.00121 -0.00080
Cl12 -0.00111 -0.00179 0.00069
Cl13 -0.00005 -0.00101 0.00382
Cl14 0.00095 0.00290 0.00082
Cl15 -0.00033 0.00126 0.00040
Cl16 -0.00024 -0.00015 0.00603
Cl17 0.00006 -0.00068 0.00080
Cl18 0.00032 -0.00492 0.00001
Cl19 0.00508 -0.04251 -0.00219
Cl20 -0.00141 0.00296 0.00089
Cl21 0.00010 -0.00033 -0.00096
Cl22 -0.00006 0.00750 -0.00287
Cl23 -0.00057 -0.00040 -0.00128
Cl24 -0.00032 0.00006 0.00008
As1 0.00056 -0.00102 0.00021
As2 0.00092 0.00074 -0.00023
As3 0.00035 0.00023 0.00038
As4 -0.00059 -0.00028 0.00133
As5 -0.00004 0.00040 -0.00157
As6 0.00182 -0.00075 -0.00112
Ba1 -0.00446 0.00814 -0.00437
Ba2 0.00000 0.00651 -0.00253
Ba3 0.00080 -0.00063 0.00103
Ba4 0.00047 0.00134 -0.00090
Ba5 0.00004 -0.00462 -0.00089
Ba6 0.00380 0.00901 0.00144
Ba7 0.00062 -0.00086 -0.00049
Ba8 0.00070 0.00206 -0.00058
Ba9 -0.00590 0.01066 0.00358
Ba10 -0.00052 -0.00196 0.00121
Ba11 -0.00031 -0.00280 0.00069
Ba12 -0.00092 0.00111 0.00007

Cl19 moved by -0.00011 -0.01500 -0.00001
Be1 0.00006 0.00053 -0.00001
Be2 -0.00130 0.00005 -0.00044
Mg1 -0.00039 -0.00133 -0.00038
Mg2 0.00085 -0.00055 -0.00082
Mg3 -0.00008 0.00002 -0.00160
Mg4 -0.00059 0.00014 -0.00073
Mg5 0.00076 0.00039 0.00008
Mg6 -0.00031 0.00078 -0.00064
Mg7 -0.00228 0.00022 0.00250
Cl1 0.00093 -0.00091 0.00220
Cl2 0.00002 -0.00275 -0.00072
Cl3 0.00040 -0.00075 0.00032
Cl4 0.00039 -0.00608 0.00193
Cl5 -0.00028 -0.00126 0.00064
Cl6 -0.00088 0.00082 -0.00081
Cl7 0.00047 -0.00132 -0.00059
Cl8 0.00001 0.00201 0.00179
Cl9 0.00034 -0.00165 -0.00024
Cl10 0.00026 0.00131 -0.00072
Cl11 -0.00067 -0.00127 0.00053
Cl12 0.00068 0.00136 -0.00077
Cl13 -0.00037 0.00096 -0.00305
Cl14 -0.00097 -0.00154 -0.00121
Cl15 -0.00024 0.00127 -0.00017
Cl16 0.00032 0.00009 -0.00604
Cl17 -0.00001 -0.00114 0.00037
Cl18 -0.00009 0.00441 -0.00066
Cl19 -0.00609 0.04169 0.00152
Cl20 0.00083 -0.00174 -0.00154
Cl21 -0.00048 -0.00007 0.00081
Cl22 -0.00021 -0.00744 0.00406
Cl23 0.00098 -0.00130 0.00154
Cl24 -0.00057 -0.00089 0.00042
As1 0.00063 -0.00044 0.00016
As2 0.00102 0.00029 0.00011
As3 0.00045 -0.00012 0.00032
As4 -0.00053 0.00020 0.00095
As5 -0.00006 0.00047 -0.00149
As6 0.00179 -0.00071 -0.00097
Ba1 0.00410 -0.00609 0.00556
Ba2 -0.00316 -0.00585 0.00102
Ba3 0.00105 0.00007 0.00305
Ba4 0.00114 -0.00055 0.00056
Ba5 0.00020 0.00460 0.00020
Ba6 -0.00345 -0.00805 -0.00117
Ba7 0.00037 0.00050 0.00137
Ba8 0.00025 -0.00057 -0.00016
Ba9 0.00663 -0.01350 -0.00278
Ba10 0.00047 0.00273 -0.00108
Ba11 -0.00156 0.00133 -0.00204
Ba12 -0.00083 0.00162 -0.00120

Cl19 moved by 0.00085 0.00014 0.01498
Be1 0.00062 0.00040 -0.00018
Be2 -0.00098 -0.00027 -0.00052
Mg1 -0.00039 -0.00132 -0.00177
Mg2 0.00092 -0.00044 -0.00142
Mg3 -0.00011 0.00031 -0.00225
Mg4 -0.00062 0.00017 -0.00190
Mg5 0.00074 0.00014 -0.00080
Mg6 -0.00030 0.00058 -0.00104
Mg7 -0.00223 0.00004 0.00164
Cl1 0.00102 -0.00160 0.00287
Cl2 -0.00016 -0.00223 -0.00016
Cl3 -0.00061 -0.00051 -0.00204
Cl4 -0.00012 -0.00238 -0.00155
Cl5 0.00037 0.00103 0.00080
Cl6 -0.00044 0.00024 0.00026
Cl7 0.00068 -0.00093 0.00027
Cl8 -0.00027 0.00158 0.00279
Cl9 -0.00022 0.00059 -0.00024
Cl10 0.00033 0.00097 0.00073
Cl11 0.00051 -0.00068 -0.00181
Cl12 0.00020 0.00050 0.00041
Cl13 -0.00021 0.00317 0.00811
Cl14 0.00044 0.00137 -0.00044
Cl15 -0.00050 0.00157 0.00130
Cl16 -0.00055 0.00607 0.01258
Cl17 0.00018 -0.00040 0.00132
Cl18 0.00121 0.00004 -0.00515
Cl19 -0.00480 -0.00250 -0.04953
Cl20 -0.00083 0.00143 -0.00038
Cl21 -0.00047 -0.00098 0.00111
Cl22 -0.00006 -0.00325 -0.00059
Cl23 0.00139 -0.00215 0.00252
Cl24 -0.00050 -0.00041 0.00075
As1 0.00055 -0.00074 0.00151
As2 0.00112 0.00043 0.00072
As3 0.00037 0.00006 0.00132
As4 -0.00094 0.00002 0.00221
As5 -0.00009 0.00045 -0.00055
As6 0.00150 -0.00061 -0.00004
Ba1 0.00890 -0.00446 0.01534
Ba2 -0.00510 -0.00178 0.00801
Ba3 0.00033 -0.00177 0.00040
Ba4 -0.00011 0.00069 -0.00316
Ba5 0.00020 0.00065 0.00248
Ba6 0.00189 0.00239 0.00638
Ba7 0.00107 -0.00186 -0.00083
Ba8 0.00101 0.00099 -0.00335
Ba9 -0.00302 0.00271 0.00774
Ba10 0.00008 0.00110 -0.00009
Ba11 -0.00114 -0.00029 -0.00110
Ba12 -0.00084 0.00186 -0.00268

Cl19 moved by -0.00085 -0.00014 -0.01498
Be1 -0.00028 0.00094 0.00010
Be2 -0.00177 0.00034 -0.00037
Mg1 -0.00044 -0.00132 0.00058
Mg2 0.00091 -0.00085 0.00053
Mg3 0.00017 0.00036 0.00008
Mg4 -0.00067 0.00039 0.00030
Mg5 0.00073 0.00019 0.00057
Mg6 -0.00028 0.00059 0.00016
Mg7 -0.00212 0.00004 0.00347
Cl1 0.00056 -0.00055 0.00025
Cl2 -0.00005 -0.00239 -0.00129
Cl3 0.00071 0.00090 0.00127
Cl4 0.00050 0.00171 0.00120
Cl5 -0.00012 0.00004 0.00178
Cl6 0.00009 -0.00085 -0.00049
Cl7 0.00044 -0.00105 -0.00154
Cl8 0.00136 0.00242 -0.00183
Cl9 0.00021 -0.00013 0.00079
Cl10 0.00032 0.00099 -0.00186
Cl11 -0.00106 0.00063 0.00156
Cl12 -0.00065 -0.00095 -0.00049
Cl13 -0.00022 -0.00335 -0.00758
Cl14 -0.00048 -0.00003 0.00002
Cl15 -0.00005 0.00095 -0.00107
Cl16 0.00057 -0.00588 -0.01222
Cl17 -0.00013 -0.00141 -0.00016
Cl18 -0.00100 -0.00054 0.00449
Cl19 0.00553 0.00125 0.04886
Cl20 0.00023 -0.00017 -0.00024
Cl21 0.00009 0.00059 -0.00127
Cl22 -0.00023 0.00350 0.00166
Cl23 -0.00101 0.00047 -0.00228
Cl24 -0.00039 -0.00042 -0.00026
As1 0.00064 -0.00072 -0.00113
As2 0.00082 0.00060 -0.00085
As3 0.00043 0.00006 -0.00062
As4 -0.00019 -0.00010 0.00007
As5 -0.00001 0.00042 -0.00251
As6 0.00211 -0.00085 -0.00205
Ba1 -0.00976 0.00691 -0.01460
Ba2 0.00166 0.00225 -0.00925
Ba3 0.00154 0.00125 0.00366
Ba4 0.00171 0.00010 0.00280
Ba5 0.00003 -0.00067 -0.00317
Ba6 -0.00188 -0.00185 -0.00633
Ba7 -0.00008 0.00146 0.00173
Ba8 -0.00007 0.00049 0.00263
Ba9 0.00331 -0.00509 -0.00660
Ba10 -0.00013 -0.00035 0.00017
Ba11 -0.00073 -0.00117 -0.00021
Ba12 -0.00091 0.00086 0.00155

Cl20 moved by 0.01500 0.00000 0.00000
Be1 0.00021 0.00064 -0.00004
Be2 -0.00131 0.00003 -0.00047
Mg1 -0.00022 -0.00144 -0.00096
Mg2 0.00077 -0.00071 -0.00040
Mg3 0.00017 0.00018 -0.00105
Mg4 -0.00070 0.00014 -0.00078
Mg5 0.00073 0.00021 -0.00019
Mg6 -0.00025 0.00077 -0.00045
Mg7 -0.00219 0.00012 0.00253
Cl1 0.00081 -0.00101 0.00147
Cl2 0.00084 -0.00323 -0.00037
Cl3 -0.00082 0.00036 -0.00068
Cl4 0.00089 -0.00066 -0.00089
Cl5 0.02252 0.00040 0.00197
Cl6 -0.00017 -0.00040 -0.00021
Cl7 -0.00004 -0.00136 -0.00068
Cl8 0.00055 0.00205 0.00036
Cl9 0.00102 -0.00045 0.00127
Cl10 0.00033 0.00139 -0.00050
Cl11 -0.00147 0.00004 -0.00034
Cl12 -0.00153 0.00051 0.00007
Cl13 0.00044 0.00039 0.00112
Cl14 -0.00035 0.00047 0.00004
Cl15 -0.00018 0.00071 0.00161
Cl16 0.00002 -0.00014 -0.00015
Cl17 0.00005 -0.00098 0.00072
Cl18 -0.00012 -0.00051 -0.00052
Cl19 0.00077 -0.00161 -0.00094
Cl20 -0.04705 -0.00196 -0.00483
Cl21 0.00077 0.00129 0.00052
Cl22 0.00043 0.00074 0.00034
Cl23 -0.00014 -0.00051 0.00037
Cl24 -0.00047 -0.00041 0.00026
As1 0.00061 -0.00073 0.00033
As2 0.00095 0.00047 -0.00002
As3 0.00040 0.00000 0.00048
As4 -0.00062 0.00003 0.00114
As5 -0.00028 0.00048 -0.00200
As6 0.00177 -0.00076 -0.00093
Ba1 -0.00033 0.00086 0.00059
Ba2 -0.00157 0.00014 -0.00048
Ba3 0.00573 0.00213 -0.00286
Ba4 0.00080 0.00040 -0.00012
Ba5 0.00571 -0.00279 0.00626
Ba6 -0.00005 0.00073 0.00053
Ba7 0.00056 0.00004 0.00025
Ba8 0.00061 0.00048 -0.00060
Ba9 0.00550 -0.00671 -0.00299
Ba10 0.00794 0.00957 0.00382
Ba11 -0.00102 -0.00102 -0.00063
Ba12 -0.00100 0.00160 -0.00097

Cl20 moved by -0.01500 0.00000 0.00000
Be1 0.00012 0.00069 -0.00003
Be2 -0.00144 0.00004 -0.00042
Mg1 -0.00060 -0.00120 -0.00023
Mg2 0.00106 -0.00058 -0.00049
Mg3 -0.00010 0.00050 -0.00113
Mg4 -0.00059 0.00042 -0.00082
Mg5 0.00074 0.00012 -0.00005
Mg6 -0.00032 0.00040 -0.00044
Mg7 -0.00217 -0.00004 0.00257
Cl1 0.00077 -0.00114 0.00165
Cl2 -0.00105 -0.00139 -0.00109
Cl3 0.00093 0.00003 -0.00011
Cl4 -0.00051 0.00000 0.00052
Cl5 -0.02209 0.00067 0.00063
Cl6 -0.00017 -0.00022 0.00000
Cl7 0.00117 -0.00062 -0.00057
Cl8 0.00056 0.00196 0.00058
Cl9 -0.00102 0.00091 -0.00070
Cl10 0.00032 0.00058 -0.00063
Cl11 0.00093 -0.00004 0.00005
Cl12 0.00109 -0.00102 -0.00015
Cl13 -0.00086 -0.00047 -0.00037
Cl14 0.00031 0.00087 -0.00044
Cl15 -0.00038 0.00182 -0.00138
Cl16 0.00005 0.00014 0.00014
Cl17 0.00001 -0.00083 0.00044
Cl18 0.00036 0.00001 -0.00013
Cl19 -0.00101 0.00065 0.00020
Cl20 0.04641 0.00335 0.00417
Cl21 -0.00116 -0.00170 -0.00068
Cl22 -0.00071 -0.00050 0.00076
Cl23 0.00055 -0.00119 -0.00012
Cl24 -0.00043 -0.00042 0.00023
As1 0.00058 -0.00073 0.00005
As2 0.00100 0.00056 -0.00010
As3 0.00040 0.00012 0.00023
As4 -0.00051 -0.00011 0.00114
As5 0.00017 0.00038 -0.00107
As6 0.00184 -0.00069 -0.00116
Ba1 0.00011 0.00115 0.00078
Ba2 -0.00149 0.00058 -0.00119
Ba3 -0.00371 -0.00254 0.00667
Ba4 0.00081 0.00039 -0.00023
Ba5 -0.00532 0.00262 -0.00664
Ba6 -0.00003 -0.00033 -0.00050
Ba7 0.00043 -0.00042 0.00064
Ba8 0.00032 0.00101 -0.00014
Ba9 -0.00549 0.00477 0.00432
Ba10 -0.00826 -0.00924 -0.00391
Ba11 -0.00086 -0.00045 -0.00070
Ba12 -0.00074 0.00111 -0.00016

Cl20 moved by 0.00011 0.01500 0.00001
Be1 0.00016 0.00034 -0.00006
Be2 -0.00133 -0.00014 -0.00048
Mg1 -0.00048 -0.00085 0.00013
Mg2 0.00078 -0.00048 -0.00045
Mg3 -0.00002 0.00018 -0.00113
Mg4 -0.00059 0.00022 -0.00049
Mg5 0.00084 0.00026 -0.00008
Mg6 -0.00026 0.00093 -0.00041
Mg7 -0.00256 -0.00014 0.00156
Cl1 0.00084 -0.00109 0.00160
Cl2 0.00080 -0.00364 0.00028
Cl3 0.00023 -0.00067 0.00160
Cl4 0.00059 0.00067 -0.00094
Cl5 0.00061 -0.00398 0.00105
Cl6 -0.00027 0.00005 -0.00014
Cl7 0.00070 -0.00091 0.00189
Cl8 0.00052 0.00204 0.00063
Cl9 -0.00059 0.00049 -0.00076
Cl10 0.00044 0.00161 -0.00094
Cl11 -0.00022 0.00698 -0.00327
Cl12 -0.00040 0.00962 -0.00315
Cl13 -0.00048 0.00083 -0.00027
Cl14 0.00017 0.00048 -0.00094
Cl15 -0.00075 0.00125 -0.00169
Cl16 0.00018 0.00042 0.00000
Cl17 0.00000 -0.00085 0.00044
Cl18 0.00042 0.00136 0.00013
Cl19 -0.00121 0.00188 0.00047
Cl20 -0.00285 -0.04394 0.00069
Cl21 0.00084 0.00252 0.00075
Cl22 -0.00075 -0.00092 0.00116
Cl23 -0.00013 0.00097 0.00060
Cl24 -0.00046 -0.00064 0.00021
As1 0.00062 -0.00050 -0.00013
As2 0.00099 0.00021 0.00004
As3 0.00040 0.00008 0.00067
As4 -0.00064 0.00024 0.00109
As5 -0.00015 0.00031 -0.00202
As6 0.00172 -0.00035 -0.00084
Ba1 -0.00035 -0.00355 0.00030
Ba2 -0.00162 -0.00007 -0.00178
Ba3 0.00295 0.00547 -0.00012
Ba4 0.00081 0.00012 -0.00017
Ba5 -0.00233 0.00584 -0.00341
Ba6 -0.00070 -0.00196 0.00144
Ba7 0.00048 -0.00046 0.00086
Ba8 0.00121 -0.00151 0.00100
Ba9 -0.00450 0.00774 0.00373
Ba10 0.00791 0.01268 0.00377
Ba11 -0.00079 0.00025 -0.00085
Ba12 -0.00080 0.00063 -0.00162

Cl20 moved by -0.00011 -0.01500 -0.00001
Be1 0.00017 0.00100 -0.00001
Be2 -0.00142 0.00021 -0.00041
Mg1 -0.00034 -0.00179 -0.00132
Mg2 0.00105 -0.00081 -0.00045
Mg3 0.00008 0.00050 -0.00104
Mg4 -0.00070 0.00034 -0.00111
Mg5 0.00063 0.00007 -0.00016
Mg6 -0.00032 0.00024 -0.00047
Mg7 -0.00180 0.00022 0.00354
Cl1 0.00074 -0.00106 0.00152
Cl2 -0.00102 -0.00096 -0.00173
Cl3 -0.00013 0.00105 -0.00238
Cl4 -0.00021 -0.00132 0.00057
Cl5 -0.00039 0.00505 0.00152
Cl6 -0.00007 -0.00067 -0.00007
Cl7 0.00042 -0.00107 -0.00316
Cl8 0.00059 0.00197 0.00031
Cl9 0.00058 -0.00001 0.00131
Cl10 0.00021 0.00035 -0.00019
Cl11 -0.00033 -0.00720 0.00309
Cl12 -0.00004 -0.00979 0.00297
Cl13 0.00006 -0.00093 0.00100
Cl14 -0.00020 0.00088 0.00053
Cl15 0.00019 0.00126 0.00192
Cl16 -0.00012 -0.00043 0.00000
Cl17 0.00005 -0.00096 0.00072
Cl18 -0.00019 -0.00187 -0.00078
Cl19 0.00097 -0.00283 -0.00120
Cl20 0.00317 0.04522 -0.00126
Cl21 -0.00124 -0.00293 -0.00092
Cl22 0.00046 0.00115 -0.00007
Cl23 0.00053 -0.00265 -0.00036
Cl24 -0.00044 -0.00019 0.00029
As1 0.00057 -0.00097 0.00051
As2 0.00095 0.00082 -0.00017
As3 0.00040 0.00004 0.00003
As4 -0.00049 -0.00032 0.00119
As5 0.00005 0.00055 -0.00104
As6 0.00189 -0.00111 -0.00125
Ba1 0.00011 0.00556 0.00108
Ba2 -0.00144 0.00080 0.00011
Ba3 -0.00101 -0.00597 0.00405
Ba4 0.00080 0.00067 -0.00019
Ba5 0.00263 -0.00588 0.00285
Ba6 0.00063 0.00235 -0.00144
Ba7 0.00050 0.00008 0.00003
Ba8 -0.00026 0.00300 -0.00171
Ba9 0.00430 -0.00954 -0.00228
Ba10 -0.00854 -0.01251 -0.00399
Ba11 -0.00108 -0.00172 -0.00047
Ba12 -0.00095 0.00208 0.00050

Cl20 moved by 0.00085 0.00014 0.01498
Be1 0.00058 0.00063 -0.00004
Be2 -0.00119 -0.00012 -0.00043
Mg1 -0.00039 -0.00137 -0.00255
Mg2 0.00107 -0.00050 -0.00137
Mg3 -0.00021 0.00044 -0.00219
Mg4 -0.00069 0.00054 -0.00118
Mg5 0.00084 -0.00003 -0.00093
Mg6 -0.00022 0.00033 -0.00163
Mg7 -0.00277 -0.00041 0.00038
Cl1 0.00081 -0.00106 0.00281
Cl2 -0.00045 -0.00135 -0.00034
Cl3 -0.00022 0.00221 0.00466
Cl4 0.00102 -0.00102 -0.00194
Cl5 0.00091 0.00024 -0.00384
Cl6 -0.00029 -0.00035 0.00067
Cl7 0.00156 0.00124 0.00389
Cl8 0.00064 0.00227 0.00199
Cl9 0.00136 -0.00114 0.00271
Cl10 0.00034 0.00067 -0.00025
Cl11 -0.00060 -0.00318 -0.00135
Cl12 0.00007 -0.00275 -0.00202
Cl13 -0.00093 -0.00057 -0.00170
Cl14 -0.00028 -0.00008 0.00113
Cl15 0.00079 -0.00051 0.00339
Cl16 0.00020 0.00001 0.00082
Cl17 -0.00002 -0.00100 0.00170
Cl18 0.00041 0.00032 -0.00074
Cl19 -0.00088 0.00069 -0.00043
Cl20 -0.00780 0.00113 -0.03787
Cl21 0.00052 0.00094 -0.00037
Cl22 0.00012 0.00080 0.00140
Cl23 -0.00005 -0.00037 -0.00053
Cl24 -0.00063 -0.00037 0.00155
As1 0.00059 -0.00107 0.00113
As2 0.00124 0.00058 0.00123
As3 0.00019 0.00018 0.00162
As4 -0.00075 -0.00013 0.00186
As5 0.00003 0.00034 -0.00007
As6 0.00165 -0.00045 -0.00042
Ba1 -0.00020 0.00149 0.00353
Ba2 -0.00202 -0.00135 -0.00260
Ba3 -0.00254 -0.00209 0.01118
Ba4 0.00080 0.00052 -0.00177
Ba5 0.00531 -0.00265 0.01142
Ba6 0.00013 0.00099 -0.00029
Ba7 0.00048 0.00033 -0.00185
Ba8 0.00036 0.00167 -0.00020
Ba9 -0.00196 0.00078 0.00749
Ba10 0.00411 0.00514 0.00749
Ba11 -0.00050 -0.00066 -0.00389
Ba12 -0.00058 0.00012 -0.00123

Cl20 moved by -0.00085 -0.00014 -0.01498
Be1 -0.00025 0.00070 -0.00003
Be2 -0.00156 0.00019 -0.00046
Mg1 -0.00044 -0.00127 0.00137
Mg2 0.00076 -0.00079 0.00048
Mg3 0.00027 0.00023 0.00002
Mg4 -0.00060 0.00002 -0.00042
Mg5 0.00063 0.00036 0.00069
Mg6 -0.00035 0.00084 0.00074
Mg7 -0.00157 0.00050 0.00474
Cl1 0.00077 -0.00109 0.00030
Cl2 0.00025 -0.00328 -0.00110
Cl3 0.00032 -0.00177 -0.00532
Cl4 -0.00064 0.00036 0.00155
Cl5 -0.00068 0.00082 0.00639
Cl6 -0.00005 -0.00027 -0.00088
Cl7 -0.00046 -0.00328 -0.00526
Cl8 0.00046 0.00174 -0.00104
Cl9 -0.00135 0.00159 -0.00212
Cl10 0.00031 0.00131 -0.00087
Cl11 0.00006 0.00314 0.00106
Cl12 -0.00051 0.00227 0.00196
Cl13 0.00051 0.00048 0.00246
Cl14 0.00024 0.00142 -0.00153
Cl15 -0.00138 0.00308 -0.00322
Cl16 -0.00013 -0.00001 -0.00083
Cl17 0.00007 -0.00081 -0.00054
Cl18 -0.00018 -0.00083 0.00008
Cl19 0.00066 -0.00166 -0.00032
Cl20 0.00655 0.00022 0.03708
Cl21 -0.00090 -0.00132 0.00022
Cl22 -0.00040 -0.00055 -0.00031
Cl23 0.00045 -0.00131 0.00080
Cl24 -0.00026 -0.00045 -0.00106
As1 0.00060 -0.00039 -0.00075
As2 0.00070 0.00045 -0.00135
As3 0.00061 -0.00007 -0.00091
As4 -0.00038 0.00005 0.00042
As5 -0.00014 0.00053 -0.00300
As6 0.00196 -0.00100 -0.00167
Ba1 -0.00002 0.00052 -0.00215
Ba2 -0.00105 0.00205 0.00095
Ba3 0.00477 0.00181 -0.00760
Ba4 0.00081 0.00026 0.00141
Ba5 -0.00458 0.00230 -0.01147
Ba6 -0.00020 -0.00058 0.00033
Ba7 0.00051 -0.00070 0.00274
Ba8 0.00058 -0.00019 -0.00055
Ba9 0.00206 -0.00286 -0.00628
Ba10 -0.00427 -0.00457 -0.00740
Ba11 -0.00137 -0.00081 0.00256
Ba12 -0.00118 0.00261 0.00009

Cl21 moved by 0.01500 0.00000 0.00000
Be1 -0.00025 0.00082 0.00005
Be2 -0.00221 -0.00040 -0.00046
Mg1 -0.00053 -0.00104 -0.00009
Mg2 0.00110 -0.00033 -0.00039
Mg3 -0.00019 0.00036 -0.00099
Mg4 -0.00013 0.00012 -0.00151
Mg5 0.00132 0.00001 -0.00010
Mg6 -0.00046 0.00111 -0.00034
Mg7 -0.00265 -0.00002 0.00287
Cl1 0.00072 -0.00112 0.00139
Cl2 -0.00126 -0.00320 -0.00095
Cl3 0.00005 0.00034 -0.00026
Cl4 -0.00158 -0.00073 -0.00104
Cl5 -0.00022 0.00090 0.00159
Cl6 -0.00012 -0.00031 -0.00026
Cl7 0.00111 -0.00141 -0.00131
Cl8 0.00062 0.00199 0.00031
Cl9 0.00002 0.00014 0.00031
Cl10 0.00242 0.00365 0.00178
Cl11 0.00031 -0.00078 0.00024
Cl12 0.00062 0.00008 0.00079
Cl13 -0.00147 0.00031 0.00066
Cl14 -0.00003 0.00061 -0.00011
Cl15 -0.00035 -0.00003 -0.00002
Cl16 -0.00003 0.00002 -0.00012
Cl17 -0.00009 -0.00082 0.00044
Cl18 0.00127 0.00058 -0.00161
Cl19 -0.00052 -0.00019 -0.00063
Cl20 0.00067 0.00165 0.00033
Cl21 -0.06100 -0.00060 -0.00109
Cl22 -0.00015 0.00022 0.00066
Cl23 0.02205 0.00004 -0.00049
Cl24 -0.00045 -0.00062 0.00047
As1 0.00031 -0.00097 -0.00061
As2 0.00103 0.00034 -0.00018
As3 0.00127 -0.00062 0.00230
As4 -0.00016 -0.00001 0.00119
As5 -0.00002 0.00045 -0.00152
As6 0.00219 -0.00047 -0.00237
Ba1 0.00985 0.00609 -0.01021
Ba2 -0.00142 0.00009 -0.00051
Ba3 0.00077 -0.00036 0.00248
Ba4 0.00085 0.00030 0.00019
Ba5 0.00000 0.00025 -0.00083
Ba6 -0.00003 0.00052 -0.00012
Ba7 0.00048 -0.00032 0.00033
Ba8 0.00937 -0.00925 -0.00712
Ba9 0.00012 -0.00172 -0.00014
Ba10 0.00603 0.00915 0.00275
Ba11 -0.00091 -0.00067 -0.00067
Ba12 0.01168 -0.00417 0.01489

Cl21 moved by -0.01500 0.00000 0.00000
Be1 0.00058 0.00051 -0.00012
Be2 -0.00053 0.00047 -0.00043
Mg1 -0.00029 -0.00160 -0.00110
Mg2 0.00073 -0.00096 -0.00051
Mg3 0.00025 0.00031 -0.00119
Mg4 -0.00116 0.00044 -0.00008
Mg5 0.00014 0.00032 -0.00014
Mg6 -0.00012 0.00006 -0.00055
Mg7 -0.00170 0.00010 0.00224
Cl1 0.00086 -0.00103 0.00173
Cl2 0.00106 -0.00145 -0.00049
Cl3 0.00005 0.00005 -0.00051
Cl4 0.00197 0.00005 0.00060
Cl5 0.00046 0.00017 0.00099
Cl6 -0.00022 -0.00031 0.00005
Cl7 0.00000 -0.00058 0.00004
Cl8 0.00048 0.00202 0.00063
Cl9 -0.00003 0.00032 0.00025
Cl10 -0.00179 -0.00172 -0.00294
Cl11 -0.00086 0.00073 -0.00050
Cl12 -0.00106 -0.00053 -0.00088
Cl13 0.00106 -0.00034 0.00007
Cl14 -0.00001 0.00074 -0.00029
Cl15 -0.00022 0.00254 0.00026
Cl16 0.00010 -0.00003 0.00011
Cl17 0.00014 -0.00099 0.00072
Cl18 -0.00105 -0.00109 0.00097
Cl19 0.00030 -0.00078 -0.00011
Cl20 -0.00126 -0.00041 -0.00097
Cl21 0.06057 0.00035 0.00126
Cl22 -0.00013 0.00002 0.00043
Cl23 -0.02129 -0.00170 0.00069
Cl24 -0.00045 -0.00021 0.00003
As1 0.00087 -0.00050 0.00099
As2 0.00091 0.00069 0.00006
As3 -0.00048 0.00074 -0.00161
As4 -0.00097 -0.00007 0.00108
As5 -0.00009 0.00042 -0.00154
As6 0.00141 -0.00099 0.00029
Ba1 -0.01043 -0.00434 0.01209
Ba2 -0.00164 0.00062 -0.00116
Ba3 0.00108 -0.00017 0.00159
Ba4 0.00076 0.00048 -0.00055
Ba5 0.00022 -0.00027 0.00014
Ba6 -0.00003 -0.00012 0.00014
Ba7 0.00051 -0.00006 0.00056
Ba8 -0.00823 0.01033 0.00615
Ba9 0.00010 -0.00052 0.00130
Ba10 -0.00596 -0.00806 -0.00253
Ba11 -0.00095 -0.00079 -0.00066
Ba12 -0.01370 0.00712 -0.01659

Cl21 moved by 0.00011 0.01500 0.00001
Be1 0.00016 0.00149 -0.00028
Be2 -0.00135 0.00041 -0.00049
Mg1 -0.00053 -0.00225 -0.00093
Mg2 0.00088 -0.00122 -0.00053
Mg3 0.00041 0.00032 -0.00127
Mg4 -0.00056 -0.00006 -0.00263
Mg5 0.00031 0.00023 0.00003
Mg6 -0.00034 -0.00004 -0.00061
Mg7 -0.00203 0.00025 0.00382
Cl1 0.00083 -0.00097 0.00171
Cl2 -0.00092 0.00329 -0.00348
Cl3 -0.00009 0.00063 -0.00039
Cl4 -0.00021 -0.00026 0.00607
Cl5 -0.00027 0.00257 0.00170
Cl6 -0.00015 -0.00055 -0.00010
Cl7 0.00061 -0.00058 -0.00162
Cl8 0.00052 0.00213 0.00062
Cl9 0.00009 0.00032 0.00073
Cl10 0.00266 0.00299 0.00333
Cl11 0.00042 -0.00131 0.00051
Cl12 -0.00057 0.00083 -0.00084
Cl13 0.00093 0.00883 -0.00194
Cl14 -0.00009 0.00068 -0.00003
Cl15 -0.00010 0.00346 0.00041
Cl16 0.00004 -0.00025 -0.00003
Cl17 0.00009 -0.00102 0.00061
Cl18 0.00078 0.00008 -0.00154
Cl19 -0.00033 -0.00061 -0.00115
Cl20 0.00122 0.00336 0.00072
Cl21 -0.00161 -0.05640 -0.00221
Cl22 -0.00005 0.00051 0.00053
Cl23 0.00012 -0.00476 0.00020
Cl24 -0.00043 -0.00017 0.00017
As1 0.00072 -0.00043 0.00161
As2 0.00101 0.00098 -0.00031
As3 -0.00001 0.00049 -0.00098
As4 -0.00033 -0.00059 0.00139
As5 -0.00006 0.00110 -0.00114
As6 0.00223 -0.00205 -0.00137
Ba1 0.00505 0.00752 -0.00431
Ba2 -0.00150 0.00006 -0.00036
Ba3 0.00095 -0.00452 0.00143
Ba4 0.00080 0.00074 -0.00029
Ba5 0.00034 -0.00076 -0.00134
Ba6 -0.00042 0.00166 -0.00047
Ba7 0.00054 0.00019 0.00043
Ba8 -0.01014 0.01610 0.00744
Ba9 0.00073 -0.00345 0.00192
Ba10 0.00735 0.01537 0.00349
Ba11 -0.00096 -0.00109 -0.00071
Ba12 -0.00675 0.00675 -0.00753

Cl21 moved by -0.00011 -0.01500 -0.00001
Be1 0.00017 -0.00017 0.00021
Be2 -0.00139 -0.00034 -0.00040
Mg1 -0.00029 -0.00039 -0.00024
Mg2 0.00095 -0.00006 -0.00037
Mg3 -0.00035 0.00035 -0.00091
Mg4 -0.00073 0.00061 0.00104
Mg5 0.00116 0.00010 -0.00027
Mg6 -0.00024 0.00122 -0.00027
Mg7 -0.00232 -0.00015 0.00130
Cl1 0.00075 -0.00118 0.00141
Cl2 0.00070 -0.00779 0.00195
Cl3 0.00019 -0.00024 -0.00037
Cl4 0.00059 -0.00044 -0.00642
Cl5 0.00051 -0.00151 0.00089
Cl6 -0.00020 -0.00007 -0.00012
Cl7 0.00051 -0.00142 0.00033
Cl8 0.00058 0.00189 0.00033
Cl9 -0.00010 0.00015 -0.00017
Cl10 -0.00206 -0.00106 -0.00451
Cl11 -0.00096 0.00124 -0.00077
Cl12 0.00013 -0.00126 0.00076
Cl13 -0.00137 -0.00917 0.00275
Cl14 0.00005 0.00066 -0.00037
Cl15 -0.00047 -0.00094 -0.00019
Cl16 0.00003 0.00024 0.00002
Cl17 -0.00004 -0.00079 0.00056
Cl18 -0.00054 -0.00057 0.00088
Cl19 0.00010 -0.00035 0.00040
Cl20 -0.00179 -0.00208 -0.00133
Cl21 0.00026 0.05609 0.00212
Cl22 -0.00023 -0.00027 0.00057
Cl23 0.00024 0.00305 0.00007
Cl24 -0.00046 -0.00066 0.00033
As1 0.00047 -0.00103 -0.00124
As2 0.00094 0.00005 0.00018
As3 0.00081 -0.00038 0.00170
As4 -0.00080 0.00052 0.00088
As5 -0.00004 -0.00023 -0.00193
As6 0.00137 0.00060 -0.00070
Ba1 -0.00540 -0.00552 0.00585
Ba2 -0.00156 0.00065 -0.00131
Ba3 0.00092 0.00398 0.00266
Ba4 0.00081 0.00004 -0.00007
Ba5 -0.00012 0.00075 0.00062
Ba6 0.00035 -0.00125 0.00049
Ba7 0.00044 -0.00057 0.00046
Ba8 0.01171 -0.01529 -0.00865
Ba9 -0.00053 0.00119 -0.00079
Ba10 -0.00681 -0.01377 -0.00307
Ba11 -0.00090 -0.00037 -0.00062
Ba12 0.00496 -0.00406 0.00630

Cl21 moved by 0.00085 0.00014 0.01498
Be1 0.00045 -0.00056 -0.00031
Be2 -0.00028 -0.00055 -0.00034
Mg1 -0.00040 -0.00153 0.00005
Mg2 0.00071 -0.00059 -0.00113
Mg3 -0.00002 -0.00007 -0.00186
Mg4 -0.00053 -0.00023 -0.00126
Mg5 0.00094 0.00062 -0.00109
Mg6 -0.00041 0.00138 -0.00121
Mg7 -0.00226 0.00116 0.00322
Cl1 0.00092 -0.00105 0.00249
Cl2 -0.00044 -0.00504 -0.00220
Cl3 -0.00010 0.00020 0.00041
Cl4 -0.00088 0.00613 0.01215
Cl5 -0.00012 0.00102 0.00071
Cl6 -0.00007 -0.00030 0.00130
Cl7 0.00118 -0.00175 -0.00226
Cl8 0.00052 0.00215 0.00158
Cl9 -0.00004 0.00056 0.00209
Cl10 0.00273 0.00396 0.00079
Cl11 -0.00057 0.00064 0.00018
Cl12 -0.00093 -0.00091 -0.00212
Cl13 -0.00028 -0.00307 -0.00160
Cl14 0.00006 0.00079 0.00102
Cl15 -0.00021 0.00190 -0.00085
Cl16 -0.00003 0.00002 0.00132
Cl17 0.00002 -0.00102 0.00179
Cl18 -0.00087 -0.00153 0.00181
Cl19 0.00011 -0.00135 0.00079
Cl20 0.00036 0.00153 -0.00061
Cl21 -0.00413 -0.00303 -0.06007
Cl22 -0.00003 0.00009 0.00130
Cl23 0.00124 -0.00059 -0.00465
Cl24 -0.00059 -0.00059 0.00147
As1 0.00069 -0.00015 0.00062
As2 0.00116 0.00012 0.00043
As3 0.00055 -0.00105 0.00322
As4 -0.00128 0.00066 0.00195
As5 -0.00003 0.00067 -0.00147
As6 0.00005 -0.00042 0.00178
Ba1 -0.00879 -0.00267 0.01271
Ba2 -0.00152 0.00070 -0.00324
Ba3 0.00109 0.00015 0.00494
Ba4 0.00072 0.00036 -0.00223
Ba5 0.00095 -0.00194 -0.00188
Ba6 -0.00087 0.00057 -0.00356
Ba7 0.00051 -0.00024 -0.00208
Ba8 -0.00655 0.00843 0.00927
Ba9 -0.00009 -0.00028 0.00066
Ba10 0.00239 0.00384 0.00588
Ba11 -0.00096 -0.00096 -0.00272
Ba12 0.01594 -0.00618 0.02280

Cl21 moved by -0.00085 -0.00014 -0.01498
Be1 -0.00011 0.00191 0.00024
Be2 -0.00247 0.00063 -0.00055
Mg1 -0.00043 -0.00111 -0.00125
Mg2 0.00112 -0.00070 0.00024
Mg3 0.00009 0.00075 -0.00032
Mg4 -0.00076 0.00079 -0.00035
Mg5 0.00053 -0.00029 0.00085
Mg6 -0.00016 -0.00022 0.00032
Mg7 -0.00208 -0.00109 0.00188
Cl1 0.00066 -0.00110 0.00063
Cl2 0.00024 0.00041 0.00077
Cl3 0.00021 0.00019 -0.00118
Cl4 0.00121 -0.00658 -0.01216
Cl5 0.00037 0.00004 0.00186
Cl6 -0.00028 -0.00032 -0.00151
Cl7 -0.00008 -0.00023 0.00100
Cl8 0.00058 0.00186 -0.00063
Cl9 0.00003 -0.00009 -0.00153
Cl10 -0.00213 -0.00204 -0.00192
Cl11 0.00002 -0.00068 -0.00045
Cl12 0.00049 0.00046 0.00202
Cl13 -0.00014 0.00301 0.00232
Cl14 -0.00009 0.00056 -0.00143
Cl15 -0.00035 0.00063 0.00109
Cl16 0.00009 -0.00003 -0.00133
Cl17 0.00003 -0.00079 -0.00063
Cl18 0.00110 0.00101 -0.00245
Cl19 -0.00034 0.00039 -0.00154
Cl20 -0.00097 -0.00030 -0.00003
Cl21 0.00515 0.00233 0.06026
Cl22 -0.00025 0.00015 -0.00021
Cl23 -0.00090 -0.00110 0.00492
Cl24 -0.00030 -0.00024 -0.00098
As1 0.00050 -0.00131 -0.00023
As2 0.00078 0.00091 -0.00056
As3 0.00025 0.00117 -0.00253
As4 0.00016 -0.00075 0.00033
As5 -0.00007 0.00020 -0.00159
As6 0.00359 -0.00103 -0.00392
Ba1 0.00805 0.00439 -0.01093
Ba2 -0.00154 0.00002 0.00157
Ba3 0.00076 -0.00068 -0.00088
Ba4 0.00089 0.00043 0.00188
Ba5 -0.00071 0.00190 0.00120
Ba6 0.00079 -0.00016 0.00358
Ba7 0.00048 -0.00014 0.00297
Ba8 0.00764 -0.00716 -0.01001
Ba9 0.00030 -0.00195 0.00051
Ba10 -0.00239 -0.00298 -0.00580
Ba11 -0.00091 -0.00051 0.00140
Ba12 -0.01864 0.00942 -0.02495

Cl22 moved by 0.01500 0.00000 0.00000
Be1 0.00007 0.00067 0.00001
Be2 -0.00144 0.00006 -0.00046
Mg1 -0.00049 -0.00155 -0.00060
Mg2 0.00094 -0.00078 -0.00046
Mg3 0.00010 0.00028 -0.00094
Mg4 -0.00063 0.00022 -0.00075
Mg5 0.00084 0.00030 -0.00016
Mg6 -0.00055 0.00069 -0.00009
Mg7 -0.00233 0.00027 0.00250
Cl1 0.00032 -0.00059 0.00183
Cl2 -0.00008 -0.00238 -0.00061
Cl3 0.02255 0.00057 -0.00091
Cl4 -0.00007 -0.00006 -0.00001
Cl5 -0.00089 0.00041 0.00152
Cl6 0.00082 -0.00161 -0.00076
Cl7 0.00059 -0.00105 -0.00054
Cl8 0.00110 0.00250 0.00000
Cl9 -0.00141 -0.00033 0.00014
Cl10 0.00034 0.00106 -0.00068
Cl11 0.00051 0.00095 0.00035
Cl12 0.00070 0.00042 -0.00090
Cl13 -0.00053 0.00016 0.00013
Cl14 0.00065 0.00018 -0.00094
Cl15 -0.00028 0.00127 0.00012
Cl16 -0.00040 -0.00052 -0.00030
Cl17 -0.00003 -0.00147 0.00060
Cl18 0.00085 -0.00006 0.00048
Cl19 -0.00141 -0.00042 -0.00020
Cl20 0.00027 0.00001 -0.00009
Cl21 -0.00020 -0.00010 0.00003
Cl22 -0.04557 0.00495 0.00334
Cl23 0.00019 -0.00073 0.00026
Cl24 -0.00017 0.00008 -0.00102
As1 0.00063 -0.00062 0.00006
As2 0.00124 0.00055 0.00061
As3 0.00046 0.00008 0.00022
As4 -0.00054 0.00000 0.00100
As5 -0.00004 0.00048 -0.00156
As6 0.00187 -0.00080 -0.00105
Ba1 -0.00009 0.00055 0.00014
Ba2 0.00657 -0.00928 -0.00504
Ba3 0.00088 -0.00003 0.00200
Ba4 0.00067 0.00021 0.00032
Ba5 0.00520 0.00481 0.00280
Ba6 -0.00020 0.00046 0.00009
Ba7 0.00059 0.00011 0.00066
Ba8 0.00054 0.00051 -0.00019
Ba9 0.00480 0.00086 -0.00438
Ba10 -0.00006 0.00060 -0.00029
Ba11 0.00403 -0.00326 0.00437
Ba12 -0.00087 0.00138 -0.00062

Cl22 moved by -0.01500 0.00000 0.00000
Be1 0.00026 0.00066 -0.00008
Be2 -0.00131 0.00001 -0.00044
Mg1 -0.00034 -0.00109 -0.00058
Mg2 0.00090 -0.00052 -0.00043
Mg3 -0.00004 0.00039 -0.00124
Mg4 -0.00066 0.00034 -0.00085
Mg5 0.00063 0.00003 -0.00008
Mg6 -0.00003 0.00048 -0.00079
Mg7 -0.00202 -0.00019 0.00261
Cl1 0.00126 -0.00157 0.00126
Cl2 -0.00012 -0.00224 -0.00084
Cl3 -0.02226 -0.00018 0.00015
Cl4 0.00045 -0.00060 -0.00037
Cl5 0.00114 0.00067 0.00109
Cl6 -0.00118 0.00100 0.00055
Cl7 0.00053 -0.00093 -0.00073
Cl8 0.00000 0.00152 0.00096
Cl9 0.00140 0.00085 0.00041
Cl10 0.00031 0.00091 -0.00045
Cl11 -0.00106 -0.00101 -0.00062
Cl12 -0.00114 -0.00086 0.00081
Cl13 0.00011 -0.00024 0.00061
Cl14 -0.00068 0.00116 0.00054
Cl15 -0.00028 0.00125 0.00011
Cl16 0.00047 0.00052 0.00029
Cl17 0.00008 -0.00034 0.00056
Cl18 -0.00062 -0.00045 -0.00113
Cl19 0.00118 -0.00059 -0.00052
Cl20 -0.00086 0.00123 -0.00055
Cl21 -0.00018 -0.00029 -0.00019
Cl22 0.04524 -0.00485 -0.00229
Cl23 0.00021 -0.00095 -0.00001
Cl24 -0.00072 -0.00091 0.00152
As1 0.00056 -0.00084 0.00032
As2 0.00071 0.00048 -0.00073
As3 0.00035 0.00004 0.00049
As4 -0.00059 -0.00008 0.00128
As5 -0.00006 0.00039 -0.00150
As6 0.00174 -0.00065 -0.00104
Ba1 -0.00014 0.00146 0.00123
Ba2 -0.00989 0.01043 0.00357
Ba3 0.00097 -0.00050 0.00207
Ba4 0.00094 0.00058 -0.00067
Ba5 -0.00516 -0.00512 -0.00366
Ba6 0.00014 -0.00005 -0.00007
Ba7 0.00039 -0.00049 0.00024
Ba8 0.00040 0.00097 -0.00054
Ba9 -0.00443 -0.00298 0.00526
Ba10 0.00002 0.00016 0.00040
Ba11 -0.00573 0.00165 -0.00543
Ba12 -0.00089 0.00134 -0.00051

Cl22 moved by 0.00011 0.01500 0.00001
Be1 0.00027 0.00051 -0.00008
Be2 -0.00141 -0.00030 -0.00049
Mg1 -0.00028 -0.00093 -0.00051
Mg2 0.00069 0.00006 -0.00122
Mg3 -0.00005 0.00029 -0.00174
Mg4 -0.00060 0.00037 -0.00078
Mg5 0.00076 0.00008 0.00022
Mg6 -0.00029 0.00089 0.00032
Mg7 -0.00218 -0.00018 0.00254
Cl1 0.00127 -0.00170 0.00392
Cl2 -0.00002 -0.00224 -0.00055
Cl3 -0.00030 -0.00441 -0.00064
Cl4 -0.00015 0.00135 0.00025
Cl5 -0.00008 -0.00035 0.00357
Cl6 -0.00134 0.00220 0.00085
Cl7 0.00051 -0.00098 -0.00058
Cl8 -0.00004 0.00128 0.00163
Cl9 0.00029 0.00993 -0.00270
Cl10 0.00033 0.00104 -0.00068
Cl11 0.00071 0.00219 0.00059
Cl12 0.00028 -0.00004 -0.00102
Cl13 -0.00038 -0.00026 -0.00036
Cl14 0.00018 0.00161 -0.00072
Cl15 -0.00029 0.00103 0.00008
Cl16 0.00052 0.00206 0.00057
Cl17 -0.00005 -0.00016 0.00011
Cl18 -0.00045 0.00077 -0.00125
Cl19 0.00005 0.00708 -0.00388
Cl20 0.00033 -0.00041 0.00033
Cl21 -0.00009 0.00020 -0.00012
Cl22 0.00486 -0.04485 0.00105
Cl23 0.00005 -0.00044 0.00007
Cl24 0.00016 -0.00046 -0.00139
As1 0.00066 -0.00078 0.00047
As2 0.00084 0.00021 -0.00076
As3 0.00046 0.00034 0.00003
As4 -0.00065 0.00024 0.00134
As5 -0.00019 0.00015 -0.00137
As6 0.00172 -0.00039 -0.00108
Ba1 0.00052 -0.00111 0.00222
Ba2 -0.01036 0.01407 0.00376
Ba3 0.00074 0.00065 0.00177
Ba4 0.00079 -0.00035 -0.00127
Ba5 0.00363 0.00750 0.00178
Ba6 0.00013 -0.00445 -0.00038
Ba7 -0.00017 -0.00238 0.00178
Ba8 0.00048 0.00047 0.00005
Ba9 0.00203 0.00462 -0.00151
Ba10 0.00009 -0.00011 -0.00085
Ba11 -0.00311 0.00505 -0.00285
Ba12 -0.00088 0.00105 -0.00054

Cl22 moved by -0.00011 -0.01500 -0.00001
Be1 0.00007 0.00083 0.00001
Be2 -0.00133 0.00036 -0.00041
Mg1 -0.00055 -0.00171 -0.00068
Mg2 0.00114 -0.00135 0.00033
Mg3 0.00011 0.00039 -0.00044
Mg4 -0.00070 0.00020 -0.00082
Mg5 0.00071 0.00025 -0.00046
Mg6 -0.00029 0.00028 -0.00120
Mg7 -0.00217 0.00026 0.00256
Cl1 0.00031 -0.00047 -0.00081
Cl2 -0.00018 -0.00237 -0.00090
Cl3 0.00037 0.00481 -0.00012
Cl4 0.00053 -0.00200 -0.00063
Cl5 0.00032 0.00144 -0.00098
Cl6 0.00098 -0.00280 -0.00105
Cl7 0.00060 -0.00100 -0.00069
Cl8 0.00114 0.00272 -0.00067
Cl9 -0.00030 -0.00974 0.00336
Cl10 0.00032 0.00092 -0.00044
Cl11 -0.00126 -0.00225 -0.00086
Cl12 -0.00073 -0.00042 0.00094
Cl13 -0.00004 0.00017 0.00111
Cl14 -0.00022 -0.00025 0.00032
Cl15 -0.00028 0.00149 0.00015
Cl16 -0.00045 -0.00207 -0.00057
Cl17 0.00010 -0.00165 0.00106
Cl18 0.00068 -0.00129 0.00059
Cl19 -0.00028 -0.00786 0.00304
Cl20 -0.00093 0.00167 -0.00096
Cl21 -0.00029 -0.00059 -0.00004
Cl22 -0.00426 0.04499 -0.00008
Cl23 0.00035 -0.00125 0.00018
Cl24 -0.00106 -0.00036 0.00188
As1 0.00052 -0.00068 -0.00009
As2 0.00110 0.00082 0.00063
As3 0.00034 -0.00022 0.00068
As4 -0.00048 -0.00032 0.00094
As5 0.00009 0.00072 -0.00170
As6 0.00190 -0.00106 -0.00101
Ba1 -0.00075 0.00313 -0.00083
Ba2 0.00670 -0.01272 -0.00508
Ba3 0.00111 -0.00119 0.00229
Ba4 0.00082 0.00114 0.00091
Ba5 -0.00377 -0.00795 -0.00276
Ba6 -0.00021 0.00485 0.00040
Ba7 0.00116 0.00199 -0.00091
Ba8 0.00046 0.00102 -0.00078
Ba9 -0.00175 -0.00684 0.00254
Ba10 -0.00014 0.00085 0.00097
Ba11 0.00134 -0.00658 0.00168
Ba12 -0.00087 0.00167 -0.00059

Cl22 moved by 0.00085 0.00014 0.01498
Be1 0.00030 0.00047 -0.00001
Be2 -0.00103 0.00000 -0.00041
Mg1 -0.00036 -0.00165 -0.00199
Mg2 0.00064 -0.00036 -0.00224
Mg3 0.00021 0.00004 -0.00211
Mg4 -0.00058 -0.00005 -0.00170
Mg5 0.00078 0.00050 -0.00056
Mg6 -0.00029 0.00049 -0.00200
Mg7 -0.00240 0.00029 0.00132
Cl1 0.00102 0.00032 0.00603
Cl2 -0.00011 -0.00185 0.00061
Cl3 0.00182 -0.00007 -0.00556
Cl4 -0.00017 0.00032 -0.00059
Cl5 0.00027 0.00277 0.00698
Cl6 -0.00070 0.00050 -0.00044
Cl7 0.00072 -0.00082 0.00065
Cl8 0.00077 0.00257 0.00112
Cl9 -0.00047 -0.00227 -0.00179
Cl10 0.00021 0.00100 0.00051
Cl11 0.00054 0.00121 -0.00020
Cl12 -0.00129 -0.00144 0.00207
Cl13 -0.00002 -0.00076 0.00167
Cl14 0.00082 0.00000 -0.00236
Cl15 -0.00033 0.00130 0.00146
Cl16 0.00028 0.00038 -0.00067
Cl17 -0.00007 -0.00147 0.00090
Cl18 -0.00063 -0.00074 -0.00206
Cl19 0.00000 -0.00387 -0.00148
Cl20 -0.00047 0.00119 0.00057
Cl21 -0.00008 -0.00021 0.00068
Cl22 -0.00016 0.00063 -0.03464
Cl23 0.00006 -0.00085 0.00090
Cl24 -0.00182 -0.00191 0.00305
As1 0.00080 -0.00037 0.00120
As2 0.00135 0.00039 0.00175
As3 0.00041 -0.00037 0.00123
As4 -0.00076 0.00016 0.00157
As5 -0.00019 0.00061 -0.00019
As6 0.00159 -0.00075 -0.00029
Ba1 -0.00033 0.00170 0.00029
Ba2 -0.00535 0.00502 0.00622
Ba3 0.00032 -0.00015 -0.00119
Ba4 0.00049 -0.00070 -0.00058
Ba5 0.00214 0.00157 0.00659
Ba6 0.00008 0.00069 0.00281
Ba7 0.00060 0.00072 0.00076
Ba8 0.00042 0.00120 -0.00261
Ba9 -0.00246 -0.00208 0.00865
Ba10 0.00055 -0.00129 -0.00175
Ba11 0.00386 -0.00334 0.01003
Ba12 -0.00096 0.00131 -0.00222

Cl22 moved by -0.00085 -0.00014 -0.01498
Be1 0.00003 0.00086 -0.00006
Be2 -0.00172 0.00007 -0.00048
Mg1 -0.00046 -0.00099 0.00080
Mg2 0.00119 -0.00093 0.00134
Mg3 -0.00014 0.00063 -0.00007
Mg4 -0.00071 0.00060 0.00010
Mg5 0.00069 -0.00017 0.00032
Mg6 -0.00029 0.00068 0.00111
Mg7 -0.00195 -0.00020 0.00379
Cl1 0.00056 -0.00243 -0.00283
Cl2 -0.00009 -0.00278 -0.00207
Cl3 -0.00173 0.00047 0.00480
Cl4 0.00054 -0.00098 0.00023
Cl5 -0.00003 -0.00176 -0.00454
Cl6 0.00037 -0.00113 0.00022
Cl7 0.00040 -0.00117 -0.00192
Cl8 0.00034 0.00145 -0.00019
Cl9 0.00047 0.00277 0.00232
Cl10 0.00044 0.00097 -0.00164
Cl11 -0.00108 -0.00126 -0.00006
Cl12 0.00086 0.00101 -0.00217
Cl13 -0.00040 0.00068 -0.00092
Cl14 -0.00085 0.00134 0.00195
Cl15 -0.00023 0.00123 -0.00123
Cl16 -0.00022 -0.00040 0.00065
Cl17 0.00012 -0.00035 0.00026
Cl18 0.00087 0.00023 0.00142
Cl19 -0.00022 0.00289 0.00077
Cl20 -0.00012 0.00005 -0.00119
Cl21 -0.00031 -0.00018 -0.00083
Cl22 -0.00072 -0.00019 0.03576
Cl23 0.00034 -0.00084 -0.00064
Cl24 0.00090 0.00105 -0.00251
As1 0.00040 -0.00109 -0.00083
As2 0.00060 0.00065 -0.00187
As3 0.00039 0.00048 -0.00052
As4 -0.00036 -0.00024 0.00070
As5 0.00009 0.00026 -0.00287
As6 0.00203 -0.00071 -0.00180
Ba1 0.00010 0.00030 0.00106
Ba2 0.00221 -0.00417 -0.00789
Ba3 0.00154 -0.00039 0.00526
Ba4 0.00112 0.00148 0.00025
Ba5 -0.00204 -0.00180 -0.00737
Ba6 -0.00014 -0.00028 -0.00280
Ba7 0.00038 -0.00109 0.00016
Ba8 0.00053 0.00028 0.00188
Ba9 0.00303 0.00007 -0.00797
Ba10 -0.00061 0.00206 0.00185
Ba11 -0.00529 0.00154 -0.01080
Ba12 -0.00079 0.00141 0.00108

Cl23 moved by 0.01500 0.00000 0.00000
Be1 0.00073 0.00067 -0.00016
Be2 -0.00078 0.00026 -0.00044
Mg1 -0.00027 -0.00155 -0.00105
Mg2 0.00075 -0.00089 -0.00045
Mg3 0.00026 0.00036 -0.00112
Mg4 -0.00095 0.00043 0.00012
Mg5 0.00028 0.00038 0.00002
Mg6 -0.00021 0.00028 -0.00041
Mg7 -0.00177 0.00013 0.00224
Cl1 0.00085 -0.00106 0.00165
Cl2 0.00083 -0.00149 0.00023
Cl3 0.00005 0.00010 -0.00051
Cl4 0.00079 0.00038 -0.00054
Cl5 0.00105 -0.00059 0.00065
Cl6 -0.00022 -0.00030 -0.00007
Cl7 -0.00081 -0.00094 -0.00046
Cl8 0.00048 0.00200 0.00056
Cl9 -0.00002 0.00029 0.00019
Cl10 0.00235 -0.00338 -0.00420
Cl11 -0.00187 -0.00006 -0.00032
Cl12 -0.00134 0.00013 -0.00050
Cl13 0.00053 -0.00027 -0.00031
Cl14 0.00001 0.00073 -0.00031
Cl15 -0.00053 0.00228 0.00034
Cl16 0.00008 0.00001 0.00010
Cl17 0.00014 -0.00099 0.00071
Cl18 -0.00024 -0.00048 -0.00012
Cl19 0.00105 -0.00127 0.00078
Cl20 -0.00064 0.00029 -0.00054
Cl21 0.02129 -0.00043 -0.00023
Cl22 -0.00015 -0.00003 0.00041
Cl23 -0.05624 0.00351 0.00645
Cl24 -0.00043 -0.00032 0.00010
As1 0.00080 -0.00055 0.00093
As2 0.00088 0.00066 -0.00002
As3 -0.00034 0.00029 -0.00062
As4 -0.00080 -0.00017 0.00097
As5 -0.00012 0.00034 -0.00159
As6 0.00270 -0.00119 -0.00001
Ba1 0.00772 -0.00372 0.01037
Ba2 -0.00143 0.00061 -0.00105
Ba3 0.00105 -0.00018 0.00144
Ba4 0.00074 0.00041 -0.00043
Ba5 0.00010 -0.00020 0.00009
Ba6 -0.00013 -0.00016 0.00020
Ba7 0.00049 -0.00018 0.00063
Ba8 0.00661 0.00651 0.00255
Ba9 0.00004 -0.00054 0.00126
Ba10 0.00508 -0.00526 -0.00238
Ba11 -0.00095 -0.00074 -0.00058
Ba12 0.01251 0.00585 -0.01459

Cl23 moved by -0.01500 0.00000 0.00000
Be1 -0.00040 0.00066 0.00009
Be2 -0.00196 -0.00019 -0.00046
Mg1 -0.00056 -0.00109 -0.00014
Mg2 0.00109 -0.00040 -0.00044
Mg3 -0.00020 0.00032 -0.00106
Mg4 -0.00035 0.00013 -0.00172
Mg5 0.00118 -0.00005 -0.00026
Mg6 -0.00037 0.00089 -0.00047
Mg7 -0.00258 -0.00005 0.00285
Cl1 0.00073 -0.00110 0.00147
Cl2 -0.00104 -0.00312 -0.00168
Cl3 0.00005 0.00030 -0.00026
Cl4 -0.00041 -0.00104 0.00017
Cl5 -0.00082 0.00166 0.00193
Cl6 -0.00013 -0.00031 -0.00015
Cl7 0.00192 -0.00110 -0.00077
Cl8 0.00062 0.00201 0.00039
Cl9 0.00002 0.00018 0.00037
Cl10 -0.00171 0.00530 0.00303
Cl11 0.00133 -0.00001 -0.00001
Cl12 0.00090 -0.00054 0.00040
Cl13 -0.00095 0.00018 0.00105
Cl14 -0.00004 0.00062 -0.00010
Cl15 -0.00003 0.00023 -0.00010
Cl16 -0.00001 -0.00002 -0.00011
Cl17 -0.00009 -0.00082 0.00046
Cl18 0.00047 -0.00003 -0.00053
Cl19 -0.00127 0.00030 -0.00151
Cl20 0.00005 0.00096 -0.00009
Cl21 -0.02204 0.00000 0.00009
Cl22 -0.00013 0.00027 0.00069
Cl23 0.05670 -0.00510 -0.00585
Cl24 -0.00046 -0.00051 0.00039
As1 0.00039 -0.00092 -0.00055
As2 0.00106 0.00037 -0.00011
As3 0.00112 -0.00017 0.00131
As4 -0.00033 0.00009 0.00130
As5 0.00002 0.00053 -0.00148
As6 0.00093 -0.00027 -0.00207
Ba1 -0.00772 0.00553 -0.00861
Ba2 -0.00163 0.00011 -0.00061
Ba3 0.00082 -0.00036 0.00263
Ba4 0.00087 0.00038 0.00007
Ba5 0.00014 0.00018 -0.00079
Ba6 0.00005 0.00056 -0.00018
Ba7 0.00050 -0.00020 0.00027
Ba8 -0.00587 -0.00535 -0.00344
Ba9 0.00016 -0.00170 -0.00010
Ba10 -0.00532 0.00635 0.00261
Ba11 -0.00092 -0.00073 -0.00075
Ba12 -0.01378 -0.00291 0.01283

Cl23 moved by 0.00011 0.01500 0.00001
Be1 0.00014 0.00158 -0.00024
Be2 -0.00135 0.00039 -0.00030
Mg1 -0.00018 -0.00256 -0.00055
Mg2 0.00081 -0.00121 -0.00055
Mg3 0.00054 0.00029 -0.00123
Mg4 -0.00086 -0.00009 -0.00313
Mg5 0.00037 0.00018 -0.00004
Mg6 -0.00036 0.00010 -0.00047
Mg7 -0.00122 0.00071 0.00512
Cl1 0.00083 -0.00096 0.00163
Cl2 -0.00041 -0.00154 -0.00147
Cl3 -0.00003 0.00057 -0.00040
Cl4 -0.00046 -0.00158 0.00042
Cl5 -0.00099 0.00294 0.00228
Cl6 -0.00016 -0.00053 -0.00013
Cl7 0.00017 0.00713 -0.00678
Cl8 0.00051 0.00213 0.00063
Cl9 0.00006 0.00022 0.00044
Cl10 -0.00418 0.00594 0.00577
Cl11 -0.00033 -0.00065 0.00458
Cl12 -0.00063 0.00601 -0.00219
Cl13 0.00010 0.00099 -0.00036
Cl14 -0.00009 0.00074 0.00014
Cl15 -0.00067 0.00338 0.00053
Cl16 0.00002 -0.00024 -0.00003
Cl17 0.00010 -0.00103 0.00056
Cl18 0.00036 -0.00036 -0.00107
Cl19 -0.00092 -0.00003 -0.00163
Cl20 0.00004 0.00243 0.00012
Cl21 0.00085 -0.00410 0.00016
Cl22 -0.00003 0.00052 0.00054
Cl23 0.00445 -0.04969 0.00146
Cl24 -0.00042 -0.00025 0.00021
As1 0.00031 -0.00046 0.00183
As2 0.00087 0.00100 -0.00042
As3 0.00023 0.00008 -0.00057
As4 -0.00039 -0.00056 0.00134
As5 0.00012 0.00124 -0.00127
As6 0.00227 -0.00215 -0.00156
Ba1 -0.00429 0.00781 -0.00461
Ba2 -0.00156 0.00007 -0.00035
Ba3 0.00106 -0.00445 0.00148
Ba4 0.00077 0.00074 -0.00024
Ba5 -0.00008 -0.00064 -0.00133
Ba6 0.00029 0.00153 -0.00040
Ba7 0.00049 0.00012 0.00047
Ba8 0.00733 0.01180 0.00323
Ba9 -0.00048 -0.00329 0.00166
Ba10 -0.00543 0.01025 0.00264
Ba11 -0.00091 -0.00105 -0.00064
Ba12 0.00332 0.00651 -0.00527

Cl23 moved by -0.00011 -0.01500 -0.00001
Be1 0.00019 -0.00026 0.00017
Be2 -0.00139 -0.00032 -0.00060
Mg1 -0.00064 -0.00008 -0.00062
Mg2 0.00102 -0.00008 -0.00034
Mg3 -0.00048 0.00038 -0.00094
Mg4 -0.00043 0.00064 0.00154
Mg5 0.00110 0.00016 -0.00020
Mg6 -0.00022 0.00108 -0.00042
Mg7 -0.00312 -0.00060 0.00001
Cl1 0.00075 -0.00119 0.00149
Cl2 0.00020 -0.00310 0.00000
Cl3 0.00014 -0.00017 -0.00036
Cl4 0.00083 0.00091 -0.00079
Cl5 0.00121 -0.00185 0.00031
Cl6 -0.00019 -0.00009 -0.00009
Cl7 0.00094 -0.00888 0.00533
Cl8 0.00059 0.00188 0.00031
Cl9 -0.00007 0.00024 0.00012
Cl10 0.00492 -0.00406 -0.00703
Cl11 -0.00022 0.00057 -0.00484
Cl12 0.00020 -0.00661 0.00217
Cl13 -0.00053 -0.00106 0.00112
Cl14 0.00005 0.00061 -0.00054
Cl15 0.00011 -0.00086 -0.00030
Cl16 0.00004 0.00023 0.00002
Cl17 -0.00005 -0.00079 0.00061
Cl18 -0.00012 -0.00014 0.00041
Cl19 0.00068 -0.00093 0.00088
Cl20 -0.00063 -0.00119 -0.00075
Cl21 -0.00120 0.00372 -0.00032
Cl22 -0.00025 -0.00028 0.00056
Cl23 -0.00333 0.04815 -0.00107
Cl24 -0.00047 -0.00058 0.00028
As1 0.00088 -0.00100 -0.00146
As2 0.00108 0.00002 0.00029
As3 0.00058 0.00002 0.00129
As4 -0.00075 0.00049 0.00094
As5 -0.00022 -0.00037 -0.00181
As6 0.00135 0.00070 -0.00051
Ba1 0.00419 -0.00583 0.00618
Ba2 -0.00151 0.00064 -0.00132
Ba3 0.00078 0.00391 0.00260
Ba4 0.00084 0.00004 -0.00011
Ba5 0.00031 0.00063 0.00062
Ba6 -0.00036 -0.00113 0.00042
Ba7 0.00050 -0.00050 0.00042
Ba8 -0.00690 -0.01092 -0.00428
Ba9 0.00069 0.00103 -0.00052
Ba10 0.00491 -0.00895 -0.00228
Ba11 -0.00096 -0.00042 -0.00069
Ba12 -0.00505 -0.00381 0.00408

Cl23 moved by 0.00085 0.00014 0.01498
Be1 0.00056 -0.00055 -0.00030
Be2 -0.00050 -0.00012 -0.00104
Mg1 -0.00048 -0.00144 -0.00005
Mg2 0.00070 -0.00065 -0.00114
Mg3 0.00001 -0.00008 -0.00186
Mg4 -0.00074 -0.00015 -0.00150
Mg5 0.00075 0.00106 -0.00113
Mg6 -0.00028 0.00106 -0.00129
Mg7 -0.00240 0.00124 0.00240
Cl1 0.00092 -0.00102 0.00251
Cl2 -0.00091 -0.00341 -0.00267
Cl3 -0.00006 0.00018 0.00033
Cl4 0.00062 0.00039 0.00008
Cl5 -0.00036 0.00130 0.00094
Cl6 -0.00014 -0.00034 0.00127
Cl7 0.00051 -0.00537 -0.00062
Cl8 0.00051 0.00216 0.00160
Cl9 -0.00005 0.00037 0.00147
Cl10 -0.00288 0.00587 0.00161
Cl11 -0.00053 0.00480 0.01062
Cl12 -0.00057 -0.00292 -0.00173
Cl13 0.00052 -0.00066 -0.00177
Cl14 0.00003 0.00098 0.00148
Cl15 -0.00043 0.00163 -0.00084
Cl16 -0.00005 0.00001 0.00140
Cl17 0.00001 -0.00111 0.00190
Cl18 -0.00017 -0.00113 0.00088
Cl19 0.00129 -0.00195 0.00203
Cl20 -0.00007 0.00110 -0.00101
Cl21 0.00049 -0.00017 -0.00484
Cl22 0.00000 0.00006 0.00130
Cl23 0.00258 0.00026 -0.05129
Cl24 -0.00054 -0.00046 0.00129
As1 0.00055 -0.00015 0.00065
As2 0.00121 0.00014 0.00050
As3 0.00063 -0.00061 0.00184
As4 -0.00113 0.00051 0.00211
As5 -0.00004 0.00062 -0.00140
As6 0.00219 -0.00048 0.00200
Ba1 0.00794 -0.00374 0.01435
Ba2 -0.00142 0.00072 -0.00326
Ba3 0.00093 0.00013 0.00497
Ba4 0.00074 0.00028 -0.00238
Ba5 -0.00067 -0.00187 -0.00180
Ba6 0.00080 0.00053 -0.00341
Ba7 0.00036 -0.00012 -0.00196
Ba8 0.00493 0.00551 0.00744
Ba9 0.00028 -0.00026 0.00080
Ba10 -0.00147 0.00194 0.00589
Ba11 -0.00083 -0.00096 -0.00269
Ba12 -0.01331 -0.00313 0.01633

Cl23 moved by -0.00085 -0.00014 -0.01498
Be1 -0.00024 0.00189 0.00023
Be2 -0.00225 0.00019 0.00016
Mg1 -0.00035 -0.00120 -0.00114
Mg2 0.00113 -0.00064 0.00025
Mg3 0.00005 0.00076 -0.00032
Mg4 -0.00055 0.00071 -0.00010
Mg5 0.00072 -0.00074 0.00089
Mg6 -0.00029 0.00010 0.00040
Mg7 -0.00196 -0.00117 0.00268
Cl1 0.00066 -0.00113 0.00062
Cl2 0.00071 -0.00121 0.00124
Cl3 0.00017 0.00021 -0.00110
Cl4 -0.00024 -0.00104 -0.00047
Cl5 0.00061 -0.00025 0.00162
Cl6 -0.00021 -0.00027 -0.00148
Cl7 0.00062 0.00341 -0.00062
Cl8 0.00059 0.00185 -0.00065
Cl9 0.00005 0.00009 -0.00091
Cl10 0.00358 -0.00397 -0.00273
Cl11 -0.00001 -0.00469 -0.01057
Cl12 0.00013 0.00249 0.00162
Cl13 -0.00093 0.00057 0.00251
Cl14 -0.00007 0.00037 -0.00188
Cl15 -0.00013 0.00089 0.00108
Cl16 0.00011 -0.00001 -0.00140
Cl17 0.00004 -0.00070 -0.00074
Cl18 0.00040 0.00062 -0.00153
Cl19 -0.00150 0.00097 -0.00275
Cl20 -0.00053 0.00014 0.00037
Cl21 -0.00081 -0.00021 0.00467
Cl22 -0.00027 0.00018 -0.00021
Cl23 -0.00336 -0.00180 0.05121
Cl24 -0.00035 -0.00036 -0.00079
As1 0.00064 -0.00132 -0.00026
As2 0.00073 0.00090 -0.00063
As3 0.00017 0.00073 -0.00113
As4 0.00000 -0.00059 0.00017
As5 -0.00007 0.00025 -0.00165
As6 0.00140 -0.00098 -0.00414
Ba1 -0.00759 0.00532 -0.01237
Ba2 -0.00164 0.00000 0.00159
Ba3 0.00093 -0.00066 -0.00091
Ba4 0.00087 0.00051 0.00203
Ba5 0.00089 0.00184 0.00112
Ba6 -0.00086 -0.00013 0.00343
Ba7 0.00063 -0.00026 0.00285
Ba8 -0.00410 -0.00421 -0.00820
Ba9 -0.00008 -0.00197 0.00037
Ba10 0.00137 -0.00110 -0.00578
Ba11 -0.00103 -0.00051 0.00136
Ba12 0.01221 0.00611 -0.01800

Cl24 moved by 0.01500 0.00000 0.00000
Be1 0.00029 0.00072 -0.00008
Be2 -0.00127 0.00006 -0.00003
Mg1 0.00051 -0.00063 -0.00008
Mg2 -0.00059 -0.00037 -0.00297
Mg3 0.00061 0.00074 -0.00070
Mg4 -0.00073 0.00031 -0.00082
Mg5 0.00029 -0.00047 -0.00160
Mg6 0.00750 0.00077 -0.01164
Mg7 -0.00134 -0.00065 0.00303
Cl1 0.00388 0.00620 0.00319
Cl2 0.00001 -0.00221 -0.00119
Cl3 0.00072 0.00027 -0.00031
Cl4 0.00021 -0.00044 -0.00056
Cl5 0.00012 0.00049 0.00102
Cl6 -0.00021 -0.00052 -0.00007
Cl7 0.00050 -0.00096 -0.00075
Cl8 0.00282 -0.00220 0.00012
Cl9 0.00146 -0.00327 -0.00376
Cl10 0.00037 0.00100 -0.00063
Cl11 -0.00031 0.00001 -0.00009
Cl12 -0.00020 -0.00022 -0.00022
Cl13 -0.00021 -0.00004 0.00023
Cl14 0.00209 0.00276 0.00283
Cl15 -0.00040 0.00110 -0.00009
Cl16 -0.00023 0.00034 0.00027
Cl17 0.00068 -0.00158 0.00115
Cl18 0.00014 -0.00025 -0.00040
Cl19 -0.00012 -0.00035 -0.00043
Cl20 -0.00032 0.00061 -0.00050
Cl21 -0.00020 -0.00018 -0.00023
Cl22 0.00013 0.00074 -0.00085
Cl23 0.00022 -0.00082 0.00003
Cl24 -0.01811 -0.00330 0.01854
As1 0.00073 -0.00106 0.00035
As2 0.00449 0.00011 -0.00292
As3 -0.00118 -0.00020 0.00048
As4 -0.00070 -0.00002 0.00123
As5 -0.00022 0.00032 -0.00125
As6 0.00136 -0.00051 -0.00104
Ba1 -0.00004 0.00101 0.00095
Ba2 -0.00053 0.00003 -0.00109
Ba3 0.00087 -0.00014 0.00236
Ba4 0.00015 0.00034 -0.00049
Ba5 0.00107 0.00013 0.00007
Ba6 -0.00087 0.00040 0.00005
Ba7 0.00317 0.00111 -0.00037
Ba8 0.00048 0.00078 -0.00017
Ba9 -0.00015 -0.00125 0.00104
Ba10 -0.00004 0.00036 0.00045
Ba11 -0.00587 -0.00025 -0.00160
Ba12 -0.00101 0.00119 -0.00049

Cl24 moved by -0.01500 0.00000 0.00000
Be1 0.00004 0.00061 0.00001
Be2 -0.00150 -0.00001 -0.00087
Mg1 -0.00135 -0.00203 -0.00111
Mg2 0.00243 -0.00093 0.00206
Mg3 -0.00056 -0.00006 -0.00149
Mg4 -0.00056 0.00026 -0.00078
Mg5 0.00120 0.00081 0.00134
Mg6 -0.00794 0.00042 0.01086
Mg7 -0.00303 0.00076 0.00209
Cl1 -0.00230 -0.00824 -0.00005
Cl2 -0.00022 -0.00241 -0.00027
Cl3 -0.00060 0.00014 -0.00048
Cl4 0.00017 -0.00022 0.00017
Cl5 0.00013 0.00057 0.00155
Cl6 -0.00013 -0.00009 -0.00014
Cl7 0.00063 -0.00103 -0.00053
Cl8 -0.00173 0.00630 0.00085
Cl9 -0.00148 0.00369 0.00428
Cl10 0.00028 0.00096 -0.00051
Cl11 -0.00024 -0.00006 -0.00018
Cl12 -0.00023 -0.00022 0.00013
Cl13 -0.00021 -0.00004 0.00051
Cl14 -0.00212 -0.00147 -0.00328
Cl15 -0.00016 0.00142 0.00033
Cl16 0.00029 -0.00034 -0.00027
Cl17 -0.00063 -0.00026 0.00004
Cl18 0.00009 -0.00025 -0.00025
Cl19 -0.00011 -0.00061 -0.00032
Cl20 -0.00028 0.00063 -0.00014
Cl21 -0.00019 -0.00021 0.00006
Cl22 -0.00042 -0.00048 0.00192
Cl23 0.00019 -0.00087 0.00022
Cl24 0.01665 0.00220 -0.01787
As1 0.00046 -0.00039 0.00004
As2 -0.00255 0.00092 0.00287
As3 0.00200 0.00039 0.00015
As4 -0.00042 -0.00005 0.00105
As5 0.00012 0.00053 -0.00184
As6 0.00227 -0.00094 -0.00105
Ba1 -0.00019 0.00100 0.00044
Ba2 -0.00254 0.00069 -0.00060
Ba3 0.00098 -0.00039 0.00173
Ba4 0.00147 0.00044 0.00012
Ba5 -0.00084 -0.00015 -0.00076
Ba6 0.00080 0.00001 -0.00003
Ba7 -0.00216 -0.00144 0.00121
Ba8 0.00046 0.00070 -0.00056
Ba9 0.00036 -0.00099 0.00013
Ba10 -0.00001 0.00040 -0.00034
Ba11 0.00442 -0.00119 0.00019
Ba12 -0.00074 0.00154 -0.00063

Cl24 moved by 0.00011 0.01500 0.00001
Be1 -0.00016 0.00008 -0.00001
Be2 -0.00258 -0.00175 -0.00114
Mg1 0.00043 -0.00110 -0.00070
Mg2 -0.00054 -0.00047 -0.00264
Mg3 0.00026 -0.00139 -0.00292
Mg4 -0.00058 -0.00099 -0.00054
Mg5 0.00175 0.00102 0.00069
Mg6 0.00031 0.00512 -0.00110
Mg7 -0.00352 0.00112 0.00282
Cl1 0.00735 0.00970 0.00399
Cl2 -0.00015 -0.00270 -0.00073
Cl3 -0.00023 0.00002 -0.00138
Cl4 0.00028 -0.00031 0.00017
Cl5 0.00011 0.00030 0.00131
Cl6 0.00095 0.00165 0.00034
Cl7 0.00067 -0.00141 -0.00091
Cl8 -0.00318 0.00820 0.00163
Cl9 -0.00276 0.00205 0.00464
Cl10 0.00034 0.00169 -0.00042
Cl11 -0.00036 -0.00002 0.00017
Cl12 -0.00017 -0.00008 -0.00001
Cl13 -0.00024 0.00011 0.00041
Cl14 0.00212 0.00121 0.00240
Cl15 -0.00052 0.00122 0.00040
Cl16 -0.00090 0.00195 0.00046
Cl17 -0.00055 -0.00054 0.00002
Cl18 -0.00007 0.00023 -0.00037
Cl19 0.00003 -0.00001 -0.00038
Cl20 -0.00030 0.00040 -0.00028
Cl21 -0.00040 0.00005 -0.00025
Cl22 0.00036 0.00006 -0.00097
Cl23 0.00029 -0.00068 0.00007
Cl24 -0.00337 -0.04769 -0.00340
As1 0.00086 0.00013 0.00069
As2 0.00092 -0.00127 0.00050
As3 0.00130 0.00343 -0.00535
As4 -0.00062 0.00164 0.00081
As5 -0.00018 0.00156 0.00110
As6 0.00243 -0.00019 -0.00104
Ba1 -0.00014 0.00055 0.00061
Ba2 -0.00145 -0.00294 0.00131
Ba3 0.00084 0.00005 0.00138
Ba4 0.00077 -0.00281 0.00012
Ba5 0.00007 0.00148 -0.00086
Ba6 0.00005 -0.00086 -0.00076
Ba7 0.00172 0.01744 -0.00082
Ba8 0.00050 0.00017 -0.00052
Ba9 0.00006 -0.00141 0.00105
Ba10 -0.00004 0.00070 -0.00010
Ba11 -0.00110 0.00406 0.00052
Ba12 -0.00067 0.00120 -0.00004

Cl24 moved by -0.00011 -0.01500 -0.00001
Be1 0.00050 0.00125 -0.00006
Be2 -0.00017 0.00181 0.00024
Mg1 -0.00126 -0.00152 -0.00048
Mg2 0.00237 -0.00079 0.00173
Mg3 -0.00020 0.00208 0.00072
Mg4 -0.00071 0.00157 -0.00106
Mg5 -0.00028 -0.00071 -0.00094
Mg6 -0.00082 -0.00399 -0.00006
Mg7 -0.00083 -0.00106 0.00230
Cl1 -0.00554 -0.01156 -0.00080
Cl2 -0.00006 -0.00192 -0.00073
Cl3 0.00033 0.00037 0.00062
Cl4 0.00009 -0.00035 -0.00055
Cl5 0.00013 0.00077 0.00126
Cl6 -0.00132 -0.00229 -0.00056
Cl7 0.00045 -0.00057 -0.00037
Cl8 0.00415 -0.00405 -0.00066
Cl9 0.00280 -0.00160 -0.00414
Cl10 0.00031 0.00027 -0.00071
Cl11 -0.00018 -0.00003 -0.00044
Cl12 -0.00027 -0.00037 -0.00008
Cl13 -0.00018 -0.00020 0.00033
Cl14 -0.00219 0.00014 -0.00283
Cl15 -0.00004 0.00130 -0.00017
Cl16 0.00099 -0.00198 -0.00048
Cl17 0.00061 -0.00126 0.00115
Cl18 0.00030 -0.00074 -0.00029
Cl19 -0.00026 -0.00096 -0.00037
Cl20 -0.00030 0.00085 -0.00036
Cl21 0.00001 -0.00044 0.00009
Cl22 -0.00063 0.00017 0.00207
Cl23 0.00011 -0.00101 0.00018
Cl24 0.00239 0.04797 0.00426
As1 0.00033 -0.00160 -0.00030
As2 0.00104 0.00230 -0.00066
As3 -0.00049 -0.00330 0.00610
As4 -0.00051 -0.00172 0.00149
As5 0.00008 -0.00072 -0.00417
As6 0.00118 -0.00125 -0.00105
Ba1 -0.00009 0.00146 0.00077
Ba2 -0.00161 0.00368 -0.00296
Ba3 0.00102 -0.00058 0.00270
Ba4 0.00085 0.00360 -0.00050
Ba5 0.00016 -0.00151 0.00017
Ba6 -0.00012 0.00125 0.00079
Ba7 -0.00086 -0.01928 0.00167
Ba8 0.00044 0.00131 -0.00020
Ba9 0.00014 -0.00083 0.00011
Ba10 -0.00001 0.00005 0.00021
Ba11 -0.00078 -0.00553 -0.00189
Ba12 -0.00109 0.00152 -0.00108

Cl24 moved by 0.00085 0.00014 0.01498
Be1 -0.00008 0.00097 0.00004
Be2 0.00080 0.00221 0.00091
Mg1 0.00034 -0.00162 -0.00166
Mg2 0.00004 -0.00250 0.00130
Mg3 0.00086 -0.00009 0.00113
Mg4 -0.00111 -0.00096 -0.00069
Mg5 -0.00034 0.00119 0.00161
Mg6 -0.01388 0.00248 0.05928
Mg7 -0.00135 -0.00016 0.00100
Cl1 0.00127 0.00002 -0.00153
Cl2 0.00006 -0.00215 0.00025
Cl3 0.00082 -0.00095 0.00141
Cl4 0.00010 -0.00002 0.00103
Cl5 0.00009 0.00050 0.00259
Cl6 0.00007 0.00009 -0.00116
Cl7 0.00051 -0.00085 0.00034
Cl8 0.00048 0.00104 -0.00230
Cl9 -0.00392 0.00637 0.00557
Cl10 0.00037 0.00151 0.00022
Cl11 -0.00019 0.00025 0.00098
Cl12 -0.00030 -0.00030 0.00101
Cl13 -0.00014 -0.00012 0.00142
Cl14 0.00275 0.00480 0.00275
Cl15 -0.00053 0.00141 0.00104
Cl16 -0.00021 0.00039 -0.00105
Cl17 0.00022 -0.00073 -0.00141
Cl18 -0.00008 -0.00034 0.00016
Cl19 0.00007 -0.00064 0.00012
Cl20 -0.00028 0.00058 0.00098
Cl21 0.00003 -0.00028 0.00112
Cl22 -0.00137 -0.00146 0.00330
Cl23 0.00005 -0.00088 0.00117
Cl24 0.01737 -0.00495 -0.08396
As1 0.00052 -0.00028 -0.00032
As2 -0.00110 0.00068 0.00060
As3 -0.00127 -0.00766 0.00594
As4 -0.00060 -0.00047 -0.00061
As5 -0.00007 0.00298 0.00097
As6 0.00097 -0.00142 -0.00099
Ba1 -0.00012 0.00078 -0.00122
Ba2 -0.00168 0.00354 -0.00013
Ba3 0.00078 -0.00021 -0.00046
Ba4 0.00075 0.00031 0.00237
Ba5 -0.00010 -0.00037 -0.00457
Ba6 0.00014 -0.00195 -0.00057
Ba7 0.00048 -0.00338 0.00676
Ba8 0.00051 0.00079 -0.00188
Ba9 0.00020 -0.00042 -0.00199
Ba10 -0.00003 0.00027 -0.00224
Ba11 -0.00080 0.00044 0.00364
Ba12 -0.00111 0.00156 -0.00229

Cl24 moved by -0.00085 -0.00014 -0.01498
Be1 0.00041 0.00037 -0.00011
Be2 -0.00353 -0.00214 -0.00179
Mg1 -0.00116 -0.00101 0.00048
Mg2 0.00179 0.00122 -0.00218
Mg3 -0.00079 0.00077 -0.00330
Mg4 -0.00019 0.00151 -0.00090
Mg5 0.00181 -0.00087 -0.00183
Mg6 0.01201 -0.00108 -0.05595
Mg7 -0.00299 0.00024 0.00411
Cl1 0.00028 -0.00222 0.00463
Cl2 -0.00027 -0.00248 -0.00171
Cl3 -0.00074 0.00136 -0.00220
Cl4 0.00027 -0.00064 -0.00141
Cl5 0.00016 0.00056 -0.00002
Cl6 -0.00041 -0.00069 0.00096
Cl7 0.00060 -0.00113 -0.00162
Cl8 0.00063 0.00295 0.00325
Cl9 0.00402 -0.00605 -0.00510
Cl10 0.00028 0.00047 -0.00134
Cl11 -0.00035 -0.00030 -0.00124
Cl12 -0.00013 -0.00014 -0.00110
Cl13 -0.00028 0.00003 -0.00068
Cl14 -0.00286 -0.00353 -0.00319
Cl15 -0.00003 0.00112 -0.00080
Cl16 0.00027 -0.00039 0.00105
Cl17 -0.00017 -0.00107 0.00257
Cl18 0.00031 -0.00016 -0.00081
Cl19 -0.00030 -0.00032 -0.00086
Cl20 -0.00031 0.00067 -0.00161
Cl21 -0.00041 -0.00011 -0.00129
Cl22 0.00113 0.00173 -0.00226
Cl23 0.00035 -0.00081 -0.00092
Cl24 -0.01698 0.00411 0.08039
As1 0.00067 -0.00118 0.00070
As2 0.00303 0.00035 -0.00074
As3 0.00205 0.00767 -0.00516
As4 -0.00053 0.00039 0.00287
As5 -0.00004 -0.00208 -0.00400
As6 0.00264 -0.00003 -0.00110
Ba1 -0.00011 0.00123 0.00259
Ba2 -0.00138 -0.00285 -0.00155
Ba3 0.00108 -0.00033 0.00453
Ba4 0.00087 0.00048 -0.00272
Ba5 0.00033 0.00036 0.00390
Ba6 -0.00021 0.00237 0.00058
Ba7 0.00051 0.00307 -0.00590
Ba8 0.00043 0.00069 0.00115
Ba9 0.00000 -0.00183 0.00315
Ba10 -0.00002 0.00049 0.00235
Ba11 -0.00107 -0.00189 -0.00503
Ba12 -0.00065 0.00116 0.00116

As1 moved by 0.01500 0.00000 0.00000
Be1 0.02992 0.02818 -0.00071
Be2 -0.00046 -0.00168 -0.00085
Mg1 0.01011 -0.01117 0.00353
Mg2 0.00480 0.00495 0.00552
Mg3 0.01721 -0.00306 -0.01077
Mg4 0.03178 -0.00501 -0.00589
Mg5 0.00030 -0.00087 0.00073
Mg6 0.00108 0.00035 -0.00051
Mg7 -0.00202 -0.00076 0.00273
Cl1 0.00280 -0.00019 0.00537
Cl2 -0.00008 -0.00228 -0.00060
Cl3 0.00004 0.00016 -0.00049
Cl4 0.00018 -0.00034 -0.00018
Cl5 0.00011 0.00056 0.00133
Cl6 -0.00078 -0.00032 0.00003
Cl7 0.00047 -0.00081 -0.00062
Cl8 0.00090 0.00110 -0.00273
Cl9 0.00008 0.00031 0.00020
Cl10 0.00533 -0.00054 -0.00349
Cl11 -0.00026 -0.00004 -0.00014
Cl12 -0.00004 -0.00019 -0.00019
Cl13 -0.00045 -0.00018 0.00033
Cl14 -0.00015 0.00078 -0.00029
Cl15 -0.00152 0.00030 0.00082
Cl16 0.00058 -0.00025 -0.00011
Cl17 0.00024 -0.00071 0.00061
Cl18 0.00015 -0.00028 -0.00031
Cl19 -0.00011 -0.00052 -0.00041
Cl20 -0.00028 0.00065 -0.00032
Cl21 -0.00047 -0.00007 0.00003
Cl22 -0.00010 0.00019 0.00075
Cl23 0.00040 -0.00113 0.00008
Cl24 -0.00032 -0.00015 0.00016
As1 -0.13482 -0.02264 0.00915
As2 0.00133 0.00451 0.00033
As3 -0.00043 0.00171 0.00073
As4 0.01427 0.00482 -0.00401
As5 0.01839 0.00033 -0.00290
As6 -0.00101 0.00183 -0.00163
Ba1 -0.00005 0.00114 0.00084
Ba2 -0.00222 0.00051 -0.00083
Ba3 0.00075 -0.00095 0.00228
Ba4 0.00231 0.00049 0.00232
Ba5 0.00007 -0.00008 -0.00034
Ba6 -0.00005 0.00025 0.00001
Ba7 0.00087 -0.00109 0.00165
Ba8 0.00232 0.00188 0.00059
Ba9 0.00013 -0.00115 0.00057
Ba10 -0.00012 0.00040 -0.00004
Ba11 -0.00047 -0.00093 -0.00110
Ba12 -0.00071 0.00198 -0.00122

As1 moved by -0.01500 0.00000 0.00000
Be1 -0.02899 -0.02534 0.00049
Be2 -0.00228 0.00173 -0.00006
Mg1 -0.01098 0.00825 -0.00459
Mg2 -0.00320 -0.00659 -0.00658
Mg3 -0.01599 0.00343 0.00775
Mg4 -0.03575 0.00602 0.00469
Mg5 0.00113 0.00117 -0.00096
Mg6 -0.00163 0.00083 -0.00037
Mg7 -0.00231 0.00083 0.00240
Cl1 -0.00123 -0.00198 -0.00230
Cl2 -0.00012 -0.00234 -0.00085
Cl3 0.00007 0.00024 -0.00027
Cl4 0.00020 -0.00032 -0.00020
Cl5 0.00013 0.00051 0.00124
Cl6 0.00043 -0.00030 -0.00025
Cl7 0.00064 -0.00118 -0.00065
Cl8 0.00017 0.00292 0.00372
Cl9 -0.00008 0.00015 0.00036
Cl10 -0.00474 0.00254 0.00243
Cl11 -0.00029 -0.00001 -0.00012
Cl12 -0.00041 -0.00026 0.00010
Cl13 0.00003 0.00009 0.00041
Cl14 0.00012 0.00057 -0.00011
Cl15 0.00095 0.00225 -0.00064
Cl16 -0.00050 0.00024 0.00010
Cl17 -0.00019 -0.00109 0.00056
Cl18 0.00008 -0.00022 -0.00034
Cl19 -0.00012 -0.00045 -0.00033
Cl20 -0.00031 0.00059 -0.00031
Cl21 0.00009 -0.00032 -0.00019
Cl22 -0.00018 0.00005 0.00035
Cl23 -0.00001 -0.00056 0.00018
Cl24 -0.00058 -0.00067 0.00033
As1 0.13729 0.02008 -0.00806
As2 0.00065 -0.00337 -0.00045
As3 0.00123 -0.00159 -0.00003
As4 -0.01536 -0.00477 0.00618
As5 -0.01853 0.00041 -0.00015
As6 0.00460 -0.00331 -0.00047
Ba1 -0.00018 0.00087 0.00053
Ba2 -0.00083 0.00021 -0.00084
Ba3 0.00112 0.00042 0.00178
Ba4 -0.00070 0.00028 -0.00261
Ba5 0.00016 0.00005 -0.00035
Ba6 -0.00002 0.00016 0.00001
Ba7 0.00012 0.00070 -0.00075
Ba8 -0.00140 -0.00040 -0.00136
Ba9 0.00008 -0.00108 0.00058
Ba10 0.00006 0.00035 0.00015
Ba11 -0.00141 -0.00053 -0.00024
Ba12 -0.00104 0.00073 0.00009

As1 moved by 0.00011 0.01500 0.00001
Be1 0.03010 0.04792 -0.00858
Be2 -0.00404 -0.00236 0.00048
Mg1 -0.01096 0.02476 -0.00828
Mg2 0.01048 0.01465 0.00559
Mg3 -0.00328 0.00724 0.00003
Mg4 -0.00707 0.00999 0.00033
Mg5 0.00010 -0.00475 0.00211
Mg6 0.00137 -0.00202 -0.00170
Mg7 -0.00224 -0.00546 0.00500
Cl1 0.00218 -0.00223 0.00521
Cl2 -0.00022 -0.00078 -0.00062
Cl3 -0.00004 0.00016 -0.00009
Cl4 0.00014 -0.00011 -0.00011
Cl5 0.00007 0.00070 0.00109
Cl6 0.00037 -0.00017 -0.00123
Cl7 0.00092 0.00100 -0.00024
Cl8 -0.00031 0.00099 0.00281
Cl9 0.00006 0.00073 0.00030
Cl10 -0.00142 -0.00055 0.00092
Cl11 -0.00023 0.00020 -0.00006
Cl12 -0.00007 -0.00118 0.00023
Cl13 -0.00033 -0.00083 0.00047
Cl14 -0.00012 0.00117 -0.00015
Cl15 -0.00252 0.00298 -0.00658
Cl16 -0.00106 0.00017 -0.00156
Cl17 0.00042 0.00163 0.00062
Cl18 0.00013 -0.00052 -0.00030
Cl19 -0.00011 -0.00077 -0.00038
Cl20 -0.00030 0.00086 -0.00065
Cl21 -0.00043 0.00011 0.00051
Cl22 -0.00003 0.00007 0.00091
Cl23 0.00039 -0.00058 0.00070
Cl24 -0.00078 0.00045 0.00070
As1 -0.02319 -0.14293 0.00847
As2 0.00117 0.01419 0.00115
As3 0.00106 0.00349 -0.00094
As4 0.00339 -0.00080 -0.00096
As5 0.00275 0.00243 -0.00125
As6 0.00308 0.01873 0.00122
Ba1 -0.00012 0.00131 0.00016
Ba2 -0.00156 0.00194 -0.00146
Ba3 0.00119 -0.00028 0.00394
Ba4 0.00016 0.00867 -0.00726
Ba5 0.00014 -0.00050 -0.00038
Ba6 -0.00007 -0.00020 0.00046
Ba7 0.00062 -0.00218 0.00108
Ba8 0.00146 0.00593 0.00209
Ba9 0.00011 -0.00059 0.00060
Ba10 -0.00001 -0.00086 -0.00017
Ba11 -0.00100 -0.00157 -0.00233
Ba12 -0.00036 -0.00027 -0.00195

As1 moved by -0.00011 -0.01500 -0.00001
Be1 -0.02739 -0.04411 0.00809
Be2 0.00128 0.00245 -0.00136
Mg1 0.01102 -0.02899 0.00773
Mg2 -0.00930 -0.01679 -0.00708
Mg3 0.00327 -0.00655 -0.00214
Mg4 0.00596 -0.00954 -0.00191
Mg5 0.00139 0.00509 -0.00235
Mg6 -0.00196 0.00319 0.00081
Mg7 -0.00212 0.00558 0.00011
Cl1 -0.00061 0.00009 -0.00209
Cl2 0.00001 -0.00384 -0.00082
Cl3 0.00014 0.00024 -0.00068
Cl4 0.00024 -0.00055 -0.00027
Cl5 0.00017 0.00037 0.00148
Cl6 -0.00072 -0.00044 0.00102
Cl7 0.00021 -0.00298 -0.00103
Cl8 0.00142 0.00303 -0.00188
Cl9 -0.00006 -0.00027 0.00026
Cl10 0.00208 0.00250 -0.00206
Cl11 -0.00031 -0.00024 -0.00021
Cl12 -0.00037 0.00074 -0.00032
Cl13 -0.00010 0.00074 0.00027
Cl14 0.00008 0.00017 -0.00025
Cl15 0.00197 -0.00044 0.00684
Cl16 0.00112 -0.00017 0.00155
Cl17 -0.00038 -0.00346 0.00053
Cl18 0.00010 0.00001 -0.00035
Cl19 -0.00012 -0.00019 -0.00036
Cl20 -0.00030 0.00039 0.00002
Cl21 0.00005 -0.00050 -0.00067
Cl22 -0.00025 0.00017 0.00019
Cl23 0.00001 -0.00112 -0.00045
Cl24 -0.00011 -0.00128 -0.00021
As1 0.02160 0.14147 -0.00768
As2 0.00080 -0.01333 -0.00132
As3 -0.00026 -0.00340 0.00164
As4 -0.00456 0.00069 0.00325
As5 -0.00285 -0.00157 -0.00179
As6 0.00058 -0.02003 -0.00328
Ba1 -0.00011 0.00070 0.00121
Ba2 -0.00151 -0.00123 -0.00020
Ba3 0.00067 -0.00027 0.00013
Ba4 0.00146 -0.00788 0.00669
Ba5 0.00009 0.00048 -0.00032
Ba6 0.00000 0.00061 -0.00044
Ba7 0.00037 0.00181 -0.00020
Ba8 -0.00050 -0.00444 -0.00277
Ba9 0.00010 -0.00166 0.00055
Ba10 -0.00004 0.00162 0.00027
Ba11 -0.00086 0.00010 0.00101
Ba12 -0.00139 0.00300 0.00082

As1 moved by 0.00085 0.00014 0.01498
Be1 -0.00106 -0.00480 0.00947
Be2 -0.00268 0.00156 0.00020
Mg1 0.00293 -0.00969 0.00677
Mg2 0.00652 0.00620 0.01045
Mg3 -0.00764 0.00211 0.01137
Mg4 -0.00247 0.00099 0.00588
Mg5 0.00133 0.00048 0.00104
Mg6 -0.00022 0.00069 0.00033
Mg7 -0.00241 0.00013 0.00327
Cl1 0.00326 0.00093 0.00458
Cl2 -0.00009 -0.00272 -0.00118
Cl3 0.00017 0.00051 0.00081
Cl4 0.00029 -0.00030 0.00068
Cl5 0.00002 0.00029 0.00206
Cl6 -0.00116 -0.00105 0.00136
Cl7 0.00047 -0.00146 -0.00167
Cl8 -0.00236 0.00396 0.00597
Cl9 0.00012 0.00014 0.00084
Cl10 -0.00381 0.00233 0.00043
Cl11 -0.00038 -0.00002 0.00073
Cl12 0.00040 -0.00082 0.00176
Cl13 -0.00076 -0.00044 0.00193
Cl14 -0.00014 0.00061 0.00035
Cl15 0.00263 -0.00377 0.00580
Cl16 0.00155 -0.00067 0.00214
Cl17 -0.00007 -0.00265 -0.00004
Cl18 0.00022 -0.00028 0.00098
Cl19 -0.00022 -0.00046 0.00095
Cl20 -0.00016 0.00031 0.00061
Cl21 -0.00101 0.00125 0.00038
Cl22 -0.00027 0.00041 0.00158
Cl23 0.00096 0.00079 0.00053
Cl24 -0.00029 0.00010 -0.00027
As1 0.00117 0.00491 -0.07441
As2 0.00093 0.00234 -0.00298
As3 0.00091 -0.00083 -0.00058
As4 -0.00320 -0.00167 -0.00284
As5 0.00138 0.00008 -0.00624
As6 0.00162 0.00241 -0.00477
Ba1 -0.00017 0.00045 -0.00163
Ba2 -0.00131 0.00038 -0.00382
Ba3 0.00079 0.00148 0.00194
Ba4 0.00282 -0.00488 0.01359
Ba5 0.00011 -0.00012 -0.00209
Ba6 0.00002 0.00071 -0.00214
Ba7 0.00035 0.00087 0.00087
Ba8 0.00234 0.00203 0.00765
Ba9 0.00016 -0.00088 -0.00216
Ba10 -0.00001 0.00024 -0.00071
Ba11 -0.00096 -0.00225 -0.00133
Ba12 -0.00060 0.00009 0.00156

As1 moved by -0.00085 -0.00014 -0.01498
Be1 0.00112 0.00578 -0.00935
Be2 -0.00006 -0.00147 -0.00108
Mg1 -0.00370 0.00690 -0.00802
Mg2 -0.00494 -0.00783 -0.01134
Mg3 0.00814 -0.00155 -0.01367
Mg4 0.00137 -0.00047 -0.00753
Mg5 0.00014 -0.00016 -0.00130
Mg6 -0.00035 0.00048 -0.00124
Mg7 -0.00193 -0.00004 0.00185
Cl1 -0.00171 -0.00310 -0.00150
Cl2 -0.00011 -0.00190 -0.00029
Cl3 -0.00006 -0.00011 -0.00157
Cl4 0.00009 -0.00036 -0.00106
Cl5 0.00022 0.00077 0.00051
Cl6 0.00083 0.00044 -0.00157
Cl7 0.00064 -0.00053 0.00038
Cl8 0.00351 0.00002 -0.00510
Cl9 -0.00013 0.00033 -0.00028
Cl10 0.00443 -0.00036 -0.00156
Cl11 -0.00016 -0.00003 -0.00099
Cl12 -0.00083 0.00036 -0.00184
Cl13 0.00033 0.00035 -0.00119
Cl14 0.00010 0.00074 -0.00075
Cl15 -0.00316 0.00622 -0.00548
Cl16 -0.00150 0.00066 -0.00216
Cl17 0.00012 0.00086 0.00122
Cl18 0.00001 -0.00023 -0.00163
Cl19 -0.00001 -0.00050 -0.00169
Cl20 -0.00044 0.00094 -0.00124
Cl21 0.00062 -0.00162 -0.00055
Cl22 -0.00001 -0.00017 -0.00049
Cl23 -0.00055 -0.00246 -0.00028
Cl24 -0.00061 -0.00093 0.00078
As1 -0.00013 -0.00603 0.07500
As2 0.00102 -0.00127 0.00285
As3 -0.00011 0.00093 0.00128
As4 0.00205 0.00158 0.00515
As5 -0.00151 0.00079 0.00317
As6 0.00199 -0.00391 0.00266
Ba1 -0.00006 0.00156 0.00301
Ba2 -0.00175 0.00034 0.00215
Ba3 0.00107 -0.00200 0.00215
Ba4 -0.00136 0.00616 -0.01471
Ba5 0.00012 0.00009 0.00139
Ba6 -0.00009 -0.00031 0.00216
Ba7 0.00063 -0.00125 -0.00001
Ba8 -0.00123 -0.00030 -0.00773
Ba9 0.00005 -0.00135 0.00331
Ba10 -0.00004 0.00051 0.00082
Ba11 -0.00090 0.00079 -0.00002
Ba12 -0.00116 0.00262 -0.00265

As2 moved by 0.01500 0.00000 0.00000
Be1 0.00040 0.00058 0.00001
Be2 0.00014 -0.00042 -0.00008
Mg1 0.00632 0.00415 0.00747
Mg2 0.02222 -0.02635 0.00366
Mg3 0.00021 -0.00049 -0.00086
Mg4 -0.00005 -0.00102 -0.00057
Mg5 0.01266 0.01797 0.00096
Mg6 0.04320 0.00149 -0.00699
Mg7 0.00748 -0.00858 0.01384
Cl1 0.00197 -0.00301 0.00237
Cl2 0.00038 -0.00185 -0.00219
Cl3 -0.00016 0.00005 -0.00005
Cl4 0.00017 -0.00031 -0.00003
Cl5 0.00012 0.00050 0.00140
Cl6 -0.00026 -0.00024 -0.00016
Cl7 0.00142 -0.00147 0.00092
Cl8 0.00017 0.00206 -0.00018
Cl9 0.00031 0.00037 0.00036
Cl10 0.00023 0.00129 -0.00032
Cl11 -0.00027 0.00001 0.00003
Cl12 -0.00024 -0.00026 0.00013
Cl13 -0.00019 -0.00005 0.00057
Cl14 -0.00030 0.00096 -0.00007
Cl15 -0.00035 0.00141 0.00010
Cl16 0.00011 -0.00008 -0.00001
Cl17 0.00016 0.00145 0.00106
Cl18 0.00013 -0.00032 -0.00017
Cl19 -0.00011 -0.00053 -0.00022
Cl20 -0.00032 0.00064 -0.00005
Cl21 -0.00013 -0.00016 0.00011
Cl22 0.00012 -0.00001 0.00090
Cl23 0.00011 -0.00095 0.00037
Cl24 0.00306 -0.00050 -0.00203
As1 0.00092 -0.00056 0.00013
As2 -0.12634 0.01069 -0.01584
As3 0.01242 -0.00135 0.00021
As4 -0.00089 -0.00038 0.00064
As5 0.01297 0.00443 -0.00122
As6 0.00264 -0.00149 -0.00124
Ba1 -0.00015 0.00102 0.00030
Ba2 -0.00180 0.00054 -0.00107
Ba3 0.00061 -0.00011 0.00159
Ba4 0.00106 0.00041 0.00057
Ba5 0.00009 -0.00011 -0.00068
Ba6 -0.00002 0.00012 -0.00027
Ba7 0.00045 0.00010 0.00128
Ba8 0.00048 0.00085 -0.00058
Ba9 0.00014 -0.00104 0.00014
Ba10 0.00046 0.00029 -0.00030
Ba11 -0.00023 -0.00094 -0.00287
Ba12 -0.00155 0.00119 -0.00109

As2 moved by -0.01500 0.00000 0.00000
Be1 -0.00004 0.00075 -0.00010
Be2 -0.00288 0.00048 -0.00082
Mg1 -0.00719 -0.00669 -0.00860
Mg2 -0.02084 0.02625 -0.00473
Mg3 -0.00015 0.00115 -0.00133
Mg4 -0.00125 0.00157 -0.00103
Mg5 -0.01121 -0.01823 -0.00128
Mg6 -0.04072 -0.00020 0.00549
Mg7 -0.01172 0.00836 -0.00843
Cl1 -0.00040 0.00089 0.00073
Cl2 -0.00057 -0.00277 0.00073
Cl3 0.00027 0.00035 -0.00072
Cl4 0.00021 -0.00035 -0.00035
Cl5 0.00013 0.00057 0.00117
Cl6 -0.00009 -0.00038 -0.00005
Cl7 -0.00031 -0.00052 -0.00218
Cl8 0.00094 0.00196 0.00113
Cl9 -0.00032 0.00009 0.00020
Cl10 0.00042 0.00068 -0.00081
Cl11 -0.00027 -0.00005 -0.00030
Cl12 -0.00020 -0.00019 -0.00022
Cl13 -0.00023 -0.00003 0.00017
Cl14 0.00026 0.00039 -0.00034
Cl15 -0.00022 0.00110 0.00012
Cl16 -0.00004 0.00007 0.00000
Cl17 -0.00010 -0.00327 0.00011
Cl18 0.00010 -0.00019 -0.00048
Cl19 -0.00012 -0.00043 -0.00052
Cl20 -0.00027 0.00060 -0.00059
Cl21 -0.00025 -0.00023 -0.00027
Cl22 -0.00040 0.00025 0.00019
Cl23 0.00029 -0.00074 -0.00012
Cl24 -0.00397 -0.00033 0.00251
As1 0.00025 -0.00092 0.00027
As2 0.12562 -0.01019 0.01622
As3 -0.01158 0.00135 0.00050
As4 -0.00025 0.00031 0.00164
As5 -0.01304 -0.00347 -0.00179
As6 0.00093 0.00009 -0.00085
Ba1 -0.00008 0.00099 0.00108
Ba2 -0.00126 0.00017 -0.00060
Ba3 0.00124 -0.00042 0.00248
Ba4 0.00055 0.00037 -0.00094
Ba5 0.00014 0.00008 -0.00001
Ba6 -0.00006 0.00029 0.00029
Ba7 0.00054 -0.00047 -0.00038
Ba8 0.00046 0.00063 -0.00014
Ba9 0.00007 -0.00120 0.00102
Ba10 -0.00051 0.00047 0.00042
Ba11 -0.00165 -0.00052 0.00155
Ba12 -0.00021 0.00153 -0.00005

As2 moved by 0.00011 0.01500 0.00001
Be1 -0.00134 -0.00413 -0.00201
Be2 -0.00028 -0.00290 -0.00191
Mg1 0.00691 0.01893 0.01333
Mg2 -0.02872 0.03827 -0.00224
Mg3 -0.00259 -0.00461 0.00012
Mg4 0.00120 -0.00284 -0.00047
Mg5 0.02109 0.03924 -0.00054
Mg6 0.00175 0.00936 -0.00090
Mg7 -0.01144 0.01583 -0.00914
Cl1 -0.00048 0.00090 -0.00063
Cl2 0.00024 -0.00319 -0.00178
Cl3 0.00005 -0.00009 -0.00059
Cl4 0.00024 -0.00030 -0.00022
Cl5 0.00015 0.00025 0.00132
Cl6 -0.00015 0.00071 -0.00005
Cl7 -0.00010 -0.00155 -0.00227
Cl8 0.00175 0.00511 -0.00257
Cl9 -0.00001 -0.00016 0.00069
Cl10 -0.00006 0.00236 0.00008
Cl11 -0.00032 0.00001 -0.00015
Cl12 -0.00019 -0.00002 0.00016
Cl13 -0.00019 0.00018 0.00055
Cl14 0.00002 0.00035 0.00027
Cl15 -0.00026 0.00141 0.00181
Cl16 0.00003 0.00101 0.00012
Cl17 0.00173 0.00487 0.00516
Cl18 0.00003 -0.00003 -0.00043
Cl19 -0.00003 -0.00026 -0.00046
Cl20 -0.00034 0.00031 -0.00024
Cl21 -0.00037 0.00027 -0.00047
Cl22 -0.00011 -0.00019 0.00042
Cl23 0.00035 -0.00036 -0.00026
Cl24 -0.00086 -0.00220 0.00045
As1 0.00453 0.01307 0.00166
As2 0.01175 -0.15168 -0.00035
As3 -0.00492 0.00440 -0.00019
As4 -0.00106 0.00365 0.00135
As5 0.00446 0.00380 0.00084
As6 -0.00165 0.01253 -0.00229
Ba1 -0.00013 0.00046 0.00083
Ba2 -0.00175 -0.00034 0.00051
Ba3 0.00084 0.00096 0.00061
Ba4 0.00106 -0.00374 0.00080
Ba5 0.00011 0.00047 -0.00056
Ba6 0.00000 -0.00032 -0.00042
Ba7 0.00058 -0.00126 -0.00178
Ba8 0.00034 -0.00140 -0.00084
Ba9 0.00013 -0.00106 0.00051
Ba10 -0.00007 0.00064 0.00066
Ba11 -0.00100 0.00310 -0.00012
Ba12 -0.00091 0.00016 0.00162

As2 moved by -0.00011 -0.01500 -0.00001
Be1 0.00168 0.00548 0.00195
Be2 -0.00248 0.00295 0.00102
Mg1 -0.00738 -0.02098 -0.01367
Mg2 0.02890 -0.03809 0.00115
Mg3 0.00261 0.00524 -0.00230
Mg4 -0.00249 0.00342 -0.00112
Mg5 -0.02106 -0.04104 0.00027
Mg6 -0.00258 -0.00823 0.00008
Mg7 0.00757 -0.01621 0.01494
Cl1 0.00205 -0.00304 0.00373
Cl2 -0.00045 -0.00143 0.00033
Cl3 0.00005 0.00049 -0.00016
Cl4 0.00014 -0.00036 -0.00016
Cl5 0.00009 0.00081 0.00125
Cl6 -0.00020 -0.00133 -0.00016
Cl7 0.00122 -0.00042 0.00099
Cl8 -0.00063 -0.00107 0.00347
Cl9 0.00000 0.00064 -0.00012
Cl10 0.00071 -0.00040 -0.00121
Cl11 -0.00022 -0.00006 -0.00011
Cl12 -0.00024 -0.00043 -0.00024
Cl13 -0.00023 -0.00027 0.00019
Cl14 -0.00005 0.00100 -0.00067
Cl15 -0.00030 0.00111 -0.00158
Cl16 0.00004 -0.00102 -0.00013
Cl17 -0.00171 -0.00675 -0.00407
Cl18 0.00020 -0.00048 -0.00023
Cl19 -0.00019 -0.00070 -0.00028
Cl20 -0.00025 0.00093 -0.00039
Cl21 -0.00002 -0.00066 0.00031
Cl22 -0.00017 0.00042 0.00068
Cl23 0.00005 -0.00133 0.00052
Cl24 -0.00009 0.00138 0.00007
As1 -0.00336 -0.01440 -0.00124
As2 -0.00720 0.15333 -0.00117
As3 0.00576 -0.00428 0.00090
As4 -0.00006 -0.00373 0.00092
As5 -0.00456 -0.00297 -0.00387
As6 0.00528 -0.01407 0.00022
Ba1 -0.00010 0.00155 0.00055
Ba2 -0.00131 0.00106 -0.00217
Ba3 0.00102 -0.00150 0.00346
Ba4 0.00055 0.00453 -0.00115
Ba5 0.00012 -0.00049 -0.00014
Ba6 -0.00007 0.00072 0.00044
Ba7 0.00041 0.00087 0.00268
Ba8 0.00060 0.00288 0.00010
Ba9 0.00008 -0.00118 0.00064
Ba10 0.00001 0.00012 -0.00056
Ba11 -0.00088 -0.00457 -0.00121
Ba12 -0.00084 0.00256 -0.00276

As2 moved by 0.00085 0.00014 0.01498
Be1 -0.00168 0.00092 0.00047
Be2 -0.00233 0.00015 -0.00048
Mg1 0.00595 0.01091 0.02040
Mg2 0.00403 -0.00306 0.00673
Mg3 0.00076 0.00156 0.00253
Mg4 -0.00008 -0.00058 -0.00103
Mg5 0.00212 0.00149 0.00581
Mg6 -0.00630 0.00012 0.00808
Mg7 0.00703 -0.01125 0.02153
Cl1 0.00265 -0.00470 0.00148
Cl2 -0.00134 -0.00332 0.00224
Cl3 -0.00045 -0.00033 0.00118
Cl4 0.00010 -0.00033 0.00083
Cl5 0.00007 0.00069 0.00261
Cl6 -0.00017 -0.00021 -0.00027
Cl7 0.00244 -0.00226 0.00163
Cl8 -0.00072 -0.00121 0.00011
Cl9 0.00060 0.00128 0.00135
Cl10 0.00025 0.00094 -0.00062
Cl11 -0.00019 -0.00003 0.00089
Cl12 -0.00018 0.00006 0.00092
Cl13 -0.00021 0.00016 0.00124
Cl14 -0.00065 0.00175 0.00086
Cl15 0.00050 0.00332 0.00209
Cl16 0.00002 0.00022 -0.00011
Cl17 0.00208 0.00629 0.00224
Cl18 0.00013 -0.00042 0.00047
Cl19 -0.00011 -0.00065 0.00042
Cl20 -0.00026 0.00072 0.00098
Cl21 -0.00031 -0.00043 0.00043
Cl22 0.00054 -0.00058 0.00234
Cl23 0.00024 -0.00120 0.00070
Cl24 -0.00314 0.00017 0.00095
As1 0.00104 0.00063 -0.00275
As2 -0.02272 0.00011 -0.06213
As3 0.00327 -0.00028 -0.00362
As4 0.00011 -0.00017 -0.00061
As5 0.00302 0.00287 -0.00503
As6 0.00392 -0.00375 -0.00242
Ba1 -0.00014 0.00097 -0.00097
Ba2 -0.00157 0.00151 -0.00201
Ba3 0.00099 -0.00162 0.00038
Ba4 0.00102 0.00028 0.00295
Ba5 0.00010 -0.00023 -0.00299
Ba6 -0.00001 -0.00046 -0.00150
Ba7 0.00076 -0.00275 0.00202
Ba8 0.00053 0.00000 -0.00098
Ba9 0.00015 -0.00101 -0.00188
Ba10 -0.00013 0.00106 -0.00278
Ba11 -0.00103 -0.00064 -0.00429
Ba12 -0.00069 0.00325 -0.00040

As2 moved by -0.00085 -0.00014 -0.01498
Be1 0.00202 0.00041 -0.00055
Be2 -0.00042 -0.00009 -0.00041
Mg1 -0.00630 -0.01260 -0.02087
Mg2 -0.00198 0.00153 -0.00758
Mg3 -0.00070 -0.00089 -0.00472
Mg4 -0.00122 0.00115 -0.00056
Mg5 -0.00050 -0.00090 -0.00601
Mg6 0.00556 0.00105 -0.00883
Mg7 -0.01078 0.01055 -0.01589
Cl1 -0.00109 0.00258 0.00164
Cl2 0.00112 -0.00132 -0.00367
Cl3 0.00056 0.00073 -0.00195
Cl4 0.00028 -0.00033 -0.00121
Cl5 0.00017 0.00037 -0.00004
Cl6 -0.00017 -0.00041 0.00006
Cl7 -0.00130 0.00025 -0.00287
Cl8 0.00184 0.00525 0.00084
Cl9 -0.00061 -0.00083 -0.00078
Cl10 0.00040 0.00102 -0.00052
Cl11 -0.00036 -0.00002 -0.00116
Cl12 -0.00025 -0.00050 -0.00101
Cl13 -0.00021 -0.00025 -0.00050
Cl14 0.00062 -0.00041 -0.00126
Cl15 -0.00105 -0.00078 -0.00184
Cl16 0.00004 -0.00023 0.00011
Cl17 -0.00204 -0.00817 -0.00109
Cl18 0.00010 -0.00008 -0.00113
Cl19 -0.00011 -0.00031 -0.00116
Cl20 -0.00034 0.00052 -0.00162
Cl21 -0.00007 0.00004 -0.00059
Cl22 -0.00082 0.00083 -0.00125
Cl23 0.00016 -0.00049 -0.00045
Cl24 0.00225 -0.00099 -0.00045
As1 0.00014 -0.00211 0.00313
As2 0.02342 0.00074 0.06086
As3 -0.00248 0.00041 0.00430
As4 -0.00124 0.00009 0.00289
As5 -0.00309 -0.00201 0.00194
As6 -0.00031 0.00229 0.00031
Ba1 -0.00009 0.00104 0.00235
Ba2 -0.00149 -0.00080 0.00033
Ba3 0.00086 0.00108 0.00371
Ba4 0.00059 0.00050 -0.00333
Ba5 0.00013 0.00021 0.00230
Ba6 -0.00007 0.00087 0.00152
Ba7 0.00023 0.00238 -0.00115
Ba8 0.00041 0.00147 0.00028
Ba9 0.00006 -0.00124 0.00304
Ba10 0.00008 -0.00030 0.00288
Ba11 -0.00090 -0.00081 0.00267
Ba12 -0.00106 -0.00052 -0.00071

As3 moved by 0.01500 0.00000 0.00000
Be1 0.00193 -0.00089 -0.00037
Be2 0.03920 0.03908 -0.00089
Mg1 0.00068 -0.00115 -0.00008
Mg2 -0.00021 0.00030 -0.00039
Mg3 0.00026 0.00021 -0.00148
Mg4 -0.00128 -0.00046 -0.00016
Mg5 0.05584 -0.00125 -0.00861
Mg6 0.00885 -0.01359 0.00371
Mg7 0.02568 -0.00595 -0.01415
Cl1 0.00116 -0.00149 0.00223
Cl2 0.00056 -0.00190 -0.00002
Cl3 0.00000 0.00029 -0.00045
Cl4 0.00019 -0.00034 -0.00028
Cl5 0.00014 0.00061 0.00128
Cl6 -0.00018 -0.00080 -0.00006
Cl7 0.00016 -0.00191 -0.00376
Cl8 0.00032 0.00193 0.00062
Cl9 -0.00014 0.00012 0.00021
Cl10 0.00051 0.00095 -0.00067
Cl11 -0.00025 -0.00003 -0.00018
Cl12 -0.00033 -0.00021 -0.00027
Cl13 -0.00014 -0.00005 0.00021
Cl14 -0.00008 0.00095 -0.00058
Cl15 -0.00026 0.00129 -0.00013
Cl16 -0.00007 -0.00011 0.00011
Cl17 0.00555 -0.00206 -0.00286
Cl18 0.00014 -0.00030 -0.00037
Cl19 -0.00013 -0.00053 -0.00040
Cl20 -0.00030 0.00063 -0.00052
Cl21 0.00068 -0.00061 0.00002
Cl22 -0.00008 0.00018 0.00056
Cl23 -0.00053 -0.00102 0.00040
Cl24 -0.00206 0.00048 -0.00132
As1 -0.00023 -0.00007 0.00075
As2 0.01298 -0.00487 0.00219
As3 -0.16748 -0.01821 0.02567
As4 -0.00388 0.00082 0.00029
As5 0.00091 0.00316 -0.00131
As6 0.01853 0.00422 -0.00594
Ba1 -0.00013 0.00120 0.00071
Ba2 -0.00166 0.00036 -0.00100
Ba3 0.00132 -0.00030 0.00202
Ba4 0.00076 0.00155 -0.00119
Ba5 0.00009 -0.00014 -0.00006
Ba6 0.00004 0.00045 0.00029
Ba7 0.00316 0.00113 0.00159
Ba8 0.00104 0.00036 0.00089
Ba9 0.00008 -0.00115 0.00077
Ba10 -0.00047 0.00021 0.00033
Ba11 -0.00103 -0.00169 -0.00126
Ba12 0.00019 0.00057 0.00396

As3 moved by -0.01500 0.00000 0.00000
Be1 -0.00161 0.00223 0.00032
Be2 -0.04263 -0.04101 0.00025
Mg1 -0.00152 -0.00148 -0.00111
Mg2 0.00204 -0.00159 -0.00051
Mg3 -0.00022 0.00046 -0.00071
Mg4 0.00000 0.00104 -0.00142
Mg5 -0.05070 0.00152 0.00775
Mg6 -0.00910 0.01479 -0.00462
Mg7 -0.03158 0.00650 0.02050
Cl1 0.00041 -0.00066 0.00089
Cl2 -0.00076 -0.00271 -0.00142
Cl3 0.00010 0.00011 -0.00031
Cl4 0.00018 -0.00032 -0.00009
Cl5 0.00011 0.00046 0.00129
Cl6 -0.00016 0.00019 -0.00016
Cl7 0.00098 -0.00009 0.00241
Cl8 0.00079 0.00209 0.00033
Cl9 0.00013 0.00034 0.00035
Cl10 0.00013 0.00101 -0.00045
Cl11 -0.00029 -0.00002 -0.00008
Cl12 -0.00010 -0.00024 0.00018
Cl13 -0.00028 -0.00004 0.00054
Cl14 0.00005 0.00039 0.00018
Cl15 -0.00030 0.00124 0.00037
Cl16 0.00013 0.00011 -0.00012
Cl17 -0.00540 0.00023 0.00393
Cl18 0.00009 -0.00020 -0.00028
Cl19 -0.00010 -0.00043 -0.00034
Cl20 -0.00030 0.00062 -0.00011
Cl21 -0.00107 0.00022 -0.00019
Cl22 -0.00019 0.00006 0.00054
Cl23 0.00093 -0.00067 -0.00014
Cl24 0.00113 -0.00133 0.00184
As1 0.00142 -0.00140 -0.00036
As2 -0.01101 0.00598 -0.00231
As3 0.16648 0.01984 -0.02589
As4 0.00274 -0.00081 0.00198
As5 -0.00103 -0.00231 -0.00176
As6 -0.01496 -0.00581 0.00396
Ba1 -0.00009 0.00081 0.00067
Ba2 -0.00140 0.00036 -0.00067
Ba3 0.00054 -0.00023 0.00206
Ba4 0.00085 -0.00074 0.00085
Ba5 0.00014 0.00012 -0.00064
Ba6 -0.00011 -0.00004 -0.00026
Ba7 -0.00211 -0.00148 -0.00060
Ba8 -0.00011 0.00113 -0.00163
Ba9 0.00013 -0.00109 0.00039
Ba10 0.00041 0.00054 -0.00022
Ba11 -0.00084 0.00020 -0.00005
Ba12 -0.00194 0.00214 -0.00512

As3 moved by 0.00011 0.01500 0.00001
Be1 -0.00273 -0.00114 0.00178
Be2 0.03912 0.06706 -0.00926
Mg1 0.00023 -0.00352 -0.00199
Mg2 0.00002 -0.00452 0.00001
Mg3 -0.00023 -0.00429 0.00046
Mg4 -0.00048 -0.00347 0.00105
Mg5 -0.00134 0.00646 0.00029
Mg6 -0.01648 0.04717 -0.01808
Mg7 -0.00800 0.00635 0.00583
Cl1 0.00063 0.00061 0.00135
Cl2 -0.00007 -0.00340 0.00000
Cl3 0.00005 0.00045 -0.00069
Cl4 0.00019 -0.00057 -0.00028
Cl5 0.00017 0.00053 0.00135
Cl6 -0.00012 -0.00042 0.00052
Cl7 -0.00023 -0.00156 0.00252
Cl8 0.00115 0.00419 0.00133
Cl9 -0.00005 -0.00047 0.00017
Cl10 0.00045 0.00249 -0.00070
Cl11 -0.00028 -0.00024 -0.00020
Cl12 -0.00023 0.00010 -0.00015
Cl13 -0.00016 0.00032 0.00025
Cl14 0.00013 -0.00014 -0.00016
Cl15 -0.00060 0.00186 0.00043
Cl16 0.00002 -0.00006 0.00059
Cl17 -0.00121 -0.00300 0.00179
Cl18 0.00015 -0.00009 -0.00032
Cl19 -0.00016 -0.00031 -0.00037
Cl20 -0.00036 0.00064 -0.00019
Cl21 -0.00087 0.00024 -0.00116
Cl22 -0.00012 0.00040 0.00012
Cl23 0.00043 -0.00082 -0.00056
Cl24 -0.00076 0.00296 -0.00748
As1 0.00223 0.00271 -0.00081
As2 -0.00029 0.00483 -0.00037
As3 -0.01751 -0.15867 0.02463
As4 0.00271 0.01822 0.00349
As5 0.00087 0.00965 -0.00067
As6 0.00580 -0.00149 -0.00194
Ba1 -0.00017 0.00080 0.00117
Ba2 -0.00138 -0.00091 -0.00111
Ba3 0.00074 -0.00092 0.00119
Ba4 0.00084 -0.00044 -0.00198
Ba5 0.00015 0.00038 0.00004
Ba6 -0.00008 0.00063 -0.00027
Ba7 0.00121 0.00615 0.00457
Ba8 0.00057 -0.00060 0.00035
Ba9 0.00010 -0.00155 0.00083
Ba10 0.00017 0.00141 -0.00021
Ba11 -0.00140 -0.00075 0.00106
Ba12 -0.00283 0.00671 -0.00819

As3 moved by -0.00011 -0.01500 -0.00001
Be1 0.00306 0.00245 -0.00187
Be2 -0.04503 -0.07013 0.00877
Mg1 -0.00105 0.00088 0.00080
Mg2 0.00179 0.00323 -0.00091
Mg3 0.00029 0.00494 -0.00263
Mg4 -0.00082 0.00403 -0.00265
Mg5 0.00240 -0.00609 -0.00049
Mg6 0.01482 -0.04330 0.01608
Mg7 0.00371 -0.00639 -0.00079
Cl1 0.00095 -0.00276 0.00176
Cl2 -0.00013 -0.00123 -0.00145
Cl3 0.00006 -0.00006 -0.00008
Cl4 0.00019 -0.00009 -0.00010
Cl5 0.00007 0.00053 0.00123
Cl6 -0.00022 -0.00018 -0.00073
Cl7 0.00134 -0.00044 -0.00377
Cl8 -0.00006 -0.00018 -0.00040
Cl9 0.00004 0.00093 0.00040
Cl10 0.00020 -0.00051 -0.00042
Cl11 -0.00027 0.00019 -0.00006
Cl12 -0.00021 -0.00054 0.00007
Cl13 -0.00026 -0.00040 0.00050
Cl14 -0.00016 0.00149 -0.00024
Cl15 0.00004 0.00066 -0.00020
Cl16 0.00005 0.00006 -0.00060
Cl17 0.00124 0.00121 -0.00061
Cl18 0.00008 -0.00041 -0.00033
Cl19 -0.00007 -0.00065 -0.00037
Cl20 -0.00024 0.00060 -0.00044
Cl21 0.00047 -0.00063 0.00099
Cl22 -0.00016 -0.00016 0.00098
Cl23 -0.00002 -0.00087 0.00081
Cl24 -0.00014 -0.00379 0.00792
As1 -0.00105 -0.00417 0.00119
As2 0.00224 -0.00379 0.00023
As3 0.02303 0.15933 -0.02312
As4 -0.00390 -0.01847 -0.00126
As5 -0.00097 -0.00873 -0.00238
As6 -0.00218 0.00005 -0.00014
Ba1 -0.00005 0.00121 0.00021
Ba2 -0.00168 0.00162 -0.00056
Ba3 0.00111 0.00038 0.00287
Ba4 0.00078 0.00121 0.00163
Ba5 0.00008 -0.00040 -0.00073
Ba6 0.00001 -0.00022 0.00029
Ba7 -0.00024 -0.00651 -0.00370
Ba8 0.00037 0.00208 -0.00108
Ba9 0.00011 -0.00070 0.00032
Ba10 -0.00022 -0.00065 0.00031
Ba11 -0.00047 -0.00071 -0.00239
Ba12 0.00108 -0.00390 0.00714

As3 moved by 0.00085 0.00014 0.01498
Be1 -0.00125 0.00299 0.00069
Be2 -0.00235 -0.00447 0.00703
Mg1 -0.00041 -0.00154 0.00088
Mg2 0.00143 -0.00015 -0.00003
Mg3 -0.00034 0.00072 -0.00100
Mg4 0.00009 0.00135 0.00043
Mg5 -0.00330 0.00018 0.00581
Mg6 0.00411 -0.01456 0.00755
Mg7 -0.01633 0.00320 0.01817
Cl1 0.00063 -0.00139 0.00064
Cl2 0.00074 -0.00069 0.00008
Cl3 0.00014 -0.00012 0.00046
Cl4 0.00009 -0.00027 0.00126
Cl5 -0.00003 0.00076 0.00234
Cl6 0.00071 0.00141 0.00016
Cl7 -0.00233 0.00195 0.00650
Cl8 0.00053 0.00155 -0.00049
Cl9 -0.00074 -0.00036 0.00205
Cl10 0.00011 -0.00065 -0.00133
Cl11 -0.00023 0.00002 0.00126
Cl12 -0.00032 -0.00037 0.00057
Cl13 -0.00013 -0.00023 0.00097
Cl14 0.00085 -0.00015 0.00181
Cl15 -0.00029 0.00178 -0.00047
Cl16 -0.00091 0.00174 0.00036
Cl17 -0.00428 0.00010 0.00201
Cl18 0.00002 -0.00023 0.00061
Cl19 0.00000 -0.00046 0.00059
Cl20 -0.00017 0.00094 0.00093
Cl21 0.00181 -0.00157 0.00270
Cl22 -0.00027 -0.00019 0.00143
Cl23 -0.00081 -0.00178 0.00168
Cl24 -0.00037 -0.00601 0.00564
As1 0.00094 -0.00195 -0.00073
As2 0.00151 -0.00030 -0.00387
As3 0.01664 0.02107 -0.07841
As4 -0.00030 0.00248 -0.00278
As5 0.00023 0.00077 -0.00336
As6 -0.00101 -0.00358 -0.00520
Ba1 0.00000 0.00160 -0.00175
Ba2 -0.00160 0.00018 -0.00158
Ba3 0.00073 -0.00190 0.00148
Ba4 0.00125 -0.00119 0.00250
Ba5 0.00011 0.00031 -0.00330
Ba6 -0.00004 -0.00046 -0.00253
Ba7 0.00170 0.00250 0.01415
Ba8 0.00041 0.00220 0.00014
Ba9 0.00014 -0.00120 -0.00127
Ba10 0.00036 0.00011 -0.00301
Ba11 -0.00054 0.00117 -0.00067
Ba12 0.00310 -0.00531 0.01889

As3 moved by -0.00085 -0.00014 -0.01498
Be1 0.00158 -0.00167 -0.00077
Be2 0.00000 0.00503 -0.00791
Mg1 -0.00042 -0.00110 -0.00204
Mg2 0.00040 -0.00113 -0.00087
Mg3 0.00039 -0.00005 -0.00120
Mg4 -0.00138 -0.00078 -0.00200
Mg5 0.00444 0.00017 -0.00597
Mg6 -0.00470 0.01589 -0.00830
Mg7 0.01136 -0.00299 -0.01292
Cl1 0.00095 -0.00077 0.00249
Cl2 -0.00094 -0.00392 -0.00154
Cl3 -0.00004 0.00052 -0.00122
Cl4 0.00029 -0.00038 -0.00164
Cl5 0.00028 0.00031 0.00023
Cl6 -0.00107 -0.00205 -0.00036
Cl7 0.00340 -0.00388 -0.00767
Cl8 0.00057 0.00246 0.00145
Cl9 0.00075 0.00084 -0.00149
Cl10 0.00053 0.00261 0.00019
Cl11 -0.00031 -0.00007 -0.00152
Cl12 -0.00012 -0.00008 -0.00066
Cl13 -0.00029 0.00014 -0.00023
Cl14 -0.00090 0.00152 -0.00221
Cl15 -0.00027 0.00075 0.00069
Cl16 0.00099 -0.00177 -0.00036
Cl17 0.00437 -0.00191 -0.00085
Cl18 0.00022 -0.00028 -0.00126
Cl19 -0.00023 -0.00051 -0.00133
Cl20 -0.00042 0.00031 -0.00156
Cl21 -0.00217 0.00117 -0.00284
Cl22 -0.00001 0.00044 -0.00033
Cl23 0.00120 0.00009 -0.00143
Cl24 -0.00051 0.00526 -0.00523
As1 0.00025 0.00049 0.00111
As2 0.00047 0.00131 0.00377
As3 -0.01549 -0.02110 0.07873
As4 -0.00084 -0.00250 0.00506
As5 -0.00034 0.00008 0.00029
As6 0.00461 0.00214 0.00307
Ba1 -0.00022 0.00042 0.00312
Ba2 -0.00146 0.00055 -0.00010
Ba3 0.00112 0.00136 0.00261
Ba4 0.00036 0.00199 -0.00288
Ba5 0.00012 -0.00035 0.00261
Ba6 -0.00003 0.00087 0.00255
Ba7 -0.00082 -0.00319 -0.01426
Ba8 0.00053 -0.00071 -0.00084
Ba9 0.00006 -0.00104 0.00242
Ba10 -0.00041 0.00064 0.00312
Ba11 -0.00133 -0.00265 -0.00069
Ba12 -0.00455 0.00753 -0.01901

As4 moved by 0.01500 0.00000 0.00000
Be1 0.04297 0.00112 -0.02071
Be2 0.01765 -0.01920 -0.00893
Mg1 0.00239 -0.00178 -0.00069
Mg2 -0.00145 -0.00163 -0.00220
Mg3 0.01245 0.01608 -0.00175
Mg4 0.00516 -0.00484 0.00776
Mg5 -0.00125 0.00132 -0.00277
Mg6 0.00077 0.00104 0.00051
Mg7 0.00049 0.00315 0.00168
Cl1 0.00233 -0.00281 0.00126
Cl2 0.00039 -0.00302 -0.00117
Cl3 0.00002 0.00015 -0.00051
Cl4 0.00019 -0.00033 -0.00049
Cl5 0.00017 0.00043 0.00109
Cl6 0.00051 -0.00001 0.00065
Cl7 0.00010 -0.00186 -0.00063
Cl8 0.00032 0.00239 0.00112
Cl9 0.00002 0.00031 0.00024
Cl10 0.00109 0.00002 0.00238
Cl11 -0.00025 -0.00001 -0.00045
Cl12 -0.00042 -0.00016 -0.00016
Cl13 -0.00002 0.00002 0.00029
Cl14 -0.00018 0.00074 -0.00049
Cl15 -0.00099 0.00156 -0.00017
Cl16 0.00092 0.00019 -0.00165
Cl17 0.00053 -0.00052 0.00136
Cl18 0.00012 -0.00020 -0.00054
Cl19 -0.00013 -0.00051 -0.00075
Cl20 -0.00035 0.00054 -0.00050
Cl21 0.00021 0.00004 -0.00083
Cl22 -0.00012 0.00003 0.00035
Cl23 -0.00003 -0.00066 -0.00043
Cl24 -0.00059 -0.00047 0.00022
As1 0.01543 0.00310 -0.00327
As2 0.00066 0.00002 0.00064
As3 -0.00292 0.00336 0.00078
As4 -0.10436 0.01540 0.03613
As5 0.00072 -0.00297 0.00047
As6 0.01114 -0.00916 -0.00855
Ba1 -0.00014 0.00068 0.00122
Ba2 -0.00103 0.00083 0.00006
Ba3 0.00071 0.00023 0.00163
Ba4 -0.00247 0.00038 -0.00337
Ba5 0.00011 0.00003 0.00008
Ba6 -0.00033 -0.00003 0.00061
Ba7 0.00231 -0.00130 0.00008
Ba8 0.00098 -0.00038 0.00119
Ba9 0.00006 -0.00104 0.00097
Ba10 0.00009 0.00071 0.00088
Ba11 -0.00118 -0.00042 -0.00079
Ba12 -0.00277 -0.00056 -0.00183

As4 moved by -0.01500 0.00000 0.00000
Be1 -0.04535 0.00016 0.02274
Be2 -0.02016 0.01964 0.00818
Mg1 -0.00322 -0.00087 -0.00048
Mg2 0.00328 0.00036 0.00128
Mg3 -0.01216 -0.01565 -0.00048
Mg4 -0.00631 0.00500 -0.00895
Mg5 0.00273 -0.00101 0.00250
Mg6 -0.00136 0.00014 -0.00141
Mg7 -0.00485 -0.00306 0.00344
Cl1 -0.00073 0.00060 0.00184
Cl2 -0.00060 -0.00160 -0.00029
Cl3 0.00008 0.00025 -0.00025
Cl4 0.00019 -0.00033 0.00011
Cl5 0.00008 0.00063 0.00148
Cl6 -0.00083 -0.00060 -0.00087
Cl7 0.00102 -0.00013 -0.00064
Cl8 0.00081 0.00164 -0.00014
Cl9 -0.00003 0.00016 0.00033
Cl10 -0.00047 0.00195 -0.00354
Cl11 -0.00030 -0.00004 0.00018
Cl12 -0.00002 -0.00029 0.00007
Cl13 -0.00040 -0.00010 0.00045
Cl14 0.00015 0.00060 0.00009
Cl15 0.00043 0.00096 0.00041
Cl16 -0.00085 -0.00018 0.00160
Cl17 -0.00047 -0.00127 -0.00019
Cl18 0.00011 -0.00030 -0.00012
Cl19 -0.00010 -0.00045 0.00000
Cl20 -0.00024 0.00070 -0.00013
Cl21 -0.00060 -0.00043 0.00067
Cl22 -0.00016 0.00021 0.00075
Cl23 0.00043 -0.00103 0.00068
Cl24 -0.00031 -0.00036 0.00028
As1 -0.01421 -0.00464 0.00373
As2 0.00129 0.00101 -0.00076
As3 0.00370 -0.00329 -0.00008
As4 0.10520 -0.01499 -0.03650
As5 -0.00085 0.00383 -0.00350
As6 -0.00752 0.00776 0.00656
Ba1 -0.00009 0.00133 0.00017
Ba2 -0.00202 -0.00010 -0.00172
Ba3 0.00114 -0.00077 0.00245
Ba4 0.00417 0.00036 0.00291
Ba5 0.00012 -0.00006 -0.00077
Ba6 0.00026 0.00043 -0.00058
Ba7 -0.00130 0.00087 0.00082
Ba8 -0.00004 0.00187 -0.00192
Ba9 0.00014 -0.00120 0.00019
Ba10 -0.00014 0.00005 -0.00077
Ba11 -0.00069 -0.00104 -0.00055
Ba12 0.00103 0.00329 0.00072

As4 moved by 0.00011 0.01500 0.00001
Be1 0.00127 0.01402 -0.00391
Be2 -0.02374 0.05506 0.02603
Mg1 -0.00294 -0.00315 0.00008
Mg2 0.00298 -0.00296 -0.00153
Mg3 0.01434 0.04220 -0.00364
Mg4 -0.00852 0.01466 -0.01186
Mg5 -0.00107 -0.00209 0.00157
Mg6 -0.00003 -0.00502 -0.00125
Mg7 -0.00090 -0.00328 0.00122
Cl1 -0.00056 0.00061 0.00300
Cl2 -0.00022 -0.00097 -0.00024
Cl3 0.00001 0.00052 -0.00006
Cl4 0.00014 -0.00032 -0.00017
Cl5 0.00006 0.00079 0.00121
Cl6 -0.00054 -0.00146 -0.00062
Cl7 0.00061 0.00048 0.00020
Cl8 0.00315 0.00527 0.00383
Cl9 0.00043 0.00070 -0.00035
Cl10 0.00009 -0.00051 -0.00258
Cl11 -0.00023 -0.00002 -0.00013
Cl12 -0.00015 -0.00040 -0.00026
Cl13 -0.00030 -0.00024 0.00009
Cl14 -0.00044 0.00114 -0.00080
Cl15 -0.00003 0.00153 -0.00073
Cl16 0.00019 -0.00102 -0.00002
Cl17 0.00048 -0.00068 0.00007
Cl18 0.00019 -0.00051 -0.00028
Cl19 -0.00018 -0.00072 -0.00031
Cl20 -0.00023 0.00090 -0.00042
Cl21 -0.00016 -0.00075 0.00062
Cl22 -0.00010 0.00040 0.00074
Cl23 0.00007 -0.00137 0.00068
Cl24 -0.00043 0.00126 -0.00020
As1 0.00547 -0.00147 -0.00172
As2 0.00063 0.00420 -0.00020
As3 0.00122 0.01850 0.00266
As4 0.01502 -0.15953 -0.00760
As5 0.00100 0.01242 -0.00419
As6 -0.00610 0.00101 0.00401
Ba1 -0.00008 0.00163 0.00059
Ba2 -0.00129 0.00104 -0.00261
Ba3 0.00114 -0.00110 0.00374
Ba4 0.00130 0.00543 -0.00092
Ba5 0.00015 -0.00058 -0.00005
Ba6 -0.00001 0.00065 0.00030
Ba7 0.00002 0.00349 0.00133
Ba8 0.00025 0.00316 0.00041
Ba9 0.00009 -0.00112 0.00064
Ba10 -0.00007 -0.00011 -0.00042
Ba11 -0.00117 -0.00302 -0.00106
Ba12 -0.00082 0.00135 -0.00492

As4 moved by -0.00011 -0.01500 -0.00001
Be1 -0.00063 -0.01271 0.00354
Be2 0.01926 -0.05183 -0.02506
Mg1 0.00212 0.00050 -0.00126
Mg2 -0.00117 0.00167 0.00062
Mg3 -0.01554 -0.04418 0.00150
Mg4 0.00758 -0.01431 0.01073
Mg5 0.00255 0.00243 -0.00184
Mg6 -0.00054 0.00622 0.00035
Mg7 -0.00345 0.00339 0.00389
Cl1 0.00216 -0.00278 0.00011
Cl2 0.00002 -0.00366 -0.00121
Cl3 0.00010 -0.00012 -0.00071
Cl4 0.00024 -0.00034 -0.00021
Cl5 0.00018 0.00027 0.00136
Cl6 0.00020 0.00084 0.00041
Cl7 0.00051 -0.00248 -0.00148
Cl8 -0.00208 -0.00130 -0.00292
Cl9 -0.00043 -0.00023 0.00090
Cl10 0.00054 0.00251 0.00141
Cl11 -0.00031 -0.00002 -0.00014
Cl12 -0.00029 -0.00005 0.00016
Cl13 -0.00012 0.00016 0.00065
Cl14 0.00040 0.00021 0.00039
Cl15 -0.00053 0.00100 0.00096
Cl16 -0.00012 0.00101 0.00000
Cl17 -0.00043 -0.00111 0.00111
Cl18 0.00004 0.00000 -0.00038
Cl19 -0.00005 -0.00025 -0.00044
Cl20 -0.00037 0.00035 -0.00022
Cl21 -0.00023 0.00036 -0.00079
Cl22 -0.00018 -0.00016 0.00035
Cl23 0.00033 -0.00032 -0.00044
Cl24 -0.00046 -0.00209 0.00070
As1 -0.00432 0.00004 0.00212
As2 0.00132 -0.00318 0.00009
As3 -0.00037 -0.01823 -0.00189
As4 -0.01381 0.15902 0.00792
As5 -0.00109 -0.01169 0.00119
As6 0.00975 -0.00253 -0.00605
Ba1 -0.00015 0.00038 0.00080
Ba2 -0.00178 -0.00032 0.00095
Ba3 0.00072 0.00056 0.00033
Ba4 0.00027 -0.00462 0.00055
Ba5 0.00008 0.00055 -0.00063
Ba6 -0.00007 -0.00025 -0.00027
Ba7 0.00096 -0.00373 -0.00062
Ba8 0.00069 -0.00169 -0.00113
Ba9 0.00012 -0.00112 0.00053
Ba10 0.00002 0.00087 0.00053
Ba11 -0.00070 0.00155 -0.00027
Ba12 -0.00094 0.00138 0.00381

As4 moved by 0.00085 0.00014 0.01498
Be1 -0.02129 -0.00297 0.02615
Be2 -0.01100 0.02410 0.01895
Mg1 -0.00002 -0.00065 -0.00137
Mg2 0.00087 -0.00071 0.00281
Mg3 -0.00003 0.00016 0.00600
Mg4 0.01146 -0.01400 0.02121
Mg5 0.00094 -0.00041 0.00343
Mg6 0.00012 0.00040 0.00196
Mg7 -0.00281 -0.00128 0.00205
Cl1 -0.00033 0.00136 0.00044
Cl2 0.00009 -0.00193 -0.00027
Cl3 0.00017 0.00041 0.00023
Cl4 0.00030 -0.00043 0.00071
Cl5 0.00011 0.00048 0.00199
Cl6 0.00144 -0.00097 0.00429
Cl7 0.00056 -0.00073 -0.00042
Cl8 0.00287 0.00667 0.00167
Cl9 -0.00032 -0.00031 0.00097
Cl10 0.00191 -0.00084 0.00439
Cl11 -0.00038 -0.00012 0.00077
Cl12 -0.00036 -0.00035 0.00100
Cl13 0.00001 -0.00023 0.00150
Cl14 0.00031 0.00009 0.00046
Cl15 -0.00038 0.00120 0.00033
Cl16 -0.00116 -0.00033 0.00284
Cl17 0.00003 -0.00216 -0.00120
Cl18 0.00010 -0.00007 0.00077
Cl19 -0.00009 -0.00030 0.00068
Cl20 -0.00030 0.00057 0.00039
Cl21 -0.00011 0.00007 0.00069
Cl22 -0.00028 0.00032 0.00098
Cl23 0.00002 -0.00064 0.00108
Cl24 -0.00037 -0.00073 -0.00150
As1 -0.00359 -0.00257 -0.00375
As2 0.00045 0.00074 -0.00175
As3 -0.00064 0.00279 -0.00352
As4 0.03004 -0.00870 -0.07857
As5 -0.00061 -0.00202 -0.00375
As6 -0.00462 0.00432 -0.00321
Ba1 -0.00012 0.00086 -0.00150
Ba2 -0.00110 -0.00134 -0.00315
Ba3 0.00094 0.00045 0.00083
Ba4 -0.00219 0.00015 0.00341
Ba5 0.00015 0.00020 -0.00173
Ba6 -0.00018 0.00098 -0.00224
Ba7 0.00092 0.00095 0.00293
Ba8 0.00096 0.00107 -0.00216
Ba9 0.00006 -0.00125 -0.00112
Ba10 -0.00004 0.00019 -0.00136
Ba11 -0.00119 -0.00123 0.00015
Ba12 -0.00129 -0.00123 -0.00347

As4 moved by -0.00085 -0.00014 -0.01498
Be1 0.02067 0.00428 -0.02591
Be2 0.00807 -0.02354 -0.02004
Mg1 -0.00080 -0.00200 0.00019
Mg2 0.00096 -0.00057 -0.00373
Mg3 0.00022 0.00076 -0.00817
Mg4 -0.01211 0.01384 -0.02223
Mg5 0.00052 0.00073 -0.00367
Mg6 -0.00069 0.00077 -0.00286
Mg7 -0.00154 0.00136 0.00306
Cl1 0.00192 -0.00353 0.00267
Cl2 -0.00029 -0.00269 -0.00119
Cl3 -0.00006 -0.00001 -0.00099
Cl4 0.00008 -0.00023 -0.00109
Cl5 0.00014 0.00059 0.00059
Cl6 -0.00182 0.00036 -0.00457
Cl7 0.00056 -0.00125 -0.00086
Cl8 -0.00179 -0.00269 -0.00073
Cl9 0.00031 0.00077 -0.00041
Cl10 -0.00120 0.00277 -0.00543
Cl11 -0.00016 0.00007 -0.00103
Cl12 -0.00008 -0.00009 -0.00109
Cl13 -0.00042 0.00014 -0.00076
Cl14 -0.00035 0.00125 -0.00086
Cl15 -0.00019 0.00133 -0.00011
Cl16 0.00124 0.00033 -0.00288
Cl17 0.00002 0.00036 0.00237
Cl18 0.00014 -0.00044 -0.00142
Cl19 -0.00014 -0.00067 -0.00142
Cl20 -0.00029 0.00068 -0.00103
Cl21 -0.00027 -0.00045 -0.00085
Cl22 0.00000 -0.00008 0.00011
Cl23 0.00038 -0.00105 -0.00082
Cl24 -0.00053 -0.00009 0.00200
As1 0.00482 0.00113 0.00405
As2 0.00149 0.00030 0.00162
As3 0.00142 -0.00269 0.00418
As4 -0.03081 0.00851 0.08059
As5 0.00051 0.00291 0.00067
As6 0.00820 -0.00575 0.00108
Ba1 -0.00011 0.00114 0.00288
Ba2 -0.00196 0.00206 0.00148
Ba3 0.00091 -0.00098 0.00325
Ba4 0.00379 0.00064 -0.00378
Ba5 0.00008 -0.00022 0.00104
Ba6 0.00011 -0.00057 0.00226
Ba7 0.00007 -0.00114 -0.00217
Ba8 0.00000 0.00042 0.00143
Ba9 0.00015 -0.00099 0.00228
Ba10 -0.00001 0.00056 0.00147
Ba11 -0.00068 -0.00024 -0.00148
Ba12 -0.00048 0.00393 0.00233

As5 moved by 0.01500 0.00000 0.00000
Be1 0.00154 -0.00116 0.00046
Be2 -0.00151 -0.00080 -0.00083
Mg1 0.03772 0.00138 -0.00951
Mg2 0.04003 0.00162 -0.02868
Mg3 0.01623 -0.01036 0.01384
Mg4 0.00456 0.01055 -0.00143
Mg5 0.00086 -0.00171 0.00046
Mg6 0.00621 0.00798 0.00703
Mg7 -0.00215 -0.00108 0.00247
Cl1 0.00239 0.00016 -0.00301
Cl2 0.00031 -0.00274 -0.00051
Cl3 0.00000 0.00017 -0.00029
Cl4 0.00019 -0.00032 -0.00019
Cl5 0.00027 0.00051 0.00132
Cl6 -0.00026 -0.00031 -0.00005
Cl7 0.00049 -0.00019 -0.00130
Cl8 0.00144 0.00152 0.00199
Cl9 0.00004 0.00027 0.00035
Cl10 0.00015 0.00223 -0.00015
Cl11 -0.00026 -0.00003 -0.00013
Cl12 -0.00040 -0.00023 -0.00010
Cl13 0.00004 -0.00016 0.00031
Cl14 -0.00005 0.00066 -0.00017
Cl15 0.00286 0.00069 -0.00351
Cl16 0.00007 0.00024 -0.00005
Cl17 0.00001 -0.00013 0.00101
Cl18 0.00009 -0.00023 -0.00037
Cl19 -0.00011 -0.00047 -0.00041
Cl20 -0.00052 0.00052 -0.00022
Cl21 -0.00016 -0.00020 -0.00006
Cl22 -0.00013 -0.00002 0.00041
Cl23 0.00013 -0.00067 0.00014
Cl24 -0.00061 -0.00054 0.00025
As1 0.01906 0.00199 0.00057
As2 0.01395 0.00489 0.00219
As3 0.00138 0.00096 0.00057
As4 0.00024 0.00096 0.00052
As5 -0.14593 -0.01866 0.01834
As6 0.00114 0.00016 -0.00102
Ba1 -0.00009 0.00102 0.00066
Ba2 -0.00082 0.00028 -0.00056
Ba3 0.00237 -0.00011 0.00136
Ba4 0.00046 -0.00011 -0.00057
Ba5 0.00015 0.00004 -0.00038
Ba6 -0.00008 0.00012 -0.00002
Ba7 0.00046 -0.00039 0.00043
Ba8 0.00038 0.00162 -0.00047
Ba9 0.00006 -0.00111 0.00075
Ba10 -0.00025 0.00023 0.00020
Ba11 -0.00131 -0.00013 -0.00123
Ba12 -0.00063 0.00107 -0.00043

As5 moved by -0.01500 0.00000 0.00000
Be1 -0.00122 0.00250 -0.00051
Be2 -0.00126 0.00087 -0.00004
Mg1 -0.04137 -0.00432 0.00917
Mg2 -0.03600 -0.00281 0.02606
Mg3 -0.01642 0.01151 -0.01656
Mg4 -0.00591 -0.00978 -0.00011
Mg5 0.00061 0.00204 -0.00071
Mg6 -0.00669 -0.00689 -0.00794
Mg7 -0.00221 0.00118 0.00264
Cl1 -0.00084 -0.00232 0.00612
Cl2 -0.00052 -0.00189 -0.00094
Cl3 0.00010 0.00023 -0.00047
Cl4 0.00018 -0.00034 -0.00018
Cl5 -0.00002 0.00056 0.00126
Cl6 -0.00009 -0.00031 -0.00016
Cl7 0.00063 -0.00180 0.00003
Cl8 -0.00033 0.00249 -0.00104
Cl9 -0.00004 0.00020 0.00022
Cl10 0.00049 -0.00026 -0.00098
Cl11 -0.00028 -0.00002 -0.00013
Cl12 -0.00004 -0.00021 0.00002
Cl13 -0.00046 0.00007 0.00043
Cl14 0.00001 0.00069 -0.00023
Cl15 -0.00343 0.00184 0.00377
Cl16 0.00000 -0.00025 0.00004
Cl17 0.00004 -0.00169 0.00015
Cl18 0.00014 -0.00028 -0.00028
Cl19 -0.00011 -0.00049 -0.00033
Cl20 -0.00007 0.00072 -0.00041
Cl21 -0.00023 -0.00018 -0.00010
Cl22 -0.00015 0.00026 0.00069
Cl23 0.00027 -0.00101 0.00011
Cl24 -0.00028 -0.00027 0.00026
As1 -0.01786 -0.00334 -0.00019
As2 -0.01206 -0.00394 -0.00237
As3 -0.00057 -0.00085 0.00013
As4 -0.00133 -0.00111 0.00175
As5 0.14672 0.01916 -0.02003
As6 0.00249 -0.00162 -0.00108
Ba1 -0.00013 0.00099 0.00072
Ba2 -0.00224 0.00044 -0.00112
Ba3 -0.00051 -0.00043 0.00270
Ba4 0.00115 0.00089 0.00023
Ba5 0.00008 -0.00006 -0.00032
Ba6 0.00001 0.00028 0.00004
Ba7 0.00053 0.00001 0.00046
Ba8 0.00056 -0.00014 -0.00027
Ba9 0.00015 -0.00113 0.00040
Ba10 0.00019 0.00053 -0.00010
Ba11 -0.00056 -0.00134 -0.00009
Ba12 -0.00112 0.00165 -0.00069

As5 moved by 0.00011 0.01500 0.00001
Be1 0.00252 -0.00162 -0.00144
Be2 -0.00218 -0.00352 -0.00336
Mg1 0.00313 0.00364 -0.00015
Mg2 0.00220 0.00468 -0.00035
Mg3 -0.01298 0.02145 -0.01583
Mg4 0.01253 0.04000 0.00007
Mg5 0.00154 -0.00317 0.00036
Mg6 0.00877 0.02150 0.01785
Mg7 -0.00330 -0.00336 0.00389
Cl1 0.00157 -0.00227 -0.00011
Cl2 -0.00025 -0.00169 -0.00136
Cl3 0.00000 -0.00006 -0.00020
Cl4 0.00022 -0.00014 -0.00015
Cl5 0.00008 0.00041 0.00122
Cl6 -0.00015 -0.00010 -0.00066
Cl7 0.00101 0.00092 -0.00236
Cl8 0.00049 0.00103 -0.00018
Cl9 0.00001 0.00060 0.00048
Cl10 0.00135 0.00580 0.00340
Cl11 -0.00030 0.00016 -0.00010
Cl12 -0.00026 -0.00055 0.00031
Cl13 -0.00017 -0.00041 0.00072
Cl14 -0.00003 0.00101 0.00002
Cl15 -0.00020 -0.00020 0.00001
Cl16 -0.00002 0.00026 -0.00040
Cl17 -0.00012 0.00049 0.00104
Cl18 0.00008 -0.00029 -0.00032
Cl19 -0.00008 -0.00052 -0.00035
Cl20 -0.00025 0.00050 -0.00041
Cl21 -0.00018 0.00047 0.00015
Cl22 -0.00009 -0.00017 0.00073
Cl23 0.00010 -0.00004 0.00031
Cl24 -0.00056 0.00073 0.00278
As1 0.00070 0.00129 -0.00018
As2 0.00501 0.00391 0.00213
As3 0.00315 0.00922 0.00045
As4 -0.00397 0.01210 -0.00128
As5 -0.02002 -0.11269 -0.00676
As6 0.00080 0.00235 -0.00060
Ba1 -0.00010 0.00072 0.00014
Ba2 -0.00149 0.00091 -0.00051
Ba3 0.00101 0.00216 0.00241
Ba4 0.00081 -0.00034 0.00149
Ba5 0.00012 -0.00007 -0.00062
Ba6 -0.00001 -0.00030 0.00010
Ba7 0.00021 -0.00267 0.00085
Ba8 0.00078 0.00037 -0.00198
Ba9 0.00010 -0.00071 0.00030
Ba10 -0.00017 -0.00021 0.00066
Ba11 -0.00086 -0.00004 -0.00228
Ba12 -0.00054 -0.00153 0.00010

As5 moved by -0.00011 -0.01500 -0.00001
Be1 -0.00218 0.00297 0.00136
Be2 -0.00057 0.00357 0.00246
Mg1 -0.00373 -0.00620 -0.00108
Mg2 -0.00066 -0.00594 -0.00033
Mg3 0.01252 -0.02048 0.01303
Mg4 -0.01275 -0.03701 -0.00148
Mg5 -0.00007 0.00349 -0.00060
Mg6 -0.00990 -0.02123 -0.01987
Mg7 -0.00105 0.00345 0.00122
Cl1 0.00001 0.00011 0.00322
Cl2 0.00005 -0.00293 -0.00009
Cl3 0.00011 0.00045 -0.00056
Cl4 0.00016 -0.00052 -0.00022
Cl5 0.00017 0.00065 0.00136
Cl6 -0.00020 -0.00052 0.00045
Cl7 0.00010 -0.00292 0.00111
Cl8 0.00062 0.00297 0.00113
Cl9 -0.00001 -0.00013 0.00008
Cl10 -0.00068 -0.00378 -0.00448
Cl11 -0.00025 -0.00021 -0.00016
Cl12 -0.00018 0.00010 -0.00039
Cl13 -0.00025 0.00032 0.00002
Cl14 -0.00001 0.00033 -0.00042
Cl15 -0.00035 0.00272 0.00022
Cl16 0.00008 -0.00027 0.00039
Cl17 0.00017 -0.00230 0.00013
Cl18 0.00016 -0.00022 -0.00033
Cl19 -0.00015 -0.00044 -0.00039
Cl20 -0.00035 0.00075 -0.00022
Cl21 -0.00021 -0.00086 -0.00031
Cl22 -0.00019 0.00041 0.00037
Cl23 0.00030 -0.00165 -0.00006
Cl24 -0.00034 -0.00155 -0.00228
As1 0.00052 -0.00275 0.00056
As2 -0.00308 -0.00287 -0.00228
As3 -0.00234 -0.00914 0.00024
As4 0.00281 -0.01207 0.00351
As5 0.01997 0.11154 0.00515
As6 0.00281 -0.00380 -0.00149
Ba1 -0.00013 0.00129 0.00123
Ba2 -0.00157 -0.00019 -0.00116
Ba3 0.00085 -0.00269 0.00165
Ba4 0.00081 0.00113 -0.00184
Ba5 0.00011 0.00005 -0.00008
Ba6 -0.00006 0.00071 -0.00008
Ba7 0.00077 0.00229 0.00005
Ba8 0.00016 0.00111 0.00124
Ba9 0.00010 -0.00153 0.00085
Ba10 0.00012 0.00097 -0.00055
Ba11 -0.00101 -0.00143 0.00094
Ba12 -0.00121 0.00424 -0.00123

As5 moved by 0.00085 0.00014 0.01498
Be1 -0.00088 0.00033 -0.00037
Be2 -0.00280 0.00002 0.00012
Mg1 -0.00856 -0.00041 0.00624
Mg2 -0.02100 -0.00065 0.01873
Mg3 0.01333 -0.01343 0.02487
Mg4 -0.00063 0.00371 0.00578
Mg5 0.00100 -0.00093 -0.00019
Mg6 0.00691 0.01530 0.02115
Mg7 -0.00148 0.00049 0.00569
Cl1 -0.00250 -0.00328 0.00690
Cl2 0.00059 -0.00410 -0.00116
Cl3 0.00008 0.00032 0.00088
Cl4 0.00020 -0.00042 0.00056
Cl5 0.00056 0.00004 0.00283
Cl6 -0.00010 -0.00062 0.00017
Cl7 -0.00036 -0.00325 -0.00120
Cl8 0.00239 0.00073 0.00292
Cl9 -0.00002 0.00057 0.00115
Cl10 0.00185 0.00763 0.00151
Cl11 -0.00029 -0.00012 0.00062
Cl12 -0.00065 0.00049 0.00098
Cl13 0.00022 0.00081 0.00153
Cl14 -0.00003 0.00100 0.00062
Cl15 -0.00431 0.00159 0.00239
Cl16 -0.00008 -0.00036 0.00032
Cl17 -0.00009 -0.00085 0.00042
Cl18 0.00023 -0.00033 0.00067
Cl19 -0.00020 -0.00052 0.00061
Cl20 -0.00078 0.00013 0.00119
Cl21 -0.00018 0.00020 -0.00003
Cl22 -0.00017 0.00027 0.00188
Cl23 0.00014 -0.00056 0.00025
Cl24 -0.00016 0.00220 0.00270
As1 0.00029 -0.00031 -0.00443
As2 0.00204 0.00316 -0.00343
As3 0.00071 0.00104 -0.00148
As4 0.00144 -0.00260 -0.00120
As5 0.01076 -0.00754 -0.08727
As6 0.00239 -0.00033 -0.00241
Ba1 -0.00012 0.00039 -0.00094
Ba2 -0.00166 0.00128 -0.00370
Ba3 0.00069 0.00102 -0.00002
Ba4 0.00111 0.00225 0.00110
Ba5 0.00009 0.00003 -0.00269
Ba6 -0.00001 0.00013 -0.00148
Ba7 0.00043 -0.00131 0.00015
Ba8 0.00107 -0.00162 0.00037
Ba9 0.00010 -0.00126 -0.00201
Ba10 -0.00002 0.00118 -0.00092
Ba11 -0.00054 -0.00237 -0.00224
Ba12 -0.00100 0.00084 0.00183

As5 moved by -0.00085 -0.00014 -0.01498
Be1 0.00120 0.00102 0.00031
Be2 0.00005 0.00006 -0.00099
Mg1 0.00782 -0.00226 -0.00750
Mg2 0.02352 -0.00064 -0.01968
Mg3 -0.01406 0.01494 -0.02768
Mg4 -0.00074 -0.00335 -0.00739
Mg5 0.00046 0.00125 -0.00006
Mg6 -0.00786 -0.01511 -0.02254
Mg7 -0.00286 -0.00039 -0.00056
Cl1 0.00414 0.00117 -0.00388
Cl2 -0.00079 -0.00054 -0.00029
Cl3 0.00002 0.00008 -0.00164
Cl4 0.00018 -0.00024 -0.00094
Cl5 -0.00031 0.00102 -0.00025
Cl6 -0.00024 0.00001 -0.00037
Cl7 0.00147 0.00124 -0.00008
Cl8 -0.00131 0.00330 -0.00200
Cl9 0.00001 -0.00011 -0.00058
Cl10 -0.00118 -0.00558 -0.00262
Cl11 -0.00025 0.00007 -0.00088
Cl12 0.00020 -0.00093 -0.00106
Cl13 -0.00063 -0.00088 -0.00078
Cl14 0.00000 0.00034 -0.00102
Cl15 0.00370 0.00094 -0.00212
Cl16 0.00015 0.00036 -0.00032
Cl17 0.00015 -0.00096 0.00075
Cl18 0.00000 -0.00018 -0.00132
Cl19 -0.00003 -0.00044 -0.00135
Cl20 0.00018 0.00111 -0.00181
Cl21 -0.00020 -0.00059 -0.00014
Cl22 -0.00011 -0.00004 -0.00079
Cl23 0.00026 -0.00113 0.00000
Cl24 -0.00074 -0.00306 -0.00223
As1 0.00094 -0.00120 0.00479
As2 -0.00008 -0.00211 0.00332
As3 0.00009 -0.00094 0.00218
As4 -0.00255 0.00245 0.00351
As5 -0.01050 0.00880 0.08525
As6 0.00123 -0.00113 0.00030
Ba1 -0.00011 0.00162 0.00232
Ba2 -0.00140 -0.00057 0.00203
Ba3 0.00120 -0.00158 0.00434
Ba4 0.00050 -0.00147 -0.00149
Ba5 0.00014 -0.00005 0.00198
Ba6 -0.00006 0.00028 0.00149
Ba7 0.00056 0.00095 0.00071
Ba8 -0.00013 0.00309 -0.00108
Ba9 0.00011 -0.00098 0.00315
Ba10 -0.00003 -0.00041 0.00103
Ba11 -0.00133 0.00091 0.00090
Ba12 -0.00076 0.00188 -0.00293

As6 moved by 0.01500 0.00000 0.00000
Be1 0.02039 -0.02052 -0.00800
Be2 0.04141 0.00030 -0.01903
Mg1 0.00068 -0.00075 -0.00011
Mg2 -0.00083 0.00050 -0.00059
Mg3 0.00242 0.00358 -0.00170
Mg4 -0.00304 0.00017 -0.00388
Mg5 0.00267 -0.00371 0.00388
Mg6 0.00249 -0.00060 -0.00028
Mg7 0.01156 0.01445 0.00279
Cl1 0.00149 -0.00189 0.00144
Cl2 0.00061 -0.00388 -0.00178
Cl3 0.00000 0.00013 -0.00060
Cl4 0.00018 -0.00037 -0.00061
Cl5 0.00014 0.00040 0.00101
Cl6 -0.00060 -0.00021 -0.00070
Cl7 0.00093 -0.00104 0.00017
Cl8 -0.00011 0.00106 0.00034
Cl9 0.00021 0.00026 0.00019
Cl10 0.00125 0.00173 0.00007
Cl11 -0.00027 0.00002 -0.00039
Cl12 -0.00027 -0.00015 -0.00029
Cl13 -0.00031 0.00002 0.00042
Cl14 -0.00023 0.00077 -0.00040
Cl15 -0.00044 0.00110 0.00025
Cl16 0.00057 0.00013 -0.00063
Cl17 0.00116 -0.00199 0.00296
Cl18 0.00013 -0.00023 -0.00066
Cl19 -0.00011 -0.00047 -0.00068
Cl20 -0.00033 0.00054 -0.00047
Cl21 0.00020 0.00023 -0.00187
Cl22 -0.00007 0.00003 0.00033
Cl23 0.00108 -0.00039 0.00047
Cl24 -0.00091 0.00022 -0.00057
As1 -0.00220 0.00056 0.00015
As2 0.00184 -0.00296 0.00204
As3 0.01712 0.00397 -0.00350
As4 0.00876 -0.00806 -0.00579
As5 -0.00073 -0.00057 -0.00091
As6 -0.10649 0.01986 0.03778
Ba1 -0.00046 0.00068 0.00137
Ba2 -0.00149 0.00067 0.00007
Ba3 0.00059 0.00017 0.00184
Ba4 0.00012 -0.00179 -0.00175
Ba5 0.00005 0.00008 0.00014
Ba6 0.00000 -0.00008 0.00062
Ba7 0.00063 -0.00102 0.00211
Ba8 0.00245 -0.00061 -0.00092
Ba9 0.00011 -0.00105 0.00100
Ba10 0.00059 0.00076 0.00091
Ba11 -0.00114 -0.00026 -0.00105
Ba12 -0.00180 0.00017 -0.00523

As6 moved by -0.01500 0.00000 0.00000
Be1 -0.02020 0.02130 0.00775
Be2 -0.04131 -0.00019 0.01625
Mg1 -0.00150 -0.00189 -0.00107
Mg2 0.00265 -0.00179 -0.00032
Mg3 -0.00236 -0.00291 -0.00048
Mg4 0.00175 0.00041 0.00231
Mg5 -0.00131 0.00442 -0.00437
Mg6 -0.00306 0.00178 -0.00062
Mg7 -0.01607 -0.01402 0.00239
Cl1 0.00010 -0.00026 0.00168
Cl2 -0.00083 -0.00070 0.00036
Cl3 0.00011 0.00027 -0.00016
Cl4 0.00020 -0.00029 0.00024
Cl5 0.00010 0.00066 0.00157
Cl6 0.00025 -0.00040 0.00049
Cl7 0.00016 -0.00095 -0.00146
Cl8 0.00121 0.00295 0.00061
Cl9 -0.00022 0.00020 0.00038
Cl10 -0.00062 0.00022 -0.00120
Cl11 -0.00027 -0.00007 0.00013
Cl12 -0.00017 -0.00030 0.00020
Cl13 -0.00011 -0.00011 0.00032
Cl14 0.00019 0.00057 0.00000
Cl15 -0.00012 0.00143 -0.00002
Cl16 -0.00050 -0.00013 0.00062
Cl17 -0.00108 0.00017 -0.00177
Cl18 0.00010 -0.00028 0.00001
Cl19 -0.00012 -0.00050 -0.00006
Cl20 -0.00026 0.00071 -0.00016
Cl21 -0.00058 -0.00062 0.00172
Cl22 -0.00021 0.00021 0.00077
Cl23 -0.00069 -0.00130 -0.00021
Cl24 0.00001 -0.00104 0.00106
As1 0.00341 -0.00197 0.00023
As2 0.00013 0.00399 -0.00218
As3 -0.01636 -0.00378 0.00412
As4 -0.00989 0.00792 0.00796
As5 0.00063 0.00144 -0.00216
As6 0.10804 -0.02173 -0.03763
Ba1 0.00023 0.00133 0.00000
Ba2 -0.00157 0.00004 -0.00174
Ba3 0.00127 -0.00071 0.00223
Ba4 0.00148 0.00255 0.00136
Ba5 0.00018 -0.00010 -0.00085
Ba6 -0.00007 0.00049 -0.00061
Ba7 0.00036 0.00064 -0.00122
Ba8 -0.00152 0.00211 0.00018
Ba9 0.00010 -0.00119 0.00014
Ba10 -0.00066 -0.00001 -0.00082
Ba11 -0.00073 -0.00121 -0.00029
Ba12 -0.00028 0.00264 0.00430

As6 moved by 0.00011 0.01500 0.00001
Be1 -0.02292 0.05008 0.02032
Be2 -0.00179 0.01455 -0.00246
Mg1 0.00053 -0.00607 -0.00071
Mg2 0.00097 -0.00554 -0.00253
Mg3 0.00059 -0.00339 -0.00225
Mg4 -0.00207 -0.00191 0.00134
Mg5 -0.00653 0.01336 -0.00772
Mg6 -0.00190 -0.00166 -0.00047
Mg7 0.01202 0.03355 0.00352
Cl1 0.00059 0.00082 0.00213
Cl2 -0.00121 -0.00055 0.00108
Cl3 0.00011 0.00051 -0.00039
Cl4 0.00013 -0.00058 -0.00003
Cl5 0.00015 0.00090 0.00158
Cl6 -0.00031 -0.00097 0.00086
Cl7 0.00280 0.00187 0.00198
Cl8 0.00078 0.00373 0.00107
Cl9 -0.00012 0.00010 -0.00006
Cl10 0.00058 0.00098 -0.00141
Cl11 -0.00021 -0.00026 0.00004
Cl12 -0.00068 0.00019 -0.00075
Cl13 0.00031 0.00040 -0.00032
Cl14 0.00006 0.00054 -0.00046
Cl15 -0.00064 0.00283 -0.00064
Cl16 0.00014 -0.00073 0.00096
Cl17 -0.00019 -0.00181 -0.00263
Cl18 0.00016 -0.00029 -0.00021
Cl19 -0.00015 -0.00050 -0.00025
Cl20 -0.00033 0.00100 -0.00004
Cl21 0.00007 -0.00152 0.00021
Cl22 -0.00021 0.00045 0.00053
Cl23 -0.00026 -0.00226 0.00041
Cl24 -0.00023 0.00012 -0.00047
As1 0.00314 0.01856 0.00301
As2 0.00019 0.01385 -0.00318
As3 0.00554 -0.00075 -0.00282
As4 -0.00897 0.00177 0.00657
As5 0.00084 0.00350 -0.00121
As6 0.02059 -0.14644 -0.00998
Ba1 -0.00010 0.00173 0.00072
Ba2 -0.00160 -0.00027 -0.00160
Ba3 0.00099 -0.00281 0.00181
Ba4 0.00048 0.00205 -0.00526
Ba5 0.00013 -0.00012 -0.00037
Ba6 -0.00004 0.00101 -0.00031
Ba7 0.00075 0.00261 0.00154
Ba8 -0.00004 0.00381 0.00135
Ba9 0.00009 -0.00172 0.00082
Ba10 0.00000 0.00076 -0.00198
Ba11 -0.00080 -0.00172 0.00074
Ba12 -0.00141 0.00626 -0.00209

As6 moved by -0.00011 -0.01500 -0.00001
Be1 0.02520 -0.05189 -0.02202
Be2 -0.00123 -0.01448 0.00176
Mg1 -0.00136 0.00341 -0.00047
Mg2 0.00087 0.00424 0.00163
Mg3 -0.00055 0.00403 0.00007
Mg4 0.00078 0.00246 -0.00291
Mg5 0.00758 -0.01259 0.00696
Mg6 0.00131 0.00285 -0.00042
Mg7 -0.01521 -0.03133 0.00171
Cl1 0.00098 -0.00296 0.00098
Cl2 0.00099 -0.00405 -0.00252
Cl3 -0.00001 -0.00011 -0.00037
Cl4 0.00025 -0.00008 -0.00035
Cl5 0.00009 0.00016 0.00100
Cl6 -0.00004 0.00035 -0.00107
Cl7 -0.00165 -0.00383 -0.00323
Cl8 0.00033 0.00029 -0.00012
Cl9 0.00012 0.00037 0.00063
Cl10 0.00006 0.00098 0.00027
Cl11 -0.00033 0.00021 -0.00030
Cl12 0.00025 -0.00063 0.00067
Cl13 -0.00073 -0.00049 0.00106
Cl14 -0.00010 0.00080 0.00006
Cl15 0.00008 -0.00030 0.00087
Cl16 -0.00007 0.00072 -0.00097
Cl17 0.00025 -0.00004 0.00383
Cl18 0.00007 -0.00022 -0.00044
Cl19 -0.00008 -0.00046 -0.00049
Cl20 -0.00026 0.00024 -0.00059
Cl21 -0.00045 0.00113 -0.00038
Cl22 -0.00007 -0.00021 0.00057
Cl23 0.00065 0.00058 -0.00017
Cl24 -0.00066 -0.00095 0.00097
As1 -0.00198 -0.02019 -0.00267
As2 0.00175 -0.01271 0.00300
As3 -0.00472 0.00081 0.00351
As4 0.00781 -0.00177 -0.00434
As5 -0.00094 -0.00262 -0.00186
As6 -0.01941 0.14580 0.00966
Ba1 -0.00013 0.00028 0.00065
Ba2 -0.00147 0.00098 -0.00007
Ba3 0.00087 0.00227 0.00226
Ba4 0.00114 -0.00131 0.00489
Ba5 0.00010 0.00010 -0.00033
Ba6 -0.00003 -0.00060 0.00032
Ba7 0.00024 -0.00298 -0.00066
Ba8 0.00101 -0.00244 -0.00195
Ba9 0.00011 -0.00052 0.00033
Ba10 -0.00005 0.00000 0.00207
Ba11 -0.00106 0.00026 -0.00207
Ba12 -0.00029 -0.00356 0.00097

As6 moved by 0.00085 0.00014 0.01498
Be1 -0.00817 0.02002 0.01701
Be2 -0.01821 -0.00311 0.02085
Mg1 0.00002 -0.00209 0.00198
Mg2 0.00053 -0.00054 -0.00093
Mg3 -0.00058 -0.00107 -0.00143
Mg4 -0.00055 0.00020 0.00344
Mg5 0.00807 -0.00997 0.01434
Mg6 0.00002 0.00098 -0.00101
Mg7 -0.00140 0.00110 0.01035
Cl1 0.00087 -0.00042 0.00165
Cl2 -0.00081 -0.00028 -0.00028
Cl3 0.00005 0.00017 0.00038
Cl4 0.00021 -0.00017 0.00094
Cl5 -0.00001 0.00070 0.00190
Cl6 -0.00053 -0.00020 0.00107
Cl7 0.00225 0.00270 -0.00015
Cl8 0.00050 0.00242 0.00079
Cl9 0.00026 0.00002 0.00152
Cl10 0.00045 -0.00031 -0.00236
Cl11 -0.00032 0.00012 0.00100
Cl12 0.00011 -0.00080 0.00080
Cl13 -0.00057 -0.00061 0.00110
Cl14 -0.00017 0.00054 0.00083
Cl15 -0.00039 0.00105 -0.00151
Cl16 0.00033 0.00012 0.00106
Cl17 0.00187 -0.00340 0.00566
Cl18 0.00005 -0.00032 0.00066
Cl19 -0.00002 -0.00055 0.00061
Cl20 -0.00018 0.00082 0.00030
Cl21 -0.00151 -0.00051 0.00277
Cl22 -0.00014 0.00008 0.00130
Cl23 0.00128 -0.00137 0.00319
Cl24 -0.00047 -0.00037 0.00025
As1 -0.00011 0.00178 -0.00348
As2 0.00082 -0.00081 -0.00132
As3 -0.00357 -0.00061 -0.00370
As4 -0.00764 0.00459 -0.00095
As5 -0.00005 0.00085 -0.00286
As6 0.03347 -0.01094 -0.06558
Ba1 -0.00014 0.00174 -0.00165
Ba2 -0.00152 0.00000 -0.00239
Ba3 0.00093 -0.00099 0.00275
Ba4 0.00010 -0.00247 -0.00371
Ba5 0.00008 -0.00010 -0.00217
Ba6 0.00000 0.00016 -0.00233
Ba7 0.00059 0.00036 -0.00121
Ba8 0.00064 0.00255 0.00213
Ba9 0.00012 -0.00096 -0.00096
Ba10 0.00012 -0.00118 -0.00241
Ba11 -0.00084 0.00010 -0.00193
Ba12 -0.00582 0.00096 0.00371

As6 moved by -0.00085 -0.00014 -0.01498
Be1 0.00858 -0.01897 -0.01679
Be2 0.01614 0.00317 -0.02187
Mg1 -0.00085 -0.00055 -0.00315
Mg2 0.00129 -0.00074 0.00004
Mg3 0.00064 0.00174 -0.00074
Mg4 -0.00073 0.00037 -0.00502
Mg5 -0.00697 0.01081 -0.01479
Mg6 -0.00061 0.00020 0.00012
Mg7 -0.00306 -0.00116 -0.00526
Cl1 0.00071 -0.00173 0.00147
Cl2 0.00060 -0.00433 -0.00116
Cl3 0.00006 0.00023 -0.00113
Cl4 0.00016 -0.00049 -0.00132
Cl5 0.00026 0.00036 0.00067
Cl6 0.00019 -0.00042 -0.00128
Cl7 -0.00112 -0.00465 -0.00112
Cl8 0.00061 0.00160 0.00016
Cl9 -0.00027 0.00044 -0.00096
Cl10 0.00020 0.00227 0.00123
Cl11 -0.00022 -0.00017 -0.00126
Cl12 -0.00055 0.00035 -0.00088
Cl13 0.00014 0.00053 -0.00035
Cl14 0.00014 0.00081 -0.00123
Cl15 -0.00017 0.00147 0.00174
Cl16 -0.00027 -0.00013 -0.00107
Cl17 -0.00187 0.00164 -0.00458
Cl18 0.00019 -0.00018 -0.00131
Cl19 -0.00021 -0.00041 -0.00135
Cl20 -0.00041 0.00042 -0.00093
Cl21 0.00111 0.00012 -0.00289
Cl22 -0.00014 0.00016 -0.00020
Cl23 -0.00087 -0.00032 -0.00289
Cl24 -0.00042 -0.00046 0.00025
As1 0.00132 -0.00324 0.00388
As2 0.00113 0.00183 0.00120
As3 0.00432 0.00069 0.00448
As4 0.00654 -0.00469 0.00326
As5 -0.00005 0.00001 -0.00021
As6 -0.02998 0.00953 0.06327
Ba1 -0.00009 0.00027 0.00302
Ba2 -0.00154 0.00071 0.00071
Ba3 0.00093 0.00046 0.00133
Ba4 0.00152 0.00323 0.00331
Ba5 0.00015 0.00007 0.00147
Ba6 -0.00007 0.00024 0.00234
Ba7 0.00038 -0.00074 0.00209
Ba8 0.00032 -0.00122 -0.00272
Ba9 0.00009 -0.00128 0.00210
Ba10 -0.00017 0.00193 0.00252
Ba11 -0.00103 -0.00158 0.00059
Ba12 0.00396 0.00178 -0.00481

Ba1 moved by 0.01500 0.00000 0.00000
Be1 0.00015 0.00063 -0.00005
Be2 -0.00130 -0.00001 -0.00035
Mg1 -0.00044 -0.00137 -0.00051
Mg2 0.00093 -0.00064 -0.00044
Mg3 0.00001 0.00033 -0.00112
Mg4 -0.00057 0.00031 -0.00072
Mg5 0.00074 0.00011 -0.00013
Mg6 -0.00030 0.00062 -0.00042
Mg7 -0.00202 0.00008 0.00285
Cl1 0.00082 -0.00107 0.00157
Cl2 -0.00001 -0.00300 -0.00048
Cl3 0.00005 -0.00048 -0.00021
Cl4 0.00489 0.00361 0.00160
Cl5 -0.00002 0.00060 0.00123
Cl6 -0.00029 0.00006 0.00065
Cl7 0.00050 -0.00039 -0.00101
Cl8 0.00063 0.00200 0.00043
Cl9 -0.00009 0.00010 -0.00043
Cl10 0.00141 0.00093 -0.00069
Cl11 0.00434 -0.00377 -0.00183
Cl12 0.00709 0.00762 0.00326
Cl13 0.00489 -0.00417 -0.00124
Cl14 -0.00007 0.00080 0.00045
Cl15 -0.00115 0.00121 -0.00011
Cl16 0.00000 -0.00033 -0.00085
Cl17 -0.00008 -0.00090 0.00055
Cl18 0.00747 0.00302 -0.00700
Cl19 0.00856 -0.00494 0.00874
Cl20 -0.00052 0.00040 -0.00039
Cl21 0.01013 0.00509 -0.00939
Cl22 -0.00011 0.00076 0.00032
Cl23 0.00781 -0.00505 0.00732
Cl24 -0.00037 -0.00044 0.00024
As1 0.00066 -0.00074 0.00014
As2 0.00094 0.00050 -0.00009
As3 0.00038 0.00000 0.00047
As4 -0.00059 0.00000 0.00114
As5 -0.00003 0.00045 -0.00154
As6 0.00146 -0.00071 -0.00105
Ba1 -0.07009 -0.00290 -0.00106
Ba2 -0.00555 0.00044 -0.00091
Ba3 -0.00236 0.00000 0.00223
Ba4 0.00114 0.00038 -0.00011
Ba5 -0.00376 0.00009 -0.00029
Ba6 0.00834 0.00013 0.00010
Ba7 0.00002 -0.00019 0.00045
Ba8 0.00752 0.00043 0.00014
Ba9 0.00768 -0.00134 0.00041
Ba10 0.00655 0.00071 0.00014
Ba11 -0.00047 -0.00072 -0.00064
Ba12 -0.00494 0.00174 -0.00139

Ba1 moved by -0.01500 0.00000 0.00000
Be1 0.00019 0.00071 -0.00002
Be2 -0.00144 0.00008 -0.00054
Mg1 -0.00039 -0.00127 -0.00067
Mg2 0.00090 -0.00065 -0.00045
Mg3 0.00006 0.00034 -0.00106
Mg4 -0.00073 0.00025 -0.00087
Mg5 0.00073 0.00022 -0.00011
Mg6 -0.00027 0.00055 -0.00047
Mg7 -0.00234 0.00001 0.00226
Cl1 0.00076 -0.00109 0.00155
Cl2 -0.00019 -0.00162 -0.00097
Cl3 0.00006 0.00087 -0.00056
Cl4 -0.00435 -0.00401 -0.00188
Cl5 0.00027 0.00046 0.00134
Cl6 -0.00006 -0.00067 -0.00087
Cl7 0.00062 -0.00160 -0.00026
Cl8 0.00047 0.00201 0.00051
Cl9 0.00008 0.00036 0.00099
Cl10 -0.00076 0.00104 -0.00044
Cl11 -0.00506 0.00400 0.00168
Cl12 -0.00775 -0.00844 -0.00352
Cl13 -0.00514 0.00384 0.00185
Cl14 0.00004 0.00054 -0.00085
Cl15 0.00059 0.00132 0.00033
Cl16 0.00006 0.00032 0.00083
Cl17 0.00013 -0.00091 0.00062
Cl18 -0.00749 -0.00374 0.00673
Cl19 -0.00853 0.00375 -0.00906
Cl20 -0.00008 0.00085 -0.00024
Cl21 -0.01015 -0.00522 0.00873
Cl22 -0.00017 -0.00052 0.00077
Cl23 -0.00763 0.00356 -0.00744
Cl24 -0.00052 -0.00039 0.00026
As1 0.00053 -0.00073 0.00025
As2 0.00100 0.00053 -0.00004
As3 0.00042 0.00012 0.00024
As4 -0.00054 -0.00007 0.00114
As5 -0.00007 0.00042 -0.00153
As6 0.00215 -0.00075 -0.00104
Ba1 0.06977 0.00499 0.00259
Ba2 0.00249 0.00028 -0.00076
Ba3 0.00421 -0.00053 0.00184
Ba4 0.00047 0.00040 -0.00024
Ba5 0.00399 -0.00012 -0.00040
Ba6 -0.00841 0.00030 -0.00001
Ba7 0.00096 -0.00019 0.00043
Ba8 -0.00658 0.00103 -0.00093
Ba9 -0.00747 -0.00095 0.00075
Ba10 -0.00660 0.00007 -0.00004
Ba11 -0.00140 -0.00075 -0.00069
Ba12 0.00318 0.00098 0.00027

Ba1 moved by 0.00011 0.01500 0.00001
Be1 0.00026 -0.00016 -0.00010
Be2 -0.00108 -0.00035 -0.00057
Mg1 -0.00044 -0.00079 0.00080
Mg2 0.00074 -0.00032 -0.00053
Mg3 -0.00012 0.00012 -0.00120
Mg4 -0.00067 0.00044 0.00030
Mg5 0.00089 0.00048 -0.00006
Mg6 -0.00028 0.00119 -0.00025
Mg7 -0.00247 0.00025 0.00180
Cl1 0.00096 -0.00125 0.00182
Cl2 0.00059 -0.00452 0.00023
Cl3 0.00056 -0.00196 0.00035
Cl4 0.00557 0.00896 0.00207
Cl5 0.00010 -0.00410 0.00181
Cl6 -0.00057 0.00102 0.00015
Cl7 0.00035 -0.00232 0.00040
Cl8 0.00036 0.00188 0.00090
Cl9 -0.00025 -0.00038 -0.00168
Cl10 0.00045 0.00277 -0.00224
Cl11 -0.00551 0.00918 0.00189
Cl12 0.00865 0.01366 0.00396
Cl13 -0.00510 0.00894 0.00190
Cl14 0.00020 0.00005 -0.00208
Cl15 -0.00023 0.00013 -0.00214
Cl16 0.00041 0.00142 0.00037
Cl17 0.00002 -0.00071 0.00036
Cl18 0.00437 0.00645 -0.00443
Cl19 -0.00515 0.00663 -0.00570
Cl20 -0.00044 -0.00393 0.00022
Cl21 0.00514 0.00632 -0.00408
Cl22 -0.00060 -0.00200 0.00129
Cl23 -0.00441 0.00599 -0.00421
Cl24 -0.00044 -0.00087 0.00003
As1 0.00073 -0.00043 -0.00038
As2 0.00099 -0.00003 -0.00010
As3 0.00059 -0.00015 0.00093
As4 -0.00089 0.00059 0.00101
As5 -0.00004 0.00015 -0.00215
As6 0.00148 0.00000 -0.00030
Ba1 -0.00449 -0.06902 0.01067
Ba2 -0.00150 0.00159 -0.00532
Ba3 0.00087 0.00737 0.00543
Ba4 0.00080 -0.00015 -0.00054
Ba5 0.00008 0.00923 0.00266
Ba6 0.00002 -0.00944 0.00650
Ba7 0.00050 -0.00119 0.00149
Ba8 0.00063 -0.00862 0.00466
Ba9 0.00016 0.00683 -0.00406
Ba10 -0.00018 0.00799 -0.00531
Ba11 -0.00093 0.00116 -0.00054
Ba12 -0.00067 0.00192 -0.00606

Ba1 moved by -0.00011 -0.01500 -0.00001
Be1 0.00007 0.00150 0.00003
Be2 -0.00167 0.00042 -0.00032
Mg1 -0.00038 -0.00185 -0.00199
Mg2 0.00109 -0.00097 -0.00036
Mg3 0.00019 0.00056 -0.00097
Mg4 -0.00062 0.00012 -0.00189
Mg5 0.00058 -0.00015 -0.00018
Mg6 -0.00030 -0.00002 -0.00064
Mg7 -0.00189 -0.00017 0.00331
Cl1 0.00062 -0.00090 0.00130
Cl2 -0.00080 -0.00009 -0.00167
Cl3 -0.00045 0.00235 -0.00112
Cl4 -0.00477 -0.00904 -0.00220
Cl5 0.00013 0.00517 0.00076
Cl6 0.00022 -0.00163 -0.00036
Cl7 0.00077 0.00034 -0.00166
Cl8 0.00074 0.00213 0.00004
Cl9 0.00024 0.00084 0.00223
Cl10 0.00019 -0.00081 0.00111
Cl11 0.00456 -0.00866 -0.00191
Cl12 -0.00967 -0.01480 -0.00442
Cl13 0.00507 -0.00955 -0.00145
Cl14 -0.00023 0.00130 0.00167
Cl15 -0.00033 0.00239 0.00237
Cl16 -0.00034 -0.00142 -0.00038
Cl17 0.00004 -0.00110 0.00080
Cl18 -0.00423 -0.00697 0.00390
Cl19 0.00503 -0.00761 0.00509
Cl20 -0.00014 0.00518 -0.00085
Cl21 -0.00544 -0.00672 0.00382
Cl22 0.00032 0.00223 -0.00020
Cl23 0.00471 -0.00766 0.00434
Cl24 -0.00046 0.00004 0.00046
As1 0.00046 -0.00104 0.00076
As2 0.00096 0.00106 -0.00003
As3 0.00021 0.00026 -0.00023
As4 -0.00024 -0.00067 0.00127
As5 -0.00007 0.00072 -0.00092
As6 0.00213 -0.00145 -0.00180
Ba1 0.00444 0.07115 -0.00916
Ba2 -0.00156 -0.00085 0.00364
Ba3 0.00099 -0.00792 -0.00139
Ba4 0.00081 0.00093 0.00018
Ba5 0.00015 -0.00922 -0.00332
Ba6 -0.00009 0.00978 -0.00647
Ba7 0.00049 0.00080 -0.00059
Ba8 0.00031 0.01015 -0.00539
Ba9 0.00005 -0.00906 0.00526
Ba10 0.00013 -0.00724 0.00537
Ba11 -0.00094 -0.00262 -0.00079
Ba12 -0.00109 0.00078 0.00493

Ba1 moved by 0.00085 0.00014 0.01498
Be1 -0.00049 0.00135 0.00026
Be2 -0.00235 0.00038 -0.00028
Mg1 -0.00035 -0.00104 0.00048
Mg2 0.00103 -0.00070 0.00130
Mg3 0.00007 0.00062 0.00094
Mg4 -0.00097 0.00115 0.00260
Mg5 0.00074 -0.00007 0.00157
Mg6 -0.00027 0.00048 0.00130
Mg7 -0.00209 -0.00055 0.00385
Cl1 0.00043 -0.00072 -0.00089
Cl2 0.00041 -0.00104 -0.00051
Cl3 0.00059 0.00158 -0.00068
Cl4 0.00261 0.00148 0.00616
Cl5 0.00014 0.00010 0.00415
Cl6 0.00000 -0.00074 -0.00356
Cl7 0.00011 0.00006 -0.00140
Cl8 0.00082 0.00205 -0.00235
Cl9 0.00039 -0.00075 -0.00126
Cl10 0.00073 -0.00069 -0.00473
Cl11 -0.00216 0.00130 0.00602
Cl12 0.00483 0.00541 0.00782
Cl13 -0.00294 0.00277 0.00725
Cl14 -0.00038 -0.00020 -0.00170
Cl15 -0.00023 0.00049 -0.00060
Cl16 -0.00020 -0.00054 -0.00362
Cl17 0.00006 -0.00112 -0.00145
Cl18 -0.00822 -0.00420 0.01209
Cl19 0.01052 -0.00591 0.01487
Cl20 -0.00041 0.00018 0.00253
Cl21 -0.01045 -0.00470 0.01166
Cl22 -0.00069 0.00167 0.00018
Cl23 0.00978 -0.00627 0.01307
Cl24 -0.00019 -0.00050 -0.00167
As1 0.00075 -0.00125 -0.00214
As2 0.00058 0.00065 -0.00170
As3 0.00042 0.00053 -0.00208
As4 -0.00005 -0.00014 -0.00108
As5 -0.00008 -0.00011 -0.00316
As6 0.00247 -0.00069 -0.00341
Ba1 -0.00598 0.01014 -0.07825
Ba2 -0.00191 -0.00385 0.00781
Ba3 0.00087 0.00267 0.00115
Ba4 0.00096 -0.00010 0.00464
Ba5 -0.00010 0.00265 -0.00167
Ba6 0.00039 0.00646 0.00548
Ba7 0.00057 0.00076 0.00492
Ba8 0.00136 0.00570 0.00446
Ba9 0.00082 -0.00643 -0.01014
Ba10 0.00045 -0.00453 -0.00900
Ba11 -0.00094 -0.00057 0.00285
Ba12 -0.00149 -0.00322 0.00795

Ba1 moved by -0.00085 -0.00014 -0.01498
Be1 0.00082 -0.00001 -0.00033
Be2 -0.00040 -0.00031 -0.00062
Mg1 -0.00047 -0.00160 -0.00166
Mg2 0.00080 -0.00059 -0.00220
Mg3 -0.00001 0.00005 -0.00312
Mg4 -0.00032 -0.00060 -0.00423
Mg5 0.00073 0.00040 -0.00181
Mg6 -0.00031 0.00068 -0.00218
Mg7 -0.00226 0.00063 0.00127
Cl1 0.00115 -0.00143 0.00401
Cl2 -0.00062 -0.00359 -0.00095
Cl3 -0.00048 -0.00118 -0.00007
Cl4 -0.00217 -0.00206 -0.00653
Cl5 0.00010 0.00096 -0.00157
Cl6 -0.00034 0.00012 0.00335
Cl7 0.00101 -0.00205 0.00011
Cl8 0.00028 0.00197 0.00330
Cl9 -0.00039 0.00121 0.00183
Cl10 -0.00008 0.00268 0.00367
Cl11 0.00158 -0.00130 -0.00628
Cl12 -0.00539 -0.00601 -0.00790
Cl13 0.00260 -0.00295 -0.00652
Cl14 0.00034 0.00155 0.00131
Cl15 -0.00033 0.00204 0.00082
Cl16 0.00026 0.00053 0.00360
Cl17 -0.00001 -0.00069 0.00262
Cl18 0.00799 0.00338 -0.01224
Cl19 -0.01014 0.00452 -0.01495
Cl20 -0.00019 0.00107 -0.00317
Cl21 0.01056 0.00459 -0.01224
Cl22 0.00041 -0.00142 0.00092
Cl23 -0.00995 0.00501 -0.01344
Cl24 -0.00070 -0.00033 0.00217
As1 0.00043 -0.00021 0.00253
As2 0.00136 0.00038 0.00157
As3 0.00038 -0.00041 0.00278
As4 -0.00108 0.00006 0.00336
As5 -0.00002 0.00099 0.00010
As6 0.00115 -0.00077 0.00132
Ba1 0.00569 -0.00801 0.07951
Ba2 -0.00116 0.00452 -0.00945
Ba3 0.00099 -0.00320 0.00296
Ba4 0.00066 0.00089 -0.00499
Ba5 0.00033 -0.00269 0.00095
Ba6 -0.00045 -0.00601 -0.00548
Ba7 0.00042 -0.00113 -0.00403
Ba8 -0.00044 -0.00425 -0.00517
Ba9 -0.00061 0.00419 0.01124
Ba10 -0.00051 0.00528 0.00915
Ba11 -0.00093 -0.00090 -0.00419
Ba12 -0.00025 0.00599 -0.00914

Ba2 moved by 0.01500 0.00000 0.00000
Be1 0.00025 0.00066 -0.00029
Be2 -0.00116 -0.00002 -0.00046
Mg1 -0.00060 -0.00130 -0.00072
Mg2 0.00234 -0.00156 0.00234
Mg3 -0.00214 -0.00055 -0.00482
Mg4 -0.00055 0.00049 -0.00059
Mg5 0.00072 0.00023 -0.00003
Mg6 -0.00070 0.00094 -0.00064
Mg7 -0.00226 -0.00001 0.00253
Cl1 0.00110 -0.00058 -0.00017
Cl2 -0.00011 -0.00229 -0.00063
Cl3 0.00743 0.00736 0.00269
Cl4 0.00019 -0.00090 -0.00007
Cl5 0.00008 0.00067 0.00187
Cl6 0.00412 -0.00439 -0.00117
Cl7 0.00055 -0.00097 -0.00064
Cl8 0.00823 0.00576 -0.00558
Cl9 -0.00014 0.00044 0.00013
Cl10 0.00030 0.00096 -0.00045
Cl11 -0.00027 0.00053 -0.00022
Cl12 -0.00027 -0.00048 -0.00071
Cl13 -0.00026 0.00020 0.00107
Cl14 -0.00007 0.00045 -0.00003
Cl15 -0.00028 0.00125 0.00006
Cl16 0.00701 0.00949 0.00220
Cl17 -0.00062 -0.00101 0.00051
Cl18 0.00741 -0.00330 0.00647
Cl19 0.00501 0.00113 -0.00420
Cl20 -0.00034 0.00053 -0.00080
Cl21 -0.00008 -0.00017 -0.00008
Cl22 0.00822 -0.00869 -0.00373
Cl23 0.00030 -0.00087 0.00023
Cl24 0.00056 -0.00035 0.00005
As1 -0.00010 -0.00075 0.00045
As2 0.00070 0.00029 -0.00009
As3 0.00027 0.00021 0.00029
As4 -0.00007 0.00020 0.00153
As5 0.00066 0.00047 -0.00171
As6 0.00184 -0.00079 -0.00104
Ba1 -0.00414 0.00107 0.00054
Ba2 -0.06359 -0.00524 0.00353
Ba3 0.00058 -0.00024 0.00199
Ba4 0.00712 0.00074 0.00083
Ba5 -0.00404 0.00001 -0.00036
Ba6 0.00667 0.00006 0.00012
Ba7 -0.00249 0.00005 0.00077
Ba8 0.00068 0.00076 -0.00045
Ba9 0.00746 -0.00129 0.00053
Ba10 0.00039 0.00035 -0.00001
Ba11 0.00499 -0.00086 -0.00034
Ba12 -0.00091 0.00129 -0.00068

Ba2 moved by -0.01500 0.00000 0.00000
Be1 0.00008 0.00068 0.00022
Be2 -0.00158 0.00008 -0.00043
Mg1 -0.00022 -0.00134 -0.00047
Mg2 -0.00049 0.00027 -0.00323
Mg3 0.00220 0.00123 0.00265
Mg4 -0.00074 0.00007 -0.00101
Mg5 0.00075 0.00010 -0.00021
Mg6 0.00013 0.00022 -0.00025
Mg7 -0.00210 0.00009 0.00258
Cl1 0.00058 -0.00162 0.00341
Cl2 -0.00010 -0.00233 -0.00082
Cl3 -0.00758 -0.00736 -0.00363
Cl4 0.00019 0.00024 -0.00030
Cl5 0.00017 0.00040 0.00071
Cl6 -0.00464 0.00403 0.00106
Cl7 0.00056 -0.00101 -0.00063
Cl8 -0.00735 -0.00188 0.00692
Cl9 0.00013 0.00002 0.00043
Cl10 0.00035 0.00101 -0.00068
Cl11 -0.00027 -0.00058 -0.00004
Cl12 -0.00017 0.00004 0.00063
Cl13 -0.00016 -0.00029 -0.00033
Cl14 0.00003 0.00090 -0.00037
Cl15 -0.00028 0.00128 0.00018
Cl16 -0.00677 -0.00912 -0.00209
Cl17 0.00067 -0.00080 0.00066
Cl18 -0.00742 0.00300 -0.00750
Cl19 -0.00504 -0.00196 0.00318
Cl20 -0.00026 0.00071 0.00017
Cl21 -0.00030 -0.00022 -0.00008
Cl22 -0.00823 0.00849 0.00462
Cl23 0.00010 -0.00082 0.00003
Cl24 -0.00145 -0.00049 0.00046
As1 0.00129 -0.00071 -0.00007
As2 0.00124 0.00074 -0.00004
As3 0.00053 -0.00010 0.00042
As4 -0.00106 -0.00028 0.00074
As5 -0.00076 0.00040 -0.00136
As6 0.00177 -0.00066 -0.00105
Ba1 0.00390 0.00094 0.00083
Ba2 0.06065 0.00598 -0.00489
Ba3 0.00128 -0.00029 0.00208
Ba4 -0.00550 0.00008 -0.00114
Ba5 0.00427 -0.00003 -0.00034
Ba6 -0.00674 0.00037 -0.00010
Ba7 0.00349 -0.00043 0.00013
Ba8 0.00026 0.00073 -0.00028
Ba9 -0.00725 -0.00097 0.00057
Ba10 -0.00045 0.00040 0.00011
Ba11 -0.00686 -0.00066 -0.00098
Ba12 -0.00085 0.00143 -0.00045

Ba2 moved by 0.00011 0.01500 0.00001
Be1 -0.00089 0.00049 0.00036
Be2 -0.00123 0.00093 -0.00028
Mg1 -0.00019 -0.00185 -0.00061
Mg2 0.00054 -0.00030 -0.00265
Mg3 -0.00052 -0.00164 -0.00381
Mg4 -0.00031 -0.00072 -0.00058
Mg5 0.00069 0.00117 0.00073
Mg6 0.00002 0.00114 -0.00315
Mg7 -0.00246 0.00084 0.00251
Cl1 0.00029 0.00194 0.00291
Cl2 -0.00011 -0.00272 -0.00091
Cl3 0.00816 0.01130 0.00313
Cl4 0.00091 -0.00265 0.00052
Cl5 0.00040 0.00008 -0.00046
Cl6 -0.00520 0.00848 0.00098
Cl7 0.00057 -0.00135 -0.00086
Cl8 0.00451 0.00645 -0.00148
Cl9 -0.00001 -0.00437 0.00086
Cl10 0.00020 0.00134 -0.00081
Cl11 -0.00101 -0.00237 0.00062
Cl12 0.00018 0.00101 0.00024
Cl13 -0.00056 0.00110 0.00054
Cl14 0.00010 -0.00385 0.00038
Cl15 -0.00042 0.00158 0.00001
Cl16 0.01069 0.01640 0.00341
Cl17 0.00011 -0.00338 -0.00048
Cl18 -0.00408 0.00676 -0.00480
Cl19 0.00261 0.00570 -0.00266
Cl20 -0.00052 0.00018 -0.00201
Cl21 -0.00046 -0.00048 0.00028
Cl22 -0.00964 0.01320 0.00538
Cl23 0.00045 -0.00113 0.00048
Cl24 -0.00077 -0.00371 0.00347
As1 0.00074 0.00086 0.00019
As2 0.00115 -0.00019 0.00109
As3 0.00040 -0.00120 0.00017
As4 -0.00009 0.00064 -0.00060
As5 -0.00012 0.00098 -0.00060
As6 0.00212 -0.00136 -0.00141
Ba1 -0.00006 0.00221 -0.00351
Ba2 -0.00774 -0.07267 -0.00814
Ba3 0.00095 -0.00105 0.00281
Ba4 0.00142 -0.00502 0.00816
Ba5 -0.00004 0.00950 0.00354
Ba6 -0.00002 0.00784 -0.00519
Ba7 0.00067 0.00909 0.00343
Ba8 0.00042 0.00031 -0.00050
Ba9 0.00009 -0.00995 0.00652
Ba10 -0.00007 0.00227 0.00024
Ba11 -0.00104 0.00628 -0.00706
Ba12 -0.00083 0.00188 -0.00041

Ba2 moved by -0.00011 -0.01500 -0.00001
Be1 0.00121 0.00084 -0.00043
Be2 -0.00152 -0.00086 -0.00061
Mg1 -0.00063 -0.00078 -0.00058
Mg2 0.00129 -0.00098 0.00172
Mg3 0.00058 0.00230 0.00158
Mg4 -0.00098 0.00128 -0.00102
Mg5 0.00078 -0.00083 -0.00096
Mg6 -0.00061 0.00004 0.00229
Mg7 -0.00190 -0.00075 0.00260
Cl1 0.00131 -0.00410 0.00025
Cl2 -0.00009 -0.00190 -0.00054
Cl3 -0.00860 -0.01152 -0.00422
Cl4 -0.00053 0.00200 -0.00088
Cl5 -0.00016 0.00098 0.00304
Cl6 0.00446 -0.00854 -0.00096
Cl7 0.00054 -0.00064 -0.00042
Cl8 -0.00342 -0.00240 0.00247
Cl9 -0.00001 0.00483 -0.00030
Cl10 0.00045 0.00063 -0.00031
Cl11 0.00046 0.00233 -0.00087
Cl12 -0.00062 -0.00146 -0.00033
Cl13 0.00014 -0.00119 0.00020
Cl14 -0.00013 0.00520 -0.00078
Cl15 -0.00014 0.00095 0.00022
Cl16 -0.00996 -0.01554 -0.00309
Cl17 -0.00006 0.00157 0.00164
Cl18 0.00421 -0.00724 0.00402
Cl19 -0.00277 -0.00664 0.00184
Cl20 -0.00007 0.00106 0.00138
Cl21 0.00007 0.00010 -0.00044
Cl22 0.00995 -0.01361 -0.00464
Cl23 -0.00005 -0.00055 -0.00022
Cl24 -0.00012 0.00291 -0.00303
As1 0.00045 -0.00231 0.00020
As2 0.00079 0.00121 -0.00122
As3 0.00040 0.00132 0.00052
As4 -0.00103 -0.00071 0.00287
As5 0.00002 -0.00012 -0.00245
As6 0.00149 -0.00010 -0.00068
Ba1 -0.00017 -0.00023 0.00490
Ba2 0.00441 0.07314 0.00681
Ba3 0.00090 0.00052 0.00126
Ba4 0.00020 0.00576 -0.00849
Ba5 0.00027 -0.00957 -0.00428
Ba6 -0.00005 -0.00746 0.00516
Ba7 0.00032 -0.00945 -0.00251
Ba8 0.00052 0.00117 -0.00022
Ba9 0.00011 0.00776 -0.00537
Ba10 0.00002 -0.00152 -0.00014
Ba11 -0.00083 -0.00773 0.00576
Ba12 -0.00092 0.00084 -0.00071

Ba2 moved by 0.00085 0.00014 0.01498
Be1 -0.00088 0.00129 0.00020
Be2 -0.00229 0.00143 -0.00049
Mg1 -0.00085 -0.00172 0.00181
Mg2 0.00129 -0.00240 0.00455
Mg3 -0.00008 0.00103 0.00579
Mg4 -0.00078 0.00062 0.00124
Mg5 0.00067 -0.00020 -0.00044
Mg6 -0.00016 -0.00049 0.00021
Mg7 -0.00173 0.00015 0.00461
Cl1 0.00237 -0.00014 0.00218
Cl2 -0.00020 -0.00264 -0.00252
Cl3 0.00433 0.00445 0.00698
Cl4 0.00075 0.00077 -0.00039
Cl5 -0.00026 -0.00053 -0.00042
Cl6 -0.00189 0.00151 0.00529
Cl7 0.00038 -0.00116 -0.00280
Cl8 -0.00957 -0.00222 0.01169
Cl9 -0.00032 -0.00039 0.00310
Cl10 0.00056 0.00086 -0.00299
Cl11 -0.00082 0.00122 -0.00035
Cl12 -0.00034 -0.00046 -0.00363
Cl13 -0.00014 -0.00030 -0.00301
Cl14 0.00024 -0.00003 0.00266
Cl15 -0.00019 0.00110 -0.00235
Cl16 0.00381 0.00511 0.00537
Cl17 -0.00005 -0.00182 0.00117
Cl18 0.00865 -0.00396 0.01287
Cl19 -0.00512 -0.00195 0.00814
Cl20 0.00005 -0.00033 -0.00215
Cl21 0.00014 0.00027 -0.00251
Cl22 -0.00403 0.00416 0.00762
Cl23 -0.00001 -0.00036 -0.00228
Cl24 -0.00064 0.00170 0.00098
As1 0.00057 -0.00135 -0.00278
As2 0.00073 0.00184 -0.00122
As3 0.00023 -0.00022 -0.00038
As4 0.00036 -0.00182 -0.00122
As5 0.00027 0.00077 -0.00442
As6 0.00272 -0.00151 -0.00264
Ba1 -0.00041 -0.00344 0.00930
Ba2 -0.00064 -0.00820 -0.06196
Ba3 0.00114 0.00068 0.00696
Ba4 0.00162 0.00553 0.00189
Ba5 -0.00011 0.00362 -0.00120
Ba6 0.00065 -0.00518 -0.00900
Ba7 0.00033 0.00191 -0.00177
Ba8 0.00058 0.00040 0.00484
Ba9 0.00056 0.00434 0.00673
Ba10 -0.00003 0.00052 0.00348
Ba11 -0.00062 -0.00376 -0.00997
Ba12 -0.00082 0.00127 0.00322

Ba2 moved by -0.00085 -0.00014 -0.01498
Be1 0.00120 0.00004 -0.00027
Be2 -0.00046 -0.00134 -0.00040
Mg1 0.00002 -0.00093 -0.00300
Mg2 0.00055 0.00110 -0.00543
Mg3 0.00012 -0.00037 -0.00791
Mg4 -0.00051 -0.00006 -0.00283
Mg5 0.00081 0.00053 0.00019
Mg6 -0.00042 0.00165 -0.00110
Mg7 -0.00262 -0.00006 0.00050
Cl1 -0.00058 -0.00211 0.00125
Cl2 -0.00001 -0.00198 0.00106
Cl3 -0.00432 -0.00417 -0.00774
Cl4 -0.00037 -0.00144 0.00001
Cl5 0.00050 0.00160 0.00298
Cl6 0.00153 -0.00212 -0.00553
Cl7 0.00074 -0.00082 0.00152
Cl8 0.01015 0.00600 -0.01018
Cl9 0.00032 0.00085 -0.00254
Cl10 0.00009 0.00111 0.00186
Cl11 0.00028 -0.00128 0.00007
Cl12 -0.00010 0.00001 0.00354
Cl13 -0.00028 0.00021 0.00375
Cl14 -0.00028 0.00138 -0.00306
Cl15 -0.00037 0.00143 0.00258
Cl16 -0.00371 -0.00508 -0.00543
Cl17 0.00010 0.00002 0.00001
Cl18 -0.00900 0.00386 -0.01421
Cl19 0.00525 0.00124 -0.00932
Cl20 -0.00065 0.00158 0.00151
Cl21 -0.00053 -0.00067 0.00234
Cl22 0.00381 -0.00399 -0.00651
Cl23 0.00041 -0.00133 0.00253
Cl24 -0.00026 -0.00251 -0.00047
As1 0.00063 -0.00012 0.00316
As2 0.00122 -0.00080 0.00110
As3 0.00057 0.00033 0.00109
As4 -0.00148 0.00171 0.00347
As5 -0.00037 0.00010 0.00135
As6 0.00090 0.00005 0.00055
Ba1 0.00019 0.00549 -0.00795
Ba2 -0.00187 0.00872 0.06061
Ba3 0.00072 -0.00122 -0.00288
Ba4 0.00000 -0.00469 -0.00228
Ba5 0.00035 -0.00363 0.00054
Ba6 -0.00073 0.00559 0.00906
Ba7 0.00066 -0.00231 0.00262
Ba8 0.00036 0.00109 -0.00556
Ba9 -0.00037 -0.00663 -0.00555
Ba10 -0.00003 0.00024 -0.00336
Ba11 -0.00125 0.00229 0.00857
Ba12 -0.00094 0.00145 -0.00435

Ba3 moved by 0.01500 0.00000 0.00000
Be1 0.00011 0.00054 0.00000
Be2 -0.00126 0.00008 -0.00046
Mg1 0.00189 -0.00133 0.00240
Mg2 0.00031 -0.00054 -0.00071
Mg3 0.00048 0.00023 -0.00097
Mg4 -0.00096 0.00016 -0.00142
Mg5 0.00066 0.00004 -0.00049
Mg6 0.00015 0.00081 -0.00020
Mg7 -0.00018 0.00048 0.00428
Cl1 0.00094 -0.00096 0.00108
Cl2 0.00425 -0.00599 -0.00214
Cl3 -0.00002 0.00032 -0.00010
Cl4 0.00025 0.00032 -0.00047
Cl5 0.00301 -0.00029 0.00239
Cl6 -0.00017 -0.00029 -0.00013
Cl7 0.00143 -0.00050 -0.00175
Cl8 0.00055 0.00201 0.00046
Cl9 0.00009 0.00021 0.00021
Cl10 0.00196 0.00117 -0.00049
Cl11 -0.00030 -0.00053 -0.00008
Cl12 0.00252 -0.00201 -0.00178
Cl13 0.00318 0.00314 0.00310
Cl14 0.00006 0.00071 -0.00036
Cl15 -0.00388 0.00110 0.00010
Cl16 0.00003 -0.00001 -0.00016
Cl17 0.00007 -0.00091 0.00052
Cl18 0.00007 -0.00015 0.00016
Cl19 -0.00014 -0.00060 -0.00097
Cl20 0.00433 0.00250 -0.00413
Cl21 -0.00034 -0.00018 0.00009
Cl22 -0.00018 -0.00006 -0.00006
Cl23 0.00031 -0.00070 0.00012
Cl24 -0.00050 -0.00050 0.00010
As1 0.00041 -0.00048 0.00007
As2 0.00065 0.00042 0.00003
As3 0.00079 -0.00013 0.00014
As4 -0.00079 0.00018 0.00116
As5 0.00137 0.00051 -0.00188
As6 0.00147 -0.00067 -0.00103
Ba1 -0.00340 0.00097 0.00082
Ba2 -0.00188 0.00039 -0.00061
Ba3 -0.02931 0.00226 0.00377
Ba4 0.00078 0.00033 -0.00012
Ba5 -0.00306 -0.00006 -0.00012
Ba6 0.00038 0.00016 0.00021
Ba7 0.00051 -0.00019 0.00061
Ba8 0.00525 -0.00054 -0.00078
Ba9 0.00604 -0.00101 0.00073
Ba10 0.00656 0.00019 0.00058
Ba11 -0.00083 -0.00069 -0.00046
Ba12 -0.00363 0.00010 -0.00128

Ba3 moved by -0.01500 0.00000 0.00000
Be1 0.00024 0.00080 -0.00007
Be2 -0.00148 -0.00002 -0.00043
Mg1 -0.00270 -0.00133 -0.00376
Mg2 0.00150 -0.00075 -0.00019
Mg3 -0.00040 0.00043 -0.00122
Mg4 -0.00035 0.00040 -0.00015
Mg5 0.00080 0.00029 0.00026
Mg6 -0.00072 0.00038 -0.00068
Mg7 -0.00418 -0.00041 0.00083
Cl1 0.00065 -0.00119 0.00203
Cl2 -0.00429 0.00109 0.00060
Cl3 0.00012 0.00007 -0.00066
Cl4 0.00013 -0.00098 0.00009
Cl5 -0.00262 0.00127 0.00039
Cl6 -0.00017 -0.00033 -0.00008
Cl7 -0.00040 -0.00159 0.00043
Cl8 0.00055 0.00201 0.00048
Cl9 -0.00009 0.00026 0.00035
Cl10 -0.00132 0.00083 -0.00065
Cl11 -0.00024 0.00048 -0.00019
Cl12 -0.00308 0.00172 0.00179
Cl13 -0.00341 -0.00299 -0.00220
Cl14 -0.00009 0.00064 -0.00004
Cl15 0.00274 0.00145 0.00013
Cl16 0.00004 0.00000 0.00015
Cl17 -0.00002 -0.00090 0.00065
Cl18 0.00016 -0.00036 -0.00082
Cl19 -0.00009 -0.00036 0.00023
Cl20 -0.00510 -0.00139 0.00377
Cl21 -0.00004 -0.00022 -0.00025
Cl22 -0.00009 0.00030 0.00115
Cl23 0.00008 -0.00099 0.00014
Cl24 -0.00039 -0.00033 0.00039
As1 0.00078 -0.00100 0.00033
As2 0.00129 0.00061 -0.00014
As3 0.00001 0.00024 0.00057
As4 -0.00035 -0.00025 0.00111
As5 -0.00151 0.00036 -0.00121
As6 0.00215 -0.00079 -0.00107
Ba1 0.00317 0.00104 0.00056
Ba2 -0.00118 0.00033 -0.00106
Ba3 0.03168 -0.00265 -0.00019
Ba4 0.00083 0.00045 -0.00024
Ba5 0.00329 0.00003 -0.00058
Ba6 -0.00045 0.00025 -0.00020
Ba7 0.00048 -0.00019 0.00028
Ba8 -0.00431 0.00213 0.00007
Ba9 -0.00583 -0.00122 0.00045
Ba10 -0.00661 0.00052 -0.00045
Ba11 -0.00104 -0.00078 -0.00088
Ba12 0.00188 0.00261 0.00016

Ba3 moved by 0.00011 0.01500 0.00001
Be1 -0.00033 0.00205 -0.00003
Be2 -0.00139 0.00093 -0.00040
Mg1 -0.00066 -0.00435 -0.00113
Mg2 0.00139 -0.00154 -0.00060
Mg3 0.00057 0.00041 -0.00134
Mg4 -0.00032 -0.00051 -0.00687
Mg5 0.00024 0.00058 0.00041
Mg6 -0.00085 -0.00058 -0.00039
Mg7 -0.00153 0.00193 0.00953
Cl1 0.00073 -0.00089 0.00164
Cl2 -0.00501 0.00390 0.00141
Cl3 -0.00021 0.00113 -0.00031
Cl4 -0.00029 -0.00226 0.00045
Cl5 -0.00093 0.00558 0.00095
Cl6 -0.00016 -0.00064 -0.00029
Cl7 0.00112 0.00044 -0.00378
Cl8 0.00060 0.00230 0.00062
Cl9 0.00023 -0.00003 0.00058
Cl10 -0.00019 -0.00278 0.00394
Cl11 0.00024 -0.00198 0.00053
Cl12 -0.00256 0.00496 0.00189
Cl13 0.00317 0.00657 0.00287
Cl14 -0.00022 0.00047 0.00006
Cl15 -0.00047 0.00600 0.00158
Cl16 0.00006 -0.00034 -0.00023
Cl17 0.00015 -0.00120 0.00047
Cl18 0.00027 -0.00064 -0.00193
Cl19 -0.00032 -0.00083 -0.00188
Cl20 0.00203 0.00633 -0.00242
Cl21 -0.00029 -0.00445 0.00038
Cl22 0.00010 0.00104 0.00064
Cl23 0.00029 -0.00502 0.00055
Cl24 -0.00032 -0.00010 0.00030
As1 -0.00009 -0.00072 0.00197
As2 0.00113 0.00174 -0.00143
As3 0.00037 -0.00060 -0.00126
As4 -0.00007 -0.00087 0.00184
As5 0.00012 0.00287 -0.00027
As6 0.00224 -0.00327 -0.00177
Ba1 0.00013 0.00866 0.00356
Ba2 -0.00151 -0.00044 0.00013
Ba3 0.00301 -0.04319 -0.00211
Ba4 0.00075 0.00084 -0.00010
Ba5 0.00005 0.00087 -0.00366
Ba6 -0.00006 0.00203 0.00005
Ba7 0.00056 0.00040 0.00068
Ba8 -0.00010 0.00686 -0.00523
Ba9 -0.00001 -0.00916 0.00518
Ba10 -0.00059 0.00672 -0.00491
Ba11 -0.00088 -0.00111 -0.00048
Ba12 -0.00019 0.01187 0.00063

Ba3 moved by -0.00011 -0.01500 -0.00001
Be1 0.00066 -0.00073 -0.00004
Be2 -0.00135 -0.00087 -0.00049
Mg1 -0.00015 0.00172 0.00000
Mg2 0.00042 0.00025 -0.00029
Mg3 -0.00049 0.00024 -0.00084
Mg4 -0.00096 0.00103 0.00522
Mg5 0.00123 -0.00024 -0.00065
Mg6 0.00027 0.00177 -0.00049
Mg7 -0.00283 -0.00186 -0.00446
Cl1 0.00086 -0.00126 0.00147
Cl2 0.00523 -0.00912 -0.00311
Cl3 0.00032 -0.00073 -0.00045
Cl4 0.00067 0.00159 -0.00083
Cl5 0.00123 -0.00454 0.00169
Cl6 -0.00019 0.00002 0.00008
Cl7 -0.00018 -0.00272 0.00240
Cl8 0.00050 0.00171 0.00033
Cl9 -0.00024 0.00049 -0.00001
Cl10 0.00083 0.00488 -0.00506
Cl11 -0.00078 0.00192 -0.00080
Cl12 0.00188 -0.00506 -0.00173
Cl13 -0.00328 -0.00627 -0.00186
Cl14 0.00018 0.00087 -0.00046
Cl15 -0.00010 -0.00346 -0.00137
Cl16 0.00000 0.00034 0.00022
Cl17 -0.00010 -0.00061 0.00070
Cl18 -0.00003 0.00014 0.00127
Cl19 0.00009 -0.00013 0.00113
Cl20 -0.00271 -0.00511 0.00191
Cl21 -0.00010 0.00406 -0.00055
Cl22 -0.00037 -0.00079 0.00046
Cl23 0.00012 0.00333 -0.00030
Cl24 -0.00057 -0.00073 0.00020
As1 0.00128 -0.00072 -0.00159
As2 0.00082 -0.00072 0.00131
As3 0.00043 0.00071 0.00198
As4 -0.00106 0.00080 0.00045
As5 -0.00022 -0.00199 -0.00281
As6 0.00137 0.00182 -0.00031
Ba1 -0.00036 -0.00663 -0.00215
Ba2 -0.00155 0.00114 -0.00180
Ba3 -0.00143 0.04275 0.00587
Ba4 0.00086 -0.00006 -0.00026
Ba5 0.00018 -0.00087 0.00295
Ba6 -0.00001 -0.00162 -0.00003
Ba7 0.00043 -0.00077 0.00020
Ba8 0.00102 -0.00539 0.00448
Ba9 0.00021 0.00686 -0.00403
Ba10 0.00054 -0.00594 0.00508
Ba11 -0.00099 -0.00036 -0.00086
Ba12 -0.00155 -0.00916 -0.00179

Ba3 moved by 0.00085 0.00014 0.01498
Be1 0.00003 -0.00018 -0.00032
Be2 -0.00079 -0.00018 -0.00102
Mg1 0.00287 -0.00136 0.00062
Mg2 -0.00172 -0.00129 0.00198
Mg3 0.00193 -0.00153 0.00132
Mg4 -0.00115 -0.00354 -0.00007
Mg5 0.00051 0.00127 0.00095
Mg6 0.00026 0.00352 0.00220
Mg7 -0.00193 0.00114 0.00331
Cl1 0.00114 -0.00059 -0.00151
Cl2 -0.00090 -0.00125 0.00513
Cl3 0.00009 -0.00004 -0.00355
Cl4 -0.00033 0.00100 -0.00057
Cl5 0.00293 -0.00014 0.00797
Cl6 -0.00009 -0.00029 -0.00216
Cl7 0.00062 -0.00141 0.00239
Cl8 0.00016 0.00207 -0.00244
Cl9 -0.00025 0.00063 -0.00211
Cl10 0.00017 0.00353 0.00151
Cl11 0.00027 0.00124 -0.00048
Cl12 -0.00202 0.00127 0.00649
Cl13 0.00214 0.00227 0.00744
Cl14 0.00018 0.00104 -0.00256
Cl15 -0.00026 0.00265 0.00489
Cl16 -0.00008 -0.00006 -0.00208
Cl17 0.00013 -0.00109 -0.00094
Cl18 -0.00035 -0.00114 -0.00202
Cl19 0.00035 -0.00150 -0.00206
Cl20 -0.00496 -0.00140 0.00938
Cl21 0.00024 -0.00085 0.00283
Cl22 -0.00018 -0.00014 -0.00271
Cl23 -0.00038 -0.00143 0.00311
Cl24 -0.00013 -0.00108 -0.00227
As1 0.00083 0.00118 0.00005
As2 0.00051 -0.00089 -0.00170
As3 0.00040 -0.00080 -0.00024
As4 -0.00098 0.00166 -0.00006
As5 -0.00066 0.00085 -0.00380
As6 0.00160 -0.00097 -0.00034
Ba1 -0.00010 0.00447 -0.00023
Ba2 -0.00160 0.00113 0.00410
Ba3 0.00125 -0.00441 -0.03699
Ba4 0.00077 -0.00048 0.00279
Ba5 -0.00004 -0.00362 0.00761
Ba6 -0.00003 0.00027 0.00346
Ba7 0.00058 -0.00031 0.00421
Ba8 0.00098 0.00010 -0.00914
Ba9 0.00030 0.00336 0.00637
Ba10 -0.00027 -0.00556 -0.00957
Ba11 -0.00102 -0.00052 0.00439
Ba12 -0.00103 0.00338 -0.00357

Ba3 moved by -0.00085 -0.00014 -0.01498
Be1 0.00030 0.00152 0.00025
Be2 -0.00196 0.00025 0.00013
Mg1 -0.00375 -0.00128 -0.00177
Mg2 0.00357 0.00001 -0.00289
Mg3 -0.00187 0.00221 -0.00352
Mg4 -0.00013 0.00415 -0.00152
Mg5 0.00096 -0.00095 -0.00118
Mg6 -0.00084 -0.00236 -0.00310
Mg7 -0.00243 -0.00106 0.00183
Cl1 0.00044 -0.00157 0.00463
Cl2 0.00072 -0.00342 -0.00657
Cl3 0.00002 0.00044 0.00279
Cl4 0.00071 -0.00165 0.00020
Cl5 -0.00235 0.00099 -0.00490
Cl6 -0.00026 -0.00032 0.00195
Cl7 0.00047 -0.00062 -0.00370
Cl8 0.00094 0.00194 0.00338
Cl9 0.00024 -0.00016 0.00267
Cl10 0.00048 -0.00153 -0.00268
Cl11 -0.00082 -0.00128 0.00022
Cl12 0.00148 -0.00158 -0.00650
Cl13 -0.00243 -0.00218 -0.00660
Cl14 -0.00022 0.00031 0.00216
Cl15 -0.00030 -0.00012 -0.00470
Cl16 0.00014 0.00005 0.00208
Cl17 -0.00008 -0.00072 0.00210
Cl18 0.00058 0.00063 0.00138
Cl19 -0.00058 0.00054 0.00132
Cl20 0.00398 0.00239 -0.00950
Cl21 -0.00063 0.00046 -0.00299
Cl22 -0.00010 0.00038 0.00380
Cl23 0.00079 -0.00026 -0.00286
Cl24 -0.00076 0.00025 0.00276
As1 0.00036 -0.00266 0.00031
As2 0.00143 0.00193 0.00157
As3 0.00040 0.00092 0.00093
As4 -0.00014 -0.00176 0.00233
As5 0.00051 0.00003 0.00051
As6 0.00202 -0.00049 -0.00177
Ba1 -0.00013 -0.00247 0.00159
Ba2 -0.00146 -0.00041 -0.00577
Ba3 0.00071 0.00407 0.04023
Ba4 0.00084 0.00126 -0.00314
Ba5 0.00026 0.00357 -0.00828
Ba6 -0.00004 0.00013 -0.00345
Ba7 0.00041 -0.00007 -0.00332
Ba8 -0.00003 0.00134 0.00844
Ba9 -0.00009 -0.00556 -0.00522
Ba10 0.00022 0.00631 0.00963
Ba11 -0.00085 -0.00095 -0.00571
Ba12 -0.00072 -0.00065 0.00246

Ba4 moved by 0.01500 0.00000 0.00000
Be1 0.00600 0.00089 0.01112
Be2 -0.00124 -0.00084 -0.00019
Mg1 0.00020 -0.00134 -0.00050
Mg2 -0.00081 0.00096 -0.00363
Mg3 0.00717 -0.00385 0.00478
Mg4 -0.00001 0.00076 -0.00441
Mg5 0.00000 -0.00044 -0.00031
Mg6 0.00009 0.00036 -0.00022
Mg7 -0.00180 0.00031 0.00227
Cl1 0.00684 0.00540 0.00491
Cl2 -0.00007 -0.00236 -0.00074
Cl3 -0.00007 0.00022 -0.00010
Cl4 0.00032 -0.00037 -0.00016
Cl5 0.00013 0.00052 0.00125
Cl6 0.01425 0.00353 -0.01572
Cl7 0.00047 -0.00110 -0.00056
Cl8 0.00231 0.00167 -0.00012
Cl9 0.00016 0.00092 0.00017
Cl10 0.00063 0.00107 -0.00079
Cl11 -0.00017 -0.00001 -0.00023
Cl12 -0.00022 -0.00017 -0.00002
Cl13 -0.00021 -0.00004 0.00024
Cl14 0.00001 -0.00006 -0.00028
Cl15 -0.00048 0.00132 0.00016
Cl16 0.01375 -0.00400 0.01850
Cl17 0.00219 -0.00094 0.00069
Cl18 0.00004 0.00008 0.00046
Cl19 -0.00011 -0.00082 -0.00128
Cl20 -0.00030 0.00063 -0.00032
Cl21 -0.00015 -0.00020 -0.00017
Cl22 -0.00027 0.00011 0.00024
Cl23 0.00014 -0.00088 0.00006
Cl24 -0.00111 -0.00046 0.00023
As1 0.00213 -0.00140 0.00220
As2 0.00123 0.00077 0.00014
As3 0.00036 0.00007 0.00079
As4 -0.00393 0.00049 -0.00163
As5 -0.00039 0.00044 -0.00121
As6 0.00116 -0.00106 -0.00170
Ba1 0.00022 0.00100 0.00082
Ba2 0.00478 0.00091 -0.00041
Ba3 0.00090 -0.00032 0.00200
Ba4 -0.05452 -0.00133 -0.01639
Ba5 0.00046 -0.00003 -0.00026
Ba6 -0.00414 0.00035 -0.00026
Ba7 0.00751 -0.00184 0.00113
Ba8 0.00064 0.00061 -0.00024
Ba9 -0.00033 -0.00112 0.00065
Ba10 -0.00004 0.00045 0.00013
Ba11 -0.00265 -0.00049 -0.00044
Ba12 -0.00105 0.00163 -0.00065

Ba4 moved by -0.01500 0.00000 0.00000
Be1 -0.00575 0.00044 -0.01102
Be2 -0.00155 0.00096 -0.00066
Mg1 -0.00104 -0.00128 -0.00069
Mg2 0.00266 -0.00222 0.00273
Mg3 -0.00707 0.00438 -0.00688
Mg4 -0.00123 -0.00022 0.00285
Mg5 0.00149 0.00076 0.00002
Mg6 -0.00068 0.00082 -0.00068
Mg7 -0.00256 -0.00022 0.00284
Cl1 -0.00532 -0.00780 -0.00186
Cl2 -0.00014 -0.00226 -0.00071
Cl3 0.00017 0.00018 -0.00067
Cl4 0.00006 -0.00029 -0.00022
Cl5 0.00011 0.00054 0.00133
Cl6 -0.01406 -0.00395 0.01478
Cl7 0.00065 -0.00089 -0.00071
Cl8 -0.00107 0.00220 0.00102
Cl9 -0.00017 -0.00046 0.00039
Cl10 0.00001 0.00090 -0.00035
Cl11 -0.00037 -0.00004 -0.00003
Cl12 -0.00022 -0.00028 -0.00007
Cl13 -0.00021 -0.00004 0.00050
Cl14 -0.00004 0.00140 -0.00012
Cl15 -0.00008 0.00120 0.00009
Cl16 -0.01399 0.00416 -0.01922
Cl17 -0.00214 -0.00091 0.00048
Cl18 0.00019 -0.00059 -0.00111
Cl19 -0.00011 -0.00015 0.00054
Cl20 -0.00029 0.00062 -0.00031
Cl21 -0.00024 -0.00019 0.00000
Cl22 -0.00001 0.00014 0.00086
Cl23 0.00027 -0.00081 0.00019
Cl24 0.00021 -0.00039 0.00027
As1 -0.00088 -0.00006 -0.00182
As2 0.00072 0.00026 -0.00026
As3 0.00045 0.00001 -0.00010
As4 0.00271 -0.00059 0.00399
As5 0.00030 0.00044 -0.00186
As6 0.00252 -0.00040 -0.00037
Ba1 -0.00045 0.00101 0.00056
Ba2 -0.00784 -0.00022 -0.00129
Ba3 0.00096 -0.00021 0.00207
Ba4 0.05583 0.00225 0.01726
Ba5 -0.00023 0.00000 -0.00043
Ba6 0.00406 0.00006 0.00028
Ba7 -0.00652 0.00157 -0.00028
Ba8 0.00030 0.00087 -0.00050
Ba9 0.00054 -0.00112 0.00050
Ba10 -0.00001 0.00031 -0.00003
Ba11 0.00078 -0.00099 -0.00087
Ba12 -0.00070 0.00109 -0.00047

Ba4 moved by 0.00011 0.01500 0.00001
Be1 -0.00009 -0.00494 0.00152
Be2 0.00015 -0.00128 -0.00043
Mg1 0.00020 0.00019 -0.00137
Mg2 0.00102 0.00676 -0.00834
Mg3 -0.00588 0.00117 -0.00842
Mg4 0.00219 -0.00105 -0.00259
Mg5 0.00024 0.00666 0.00831
Mg6 -0.00013 0.00321 -0.00127
Mg7 -0.00303 0.00161 0.00225
Cl1 0.00814 0.01180 0.00526
Cl2 -0.00004 -0.00278 -0.00069
Cl3 0.00020 -0.00049 -0.00136
Cl4 0.00037 -0.00048 0.00033
Cl5 0.00011 0.00026 0.00140
Cl6 0.00329 0.00386 -0.00440
Cl7 0.00050 -0.00172 -0.00099
Cl8 0.00055 0.00504 0.00101
Cl9 0.00034 -0.00132 0.00158
Cl10 -0.00026 0.00168 -0.00016
Cl11 -0.00046 -0.00018 0.00037
Cl12 -0.00012 -0.00012 0.00026
Cl13 -0.00028 0.00009 0.00065
Cl14 -0.00020 -0.00093 0.00097
Cl15 -0.00048 0.00105 0.00058
Cl16 -0.00315 0.00396 -0.00494
Cl17 0.00096 0.01465 -0.00558
Cl18 -0.00016 0.00070 -0.00015
Cl19 0.00010 0.00046 -0.00011
Cl20 -0.00029 0.00034 -0.00019
Cl21 -0.00028 0.00016 -0.00012
Cl22 -0.00032 -0.00062 -0.00052
Cl23 0.00022 -0.00050 0.00001
Cl24 -0.00051 -0.00362 0.00020
As1 0.00072 0.00750 -0.00531
As2 0.00099 -0.00362 -0.00014
As3 0.00156 -0.00077 -0.00131
As4 -0.00058 0.00498 0.00083
As5 -0.00055 -0.00031 0.00036
As6 -0.00037 0.00101 -0.00379
Ba1 -0.00012 0.00046 0.00020
Ba2 -0.00116 -0.00499 0.00431
Ba3 0.00087 0.00018 0.00117
Ba4 -0.00126 -0.06252 0.02690
Ba5 0.00010 0.00159 -0.00097
Ba6 0.00007 0.00015 -0.00402
Ba7 -0.00144 0.00431 -0.00114
Ba8 0.00027 -0.00044 -0.00138
Ba9 0.00010 -0.00153 0.00091
Ba10 -0.00008 0.00079 -0.00021
Ba11 -0.00122 0.00850 0.00050
Ba12 -0.00078 0.00105 0.00003

Ba4 moved by -0.00011 -0.01500 -0.00001
Be1 0.00036 0.00625 -0.00174
Be2 -0.00289 0.00132 -0.00046
Mg1 -0.00102 -0.00282 0.00021
Mg2 0.00078 -0.00817 0.00757
Mg3 0.00601 -0.00046 0.00631
Mg4 -0.00348 0.00165 0.00097
Mg5 0.00122 -0.00625 -0.00843
Mg6 -0.00044 -0.00204 0.00039
Mg7 -0.00133 -0.00155 0.00289
Cl1 -0.00708 -0.01493 -0.00234
Cl2 -0.00017 -0.00184 -0.00076
Cl3 -0.00010 0.00089 0.00061
Cl4 0.00000 -0.00018 -0.00070
Cl5 0.00013 0.00081 0.00118
Cl6 -0.00367 -0.00453 0.00423
Cl7 0.00062 -0.00026 -0.00029
Cl8 0.00076 -0.00139 -0.00015
Cl9 -0.00034 0.00179 -0.00099
Cl10 0.00091 0.00028 -0.00096
Cl11 -0.00008 0.00013 -0.00063
Cl12 -0.00032 -0.00032 -0.00035
Cl13 -0.00014 -0.00018 0.00010
Cl14 0.00016 0.00228 -0.00135
Cl15 -0.00008 0.00146 -0.00034
Cl16 0.00327 -0.00401 0.00501
Cl17 -0.00087 -0.01507 0.00648
Cl18 0.00040 -0.00122 -0.00051
Cl19 -0.00033 -0.00143 -0.00064
Cl20 -0.00030 0.00090 -0.00045
Cl21 -0.00010 -0.00054 -0.00004
Cl22 0.00005 0.00086 0.00163
Cl23 0.00019 -0.00119 0.00025
Cl24 -0.00039 0.00279 0.00030
As1 0.00049 -0.00903 0.00588
As2 0.00094 0.00465 -0.00001
As3 -0.00073 0.00089 0.00198
As4 -0.00055 -0.00508 0.00146
As5 0.00045 0.00116 -0.00344
As6 0.00398 -0.00238 0.00172
Ba1 -0.00011 0.00154 0.00118
Ba2 -0.00191 0.00578 -0.00600
Ba3 0.00099 -0.00072 0.00291
Ba4 0.00316 0.06342 -0.02711
Ba5 0.00013 -0.00162 0.00026
Ba6 -0.00014 0.00021 0.00405
Ba7 0.00240 -0.00473 0.00197
Ba8 0.00067 0.00192 0.00066
Ba9 0.00011 -0.00070 0.00024
Ba10 0.00003 -0.00004 0.00031
Ba11 -0.00064 -0.00998 -0.00185
Ba12 -0.00097 0.00166 -0.00116

Ba4 moved by 0.00085 0.00014 0.01498
Be1 0.01353 0.00290 0.01557
Be2 0.00084 0.00176 -0.00032
Mg1 0.00033 -0.00394 0.00175
Mg2 -0.00157 -0.00409 -0.00566
Mg3 0.00489 -0.00549 -0.00640
Mg4 -0.00632 -0.00261 0.00518
Mg5 0.00040 0.00314 -0.00418
Mg6 -0.00017 0.00101 -0.00382
Mg7 -0.00122 0.00285 0.00271
Cl1 0.00484 0.00228 0.00979
Cl2 -0.00014 -0.00293 -0.00201
Cl3 -0.00044 -0.00081 -0.00085
Cl4 -0.00012 0.00033 -0.00222
Cl5 0.00009 0.00051 -0.00024
Cl6 -0.01409 -0.00439 0.01959
Cl7 0.00017 -0.00180 -0.00201
Cl8 0.00004 0.00316 0.00796
Cl9 -0.00018 0.00220 0.00058
Cl10 0.00119 0.00099 -0.00210
Cl11 0.00011 0.00067 -0.00222
Cl12 -0.00033 -0.00019 -0.00221
Cl13 -0.00011 -0.00003 -0.00174
Cl14 0.00017 0.00240 0.00010
Cl15 -0.00055 0.00158 -0.00142
Cl16 0.01843 -0.00588 0.02750
Cl17 0.00007 -0.00239 0.00684
Cl18 0.00031 -0.00083 -0.00299
Cl19 -0.00033 -0.00122 -0.00337
Cl20 -0.00024 0.00063 -0.00191
Cl21 0.00018 -0.00030 -0.00216
Cl22 0.00034 -0.00098 0.00008
Cl23 -0.00005 -0.00090 -0.00207
Cl24 -0.00079 -0.00014 0.00281
As1 0.00323 -0.00794 0.01471
As2 0.00175 0.00147 0.00304
As3 -0.00062 -0.00175 0.00313
As4 -0.00390 -0.00068 0.00479
As5 -0.00047 0.00209 -0.00018
As6 0.00020 -0.00578 -0.00446
Ba1 -0.00003 0.00064 0.00550
Ba2 -0.00019 0.00861 0.00119
Ba3 0.00098 -0.00019 0.00498
Ba4 -0.01921 0.02678 -0.09573
Ba5 0.00017 -0.00054 0.00185
Ba6 -0.00082 -0.00511 0.00904
Ba7 0.00119 -0.00731 -0.00907
Ba8 0.00070 0.00015 0.00436
Ba9 0.00001 0.00021 0.00415
Ba10 -0.00005 0.00046 0.00378
Ba11 -0.00099 -0.00071 -0.00396
Ba12 -0.00124 0.00208 0.00232

Ba4 moved by -0.00085 -0.00014 -0.01498
Be1 -0.01285 -0.00152 -0.01533
Be2 -0.00357 -0.00170 -0.00057
Mg1 -0.00116 0.00132 -0.00289
Mg2 0.00339 0.00280 0.00471
Mg3 -0.00480 0.00616 0.00414
Mg4 0.00493 0.00314 -0.00671
Mg5 0.00107 -0.00280 0.00390
Mg6 -0.00041 0.00016 0.00292
Mg7 -0.00313 -0.00276 0.00240
Cl1 -0.00327 -0.00445 -0.00663
Cl2 -0.00006 -0.00170 0.00055
Cl3 0.00055 0.00121 0.00009
Cl4 0.00050 -0.00100 0.00185
Cl5 0.00016 0.00056 0.00282
Cl6 0.01450 0.00402 -0.02047
Cl7 0.00094 -0.00018 0.00073
Cl8 0.00108 0.00084 -0.00702
Cl9 0.00017 -0.00175 -0.00002
Cl10 -0.00054 0.00098 0.00098
Cl11 -0.00066 -0.00072 0.00196
Cl12 -0.00011 -0.00026 0.00213
Cl13 -0.00031 -0.00005 0.00249
Cl14 -0.00021 -0.00107 -0.00051
Cl15 0.00000 0.00093 0.00168
Cl16 -0.01945 0.00628 -0.02877
Cl17 -0.00001 0.00054 -0.00563
Cl18 -0.00009 0.00033 0.00234
Cl19 0.00010 0.00026 0.00265
Cl20 -0.00035 0.00061 0.00128
Cl21 -0.00056 -0.00008 0.00200
Cl22 -0.00062 0.00122 0.00101
Cl23 0.00045 -0.00078 0.00233
Cl24 -0.00011 -0.00070 -0.00231
As1 -0.00187 0.00596 -0.01357
As2 0.00020 -0.00042 -0.00316
As3 0.00141 0.00186 -0.00242
As4 0.00275 0.00060 -0.00245
As5 0.00037 -0.00122 -0.00287
As6 0.00342 0.00433 0.00242
Ba1 -0.00020 0.00137 -0.00413
Ba2 -0.00289 -0.00795 -0.00285
Ba3 0.00087 -0.00035 -0.00092
Ba4 0.02070 -0.02608 0.09605
Ba5 0.00006 0.00051 -0.00254
Ba6 0.00076 0.00558 -0.00911
Ba7 -0.00020 0.00694 0.01001
Ba8 0.00024 0.00132 -0.00509
Ba9 0.00019 -0.00247 -0.00300
Ba10 0.00000 0.00030 -0.00368
Ba11 -0.00088 -0.00075 0.00266
Ba12 -0.00052 0.00064 -0.00345

Ba5 moved by 0.01500 0.00000 0.00000
Be1 0.00016 0.00063 -0.00006
Be2 -0.00134 0.00003 -0.00044
Mg1 -0.00043 -0.00132 -0.00053
Mg2 0.00100 -0.00070 -0.00031
Mg3 -0.00011 0.00031 -0.00130
Mg4 -0.00062 0.00029 -0.00078
Mg5 0.00067 0.00015 -0.00011
Mg6 -0.00029 0.00057 -0.00033
Mg7 -0.00201 0.00008 0.00271
Cl1 0.00068 -0.00104 0.00111
Cl2 -0.00017 -0.00201 -0.00020
Cl3 0.00578 -0.00442 -0.00284
Cl4 0.00603 -0.00576 -0.00327
Cl5 0.00651 0.00366 -0.00479
Cl6 -0.00025 -0.00088 0.00006
Cl7 0.00038 -0.00118 -0.00102
Cl8 0.00065 0.00213 0.00103
Cl9 0.00884 -0.00488 0.00897
Cl10 0.00040 0.00099 -0.00057
Cl11 0.00500 0.00454 0.00257
Cl12 -0.00024 0.00047 -0.00018
Cl13 -0.00028 -0.00076 0.00056
Cl14 0.00657 0.00407 -0.00578
Cl15 -0.00049 0.00134 -0.00005
Cl16 0.00005 0.00062 -0.00022
Cl17 -0.00064 -0.00085 0.00040
Cl18 0.00004 -0.00010 -0.00036
Cl19 -0.00022 -0.00056 -0.00028
Cl20 0.00514 -0.00184 0.00420
Cl21 -0.00030 0.00004 0.00075
Cl22 0.00514 0.00391 0.00239
Cl23 0.00018 -0.00104 -0.00065
Cl24 0.00050 -0.00046 -0.00002
As1 0.00055 -0.00071 0.00019
As2 0.00095 0.00051 -0.00008
As3 0.00038 0.00009 0.00034
As4 -0.00057 0.00000 0.00117
As5 -0.00001 0.00044 -0.00155
As6 0.00174 -0.00071 -0.00107
Ba1 -0.00398 0.00099 0.00069
Ba2 -0.00569 0.00023 -0.00083
Ba3 -0.00225 -0.00031 0.00207
Ba4 0.00115 0.00037 -0.00014
Ba5 -0.06356 0.00299 -0.00115
Ba6 0.00750 0.00004 -0.00007
Ba7 -0.00296 -0.00024 0.00054
Ba8 0.00095 0.00068 -0.00038
Ba9 0.00792 -0.00127 0.00084
Ba10 0.00746 0.00030 -0.00002
Ba11 0.00544 -0.00074 -0.00054
Ba12 -0.00136 0.00131 -0.00066

Ba5 moved by -0.01500 0.00000 0.00000
Be1 0.00017 0.00070 -0.00001
Be2 -0.00141 0.00004 -0.00045
Mg1 -0.00039 -0.00132 -0.00066
Mg2 0.00083 -0.00058 -0.00058
Mg3 0.00018 0.00036 -0.00088
Mg4 -0.00067 0.00027 -0.00081
Mg5 0.00080 0.00018 -0.00012
Mg6 -0.00029 0.00060 -0.00055
Mg7 -0.00234 0.00001 0.00240
Cl1 0.00090 -0.00111 0.00201
Cl2 -0.00004 -0.00261 -0.00125
Cl3 -0.00588 0.00511 0.00227
Cl4 -0.00546 0.00479 0.00274
Cl5 -0.00606 -0.00244 0.00703
Cl6 -0.00010 0.00026 -0.00027
Cl7 0.00074 -0.00081 -0.00025
Cl8 0.00046 0.00188 -0.00008
Cl9 -0.00858 0.00511 -0.00799
Cl10 0.00024 0.00098 -0.00056
Cl11 -0.00574 -0.00489 -0.00298
Cl12 -0.00020 -0.00092 0.00009
Cl13 -0.00014 0.00068 0.00019
Cl14 -0.00683 -0.00290 0.00572
Cl15 -0.00007 0.00119 0.00028
Cl16 0.00002 -0.00063 0.00021
Cl17 0.00069 -0.00096 0.00077
Cl18 0.00019 -0.00040 -0.00030
Cl19 -0.00001 -0.00040 -0.00046
Cl20 -0.00590 0.00321 -0.00513
Cl21 -0.00008 -0.00042 -0.00091
Cl22 -0.00522 -0.00341 -0.00113
Cl23 0.00022 -0.00065 0.00090
Cl24 -0.00140 -0.00037 0.00052
As1 0.00064 -0.00075 0.00019
As2 0.00100 0.00052 -0.00005
As3 0.00042 0.00002 0.00036
As4 -0.00056 -0.00008 0.00111
As5 -0.00009 0.00043 -0.00151
As6 0.00187 -0.00074 -0.00102
Ba1 0.00376 0.00102 0.00068
Ba2 0.00263 0.00048 -0.00084
Ba3 0.00410 -0.00023 0.00200
Ba4 0.00046 0.00041 -0.00021
Ba5 0.06371 -0.00285 0.00028
Ba6 -0.00757 0.00032 0.00009
Ba7 0.00394 -0.00014 0.00036
Ba8 -0.00001 0.00080 -0.00035
Ba9 -0.00772 -0.00092 0.00029
Ba10 -0.00751 0.00045 0.00007
Ba11 -0.00731 -0.00071 -0.00075
Ba12 -0.00039 0.00141 -0.00047

Ba5 moved by 0.00011 0.01500 0.00001
Be1 0.00031 0.00097 -0.00003
Be2 -0.00153 0.00017 -0.00046
Mg1 -0.00046 -0.00136 -0.00115
Mg2 0.00113 -0.00089 0.00026
Mg3 0.00018 0.00084 -0.00019
Mg4 -0.00077 0.00058 -0.00080
Mg5 0.00071 -0.00038 -0.00083
Mg6 -0.00031 0.00017 -0.00010
Mg7 -0.00193 -0.00033 0.00247
Cl1 0.00057 -0.00131 0.00025
Cl2 -0.00054 -0.00100 -0.00062
Cl3 -0.00624 0.00957 0.00222
Cl4 -0.00628 0.01040 0.00320
Cl5 0.00343 0.00686 -0.00198
Cl6 0.00041 -0.00236 0.00076
Cl7 0.00084 -0.00022 -0.00058
Cl8 0.00057 0.00142 -0.00113
Cl9 -0.00521 0.00746 -0.00456
Cl10 0.00036 0.00038 -0.00051
Cl11 0.00583 0.01004 0.00305
Cl12 -0.00083 -0.00243 0.00080
Cl13 0.00026 -0.00208 0.00122
Cl14 0.00378 0.00726 -0.00328
Cl15 -0.00019 0.00097 0.00083
Cl16 -0.00064 -0.00229 0.00078
Cl17 -0.00001 -0.00098 0.00173
Cl18 0.00025 -0.00489 0.00046
Cl19 -0.00011 -0.00509 0.00034
Cl20 -0.00299 0.00648 -0.00270
Cl21 0.00007 -0.00095 -0.00200
Cl22 0.00504 0.00805 0.00203
Cl23 0.00001 -0.00148 -0.00172
Cl24 -0.00030 0.00108 -0.00015
As1 0.00053 -0.00122 0.00009
As2 0.00088 0.00100 -0.00029
As3 0.00027 0.00045 0.00068
As4 -0.00052 -0.00060 0.00135
As5 0.00000 0.00037 -0.00150
As6 0.00190 -0.00084 -0.00113
Ba1 -0.00003 0.01021 0.00325
Ba2 -0.00154 0.00991 0.00273
Ba3 0.00086 0.00059 -0.00156
Ba4 0.00079 0.00200 -0.00071
Ba5 0.00255 -0.06766 0.00422
Ba6 -0.00003 0.00817 -0.00547
Ba7 0.00037 0.00092 -0.00408
Ba8 0.00047 0.00288 -0.00041
Ba9 -0.00004 0.00651 -0.00451
Ba10 0.00006 -0.00857 0.00556
Ba11 -0.00099 -0.00950 0.00347
Ba12 -0.00094 0.00073 0.00068

Ba5 moved by -0.00011 -0.01500 -0.00001
Be1 0.00002 0.00036 -0.00004
Be2 -0.00122 -0.00010 -0.00043
Mg1 -0.00036 -0.00128 -0.00004
Mg2 0.00070 -0.00040 -0.00115
Mg3 -0.00011 -0.00017 -0.00199
Mg4 -0.00052 -0.00002 -0.00080
Mg5 0.00076 0.00071 0.00059
Mg6 -0.00027 0.00100 -0.00079
Mg7 -0.00242 0.00041 0.00264
Cl1 0.00101 -0.00084 0.00287
Cl2 0.00033 -0.00363 -0.00084
Cl3 0.00594 -0.00872 -0.00267
Cl4 0.00712 -0.01165 -0.00389
Cl5 -0.00311 -0.00578 0.00445
Cl6 -0.00075 0.00174 -0.00099
Cl7 0.00028 -0.00177 -0.00070
Cl8 0.00054 0.00259 0.00207
Cl9 0.00531 -0.00700 0.00525
Cl10 0.00028 0.00158 -0.00062
Cl11 -0.00683 -0.01067 -0.00361
Cl12 0.00040 0.00199 -0.00088
Cl13 -0.00068 0.00200 -0.00046
Cl14 -0.00391 -0.00592 0.00299
Cl15 -0.00037 0.00156 -0.00060
Cl16 0.00071 0.00228 -0.00080
Cl17 0.00006 -0.00083 -0.00055
Cl18 -0.00001 0.00438 -0.00111
Cl19 -0.00012 0.00413 -0.00108
Cl20 0.00233 -0.00524 0.00198
Cl21 -0.00046 0.00056 0.00185
Cl22 -0.00497 -0.00738 -0.00066
Cl23 0.00039 -0.00021 0.00198
Cl24 -0.00060 -0.00191 0.00064
As1 0.00066 -0.00024 0.00029
As2 0.00107 0.00004 0.00016
As3 0.00053 -0.00033 0.00002
As4 -0.00061 0.00052 0.00092
As5 -0.00010 0.00050 -0.00157
As6 0.00172 -0.00062 -0.00095
Ba1 -0.00020 -0.00823 -0.00191
Ba2 -0.00153 -0.00916 -0.00435
Ba3 0.00100 -0.00115 0.00565
Ba4 0.00082 -0.00121 0.00037
Ba5 -0.00233 0.06792 -0.00494
Ba6 -0.00004 -0.00775 0.00554
Ba7 0.00062 -0.00128 0.00497
Ba8 0.00047 -0.00140 -0.00032
Ba9 0.00025 -0.00876 0.00561
Ba10 -0.00011 0.00938 -0.00546
Ba11 -0.00088 0.00799 -0.00480
Ba12 -0.00081 0.00200 -0.00182

Ba5 moved by 0.00085 0.00014 0.01498
Be1 -0.00049 0.00094 0.00004
Be2 -0.00214 -0.00003 -0.00044
Mg1 -0.00047 -0.00108 0.00229
Mg2 0.00090 -0.00043 0.00104
Mg3 0.00010 0.00039 0.00044
Mg4 -0.00056 0.00042 0.00065
Mg5 0.00075 0.00036 0.00205
Mg6 -0.00077 0.00102 0.00286
Mg7 -0.00210 0.00029 0.00558
Cl1 0.00083 -0.00172 -0.00021
Cl2 -0.00017 -0.00319 -0.00377
Cl3 -0.00362 0.00327 0.00695
Cl4 -0.00251 0.00201 0.00693
Cl5 -0.00617 -0.00256 0.01268
Cl6 0.00047 0.00082 -0.00001
Cl7 0.00024 -0.00170 -0.00418
Cl8 0.00033 0.00127 -0.00119
Cl9 0.01069 -0.00554 0.01471
Cl10 0.00045 0.00086 -0.00229
Cl11 0.00274 0.00246 0.00712
Cl12 -0.00084 0.00122 -0.00022
Cl13 0.00041 0.00138 0.00015
Cl14 -0.00748 -0.00307 0.01067
Cl15 -0.00034 0.00177 -0.00255
Cl16 -0.00063 0.00119 0.00008
Cl17 0.00009 -0.00014 -0.00220
Cl18 0.00018 -0.00089 0.00253
Cl19 -0.00019 -0.00108 0.00248
Cl20 0.00619 -0.00248 0.01071
Cl21 -0.00068 -0.00116 -0.00156
Cl22 0.00349 0.00272 0.00747
Cl23 0.00064 -0.00183 -0.00141
Cl24 0.00002 -0.00092 -0.00405
As1 0.00060 -0.00077 -0.00155
As2 0.00063 0.00031 -0.00269
As3 0.00069 0.00045 -0.00262
As4 -0.00014 0.00025 -0.00027
As5 -0.00008 0.00016 -0.00387
As6 0.00230 -0.00075 -0.00289
Ba1 -0.00027 0.00408 -0.00062
Ba2 -0.00178 0.00434 -0.00172
Ba3 0.00098 -0.00355 0.00996
Ba4 0.00091 -0.00021 0.00201
Ba5 -0.00425 0.00417 -0.07386
Ba6 0.00054 -0.00430 -0.01064
Ba7 0.00050 -0.00474 0.00800
Ba8 0.00051 0.00045 0.00284
Ba9 0.00042 -0.00667 -0.01037
Ba10 0.00037 0.00623 0.00614
Ba11 -0.00057 0.00379 0.00545
Ba12 -0.00072 0.00215 0.00334

Ba5 moved by -0.00085 -0.00014 -0.01498
Be1 0.00082 0.00039 -0.00011
Be2 -0.00061 0.00009 -0.00045
Mg1 -0.00036 -0.00156 -0.00347
Mg2 0.00093 -0.00085 -0.00194
Mg3 -0.00004 0.00028 -0.00262
Mg4 -0.00073 0.00014 -0.00225
Mg5 0.00072 -0.00003 -0.00230
Mg6 0.00018 0.00015 -0.00372
Mg7 -0.00225 -0.00021 -0.00047
Cl1 0.00075 -0.00043 0.00334
Cl2 -0.00004 -0.00143 0.00233
Cl3 0.00363 -0.00276 -0.00768
Cl4 0.00295 -0.00274 -0.00731
Cl5 0.00685 0.00391 -0.01063
Cl6 -0.00081 -0.00143 -0.00020
Cl7 0.00088 -0.00029 0.00291
Cl8 0.00078 0.00274 0.00215
Cl9 -0.01008 0.00558 -0.01352
Cl10 0.00019 0.00110 0.00116
Cl11 -0.00338 -0.00264 -0.00741
Cl12 0.00040 -0.00168 0.00013
Cl13 -0.00083 -0.00148 0.00059
Cl14 0.00702 0.00412 -0.01061
Cl15 -0.00022 0.00075 0.00278
Cl16 0.00070 -0.00119 -0.00008
Cl17 -0.00004 -0.00167 0.00337
Cl18 0.00005 0.00039 -0.00318
Cl19 -0.00004 0.00011 -0.00322
Cl20 -0.00727 0.00405 -0.01199
Cl21 0.00029 0.00078 0.00139
Cl22 -0.00364 -0.00232 -0.00631
Cl23 -0.00024 0.00015 0.00166
Cl24 -0.00092 0.00009 0.00449
As1 0.00059 -0.00070 0.00193
As2 0.00131 0.00072 0.00256
As3 0.00011 -0.00033 0.00332
As4 -0.00099 -0.00032 0.00255
As5 -0.00002 0.00070 0.00080
As6 0.00132 -0.00070 0.00080
Ba1 0.00005 -0.00205 0.00202
Ba2 -0.00129 -0.00364 0.00002
Ba3 0.00088 0.00304 -0.00591
Ba4 0.00070 0.00100 -0.00238
Ba5 0.00436 -0.00413 0.07320
Ba6 -0.00061 0.00471 0.01062
Ba7 0.00049 0.00432 -0.00708
Ba8 0.00043 0.00103 -0.00357
Ba9 -0.00022 0.00442 0.01158
Ba10 -0.00043 -0.00552 -0.00603
Ba11 -0.00129 -0.00523 -0.00679
Ba12 -0.00103 0.00056 -0.00447

Ba6 moved by 0.01500 0.00000 0.00000
Be1 0.00013 0.00066 0.00008
Be2 -0.00143 0.00005 -0.00042
Mg1 -0.00042 -0.00131 -0.00061
Mg2 0.00084 -0.00060 -0.00062
Mg3 0.00016 0.00034 -0.00081
Mg4 -0.00063 0.00019 -0.00083
Mg5 0.00084 0.00015 -0.00020
Mg6 -0.00028 0.00059 -0.00051
Mg7 -0.00220 0.00005 0.00252
Cl1 0.00095 -0.00157 0.00193
Cl2 0.00000 -0.00231 -0.00068
Cl3 -0.00012 0.00011 -0.00042
Cl4 0.00839 -0.00437 0.00801
Cl5 0.00016 0.00121 0.00111
Cl6 0.00796 -0.00470 0.00769
Cl7 0.00064 -0.00100 -0.00068
Cl8 0.00049 0.00260 0.00014
Cl9 0.00678 -0.00637 -0.00252
Cl10 0.00021 0.00102 -0.00058
Cl11 0.00898 0.00469 -0.00976
Cl12 -0.00028 -0.00010 0.00068
Cl13 -0.00027 -0.00014 -0.00025
Cl14 0.00565 0.00543 0.00163
Cl15 -0.00020 0.00126 0.00017
Cl16 0.00858 0.00417 -0.00725
Cl17 0.00104 -0.00088 0.00083
Cl18 0.00532 -0.00509 -0.00262
Cl19 0.00436 0.00297 0.00117
Cl20 -0.00031 -0.00004 -0.00014
Cl21 -0.00020 -0.00058 -0.00091
Cl22 -0.00031 0.00029 0.00066
Cl23 0.00011 -0.00052 0.00096
Cl24 -0.00128 -0.00032 0.00047
As1 0.00058 -0.00076 0.00024
As2 0.00099 0.00055 -0.00003
As3 0.00047 0.00001 0.00034
As4 -0.00086 -0.00001 0.00101
As5 -0.00010 0.00046 -0.00150
As6 0.00184 -0.00074 -0.00102
Ba1 0.00826 0.00098 0.00060
Ba2 0.00517 0.00031 -0.00052
Ba3 0.00135 -0.00030 0.00201
Ba4 -0.00329 0.00053 -0.00074
Ba5 0.00765 -0.00004 -0.00020
Ba6 -0.06975 0.00279 0.00236
Ba7 0.00697 -0.00032 0.00032
Ba8 -0.00004 0.00076 -0.00041
Ba9 -0.00378 -0.00113 0.00057
Ba10 -0.00404 0.00042 0.00000
Ba11 -0.00457 -0.00079 -0.00078
Ba12 -0.00053 0.00137 -0.00049

Ba6 moved by -0.01500 0.00000 0.00000
Be1 0.00020 0.00068 -0.00015
Be2 -0.00132 0.00001 -0.00047
Mg1 -0.00041 -0.00133 -0.00058
Mg2 0.00100 -0.00069 -0.00027
Mg3 -0.00009 0.00033 -0.00137
Mg4 -0.00066 0.00037 -0.00077
Mg5 0.00063 0.00018 -0.00005
Mg6 -0.00030 0.00058 -0.00038
Mg7 -0.00215 0.00004 0.00259
Cl1 0.00063 -0.00058 0.00119
Cl2 -0.00021 -0.00231 -0.00078
Cl3 0.00023 0.00028 -0.00034
Cl4 -0.00828 0.00395 -0.00880
Cl5 0.00009 -0.00014 0.00146
Cl6 -0.00808 0.00389 -0.00751
Cl7 0.00048 -0.00098 -0.00059
Cl8 0.00061 0.00142 0.00080
Cl9 -0.00699 0.00717 0.00325
Cl10 0.00044 0.00095 -0.00054
Cl11 -0.00923 -0.00449 0.00904
Cl12 -0.00015 -0.00034 -0.00076
Cl13 -0.00015 0.00006 0.00099
Cl14 -0.00551 -0.00381 -0.00188
Cl15 -0.00036 0.00126 0.00007
Cl16 -0.00881 -0.00440 0.00766
Cl17 -0.00100 -0.00093 0.00034
Cl18 -0.00490 0.00428 0.00185
Cl19 -0.00477 -0.00420 -0.00202
Cl20 -0.00029 0.00129 -0.00049
Cl21 -0.00019 0.00019 0.00075
Cl22 0.00003 -0.00006 0.00043
Cl23 0.00029 -0.00117 -0.00070
Cl24 0.00038 -0.00050 0.00003
As1 0.00061 -0.00070 0.00013
As2 0.00095 0.00048 -0.00009
As3 0.00033 0.00010 0.00036
As4 -0.00027 -0.00007 0.00127
As5 -0.00001 0.00041 -0.00156
As6 0.00177 -0.00072 -0.00107
Ba1 -0.00849 0.00099 0.00071
Ba2 -0.00824 0.00038 -0.00115
Ba3 0.00051 -0.00024 0.00206
Ba4 0.00491 0.00026 0.00038
Ba5 -0.00742 0.00006 -0.00050
Ba6 0.06975 -0.00251 -0.00235
Ba7 -0.00599 -0.00004 0.00063
Ba8 0.00098 0.00072 -0.00032
Ba9 0.00399 -0.00111 0.00059
Ba10 0.00399 0.00033 0.00010
Ba11 0.00270 -0.00068 -0.00055
Ba12 -0.00123 0.00135 -0.00064

Ba6 moved by 0.00011 0.01500 0.00001
Be1 0.00058 0.00030 -0.00026
Be2 -0.00138 -0.00081 -0.00053
Mg1 -0.00037 -0.00071 -0.00036
Mg2 0.00088 0.00012 -0.00087
Mg3 -0.00021 0.00060 -0.00176
Mg4 -0.00060 0.00064 -0.00076
Mg5 0.00075 0.00032 0.00106
Mg6 -0.00044 0.00095 0.00086
Mg7 -0.00237 -0.00025 0.00245
Cl1 0.00118 -0.00268 0.00245
Cl2 0.00022 -0.00255 -0.00025
Cl3 -0.00014 -0.00446 0.00017
Cl4 -0.00472 0.00668 -0.00522
Cl5 -0.00052 -0.00174 0.00204
Cl6 -0.00451 0.00609 -0.00387
Cl7 0.00042 -0.00110 -0.00028
Cl8 0.00018 0.00073 0.00162
Cl9 -0.00829 0.01298 0.00393
Cl10 0.00035 0.00119 -0.00069
Cl11 0.00545 0.00752 -0.00613
Cl12 0.00002 -0.00075 -0.00202
Cl13 -0.00041 -0.00060 -0.00147
Cl14 0.00621 0.01066 0.00188
Cl15 -0.00024 0.00082 -0.00008
Cl16 0.00483 0.00619 -0.00337
Cl17 0.00017 0.00091 -0.00132
Cl18 -0.00566 0.00953 0.00224
Cl19 0.00460 0.00776 0.00130
Cl20 0.00023 -0.00153 0.00046
Cl21 0.00013 0.00125 0.00024
Cl22 0.00012 -0.00453 0.00107
Cl23 -0.00016 0.00049 0.00047
Cl24 -0.00026 -0.00147 -0.00191
As1 0.00064 -0.00114 0.00070
As2 0.00089 0.00000 -0.00073
As3 0.00064 0.00048 -0.00033
As4 -0.00079 0.00041 0.00192
As5 -0.00013 -0.00007 -0.00160
As6 0.00152 0.00008 -0.00108
Ba1 -0.00014 -0.00857 0.00703
Ba2 -0.00164 0.00801 -0.00627
Ba3 0.00088 0.00156 0.00209
Ba4 0.00092 0.00037 -0.00554
Ba5 0.00003 0.00794 -0.00496
Ba6 0.00212 -0.07005 0.01026
Ba7 0.00040 -0.00889 0.00550
Ba8 0.00049 -0.00031 0.00063
Ba9 0.00012 0.00815 0.00381
Ba10 -0.00010 0.00167 -0.00458
Ba11 -0.00100 0.00702 0.00300
Ba12 -0.00086 0.00080 -0.00094

Ba6 moved by -0.00011 -0.01500 -0.00001
Be1 -0.00025 0.00104 0.00019
Be2 -0.00137 0.00088 -0.00036
Mg1 -0.00045 -0.00193 -0.00082
Mg2 0.00096 -0.00141 -0.00002
Mg3 0.00028 0.00008 -0.00042
Mg4 -0.00069 -0.00007 -0.00084
Mg5 0.00072 0.00001 -0.00130
Mg6 -0.00013 0.00021 -0.00174
Mg7 -0.00198 0.00033 0.00266
Cl1 0.00040 0.00052 0.00066
Cl2 -0.00043 -0.00207 -0.00120
Cl3 0.00024 0.00486 -0.00093
Cl4 0.00500 -0.00733 0.00472
Cl5 0.00077 0.00282 0.00055
Cl6 0.00423 -0.00670 0.00375
Cl7 0.00070 -0.00089 -0.00100
Cl8 0.00093 0.00328 -0.00068
Cl9 0.00777 -0.01189 -0.00303
Cl10 0.00030 0.00078 -0.00043
Cl11 -0.00587 -0.00755 0.00572
Cl12 -0.00047 0.00031 0.00194
Cl13 0.00000 0.00051 0.00222
Cl14 -0.00582 -0.00877 -0.00197
Cl15 -0.00032 0.00171 0.00032
Cl16 -0.00485 -0.00620 0.00346
Cl17 -0.00012 -0.00271 0.00247
Cl18 0.00635 -0.01064 -0.00315
Cl19 -0.00523 -0.00929 -0.00227
Cl20 -0.00083 0.00279 -0.00109
Cl21 -0.00052 -0.00165 -0.00040
Cl22 -0.00039 0.00477 0.00003
Cl23 0.00057 -0.00218 -0.00022
Cl24 -0.00063 0.00064 0.00241
As1 0.00055 -0.00033 -0.00032
As2 0.00106 0.00103 0.00059
As3 0.00016 -0.00037 0.00104
As4 -0.00033 -0.00049 0.00035
As5 0.00003 0.00094 -0.00146
As6 0.00209 -0.00153 -0.00101
Ba1 -0.00009 0.01065 -0.00566
Ba2 -0.00142 -0.00729 0.00465
Ba3 0.00097 -0.00210 0.00197
Ba4 0.00069 0.00044 0.00518
Ba5 0.00020 -0.00798 0.00421
Ba6 -0.00215 0.07039 -0.01031
Ba7 0.00059 0.00848 -0.00461
Ba8 0.00045 0.00180 -0.00137
Ba9 0.00009 -0.01042 -0.00270
Ba10 0.00005 -0.00094 0.00469
Ba11 -0.00087 -0.00847 -0.00429
Ba12 -0.00090 0.00192 -0.00019

Ba6 moved by 0.00085 0.00014 0.01498
Be1 -0.00086 0.00109 0.00030
Be2 -0.00204 0.00061 -0.00028
Mg1 -0.00036 -0.00151 0.00159
Mg2 0.00076 -0.00072 0.00029
Mg3 0.00006 -0.00026 -0.00016
Mg4 -0.00057 0.00013 0.00107
Mg5 0.00048 0.00090 0.00300
Mg6 -0.00026 0.00090 0.00027
Mg7 -0.00217 0.00044 0.00489
Cl1 0.00096 -0.00009 0.00090
Cl2 -0.00057 -0.00215 -0.00293
Cl3 -0.00007 -0.00025 0.00248
Cl4 0.00987 -0.00501 0.01377
Cl5 -0.00038 0.00197 0.00108
Cl6 0.01024 -0.00604 0.01400
Cl7 0.00059 -0.00106 -0.00345
Cl8 0.00018 0.00304 -0.00001
Cl9 -0.00390 0.00458 0.00739
Cl10 0.00045 0.00066 -0.00276
Cl11 -0.01011 -0.00497 0.01423
Cl12 -0.00066 -0.00120 -0.00151
Cl13 0.00015 -0.00091 -0.00119
Cl14 0.00369 0.00428 0.00685
Cl15 -0.00030 0.00119 -0.00187
Cl16 -0.00900 -0.00400 0.01082
Cl17 0.00063 -0.00279 -0.00321
Cl18 -0.00190 0.00146 0.00619
Cl19 0.00209 0.00104 0.00596
Cl20 0.00022 0.00200 -0.00066
Cl21 -0.00032 -0.00068 -0.00368
Cl22 -0.00007 -0.00031 0.00337
Cl23 0.00038 -0.00122 -0.00325
Cl24 -0.00045 -0.00119 -0.00032
As1 0.00060 -0.00028 -0.00196
As2 0.00069 0.00008 -0.00156
As3 0.00068 -0.00022 -0.00221
As4 0.00001 0.00025 -0.00115
As5 -0.00009 0.00052 -0.00302
As6 0.00242 -0.00104 -0.00341
Ba1 0.00041 0.00736 0.00617
Ba2 -0.00104 -0.00473 -0.00988
Ba3 0.00116 -0.00021 0.00548
Ba4 0.00030 -0.00366 0.00891
Ba5 0.00046 -0.00543 -0.01093
Ba6 -0.00168 0.00991 -0.07964
Ba7 0.00116 0.00453 0.00509
Ba8 0.00046 0.00179 0.00420
Ba9 -0.00017 0.00143 -0.00072
Ba10 -0.00022 -0.00393 0.00869
Ba11 -0.00120 0.00264 -0.00167
Ba12 -0.00072 0.00104 0.00442

Ba6 moved by -0.00085 -0.00014 -0.01498
Be1 0.00119 0.00024 -0.00037
Be2 -0.00070 -0.00054 -0.00061
Mg1 -0.00046 -0.00113 -0.00277
Mg2 0.00107 -0.00056 -0.00120
Mg3 0.00001 0.00093 -0.00202
Mg4 -0.00072 0.00043 -0.00266
Mg5 0.00098 -0.00056 -0.00321
Mg6 -0.00031 0.00027 -0.00117
Mg7 -0.00218 -0.00035 0.00022
Cl1 0.00062 -0.00206 0.00223
Cl2 0.00037 -0.00247 0.00148
Cl3 0.00017 0.00064 -0.00324
Cl4 -0.01010 0.00477 -0.01478
Cl5 0.00062 -0.00091 0.00149
Cl6 -0.00999 0.00501 -0.01354
Cl7 0.00053 -0.00093 0.00217
Cl8 0.00092 0.00098 0.00096
Cl9 0.00383 -0.00403 -0.00685
Cl10 0.00020 0.00131 0.00163
Cl11 0.01010 0.00529 -0.01502
Cl12 0.00023 0.00076 0.00142
Cl13 -0.00057 0.00083 0.00192
Cl14 -0.00362 -0.00279 -0.00721
Cl15 -0.00027 0.00134 0.00209
Cl16 0.00863 0.00372 -0.01044
Cl17 -0.00056 0.00095 0.00432
Cl18 0.00217 -0.00201 -0.00682
Cl19 -0.00239 -0.00210 -0.00672
Cl20 -0.00082 -0.00076 0.00002
Cl21 -0.00006 0.00029 0.00352
Cl22 -0.00021 0.00055 -0.00227
Cl23 0.00002 -0.00047 0.00350
Cl24 -0.00045 0.00037 0.00083
As1 0.00059 -0.00118 0.00233
As2 0.00125 0.00094 0.00143
As3 0.00012 0.00033 0.00291
As4 -0.00114 -0.00033 0.00342
As5 -0.00001 0.00035 -0.00005
As6 0.00120 -0.00041 0.00132
Ba1 -0.00065 -0.00540 -0.00477
Ba2 -0.00202 0.00545 0.00816
Ba3 0.00070 -0.00032 -0.00140
Ba4 0.00130 0.00439 -0.00919
Ba5 -0.00023 0.00540 0.01028
Ba6 0.00151 -0.00966 0.07976
Ba7 -0.00017 -0.00488 -0.00422
Ba8 0.00049 -0.00031 -0.00492
Ba9 0.00038 -0.00365 0.00191
Ba10 0.00017 0.00473 -0.00862
Ba11 -0.00067 -0.00411 0.00030
Ba12 -0.00103 0.00168 -0.00555

Ba7 moved by 0.01500 0.00000 0.00000
Be1 0.00040 0.00104 -0.00023
Be2 -0.00211 0.00011 -0.00378
Mg1 -0.00050 -0.00136 -0.00057
Mg2 0.00100 -0.00072 -0.00026
Mg3 0.00015 0.00035 -0.00136
Mg4 -0.00086 0.00055 -0.00091
Mg5 0.00246 0.00115 0.00322
Mg6 -0.00110 0.00010 -0.00087
Mg7 -0.00280 0.00023 0.00260
Cl1 0.00070 -0.00060 0.00135
Cl2 -0.00012 -0.00233 -0.00072
Cl3 0.00019 0.00098 -0.00047
Cl4 0.00012 -0.00007 0.00033
Cl5 0.00020 0.00055 0.00119
Cl6 0.00611 0.00686 0.00436
Cl7 0.00061 -0.00112 -0.00103
Cl8 0.00061 0.00136 0.00084
Cl9 0.00763 0.00425 -0.00783
Cl10 0.00039 0.00092 -0.00041
Cl11 -0.00033 -0.00025 -0.00081
Cl12 -0.00023 -0.00025 -0.00014
Cl13 -0.00020 -0.00004 0.00039
Cl14 0.00864 -0.00426 0.00976
Cl15 -0.00028 0.00126 0.00008
Cl16 0.00785 -0.00948 -0.00599
Cl17 -0.00273 -0.00073 0.00120
Cl18 0.00011 -0.00045 -0.00098
Cl19 -0.00024 -0.00035 0.00021
Cl20 -0.00023 0.00061 -0.00033
Cl21 -0.00020 -0.00014 -0.00007
Cl22 -0.00004 -0.00055 0.00066
Cl23 0.00020 -0.00085 -0.00001
Cl24 0.00221 0.00084 0.00007
As1 0.00096 -0.00061 0.00002
As2 0.00092 0.00059 0.00019
As3 0.00304 0.00075 0.00145
As4 0.00124 -0.00053 0.00147
As5 -0.00008 0.00015 -0.00159
As6 0.00193 -0.00047 -0.00096
Ba1 -0.00058 0.00102 0.00079
Ba2 -0.00452 0.00054 -0.00082
Ba3 0.00094 -0.00021 0.00211
Ba4 0.00782 -0.00166 0.00017
Ba5 -0.00333 -0.00011 -0.00015
Ba6 0.00644 0.00005 0.00028
Ba7 -0.04735 0.00235 -0.00153
Ba8 0.00051 0.00074 -0.00029
Ba9 0.00053 -0.00110 0.00065
Ba10 0.00017 0.00034 0.00021
Ba11 0.00441 -0.00064 -0.00118
Ba12 -0.00067 0.00117 -0.00032

Ba7 moved by -0.01500 0.00000 0.00000
Be1 -0.00003 0.00028 0.00015
Be2 -0.00059 -0.00003 0.00286
Mg1 -0.00032 -0.00127 -0.00062
Mg2 0.00082 -0.00056 -0.00063
Mg3 -0.00007 0.00033 -0.00081
Mg4 -0.00045 0.00001 -0.00069
Mg5 -0.00101 -0.00077 -0.00328
Mg6 0.00056 0.00104 -0.00005
Mg7 -0.00153 -0.00015 0.00251
Cl1 0.00089 -0.00154 0.00177
Cl2 -0.00008 -0.00229 -0.00073
Cl3 -0.00009 -0.00059 -0.00029
Cl4 0.00026 -0.00059 -0.00069
Cl5 0.00004 0.00051 0.00138
Cl6 -0.00668 -0.00783 -0.00476
Cl7 0.00051 -0.00087 -0.00024
Cl8 0.00048 0.00265 0.00010
Cl9 -0.00739 -0.00360 0.00802
Cl10 0.00026 0.00105 -0.00071
Cl11 -0.00021 0.00020 0.00055
Cl12 -0.00021 -0.00020 0.00006
Cl13 -0.00022 -0.00005 0.00036
Cl14 -0.00896 0.00584 -0.01062
Cl15 -0.00028 0.00127 0.00015
Cl16 -0.00762 0.00913 0.00578
Cl17 0.00327 -0.00107 -0.00006
Cl18 0.00012 -0.00006 0.00033
Cl19 0.00001 -0.00061 -0.00095
Cl20 -0.00036 0.00063 -0.00030
Cl21 -0.00018 -0.00025 -0.00009
Cl22 -0.00024 0.00079 0.00043
Cl23 0.00020 -0.00084 0.00026
Cl24 -0.00311 -0.00169 0.00042
As1 0.00021 -0.00086 0.00035
As2 0.00101 0.00042 -0.00034
As3 -0.00223 -0.00066 -0.00075
As4 -0.00238 0.00044 0.00081
As5 -0.00002 0.00071 -0.00147
As6 0.00166 -0.00097 -0.00115
Ba1 0.00036 0.00099 0.00058
Ba2 0.00146 0.00016 -0.00084
Ba3 0.00092 -0.00033 0.00195
Ba4 -0.00621 0.00229 -0.00048
Ba5 0.00357 0.00009 -0.00056
Ba6 -0.00652 0.00033 -0.00032
Ba7 0.04790 -0.00235 0.00364
Ba8 0.00043 0.00074 -0.00045
Ba9 -0.00033 -0.00114 0.00050
Ba10 -0.00022 0.00041 -0.00011
Ba11 -0.00628 -0.00073 -0.00018
Ba12 -0.00109 0.00156 -0.00082

Ba7 moved by 0.00011 0.01500 0.00001
Be1 0.00338 -0.00060 -0.00133
Be2 -0.00168 -0.00500 -0.00387
Mg1 -0.00028 0.00030 -0.00025
Mg2 0.00123 0.00154 0.00014
Mg3 0.00008 0.00323 -0.00053
Mg4 -0.00138 0.00220 -0.00184
Mg5 0.00206 -0.00146 0.00152
Mg6 -0.00159 0.00445 0.01012
Mg7 -0.00261 -0.00070 0.00351
Cl1 0.00059 -0.00465 0.00161
Cl2 -0.00005 -0.00217 -0.00083
Cl3 -0.00027 -0.00194 0.00044
Cl4 -0.00015 0.00091 0.00015
Cl5 -0.00014 0.00024 0.00179
Cl6 0.00613 0.01061 0.00440
Cl7 0.00051 -0.00088 -0.00072
Cl8 0.00072 -0.00110 0.00047
Cl9 0.00377 0.00671 -0.00350
Cl10 0.00052 0.00056 0.00043
Cl11 0.00011 0.00121 0.00013
Cl12 -0.00026 -0.00051 -0.00015
Cl13 -0.00016 -0.00033 0.00030
Cl14 -0.00552 0.00813 -0.00593
Cl15 -0.00013 0.00082 0.00018
Cl16 -0.00812 0.01382 0.00693
Cl17 0.00000 0.00489 0.00010
Cl18 -0.00012 -0.00081 -0.00185
Cl19 0.00013 -0.00116 -0.00203
Cl20 -0.00007 0.00035 0.00019
Cl21 -0.00032 0.00019 -0.00013
Cl22 0.00016 -0.00207 0.00147
Cl23 0.00021 -0.00053 0.00020
Cl24 0.00092 0.01868 -0.00322
As1 -0.00030 -0.00272 0.00131
As2 0.00126 -0.00055 -0.00265
As3 0.00173 0.00638 0.00312
As4 -0.00164 0.00347 0.00230
As5 -0.00025 -0.00206 -0.00264
As6 0.00098 0.00206 -0.00047
Ba1 -0.00012 0.00002 0.00164
Ba2 -0.00131 0.00962 0.00116
Ba3 0.00093 0.00031 0.00191
Ba4 -0.00084 0.00492 -0.00724
Ba5 0.00004 0.00107 -0.00488
Ba6 -0.00013 -0.00845 0.00481
Ba7 0.00238 -0.07580 -0.00274
Ba8 0.00053 0.00067 -0.00089
Ba9 0.00011 0.00087 0.00029
Ba10 0.00001 0.00003 -0.00033
Ba11 -0.00018 0.00479 -0.00164
Ba12 -0.00085 0.00043 -0.00097

Ba7 moved by -0.00011 -0.01500 -0.00001
Be1 -0.00306 0.00193 0.00128
Be2 -0.00106 0.00513 0.00292
Mg1 -0.00054 -0.00294 -0.00093
Mg2 0.00060 -0.00282 -0.00102
Mg3 -0.00002 -0.00256 -0.00162
Mg4 0.00007 -0.00164 0.00024
Mg5 -0.00061 0.00176 -0.00181
Mg6 0.00100 -0.00324 -0.01085
Mg7 -0.00171 0.00077 0.00160
Cl1 0.00099 0.00250 0.00150
Cl2 -0.00016 -0.00245 -0.00063
Cl3 0.00038 0.00235 -0.00119
Cl4 0.00053 -0.00158 -0.00052
Cl5 0.00039 0.00083 0.00078
Cl6 -0.00695 -0.01180 -0.00492
Cl7 0.00061 -0.00110 -0.00053
Cl8 0.00039 0.00511 0.00046
Cl9 -0.00368 -0.00621 0.00394
Cl10 0.00013 0.00140 -0.00157
Cl11 -0.00065 -0.00127 -0.00040
Cl12 -0.00018 0.00007 0.00007
Cl13 -0.00026 0.00025 0.00044
Cl14 0.00534 -0.00675 0.00536
Cl15 -0.00043 0.00170 0.00005
Cl16 0.00871 -0.01452 -0.00737
Cl17 0.00004 -0.00670 0.00108
Cl18 0.00036 0.00031 0.00121
Cl19 -0.00036 0.00020 0.00130
Cl20 -0.00053 0.00090 -0.00082
Cl21 -0.00006 -0.00058 -0.00003
Cl22 -0.00044 0.00232 -0.00036
Cl23 0.00019 -0.00116 0.00006
Cl24 -0.00168 -0.01804 0.00373
As1 0.00148 0.00125 -0.00095
As2 0.00069 0.00159 0.00249
As3 -0.00093 -0.00626 -0.00233
As4 0.00051 -0.00375 0.00014
As5 0.00015 0.00291 -0.00044
As6 0.00264 -0.00354 -0.00161
Ba1 -0.00011 0.00200 -0.00027
Ba2 -0.00175 -0.00893 -0.00286
Ba3 0.00093 -0.00086 0.00216
Ba4 0.00248 -0.00413 0.00693
Ba5 0.00019 -0.00113 0.00419
Ba6 0.00006 0.00892 -0.00480
Ba7 -0.00158 0.07530 0.00435
Ba8 0.00041 0.00082 0.00017
Ba9 0.00010 -0.00311 0.00085
Ba10 -0.00006 0.00073 0.00044
Ba11 -0.00168 -0.00629 0.00026
Ba12 -0.00091 0.00231 -0.00017

Ba7 moved by 0.00085 0.00014 0.01498
Be1 -0.00142 0.00047 0.00074
Be2 -0.00445 -0.00423 0.00887
Mg1 -0.00060 -0.00129 0.00141
Mg2 0.00057 0.00024 -0.00314
Mg3 -0.00117 -0.00168 -0.00454
Mg4 0.00043 -0.00014 0.00122
Mg5 0.00545 0.00104 0.00017
Mg6 -0.00048 0.00655 -0.00269
Mg7 -0.00435 0.00156 0.00554
Cl1 0.00092 -0.00128 0.00478
Cl2 -0.00050 -0.00292 -0.00264
Cl3 -0.00021 0.00164 -0.00024
Cl4 0.00031 -0.00056 -0.00317
Cl5 0.00039 0.00097 -0.00091
Cl6 0.00327 0.00379 0.00787
Cl7 0.00076 -0.00170 -0.00352
Cl8 0.00097 0.00213 0.00409
Cl9 -0.00676 -0.00294 0.01239
Cl10 0.00035 0.00120 -0.00238
Cl11 -0.00038 -0.00026 -0.00317
Cl12 -0.00030 -0.00020 -0.00198
Cl13 -0.00015 0.00001 -0.00154
Cl14 0.00971 -0.00448 0.01538
Cl15 -0.00028 0.00112 -0.00138
Cl16 -0.00436 0.00568 0.00904
Cl17 -0.00092 -0.00094 0.00619
Cl18 0.00050 -0.00125 -0.00156
Cl19 -0.00050 -0.00141 -0.00161
Cl20 -0.00049 0.00104 -0.00260
Cl21 -0.00031 -0.00020 -0.00260
Cl22 0.00008 0.00140 0.00084
Cl23 0.00038 -0.00082 -0.00230
Cl24 -0.00108 -0.00145 0.00661
As1 0.00180 -0.00011 0.00056
As2 0.00180 -0.00173 0.00150
As3 0.00170 0.00441 0.01502
As4 -0.00085 0.00090 0.00381
As5 -0.00007 0.00079 -0.00183
As6 0.00349 0.00041 -0.00280
Ba1 -0.00013 0.00203 0.00517
Ba2 -0.00137 0.00343 -0.00304
Ba3 0.00109 -0.00002 0.00579
Ba4 0.00189 -0.00121 -0.00983
Ba5 0.00001 -0.00451 0.00718
Ba6 0.00017 0.00514 0.00469
Ba7 -0.00472 -0.00450 -0.07579
Ba8 0.00047 0.00019 0.00322
Ba9 0.00011 -0.00113 0.00364
Ba10 -0.00006 0.00019 0.00516
Ba11 -0.00015 -0.00607 -0.01027
Ba12 -0.00056 0.00072 0.00464

Ba7 moved by -0.00085 -0.00014 -0.01498
Be1 0.00177 0.00084 -0.00080
Be2 0.00163 0.00420 -0.00951
Mg1 -0.00023 -0.00135 -0.00259
Mg2 0.00126 -0.00152 0.00223
Mg3 0.00123 0.00235 0.00235
Mg4 -0.00173 0.00070 -0.00280
Mg5 -0.00391 -0.00069 -0.00043
Mg6 -0.00010 -0.00531 0.00176
Mg7 0.00001 -0.00146 -0.00040
Cl1 0.00066 -0.00087 -0.00165
Cl2 0.00029 -0.00170 0.00119
Cl3 0.00031 -0.00125 -0.00053
Cl4 0.00006 -0.00010 0.00280
Cl5 -0.00014 0.00009 0.00348
Cl6 -0.00374 -0.00456 -0.00810
Cl7 0.00035 -0.00029 0.00226
Cl8 0.00014 0.00189 -0.00313
Cl9 0.00720 0.00371 -0.01234
Cl10 0.00030 0.00077 0.00125
Cl11 -0.00016 0.00021 0.00291
Cl12 -0.00014 -0.00025 0.00189
Cl13 -0.00027 -0.00010 0.00228
Cl14 -0.01036 0.00625 -0.01644
Cl15 -0.00028 0.00141 0.00161
Cl16 0.00456 -0.00588 -0.00906
Cl17 0.00095 -0.00085 -0.00499
Cl18 -0.00026 0.00074 0.00089
Cl19 0.00027 0.00045 0.00085
Cl20 -0.00010 0.00020 0.00197
Cl21 -0.00008 -0.00019 0.00244
Cl22 -0.00036 -0.00117 0.00025
Cl23 0.00002 -0.00087 0.00255
Cl24 0.00017 0.00054 -0.00608
As1 -0.00061 -0.00135 -0.00018
As2 0.00015 0.00274 -0.00160
As3 -0.00082 -0.00403 -0.01336
As4 -0.00030 -0.00107 -0.00137
As5 -0.00003 0.00007 -0.00123
As6 0.00016 -0.00184 0.00069
Ba1 -0.00010 -0.00003 -0.00379
Ba2 -0.00168 -0.00269 0.00140
Ba3 0.00076 -0.00051 -0.00172
Ba4 -0.00028 0.00203 0.00939
Ba5 0.00022 0.00453 -0.00791
Ba6 -0.00025 -0.00478 -0.00466
Ba7 0.00582 0.00363 0.07645
Ba8 0.00047 0.00129 -0.00394
Ba9 0.00009 -0.00110 -0.00248
Ba10 0.00001 0.00057 -0.00505
Ba11 -0.00173 0.00458 0.00896
Ba12 -0.00120 0.00200 -0.00575

Ba8 moved by 0.01500 0.00000 0.00000
Be1 -0.00138 0.00086 -0.00230
Be2 -0.00190 0.00066 -0.00056
Mg1 -0.00126 -0.00156 -0.00155
Mg2 0.00157 -0.00044 -0.00038
Mg3 -0.00087 0.00045 -0.00114
Mg4 0.00169 0.00015 -0.00124
Mg5 0.00086 0.00043 -0.00017
Mg6 -0.00048 0.00040 -0.00053
Mg7 -0.00236 -0.00020 0.00202
Cl1 0.00070 -0.00112 0.00161
Cl2 -0.00020 -0.00163 -0.00093
Cl3 0.00012 0.00019 -0.00037
Cl4 0.00005 -0.00015 0.00047
Cl5 0.00023 -0.00026 0.00147
Cl6 -0.00012 -0.00032 -0.00018
Cl7 0.00062 -0.00158 -0.00022
Cl8 0.00071 0.00193 0.00011
Cl9 -0.00001 0.00025 0.00034
Cl10 -0.00365 0.00084 -0.00002
Cl11 -0.00029 -0.00018 -0.00079
Cl12 0.00808 -0.00478 0.00901
Cl13 0.00795 0.00433 -0.00784
Cl14 -0.00001 0.00065 -0.00026
Cl15 0.00225 0.00074 0.00050
Cl16 -0.00003 0.00004 0.00002
Cl17 0.00003 -0.00092 0.00061
Cl18 0.00005 -0.00049 -0.00100
Cl19 -0.00020 -0.00026 0.00017
Cl20 -0.00015 0.00136 -0.00044
Cl21 0.00850 -0.01097 -0.00746
Cl22 -0.00007 0.00013 0.00049
Cl23 0.00654 0.00638 0.00431
Cl24 -0.00044 -0.00039 0.00029
As1 0.00244 0.00023 0.00185
As2 0.00099 0.00039 -0.00001
As3 0.00098 0.00015 0.00026
As4 -0.00005 -0.00027 0.00160
As5 -0.00014 0.00076 -0.00092
As6 0.00379 -0.00126 -0.00100
Ba1 0.00694 0.00113 0.00122
Ba2 -0.00132 0.00031 -0.00073
Ba3 0.00570 -0.00091 0.00229
Ba4 0.00098 0.00019 0.00005
Ba5 0.00059 -0.00002 -0.00033
Ba6 -0.00055 0.00023 0.00003
Ba7 0.00054 -0.00013 0.00044
Ba8 -0.04486 0.00573 0.00119
Ba9 -0.00362 -0.00115 0.00046
Ba10 -0.00316 0.00011 0.00013
Ba11 -0.00093 -0.00069 -0.00062
Ba12 0.00512 0.00066 0.00002

Ba8 moved by -0.01500 0.00000 0.00000
Be1 0.00167 0.00047 0.00227
Be2 -0.00088 -0.00058 -0.00033
Mg1 0.00041 -0.00106 0.00041
Mg2 0.00029 -0.00083 -0.00052
Mg3 0.00091 0.00023 -0.00104
Mg4 -0.00295 0.00036 -0.00054
Mg5 0.00063 -0.00011 -0.00007
Mg6 -0.00011 0.00076 -0.00035
Mg7 -0.00200 0.00028 0.00308
Cl1 0.00087 -0.00103 0.00149
Cl2 -0.00002 -0.00300 -0.00053
Cl3 -0.00002 0.00021 -0.00039
Cl4 0.00033 -0.00051 -0.00084
Cl5 0.00002 0.00133 0.00110
Cl6 -0.00023 -0.00030 -0.00004
Cl7 0.00050 -0.00042 -0.00105
Cl8 0.00039 0.00209 0.00083
Cl9 0.00000 0.00022 0.00021
Cl10 0.00467 0.00114 -0.00106
Cl11 -0.00025 0.00013 0.00052
Cl12 -0.00829 0.00413 -0.00870
Cl13 -0.00869 -0.00467 0.00902
Cl14 -0.00002 0.00070 -0.00014
Cl15 -0.00280 0.00182 -0.00026
Cl16 0.00009 -0.00005 -0.00004
Cl17 0.00002 -0.00089 0.00055
Cl18 0.00018 -0.00002 0.00034
Cl19 -0.00003 -0.00071 -0.00092
Cl20 -0.00045 -0.00012 -0.00019
Cl21 -0.00909 0.01101 0.00755
Cl22 -0.00020 0.00011 0.00060
Cl23 -0.00594 -0.00775 -0.00389
Cl24 -0.00046 -0.00044 0.00021
As1 -0.00128 -0.00170 -0.00149
As2 0.00096 0.00065 -0.00013
As3 -0.00017 -0.00004 0.00045
As4 -0.00106 0.00018 0.00070
As5 0.00004 0.00013 -0.00212
As6 -0.00018 -0.00017 -0.00110
Ba1 -0.00716 0.00091 0.00022
Ba2 -0.00174 0.00041 -0.00092
Ba3 -0.00385 0.00028 0.00180
Ba4 0.00063 0.00059 -0.00039
Ba5 -0.00036 -0.00001 -0.00036
Ba6 0.00047 0.00018 0.00000
Ba7 0.00045 -0.00024 0.00045
Ba8 0.04557 -0.00465 -0.00319
Ba9 0.00383 -0.00110 0.00070
Ba10 0.00311 0.00067 -0.00004
Ba11 -0.00093 -0.00078 -0.00070
Ba12 -0.00687 0.00218 -0.00118

Ba8 moved by 0.00011 0.01500 0.00001
Be1 0.00008 -0.00486 -0.00295
Be2 0.00152 -0.00105 -0.00148
Mg1 -0.00105 0.00279 0.00952
Mg2 0.00013 -0.00009 0.00019
Mg3 -0.00060 -0.00040 -0.00023
Mg4 0.00032 -0.00158 -0.00012
Mg5 0.00043 0.00220 -0.00102
Mg6 -0.00021 0.00242 -0.00023
Mg7 -0.00209 0.00287 0.00283
Cl1 0.00085 -0.00086 0.00100
Cl2 -0.00019 -0.00678 -0.00071
Cl3 0.00029 -0.00010 0.00013
Cl4 0.00046 -0.00103 -0.00190
Cl5 0.00038 -0.00165 0.00202
Cl6 -0.00015 0.00001 -0.00003
Cl7 0.00089 -0.00466 -0.00063
Cl8 0.00062 0.00213 0.00022
Cl9 0.00004 -0.00012 0.00018
Cl10 0.00015 0.00645 -0.00074
Cl11 -0.00047 -0.00065 -0.00177
Cl12 -0.00468 0.00711 -0.00472
Cl13 0.00429 0.00714 -0.00380
Cl14 -0.00003 0.00034 -0.00031
Cl15 0.00016 0.02045 -0.00389
Cl16 -0.00007 0.00033 -0.00004
Cl17 0.00015 -0.00132 0.00149
Cl18 0.00047 0.00102 0.00000
Cl19 -0.00049 0.00084 -0.00011
Cl20 -0.00056 -0.00163 0.00064
Cl21 -0.01021 0.01585 0.00833
Cl22 -0.00037 -0.00016 0.00102
Cl23 0.00643 0.01083 0.00476
Cl24 -0.00041 -0.00098 0.00031
As1 0.00174 0.00442 0.00121
As2 0.00108 -0.00163 -0.00078
As3 0.00003 -0.00128 0.00185
As4 -0.00169 0.00240 0.00150
As5 0.00082 0.00005 -0.00392
As6 0.00045 0.00248 0.00084
Ba1 -0.00037 -0.00840 0.00578
Ba2 -0.00151 -0.00007 -0.00117
Ba3 -0.00036 0.00587 0.00146
Ba4 0.00068 -0.00080 -0.00074
Ba5 0.00006 0.00213 -0.00065
Ba6 -0.00002 -0.00086 0.00108
Ba7 0.00050 -0.00026 -0.00010
Ba8 0.00537 -0.07583 -0.00417
Ba9 0.00014 0.00008 -0.00426
Ba10 -0.00003 0.00994 0.00205
Ba11 -0.00089 0.00001 -0.00076
Ba12 -0.00205 0.00688 -0.00717

Ba8 moved by -0.00011 -0.01500 -0.00001
Be1 0.00025 0.00614 0.00293
Be2 -0.00425 0.00112 0.00058
Mg1 0.00024 -0.00548 -0.01085
Mg2 0.00172 -0.00117 -0.00109
Mg3 0.00063 0.00107 -0.00195
Mg4 -0.00160 0.00216 -0.00142
Mg5 0.00105 -0.00187 0.00078
Mg6 -0.00037 -0.00125 -0.00066
Mg7 -0.00227 -0.00278 0.00225
Cl1 0.00072 -0.00130 0.00211
Cl2 -0.00001 0.00217 -0.00074
Cl3 -0.00019 0.00050 -0.00089
Cl4 -0.00007 0.00037 0.00152
Cl5 -0.00013 0.00270 0.00054
Cl6 -0.00020 -0.00062 -0.00018
Cl7 0.00023 0.00268 -0.00064
Cl8 0.00049 0.00188 0.00071
Cl9 -0.00005 0.00058 0.00038
Cl10 0.00050 -0.00447 -0.00041
Cl11 -0.00007 0.00060 0.00150
Cl12 0.00436 -0.00760 0.00479
Cl13 -0.00484 -0.00728 0.00470
Cl14 -0.00001 0.00101 -0.00009
Cl15 -0.00067 -0.01948 0.00415
Cl16 0.00014 -0.00033 0.00003
Cl17 -0.00010 -0.00049 -0.00033
Cl18 -0.00023 -0.00152 -0.00065
Cl19 0.00026 -0.00179 -0.00063
Cl20 -0.00004 0.00287 -0.00129
Cl21 0.00923 -0.01553 -0.00801
Cl22 0.00009 0.00039 0.00007
Cl23 -0.00555 -0.01190 -0.00417
Cl24 -0.00049 0.00015 0.00019
As1 -0.00057 -0.00594 -0.00092
As2 0.00086 0.00266 0.00066
As3 0.00078 0.00140 -0.00113
As4 0.00055 -0.00246 0.00076
As5 -0.00094 0.00080 0.00088
As6 0.00314 -0.00378 -0.00303
Ba1 0.00014 0.01036 -0.00440
Ba2 -0.00155 0.00079 -0.00049
Ba3 0.00223 -0.00639 0.00266
Ba4 0.00094 0.00156 0.00039
Ba5 0.00017 -0.00215 -0.00004
Ba6 -0.00005 0.00125 -0.00105
Ba7 0.00049 -0.00012 0.00099
Ba8 -0.00432 0.07757 0.00255
Ba9 0.00007 -0.00230 0.00541
Ba10 -0.00003 -0.00916 -0.00191
Ba11 -0.00098 -0.00147 -0.00057
Ba12 0.00027 -0.00416 0.00601

Ba8 moved by 0.00085 0.00014 0.01498
Be1 -0.00215 -0.00304 0.01019
Be2 -0.00296 -0.00019 0.00023
Mg1 -0.00080 0.00369 -0.00356
Mg2 0.00249 0.00127 0.00165
Mg3 -0.00192 0.00143 0.00142
Mg4 0.00222 0.00050 -0.00126
Mg5 0.00199 -0.00042 0.00156
Mg6 -0.00052 0.00077 0.00121
Mg7 -0.00358 -0.00205 -0.00118
Cl1 0.00015 -0.00139 -0.00078
Cl2 -0.00027 -0.00202 0.00184
Cl3 -0.00012 0.00060 -0.00265
Cl4 -0.00022 -0.00126 -0.00146
Cl5 0.00045 0.00188 0.00124
Cl6 -0.00003 -0.00032 -0.00267
Cl7 0.00112 -0.00091 0.00274
Cl8 0.00095 0.00148 -0.00239
Cl9 0.00001 0.00023 -0.00169
Cl10 -0.00119 0.00116 0.00439
Cl11 0.00009 -0.00099 -0.00145
Cl12 0.00980 -0.00579 0.01553
Cl13 -0.00850 -0.00426 0.01361
Cl14 -0.00005 0.00067 -0.00214
Cl15 0.00031 -0.00035 0.00615
Cl16 -0.00015 -0.00009 -0.00257
Cl17 -0.00010 -0.00063 -0.00128
Cl18 -0.00007 -0.00047 -0.00350
Cl19 0.00006 -0.00067 -0.00334
Cl20 -0.00052 0.00200 -0.00013
Cl21 -0.00649 0.00750 0.00951
Cl22 0.00004 0.00053 -0.00171
Cl23 0.00367 0.00348 0.00803
Cl24 -0.00025 -0.00058 -0.00127
As1 0.00162 0.00166 0.00759
As2 0.00076 0.00002 -0.00068
As3 0.00169 0.00075 0.00077
As4 0.00099 0.00072 -0.00071
As5 -0.00014 -0.00115 -0.00078
As6 0.00136 0.00097 0.00134
Ba1 0.00083 0.00595 0.00549
Ba2 -0.00160 0.00021 0.00438
Ba3 0.00076 -0.00507 -0.00669
Ba4 0.00094 -0.00066 0.00455
Ba5 0.00012 -0.00004 0.00285
Ba6 -0.00010 0.00120 0.00457
Ba7 0.00058 -0.00071 0.00402
Ba8 0.00013 -0.00283 -0.07072
Ba9 -0.00046 -0.00568 0.00818
Ba10 0.00000 0.00335 -0.00186
Ba11 -0.00097 -0.00055 0.00324
Ba12 0.00002 0.00008 -0.00982

Ba8 moved by -0.00085 -0.00014 -0.01498
Be1 0.00254 0.00447 -0.01056
Be2 0.00021 0.00028 -0.00113
Mg1 -0.00002 -0.00637 0.00243
Mg2 -0.00066 -0.00255 -0.00257
Mg3 0.00199 -0.00077 -0.00363
Mg4 -0.00355 0.00006 -0.00030
Mg5 -0.00052 0.00074 -0.00181
Mg6 -0.00006 0.00040 -0.00210
Mg7 -0.00076 0.00214 0.00631
Cl1 0.00142 -0.00076 0.00390
Cl2 0.00007 -0.00260 -0.00330
Cl3 0.00022 -0.00021 0.00189
Cl4 0.00059 0.00060 0.00110
Cl5 -0.00020 -0.00081 0.00135
Cl6 -0.00032 -0.00030 0.00247
Cl7 -0.00001 -0.00108 -0.00403
Cl8 0.00015 0.00253 0.00333
Cl9 -0.00001 0.00024 0.00225
Cl10 0.00184 0.00080 -0.00556
Cl11 -0.00064 0.00093 0.00119
Cl12 -0.00963 0.00491 -0.01492
Cl13 0.00762 0.00387 -0.01242
Cl14 0.00001 0.00067 0.00174
Cl15 -0.00087 0.00297 -0.00597
Cl16 0.00022 0.00008 0.00257
Cl17 0.00014 -0.00118 0.00244
Cl18 0.00029 -0.00004 0.00284
Cl19 -0.00028 -0.00030 0.00259
Cl20 -0.00007 -0.00075 -0.00049
Cl21 0.00594 -0.00769 -0.00967
Cl22 -0.00031 -0.00029 0.00280
Cl23 -0.00314 -0.00499 -0.00775
Cl24 -0.00064 -0.00025 0.00177
As1 -0.00057 -0.00337 -0.00783
As2 0.00119 0.00102 0.00055
As3 -0.00089 -0.00064 -0.00007
As4 -0.00215 -0.00081 0.00301
As5 0.00004 0.00203 -0.00229
As6 0.00226 -0.00233 -0.00359
Ba1 -0.00104 -0.00390 -0.00413
Ba2 -0.00146 0.00050 -0.00604
Ba3 0.00110 0.00455 0.01074
Ba4 0.00067 0.00144 -0.00492
Ba5 0.00011 0.00001 -0.00356
Ba6 0.00003 -0.00078 -0.00456
Ba7 0.00041 0.00034 -0.00314
Ba8 0.00081 0.00470 0.06992
Ba9 0.00066 0.00339 -0.00700
Ba10 -0.00006 -0.00261 0.00194
Ba11 -0.00089 -0.00092 -0.00457
Ba12 -0.00178 0.00261 0.00877

Ba9 moved by 0.01500 0.00000 0.00000
Be1 0.00019 0.00068 0.00000
Be2 -0.00138 0.00003 -0.00045
Mg1 -0.00033 -0.00133 -0.00071
Mg2 0.00082 -0.00059 -0.00059
Mg3 0.00018 0.00036 -0.00089
Mg4 -0.00071 0.00023 -0.00081
Mg5 0.00074 0.00017 -0.00009
Mg6 -0.00028 0.00056 -0.00049
Mg7 -0.00233 0.00001 0.00241
Cl1 0.00085 -0.00101 0.00198
Cl2 -0.00015 -0.00250 -0.00135
Cl3 0.00517 -0.00199 0.00377
Cl4 0.00007 -0.00052 -0.00012
Cl5 0.00712 0.00676 0.00467
Cl6 -0.00016 -0.00053 -0.00086
Cl7 0.00067 -0.00090 -0.00020
Cl8 0.00040 0.00181 0.00003
Cl9 -0.00003 -0.00041 0.00041
Cl10 -0.00033 0.00099 -0.00051
Cl11 -0.00032 0.00006 -0.00021
Cl12 0.00845 0.00416 -0.00787
Cl13 0.00684 -0.00330 0.00629
Cl14 -0.00004 0.00132 -0.00035
Cl15 0.00065 0.00132 0.00043
Cl16 -0.00006 0.00020 0.00084
Cl17 0.00009 -0.00090 0.00060
Cl18 0.00489 0.00377 0.00186
Cl19 0.00611 -0.00662 -0.00376
Cl20 0.00529 -0.00396 -0.00269
Cl21 -0.00018 0.00044 -0.00028
Cl22 0.00439 0.00192 -0.00236
Cl23 0.00014 -0.00143 0.00032
Cl24 -0.00070 -0.00045 0.00037
As1 0.00062 -0.00073 0.00024
As2 0.00100 0.00054 -0.00002
As3 0.00037 0.00005 0.00039
As4 -0.00060 -0.00005 0.00110
As5 -0.00010 0.00043 -0.00153
As6 0.00181 -0.00074 -0.00103
Ba1 0.00747 0.00103 0.00097
Ba2 0.00582 0.00030 -0.00077
Ba3 0.00687 -0.00043 0.00188
Ba4 0.00037 0.00039 -0.00024
Ba5 0.00794 -0.00025 -0.00046
Ba6 -0.00392 0.00024 -0.00005
Ba7 0.00092 -0.00019 0.00043
Ba8 -0.00326 0.00081 -0.00072
Ba9 -0.06260 -0.00110 0.00147
Ba10 -0.00425 0.00057 0.00018
Ba11 -0.00407 -0.00067 -0.00077
Ba12 -0.00047 0.00142 -0.00049

Ba9 moved by -0.01500 0.00000 0.00000
Be1 0.00014 0.00065 -0.00007
Be2 -0.00136 0.00004 -0.00044
Mg1 -0.00050 -0.00131 -0.00048
Mg2 0.00101 -0.00070 -0.00030
Mg3 -0.00012 0.00031 -0.00128
Mg4 -0.00059 0.00033 -0.00079
Mg5 0.00073 0.00016 -0.00015
Mg6 -0.00029 0.00060 -0.00040
Mg7 -0.00202 0.00007 0.00269
Cl1 0.00073 -0.00115 0.00114
Cl2 -0.00005 -0.00212 -0.00010
Cl3 -0.00490 0.00227 -0.00426
Cl4 0.00031 -0.00014 -0.00026
Cl5 -0.00713 -0.00606 -0.00230
Cl6 -0.00019 -0.00009 0.00065
Cl7 0.00045 -0.00108 -0.00108
Cl8 0.00070 0.00221 0.00092
Cl9 0.00003 0.00088 0.00015
Cl10 0.00098 0.00098 -0.00062
Cl11 -0.00022 -0.00011 -0.00005
Cl12 -0.00861 -0.00438 0.00737
Cl13 -0.00749 0.00338 -0.00590
Cl14 0.00001 0.00003 -0.00006
Cl15 -0.00121 0.00121 -0.00020
Cl16 0.00012 -0.00021 -0.00085
Cl17 -0.00004 -0.00092 0.00056
Cl18 -0.00448 -0.00400 -0.00238
Cl19 -0.00654 0.00600 0.00319
Cl20 -0.00569 0.00492 0.00188
Cl21 -0.00020 -0.00083 0.00012
Cl22 -0.00484 -0.00179 0.00370
Cl23 0.00026 -0.00026 -0.00006
Cl24 -0.00019 -0.00038 0.00013
As1 0.00057 -0.00073 0.00014
As2 0.00094 0.00049 -0.00011
As3 0.00043 0.00006 0.00031
As4 -0.00053 -0.00003 0.00118
As5 0.00000 0.00043 -0.00153
As6 0.00180 -0.00072 -0.00106
Ba1 -0.00769 0.00103 0.00039
Ba2 -0.00888 0.00043 -0.00085
Ba3 -0.00501 -0.00012 0.00216
Ba4 0.00124 0.00040 -0.00011
Ba5 -0.00771 0.00016 -0.00021
Ba6 0.00385 0.00016 0.00007
Ba7 0.00006 -0.00019 0.00046
Ba8 0.00420 0.00068 -0.00002
Ba9 0.06282 -0.00127 -0.00001
Ba10 0.00420 0.00019 -0.00007
Ba11 0.00220 -0.00080 -0.00057
Ba12 -0.00128 0.00130 -0.00064

Ba9 moved by 0.00011 0.01500 0.00001
Be1 -0.00004 0.00075 -0.00003
Be2 -0.00120 0.00031 -0.00044
Mg1 -0.00041 -0.00173 -0.00018
Mg2 0.00077 -0.00099 -0.00052
Mg3 0.00022 0.00001 -0.00117
Mg4 -0.00061 -0.00026 -0.00154
Mg5 0.00062 0.00048 -0.00011
Mg6 -0.00028 0.00060 -0.00094
Mg7 -0.00208 0.00062 0.00347
Cl1 0.00065 -0.00033 0.00162
Cl2 -0.00034 -0.00318 -0.00240
Cl3 -0.00227 0.00606 -0.00238
Cl4 0.00020 -0.00502 0.00058
Cl5 0.00758 0.01103 0.00474
Cl6 -0.00029 -0.00103 -0.00192
Cl7 0.00049 -0.00158 -0.00205
Cl8 0.00089 0.00280 0.00048
Cl9 0.00061 -0.00192 0.00113
Cl10 0.00021 0.00079 0.00053
Cl11 -0.00031 -0.00467 0.00060
Cl12 0.00495 0.00666 -0.00446
Cl13 -0.00394 0.00648 -0.00274
Cl14 -0.00051 -0.00133 0.00061
Cl15 -0.00038 0.00281 -0.00027
Cl16 0.00022 -0.00075 -0.00195
Cl17 0.00005 -0.00157 0.00072
Cl18 0.00553 0.00892 0.00208
Cl19 -0.00800 0.01192 0.00401
Cl20 -0.00581 0.00905 0.00159
Cl21 -0.00079 -0.00250 0.00081
Cl22 0.00179 0.00584 -0.00067
Cl23 0.00078 -0.00301 0.00097
Cl24 -0.00058 -0.00070 0.00097
As1 0.00056 -0.00020 0.00042
As2 0.00105 0.00057 0.00005
As3 0.00037 -0.00037 0.00028
As4 -0.00048 -0.00004 0.00100
As5 -0.00004 0.00084 -0.00168
As6 0.00188 -0.00132 -0.00088
Ba1 -0.00025 0.00895 -0.00472
Ba2 -0.00164 -0.00852 0.00476
Ba3 0.00107 -0.00826 0.00657
Ba4 0.00081 -0.00002 0.00117
Ba5 0.00000 0.00763 -0.00595
Ba6 -0.00007 0.00950 0.00249
Ba7 0.00052 0.00180 0.00041
Ba8 0.00042 0.00192 -0.00491
Ba9 -0.00020 -0.07070 0.00111
Ba10 -0.00001 0.00992 0.00372
Ba11 -0.00089 0.00044 -0.00410
Ba12 -0.00080 0.00330 -0.00092

Ba9 moved by -0.00011 -0.01500 -0.00001
Be1 0.00037 0.00058 -0.00004
Be2 -0.00154 -0.00024 -0.00045
Mg1 -0.00042 -0.00091 -0.00101
Mg2 0.00106 -0.00030 -0.00037
Mg3 -0.00016 0.00066 -0.00101
Mg4 -0.00069 0.00082 -0.00006
Mg5 0.00085 -0.00014 -0.00013
Mg6 -0.00029 0.00057 0.00005
Mg7 -0.00228 -0.00053 0.00164
Cl1 0.00093 -0.00181 0.00150
Cl2 0.00014 -0.00144 0.00095
Cl3 0.00243 -0.00567 0.00170
Cl4 0.00019 0.00436 -0.00096
Cl5 -0.00781 -0.01049 -0.00250
Cl6 -0.00006 0.00041 0.00170
Cl7 0.00063 -0.00040 0.00078
Cl8 0.00021 0.00122 0.00047
Cl9 -0.00061 0.00237 -0.00059
Cl10 0.00044 0.00119 -0.00167
Cl11 -0.00024 0.00462 -0.00086
Cl12 -0.00528 -0.00709 0.00424
Cl13 0.00344 -0.00656 0.00339
Cl14 0.00047 0.00267 -0.00103
Cl15 -0.00018 -0.00029 0.00050
Cl16 -0.00015 0.00074 0.00193
Cl17 0.00000 -0.00024 0.00044
Cl18 -0.00489 -0.00892 -0.00246
Cl19 0.00727 -0.01226 -0.00441
Cl20 0.00559 -0.00826 -0.00252
Cl21 0.00041 0.00212 -0.00096
Cl22 -0.00212 -0.00561 0.00184
Cl23 -0.00038 0.00133 -0.00071
Cl24 -0.00032 -0.00013 -0.00047
As1 0.00063 -0.00127 -0.00004
As2 0.00089 0.00046 -0.00017
As3 0.00043 0.00048 0.00043
As4 -0.00065 -0.00003 0.00127
As5 -0.00006 0.00002 -0.00139
As6 0.00173 -0.00013 -0.00121
Ba1 0.00002 -0.00695 0.00605
Ba2 -0.00142 0.00919 -0.00642
Ba3 0.00078 0.00776 -0.00250
Ba4 0.00081 0.00080 -0.00152
Ba5 0.00023 -0.00765 0.00530
Ba6 0.00000 -0.00907 -0.00243
Ba7 0.00047 -0.00218 0.00048
Ba8 0.00052 -0.00046 0.00418
Ba9 0.00057 0.06833 0.00016
Ba10 -0.00004 -0.00921 -0.00367
Ba11 -0.00098 -0.00189 0.00276
Ba12 -0.00095 -0.00059 -0.00022

Ba9 moved by 0.00085 0.00014 0.01498
Be1 -0.00054 0.00073 0.00011
Be2 -0.00208 0.00022 -0.00044
Mg1 -0.00061 -0.00075 0.00331
Mg2 0.00093 -0.00076 0.00181
Mg3 0.00020 0.00058 0.00155
Mg4 -0.00063 0.00057 0.00135
Mg5 0.00080 0.00015 0.00127
Mg6 -0.00038 0.00088 0.00187
Mg7 -0.00210 0.00003 0.00443
Cl1 0.00056 -0.00114 -0.00174
Cl2 0.00019 -0.00360 -0.00195
Cl3 0.00610 -0.00257 0.01015
Cl4 0.00018 -0.00101 0.00261
Cl5 0.00487 0.00485 0.00927
Cl6 0.00027 -0.00125 -0.00176
Cl7 0.00024 -0.00185 -0.00239
Cl8 0.00048 0.00141 -0.00316
Cl9 0.00065 0.00153 0.00023
Cl10 0.00049 0.00159 -0.00333
Cl11 -0.00031 -0.00069 0.00265
Cl12 -0.00894 -0.00422 0.01205
Cl13 0.00802 -0.00394 0.01221
Cl14 -0.00065 0.00215 -0.00033
Cl15 0.00010 0.00080 -0.00423
Cl16 -0.00052 -0.00110 -0.00159
Cl17 0.00007 -0.00081 -0.00104
Cl18 0.00296 0.00173 0.00652
Cl19 -0.00330 0.00251 0.00681
Cl20 -0.00364 0.00342 0.00663
Cl21 -0.00091 0.00118 0.00002
Cl22 -0.00485 -0.00182 0.00920
Cl23 0.00088 0.00018 0.00030
Cl24 -0.00001 0.00005 -0.00234
As1 0.00059 -0.00071 -0.00254
As2 0.00053 0.00045 -0.00250
As3 0.00059 0.00030 -0.00151
As4 -0.00018 0.00001 -0.00059
As5 0.00012 0.00016 -0.00412
As6 0.00224 -0.00049 -0.00260
Ba1 0.00014 -0.00357 -0.00996
Ba2 -0.00113 0.00623 0.00530
Ba3 0.00141 0.00422 0.00782
Ba4 0.00085 0.00072 0.00340
Ba5 0.00083 -0.00500 -0.01138
Ba6 -0.00027 0.00354 -0.00133
Ba7 0.00060 -0.00045 0.00350
Ba8 0.00015 -0.00405 0.00720
Ba9 -0.00273 -0.00132 -0.06874
Ba10 -0.00030 0.00422 -0.00088
Ba11 -0.00120 -0.00438 0.00707
Ba12 -0.00074 0.00107 0.00179

Ba9 moved by -0.00085 -0.00014 -0.01498
Be1 0.00087 0.00061 -0.00018
Be2 -0.00067 -0.00015 -0.00045
Mg1 -0.00022 -0.00189 -0.00452
Mg2 0.00090 -0.00053 -0.00270
Mg3 -0.00014 0.00010 -0.00373
Mg4 -0.00066 -0.00001 -0.00294
Mg5 0.00067 0.00018 -0.00151
Mg6 -0.00019 0.00029 -0.00276
Mg7 -0.00224 0.00005 0.00068
Cl1 0.00102 -0.00101 0.00485
Cl2 -0.00039 -0.00102 0.00049
Cl3 -0.00555 0.00266 -0.01030
Cl4 0.00019 0.00035 -0.00299
Cl5 -0.00477 -0.00396 -0.00674
Cl6 -0.00062 0.00063 0.00156
Cl7 0.00088 -0.00013 0.00111
Cl8 0.00062 0.00260 0.00410
Cl9 -0.00065 -0.00106 0.00034
Cl10 0.00016 0.00037 0.00219
Cl11 -0.00023 0.00064 -0.00291
Cl12 0.00898 0.00410 -0.01261
Cl13 -0.00899 0.00423 -0.01210
Cl14 0.00062 -0.00079 -0.00006
Cl15 -0.00067 0.00173 0.00452
Cl16 0.00059 0.00108 0.00159
Cl17 -0.00002 -0.00100 0.00221
Cl18 -0.00264 -0.00212 -0.00714
Cl19 0.00301 -0.00339 -0.00755
Cl20 0.00314 -0.00229 -0.00729
Cl21 0.00053 -0.00158 -0.00018
Cl22 0.00422 0.00184 -0.00764
Cl23 -0.00049 -0.00188 -0.00006
Cl24 -0.00089 -0.00088 0.00283
As1 0.00060 -0.00076 0.00292
As2 0.00141 0.00058 0.00237
As3 0.00021 -0.00019 0.00221
As4 -0.00095 -0.00009 0.00286
As5 -0.00023 0.00070 0.00106
As6 0.00138 -0.00096 0.00051
Ba1 -0.00037 0.00557 0.01138
Ba2 -0.00192 -0.00546 -0.00698
Ba3 0.00045 -0.00479 -0.00373
Ba4 0.00076 0.00007 -0.00376
Ba5 -0.00060 0.00497 0.01062
Ba6 0.00019 -0.00315 0.00132
Ba7 0.00039 0.00007 -0.00261
Ba8 0.00080 0.00558 -0.00796
Ba9 0.00292 -0.00104 0.06994
Ba10 0.00025 -0.00345 0.00101
Ba11 -0.00067 0.00289 -0.00837
Ba12 -0.00102 0.00165 -0.00292

Ba10 moved by 0.01500 0.00000 0.00000
Be1 0.00024 0.00075 -0.00004
Be2 -0.00152 -0.00006 -0.00056
Mg1 -0.00106 -0.00096 -0.00084
Mg2 0.00096 -0.00071 -0.00037
Mg3 0.00000 0.00029 -0.00110
Mg4 -0.00068 0.00032 -0.00079
Mg5 0.00086 0.00044 0.00032
Mg6 -0.00043 0.00068 -0.00060
Mg7 -0.00491 -0.00075 -0.00026
Cl1 0.00079 -0.00108 0.00163
Cl2 0.00665 -0.00582 0.00688
Cl3 0.00002 0.00008 -0.00087
Cl4 0.00626 0.00192 -0.00524
Cl5 0.00726 -0.00632 -0.00145
Cl6 -0.00007 -0.00031 -0.00005
Cl7 0.00712 0.00187 -0.00528
Cl8 0.00054 0.00203 0.00042
Cl9 -0.00005 0.00049 0.00097
Cl10 -0.00038 0.00107 -0.00042
Cl11 0.00542 -0.00214 0.00461
Cl12 -0.00031 -0.00041 0.00013
Cl13 -0.00026 0.00014 0.00021
Cl14 -0.00005 0.00039 -0.00085
Cl15 0.00068 0.00099 0.00025
Cl16 0.00014 0.00004 -0.00004
Cl17 0.00000 -0.00093 0.00065
Cl18 0.00014 0.00033 -0.00042
Cl19 -0.00013 -0.00098 -0.00026
Cl20 0.00794 0.00899 0.00344
Cl21 0.00574 0.00668 0.00185
Cl22 -0.00018 0.00023 0.00113
Cl23 0.00550 -0.00620 -0.00160
Cl24 -0.00046 -0.00043 0.00024
As1 0.00051 -0.00072 0.00021
As2 0.00146 0.00047 -0.00020
As3 -0.00004 0.00026 0.00076
As4 -0.00045 -0.00009 0.00112
As5 -0.00027 0.00029 -0.00151
As6 0.00243 -0.00071 -0.00093
Ba1 0.00646 0.00079 0.00080
Ba2 -0.00111 0.00031 -0.00086
Ba3 0.00751 -0.00086 0.00141
Ba4 0.00079 0.00034 -0.00020
Ba5 0.00760 0.00003 -0.00035
Ba6 -0.00405 0.00016 0.00004
Ba7 0.00069 -0.00016 0.00040
Ba8 -0.00267 0.00076 -0.00016
Ba9 -0.00412 -0.00108 0.00053
Ba10 -0.06592 -0.00275 -0.00322
Ba11 -0.00133 -0.00069 -0.00068
Ba12 0.00675 0.00298 0.00112

Ba10 moved by -0.01500 0.00000 0.00000
Be1 0.00009 0.00058 -0.00003
Be2 -0.00123 0.00013 -0.00033
Mg1 0.00024 -0.00168 -0.00035
Mg2 0.00087 -0.00058 -0.00052
Mg3 0.00006 0.00039 -0.00108
Mg4 -0.00061 0.00024 -0.00081
Mg5 0.00061 -0.00011 -0.00055
Mg6 -0.00015 0.00049 -0.00029
Mg7 0.00056 0.00082 0.00536
Cl1 0.00079 -0.00107 0.00149
Cl2 -0.00713 0.00137 -0.00876
Cl3 0.00009 0.00031 0.00010
Cl4 -0.00611 -0.00275 0.00519
Cl5 -0.00725 0.00776 0.00421
Cl6 -0.00027 -0.00031 -0.00017
Cl7 -0.00584 -0.00376 0.00370
Cl8 0.00056 0.00198 0.00052
Cl9 0.00004 -0.00002 -0.00041
Cl10 0.00103 0.00089 -0.00071
Cl11 -0.00576 0.00193 -0.00459
Cl12 -0.00013 -0.00004 -0.00022
Cl13 -0.00016 -0.00023 0.00053
Cl14 0.00002 0.00096 0.00045
Cl15 -0.00124 0.00154 -0.00002
Cl16 -0.00007 -0.00005 0.00003
Cl17 0.00005 -0.00088 0.00052
Cl18 0.00009 -0.00083 -0.00023
Cl19 -0.00010 0.00001 -0.00048
Cl20 -0.00827 -0.00733 -0.00388
Cl21 -0.00626 -0.00738 -0.00212
Cl22 -0.00010 0.00001 -0.00003
Cl23 -0.00491 0.00421 0.00174
Cl24 -0.00043 -0.00040 0.00025
As1 0.00068 -0.00075 0.00017
As2 0.00049 0.00056 0.00007
As3 0.00084 -0.00014 -0.00006
As4 -0.00068 0.00001 0.00116
As5 0.00017 0.00058 -0.00155
As6 0.00118 -0.00075 -0.00116
Ba1 -0.00668 0.00119 0.00058
Ba2 -0.00195 0.00041 -0.00081
Ba3 -0.00566 0.00037 0.00264
Ba4 0.00082 0.00045 -0.00015
Ba5 -0.00737 -0.00004 -0.00029
Ba6 0.00397 0.00025 -0.00003
Ba7 0.00030 -0.00022 0.00050
Ba8 0.00360 0.00072 -0.00057
Ba9 0.00432 -0.00116 0.00062
Ba10 0.06591 0.00338 0.00331
Ba11 -0.00054 -0.00078 -0.00065
Ba12 -0.00851 -0.00030 -0.00231

Ba10 moved by 0.00011 0.01500 0.00001
Be1 0.00024 0.00154 0.00012
Be2 -0.00224 -0.00003 -0.00022
Mg1 -0.00025 -0.00085 -0.00347
Mg2 0.00122 -0.00028 -0.00044
Mg3 -0.00020 0.00091 -0.00106
Mg4 -0.00078 0.00120 0.00030
Mg5 0.00093 -0.00075 -0.00012
Mg6 -0.00013 0.00005 -0.00044
Mg7 -0.00251 -0.00189 0.00018
Cl1 0.00071 -0.00138 0.00152
Cl2 -0.00359 0.00470 -0.00397
Cl3 -0.00019 -0.00023 -0.00201
Cl4 0.00352 0.00609 -0.00333
Cl5 -0.00836 0.01262 0.00501
Cl6 0.00007 -0.00058 0.00027
Cl7 0.00358 0.00325 -0.00198
Cl8 0.00055 0.00168 0.00028
Cl9 -0.00040 0.00150 0.00054
Cl10 0.00043 -0.00112 -0.00195
Cl11 -0.00343 0.00610 -0.00305
Cl12 -0.00033 -0.00466 0.00055
Cl13 -0.00033 -0.00461 0.00099
Cl14 0.00031 0.00183 0.00005
Cl15 -0.00051 -0.00190 0.00319
Cl16 -0.00021 -0.00031 0.00037
Cl17 -0.00005 -0.00056 0.00039
Cl18 -0.00051 -0.00248 0.00039
Cl19 0.00060 -0.00283 0.00033
Cl20 0.00946 0.01353 0.00409
Cl21 0.00817 0.01393 0.00257
Cl22 0.00008 -0.00036 -0.00114
Cl23 -0.00535 0.00848 0.00176
Cl24 -0.00047 -0.00009 0.00013
As1 0.00062 -0.00197 0.00007
As2 0.00089 0.00078 0.00061
As3 0.00023 0.00109 0.00009
As4 -0.00023 -0.00053 0.00094
As5 -0.00020 -0.00015 -0.00072
As6 0.00220 -0.00036 -0.00262
Ba1 0.00025 0.00862 -0.00430
Ba2 -0.00155 0.00225 -0.00071
Ba3 0.00081 0.00605 -0.00399
Ba4 0.00087 0.00081 -0.00010
Ba5 0.00009 -0.00901 0.00562
Ba6 -0.00002 0.00152 -0.00434
Ba7 0.00046 -0.00054 0.00026
Ba8 0.00017 0.01028 0.00253
Ba9 0.00027 0.00846 0.00434
Ba10 -0.00351 -0.07247 -0.00470
Ba11 -0.00098 -0.00167 0.00006
Ba12 -0.00041 -0.00566 0.00706

Ba10 moved by -0.00011 -0.01500 -0.00001
Be1 0.00009 -0.00021 -0.00019
Be2 -0.00050 0.00010 -0.00067
Mg1 -0.00057 -0.00181 0.00226
Mg2 0.00061 -0.00102 -0.00046
Mg3 0.00027 -0.00024 -0.00112
Mg4 -0.00052 -0.00064 -0.00190
Mg5 0.00053 0.00109 -0.00012
Mg6 -0.00045 0.00111 -0.00044
Mg7 -0.00184 0.00199 0.00497
Cl1 0.00087 -0.00077 0.00159
Cl2 0.00333 -0.00934 0.00246
Cl3 0.00029 0.00063 0.00124
Cl4 -0.00322 -0.00677 0.00306
Cl5 0.00808 -0.01095 -0.00210
Cl6 -0.00041 -0.00004 -0.00048
Cl7 -0.00246 -0.00527 0.00067
Cl8 0.00055 0.00233 0.00067
Cl9 0.00039 -0.00104 0.00002
Cl10 0.00022 0.00308 0.00083
Cl11 0.00296 -0.00617 0.00287
Cl12 -0.00011 0.00422 -0.00064
Cl13 -0.00008 0.00453 -0.00025
Cl14 -0.00035 -0.00048 -0.00045
Cl15 -0.00006 0.00441 -0.00290
Cl16 0.00028 0.00029 -0.00038
Cl17 0.00011 -0.00125 0.00077
Cl18 0.00074 0.00197 -0.00106
Cl19 -0.00083 0.00187 -0.00109
Cl20 -0.00948 -0.01165 -0.00439
Cl21 -0.00914 -0.01519 -0.00305
Cl22 -0.00036 0.00060 0.00223
Cl23 0.00618 -0.01073 -0.00174
Cl24 -0.00042 -0.00074 0.00036
As1 0.00057 0.00051 0.00032
As2 0.00106 0.00026 -0.00075
As3 0.00057 -0.00098 0.00061
As4 -0.00090 0.00045 0.00134
As5 0.00010 0.00103 -0.00234
As6 0.00142 -0.00111 0.00054
Ba1 -0.00048 -0.00660 0.00572
Ba2 -0.00151 -0.00154 -0.00096
Ba3 0.00105 -0.00661 0.00802
Ba4 0.00074 -0.00002 -0.00026
Ba5 0.00014 0.00894 -0.00632
Ba6 -0.00005 -0.00109 0.00435
Ba7 0.00053 0.00016 0.00063
Ba8 0.00077 -0.00882 -0.00329
Ba9 -0.00006 -0.01067 -0.00315
Ba10 0.00361 0.07351 0.00452
Ba11 -0.00089 0.00019 -0.00139
Ba12 -0.00135 0.00846 -0.00821

Ba10 moved by 0.00085 0.00014 0.01498
Be1 -0.00087 0.00201 0.00001
Be2 -0.00225 0.00058 -0.00030
Mg1 -0.00050 -0.00288 0.00080
Mg2 0.00118 -0.00128 0.00104
Mg3 0.00037 0.00046 0.00056
Mg4 -0.00059 0.00009 -0.00098
Mg5 0.00049 0.00045 0.00194
Mg6 -0.00068 0.00021 0.00154
Mg7 -0.00217 0.00100 0.01007
Cl1 0.00061 -0.00098 -0.00047
Cl2 0.00879 -0.00597 0.01420
Cl3 0.00040 -0.00080 -0.00216
Cl4 -0.00610 -0.00266 0.00985
Cl5 -0.00334 0.00404 0.00839
Cl6 -0.00039 0.00016 -0.00259
Cl7 -0.00708 -0.00420 0.00816
Cl8 0.00054 0.00190 -0.00170
Cl9 0.00003 -0.00005 -0.00315
Cl10 0.00022 0.00011 -0.00023
Cl11 0.00652 -0.00250 0.01003
Cl12 0.00004 -0.00071 0.00292
Cl13 -0.00049 -0.00076 0.00328
Cl14 -0.00008 0.00035 -0.00367
Cl15 0.00013 0.00346 0.00070
Cl16 0.00026 0.00044 -0.00242
Cl17 0.00016 -0.00090 -0.00171
Cl18 -0.00045 0.00099 -0.00056
Cl19 0.00046 0.00061 -0.00052
Cl20 0.00416 0.00510 0.00712
Cl21 0.00285 0.00358 0.00573
Cl22 -0.00048 -0.00079 -0.00120
Cl23 -0.00203 0.00141 0.00601
Cl24 -0.00006 -0.00057 -0.00207
As1 0.00050 -0.00096 -0.00057
As2 0.00064 0.00113 -0.00287
As3 0.00064 -0.00018 -0.00270
As4 0.00026 -0.00052 -0.00032
As5 0.00009 0.00102 -0.00252
As6 0.00271 -0.00273 -0.00354
Ba1 0.00036 -0.00426 -0.00840
Ba2 -0.00156 0.00056 0.00258
Ba3 0.00181 -0.00523 -0.00760
Ba4 0.00088 0.00013 0.00354
Ba5 0.00050 0.00542 0.00573
Ba6 -0.00031 -0.00444 0.00869
Ba7 0.00066 -0.00058 0.00554
Ba8 0.00038 0.00282 -0.00223
Ba9 -0.00001 0.00266 -0.00039
Ba10 -0.00700 -0.00505 -0.07027
Ba11 -0.00096 0.00032 0.00428
Ba12 0.00081 0.00800 0.00243

Ba10 moved by -0.00085 -0.00014 -0.01498
Be1 0.00121 -0.00068 -0.00008
Be2 -0.00049 -0.00050 -0.00060
Mg1 -0.00032 0.00025 -0.00198
Mg2 0.00065 0.00000 -0.00194
Mg3 -0.00031 0.00021 -0.00274
Mg4 -0.00070 0.00048 -0.00060
Mg5 0.00098 -0.00012 -0.00218
Mg6 0.00010 0.00096 -0.00243
Mg7 -0.00216 -0.00091 -0.00501
Cl1 0.00097 -0.00117 0.00359
Cl2 -0.00964 0.00169 -0.01639
Cl3 -0.00029 0.00119 0.00141
Cl4 0.00609 0.00173 -0.00977
Cl5 0.00352 -0.00290 -0.00582
Cl6 0.00004 -0.00078 0.00238
Cl7 0.00865 0.00241 -0.01000
Cl8 0.00056 0.00211 0.00265
Cl9 -0.00003 0.00052 0.00371
Cl10 0.00043 0.00186 -0.00092
Cl11 -0.00661 0.00213 -0.00975
Cl12 -0.00047 0.00026 -0.00301
Cl13 0.00007 0.00067 -0.00254
Cl14 0.00004 0.00100 0.00327
Cl15 -0.00069 -0.00095 -0.00048
Cl16 -0.00019 -0.00044 0.00242
Cl17 -0.00010 -0.00091 0.00288
Cl18 0.00068 -0.00149 -0.00008
Cl19 -0.00068 -0.00157 -0.00021
Cl20 -0.00466 -0.00374 -0.00775
Cl21 -0.00327 -0.00400 -0.00586
Cl22 0.00021 0.00102 0.00231
Cl23 0.00246 -0.00312 -0.00574
Cl24 -0.00084 -0.00026 0.00257
As1 0.00069 -0.00050 0.00094
As2 0.00131 -0.00010 0.00275
As3 0.00016 0.00030 0.00340
As4 -0.00140 0.00045 0.00260
As5 -0.00019 -0.00016 -0.00055
As6 0.00090 0.00131 0.00147
Ba1 -0.00058 0.00627 0.00973
Ba2 -0.00150 0.00015 -0.00426
Ba3 0.00004 0.00470 0.01174
Ba4 0.00073 0.00065 -0.00390
Ba5 -0.00026 -0.00541 -0.00644
Ba6 0.00024 0.00480 -0.00864
Ba7 0.00033 0.00020 -0.00465
Ba8 0.00057 -0.00132 0.00154
Ba9 0.00021 -0.00491 0.00152
Ba10 0.00708 0.00575 0.07062
Ba11 -0.00091 -0.00178 -0.00562
Ba12 -0.00260 -0.00534 -0.00354

Ba11 moved by 0.01500 0.00000 0.00000
Be1 0.00021 0.00070 0.00005
Be2 -0.00134 0.00019 -0.00038
Mg1 0.00022 -0.00103 -0.00051
Mg2 -0.00069 -0.00069 -0.00395
Mg3 0.00161 0.00070 0.00111
Mg4 -0.00076 0.00010 -0.00100
Mg5 0.00024 0.00022 -0.00098
Mg6 0.00196 0.00024 -0.00127
Mg7 -0.00162 -0.00019 0.00250
Cl1 0.00307 -0.00194 0.00242
Cl2 -0.00001 -0.00226 -0.00091
Cl3 0.00410 0.00171 -0.00345
Cl4 0.00013 -0.00046 -0.00084
Cl5 0.00005 0.00037 0.00086
Cl6 -0.00014 -0.00013 -0.00035
Cl7 0.00050 -0.00095 -0.00060
Cl8 0.00118 0.00244 -0.00109
Cl9 0.00485 0.00434 0.00364
Cl10 0.00038 0.00103 -0.00054
Cl11 -0.00030 0.00016 0.00051
Cl12 -0.00015 -0.00021 -0.00006
Cl13 -0.00012 -0.00008 0.00044
Cl14 0.00573 -0.00542 -0.00500
Cl15 -0.00038 0.00118 0.00011
Cl16 -0.00005 -0.00032 0.00006
Cl17 0.00197 -0.00100 0.00064
Cl18 0.00013 -0.00093 -0.00016
Cl19 -0.00006 0.00014 -0.00058
Cl20 -0.00038 0.00077 0.00012
Cl21 -0.00017 -0.00022 -0.00011
Cl22 0.00466 -0.00207 0.00473
Cl23 0.00019 -0.00082 0.00023
Cl24 -0.00583 -0.00054 0.00067
As1 0.00106 -0.00080 0.00013
As2 0.00170 0.00045 -0.00015
As3 0.00031 -0.00039 0.00074
As4 -0.00081 -0.00027 0.00090
As5 -0.00042 0.00050 -0.00112
As6 0.00161 -0.00060 -0.00094
Ba1 0.00035 0.00101 0.00066
Ba2 0.00440 0.00023 -0.00086
Ba3 0.00103 -0.00021 0.00194
Ba4 -0.00091 0.00012 -0.00013
Ba5 0.00649 -0.00011 -0.00037
Ba6 -0.00367 0.00016 -0.00005
Ba7 0.00584 0.00046 0.00093
Ba8 0.00047 0.00078 -0.00041
Ba9 -0.00303 -0.00106 0.00048
Ba10 -0.00042 0.00034 0.00005
Ba11 -0.03226 0.00302 0.00252
Ba12 -0.00090 0.00132 -0.00066

Ba11 moved by -0.01500 0.00000 0.00000
Be1 0.00011 0.00063 -0.00012
Be2 -0.00142 -0.00013 -0.00051
Mg1 -0.00106 -0.00163 -0.00067
Mg2 0.00255 -0.00061 0.00304
Mg3 -0.00155 -0.00002 -0.00329
Mg4 -0.00052 0.00047 -0.00060
Mg5 0.00125 0.00011 0.00072
Mg6 -0.00258 0.00093 0.00053
Mg7 -0.00275 0.00029 0.00261
Cl1 -0.00156 -0.00012 0.00074
Cl2 -0.00020 -0.00237 -0.00054
Cl3 -0.00381 -0.00118 0.00242
Cl4 0.00025 -0.00020 0.00047
Cl5 0.00020 0.00070 0.00171
Cl6 -0.00020 -0.00048 0.00014
Cl7 0.00062 -0.00104 -0.00067
Cl8 0.00000 0.00167 0.00207
Cl9 -0.00505 -0.00413 -0.00325
Cl10 0.00027 0.00094 -0.00058
Cl11 -0.00025 -0.00020 -0.00077
Cl12 -0.00029 -0.00024 -0.00002
Cl13 -0.00029 -0.00001 0.00030
Cl14 -0.00556 0.00645 0.00439
Cl15 -0.00017 0.00135 0.00012
Cl16 0.00011 0.00032 -0.00007
Cl17 -0.00193 -0.00084 0.00054
Cl18 0.00010 0.00043 -0.00050
Cl19 -0.00017 -0.00110 -0.00015
Cl20 -0.00022 0.00047 -0.00076
Cl21 -0.00021 -0.00017 -0.00005
Cl22 -0.00510 0.00246 -0.00391
Cl23 0.00021 -0.00087 0.00003
Cl24 0.00446 -0.00030 -0.00018
As1 0.00013 -0.00066 0.00024
As2 0.00028 0.00058 0.00006
As3 0.00050 0.00053 -0.00006
As4 -0.00032 0.00020 0.00138
As5 0.00032 0.00036 -0.00196
As6 0.00201 -0.00086 -0.00115
Ba1 -0.00058 0.00100 0.00072
Ba2 -0.00746 0.00053 -0.00083
Ba3 0.00083 -0.00032 0.00213
Ba4 0.00252 0.00068 -0.00022
Ba5 -0.00626 0.00008 -0.00037
Ba6 0.00360 0.00025 0.00007
Ba7 -0.00485 -0.00096 -0.00004
Ba8 0.00047 0.00070 -0.00032
Ba9 0.00324 -0.00119 0.00067
Ba10 0.00037 0.00042 0.00005
Ba11 0.03082 -0.00431 -0.00308
Ba12 -0.00085 0.00140 -0.00047

Ba11 moved by 0.00011 0.01500 0.00001
Be1 0.00005 0.00156 0.00005
Be2 -0.00175 0.00131 -0.00041
Mg1 -0.00110 -0.00203 -0.00069
Mg2 0.00121 -0.00233 0.00733
Mg3 0.00046 0.00190 0.00501
Mg4 -0.00098 0.00078 -0.00053
Mg5 0.00100 -0.00129 -0.00667
Mg6 -0.00022 -0.00149 -0.00102
Mg7 -0.00137 -0.00035 0.00251
Cl1 -0.00136 0.00155 -0.00061
Cl2 -0.00019 -0.00202 -0.00079
Cl3 0.00200 0.00566 -0.00205
Cl4 -0.00005 -0.00065 -0.00188
Cl5 0.00045 0.00159 0.00143
Cl6 0.00003 -0.00428 0.00021
Cl7 0.00056 -0.00064 -0.00048
Cl8 0.00079 0.00297 -0.00266
Cl9 0.00455 0.00855 0.00388
Cl10 0.00044 0.00064 -0.00070
Cl11 -0.00003 -0.00038 -0.00177
Cl12 -0.00048 -0.00055 0.00027
Cl13 0.00001 -0.00034 0.00068
Cl14 -0.00613 0.01079 0.00462
Cl15 -0.00012 0.00145 0.00001
Cl16 -0.00026 -0.00400 0.00022
Cl17 -0.00080 -0.00135 0.00429
Cl18 0.00064 -0.00236 0.00022
Cl19 -0.00055 -0.00253 0.00012
Cl20 -0.00059 0.00160 -0.00024
Cl21 -0.00013 -0.00055 -0.00031
Cl22 -0.00261 0.00596 -0.00185
Cl23 0.00019 -0.00116 -0.00010
Cl24 -0.00002 0.00436 0.00136
As1 0.00040 -0.00157 -0.00132
As2 0.00077 0.00435 0.00001
As3 -0.00054 0.00003 0.00232
As4 -0.00026 -0.00233 0.00064
As5 0.00055 0.00113 -0.00322
As6 0.00228 -0.00172 -0.00023
Ba1 -0.00010 0.00289 0.00084
Ba2 -0.00159 0.00735 -0.00395
Ba3 0.00097 -0.00064 0.00226
Ba4 0.00105 0.00963 -0.00025
Ba5 0.00014 -0.00874 0.00426
Ba6 -0.00011 0.00794 0.00330
Ba7 0.00057 0.00536 -0.00494
Ba8 0.00051 0.00148 -0.00018
Ba9 0.00014 0.00004 -0.00307
Ba10 0.00001 -0.00055 0.00111
Ba11 0.00250 -0.04864 -0.00641
Ba12 -0.00096 0.00161 -0.00064

Ba11 moved by -0.00011 -0.01500 -0.00001
Be1 0.00028 -0.00022 -0.00012
Be2 -0.00099 -0.00124 -0.00048
Mg1 0.00027 -0.00063 -0.00050
Mg2 0.00063 0.00099 -0.00818
Mg3 -0.00039 -0.00122 -0.00715
Mg4 -0.00031 -0.00022 -0.00107
Mg5 0.00047 0.00166 0.00649
Mg6 -0.00037 0.00266 0.00008
Mg7 -0.00300 0.00046 0.00260
Cl1 0.00274 -0.00336 0.00387
Cl2 -0.00002 -0.00261 -0.00066
Cl3 -0.00180 -0.00522 0.00116
Cl4 0.00043 -0.00001 0.00151
Cl5 -0.00021 -0.00053 0.00114
Cl6 -0.00039 0.00366 -0.00042
Cl7 0.00057 -0.00135 -0.00079
Cl8 0.00046 0.00130 0.00369
Cl9 -0.00491 -0.00852 -0.00364
Cl10 0.00021 0.00133 -0.00043
Cl11 -0.00052 0.00033 0.00151
Cl12 0.00004 0.00010 -0.00036
Cl13 -0.00043 0.00026 0.00006
Cl14 0.00651 -0.00992 -0.00538
Cl15 -0.00044 0.00109 0.00022
Cl16 0.00033 0.00399 -0.00023
Cl17 0.00084 -0.00082 -0.00303
Cl18 -0.00041 0.00186 -0.00087
Cl19 0.00032 0.00158 -0.00085
Cl20 -0.00001 -0.00036 -0.00040
Cl21 -0.00025 0.00016 0.00014
Cl22 0.00222 -0.00567 0.00280
Cl23 0.00021 -0.00053 0.00035
Cl24 -0.00088 -0.00521 -0.00084
As1 0.00079 0.00011 0.00168
As2 0.00119 -0.00333 -0.00011
As3 0.00135 0.00006 -0.00162
As4 -0.00087 0.00225 0.00163
As5 -0.00065 -0.00025 0.00014
As6 0.00134 0.00026 -0.00188
Ba1 -0.00013 -0.00089 0.00054
Ba2 -0.00148 -0.00666 0.00223
Ba3 0.00088 0.00011 0.00182
Ba4 0.00056 -0.00885 -0.00008
Ba5 0.00009 0.00876 -0.00495
Ba6 0.00004 -0.00756 -0.00332
Ba7 0.00041 -0.00573 0.00585
Ba8 0.00043 0.00000 -0.00054
Ba9 0.00006 -0.00230 0.00424
Ba10 -0.00007 0.00131 -0.00101
Ba11 -0.00436 0.04779 0.00561
Ba12 -0.00079 0.00112 -0.00049

Ba11 moved by 0.00085 0.00014 0.01498
Be1 0.00092 0.00065 -0.00060
Be2 -0.00148 -0.00052 -0.00071
Mg1 0.00037 0.00144 0.00283
Mg2 -0.00175 0.00456 0.00421
Mg3 0.00015 0.00155 -0.00075
Mg4 -0.00104 0.00141 0.00042
Mg5 -0.00034 -0.00369 0.00150
Mg6 0.00305 0.00053 0.00022
Mg7 -0.00025 -0.00245 0.00577
Cl1 0.00129 -0.00225 0.00578
Cl2 -0.00002 -0.00247 -0.00322
Cl3 -0.00370 -0.00128 0.00800
Cl4 0.00063 -0.00133 -0.00194
Cl5 0.00012 0.00030 -0.00196
Cl6 -0.00083 -0.00079 0.00310
Cl7 -0.00007 -0.00092 -0.00345
Cl8 0.00013 0.00124 0.00410
Cl9 0.00360 0.00361 0.00845
Cl10 0.00054 0.00068 -0.00218
Cl11 -0.00068 -0.00100 -0.00177
Cl12 -0.00005 0.00020 -0.00245
Cl13 -0.00036 0.00035 -0.00200
Cl14 -0.00398 0.00491 0.00824
Cl15 -0.00034 0.00074 -0.00241
Cl16 0.00068 -0.00031 0.00324
Cl17 0.00038 0.00084 0.00310
Cl18 0.00059 0.00094 -0.00070
Cl19 -0.00060 0.00089 -0.00081
Cl20 -0.00027 0.00045 -0.00351
Cl21 -0.00019 -0.00024 -0.00214
Cl22 0.00479 -0.00209 0.01064
Cl23 0.00028 -0.00083 -0.00190
Cl24 -0.00164 0.00083 0.00468
As1 0.00019 -0.00241 -0.00044
As2 -0.00118 0.00111 -0.00332
As3 -0.00022 0.00177 0.00043
As4 -0.00070 -0.00047 0.00195
As5 -0.00064 -0.00117 -0.00304
As6 0.00142 0.00068 -0.00229
Ba1 -0.00006 0.00115 0.00421
Ba2 -0.00088 -0.00598 -0.01008
Ba3 0.00115 -0.00008 0.00707
Ba4 0.00093 0.00164 -0.00351
Ba5 0.00058 0.00400 0.00578
Ba6 -0.00036 0.00392 -0.00097
Ba7 0.00030 -0.00101 -0.00918
Ba8 0.00051 0.00066 0.00354
Ba9 -0.00017 -0.00453 0.00829
Ba10 -0.00006 0.00108 0.00501
Ba11 0.00017 -0.00710 -0.04795
Ba12 -0.00089 0.00076 0.00267

Ba11 moved by -0.00085 -0.00014 -0.01498
Be1 -0.00058 0.00068 0.00052
Be2 -0.00126 0.00059 -0.00019
Mg1 -0.00119 -0.00408 -0.00399
Mg2 0.00352 -0.00575 -0.00504
Mg3 -0.00008 -0.00086 -0.00146
Mg4 -0.00026 -0.00084 -0.00202
Mg5 0.00180 0.00396 -0.00173
Mg6 -0.00358 0.00064 -0.00115
Mg7 -0.00409 0.00253 -0.00063
Cl1 0.00028 0.00014 -0.00261
Cl2 -0.00019 -0.00215 0.00177
Cl3 0.00414 0.00192 -0.00920
Cl4 -0.00025 0.00068 0.00155
Cl5 0.00013 0.00076 0.00454
Cl6 0.00048 0.00016 -0.00331
Cl7 0.00119 -0.00106 0.00217
Cl8 0.00099 0.00280 -0.00312
Cl9 -0.00379 -0.00338 -0.00800
Cl10 0.00011 0.00128 0.00105
Cl11 0.00013 0.00096 0.00150
Cl12 -0.00039 -0.00065 0.00236
Cl13 -0.00005 -0.00043 0.00274
Cl14 0.00408 -0.00374 -0.00871
Cl15 -0.00022 0.00179 0.00264
Cl16 -0.00061 0.00029 -0.00325
Cl17 -0.00033 -0.00271 -0.00188
Cl18 -0.00036 -0.00145 0.00004
Cl19 0.00037 -0.00186 0.00006
Cl20 -0.00032 0.00079 0.00288
Cl21 -0.00019 -0.00014 0.00198
Cl22 -0.00551 0.00266 -0.01012
Cl23 0.00012 -0.00086 0.00215
Cl24 0.00072 -0.00167 -0.00414
As1 0.00100 0.00094 0.00083
As2 0.00316 -0.00008 0.00342
As3 0.00101 -0.00164 0.00029
As4 -0.00043 0.00039 0.00033
As5 0.00053 0.00202 -0.00002
As6 0.00219 -0.00212 0.00020
Ba1 -0.00016 0.00086 -0.00283
Ba2 -0.00219 0.00670 0.00844
Ba3 0.00071 -0.00045 -0.00300
Ba4 0.00069 -0.00086 0.00314
Ba5 -0.00036 -0.00406 -0.00646
Ba6 0.00029 -0.00350 0.00101
Ba7 0.00069 0.00068 0.01003
Ba8 0.00043 0.00083 -0.00427
Ba9 0.00038 0.00231 -0.00715
Ba10 0.00001 -0.00033 -0.00490
Ba11 -0.00189 0.00539 0.04733
Ba12 -0.00087 0.00196 -0.00380

Ba12 moved by 0.01500 0.00000 0.00000
Be1 0.00092 -0.00122 -0.00070
Be2 0.00404 0.00096 0.00514
Mg1 0.00045 -0.00191 -0.00015
Mg2 0.00051 -0.00077 -0.00063
Mg3 0.00032 0.00043 -0.00121
Mg4 -0.00154 0.00000 -0.00014
Mg5 0.00039 0.00079 -0.00525
Mg6 0.00040 -0.00004 -0.00001
Mg7 0.00803 -0.00288 0.00917
Cl1 0.00083 -0.00098 0.00160
Cl2 0.00842 0.00876 0.00285
Cl3 0.00005 0.00021 -0.00041
Cl4 0.00021 -0.00063 -0.00104
Cl5 -0.00001 0.00042 0.00068
Cl6 -0.00028 -0.00039 -0.00016
Cl7 0.00630 -0.00681 -0.00277
Cl8 0.00046 0.00192 0.00054
Cl9 0.00004 0.00023 0.00011
Cl10 0.00260 0.00134 -0.00107
Cl11 -0.00039 0.00032 0.00059
Cl12 -0.00020 -0.00096 -0.00003
Cl13 -0.00002 0.00065 0.00037
Cl14 -0.00006 0.00076 -0.00023
Cl15 -0.00109 0.00178 0.00015
Cl16 0.00009 -0.00008 -0.00003
Cl17 0.00050 -0.00098 0.00061
Cl18 0.00020 -0.00025 -0.00042
Cl19 0.00001 -0.00052 -0.00034
Cl20 -0.00043 0.00070 -0.00001
Cl21 0.01261 -0.00627 0.01686
Cl22 -0.00013 0.00011 0.00046
Cl23 0.01308 0.00314 -0.01310
Cl24 -0.00058 -0.00020 0.00002
As1 0.00076 -0.00020 0.00046
As2 0.00030 0.00048 0.00016
As3 0.00143 -0.00191 0.00413
As4 -0.00248 0.00004 0.00084
As5 0.00019 0.00077 -0.00167
As6 0.00123 -0.00131 -0.00596
Ba1 -0.00417 0.00124 0.00029
Ba2 -0.00156 0.00040 -0.00077
Ba3 -0.00182 0.00043 0.00202
Ba4 0.00063 0.00048 -0.00054
Ba5 -0.00037 -0.00007 -0.00016
Ba6 0.00032 0.00022 0.00014
Ba7 0.00070 -0.00016 0.00076
Ba8 0.00647 -0.00051 0.00023
Ba9 0.00051 -0.00105 0.00069
Ba10 0.00761 0.00081 0.00135
Ba11 -0.00096 -0.00082 -0.00067
Ba12 -0.06454 0.00352 -0.01274

Ba12 moved by -0.01500 0.00000 0.00000
Be1 -0.00052 0.00251 0.00060
Be2 -0.00673 -0.00089 -0.00614
Mg1 -0.00126 -0.00074 -0.00102
Mg2 0.00131 -0.00053 -0.00026
Mg3 -0.00025 0.00025 -0.00097
Mg4 0.00023 0.00059 -0.00141
Mg5 0.00102 -0.00043 0.00498
Mg6 -0.00098 0.00119 -0.00088
Mg7 -0.01244 0.00311 -0.00418
Cl1 0.00075 -0.00116 0.00152
Cl2 -0.00853 -0.01300 -0.00417
Cl3 0.00006 0.00018 -0.00035
Cl4 0.00017 -0.00003 0.00066
Cl5 0.00025 0.00065 0.00190
Cl6 -0.00007 -0.00023 -0.00005
Cl7 -0.00548 0.00521 0.00160
Cl8 0.00064 0.00209 0.00041
Cl9 -0.00004 0.00023 0.00045
Cl10 -0.00197 0.00062 -0.00007
Cl11 -0.00016 -0.00037 -0.00086
Cl12 -0.00025 0.00052 -0.00006
Cl13 -0.00040 -0.00073 0.00037
Cl14 0.00002 0.00059 -0.00017
Cl15 0.00053 0.00076 0.00008
Cl16 -0.00002 0.00006 0.00002
Cl17 -0.00045 -0.00084 0.00057
Cl18 0.00004 -0.00026 -0.00023
Cl19 -0.00024 -0.00044 -0.00040
Cl20 -0.00017 0.00054 -0.00063
Cl21 -0.01276 0.00564 -0.01643
Cl22 -0.00015 0.00013 0.00063
Cl23 -0.01321 -0.00506 0.01403
Cl24 -0.00032 -0.00062 0.00047
As1 0.00043 -0.00123 -0.00008
As2 0.00164 0.00055 -0.00028
As3 -0.00069 0.00202 -0.00345
As4 0.00132 -0.00012 0.00143
As5 -0.00030 0.00010 -0.00140
As6 0.00274 -0.00020 0.00375
Ba1 0.00395 0.00076 0.00108
Ba2 -0.00150 0.00031 -0.00089
Ba3 0.00368 -0.00096 0.00204
Ba4 0.00098 0.00029 0.00017
Ba5 0.00060 0.00005 -0.00053
Ba6 -0.00039 0.00018 -0.00013
Ba7 0.00029 -0.00021 0.00014
Ba8 -0.00552 0.00190 -0.00092
Ba9 -0.00030 -0.00119 0.00046
Ba10 -0.00765 -0.00002 -0.00119
Ba11 -0.00091 -0.00065 -0.00066
Ba12 0.06299 -0.00114 0.01045

Ba12 moved by 0.00011 0.01500 0.00001
Be1 0.00114 0.00034 -0.00011
Be2 -0.00161 -0.00300 0.00253
Mg1 -0.00008 0.00179 -0.00233
Mg2 0.00089 0.00098 -0.00036
Mg3 -0.00065 0.00181 -0.00120
Mg4 -0.00117 0.00667 0.00693
Mg5 0.00379 -0.00201 -0.00337
Mg6 0.00021 0.00180 -0.00106
Mg7 -0.00731 -0.00179 -0.00614
Cl1 0.00080 -0.00163 0.00164
Cl2 0.01214 0.02067 0.00410
Cl3 0.00005 -0.00009 -0.00042
Cl4 0.00046 0.00095 0.00004
Cl5 -0.00013 -0.00037 -0.00037
Cl6 -0.00019 -0.00001 -0.00041
Cl7 -0.00614 0.01031 0.00275
Cl8 0.00046 0.00127 0.00016
Cl9 -0.00012 0.00041 0.00041
Cl10 0.00082 0.00823 -0.00488
Cl11 -0.00064 0.00116 -0.00003
Cl12 -0.00037 -0.00211 0.00096
Cl13 -0.00011 -0.00203 0.00146
Cl14 0.00009 0.00081 -0.00003
Cl15 -0.00050 -0.00194 0.00036
Cl16 -0.00004 0.00028 -0.00011
Cl17 -0.00048 -0.00021 0.00067
Cl18 -0.00011 -0.00049 0.00014
Cl19 0.00012 -0.00074 0.00012
Cl20 -0.00005 -0.00011 -0.00157
Cl21 -0.00574 0.00525 -0.00748
Cl22 -0.00012 -0.00019 0.00050
Cl23 0.00467 0.00433 -0.00487
Cl24 -0.00062 -0.00057 0.00046
As1 0.00121 -0.00238 -0.00109
As2 0.00079 -0.00068 0.00185
As3 -0.00039 0.00535 -0.00609
As4 -0.00248 -0.00006 -0.00133
As5 -0.00033 -0.00244 -0.00200
As6 0.00057 0.00418 -0.00147
Ba1 0.00023 0.00159 -0.00395
Ba2 -0.00160 0.00088 -0.00092
Ba3 -0.00035 0.01027 0.00404
Ba4 0.00107 0.00009 0.00054
Ba5 0.00006 -0.00065 0.00047
Ba6 -0.00002 -0.00036 -0.00031
Ba7 0.00030 -0.00113 -0.00017
Ba8 -0.00023 0.00627 -0.00163
Ba9 0.00017 0.00082 0.00027
Ba10 0.00168 -0.00672 0.00672
Ba11 -0.00097 -0.00049 -0.00127
Ba12 0.00087 -0.06434 0.01785

Ba12 moved by -0.00011 -0.01500 -0.00001
Be1 -0.00081 0.00104 0.00004
Be2 -0.00112 0.00312 -0.00335
Mg1 -0.00075 -0.00443 0.00114
Mg2 0.00095 -0.00227 -0.00054
Mg3 0.00071 -0.00112 -0.00098
Mg4 -0.00011 -0.00618 -0.00864
Mg5 -0.00233 0.00228 0.00315
Mg6 -0.00078 -0.00066 0.00017
Mg7 0.00293 0.00180 0.01119
Cl1 0.00078 -0.00053 0.00148
Cl2 -0.01155 -0.02404 -0.00511
Cl3 0.00006 0.00049 -0.00034
Cl4 -0.00008 -0.00160 -0.00041
Cl5 0.00037 0.00144 0.00293
Cl6 -0.00016 -0.00061 0.00020
Cl7 0.00678 -0.01175 -0.00386
Cl8 0.00065 0.00274 0.00079
Cl9 0.00012 0.00006 0.00015
Cl10 -0.00028 -0.00722 0.00392
Cl11 0.00010 -0.00121 -0.00023
Cl12 -0.00006 0.00166 -0.00106
Cl13 -0.00032 0.00194 -0.00073
Cl14 -0.00012 0.00053 -0.00037
Cl15 -0.00006 0.00447 -0.00013
Cl16 0.00011 -0.00029 0.00010
Cl17 0.00053 -0.00159 0.00049
Cl18 0.00034 -0.00002 -0.00080
Cl19 -0.00035 -0.00023 -0.00086
Cl20 -0.00054 0.00135 0.00093
Cl21 0.00536 -0.00556 0.00734
Cl22 -0.00016 0.00043 0.00059
Cl23 -0.00428 -0.00598 0.00515
Cl24 -0.00027 -0.00025 0.00004
As1 -0.00004 0.00090 0.00149
As2 0.00114 0.00172 -0.00197
As3 0.00115 -0.00525 0.00671
As4 0.00139 -0.00005 0.00362
As5 0.00024 0.00332 -0.00104
As6 0.00306 -0.00565 -0.00064
Ba1 -0.00047 0.00045 0.00533
Ba2 -0.00146 -0.00016 -0.00074
Ba3 0.00219 -0.01078 0.00006
Ba4 0.00054 0.00070 -0.00088
Ba5 0.00017 0.00062 -0.00116
Ba6 -0.00005 0.00077 0.00033
Ba7 0.00069 0.00075 0.00107
Ba8 0.00119 -0.00476 0.00093
Ba9 0.00004 -0.00306 0.00089
Ba10 -0.00172 0.00742 -0.00660
Ba11 -0.00090 -0.00098 -0.00006
Ba12 -0.00281 0.06624 -0.01972

Ba12 moved by 0.00085 0.00014 0.01498
Be1 0.00150 0.00290 0.00020
Be2 0.00596 0.00330 0.00764
Mg1 -0.00032 -0.00067 -0.00485
Mg2 0.00141 -0.00132 0.00024
Mg3 0.00068 0.00248 -0.00069
Mg4 -0.00076 0.00325 -0.00459
Mg5 -0.00578 -0.00332 0.00786
Mg6 0.00022 -0.00268 0.00194
Mg7 0.00360 -0.00625 -0.00337
Cl1 0.00064 -0.00131 0.00058
Cl2 0.00510 0.00454 0.00622
Cl3 0.00012 0.00020 -0.00203
Cl4 -0.00007 -0.00093 -0.00327
Cl5 0.00051 -0.00047 0.00045
Cl6 -0.00044 -0.00043 -0.00239
Cl7 -0.00102 0.00204 0.00745
Cl8 0.00030 0.00134 -0.00101
Cl9 0.00006 0.00022 -0.00199
Cl10 -0.00018 0.00038 0.00494
Cl11 -0.00002 -0.00050 -0.00284
Cl12 0.00009 0.00125 0.00024
Cl13 -0.00036 0.00179 0.00068
Cl14 -0.00012 0.00072 -0.00246
Cl15 -0.00046 0.00137 0.00264
Cl16 0.00027 -0.00019 -0.00214
Cl17 0.00097 -0.00087 -0.00129
Cl18 0.00037 0.00038 -0.00243
Cl19 -0.00039 0.00015 -0.00247
Cl20 -0.00071 -0.00044 -0.00093
Cl21 0.01666 -0.00778 0.02437
Cl22 -0.00019 0.00014 -0.00110
Cl23 -0.01303 -0.00528 0.01757
Cl24 -0.00039 0.00012 -0.00151
As1 -0.00004 -0.00209 0.00234
As2 0.00041 0.00269 0.00013
As3 0.00482 -0.00746 0.01877
As4 -0.00195 -0.00436 -0.00168
As5 0.00009 0.00108 0.00081
As6 -0.00296 -0.00221 0.00319
Ba1 -0.00118 -0.00449 0.00930
Ba2 -0.00165 0.00051 0.00296
Ba3 0.00004 0.00107 -0.00094
Ba4 0.00071 0.00098 0.00269
Ba5 -0.00001 0.00123 0.00357
Ba6 0.00006 -0.00018 0.00500
Ba7 0.00075 -0.00059 0.00563
Ba8 0.00140 -0.00585 -0.00962
Ba9 0.00020 -0.00145 0.00293
Ba10 0.00215 0.00797 0.00299
Ba11 -0.00103 -0.00081 0.00257
Ba12 -0.01607 0.01983 -0.09226

Ba12 moved by -0.00085 -0.00014 -0.01498
Be1 -0.00119 -0.00156 -0.00027
Be2 -0.00887 -0.00327 -0.00869
Mg1 -0.00051 -0.00198 0.00370
Mg2 0.00042 0.00004 -0.00113
Mg3 -0.00062 -0.00182 -0.00148
Mg4 -0.00053 -0.00270 0.00304
Mg5 0.00738 0.00371 -0.00823
Mg6 -0.00080 0.00385 -0.00287
Mg7 -0.00799 0.00636 0.00858
Cl1 0.00094 -0.00083 0.00254
Cl2 -0.00526 -0.00906 -0.00771
Cl3 -0.00002 0.00020 0.00128
Cl4 0.00044 0.00027 0.00289
Cl5 -0.00027 0.00153 0.00214
Cl6 0.00009 -0.00019 0.00218
Cl7 0.00215 -0.00404 -0.00876
Cl8 0.00080 0.00268 0.00196
Cl9 -0.00007 0.00024 0.00255
Cl10 0.00082 0.00162 -0.00610
Cl11 -0.00051 0.00045 0.00257
Cl12 -0.00053 -0.00169 -0.00032
Cl13 -0.00006 -0.00187 0.00008
Cl14 0.00009 0.00062 0.00206
Cl15 -0.00010 0.00118 -0.00241
Cl16 -0.00021 0.00018 0.00214
Cl17 -0.00093 -0.00094 0.00246
Cl18 -0.00014 -0.00088 0.00178
Cl19 0.00016 -0.00111 0.00173
Cl20 0.00011 0.00167 0.00031
Cl21 -0.01612 0.00685 -0.02348
Cl22 -0.00008 0.00010 0.00220
Cl23 0.01277 0.00332 -0.01677
Cl24 -0.00051 -0.00094 0.00199
As1 0.00124 0.00064 -0.00197
As2 0.00153 -0.00167 -0.00026
As3 -0.00435 0.00805 -0.01907
As4 0.00085 0.00432 0.00397
As5 -0.00020 -0.00023 -0.00389
As6 0.00666 0.00075 -0.00534
Ba1 0.00094 0.00644 -0.00786
Ba2 -0.00141 0.00020 -0.00463
Ba3 0.00182 -0.00163 0.00499
Ba4 0.00090 -0.00020 -0.00305
Ba5 0.00024 -0.00125 -0.00427
Ba6 -0.00013 0.00058 -0.00498
Ba7 0.00023 0.00023 -0.00476
Ba8 -0.00046 0.00734 0.00887
Ba9 0.00001 -0.00079 -0.00179
Ba10 -0.00217 -0.00716 -0.00291
Ba11 -0.00084 -0.00065 -0.00390
Ba12 0.01430 -0.01698 0.09092
```

### The stretched cell

Its vectors, as rows in Å, are:

```
 7.1734   0.0010   0.0020
 0.0902  11.7806  -0.0051
 0.9921   0.1499  17.3602
```

It returned this stress in GPa, positive in tension:

```
 0.3501  -0.0003  -0.0003
-0.0003   0.3487   0.0007
-0.0003   0.0007   0.3484
```

So its pressure is -0.3493 GPa from the relaxed cell's 0.0003, at a volume +1.20% from it. The largest force left on an atom is 3.2 meV/Å. Its displaced cells returned these forces in eV/Å, with the shifts in Å:

```
at rest
Be1 0.00011 0.00061 -0.00007
Be2 -0.00129 0.00007 -0.00046
Mg1 -0.00047 -0.00133 -0.00062
Mg2 0.00094 -0.00072 -0.00038
Mg3 0.00006 0.00034 -0.00105
Mg4 -0.00066 0.00026 -0.00083
Mg5 0.00081 0.00022 -0.00009
Mg6 -0.00030 0.00061 -0.00040
Mg7 -0.00211 0.00003 0.00246
Cl1 0.00064 -0.00101 0.00138
Cl2 -0.00014 -0.00230 -0.00074
Cl3 0.00007 0.00017 -0.00033
Cl4 0.00018 -0.00032 -0.00018
Cl5 0.00017 0.00056 0.00116
Cl6 -0.00019 -0.00029 -0.00011
Cl7 0.00064 -0.00087 -0.00066
Cl8 0.00053 0.00188 0.00049
Cl9 0.00001 0.00024 0.00029
Cl10 0.00032 0.00084 -0.00043
Cl11 -0.00026 -0.00004 -0.00011
Cl12 -0.00018 -0.00023 -0.00009
Cl13 -0.00022 0.00000 0.00035
Cl14 -0.00003 0.00066 -0.00017
Cl15 -0.00046 0.00117 0.00020
Cl16 0.00004 0.00002 0.00002
Cl17 0.00014 -0.00083 0.00049
Cl18 0.00012 -0.00025 -0.00033
Cl19 -0.00010 -0.00049 -0.00038
Cl20 -0.00029 0.00062 -0.00031
Cl21 -0.00020 -0.00024 -0.00008
Cl22 -0.00014 0.00013 0.00054
Cl23 0.00022 -0.00084 0.00011
Cl24 -0.00053 -0.00032 0.00020
As1 0.00059 -0.00061 0.00020
As2 0.00089 0.00045 -0.00008
As3 0.00024 -0.00004 0.00036
As4 -0.00046 -0.00010 0.00106
As5 0.00006 0.00042 -0.00127
As6 0.00169 -0.00064 -0.00093
Ba1 -0.00011 0.00100 0.00067
Ba2 -0.00141 0.00030 -0.00068
Ba3 0.00101 -0.00026 0.00177
Ba4 0.00079 0.00039 -0.00011
Ba5 0.00011 -0.00002 -0.00035
Ba6 -0.00003 0.00022 0.00001
Ba7 0.00038 -0.00024 0.00039
Ba8 0.00039 0.00078 -0.00034
Ba9 0.00011 -0.00111 0.00057
Ba10 -0.00007 0.00040 0.00003
Ba11 -0.00080 -0.00071 -0.00061
Ba12 -0.00082 0.00142 -0.00055

Be1 moved by 0.01500 0.00000 0.00000
Be1 -0.10277 -0.01672 0.02320
Be2 -0.00081 0.02159 0.00033
Mg1 -0.00494 0.00095 -0.00128
Mg2 0.00517 -0.00057 0.00128
Mg3 -0.00556 -0.00815 -0.00098
Mg4 0.00727 -0.00316 0.00208
Mg5 0.00427 0.00037 0.00022
Mg6 -0.00169 0.00072 -0.00095
Mg7 -0.00493 -0.00144 0.00378
Cl1 -0.00046 -0.00019 0.00018
Cl2 -0.00054 -0.00223 -0.00049
Cl3 0.00014 0.00026 -0.00013
Cl4 0.00022 -0.00041 0.00023
Cl5 0.00014 0.00057 0.00148
Cl6 0.00065 -0.00038 0.00108
Cl7 0.00189 0.00017 0.00001
Cl8 0.00194 0.00353 0.00025
Cl9 -0.00021 -0.00007 0.00058
Cl10 -0.00094 0.00133 -0.00196
Cl11 -0.00031 -0.00013 0.00030
Cl12 0.00003 -0.00016 0.00028
Cl13 -0.00043 0.00008 0.00061
Cl14 0.00021 0.00033 0.00014
Cl15 0.00061 0.00054 0.00180
Cl16 -0.00083 -0.00005 0.00106
Cl17 -0.00041 -0.00140 -0.00079
Cl18 0.00010 -0.00015 0.00013
Cl19 -0.00008 -0.00038 0.00006
Cl20 -0.00025 0.00062 0.00010
Cl21 -0.00060 -0.00024 0.00021
Cl22 -0.00023 0.00023 0.00067
Cl23 0.00075 -0.00088 0.00048
Cl24 -0.00042 -0.00067 -0.00006
As1 0.02888 0.02563 -0.00262
As2 0.00112 -0.00113 -0.00191
As3 0.00205 -0.00291 -0.00115
As4 0.04376 0.00034 -0.02218
As5 0.00138 0.00279 -0.00237
As6 0.02146 -0.02357 -0.00979
Ba1 -0.00013 0.00108 0.00002
Ba2 -0.00131 -0.00073 -0.00170
Ba3 0.00086 -0.00073 0.00161
Ba4 0.00622 0.00013 0.01216
Ba5 0.00011 0.00013 -0.00100
Ba6 -0.00007 0.00063 -0.00101
Ba7 0.00065 0.00300 -0.00121
Ba8 -0.00108 0.00067 -0.00246
Ba9 0.00013 -0.00131 -0.00012
Ba10 0.00002 0.00048 -0.00099
Ba11 -0.00075 -0.00080 0.00013
Ba12 -0.00028 0.00234 0.00069

Be1 moved by -0.01500 0.00000 0.00000
Be1 0.10085 0.01842 -0.02139
Be2 -0.00176 -0.02111 -0.00131
Mg1 0.00397 -0.00364 0.00004
Mg2 -0.00330 -0.00085 -0.00202
Mg3 0.00561 0.00883 -0.00109
Mg4 -0.00855 0.00362 -0.00374
Mg5 -0.00264 0.00005 -0.00039
Mg6 0.00109 0.00051 0.00015
Mg7 0.00067 0.00150 0.00115
Cl1 0.00174 -0.00184 0.00258
Cl2 0.00026 -0.00236 -0.00098
Cl3 0.00001 0.00008 -0.00053
Cl4 0.00013 -0.00024 -0.00059
Cl5 0.00020 0.00055 0.00083
Cl6 -0.00102 -0.00021 -0.00129
Cl7 -0.00061 -0.00192 -0.00133
Cl8 -0.00087 0.00025 0.00075
Cl9 0.00023 0.00055 0.00000
Cl10 0.00158 0.00035 0.00109
Cl11 -0.00021 0.00005 -0.00052
Cl12 -0.00039 -0.00030 -0.00046
Cl13 0.00000 -0.00009 0.00008
Cl14 -0.00026 0.00100 -0.00049
Cl15 -0.00152 0.00181 -0.00141
Cl16 0.00091 0.00009 -0.00104
Cl17 0.00070 -0.00026 0.00177
Cl18 0.00013 -0.00035 -0.00078
Cl19 -0.00013 -0.00060 -0.00083
Cl20 -0.00033 0.00062 -0.00073
Cl21 0.00020 -0.00023 -0.00037
Cl22 -0.00005 0.00003 0.00040
Cl23 -0.00031 -0.00080 -0.00026
Cl24 -0.00064 0.00002 0.00046
As1 -0.02832 -0.02830 0.00315
As2 0.00066 0.00204 0.00173
As3 -0.00160 0.00279 0.00185
As4 -0.04194 -0.00033 0.02229
As5 -0.00131 -0.00194 -0.00017
As6 -0.01792 0.02273 0.00810
Ba1 -0.00008 0.00091 0.00133
Ba2 -0.00149 0.00134 0.00035
Ba3 0.00117 0.00021 0.00193
Ba4 -0.00469 0.00065 -0.01251
Ba5 0.00011 -0.00017 0.00030
Ba6 0.00000 -0.00019 0.00104
Ba7 0.00013 -0.00350 0.00198
Ba8 0.00186 0.00089 0.00173
Ba9 0.00009 -0.00091 0.00126
Ba10 -0.00017 0.00033 0.00105
Ba11 -0.00084 -0.00062 -0.00135
Ba12 -0.00134 0.00051 -0.00179

Be1 moved by 0.00011 0.01500 -0.00001
Be1 -0.01660 -0.13957 -0.01050
Be2 0.02051 0.02356 -0.00828
Mg1 -0.00161 0.00413 -0.00094
Mg2 0.00129 0.00463 0.00175
Mg3 -0.00807 0.00948 0.00755
Mg4 0.00397 -0.00316 -0.00119
Mg5 -0.00088 0.00518 -0.00392
Mg6 -0.00030 0.00303 0.00003
Mg7 -0.00039 0.00639 0.00167
Cl1 -0.00054 -0.00089 -0.00034
Cl2 0.00022 -0.00397 -0.00158
Cl3 0.00007 0.00002 -0.00055
Cl4 0.00021 -0.00034 -0.00053
Cl5 0.00021 0.00027 0.00101
Cl6 0.00000 -0.00001 -0.00042
Cl7 0.00005 -0.00279 -0.00146
Cl8 0.00114 0.00153 -0.00102
Cl9 0.00013 0.00017 0.00032
Cl10 -0.00069 0.00253 0.00048
Cl11 -0.00029 -0.00006 -0.00046
Cl12 -0.00012 -0.00002 0.00009
Cl13 -0.00027 0.00024 0.00058
Cl14 -0.00015 0.00063 -0.00026
Cl15 0.00042 -0.00004 0.00251
Cl16 -0.00022 0.00023 -0.00049
Cl17 0.00063 -0.00099 0.00266
Cl18 0.00011 -0.00010 -0.00058
Cl19 -0.00011 -0.00036 -0.00065
Cl20 -0.00032 0.00030 -0.00036
Cl21 -0.00005 0.00057 -0.00130
Cl22 -0.00013 -0.00003 0.00033
Cl23 0.00023 0.00004 -0.00106
Cl24 -0.00049 -0.00092 0.00051
As1 0.02510 0.04244 -0.00664
As2 0.00081 -0.00453 0.00023
As3 -0.00132 -0.00184 0.00280
As4 -0.00012 0.01323 -0.00264
As5 -0.00179 -0.00186 -0.00154
As6 -0.01904 0.05103 0.01969
Ba1 -0.00015 0.00019 0.00136
Ba2 -0.00142 0.00012 -0.00004
Ba3 0.00083 0.00110 0.00096
Ba4 0.00116 -0.00508 0.00238
Ba5 0.00007 0.00028 -0.00006
Ba6 -0.00004 -0.00014 0.00045
Ba7 0.00071 -0.00148 0.00018
Ba8 0.00055 -0.00463 -0.00389
Ba9 0.00012 -0.00102 0.00065
Ba10 0.00000 0.00122 0.00135
Ba11 -0.00078 0.00018 -0.00061
Ba12 -0.00264 0.00113 0.00179

Be1 moved by -0.00011 -0.01500 0.00001
Be1 0.02006 0.13923 0.00862
Be2 -0.02222 -0.02218 0.00713
Mg1 0.00063 -0.00686 -0.00032
Mg2 0.00060 -0.00610 -0.00245
Mg3 0.00835 -0.00919 -0.00991
Mg4 -0.00533 0.00365 -0.00046
Mg5 0.00250 -0.00469 0.00379
Mg6 -0.00031 -0.00179 -0.00083
Mg7 -0.00391 -0.00627 0.00328
Cl1 0.00182 -0.00112 0.00311
Cl2 -0.00050 -0.00062 0.00012
Cl3 0.00008 0.00032 -0.00012
Cl4 0.00014 -0.00031 0.00017
Cl5 0.00013 0.00085 0.00131
Cl6 -0.00038 -0.00057 0.00019
Cl7 0.00124 0.00105 0.00015
Cl8 -0.00008 0.00223 0.00200
Cl9 -0.00010 0.00031 0.00026
Cl10 0.00137 -0.00086 -0.00135
Cl11 -0.00024 -0.00003 0.00023
Cl12 -0.00024 -0.00043 -0.00026
Cl13 -0.00016 -0.00024 0.00011
Cl14 0.00010 0.00069 -0.00009
Cl15 -0.00133 0.00241 -0.00212
Cl16 0.00029 -0.00020 0.00053
Cl17 -0.00035 -0.00068 -0.00167
Cl18 0.00012 -0.00039 -0.00008
Cl19 -0.00010 -0.00062 -0.00011
Cl20 -0.00026 0.00094 -0.00027
Cl21 -0.00035 -0.00105 0.00113
Cl22 -0.00014 0.00029 0.00074
Cl23 0.00021 -0.00173 0.00127
Cl24 -0.00056 0.00027 -0.00012
As1 -0.02608 -0.04611 0.00734
As2 0.00098 0.00543 -0.00044
As3 0.00178 0.00172 -0.00208
As4 -0.00137 -0.01338 0.00519
As5 0.00188 0.00270 -0.00100
As6 0.02092 -0.04925 -0.02017
Ba1 -0.00006 0.00180 -0.00001
Ba2 -0.00139 0.00048 -0.00131
Ba3 0.00121 -0.00163 0.00257
Ba4 0.00053 0.00588 -0.00249
Ba5 0.00014 -0.00032 -0.00064
Ba6 -0.00003 0.00058 -0.00042
Ba7 0.00004 0.00101 0.00059
Ba8 0.00025 0.00620 0.00318
Ba9 0.00009 -0.00120 0.00049
Ba10 -0.00015 -0.00040 -0.00129
Ba11 -0.00081 -0.00159 -0.00060
Ba12 0.00100 0.00174 -0.00290

Be1 moved by 0.00086 0.00013 0.01498
Be1 0.01616 -0.01148 -0.07555
Be2 -0.00016 -0.00607 -0.00501
Mg1 -0.00114 -0.00029 0.00065
Mg2 -0.00094 -0.00171 0.00062
Mg3 -0.00029 0.00814 0.00027
Mg4 -0.00105 0.00304 -0.00363
Mg5 -0.00188 0.00075 -0.00291
Mg6 0.00061 0.00091 -0.00014
Mg7 -0.00007 0.00093 0.00500
Cl1 0.00126 -0.00144 0.00262
Cl2 -0.00019 -0.00231 -0.00080
Cl3 0.00005 0.00011 -0.00037
Cl4 0.00015 -0.00032 -0.00028
Cl5 0.00017 0.00055 0.00115
Cl6 0.00001 -0.00005 -0.00100
Cl7 0.00069 -0.00082 -0.00073
Cl8 0.00000 0.00067 0.00006
Cl9 0.00010 0.00031 0.00031
Cl10 -0.00029 0.00081 0.00105
Cl11 -0.00024 -0.00004 -0.00021
Cl12 -0.00025 -0.00010 -0.00024
Cl13 -0.00012 0.00013 0.00019
Cl14 -0.00008 0.00077 -0.00017
Cl15 0.00016 0.00103 0.00091
Cl16 -0.00020 0.00004 -0.00006
Cl17 0.00051 -0.00030 0.00165
Cl18 0.00013 -0.00028 -0.00046
Cl19 -0.00011 -0.00051 -0.00049
Cl20 -0.00029 0.00059 -0.00029
Cl21 -0.00014 -0.00046 -0.00034
Cl22 -0.00010 0.00009 0.00058
Cl23 0.00014 -0.00101 -0.00013
Cl24 -0.00056 -0.00032 0.00026
As1 0.00227 -0.00644 0.00948
As2 0.00095 -0.00175 0.00030
As3 -0.00006 0.00157 0.00101
As4 -0.01799 -0.00346 0.02599
As5 0.00060 -0.00090 -0.00171
As6 -0.00499 0.01947 0.01584
Ba1 -0.00012 0.00092 0.00092
Ba2 -0.00165 0.00061 -0.00050
Ba3 0.00103 -0.00026 0.00149
Ba4 0.01142 0.00202 0.01483
Ba5 0.00008 -0.00001 -0.00032
Ba6 0.00007 0.00003 0.00026
Ba7 0.00020 -0.00135 0.00108
Ba8 -0.00178 -0.00206 0.00944
Ba9 0.00014 -0.00111 0.00065
Ba10 -0.00008 0.00056 0.00002
Ba11 -0.00071 -0.00064 -0.00112
Ba12 -0.00141 0.00142 -0.00018

Be1 moved by -0.00086 -0.00013 -0.01498
Be1 -0.01645 0.01240 0.07596
Be2 -0.00255 0.00600 0.00417
Mg1 0.00018 -0.00238 -0.00192
Mg2 0.00281 0.00025 -0.00135
Mg3 0.00043 -0.00752 -0.00233
Mg4 -0.00025 -0.00257 0.00193
Mg5 0.00348 -0.00029 0.00277
Mg6 -0.00121 0.00033 -0.00066
Mg7 -0.00419 -0.00086 -0.00006
Cl1 0.00003 -0.00058 0.00014
Cl2 -0.00009 -0.00228 -0.00067
Cl3 0.00010 0.00023 -0.00029
Cl4 0.00020 -0.00033 -0.00008
Cl5 0.00016 0.00058 0.00116
Cl6 -0.00040 -0.00054 0.00078
Cl7 0.00060 -0.00093 -0.00058
Cl8 0.00106 0.00309 0.00091
Cl9 -0.00007 0.00017 0.00027
Cl10 0.00092 0.00087 -0.00193
Cl11 -0.00028 -0.00004 -0.00002
Cl12 -0.00010 -0.00035 0.00006
Cl13 -0.00031 -0.00014 0.00050
Cl14 0.00003 0.00055 -0.00018
Cl15 -0.00107 0.00133 -0.00050
Cl16 0.00028 -0.00001 0.00010
Cl17 -0.00022 -0.00138 -0.00066
Cl18 0.00011 -0.00021 -0.00019
Cl19 -0.00010 -0.00047 -0.00028
Cl20 -0.00029 0.00065 -0.00033
Cl21 -0.00025 -0.00002 0.00017
Cl22 -0.00018 0.00017 0.00049
Cl23 0.00030 -0.00067 0.00035
Cl24 -0.00049 -0.00033 0.00013
As1 -0.00081 0.00561 -0.00919
As2 0.00084 0.00263 -0.00049
As3 0.00053 -0.00168 -0.00029
As4 0.01801 0.00332 -0.02425
As5 -0.00050 0.00174 -0.00083
As6 0.00822 -0.02048 -0.01785
Ba1 -0.00010 0.00107 0.00044
Ba2 -0.00116 -0.00002 -0.00085
Ba3 0.00100 -0.00027 0.00205
Ba4 -0.01015 -0.00127 -0.01536
Ba5 0.00013 -0.00003 -0.00038
Ba6 -0.00014 0.00042 -0.00024
Ba7 0.00056 0.00086 -0.00030
Ba8 0.00248 0.00354 -0.00981
Ba9 0.00008 -0.00111 0.00049
Ba10 -0.00007 0.00026 0.00003
Ba11 -0.00088 -0.00077 -0.00010
Ba12 -0.00022 0.00145 -0.00093

Be2 moved by 0.01500 0.00000 0.00000
Be1 0.00059 0.02180 0.00095
Be2 -0.10539 -0.03359 0.02332
Mg1 -0.00164 -0.00102 -0.00061
Mg2 0.00279 0.00007 -0.00014
Mg3 -0.00144 -0.00095 0.00030
Mg4 0.00211 0.00062 -0.00053
Mg5 0.00797 -0.00278 0.00257
Mg6 -0.00285 0.00373 -0.00110
Mg7 -0.00859 -0.00815 0.00252
Cl1 0.00036 -0.00141 0.00102
Cl2 -0.00064 -0.00165 -0.00074
Cl3 0.00011 0.00015 0.00008
Cl4 0.00020 -0.00020 0.00028
Cl5 0.00011 0.00061 0.00138
Cl6 0.00037 -0.00026 0.00019
Cl7 0.00169 0.00022 -0.00158
Cl8 0.00174 0.00333 0.00144
Cl9 -0.00024 0.00032 0.00062
Cl10 -0.00002 0.00020 -0.00139
Cl11 -0.00029 0.00005 0.00031
Cl12 0.00003 -0.00053 0.00035
Cl13 -0.00044 -0.00032 0.00067
Cl14 0.00022 0.00067 0.00023
Cl15 -0.00025 0.00079 -0.00006
Cl16 -0.00033 0.00022 0.00015
Cl17 -0.00106 -0.00032 -0.00073
Cl18 0.00008 -0.00031 0.00008
Cl19 -0.00007 -0.00056 0.00001
Cl20 -0.00023 0.00066 -0.00013
Cl21 -0.00103 -0.00020 0.00105
Cl22 -0.00020 0.00008 0.00088
Cl23 0.00077 -0.00082 0.00092
Cl24 -0.00053 -0.00150 0.00238
As1 0.00155 -0.00327 -0.00118
As2 0.00243 0.00148 -0.00110
As3 0.04089 0.04079 -0.00328
As4 0.01780 -0.02088 -0.00903
As5 -0.00009 -0.00049 -0.00259
As6 0.03993 -0.00156 -0.01817
Ba1 -0.00003 0.00128 -0.00030
Ba2 -0.00119 0.00044 -0.00158
Ba3 0.00109 -0.00027 0.00230
Ba4 0.00071 0.00182 0.00198
Ba5 0.00014 -0.00016 -0.00111
Ba6 -0.00009 0.00021 -0.00066
Ba7 -0.00031 -0.00059 -0.00249
Ba8 -0.00015 0.00367 -0.00193
Ba9 0.00010 -0.00094 -0.00013
Ba10 -0.00021 -0.00044 -0.00082
Ba11 -0.00071 -0.00104 -0.00074
Ba12 0.00424 0.00100 0.00612

Be2 moved by -0.01500 0.00000 0.00000
Be1 -0.00037 -0.02092 -0.00101
Be2 0.10506 0.03251 -0.02597
Mg1 0.00071 -0.00165 -0.00063
Mg2 -0.00093 -0.00151 -0.00064
Mg3 0.00160 0.00163 -0.00240
Mg4 -0.00345 -0.00009 -0.00112
Mg5 -0.00639 0.00326 -0.00274
Mg6 0.00232 -0.00249 0.00030
Mg7 0.00443 0.00818 0.00239
Cl1 0.00093 -0.00062 0.00174
Cl2 0.00037 -0.00293 -0.00074
Cl3 0.00004 0.00019 -0.00074
Cl4 0.00015 -0.00044 -0.00063
Cl5 0.00023 0.00052 0.00093
Cl6 -0.00076 -0.00032 -0.00041
Cl7 -0.00043 -0.00197 0.00024
Cl8 -0.00069 0.00043 -0.00046
Cl9 0.00026 0.00017 -0.00004
Cl10 0.00066 0.00147 0.00053
Cl11 -0.00024 -0.00014 -0.00053
Cl12 -0.00038 0.00007 -0.00052
Cl13 0.00001 0.00031 0.00002
Cl14 -0.00027 0.00066 -0.00057
Cl15 -0.00066 0.00156 0.00045
Cl16 0.00041 -0.00018 -0.00010
Cl17 0.00135 -0.00136 0.00172
Cl18 0.00015 -0.00018 -0.00073
Cl19 -0.00014 -0.00042 -0.00077
Cl20 -0.00035 0.00058 -0.00050
Cl21 0.00064 -0.00028 -0.00120
Cl22 -0.00008 0.00018 0.00019
Cl23 -0.00034 -0.00087 -0.00070
Cl24 -0.00054 0.00086 -0.00199
As1 -0.00033 0.00209 0.00157
As2 -0.00060 -0.00061 0.00095
As3 -0.03966 -0.03895 0.00382
As4 -0.01897 0.02046 0.01106
As5 0.00021 0.00133 0.00006
As6 -0.03944 0.00012 0.01815
Ba1 -0.00018 0.00071 0.00164
Ba2 -0.00162 0.00016 0.00023
Ba3 0.00095 -0.00024 0.00123
Ba4 0.00086 -0.00106 -0.00223
Ba5 0.00007 0.00012 0.00041
Ba6 0.00002 0.00023 0.00067
Ba7 0.00104 0.00010 0.00330
Ba8 0.00091 -0.00211 0.00126
Ba9 0.00011 -0.00127 0.00126
Ba10 0.00006 0.00124 0.00088
Ba11 -0.00088 -0.00037 -0.00048
Ba12 -0.00584 0.00183 -0.00715

Be2 moved by 0.00011 0.01500 -0.00001
Be1 0.02104 0.02286 -0.00741
Be2 -0.03702 -0.16396 -0.01437
Mg1 -0.00005 0.00055 -0.00049
Mg2 0.00030 0.00186 -0.00028
Mg3 0.00183 0.00565 -0.00138
Mg4 -0.00341 0.00385 -0.00494
Mg5 0.00579 -0.00163 -0.00012
Mg6 -0.00041 0.00643 0.00043
Mg7 -0.01045 0.01125 0.01115
Cl1 0.00131 -0.00289 0.00097
Cl2 -0.00058 -0.00250 -0.00111
Cl3 0.00004 -0.00014 -0.00044
Cl4 0.00017 -0.00020 -0.00041
Cl5 0.00017 0.00041 0.00104
Cl6 -0.00027 0.00063 -0.00139
Cl7 0.00120 -0.00153 -0.00245
Cl8 -0.00023 0.00008 -0.00040
Cl9 -0.00009 0.00036 0.00053
Cl10 0.00094 0.00098 0.00169
Cl11 -0.00024 0.00010 -0.00031
Cl12 -0.00029 -0.00022 -0.00014
Cl13 -0.00012 -0.00001 0.00041
Cl14 0.00009 0.00074 0.00013
Cl15 -0.00039 0.00076 0.00061
Cl16 0.00015 0.00089 -0.00116
Cl17 -0.00118 0.00066 0.00162
Cl18 0.00008 -0.00024 -0.00065
Cl19 -0.00007 -0.00050 -0.00069
Cl20 -0.00030 0.00045 -0.00047
Cl21 -0.00064 0.00015 -0.00065
Cl22 -0.00011 -0.00019 0.00050
Cl23 0.00045 -0.00047 -0.00009
Cl24 -0.00059 -0.00207 0.00240
As1 -0.00110 -0.00295 0.00184
As2 0.00047 -0.00247 0.00010
As3 0.04010 0.06720 -0.00696
As4 -0.01847 0.05139 0.02466
As5 -0.00077 -0.00323 -0.00118
As6 0.00235 0.01394 -0.00442
Ba1 -0.00015 0.00062 0.00104
Ba2 -0.00147 0.00116 0.00070
Ba3 0.00105 0.00062 0.00157
Ba4 -0.00005 -0.00086 0.00159
Ba5 0.00010 0.00012 -0.00038
Ba6 -0.00001 -0.00060 0.00060
Ba7 0.00037 -0.00528 -0.00363
Ba8 0.00100 -0.00032 -0.00059
Ba9 0.00010 -0.00083 0.00077
Ba10 -0.00016 0.00034 0.00060
Ba11 -0.00059 0.00054 -0.00117
Ba12 0.00011 -0.00151 0.00272

Be2 moved by -0.00011 -0.01500 0.00001
Be1 -0.02167 -0.02288 0.00749
Be2 0.03067 0.16505 0.01536
Mg1 -0.00088 -0.00322 -0.00075
Mg2 0.00156 -0.00329 -0.00050
Mg3 -0.00163 -0.00500 -0.00076
Mg4 0.00208 -0.00337 0.00326
Mg5 -0.00416 0.00212 -0.00006
Mg6 -0.00013 -0.00513 -0.00123
Mg7 0.00604 -0.01076 -0.00592
Cl1 -0.00002 0.00085 0.00178
Cl2 0.00031 -0.00210 -0.00037
Cl3 0.00011 0.00048 -0.00023
Cl4 0.00018 -0.00045 0.00005
Cl5 0.00016 0.00071 0.00128
Cl6 -0.00011 -0.00121 0.00118
Cl7 0.00009 -0.00022 0.00112
Cl8 0.00127 0.00367 0.00136
Cl9 0.00011 0.00011 0.00005
Cl10 -0.00028 0.00070 -0.00255
Cl11 -0.00028 -0.00018 0.00008
Cl12 -0.00006 -0.00024 -0.00003
Cl13 -0.00031 0.00000 0.00028
Cl14 -0.00014 0.00058 -0.00048
Cl15 -0.00053 0.00159 -0.00021
Cl16 -0.00008 -0.00085 0.00121
Cl17 0.00144 -0.00233 -0.00061
Cl18 0.00016 -0.00025 0.00000
Cl19 -0.00014 -0.00047 -0.00007
Cl20 -0.00028 0.00079 -0.00016
Cl21 0.00024 -0.00062 0.00049
Cl22 -0.00017 0.00045 0.00057
Cl23 -0.00001 -0.00121 0.00031
Cl24 -0.00047 0.00141 -0.00202
As1 0.00230 0.00177 -0.00144
As2 0.00134 0.00336 -0.00026
As3 -0.03671 -0.06425 0.00733
As4 0.01886 -0.05471 -0.02420
As5 0.00089 0.00406 -0.00132
As6 0.00154 -0.01526 0.00222
Ba1 -0.00006 0.00138 0.00030
Ba2 -0.00134 -0.00057 -0.00204
Ba3 0.00098 -0.00113 0.00195
Ba4 0.00165 0.00160 -0.00180
Ba5 0.00012 -0.00015 -0.00032
Ba6 -0.00006 0.00104 -0.00059
Ba7 0.00036 0.00478 0.00444
Ba8 -0.00022 0.00187 -0.00009
Ba9 0.00011 -0.00138 0.00037
Ba10 0.00001 0.00047 -0.00053
Ba11 -0.00100 -0.00193 -0.00005
Ba12 -0.00182 0.00432 -0.00387

Be2 moved by 0.00086 0.00013 0.01498
Be1 0.00121 -0.00557 -0.00468
Be2 0.01726 -0.01793 -0.06716
Mg1 0.00066 -0.00096 -0.00051
Mg2 -0.00027 -0.00014 0.00017
Mg3 0.00223 0.00102 0.00151
Mg4 -0.00295 -0.00053 -0.00395
Mg5 0.00040 0.00303 -0.00094
Mg6 -0.00084 0.00229 0.00174
Mg7 -0.00288 0.00866 0.00437
Cl1 0.00072 -0.00110 0.00111
Cl2 -0.00008 -0.00271 -0.00062
Cl3 0.00008 0.00013 -0.00028
Cl4 0.00016 -0.00032 -0.00020
Cl5 0.00019 0.00054 0.00120
Cl6 -0.00022 -0.00049 -0.00031
Cl7 0.00012 -0.00170 -0.00072
Cl8 0.00056 0.00193 0.00033
Cl9 0.00004 0.00031 0.00030
Cl10 0.00063 0.00128 0.00057
Cl11 -0.00025 -0.00006 -0.00017
Cl12 -0.00021 -0.00015 -0.00009
Cl13 -0.00014 0.00006 0.00035
Cl14 -0.00012 0.00081 -0.00026
Cl15 -0.00056 0.00116 0.00036
Cl16 0.00004 -0.00015 -0.00010
Cl17 -0.00041 -0.00059 0.00192
Cl18 0.00012 -0.00026 -0.00037
Cl19 -0.00012 -0.00050 -0.00043
Cl20 -0.00031 0.00059 -0.00028
Cl21 -0.00026 -0.00028 0.00008
Cl22 -0.00015 0.00008 0.00059
Cl23 0.00026 -0.00070 -0.00039
Cl24 -0.00016 -0.00113 0.00171
As1 0.00016 0.00011 0.00078
As2 0.00135 -0.00104 -0.00020
As3 0.00244 -0.00605 0.00784
As4 -0.00771 0.02441 0.02065
As5 -0.00037 -0.00269 -0.00078
As6 -0.01261 -0.00244 0.01967
Ba1 -0.00001 0.00090 0.00076
Ba2 -0.00142 0.00047 -0.00074
Ba3 0.00102 -0.00021 0.00125
Ba4 0.00095 0.00032 0.00013
Ba5 0.00011 -0.00004 -0.00041
Ba6 -0.00001 0.00012 0.00011
Ba7 -0.00277 -0.00349 0.00882
Ba8 0.00024 -0.00006 0.00024
Ba9 0.00010 -0.00109 0.00053
Ba10 -0.00021 0.00056 0.00011
Ba11 -0.00071 -0.00063 -0.00088
Ba12 0.00469 0.00425 0.00729

Be2 moved by -0.00086 -0.00013 -0.01498
Be1 -0.00086 0.00700 0.00447
Be2 -0.01938 0.01876 0.06616
Mg1 -0.00160 -0.00171 -0.00073
Mg2 0.00214 -0.00131 -0.00094
Mg3 -0.00209 -0.00034 -0.00363
Mg4 0.00164 0.00103 0.00227
Mg5 0.00120 -0.00255 0.00081
Mg6 0.00026 -0.00104 -0.00252
Mg7 -0.00138 -0.00852 0.00053
Cl1 0.00057 -0.00093 0.00164
Cl2 -0.00019 -0.00188 -0.00086
Cl3 0.00007 0.00021 -0.00038
Cl4 0.00019 -0.00033 -0.00016
Cl5 0.00015 0.00059 0.00111
Cl6 -0.00017 -0.00009 0.00009
Cl7 0.00116 -0.00004 -0.00059
Cl8 0.00049 0.00183 0.00064
Cl9 -0.00002 0.00017 0.00029
Cl10 0.00001 0.00040 -0.00143
Cl11 -0.00027 -0.00003 -0.00005
Cl12 -0.00014 -0.00031 -0.00008
Cl13 -0.00029 -0.00007 0.00034
Cl14 0.00007 0.00052 -0.00009
Cl15 -0.00036 0.00119 0.00004
Cl16 0.00003 0.00019 0.00015
Cl17 0.00071 -0.00109 -0.00092
Cl18 0.00011 -0.00023 -0.00027
Cl19 -0.00009 -0.00048 -0.00034
Cl20 -0.00027 0.00065 -0.00034
Cl21 -0.00014 -0.00019 -0.00024
Cl22 -0.00013 0.00018 0.00048
Cl23 0.00018 -0.00098 0.00061
Cl24 -0.00090 0.00047 -0.00132
As1 0.00103 -0.00130 -0.00038
As2 0.00044 0.00194 0.00003
As3 -0.00236 0.00539 -0.00709
As4 0.00701 -0.02513 -0.01847
As5 0.00049 0.00355 -0.00173
As6 0.01533 0.00114 -0.02132
Ba1 -0.00020 0.00110 0.00058
Ba2 -0.00139 0.00012 -0.00061
Ba3 0.00100 -0.00030 0.00228
Ba4 0.00062 0.00041 -0.00036
Ba5 0.00011 0.00000 -0.00029
Ba6 -0.00006 0.00032 -0.00010
Ba7 0.00363 0.00309 -0.00833
Ba8 0.00053 0.00161 -0.00092
Ba9 0.00011 -0.00113 0.00061
Ba10 0.00006 0.00025 -0.00005
Ba11 -0.00088 -0.00077 -0.00034
Ba12 -0.00616 -0.00136 -0.00824

Mg1 moved by 0.01500 0.00000 0.00000
Be1 -0.00435 -0.00047 -0.00046
Be2 -0.00247 0.00050 0.00075
Mg1 -0.07275 -0.00033 0.00451
Mg2 0.01595 -0.00241 0.00870
Mg3 -0.00503 0.00673 -0.00742
Mg4 0.00266 0.00518 0.00037
Mg5 0.00297 0.00065 0.00003
Mg6 -0.00345 -0.00627 -0.00628
Mg7 -0.00564 -0.00133 0.00107
Cl1 -0.00079 -0.00162 0.00345
Cl2 -0.00086 -0.00289 -0.00005
Cl3 0.00011 0.00023 -0.00031
Cl4 0.00020 -0.00030 -0.00019
Cl5 0.00010 0.00065 0.00114
Cl6 -0.00004 -0.00033 -0.00017
Cl7 0.00128 0.00048 -0.00117
Cl8 0.00132 0.00176 0.00074
Cl9 -0.00011 0.00026 0.00029
Cl10 -0.00026 -0.00045 -0.00109
Cl11 -0.00025 -0.00005 -0.00012
Cl12 0.00020 0.00007 0.00025
Cl13 -0.00030 -0.00022 0.00022
Cl14 0.00008 0.00067 -0.00022
Cl15 0.00475 0.00114 -0.00543
Cl16 -0.00026 -0.00011 -0.00023
Cl17 -0.00047 -0.00147 0.00004
Cl18 0.00013 -0.00027 -0.00026
Cl19 -0.00011 -0.00052 -0.00037
Cl20 -0.00013 0.00057 -0.00032
Cl21 -0.00032 -0.00033 -0.00006
Cl22 -0.00021 0.00026 0.00058
Cl23 0.00035 -0.00065 0.00004
Cl24 0.00037 0.00057 0.00094
As1 0.01121 -0.01084 0.00265
As2 0.00777 0.00743 0.00511
As3 0.00139 0.00060 0.00030
As4 0.00236 -0.00272 0.00130
As5 0.03999 0.00352 -0.01218
As6 0.00282 0.00028 -0.00053
Ba1 -0.00014 0.00098 0.00074
Ba2 -0.00157 0.00053 -0.00108
Ba3 0.00278 -0.00049 0.00485
Ba4 0.00139 0.00100 0.00065
Ba5 0.00008 -0.00008 -0.00038
Ba6 -0.00004 0.00026 0.00008
Ba7 0.00030 -0.00011 0.00023
Ba8 -0.00042 0.00022 -0.00076
Ba9 0.00019 -0.00109 0.00042
Ba10 -0.00061 0.00053 0.00001
Ba11 -0.00013 -0.00143 0.00014
Ba12 -0.00008 0.00170 -0.00054

Mg1 moved by -0.01500 0.00000 0.00000
Be1 0.00456 0.00169 0.00034
Be2 -0.00012 -0.00035 -0.00164
Mg1 0.06899 -0.00288 -0.00392
Mg2 -0.01421 0.00102 -0.00974
Mg3 0.00504 -0.00603 0.00533
Mg4 -0.00393 -0.00463 -0.00205
Mg5 -0.00134 -0.00022 -0.00021
Mg6 0.00283 0.00743 0.00543
Mg7 0.00139 0.00144 0.00386
Cl1 0.00206 -0.00040 -0.00069
Cl2 0.00058 -0.00169 -0.00145
Cl3 0.00004 0.00011 -0.00035
Cl4 0.00015 -0.00034 -0.00017
Cl5 0.00023 0.00047 0.00118
Cl6 -0.00035 -0.00026 -0.00005
Cl7 0.00002 -0.00223 -0.00014
Cl8 -0.00026 0.00200 0.00025
Cl9 0.00013 0.00023 0.00029
Cl10 0.00090 0.00211 0.00021
Cl11 -0.00027 -0.00003 -0.00011
Cl12 -0.00055 -0.00052 -0.00042
Cl13 -0.00015 0.00022 0.00048
Cl14 -0.00012 0.00065 -0.00013
Cl15 -0.00553 0.00118 0.00537
Cl16 0.00033 0.00015 0.00027
Cl17 0.00075 -0.00021 0.00094
Cl18 0.00010 -0.00022 -0.00039
Cl19 -0.00010 -0.00046 -0.00040
Cl20 -0.00045 0.00067 -0.00031
Cl21 -0.00008 -0.00014 -0.00011
Cl22 -0.00007 0.00000 0.00049
Cl23 0.00009 -0.00103 0.00017
Cl24 -0.00142 -0.00121 -0.00054
As1 -0.01002 0.00991 -0.00237
As2 -0.00592 -0.00659 -0.00537
As3 -0.00090 -0.00067 0.00041
As4 -0.00328 0.00248 0.00083
As5 -0.03704 -0.00238 0.00874
As6 0.00057 -0.00156 -0.00133
Ba1 -0.00008 0.00101 0.00061
Ba2 -0.00124 0.00007 -0.00028
Ba3 -0.00076 -0.00002 -0.00124
Ba4 0.00019 -0.00022 -0.00087
Ba5 0.00013 0.00004 -0.00032
Ba6 -0.00003 0.00018 -0.00007
Ba7 0.00046 -0.00037 0.00053
Ba8 0.00120 0.00130 0.00007
Ba9 0.00003 -0.00112 0.00071
Ba10 0.00047 0.00029 0.00005
Ba11 -0.00146 0.00001 -0.00136
Ba12 -0.00157 0.00113 -0.00056

Mg1 moved by 0.00011 0.01500 -0.00001
Be1 0.00236 0.00610 0.00078
Be2 -0.00098 0.00196 -0.00010
Mg1 0.00092 -0.06871 -0.00835
Mg2 0.00098 -0.00831 -0.00350
Mg3 0.00657 0.00305 -0.01154
Mg4 -0.00383 -0.00038 -0.00066
Mg5 0.00115 0.00437 -0.00085
Mg6 -0.00670 0.00030 0.00178
Mg7 -0.00398 0.01342 0.00433
Cl1 0.00063 0.00065 0.00218
Cl2 -0.00058 -0.00272 0.00035
Cl3 0.00025 0.00050 -0.00057
Cl4 0.00011 -0.00054 -0.00013
Cl5 0.00023 0.00091 0.00115
Cl6 -0.00053 -0.00066 0.00049
Cl7 0.00202 -0.00330 0.00157
Cl8 0.00044 0.00327 0.00159
Cl9 -0.00013 -0.00012 0.00007
Cl10 0.00087 0.00020 -0.00123
Cl11 -0.00021 -0.00023 -0.00007
Cl12 -0.00022 0.00006 -0.00048
Cl13 -0.00011 0.00019 -0.00013
Cl14 0.00013 0.00030 -0.00044
Cl15 -0.00088 0.00548 0.00626
Cl16 0.00048 -0.00039 0.00072
Cl17 -0.00006 -0.00317 0.00008
Cl18 0.00015 -0.00025 -0.00034
Cl19 -0.00014 -0.00048 -0.00039
Cl20 -0.00040 0.00105 -0.00038
Cl21 0.00007 -0.00110 -0.00031
Cl22 -0.00037 0.00052 0.00022
Cl23 0.00002 -0.00201 0.00001
Cl24 0.00015 -0.00012 -0.00012
As1 -0.00873 0.02517 -0.00737
As2 0.00618 0.01967 0.01007
As3 0.00042 -0.00225 0.00022
As4 -0.00088 -0.00189 0.00176
As5 0.00293 0.00555 -0.00060
As6 0.00226 -0.00539 -0.00164
Ba1 -0.00016 0.00149 0.00096
Ba2 -0.00138 -0.00021 -0.00105
Ba3 0.00112 -0.00301 0.00175
Ba4 0.00076 0.00193 -0.00276
Ba5 0.00011 -0.00006 -0.00008
Ba6 -0.00003 0.00082 -0.00015
Ba7 0.00035 0.00139 0.00045
Ba8 0.00015 0.00471 0.00455
Ba9 0.00009 -0.00150 0.00113
Ba10 0.00028 0.00087 -0.00138
Ba11 -0.00043 -0.00145 0.00218
Ba12 -0.00142 0.00432 -0.00002

Mg1 moved by -0.00011 -0.01500 0.00001
Be1 -0.00216 -0.00484 -0.00094
Be2 -0.00160 -0.00181 -0.00080
Mg1 -0.00058 0.06547 0.00914
Mg2 0.00095 0.00685 0.00282
Mg3 -0.00639 -0.00236 0.00930
Mg4 0.00251 0.00090 -0.00101
Mg5 0.00047 -0.00393 0.00065
Mg6 0.00614 0.00093 -0.00262
Mg7 -0.00021 -0.01369 0.00051
Cl1 0.00066 -0.00267 0.00059
Cl2 0.00031 -0.00188 -0.00185
Cl3 -0.00009 -0.00016 -0.00010
Cl4 0.00024 -0.00011 -0.00023
Cl5 0.00011 0.00021 0.00117
Cl6 0.00014 0.00008 -0.00071
Cl7 -0.00078 0.00160 -0.00294
Cl8 0.00061 0.00049 -0.00060
Cl9 0.00015 0.00061 0.00051
Cl10 -0.00022 0.00149 0.00036
Cl11 -0.00031 0.00015 -0.00016
Cl12 -0.00013 -0.00050 0.00031
Cl13 -0.00033 -0.00019 0.00083
Cl14 -0.00018 0.00102 0.00009
Cl15 0.00000 -0.00321 -0.00628
Cl16 -0.00041 0.00042 -0.00068
Cl17 0.00034 0.00147 0.00089
Cl18 0.00008 -0.00025 -0.00031
Cl19 -0.00007 -0.00050 -0.00037
Cl20 -0.00018 0.00018 -0.00025
Cl21 -0.00046 0.00063 0.00014
Cl22 0.00009 -0.00026 0.00085
Cl23 0.00042 0.00034 0.00020
Cl24 -0.00121 -0.00053 0.00051
As1 0.00912 -0.02487 0.00711
As2 -0.00476 -0.01942 -0.01101
As3 0.00006 0.00217 0.00051
As4 -0.00006 0.00170 0.00037
As5 -0.00306 -0.00476 -0.00187
As6 0.00113 0.00413 -0.00020
Ba1 -0.00005 0.00049 0.00038
Ba2 -0.00143 0.00081 -0.00031
Ba3 0.00089 0.00252 0.00177
Ba4 0.00083 -0.00114 0.00254
Ba5 0.00010 0.00002 -0.00062
Ba6 -0.00004 -0.00038 0.00017
Ba7 0.00041 -0.00187 0.00033
Ba8 0.00062 -0.00313 -0.00515
Ba9 0.00012 -0.00072 0.00000
Ba10 -0.00043 -0.00005 0.00147
Ba11 -0.00116 0.00003 -0.00341
Ba12 -0.00021 -0.00151 -0.00109

Mg1 moved by 0.00086 0.00013 0.01498
Be1 -0.00079 0.00029 0.00123
Be2 -0.00134 0.00024 -0.00028
Mg1 0.00025 -0.01081 -0.12778
Mg2 0.01136 -0.00349 0.00756
Mg3 -0.00661 -0.00889 0.00936
Mg4 0.00105 -0.00082 -0.00261
Mg5 0.00219 0.00315 0.00031
Mg6 -0.00589 0.00289 0.00392
Mg7 -0.00462 -0.00039 -0.00560
Cl1 -0.00021 -0.00069 0.00100
Cl2 0.00049 0.00063 0.00070
Cl3 0.00008 0.00023 -0.00173
Cl4 0.00010 -0.00016 -0.00100
Cl5 0.00039 0.00115 -0.00035
Cl6 -0.00018 -0.00036 -0.00114
Cl7 0.00043 0.00287 0.00219
Cl8 0.00074 0.00205 -0.00066
Cl9 -0.00011 0.00023 -0.00095
Cl10 -0.00088 0.00074 0.00245
Cl11 -0.00017 0.00015 -0.00093
Cl12 -0.00083 -0.00218 -0.00181
Cl13 0.00048 -0.00182 -0.00120
Cl14 0.00007 0.00064 -0.00139
Cl15 -0.00721 0.00553 0.07463
Cl16 0.00008 -0.00015 -0.00098
Cl17 -0.00009 -0.00211 -0.00090
Cl18 0.00001 -0.00043 -0.00154
Cl19 -0.00001 -0.00070 -0.00155
Cl20 -0.00061 0.00136 -0.00222
Cl21 0.00030 -0.00063 0.00053
Cl22 -0.00016 0.00023 -0.00082
Cl23 -0.00023 -0.00083 0.00066
Cl24 0.00003 -0.00038 -0.00083
As1 0.00492 -0.00832 0.00750
As2 0.00877 0.01322 0.01896
As3 0.00080 -0.00138 0.00179
As4 -0.00042 0.00041 0.00027
As5 -0.00711 0.00115 0.00541
As6 0.00227 -0.00084 0.00162
Ba1 0.00000 0.00241 0.00174
Ba2 -0.00153 0.00031 0.00169
Ba3 0.00487 -0.00113 0.00324
Ba4 0.00092 -0.00032 0.00223
Ba5 0.00018 -0.00056 0.00245
Ba6 -0.00005 0.00046 0.00217
Ba7 0.00042 0.00009 0.00236
Ba8 -0.00075 0.01101 -0.00329
Ba9 -0.00004 -0.00074 0.00437
Ba10 -0.00034 -0.00223 0.00136
Ba11 -0.00070 -0.00085 0.00268
Ba12 -0.00032 -0.00018 -0.00483

Mg1 moved by -0.00086 -0.00013 -0.01498
Be1 0.00101 0.00093 -0.00139
Be2 -0.00123 -0.00010 -0.00064
Mg1 -0.00016 0.00787 0.12192
Mg2 -0.00967 0.00206 -0.00839
Mg3 0.00689 0.00983 -0.01163
Mg4 -0.00236 0.00133 0.00092
Mg5 -0.00058 -0.00271 -0.00053
Mg6 0.00538 -0.00173 -0.00476
Mg7 0.00040 0.00052 0.01053
Cl1 0.00149 -0.00132 0.00176
Cl2 -0.00075 -0.00521 -0.00217
Cl3 0.00007 0.00011 0.00106
Cl4 0.00025 -0.00049 0.00063
Cl5 -0.00005 -0.00003 0.00266
Cl6 -0.00021 -0.00023 0.00091
Cl7 0.00085 -0.00458 -0.00347
Cl8 0.00031 0.00171 0.00163
Cl9 0.00014 0.00026 0.00152
Cl10 0.00153 0.00093 -0.00331
Cl11 -0.00035 -0.00023 0.00070
Cl12 0.00048 0.00173 0.00163
Cl13 -0.00092 0.00181 0.00189
Cl14 -0.00012 0.00068 0.00104
Cl15 0.00579 -0.00247 -0.06883
Cl16 -0.00001 0.00019 0.00102
Cl17 0.00037 0.00042 0.00188
Cl18 0.00022 -0.00006 0.00088
Cl19 -0.00020 -0.00027 0.00078
Cl20 0.00003 -0.00012 0.00159
Cl21 -0.00069 0.00016 -0.00070
Cl22 -0.00012 0.00003 0.00188
Cl23 0.00067 -0.00085 -0.00044
Cl24 -0.00108 -0.00027 0.00122
As1 -0.00374 0.00716 -0.00702
As2 -0.00741 -0.01315 -0.01980
As3 -0.00033 0.00131 -0.00107
As4 -0.00051 -0.00061 0.00186
As5 0.00706 -0.00032 -0.00781
As6 0.00110 -0.00042 -0.00346
Ba1 -0.00021 -0.00041 -0.00039
Ba2 -0.00128 0.00029 -0.00303
Ba3 -0.00281 0.00061 0.00033
Ba4 0.00067 0.00109 -0.00245
Ba5 0.00004 0.00052 -0.00314
Ba6 -0.00002 -0.00001 -0.00214
Ba7 0.00034 -0.00057 -0.00158
Ba8 0.00152 -0.00942 0.00261
Ba9 0.00025 -0.00147 -0.00322
Ba10 0.00019 0.00303 -0.00128
Ba11 -0.00089 -0.00057 -0.00389
Ba12 -0.00132 0.00302 0.00371

Mg2 moved by 0.01500 0.00000 0.00000
Be1 0.00435 0.00091 -0.00217
Be2 0.00057 -0.00057 -0.00176
Mg1 0.01470 -0.00145 0.00918
Mg2 -0.09197 0.02439 0.00477
Mg3 0.01054 -0.00179 0.00093
Mg4 -0.00372 -0.00972 -0.00453
Mg5 -0.00235 -0.00134 -0.00095
Mg6 0.00912 0.00775 0.00149
Mg7 0.00159 0.00004 0.00413
Cl1 0.00635 -0.00322 0.00783
Cl2 0.00031 -0.00289 -0.00119
Cl3 0.00004 0.00017 -0.00020
Cl4 0.00019 -0.00038 -0.00022
Cl5 0.00028 0.00041 0.00127
Cl6 -0.00033 -0.00037 0.00014
Cl7 -0.00027 -0.00165 -0.00128
Cl8 -0.00108 0.00150 0.00140
Cl9 0.00020 0.00014 0.00036
Cl10 0.00129 0.00258 0.00005
Cl11 -0.00027 -0.00010 -0.00016
Cl12 -0.00042 0.00010 -0.00019
Cl13 0.00000 0.00035 0.00034
Cl14 -0.00017 0.00050 -0.00014
Cl15 -0.00248 0.00149 0.00067
Cl16 0.00020 0.00047 0.00024
Cl17 0.00066 -0.00002 0.00145
Cl18 0.00012 -0.00018 -0.00034
Cl19 -0.00016 -0.00042 -0.00038
Cl20 -0.00043 0.00048 -0.00017
Cl21 -0.00002 -0.00028 -0.00030
Cl22 -0.00013 -0.00008 0.00026
Cl23 0.00006 -0.00092 -0.00010
Cl24 -0.00196 -0.00183 -0.00061
As1 0.00415 0.00860 0.00517
As2 0.02146 -0.02691 0.00204
As3 -0.00094 -0.00091 0.00096
As4 -0.00281 0.00205 0.00113
As5 0.03612 0.00114 -0.02379
As6 -0.00009 -0.00051 -0.00119
Ba1 -0.00009 0.00082 0.00080
Ba2 -0.00015 -0.00007 -0.00046
Ba3 0.00054 0.00022 -0.00070
Ba4 -0.00087 0.00045 -0.00248
Ba5 0.00019 0.00019 -0.00034
Ba6 -0.00011 0.00019 -0.00012
Ba7 0.00046 0.00010 0.00002
Ba8 0.00103 -0.00002 0.00122
Ba9 0.00002 -0.00124 0.00060
Ba10 -0.00006 0.00070 0.00029
Ba11 -0.00246 -0.00027 -0.00292
Ba12 -0.00119 0.00139 -0.00004

Mg2 moved by -0.01500 0.00000 0.00000
Be1 -0.00412 0.00029 0.00208
Be2 -0.00315 0.00072 0.00086
Mg1 -0.01546 -0.00124 -0.01018
Mg2 0.09519 -0.02499 -0.00782
Mg3 -0.01042 0.00255 -0.00299
Mg4 0.00245 0.01026 0.00286
Mg5 0.00397 0.00177 0.00078
Mg6 -0.00981 -0.00664 -0.00227
Mg7 -0.00580 0.00002 0.00077
Cl1 -0.00501 0.00121 -0.00506
Cl2 -0.00058 -0.00170 -0.00029
Cl3 0.00011 0.00017 -0.00046
Cl4 0.00016 -0.00027 -0.00014
Cl5 0.00005 0.00071 0.00105
Cl6 -0.00006 -0.00022 -0.00035
Cl7 0.00155 -0.00009 -0.00003
Cl8 0.00210 0.00225 -0.00039
Cl9 -0.00018 0.00034 0.00023
Cl10 -0.00063 -0.00092 -0.00093
Cl11 -0.00025 0.00001 -0.00007
Cl12 0.00007 -0.00056 0.00002
Cl13 -0.00043 -0.00036 0.00035
Cl14 0.00012 0.00083 -0.00021
Cl15 0.00155 0.00086 -0.00024
Cl16 -0.00012 -0.00043 -0.00019
Cl17 -0.00037 -0.00164 -0.00046
Cl18 0.00011 -0.00032 -0.00031
Cl19 -0.00005 -0.00055 -0.00038
Cl20 -0.00015 0.00076 -0.00046
Cl21 -0.00038 -0.00019 0.00013
Cl22 -0.00015 0.00034 0.00081
Cl23 0.00039 -0.00076 0.00032
Cl24 0.00091 0.00120 0.00102
As1 -0.00280 -0.00950 -0.00461
As2 -0.01919 0.02675 -0.00203
As3 0.00146 0.00083 -0.00025
As4 0.00190 -0.00227 0.00099
As5 -0.03819 -0.00034 0.02279
As6 0.00346 -0.00077 -0.00067
Ba1 -0.00012 0.00117 0.00054
Ba2 -0.00263 0.00066 -0.00089
Ba3 0.00148 -0.00074 0.00425
Ba4 0.00242 0.00030 0.00226
Ba5 0.00003 -0.00023 -0.00036
Ba6 0.00004 0.00025 0.00014
Ba7 0.00030 -0.00058 0.00075
Ba8 -0.00025 0.00157 -0.00191
Ba9 0.00019 -0.00097 0.00054
Ba10 -0.00009 0.00011 -0.00023
Ba11 0.00084 -0.00113 0.00172
Ba12 -0.00046 0.00145 -0.00107

Mg2 moved by 0.00011 0.01500 -0.00001
Be1 0.00028 0.00598 -0.00109
Be2 -0.00049 0.00264 0.00006
Mg1 -0.00212 -0.00889 -0.00320
Mg2 0.02380 -0.07712 -0.00098
Mg3 0.00246 -0.00189 -0.00077
Mg4 -0.00963 0.00753 0.00743
Mg5 0.00095 0.00512 -0.00016
Mg6 0.00077 0.00074 -0.00002
Mg7 -0.00321 0.00432 -0.00003
Cl1 -0.00210 0.00744 -0.00754
Cl2 -0.00027 -0.00252 0.00014
Cl3 0.00021 0.00064 -0.00040
Cl4 0.00015 -0.00048 -0.00016
Cl5 0.00022 0.00074 0.00136
Cl6 -0.00043 -0.00091 0.00022
Cl7 0.00128 -0.00114 0.00059
Cl8 -0.00013 0.00302 0.00098
Cl9 0.00003 -0.00005 -0.00012
Cl10 0.00107 0.00113 -0.00076
Cl11 -0.00023 -0.00020 -0.00009
Cl12 -0.00033 0.00006 -0.00023
Cl13 -0.00006 0.00023 0.00019
Cl14 -0.00008 0.00039 -0.00061
Cl15 -0.00076 0.00260 0.00004
Cl16 0.00033 -0.00081 0.00048
Cl17 0.00011 -0.00282 -0.00014
Cl18 0.00025 -0.00037 -0.00010
Cl19 -0.00019 -0.00058 -0.00019
Cl20 -0.00035 0.00078 -0.00017
Cl21 0.00011 -0.00080 -0.00005
Cl22 -0.00025 0.00081 0.00083
Cl23 -0.00002 -0.00140 0.00012
Cl24 -0.00030 -0.00027 -0.00166
As1 0.00590 0.01455 0.00629
As2 -0.02213 0.03523 -0.00114
As3 0.00126 -0.00391 0.00085
As4 -0.00153 -0.00237 0.00109
As5 0.00226 0.00594 -0.00158
As6 0.00283 -0.00565 -0.00086
Ba1 -0.00011 0.00131 0.00062
Ba2 -0.00226 0.00064 -0.00226
Ba3 0.00113 -0.00112 0.00116
Ba4 0.00233 0.00762 -0.00370
Ba5 0.00005 -0.00027 -0.00014
Ba6 0.00001 0.00096 -0.00008
Ba7 0.00031 0.00195 0.00125
Ba8 0.00060 0.00136 0.00163
Ba9 0.00016 -0.00143 0.00046
Ba10 -0.00012 0.00076 -0.00058
Ba11 -0.00076 -0.00247 0.00426
Ba12 -0.00097 0.00301 -0.00128

Mg2 moved by -0.00011 -0.01500 0.00001
Be1 -0.00007 -0.00475 0.00102
Be2 -0.00209 -0.00249 -0.00096
Mg1 0.00108 0.00624 0.00189
Mg2 -0.02417 0.07604 -0.00022
Mg3 -0.00235 0.00254 -0.00135
Mg4 0.00814 -0.00681 -0.00887
Mg5 0.00068 -0.00472 0.00000
Mg6 -0.00144 0.00047 -0.00077
Mg7 -0.00101 -0.00427 0.00492
Cl1 0.00333 -0.00948 0.01011
Cl2 0.00000 -0.00207 -0.00163
Cl3 -0.00006 -0.00031 -0.00027
Cl4 0.00020 -0.00017 -0.00020
Cl5 0.00011 0.00038 0.00096
Cl6 0.00004 0.00034 -0.00044
Cl7 0.00000 -0.00061 -0.00190
Cl8 0.00118 0.00075 0.00001
Cl9 -0.00001 0.00053 0.00070
Cl10 -0.00041 0.00055 -0.00011
Cl11 -0.00029 0.00011 -0.00014
Cl12 -0.00002 -0.00051 0.00006
Cl13 -0.00038 -0.00024 0.00051
Cl14 0.00003 0.00094 0.00026
Cl15 -0.00016 -0.00024 0.00036
Cl16 -0.00025 0.00086 -0.00043
Cl17 0.00018 0.00115 0.00112
Cl18 -0.00002 -0.00012 -0.00056
Cl19 -0.00002 -0.00039 -0.00058
Cl20 -0.00023 0.00046 -0.00045
Cl21 -0.00050 0.00033 -0.00012
Cl22 -0.00002 -0.00056 0.00024
Cl23 0.00047 -0.00028 0.00009
Cl24 -0.00074 -0.00037 0.00206
As1 -0.00405 -0.01493 -0.00538
As2 0.02545 -0.03580 0.00121
As3 -0.00073 0.00383 -0.00015
As4 0.00061 0.00216 0.00103
As5 -0.00184 -0.00510 -0.00115
As6 0.00055 0.00437 -0.00099
Ba1 -0.00010 0.00068 0.00073
Ba2 -0.00054 -0.00005 0.00093
Ba3 0.00090 0.00061 0.00237
Ba4 -0.00072 -0.00675 0.00339
Ba5 0.00017 0.00023 -0.00056
Ba6 -0.00007 -0.00052 0.00009
Ba7 0.00045 -0.00244 -0.00048
Ba8 0.00018 0.00021 -0.00231
Ba9 0.00006 -0.00078 0.00068
Ba10 -0.00003 0.00005 0.00065
Ba11 -0.00082 0.00109 -0.00550
Ba12 -0.00067 -0.00017 0.00017

Mg2 moved by 0.00086 0.00013 0.01498
Be1 0.00200 0.00276 0.00071
Be2 -0.00093 0.00017 0.00002
Mg1 0.00971 -0.00463 0.00742
Mg2 0.00263 -0.00120 -0.07157
Mg3 0.00248 -0.00011 -0.00985
Mg4 -0.00527 0.00767 0.00107
Mg5 0.00019 -0.00060 -0.00077
Mg6 0.00260 0.00063 -0.00507
Mg7 -0.00193 0.00055 0.00315
Cl1 0.00670 -0.00671 0.02870
Cl2 -0.00028 -0.00207 -0.00142
Cl3 0.00005 -0.00019 -0.00130
Cl4 0.00022 -0.00032 -0.00082
Cl5 0.00015 0.00048 0.00023
Cl6 -0.00031 0.00047 0.00049
Cl7 0.00080 -0.00097 -0.00088
Cl8 0.00197 0.00300 0.00349
Cl9 -0.00024 -0.00027 0.00020
Cl10 0.00081 0.00030 -0.00131
Cl11 -0.00030 -0.00003 -0.00077
Cl12 -0.00014 -0.00024 -0.00105
Cl13 -0.00024 0.00000 -0.00060
Cl14 0.00035 -0.00010 -0.00036
Cl15 -0.00096 0.00128 -0.00075
Cl16 0.00022 0.00199 0.00029
Cl17 0.00048 0.00010 0.00211
Cl18 -0.00017 0.00021 -0.00137
Cl19 0.00001 -0.00013 -0.00133
Cl20 -0.00025 0.00061 -0.00121
Cl21 -0.00013 -0.00032 -0.00078
Cl22 -0.00018 -0.00063 -0.00125
Cl23 0.00021 -0.00095 -0.00059
Cl24 -0.00317 -0.00254 0.00207
As1 0.00640 0.00565 0.01067
As2 0.00594 -0.00249 0.00709
As3 0.00020 0.00033 0.00077
As4 -0.00232 -0.00108 0.00436
As5 -0.02405 0.00087 0.01698
As6 0.00146 -0.00271 -0.00147
Ba1 -0.00009 0.00090 0.00239
Ba2 0.00140 -0.00188 0.00389
Ba3 0.00075 -0.00037 0.00390
Ba4 -0.00251 -0.00743 -0.00517
Ba5 0.00025 0.00069 0.00109
Ba6 -0.00022 -0.00018 0.00074
Ba7 0.00058 0.00039 -0.00233
Ba8 0.00049 0.00132 0.00177
Ba9 -0.00005 -0.00120 0.00277
Ba10 0.00001 0.00045 0.00150
Ba11 -0.00429 0.00697 0.00395
Ba12 -0.00102 0.00154 0.00021

Mg2 moved by -0.00086 -0.00013 -0.01498
Be1 -0.00177 -0.00154 -0.00077
Be2 -0.00165 -0.00002 -0.00092
Mg1 -0.01039 0.00195 -0.00859
Mg2 0.00031 -0.00182 0.07317
Mg3 -0.00238 0.00079 0.00780
Mg4 0.00390 -0.00710 -0.00277
Mg5 0.00143 0.00104 0.00061
Mg6 -0.00315 0.00060 0.00433
Mg7 -0.00228 -0.00050 0.00175
Cl1 -0.00614 0.00572 -0.02840
Cl2 0.00001 -0.00252 -0.00006
Cl3 0.00010 0.00053 0.00065
Cl4 0.00013 -0.00033 0.00047
Cl5 0.00018 0.00064 0.00209
Cl6 -0.00007 -0.00106 -0.00071
Cl7 0.00048 -0.00077 -0.00043
Cl8 -0.00094 0.00075 -0.00253
Cl9 0.00027 0.00076 0.00038
Cl10 -0.00017 0.00138 0.00046
Cl11 -0.00022 -0.00005 0.00054
Cl12 -0.00021 -0.00022 0.00089
Cl13 -0.00019 -0.00001 0.00130
Cl14 -0.00040 0.00143 0.00002
Cl15 0.00003 0.00107 0.00118
Cl16 -0.00014 -0.00196 -0.00024
Cl17 -0.00019 -0.00177 -0.00114
Cl18 0.00040 -0.00070 0.00072
Cl19 -0.00022 -0.00085 0.00057
Cl20 -0.00033 0.00063 0.00059
Cl21 -0.00027 -0.00015 0.00062
Cl22 -0.00009 0.00089 0.00233
Cl23 0.00024 -0.00073 0.00082
Cl24 0.00214 0.00192 -0.00169
As1 -0.00503 -0.00660 -0.01024
As2 -0.00437 0.00365 -0.00735
As3 0.00029 -0.00043 -0.00006
As4 0.00139 0.00086 -0.00226
As5 0.02356 -0.00001 -0.01946
As6 0.00192 0.00143 -0.00039
Ba1 -0.00012 0.00109 -0.00105
Ba2 -0.00420 0.00249 -0.00526
Ba3 0.00127 -0.00014 -0.00037
Ba4 0.00410 0.00823 0.00498
Ba5 -0.00004 -0.00074 -0.00180
Ba6 0.00015 0.00062 -0.00073
Ba7 0.00018 -0.00087 0.00311
Ba8 0.00029 0.00024 -0.00247
Ba9 0.00026 -0.00101 -0.00164
Ba10 -0.00016 0.00035 -0.00144
Ba11 0.00274 -0.00846 -0.00527
Ba12 -0.00062 0.00130 -0.00132

Mg3 moved by 0.01500 0.00000 0.00000
Be1 -0.00543 -0.00756 -0.00006
Be2 -0.00278 0.00182 0.00178
Mg1 -0.00549 0.00518 -0.00715
Mg2 0.01141 0.00156 0.00147
Mg3 -0.06817 -0.00076 -0.03314
Mg4 0.01451 0.00735 0.00994
Mg5 0.00229 0.00065 -0.00012
Mg6 -0.00330 -0.00275 -0.00245
Mg7 -0.00379 -0.00036 0.00193
Cl1 -0.00318 -0.00047 0.00236
Cl2 -0.00039 -0.00209 -0.00094
Cl3 0.00003 -0.00018 -0.00092
Cl4 0.00021 -0.00024 -0.00021
Cl5 0.00006 0.00054 0.00095
Cl6 0.00021 0.00045 -0.00020
Cl7 0.00108 -0.00029 -0.00110
Cl8 0.00960 0.00596 0.01725
Cl9 -0.00016 0.00020 0.00046
Cl10 -0.00160 0.00052 -0.00034
Cl11 -0.00029 0.00004 -0.00014
Cl12 0.00007 -0.00054 0.00007
Cl13 -0.00045 -0.00028 0.00041
Cl14 0.00007 0.00069 0.00001
Cl15 0.00110 0.00012 0.00052
Cl16 -0.00037 0.00006 0.00004
Cl17 -0.00008 -0.00067 0.00040
Cl18 0.00007 -0.00015 -0.00042
Cl19 0.00003 -0.00038 -0.00053
Cl20 -0.00016 0.00058 -0.00056
Cl21 -0.00041 0.00015 -0.00013
Cl22 -0.00006 0.00003 0.00069
Cl23 0.00044 -0.00034 0.00008
Cl24 -0.00003 -0.00007 0.00100
As1 0.01516 -0.00331 -0.00710
As2 0.00111 -0.00204 0.00065
As3 0.00048 -0.00024 -0.00005
As4 0.01157 0.01456 0.00015
As5 0.01664 -0.01260 0.01170
As6 0.00410 -0.00010 -0.00172
Ba1 -0.00013 0.00084 0.00072
Ba2 -0.00343 -0.00028 -0.00051
Ba3 0.00134 0.00026 0.00360
Ba4 0.00777 -0.00555 0.00440
Ba5 -0.00003 0.00013 -0.00029
Ba6 0.00009 -0.00003 0.00002
Ba7 0.00051 -0.00019 -0.00083
Ba8 -0.00051 0.00016 -0.00225
Ba9 0.00024 -0.00092 0.00073
Ba10 -0.00009 0.00017 0.00038
Ba11 0.00071 -0.00036 -0.00067
Ba12 -0.00058 0.00072 0.00010

Mg3 moved by -0.01500 0.00000 0.00000
Be1 0.00574 0.00876 -0.00012
Be2 0.00026 -0.00167 -0.00269
Mg1 0.00459 -0.00785 0.00590
Mg2 -0.00955 -0.00308 -0.00215
Mg3 0.06898 0.00115 0.02966
Mg4 -0.01562 -0.00671 -0.01129
Mg5 -0.00070 -0.00022 -0.00005
Mg6 0.00269 0.00403 0.00165
Mg7 -0.00041 0.00042 0.00300
Cl1 0.00439 -0.00152 0.00045
Cl2 0.00012 -0.00251 -0.00054
Cl3 0.00012 0.00052 0.00025
Cl4 0.00014 -0.00041 -0.00015
Cl5 0.00027 0.00058 0.00137
Cl6 -0.00060 -0.00103 -0.00002
Cl7 0.00019 -0.00146 -0.00021
Cl8 -0.00845 -0.00226 -0.01652
Cl9 0.00019 0.00028 0.00012
Cl10 0.00223 0.00117 -0.00051
Cl11 -0.00023 -0.00012 -0.00009
Cl12 -0.00042 0.00009 -0.00024
Cl13 0.00002 0.00027 0.00028
Cl14 -0.00012 0.00064 -0.00036
Cl15 -0.00201 0.00223 -0.00014
Cl16 0.00045 -0.00003 0.00001
Cl17 0.00037 -0.00100 0.00059
Cl18 0.00016 -0.00034 -0.00023
Cl19 -0.00024 -0.00060 -0.00023
Cl20 -0.00042 0.00066 -0.00006
Cl21 0.00001 -0.00062 -0.00004
Cl22 -0.00021 0.00023 0.00039
Cl23 0.00000 -0.00133 0.00014
Cl24 -0.00102 -0.00057 -0.00061
As1 -0.01512 0.00240 0.00825
As2 0.00067 0.00296 -0.00083
As3 -0.00001 0.00018 0.00076
As4 -0.01264 -0.01455 0.00200
As5 -0.01625 0.01299 -0.01368
As6 -0.00073 -0.00121 -0.00014
Ba1 -0.00008 0.00115 0.00063
Ba2 0.00058 0.00088 -0.00084
Ba3 0.00069 -0.00077 -0.00008
Ba4 -0.00623 0.00644 -0.00470
Ba5 0.00024 -0.00017 -0.00042
Ba6 -0.00015 0.00047 0.00000
Ba7 0.00024 -0.00029 0.00161
Ba8 0.00128 0.00140 0.00158
Ba9 -0.00003 -0.00129 0.00040
Ba10 -0.00006 0.00064 -0.00032
Ba11 -0.00227 -0.00106 -0.00057
Ba12 -0.00107 0.00211 -0.00120

Mg3 moved by 0.00011 0.01500 -0.00001
Be1 -0.00850 0.01012 0.00828
Be2 -0.00254 0.00546 0.00025
Mg1 0.00585 0.00137 -0.01036
Mg2 -0.00116 -0.00288 -0.00068
Mg3 -0.00223 -0.09826 0.00129
Mg4 0.00431 -0.00584 0.00555
Mg5 0.00175 0.00360 -0.00042
Mg6 -0.00301 0.01263 -0.00196
Mg7 -0.00315 0.00267 0.00185
Cl1 0.00105 0.00094 0.00111
Cl2 -0.00007 -0.00327 -0.00067
Cl3 0.00015 -0.00001 -0.00077
Cl4 0.00023 -0.00046 -0.00018
Cl5 0.00029 0.00043 0.00126
Cl6 -0.00008 0.00025 0.00118
Cl7 0.00067 -0.00169 -0.00084
Cl8 0.00513 0.00940 0.01273
Cl9 -0.00010 -0.00033 0.00040
Cl10 0.00040 0.00288 -0.00164
Cl11 -0.00031 -0.00018 -0.00011
Cl12 -0.00022 0.00011 -0.00017
Cl13 -0.00018 0.00037 0.00025
Cl14 0.00014 0.00012 -0.00002
Cl15 -0.00149 0.00184 0.00041
Cl16 -0.00004 0.00022 0.00123
Cl17 -0.00002 -0.00209 0.00059
Cl18 0.00007 0.00005 -0.00035
Cl19 -0.00003 -0.00018 -0.00042
Cl20 -0.00044 0.00046 -0.00021
Cl21 -0.00017 -0.00024 -0.00049
Cl22 -0.00018 0.00007 0.00025
Cl23 0.00024 -0.00088 -0.00029
Cl24 -0.00014 -0.00206 -0.00021
As1 -0.00212 0.00631 0.00180
As2 0.00017 -0.00431 0.00124
As3 0.00013 -0.00456 0.00076
As4 0.01596 0.04435 -0.00029
As5 -0.01031 0.02115 -0.01436
As6 0.00496 -0.00432 -0.00253
Ba1 -0.00012 0.00078 0.00096
Ba2 -0.00237 -0.00165 0.00016
Ba3 0.00097 -0.00016 -0.00006
Ba4 -0.00325 0.00101 -0.00565
Ba5 0.00007 0.00049 -0.00030
Ba6 -0.00003 0.00046 -0.00058
Ba7 0.00042 0.00265 -0.00168
Ba8 0.00049 0.00003 0.00069
Ba9 0.00014 -0.00141 0.00082
Ba10 -0.00012 0.00096 0.00016
Ba11 -0.00044 0.00084 0.00049
Ba12 -0.00076 0.00282 0.00152

Mg3 moved by -0.00011 -0.01500 0.00001
Be1 0.00858 -0.00856 -0.00822
Be2 0.00007 -0.00525 -0.00120
Mg1 -0.00685 -0.00404 0.00928
Mg2 0.00302 0.00148 -0.00010
Mg3 0.00070 0.09617 -0.00445
Mg4 -0.00565 0.00629 -0.00723
Mg5 -0.00016 -0.00321 0.00023
Mg6 0.00253 -0.01168 0.00120
Mg7 -0.00103 -0.00262 0.00309
Cl1 0.00023 -0.00297 0.00166
Cl2 -0.00019 -0.00133 -0.00082
Cl3 0.00000 0.00034 0.00009
Cl4 0.00012 -0.00018 -0.00018
Cl5 0.00005 0.00069 0.00105
Cl6 -0.00030 -0.00083 -0.00138
Cl7 0.00060 -0.00006 -0.00047
Cl8 -0.00404 -0.00543 -0.01170
Cl9 0.00012 0.00082 0.00019
Cl10 0.00023 -0.00120 0.00076
Cl11 -0.00021 0.00010 -0.00012
Cl12 -0.00013 -0.00057 0.00000
Cl13 -0.00026 -0.00037 0.00044
Cl14 -0.00019 0.00121 -0.00032
Cl15 0.00058 0.00051 -0.00002
Cl16 0.00011 -0.00018 -0.00117
Cl17 0.00031 0.00043 0.00040
Cl18 0.00016 -0.00054 -0.00030
Cl19 -0.00018 -0.00079 -0.00035
Cl20 -0.00014 0.00078 -0.00042
Cl21 -0.00022 -0.00023 0.00032
Cl22 -0.00009 0.00018 0.00082
Cl23 0.00020 -0.00080 0.00051
Cl24 -0.00092 0.00142 0.00061
As1 0.00339 -0.00754 -0.00145
As2 0.00166 0.00530 -0.00143
As3 0.00034 0.00456 -0.00004
As4 -0.01588 -0.04186 0.00255
As5 0.01100 -0.02062 0.01247
As6 -0.00157 0.00305 0.00066
Ba1 -0.00010 0.00121 0.00039
Ba2 -0.00046 0.00222 -0.00149
Ba3 0.00106 -0.00035 0.00359
Ba4 0.00478 -0.00026 0.00538
Ba5 0.00014 -0.00052 -0.00040
Ba6 -0.00004 -0.00002 0.00059
Ba7 0.00034 -0.00312 0.00245
Ba8 0.00028 0.00152 -0.00136
Ba9 0.00008 -0.00080 0.00033
Ba10 -0.00003 -0.00014 -0.00010
Ba11 -0.00114 -0.00222 -0.00172
Ba12 -0.00089 0.00003 -0.00261

Mg3 moved by 0.00086 0.00013 0.01498
Be1 -0.00024 0.00898 0.00121
Be2 -0.00004 -0.00009 0.00217
Mg1 -0.00715 -0.01140 0.00995
Mg2 0.00348 -0.00033 -0.00921
Mg3 -0.03452 0.00353 -0.10737
Mg4 0.00745 0.00682 0.00552
Mg5 0.00087 -0.00034 -0.00089
Mg6 -0.00213 0.00053 -0.00721
Mg7 -0.00256 -0.00017 0.00279
Cl1 0.00122 -0.00208 0.00570
Cl2 -0.00031 -0.00216 -0.00129
Cl3 0.00002 -0.00089 -0.00258
Cl4 0.00022 -0.00029 -0.00090
Cl5 0.00014 0.00050 0.00019
Cl6 -0.00033 0.00205 0.00026
Cl7 0.00072 -0.00072 -0.00129
Cl8 0.01753 0.01345 0.04879
Cl9 -0.00041 -0.00037 0.00028
Cl10 0.00086 -0.00017 -0.00146
Cl11 -0.00030 0.00000 -0.00081
Cl12 -0.00013 -0.00023 -0.00122
Cl13 -0.00025 -0.00002 -0.00075
Cl14 0.00035 0.00019 -0.00007
Cl15 -0.00025 0.00133 -0.00125
Cl16 0.00033 0.00121 0.00086
Cl17 0.00008 -0.00034 0.00190
Cl18 -0.00013 0.00028 -0.00156
Cl19 0.00020 0.00001 -0.00155
Cl20 -0.00024 0.00057 -0.00141
Cl21 -0.00011 -0.00038 -0.00086
Cl22 0.00003 -0.00052 -0.00043
Cl23 0.00021 -0.00095 -0.00067
Cl24 -0.00017 -0.00199 0.00248
As1 -0.00679 0.00011 0.01221
As2 0.00110 0.00153 0.00338
As3 -0.00015 0.00147 0.00039
As4 -0.00025 -0.00128 0.00814
As5 0.01615 -0.01476 0.02483
As6 0.00124 -0.00174 -0.00132
Ba1 -0.00013 0.00086 0.00268
Ba2 -0.00528 -0.00246 0.00634
Ba3 0.00117 -0.00046 0.00409
Ba4 0.00707 -0.00728 -0.00530
Ba5 -0.00012 0.00091 0.00112
Ba6 0.00025 -0.00047 0.00089
Ba7 0.00013 0.00029 -0.00312
Ba8 0.00027 0.00154 0.00202
Ba9 0.00031 -0.00118 0.00314
Ba10 -0.00007 0.00045 0.00168
Ba11 0.00156 0.00514 -0.00048
Ba12 -0.00090 0.00133 -0.00003

Mg3 moved by -0.00086 -0.00013 -0.01498
Be1 0.00043 -0.00768 -0.00138
Be2 -0.00254 0.00026 -0.00309
Mg1 0.00605 0.00850 -0.01103
Mg2 -0.00159 -0.00111 0.00847
Mg3 0.03599 -0.00078 0.10808
Mg4 -0.00854 -0.00624 -0.00710
Mg5 0.00074 0.00078 0.00072
Mg6 0.00151 0.00076 0.00643
Mg7 -0.00166 0.00023 0.00213
Cl1 0.00005 0.00006 -0.00296
Cl2 0.00004 -0.00244 -0.00018
Cl3 0.00013 0.00123 0.00191
Cl4 0.00013 -0.00035 0.00054
Cl5 0.00019 0.00062 0.00213
Cl6 -0.00005 -0.00265 -0.00048
Cl7 0.00056 -0.00103 -0.00002
Cl8 -0.01807 -0.01076 -0.05155
Cl9 0.00044 0.00086 0.00030
Cl10 -0.00023 0.00186 0.00061
Cl11 -0.00022 -0.00009 0.00059
Cl12 -0.00022 -0.00022 0.00106
Cl13 -0.00018 0.00001 0.00145
Cl14 -0.00040 0.00113 -0.00028
Cl15 -0.00067 0.00102 0.00166
Cl16 -0.00026 -0.00118 -0.00082
Cl17 0.00021 -0.00134 -0.00092
Cl18 0.00036 -0.00077 0.00092
Cl19 -0.00041 -0.00099 0.00080
Cl20 -0.00034 0.00067 0.00079
Cl21 -0.00028 -0.00009 0.00070
Cl22 -0.00031 0.00079 0.00150
Cl23 0.00024 -0.00073 0.00089
Cl24 -0.00088 0.00136 -0.00210
As1 0.00765 -0.00124 -0.01169
As2 0.00067 -0.00065 -0.00356
As3 0.00064 -0.00153 0.00032
As4 -0.00080 0.00074 -0.00603
As5 -0.01531 0.01485 -0.02675
As6 0.00214 0.00045 -0.00053
Ba1 -0.00008 0.00114 -0.00134
Ba2 0.00248 0.00306 -0.00775
Ba3 0.00087 -0.00006 -0.00058
Ba4 -0.00550 0.00808 0.00513
Ba5 0.00034 -0.00095 -0.00183
Ba6 -0.00032 0.00091 -0.00088
Ba7 0.00063 -0.00077 0.00390
Ba8 0.00050 0.00001 -0.00270
Ba9 -0.00010 -0.00103 -0.00202
Ba10 -0.00007 0.00036 -0.00162
Ba11 -0.00315 -0.00656 -0.00075
Ba12 -0.00074 0.00152 -0.00108

Mg4 moved by 0.01500 0.00000 0.00000
Be1 0.00805 0.00522 -0.00098
Be2 0.00149 -0.00270 -0.00291
Mg1 0.00285 -0.00454 0.00092
Mg2 -0.00218 -0.00960 -0.00473
Mg3 0.01504 0.00514 0.00595
Mg4 -0.07454 0.00539 0.00309
Mg5 -0.00050 0.00000 -0.00013
Mg6 0.00202 0.00102 0.00046
Mg7 -0.00080 0.00057 0.00264
Cl1 0.00142 -0.00068 0.00179
Cl2 0.00009 -0.00221 -0.00071
Cl3 0.00007 0.00024 -0.00022
Cl4 0.00016 -0.00031 -0.00020
Cl5 0.00020 0.00058 0.00116
Cl6 -0.00072 -0.00056 -0.00028
Cl7 0.00027 -0.00102 -0.00057
Cl8 -0.00062 0.00196 0.00186
Cl9 0.00019 0.00034 0.00014
Cl10 0.00577 -0.00212 -0.01193
Cl11 -0.00025 -0.00003 -0.00014
Cl12 -0.00046 -0.00016 -0.00026
Cl13 0.00024 -0.00015 0.00048
Cl14 -0.00019 0.00077 -0.00029
Cl15 -0.00144 0.00187 -0.00098
Cl16 0.00062 -0.00019 0.00011
Cl17 0.00032 -0.00082 0.00086
Cl18 0.00014 -0.00031 -0.00032
Cl19 -0.00014 -0.00055 -0.00035
Cl20 -0.00034 0.00067 -0.00035
Cl21 0.00031 -0.00015 0.00001
Cl22 -0.00012 0.00018 0.00061
Cl23 -0.00009 -0.00102 0.00004
Cl24 -0.00059 -0.00028 -0.00029
As1 0.03221 -0.00681 -0.00320
As2 0.00144 0.00233 0.00042
As3 -0.00039 0.00010 0.00112
As4 0.00485 -0.00737 0.01159
As5 0.00522 0.01252 -0.00155
As6 -0.00071 -0.00204 -0.00069
Ba1 -0.00003 0.00098 0.00033
Ba2 -0.00132 0.00063 -0.00084
Ba3 0.00083 0.00007 0.00129
Ba4 0.00139 0.00317 -0.00564
Ba5 0.00013 -0.00015 -0.00028
Ba6 -0.00002 0.00027 0.00007
Ba7 0.00012 -0.00096 0.00148
Ba8 0.00262 0.00174 0.00237
Ba9 0.00005 -0.00107 0.00057
Ba10 -0.00011 0.00027 0.00008
Ba11 -0.00092 -0.00105 -0.00099
Ba12 -0.00162 0.00083 -0.00061

Mg4 moved by -0.01500 0.00000 0.00000
Be1 -0.00777 -0.00396 0.00080
Be2 -0.00407 0.00283 0.00197
Mg1 -0.00375 0.00184 -0.00217
Mg2 0.00398 0.00811 0.00394
Mg3 -0.01509 -0.00460 -0.00827
Mg4 0.07067 -0.00433 -0.00336
Mg5 0.00209 0.00043 -0.00004
Mg6 -0.00261 0.00021 -0.00124
Mg7 -0.00341 -0.00051 0.00229
Cl1 -0.00013 -0.00134 0.00098
Cl2 -0.00035 -0.00238 -0.00078
Cl3 0.00008 0.00010 -0.00044
Cl4 0.00019 -0.00033 -0.00016
Cl5 0.00013 0.00055 0.00115
Cl6 0.00034 -0.00002 0.00006
Cl7 0.00101 -0.00072 -0.00074
Cl8 0.00167 0.00180 -0.00087
Cl9 -0.00017 0.00014 0.00044
Cl10 -0.00492 0.00371 0.01077
Cl11 -0.00027 -0.00005 -0.00009
Cl12 0.00010 -0.00029 0.00010
Cl13 -0.00067 0.00014 0.00022
Cl14 0.00014 0.00055 -0.00005
Cl15 0.00051 0.00049 0.00137
Cl16 -0.00054 0.00023 -0.00006
Cl17 -0.00003 -0.00085 0.00013
Cl18 0.00009 -0.00018 -0.00033
Cl19 -0.00007 -0.00043 -0.00041
Cl20 -0.00024 0.00057 -0.00028
Cl21 -0.00070 -0.00032 -0.00017
Cl22 -0.00016 0.00008 0.00047
Cl23 0.00052 -0.00065 0.00018
Cl24 -0.00046 -0.00037 0.00068
As1 -0.02844 0.00515 0.00323
As2 0.00032 -0.00142 -0.00058
As3 0.00086 -0.00020 -0.00041
As4 -0.00593 0.00747 -0.00983
As5 -0.00500 -0.01184 -0.00103
As6 0.00406 0.00074 -0.00115
Ba1 -0.00018 0.00101 0.00100
Ba2 -0.00149 -0.00003 -0.00052
Ba3 0.00121 -0.00057 0.00223
Ba4 0.00020 -0.00238 0.00537
Ba5 0.00008 0.00011 -0.00043
Ba6 -0.00005 0.00017 -0.00006
Ba7 0.00063 0.00049 -0.00070
Ba8 -0.00182 -0.00016 -0.00299
Ba9 0.00016 -0.00115 0.00056
Ba10 -0.00003 0.00053 -0.00002
Ba11 -0.00067 -0.00037 -0.00024
Ba12 -0.00003 0.00198 -0.00049

Mg4 moved by 0.00011 0.01500 -0.00001
Be1 -0.00321 -0.00274 0.00296
Be2 -0.00091 0.00365 -0.00133
Mg1 0.00445 -0.00205 -0.00196
Mg2 -0.00900 0.00637 0.00739
Mg3 0.00720 -0.00570 0.00522
Mg4 0.00439 -0.07539 -0.02181
Mg5 0.00078 0.00311 -0.00074
Mg6 0.00030 0.00585 0.00183
Mg7 -0.00191 0.00325 0.00191
Cl1 0.00111 0.00028 -0.00014
Cl2 -0.00015 -0.00351 -0.00053
Cl3 0.00012 0.00026 -0.00057
Cl4 0.00018 -0.00053 -0.00027
Cl5 0.00029 0.00053 0.00134
Cl6 0.00007 -0.00033 0.00086
Cl7 0.00057 -0.00220 -0.00021
Cl8 0.00031 0.00344 -0.00018
Cl9 0.00001 -0.00013 0.00018
Cl10 -0.00216 0.01062 0.01758
Cl11 -0.00026 -0.00025 -0.00021
Cl12 0.00019 0.00044 -0.00069
Cl13 -0.00054 0.00071 -0.00006
Cl14 0.00001 0.00029 -0.00029
Cl15 -0.00139 0.00188 0.00159
Cl16 -0.00007 0.00003 0.00047
Cl17 0.00016 -0.00184 0.00050
Cl18 0.00012 -0.00010 -0.00042
Cl19 -0.00012 -0.00035 -0.00049
Cl20 -0.00043 0.00056 -0.00006
Cl21 -0.00036 -0.00059 -0.00058
Cl22 -0.00020 0.00022 0.00021
Cl23 0.00038 -0.00123 -0.00032
Cl24 -0.00048 -0.00167 -0.00108
As1 -0.00422 0.00936 0.00098
As2 -0.00043 -0.00269 -0.00076
As3 -0.00050 -0.00381 0.00150
As4 -0.00473 0.01374 -0.01171
As5 0.00938 0.03655 0.00133
As6 0.00156 -0.00283 -0.00099
Ba1 -0.00007 0.00114 0.00155
Ba2 -0.00122 -0.00068 -0.00034
Ba3 0.00090 -0.00107 -0.00171
Ba4 0.00113 -0.00100 -0.00290
Ba5 0.00012 0.00027 -0.00019
Ba6 -0.00013 0.00057 -0.00012
Ba7 0.00067 0.00169 -0.00005
Ba8 0.00020 -0.00105 -0.00010
Ba9 0.00006 -0.00162 0.00088
Ba10 -0.00004 0.00129 -0.00015
Ba11 -0.00101 -0.00021 0.00051
Ba12 -0.00112 0.00750 0.00218

Mg4 moved by -0.00011 -0.01500 0.00001
Be1 0.00345 0.00396 -0.00310
Be2 -0.00166 -0.00352 0.00037
Mg1 -0.00541 -0.00064 0.00071
Mg2 0.01104 -0.00799 -0.00835
Mg3 -0.00708 0.00646 -0.00727
Mg4 -0.00422 0.07840 0.02096
Mg5 0.00083 -0.00267 0.00056
Mg6 -0.00089 -0.00465 -0.00258
Mg7 -0.00230 -0.00317 0.00301
Cl1 0.00017 -0.00230 0.00291
Cl2 -0.00013 -0.00108 -0.00096
Cl3 0.00003 0.00008 -0.00009
Cl4 0.00017 -0.00011 -0.00009
Cl5 0.00004 0.00060 0.00097
Cl6 -0.00046 -0.00025 -0.00108
Cl7 0.00071 0.00045 -0.00110
Cl8 0.00076 0.00032 0.00117
Cl9 0.00002 0.00062 0.00040
Cl10 0.00279 -0.00916 -0.01844
Cl11 -0.00027 0.00016 -0.00002
Cl12 -0.00054 -0.00090 0.00052
Cl13 0.00010 -0.00072 0.00076
Cl14 -0.00006 0.00104 -0.00005
Cl15 0.00048 0.00047 -0.00120
Cl16 0.00015 0.00001 -0.00043
Cl17 0.00012 0.00017 0.00048
Cl18 0.00011 -0.00039 -0.00022
Cl19 -0.00009 -0.00063 -0.00027
Cl20 -0.00015 0.00068 -0.00056
Cl21 -0.00004 0.00012 0.00042
Cl22 -0.00008 0.00004 0.00086
Cl23 0.00006 -0.00044 0.00054
Cl24 -0.00058 0.00103 0.00148
As1 0.00523 -0.01055 -0.00058
As2 0.00218 0.00359 0.00059
As3 0.00097 0.00371 -0.00078
As4 0.00342 -0.01371 0.01338
As5 -0.01026 -0.03811 -0.00418
As6 0.00177 0.00156 -0.00085
Ba1 -0.00014 0.00085 -0.00022
Ba2 -0.00159 0.00127 -0.00102
Ba3 0.00112 0.00056 0.00528
Ba4 0.00045 0.00176 0.00268
Ba5 0.00010 -0.00031 -0.00051
Ba6 0.00006 -0.00013 0.00013
Ba7 0.00008 -0.00217 0.00083
Ba8 0.00058 0.00260 -0.00058
Ba9 0.00015 -0.00059 0.00025
Ba10 -0.00010 -0.00049 0.00022
Ba11 -0.00059 -0.00121 -0.00173
Ba12 -0.00053 -0.00459 -0.00321

Mg4 moved by 0.00086 0.00013 0.01498
Be1 0.00346 0.00044 -0.00303
Be2 -0.00083 -0.00416 -0.00371
Mg1 0.00097 -0.00136 -0.00239
Mg2 -0.00298 0.00695 0.00153
Mg3 0.01146 0.00683 0.00505
Mg4 -0.00057 -0.02277 -0.11563
Mg5 0.00057 -0.00027 0.00013
Mg6 -0.00033 -0.00019 0.00100
Mg7 -0.00203 -0.00028 0.00136
Cl1 0.00078 -0.00201 0.00077
Cl2 -0.00055 -0.00240 -0.00002
Cl3 0.00002 0.00024 -0.00113
Cl4 0.00005 -0.00054 -0.00092
Cl5 0.00023 0.00087 0.00073
Cl6 -0.00007 -0.00033 -0.00120
Cl7 0.00097 -0.00104 0.00110
Cl8 0.00026 0.00137 0.00046
Cl9 0.00004 0.00035 -0.00052
Cl10 -0.00999 0.01918 0.07000
Cl11 -0.00013 -0.00026 -0.00090
Cl12 0.00061 0.00051 -0.00190
Cl13 -0.00099 0.00073 -0.00159
Cl14 -0.00004 0.00076 -0.00097
Cl15 -0.00059 0.00197 0.00234
Cl16 0.00004 0.00009 -0.00117
Cl17 0.00021 -0.00046 0.00024
Cl18 0.00011 -0.00030 -0.00141
Cl19 -0.00014 -0.00056 -0.00146
Cl20 -0.00027 0.00091 -0.00070
Cl21 -0.00088 -0.00201 -0.00051
Cl22 -0.00010 0.00016 -0.00034
Cl23 0.00112 -0.00313 -0.00070
Cl24 -0.00055 -0.00004 0.00028
As1 -0.00275 0.00016 0.00724
As2 0.00110 0.00082 -0.00034
As3 0.00083 0.00165 0.00159
As4 0.00696 -0.01027 0.02130
As5 -0.00007 0.00264 0.00520
As6 -0.00151 0.00137 0.00352
Ba1 -0.00002 0.00201 0.00398
Ba2 -0.00122 0.00054 0.00128
Ba3 0.00033 -0.00584 0.00246
Ba4 -0.00255 -0.00102 0.00538
Ba5 0.00012 -0.00002 0.00109
Ba6 -0.00006 0.00026 0.00186
Ba7 0.00023 -0.00131 0.00246
Ba8 -0.00008 0.00139 -0.00066
Ba9 0.00010 -0.00182 0.00268
Ba10 -0.00006 0.00151 -0.00012
Ba11 -0.00099 -0.00045 0.00062
Ba12 -0.00022 0.00914 -0.00432

Mg4 moved by -0.00086 -0.00013 -0.01498
Be1 -0.00320 0.00076 0.00290
Be2 -0.00174 0.00429 0.00277
Mg1 -0.00191 -0.00131 0.00112
Mg2 0.00492 -0.00849 -0.00223
Mg3 -0.01157 -0.00622 -0.00717
Mg4 0.00110 0.02088 0.10993
Mg5 0.00104 0.00070 -0.00030
Mg6 -0.00026 0.00141 -0.00178
Mg7 -0.00219 0.00034 0.00356
Cl1 0.00049 0.00001 0.00200
Cl2 0.00027 -0.00220 -0.00146
Cl3 0.00013 0.00011 0.00047
Cl4 0.00030 -0.00011 0.00056
Cl5 0.00011 0.00026 0.00158
Cl6 -0.00032 -0.00026 0.00097
Cl7 0.00031 -0.00070 -0.00241
Cl8 0.00080 0.00239 0.00052
Cl9 -0.00002 0.00013 0.00109
Cl10 0.00963 -0.01593 -0.06623
Cl11 -0.00040 0.00017 0.00067
Cl12 -0.00097 -0.00097 0.00172
Cl13 0.00055 -0.00074 0.00227
Cl14 -0.00001 0.00057 0.00062
Cl15 -0.00032 0.00039 -0.00193
Cl16 0.00004 -0.00006 0.00121
Cl17 0.00008 -0.00121 0.00075
Cl18 0.00012 -0.00020 0.00076
Cl19 -0.00007 -0.00042 0.00070
Cl20 -0.00030 0.00033 0.00007
Cl21 0.00048 0.00153 0.00034
Cl22 -0.00018 0.00010 0.00141
Cl23 -0.00068 0.00145 0.00092
Cl24 -0.00050 -0.00060 0.00011
As1 0.00369 -0.00132 -0.00676
As2 0.00066 0.00007 0.00017
As3 -0.00034 -0.00175 -0.00087
As4 -0.00854 0.01077 -0.01983
As5 0.00029 -0.00155 -0.00768
As6 0.00489 -0.00266 -0.00536
Ba1 -0.00020 -0.00002 -0.00264
Ba2 -0.00160 0.00006 -0.00264
Ba3 0.00169 0.00528 0.00110
Ba4 0.00423 0.00186 -0.00568
Ba5 0.00009 -0.00003 -0.00179
Ba6 -0.00001 0.00018 -0.00184
Ba7 0.00052 0.00083 -0.00168
Ba8 0.00088 0.00018 -0.00001
Ba9 0.00011 -0.00040 -0.00154
Ba10 -0.00008 -0.00070 0.00018
Ba11 -0.00059 -0.00097 -0.00183
Ba12 -0.00143 -0.00628 0.00319

Mg5 moved by 0.01500 0.00000 0.00000
Be1 0.00357 -0.00109 -0.00291
Be2 0.00584 0.00499 -0.00129
Mg1 0.00168 -0.00101 0.00063
Mg2 -0.00222 -0.00056 -0.00082
Mg3 0.00154 0.00129 -0.00108
Mg4 -0.00195 0.00024 -0.00099
Mg5 -0.09452 -0.01390 0.00049
Mg6 0.00341 -0.00406 0.00116
Mg7 0.01559 0.00279 0.01095
Cl1 0.00109 -0.00110 0.00177
Cl2 0.00035 -0.00193 -0.00048
Cl3 0.00001 0.00023 -0.00030
Cl4 0.00014 -0.00037 -0.00014
Cl5 0.00017 0.00065 0.00121
Cl6 -0.00049 -0.00063 -0.00017
Cl7 -0.00036 -0.00034 0.00092
Cl8 0.00005 0.00142 0.00081
Cl9 0.00055 0.00020 0.00047
Cl10 0.00036 0.00070 -0.00024
Cl11 -0.00023 -0.00009 -0.00010
Cl12 -0.00035 -0.00016 -0.00029
Cl13 -0.00004 0.00008 0.00018
Cl14 -0.00032 0.00085 -0.00044
Cl15 -0.00072 0.00130 -0.00027
Cl16 0.00056 -0.00001 0.00015
Cl17 0.00542 -0.00294 -0.00817
Cl18 0.00013 -0.00028 -0.00035
Cl19 -0.00013 -0.00051 -0.00038
Cl20 -0.00029 0.00073 -0.00022
Cl21 0.00038 -0.00067 0.00007
Cl22 -0.00004 0.00016 0.00057
Cl23 -0.00022 -0.00120 0.00014
Cl24 -0.00093 0.00069 -0.00086
As1 0.00018 -0.00127 0.00087
As2 0.01251 0.02027 0.00027
As3 0.04832 -0.00195 -0.00609
As4 -0.00248 -0.00189 0.00140
As5 0.00014 0.00124 -0.00103
As6 0.00351 -0.00739 0.00625
Ba1 -0.00010 0.00115 0.00070
Ba2 -0.00143 0.00027 -0.00075
Ba3 0.00099 -0.00076 0.00159
Ba4 0.00015 0.00001 -0.00050
Ba5 0.00005 -0.00006 -0.00031
Ba6 0.00007 0.00026 -0.00018
Ba7 0.00193 0.00107 0.00478
Ba8 0.00050 0.00044 0.00095
Ba9 0.00011 -0.00122 0.00065
Ba10 0.00004 0.00061 -0.00021
Ba11 -0.00133 -0.00054 -0.00159
Ba12 -0.00119 0.00434 -0.00682

Mg5 moved by -0.01500 0.00000 0.00000
Be1 -0.00333 0.00234 0.00282
Be2 -0.00852 -0.00485 0.00042
Mg1 -0.00263 -0.00166 -0.00190
Mg2 0.00410 -0.00088 0.00006
Mg3 -0.00144 -0.00061 -0.00102
Mg4 0.00064 0.00027 -0.00067
Mg5 0.09958 0.01387 -0.00208
Mg6 -0.00403 0.00535 -0.00196
Mg7 -0.01960 -0.00263 -0.00575
Cl1 0.00019 -0.00092 0.00100
Cl2 -0.00063 -0.00267 -0.00100
Cl3 0.00014 0.00011 -0.00036
Cl4 0.00021 -0.00027 -0.00022
Cl5 0.00017 0.00048 0.00110
Cl6 0.00011 0.00004 -0.00005
Cl7 0.00165 -0.00141 -0.00225
Cl8 0.00100 0.00234 0.00017
Cl9 -0.00053 0.00029 0.00010
Cl10 0.00028 0.00098 -0.00062
Cl11 -0.00029 0.00001 -0.00013
Cl12 0.00000 -0.00030 0.00012
Cl13 -0.00039 -0.00009 0.00052
Cl14 0.00027 0.00048 0.00009
Cl15 -0.00019 0.00105 0.00067
Cl16 -0.00049 0.00004 -0.00011
Cl17 -0.00529 0.00134 0.00941
Cl18 0.00010 -0.00022 -0.00030
Cl19 -0.00008 -0.00046 -0.00038
Cl20 -0.00029 0.00051 -0.00040
Cl21 -0.00078 0.00020 -0.00024
Cl22 -0.00024 0.00010 0.00050
Cl23 0.00066 -0.00048 0.00008
Cl24 -0.00013 -0.00135 0.00127
As1 0.00100 0.00006 -0.00047
As2 -0.01067 -0.01884 -0.00038
As3 -0.05144 0.00188 0.00736
As4 0.00157 0.00171 0.00071
As5 0.00000 -0.00039 -0.00151
As6 -0.00003 0.00581 -0.00784
Ba1 -0.00011 0.00084 0.00065
Ba2 -0.00138 0.00033 -0.00060
Ba3 0.00104 0.00025 0.00195
Ba4 0.00143 0.00079 0.00027
Ba5 0.00017 0.00001 -0.00039
Ba6 -0.00014 0.00018 0.00021
Ba7 -0.00118 -0.00158 -0.00407
Ba8 0.00028 0.00111 -0.00163
Ba9 0.00010 -0.00099 0.00049
Ba10 -0.00019 0.00020 0.00028
Ba11 -0.00026 -0.00089 0.00038
Ba12 -0.00044 -0.00151 0.00573

Mg5 moved by 0.00011 0.01500 -0.00001
Be1 0.00030 0.00554 0.00041
Be2 -0.00426 -0.00174 0.00252
Mg1 -0.00002 0.00283 0.00224
Mg2 -0.00063 0.00424 -0.00116
Mg3 0.00050 0.00374 -0.00166
Mg4 -0.00088 0.00315 -0.00133
Mg5 -0.01492 -0.06656 -0.00942
Mg6 0.00234 -0.00136 -0.00075
Mg7 0.00425 -0.00712 0.00718
Cl1 0.00090 -0.00261 0.00216
Cl2 -0.00001 -0.00140 -0.00168
Cl3 -0.00004 0.00014 -0.00004
Cl4 0.00016 -0.00020 -0.00025
Cl5 0.00013 0.00061 0.00093
Cl6 -0.00002 -0.00074 -0.00058
Cl7 0.00025 0.00060 -0.00092
Cl8 0.00032 0.00034 0.00117
Cl9 -0.00033 0.00099 -0.00024
Cl10 0.00053 -0.00025 -0.00057
Cl11 -0.00026 0.00010 -0.00016
Cl12 -0.00015 -0.00059 -0.00012
Cl13 -0.00031 -0.00036 0.00037
Cl14 0.00026 0.00137 -0.00063
Cl15 -0.00048 0.00024 -0.00081
Cl16 -0.00010 -0.00038 -0.00042
Cl17 -0.00206 0.00843 0.01457
Cl18 0.00014 -0.00045 -0.00035
Cl19 -0.00011 -0.00070 -0.00040
Cl20 -0.00025 0.00072 -0.00050
Cl21 -0.00035 -0.00018 0.00037
Cl22 0.00000 0.00005 0.00086
Cl23 0.00043 -0.00082 0.00093
Cl24 -0.00114 0.00059 0.00124
As1 -0.00042 -0.00553 0.00063
As2 0.01815 0.03874 -0.00029
As3 -0.00015 0.00659 0.00020
As4 0.00072 -0.00239 0.00044
As5 -0.00182 -0.00295 -0.00215
As6 -0.00169 0.01145 -0.01023
Ba1 -0.00015 0.00130 0.00045
Ba2 -0.00134 0.00128 -0.00106
Ba3 0.00092 0.00010 0.00284
Ba4 0.00026 0.00651 0.00257
Ba5 0.00010 -0.00055 -0.00016
Ba6 -0.00005 0.00037 0.00074
Ba7 0.00146 -0.00183 0.00121
Ba8 0.00065 0.00282 -0.00094
Ba9 0.00011 -0.00081 0.00055
Ba10 0.00017 -0.00046 0.00028
Ba11 -0.00078 -0.00219 -0.00424
Ba12 -0.00032 -0.00065 -0.00383

Mg5 moved by -0.00011 -0.01500 0.00001
Be1 -0.00006 -0.00431 -0.00049
Be2 0.00168 0.00189 -0.00343
Mg1 -0.00092 -0.00547 -0.00352
Mg2 0.00252 -0.00563 0.00040
Mg3 -0.00040 -0.00307 -0.00043
Mg4 -0.00043 -0.00264 -0.00033
Mg5 0.01433 0.06528 0.00890
Mg6 -0.00295 0.00261 -0.00005
Mg7 -0.00852 0.00712 -0.00232
Cl1 0.00038 0.00059 0.00060
Cl2 -0.00026 -0.00320 0.00020
Cl3 0.00019 0.00021 -0.00062
Cl4 0.00019 -0.00045 -0.00011
Cl5 0.00021 0.00051 0.00139
Cl6 -0.00036 0.00015 0.00035
Cl7 0.00102 -0.00235 -0.00040
Cl8 0.00073 0.00342 -0.00019
Cl9 0.00035 -0.00050 0.00081
Cl10 0.00012 0.00192 -0.00030
Cl11 -0.00027 -0.00018 -0.00007
Cl12 -0.00021 0.00014 -0.00005
Cl13 -0.00013 0.00035 0.00032
Cl14 -0.00031 -0.00004 0.00028
Cl15 -0.00044 0.00210 0.00121
Cl16 0.00018 0.00040 0.00046
Cl17 0.00236 -0.00997 -0.01363
Cl18 0.00010 -0.00004 -0.00031
Cl19 -0.00010 -0.00028 -0.00036
Cl20 -0.00033 0.00052 -0.00013
Cl21 -0.00005 -0.00029 -0.00053
Cl22 -0.00027 0.00021 0.00021
Cl23 0.00001 -0.00086 -0.00072
Cl24 0.00008 -0.00124 -0.00084
As1 0.00160 0.00433 -0.00023
As2 -0.01501 -0.03580 0.00021
As3 0.00099 -0.00666 0.00048
As4 -0.00162 0.00218 0.00167
As5 0.00197 0.00380 -0.00039
As6 0.00551 -0.01321 0.00886
Ba1 -0.00006 0.00069 0.00089
Ba2 -0.00147 -0.00067 -0.00029
Ba3 0.00111 -0.00061 0.00070
Ba4 0.00135 -0.00580 -0.00286
Ba5 0.00011 0.00051 -0.00054
Ba6 -0.00002 0.00007 -0.00071
Ba7 -0.00070 0.00136 -0.00043
Ba8 0.00013 -0.00126 0.00025
Ba9 0.00010 -0.00140 0.00059
Ba10 -0.00032 0.00127 -0.00021
Ba11 -0.00080 0.00077 0.00299
Ba12 -0.00131 0.00351 0.00273

Mg5 moved by 0.00086 0.00013 0.01498
Be1 0.00061 -0.00329 -0.00302
Be2 0.00173 0.00029 -0.00150
Mg1 -0.00022 -0.00202 -0.00012
Mg2 -0.00011 -0.00074 -0.00105
Mg3 0.00011 0.00010 -0.00185
Mg4 -0.00078 -0.00037 -0.00062
Mg5 -0.00425 -0.00929 -0.08833
Mg6 0.00110 0.00032 -0.00161
Mg7 0.01046 0.00516 0.00778
Cl1 0.00059 -0.00119 0.00272
Cl2 -0.00022 -0.00319 -0.00257
Cl3 0.00012 0.00054 -0.00076
Cl4 0.00016 -0.00039 -0.00121
Cl5 0.00024 0.00056 0.00022
Cl6 0.00063 -0.00227 -0.00048
Cl7 0.00056 -0.00123 -0.00037
Cl8 0.00065 0.00159 0.00224
Cl9 -0.00084 0.00090 -0.00159
Cl10 0.00039 0.00123 -0.00065
Cl11 -0.00025 -0.00010 -0.00113
Cl12 -0.00020 -0.00015 -0.00082
Cl13 -0.00017 0.00010 -0.00038
Cl14 0.00078 0.00126 -0.00198
Cl15 -0.00050 0.00132 0.00021
Cl16 -0.00072 -0.00186 -0.00033
Cl17 -0.00731 0.01133 0.05095
Cl18 0.00024 -0.00044 -0.00098
Cl19 -0.00022 -0.00068 -0.00105
Cl20 -0.00035 0.00067 -0.00109
Cl21 -0.00015 -0.00013 -0.00103
Cl22 -0.00017 0.00046 0.00012
Cl23 0.00032 -0.00079 -0.00087
Cl24 -0.00216 0.00061 0.00197
As1 0.00138 0.00150 0.00132
As2 0.00266 0.00137 0.00604
As3 -0.00463 0.00031 0.00638
As4 -0.00323 0.00151 0.00479
As5 0.00061 0.00089 -0.00138
As6 0.00579 -0.00782 0.01340
Ba1 -0.00011 0.00107 0.00233
Ba2 -0.00130 0.00116 -0.00101
Ba3 0.00066 0.00020 0.00284
Ba4 0.00049 0.00864 -0.00418
Ba5 0.00011 -0.00072 0.00178
Ba6 -0.00012 0.00136 0.00304
Ba7 0.00405 0.00140 0.00058
Ba8 0.00035 -0.00012 0.00143
Ba9 0.00013 -0.00109 0.00192
Ba10 0.00033 0.00042 0.00197
Ba11 -0.00158 -0.00700 0.00090
Ba12 -0.00567 -0.00137 0.00707

Mg5 moved by -0.00086 -0.00013 -0.01498
Be1 -0.00039 0.00452 0.00294
Be2 -0.00433 -0.00013 0.00060
Mg1 -0.00072 -0.00064 -0.00115
Mg2 0.00200 -0.00071 0.00030
Mg3 0.00000 0.00058 -0.00024
Mg4 -0.00054 0.00088 -0.00104
Mg5 0.00443 0.01185 0.09167
Mg6 -0.00170 0.00090 0.00085
Mg7 -0.01446 -0.00506 -0.00286
Cl1 0.00069 -0.00082 0.00004
Cl2 -0.00005 -0.00142 0.00106
Cl3 0.00003 -0.00021 0.00010
Cl4 0.00019 -0.00025 0.00085
Cl5 0.00009 0.00056 0.00209
Cl6 -0.00101 0.00169 0.00026
Cl7 0.00072 -0.00052 -0.00093
Cl8 0.00041 0.00217 -0.00127
Cl9 0.00086 -0.00041 0.00218
Cl10 0.00026 0.00045 -0.00021
Cl11 -0.00027 0.00001 0.00091
Cl12 -0.00016 -0.00031 0.00066
Cl13 -0.00027 -0.00011 0.00108
Cl14 -0.00083 0.00007 0.00164
Cl15 -0.00042 0.00102 0.00020
Cl16 0.00079 0.00190 0.00038
Cl17 0.00835 -0.01431 -0.05376
Cl18 0.00000 -0.00005 0.00033
Cl19 0.00001 -0.00029 0.00029
Cl20 -0.00023 0.00056 0.00047
Cl21 -0.00025 -0.00033 0.00087
Cl22 -0.00011 -0.00020 0.00095
Cl23 0.00013 -0.00088 0.00110
Cl24 0.00112 -0.00127 -0.00159
As1 -0.00020 -0.00270 -0.00092
As2 -0.00104 -0.00075 -0.00626
As3 0.00549 -0.00041 -0.00579
As4 0.00229 -0.00172 -0.00268
As5 -0.00048 -0.00004 -0.00115
As6 -0.00203 0.00603 -0.01492
Ba1 -0.00010 0.00093 -0.00099
Ba2 -0.00151 -0.00057 -0.00034
Ba3 0.00136 -0.00069 0.00069
Ba4 0.00110 -0.00789 0.00398
Ba5 0.00010 0.00068 -0.00248
Ba6 0.00006 -0.00092 -0.00302
Ba7 -0.00334 -0.00190 0.00018
Ba8 0.00043 0.00168 -0.00214
Ba9 0.00008 -0.00112 -0.00078
Ba10 -0.00047 0.00038 -0.00190
Ba11 0.00000 0.00564 -0.00215
Ba12 0.00390 0.00411 -0.00805

Mg6 moved by 0.01500 0.00000 0.00000
Be1 -0.00126 0.00063 0.00092
Be2 -0.00385 -0.00005 -0.00086
Mg1 -0.00360 -0.00769 -0.00600
Mg2 0.01043 0.00037 0.00197
Mg3 -0.00292 -0.00241 -0.00268
Mg4 0.00165 0.00083 -0.00100
Mg5 0.00451 0.00281 0.00109
Mg6 -0.07072 0.00154 0.01718
Mg7 -0.00489 0.00768 -0.00442
Cl1 -0.00036 -0.00087 0.00108
Cl2 -0.00060 -0.00252 0.00007
Cl3 0.00029 0.00007 -0.00033
Cl4 0.00017 -0.00032 -0.00009
Cl5 0.00014 0.00063 0.00127
Cl6 -0.00001 -0.00003 -0.00014
Cl7 0.00136 -0.00109 -0.00044
Cl8 0.00105 0.00310 -0.00017
Cl9 -0.00040 0.00030 0.00041
Cl10 -0.00010 0.00002 -0.00098
Cl11 -0.00025 -0.00004 -0.00002
Cl12 -0.00009 -0.00020 -0.00002
Cl13 -0.00028 -0.00001 0.00036
Cl14 0.00050 0.00087 -0.00002
Cl15 0.00051 0.00179 0.00050
Cl16 -0.00013 0.00006 -0.00003
Cl17 -0.00056 -0.00191 -0.00025
Cl18 0.00010 -0.00023 -0.00032
Cl19 -0.00007 -0.00047 -0.00039
Cl20 -0.00026 0.00065 -0.00024
Cl21 -0.00036 -0.00027 -0.00018
Cl22 -0.00040 0.00011 0.00059
Cl23 0.00030 -0.00091 0.00012
Cl24 0.00737 0.00021 -0.01349
As1 0.00197 0.00107 0.00012
As2 0.03826 0.00202 -0.00742
As3 0.00921 -0.01462 0.00414
As4 0.00066 0.00010 0.00140
As5 0.00647 0.00978 0.00546
As6 0.00448 -0.00233 -0.00076
Ba1 -0.00012 0.00100 0.00066
Ba2 -0.00179 0.00060 -0.00051
Ba3 0.00137 -0.00079 0.00223
Ba4 0.00114 0.00052 0.00003
Ba5 0.00009 -0.00003 -0.00086
Ba6 -0.00001 0.00004 0.00001
Ba7 -0.00044 -0.00162 0.00031
Ba8 0.00021 0.00085 -0.00058
Ba9 0.00012 -0.00110 0.00045
Ba10 -0.00019 0.00056 -0.00036
Ba11 0.00151 -0.00064 0.00230
Ba12 -0.00015 0.00192 -0.00011

Mg6 moved by -0.01500 0.00000 0.00000
Be1 0.00152 0.00059 -0.00107
Be2 0.00132 0.00019 -0.00006
Mg1 0.00268 0.00510 0.00482
Mg2 -0.00850 -0.00169 -0.00269
Mg3 0.00308 0.00308 0.00058
Mg4 -0.00299 -0.00032 -0.00065
Mg5 -0.00293 -0.00242 -0.00125
Mg6 0.07352 -0.00028 -0.01872
Mg7 0.00076 -0.00769 0.00940
Cl1 0.00165 -0.00116 0.00169
Cl2 0.00033 -0.00207 -0.00155
Cl3 -0.00014 0.00028 -0.00033
Cl4 0.00018 -0.00033 -0.00027
Cl5 0.00020 0.00050 0.00104
Cl6 -0.00038 -0.00056 -0.00007
Cl7 -0.00010 -0.00066 -0.00088
Cl8 -0.00001 0.00065 0.00116
Cl9 0.00043 0.00017 0.00016
Cl10 0.00076 0.00167 0.00013
Cl11 -0.00028 -0.00005 -0.00021
Cl12 -0.00026 -0.00026 -0.00015
Cl13 -0.00015 0.00000 0.00033
Cl14 -0.00055 0.00045 -0.00033
Cl15 -0.00143 0.00055 -0.00010
Cl16 0.00021 -0.00003 0.00008
Cl17 0.00086 0.00026 0.00125
Cl18 0.00014 -0.00026 -0.00033
Cl19 -0.00014 -0.00051 -0.00038
Cl20 -0.00032 0.00059 -0.00039
Cl21 -0.00003 -0.00020 0.00001
Cl22 0.00013 0.00016 0.00048
Cl23 0.00014 -0.00076 0.00010
Cl24 -0.00859 -0.00087 0.01385
As1 -0.00079 -0.00232 0.00029
As2 -0.03946 -0.00123 0.00783
As3 -0.00897 0.01449 -0.00341
As4 -0.00160 -0.00031 0.00072
As5 -0.00649 -0.00888 -0.00795
As6 -0.00112 0.00107 -0.00109
Ba1 -0.00009 0.00100 0.00068
Ba2 -0.00102 -0.00001 -0.00085
Ba3 0.00066 0.00028 0.00130
Ba4 0.00045 0.00025 -0.00026
Ba5 0.00013 -0.00001 0.00017
Ba6 -0.00005 0.00040 0.00000
Ba7 0.00120 0.00118 0.00047
Ba8 0.00056 0.00071 -0.00009
Ba9 0.00009 -0.00112 0.00070
Ba10 0.00004 0.00025 0.00042
Ba11 -0.00314 -0.00078 -0.00357
Ba12 -0.00150 0.00092 -0.00100

Mg6 moved by 0.00011 0.01500 -0.00001
Be1 0.00021 0.00302 0.00020
Be2 0.00184 0.00580 0.00100
Mg1 -0.00737 -0.00165 0.00206
Mg2 0.00823 -0.00064 -0.00076
Mg3 -0.00339 0.01265 -0.00106
Mg4 -0.00024 0.00551 -0.00168
Mg5 -0.00387 -0.00171 -0.00008
Mg6 -0.00069 -0.09358 -0.00511
Mg7 0.00623 0.00138 -0.00597
Cl1 0.00004 -0.00126 0.00252
Cl2 -0.00010 -0.00091 -0.00042
Cl3 0.00003 0.00047 -0.00024
Cl4 0.00013 -0.00030 -0.00016
Cl5 0.00002 0.00085 0.00090
Cl6 -0.00044 -0.00117 -0.00026
Cl7 0.00037 0.00058 0.00081
Cl8 0.00136 0.00016 0.00190
Cl9 0.00003 0.00069 0.00009
Cl10 0.00018 -0.00181 -0.00120
Cl11 -0.00023 -0.00003 -0.00014
Cl12 -0.00008 -0.00054 -0.00033
Cl13 -0.00033 -0.00038 0.00005
Cl14 -0.00018 0.00098 -0.00073
Cl15 0.00062 0.00128 -0.00070
Cl16 0.00029 -0.00075 -0.00019
Cl17 0.00098 -0.00093 -0.00029
Cl18 0.00016 -0.00044 -0.00031
Cl19 -0.00015 -0.00067 -0.00038
Cl20 -0.00011 0.00096 -0.00057
Cl21 0.00031 -0.00087 0.00065
Cl22 -0.00004 0.00043 0.00044
Cl23 -0.00008 -0.00133 0.00059
Cl24 -0.00033 0.00437 0.00226
As1 0.00036 -0.00322 0.00036
As2 0.00193 0.00960 -0.00074
As3 -0.01238 0.04045 -0.01287
As4 -0.00003 -0.00581 0.00088
As5 0.00786 0.02270 0.01379
As6 0.00055 -0.00286 -0.00051
Ba1 -0.00007 0.00159 0.00057
Ba2 -0.00103 0.00084 -0.00173
Ba3 0.00119 -0.00143 0.00464
Ba4 0.00057 0.00293 0.00025
Ba5 0.00010 -0.00042 0.00008
Ba6 -0.00003 0.00058 0.00031
Ba7 -0.00011 0.00348 0.00611
Ba8 0.00020 0.00260 -0.00013
Ba9 0.00008 -0.00110 0.00086
Ba10 0.00002 -0.00008 -0.00035
Ba11 -0.00117 -0.00265 -0.00061
Ba12 -0.00144 0.00264 -0.00381

Mg6 moved by -0.00011 -0.01500 0.00001
Be1 0.00003 -0.00180 -0.00034
Be2 -0.00435 -0.00571 -0.00187
Mg1 0.00638 -0.00103 -0.00327
Mg2 -0.00631 -0.00082 0.00000
Mg3 0.00344 -0.01167 -0.00099
Mg4 -0.00109 -0.00500 0.00006
Mg5 0.00549 0.00215 -0.00009
Mg6 -0.00144 0.09621 0.00170
Mg7 -0.01052 -0.00132 0.01101
Cl1 0.00124 -0.00076 0.00025
Cl2 -0.00018 -0.00368 -0.00106
Cl3 0.00012 -0.00012 -0.00043
Cl4 0.00022 -0.00035 -0.00020
Cl5 0.00031 0.00027 0.00141
Cl6 0.00005 0.00058 0.00004
Cl7 0.00091 -0.00233 -0.00213
Cl8 -0.00028 0.00357 -0.00089
Cl9 -0.00001 -0.00022 0.00049
Cl10 0.00048 0.00351 0.00035
Cl11 -0.00029 -0.00006 -0.00009
Cl12 -0.00028 0.00009 0.00016
Cl13 -0.00011 0.00037 0.00064
Cl14 0.00013 0.00033 0.00038
Cl15 -0.00153 0.00106 0.00110
Cl16 -0.00021 0.00079 0.00024
Cl17 -0.00069 -0.00075 0.00128
Cl18 0.00007 -0.00006 -0.00034
Cl19 -0.00006 -0.00030 -0.00038
Cl20 -0.00047 0.00028 -0.00006
Cl21 -0.00071 0.00040 -0.00082
Cl22 -0.00023 -0.00017 0.00063
Cl23 0.00052 -0.00034 -0.00037
Cl24 -0.00081 -0.00501 -0.00148
As1 0.00083 0.00199 0.00004
As2 0.00015 -0.00869 0.00054
As3 0.01372 -0.04305 0.01464
As4 -0.00092 0.00558 0.00122
As5 -0.00725 -0.02087 -0.01535
As6 0.00283 0.00159 -0.00135
Ba1 -0.00014 0.00041 0.00077
Ba2 -0.00177 -0.00025 0.00036
Ba3 0.00085 0.00093 -0.00110
Ba4 0.00101 -0.00215 -0.00046
Ba5 0.00011 0.00038 -0.00077
Ba6 -0.00004 -0.00014 -0.00029
Ba7 0.00089 -0.00399 -0.00543
Ba8 0.00058 -0.00105 -0.00055
Ba9 0.00013 -0.00111 0.00028
Ba10 -0.00017 0.00089 0.00041
Ba11 -0.00044 0.00122 -0.00059
Ba12 -0.00020 0.00018 0.00270

Mg6 moved by 0.00086 0.00013 0.01498
Be1 -0.00052 0.00107 0.00028
Be2 -0.00209 0.00095 0.00171
Mg1 -0.00660 0.00059 0.00377
Mg2 0.00340 -0.00032 -0.00506
Mg3 -0.00219 -0.00131 -0.00782
Mg4 0.00032 0.00252 0.00050
Mg5 0.00253 -0.00001 -0.00133
Mg6 0.01276 -0.00387 -0.10017
Mg7 -0.01020 -0.00763 0.01006
Cl1 0.00114 0.00046 0.00495
Cl2 -0.00053 -0.00232 -0.00121
Cl3 -0.00008 0.00079 -0.00170
Cl4 0.00026 -0.00053 -0.00115
Cl5 0.00021 0.00060 0.00008
Cl6 -0.00055 -0.00046 0.00058
Cl7 0.00094 -0.00083 -0.00155
Cl8 0.00022 0.00467 0.00293
Cl9 0.00063 -0.00161 -0.00126
Cl10 0.00030 0.00001 -0.00162
Cl11 -0.00033 -0.00023 -0.00103
Cl12 -0.00010 -0.00018 -0.00103
Cl13 -0.00029 0.00001 -0.00061
Cl14 -0.00049 -0.00090 -0.00139
Cl15 -0.00002 0.00118 -0.00063
Cl16 0.00041 -0.00033 0.00072
Cl17 -0.00021 -0.00130 0.00303
Cl18 0.00018 -0.00009 -0.00090
Cl19 -0.00018 -0.00031 -0.00096
Cl20 -0.00029 0.00066 -0.00145
Cl21 -0.00010 -0.00040 -0.00085
Cl22 0.00017 0.00089 -0.00098
Cl23 0.00025 -0.00087 -0.00073
Cl24 -0.01054 -0.00079 0.05265
As1 0.00059 -0.00173 0.00094
As2 -0.00240 0.00018 0.00826
As3 0.00461 -0.01647 0.00827
As4 0.00062 -0.00097 0.00344
As5 0.00789 0.02006 0.01983
As6 0.00205 -0.00080 -0.00152
Ba1 -0.00008 0.00119 0.00236
Ba2 -0.00159 -0.00219 -0.00007
Ba3 0.00125 -0.00023 0.00425
Ba4 0.00101 -0.00036 -0.00341
Ba5 0.00023 0.00028 0.00279
Ba6 -0.00011 0.00151 0.00072
Ba7 -0.00003 0.01011 -0.00187
Ba8 0.00029 0.00098 0.00127
Ba9 0.00005 -0.00158 0.00278
Ba10 -0.00022 0.00042 0.00196
Ba11 -0.00224 -0.00141 0.00037
Ba12 -0.00036 0.00089 0.00184

Mg6 moved by -0.00086 -0.00013 -0.01498
Be1 0.00074 0.00016 -0.00042
Be2 -0.00046 -0.00081 -0.00259
Mg1 0.00557 -0.00317 -0.00496
Mg2 -0.00156 -0.00116 0.00431
Mg3 0.00231 0.00193 0.00574
Mg4 -0.00165 -0.00203 -0.00212
Mg5 -0.00093 0.00045 0.00117
Mg6 -0.01494 0.00483 0.10299
Mg7 0.00582 0.00747 -0.00504
Cl1 0.00014 -0.00250 -0.00220
Cl2 0.00026 -0.00228 -0.00027
Cl3 0.00023 -0.00045 0.00104
Cl4 0.00009 -0.00012 0.00080
Cl5 0.00012 0.00053 0.00224
Cl6 0.00017 -0.00012 -0.00080
Cl7 0.00033 -0.00091 0.00025
Cl8 0.00084 -0.00093 -0.00197
Cl9 -0.00060 0.00209 0.00185
Cl10 0.00036 0.00169 0.00077
Cl11 -0.00019 0.00015 0.00081
Cl12 -0.00025 -0.00028 0.00087
Cl13 -0.00015 -0.00002 0.00131
Cl14 0.00044 0.00223 0.00105
Cl15 -0.00089 0.00117 0.00104
Cl16 -0.00034 0.00036 -0.00067
Cl17 0.00049 -0.00036 -0.00205
Cl18 0.00005 -0.00040 0.00026
Cl19 -0.00003 -0.00067 0.00020
Cl20 -0.00029 0.00058 0.00083
Cl21 -0.00029 -0.00007 0.00069
Cl22 -0.00044 -0.00063 0.00206
Cl23 0.00019 -0.00081 0.00095
Cl24 0.01080 -0.00012 -0.05630
As1 0.00059 0.00051 -0.00054
As2 0.00441 0.00071 -0.00855
As3 -0.00414 0.01629 -0.00770
As4 -0.00154 0.00074 -0.00134
As5 -0.00743 -0.01827 -0.02185
As6 0.00133 -0.00049 -0.00033
Ba1 -0.00013 0.00081 -0.00103
Ba2 -0.00122 0.00280 -0.00129
Ba3 0.00078 -0.00027 -0.00073
Ba4 0.00057 0.00113 0.00321
Ba5 -0.00002 -0.00032 -0.00349
Ba6 0.00004 -0.00108 -0.00071
Ba7 0.00079 -0.01064 0.00264
Ba8 0.00049 0.00058 -0.00196
Ba9 0.00016 -0.00063 -0.00165
Ba10 0.00007 0.00038 -0.00190
Ba11 0.00062 0.00000 -0.00161
Ba12 -0.00128 0.00194 -0.00296

Mg7 moved by 0.01500 0.00000 0.00000
Be1 -0.00271 0.00239 0.00214
Be2 -0.00784 -0.00809 -0.00073
Mg1 -0.00398 -0.00322 -0.00292
Mg2 0.00464 -0.00186 -0.00042
Mg3 -0.00164 -0.00070 -0.00139
Mg4 0.00065 0.00044 -0.00082
Mg5 0.01825 0.00640 0.01115
Mg6 -0.00314 0.00902 -0.00835
Mg7 -0.07960 -0.00166 -0.01583
Cl1 0.00004 -0.00058 0.00089
Cl2 -0.00299 -0.00191 0.00193
Cl3 0.00018 0.00010 -0.00061
Cl4 0.00032 -0.00022 -0.00034
Cl5 0.00026 0.00052 0.00138
Cl6 0.00009 0.00028 -0.00020
Cl7 0.01004 0.00368 0.01575
Cl8 0.00114 0.00292 -0.00022
Cl9 -0.00033 -0.00011 0.00038
Cl10 0.00018 0.00113 -0.00035
Cl11 -0.00029 0.00002 -0.00022
Cl12 -0.00006 -0.00018 0.00013
Cl13 -0.00037 -0.00008 0.00047
Cl14 0.00034 0.00024 0.00001
Cl15 0.00031 0.00076 0.00097
Cl16 -0.00024 0.00052 -0.00008
Cl17 -0.00172 -0.00126 0.00074
Cl18 0.00008 -0.00014 -0.00038
Cl19 -0.00007 -0.00038 -0.00045
Cl20 -0.00032 0.00026 -0.00086
Cl21 -0.00067 -0.00001 -0.00014
Cl22 -0.00030 0.00013 0.00030
Cl23 0.00061 0.00009 -0.00013
Cl24 0.00024 -0.00170 0.00104
As1 0.00077 -0.00069 -0.00006
As2 0.01047 -0.00882 0.00774
As3 0.03074 -0.00654 -0.01575
As4 0.00227 0.00123 0.00027
As5 0.00015 -0.00068 -0.00056
As6 0.01563 0.01227 -0.00119
Ba1 0.00004 0.00070 0.00077
Ba2 -0.00148 0.00001 -0.00018
Ba3 0.00271 0.00050 0.00192
Ba4 0.00113 -0.00045 0.00088
Ba5 0.00025 0.00022 -0.00024
Ba6 -0.00005 0.00002 0.00006
Ba7 -0.00024 -0.00071 -0.00181
Ba8 0.00021 0.00089 -0.00182
Ba9 -0.00003 -0.00099 0.00068
Ba10 -0.00244 0.00003 0.00042
Ba11 -0.00019 0.00009 0.00130
Ba12 0.00896 -0.00386 0.00475

Mg7 moved by -0.01500 0.00000 0.00000
Be1 0.00289 -0.00118 -0.00227
Be2 0.00518 0.00828 -0.00012
Mg1 0.00304 0.00050 0.00168
Mg2 -0.00274 0.00040 -0.00038
Mg3 0.00174 0.00138 -0.00071
Mg4 -0.00195 0.00007 -0.00083
Mg5 -0.01693 -0.00611 -0.01170
Mg6 0.00251 -0.00776 0.00750
Mg7 0.07422 0.00249 0.02233
Cl1 0.00123 -0.00142 0.00187
Cl2 0.00276 -0.00271 -0.00349
Cl3 -0.00003 0.00024 -0.00006
Cl4 0.00003 -0.00043 -0.00002
Cl5 0.00007 0.00060 0.00092
Cl6 -0.00047 -0.00086 -0.00002
Cl7 -0.00882 -0.00535 -0.01676
Cl8 -0.00008 0.00085 0.00121
Cl9 0.00035 0.00060 0.00020
Cl10 0.00046 0.00055 -0.00052
Cl11 -0.00023 -0.00010 -0.00001
Cl12 -0.00029 -0.00027 -0.00030
Cl13 -0.00006 0.00007 0.00023
Cl14 -0.00039 0.00109 -0.00036
Cl15 -0.00123 0.00159 -0.00057
Cl16 0.00031 -0.00048 0.00013
Cl17 0.00203 -0.00042 0.00022
Cl18 0.00015 -0.00036 -0.00027
Cl19 -0.00014 -0.00059 -0.00031
Cl20 -0.00026 0.00099 0.00024
Cl21 0.00027 -0.00045 -0.00003
Cl22 0.00002 0.00013 0.00077
Cl23 -0.00016 -0.00177 0.00034
Cl24 -0.00130 0.00105 -0.00063
As1 0.00042 -0.00055 0.00046
As2 -0.00880 0.00998 -0.00821
As3 -0.02865 0.00596 0.01529
As4 -0.00320 -0.00141 0.00187
As5 -0.00004 0.00151 -0.00197
As6 -0.01221 -0.01389 -0.00071
Ba1 -0.00025 0.00130 0.00058
Ba2 -0.00133 0.00058 -0.00117
Ba3 -0.00071 -0.00101 0.00163
Ba4 0.00045 0.00123 -0.00110
Ba5 -0.00004 -0.00026 -0.00046
Ba6 -0.00001 0.00042 -0.00004
Ba7 0.00101 0.00023 0.00258
Ba8 0.00056 0.00067 0.00113
Ba9 0.00024 -0.00122 0.00047
Ba10 0.00233 0.00078 -0.00036
Ba11 -0.00141 -0.00150 -0.00251
Ba12 -0.01054 0.00656 -0.00575

Mg7 moved by 0.00011 0.01500 -0.00001
Be1 -0.00142 0.00693 0.00088
Be2 -0.00943 0.01088 0.00839
Mg1 -0.00192 0.01238 -0.00114
Mg2 0.00099 0.00356 0.00009
Mg3 -0.00036 0.00299 -0.00126
Mg4 -0.00010 0.00347 -0.00119
Mg5 0.00367 -0.00685 0.00505
Mg6 0.00740 0.00198 -0.00854
Mg7 -0.00405 -0.08569 -0.00377
Cl1 0.00100 -0.00286 0.00206
Cl2 0.00028 -0.00044 -0.00110
Cl3 -0.00010 -0.00001 -0.00018
Cl4 0.00024 0.00000 -0.00024
Cl5 0.00013 0.00047 0.00092
Cl6 -0.00017 -0.00039 -0.00070
Cl7 0.00537 0.00733 0.01201
Cl8 0.00032 0.00068 0.00040
Cl9 0.00013 0.00075 0.00015
Cl10 0.00021 -0.00030 -0.00019
Cl11 -0.00029 0.00025 -0.00013
Cl12 -0.00008 -0.00078 0.00010
Cl13 -0.00035 -0.00057 0.00053
Cl14 -0.00020 0.00117 -0.00024
Cl15 -0.00028 -0.00048 -0.00023
Cl16 0.00004 -0.00004 -0.00049
Cl17 0.00062 0.00125 -0.00072
Cl18 0.00008 -0.00040 -0.00033
Cl19 -0.00006 -0.00066 -0.00038
Cl20 -0.00022 0.00045 -0.00074
Cl21 -0.00026 -0.00005 0.00103
Cl22 0.00009 -0.00009 0.00077
Cl23 0.00030 -0.00015 0.00122
Cl24 -0.00115 0.00079 0.00000
As1 -0.00018 -0.00616 0.00036
As2 -0.00752 0.01634 -0.01037
As3 -0.00606 0.00646 0.00376
As4 0.00265 -0.00340 -0.00042
As5 -0.00104 -0.00298 -0.00076
As6 0.01526 0.02975 -0.00112
Ba1 -0.00005 0.00119 0.00010
Ba2 -0.00145 0.00106 -0.00059
Ba3 0.00147 0.00146 0.00278
Ba4 0.00107 0.00198 0.00264
Ba5 0.00014 -0.00037 -0.00014
Ba6 -0.00003 -0.00006 0.00038
Ba7 0.00056 -0.00098 0.00183
Ba8 0.00012 0.00356 -0.00244
Ba9 0.00008 -0.00056 0.00054
Ba10 -0.00091 -0.00139 0.00102
Ba11 -0.00109 -0.00109 -0.00309
Ba12 -0.00345 -0.00040 -0.00651

Mg7 moved by -0.00011 -0.01500 0.00001
Be1 0.00157 -0.00577 -0.00100
Be2 0.00701 -0.01113 -0.00956
Mg1 0.00090 -0.01473 -0.00012
Mg2 0.00093 -0.00501 -0.00089
Mg3 0.00045 -0.00230 -0.00085
Mg4 -0.00120 -0.00294 -0.00045
Mg5 -0.00200 0.00734 -0.00517
Mg6 -0.00792 -0.00074 0.00761
Mg7 0.00126 0.08760 0.00982
Cl1 0.00027 0.00086 0.00070
Cl2 -0.00055 -0.00415 -0.00038
Cl3 0.00025 0.00035 -0.00048
Cl4 0.00010 -0.00065 -0.00012
Cl5 0.00020 0.00066 0.00139
Cl6 -0.00022 -0.00019 0.00049
Cl7 -0.00409 -0.00926 -0.01331
Cl8 0.00074 0.00309 0.00058
Cl9 -0.00010 -0.00027 0.00043
Cl10 0.00044 0.00197 -0.00068
Cl11 -0.00023 -0.00034 -0.00009
Cl12 -0.00028 0.00033 -0.00027
Cl13 -0.00008 0.00056 0.00016
Cl14 0.00014 0.00015 -0.00010
Cl15 -0.00063 0.00282 0.00062
Cl16 0.00004 0.00008 0.00054
Cl17 -0.00032 -0.00291 0.00171
Cl18 0.00015 -0.00009 -0.00032
Cl19 -0.00015 -0.00032 -0.00038
Cl20 -0.00036 0.00080 0.00012
Cl21 -0.00013 -0.00042 -0.00120
Cl22 -0.00036 0.00035 0.00031
Cl23 0.00015 -0.00154 -0.00102
Cl24 0.00009 -0.00143 0.00040
As1 0.00136 0.00488 0.00004
As2 0.00881 -0.01498 0.00957
As3 0.00639 -0.00647 -0.00297
As4 -0.00359 0.00320 0.00256
As5 0.00112 0.00378 -0.00176
As6 -0.01282 -0.03314 -0.00099
Ba1 -0.00016 0.00081 0.00125
Ba2 -0.00136 -0.00047 -0.00076
Ba3 0.00055 -0.00201 0.00076
Ba4 0.00051 -0.00122 -0.00287
Ba5 0.00007 0.00033 -0.00057
Ba6 -0.00004 0.00050 -0.00037
Ba7 0.00020 0.00050 -0.00106
Ba8 0.00065 -0.00201 0.00177
Ba9 0.00014 -0.00166 0.00060
Ba10 0.00077 0.00222 -0.00098
Ba11 -0.00050 -0.00031 0.00187
Ba12 0.00183 0.00330 0.00544

Mg7 moved by 0.00086 0.00013 0.01498
Be1 0.00125 -0.00005 0.00253
Be2 -0.00165 0.00818 0.00147
Mg1 -0.00206 0.00056 -0.00877
Mg2 0.00284 -0.00324 0.00023
Mg3 -0.00058 -0.00030 -0.00070
Mg4 -0.00040 -0.00026 -0.00194
Mg5 0.01005 0.00517 0.00539
Mg6 -0.00722 -0.00723 0.00705
Mg7 -0.02643 -0.00847 -0.09929
Cl1 0.00007 -0.00016 0.00047
Cl2 0.00104 -0.00267 -0.00107
Cl3 0.00014 0.00012 -0.00158
Cl4 0.00048 0.00020 -0.00154
Cl5 0.00030 -0.00008 -0.00018
Cl6 -0.00024 -0.00036 -0.00097
Cl7 0.01835 0.01249 0.04816
Cl8 0.00066 0.00219 -0.00044
Cl9 -0.00008 0.00017 -0.00098
Cl10 0.00004 0.00152 0.00127
Cl11 -0.00043 0.00040 -0.00148
Cl12 0.00019 -0.00070 -0.00011
Cl13 -0.00066 -0.00067 0.00024
Cl14 0.00006 0.00058 -0.00147
Cl15 0.00023 -0.00129 0.00247
Cl16 0.00011 -0.00011 -0.00086
Cl17 0.00049 -0.00180 -0.00057
Cl18 0.00005 -0.00016 -0.00121
Cl19 -0.00006 -0.00043 -0.00128
Cl20 -0.00032 -0.00038 -0.00247
Cl21 0.00008 0.00099 0.00056
Cl22 -0.00020 0.00012 -0.00067
Cl23 -0.00007 0.00179 -0.00008
Cl24 0.00000 -0.00017 -0.00131
As1 0.00077 0.00182 0.00081
As2 0.01171 -0.01116 0.01757
As3 -0.01530 0.00314 0.01592
As4 -0.00120 -0.00131 0.00048
As5 -0.00004 0.00170 0.00163
As6 0.00277 0.00145 0.00695
Ba1 0.00021 0.00024 0.00193
Ba2 -0.00143 0.00026 0.00138
Ba3 0.00289 0.00652 0.00241
Ba4 0.00054 -0.00003 0.00016
Ba5 0.00027 -0.00009 0.00259
Ba6 -0.00007 0.00009 0.00231
Ba7 0.00038 0.00063 0.00312
Ba8 -0.00016 0.00110 -0.00413
Ba9 -0.00005 -0.00019 0.00238
Ba10 -0.00309 -0.00201 0.00751
Ba11 -0.00085 -0.00069 0.00252
Ba12 0.00664 -0.00744 -0.00638

Mg7 moved by -0.00086 -0.00013 -0.01498
Be1 -0.00102 0.00126 -0.00266
Be2 -0.00089 -0.00812 -0.00234
Mg1 0.00113 -0.00329 0.00751
Mg2 -0.00094 0.00178 -0.00103
Mg3 0.00069 0.00099 -0.00139
Mg4 -0.00091 0.00077 0.00027
Mg5 -0.00866 -0.00478 -0.00560
Mg6 0.00677 0.00862 -0.00794
Mg7 0.02047 0.00665 0.10148
Cl1 0.00120 -0.00184 0.00229
Cl2 -0.00128 -0.00194 -0.00042
Cl3 0.00001 0.00022 0.00091
Cl4 -0.00012 -0.00085 0.00118
Cl5 0.00003 0.00120 0.00249
Cl6 -0.00014 -0.00022 0.00074
Cl7 -0.01546 -0.01311 -0.04601
Cl8 0.00040 0.00158 0.00142
Cl9 0.00010 0.00032 0.00156
Cl10 0.00060 0.00016 -0.00212
Cl11 -0.00009 -0.00048 0.00124
Cl12 -0.00054 0.00025 -0.00006
Cl13 0.00023 0.00066 0.00046
Cl14 -0.00011 0.00075 0.00111
Cl15 -0.00114 0.00362 -0.00205
Cl16 -0.00003 0.00015 0.00090
Cl17 -0.00018 0.00013 0.00154
Cl18 0.00018 -0.00033 0.00055
Cl19 -0.00015 -0.00054 0.00051
Cl20 -0.00026 0.00162 0.00185
Cl21 -0.00048 -0.00146 -0.00072
Cl22 -0.00008 0.00014 0.00174
Cl23 0.00051 -0.00345 0.00029
Cl24 -0.00105 -0.00047 0.00170
As1 0.00041 -0.00307 -0.00040
As2 -0.01047 0.01274 -0.01826
As3 0.01626 -0.00334 -0.01530
As4 0.00028 0.00110 0.00165
As5 0.00017 -0.00086 -0.00416
As6 0.00072 -0.00249 -0.00877
Ba1 -0.00042 0.00175 -0.00058
Ba2 -0.00138 0.00033 -0.00272
Ba3 -0.00086 -0.00702 0.00113
Ba4 0.00104 0.00080 -0.00038
Ba5 -0.00006 0.00005 -0.00328
Ba6 0.00000 0.00035 -0.00228
Ba7 0.00039 -0.00111 -0.00235
Ba8 0.00093 0.00045 0.00343
Ba9 0.00026 -0.00202 -0.00123
Ba10 0.00294 0.00282 -0.00739
Ba11 -0.00074 -0.00072 -0.00373
Ba12 -0.00826 0.01025 0.00521

Cl1 moved by 0.01500 0.00000 0.00000
Be1 -0.00098 -0.00055 0.00062
Be2 -0.00157 0.00073 -0.00037
Mg1 -0.00190 -0.00134 -0.00139
Mg2 0.00658 -0.00350 0.00579
Mg3 -0.00370 0.00078 -0.00029
Mg4 0.00011 0.00072 -0.00073
Mg5 0.00125 0.00047 -0.00016
Mg6 -0.00130 0.00002 0.00016
Mg7 -0.00271 0.00040 0.00193
Cl1 -0.03819 -0.00943 -0.00839
Cl2 -0.00021 -0.00219 -0.00062
Cl3 0.00043 0.00055 -0.00056
Cl4 0.00017 -0.00036 -0.00015
Cl5 0.00016 0.00063 0.00121
Cl6 0.00025 -0.00034 -0.00064
Cl7 0.00085 -0.00072 -0.00046
Cl8 0.02192 0.00326 0.00004
Cl9 -0.00028 0.00000 0.00010
Cl10 0.00020 0.00069 -0.00040
Cl11 -0.00027 -0.00010 -0.00009
Cl12 -0.00012 -0.00030 0.00009
Cl13 -0.00027 -0.00009 0.00048
Cl14 0.00052 0.00024 -0.00048
Cl15 -0.00001 0.00102 0.00021
Cl16 -0.00058 -0.00106 0.00002
Cl17 -0.00006 -0.00029 0.00027
Cl18 0.00057 -0.00062 0.00026
Cl19 -0.00020 -0.00061 -0.00016
Cl20 -0.00027 0.00067 -0.00030
Cl21 -0.00026 -0.00020 0.00004
Cl22 -0.00059 0.00064 0.00090
Cl23 0.00028 -0.00080 0.00023
Cl24 0.00234 0.00567 0.00034
As1 0.00250 0.00073 0.00254
As2 0.00204 -0.00078 0.00168
As3 0.00060 -0.00015 0.00017
As4 0.00092 -0.00126 0.00004
As5 0.00179 0.00121 -0.00465
As6 0.00234 -0.00082 -0.00091
Ba1 -0.00008 0.00115 0.00035
Ba2 -0.00205 0.00027 -0.00060
Ba3 0.00113 -0.00032 0.00212
Ba4 0.00680 0.00795 0.00341
Ba5 -0.00002 -0.00024 -0.00030
Ba6 0.00014 0.00059 0.00014
Ba7 0.00028 -0.00044 0.00051
Ba8 0.00030 0.00085 -0.00096
Ba9 0.00019 -0.00122 0.00035
Ba10 -0.00006 0.00033 -0.00013
Ba11 0.00182 -0.00327 -0.00054
Ba12 -0.00079 0.00142 -0.00070

Cl1 moved by -0.01500 0.00000 0.00000
Be1 0.00122 0.00179 -0.00076
Be2 -0.00100 -0.00060 -0.00054
Mg1 0.00095 -0.00133 0.00015
Mg2 -0.00478 0.00202 -0.00646
Mg3 0.00387 -0.00010 -0.00189
Mg4 -0.00144 -0.00021 -0.00092
Mg5 0.00035 -0.00005 -0.00001
Mg6 0.00071 0.00120 -0.00097
Mg7 -0.00151 -0.00035 0.00300
Cl1 0.03908 0.00737 0.01124
Cl2 -0.00006 -0.00241 -0.00086
Cl3 -0.00029 -0.00022 -0.00011
Cl4 0.00018 -0.00028 -0.00021
Cl5 0.00017 0.00049 0.00110
Cl6 -0.00065 -0.00023 0.00043
Cl7 0.00043 -0.00103 -0.00085
Cl8 -0.02045 0.00053 0.00090
Cl9 0.00030 0.00048 0.00048
Cl10 0.00045 0.00099 -0.00047
Cl11 -0.00025 0.00002 -0.00014
Cl12 -0.00023 -0.00016 -0.00026
Cl13 -0.00016 0.00008 0.00021
Cl14 -0.00058 0.00109 0.00014
Cl15 -0.00091 0.00133 0.00019
Cl16 0.00067 0.00109 0.00003
Cl17 0.00035 -0.00138 0.00072
Cl18 -0.00035 0.00014 -0.00092
Cl19 0.00000 -0.00036 -0.00061
Cl20 -0.00031 0.00057 -0.00033
Cl21 -0.00013 -0.00028 -0.00021
Cl22 0.00032 -0.00039 0.00018
Cl23 0.00016 -0.00088 -0.00002
Cl24 -0.00340 -0.00642 0.00004
As1 -0.00133 -0.00196 -0.00213
As2 -0.00027 0.00168 -0.00185
As3 -0.00013 0.00007 0.00054
As4 -0.00187 0.00108 0.00211
As5 -0.00164 -0.00037 0.00213
As6 0.00103 -0.00045 -0.00095
Ba1 -0.00013 0.00084 0.00101
Ba2 -0.00081 0.00035 -0.00081
Ba3 0.00090 -0.00019 0.00141
Ba4 -0.00518 -0.00693 -0.00359
Ba5 0.00023 0.00021 -0.00040
Ba6 -0.00021 -0.00015 -0.00012
Ba7 0.00047 -0.00004 0.00026
Ba8 0.00048 0.00071 0.00029
Ba9 0.00003 -0.00099 0.00079
Ba10 -0.00008 0.00048 0.00020
Ba11 -0.00337 0.00172 -0.00076
Ba12 -0.00085 0.00142 -0.00040

Cl1 moved by 0.00011 0.01500 -0.00001
Be1 0.00094 0.00072 -0.00055
Be2 -0.00169 -0.00179 -0.00050
Mg1 -0.00111 0.00032 -0.00029
Mg2 -0.00118 0.00773 -0.00636
Mg3 0.00054 0.00231 -0.00214
Mg4 -0.00033 0.00156 -0.00188
Mg5 0.00072 -0.00139 -0.00026
Mg6 -0.00016 0.00034 0.00108
Mg7 -0.00169 -0.00184 0.00329
Cl1 -0.00833 -0.04372 0.00590
Cl2 -0.00012 -0.00206 -0.00085
Cl3 -0.00044 -0.00069 0.00017
Cl4 0.00010 -0.00004 -0.00021
Cl5 0.00009 0.00055 0.00124
Cl6 0.00054 0.00037 -0.00105
Cl7 0.00050 -0.00054 -0.00095
Cl8 0.00026 -0.00106 0.00065
Cl9 0.00029 0.00154 0.00066
Cl10 0.00027 0.00045 -0.00022
Cl11 -0.00015 0.00027 -0.00012
Cl12 -0.00017 -0.00041 -0.00014
Cl13 -0.00023 -0.00019 0.00029
Cl14 -0.00088 0.00255 0.00083
Cl15 -0.00008 0.00076 0.00003
Cl16 -0.00075 0.00418 -0.00231
Cl17 -0.00008 0.00202 0.00029
Cl18 -0.00016 -0.00020 -0.00094
Cl19 0.00001 -0.00066 -0.00091
Cl20 -0.00022 0.00060 -0.00029
Cl21 -0.00024 -0.00013 -0.00005
Cl22 0.00036 -0.00054 0.00185
Cl23 0.00024 -0.00072 0.00016
Cl24 0.00619 0.00961 0.00050
As1 0.00157 -0.00174 0.00229
As2 -0.00105 0.00239 -0.00359
As3 -0.00015 0.00161 0.00004
As4 -0.00194 0.00138 0.00341
As5 0.00131 -0.00083 -0.00343
As6 0.00092 0.00126 -0.00024
Ba1 -0.00009 0.00082 0.00100
Ba2 -0.00047 0.00323 0.00088
Ba3 0.00111 -0.00007 0.00220
Ba4 0.00734 0.01381 0.00275
Ba5 0.00014 -0.00026 -0.00102
Ba6 -0.00052 -0.00140 0.00105
Ba7 0.00084 -0.00384 0.00019
Ba8 0.00034 0.00098 -0.00069
Ba9 0.00017 -0.00037 0.00046
Ba10 -0.00008 0.00011 0.00011
Ba11 -0.00173 0.00210 -0.00157
Ba12 -0.00072 0.00088 -0.00077

Cl1 moved by -0.00011 -0.01500 0.00001
Be1 -0.00070 0.00053 0.00040
Be2 -0.00089 0.00193 -0.00040
Mg1 0.00014 -0.00300 -0.00096
Mg2 0.00317 -0.00918 0.00589
Mg3 -0.00046 -0.00159 0.00009
Mg4 -0.00099 -0.00102 0.00021
Mg5 0.00089 0.00181 0.00007
Mg6 -0.00044 0.00085 -0.00188
Mg7 -0.00252 0.00189 0.00163
Cl1 0.00906 0.04129 -0.00331
Cl2 -0.00015 -0.00253 -0.00063
Cl3 0.00060 0.00104 -0.00083
Cl4 0.00025 -0.00060 -0.00015
Cl5 0.00024 0.00057 0.00108
Cl6 -0.00091 -0.00096 0.00081
Cl7 0.00078 -0.00120 -0.00036
Cl8 0.00074 0.00480 0.00033
Cl9 -0.00027 -0.00106 -0.00008
Cl10 0.00038 0.00122 -0.00064
Cl11 -0.00037 -0.00035 -0.00011
Cl12 -0.00018 -0.00005 -0.00003
Cl13 -0.00021 0.00018 0.00040
Cl14 0.00085 -0.00124 -0.00120
Cl15 -0.00083 0.00159 0.00037
Cl16 0.00082 -0.00406 0.00229
Cl17 0.00036 -0.00367 0.00070
Cl18 0.00040 -0.00030 0.00029
Cl19 -0.00022 -0.00032 0.00014
Cl20 -0.00035 0.00064 -0.00034
Cl21 -0.00015 -0.00034 -0.00012
Cl22 -0.00064 0.00082 -0.00077
Cl23 0.00020 -0.00096 0.00006
Cl24 -0.00747 -0.01054 -0.00015
As1 -0.00040 0.00048 -0.00190
As2 0.00285 -0.00149 0.00345
As3 0.00063 -0.00168 0.00067
As4 0.00100 -0.00158 -0.00125
As5 -0.00115 0.00170 0.00084
As6 0.00246 -0.00254 -0.00160
Ba1 -0.00012 0.00118 0.00034
Ba2 -0.00236 -0.00259 -0.00229
Ba3 0.00092 -0.00045 0.00135
Ba4 -0.00521 -0.01210 -0.00276
Ba5 0.00007 0.00020 0.00033
Ba6 0.00045 0.00184 -0.00102
Ba7 -0.00008 0.00336 0.00057
Ba8 0.00043 0.00059 0.00001
Ba9 0.00004 -0.00184 0.00068
Ba10 -0.00006 0.00070 -0.00004
Ba11 0.00036 -0.00390 0.00017
Ba12 -0.00092 0.00196 -0.00034

Cl1 moved by 0.00086 0.00013 0.01498
Be1 -0.00115 -0.00118 0.00130
Be2 -0.00167 -0.00030 -0.00069
Mg1 0.00151 -0.00054 -0.00116
Mg2 0.00805 -0.01019 0.02940
Mg3 0.00078 0.00011 0.00330
Mg4 -0.00021 -0.00123 -0.00145
Mg5 0.00121 0.00099 0.00122
Mg6 -0.00066 0.00171 0.00324
Mg7 -0.00263 0.00072 0.00155
Cl1 -0.01169 0.00333 -0.04936
Cl2 0.00000 -0.00240 -0.00001
Cl3 0.00024 0.00085 0.00048
Cl4 0.00008 -0.00035 0.00061
Cl5 0.00024 0.00070 0.00256
Cl6 0.00033 -0.00108 -0.00158
Cl7 0.00067 -0.00123 0.00021
Cl8 0.00050 0.00157 -0.00494
Cl9 0.00032 0.00069 0.00006
Cl10 0.00026 0.00136 0.00021
Cl11 -0.00018 -0.00007 0.00071
Cl12 -0.00020 -0.00024 0.00128
Cl13 -0.00022 0.00003 0.00168
Cl14 -0.00071 0.00157 -0.00012
Cl15 -0.00113 0.00114 0.00184
Cl16 -0.00017 -0.00388 -0.00041
Cl17 0.00004 -0.00068 -0.00122
Cl18 0.00085 -0.00120 0.00146
Cl19 -0.00026 -0.00110 0.00090
Cl20 -0.00037 0.00066 0.00092
Cl21 -0.00037 -0.00008 0.00085
Cl22 0.00019 0.00238 0.00484
Cl23 0.00032 -0.00076 0.00105
Cl24 0.00125 0.00223 -0.00295
As1 0.00456 0.00314 0.00321
As2 0.00176 -0.00182 -0.00008
As3 0.00093 -0.00027 -0.00058
As4 -0.00053 0.00112 -0.00022
As5 -0.00445 -0.00116 0.00393
As6 0.00163 -0.00006 -0.00084
Ba1 -0.00011 0.00123 -0.00172
Ba2 -0.00449 0.00233 -0.00178
Ba3 0.00057 -0.00015 -0.00115
Ba4 0.00444 0.00461 0.00799
Ba5 -0.00035 -0.00133 -0.00207
Ba6 0.00034 0.00102 -0.00068
Ba7 0.00018 -0.00024 0.00360
Ba8 0.00044 0.00022 -0.00274
Ba9 0.00054 -0.00099 -0.00268
Ba10 -0.00001 0.00034 -0.00198
Ba11 0.00011 -0.00294 0.00356
Ba12 -0.00079 0.00147 -0.00155

Cl1 moved by -0.00086 -0.00013 -0.01498
Be1 0.00136 0.00238 -0.00141
Be2 -0.00091 0.00045 -0.00022
Mg1 -0.00245 -0.00212 -0.00007
Mg2 -0.00544 0.00770 -0.02771
Mg3 -0.00070 0.00058 -0.00533
Mg4 -0.00111 0.00174 -0.00020
Mg5 0.00040 -0.00056 -0.00139
Mg6 0.00006 -0.00049 -0.00402
Mg7 -0.00159 -0.00066 0.00337
Cl1 0.01245 -0.00432 0.04981
Cl2 -0.00027 -0.00220 -0.00148
Cl3 -0.00010 -0.00052 -0.00113
Cl4 0.00027 -0.00030 -0.00097
Cl5 0.00010 0.00042 -0.00026
Cl6 -0.00073 0.00050 0.00138
Cl7 0.00060 -0.00052 -0.00153
Cl8 0.00047 0.00218 0.00595
Cl9 -0.00030 -0.00021 0.00053
Cl10 0.00039 0.00032 -0.00108
Cl11 -0.00034 -0.00001 -0.00094
Cl12 -0.00015 -0.00022 -0.00146
Cl13 -0.00021 -0.00004 -0.00099
Cl14 0.00066 -0.00024 -0.00022
Cl15 0.00021 0.00121 -0.00143
Cl16 0.00024 0.00396 0.00048
Cl17 0.00025 -0.00100 0.00221
Cl18 -0.00063 0.00072 -0.00213
Cl19 0.00006 0.00014 -0.00167
Cl20 -0.00021 0.00058 -0.00155
Cl21 -0.00003 -0.00039 -0.00101
Cl22 -0.00048 -0.00218 -0.00387
Cl23 0.00013 -0.00092 -0.00083
Cl24 -0.00227 -0.00282 0.00337
As1 -0.00331 -0.00430 -0.00276
As2 0.00001 0.00271 -0.00011
As3 -0.00045 0.00018 0.00129
As4 -0.00039 -0.00132 0.00233
As5 0.00451 0.00198 -0.00640
As6 0.00174 -0.00122 -0.00103
Ba1 -0.00010 0.00075 0.00307
Ba2 0.00157 -0.00169 0.00021
Ba3 0.00146 -0.00036 0.00469
Ba4 -0.00284 -0.00381 -0.00826
Ba5 0.00057 0.00131 0.00137
Ba6 -0.00041 -0.00059 0.00069
Ba7 0.00058 -0.00024 -0.00284
Ba8 0.00034 0.00133 0.00207
Ba9 -0.00034 -0.00122 0.00384
Ba10 -0.00014 0.00048 0.00205
Ba11 -0.00167 0.00146 -0.00485
Ba12 -0.00086 0.00138 0.00046

Cl2 moved by 0.01500 0.00000 0.00000
Be1 -0.00028 0.00097 -0.00010
Be2 -0.00179 -0.00037 -0.00037
Mg1 -0.00119 -0.00178 0.00005
Mg2 0.00139 -0.00086 -0.00055
Mg3 -0.00020 0.00040 -0.00121
Mg4 -0.00044 0.00024 -0.00125
Mg5 0.00129 0.00034 -0.00020
Mg6 -0.00076 0.00066 -0.00077
Mg7 -0.00498 0.00047 0.00382
Cl1 0.00057 -0.00099 0.00152
Cl2 -0.03954 -0.00534 -0.01488
Cl3 0.00004 0.00025 -0.00031
Cl4 -0.00032 -0.00066 0.00031
Cl5 -0.00116 0.00109 0.00114
Cl6 -0.00015 -0.00032 0.00004
Cl7 0.01864 0.00011 0.00083
Cl8 0.00062 0.00197 0.00064
Cl9 -0.00001 0.00025 0.00049
Cl10 0.00038 0.00162 -0.00045
Cl11 0.00091 -0.00089 0.00127
Cl12 0.00060 -0.00113 -0.00079
Cl13 -0.00066 -0.00049 -0.00006
Cl14 -0.00001 0.00069 0.00005
Cl15 0.00226 0.00428 -0.00005
Cl16 -0.00001 -0.00001 0.00015
Cl17 0.00006 -0.00088 0.00060
Cl18 0.00010 -0.00043 -0.00037
Cl19 -0.00010 -0.00063 -0.00042
Cl20 0.00074 0.00159 -0.00078
Cl21 -0.00135 -0.00125 -0.00034
Cl22 -0.00011 0.00021 0.00058
Cl23 0.00118 -0.00120 -0.00076
Cl24 -0.00045 -0.00036 0.00039
As1 0.00060 -0.00070 0.00020
As2 0.00130 0.00067 -0.00097
As3 0.00079 -0.00005 0.00110
As4 -0.00004 -0.00022 0.00122
As5 0.00043 0.00028 -0.00069
As6 0.00226 -0.00146 -0.00147
Ba1 0.00003 0.00177 0.00116
Ba2 -0.00140 0.00029 -0.00082
Ba3 0.00587 -0.00623 0.00072
Ba4 0.00082 0.00045 -0.00021
Ba5 0.00008 -0.00047 -0.00050
Ba6 0.00007 0.00057 -0.00055
Ba7 0.00036 -0.00020 -0.00004
Ba8 0.00026 0.00081 -0.00043
Ba9 0.00001 -0.00140 0.00085
Ba10 0.00688 -0.00322 0.00866
Ba11 -0.00072 -0.00080 -0.00065
Ba12 0.00715 0.01230 0.00422

Cl2 moved by -0.01500 0.00000 0.00000
Be1 0.00051 0.00025 -0.00004
Be2 -0.00078 0.00051 -0.00054
Mg1 0.00025 -0.00090 -0.00129
Mg2 0.00049 -0.00058 -0.00022
Mg3 0.00031 0.00028 -0.00089
Mg4 -0.00088 0.00027 -0.00041
Mg5 0.00032 0.00009 0.00002
Mg6 0.00017 0.00057 -0.00003
Mg7 0.00076 -0.00040 0.00117
Cl1 0.00071 -0.00103 0.00124
Cl2 0.03932 0.00092 0.01306
Cl3 0.00011 0.00009 -0.00035
Cl4 0.00066 0.00001 -0.00067
Cl5 0.00148 0.00002 0.00113
Cl6 -0.00024 -0.00027 -0.00025
Cl7 -0.01746 -0.00191 -0.00222
Cl8 0.00043 0.00179 0.00034
Cl9 0.00003 0.00023 0.00009
Cl10 0.00027 0.00006 -0.00041
Cl11 -0.00142 0.00080 -0.00148
Cl12 -0.00095 0.00067 0.00063
Cl13 0.00023 0.00048 0.00075
Cl14 -0.00004 0.00064 -0.00040
Cl15 -0.00315 -0.00187 0.00045
Cl16 0.00008 0.00004 -0.00011
Cl17 0.00023 -0.00079 0.00039
Cl18 0.00013 -0.00007 -0.00027
Cl19 -0.00011 -0.00035 -0.00034
Cl20 -0.00131 -0.00034 0.00015
Cl21 0.00094 0.00080 0.00017
Cl22 -0.00017 0.00005 0.00049
Cl23 -0.00073 -0.00049 0.00097
Cl24 -0.00060 -0.00029 0.00001
As1 0.00059 -0.00053 0.00020
As2 0.00047 0.00023 0.00080
As3 -0.00031 -0.00003 -0.00039
As4 -0.00089 0.00001 0.00091
As5 -0.00030 0.00057 -0.00186
As6 0.00112 0.00017 -0.00039
Ba1 -0.00025 0.00023 0.00019
Ba2 -0.00141 0.00031 -0.00053
Ba3 -0.00400 0.00605 0.00293
Ba4 0.00077 0.00032 -0.00002
Ba5 0.00012 0.00042 -0.00020
Ba6 -0.00013 -0.00013 0.00056
Ba7 0.00040 -0.00028 0.00081
Ba8 0.00052 0.00074 -0.00025
Ba9 0.00021 -0.00081 0.00028
Ba10 -0.00675 0.00385 -0.00818
Ba11 -0.00087 -0.00061 -0.00057
Ba12 -0.00888 -0.00981 -0.00545

Cl2 moved by 0.00011 0.01500 -0.00001
Be1 0.00018 -0.00106 -0.00007
Be2 -0.00065 -0.00014 -0.00090
Mg1 -0.00108 -0.00174 0.00235
Mg2 0.00034 -0.00094 -0.00012
Mg3 0.00027 -0.00063 -0.00091
Mg4 -0.00057 -0.00096 -0.00092
Mg5 0.00118 0.00111 -0.00100
Mg6 -0.00052 0.00200 -0.00042
Mg7 -0.00172 0.00187 0.00203
Cl1 0.00075 -0.00078 0.00127
Cl2 -0.00305 -0.04815 -0.00693
Cl3 0.00014 0.00017 0.00001
Cl4 0.00038 -0.00065 -0.00084
Cl5 0.00083 0.00030 0.00554
Cl6 -0.00020 -0.00017 0.00010
Cl7 0.00018 -0.00404 -0.00114
Cl8 0.00047 0.00212 0.00049
Cl9 0.00004 -0.00001 0.00043
Cl10 0.00051 0.00383 -0.00088
Cl11 -0.00072 0.00000 -0.00095
Cl12 -0.00125 0.00251 0.00120
Cl13 0.00043 0.00221 0.00084
Cl14 -0.00005 0.00043 -0.00001
Cl15 0.00325 0.00606 -0.00145
Cl16 0.00003 0.00015 0.00020
Cl17 0.00007 -0.00107 0.00084
Cl18 0.00029 0.00022 -0.00017
Cl19 -0.00025 -0.00003 -0.00029
Cl20 -0.00129 -0.00081 0.00079
Cl21 -0.00116 0.00541 -0.00268
Cl22 -0.00021 0.00020 0.00104
Cl23 0.00102 0.00001 -0.00101
Cl24 -0.00047 -0.00071 0.00039
As1 0.00062 0.00079 -0.00021
As2 0.00127 -0.00044 -0.00085
As3 0.00068 -0.00109 0.00199
As4 -0.00110 0.00116 0.00145
As5 -0.00033 0.00097 -0.00292
As6 0.00034 0.00078 0.00088
Ba1 -0.00081 -0.00133 0.00203
Ba2 -0.00138 -0.00011 -0.00102
Ba3 -0.00330 0.00775 0.00336
Ba4 0.00075 -0.00007 -0.00066
Ba5 0.00042 0.00136 -0.00129
Ba6 -0.00003 -0.00004 0.00019
Ba7 0.00036 -0.00013 -0.00023
Ba8 0.00106 -0.00366 -0.00006
Ba9 -0.00011 -0.00202 -0.00074
Ba10 -0.00361 0.00762 -0.00322
Ba11 -0.00075 -0.00040 -0.00084
Ba12 0.00873 0.02217 0.00535

Cl2 moved by -0.00011 -0.01500 0.00001
Be1 0.00005 0.00228 -0.00006
Be2 -0.00192 0.00027 0.00000
Mg1 0.00013 -0.00091 -0.00358
Mg2 0.00153 -0.00050 -0.00064
Mg3 -0.00016 0.00132 -0.00118
Mg4 -0.00075 0.00147 -0.00072
Mg5 0.00043 -0.00069 0.00082
Mg6 -0.00006 -0.00077 -0.00038
Mg7 -0.00247 -0.00185 0.00282
Cl1 0.00053 -0.00124 0.00149
Cl2 0.00380 0.04411 0.00551
Cl3 0.00001 0.00017 -0.00067
Cl4 -0.00002 0.00001 0.00046
Cl5 -0.00050 0.00078 -0.00321
Cl6 -0.00019 -0.00041 -0.00032
Cl7 0.00110 0.00231 -0.00014
Cl8 0.00058 0.00164 0.00049
Cl9 -0.00002 0.00050 0.00015
Cl10 0.00014 -0.00216 0.00001
Cl11 0.00018 -0.00007 0.00071
Cl12 0.00088 -0.00294 -0.00134
Cl13 -0.00086 -0.00221 -0.00013
Cl14 0.00000 0.00090 -0.00034
Cl15 -0.00405 -0.00360 0.00183
Cl16 0.00004 -0.00011 -0.00015
Cl17 0.00021 -0.00059 0.00014
Cl18 -0.00006 -0.00071 -0.00047
Cl19 0.00005 -0.00095 -0.00047
Cl20 0.00070 0.00203 -0.00141
Cl21 0.00077 -0.00599 0.00258
Cl22 -0.00007 0.00006 0.00003
Cl23 -0.00059 -0.00167 0.00125
Cl24 -0.00059 0.00007 0.00000
As1 0.00056 -0.00202 0.00061
As2 0.00050 0.00132 0.00070
As3 -0.00020 0.00103 -0.00128
As4 0.00017 -0.00136 0.00068
As5 0.00044 -0.00013 0.00036
As6 0.00304 -0.00205 -0.00274
Ba1 0.00060 0.00330 -0.00071
Ba2 -0.00143 0.00071 -0.00033
Ba3 0.00486 -0.00763 0.00040
Ba4 0.00084 0.00084 0.00044
Ba5 -0.00021 -0.00140 0.00060
Ba6 -0.00004 0.00047 -0.00017
Ba7 0.00040 -0.00035 0.00100
Ba8 -0.00029 0.00520 -0.00061
Ba9 0.00033 -0.00017 0.00187
Ba10 0.00356 -0.00682 0.00342
Ba11 -0.00084 -0.00101 -0.00038
Ba12 -0.01112 -0.02050 -0.00693

Cl2 moved by 0.00086 0.00013 0.01498
Be1 0.00034 -0.00023 -0.00014
Be2 -0.00131 -0.00032 -0.00033
Mg1 0.00017 -0.00027 0.00081
Mg2 0.00051 0.00015 -0.00105
Mg3 -0.00016 0.00041 -0.00160
Mg4 -0.00061 0.00046 -0.00014
Mg5 0.00110 -0.00070 -0.00191
Mg6 0.00048 0.00094 -0.00094
Mg7 0.00042 -0.00031 0.00204
Cl1 0.00076 -0.00112 0.00212
Cl2 -0.01665 -0.00883 -0.02920
Cl3 0.00000 0.00031 0.00067
Cl4 -0.00008 -0.00122 0.00094
Cl5 0.00049 0.00420 0.00796
Cl6 -0.00016 -0.00031 0.00080
Cl7 0.00178 -0.00104 -0.00435
Cl8 0.00050 0.00174 0.00143
Cl9 0.00009 0.00022 0.00145
Cl10 0.00048 0.00186 -0.00160
Cl11 0.00078 -0.00134 0.00191
Cl12 -0.00047 0.00027 -0.00055
Cl13 -0.00002 0.00045 -0.00028
Cl14 -0.00011 0.00065 0.00101
Cl15 -0.00064 0.00122 -0.00186
Cl16 0.00000 0.00004 0.00092
Cl17 0.00012 -0.00066 0.00126
Cl18 0.00027 -0.00028 0.00024
Cl19 -0.00024 -0.00048 0.00015
Cl20 0.00009 0.00164 -0.00006
Cl21 -0.00049 -0.00273 -0.00172
Cl22 -0.00004 0.00033 0.00185
Cl23 0.00123 -0.00154 -0.00197
Cl24 -0.00094 -0.00033 0.00119
As1 0.00071 -0.00053 -0.00017
As2 -0.00022 -0.00036 0.00224
As3 0.00094 0.00055 0.00126
As4 -0.00083 0.00035 0.00157
As5 0.00030 -0.00017 -0.00152
As6 0.00082 0.00083 -0.00056
Ba1 0.00013 0.00192 0.00103
Ba2 -0.00130 0.00007 -0.00242
Ba3 -0.00042 0.00239 0.00764
Ba4 0.00078 0.00042 -0.00139
Ba5 0.00067 0.00013 -0.00338
Ba6 0.00001 0.00071 -0.00215
Ba7 0.00037 -0.00031 -0.00153
Ba8 0.00018 0.00076 0.00214
Ba9 -0.00057 -0.00287 -0.00049
Ba10 0.00844 -0.00312 0.01512
Ba11 -0.00093 -0.00077 -0.00295
Ba12 0.00321 0.00681 0.00657

Cl2 moved by -0.00086 -0.00013 -0.01498
Be1 -0.00011 0.00146 0.00001
Be2 -0.00126 0.00047 -0.00058
Mg1 -0.00113 -0.00240 -0.00209
Mg2 0.00137 -0.00160 0.00029
Mg3 0.00027 0.00027 -0.00049
Mg4 -0.00071 0.00005 -0.00153
Mg5 0.00051 0.00115 0.00176
Mg6 -0.00108 0.00028 0.00014
Mg7 -0.00466 0.00037 0.00285
Cl1 0.00052 -0.00090 0.00065
Cl2 0.01578 0.00453 0.02692
Cl3 0.00015 0.00003 -0.00133
Cl4 0.00043 0.00057 -0.00130
Cl5 -0.00015 -0.00298 -0.00547
Cl6 -0.00023 -0.00027 -0.00102
Cl7 -0.00048 -0.00069 0.00309
Cl8 0.00055 0.00202 -0.00045
Cl9 -0.00007 0.00026 -0.00087
Cl10 0.00016 -0.00018 0.00074
Cl11 -0.00129 0.00125 -0.00211
Cl12 0.00013 -0.00074 0.00037
Cl13 -0.00042 -0.00046 0.00097
Cl14 0.00006 0.00067 -0.00136
Cl15 -0.00029 0.00110 0.00228
Cl16 0.00008 -0.00001 -0.00087
Cl17 0.00017 -0.00101 -0.00027
Cl18 -0.00003 -0.00021 -0.00089
Cl19 0.00003 -0.00049 -0.00092
Cl20 -0.00066 -0.00039 -0.00058
Cl21 0.00010 0.00226 0.00154
Cl22 -0.00024 -0.00007 -0.00078
Cl23 -0.00079 -0.00014 0.00218
Cl24 -0.00011 -0.00031 -0.00080
As1 0.00048 -0.00069 0.00058
As2 0.00202 0.00127 -0.00243
As3 -0.00047 -0.00065 -0.00054
As4 -0.00010 -0.00056 0.00056
As5 -0.00018 0.00102 -0.00101
As6 0.00255 -0.00213 -0.00129
Ba1 -0.00034 0.00008 0.00033
Ba2 -0.00151 0.00053 0.00107
Ba3 0.00241 -0.00283 -0.00412
Ba4 0.00080 0.00036 0.00116
Ba5 -0.00046 -0.00017 0.00268
Ba6 -0.00008 -0.00026 0.00216
Ba7 0.00038 -0.00017 0.00231
Ba8 0.00060 0.00081 -0.00282
Ba9 0.00077 0.00064 0.00164
Ba10 -0.00794 0.00360 -0.01441
Ba11 -0.00066 -0.00065 0.00173
Ba12 -0.00490 -0.00406 -0.00766

Cl3 moved by 0.01500 0.00000 0.00000
Be1 0.00018 0.00061 -0.00010
Be2 -0.00125 0.00004 -0.00045
Mg1 -0.00044 -0.00117 -0.00062
Mg2 0.00090 -0.00058 -0.00041
Mg3 0.00001 0.00042 -0.00109
Mg4 -0.00067 0.00030 -0.00088
Mg5 0.00074 0.00010 -0.00004
Mg6 -0.00008 0.00056 -0.00056
Mg7 -0.00200 -0.00014 0.00252
Cl1 0.00100 -0.00153 0.00154
Cl2 -0.00017 -0.00223 -0.00082
Cl3 -0.04123 -0.00120 -0.00280
Cl4 0.00102 -0.00136 -0.00069
Cl5 0.00091 0.00125 0.00091
Cl6 -0.00051 0.00007 0.00017
Cl7 0.00062 -0.00082 -0.00075
Cl8 -0.00023 0.00156 0.00054
Cl9 0.00073 0.00064 0.00103
Cl10 0.00034 0.00077 -0.00033
Cl11 -0.00056 -0.00033 -0.00031
Cl12 -0.00055 -0.00047 0.00014
Cl13 0.00060 -0.00051 0.00126
Cl14 -0.00144 0.00123 -0.00002
Cl15 -0.00047 0.00118 0.00022
Cl16 0.00112 0.00148 0.00066
Cl17 0.00020 -0.00030 0.00049
Cl18 -0.00116 -0.00011 -0.00059
Cl19 0.00060 -0.00085 -0.00107
Cl20 -0.00117 0.00081 -0.00051
Cl21 -0.00020 -0.00037 -0.00023
Cl22 0.02096 -0.00035 0.00099
Cl23 0.00022 -0.00092 0.00000
Cl24 0.00013 -0.00052 0.00072
As1 0.00057 -0.00070 0.00032
As2 0.00070 0.00045 -0.00052
As3 0.00020 -0.00003 0.00043
As4 -0.00049 -0.00014 0.00118
As5 0.00002 0.00037 -0.00125
As6 0.00164 -0.00058 -0.00093
Ba1 -0.00011 0.00148 0.00118
Ba2 0.00543 0.00753 0.00263
Ba3 0.00095 -0.00051 0.00181
Ba4 0.00070 0.00055 -0.00058
Ba5 0.00550 -0.00544 -0.00373
Ba6 -0.00019 0.00004 -0.00009
Ba7 0.00050 -0.00058 0.00012
Ba8 0.00045 0.00101 -0.00051
Ba9 0.00447 -0.00296 0.00494
Ba10 -0.00011 0.00017 0.00037
Ba11 0.00244 0.00066 -0.00380
Ba12 -0.00082 0.00142 -0.00048

Cl3 moved by -0.01500 0.00000 0.00000
Be1 0.00005 0.00062 -0.00004
Be2 -0.00132 0.00010 -0.00046
Mg1 -0.00051 -0.00150 -0.00063
Mg2 0.00098 -0.00086 -0.00036
Mg3 0.00010 0.00027 -0.00099
Mg4 -0.00065 0.00021 -0.00078
Mg5 0.00087 0.00033 -0.00013
Mg6 -0.00051 0.00066 -0.00023
Mg7 -0.00222 0.00020 0.00240
Cl1 0.00028 -0.00048 0.00123
Cl2 -0.00010 -0.00236 -0.00066
Cl3 0.04142 0.00145 0.00216
Cl4 -0.00066 0.00071 0.00033
Cl5 -0.00058 -0.00013 0.00140
Cl6 0.00012 -0.00065 -0.00039
Cl7 0.00065 -0.00092 -0.00056
Cl8 0.00128 0.00218 0.00041
Cl9 -0.00070 -0.00016 -0.00044
Cl10 0.00031 0.00091 -0.00054
Cl11 0.00003 0.00024 0.00008
Cl12 0.00020 0.00002 -0.00031
Cl13 -0.00104 0.00050 -0.00057
Cl14 0.00139 0.00015 -0.00034
Cl15 -0.00044 0.00117 0.00018
Cl16 -0.00103 -0.00143 -0.00061
Cl17 0.00009 -0.00137 0.00050
Cl18 0.00139 -0.00043 -0.00004
Cl19 -0.00080 -0.00012 0.00030
Cl20 0.00059 0.00043 -0.00009
Cl21 -0.00020 -0.00010 0.00007
Cl22 -0.02140 0.00062 0.00008
Cl23 0.00022 -0.00076 0.00022
Cl24 -0.00118 -0.00013 -0.00032
As1 0.00062 -0.00052 0.00008
As2 0.00108 0.00044 0.00036
As3 0.00028 -0.00005 0.00028
As4 -0.00044 -0.00006 0.00095
As5 0.00010 0.00047 -0.00130
As6 0.00174 -0.00070 -0.00093
Ba1 -0.00010 0.00051 0.00016
Ba2 -0.00800 -0.00656 -0.00381
Ba3 0.00108 0.00000 0.00172
Ba4 0.00088 0.00023 0.00035
Ba5 -0.00510 0.00511 0.00286
Ba6 0.00010 0.00040 0.00011
Ba7 0.00027 0.00010 0.00065
Ba8 0.00032 0.00054 -0.00017
Ba9 -0.00441 0.00087 -0.00407
Ba10 -0.00004 0.00064 -0.00030
Ba11 -0.00420 -0.00220 0.00281
Ba12 -0.00082 0.00142 -0.00062

Cl3 moved by 0.00011 0.01500 -0.00001
Be1 0.00021 0.00046 -0.00013
Be2 -0.00130 -0.00024 -0.00049
Mg1 -0.00041 -0.00100 -0.00057
Mg2 0.00094 -0.00025 -0.00074
Mg3 -0.00029 0.00018 -0.00208
Mg4 -0.00059 0.00035 -0.00077
Mg5 0.00086 0.00018 0.00029
Mg6 -0.00040 0.00091 0.00023
Mg7 -0.00218 -0.00015 0.00241
Cl1 0.00103 -0.00189 0.00205
Cl2 -0.00006 -0.00230 -0.00060
Cl3 -0.00197 -0.04100 -0.00076
Cl4 -0.00083 0.00191 0.00059
Cl5 -0.00059 -0.00066 0.00185
Cl6 -0.00054 0.00158 0.00041
Cl7 0.00062 -0.00084 -0.00053
Cl8 0.00051 0.00195 0.00348
Cl9 -0.00031 0.00126 -0.00032
Cl10 0.00031 0.00091 -0.00054
Cl11 0.00010 0.00172 0.00035
Cl12 0.00001 -0.00037 -0.00085
Cl13 -0.00070 0.00012 -0.00063
Cl14 -0.00030 0.00971 -0.00344
Cl15 -0.00043 0.00095 0.00017
Cl16 0.00132 0.00282 0.00099
Cl17 0.00024 -0.00012 0.00003
Cl18 0.00013 0.00712 -0.00351
Cl19 0.00028 0.00044 -0.00112
Cl20 -0.00013 -0.00023 0.00171
Cl21 -0.00006 0.00019 -0.00009
Cl22 0.00041 -0.00439 0.00033
Cl23 0.00012 -0.00047 0.00009
Cl24 -0.00034 -0.00050 -0.00086
As1 0.00055 -0.00065 0.00050
As2 0.00075 0.00017 -0.00057
As3 0.00033 0.00020 0.00005
As4 -0.00051 0.00021 0.00128
As5 0.00004 0.00017 -0.00115
As6 0.00161 -0.00034 -0.00096
Ba1 -0.00078 -0.00111 0.00212
Ba2 0.00501 0.01063 0.00251
Ba3 0.00114 0.00068 0.00149
Ba4 0.00083 -0.00028 -0.00113
Ba5 -0.00357 0.00804 0.00198
Ba6 -0.00008 -0.00440 -0.00039
Ba7 0.00114 -0.00236 0.00176
Ba8 0.00038 0.00048 0.00005
Ba9 -0.00152 0.00462 -0.00132
Ba10 -0.00020 -0.00004 -0.00094
Ba11 0.00004 0.00451 -0.00170
Ba12 -0.00081 0.00113 -0.00055

Cl3 moved by -0.00011 -0.01500 0.00001
Be1 0.00002 0.00077 -0.00001
Be2 -0.00127 0.00038 -0.00042
Mg1 -0.00054 -0.00166 -0.00068
Mg2 0.00094 -0.00120 -0.00002
Mg3 0.00041 0.00051 -0.00001
Mg4 -0.00073 0.00016 -0.00089
Mg5 0.00075 0.00025 -0.00046
Mg6 -0.00019 0.00032 -0.00102
Mg7 -0.00204 0.00021 0.00251
Cl1 0.00025 -0.00014 0.00071
Cl2 -0.00021 -0.00230 -0.00088
Cl3 0.00130 0.04132 0.00003
Cl4 0.00119 -0.00257 -0.00096
Cl5 0.00093 0.00179 0.00047
Cl6 0.00015 -0.00217 -0.00063
Cl7 0.00066 -0.00091 -0.00078
Cl8 0.00055 0.00180 -0.00250
Cl9 0.00034 -0.00077 0.00090
Cl10 0.00034 0.00077 -0.00032
Cl11 -0.00062 -0.00180 -0.00058
Cl12 -0.00037 -0.00009 0.00069
Cl13 0.00027 -0.00013 0.00133
Cl14 0.00025 -0.00863 0.00319
Cl15 -0.00048 0.00140 0.00023
Cl16 -0.00123 -0.00276 -0.00094
Cl17 0.00005 -0.00154 0.00095
Cl18 0.00011 -0.00744 0.00277
Cl19 -0.00048 -0.00143 0.00035
Cl20 -0.00044 0.00149 -0.00232
Cl21 -0.00034 -0.00066 -0.00008
Cl22 -0.00065 0.00465 0.00074
Cl23 0.00032 -0.00121 0.00012
Cl24 -0.00071 -0.00014 0.00124
As1 0.00063 -0.00057 -0.00010
As2 0.00102 0.00072 0.00040
As3 0.00015 -0.00028 0.00067
As4 -0.00042 -0.00042 0.00085
As5 0.00008 0.00067 -0.00139
As6 0.00176 -0.00094 -0.00090
Ba1 0.00056 0.00312 -0.00076
Ba2 -0.00731 -0.00948 -0.00356
Ba3 0.00089 -0.00120 0.00203
Ba4 0.00075 0.00106 0.00089
Ba5 0.00418 -0.00851 -0.00296
Ba6 0.00003 0.00484 0.00041
Ba7 -0.00039 0.00188 -0.00101
Ba8 0.00040 0.00107 -0.00074
Ba9 0.00166 -0.00680 0.00233
Ba10 0.00005 0.00084 0.00101
Ba11 -0.00173 -0.00599 0.00062
Ba12 -0.00084 0.00171 -0.00055

Cl3 moved by 0.00086 0.00013 0.01498
Be1 0.00032 0.00040 -0.00012
Be2 -0.00088 -0.00004 -0.00043
Mg1 -0.00045 -0.00156 -0.00202
Mg2 0.00107 -0.00078 -0.00137
Mg3 -0.00054 -0.00008 -0.00327
Mg4 -0.00055 0.00001 -0.00164
Mg5 0.00083 0.00050 -0.00051
Mg6 -0.00029 0.00071 -0.00177
Mg7 -0.00238 0.00017 0.00123
Cl1 0.00044 -0.00054 0.00220
Cl2 -0.00012 -0.00195 0.00026
Cl3 -0.00449 -0.00070 -0.03227
Cl4 -0.00053 0.00077 -0.00031
Cl5 0.00047 0.00128 0.00185
Cl6 -0.00042 0.00009 -0.00071
Cl7 0.00082 -0.00060 0.00077
Cl8 0.00128 0.00454 0.00612
Cl9 -0.00076 -0.00023 -0.00169
Cl10 0.00022 0.00085 0.00066
Cl11 0.00006 0.00057 -0.00056
Cl12 -0.00047 -0.00107 0.00119
Cl13 0.00079 -0.00107 0.00254
Cl14 0.00026 -0.00235 -0.00204
Cl15 -0.00040 0.00118 0.00155
Cl16 0.00077 0.00109 -0.00022
Cl17 0.00014 -0.00132 0.00084
Cl18 -0.00027 -0.00325 -0.00167
Cl19 0.00070 -0.00121 -0.00209
Cl20 -0.00061 0.00259 0.00463
Cl21 -0.00008 -0.00025 0.00068
Cl22 0.00061 -0.00016 -0.00445
Cl23 0.00010 -0.00086 0.00081
Cl24 -0.00065 -0.00120 0.00175
As1 0.00048 -0.00033 0.00137
As2 0.00119 0.00023 0.00133
As3 0.00018 -0.00031 0.00118
As4 -0.00060 0.00024 0.00168
As5 0.00014 0.00059 -0.00007
As6 0.00147 -0.00063 -0.00017
Ba1 0.00007 0.00172 0.00039
Ba2 0.00163 0.00373 0.00646
Ba3 0.00130 -0.00017 -0.00135
Ba4 0.00108 -0.00061 -0.00062
Ba5 -0.00161 0.00156 0.00662
Ba6 -0.00008 0.00073 0.00284
Ba7 0.00029 0.00050 0.00049
Ba8 0.00040 0.00127 -0.00258
Ba9 0.00314 -0.00246 0.00928
Ba10 -0.00057 -0.00122 -0.00165
Ba11 -0.00264 -0.00173 0.00705
Ba12 -0.00086 0.00135 -0.00219

Cl3 moved by -0.00086 -0.00013 -0.01498
Be1 -0.00009 0.00083 -0.00001
Be2 -0.00170 0.00018 -0.00048
Mg1 -0.00049 -0.00111 0.00077
Mg2 0.00081 -0.00067 0.00060
Mg3 0.00064 0.00076 0.00117
Mg4 -0.00077 0.00050 -0.00002
Mg5 0.00078 -0.00007 0.00034
Mg6 -0.00031 0.00052 0.00098
Mg7 -0.00184 -0.00011 0.00369
Cl1 0.00084 -0.00147 0.00055
Cl2 -0.00016 -0.00265 -0.00173
Cl3 0.00518 0.00093 0.03180
Cl4 0.00087 -0.00141 -0.00004
Cl5 -0.00014 -0.00017 0.00048
Cl6 0.00004 -0.00068 0.00048
Cl7 0.00046 -0.00115 -0.00209
Cl8 -0.00021 -0.00071 -0.00503
Cl9 0.00078 0.00071 0.00226
Cl10 0.00043 0.00083 -0.00152
Cl11 -0.00058 -0.00066 0.00035
Cl12 0.00012 0.00062 -0.00136
Cl13 -0.00124 0.00107 -0.00187
Cl14 -0.00032 0.00371 0.00166
Cl15 -0.00052 0.00117 -0.00114
Cl16 -0.00070 -0.00107 0.00025
Cl17 0.00015 -0.00036 0.00014
Cl18 0.00050 0.00274 0.00105
Cl19 -0.00092 0.00024 0.00134
Cl20 0.00003 -0.00140 -0.00535
Cl21 -0.00032 -0.00022 -0.00084
Cl22 -0.00087 0.00042 0.00551
Cl23 0.00034 -0.00082 -0.00059
Cl24 -0.00040 0.00054 -0.00135
As1 0.00070 -0.00089 -0.00096
As2 0.00059 0.00067 -0.00150
As3 0.00030 0.00022 -0.00047
As4 -0.00033 -0.00044 0.00044
As5 -0.00002 0.00026 -0.00247
As6 0.00191 -0.00065 -0.00168
Ba1 -0.00028 0.00026 0.00093
Ba2 -0.00434 -0.00296 -0.00779
Ba3 0.00072 -0.00034 0.00489
Ba4 0.00051 0.00138 0.00041
Ba5 0.00192 -0.00175 -0.00738
Ba6 0.00001 -0.00029 -0.00282
Ba7 0.00047 -0.00097 0.00030
Ba8 0.00037 0.00028 0.00190
Ba9 -0.00335 0.00053 -0.00870
Ba10 0.00042 0.00205 0.00170
Ba11 0.00075 0.00010 -0.00787
Ba12 -0.00078 0.00149 0.00108

Cl4 moved by 0.01500 0.00000 0.00000
Be1 0.00016 0.00065 -0.00009
Be2 -0.00126 0.00007 -0.00047
Mg1 -0.00045 -0.00140 -0.00070
Mg2 0.00095 -0.00075 -0.00033
Mg3 0.00009 0.00040 -0.00100
Mg4 -0.00068 0.00026 -0.00096
Mg5 0.00077 0.00020 -0.00010
Mg6 -0.00030 0.00057 -0.00031
Mg7 -0.00197 0.00010 0.00275
Cl1 0.00064 -0.00109 0.00129
Cl2 -0.00063 -0.00209 -0.00097
Cl3 0.00091 -0.00085 -0.00107
Cl4 -0.04265 0.00242 -0.00152
Cl5 -0.00111 0.00068 0.00137
Cl6 0.00092 -0.00100 0.00120
Cl7 0.00126 -0.00071 -0.00170
Cl8 0.00051 0.00175 0.00038
Cl9 -0.00171 0.00036 0.00035
Cl10 0.00028 0.00075 -0.00028
Cl11 0.02065 0.00001 -0.00013
Cl12 0.00074 0.00083 0.00053
Cl13 -0.00048 0.00028 0.00065
Cl14 0.00063 0.00141 -0.00049
Cl15 -0.00044 0.00134 0.00042
Cl16 -0.00033 -0.00022 0.00025
Cl17 0.00015 -0.00073 0.00046
Cl18 0.00083 -0.00065 -0.00101
Cl19 -0.00115 -0.00065 -0.00064
Cl20 0.00041 0.00102 0.00045
Cl21 -0.00190 -0.00061 -0.00087
Cl22 -0.00040 -0.00020 0.00021
Cl23 0.00086 -0.00149 0.00051
Cl24 -0.00050 -0.00023 0.00011
As1 0.00058 -0.00066 0.00030
As2 0.00087 0.00050 -0.00017
As3 0.00025 -0.00004 0.00026
As4 -0.00046 -0.00016 0.00117
As5 0.00006 0.00045 -0.00126
As6 0.00168 -0.00070 -0.00090
Ba1 0.00400 0.00526 0.00241
Ba2 -0.00141 0.00099 -0.00014
Ba3 0.00107 -0.00074 0.00126
Ba4 0.00091 0.00057 -0.00042
Ba5 0.00511 -0.00543 -0.00274
Ba6 0.00768 -0.00413 0.00859
Ba7 0.00031 -0.00057 0.00052
Ba8 0.00026 0.00103 -0.00073
Ba9 0.00000 -0.00111 0.00057
Ba10 0.00595 0.00355 -0.00601
Ba11 -0.00085 -0.00093 -0.00019
Ba12 -0.00081 0.00168 -0.00081

Cl4 moved by -0.01500 0.00000 0.00000
Be1 0.00007 0.00058 -0.00004
Be2 -0.00131 0.00008 -0.00044
Mg1 -0.00050 -0.00127 -0.00054
Mg2 0.00093 -0.00070 -0.00043
Mg3 0.00002 0.00029 -0.00109
Mg4 -0.00064 0.00025 -0.00070
Mg5 0.00084 0.00023 -0.00007
Mg6 -0.00029 0.00066 -0.00048
Mg7 -0.00225 -0.00004 0.00217
Cl1 0.00064 -0.00093 0.00147
Cl2 0.00035 -0.00250 -0.00051
Cl3 -0.00076 0.00119 0.00041
Cl4 0.04302 -0.00305 0.00103
Cl5 0.00144 0.00040 0.00096
Cl6 -0.00130 0.00041 -0.00141
Cl7 0.00002 -0.00103 0.00038
Cl8 0.00055 0.00201 0.00060
Cl9 0.00173 0.00010 0.00016
Cl10 0.00037 0.00093 -0.00058
Cl11 -0.02129 -0.00009 -0.00009
Cl12 -0.00110 -0.00129 -0.00071
Cl13 0.00005 -0.00029 0.00004
Cl14 -0.00068 -0.00008 0.00015
Cl15 -0.00047 0.00101 -0.00002
Cl16 0.00040 0.00025 -0.00020
Cl17 0.00014 -0.00094 0.00052
Cl18 -0.00060 0.00015 0.00036
Cl19 0.00094 -0.00029 -0.00014
Cl20 -0.00099 0.00023 -0.00108
Cl21 0.00149 0.00017 0.00078
Cl22 0.00012 0.00046 0.00086
Cl23 -0.00042 -0.00019 -0.00030
Cl24 -0.00055 -0.00042 0.00028
As1 0.00060 -0.00056 0.00011
As2 0.00091 0.00040 0.00000
As3 0.00023 -0.00004 0.00045
As4 -0.00047 -0.00005 0.00096
As5 0.00006 0.00040 -0.00128
As6 0.00169 -0.00058 -0.00095
Ba1 -0.00438 -0.00354 -0.00118
Ba2 -0.00140 -0.00039 -0.00121
Ba3 0.00095 0.00022 0.00227
Ba4 0.00067 0.00020 0.00019
Ba5 -0.00508 0.00569 0.00219
Ba6 -0.00749 0.00435 -0.00817
Ba7 0.00044 0.00008 0.00026
Ba8 0.00052 0.00052 0.00005
Ba9 0.00022 -0.00111 0.00057
Ba10 -0.00588 -0.00257 0.00575
Ba11 -0.00073 -0.00047 -0.00103
Ba12 -0.00084 0.00116 -0.00030

Cl4 moved by 0.00011 0.01500 -0.00001
Be1 0.00003 0.00060 -0.00006
Be2 -0.00117 0.00020 -0.00046
Mg1 -0.00045 -0.00155 -0.00046
Mg2 0.00088 -0.00088 -0.00037
Mg3 0.00014 0.00020 -0.00102
Mg4 -0.00065 0.00004 -0.00105
Mg5 0.00075 0.00034 -0.00015
Mg6 -0.00029 0.00064 -0.00060
Mg7 -0.00200 0.00035 0.00298
Cl1 0.00060 -0.00073 0.00136
Cl2 -0.00047 -0.00263 -0.00162
Cl3 -0.00096 0.00242 0.00080
Cl4 0.00293 -0.03929 -0.00223
Cl5 0.00041 0.00791 -0.00166
Cl6 -0.00092 0.00006 -0.00149
Cl7 0.00109 -0.00097 -0.00191
Cl8 0.00063 0.00218 0.00043
Cl9 0.00022 -0.00084 0.00449
Cl10 0.00035 0.00098 -0.00019
Cl11 -0.00010 -0.00461 0.00020
Cl12 0.00105 0.00218 0.00087
Cl13 -0.00046 0.00179 0.00083
Cl14 -0.00074 -0.00062 0.00048
Cl15 -0.00048 0.00166 0.00016
Cl16 0.00027 -0.00010 -0.00084
Cl17 0.00022 -0.00118 0.00071
Cl18 0.00042 0.00092 -0.00097
Cl19 -0.00031 0.00539 -0.00246
Cl20 -0.00058 0.00161 -0.00096
Cl21 -0.00061 -0.00028 0.00576
Cl22 0.00012 0.00179 0.00113
Cl23 0.00093 -0.00208 0.00080
Cl24 -0.00064 -0.00030 0.00051
As1 0.00058 -0.00040 0.00023
As2 0.00091 0.00048 -0.00008
As3 0.00023 -0.00026 0.00040
As4 -0.00047 -0.00010 0.00097
As5 0.00007 0.00061 -0.00134
As6 0.00165 -0.00088 -0.00077
Ba1 0.00279 0.00886 0.00167
Ba2 -0.00198 -0.00197 0.00050
Ba3 0.00168 -0.00218 0.00304
Ba4 0.00076 0.00024 0.00054
Ba5 -0.00426 0.00983 0.00168
Ba6 -0.00343 0.00688 -0.00376
Ba7 0.00063 0.00097 0.00013
Ba8 0.00057 0.00010 -0.00127
Ba9 -0.00008 -0.00577 -0.00007
Ba10 0.00216 0.00677 -0.00218
Ba11 -0.00092 -0.00104 -0.00158
Ba12 -0.00112 0.00270 -0.00112

Cl4 moved by -0.00011 -0.01500 0.00001
Be1 0.00020 0.00063 -0.00007
Be2 -0.00140 -0.00005 -0.00045
Mg1 -0.00050 -0.00112 -0.00079
Mg2 0.00099 -0.00056 -0.00039
Mg3 -0.00003 0.00048 -0.00107
Mg4 -0.00067 0.00047 -0.00061
Mg5 0.00086 0.00009 -0.00002
Mg6 -0.00030 0.00059 -0.00019
Mg7 -0.00222 -0.00030 0.00194
Cl1 0.00068 -0.00129 0.00141
Cl2 0.00020 -0.00197 0.00014
Cl3 0.00110 -0.00206 -0.00145
Cl4 -0.00190 0.03858 0.00188
Cl5 -0.00008 -0.00661 0.00389
Cl6 0.00052 -0.00064 0.00126
Cl7 0.00018 -0.00078 0.00061
Cl8 0.00042 0.00158 0.00055
Cl9 -0.00020 0.00128 -0.00393
Cl10 0.00030 0.00070 -0.00068
Cl11 -0.00041 0.00453 -0.00043
Cl12 -0.00142 -0.00266 -0.00106
Cl13 0.00003 -0.00179 -0.00014
Cl14 0.00068 0.00193 -0.00082
Cl15 -0.00043 0.00069 0.00024
Cl16 -0.00019 0.00015 0.00088
Cl17 0.00007 -0.00049 0.00028
Cl18 -0.00020 -0.00140 0.00032
Cl19 0.00010 -0.00649 0.00176
Cl20 0.00000 -0.00038 0.00033
Cl21 0.00021 -0.00014 -0.00594
Cl22 -0.00040 -0.00154 -0.00005
Cl23 -0.00050 0.00042 -0.00058
Cl24 -0.00041 -0.00035 -0.00013
As1 0.00060 -0.00081 0.00017
As2 0.00087 0.00041 -0.00008
As3 0.00025 0.00018 0.00031
As4 -0.00046 -0.00010 0.00116
As5 0.00005 0.00024 -0.00120
As6 0.00172 -0.00040 -0.00109
Ba1 -0.00341 -0.00740 -0.00058
Ba2 -0.00082 0.00255 -0.00187
Ba3 0.00035 0.00167 0.00051
Ba4 0.00083 0.00053 -0.00076
Ba5 0.00403 -0.00934 -0.00210
Ba6 0.00347 -0.00648 0.00395
Ba7 0.00012 -0.00145 0.00065
Ba8 0.00021 0.00144 0.00059
Ba9 0.00028 0.00356 0.00121
Ba10 -0.00220 -0.00590 0.00208
Ba11 -0.00067 -0.00035 0.00036
Ba12 -0.00053 0.00014 0.00000

Cl4 moved by 0.00086 0.00013 0.01498
Be1 0.00052 0.00026 -0.00019
Be2 -0.00083 -0.00016 -0.00050
Mg1 -0.00048 -0.00129 -0.00144
Mg2 0.00090 -0.00071 -0.00102
Mg3 0.00003 0.00035 -0.00176
Mg4 -0.00068 0.00016 -0.00158
Mg5 0.00084 0.00015 -0.00112
Mg6 -0.00021 0.00063 -0.00137
Mg7 -0.00226 -0.00002 0.00113
Cl1 0.00067 -0.00104 0.00217
Cl2 0.00032 -0.00294 0.00033
Cl3 -0.00039 0.00090 -0.00048
Cl4 -0.00397 -0.00246 -0.04856
Cl5 0.00026 -0.00224 -0.00028
Cl6 0.00095 -0.00145 0.00225
Cl7 0.00011 -0.00112 0.00158
Cl8 0.00058 0.00191 0.00132
Cl9 0.00019 0.00446 0.01018
Cl10 0.00042 0.00130 0.00042
Cl11 0.00091 0.00024 -0.00482
Cl12 0.00042 0.00059 -0.00031
Cl13 -0.00039 0.00039 -0.00010
Cl14 0.00032 0.00133 0.00030
Cl15 -0.00047 0.00121 0.00076
Cl16 -0.00021 -0.00073 0.00115
Cl17 0.00025 -0.00091 0.00179
Cl18 0.00084 -0.00096 -0.00190
Cl19 -0.00039 -0.00262 -0.00179
Cl20 -0.00094 -0.00011 -0.00195
Cl21 -0.00102 0.00536 0.01096
Cl22 0.00002 0.00057 0.00009
Cl23 -0.00008 -0.00028 0.00045
Cl24 -0.00091 0.00005 0.00145
As1 0.00060 -0.00053 0.00106
As2 0.00105 0.00042 0.00089
As3 0.00014 -0.00013 0.00178
As4 -0.00077 -0.00009 0.00198
As5 0.00006 0.00047 -0.00054
As6 0.00128 -0.00049 0.00022
Ba1 0.00158 0.00300 0.00695
Ba2 -0.00128 0.00101 -0.00082
Ba3 0.00073 0.00035 0.00141
Ba4 0.00081 0.00091 -0.00214
Ba5 -0.00211 0.00259 0.00656
Ba6 0.00783 -0.00431 0.01331
Ba7 0.00087 0.00009 -0.00261
Ba8 0.00104 -0.00091 -0.00171
Ba9 0.00016 -0.00037 0.00331
Ba10 -0.00422 -0.00205 0.00906
Ba11 -0.00144 -0.00244 -0.00226
Ba12 -0.00166 0.00167 -0.00358

Cl4 moved by -0.00086 -0.00013 -0.01498
Be1 -0.00029 0.00097 0.00005
Be2 -0.00174 0.00030 -0.00041
Mg1 -0.00047 -0.00138 0.00019
Mg2 0.00098 -0.00074 0.00026
Mg3 0.00009 0.00034 -0.00033
Mg4 -0.00064 0.00035 -0.00008
Mg5 0.00077 0.00028 0.00095
Mg6 -0.00038 0.00060 0.00058
Mg7 -0.00196 0.00008 0.00379
Cl1 0.00061 -0.00098 0.00059
Cl2 -0.00059 -0.00165 -0.00181
Cl3 0.00055 -0.00057 -0.00019
Cl4 0.00339 0.00201 0.04807
Cl5 0.00008 0.00334 0.00263
Cl6 -0.00132 0.00086 -0.00245
Cl7 0.00117 -0.00063 -0.00290
Cl8 0.00048 0.00185 -0.00035
Cl9 -0.00016 -0.00385 -0.00931
Cl10 0.00023 0.00037 -0.00128
Cl11 -0.00141 -0.00032 0.00459
Cl12 -0.00077 -0.00103 0.00015
Cl13 -0.00005 -0.00040 0.00081
Cl14 -0.00037 0.00001 -0.00066
Cl15 -0.00044 0.00114 -0.00035
Cl16 0.00028 0.00077 -0.00111
Cl17 0.00004 -0.00076 -0.00081
Cl18 -0.00061 0.00047 0.00124
Cl19 0.00018 0.00166 0.00101
Cl20 0.00037 0.00135 0.00134
Cl21 0.00066 -0.00601 -0.01145
Cl22 -0.00030 -0.00031 0.00097
Cl23 0.00053 -0.00140 -0.00022
Cl24 -0.00015 -0.00069 -0.00106
As1 0.00059 -0.00069 -0.00066
As2 0.00073 0.00048 -0.00105
As3 0.00034 0.00005 -0.00107
As4 -0.00016 -0.00012 0.00015
As5 0.00006 0.00038 -0.00199
As6 0.00210 -0.00079 -0.00207
Ba1 -0.00187 -0.00115 -0.00564
Ba2 -0.00153 -0.00041 -0.00051
Ba3 0.00130 -0.00087 0.00211
Ba4 0.00078 -0.00013 0.00191
Ba5 0.00225 -0.00250 -0.00724
Ba6 -0.00733 0.00437 -0.01271
Ba7 -0.00011 -0.00056 0.00338
Ba8 -0.00027 0.00247 0.00102
Ba9 0.00006 -0.00184 -0.00218
Ba10 0.00447 0.00312 -0.00943
Ba11 -0.00016 0.00101 0.00105
Ba12 0.00002 0.00117 0.00248

Cl5 moved by 0.01500 0.00000 0.00000
Be1 0.00009 0.00065 -0.00006
Be2 -0.00134 0.00008 -0.00043
Mg1 -0.00054 -0.00127 -0.00040
Mg2 0.00106 -0.00067 -0.00040
Mg3 -0.00005 0.00046 -0.00107
Mg4 -0.00063 0.00038 -0.00077
Mg5 0.00081 0.00018 -0.00001
Mg6 -0.00033 0.00047 -0.00035
Mg7 -0.00201 -0.00001 0.00259
Cl1 0.00063 -0.00108 0.00145
Cl2 -0.00145 -0.00161 -0.00033
Cl3 0.00082 -0.00060 -0.00006
Cl4 -0.00110 -0.00004 -0.00003
Cl5 -0.04138 -0.00370 0.00605
Cl6 -0.00021 -0.00013 0.00002
Cl7 0.00099 -0.00053 -0.00105
Cl8 0.00052 0.00183 0.00057
Cl9 -0.00045 0.00051 -0.00004
Cl10 0.00035 0.00055 -0.00058
Cl11 0.00046 0.00039 0.00058
Cl12 0.00049 -0.00047 -0.00081
Cl13 -0.00170 -0.00034 0.00016
Cl14 0.00094 0.00126 -0.00128
Cl15 0.00013 0.00125 -0.00023
Cl16 0.00005 0.00014 0.00014
Cl17 0.00017 -0.00075 0.00034
Cl18 0.00103 0.00086 0.00031
Cl19 -0.00050 -0.00006 -0.00011
Cl20 0.02061 0.00095 -0.00070
Cl21 -0.00053 -0.00061 -0.00031
Cl22 -0.00121 -0.00008 0.00071
Cl23 0.00110 -0.00184 -0.00038
Cl24 -0.00053 -0.00034 0.00015
As1 0.00058 -0.00066 0.00012
As2 0.00088 0.00047 -0.00013
As3 0.00026 0.00001 0.00020
As4 -0.00042 -0.00016 0.00104
As5 0.00018 0.00037 -0.00094
As6 0.00170 -0.00061 -0.00106
Ba1 -0.00024 0.00095 0.00070
Ba2 -0.00146 0.00059 -0.00104
Ba3 0.00301 -0.00078 0.00314
Ba4 0.00080 0.00037 -0.00014
Ba5 0.00594 0.00283 -0.00639
Ba6 0.00000 -0.00043 -0.00047
Ba7 0.00046 -0.00050 0.00066
Ba8 0.00048 0.00103 -0.00002
Ba9 0.00710 0.00622 0.00454
Ba10 0.00627 -0.00634 -0.00310
Ba11 -0.00087 -0.00037 -0.00061
Ba12 -0.00096 0.00116 -0.00018

Cl5 moved by -0.01500 0.00000 0.00000
Be1 0.00014 0.00057 -0.00008
Be2 -0.00123 0.00006 -0.00048
Mg1 -0.00040 -0.00139 -0.00085
Mg2 0.00082 -0.00077 -0.00036
Mg3 0.00016 0.00022 -0.00103
Mg4 -0.00069 0.00013 -0.00089
Mg5 0.00080 0.00026 -0.00016
Mg6 -0.00026 0.00076 -0.00045
Mg7 -0.00220 0.00006 0.00233
Cl1 0.00065 -0.00094 0.00131
Cl2 0.00119 -0.00296 -0.00111
Cl3 -0.00067 0.00094 -0.00060
Cl4 0.00145 -0.00056 -0.00034
Cl5 0.04174 0.00489 -0.00390
Cl6 -0.00018 -0.00045 -0.00024
Cl7 0.00028 -0.00121 -0.00027
Cl8 0.00053 0.00193 0.00041
Cl9 0.00048 -0.00003 0.00062
Cl10 0.00030 0.00113 -0.00029
Cl11 -0.00098 -0.00048 -0.00081
Cl12 -0.00084 0.00002 0.00064
Cl13 0.00126 0.00027 0.00056
Cl14 -0.00100 0.00006 0.00094
Cl15 -0.00104 0.00110 0.00063
Cl16 0.00003 -0.00010 -0.00009
Cl17 0.00012 -0.00092 0.00065
Cl18 -0.00079 -0.00135 -0.00096
Cl19 0.00028 -0.00091 -0.00065
Cl20 -0.02134 0.00028 0.00005
Cl21 0.00013 0.00013 0.00014
Cl22 0.00093 0.00032 0.00032
Cl23 -0.00065 0.00016 0.00060
Cl24 -0.00052 -0.00031 0.00025
As1 0.00060 -0.00056 0.00028
As2 0.00090 0.00042 -0.00003
As3 0.00022 -0.00009 0.00051
As4 -0.00051 -0.00005 0.00108
As5 -0.00006 0.00047 -0.00161
As6 0.00167 -0.00067 -0.00080
Ba1 0.00001 0.00104 0.00065
Ba2 -0.00136 0.00001 -0.00031
Ba3 -0.00113 0.00035 0.00020
Ba4 0.00079 0.00040 -0.00008
Ba5 -0.00593 -0.00304 0.00602
Ba6 -0.00006 0.00087 0.00049
Ba7 0.00030 0.00003 0.00012
Ba8 0.00030 0.00052 -0.00067
Ba9 -0.00665 -0.00806 -0.00321
Ba10 -0.00620 0.00681 0.00299
Ba11 -0.00071 -0.00105 -0.00061
Ba12 -0.00069 0.00167 -0.00093

Cl5 moved by 0.00011 0.01500 -0.00001
Be1 0.00013 0.00032 -0.00008
Be2 -0.00124 -0.00008 -0.00048
Mg1 -0.00038 -0.00098 -0.00004
Mg2 0.00079 -0.00054 -0.00045
Mg3 0.00003 0.00022 -0.00111
Mg4 -0.00064 0.00022 -0.00052
Mg5 0.00089 0.00026 -0.00009
Mg6 -0.00023 0.00090 -0.00037
Mg7 -0.00215 -0.00007 0.00182
Cl1 0.00071 -0.00102 0.00152
Cl2 0.00039 -0.00252 0.00283
Cl3 0.00077 -0.00107 0.00037
Cl4 0.00031 0.00685 -0.00300
Cl5 -0.00488 -0.04238 -0.00137
Cl6 -0.00035 0.00012 -0.00011
Cl7 0.00025 -0.00140 0.00027
Cl8 0.00048 0.00188 0.00064
Cl9 -0.00025 0.00012 -0.00053
Cl10 0.00026 0.00143 -0.00083
Cl11 -0.00058 0.00100 -0.00073
Cl12 0.00028 0.00072 -0.00091
Cl13 0.00028 0.00949 -0.00364
Cl14 0.00057 0.00086 -0.00129
Cl15 -0.00054 0.00094 -0.00068
Cl16 0.00015 0.00043 0.00007
Cl17 0.00014 -0.00077 0.00035
Cl18 0.00117 0.00204 0.00056
Cl19 -0.00052 0.00136 0.00014
Cl20 -0.00019 -0.00376 -0.00050
Cl21 0.00015 0.00176 0.00037
Cl22 -0.00027 -0.00081 0.00291
Cl23 -0.00082 0.00141 0.00087
Cl24 -0.00057 -0.00055 0.00017
As1 0.00062 -0.00046 -0.00003
As2 0.00086 0.00018 0.00006
As3 0.00032 -0.00003 0.00057
As4 -0.00056 0.00015 0.00102
As5 0.00005 0.00030 -0.00166
As6 0.00157 -0.00028 -0.00077
Ba1 -0.00007 -0.00361 0.00027
Ba2 -0.00126 -0.00015 -0.00178
Ba3 0.00079 0.00464 0.00182
Ba4 0.00079 0.00011 -0.00014
Ba5 0.00283 0.00621 -0.00336
Ba6 0.00064 -0.00208 0.00140
Ba7 0.00040 -0.00055 0.00083
Ba8 -0.00039 -0.00133 0.00106
Ba9 0.00639 0.00954 0.00424
Ba10 -0.00519 0.01010 0.00266
Ba11 -0.00097 0.00038 -0.00085
Ba12 -0.00096 0.00050 -0.00150

Cl5 moved by -0.00011 -0.01500 0.00001
Be1 0.00010 0.00090 -0.00005
Be2 -0.00133 0.00022 -0.00043
Mg1 -0.00057 -0.00168 -0.00121
Mg2 0.00109 -0.00090 -0.00031
Mg3 0.00008 0.00047 -0.00099
Mg4 -0.00067 0.00029 -0.00113
Mg5 0.00072 0.00017 -0.00008
Mg6 -0.00036 0.00033 -0.00043
Mg7 -0.00207 0.00012 0.00310
Cl1 0.00057 -0.00100 0.00124
Cl2 -0.00066 -0.00204 -0.00430
Cl3 -0.00062 0.00140 -0.00103
Cl4 0.00004 -0.00767 0.00272
Cl5 0.00433 0.04342 0.00367
Cl6 -0.00004 -0.00071 -0.00011
Cl7 0.00103 -0.00034 -0.00159
Cl8 0.00057 0.00188 0.00034
Cl9 0.00026 0.00037 0.00111
Cl10 0.00038 0.00024 -0.00004
Cl11 0.00007 -0.00107 0.00051
Cl12 -0.00063 -0.00118 0.00073
Cl13 -0.00070 -0.00924 0.00422
Cl14 -0.00061 0.00047 0.00094
Cl15 -0.00037 0.00140 0.00109
Cl16 -0.00007 -0.00039 -0.00002
Cl17 0.00015 -0.00090 0.00064
Cl18 -0.00093 -0.00252 -0.00120
Cl19 0.00031 -0.00234 -0.00090
Cl20 -0.00036 0.00501 -0.00012
Cl21 -0.00055 -0.00222 -0.00054
Cl22 -0.00001 0.00105 -0.00186
Cl23 0.00127 -0.00311 -0.00066
Cl24 -0.00048 -0.00009 0.00022
As1 0.00057 -0.00076 0.00044
As2 0.00092 0.00071 -0.00023
As3 0.00016 -0.00005 0.00014
As4 -0.00037 -0.00035 0.00111
As5 0.00007 0.00054 -0.00088
As6 0.00181 -0.00100 -0.00109
Ba1 -0.00013 0.00560 0.00107
Ba2 -0.00155 0.00076 0.00042
Ba3 0.00118 -0.00511 0.00161
Ba4 0.00080 0.00066 -0.00008
Ba5 -0.00272 -0.00628 0.00281
Ba6 -0.00071 0.00251 -0.00140
Ba7 0.00036 0.00007 -0.00005
Ba8 0.00115 0.00289 -0.00173
Ba9 -0.00569 -0.01124 -0.00278
Ba10 0.00551 -0.00982 -0.00290
Ba11 -0.00062 -0.00179 -0.00037
Ba12 -0.00069 0.00233 0.00040

Cl5 moved by 0.00086 0.00013 0.01498
Be1 0.00044 0.00046 -0.00009
Be2 -0.00106 -0.00005 -0.00042
Mg1 -0.00050 -0.00134 -0.00211
Mg2 0.00105 -0.00052 -0.00133
Mg3 -0.00016 0.00046 -0.00201
Mg4 -0.00065 0.00045 -0.00125
Mg5 0.00086 -0.00001 -0.00101
Mg6 -0.00018 0.00035 -0.00147
Mg7 -0.00188 -0.00021 0.00111
Cl1 0.00069 -0.00093 0.00279
Cl2 -0.00020 0.00206 0.00590
Cl3 -0.00012 0.00081 0.00038
Cl4 0.00031 -0.00300 -0.00165
Cl5 0.00300 -0.00259 -0.03391
Cl6 -0.00034 -0.00030 0.00063
Cl7 0.00085 -0.00034 0.00023
Cl8 0.00058 0.00203 0.00175
Cl9 0.00029 -0.00057 0.00147
Cl10 0.00030 0.00071 -0.00007
Cl11 -0.00097 -0.00068 -0.00179
Cl12 0.00055 -0.00066 -0.00197
Cl13 -0.00075 -0.00380 -0.00108
Cl14 -0.00097 -0.00039 0.00188
Cl15 -0.00028 0.00043 0.00150
Cl16 0.00019 0.00005 0.00073
Cl17 0.00010 -0.00091 0.00151
Cl18 0.00079 0.00081 -0.00045
Cl19 -0.00044 0.00018 -0.00087
Cl20 0.00150 0.00042 -0.00530
Cl21 0.00007 0.00017 -0.00065
Cl22 0.00000 0.00250 0.00651
Cl23 -0.00035 0.00006 -0.00022
Cl24 -0.00082 -0.00030 0.00148
As1 0.00063 -0.00077 0.00096
As2 0.00100 0.00047 0.00116
As3 0.00024 0.00000 0.00140
As4 -0.00066 -0.00016 0.00176
As5 0.00009 0.00035 0.00011
As6 0.00142 -0.00035 -0.00030
Ba1 -0.00019 0.00150 0.00350
Ba2 -0.00080 -0.00147 -0.00233
Ba3 0.00070 0.00021 0.00658
Ba4 0.00074 0.00047 -0.00160
Ba5 -0.00511 -0.00279 0.01085
Ba6 -0.00020 0.00091 -0.00014
Ba7 0.00029 0.00024 -0.00173
Ba8 0.00060 0.00145 -0.00049
Ba9 0.00382 0.00284 0.00845
Ba10 -0.00178 0.00259 0.00678
Ba11 -0.00122 -0.00050 -0.00377
Ba12 -0.00148 -0.00031 -0.00142

Cl5 moved by -0.00086 -0.00013 -0.01498
Be1 -0.00021 0.00076 -0.00005
Be2 -0.00151 0.00019 -0.00049
Mg1 -0.00045 -0.00133 0.00086
Mg2 0.00082 -0.00093 0.00056
Mg3 0.00028 0.00023 -0.00009
Mg4 -0.00067 0.00006 -0.00041
Mg5 0.00075 0.00045 0.00084
Mg6 -0.00041 0.00088 0.00068
Mg7 -0.00234 0.00027 0.00381
Cl1 0.00059 -0.00108 -0.00003
Cl2 -0.00007 -0.00676 -0.00756
Cl3 0.00027 -0.00046 -0.00105
Cl4 0.00004 0.00238 0.00126
Cl5 -0.00213 0.00376 0.03616
Cl6 -0.00005 -0.00028 -0.00086
Cl7 0.00042 -0.00141 -0.00153
Cl8 0.00048 0.00173 -0.00077
Cl9 -0.00027 0.00105 -0.00090
Cl10 0.00035 0.00097 -0.00079
Cl11 0.00045 0.00060 0.00155
Cl12 -0.00090 0.00020 0.00181
Cl13 0.00031 0.00377 0.00181
Cl14 0.00091 0.00170 -0.00222
Cl15 -0.00064 0.00193 -0.00111
Cl16 -0.00011 -0.00001 -0.00069
Cl17 0.00019 -0.00076 -0.00052
Cl18 -0.00057 -0.00131 -0.00021
Cl19 0.00023 -0.00116 0.00010
Cl20 -0.00207 0.00082 0.00469
Cl21 -0.00047 -0.00064 0.00049
Cl22 -0.00028 -0.00218 -0.00530
Cl23 0.00078 -0.00173 0.00045
Cl24 -0.00024 -0.00034 -0.00109
As1 0.00055 -0.00045 -0.00055
As2 0.00077 0.00043 -0.00133
As3 0.00024 -0.00009 -0.00069
As4 -0.00026 -0.00005 0.00037
As5 0.00003 0.00049 -0.00266
As6 0.00196 -0.00093 -0.00155
Ba1 -0.00003 0.00050 -0.00216
Ba2 -0.00201 0.00206 0.00099
Ba3 0.00105 -0.00053 -0.00347
Ba4 0.00084 0.00030 0.00138
Ba5 0.00488 0.00247 -0.01106
Ba6 0.00014 -0.00046 0.00018
Ba7 0.00047 -0.00071 0.00251
Ba8 0.00018 0.00010 -0.00020
Ba9 -0.00347 -0.00484 -0.00727
Ba10 0.00170 -0.00191 -0.00675
Ba11 -0.00037 -0.00091 0.00255
Ba12 -0.00016 0.00317 0.00030

Cl6 moved by 0.01500 0.00000 0.00000
Be1 0.00095 0.00080 0.00009
Be2 -0.00072 -0.00001 -0.00051
Mg1 -0.00032 -0.00167 -0.00061
Mg2 0.00081 -0.00095 -0.00049
Mg3 0.00046 0.00045 -0.00120
Mg4 -0.00119 0.00052 -0.00068
Mg5 0.00050 0.00039 0.00075
Mg6 -0.00011 0.00037 -0.00077
Mg7 -0.00183 0.00005 0.00239
Cl1 0.00109 -0.00029 0.00188
Cl2 -0.00009 -0.00230 -0.00071
Cl3 -0.00024 -0.00018 -0.00054
Cl4 0.00128 -0.00105 0.00090
Cl5 0.00015 0.00041 0.00102
Cl6 -0.05265 0.00150 0.00385
Cl7 0.00057 -0.00086 -0.00054
Cl8 -0.00064 0.00228 0.00063
Cl9 0.00074 -0.00007 -0.00030
Cl10 0.00046 0.00074 -0.00022
Cl11 -0.00069 -0.00029 0.00013
Cl12 -0.00014 -0.00018 -0.00019
Cl13 -0.00023 0.00003 0.00027
Cl14 -0.00123 0.00096 -0.00048
Cl15 -0.00053 0.00127 0.00002
Cl16 0.02000 -0.00045 0.00030
Cl17 0.00217 -0.00364 -0.00156
Cl18 -0.00150 -0.00024 -0.00064
Cl19 0.00047 0.00020 -0.00068
Cl20 -0.00029 0.00052 -0.00043
Cl21 -0.00015 -0.00021 0.00002
Cl22 0.00084 -0.00101 -0.00001
Cl23 0.00018 -0.00083 0.00015
Cl24 -0.00053 0.00080 0.00043
As1 -0.00002 -0.00006 -0.00077
As2 0.00080 0.00048 -0.00007
As3 0.00024 0.00002 0.00121
As4 0.00009 -0.00048 0.00260
As5 -0.00002 0.00045 -0.00120
As6 0.00128 -0.00076 -0.00124
Ba1 -0.00021 0.00062 0.00085
Ba2 0.00272 -0.00405 -0.00239
Ba3 0.00102 -0.00025 0.00185
Ba4 0.01395 0.00358 -0.01371
Ba5 0.00004 0.00054 0.00027
Ba6 0.00744 -0.00367 0.00865
Ba7 0.00621 0.00539 0.00314
Ba8 0.00044 0.00080 -0.00020
Ba9 0.00011 -0.00122 0.00100
Ba10 0.00002 0.00064 -0.00020
Ba11 -0.00077 -0.00051 -0.00124
Ba12 -0.00092 0.00142 -0.00080

Cl6 moved by -0.01500 0.00000 0.00000
Be1 -0.00073 0.00043 -0.00022
Be2 -0.00185 0.00016 -0.00040
Mg1 -0.00063 -0.00099 -0.00063
Mg2 0.00107 -0.00049 -0.00027
Mg3 -0.00034 0.00024 -0.00088
Mg4 -0.00013 -0.00002 -0.00098
Mg5 0.00111 0.00004 -0.00092
Mg6 -0.00048 0.00086 -0.00003
Mg7 -0.00239 0.00000 0.00253
Cl1 0.00019 -0.00174 0.00088
Cl2 -0.00018 -0.00229 -0.00077
Cl3 0.00039 0.00051 -0.00013
Cl4 -0.00094 0.00041 -0.00126
Cl5 0.00018 0.00072 0.00130
Cl6 0.05230 -0.00220 -0.00447
Cl7 0.00071 -0.00088 -0.00077
Cl8 0.00170 0.00152 0.00032
Cl9 -0.00071 0.00056 0.00088
Cl10 0.00019 0.00094 -0.00064
Cl11 0.00018 0.00020 -0.00035
Cl12 -0.00021 -0.00027 0.00003
Cl13 -0.00021 -0.00004 0.00043
Cl14 0.00118 0.00032 0.00015
Cl15 -0.00038 0.00108 0.00039
Cl16 -0.01965 0.00049 -0.00027
Cl17 -0.00189 0.00200 0.00258
Cl18 0.00172 -0.00023 0.00004
Cl19 -0.00068 -0.00117 -0.00008
Cl20 -0.00029 0.00072 -0.00020
Cl21 -0.00025 -0.00026 -0.00018
Cl22 -0.00112 0.00127 0.00108
Cl23 0.00026 -0.00085 0.00007
Cl24 -0.00052 -0.00143 -0.00004
As1 0.00122 -0.00117 0.00119
As2 0.00097 0.00041 -0.00010
As3 0.00024 -0.00010 -0.00049
As4 -0.00103 0.00028 -0.00048
As5 0.00014 0.00040 -0.00135
As6 0.00210 -0.00052 -0.00062
Ba1 0.00001 0.00138 0.00049
Ba2 -0.00537 0.00438 0.00093
Ba3 0.00101 -0.00027 0.00168
Ba4 -0.01283 -0.00298 0.01414
Ba5 0.00018 -0.00058 -0.00097
Ba6 -0.00773 0.00430 -0.00902
Ba7 -0.00522 -0.00555 -0.00220
Ba8 0.00033 0.00075 -0.00048
Ba9 0.00009 -0.00100 0.00014
Ba10 -0.00017 0.00017 0.00026
Ba11 -0.00083 -0.00090 0.00002
Ba12 -0.00072 0.00143 -0.00030

Cl6 moved by 0.00011 0.01500 -0.00001
Be1 0.00003 0.00090 0.00019
Be2 -0.00125 0.00100 -0.00066
Mg1 -0.00051 -0.00171 -0.00068
Mg2 0.00086 -0.00135 0.00039
Mg3 0.00080 0.00087 0.00125
Mg4 -0.00093 0.00021 -0.00085
Mg5 0.00047 -0.00022 -0.00204
Mg6 -0.00003 -0.00027 -0.00058
Mg7 -0.00153 -0.00007 0.00236
Cl1 0.00059 -0.00033 0.00059
Cl2 -0.00016 -0.00218 -0.00076
Cl3 0.00043 0.00204 0.00001
Cl4 -0.00052 0.00002 -0.00129
Cl5 0.00032 0.00097 0.00113
Cl6 0.00090 -0.04203 0.00280
Cl7 0.00059 -0.00075 -0.00047
Cl8 0.00035 0.00834 -0.00428
Cl9 0.00023 0.00112 -0.00034
Cl10 0.00037 0.00074 -0.00050
Cl11 -0.00003 -0.00018 -0.00084
Cl12 -0.00024 -0.00017 0.00029
Cl13 -0.00017 -0.00001 0.00050
Cl14 -0.00048 0.00838 -0.00260
Cl15 -0.00046 0.00131 0.00015
Cl16 0.00051 -0.00369 0.00005
Cl17 -0.00244 0.00164 0.00431
Cl18 0.00019 -0.00065 0.00435
Cl19 -0.00072 -0.00157 0.00020
Cl20 -0.00038 0.00097 -0.00035
Cl21 -0.00019 -0.00047 -0.00008
Cl22 -0.00140 0.00258 0.00133
Cl23 0.00023 -0.00105 0.00007
Cl24 -0.00071 0.00160 0.00061
As1 0.00056 -0.00046 -0.00056
As2 0.00095 0.00141 0.00001
As3 -0.00024 -0.00016 0.00204
As4 -0.00019 -0.00125 0.00044
As5 0.00005 0.00063 -0.00159
As6 0.00179 -0.00129 -0.00082
Ba1 0.00024 0.00228 0.00022
Ba2 -0.00478 0.00790 0.00087
Ba3 0.00104 -0.00059 0.00179
Ba4 0.00462 0.00478 -0.00451
Ba5 -0.00048 -0.00204 0.00087
Ba6 -0.00388 0.00641 -0.00473
Ba7 0.00686 0.00983 0.00360
Ba8 0.00038 0.00109 -0.00034
Ba9 -0.00011 -0.00182 -0.00033
Ba10 -0.00007 0.00014 0.00050
Ba11 -0.00055 -0.00460 -0.00106
Ba12 -0.00090 0.00171 -0.00067

Cl6 moved by -0.00011 -0.01500 0.00001
Be1 0.00019 0.00033 -0.00031
Be2 -0.00132 -0.00084 -0.00025
Mg1 -0.00044 -0.00096 -0.00056
Mg2 0.00102 -0.00010 -0.00116
Mg3 -0.00069 -0.00020 -0.00337
Mg4 -0.00039 0.00029 -0.00081
Mg5 0.00114 0.00066 0.00186
Mg6 -0.00057 0.00150 -0.00023
Mg7 -0.00268 0.00013 0.00256
Cl1 0.00069 -0.00168 0.00218
Cl2 -0.00011 -0.00242 -0.00072
Cl3 -0.00028 -0.00170 -0.00068
Cl4 0.00088 -0.00068 0.00094
Cl5 0.00001 0.00015 0.00118
Cl6 -0.00201 0.04133 -0.00299
Cl7 0.00069 -0.00100 -0.00084
Cl8 0.00071 -0.00477 0.00539
Cl9 -0.00020 -0.00065 0.00091
Cl10 0.00028 0.00094 -0.00037
Cl11 -0.00050 0.00009 0.00062
Cl12 -0.00011 -0.00028 -0.00046
Cl13 -0.00026 0.00000 0.00020
Cl14 0.00043 -0.00684 0.00217
Cl15 -0.00045 0.00104 0.00025
Cl16 -0.00045 0.00373 0.00000
Cl17 0.00268 -0.00327 -0.00326
Cl18 0.00005 0.00019 -0.00502
Cl19 0.00051 0.00061 -0.00097
Cl20 -0.00020 0.00026 -0.00028
Cl21 -0.00020 0.00000 -0.00009
Cl22 0.00114 -0.00235 -0.00028
Cl23 0.00022 -0.00063 0.00014
Cl24 -0.00035 -0.00225 -0.00021
As1 0.00062 -0.00074 0.00095
As2 0.00083 -0.00052 -0.00017
As3 0.00071 0.00007 -0.00131
As4 -0.00075 0.00105 0.00166
As5 0.00007 0.00022 -0.00095
As6 0.00159 0.00000 -0.00104
Ba1 -0.00045 -0.00028 0.00113
Ba2 0.00237 -0.00781 -0.00246
Ba3 0.00099 0.00007 0.00175
Ba4 -0.00302 -0.00397 0.00431
Ba5 0.00069 0.00201 -0.00155
Ba6 0.00371 -0.00596 0.00459
Ba7 -0.00564 -0.00982 -0.00255
Ba8 0.00039 0.00046 -0.00033
Ba9 0.00032 -0.00041 0.00148
Ba10 -0.00008 0.00067 -0.00043
Ba11 -0.00103 0.00319 -0.00018
Ba12 -0.00074 0.00114 -0.00043

Cl6 moved by 0.00086 0.00013 0.01498
Be1 0.00135 0.00031 -0.00101
Be2 -0.00096 -0.00121 -0.00067
Mg1 -0.00053 -0.00075 -0.00165
Mg2 0.00117 -0.00041 0.00020
Mg3 0.00000 0.00164 -0.00066
Mg4 -0.00086 0.00124 -0.00190
Mg5 0.00073 -0.00024 -0.00042
Mg6 -0.00032 0.00045 0.00028
Mg7 -0.00218 -0.00057 0.00161
Cl1 0.00013 -0.00189 -0.00004
Cl2 0.00001 -0.00209 0.00016
Cl3 0.00034 0.00069 -0.00095
Cl4 0.00152 -0.00174 0.00214
Cl5 0.00030 0.00055 0.00189
Cl6 0.00158 0.00225 -0.05140
Cl7 0.00068 -0.00066 0.00048
Cl8 0.00066 -0.00129 -0.00043
Cl9 0.00074 -0.00053 -0.00168
Cl10 0.00031 0.00066 0.00116
Cl11 -0.00065 -0.00097 0.00115
Cl12 -0.00011 0.00004 0.00165
Cl13 -0.00027 0.00010 0.00156
Cl14 -0.00023 -0.00234 -0.00195
Cl15 -0.00033 0.00113 0.00133
Cl16 0.00040 -0.00001 -0.00469
Cl17 -0.00175 0.00197 0.00106
Cl18 -0.00009 0.00429 0.00900
Cl19 0.00028 0.00023 -0.00002
Cl20 -0.00040 0.00058 0.00046
Cl21 -0.00034 -0.00023 0.00132
Cl22 -0.00076 0.00105 0.00021
Cl23 0.00026 -0.00086 0.00146
Cl24 -0.00046 0.00022 -0.00084
As1 0.00071 -0.00168 0.00160
As2 0.00083 0.00051 -0.00024
As3 0.00028 0.00058 0.00070
As4 0.00035 -0.00069 0.00537
As5 0.00010 -0.00013 -0.00103
As6 0.00109 0.00028 0.00023
Ba1 0.00062 0.00124 -0.00278
Ba2 -0.00209 0.00082 0.00472
Ba3 0.00097 -0.00045 -0.00024
Ba4 -0.01284 -0.00353 0.01904
Ba5 0.00027 0.00085 -0.00023
Ba6 0.00687 -0.00307 0.01263
Ba7 0.00489 0.00419 0.00804
Ba8 0.00033 0.00085 -0.00287
Ba9 -0.00063 -0.00289 -0.00100
Ba10 -0.00002 0.00079 -0.00244
Ba11 -0.00108 -0.00039 0.00254
Ba12 -0.00089 0.00113 -0.00281

Cl6 moved by -0.00086 -0.00013 -0.01498
Be1 -0.00111 0.00092 0.00087
Be2 -0.00162 0.00135 -0.00024
Mg1 -0.00042 -0.00191 0.00040
Mg2 0.00070 -0.00103 -0.00096
Mg3 0.00012 -0.00094 -0.00141
Mg4 -0.00046 -0.00072 0.00024
Mg5 0.00088 0.00067 0.00025
Mg6 -0.00027 0.00078 -0.00106
Mg7 -0.00204 0.00062 0.00331
Cl1 0.00114 -0.00014 0.00279
Cl2 -0.00028 -0.00250 -0.00164
Cl3 -0.00019 -0.00034 0.00030
Cl4 -0.00119 0.00111 -0.00253
Cl5 0.00003 0.00057 0.00043
Cl6 -0.00079 -0.00293 0.05135
Cl7 0.00060 -0.00108 -0.00180
Cl8 0.00039 0.00505 0.00138
Cl9 -0.00072 0.00102 0.00227
Cl10 0.00034 0.00101 -0.00201
Cl11 0.00013 0.00089 -0.00138
Cl12 -0.00025 -0.00050 -0.00182
Cl13 -0.00017 -0.00011 -0.00086
Cl14 0.00018 0.00365 0.00163
Cl15 -0.00058 0.00122 -0.00093
Cl16 -0.00038 0.00004 0.00474
Cl17 0.00201 -0.00362 -0.00008
Cl18 0.00032 -0.00493 -0.00992
Cl19 -0.00049 -0.00121 -0.00073
Cl20 -0.00018 0.00066 -0.00108
Cl21 -0.00006 -0.00025 -0.00148
Cl22 0.00047 -0.00078 0.00088
Cl23 0.00018 -0.00082 -0.00125
Cl24 -0.00059 -0.00086 0.00123
As1 0.00048 0.00045 -0.00120
As2 0.00095 0.00039 0.00007
As3 0.00020 -0.00066 0.00000
As4 -0.00125 0.00047 -0.00316
As5 0.00002 0.00097 -0.00152
As6 0.00229 -0.00155 -0.00209
Ba1 -0.00084 0.00076 0.00412
Ba2 -0.00067 -0.00031 -0.00610
Ba3 0.00106 -0.00006 0.00378
Ba4 0.01372 0.00406 -0.01863
Ba5 -0.00005 -0.00090 -0.00049
Ba6 -0.00751 0.00389 -0.01323
Ba7 -0.00400 -0.00449 -0.00723
Ba8 0.00045 0.00071 0.00220
Ba9 0.00085 0.00068 0.00212
Ba10 -0.00013 0.00002 0.00250
Ba11 -0.00052 -0.00103 -0.00376
Ba12 -0.00076 0.00171 0.00172

Cl7 moved by 0.01500 0.00000 0.00000
Be1 0.00137 0.00001 -0.00009
Be2 -0.00023 0.00061 -0.00104
Mg1 0.00015 0.00007 -0.00088
Mg2 0.00003 -0.00008 -0.00018
Mg3 0.00050 0.00037 -0.00099
Mg4 -0.00103 0.00019 -0.00047
Mg5 -0.00019 -0.00016 -0.00010
Mg6 0.00043 0.00034 -0.00013
Mg7 0.00736 0.00464 0.01862
Cl1 0.00085 -0.00116 0.00141
Cl2 0.01798 -0.00288 -0.00060
Cl3 0.00006 0.00015 -0.00015
Cl4 0.00079 0.00012 -0.00075
Cl5 0.00052 0.00017 0.00136
Cl6 -0.00026 -0.00034 -0.00006
Cl7 -0.04183 0.00136 -0.00776
Cl8 0.00038 0.00174 0.00053
Cl9 0.00009 0.00028 0.00030
Cl10 0.00019 0.00029 -0.00060
Cl11 -0.00045 0.00005 -0.00016
Cl12 -0.00039 -0.00007 -0.00001
Cl13 0.00027 0.00043 0.00062
Cl14 -0.00010 0.00073 -0.00015
Cl15 0.00073 -0.00409 -0.00054
Cl16 0.00011 -0.00003 0.00008
Cl17 0.00038 -0.00073 0.00055
Cl18 0.00013 -0.00020 -0.00022
Cl19 -0.00013 -0.00041 -0.00026
Cl20 -0.00085 0.00071 0.00060
Cl21 0.00039 -0.00023 0.00056
Cl22 -0.00011 0.00009 0.00069
Cl23 -0.00116 -0.00130 0.00021
Cl24 -0.00059 -0.00020 0.00014
As1 0.00050 -0.00024 0.00011
As2 0.00171 -0.00022 0.00180
As3 -0.00016 -0.00085 -0.00260
As4 -0.00095 -0.00008 0.00110
As5 -0.00001 0.00081 -0.00209
As6 0.00199 0.00170 0.00079
Ba1 -0.00016 0.00082 0.00022
Ba2 -0.00141 0.00032 -0.00086
Ba3 0.00167 -0.00045 0.00145
Ba4 0.00071 0.00033 -0.00051
Ba5 -0.00005 0.00022 -0.00064
Ba6 0.00004 0.00009 0.00003
Ba7 0.00043 -0.00028 0.00063
Ba8 0.00043 0.00111 0.00023
Ba9 0.00020 -0.00116 0.00026
Ba10 0.00526 0.00283 -0.00683
Ba11 -0.00087 -0.00072 -0.00125
Ba12 0.00527 -0.00475 -0.00238

Cl7 moved by -0.01500 0.00000 0.00000
Be1 -0.00114 0.00122 -0.00005
Be2 -0.00235 -0.00048 0.00013
Mg1 -0.00111 -0.00272 -0.00037
Mg2 0.00185 -0.00137 -0.00059
Mg3 -0.00039 0.00031 -0.00110
Mg4 -0.00029 0.00032 -0.00118
Mg5 0.00182 0.00060 -0.00006
Mg6 -0.00103 0.00089 -0.00067
Mg7 -0.01151 -0.00470 -0.01409
Cl1 0.00043 -0.00086 0.00136
Cl2 -0.01812 -0.00169 -0.00081
Cl3 0.00009 0.00019 -0.00051
Cl4 -0.00045 -0.00077 0.00039
Cl5 -0.00019 0.00096 0.00096
Cl6 -0.00012 -0.00024 -0.00015
Cl7 0.04271 -0.00274 0.00653
Cl8 0.00067 0.00202 0.00045
Cl9 -0.00007 0.00020 0.00028
Cl10 0.00045 0.00137 -0.00027
Cl11 -0.00006 -0.00013 -0.00007
Cl12 0.00003 -0.00039 -0.00016
Cl13 -0.00070 -0.00044 0.00008
Cl14 0.00005 0.00060 -0.00020
Cl15 -0.00162 0.00648 0.00094
Cl16 -0.00003 0.00006 -0.00003
Cl17 -0.00010 -0.00094 0.00044
Cl18 0.00011 -0.00029 -0.00043
Cl19 -0.00008 -0.00056 -0.00050
Cl20 0.00026 0.00053 -0.00123
Cl21 -0.00078 -0.00025 -0.00072
Cl22 -0.00017 0.00017 0.00039
Cl23 0.00159 -0.00034 -0.00001
Cl24 -0.00047 -0.00045 0.00025
As1 0.00068 -0.00099 0.00029
As2 0.00008 0.00112 -0.00197
As3 0.00061 0.00078 0.00334
As4 0.00002 -0.00012 0.00103
As5 0.00012 0.00002 -0.00045
As6 0.00140 -0.00299 -0.00266
Ba1 -0.00005 0.00118 0.00112
Ba2 -0.00140 0.00028 -0.00050
Ba3 0.00043 0.00001 0.00213
Ba4 0.00088 0.00044 0.00028
Ba5 0.00026 -0.00027 -0.00008
Ba6 -0.00011 0.00035 -0.00002
Ba7 0.00032 -0.00020 0.00013
Ba8 0.00034 0.00045 -0.00090
Ba9 0.00001 -0.00106 0.00087
Ba10 -0.00553 -0.00210 0.00716
Ba11 -0.00072 -0.00069 0.00002
Ba12 -0.00663 0.00722 0.00120

Cl7 moved by 0.00011 0.01500 -0.00001
Be1 0.00117 -0.00132 -0.00005
Be2 -0.00019 -0.00060 -0.00135
Mg1 0.00089 -0.00378 0.00306
Mg2 0.00015 -0.00097 -0.00043
Mg3 0.00065 -0.00047 -0.00091
Mg4 -0.00081 -0.00107 -0.00098
Mg5 0.00134 0.00169 -0.00048
Mg6 -0.00050 0.00208 -0.00036
Mg7 0.00246 0.00841 0.01499
Cl1 0.00080 -0.00068 0.00101
Cl2 0.00102 -0.00550 -0.00095
Cl3 0.00012 0.00021 -0.00005
Cl4 0.00035 -0.00041 -0.00045
Cl5 0.00051 0.00002 0.00168
Cl6 -0.00018 -0.00017 0.00010
Cl7 0.00217 -0.04151 -0.01462
Cl8 0.00049 0.00213 0.00044
Cl9 0.00002 0.00004 0.00047
Cl10 0.00043 0.00215 -0.00059
Cl11 -0.00032 -0.00036 -0.00034
Cl12 -0.00028 0.00105 0.00016
Cl13 0.00026 0.00148 0.00112
Cl14 0.00000 0.00046 0.00000
Cl15 -0.00622 0.01365 0.00029
Cl16 0.00002 0.00015 0.00021
Cl17 -0.00004 -0.00120 0.00099
Cl18 0.00020 0.00001 -0.00026
Cl19 -0.00025 -0.00017 -0.00032
Cl20 -0.00063 0.00067 0.00180
Cl21 -0.00061 0.00017 -0.00081
Cl22 -0.00020 0.00015 0.00071
Cl23 0.00014 0.00680 -0.00429
Cl24 -0.00050 -0.00073 0.00034
As1 0.00074 0.00135 -0.00031
As2 0.00040 -0.00007 -0.00135
As3 -0.00063 -0.00066 0.00309
As4 -0.00133 0.00130 0.00137
As5 0.00072 0.00204 -0.00325
As6 0.00169 0.00230 0.00278
Ba1 0.00048 -0.00028 0.00168
Ba2 -0.00139 -0.00004 -0.00086
Ba3 0.00065 0.00011 0.00088
Ba4 0.00068 -0.00033 -0.00093
Ba5 -0.00007 0.00072 -0.00104
Ba6 -0.00004 0.00013 -0.00007
Ba7 0.00026 -0.00012 -0.00031
Ba8 -0.00013 -0.00283 -0.00019
Ba9 0.00021 -0.00170 -0.00026
Ba10 0.00239 0.00460 -0.00323
Ba11 -0.00073 -0.00038 -0.00054
Ba12 -0.00633 0.01153 0.00245

Cl7 moved by -0.00011 -0.01500 0.00001
Be1 -0.00094 0.00254 -0.00008
Be2 -0.00239 0.00072 0.00044
Mg1 -0.00183 0.00111 -0.00428
Mg2 0.00172 -0.00046 -0.00033
Mg3 -0.00053 0.00116 -0.00118
Mg4 -0.00051 0.00158 -0.00068
Mg5 0.00028 -0.00126 0.00032
Mg6 -0.00008 -0.00083 -0.00044
Mg7 -0.00668 -0.00818 -0.01017
Cl1 0.00048 -0.00134 0.00175
Cl2 -0.00127 0.00088 -0.00055
Cl3 0.00003 0.00013 -0.00061
Cl4 0.00001 -0.00022 0.00008
Cl5 -0.00017 0.00109 0.00064
Cl6 -0.00020 -0.00041 -0.00032
Cl7 -0.00132 0.03963 0.01321
Cl8 0.00056 0.00163 0.00054
Cl9 0.00000 0.00044 0.00011
Cl10 0.00022 -0.00047 -0.00028
Cl11 -0.00021 0.00028 0.00011
Cl12 -0.00007 -0.00151 -0.00032
Cl13 -0.00068 -0.00147 -0.00040
Cl14 -0.00005 0.00087 -0.00034
Cl15 0.00510 -0.01091 0.00015
Cl16 0.00006 -0.00011 -0.00017
Cl17 0.00033 -0.00047 0.00000
Cl18 0.00003 -0.00050 -0.00038
Cl19 0.00004 -0.00080 -0.00044
Cl20 0.00005 0.00056 -0.00240
Cl21 0.00022 -0.00062 0.00066
Cl22 -0.00008 0.00011 0.00036
Cl23 0.00032 -0.00868 0.00465
Cl24 -0.00055 0.00008 0.00005
As1 0.00045 -0.00256 0.00071
As2 0.00138 0.00095 0.00119
As3 0.00109 0.00061 -0.00234
As4 0.00040 -0.00149 0.00075
As5 -0.00059 -0.00118 0.00068
As6 0.00168 -0.00359 -0.00467
Ba1 -0.00069 0.00226 -0.00035
Ba2 -0.00142 0.00064 -0.00050
Ba3 0.00151 -0.00041 0.00274
Ba4 0.00090 0.00110 0.00071
Ba5 0.00028 -0.00075 0.00034
Ba6 -0.00002 0.00030 0.00009
Ba7 0.00050 -0.00036 0.00108
Ba8 0.00090 0.00436 -0.00048
Ba9 0.00000 -0.00051 0.00139
Ba10 -0.00256 -0.00376 0.00335
Ba11 -0.00086 -0.00103 -0.00068
Ba12 0.00517 -0.00916 -0.00370

Cl7 moved by 0.00086 0.00013 0.01498
Be1 0.00087 -0.00025 -0.00017
Be2 -0.00212 -0.00168 -0.00049
Mg1 -0.00095 0.00098 0.00222
Mg2 0.00026 0.00056 -0.00058
Mg3 -0.00036 0.00015 -0.00165
Mg4 -0.00060 0.00069 0.00093
Mg5 0.00233 -0.00006 0.00010
Mg6 -0.00003 0.00208 -0.00132
Mg7 0.01390 0.01234 0.04783
Cl1 0.00085 -0.00131 0.00225
Cl2 0.00241 -0.00288 -0.00457
Cl3 -0.00002 0.00030 0.00112
Cl4 -0.00084 -0.00156 0.00211
Cl5 -0.00020 0.00147 0.00207
Cl6 -0.00008 -0.00011 0.00103
Cl7 -0.00791 -0.01431 -0.07354
Cl8 0.00046 0.00179 0.00140
Cl9 0.00009 0.00020 0.00184
Cl10 0.00060 0.00071 -0.00218
Cl11 0.00000 -0.00077 0.00141
Cl12 -0.00050 0.00014 -0.00035
Cl13 0.00036 0.00074 0.00028
Cl14 -0.00002 0.00057 0.00138
Cl15 -0.00138 0.00302 -0.00309
Cl16 -0.00008 0.00022 0.00116
Cl17 -0.00050 -0.00045 0.00173
Cl18 0.00022 -0.00032 0.00058
Cl19 -0.00019 -0.00053 0.00055
Cl20 -0.00029 0.00303 0.00402
Cl21 -0.00085 -0.00122 -0.00166
Cl22 -0.00004 0.00018 0.00183
Cl23 0.00042 -0.00698 0.00019
Cl24 -0.00068 -0.00059 0.00121
As1 0.00062 -0.00012 -0.00083
As2 0.00248 -0.00129 0.00228
As3 -0.00283 0.00290 0.00709
As4 -0.00053 0.00082 0.00131
As5 -0.00046 -0.00100 -0.00197
As6 0.00250 0.00233 -0.00026
Ba1 -0.00050 0.00203 -0.00013
Ba2 -0.00141 0.00007 -0.00288
Ba3 -0.00039 -0.00397 0.00470
Ba4 0.00085 0.00002 -0.00157
Ba5 -0.00028 0.00005 -0.00390
Ba6 -0.00006 0.00058 -0.00284
Ba7 -0.00002 -0.00037 -0.00254
Ba8 0.00082 0.00080 0.00314
Ba9 0.00055 -0.00254 -0.00122
Ba10 -0.00313 -0.00022 0.00771
Ba11 -0.00076 -0.00056 -0.00352
Ba12 -0.00258 0.00432 0.00780

Cl7 moved by -0.00086 -0.00013 -0.01498
Be1 -0.00063 0.00147 0.00004
Be2 -0.00045 0.00182 -0.00042
Mg1 -0.00001 -0.00365 -0.00350
Mg2 0.00162 -0.00201 -0.00020
Mg3 0.00047 0.00053 -0.00045
Mg4 -0.00072 -0.00018 -0.00259
Mg5 -0.00073 0.00050 -0.00028
Mg6 -0.00056 -0.00085 0.00051
Mg7 -0.01972 -0.01343 -0.04635
Cl1 0.00043 -0.00071 0.00052
Cl2 -0.00271 -0.00172 0.00302
Cl3 0.00017 0.00005 -0.00178
Cl4 0.00117 0.00089 -0.00244
Cl5 0.00053 -0.00034 0.00024
Cl6 -0.00030 -0.00048 -0.00124
Cl7 0.01113 0.01392 0.07525
Cl8 0.00060 0.00198 -0.00041
Cl9 -0.00006 0.00029 -0.00125
Cl10 0.00005 0.00098 0.00131
Cl11 -0.00052 0.00068 -0.00163
Cl12 0.00015 -0.00059 0.00017
Cl13 -0.00080 -0.00075 0.00041
Cl14 -0.00003 0.00075 -0.00172
Cl15 0.00049 -0.00075 0.00347
Cl16 0.00015 -0.00018 -0.00111
Cl17 0.00080 -0.00122 -0.00074
Cl18 0.00002 -0.00018 -0.00123
Cl19 -0.00002 -0.00044 -0.00131
Cl20 -0.00029 -0.00173 -0.00454
Cl21 0.00044 0.00075 0.00148
Cl22 -0.00024 0.00008 -0.00076
Cl23 0.00001 0.00526 -0.00001
Cl24 -0.00038 -0.00006 -0.00081
As1 0.00057 -0.00109 0.00124
As2 -0.00073 0.00220 -0.00247
As3 0.00336 -0.00304 -0.00647
As4 -0.00040 -0.00102 0.00082
As5 0.00059 0.00186 -0.00057
As6 0.00087 -0.00362 -0.00158
Ba1 0.00029 -0.00002 0.00149
Ba2 -0.00140 0.00052 0.00152
Ba3 0.00243 0.00351 -0.00109
Ba4 0.00074 0.00076 0.00133
Ba5 0.00049 -0.00009 0.00318
Ba6 -0.00001 -0.00013 0.00285
Ba7 0.00079 -0.00011 0.00331
Ba8 -0.00005 0.00076 -0.00381
Ba9 -0.00033 0.00031 0.00236
Ba10 0.00261 0.00088 -0.00713
Ba11 -0.00083 -0.00085 0.00229
Ba12 0.00094 -0.00150 -0.00888

Cl8 moved by 0.01500 0.00000 0.00000
Be1 0.00152 0.00122 -0.00068
Be2 -0.00007 -0.00069 -0.00048
Mg1 0.00032 -0.00142 -0.00045
Mg2 -0.00065 -0.00136 0.00115
Mg3 0.00903 0.00491 0.01639
Mg4 -0.00181 0.00003 -0.00103
Mg5 0.00033 0.00001 0.00006
Mg6 0.00024 0.00143 -0.00074
Mg7 -0.00150 -0.00019 0.00256
Cl1 0.02158 -0.00142 0.00022
Cl2 -0.00004 -0.00235 -0.00077
Cl3 -0.00068 0.00016 0.00047
Cl4 0.00016 -0.00022 -0.00013
Cl5 0.00016 0.00051 0.00121
Cl6 -0.00136 -0.00048 0.00011
Cl7 0.00049 -0.00091 -0.00072
Cl8 -0.04121 -0.00595 -0.00614
Cl9 0.00045 0.00068 0.00059
Cl10 0.00060 0.00085 -0.00038
Cl11 -0.00025 0.00004 -0.00007
Cl12 -0.00024 -0.00020 -0.00019
Cl13 -0.00016 0.00000 0.00025
Cl14 -0.00025 0.00090 -0.00001
Cl15 -0.00064 0.00128 0.00007
Cl16 0.00064 0.00025 0.00059
Cl17 0.00020 -0.00123 0.00048
Cl18 -0.00027 -0.00004 -0.00062
Cl19 0.00066 0.00001 -0.00119
Cl20 -0.00030 0.00059 -0.00023
Cl21 -0.00013 -0.00027 -0.00012
Cl22 0.00041 -0.00046 0.00072
Cl23 0.00015 -0.00088 0.00007
Cl24 0.00147 -0.00347 0.00008
As1 0.00100 -0.00145 -0.00270
As2 0.00054 0.00155 -0.00126
As3 0.00001 0.00055 0.00035
As4 -0.00081 0.00250 0.00333
As5 0.00095 0.00034 0.00058
As6 0.00103 -0.00042 -0.00094
Ba1 -0.00003 0.00081 0.00094
Ba2 0.00581 0.00400 -0.01046
Ba3 0.00103 -0.00021 0.00139
Ba4 0.00222 0.00076 -0.00061
Ba5 0.00020 0.00000 -0.00056
Ba6 -0.00009 -0.00013 -0.00036
Ba7 0.00044 -0.00009 0.00077
Ba8 0.00055 0.00085 0.00008
Ba9 -0.00004 -0.00077 0.00052
Ba10 -0.00009 0.00041 0.00003
Ba11 -0.00069 -0.00138 -0.00137
Ba12 -0.00090 0.00134 -0.00077

Cl8 moved by -0.01500 0.00000 0.00000
Be1 -0.00129 0.00002 0.00055
Be2 -0.00251 0.00083 -0.00043
Mg1 -0.00126 -0.00125 -0.00079
Mg2 0.00253 -0.00007 -0.00196
Mg3 -0.00902 -0.00414 -0.01816
Mg4 0.00048 0.00047 -0.00063
Mg5 0.00128 0.00041 -0.00024
Mg6 -0.00082 -0.00021 -0.00005
Mg7 -0.00272 0.00024 0.00236
Cl1 -0.02078 -0.00061 0.00262
Cl2 -0.00023 -0.00224 -0.00071
Cl3 0.00083 0.00018 -0.00112
Cl4 0.00019 -0.00043 -0.00023
Cl5 0.00017 0.00061 0.00111
Cl6 0.00098 -0.00014 -0.00031
Cl7 0.00078 -0.00084 -0.00059
Cl8 0.04284 0.00955 0.00710
Cl9 -0.00044 -0.00020 -0.00001
Cl10 0.00005 0.00083 -0.00049
Cl11 -0.00027 -0.00012 -0.00016
Cl12 -0.00012 -0.00025 0.00001
Cl13 -0.00027 -0.00001 0.00044
Cl14 0.00020 0.00042 -0.00034
Cl15 -0.00027 0.00107 0.00033
Cl16 -0.00056 -0.00021 -0.00054
Cl17 0.00009 -0.00044 0.00051
Cl18 0.00050 -0.00045 -0.00004
Cl19 -0.00086 -0.00098 0.00042
Cl20 -0.00028 0.00065 -0.00040
Cl21 -0.00026 -0.00021 -0.00005
Cl22 -0.00069 0.00071 0.00035
Cl23 0.00029 -0.00080 0.00015
Cl24 -0.00252 0.00276 0.00031
As1 0.00021 0.00022 0.00310
As2 0.00124 -0.00064 0.00110
As3 0.00047 -0.00063 0.00037
As4 -0.00013 -0.00270 -0.00120
As5 -0.00084 0.00051 -0.00311
As6 0.00234 -0.00086 -0.00091
Ba1 -0.00018 0.00118 0.00041
Ba2 -0.00847 -0.00328 0.00874
Ba3 0.00100 -0.00031 0.00215
Ba4 -0.00076 0.00014 0.00041
Ba5 0.00001 -0.00004 -0.00013
Ba6 0.00002 0.00057 0.00038
Ba7 0.00032 -0.00038 -0.00001
Ba8 0.00022 0.00071 -0.00075
Ba9 0.00025 -0.00144 0.00063
Ba10 -0.00006 0.00040 0.00004
Ba11 -0.00096 -0.00010 0.00011
Ba12 -0.00075 0.00150 -0.00033

Cl8 moved by 0.00011 0.01500 -0.00001
Be1 0.00177 0.00026 -0.00137
Be2 0.00017 -0.00174 -0.00047
Mg1 -0.00060 0.00005 -0.00046
Mg2 0.00056 0.00040 0.00077
Mg3 0.00421 0.00767 0.01090
Mg4 -0.00059 0.00182 -0.00137
Mg5 0.00035 -0.00132 -0.00034
Mg6 0.00093 -0.00109 0.00234
Mg7 -0.00107 -0.00118 0.00272
Cl1 0.00218 -0.00394 0.00101
Cl2 -0.00004 -0.00206 -0.00089
Cl3 -0.00024 0.00025 0.00230
Cl4 0.00004 -0.00002 -0.00014
Cl5 0.00012 0.00056 0.00131
Cl6 0.00018 0.00634 -0.00342
Cl7 0.00050 -0.00062 -0.00075
Cl8 -0.00744 -0.02603 -0.00915
Cl9 0.00052 0.00164 0.00098
Cl10 0.00025 0.00047 0.00009
Cl11 -0.00017 0.00023 -0.00011
Cl12 -0.00020 -0.00041 0.00001
Cl13 -0.00019 -0.00018 0.00048
Cl14 -0.00027 0.00199 0.00003
Cl15 -0.00032 0.00085 0.00026
Cl16 -0.00021 0.00031 -0.00052
Cl17 0.00017 0.00077 0.00024
Cl18 0.00001 -0.00051 -0.00065
Cl19 0.00016 -0.00051 -0.00081
Cl20 -0.00024 0.00066 -0.00006
Cl21 -0.00021 -0.00013 0.00006
Cl22 0.00034 -0.00057 0.00105
Cl23 0.00021 -0.00072 0.00025
Cl24 -0.00412 0.00500 -0.00065
As1 -0.00027 -0.00169 0.00206
As2 0.00089 0.00323 -0.00310
As3 0.00015 0.00211 -0.00009
As4 -0.00014 0.00321 0.00573
As5 -0.00045 -0.00054 -0.00259
As6 0.00074 0.00103 -0.00047
Ba1 -0.00011 0.00089 0.00072
Ba2 0.00230 0.00484 -0.00515
Ba3 0.00101 0.00001 0.00185
Ba4 0.00074 0.00342 0.00087
Ba5 0.00024 -0.00063 -0.00104
Ba6 0.00054 -0.00100 0.00102
Ba7 -0.00024 -0.00323 0.00055
Ba8 0.00032 0.00091 -0.00084
Ba9 -0.00010 -0.00033 -0.00001
Ba10 -0.00006 0.00009 -0.00007
Ba11 -0.00140 -0.00129 -0.00190
Ba12 -0.00089 0.00072 -0.00118

Cl8 moved by -0.00011 -0.01500 0.00001
Be1 -0.00154 0.00098 0.00124
Be2 -0.00275 0.00189 -0.00043
Mg1 -0.00036 -0.00273 -0.00079
Mg2 0.00133 -0.00186 -0.00153
Mg3 -0.00412 -0.00716 -0.01295
Mg4 -0.00073 -0.00130 -0.00030
Mg5 0.00127 0.00176 0.00016
Mg6 -0.00153 0.00232 -0.00316
Mg7 -0.00316 0.00124 0.00220
Cl1 -0.00087 0.00195 0.00174
Cl2 -0.00023 -0.00254 -0.00059
Cl3 0.00039 0.00010 -0.00299
Cl4 0.00031 -0.00063 -0.00022
Cl5 0.00022 0.00056 0.00101
Cl6 -0.00056 -0.00675 0.00310
Cl7 0.00078 -0.00113 -0.00056
Cl8 0.00868 0.02985 0.01023
Cl9 -0.00050 -0.00117 -0.00041
Cl10 0.00040 0.00120 -0.00096
Cl11 -0.00035 -0.00031 -0.00013
Cl12 -0.00016 -0.00004 -0.00019
Cl13 -0.00024 0.00017 0.00022
Cl14 0.00023 -0.00067 -0.00039
Cl15 -0.00060 0.00151 0.00015
Cl16 0.00028 -0.00029 0.00056
Cl17 0.00013 -0.00244 0.00075
Cl18 0.00023 0.00001 0.00000
Cl19 -0.00038 -0.00047 0.00006
Cl20 -0.00033 0.00058 -0.00057
Cl21 -0.00018 -0.00035 -0.00022
Cl22 -0.00062 0.00085 0.00001
Cl23 0.00023 -0.00096 -0.00003
Cl24 0.00320 -0.00578 0.00105
As1 0.00147 0.00045 -0.00169
As2 0.00088 -0.00236 0.00299
As3 0.00033 -0.00219 0.00080
As4 -0.00077 -0.00341 -0.00357
As5 0.00057 0.00140 0.00003
As6 0.00264 -0.00233 -0.00139
Ba1 -0.00011 0.00111 0.00062
Ba2 -0.00508 -0.00430 0.00372
Ba3 0.00102 -0.00053 0.00169
Ba4 0.00062 -0.00232 -0.00099
Ba5 -0.00003 0.00059 0.00035
Ba6 -0.00060 0.00146 -0.00099
Ba7 0.00100 0.00277 0.00021
Ba8 0.00046 0.00065 0.00016
Ba9 0.00031 -0.00189 0.00115
Ba10 -0.00009 0.00072 0.00013
Ba11 -0.00032 -0.00030 0.00062
Ba12 -0.00075 0.00212 0.00008

Cl8 moved by 0.00086 0.00013 0.01498
Be1 -0.00005 -0.00086 -0.00050
Be2 -0.00026 -0.00087 -0.00066
Mg1 -0.00019 -0.00023 -0.00178
Mg2 0.00173 -0.00027 0.00269
Mg3 0.01826 0.01332 0.05100
Mg4 0.00064 -0.00043 -0.00094
Mg5 0.00110 0.00087 0.00165
Mg6 -0.00092 0.00204 0.00210
Mg7 -0.00278 -0.00008 0.00158
Cl1 0.00148 -0.00090 -0.00411
Cl2 0.00002 -0.00230 0.00018
Cl3 0.00009 0.00312 0.00521
Cl4 0.00006 -0.00037 0.00066
Cl5 0.00024 0.00070 0.00241
Cl6 -0.00009 -0.00506 -0.00098
Cl7 0.00067 -0.00092 0.00024
Cl8 -0.00958 -0.00914 -0.08144
Cl9 0.00052 0.00094 0.00004
Cl10 -0.00035 0.00127 0.00079
Cl11 -0.00017 -0.00010 0.00070
Cl12 -0.00020 -0.00032 0.00146
Cl13 -0.00015 -0.00005 0.00187
Cl14 -0.00035 0.00113 -0.00061
Cl15 -0.00039 0.00102 0.00131
Cl16 -0.00074 -0.00119 -0.00182
Cl17 0.00023 -0.00077 -0.00125
Cl18 0.00055 -0.00117 0.00126
Cl19 -0.00119 -0.00173 0.00192
Cl20 -0.00041 0.00078 0.00121
Cl21 -0.00035 -0.00010 0.00104
Cl22 -0.00062 0.00128 0.00119
Cl23 0.00030 -0.00069 0.00123
Cl24 -0.00064 0.00051 -0.00252
As1 -0.00257 0.00160 0.00546
As2 0.00027 -0.00218 -0.00057
As3 0.00038 0.00088 -0.00058
As4 0.00008 0.00355 0.00238
As5 0.00172 -0.00028 0.00132
As6 0.00148 0.00002 -0.00058
Ba1 -0.00014 0.00143 -0.00214
Ba2 -0.00622 -0.00110 0.00927
Ba3 0.00099 -0.00011 -0.00117
Ba4 0.00042 0.00085 0.00741
Ba5 0.00067 -0.00164 -0.00201
Ba6 -0.00038 0.00136 -0.00046
Ba7 0.00077 -0.00022 0.00403
Ba8 0.00005 0.00053 -0.00318
Ba9 -0.00035 -0.00109 -0.00301
Ba10 -0.00012 0.00020 -0.00215
Ba11 -0.00276 -0.00431 0.00293
Ba12 -0.00077 0.00109 -0.00208

Cl8 moved by -0.00086 -0.00013 -0.01498
Be1 0.00026 0.00209 0.00038
Be2 -0.00232 0.00102 -0.00025
Mg1 -0.00076 -0.00243 0.00054
Mg2 0.00014 -0.00117 -0.00341
Mg3 -0.01657 -0.01152 -0.04938
Mg4 -0.00195 0.00093 -0.00070
Mg5 0.00051 -0.00043 -0.00182
Mg6 0.00033 -0.00082 -0.00286
Mg7 -0.00144 0.00013 0.00335
Cl1 -0.00010 -0.00112 0.00687
Cl2 -0.00029 -0.00230 -0.00167
Cl3 0.00006 -0.00286 -0.00602
Cl4 0.00029 -0.00027 -0.00102
Cl5 0.00009 0.00042 -0.00010
Cl6 -0.00029 0.00449 0.00080
Cl7 0.00061 -0.00083 -0.00156
Cl8 0.00856 0.01157 0.07925
Cl9 -0.00050 -0.00046 0.00055
Cl10 0.00099 0.00041 -0.00166
Cl11 -0.00035 0.00002 -0.00093
Cl12 -0.00015 -0.00013 -0.00163
Cl13 -0.00028 0.00004 -0.00118
Cl14 0.00030 0.00020 0.00027
Cl15 -0.00053 0.00133 -0.00092
Cl16 0.00083 0.00124 0.00188
Cl17 0.00006 -0.00091 0.00224
Cl18 -0.00032 0.00068 -0.00192
Cl19 0.00100 0.00077 -0.00270
Cl20 -0.00017 0.00046 -0.00184
Cl21 -0.00005 -0.00037 -0.00121
Cl22 0.00034 -0.00103 -0.00012
Cl23 0.00014 -0.00098 -0.00102
Cl24 -0.00044 -0.00112 0.00292
As1 0.00370 -0.00278 -0.00498
As2 0.00150 0.00306 0.00040
As3 0.00010 -0.00096 0.00129
As4 -0.00100 -0.00375 -0.00027
As5 -0.00157 0.00112 -0.00384
As6 0.00190 -0.00131 -0.00128
Ba1 -0.00007 0.00056 0.00350
Ba2 0.00388 0.00190 -0.01118
Ba3 0.00104 -0.00040 0.00471
Ba4 0.00114 -0.00002 -0.00763
Ba5 -0.00047 0.00162 0.00130
Ba6 0.00030 -0.00093 0.00046
Ba7 -0.00001 -0.00026 -0.00326
Ba8 0.00072 0.00102 0.00251
Ba9 0.00057 -0.00112 0.00416
Ba10 -0.00002 0.00062 0.00222
Ba11 0.00115 0.00285 -0.00422
Ba12 -0.00087 0.00175 0.00099

Cl9 moved by 0.01500 0.00000 0.00000
Be1 -0.00011 0.00073 0.00003
Be2 -0.00154 -0.00003 -0.00041
Mg1 -0.00059 -0.00148 -0.00074
Mg2 0.00113 -0.00070 -0.00065
Mg3 -0.00012 0.00023 -0.00146
Mg4 -0.00048 0.00025 -0.00081
Mg5 0.00134 -0.00013 -0.00096
Mg6 -0.00071 0.00064 0.00025
Mg7 -0.00245 0.00015 0.00239
Cl1 0.00035 -0.00072 0.00170
Cl2 -0.00016 -0.00227 -0.00066
Cl3 0.00079 -0.00016 -0.00114
Cl4 -0.00154 -0.00009 0.00012
Cl5 -0.00030 0.00031 0.00146
Cl6 0.00053 -0.00008 0.00058
Cl7 0.00072 -0.00086 -0.00058
Cl8 0.00097 0.00239 0.00097
Cl9 -0.04780 0.00951 -0.00345
Cl10 0.00030 0.00084 -0.00048
Cl11 0.00058 0.00084 -0.00050
Cl12 -0.00017 -0.00038 -0.00022
Cl13 -0.00023 -0.00012 0.00024
Cl14 0.01962 -0.00025 0.00003
Cl15 -0.00042 0.00113 0.00031
Cl16 -0.00101 0.00087 0.00004
Cl17 0.00130 -0.00242 0.00557
Cl18 0.00102 -0.00143 -0.00080
Cl19 -0.00041 -0.00084 -0.00059
Cl20 0.00067 0.00005 0.00092
Cl21 -0.00018 -0.00014 -0.00011
Cl22 -0.00151 0.00031 0.00015
Cl23 0.00020 -0.00077 0.00006
Cl24 0.00071 -0.00291 -0.00365
As1 0.00068 -0.00055 0.00032
As2 0.00119 0.00044 0.00047
As3 0.00012 -0.00006 -0.00034
As4 -0.00043 0.00032 0.00075
As5 0.00010 0.00042 -0.00129
As6 0.00190 -0.00076 -0.00068
Ba1 -0.00020 0.00075 0.00106
Ba2 -0.00155 0.00032 -0.00096
Ba3 0.00110 -0.00002 0.00151
Ba4 0.00094 0.00070 -0.00031
Ba5 0.00814 -0.00473 0.00844
Ba6 0.00674 -0.00756 -0.00396
Ba7 0.00691 0.00272 -0.00570
Ba8 0.00039 0.00082 -0.00034
Ba9 0.00010 -0.00049 0.00119
Ba10 -0.00011 0.00003 0.00006
Ba11 0.00429 0.00389 0.00267
Ba12 -0.00079 0.00130 -0.00050

Cl9 moved by -0.01500 0.00000 0.00000
Be1 0.00034 0.00050 -0.00016
Be2 -0.00103 0.00017 -0.00050
Mg1 -0.00035 -0.00119 -0.00050
Mg2 0.00075 -0.00074 -0.00011
Mg3 0.00023 0.00046 -0.00063
Mg4 -0.00084 0.00026 -0.00085
Mg5 0.00027 0.00056 0.00079
Mg6 0.00012 0.00059 -0.00103
Mg7 -0.00177 -0.00009 0.00254
Cl1 0.00093 -0.00129 0.00106
Cl2 -0.00011 -0.00233 -0.00082
Cl3 -0.00064 0.00050 0.00048
Cl4 0.00189 -0.00054 -0.00043
Cl5 0.00064 0.00081 0.00085
Cl6 -0.00092 -0.00050 -0.00080
Cl7 0.00056 -0.00089 -0.00073
Cl8 0.00008 0.00137 0.00001
Cl9 0.04779 -0.00902 0.00396
Cl10 0.00035 0.00084 -0.00038
Cl11 -0.00110 -0.00093 0.00027
Cl12 -0.00018 -0.00007 0.00005
Cl13 -0.00020 0.00011 0.00045
Cl14 -0.01956 0.00158 -0.00034
Cl15 -0.00049 0.00122 0.00009
Cl16 0.00109 -0.00080 -0.00001
Cl17 -0.00102 0.00075 -0.00455
Cl18 -0.00078 0.00093 0.00015
Cl19 0.00020 -0.00014 -0.00018
Cl20 -0.00126 0.00119 -0.00156
Cl21 -0.00022 -0.00033 -0.00005
Cl22 0.00124 -0.00010 0.00094
Cl23 0.00024 -0.00091 0.00016
Cl24 -0.00175 0.00228 0.00406
As1 0.00051 -0.00067 0.00008
As2 0.00059 0.00045 -0.00064
As3 0.00036 -0.00001 0.00105
As4 -0.00049 -0.00053 0.00138
As5 0.00002 0.00042 -0.00125
As6 0.00148 -0.00052 -0.00117
Ba1 -0.00002 0.00124 0.00029
Ba2 -0.00127 0.00028 -0.00040
Ba3 0.00093 -0.00050 0.00203
Ba4 0.00066 0.00007 0.00009
Ba5 -0.00817 0.00491 -0.00956
Ba6 -0.00661 0.00764 0.00380
Ba7 -0.00637 -0.00336 0.00680
Ba8 0.00039 0.00074 -0.00034
Ba9 0.00012 -0.00172 -0.00006
Ba10 -0.00003 0.00079 0.00000
Ba11 -0.00570 -0.00504 -0.00371
Ba12 -0.00086 0.00154 -0.00060

Cl9 moved by 0.00011 0.01500 -0.00001
Be1 -0.00020 0.00055 0.00003
Be2 -0.00121 0.00019 -0.00039
Mg1 -0.00046 -0.00170 -0.00064
Mg2 0.00084 -0.00101 -0.00090
Mg3 0.00001 -0.00023 -0.00166
Mg4 -0.00056 -0.00012 -0.00072
Mg5 0.00076 0.00097 0.00057
Mg6 -0.00024 0.00106 -0.00225
Mg7 -0.00247 0.00054 0.00240
Cl1 0.00040 0.00029 0.00184
Cl2 -0.00012 -0.00255 -0.00076
Cl3 0.00048 0.00117 -0.00084
Cl4 0.00029 -0.00136 0.00398
Cl5 0.00043 0.00043 0.00033
Cl6 -0.00050 0.00061 -0.00087
Cl7 0.00068 -0.00108 -0.00070
Cl8 0.00098 0.00329 0.00116
Cl9 0.00861 -0.04567 -0.00020
Cl10 0.00030 0.00102 -0.00049
Cl11 -0.00112 -0.00155 0.00061
Cl12 -0.00002 0.00020 -0.00008
Cl13 -0.00030 0.00036 0.00033
Cl14 0.00093 -0.00331 -0.00019
Cl15 -0.00051 0.00132 0.00016
Cl16 0.00020 0.00710 -0.00292
Cl17 -0.00115 -0.00170 -0.00283
Cl18 -0.00098 0.00218 0.00032
Cl19 0.00020 0.00136 -0.00005
Cl20 -0.00091 0.00084 -0.00157
Cl21 -0.00028 -0.00015 0.00024
Cl22 -0.00076 0.00953 -0.00195
Cl23 0.00028 -0.00085 0.00025
Cl24 -0.00386 0.00129 0.00645
As1 0.00068 -0.00012 0.00010
As2 0.00103 0.00005 0.00092
As3 0.00016 -0.00072 -0.00020
As4 -0.00039 0.00036 0.00050
As5 0.00009 0.00080 -0.00092
As6 0.00171 -0.00077 -0.00113
Ba1 -0.00025 0.00039 -0.00028
Ba2 -0.00120 -0.00427 -0.00126
Ba3 0.00099 -0.00051 0.00216
Ba4 0.00146 -0.00118 0.00181
Ba5 -0.00440 0.00705 -0.00508
Ba6 -0.00597 0.01168 0.00397
Ba7 0.00366 0.00588 -0.00246
Ba8 0.00040 0.00043 -0.00035
Ba9 -0.00052 -0.00322 0.00191
Ba10 0.00018 0.00166 -0.00029
Ba11 0.00344 0.00787 0.00252
Ba12 -0.00082 0.00159 -0.00057

Cl9 moved by -0.00011 -0.01500 0.00001
Be1 0.00043 0.00068 -0.00016
Be2 -0.00136 -0.00005 -0.00052
Mg1 -0.00049 -0.00097 -0.00061
Mg2 0.00104 -0.00043 0.00012
Mg3 0.00010 0.00092 -0.00044
Mg4 -0.00076 0.00063 -0.00094
Mg5 0.00085 -0.00053 -0.00073
Mg6 -0.00036 0.00017 0.00146
Mg7 -0.00175 -0.00049 0.00252
Cl1 0.00088 -0.00231 0.00093
Cl2 -0.00015 -0.00204 -0.00072
Cl3 -0.00033 -0.00085 0.00017
Cl4 0.00006 0.00075 -0.00434
Cl5 -0.00011 0.00069 0.00199
Cl6 0.00012 -0.00118 0.00066
Cl7 0.00060 -0.00067 -0.00061
Cl8 0.00008 0.00048 -0.00017
Cl9 -0.00920 0.04620 0.00075
Cl10 0.00034 0.00066 -0.00038
Cl11 0.00061 0.00148 -0.00084
Cl12 -0.00033 -0.00065 -0.00010
Cl13 -0.00013 -0.00038 0.00036
Cl14 -0.00099 0.00463 -0.00016
Cl15 -0.00040 0.00103 0.00024
Cl16 -0.00013 -0.00726 0.00306
Cl17 0.00142 0.00006 0.00379
Cl18 0.00123 -0.00269 -0.00097
Cl19 -0.00041 -0.00233 -0.00073
Cl20 0.00034 0.00040 0.00095
Cl21 -0.00011 -0.00032 -0.00041
Cl22 0.00048 -0.00901 0.00294
Cl23 0.00016 -0.00083 -0.00004
Cl24 0.00277 -0.00193 -0.00599
As1 0.00051 -0.00110 0.00031
As2 0.00075 0.00083 -0.00108
As3 0.00032 0.00064 0.00090
As4 -0.00054 -0.00056 0.00162
As5 0.00003 0.00005 -0.00162
As6 0.00166 -0.00050 -0.00073
Ba1 0.00003 0.00159 0.00164
Ba2 -0.00160 0.00487 -0.00010
Ba3 0.00104 0.00000 0.00137
Ba4 0.00011 0.00194 -0.00205
Ba5 0.00448 -0.00706 0.00419
Ba6 0.00641 -0.01181 -0.00428
Ba7 -0.00300 -0.00642 0.00339
Ba8 0.00037 0.00112 -0.00032
Ba9 0.00073 0.00102 -0.00075
Ba10 -0.00032 -0.00085 0.00035
Ba11 -0.00466 -0.00886 -0.00342
Ba12 -0.00082 0.00125 -0.00053

Cl9 moved by 0.00086 0.00013 0.01498
Be1 0.00039 0.00065 -0.00005
Be2 -0.00097 0.00030 -0.00047
Mg1 -0.00048 -0.00157 -0.00186
Mg2 0.00101 -0.00113 -0.00049
Mg3 0.00021 0.00044 -0.00109
Mg4 -0.00080 0.00014 -0.00162
Mg5 0.00102 -0.00033 -0.00202
Mg6 -0.00020 0.00042 -0.00194
Mg7 -0.00204 -0.00010 0.00119
Cl1 0.00043 -0.00061 0.00118
Cl2 0.00006 -0.00216 0.00041
Cl3 0.00085 -0.00045 -0.00239
Cl4 0.00017 0.00382 0.00943
Cl5 -0.00019 -0.00026 0.00238
Cl6 -0.00074 -0.00089 -0.00203
Cl7 0.00066 -0.00069 0.00089
Cl8 0.00086 0.00262 0.00024
Cl9 -0.00596 -0.00016 -0.05347
Cl10 0.00028 0.00096 0.00052
Cl11 0.00010 0.00071 0.00029
Cl12 0.00000 -0.00024 0.00067
Cl13 -0.00034 -0.00006 0.00107
Cl14 0.00116 0.00053 -0.00484
Cl15 -0.00042 0.00120 0.00129
Cl16 0.00020 -0.00206 -0.00163
Cl17 0.00454 -0.00421 0.00963
Cl18 -0.00050 0.00073 -0.00063
Cl19 0.00016 0.00003 -0.00091
Cl20 0.00065 -0.00040 0.00197
Cl21 -0.00017 0.00019 0.00168
Cl22 -0.00038 -0.00263 -0.00150
Cl23 0.00014 -0.00068 0.00129
Cl24 -0.00436 0.00385 0.00570
As1 0.00051 -0.00058 0.00075
As2 0.00098 0.00083 0.00098
As3 0.00014 -0.00018 0.00204
As4 -0.00052 -0.00069 0.00172
As5 0.00012 0.00064 -0.00044
As6 0.00162 -0.00098 0.00030
Ba1 -0.00082 -0.00092 -0.00081
Ba2 -0.00155 0.00084 0.00208
Ba3 0.00093 0.00005 -0.00057
Ba4 0.00067 0.00163 0.00023
Ba5 0.00788 -0.00443 0.01260
Ba6 -0.00235 0.00305 0.00696
Ba7 -0.00606 -0.00308 0.01176
Ba8 0.00046 0.00067 -0.00230
Ba9 0.00024 -0.00026 0.00054
Ba10 0.00062 0.00066 -0.00339
Ba11 0.00279 0.00327 0.00748
Ba12 -0.00100 0.00153 -0.00279

Cl9 moved by -0.00086 -0.00013 -0.01498
Be1 -0.00016 0.00058 -0.00008
Be2 -0.00160 -0.00016 -0.00044
Mg1 -0.00047 -0.00110 0.00061
Mg2 0.00086 -0.00031 -0.00027
Mg3 -0.00010 0.00025 -0.00100
Mg4 -0.00052 0.00037 -0.00004
Mg5 0.00059 0.00075 0.00185
Mg6 -0.00040 0.00081 0.00114
Mg7 -0.00217 0.00015 0.00374
Cl1 0.00085 -0.00141 0.00158
Cl2 -0.00033 -0.00244 -0.00190
Cl3 -0.00071 0.00080 0.00174
Cl4 0.00017 -0.00460 -0.01008
Cl5 0.00053 0.00139 -0.00007
Cl6 0.00035 0.00031 0.00179
Cl7 0.00062 -0.00106 -0.00220
Cl8 0.00020 0.00115 0.00073
Cl9 0.00671 0.00050 0.05400
Cl10 0.00037 0.00072 -0.00139
Cl11 -0.00063 -0.00080 -0.00050
Cl12 -0.00035 -0.00021 -0.00084
Cl13 -0.00010 0.00005 -0.00037
Cl14 -0.00124 0.00079 0.00448
Cl15 -0.00049 0.00115 -0.00089
Cl16 -0.00013 0.00212 0.00164
Cl17 -0.00410 0.00243 -0.00839
Cl18 0.00073 -0.00121 -0.00001
Cl19 -0.00036 -0.00100 0.00016
Cl20 -0.00124 0.00165 -0.00261
Cl21 -0.00022 -0.00067 -0.00185
Cl22 0.00010 0.00286 0.00259
Cl23 0.00031 -0.00100 -0.00107
Cl24 0.00322 -0.00440 -0.00522
As1 0.00067 -0.00064 -0.00035
As2 0.00079 0.00006 -0.00115
As3 0.00034 0.00010 -0.00133
As4 -0.00040 0.00048 0.00040
As5 0.00000 0.00020 -0.00210
As6 0.00176 -0.00030 -0.00216
Ba1 0.00062 0.00293 0.00214
Ba2 -0.00127 -0.00025 -0.00343
Ba3 0.00110 -0.00057 0.00411
Ba4 0.00093 -0.00085 -0.00043
Ba5 -0.00824 0.00479 -0.01386
Ba6 0.00237 -0.00273 -0.00696
Ba7 0.00639 0.00234 -0.01050
Ba8 0.00031 0.00089 0.00162
Ba9 -0.00003 -0.00197 0.00057
Ba10 -0.00077 0.00015 0.00346
Ba11 -0.00420 -0.00441 -0.00858
Ba12 -0.00065 0.00131 0.00169

Cl10 moved by 0.01500 0.00000 0.00000
Be1 -0.00116 -0.00041 -0.00057
Be2 -0.00163 0.00069 -0.00012
Mg1 -0.00106 -0.00079 -0.00179
Mg2 0.00191 0.00001 0.00004
Mg3 -0.00187 0.00044 -0.00040
Mg4 0.00460 -0.00224 -0.01083
Mg5 0.00085 0.00042 -0.00002
Mg6 -0.00073 0.00046 -0.00041
Mg7 -0.00225 -0.00009 0.00219
Cl1 0.00051 -0.00107 0.00132
Cl2 -0.00008 -0.00212 -0.00059
Cl3 0.00009 0.00016 -0.00044
Cl4 0.00013 -0.00030 -0.00008
Cl5 0.00019 0.00050 0.00113
Cl6 -0.00006 -0.00024 -0.00013
Cl7 0.00051 -0.00077 -0.00038
Cl8 0.00080 0.00180 -0.00020
Cl9 -0.00001 0.00022 0.00025
Cl10 -0.01462 0.00534 0.01309
Cl11 -0.00025 -0.00013 -0.00037
Cl12 0.00120 0.00085 -0.00338
Cl13 0.00172 -0.00096 0.00375
Cl14 0.00000 0.00063 -0.00026
Cl15 0.00010 0.00162 0.00061
Cl16 -0.00008 0.00004 -0.00004
Cl17 0.00018 -0.00086 0.00044
Cl18 0.00010 -0.00027 -0.00056
Cl19 -0.00011 -0.00043 -0.00039
Cl20 -0.00028 0.00073 -0.00031
Cl21 0.00180 0.00189 0.00213
Cl22 -0.00012 0.00013 0.00042
Cl23 0.00204 -0.00507 -0.00308
Cl24 -0.00049 -0.00031 0.00022
As1 0.00549 -0.00237 -0.00399
As2 0.00081 0.00005 -0.00013
As3 0.00044 0.00008 0.00014
As4 0.00027 -0.00035 0.00258
As5 -0.00010 0.00135 0.00008
As6 0.00269 -0.00042 -0.00081
Ba1 0.00097 0.00112 0.00103
Ba2 -0.00143 0.00018 -0.00042
Ba3 0.00258 -0.00084 0.00154
Ba4 0.00109 -0.00020 0.00074
Ba5 0.00019 0.00002 -0.00021
Ba6 -0.00015 0.00024 0.00016
Ba7 0.00045 -0.00004 0.00043
Ba8 -0.00470 0.00072 -0.00149
Ba9 -0.00051 -0.00122 0.00078
Ba10 -0.00078 0.00051 -0.00004
Ba11 -0.00075 -0.00059 -0.00039
Ba12 0.00151 0.00186 -0.00123

Cl10 moved by -0.01500 0.00000 0.00000
Be1 0.00137 0.00163 0.00047
Be2 -0.00095 -0.00053 -0.00078
Mg1 0.00010 -0.00187 0.00056
Mg2 -0.00001 -0.00145 -0.00081
Mg3 0.00196 0.00024 -0.00170
Mg4 -0.00610 0.00278 0.00932
Mg5 0.00077 0.00001 -0.00015
Mg6 0.00013 0.00075 -0.00040
Mg7 -0.00197 0.00014 0.00273
Cl1 0.00077 -0.00095 0.00144
Cl2 -0.00020 -0.00249 -0.00090
Cl3 0.00006 0.00018 -0.00022
Cl4 0.00022 -0.00035 -0.00028
Cl5 0.00014 0.00062 0.00118
Cl6 -0.00032 -0.00034 -0.00008
Cl7 0.00077 -0.00098 -0.00094
Cl8 0.00026 0.00196 0.00118
Cl9 0.00003 0.00026 0.00033
Cl10 0.01577 -0.00375 -0.01441
Cl11 -0.00028 0.00004 0.00015
Cl12 -0.00155 -0.00133 0.00326
Cl13 -0.00217 0.00092 -0.00300
Cl14 -0.00005 0.00069 -0.00009
Cl15 -0.00102 0.00071 -0.00022
Cl16 0.00015 0.00000 0.00009
Cl17 0.00011 -0.00081 0.00054
Cl18 0.00013 -0.00022 -0.00009
Cl19 -0.00009 -0.00054 -0.00036
Cl20 -0.00030 0.00050 -0.00031
Cl21 -0.00220 -0.00230 -0.00225
Cl22 -0.00015 0.00012 0.00065
Cl23 -0.00159 0.00346 0.00334
Cl24 -0.00057 -0.00033 0.00017
As1 -0.00429 0.00113 0.00434
As2 0.00097 0.00085 -0.00003
As3 0.00005 -0.00015 0.00057
As4 -0.00116 0.00014 -0.00043
As5 0.00023 -0.00047 -0.00259
As6 0.00070 -0.00085 -0.00107
Ba1 -0.00119 0.00088 0.00031
Ba2 -0.00138 0.00042 -0.00094
Ba3 -0.00056 0.00031 0.00202
Ba4 0.00050 0.00097 -0.00096
Ba5 0.00003 -0.00006 -0.00049
Ba6 0.00008 0.00020 -0.00015
Ba7 0.00031 -0.00043 0.00034
Ba8 0.00514 0.00085 0.00087
Ba9 0.00073 -0.00099 0.00034
Ba10 0.00063 0.00029 0.00010
Ba11 -0.00084 -0.00082 -0.00083
Ba12 -0.00316 0.00097 0.00015

Cl10 moved by 0.00011 0.01500 -0.00001
Be1 0.00059 0.00230 -0.00014
Be2 -0.00192 0.00024 0.00003
Mg1 -0.00175 -0.00197 -0.00064
Mg2 0.00270 -0.00045 -0.00102
Mg3 -0.00028 0.00237 -0.00206
Mg4 -0.00351 0.01024 0.01662
Mg5 0.00066 -0.00086 0.00032
Mg6 -0.00113 -0.00204 -0.00117
Mg7 -0.00181 -0.00111 0.00315
Cl1 0.00049 -0.00139 0.00191
Cl2 0.00066 0.00071 0.00022
Cl3 0.00000 0.00024 -0.00032
Cl4 0.00008 -0.00018 0.00029
Cl5 -0.00012 0.00116 0.00105
Cl6 -0.00029 -0.00039 -0.00028
Cl7 0.00009 0.00045 -0.00077
Cl8 0.00053 0.00152 0.00092
Cl9 0.00001 0.00042 0.00041
Cl10 0.00471 -0.03126 -0.02471
Cl11 -0.00018 0.00012 0.00045
Cl12 0.00100 -0.00075 -0.00247
Cl13 -0.00179 -0.00046 -0.00250
Cl14 -0.00004 0.00084 -0.00005
Cl15 0.00014 0.00147 0.00012
Cl16 0.00010 -0.00010 -0.00001
Cl17 0.00015 -0.00061 0.00032
Cl18 0.00004 -0.00055 -0.00034
Cl19 -0.00001 -0.00081 -0.00038
Cl20 0.00009 0.00123 -0.00063
Cl21 0.00232 0.00148 0.00262
Cl22 -0.00007 0.00019 0.00057
Cl23 -0.00383 0.00370 0.00509
Cl24 -0.00052 0.00041 0.00072
As1 -0.00087 -0.00208 0.00162
As2 0.00118 0.00184 -0.00017
As3 0.00019 0.00139 -0.00131
As4 -0.00141 -0.00170 -0.00059
As5 0.00126 0.00508 0.00487
As6 0.00243 -0.00066 -0.00230
Ba1 -0.00017 0.00277 -0.00097
Ba2 -0.00142 0.00064 -0.00083
Ba3 0.00118 -0.00476 0.00456
Ba4 0.00089 0.00110 -0.00013
Ba5 0.00011 -0.00059 -0.00050
Ba6 0.00000 0.00042 -0.00033
Ba7 0.00032 -0.00064 0.00061
Ba8 0.00019 0.00623 -0.00010
Ba9 0.00011 -0.00132 0.00116
Ba10 0.00000 -0.00159 -0.00084
Ba11 -0.00074 -0.00105 -0.00092
Ba12 -0.00037 0.00873 -0.00113

Cl10 moved by -0.00011 -0.01500 0.00001
Be1 -0.00038 -0.00106 0.00001
Be2 -0.00065 -0.00006 -0.00093
Mg1 0.00081 -0.00071 -0.00059
Mg2 -0.00083 -0.00101 0.00025
Mg3 0.00040 -0.00171 -0.00004
Mg4 0.00224 -0.00955 -0.01845
Mg5 0.00094 0.00130 -0.00049
Mg6 0.00053 0.00327 0.00037
Mg7 -0.00240 0.00117 0.00179
Cl1 0.00079 -0.00062 0.00085
Cl2 -0.00090 -0.00527 -0.00168
Cl3 0.00015 0.00010 -0.00034
Cl4 0.00027 -0.00047 -0.00065
Cl5 0.00046 -0.00003 0.00128
Cl6 -0.00010 -0.00020 0.00006
Cl7 0.00117 -0.00219 -0.00055
Cl8 0.00052 0.00225 0.00006
Cl9 0.00002 0.00006 0.00017
Cl10 -0.00415 0.03182 0.02392
Cl11 -0.00034 -0.00021 -0.00067
Cl12 -0.00135 0.00032 0.00229
Cl13 0.00136 0.00048 0.00318
Cl14 -0.00001 0.00048 -0.00029
Cl15 -0.00106 0.00089 0.00028
Cl16 -0.00002 0.00013 0.00006
Cl17 0.00014 -0.00106 0.00066
Cl18 0.00019 0.00006 -0.00031
Cl19 -0.00020 -0.00017 -0.00038
Cl20 -0.00067 0.00001 0.00002
Cl21 -0.00267 -0.00194 -0.00274
Cl22 -0.00021 0.00007 0.00051
Cl23 0.00418 -0.00530 -0.00477
Cl24 -0.00054 -0.00106 -0.00033
As1 0.00203 0.00089 -0.00119
As2 0.00059 -0.00094 0.00000
As3 0.00028 -0.00148 0.00200
As4 0.00050 0.00146 0.00275
As5 -0.00116 -0.00427 -0.00748
As6 0.00096 -0.00064 0.00043
Ba1 -0.00004 -0.00076 0.00231
Ba2 -0.00139 -0.00005 -0.00053
Ba3 0.00086 0.00413 -0.00101
Ba4 0.00069 -0.00032 -0.00010
Ba5 0.00010 0.00055 -0.00021
Ba6 -0.00007 0.00002 0.00034
Ba7 0.00044 0.00018 0.00016
Ba8 0.00060 -0.00467 -0.00054
Ba9 0.00010 -0.00090 -0.00002
Ba10 -0.00015 0.00240 0.00088
Ba11 -0.00085 -0.00036 -0.00030
Ba12 -0.00118 -0.00500 -0.00006

Cl10 moved by 0.00086 0.00013 0.01498
Be1 -0.00147 0.00150 0.00146
Be2 -0.00227 0.00223 0.00059
Mg1 -0.00117 -0.00210 0.00224
Mg2 0.00150 -0.00101 -0.00128
Mg3 0.00003 -0.00083 -0.00206
Mg4 -0.01123 0.01751 0.06505
Mg5 0.00100 0.00008 -0.00031
Mg6 -0.00088 -0.00019 -0.00156
Mg7 -0.00203 0.00026 0.00414
Cl1 0.00067 -0.00081 0.00203
Cl2 -0.00015 -0.00271 -0.00189
Cl3 0.00018 0.00006 0.00075
Cl4 0.00032 -0.00008 0.00067
Cl5 0.00002 0.00017 0.00152
Cl6 0.00002 -0.00036 0.00146
Cl7 0.00047 -0.00101 -0.00238
Cl8 0.00060 0.00240 0.00167
Cl9 -0.00004 0.00019 0.00125
Cl10 0.01275 -0.02278 -0.09459
Cl11 -0.00041 0.00020 0.00077
Cl12 -0.00364 -0.00262 0.00569
Cl13 0.00370 -0.00269 0.00623
Cl14 0.00003 0.00059 0.00076
Cl15 -0.00059 0.00057 -0.00182
Cl16 -0.00005 0.00002 0.00128
Cl17 0.00011 -0.00101 0.00083
Cl18 0.00014 -0.00011 0.00101
Cl19 -0.00011 -0.00035 0.00090
Cl20 -0.00022 0.00027 0.00001
Cl21 0.00218 0.00360 0.00122
Cl22 -0.00024 0.00002 0.00158
Cl23 -0.00325 0.00524 0.00243
Cl24 -0.00061 -0.00016 0.00098
As1 -0.00195 0.00076 0.00097
As2 0.00112 0.00108 -0.00018
As3 0.00012 -0.00016 -0.00048
As4 0.00264 -0.00217 0.00599
As5 0.00046 0.00431 0.00074
As6 0.00239 -0.00148 -0.00279
Ba1 -0.00020 -0.00057 -0.00355
Ba2 -0.00129 0.00005 -0.00308
Ba3 0.00123 0.00432 0.00355
Ba4 0.00055 0.00074 -0.00160
Ba5 0.00011 0.00001 -0.00206
Ba6 -0.00006 0.00011 -0.00219
Ba7 0.00055 0.00078 -0.00143
Ba8 0.00077 0.00072 0.00452
Ba9 0.00013 -0.00006 -0.00215
Ba10 0.00005 -0.00104 0.00031
Ba11 -0.00075 -0.00084 -0.00220
Ba12 -0.00119 -0.00265 0.00499

Cl10 moved by -0.00086 -0.00013 -0.01498
Be1 0.00170 -0.00027 -0.00162
Be2 -0.00030 -0.00210 -0.00152
Mg1 0.00022 -0.00057 -0.00348
Mg2 0.00038 -0.00044 0.00051
Mg3 0.00008 0.00152 -0.00005
Mg4 0.01094 -0.01861 -0.07131
Mg5 0.00061 0.00035 0.00014
Mg6 0.00029 0.00141 0.00077
Mg7 -0.00219 -0.00020 0.00078
Cl1 0.00062 -0.00121 0.00074
Cl2 -0.00013 -0.00190 0.00040
Cl3 -0.00003 0.00028 -0.00141
Cl4 0.00003 -0.00057 -0.00103
Cl5 0.00031 0.00095 0.00079
Cl6 -0.00041 -0.00023 -0.00168
Cl7 0.00081 -0.00074 0.00106
Cl8 0.00045 0.00136 -0.00069
Cl9 0.00006 0.00030 -0.00067
Cl10 -0.01313 0.02613 0.09807
Cl11 -0.00011 -0.00028 -0.00100
Cl12 0.00317 0.00209 -0.00572
Cl13 -0.00401 0.00260 -0.00540
Cl14 -0.00008 0.00074 -0.00110
Cl15 -0.00032 0.00179 0.00222
Cl16 0.00013 0.00002 -0.00123
Cl17 0.00018 -0.00066 0.00016
Cl18 0.00009 -0.00038 -0.00166
Cl19 -0.00010 -0.00062 -0.00166
Cl20 -0.00035 0.00096 -0.00064
Cl21 -0.00252 -0.00402 -0.00138
Cl22 -0.00004 0.00024 -0.00051
Cl23 0.00363 -0.00683 -0.00221
Cl24 -0.00045 -0.00049 -0.00058
As1 0.00314 -0.00199 -0.00055
As2 0.00065 -0.00018 0.00002
As3 0.00036 0.00007 0.00120
As4 -0.00360 0.00199 -0.00393
As5 -0.00034 -0.00348 -0.00327
As6 0.00099 0.00019 0.00095
Ba1 -0.00001 0.00254 0.00485
Ba2 -0.00152 0.00055 0.00171
Ba3 0.00080 -0.00483 0.00002
Ba4 0.00104 0.00004 0.00136
Ba5 0.00010 -0.00005 0.00136
Ba6 -0.00001 0.00033 0.00220
Ba7 0.00021 -0.00126 0.00219
Ba8 0.00002 0.00083 -0.00514
Ba9 0.00009 -0.00215 0.00327
Ba10 -0.00019 0.00185 -0.00024
Ba11 -0.00084 -0.00057 0.00097
Ba12 -0.00044 0.00549 -0.00605

Cl11 moved by 0.01500 0.00000 0.00000
Be1 0.00006 0.00059 -0.00005
Be2 -0.00131 0.00009 -0.00044
Mg1 -0.00047 -0.00128 -0.00054
Mg2 0.00093 -0.00069 -0.00042
Mg3 0.00003 0.00029 -0.00108
Mg4 -0.00065 0.00026 -0.00070
Mg5 0.00083 0.00022 -0.00008
Mg6 -0.00028 0.00065 -0.00047
Mg7 -0.00214 0.00000 0.00229
Cl1 0.00063 -0.00090 0.00146
Cl2 0.00102 -0.00275 0.00023
Cl3 -0.00022 0.00053 0.00000
Cl4 0.02121 -0.00033 -0.00022
Cl5 0.00088 0.00023 0.00041
Cl6 -0.00062 -0.00005 -0.00048
Cl7 0.00045 -0.00092 -0.00039
Cl8 0.00054 0.00197 0.00058
Cl9 0.00085 -0.00063 0.00062
Cl10 0.00034 0.00092 -0.00058
Cl11 -0.04388 -0.00426 0.00363
Cl12 -0.00052 -0.00055 -0.00035
Cl13 0.00045 -0.00085 -0.00024
Cl14 -0.00138 0.00052 -0.00008
Cl15 -0.00045 0.00103 0.00001
Cl16 0.00120 0.00075 -0.00113
Cl17 0.00013 -0.00095 0.00050
Cl18 -0.00095 -0.00004 -0.00010
Cl19 0.00063 -0.00011 0.00034
Cl20 -0.00148 0.00064 -0.00057
Cl21 0.00040 0.00043 -0.00040
Cl22 0.00062 0.00108 0.00125
Cl23 -0.00133 -0.00086 -0.00007
Cl24 -0.00056 -0.00041 0.00027
As1 0.00061 -0.00057 0.00010
As2 0.00089 0.00040 -0.00001
As3 0.00026 -0.00005 0.00040
As4 -0.00044 -0.00006 0.00095
As5 0.00007 0.00040 -0.00128
As6 0.00169 -0.00059 -0.00097
Ba1 0.00405 -0.00309 -0.00104
Ba2 -0.00140 -0.00042 -0.00120
Ba3 0.00098 0.00024 0.00229
Ba4 0.00089 0.00020 0.00027
Ba5 0.00519 0.00573 0.00213
Ba6 0.00844 0.00525 -0.00960
Ba7 0.00032 0.00013 0.00028
Ba8 0.00037 0.00059 0.00001
Ba9 0.00005 -0.00116 0.00054
Ba10 0.00483 -0.00224 0.00525
Ba11 -0.00082 -0.00046 -0.00100
Ba12 -0.00093 0.00107 -0.00031

Cl11 moved by -0.01500 0.00000 0.00000
Be1 0.00017 0.00064 -0.00009
Be2 -0.00126 0.00005 -0.00047
Mg1 -0.00048 -0.00138 -0.00071
Mg2 0.00095 -0.00075 -0.00034
Mg3 0.00009 0.00039 -0.00101
Mg4 -0.00067 0.00025 -0.00096
Mg5 0.00078 0.00021 -0.00010
Mg6 -0.00031 0.00058 -0.00032
Mg7 -0.00208 0.00006 0.00263
Cl1 0.00065 -0.00112 0.00130
Cl2 -0.00130 -0.00184 -0.00172
Cl3 0.00037 -0.00019 -0.00067
Cl4 -0.02074 -0.00032 -0.00014
Cl5 -0.00055 0.00089 0.00191
Cl6 0.00024 -0.00053 0.00026
Cl7 0.00083 -0.00082 -0.00093
Cl8 0.00052 0.00179 0.00040
Cl9 -0.00083 0.00111 -0.00003
Cl10 0.00031 0.00076 -0.00028
Cl11 0.04336 0.00421 -0.00405
Cl12 0.00016 0.00009 0.00018
Cl13 -0.00088 0.00083 0.00093
Cl14 0.00133 0.00079 -0.00032
Cl15 -0.00047 0.00132 0.00040
Cl16 -0.00113 -0.00072 0.00119
Cl17 0.00016 -0.00072 0.00048
Cl18 0.00118 -0.00042 -0.00057
Cl19 -0.00084 -0.00087 -0.00111
Cl20 0.00090 0.00056 -0.00004
Cl21 -0.00079 -0.00091 0.00023
Cl22 -0.00090 -0.00082 -0.00018
Cl23 0.00177 -0.00080 0.00035
Cl24 -0.00049 -0.00024 0.00012
As1 0.00058 -0.00065 0.00031
As2 0.00089 0.00049 -0.00016
As3 0.00022 -0.00003 0.00032
As4 -0.00049 -0.00014 0.00117
As5 0.00005 0.00045 -0.00125
As6 0.00168 -0.00069 -0.00088
Ba1 -0.00409 0.00482 0.00227
Ba2 -0.00140 0.00102 -0.00015
Ba3 0.00106 -0.00075 0.00124
Ba4 0.00069 0.00057 -0.00049
Ba5 -0.00479 -0.00547 -0.00268
Ba6 -0.00878 -0.00505 0.01006
Ba7 0.00044 -0.00061 0.00049
Ba8 0.00040 0.00096 -0.00069
Ba9 0.00015 -0.00105 0.00060
Ba10 -0.00517 0.00320 -0.00549
Ba11 -0.00078 -0.00094 -0.00022
Ba12 -0.00071 0.00178 -0.00079

Cl11 moved by 0.00011 0.01500 -0.00001
Be1 0.00002 0.00060 -0.00006
Be2 -0.00119 0.00021 -0.00048
Mg1 -0.00048 -0.00152 -0.00043
Mg2 0.00088 -0.00087 -0.00037
Mg3 0.00014 0.00020 -0.00101
Mg4 -0.00065 0.00005 -0.00104
Mg5 0.00075 0.00036 -0.00014
Mg6 -0.00029 0.00063 -0.00059
Mg7 -0.00205 0.00033 0.00289
Cl1 0.00058 -0.00070 0.00135
Cl2 -0.00097 -0.00226 -0.00198
Cl3 -0.00021 0.00193 0.00029
Cl4 0.00038 -0.00490 0.00014
Cl5 0.00061 0.00158 0.00048
Cl6 -0.00044 -0.00042 -0.00103
Cl7 0.00073 -0.00120 -0.00138
Cl8 0.00061 0.00215 0.00042
Cl9 0.00091 -0.00129 0.00101
Cl10 0.00024 0.00101 -0.00019
Cl11 -0.00516 -0.03749 0.00123
Cl12 0.00021 0.00162 0.00047
Cl13 -0.00107 0.00205 0.00127
Cl14 -0.00021 -0.00026 0.00333
Cl15 -0.00057 0.00164 0.00007
Cl16 0.00082 0.00040 -0.00131
Cl17 0.00012 -0.00117 0.00066
Cl18 0.00022 0.00561 -0.00263
Cl19 -0.00047 0.00074 -0.00098
Cl20 -0.00027 0.00761 -0.00357
Cl21 -0.00092 -0.00145 0.00061
Cl22 0.00080 0.00230 0.00165
Cl23 0.00021 -0.00148 0.00457
Cl24 -0.00051 -0.00033 0.00047
As1 0.00058 -0.00040 0.00020
As2 0.00092 0.00048 -0.00008
As3 0.00024 -0.00024 0.00040
As4 -0.00045 -0.00010 0.00096
As5 0.00006 0.00060 -0.00135
As6 0.00173 -0.00087 -0.00079
Ba1 -0.00269 0.00823 0.00139
Ba2 -0.00085 -0.00205 0.00055
Ba3 0.00051 -0.00219 0.00311
Ba4 0.00081 0.00022 0.00057
Ba5 0.00446 0.00985 0.00170
Ba6 0.00412 0.00755 -0.00488
Ba7 0.00017 0.00098 0.00016
Ba8 0.00023 0.00016 -0.00125
Ba9 0.00017 -0.00571 -0.00008
Ba10 -0.00167 0.00631 -0.00173
Ba11 -0.00060 -0.00105 -0.00160
Ba12 -0.00049 0.00258 -0.00103

Cl11 moved by -0.00011 -0.01500 0.00001
Be1 0.00020 0.00063 -0.00007
Be2 -0.00138 -0.00006 -0.00043
Mg1 -0.00047 -0.00114 -0.00081
Mg2 0.00099 -0.00057 -0.00040
Mg3 -0.00002 0.00048 -0.00109
Mg4 -0.00067 0.00046 -0.00062
Mg5 0.00086 0.00008 -0.00003
Mg6 -0.00030 0.00060 -0.00020
Mg7 -0.00217 -0.00027 0.00203
Cl1 0.00070 -0.00132 0.00141
Cl2 0.00070 -0.00234 0.00051
Cl3 0.00036 -0.00160 -0.00095
Cl4 -0.00004 0.00425 -0.00050
Cl5 -0.00027 -0.00047 0.00183
Cl6 0.00005 -0.00015 0.00081
Cl7 0.00055 -0.00055 0.00008
Cl8 0.00044 0.00161 0.00056
Cl9 -0.00088 0.00176 -0.00043
Cl10 0.00041 0.00068 -0.00068
Cl11 0.00398 0.03730 -0.00153
Cl12 -0.00056 -0.00207 -0.00065
Cl13 0.00065 -0.00207 -0.00059
Cl14 0.00016 0.00155 -0.00369
Cl15 -0.00035 0.00071 0.00033
Cl16 -0.00074 -0.00035 0.00135
Cl17 0.00017 -0.00050 0.00032
Cl18 0.00001 -0.00623 0.00204
Cl19 0.00027 -0.00170 0.00023
Cl20 -0.00030 -0.00621 0.00285
Cl21 0.00053 0.00099 -0.00078
Cl22 -0.00106 -0.00203 -0.00056
Cl23 0.00024 -0.00016 -0.00433
Cl24 -0.00055 -0.00032 -0.00008
As1 0.00060 -0.00082 0.00020
As2 0.00086 0.00042 -0.00009
As3 0.00024 0.00016 0.00031
As4 -0.00048 -0.00010 0.00116
As5 0.00006 0.00025 -0.00119
As6 0.00164 -0.00041 -0.00107
Ba1 0.00286 -0.00674 -0.00028
Ba2 -0.00197 0.00263 -0.00192
Ba3 0.00151 0.00168 0.00044
Ba4 0.00078 0.00055 -0.00080
Ba5 -0.00380 -0.00934 -0.00211
Ba6 -0.00432 -0.00715 0.00509
Ba7 0.00059 -0.00145 0.00062
Ba8 0.00054 0.00138 0.00057
Ba9 0.00006 0.00350 0.00121
Ba10 0.00142 -0.00546 0.00164
Ba11 -0.00099 -0.00035 0.00037
Ba12 -0.00115 0.00026 -0.00008

Cl11 moved by 0.00086 0.00013 0.01498
Be1 0.00052 0.00027 -0.00018
Be2 -0.00087 -0.00012 -0.00054
Mg1 -0.00048 -0.00128 -0.00143
Mg2 0.00089 -0.00070 -0.00103
Mg3 0.00003 0.00035 -0.00175
Mg4 -0.00068 0.00016 -0.00161
Mg5 0.00082 0.00017 -0.00111
Mg6 -0.00020 0.00059 -0.00133
Mg7 -0.00221 0.00001 0.00110
Cl1 0.00066 -0.00100 0.00220
Cl2 0.00129 -0.00316 0.00123
Cl3 -0.00014 0.00067 -0.00076
Cl4 0.00134 -0.00005 -0.00488
Cl5 0.00091 -0.00008 -0.00059
Cl6 0.00002 -0.00101 0.00111
Cl7 0.00058 -0.00110 0.00088
Cl8 0.00058 0.00190 0.00131
Cl9 -0.00032 0.00090 0.00072
Cl10 0.00007 0.00141 0.00045
Cl11 0.00150 0.00073 -0.04588
Cl12 0.00005 0.00013 -0.00061
Cl13 -0.00060 0.00062 0.00009
Cl14 -0.00020 0.00404 0.00783
Cl15 -0.00049 0.00114 0.00075
Cl16 -0.00107 -0.00115 0.00208
Cl17 0.00000 -0.00088 0.00171
Cl18 0.00029 -0.00237 -0.00168
Cl19 -0.00078 -0.00109 -0.00200
Cl20 -0.00055 -0.00244 -0.00148
Cl21 0.00019 0.00042 0.00023
Cl22 0.00037 0.00091 0.00045
Cl23 -0.00005 0.00348 0.00991
Cl24 -0.00051 -0.00003 0.00130
As1 0.00058 -0.00053 0.00105
As2 0.00106 0.00043 0.00090
As3 0.00018 -0.00012 0.00173
As4 -0.00077 -0.00010 0.00197
As5 0.00006 0.00046 -0.00055
As6 0.00144 -0.00048 0.00019
Ba1 -0.00114 0.00204 0.00665
Ba2 -0.00149 0.00098 -0.00087
Ba3 0.00106 0.00043 0.00145
Ba4 0.00070 0.00088 -0.00214
Ba5 0.00293 0.00338 0.00682
Ba6 -0.00837 -0.00492 0.01406
Ba7 -0.00031 0.00005 -0.00258
Ba8 -0.00025 -0.00085 -0.00164
Ba9 0.00002 -0.00042 0.00330
Ba10 0.00361 -0.00187 0.00869
Ba11 -0.00013 -0.00234 -0.00225
Ba12 -0.00013 0.00151 -0.00329

Cl11 moved by -0.00086 -0.00013 -0.01498
Be1 -0.00029 0.00096 0.00005
Be2 -0.00170 0.00027 -0.00037
Mg1 -0.00047 -0.00138 0.00018
Mg2 0.00098 -0.00075 0.00027
Mg3 0.00008 0.00034 -0.00034
Mg4 -0.00064 0.00035 -0.00005
Mg5 0.00079 0.00026 0.00094
Mg6 -0.00039 0.00064 0.00054
Mg7 -0.00200 0.00005 0.00382
Cl1 0.00062 -0.00101 0.00055
Cl2 -0.00158 -0.00143 -0.00273
Cl3 0.00029 -0.00033 0.00009
Cl4 -0.00102 -0.00060 0.00453
Cl5 -0.00058 0.00120 0.00292
Cl6 -0.00041 0.00043 -0.00134
Cl7 0.00069 -0.00064 -0.00219
Cl8 0.00048 0.00186 -0.00033
Cl9 0.00034 -0.00042 -0.00016
Cl10 0.00058 0.00027 -0.00132
Cl11 -0.00114 -0.00082 0.04572
Cl12 -0.00040 -0.00058 0.00045
Cl13 0.00016 -0.00062 0.00061
Cl14 0.00014 -0.00262 -0.00797
Cl15 -0.00042 0.00121 -0.00034
Cl16 0.00113 0.00117 -0.00203
Cl17 0.00029 -0.00079 -0.00072
Cl18 -0.00006 0.00189 0.00101
Cl19 0.00057 0.00012 0.00123
Cl20 -0.00003 0.00368 0.00089
Cl21 -0.00059 -0.00090 -0.00038
Cl22 -0.00066 -0.00066 0.00061
Cl23 0.00049 -0.00530 -0.00998
Cl24 -0.00054 -0.00062 -0.00091
As1 0.00060 -0.00069 -0.00064
As2 0.00072 0.00047 -0.00107
As3 0.00029 0.00004 -0.00102
As4 -0.00016 -0.00011 0.00016
As5 0.00006 0.00038 -0.00199
As6 0.00194 -0.00080 -0.00205
Ba1 0.00099 -0.00014 -0.00533
Ba2 -0.00132 -0.00038 -0.00046
Ba3 0.00098 -0.00096 0.00206
Ba4 0.00089 -0.00010 0.00192
Ba5 -0.00261 -0.00325 -0.00749
Ba6 0.00777 0.00502 -0.01354
Ba7 0.00106 -0.00053 0.00335
Ba8 0.00103 0.00241 0.00095
Ba9 0.00019 -0.00179 -0.00217
Ba10 -0.00418 0.00298 -0.00913
Ba11 -0.00145 0.00092 0.00104
Ba12 -0.00152 0.00133 0.00218

Cl12 moved by 0.01500 0.00000 0.00000
Be1 0.00032 0.00067 -0.00016
Be2 -0.00108 -0.00004 -0.00050
Mg1 -0.00010 -0.00138 -0.00131
Mg2 0.00069 -0.00087 -0.00033
Mg3 0.00030 0.00030 -0.00102
Mg4 -0.00094 0.00062 -0.00003
Mg5 0.00063 0.00025 -0.00010
Mg6 -0.00021 0.00071 -0.00033
Mg7 -0.00199 0.00013 0.00281
Cl1 0.00069 -0.00101 0.00135
Cl2 0.00064 -0.00337 -0.00107
Cl3 -0.00030 0.00037 -0.00061
Cl4 0.00110 0.00090 0.00035
Cl5 0.00083 0.00101 0.00184
Cl6 -0.00016 -0.00036 -0.00004
Cl7 0.00043 -0.00098 -0.00097
Cl8 0.00047 0.00186 0.00047
Cl9 0.00002 0.00040 0.00046
Cl10 0.00170 0.00201 -0.00394
Cl11 -0.00060 0.00035 0.00013
Cl12 -0.04759 -0.01157 -0.00246
Cl13 0.01970 0.00093 0.00013
Cl14 -0.00004 0.00078 -0.00004
Cl15 0.00069 0.00417 0.00447
Cl16 0.00001 -0.00005 0.00011
Cl17 0.00018 -0.00083 0.00057
Cl18 -0.00145 -0.00043 -0.00047
Cl19 0.00076 -0.00139 0.00000
Cl20 -0.00156 0.00057 0.00005
Cl21 0.00065 -0.00059 -0.00083
Cl22 0.00072 0.00060 -0.00051
Cl23 -0.00092 -0.00121 -0.00018
Cl24 -0.00051 -0.00028 0.00012
As1 0.00076 -0.00048 0.00078
As2 0.00087 0.00048 -0.00004
As3 0.00013 -0.00005 0.00025
As4 -0.00065 -0.00004 0.00094
As5 -0.00011 0.00039 -0.00164
As6 0.00164 -0.00108 -0.00061
Ba1 0.00713 0.00957 0.00497
Ba2 -0.00145 0.00068 -0.00080
Ba3 0.00396 -0.00257 -0.00017
Ba4 0.00079 0.00048 -0.00022
Ba5 0.00010 -0.00062 -0.00093
Ba6 -0.00010 0.00047 -0.00043
Ba7 0.00037 -0.00028 0.00031
Ba8 0.00755 -0.00301 0.00756
Ba9 0.00763 0.00317 -0.00752
Ba10 -0.00019 0.00029 0.00025
Ba11 -0.00073 -0.00096 -0.00045
Ba12 -0.00078 0.00131 -0.00022

Cl12 moved by -0.01500 0.00000 0.00000
Be1 -0.00010 0.00056 0.00002
Be2 -0.00149 0.00019 -0.00041
Mg1 -0.00085 -0.00129 0.00005
Mg2 0.00118 -0.00057 -0.00043
Mg3 -0.00019 0.00039 -0.00108
Mg4 -0.00038 -0.00011 -0.00164
Mg5 0.00098 0.00019 -0.00007
Mg6 -0.00038 0.00052 -0.00047
Mg7 -0.00223 -0.00007 0.00210
Cl1 0.00059 -0.00101 0.00141
Cl2 -0.00091 -0.00123 -0.00041
Cl3 0.00046 -0.00003 -0.00005
Cl4 -0.00074 -0.00154 -0.00071
Cl5 -0.00050 0.00011 0.00047
Cl6 -0.00023 -0.00023 -0.00018
Cl7 0.00084 -0.00077 -0.00034
Cl8 0.00059 0.00190 0.00051
Cl9 0.00001 0.00008 0.00012
Cl10 -0.00105 -0.00032 0.00305
Cl11 0.00007 -0.00043 -0.00036
Cl12 0.04721 0.01098 0.00235
Cl13 -0.01998 -0.00095 0.00052
Cl14 -0.00001 0.00054 -0.00031
Cl15 -0.00158 -0.00184 -0.00410
Cl16 0.00006 0.00008 -0.00006
Cl17 0.00011 -0.00084 0.00041
Cl18 0.00169 -0.00008 -0.00023
Cl19 -0.00097 0.00042 -0.00076
Cl20 0.00098 0.00072 -0.00069
Cl21 -0.00104 0.00012 0.00067
Cl22 -0.00100 -0.00034 0.00159
Cl23 0.00136 -0.00051 0.00041
Cl24 -0.00054 -0.00037 0.00027
As1 0.00042 -0.00074 -0.00037
As2 0.00090 0.00042 -0.00012
As3 0.00035 -0.00003 0.00046
As4 -0.00027 -0.00017 0.00119
As5 0.00023 0.00046 -0.00090
As6 0.00173 -0.00019 -0.00125
Ba1 -0.00713 -0.00719 -0.00344
Ba2 -0.00135 -0.00009 -0.00055
Ba3 -0.00181 0.00186 0.00358
Ba4 0.00079 0.00029 0.00000
Ba5 0.00012 0.00058 0.00024
Ba6 0.00003 -0.00002 0.00044
Ba7 0.00039 -0.00020 0.00047
Ba8 -0.00699 0.00475 -0.00860
Ba9 -0.00767 -0.00560 0.00905
Ba10 0.00003 0.00052 -0.00018
Ba11 -0.00086 -0.00045 -0.00077
Ba12 -0.00086 0.00153 -0.00089

Cl12 moved by 0.00011 0.01500 -0.00001
Be1 0.00018 0.00082 0.00005
Be2 -0.00158 0.00008 -0.00036
Mg1 -0.00018 -0.00106 -0.00261
Mg2 0.00127 -0.00044 -0.00041
Mg3 -0.00025 0.00069 -0.00104
Mg4 -0.00060 0.00092 -0.00010
Mg5 0.00088 -0.00015 0.00000
Mg6 -0.00027 0.00030 -0.00034
Mg7 -0.00206 -0.00052 0.00199
Cl1 0.00057 -0.00119 0.00138
Cl2 -0.00103 0.00042 -0.00021
Cl3 -0.00017 0.00004 -0.00116
Cl4 0.00125 0.00210 0.00056
Cl5 -0.00007 0.00153 0.00074
Cl6 -0.00015 -0.00024 0.00016
Cl7 0.00080 0.00041 -0.00032
Cl8 0.00055 0.00169 0.00039
Cl9 -0.00014 0.00067 0.00029
Cl10 0.00143 0.00029 -0.00287
Cl11 -0.00058 0.00181 0.00025
Cl12 -0.01209 -0.04519 -0.00050
Cl13 -0.00101 -0.00394 0.00050
Cl14 0.00006 0.00103 -0.00019
Cl15 0.00291 0.00333 0.00706
Cl16 -0.00001 0.00000 0.00015
Cl17 0.00013 -0.00066 0.00040
Cl18 0.00007 -0.00139 0.00337
Cl19 0.00078 -0.00207 0.00031
Cl20 0.00042 0.00938 -0.00276
Cl21 0.00010 0.00079 -0.00081
Cl22 0.00046 0.00029 -0.00067
Cl23 0.00057 0.00560 -0.00270
Cl24 -0.00052 -0.00018 0.00012
As1 0.00063 -0.00153 -0.00032
As2 0.00085 0.00066 0.00020
As3 0.00025 0.00027 0.00020
As4 -0.00040 -0.00028 0.00093
As5 0.00003 0.00011 -0.00062
As6 0.00176 -0.00025 -0.00151
Ba1 0.00748 0.01443 0.00533
Ba2 -0.00166 0.00152 -0.00091
Ba3 -0.00053 0.00460 0.00311
Ba4 0.00085 0.00049 -0.00009
Ba5 0.00076 -0.00221 0.00104
Ba6 0.00009 -0.00029 -0.00097
Ba7 0.00036 -0.00052 0.00041
Ba8 -0.00332 0.00781 -0.00471
Ba9 0.00371 0.00554 -0.00313
Ba10 -0.00019 -0.00400 -0.00038
Ba11 -0.00079 -0.00103 -0.00019
Ba12 -0.00157 -0.00047 0.00096

Cl12 moved by -0.00011 -0.01500 0.00001
Be1 0.00004 0.00041 -0.00019
Be2 -0.00099 0.00006 -0.00055
Mg1 -0.00077 -0.00162 0.00136
Mg2 0.00061 -0.00100 -0.00035
Mg3 0.00037 0.00000 -0.00106
Mg4 -0.00072 -0.00042 -0.00157
Mg5 0.00073 0.00058 -0.00017
Mg6 -0.00033 0.00093 -0.00045
Mg7 -0.00215 0.00058 0.00294
Cl1 0.00071 -0.00083 0.00138
Cl2 0.00076 -0.00503 -0.00128
Cl3 0.00032 0.00031 0.00050
Cl4 -0.00088 -0.00273 -0.00091
Cl5 0.00041 -0.00039 0.00158
Cl6 -0.00024 -0.00035 -0.00038
Cl7 0.00048 -0.00215 -0.00100
Cl8 0.00050 0.00207 0.00058
Cl9 0.00017 -0.00019 0.00030
Cl10 -0.00079 0.00136 0.00202
Cl11 0.00006 -0.00190 -0.00047
Cl12 0.01117 0.04462 0.00033
Cl13 0.00057 0.00394 0.00020
Cl14 -0.00011 0.00030 -0.00016
Cl15 -0.00388 -0.00100 -0.00675
Cl16 0.00009 0.00003 -0.00010
Cl17 0.00016 -0.00101 0.00059
Cl18 0.00016 0.00087 -0.00403
Cl19 -0.00098 0.00108 -0.00107
Cl20 -0.00101 -0.00840 0.00221
Cl21 -0.00049 -0.00128 0.00064
Cl22 -0.00073 -0.00003 0.00174
Cl23 -0.00012 -0.00711 0.00285
Cl24 -0.00053 -0.00046 0.00027
As1 0.00056 0.00031 0.00073
As2 0.00092 0.00023 -0.00036
As3 0.00023 -0.00035 0.00050
As4 -0.00053 0.00007 0.00120
As5 0.00009 0.00074 -0.00192
As6 0.00162 -0.00104 -0.00034
Ba1 -0.00714 -0.01183 -0.00363
Ba2 -0.00115 -0.00092 -0.00044
Ba3 0.00283 -0.00548 0.00015
Ba4 0.00074 0.00028 -0.00013
Ba5 -0.00056 0.00216 -0.00176
Ba6 -0.00016 0.00074 0.00098
Ba7 0.00040 0.00005 0.00036
Ba8 0.00399 -0.00620 0.00386
Ba9 -0.00363 -0.00779 0.00445
Ba10 0.00006 0.00481 0.00045
Ba11 -0.00080 -0.00038 -0.00102
Ba12 -0.00008 0.00333 -0.00205

Cl12 moved by 0.00086 0.00013 0.01498
Be1 0.00050 0.00079 -0.00024
Be2 -0.00085 0.00001 -0.00049
Mg1 -0.00012 -0.00173 -0.00242
Mg2 0.00082 -0.00087 -0.00134
Mg3 0.00023 0.00026 -0.00219
Mg4 -0.00085 -0.00032 -0.00257
Mg5 0.00059 0.00018 -0.00081
Mg6 -0.00023 0.00037 -0.00134
Mg7 -0.00189 0.00021 0.00243
Cl1 0.00081 -0.00107 0.00274
Cl2 -0.00081 -0.00106 -0.00118
Cl3 0.00027 -0.00059 0.00091
Cl4 0.00085 0.00072 -0.00042
Cl5 -0.00052 -0.00022 -0.00065
Cl6 -0.00030 0.00009 0.00163
Cl7 0.00071 -0.00063 -0.00093
Cl8 0.00042 0.00198 0.00204
Cl9 -0.00013 0.00027 0.00106
Cl10 -0.00286 -0.00142 0.00520
Cl11 -0.00054 0.00056 -0.00062
Cl12 -0.00493 -0.00175 -0.05017
Cl13 0.00079 0.00013 -0.00443
Cl14 0.00008 0.00065 0.00056
Cl15 0.00360 0.00633 0.00652
Cl16 0.00017 0.00025 0.00126
Cl17 0.00016 -0.00077 0.00143
Cl18 0.00014 0.00370 0.00920
Cl19 -0.00040 0.00019 0.00011
Cl20 -0.00022 -0.00217 -0.00227
Cl21 0.00068 -0.00102 -0.00219
Cl22 -0.00086 -0.00078 0.00251
Cl23 -0.00030 -0.00301 -0.00155
Cl24 -0.00072 -0.00027 0.00124
As1 0.00048 -0.00037 0.00199
As2 0.00106 0.00065 0.00085
As3 0.00001 -0.00014 0.00095
As4 -0.00059 -0.00030 0.00209
As5 -0.00002 0.00075 -0.00030
As6 0.00145 -0.00134 -0.00008
Ba1 0.00355 0.00536 0.00843
Ba2 -0.00208 0.00064 -0.00418
Ba3 -0.00033 0.00131 0.00818
Ba4 0.00081 0.00069 -0.00225
Ba5 -0.00002 0.00075 -0.00055
Ba6 0.00068 -0.00173 -0.00149
Ba7 0.00027 -0.00036 -0.00152
Ba8 0.00802 -0.00322 0.01319
Ba9 -0.00611 -0.00454 0.01195
Ba10 0.00009 0.00096 0.00296
Ba11 -0.00078 -0.00042 -0.00296
Ba12 -0.00078 0.00234 -0.00026

Cl12 moved by -0.00086 -0.00013 -0.01498
Be1 -0.00027 0.00044 0.00011
Be2 -0.00173 0.00014 -0.00043
Mg1 -0.00083 -0.00093 0.00117
Mg2 0.00106 -0.00057 0.00058
Mg3 -0.00012 0.00043 0.00010
Mg4 -0.00046 0.00083 0.00091
Mg5 0.00102 0.00025 0.00064
Mg6 -0.00036 0.00085 0.00055
Mg7 -0.00233 -0.00016 0.00248
Cl1 0.00047 -0.00095 0.00002
Cl2 0.00053 -0.00353 -0.00029
Cl3 -0.00012 0.00093 -0.00158
Cl4 -0.00051 -0.00138 0.00005
Cl5 0.00085 0.00134 0.00296
Cl6 -0.00008 -0.00066 -0.00185
Cl7 0.00057 -0.00112 -0.00037
Cl8 0.00063 0.00178 -0.00106
Cl9 0.00015 0.00022 -0.00048
Cl10 0.00360 0.00316 -0.00619
Cl11 0.00002 -0.00065 0.00038
Cl12 0.00544 0.00114 0.05026
Cl13 -0.00126 -0.00013 0.00514
Cl14 -0.00013 0.00068 -0.00091
Cl15 -0.00463 -0.00411 -0.00623
Cl16 -0.00010 -0.00021 -0.00122
Cl17 0.00013 -0.00089 -0.00044
Cl18 0.00008 -0.00407 -0.00958
Cl19 0.00019 -0.00116 -0.00088
Cl20 -0.00036 0.00344 0.00162
Cl21 -0.00108 0.00055 0.00205
Cl22 0.00058 0.00104 -0.00143
Cl23 0.00074 0.00131 0.00180
Cl24 -0.00033 -0.00037 -0.00085
As1 0.00071 -0.00085 -0.00159
As2 0.00072 0.00024 -0.00102
As3 0.00047 0.00006 -0.00024
As4 -0.00034 0.00010 0.00004
As5 0.00015 0.00010 -0.00224
As6 0.00192 0.00007 -0.00178
Ba1 -0.00363 -0.00317 -0.00707
Ba2 -0.00074 -0.00003 0.00283
Ba3 0.00247 -0.00201 -0.00473
Ba4 0.00078 0.00008 0.00203
Ba5 0.00024 -0.00078 -0.00013
Ba6 -0.00074 0.00216 0.00152
Ba7 0.00049 -0.00011 0.00230
Ba8 -0.00781 0.00515 -0.01453
Ba9 0.00587 0.00204 -0.01040
Ba10 -0.00025 -0.00015 -0.00290
Ba11 -0.00081 -0.00099 0.00174
Ba12 -0.00085 0.00049 -0.00086

Cl13 moved by 0.01500 0.00000 0.00000
Be1 -0.00010 0.00056 0.00004
Be2 -0.00151 0.00017 -0.00037
Mg1 -0.00055 -0.00122 0.00008
Mg2 0.00115 -0.00056 -0.00042
Mg3 -0.00018 0.00039 -0.00107
Mg4 -0.00021 -0.00007 -0.00163
Mg5 0.00098 0.00012 -0.00005
Mg6 -0.00036 0.00050 -0.00046
Mg7 -0.00226 -0.00011 0.00203
Cl1 0.00058 -0.00102 0.00138
Cl2 -0.00058 -0.00165 -0.00052
Cl3 0.00090 -0.00032 0.00064
Cl4 -0.00009 -0.00056 -0.00033
Cl5 -0.00131 0.00109 0.00069
Cl6 -0.00020 -0.00025 -0.00016
Cl7 0.00112 -0.00041 -0.00011
Cl8 0.00058 0.00191 0.00055
Cl9 -0.00001 0.00016 0.00017
Cl10 0.00227 -0.00074 0.00331
Cl11 0.00040 -0.00090 -0.00053
Cl12 0.01959 -0.00116 -0.00018
Cl13 -0.04464 0.00321 0.00079
Cl14 -0.00001 0.00053 -0.00031
Cl15 0.00228 -0.00129 -0.00304
Cl16 0.00006 0.00008 -0.00003
Cl17 0.00011 -0.00082 0.00040
Cl18 0.00073 0.00043 -0.00062
Cl19 -0.00141 -0.00029 -0.00033
Cl20 0.00039 0.00037 -0.00110
Cl21 -0.00147 0.00089 -0.00008
Cl22 -0.00045 -0.00004 0.00073
Cl23 0.00096 -0.00053 0.00078
Cl24 -0.00053 -0.00035 0.00026
As1 0.00037 -0.00071 -0.00030
As2 0.00091 0.00046 -0.00008
As3 0.00031 0.00001 0.00043
As4 -0.00028 -0.00019 0.00125
As5 0.00031 0.00046 -0.00091
As6 0.00160 -0.00014 -0.00127
Ba1 0.00421 -0.00288 -0.00169
Ba2 -0.00145 -0.00002 -0.00060
Ba3 0.00408 0.00252 0.00346
Ba4 0.00079 0.00032 -0.00002
Ba5 0.00004 0.00041 0.00026
Ba6 -0.00009 0.00002 0.00035
Ba7 0.00039 -0.00020 0.00044
Ba8 0.00771 0.00466 -0.00756
Ba9 0.00633 -0.00404 0.00738
Ba10 -0.00011 0.00025 -0.00021
Ba11 -0.00072 -0.00050 -0.00076
Ba12 -0.00065 0.00148 -0.00071

Cl13 moved by -0.01500 0.00000 0.00000
Be1 0.00033 0.00066 -0.00017
Be2 -0.00106 -0.00002 -0.00054
Mg1 -0.00040 -0.00145 -0.00133
Mg2 0.00072 -0.00088 -0.00034
Mg3 0.00029 0.00030 -0.00103
Mg4 -0.00111 0.00058 -0.00004
Mg5 0.00063 0.00031 -0.00012
Mg6 -0.00023 0.00072 -0.00033
Mg7 -0.00195 0.00017 0.00289
Cl1 0.00070 -0.00100 0.00138
Cl2 0.00031 -0.00295 -0.00096
Cl3 -0.00074 0.00066 -0.00130
Cl4 0.00044 -0.00008 -0.00003
Cl5 0.00165 0.00009 0.00160
Cl6 -0.00018 -0.00034 -0.00006
Cl7 0.00015 -0.00134 -0.00120
Cl8 0.00047 0.00186 0.00043
Cl9 0.00003 0.00033 0.00041
Cl10 -0.00163 0.00243 -0.00422
Cl11 -0.00093 0.00082 0.00030
Cl12 -0.02009 0.00072 0.00003
Cl13 0.04421 -0.00328 0.00008
Cl14 -0.00004 0.00079 -0.00004
Cl15 -0.00318 0.00361 0.00339
Cl16 0.00001 -0.00005 0.00007
Cl17 0.00018 -0.00085 0.00058
Cl18 -0.00049 -0.00092 -0.00002
Cl19 0.00120 -0.00069 -0.00047
Cl20 -0.00097 0.00086 0.00047
Cl21 0.00106 -0.00142 -0.00007
Cl22 0.00017 0.00030 0.00034
Cl23 -0.00051 -0.00114 -0.00056
Cl24 -0.00052 -0.00030 0.00013
As1 0.00081 -0.00051 0.00070
As2 0.00087 0.00043 -0.00009
As3 0.00017 -0.00009 0.00028
As4 -0.00065 -0.00002 0.00087
As5 -0.00019 0.00039 -0.00163
As6 0.00178 -0.00114 -0.00059
Ba1 -0.00458 0.00511 0.00317
Ba2 -0.00137 0.00061 -0.00075
Ba3 -0.00224 -0.00327 -0.00008
Ba4 0.00079 0.00046 -0.00020
Ba5 0.00016 -0.00045 -0.00095
Ba6 0.00003 0.00042 -0.00033
Ba7 0.00037 -0.00028 0.00033
Ba8 -0.00665 -0.00288 0.00651
Ba9 -0.00592 0.00167 -0.00591
Ba10 -0.00002 0.00056 0.00027
Ba11 -0.00087 -0.00091 -0.00046
Ba12 -0.00100 0.00137 -0.00040

Cl13 moved by 0.00011 0.01500 -0.00001
Be1 0.00020 0.00085 0.00006
Be2 -0.00160 0.00007 -0.00037
Mg1 -0.00069 -0.00115 -0.00242
Mg2 0.00130 -0.00049 -0.00040
Mg3 -0.00022 0.00071 -0.00105
Mg4 -0.00080 0.00097 -0.00011
Mg5 0.00089 -0.00014 0.00002
Mg6 -0.00030 0.00024 -0.00037
Mg7 -0.00218 -0.00054 0.00181
Cl1 0.00056 -0.00119 0.00142
Cl2 -0.00062 -0.00008 -0.00028
Cl3 -0.00042 0.00030 -0.00137
Cl4 0.00046 0.00146 0.00019
Cl5 -0.00015 0.00980 -0.00264
Cl6 -0.00015 -0.00029 -0.00001
Cl7 0.00107 0.00059 0.00006
Cl8 0.00054 0.00171 0.00045
Cl9 -0.00011 0.00061 0.00024
Cl10 -0.00060 0.00035 -0.00300
Cl11 -0.00110 0.00202 0.00054
Cl12 0.00092 -0.00419 0.00002
Cl13 0.00291 -0.04100 0.00491
Cl14 0.00010 0.00104 -0.00023
Cl15 -0.00309 0.00174 0.00448
Cl16 -0.00001 0.00007 0.00029
Cl17 0.00013 -0.00067 0.00038
Cl18 -0.00056 -0.00144 0.00029
Cl19 0.00007 -0.00149 0.00263
Cl20 0.00017 0.00151 -0.00092
Cl21 0.00017 0.00873 -0.00315
Cl22 0.00005 -0.00009 -0.00018
Cl23 0.00000 0.00017 -0.00048
Cl24 -0.00052 -0.00018 0.00012
As1 0.00048 -0.00136 -0.00014
As2 0.00087 0.00067 0.00011
As3 0.00024 0.00030 0.00017
As4 -0.00040 -0.00030 0.00088
As5 -0.00005 0.00008 -0.00049
As6 0.00176 -0.00021 -0.00151
Ba1 -0.00310 0.00904 0.00300
Ba2 -0.00117 0.00140 -0.00095
Ba3 0.00355 0.00557 0.00329
Ba4 0.00079 0.00052 -0.00010
Ba5 -0.00060 -0.00201 0.00114
Ba6 -0.00013 -0.00032 -0.00083
Ba7 0.00039 -0.00052 0.00045
Ba8 0.00420 0.00769 -0.00391
Ba9 -0.00233 0.00512 -0.00234
Ba10 0.00008 -0.00413 -0.00067
Ba11 -0.00083 -0.00099 -0.00022
Ba12 -0.00014 -0.00059 0.00122

Cl13 moved by -0.00011 -0.01500 0.00001
Be1 0.00003 0.00037 -0.00020
Be2 -0.00097 0.00007 -0.00054
Mg1 -0.00025 -0.00153 0.00118
Mg2 0.00058 -0.00095 -0.00036
Mg3 0.00034 -0.00003 -0.00105
Mg4 -0.00052 -0.00046 -0.00156
Mg5 0.00072 0.00057 -0.00019
Mg6 -0.00029 0.00099 -0.00042
Mg7 -0.00203 0.00059 0.00312
Cl1 0.00072 -0.00083 0.00134
Cl2 0.00035 -0.00452 -0.00121
Cl3 0.00057 0.00005 0.00070
Cl4 -0.00011 -0.00212 -0.00054
Cl5 0.00048 -0.00894 0.00508
Cl6 -0.00023 -0.00029 -0.00021
Cl7 0.00020 -0.00235 -0.00138
Cl8 0.00052 0.00206 0.00053
Cl9 0.00013 -0.00013 0.00035
Cl10 0.00125 0.00131 0.00214
Cl11 0.00057 -0.00209 -0.00076
Cl12 -0.00126 0.00372 -0.00020
Cl13 -0.00291 0.04091 -0.00417
Cl14 -0.00016 0.00029 -0.00011
Cl15 0.00220 0.00061 -0.00412
Cl16 0.00009 -0.00004 -0.00025
Cl17 0.00016 -0.00100 0.00060
Cl18 0.00079 0.00093 -0.00094
Cl19 -0.00028 0.00048 -0.00340
Cl20 -0.00075 -0.00026 0.00031
Cl21 -0.00055 -0.00895 0.00289
Cl22 -0.00032 0.00036 0.00125
Cl23 0.00043 -0.00186 0.00069
Cl24 -0.00053 -0.00047 0.00027
As1 0.00070 0.00014 0.00055
As2 0.00090 0.00022 -0.00028
As3 0.00024 -0.00039 0.00054
As4 -0.00053 0.00009 0.00124
As5 0.00017 0.00077 -0.00205
As6 0.00162 -0.00108 -0.00035
Ba1 0.00254 -0.00659 -0.00139
Ba2 -0.00164 -0.00081 -0.00039
Ba3 -0.00184 -0.00645 0.00000
Ba4 0.00079 0.00025 -0.00012
Ba5 0.00082 0.00196 -0.00186
Ba6 0.00007 0.00078 0.00083
Ba7 0.00037 0.00004 0.00032
Ba8 -0.00329 -0.00606 0.00306
Ba9 0.00263 -0.00736 0.00362
Ba10 -0.00025 0.00493 0.00073
Ba11 -0.00076 -0.00043 -0.00100
Ba12 -0.00150 0.00344 -0.00230

Cl13 moved by 0.00086 0.00013 0.01498
Be1 0.00037 0.00084 -0.00023
Be2 -0.00097 0.00014 -0.00046
Mg1 -0.00061 -0.00181 -0.00213
Mg2 0.00095 -0.00087 -0.00134
Mg3 0.00010 0.00025 -0.00216
Mg4 -0.00051 -0.00017 -0.00280
Mg5 0.00065 0.00023 -0.00080
Mg6 -0.00029 0.00031 -0.00136
Mg7 -0.00200 0.00020 0.00231
Cl1 0.00077 -0.00107 0.00271
Cl2 -0.00057 -0.00176 -0.00133
Cl3 0.00104 -0.00085 0.00189
Cl4 0.00046 0.00016 -0.00067
Cl5 -0.00012 -0.00324 -0.00032
Cl6 -0.00027 -0.00014 0.00110
Cl7 0.00094 -0.00008 -0.00071
Cl8 0.00044 0.00201 0.00203
Cl9 -0.00009 0.00022 0.00101
Cl10 0.00374 -0.00207 0.00534
Cl11 -0.00082 0.00086 -0.00037
Cl12 0.00079 -0.00017 -0.00487
Cl13 -0.00271 0.00437 -0.04080
Cl14 0.00009 0.00060 0.00058
Cl15 -0.00412 0.00385 0.00327
Cl16 0.00014 0.00043 0.00172
Cl17 0.00018 -0.00080 0.00139
Cl18 0.00046 0.00045 0.00020
Cl19 -0.00027 0.00273 0.00683
Cl20 0.00051 -0.00001 -0.00247
Cl21 0.00002 -0.00238 -0.00206
Cl22 -0.00039 -0.00061 0.00184
Cl23 -0.00041 -0.00150 -0.00193
Cl24 -0.00070 -0.00027 0.00123
As1 0.00051 -0.00054 0.00171
As2 0.00108 0.00063 0.00074
As3 0.00008 -0.00015 0.00094
As4 -0.00053 -0.00038 0.00218
As5 0.00001 0.00077 -0.00012
As6 0.00172 -0.00127 -0.00025
Ba1 -0.00092 0.00188 0.00730
Ba2 -0.00072 0.00043 -0.00402
Ba3 0.00343 0.00175 0.00843
Ba4 0.00066 0.00066 -0.00217
Ba5 0.00030 0.00081 -0.00057
Ba6 -0.00064 -0.00157 -0.00147
Ba7 0.00039 -0.00031 -0.00149
Ba8 -0.00576 -0.00207 0.01085
Ba9 0.00533 -0.00354 0.01161
Ba10 -0.00022 0.00099 0.00288
Ba11 -0.00071 -0.00041 -0.00294
Ba12 -0.00082 0.00248 -0.00024

Cl13 moved by -0.00086 -0.00013 -0.01498
Be1 -0.00014 0.00038 0.00010
Be2 -0.00160 0.00000 -0.00045
Mg1 -0.00034 -0.00086 0.00088
Mg2 0.00093 -0.00057 0.00057
Mg3 0.00001 0.00044 0.00006
Mg4 -0.00081 0.00068 0.00115
Mg5 0.00096 0.00020 0.00063
Mg6 -0.00031 0.00092 0.00057
Mg7 -0.00222 -0.00014 0.00260
Cl1 0.00051 -0.00095 0.00006
Cl2 0.00030 -0.00284 -0.00015
Cl3 -0.00087 0.00118 -0.00253
Cl4 -0.00012 -0.00081 0.00030
Cl5 0.00045 0.00438 0.00260
Cl6 -0.00011 -0.00045 -0.00132
Cl7 0.00034 -0.00167 -0.00060
Cl8 0.00062 0.00175 -0.00105
Cl9 0.00012 0.00026 -0.00043
Cl10 -0.00321 0.00384 -0.00634
Cl11 0.00030 -0.00095 0.00014
Cl12 -0.00111 -0.00029 0.00469
Cl13 0.00158 -0.00433 0.04132
Cl14 -0.00014 0.00072 -0.00093
Cl15 0.00328 -0.00155 -0.00289
Cl16 -0.00007 -0.00039 -0.00167
Cl17 0.00011 -0.00087 -0.00041
Cl18 -0.00022 -0.00093 -0.00086
Cl19 0.00006 -0.00361 -0.00741
Cl20 -0.00108 0.00125 0.00184
Cl21 -0.00042 0.00187 0.00193
Cl22 0.00011 0.00087 -0.00077
Cl23 0.00086 -0.00018 0.00216
Cl24 -0.00036 -0.00038 -0.00084
As1 0.00067 -0.00068 -0.00130
As2 0.00070 0.00026 -0.00090
As3 0.00040 0.00007 -0.00022
As4 -0.00040 0.00018 -0.00005
As5 0.00011 0.00008 -0.00242
As6 0.00165 -0.00001 -0.00160
Ba1 0.00062 0.00025 -0.00591
Ba2 -0.00209 0.00016 0.00266
Ba3 -0.00155 -0.00246 -0.00498
Ba4 0.00092 0.00011 0.00195
Ba5 -0.00010 -0.00084 -0.00011
Ba6 0.00056 0.00199 0.00149
Ba7 0.00037 -0.00016 0.00226
Ba8 0.00695 0.00389 -0.01193
Ba9 -0.00463 0.00100 -0.00989
Ba10 0.00008 -0.00017 -0.00282
Ba11 -0.00088 -0.00100 0.00171
Ba12 -0.00083 0.00036 -0.00088

Cl14 moved by 0.01500 0.00000 0.00000
Be1 0.00035 0.00049 -0.00014
Be2 -0.00104 0.00018 -0.00056
Mg1 -0.00037 -0.00118 -0.00053
Mg2 0.00080 -0.00078 0.00000
Mg3 0.00016 0.00051 -0.00068
Mg4 -0.00082 0.00029 -0.00084
Mg5 0.00051 0.00050 0.00074
Mg6 0.00023 0.00045 -0.00089
Mg7 -0.00175 -0.00014 0.00252
Cl1 0.00119 -0.00187 0.00068
Cl2 -0.00012 -0.00232 -0.00082
Cl3 -0.00134 -0.00012 0.00005
Cl4 0.00083 -0.00104 0.00013
Cl5 0.00114 0.00114 0.00016
Cl6 -0.00140 -0.00071 -0.00025
Cl7 0.00056 -0.00085 -0.00065
Cl8 0.00030 0.00164 0.00018
Cl9 0.01954 0.00105 0.00036
Cl10 0.00034 0.00083 -0.00038
Cl11 -0.00162 -0.00021 -0.00018
Cl12 -0.00019 -0.00014 0.00002
Cl13 -0.00021 0.00013 0.00046
Cl14 -0.04738 0.00042 0.00045
Cl15 -0.00048 0.00120 0.00012
Cl16 0.00070 -0.00037 -0.00059
Cl17 0.00261 0.00056 -0.00313
Cl18 -0.00016 0.00002 -0.00017
Cl19 0.00055 0.00036 0.00001
Cl20 -0.00061 0.00080 -0.00055
Cl21 -0.00021 -0.00030 -0.00001
Cl22 0.00055 0.00030 0.00134
Cl23 0.00025 -0.00091 0.00016
Cl24 0.00158 0.00165 0.00260
As1 0.00045 -0.00071 0.00009
As2 0.00062 0.00048 -0.00067
As3 0.00019 0.00008 0.00118
As4 -0.00063 -0.00052 0.00140
As5 0.00004 0.00042 -0.00129
As6 0.00148 -0.00056 -0.00106
Ba1 -0.00015 0.00120 0.00034
Ba2 -0.00145 0.00044 -0.00044
Ba3 0.00109 -0.00045 0.00195
Ba4 0.00084 0.00023 0.00007
Ba5 0.00603 0.00313 -0.00697
Ba6 0.00474 0.00476 0.00258
Ba7 0.00823 -0.00507 0.00862
Ba8 0.00039 0.00077 -0.00037
Ba9 0.00007 -0.00157 -0.00004
Ba10 -0.00011 0.00072 -0.00003
Ba11 0.00451 -0.00646 -0.00433
Ba12 -0.00086 0.00152 -0.00065

Cl14 moved by -0.01500 0.00000 0.00000
Be1 -0.00012 0.00074 0.00001
Be2 -0.00153 -0.00004 -0.00035
Mg1 -0.00057 -0.00149 -0.00071
Mg2 0.00108 -0.00066 -0.00077
Mg3 -0.00004 0.00018 -0.00141
Mg4 -0.00050 0.00022 -0.00082
Mg5 0.00110 -0.00007 -0.00091
Mg6 -0.00082 0.00078 0.00010
Mg7 -0.00247 0.00020 0.00240
Cl1 0.00009 -0.00014 0.00209
Cl2 -0.00015 -0.00227 -0.00066
Cl3 0.00149 0.00041 -0.00069
Cl4 -0.00048 0.00039 -0.00050
Cl5 -0.00080 -0.00002 0.00215
Cl6 0.00101 0.00018 0.00002
Cl7 0.00072 -0.00090 -0.00066
Cl8 0.00075 0.00213 0.00080
Cl9 -0.01963 -0.00057 0.00021
Cl10 0.00030 0.00085 -0.00048
Cl11 0.00109 0.00014 0.00000
Cl12 -0.00016 -0.00031 -0.00019
Cl13 -0.00023 -0.00013 0.00023
Cl14 0.04737 0.00089 -0.00104
Cl15 -0.00044 0.00115 0.00028
Cl16 -0.00063 0.00040 0.00063
Cl17 -0.00233 -0.00225 0.00416
Cl18 0.00039 -0.00051 -0.00048
Cl19 -0.00077 -0.00134 -0.00077
Cl20 0.00002 0.00044 -0.00008
Cl21 -0.00019 -0.00017 -0.00015
Cl22 -0.00083 -0.00003 -0.00027
Cl23 0.00020 -0.00077 0.00006
Cl24 -0.00263 -0.00228 -0.00218
As1 0.00073 -0.00051 0.00031
As2 0.00115 0.00041 0.00050
As3 0.00029 -0.00016 -0.00047
As4 -0.00030 0.00031 0.00072
As5 0.00009 0.00043 -0.00125
As6 0.00189 -0.00072 -0.00079
Ba1 -0.00005 0.00079 0.00100
Ba2 -0.00134 0.00015 -0.00091
Ba3 0.00094 -0.00007 0.00158
Ba4 0.00074 0.00053 -0.00028
Ba5 -0.00562 -0.00301 0.00595
Ba6 -0.00497 -0.00459 -0.00271
Ba7 -0.00720 0.00438 -0.00745
Ba8 0.00038 0.00078 -0.00031
Ba9 0.00013 -0.00064 0.00117
Ba10 -0.00004 0.00010 0.00009
Ba11 -0.00631 0.00537 0.00332
Ba12 -0.00078 0.00132 -0.00046

Cl14 moved by 0.00011 0.01500 -0.00001
Be1 -0.00022 0.00059 0.00006
Be2 -0.00128 0.00015 -0.00031
Mg1 -0.00046 -0.00169 -0.00064
Mg2 0.00077 -0.00099 -0.00114
Mg3 0.00008 -0.00020 -0.00152
Mg4 -0.00055 -0.00012 -0.00074
Mg5 0.00099 0.00093 0.00051
Mg6 -0.00008 0.00094 -0.00198
Mg7 -0.00253 0.00054 0.00240
Cl1 0.00022 0.00088 0.00229
Cl2 -0.00011 -0.00254 -0.00075
Cl3 0.00060 0.00946 -0.00352
Cl4 0.00092 -0.00160 0.00045
Cl5 0.00077 0.00076 0.00007
Cl6 0.00012 0.00720 -0.00315
Cl7 0.00070 -0.00108 -0.00075
Cl8 0.00077 0.00320 0.00093
Cl9 -0.00075 -0.00371 0.00025
Cl10 0.00029 0.00102 -0.00051
Cl11 -0.00041 -0.00093 0.00324
Cl12 -0.00006 0.00013 -0.00011
Cl13 -0.00035 0.00037 0.00029
Cl14 -0.00032 -0.04251 0.00250
Cl15 -0.00050 0.00130 0.00018
Cl16 0.00030 0.00102 -0.00052
Cl17 0.00100 -0.00169 -0.00153
Cl18 -0.00019 0.00157 -0.00004
Cl19 0.00073 0.00158 0.00023
Cl20 -0.00047 0.00041 -0.00104
Cl21 -0.00026 -0.00022 0.00004
Cl22 -0.00065 0.00107 -0.00014
Cl23 0.00027 -0.00078 0.00040
Cl24 0.00129 -0.00008 0.00390
As1 0.00070 -0.00012 0.00012
As2 0.00116 0.00013 0.00092
As3 0.00050 -0.00082 -0.00042
As4 -0.00039 0.00035 0.00047
As5 0.00004 0.00076 -0.00094
As6 0.00178 -0.00077 -0.00107
Ba1 0.00002 0.00038 -0.00017
Ba2 -0.00159 -0.00419 -0.00137
Ba3 0.00104 -0.00045 0.00213
Ba4 0.00005 -0.00124 0.00169
Ba5 0.00303 0.00632 -0.00365
Ba6 0.00315 0.00812 0.00221
Ba7 -0.00372 0.00679 -0.00362
Ba8 0.00036 0.00045 -0.00033
Ba9 0.00073 -0.00306 0.00200
Ba10 -0.00035 0.00153 -0.00029
Ba11 -0.00639 0.00928 0.00350
Ba12 -0.00075 0.00156 -0.00051

Cl14 moved by -0.00011 -0.01500 0.00001
Be1 0.00045 0.00064 -0.00020
Be2 -0.00129 -0.00001 -0.00060
Mg1 -0.00049 -0.00098 -0.00061
Mg2 0.00111 -0.00045 0.00037
Mg3 0.00003 0.00089 -0.00059
Mg4 -0.00077 0.00063 -0.00092
Mg5 0.00062 -0.00049 -0.00067
Mg6 -0.00051 0.00029 0.00119
Mg7 -0.00169 -0.00048 0.00252
Cl1 0.00106 -0.00289 0.00048
Cl2 -0.00016 -0.00206 -0.00073
Cl3 -0.00045 -0.00886 0.00276
Cl4 -0.00058 0.00097 -0.00081
Cl5 -0.00044 0.00036 0.00225
Cl6 -0.00051 -0.00800 0.00302
Cl7 0.00058 -0.00067 -0.00056
Cl8 0.00029 0.00055 0.00006
Cl9 0.00078 0.00420 0.00034
Cl10 0.00035 0.00066 -0.00036
Cl11 -0.00011 0.00088 -0.00346
Cl12 -0.00030 -0.00059 -0.00006
Cl13 -0.00009 -0.00038 0.00040
Cl14 0.00086 0.04379 -0.00293
Cl15 -0.00041 0.00105 0.00022
Cl16 -0.00023 -0.00097 0.00057
Cl17 -0.00070 0.00004 0.00250
Cl18 0.00043 -0.00206 -0.00061
Cl19 -0.00095 -0.00257 -0.00100
Cl20 -0.00010 0.00082 0.00042
Cl21 -0.00014 -0.00025 -0.00020
Cl22 0.00036 -0.00082 0.00120
Cl23 0.00017 -0.00090 -0.00018
Cl24 -0.00232 -0.00057 -0.00348
As1 0.00049 -0.00110 0.00028
As2 0.00062 0.00076 -0.00108
As3 -0.00002 0.00074 0.00112
As4 -0.00053 -0.00055 0.00166
As5 0.00008 0.00008 -0.00159
As6 0.00159 -0.00050 -0.00078
Ba1 -0.00023 0.00160 0.00152
Ba2 -0.00124 0.00479 0.00001
Ba3 0.00098 -0.00006 0.00141
Ba4 0.00155 0.00199 -0.00192
Ba5 -0.00272 -0.00633 0.00278
Ba6 -0.00359 -0.00815 -0.00247
Ba7 0.00459 -0.00731 0.00456
Ba8 0.00041 0.00110 -0.00035
Ba9 -0.00051 0.00086 -0.00085
Ba10 0.00020 -0.00072 0.00035
Ba11 0.00438 -0.01025 -0.00439
Ba12 -0.00090 0.00128 -0.00059

Cl14 moved by 0.00086 0.00013 0.01498
Be1 0.00044 0.00052 -0.00009
Be2 -0.00087 0.00038 -0.00057
Mg1 -0.00051 -0.00160 -0.00183
Mg2 0.00097 -0.00116 -0.00055
Mg3 0.00025 0.00050 -0.00093
Mg4 -0.00079 0.00013 -0.00162
Mg5 0.00053 -0.00021 -0.00183
Mg6 -0.00011 0.00004 -0.00166
Mg7 -0.00190 -0.00005 0.00116
Cl1 0.00036 -0.00003 0.00141
Cl2 0.00009 -0.00214 0.00042
Cl3 0.00016 -0.00309 -0.00215
Cl4 -0.00010 0.00027 0.00035
Cl5 -0.00087 -0.00050 0.00321
Cl6 -0.00057 -0.00262 -0.00191
Cl7 0.00066 -0.00071 0.00089
Cl8 0.00068 0.00209 0.00002
Cl9 0.00132 0.00023 -0.00437
Cl10 0.00024 0.00096 0.00051
Cl11 -0.00022 0.00339 0.00767
Cl12 -0.00004 -0.00023 0.00065
Cl13 -0.00035 -0.00005 0.00111
Cl14 -0.00234 0.00307 -0.04440
Cl15 -0.00043 0.00122 0.00126
Cl16 0.00071 -0.00076 -0.00207
Cl17 -0.00321 -0.00292 0.00538
Cl18 -0.00023 0.00036 -0.00083
Cl19 0.00055 0.00052 -0.00063
Cl20 -0.00008 -0.00010 0.00098
Cl21 -0.00012 -0.00007 0.00112
Cl22 -0.00083 -0.00035 -0.00150
Cl23 0.00012 -0.00052 0.00174
Cl24 0.00248 0.00212 0.00288
As1 0.00050 -0.00055 0.00073
As2 0.00101 0.00092 0.00093
As3 -0.00011 -0.00003 0.00235
As4 -0.00077 -0.00070 0.00173
As5 0.00008 0.00065 -0.00051
As6 0.00149 -0.00089 0.00008
Ba1 0.00051 -0.00080 -0.00088
Ba2 -0.00124 0.00087 0.00213
Ba3 0.00086 -0.00001 -0.00051
Ba4 0.00071 0.00148 0.00024
Ba5 -0.00389 -0.00199 0.00892
Ba6 0.00139 0.00160 0.00681
Ba7 0.00957 -0.00533 0.01463
Ba8 0.00034 0.00066 -0.00226
Ba9 -0.00004 -0.00034 0.00040
Ba10 -0.00071 0.00066 -0.00333
Ba11 -0.00479 0.00351 0.00748
Ba12 -0.00087 0.00157 -0.00278

Cl14 moved by -0.00086 -0.00013 -0.01498
Be1 -0.00021 0.00071 -0.00005
Be2 -0.00170 -0.00024 -0.00034
Mg1 -0.00044 -0.00107 0.00058
Mg2 0.00091 -0.00028 -0.00021
Mg3 -0.00013 0.00019 -0.00115
Mg4 -0.00053 0.00038 -0.00004
Mg5 0.00108 0.00064 0.00165
Mg6 -0.00048 0.00118 0.00087
Mg7 -0.00231 0.00011 0.00376
Cl1 0.00093 -0.00199 0.00135
Cl2 -0.00036 -0.00245 -0.00191
Cl3 -0.00001 0.00340 0.00152
Cl4 0.00045 -0.00093 -0.00069
Cl5 0.00122 0.00163 -0.00091
Cl6 0.00019 0.00206 0.00166
Cl7 0.00062 -0.00104 -0.00220
Cl8 0.00037 0.00168 0.00095
Cl9 -0.00127 0.00025 0.00496
Cl10 0.00041 0.00072 -0.00137
Cl11 -0.00029 -0.00358 -0.00811
Cl12 -0.00031 -0.00022 -0.00082
Cl13 -0.00008 0.00005 -0.00042
Cl14 0.00156 -0.00154 0.04400
Cl15 -0.00048 0.00113 -0.00086
Cl16 -0.00063 0.00079 0.00210
Cl17 0.00340 0.00119 -0.00430
Cl18 0.00046 -0.00086 0.00018
Cl19 -0.00075 -0.00150 -0.00013
Cl20 -0.00050 0.00134 -0.00160
Cl21 -0.00028 -0.00040 -0.00128
Cl22 0.00056 0.00061 0.00258
Cl23 0.00032 -0.00116 -0.00153
Cl24 -0.00346 -0.00272 -0.00246
As1 0.00069 -0.00067 -0.00033
As2 0.00076 -0.00002 -0.00110
As3 0.00059 -0.00005 -0.00164
As4 -0.00016 0.00049 0.00040
As5 0.00004 0.00020 -0.00204
As6 0.00189 -0.00039 -0.00193
Ba1 -0.00073 0.00280 0.00221
Ba2 -0.00156 -0.00027 -0.00348
Ba3 0.00117 -0.00051 0.00404
Ba4 0.00087 -0.00070 -0.00045
Ba5 0.00451 0.00222 -0.01006
Ba6 -0.00158 -0.00133 -0.00686
Ba7 -0.00825 0.00448 -0.01328
Ba8 0.00044 0.00089 0.00158
Ba9 0.00024 -0.00187 0.00072
Ba10 0.00057 0.00014 0.00340
Ba11 0.00305 -0.00473 -0.00864
Ba12 -0.00078 0.00127 0.00168

Cl15 moved by 0.01500 0.00000 0.00000
Be1 0.00119 0.00149 0.00048
Be2 -0.00108 0.00014 -0.00057
Mg1 0.00461 -0.00181 -0.00724
Mg2 -0.00108 -0.00101 -0.00076
Mg3 0.00162 -0.00070 -0.00092
Mg4 -0.00164 -0.00067 -0.00089
Mg5 0.00054 0.00020 -0.00011
Mg6 0.00068 0.00168 -0.00003
Mg7 -0.00134 0.00019 0.00311
Cl1 0.00109 -0.00064 0.00068
Cl2 0.00256 0.00128 -0.00111
Cl3 0.00006 0.00019 -0.00027
Cl4 0.00019 -0.00035 -0.00019
Cl5 0.00076 0.00047 0.00132
Cl6 -0.00027 -0.00030 0.00002
Cl7 0.00181 -0.00656 -0.00162
Cl8 0.00034 0.00202 0.00057
Cl9 0.00005 0.00019 0.00033
Cl10 0.00088 0.00144 -0.00061
Cl11 -0.00025 -0.00015 -0.00014
Cl12 0.00095 0.00318 0.00396
Cl13 0.00251 -0.00263 -0.00346
Cl14 -0.00005 0.00062 -0.00015
Cl15 -0.01847 0.00631 0.00520
Cl16 0.00017 0.00002 0.00017
Cl17 0.00023 -0.00084 0.00058
Cl18 0.00013 -0.00015 -0.00011
Cl19 -0.00013 -0.00052 -0.00056
Cl20 -0.00039 0.00018 0.00065
Cl21 -0.00022 -0.00012 -0.00006
Cl22 -0.00014 0.00013 0.00054
Cl23 -0.00005 -0.00123 -0.00007
Cl24 -0.00065 -0.00058 -0.00004
As1 -0.00046 -0.00299 0.00341
As2 0.00081 0.00054 0.00083
As3 0.00023 -0.00035 0.00034
As4 -0.00118 0.00015 0.00101
As5 0.00310 0.00046 -0.00551
As6 0.00153 -0.00105 -0.00106
Ba1 -0.00092 0.00102 0.00078
Ba2 -0.00141 0.00015 -0.00066
Ba3 0.00060 -0.00060 0.00263
Ba4 0.00060 0.00021 -0.00044
Ba5 -0.00006 0.00011 -0.00051
Ba6 0.00004 0.00026 -0.00007
Ba7 0.00038 -0.00009 0.00034
Ba8 0.00290 0.00101 0.00035
Ba9 0.00095 -0.00127 0.00083
Ba10 0.00075 0.00027 0.00042
Ba11 -0.00091 -0.00054 -0.00076
Ba12 -0.00154 0.00125 -0.00065

Cl15 moved by -0.01500 0.00000 0.00000
Be1 -0.00094 -0.00025 -0.00062
Be2 -0.00149 0.00000 -0.00034
Mg1 -0.00567 -0.00085 0.00630
Mg2 0.00295 -0.00044 -0.00001
Mg3 -0.00149 0.00138 -0.00118
Mg4 0.00031 0.00118 -0.00075
Mg5 0.00107 0.00023 -0.00006
Mg6 -0.00126 -0.00045 -0.00077
Mg7 -0.00288 -0.00014 0.00182
Cl1 0.00019 -0.00138 0.00208
Cl2 -0.00285 -0.00598 -0.00039
Cl3 0.00009 0.00015 -0.00039
Cl4 0.00016 -0.00030 -0.00016
Cl5 -0.00041 0.00064 0.00103
Cl6 -0.00012 -0.00029 -0.00024
Cl7 -0.00055 0.00477 0.00029
Cl8 0.00071 0.00174 0.00041
Cl9 -0.00003 0.00029 0.00026
Cl10 -0.00023 0.00025 -0.00027
Cl11 -0.00027 0.00007 -0.00008
Cl12 -0.00132 -0.00360 -0.00410
Cl13 -0.00295 0.00270 0.00423
Cl14 -0.00001 0.00071 -0.00020
Cl15 0.01700 -0.00374 -0.00541
Cl16 -0.00009 0.00001 -0.00012
Cl17 0.00006 -0.00083 0.00041
Cl18 0.00010 -0.00034 -0.00053
Cl19 -0.00008 -0.00046 -0.00020
Cl20 -0.00020 0.00105 -0.00126
Cl21 -0.00017 -0.00036 -0.00012
Cl22 -0.00014 0.00013 0.00054
Cl23 0.00048 -0.00045 0.00028
Cl24 -0.00041 -0.00007 0.00043
As1 0.00167 0.00174 -0.00296
As2 0.00098 0.00036 -0.00098
As3 0.00025 0.00027 0.00037
As4 0.00025 -0.00036 0.00112
As5 -0.00298 0.00039 0.00293
As6 0.00185 -0.00024 -0.00080
Ba1 0.00072 0.00097 0.00056
Ba2 -0.00140 0.00044 -0.00071
Ba3 0.00213 0.00002 0.00104
Ba4 0.00099 0.00057 0.00021
Ba5 0.00028 -0.00015 -0.00021
Ba6 -0.00011 0.00018 0.00008
Ba7 0.00038 -0.00039 0.00043
Ba8 -0.00214 0.00047 -0.00099
Ba9 -0.00075 -0.00095 0.00030
Ba10 -0.00091 0.00055 -0.00035
Ba11 -0.00068 -0.00087 -0.00048
Ba12 -0.00010 0.00160 -0.00045

Cl15 moved by 0.00011 0.01500 -0.00001
Be1 -0.00051 -0.00059 -0.00016
Be2 -0.00168 -0.00034 -0.00045
Mg1 -0.00047 0.00307 0.00340
Mg2 0.00125 0.00069 -0.00032
Mg3 -0.00099 0.00101 -0.00084
Mg4 0.00002 0.00096 -0.00008
Mg5 0.00093 -0.00072 0.00007
Mg6 0.00033 0.00072 -0.00043
Mg7 -0.00252 -0.00162 0.00005
Cl1 0.00049 -0.00142 0.00135
Cl2 0.00291 0.00250 -0.00090
Cl3 0.00008 -0.00005 -0.00032
Cl4 0.00034 0.00016 -0.00016
Cl5 0.00024 0.00033 0.00041
Cl6 -0.00010 -0.00016 -0.00016
Cl7 -0.00454 0.01122 0.00140
Cl8 0.00063 0.00155 0.00033
Cl9 -0.00003 0.00039 0.00032
Cl10 0.00079 0.00112 -0.00108
Cl11 -0.00040 0.00043 -0.00014
Cl12 0.00286 0.00195 0.00502
Cl13 -0.00267 0.00055 0.00317
Cl14 0.00000 0.00079 -0.00013
Cl15 0.00447 -0.04762 -0.00956
Cl16 -0.00011 0.00015 -0.00008
Cl17 0.00014 -0.00026 0.00055
Cl18 0.00003 -0.00021 0.00008
Cl19 -0.00001 -0.00050 -0.00009
Cl20 -0.00072 0.00060 -0.00190
Cl21 -0.00152 0.00196 0.00067
Cl22 -0.00013 -0.00009 0.00058
Cl23 0.00121 0.00125 0.00040
Cl24 -0.00069 -0.00035 0.00035
As1 -0.00049 0.00088 -0.00457
As2 0.00105 0.00067 0.00201
As3 0.00025 0.00057 0.00083
As4 -0.00018 0.00012 0.00097
As5 -0.00058 -0.00110 -0.00084
As6 0.00156 0.00094 -0.00119
Ba1 -0.00019 -0.00006 -0.00011
Ba2 -0.00142 0.00060 -0.00086
Ba3 0.00069 0.00435 0.00320
Ba4 0.00085 0.00018 0.00022
Ba5 0.00019 -0.00031 0.00011
Ba6 -0.00003 -0.00021 -0.00009
Ba7 0.00037 -0.00068 0.00023
Ba8 -0.00040 0.02099 -0.00189
Ba9 0.00019 0.00040 0.00009
Ba10 -0.00040 -0.00258 0.00213
Ba11 -0.00089 -0.00053 -0.00116
Ba12 -0.00021 -0.00170 -0.00043

Cl15 moved by -0.00011 -0.01500 0.00001
Be1 0.00074 0.00183 0.00004
Be2 -0.00091 0.00049 -0.00046
Mg1 -0.00051 -0.00562 -0.00436
Mg2 0.00065 -0.00213 -0.00045
Mg3 0.00110 -0.00032 -0.00126
Mg4 -0.00134 -0.00043 -0.00157
Mg5 0.00068 0.00114 -0.00024
Mg6 -0.00093 0.00049 -0.00037
Mg7 -0.00169 0.00167 0.00489
Cl1 0.00079 -0.00060 0.00142
Cl2 -0.00328 -0.00717 -0.00058
Cl3 0.00007 0.00039 -0.00034
Cl4 0.00001 -0.00081 -0.00020
Cl5 0.00008 0.00080 0.00190
Cl6 -0.00029 -0.00042 -0.00005
Cl7 0.00602 -0.01334 -0.00276
Cl8 0.00042 0.00221 0.00065
Cl9 0.00006 0.00010 0.00027
Cl10 -0.00013 0.00055 0.00020
Cl11 -0.00012 -0.00051 -0.00008
Cl12 -0.00316 -0.00239 -0.00511
Cl13 0.00219 -0.00057 -0.00244
Cl14 -0.00005 0.00054 -0.00021
Cl15 -0.00532 0.04874 0.00952
Cl16 0.00019 -0.00012 0.00013
Cl17 0.00015 -0.00141 0.00043
Cl18 0.00020 -0.00028 -0.00072
Cl19 -0.00019 -0.00048 -0.00067
Cl20 0.00015 0.00065 0.00127
Cl21 0.00109 -0.00240 -0.00081
Cl22 -0.00015 0.00035 0.00049
Cl23 -0.00075 -0.00291 -0.00017
Cl24 -0.00037 -0.00029 0.00004
As1 0.00165 -0.00213 0.00495
As2 0.00072 0.00024 -0.00217
As3 0.00023 -0.00064 -0.00013
As4 -0.00074 -0.00034 0.00116
As5 0.00066 0.00194 -0.00166
As6 0.00182 -0.00221 -0.00069
Ba1 -0.00002 0.00207 0.00144
Ba2 -0.00139 0.00000 -0.00050
Ba3 0.00133 -0.00486 0.00036
Ba4 0.00074 0.00060 -0.00044
Ba5 0.00002 0.00026 -0.00082
Ba6 -0.00004 0.00065 0.00010
Ba7 0.00039 0.00020 0.00054
Ba8 0.00107 -0.01794 0.00123
Ba9 0.00002 -0.00260 0.00105
Ba10 0.00025 0.00336 -0.00209
Ba11 -0.00070 -0.00089 -0.00006
Ba12 -0.00144 0.00453 -0.00065

Cl15 moved by 0.00086 0.00013 0.01498
Be1 0.00177 0.00295 0.00055
Be2 -0.00153 0.00048 -0.00029
Mg1 -0.00534 0.00467 0.06834
Mg2 0.00129 -0.00089 -0.00140
Mg3 0.00046 0.00050 -0.00251
Mg4 -0.00188 0.00161 0.00136
Mg5 0.00033 -0.00079 -0.00005
Mg6 0.00006 -0.00023 -0.00123
Mg7 -0.00131 -0.00041 0.00469
Cl1 0.00068 -0.00116 0.00298
Cl2 -0.00020 -0.00368 -0.00281
Cl3 0.00009 0.00014 0.00102
Cl4 0.00040 -0.00036 0.00036
Cl5 -0.00024 -0.00033 0.00250
Cl6 -0.00038 -0.00034 0.00104
Cl7 -0.00009 -0.00099 -0.00392
Cl8 0.00038 0.00194 0.00162
Cl9 0.00013 0.00020 0.00137
Cl10 0.00077 0.00079 -0.00249
Cl11 -0.00046 -0.00018 0.00044
Cl12 0.00425 0.00694 0.00632
Cl13 -0.00333 0.00420 0.00339
Cl14 -0.00011 0.00064 0.00089
Cl15 0.00360 -0.00834 -0.09430
Cl16 0.00032 -0.00001 0.00129
Cl17 0.00027 -0.00055 0.00116
Cl18 0.00021 0.00003 0.00103
Cl19 -0.00020 -0.00021 0.00079
Cl20 0.00095 -0.00111 0.00272
Cl21 -0.00035 0.00010 -0.00101
Cl22 -0.00013 0.00008 0.00187
Cl23 0.00043 -0.00041 -0.00087
Cl24 -0.00075 -0.00002 0.00112
As1 0.00141 -0.00717 0.00573
As2 0.00089 0.00220 0.00190
As3 -0.00001 0.00028 -0.00026
As4 -0.00075 -0.00095 0.00131
As5 -0.00357 0.00035 0.00112
As6 0.00181 -0.00139 -0.00260
Ba1 -0.00045 -0.00127 -0.00006
Ba2 -0.00147 0.00020 -0.00315
Ba3 0.00086 0.00135 0.00631
Ba4 0.00083 0.00088 -0.00172
Ba5 -0.00009 0.00068 -0.00298
Ba6 0.00003 0.00001 -0.00200
Ba7 0.00033 -0.00018 -0.00111
Ba8 0.00100 -0.00288 0.00580
Ba9 0.00056 -0.00144 -0.00375
Ba10 0.00013 0.00320 0.00057
Ba11 -0.00078 -0.00082 -0.00315
Ba12 -0.00080 0.00170 0.00206

Cl15 moved by -0.00086 -0.00013 -0.01498
Be1 -0.00155 -0.00173 -0.00069
Be2 -0.00104 -0.00034 -0.00062
Mg1 0.00491 -0.00803 -0.07493
Mg2 0.00060 -0.00056 0.00063
Mg3 -0.00035 0.00019 0.00042
Mg4 0.00056 -0.00110 -0.00303
Mg5 0.00129 0.00123 -0.00013
Mg6 -0.00066 0.00145 0.00043
Mg7 -0.00292 0.00047 0.00022
Cl1 0.00060 -0.00086 -0.00021
Cl2 -0.00006 -0.00090 0.00132
Cl3 0.00006 0.00020 -0.00168
Cl4 -0.00004 -0.00028 -0.00072
Cl5 0.00055 0.00144 -0.00018
Cl6 0.00000 -0.00025 -0.00126
Cl7 0.00135 -0.00071 0.00262
Cl8 0.00067 0.00182 -0.00063
Cl9 -0.00010 0.00028 -0.00079
Cl10 -0.00013 0.00088 0.00163
Cl11 -0.00007 0.00009 -0.00067
Cl12 -0.00447 -0.00721 -0.00637
Cl13 0.00283 -0.00414 -0.00268
Cl14 0.00006 0.00069 -0.00124
Cl15 -0.00513 0.01115 0.09989
Cl16 -0.00024 0.00005 -0.00124
Cl17 0.00002 -0.00112 -0.00017
Cl18 0.00002 -0.00052 -0.00168
Cl19 -0.00001 -0.00077 -0.00156
Cl20 -0.00148 0.00231 -0.00328
Cl21 -0.00003 -0.00059 0.00084
Cl22 -0.00014 0.00018 -0.00080
Cl23 0.00000 -0.00127 0.00107
Cl24 -0.00030 -0.00063 -0.00073
As1 -0.00024 0.00604 -0.00540
As2 0.00089 -0.00132 -0.00208
As3 0.00049 -0.00037 0.00098
As4 -0.00018 0.00075 0.00083
As5 0.00372 0.00050 -0.00367
As6 0.00156 0.00011 0.00075
Ba1 0.00023 0.00326 0.00141
Ba2 -0.00134 0.00040 0.00180
Ba3 0.00119 -0.00189 -0.00272
Ba4 0.00075 -0.00011 0.00148
Ba5 0.00030 -0.00071 0.00227
Ba6 -0.00009 0.00043 0.00201
Ba7 0.00042 -0.00029 0.00188
Ba8 -0.00022 0.00437 -0.00643
Ba9 -0.00034 -0.00079 0.00486
Ba10 -0.00027 -0.00236 -0.00049
Ba11 -0.00081 -0.00059 0.00193
Ba12 -0.00084 0.00115 -0.00317

Cl16 moved by 0.01500 0.00000 0.00000
Be1 -0.00076 0.00036 -0.00026
Be2 -0.00166 0.00019 -0.00043
Mg1 -0.00077 -0.00088 -0.00057
Mg2 0.00110 -0.00043 -0.00021
Mg3 -0.00036 0.00027 -0.00073
Mg4 -0.00007 0.00014 -0.00086
Mg5 0.00133 0.00007 -0.00087
Mg6 -0.00047 0.00086 -0.00001
Mg7 -0.00239 0.00003 0.00255
Cl1 0.00001 -0.00178 0.00121
Cl2 -0.00018 -0.00230 -0.00078
Cl3 0.00115 0.00143 0.00033
Cl4 -0.00019 -0.00009 -0.00041
Cl5 0.00017 0.00067 0.00131
Cl6 0.01950 0.00005 -0.00083
Cl7 0.00071 -0.00089 -0.00077
Cl8 0.00113 0.00163 -0.00033
Cl9 -0.00104 0.00040 0.00052
Cl10 0.00021 0.00090 -0.00052
Cl11 0.00091 0.00073 -0.00129
Cl12 -0.00020 -0.00028 0.00005
Cl13 -0.00019 -0.00005 0.00045
Cl14 0.00064 0.00093 0.00046
Cl15 -0.00032 0.00102 0.00048
Cl16 -0.05603 -0.00542 -0.00796
Cl17 0.00105 0.00203 0.00275
Cl18 0.00084 -0.00106 0.00016
Cl19 -0.00180 -0.00073 -0.00069
Cl20 -0.00030 0.00077 -0.00015
Cl21 -0.00026 -0.00023 -0.00013
Cl22 -0.00059 0.00063 0.00080
Cl23 0.00026 -0.00085 0.00003
Cl24 -0.00080 -0.00124 -0.00003
As1 0.00114 -0.00165 0.00169
As2 0.00097 0.00044 -0.00009
As3 0.00014 -0.00006 -0.00054
As4 0.00042 0.00003 -0.00013
As5 0.00010 0.00038 -0.00138
As6 0.00221 -0.00056 -0.00067
Ba1 -0.00014 0.00137 0.00043
Ba2 0.00516 0.00948 0.00237
Ba3 0.00100 -0.00023 0.00165
Ba4 0.01416 -0.00274 0.01706
Ba5 0.00012 -0.00068 -0.00098
Ba6 0.00790 0.00458 -0.00832
Ba7 0.00748 -0.00746 -0.00379
Ba8 0.00033 0.00067 -0.00053
Ba9 0.00003 -0.00094 0.00003
Ba10 0.00003 0.00016 0.00024
Ba11 -0.00087 -0.00099 0.00003
Ba12 -0.00078 0.00134 -0.00033

Cl16 moved by -0.01500 0.00000 0.00000
Be1 0.00098 0.00086 0.00012
Be2 -0.00091 -0.00004 -0.00048
Mg1 -0.00018 -0.00178 -0.00068
Mg2 0.00078 -0.00101 -0.00055
Mg3 0.00046 0.00041 -0.00137
Mg4 -0.00124 0.00037 -0.00080
Mg5 0.00028 0.00036 0.00070
Mg6 -0.00012 0.00036 -0.00078
Mg7 -0.00183 0.00003 0.00237
Cl1 0.00126 -0.00022 0.00153
Cl2 -0.00009 -0.00229 -0.00070
Cl3 -0.00101 -0.00110 -0.00100
Cl4 0.00054 -0.00055 0.00005
Cl5 0.00016 0.00045 0.00101
Cl6 -0.02015 -0.00061 0.00066
Cl7 0.00057 -0.00086 -0.00054
Cl8 -0.00008 0.00213 0.00131
Cl9 0.00106 0.00004 0.00008
Cl10 0.00044 0.00078 -0.00035
Cl11 -0.00142 -0.00081 0.00106
Cl12 -0.00015 -0.00018 -0.00022
Cl13 -0.00024 0.00005 0.00024
Cl14 -0.00069 0.00040 -0.00080
Cl15 -0.00059 0.00133 -0.00007
Cl16 0.05610 0.00543 0.00761
Cl17 -0.00076 -0.00368 -0.00174
Cl18 -0.00061 0.00056 -0.00082
Cl19 0.00158 -0.00022 -0.00001
Cl20 -0.00028 0.00047 -0.00047
Cl21 -0.00014 -0.00024 -0.00003
Cl22 0.00032 -0.00037 0.00027
Cl23 0.00018 -0.00083 0.00019
Cl24 -0.00025 0.00060 0.00042
As1 0.00005 0.00042 -0.00128
As2 0.00081 0.00046 -0.00008
As3 0.00034 -0.00002 0.00125
As4 -0.00134 -0.00023 0.00225
As5 0.00003 0.00047 -0.00116
As6 0.00117 -0.00072 -0.00118
Ba1 -0.00008 0.00063 0.00091
Ba2 -0.00813 -0.00928 -0.00386
Ba3 0.00103 -0.00029 0.00188
Ba4 -0.01226 0.00337 -0.01665
Ba5 0.00009 0.00064 0.00028
Ba6 -0.00770 -0.00393 0.00794
Ba7 -0.00687 0.00730 0.00474
Ba8 0.00045 0.00088 -0.00015
Ba9 0.00019 -0.00128 0.00111
Ba10 -0.00017 0.00065 -0.00017
Ba11 -0.00071 -0.00042 -0.00126
Ba12 -0.00087 0.00150 -0.00077

Cl16 moved by 0.00011 0.01500 -0.00001
Be1 0.00003 0.00083 -0.00004
Be2 -0.00109 0.00095 -0.00064
Mg1 -0.00061 -0.00174 -0.00078
Mg2 0.00139 -0.00156 0.00157
Mg3 0.00010 0.00053 0.00014
Mg4 -0.00087 0.00026 -0.00074
Mg5 0.00078 -0.00017 -0.00197
Mg6 -0.00025 -0.00016 -0.00074
Mg7 -0.00161 -0.00003 0.00230
Cl1 -0.00043 0.00307 -0.00248
Cl2 -0.00016 -0.00217 -0.00071
Cl3 0.00153 0.00294 0.00064
Cl4 -0.00006 -0.00045 -0.00092
Cl5 0.00029 0.00097 0.00117
Cl6 -0.00050 -0.00399 -0.00008
Cl7 0.00059 -0.00075 -0.00045
Cl8 0.00076 0.00218 -0.00074
Cl9 0.00085 0.00751 -0.00195
Cl10 0.00034 0.00073 -0.00044
Cl11 0.00048 0.00033 -0.00133
Cl12 -0.00024 -0.00024 0.00015
Cl13 -0.00015 0.00005 0.00075
Cl14 -0.00040 0.00166 -0.00093
Cl15 -0.00045 0.00131 0.00017
Cl16 -0.00531 -0.04840 -0.00465
Cl17 0.00279 0.00230 0.00502
Cl18 0.00093 -0.00165 0.00049
Cl19 -0.00037 -0.00073 0.00517
Cl20 -0.00042 0.00104 -0.00029
Cl21 -0.00017 -0.00048 -0.00005
Cl22 -0.00066 0.00220 0.00093
Cl23 0.00024 -0.00107 0.00012
Cl24 -0.00018 0.00159 0.00057
As1 0.00035 -0.00045 -0.00046
As2 0.00082 0.00145 0.00013
As3 0.00011 -0.00011 0.00205
As4 -0.00029 -0.00112 0.00073
As5 0.00030 0.00069 -0.00164
As6 0.00183 -0.00135 -0.00079
Ba1 -0.00042 0.00238 0.00014
Ba2 0.00684 0.01450 0.00327
Ba3 0.00101 -0.00059 0.00171
Ba4 -0.00295 0.00450 -0.00542
Ba5 0.00072 -0.00228 0.00081
Ba6 0.00378 0.00628 -0.00368
Ba7 -0.00799 0.01286 0.00597
Ba8 0.00043 0.00111 -0.00043
Ba9 0.00031 -0.00185 -0.00052
Ba10 -0.00003 0.00011 0.00046
Ba11 -0.00112 -0.00468 -0.00087
Ba12 -0.00090 0.00169 -0.00074

Cl16 moved by -0.00011 -0.01500 0.00001
Be1 0.00019 0.00040 -0.00009
Be2 -0.00148 -0.00079 -0.00027
Mg1 -0.00034 -0.00094 -0.00046
Mg2 0.00048 0.00011 -0.00236
Mg3 0.00001 0.00014 -0.00225
Mg4 -0.00046 0.00024 -0.00092
Mg5 0.00083 0.00061 0.00179
Mg6 -0.00034 0.00138 -0.00007
Mg7 -0.00260 0.00009 0.00262
Cl1 0.00173 -0.00517 0.00533
Cl2 -0.00011 -0.00243 -0.00077
Cl3 -0.00140 -0.00263 -0.00132
Cl4 0.00042 -0.00021 0.00056
Cl5 0.00004 0.00015 0.00114
Cl6 0.00013 0.00341 -0.00014
Cl7 0.00068 -0.00100 -0.00086
Cl8 0.00029 0.00159 0.00174
Cl9 -0.00081 -0.00684 0.00246
Cl10 0.00030 0.00095 -0.00043
Cl11 -0.00101 -0.00042 0.00111
Cl12 -0.00011 -0.00021 -0.00032
Cl13 -0.00028 -0.00006 -0.00006
Cl14 0.00035 -0.00034 0.00058
Cl15 -0.00046 0.00104 0.00023
Cl16 0.00638 0.04831 0.00477
Cl17 -0.00244 -0.00391 -0.00395
Cl18 -0.00071 0.00118 -0.00115
Cl19 0.00016 -0.00020 -0.00595
Cl20 -0.00016 0.00020 -0.00034
Cl21 -0.00022 0.00000 -0.00011
Cl22 0.00039 -0.00194 0.00013
Cl23 0.00020 -0.00061 0.00010
Cl24 -0.00087 -0.00223 -0.00017
As1 0.00083 -0.00075 0.00084
As2 0.00096 -0.00055 -0.00029
As3 0.00037 0.00002 -0.00133
As4 -0.00063 0.00091 0.00137
As5 -0.00018 0.00016 -0.00090
As6 0.00155 0.00005 -0.00107
Ba1 0.00020 -0.00039 0.00120
Ba2 -0.01029 -0.01467 -0.00496
Ba3 0.00102 0.00008 0.00183
Ba4 0.00450 -0.00368 0.00519
Ba5 -0.00051 0.00226 -0.00150
Ba6 -0.00373 -0.00581 0.00352
Ba7 0.00824 -0.01271 -0.00479
Ba8 0.00035 0.00045 -0.00024
Ba9 -0.00009 -0.00038 0.00167
Ba10 -0.00012 0.00071 -0.00040
Ba11 -0.00048 0.00328 -0.00037
Ba12 -0.00075 0.00115 -0.00036

Cl16 moved by 0.00086 0.00013 0.01498
Be1 0.00111 0.00008 -0.00022
Be2 -0.00118 -0.00110 -0.00058
Mg1 -0.00074 -0.00061 -0.00161
Mg2 0.00117 -0.00026 -0.00010
Mg3 0.00004 0.00155 -0.00018
Mg4 -0.00054 0.00070 -0.00203
Mg5 0.00097 -0.00024 -0.00050
Mg6 -0.00036 0.00041 0.00033
Mg7 -0.00222 -0.00049 0.00159
Cl1 0.00059 -0.00332 0.00090
Cl2 -0.00001 -0.00212 0.00014
Cl3 0.00079 0.00123 -0.00056
Cl4 0.00038 -0.00117 0.00092
Cl5 0.00028 0.00061 0.00187
Cl6 0.00124 -0.00028 -0.00489
Cl7 0.00070 -0.00069 0.00047
Cl8 0.00113 0.00132 -0.00145
Cl9 -0.00001 -0.00268 -0.00132
Cl10 0.00025 0.00081 0.00082
Cl11 -0.00134 -0.00131 0.00194
Cl12 -0.00009 -0.00011 0.00116
Cl13 -0.00026 0.00026 0.00205
Cl14 -0.00060 0.00014 -0.00219
Cl15 -0.00030 0.00106 0.00148
Cl16 -0.01167 -0.00527 -0.05955
Cl17 0.00211 0.00282 0.00175
Cl18 -0.00011 0.00031 0.00001
Cl19 -0.00074 0.00499 0.01120
Cl20 -0.00044 0.00063 0.00052
Cl21 -0.00031 -0.00026 0.00124
Cl22 -0.00047 0.00078 -0.00009
Cl23 0.00033 -0.00087 0.00148
Cl24 -0.00024 0.00011 -0.00086
As1 0.00052 -0.00215 0.00240
As2 0.00090 0.00058 -0.00017
As3 0.00034 0.00053 0.00069
As4 -0.00200 -0.00009 0.00380
As5 0.00002 0.00004 -0.00098
As6 0.00110 0.00029 0.00017
Ba1 -0.00094 0.00142 -0.00286
Ba2 0.00099 0.00380 0.00487
Ba3 0.00084 -0.00049 -0.00026
Ba4 0.01951 -0.00462 0.02663
Ba5 -0.00011 0.00068 -0.00029
Ba6 -0.00567 -0.00220 0.00940
Ba7 -0.00455 0.00591 0.00922
Ba8 0.00042 0.00074 -0.00290
Ba9 0.00093 -0.00303 -0.00108
Ba10 -0.00010 0.00075 -0.00234
Ba11 -0.00078 -0.00051 0.00266
Ba12 -0.00085 0.00131 -0.00266

Cl16 moved by -0.00086 -0.00013 -0.01498
Be1 -0.00088 0.00114 0.00008
Be2 -0.00139 0.00123 -0.00033
Mg1 -0.00021 -0.00205 0.00036
Mg2 0.00071 -0.00118 -0.00065
Mg3 0.00006 -0.00085 -0.00190
Mg4 -0.00077 -0.00018 0.00037
Mg5 0.00065 0.00067 0.00034
Mg6 -0.00023 0.00082 -0.00111
Mg7 -0.00200 0.00054 0.00333
Cl1 0.00069 0.00129 0.00184
Cl2 -0.00027 -0.00247 -0.00162
Cl3 -0.00063 -0.00088 -0.00009
Cl4 -0.00003 0.00052 -0.00128
Cl5 0.00005 0.00051 0.00045
Cl6 -0.00158 -0.00031 0.00465
Cl7 0.00058 -0.00106 -0.00179
Cl8 -0.00007 0.00244 0.00241
Cl9 0.00004 0.00314 0.00192
Cl10 0.00040 0.00087 -0.00168
Cl11 0.00083 0.00123 -0.00218
Cl12 -0.00026 -0.00035 -0.00133
Cl13 -0.00017 -0.00028 -0.00136
Cl14 0.00055 0.00118 0.00185
Cl15 -0.00061 0.00129 -0.00107
Cl16 0.01034 0.00549 0.05903
Cl17 -0.00178 -0.00444 -0.00076
Cl18 0.00035 -0.00081 -0.00064
Cl19 0.00056 -0.00615 -0.01230
Cl20 -0.00014 0.00061 -0.00114
Cl21 -0.00008 -0.00021 -0.00140
Cl22 0.00019 -0.00051 0.00117
Cl23 0.00011 -0.00081 -0.00126
Cl24 -0.00082 -0.00076 0.00125
As1 0.00066 0.00091 -0.00197
As2 0.00088 0.00031 0.00000
As3 0.00014 -0.00061 0.00001
As4 0.00105 -0.00011 -0.00163
As5 0.00010 0.00081 -0.00156
As6 0.00227 -0.00156 -0.00202
Ba1 0.00074 0.00057 0.00421
Ba2 -0.00386 -0.00332 -0.00620
Ba3 0.00119 -0.00003 0.00380
Ba4 -0.01686 0.00503 -0.02568
Ba5 0.00032 -0.00073 -0.00043
Ba6 0.00602 0.00290 -0.00975
Ba7 0.00519 -0.00619 -0.00841
Ba8 0.00036 0.00082 0.00222
Ba9 -0.00073 0.00083 0.00220
Ba10 -0.00005 0.00006 0.00240
Ba11 -0.00081 -0.00091 -0.00387
Ba12 -0.00079 0.00153 0.00156

Cl17 moved by 0.01500 0.00000 0.00000
Be1 -0.00043 0.00110 0.00032
Be2 -0.00248 -0.00123 -0.00095
Mg1 -0.00108 -0.00152 -0.00081
Mg2 0.00145 -0.00076 -0.00008
Mg3 -0.00016 0.00018 -0.00110
Mg4 -0.00049 0.00028 -0.00077
Mg5 0.00623 -0.00205 -0.00824
Mg6 -0.00100 0.00145 -0.00072
Mg7 -0.00398 0.00051 0.00290
Cl1 0.00044 -0.00122 0.00130
Cl2 -0.00022 -0.00237 -0.00076
Cl3 0.00012 0.00027 -0.00033
Cl4 0.00018 -0.00025 -0.00008
Cl5 0.00020 0.00056 0.00110
Cl6 0.00184 -0.00290 -0.00211
Cl7 0.00088 -0.00106 -0.00132
Cl8 0.00058 0.00190 0.00058
Cl9 0.00118 -0.00104 0.00455
Cl10 0.00036 0.00084 -0.00047
Cl11 -0.00028 -0.00007 -0.00026
Cl12 -0.00014 -0.00025 -0.00008
Cl13 -0.00025 -0.00002 0.00038
Cl14 0.00245 0.00151 -0.00368
Cl15 -0.00037 0.00117 0.00032
Cl16 0.00095 0.00261 0.00189
Cl17 -0.01788 0.00216 0.00832
Cl18 0.00011 -0.00030 -0.00047
Cl19 -0.00012 -0.00045 -0.00022
Cl20 -0.00027 0.00059 -0.00034
Cl21 -0.00032 -0.00017 -0.00007
Cl22 -0.00019 0.00005 0.00046
Cl23 0.00033 -0.00076 0.00011
Cl24 0.00020 -0.00108 0.00030
As1 0.00083 -0.00022 0.00009
As2 0.00112 0.00218 0.00196
As3 0.00554 -0.00131 -0.00430
As4 0.00012 0.00036 0.00097
As5 0.00008 0.00029 -0.00140
As6 0.00290 -0.00093 0.00099
Ba1 -0.00020 0.00098 0.00068
Ba2 -0.00203 0.00038 -0.00071
Ba3 0.00105 -0.00013 0.00184
Ba4 0.00303 0.00110 -0.00009
Ba5 -0.00053 -0.00004 -0.00029
Ba6 0.00096 0.00033 0.00050
Ba7 -0.00195 -0.00020 -0.00022
Ba8 0.00039 0.00092 -0.00050
Ba9 0.00018 -0.00109 0.00058
Ba10 -0.00010 0.00032 0.00013
Ba11 0.00115 -0.00154 -0.00027
Ba12 -0.00036 0.00091 0.00036

Cl17 moved by -0.01500 0.00000 0.00000
Be1 0.00068 0.00011 -0.00046
Be2 -0.00007 0.00138 0.00001
Mg1 0.00014 -0.00114 -0.00043
Mg2 0.00042 -0.00068 -0.00069
Mg3 0.00028 0.00051 -0.00100
Mg4 -0.00084 0.00024 -0.00089
Mg5 -0.00449 0.00245 0.00796
Mg6 0.00042 -0.00023 -0.00009
Mg7 -0.00023 -0.00046 0.00203
Cl1 0.00085 -0.00079 0.00147
Cl2 -0.00005 -0.00223 -0.00073
Cl3 0.00002 0.00008 -0.00033
Cl4 0.00017 -0.00040 -0.00029
Cl5 0.00014 0.00057 0.00121
Cl6 -0.00222 0.00225 0.00185
Cl7 0.00040 -0.00069 0.00001
Cl8 0.00047 0.00186 0.00041
Cl9 -0.00114 0.00154 -0.00400
Cl10 0.00029 0.00083 -0.00039
Cl11 -0.00024 -0.00001 0.00003
Cl12 -0.00021 -0.00021 -0.00010
Cl13 -0.00018 0.00001 0.00031
Cl14 -0.00249 -0.00015 0.00324
Cl15 -0.00054 0.00118 0.00007
Cl16 -0.00086 -0.00261 -0.00186
Cl17 0.01862 -0.00380 -0.00693
Cl18 0.00012 -0.00020 -0.00018
Cl19 -0.00009 -0.00053 -0.00055
Cl20 -0.00031 0.00065 -0.00029
Cl21 -0.00007 -0.00031 -0.00010
Cl22 -0.00008 0.00021 0.00061
Cl23 0.00011 -0.00091 0.00010
Cl24 -0.00126 0.00046 0.00010
As1 0.00035 -0.00101 0.00031
As2 0.00063 -0.00131 -0.00215
As3 -0.00508 0.00124 0.00508
As4 -0.00106 -0.00057 0.00118
As5 0.00003 0.00055 -0.00114
As6 0.00045 -0.00034 -0.00287
Ba1 -0.00001 0.00101 0.00068
Ba2 -0.00078 0.00023 -0.00065
Ba3 0.00098 -0.00038 0.00170
Ba4 -0.00144 -0.00026 -0.00018
Ba5 0.00074 -0.00001 -0.00040
Ba6 -0.00101 0.00011 -0.00048
Ba7 0.00210 -0.00030 0.00091
Ba8 0.00038 0.00064 -0.00017
Ba9 0.00004 -0.00113 0.00056
Ba10 -0.00005 0.00049 -0.00006
Ba11 -0.00273 0.00012 -0.00097
Ba12 -0.00128 0.00193 -0.00146

Cl17 moved by 0.00011 0.01500 -0.00001
Be1 -0.00046 0.00045 0.00050
Be2 -0.00077 0.00154 -0.00026
Mg1 -0.00111 -0.00365 -0.00183
Mg2 0.00175 -0.00270 0.00052
Mg3 0.00022 -0.00092 -0.00055
Mg4 -0.00064 -0.00075 -0.00045
Mg5 -0.00131 0.00937 0.01281
Mg6 -0.00139 0.00055 -0.00081
Mg7 -0.00256 0.00213 0.00151
Cl1 0.00118 0.00181 0.00149
Cl2 -0.00018 -0.00254 -0.00056
Cl3 0.00062 0.00088 -0.00086
Cl4 0.00028 -0.00067 -0.00026
Cl5 0.00025 0.00063 0.00107
Cl6 -0.00297 0.00215 0.00279
Cl7 0.00075 -0.00125 -0.00029
Cl8 0.00014 0.00348 0.00057
Cl9 -0.00156 -0.00065 -0.00290
Cl10 0.00030 0.00107 -0.00061
Cl11 -0.00038 -0.00038 -0.00015
Cl12 -0.00017 -0.00005 -0.00003
Cl13 -0.00021 0.00016 0.00038
Cl14 0.00140 -0.00022 -0.00232
Cl15 -0.00046 0.00175 0.00049
Cl16 0.00287 0.00310 0.00345
Cl17 0.00296 -0.03970 -0.01528
Cl18 0.00020 -0.00006 0.00013
Cl19 -0.00019 -0.00026 0.00013
Cl20 -0.00036 0.00067 -0.00039
Cl21 -0.00012 -0.00035 -0.00019
Cl22 -0.00068 0.00087 0.00002
Cl23 0.00015 -0.00096 -0.00006
Cl24 -0.00142 0.00015 0.00041
As1 0.00080 0.00186 -0.00157
As2 0.00329 0.00594 0.00661
As3 -0.00092 -0.00215 0.00145
As4 -0.00005 0.00013 -0.00025
As5 0.00084 0.00182 -0.00128
As6 0.00060 -0.00158 -0.00329
Ba1 -0.00010 0.00119 0.00044
Ba2 -0.00154 -0.00211 -0.00155
Ba3 0.00100 -0.00054 0.00158
Ba4 0.00064 0.01296 -0.00118
Ba5 0.00015 -0.00010 0.00039
Ba6 0.00001 0.00199 -0.00185
Ba7 0.00055 0.00553 0.00033
Ba8 0.00038 0.00037 -0.00007
Ba9 0.00012 -0.00175 0.00065
Ba10 -0.00009 0.00073 0.00002
Ba11 -0.00088 -0.00203 0.00161
Ba12 -0.00089 0.00209 -0.00053

Cl17 moved by -0.00011 -0.01500 0.00001
Be1 0.00069 0.00074 -0.00065
Be2 -0.00179 -0.00143 -0.00066
Mg1 0.00016 0.00099 0.00059
Mg2 0.00013 0.00127 -0.00130
Mg3 -0.00011 0.00160 -0.00156
Mg4 -0.00067 0.00126 -0.00122
Mg5 0.00289 -0.00903 -0.01275
Mg6 0.00079 0.00070 0.00001
Mg7 -0.00168 -0.00204 0.00343
Cl1 0.00008 -0.00386 0.00128
Cl2 -0.00009 -0.00206 -0.00092
Cl3 -0.00046 -0.00054 0.00018
Cl4 0.00007 0.00003 -0.00010
Cl5 0.00008 0.00049 0.00124
Cl6 0.00264 -0.00276 -0.00306
Cl7 0.00053 -0.00051 -0.00104
Cl8 0.00093 0.00027 0.00041
Cl9 0.00159 0.00110 0.00351
Cl10 0.00035 0.00061 -0.00026
Cl11 -0.00014 0.00030 -0.00008
Cl12 -0.00018 -0.00041 -0.00014
Cl13 -0.00023 -0.00017 0.00032
Cl14 -0.00145 0.00152 0.00200
Cl15 -0.00045 0.00060 -0.00008
Cl16 -0.00285 -0.00311 -0.00347
Cl17 -0.00273 0.03923 0.01608
Cl18 0.00003 -0.00043 -0.00079
Cl19 -0.00002 -0.00071 -0.00090
Cl20 -0.00022 0.00056 -0.00023
Cl21 -0.00028 -0.00012 0.00002
Cl22 0.00040 -0.00061 0.00103
Cl23 0.00030 -0.00072 0.00027
Cl24 0.00035 -0.00080 -0.00001
As1 0.00040 -0.00308 0.00200
As2 -0.00147 -0.00502 -0.00669
As3 0.00144 0.00204 -0.00079
As4 -0.00089 -0.00031 0.00239
As5 -0.00072 -0.00097 -0.00125
As6 0.00276 0.00036 0.00140
Ba1 -0.00011 0.00080 0.00091
Ba2 -0.00127 0.00270 0.00021
Ba3 0.00103 0.00003 0.00195
Ba4 0.00097 -0.01346 0.00113
Ba5 0.00006 0.00007 -0.00110
Ba6 -0.00008 -0.00157 0.00186
Ba7 0.00022 -0.00602 0.00041
Ba8 0.00040 0.00116 -0.00061
Ba9 0.00010 -0.00047 0.00050
Ba10 -0.00006 0.00008 0.00005
Ba11 -0.00070 0.00093 -0.00294
Ba12 -0.00075 0.00075 -0.00056

Cl17 moved by 0.00086 0.00013 0.01498
Be1 -0.00120 0.00282 0.00118
Be2 -0.00257 0.00113 0.00101
Mg1 -0.00096 -0.00177 -0.00200
Mg2 0.00193 -0.00138 0.00122
Mg3 -0.00005 0.00042 0.00037
Mg4 -0.00028 0.00026 -0.00110
Mg5 -0.00810 0.01502 0.05418
Mg6 -0.00109 -0.00011 0.00217
Mg7 -0.00197 -0.00114 0.00142
Cl1 0.00041 -0.00120 -0.00032
Cl2 -0.00004 -0.00195 0.00001
Cl3 0.00008 -0.00027 0.00002
Cl4 0.00015 -0.00011 0.00112
Cl5 0.00001 0.00042 0.00218
Cl6 -0.00215 0.00336 0.00046
Cl7 0.00071 -0.00040 0.00053
Cl8 0.00051 0.00164 -0.00125
Cl9 0.00503 -0.00312 0.00912
Cl10 0.00028 0.00067 -0.00010
Cl11 -0.00025 0.00013 0.00109
Cl12 -0.00009 -0.00032 0.00085
Cl13 -0.00031 -0.00012 0.00126
Cl14 -0.00346 -0.00126 0.00463
Cl15 -0.00037 0.00124 0.00087
Cl16 0.00234 0.00462 0.00124
Cl17 0.00719 -0.01752 -0.08552
Cl18 -0.00003 -0.00002 0.00038
Cl19 0.00004 -0.00026 0.00038
Cl20 -0.00017 0.00049 0.00077
Cl21 -0.00034 -0.00021 0.00112
Cl22 -0.00013 -0.00034 0.00084
Cl23 0.00035 -0.00086 0.00140
Cl24 0.00018 -0.00098 -0.00186
As1 0.00062 -0.00056 -0.00049
As2 0.00142 0.00496 0.00150
As3 -0.00304 0.00116 0.00183
As4 0.00034 -0.00062 -0.00081
As5 0.00050 0.00089 -0.00151
As6 0.00418 -0.00389 0.00411
Ba1 -0.00016 0.00080 -0.00135
Ba2 -0.00157 -0.00081 -0.00013
Ba3 0.00093 -0.00038 0.00028
Ba4 0.00114 -0.00506 0.00612
Ba5 -0.00014 0.00110 -0.00309
Ba6 0.00033 -0.00159 -0.00374
Ba7 0.00073 -0.00063 0.00591
Ba8 0.00043 0.00170 -0.00221
Ba9 0.00014 -0.00100 -0.00103
Ba10 0.00000 0.00023 -0.00224
Ba11 -0.00063 0.00336 0.00164
Ba12 -0.00084 0.00147 -0.00243

Cl17 moved by -0.00086 -0.00013 -0.01498
Be1 0.00143 -0.00158 -0.00129
Be2 0.00000 -0.00099 -0.00190
Mg1 0.00001 -0.00089 0.00076
Mg2 -0.00005 -0.00006 -0.00198
Mg3 0.00016 0.00026 -0.00246
Mg4 -0.00104 0.00025 -0.00056
Mg5 0.00893 -0.01325 -0.05059
Mg6 0.00050 0.00135 -0.00296
Mg7 -0.00226 0.00120 0.00351
Cl1 0.00087 -0.00081 0.00309
Cl2 -0.00023 -0.00264 -0.00150
Cl3 0.00007 0.00062 -0.00068
Cl4 0.00021 -0.00054 -0.00149
Cl5 0.00032 0.00070 0.00013
Cl6 0.00180 -0.00398 -0.00067
Cl7 0.00057 -0.00135 -0.00185
Cl8 0.00054 0.00212 0.00223
Cl9 -0.00518 0.00372 -0.00880
Cl10 0.00037 0.00101 -0.00077
Cl11 -0.00027 -0.00021 -0.00132
Cl12 -0.00026 -0.00013 -0.00102
Cl13 -0.00013 0.00011 -0.00056
Cl14 0.00352 0.00263 -0.00507
Cl15 -0.00055 0.00111 -0.00047
Cl16 -0.00231 -0.00465 -0.00121
Cl17 -0.00607 0.01435 0.08307
Cl18 0.00026 -0.00047 -0.00103
Cl19 -0.00024 -0.00071 -0.00114
Cl20 -0.00041 0.00076 -0.00140
Cl21 -0.00006 -0.00026 -0.00129
Cl22 -0.00015 0.00060 0.00023
Cl23 0.00010 -0.00081 -0.00118
Cl24 -0.00123 0.00033 0.00226
As1 0.00056 -0.00066 0.00089
As2 0.00036 -0.00404 -0.00166
As3 0.00350 -0.00123 -0.00113
As4 -0.00126 0.00042 0.00293
As5 -0.00038 -0.00004 -0.00103
As6 -0.00076 0.00257 -0.00588
Ba1 -0.00005 0.00120 0.00270
Ba2 -0.00124 0.00141 -0.00123
Ba3 0.00110 -0.00014 0.00326
Ba4 0.00044 0.00585 -0.00638
Ba5 0.00036 -0.00115 0.00240
Ba6 -0.00040 0.00206 0.00379
Ba7 0.00003 0.00016 -0.00518
Ba8 0.00035 -0.00014 0.00153
Ba9 0.00008 -0.00122 0.00217
Ba10 -0.00014 0.00058 0.00231
Ba11 -0.00096 -0.00474 -0.00290
Ba12 -0.00081 0.00136 0.00134

Cl18 moved by 0.01500 0.00000 0.00000
Be1 0.00010 0.00061 -0.00005
Be2 -0.00132 0.00003 -0.00045
Mg1 -0.00046 -0.00130 -0.00073
Mg2 0.00095 -0.00058 -0.00067
Mg3 0.00001 0.00030 -0.00129
Mg4 -0.00063 0.00026 -0.00083
Mg5 0.00082 0.00024 0.00003
Mg6 -0.00032 0.00066 -0.00033
Mg7 -0.00215 -0.00001 0.00239
Cl1 0.00110 -0.00129 0.00210
Cl2 -0.00015 -0.00212 -0.00059
Cl3 -0.00120 0.00021 -0.00065
Cl4 0.00089 -0.00002 0.00050
Cl5 0.00107 0.00160 0.00178
Cl6 -0.00180 -0.00022 -0.00026
Cl7 0.00065 -0.00079 -0.00056
Cl8 0.00014 0.00178 0.00095
Cl9 0.00091 -0.00087 -0.00036
Cl10 0.00031 0.00076 -0.00040
Cl11 -0.00133 0.00005 0.00013
Cl12 -0.00175 -0.00025 0.00007
Cl13 0.00039 -0.00069 0.00066
Cl14 -0.00030 0.00036 -0.00050
Cl15 -0.00044 0.00109 0.00030
Cl16 0.00076 0.00084 -0.00026
Cl17 0.00014 -0.00075 0.00034
Cl18 -0.04254 0.00050 -0.00021
Cl19 0.02067 -0.00045 -0.00051
Cl20 -0.00053 0.00092 -0.00002
Cl21 0.00091 0.00038 -0.00108
Cl22 0.00061 -0.00045 -0.00023
Cl23 -0.00014 -0.00060 -0.00016
Cl24 -0.00050 -0.00050 0.00001
As1 0.00062 -0.00059 0.00030
As2 0.00090 0.00037 -0.00006
As3 0.00026 -0.00001 0.00026
As4 -0.00046 -0.00003 0.00104
As5 0.00004 0.00038 -0.00116
As6 0.00170 -0.00060 -0.00099
Ba1 0.00674 0.00467 -0.00684
Ba2 0.00582 -0.00363 0.00730
Ba3 0.00098 -0.00012 0.00133
Ba4 0.00072 0.00012 0.00009
Ba5 0.00005 0.00011 -0.00028
Ba6 0.00449 -0.00480 -0.00188
Ba7 0.00038 -0.00047 0.00076
Ba8 0.00032 0.00112 -0.00052
Ba9 0.00416 0.00297 0.00254
Ba10 -0.00006 -0.00019 -0.00052
Ba11 -0.00079 -0.00018 -0.00016
Ba12 -0.00075 0.00120 -0.00032

Cl18 moved by -0.01500 0.00000 0.00000
Be1 0.00013 0.00062 -0.00008
Be2 -0.00125 0.00011 -0.00046
Mg1 -0.00049 -0.00137 -0.00052
Mg2 0.00093 -0.00086 -0.00009
Mg3 0.00010 0.00039 -0.00080
Mg4 -0.00069 0.00025 -0.00083
Mg5 0.00079 0.00020 -0.00020
Mg6 -0.00027 0.00057 -0.00046
Mg7 -0.00207 0.00006 0.00253
Cl1 0.00018 -0.00073 0.00067
Cl2 -0.00012 -0.00247 -0.00089
Cl3 0.00135 0.00017 -0.00002
Cl4 -0.00054 -0.00063 -0.00086
Cl5 -0.00074 -0.00048 0.00053
Cl6 0.00142 -0.00039 -0.00003
Cl7 0.00063 -0.00096 -0.00075
Cl8 0.00091 0.00199 0.00003
Cl9 -0.00090 0.00136 0.00095
Cl10 0.00034 0.00092 -0.00046
Cl11 0.00081 -0.00017 -0.00034
Cl12 0.00139 -0.00018 -0.00018
Cl13 -0.00083 0.00068 0.00003
Cl14 0.00025 0.00097 0.00015
Cl15 -0.00047 0.00126 0.00010
Cl16 -0.00068 -0.00080 0.00031
Cl17 0.00015 -0.00092 0.00064
Cl18 0.04275 -0.00102 -0.00040
Cl19 -0.02095 -0.00053 -0.00026
Cl20 -0.00005 0.00032 -0.00061
Cl21 -0.00129 -0.00084 0.00091
Cl22 -0.00089 0.00071 0.00130
Cl23 0.00058 -0.00108 0.00037
Cl24 -0.00056 -0.00015 0.00038
As1 0.00056 -0.00063 0.00010
As2 0.00088 0.00053 -0.00010
As3 0.00022 -0.00007 0.00045
As4 -0.00047 -0.00018 0.00108
As5 0.00008 0.00046 -0.00137
As6 0.00168 -0.00068 -0.00086
Ba1 -0.00672 -0.00248 0.00782
Ba2 -0.00840 0.00404 -0.00829
Ba3 0.00106 -0.00040 0.00220
Ba4 0.00085 0.00065 -0.00031
Ba5 0.00018 -0.00015 -0.00042
Ba6 -0.00474 0.00554 0.00201
Ba7 0.00038 0.00000 0.00002
Ba8 0.00045 0.00045 -0.00017
Ba9 -0.00413 -0.00546 -0.00154
Ba10 -0.00010 0.00100 0.00058
Ba11 -0.00081 -0.00123 -0.00106
Ba12 -0.00090 0.00164 -0.00078

Cl18 moved by 0.00011 0.01500 -0.00001
Be1 0.00021 0.00075 -0.00011
Be2 -0.00135 0.00008 -0.00047
Mg1 -0.00050 -0.00133 -0.00081
Mg2 0.00101 -0.00085 0.00007
Mg3 0.00015 0.00064 -0.00053
Mg4 -0.00073 0.00040 -0.00088
Mg5 0.00077 0.00001 -0.00028
Mg6 -0.00028 0.00042 -0.00024
Mg7 -0.00200 -0.00013 0.00254
Cl1 0.00026 -0.00096 0.00045
Cl2 -0.00032 -0.00183 -0.00077
Cl3 0.00022 0.00736 -0.00336
Cl4 -0.00022 0.00083 -0.00088
Cl5 0.00127 0.00283 0.00214
Cl6 -0.00021 -0.00073 0.00451
Cl7 0.00068 -0.00062 -0.00073
Cl8 0.00073 0.00162 -0.00045
Cl9 -0.00117 0.00269 0.00131
Cl10 0.00030 0.00053 -0.00029
Cl11 -0.00008 0.00594 -0.00234
Cl12 -0.00037 -0.00134 0.00383
Cl13 0.00046 -0.00120 0.00101
Cl14 0.00024 0.00247 0.00041
Cl15 -0.00036 0.00121 0.00047
Cl16 -0.00077 -0.00139 0.00064
Cl17 0.00009 -0.00065 0.00072
Cl18 0.00090 -0.03805 0.00003
Cl19 -0.00006 -0.00501 -0.00007
Cl20 -0.00054 0.00224 0.00025
Cl21 0.00058 0.00005 -0.00134
Cl22 0.00003 0.00116 0.00004
Cl23 0.00000 -0.00095 -0.00075
Cl24 -0.00051 0.00014 0.00012
As1 0.00057 -0.00087 0.00019
As2 0.00083 0.00066 -0.00024
As3 0.00019 0.00011 0.00038
As4 -0.00041 -0.00036 0.00124
As5 0.00008 0.00039 -0.00135
As6 0.00171 -0.00068 -0.00100
Ba1 0.00276 0.00741 -0.00271
Ba2 -0.00416 0.00715 -0.00397
Ba3 0.00112 -0.00068 0.00089
Ba4 0.00111 0.00134 -0.00070
Ba5 0.00023 -0.00461 -0.00095
Ba6 -0.00403 0.00951 0.00161
Ba7 0.00018 -0.00076 -0.00057
Ba8 0.00016 0.00201 -0.00056
Ba9 0.00298 0.00643 0.00154
Ba10 0.00052 -0.00178 0.00127
Ba11 -0.00148 -0.00279 0.00062
Ba12 -0.00082 0.00119 0.00006

Cl18 moved by -0.00011 -0.01500 0.00001
Be1 0.00001 0.00047 -0.00002
Be2 -0.00122 0.00007 -0.00044
Mg1 -0.00045 -0.00134 -0.00044
Mg2 0.00087 -0.00060 -0.00083
Mg3 -0.00004 0.00005 -0.00156
Mg4 -0.00059 0.00011 -0.00078
Mg5 0.00083 0.00042 0.00011
Mg6 -0.00031 0.00080 -0.00055
Mg7 -0.00222 0.00019 0.00238
Cl1 0.00102 -0.00106 0.00231
Cl2 0.00004 -0.00276 -0.00072
Cl3 -0.00008 -0.00719 0.00279
Cl4 0.00056 -0.00149 0.00051
Cl5 -0.00095 -0.00172 0.00016
Cl6 -0.00018 0.00011 -0.00473
Cl7 0.00060 -0.00113 -0.00058
Cl8 0.00032 0.00215 0.00142
Cl9 0.00118 -0.00218 -0.00072
Cl10 0.00035 0.00115 -0.00057
Cl11 -0.00044 -0.00590 0.00205
Cl12 0.00001 0.00092 -0.00398
Cl13 -0.00090 0.00120 -0.00031
Cl14 -0.00029 -0.00115 -0.00075
Cl15 -0.00055 0.00114 -0.00007
Cl16 0.00084 0.00141 -0.00059
Cl17 0.00020 -0.00102 0.00027
Cl18 0.00001 0.03751 -0.00073
Cl19 -0.00015 0.00403 -0.00069
Cl20 -0.00004 -0.00099 -0.00088
Cl21 -0.00098 -0.00053 0.00118
Cl22 -0.00032 -0.00089 0.00104
Cl23 0.00045 -0.00073 0.00097
Cl24 -0.00055 -0.00079 0.00028
As1 0.00062 -0.00035 0.00022
As2 0.00095 0.00023 0.00007
As3 0.00029 -0.00019 0.00033
As4 -0.00051 0.00015 0.00089
As5 0.00004 0.00046 -0.00119
As6 0.00166 -0.00061 -0.00086
Ba1 -0.00287 -0.00537 0.00389
Ba2 0.00146 -0.00660 0.00278
Ba3 0.00091 0.00015 0.00265
Ba4 0.00047 -0.00056 0.00048
Ba5 -0.00003 0.00457 0.00025
Ba6 0.00352 -0.00851 -0.00135
Ba7 0.00058 0.00030 0.00134
Ba8 0.00061 -0.00046 -0.00013
Ba9 -0.00315 -0.00911 -0.00066
Ba10 -0.00066 0.00259 -0.00119
Ba11 -0.00011 0.00137 -0.00186
Ba12 -0.00082 0.00166 -0.00116

Cl18 moved by 0.00086 0.00013 0.01498
Be1 0.00057 0.00036 -0.00023
Be2 -0.00088 -0.00026 -0.00053
Mg1 -0.00041 -0.00135 -0.00185
Mg2 0.00092 -0.00048 -0.00144
Mg3 -0.00004 0.00032 -0.00229
Mg4 -0.00065 0.00016 -0.00192
Mg5 0.00079 0.00020 -0.00074
Mg6 -0.00029 0.00063 -0.00097
Mg7 -0.00217 0.00002 0.00158
Cl1 0.00126 -0.00165 0.00318
Cl2 -0.00019 -0.00213 -0.00017
Cl3 -0.00027 -0.00289 -0.00171
Cl4 -0.00047 -0.00094 -0.00167
Cl5 0.00086 0.00152 0.00104
Cl6 -0.00063 0.00447 0.00949
Cl7 0.00075 -0.00081 0.00025
Cl8 0.00021 0.00155 0.00212
Cl9 -0.00041 0.00084 -0.00003
Cl10 0.00009 0.00082 0.00092
Cl11 -0.00008 -0.00232 -0.00145
Cl12 -0.00038 0.00340 0.00919
Cl13 -0.00047 0.00056 0.00092
Cl14 0.00012 0.00094 -0.00071
Cl15 -0.00025 0.00157 0.00155
Cl16 0.00056 0.00087 0.00030
Cl17 0.00000 -0.00036 0.00119
Cl18 -0.00266 -0.00009 -0.04740
Cl19 0.00132 -0.00022 -0.00511
Cl20 -0.00049 0.00111 -0.00070
Cl21 -0.00134 -0.00134 0.00196
Cl22 0.00071 -0.00084 -0.00127
Cl23 0.00041 -0.00157 0.00128
Cl24 -0.00061 -0.00035 0.00067
As1 0.00061 -0.00059 0.00149
As2 0.00104 0.00035 0.00068
As3 0.00019 -0.00003 0.00127
As4 -0.00066 -0.00005 0.00216
As5 0.00001 0.00043 -0.00031
As6 0.00136 -0.00053 0.00005
Ba1 -0.00513 -0.00187 0.01121
Ba2 0.00562 -0.00406 0.01266
Ba3 0.00151 -0.00189 0.00006
Ba4 0.00156 0.00058 -0.00281
Ba5 0.00008 0.00074 0.00248
Ba6 -0.00174 0.00233 0.00649
Ba7 -0.00028 -0.00176 -0.00079
Ba8 -0.00027 0.00114 -0.00347
Ba9 0.00195 0.00071 0.00711
Ba10 -0.00018 0.00106 -0.00022
Ba11 -0.00063 -0.00016 -0.00095
Ba12 -0.00091 0.00186 -0.00261

Cl18 moved by -0.00086 -0.00013 -0.01498
Be1 -0.00034 0.00086 0.00009
Be2 -0.00169 0.00040 -0.00039
Mg1 -0.00054 -0.00132 0.00060
Mg2 0.00096 -0.00096 0.00067
Mg3 0.00015 0.00037 0.00019
Mg4 -0.00066 0.00035 0.00026
Mg5 0.00083 0.00024 0.00057
Mg6 -0.00030 0.00060 0.00018
Mg7 -0.00205 0.00004 0.00334
Cl1 0.00003 -0.00038 -0.00041
Cl2 -0.00008 -0.00246 -0.00131
Cl3 0.00042 0.00324 0.00102
Cl4 0.00083 0.00029 0.00132
Cl5 -0.00053 -0.00039 0.00128
Cl6 0.00024 -0.00491 -0.00945
Cl7 0.00053 -0.00094 -0.00156
Cl8 0.00084 0.00221 -0.00114
Cl9 0.00045 -0.00037 0.00060
Cl10 0.00056 0.00086 -0.00178
Cl11 -0.00044 0.00222 0.00124
Cl12 0.00004 -0.00397 -0.00962
Cl13 0.00004 -0.00057 -0.00021
Cl14 -0.00017 0.00038 0.00035
Cl15 -0.00067 0.00078 -0.00114
Cl16 -0.00048 -0.00083 -0.00027
Cl17 0.00029 -0.00130 -0.00021
Cl18 0.00199 -0.00025 0.04663
Cl19 -0.00152 -0.00075 0.00435
Cl20 -0.00009 0.00013 0.00008
Cl21 0.00095 0.00088 -0.00213
Cl22 -0.00098 0.00109 0.00232
Cl23 0.00003 -0.00010 -0.00106
Cl24 -0.00045 -0.00030 -0.00029
As1 0.00058 -0.00063 -0.00108
As2 0.00073 0.00054 -0.00085
As3 0.00029 -0.00005 -0.00056
As4 -0.00026 -0.00015 -0.00003
As5 0.00011 0.00042 -0.00223
As6 0.00201 -0.00075 -0.00191
Ba1 0.00536 0.00415 -0.01033
Ba2 -0.00788 0.00428 -0.01338
Ba3 0.00051 0.00139 0.00346
Ba4 0.00004 0.00019 0.00258
Ba5 0.00014 -0.00077 -0.00318
Ba6 0.00162 -0.00180 -0.00646
Ba7 0.00103 0.00128 0.00157
Ba8 0.00105 0.00041 0.00279
Ba9 -0.00185 -0.00310 -0.00603
Ba10 0.00002 -0.00026 0.00026
Ba11 -0.00097 -0.00125 -0.00025
Ba12 -0.00073 0.00098 0.00150

Cl19 moved by 0.01500 0.00000 0.00000
Be1 0.00014 0.00061 -0.00007
Be2 -0.00125 0.00011 -0.00047
Mg1 -0.00048 -0.00137 -0.00053
Mg2 0.00088 -0.00081 -0.00026
Mg3 0.00019 0.00042 -0.00075
Mg4 -0.00069 0.00024 -0.00086
Mg5 0.00078 0.00021 -0.00020
Mg6 -0.00026 0.00057 -0.00047
Mg7 -0.00207 0.00008 0.00250
Cl1 0.00054 -0.00089 0.00123
Cl2 -0.00013 -0.00245 -0.00087
Cl3 0.00077 0.00055 0.00044
Cl4 -0.00087 -0.00053 -0.00040
Cl5 -0.00022 0.00015 0.00085
Cl6 0.00038 -0.00091 0.00025
Cl7 0.00061 -0.00102 -0.00074
Cl8 0.00128 0.00214 -0.00065
Cl9 -0.00029 0.00055 0.00056
Cl10 0.00031 0.00093 -0.00044
Cl11 0.00047 -0.00041 -0.00083
Cl12 0.00068 0.00064 -0.00044
Cl13 -0.00152 0.00019 0.00028
Cl14 0.00064 0.00150 0.00044
Cl15 -0.00048 0.00126 0.00011
Cl16 -0.00165 -0.00025 -0.00056
Cl17 0.00012 -0.00092 0.00063
Cl18 0.02096 -0.00036 -0.00009
Cl19 -0.04310 0.00584 -0.00287
Cl20 0.00059 -0.00046 -0.00109
Cl21 -0.00061 -0.00044 0.00017
Cl22 -0.00141 0.00035 0.00072
Cl23 0.00137 -0.00163 0.00140
Cl24 -0.00053 -0.00019 0.00038
As1 0.00060 -0.00060 0.00010
As2 0.00089 0.00052 -0.00008
As3 0.00023 -0.00008 0.00046
As4 -0.00048 -0.00017 0.00109
As5 0.00006 0.00046 -0.00134
As6 0.00169 -0.00068 -0.00084
Ba1 0.00773 -0.00355 0.00947
Ba2 0.00298 0.00243 -0.00511
Ba3 0.00098 -0.00046 0.00223
Ba4 0.00079 0.00059 -0.00032
Ba5 0.00000 0.00000 -0.00043
Ba6 0.00404 0.00421 0.00160
Ba7 0.00026 -0.00001 0.00003
Ba8 0.00031 0.00041 -0.00018
Ba9 0.00629 -0.00841 -0.00270
Ba10 -0.00008 0.00111 0.00058
Ba11 -0.00074 -0.00111 -0.00107
Ba12 -0.00070 0.00166 -0.00083

Cl19 moved by -0.01500 0.00000 0.00000
Be1 0.00009 0.00062 -0.00006
Be2 -0.00132 0.00004 -0.00044
Mg1 -0.00047 -0.00130 -0.00072
Mg2 0.00099 -0.00064 -0.00050
Mg3 -0.00008 0.00027 -0.00135
Mg4 -0.00063 0.00027 -0.00080
Mg5 0.00083 0.00022 0.00003
Mg6 -0.00033 0.00066 -0.00032
Mg7 -0.00214 -0.00002 0.00242
Cl1 0.00074 -0.00113 0.00154
Cl2 -0.00014 -0.00215 -0.00061
Cl3 -0.00063 -0.00021 -0.00110
Cl4 0.00122 -0.00015 0.00005
Cl5 0.00055 0.00097 0.00147
Cl6 -0.00077 0.00033 -0.00047
Cl7 0.00066 -0.00073 -0.00057
Cl8 -0.00024 0.00162 0.00164
Cl9 0.00031 -0.00006 0.00002
Cl10 0.00034 0.00074 -0.00042
Cl11 -0.00099 0.00034 0.00060
Cl12 -0.00104 -0.00110 0.00026
Cl13 0.00109 -0.00018 0.00046
Cl14 -0.00068 -0.00017 -0.00078
Cl15 -0.00043 0.00109 0.00030
Cl16 0.00173 0.00025 0.00053
Cl17 0.00016 -0.00075 0.00035
Cl18 -0.02066 -0.00013 -0.00056
Cl19 0.04290 -0.00681 0.00231
Cl20 -0.00116 0.00169 0.00046
Cl21 0.00022 -0.00003 -0.00033
Cl22 0.00114 -0.00005 0.00034
Cl23 -0.00093 -0.00005 -0.00119
Cl24 -0.00052 -0.00046 0.00001
As1 0.00058 -0.00061 0.00030
As2 0.00088 0.00037 -0.00008
As3 0.00025 0.00000 0.00025
As4 -0.00045 -0.00004 0.00104
As5 0.00006 0.00039 -0.00119
As6 0.00169 -0.00060 -0.00102
Ba1 -0.00819 0.00576 -0.00854
Ba2 -0.00599 -0.00198 0.00405
Ba3 0.00104 -0.00006 0.00131
Ba4 0.00081 0.00018 0.00010
Ba5 0.00020 -0.00004 -0.00027
Ba6 -0.00394 -0.00351 -0.00147
Ba7 0.00049 -0.00046 0.00075
Ba8 0.00047 0.00115 -0.00051
Ba9 -0.00589 0.00585 0.00368
Ba10 -0.00006 -0.00030 -0.00052
Ba11 -0.00085 -0.00030 -0.00015
Ba12 -0.00095 0.00118 -0.00028

Cl19 moved by 0.00011 0.01500 -0.00001
Be1 0.00022 0.00074 -0.00009
Be2 -0.00135 0.00006 -0.00046
Mg1 -0.00050 -0.00132 -0.00084
Mg2 0.00101 -0.00082 -0.00002
Mg3 0.00017 0.00065 -0.00055
Mg4 -0.00072 0.00039 -0.00090
Mg5 0.00078 0.00000 -0.00028
Mg6 -0.00027 0.00043 -0.00022
Mg7 -0.00200 -0.00014 0.00251
Cl1 0.00051 -0.00118 0.00076
Cl2 -0.00028 -0.00184 -0.00073
Cl3 -0.00028 0.00112 -0.00104
Cl4 -0.00001 0.00568 -0.00240
Cl5 0.00059 0.00241 0.00178
Cl6 0.00050 -0.00140 0.00058
Cl7 0.00072 -0.00056 -0.00071
Cl8 0.00103 0.00186 -0.00080
Cl9 -0.00034 0.00209 0.00082
Cl10 0.00038 0.00052 -0.00029
Cl11 0.00013 0.00117 -0.00076
Cl12 -0.00107 -0.00179 0.00065
Cl13 -0.00003 -0.00097 0.00352
Cl14 0.00084 0.00274 0.00078
Cl15 -0.00049 0.00117 0.00048
Cl16 -0.00023 -0.00027 0.00561
Cl17 0.00019 -0.00061 0.00071
Cl18 0.00032 -0.00477 -0.00002
Cl19 0.00553 -0.03979 -0.00180
Cl20 -0.00137 0.00292 0.00085
Cl21 0.00009 -0.00037 -0.00097
Cl22 -0.00003 0.00717 -0.00281
Cl23 -0.00053 -0.00041 -0.00125
Cl24 -0.00040 0.00013 0.00004
As1 0.00056 -0.00088 0.00023
As2 0.00084 0.00066 -0.00024
As3 0.00019 0.00012 0.00038
As4 -0.00049 -0.00033 0.00125
As5 0.00007 0.00039 -0.00131
As6 0.00170 -0.00066 -0.00100
Ba1 -0.00392 0.00789 -0.00377
Ba2 -0.00023 0.00627 -0.00188
Ba3 0.00089 -0.00062 0.00076
Ba4 0.00046 0.00131 -0.00082
Ba5 0.00006 -0.00458 -0.00089
Ba6 0.00277 0.00765 0.00086
Ba7 0.00050 -0.00089 -0.00052
Ba8 0.00060 0.00206 -0.00055
Ba9 -0.00547 0.01011 0.00334
Ba10 -0.00058 -0.00192 0.00119
Ba11 -0.00020 -0.00274 0.00074
Ba12 -0.00086 0.00116 0.00006

Cl19 moved by -0.00011 -0.01500 0.00001
Be1 0.00001 0.00048 -0.00004
Be2 -0.00122 0.00009 -0.00045
Mg1 -0.00045 -0.00135 -0.00041
Mg2 0.00087 -0.00063 -0.00075
Mg3 -0.00005 0.00004 -0.00154
Mg4 -0.00060 0.00012 -0.00076
Mg5 0.00083 0.00043 0.00010
Mg6 -0.00032 0.00080 -0.00058
Mg7 -0.00221 0.00020 0.00241
Cl1 0.00077 -0.00084 0.00200
Cl2 0.00000 -0.00276 -0.00075
Cl3 0.00043 -0.00076 0.00038
Cl4 0.00036 -0.00620 0.00198
Cl5 -0.00026 -0.00128 0.00052
Cl6 -0.00088 0.00081 -0.00080
Cl7 0.00056 -0.00119 -0.00061
Cl8 0.00003 0.00190 0.00178
Cl9 0.00036 -0.00161 -0.00023
Cl10 0.00027 0.00116 -0.00057
Cl11 -0.00065 -0.00126 0.00052
Cl12 0.00072 0.00134 -0.00082
Cl13 -0.00041 0.00099 -0.00281
Cl14 -0.00088 -0.00140 -0.00112
Cl15 -0.00043 0.00119 -0.00008
Cl16 0.00031 0.00026 -0.00556
Cl17 0.00010 -0.00106 0.00027
Cl18 -0.00009 0.00427 -0.00063
Cl19 -0.00647 0.03899 0.00112
Cl20 0.00080 -0.00170 -0.00149
Cl21 -0.00049 -0.00011 0.00081
Cl22 -0.00024 -0.00708 0.00398
Cl23 0.00098 -0.00127 0.00147
Cl24 -0.00066 -0.00078 0.00036
As1 0.00062 -0.00033 0.00017
As2 0.00094 0.00023 0.00007
As3 0.00028 -0.00020 0.00033
As4 -0.00044 0.00013 0.00088
As5 0.00005 0.00046 -0.00123
As6 0.00168 -0.00062 -0.00086
Ba1 0.00359 -0.00586 0.00494
Ba2 -0.00268 -0.00573 0.00067
Ba3 0.00114 0.00010 0.00278
Ba4 0.00113 -0.00054 0.00060
Ba5 0.00017 0.00454 0.00018
Ba6 -0.00246 -0.00671 -0.00062
Ba7 0.00026 0.00043 0.00129
Ba8 0.00018 -0.00051 -0.00014
Ba9 0.00618 -0.01291 -0.00254
Ba10 0.00043 0.00274 -0.00111
Ba11 -0.00140 0.00132 -0.00198
Ba12 -0.00079 0.00168 -0.00116

Cl19 moved by 0.00086 0.00013 0.01498
Be1 0.00056 0.00034 -0.00019
Be2 -0.00090 -0.00024 -0.00052
Mg1 -0.00046 -0.00135 -0.00178
Mg2 0.00094 -0.00053 -0.00132
Mg3 -0.00008 0.00031 -0.00219
Mg4 -0.00063 0.00014 -0.00191
Mg5 0.00080 0.00019 -0.00076
Mg6 -0.00030 0.00061 -0.00097
Mg7 -0.00217 0.00003 0.00157
Cl1 0.00086 -0.00153 0.00264
Cl2 -0.00017 -0.00221 -0.00021
Cl3 -0.00057 -0.00053 -0.00197
Cl4 -0.00013 -0.00240 -0.00157
Cl5 0.00042 0.00108 0.00065
Cl6 -0.00046 0.00025 0.00027
Cl7 0.00075 -0.00082 0.00027
Cl8 -0.00023 0.00147 0.00278
Cl9 -0.00021 0.00062 -0.00022
Cl10 0.00031 0.00084 0.00085
Cl11 0.00050 -0.00066 -0.00180
Cl12 0.00025 0.00049 0.00038
Cl13 -0.00023 0.00297 0.00737
Cl14 0.00040 0.00133 -0.00041
Cl15 -0.00064 0.00147 0.00138
Cl16 -0.00042 0.00565 0.01193
Cl17 0.00031 -0.00032 0.00124
Cl18 0.00117 0.00002 -0.00504
Cl19 -0.00464 -0.00205 -0.04616
Cl20 -0.00080 0.00142 -0.00039
Cl21 -0.00048 -0.00102 0.00112
Cl22 -0.00004 -0.00317 -0.00057
Cl23 0.00140 -0.00212 0.00244
Cl24 -0.00059 -0.00030 0.00069
As1 0.00055 -0.00062 0.00149
As2 0.00104 0.00037 0.00067
As3 0.00021 -0.00004 0.00131
As4 -0.00084 -0.00004 0.00213
As5 0.00002 0.00044 -0.00033
As6 0.00138 -0.00052 0.00006
Ba1 0.00804 -0.00387 0.01446
Ba2 -0.00413 -0.00129 0.00717
Ba3 0.00041 -0.00175 0.00020
Ba4 -0.00012 0.00069 -0.00306
Ba5 0.00018 0.00063 0.00245
Ba6 0.00143 0.00172 0.00620
Ba7 0.00094 -0.00190 -0.00091
Ba8 0.00092 0.00101 -0.00330
Ba9 -0.00277 0.00244 0.00766
Ba10 0.00004 0.00112 -0.00008
Ba11 -0.00100 -0.00027 -0.00104
Ba12 -0.00080 0.00191 -0.00265

Cl19 moved by -0.00086 -0.00013 -0.01498
Be1 -0.00033 0.00088 0.00006
Be2 -0.00167 0.00038 -0.00039
Mg1 -0.00049 -0.00132 0.00054
Mg2 0.00094 -0.00091 0.00056
Mg3 0.00020 0.00037 0.00010
Mg4 -0.00069 0.00037 0.00025
Mg5 0.00081 0.00024 0.00059
Mg6 -0.00029 0.00062 0.00018
Mg7 -0.00204 0.00003 0.00335
Cl1 0.00042 -0.00049 0.00011
Cl2 -0.00010 -0.00238 -0.00127
Cl3 0.00072 0.00087 0.00130
Cl4 0.00048 0.00173 0.00123
Cl5 -0.00009 0.00005 0.00168
Cl6 0.00007 -0.00083 -0.00051
Cl7 0.00052 -0.00092 -0.00158
Cl8 0.00128 0.00229 -0.00179
Cl9 0.00024 -0.00013 0.00079
Cl10 0.00034 0.00083 -0.00172
Cl11 -0.00103 0.00058 0.00159
Cl12 -0.00061 -0.00096 -0.00053
Cl13 -0.00021 -0.00306 -0.00686
Cl14 -0.00046 -0.00001 0.00005
Cl15 -0.00027 0.00088 -0.00098
Cl16 0.00047 -0.00544 -0.01154
Cl17 -0.00002 -0.00134 -0.00026
Cl18 -0.00095 -0.00051 0.00438
Cl19 0.00532 0.00080 0.04547
Cl20 0.00022 -0.00017 -0.00022
Cl21 0.00009 0.00055 -0.00128
Cl22 -0.00024 0.00343 0.00161
Cl23 -0.00098 0.00045 -0.00224
Cl24 -0.00046 -0.00034 -0.00031
As1 0.00064 -0.00060 -0.00109
As2 0.00074 0.00052 -0.00084
As3 0.00027 -0.00004 -0.00060
As4 -0.00009 -0.00016 0.00000
As5 0.00010 0.00040 -0.00220
As6 0.00199 -0.00076 -0.00191
Ba1 -0.00885 0.00628 -0.01373
Ba2 0.00097 0.00166 -0.00813
Ba3 0.00163 0.00125 0.00332
Ba4 0.00169 0.00009 0.00283
Ba5 0.00002 -0.00068 -0.00315
Ba6 -0.00142 -0.00115 -0.00615
Ba7 -0.00018 0.00141 0.00170
Ba8 -0.00015 0.00055 0.00262
Ba9 0.00306 -0.00478 -0.00654
Ba10 -0.00019 -0.00032 0.00012
Ba11 -0.00058 -0.00114 -0.00016
Ba12 -0.00084 0.00093 0.00155

Cl20 moved by 0.01500 0.00000 0.00000
Be1 0.00016 0.00058 -0.00007
Be2 -0.00122 0.00006 -0.00048
Mg1 -0.00031 -0.00144 -0.00096
Mg2 0.00080 -0.00078 -0.00034
Mg3 0.00019 0.00019 -0.00100
Mg4 -0.00071 0.00011 -0.00081
Mg5 0.00080 0.00026 -0.00014
Mg6 -0.00026 0.00080 -0.00040
Mg7 -0.00215 0.00010 0.00243
Cl1 0.00066 -0.00095 0.00130
Cl2 0.00089 -0.00330 -0.00041
Cl3 -0.00080 0.00033 -0.00062
Cl4 0.00087 -0.00062 -0.00087
Cl5 0.02121 0.00049 0.00176
Cl6 -0.00019 -0.00038 -0.00022
Cl7 0.00009 -0.00120 -0.00061
Cl8 0.00052 0.00192 0.00037
Cl9 0.00098 -0.00039 0.00119
Cl10 0.00033 0.00122 -0.00037
Cl11 -0.00145 0.00000 -0.00032
Cl12 -0.00144 0.00047 0.00006
Cl13 0.00047 0.00045 0.00110
Cl14 -0.00034 0.00048 0.00005
Cl15 -0.00055 0.00074 0.00143
Cl16 0.00003 -0.00011 -0.00013
Cl17 0.00016 -0.00091 0.00062
Cl18 -0.00012 -0.00049 -0.00051
Cl19 0.00076 -0.00157 -0.00093
Cl20 -0.04384 -0.00244 -0.00326
Cl21 0.00072 0.00118 0.00052
Cl22 0.00041 0.00073 0.00033
Cl23 -0.00013 -0.00051 0.00036
Cl24 -0.00054 -0.00033 0.00021
As1 0.00061 -0.00060 0.00032
As2 0.00087 0.00040 -0.00005
As3 0.00023 -0.00009 0.00048
As4 -0.00052 -0.00003 0.00106
As5 -0.00015 0.00047 -0.00170
As6 0.00165 -0.00067 -0.00081
Ba1 -0.00031 0.00084 0.00057
Ba2 -0.00145 0.00009 -0.00033
Ba3 0.00596 0.00224 -0.00330
Ba4 0.00079 0.00039 -0.00005
Ba5 0.00501 -0.00224 0.00506
Ba6 -0.00004 0.00071 0.00052
Ba7 0.00044 -0.00002 0.00021
Ba8 0.00052 0.00050 -0.00056
Ba9 0.00501 -0.00594 -0.00247
Ba10 0.00717 0.00856 0.00330
Ba11 -0.00087 -0.00098 -0.00056
Ba12 -0.00093 0.00168 -0.00093

Cl20 moved by -0.01500 0.00000 0.00000
Be1 0.00007 0.00064 -0.00006
Be2 -0.00135 0.00008 -0.00043
Mg1 -0.00063 -0.00122 -0.00029
Mg2 0.00108 -0.00067 -0.00043
Mg3 -0.00007 0.00049 -0.00109
Mg4 -0.00061 0.00039 -0.00085
Mg5 0.00081 0.00017 -0.00003
Mg6 -0.00033 0.00043 -0.00039
Mg7 -0.00208 -0.00004 0.00249
Cl1 0.00062 -0.00107 0.00146
Cl2 -0.00116 -0.00130 -0.00107
Cl3 0.00096 0.00000 -0.00007
Cl4 -0.00053 -0.00003 0.00052
Cl5 -0.02073 0.00064 0.00058
Cl6 -0.00019 -0.00020 0.00000
Cl7 0.00120 -0.00053 -0.00068
Cl8 0.00053 0.00184 0.00061
Cl9 -0.00095 0.00087 -0.00061
Cl10 0.00032 0.00046 -0.00049
Cl11 0.00093 -0.00004 0.00007
Cl12 0.00109 -0.00098 -0.00022
Cl13 -0.00090 -0.00046 -0.00040
Cl14 0.00029 0.00085 -0.00040
Cl15 -0.00036 0.00161 -0.00103
Cl16 0.00005 0.00015 0.00017
Cl17 0.00013 -0.00076 0.00037
Cl18 0.00036 0.00000 -0.00014
Cl19 -0.00098 0.00061 0.00017
Cl20 0.04323 0.00380 0.00263
Cl21 -0.00113 -0.00167 -0.00069
Cl22 -0.00069 -0.00047 0.00075
Cl23 0.00057 -0.00118 -0.00014
Cl24 -0.00051 -0.00032 0.00018
As1 0.00057 -0.00062 0.00009
As2 0.00091 0.00049 -0.00012
As3 0.00024 0.00001 0.00024
As4 -0.00041 -0.00017 0.00107
As5 0.00027 0.00037 -0.00084
As6 0.00172 -0.00061 -0.00104
Ba1 0.00012 0.00116 0.00078
Ba2 -0.00136 0.00051 -0.00102
Ba3 -0.00378 -0.00263 0.00656
Ba4 0.00080 0.00038 -0.00017
Ba5 -0.00464 0.00208 -0.00548
Ba6 -0.00004 -0.00027 -0.00050
Ba7 0.00032 -0.00045 0.00056
Ba8 0.00024 0.00106 -0.00012
Ba9 -0.00498 0.00401 0.00377
Ba10 -0.00757 -0.00815 -0.00343
Ba11 -0.00073 -0.00044 -0.00066
Ba12 -0.00071 0.00116 -0.00017

Cl20 moved by 0.00011 0.01500 -0.00001
Be1 0.00011 0.00029 -0.00009
Be2 -0.00124 -0.00010 -0.00049
Mg1 -0.00052 -0.00090 0.00011
Mg2 0.00080 -0.00056 -0.00038
Mg3 0.00001 0.00019 -0.00109
Mg4 -0.00061 0.00019 -0.00054
Mg5 0.00091 0.00031 -0.00004
Mg6 -0.00026 0.00095 -0.00036
Mg7 -0.00247 -0.00014 0.00148
Cl1 0.00069 -0.00103 0.00142
Cl2 0.00083 -0.00372 0.00024
Cl3 0.00026 -0.00070 0.00165
Cl4 0.00057 0.00067 -0.00094
Cl5 0.00065 -0.00383 0.00098
Cl6 -0.00029 0.00006 -0.00014
Cl7 0.00073 -0.00082 0.00172
Cl8 0.00049 0.00192 0.00065
Cl9 -0.00055 0.00047 -0.00071
Cl10 0.00044 0.00145 -0.00079
Cl11 -0.00023 0.00678 -0.00320
Cl12 -0.00026 0.00879 -0.00301
Cl13 -0.00046 0.00088 -0.00027
Cl14 0.00016 0.00046 -0.00091
Cl15 -0.00089 0.00114 -0.00147
Cl16 0.00019 0.00043 0.00002
Cl17 0.00012 -0.00078 0.00036
Cl18 0.00041 0.00136 0.00014
Cl19 -0.00118 0.00183 0.00045
Cl20 -0.00331 -0.04103 0.00091
Cl21 0.00080 0.00239 0.00076
Cl22 -0.00072 -0.00088 0.00113
Cl23 -0.00011 0.00097 0.00060
Cl24 -0.00054 -0.00054 0.00014
As1 0.00061 -0.00038 -0.00010
As2 0.00091 0.00015 0.00001
As3 0.00025 -0.00002 0.00067
As4 -0.00054 0.00017 0.00101
As5 -0.00002 0.00031 -0.00173
As6 0.00161 -0.00027 -0.00072
Ba1 -0.00033 -0.00350 0.00028
Ba2 -0.00150 -0.00013 -0.00161
Ba3 0.00303 0.00571 -0.00053
Ba4 0.00080 0.00011 -0.00010
Ba5 -0.00173 0.00556 -0.00259
Ba6 -0.00069 -0.00191 0.00144
Ba7 0.00037 -0.00051 0.00079
Ba8 0.00109 -0.00144 0.00099
Ba9 -0.00377 0.00703 0.00310
Ba10 0.00679 0.01163 0.00315
Ba11 -0.00065 0.00027 -0.00079
Ba12 -0.00073 0.00071 -0.00160

Cl20 moved by -0.00011 -0.01500 0.00001
Be1 0.00012 0.00094 -0.00004
Be2 -0.00133 0.00024 -0.00042
Mg1 -0.00043 -0.00177 -0.00136
Mg2 0.00108 -0.00088 -0.00038
Mg3 0.00010 0.00050 -0.00100
Mg4 -0.00071 0.00032 -0.00112
Mg5 0.00070 0.00012 -0.00013
Mg6 -0.00033 0.00027 -0.00043
Mg7 -0.00175 0.00020 0.00344
Cl1 0.00059 -0.00099 0.00135
Cl2 -0.00111 -0.00085 -0.00172
Cl3 -0.00011 0.00102 -0.00233
Cl4 -0.00023 -0.00131 0.00059
Cl5 -0.00035 0.00495 0.00133
Cl6 -0.00009 -0.00065 -0.00007
Cl7 0.00055 -0.00092 -0.00303
Cl8 0.00056 0.00184 0.00033
Cl9 0.00057 0.00003 0.00128
Cl10 0.00021 0.00022 -0.00008
Cl11 -0.00030 -0.00703 0.00306
Cl12 -0.00010 -0.00900 0.00275
Cl13 0.00002 -0.00090 0.00096
Cl14 -0.00021 0.00087 0.00056
Cl15 -0.00002 0.00120 0.00188
Cl16 -0.00011 -0.00040 0.00003
Cl17 0.00017 -0.00089 0.00063
Cl18 -0.00018 -0.00186 -0.00078
Cl19 0.00096 -0.00279 -0.00121
Cl20 0.00358 0.04232 -0.00146
Cl21 -0.00120 -0.00288 -0.00093
Cl22 0.00044 0.00113 -0.00006
Cl23 0.00056 -0.00264 -0.00039
Cl24 -0.00051 -0.00010 0.00025
As1 0.00057 -0.00084 0.00051
As2 0.00087 0.00075 -0.00017
As3 0.00023 -0.00006 0.00004
As4 -0.00038 -0.00038 0.00111
As5 0.00014 0.00054 -0.00081
As6 0.00177 -0.00101 -0.00114
Ba1 0.00011 0.00549 0.00107
Ba2 -0.00131 0.00074 0.00024
Ba3 -0.00091 -0.00619 0.00392
Ba4 0.00079 0.00066 -0.00013
Ba5 0.00202 -0.00563 0.00202
Ba6 0.00063 0.00234 -0.00145
Ba7 0.00038 0.00003 -0.00002
Ba8 -0.00031 0.00301 -0.00164
Ba9 0.00361 -0.00882 -0.00169
Ba10 -0.00748 -0.01139 -0.00340
Ba11 -0.00094 -0.00168 -0.00043
Ba12 -0.00091 0.00212 0.00052

Cl20 moved by 0.00086 0.00013 0.01498
Be1 0.00053 0.00056 -0.00007
Be2 -0.00109 -0.00009 -0.00043
Mg1 -0.00047 -0.00140 -0.00254
Mg2 0.00108 -0.00059 -0.00128
Mg3 -0.00018 0.00044 -0.00213
Mg4 -0.00070 0.00050 -0.00122
Mg5 0.00090 0.00003 -0.00088
Mg6 -0.00022 0.00037 -0.00154
Mg7 -0.00266 -0.00039 0.00033
Cl1 0.00066 -0.00098 0.00261
Cl2 -0.00053 -0.00127 -0.00042
Cl3 -0.00019 0.00222 0.00471
Cl4 0.00099 -0.00098 -0.00191
Cl5 0.00099 0.00033 -0.00379
Cl6 -0.00031 -0.00033 0.00066
Cl7 0.00152 0.00118 0.00354
Cl8 0.00061 0.00214 0.00200
Cl9 0.00131 -0.00106 0.00258
Cl10 0.00032 0.00055 -0.00010
Cl11 -0.00059 -0.00318 -0.00131
Cl12 0.00012 -0.00261 -0.00203
Cl13 -0.00096 -0.00058 -0.00171
Cl14 -0.00028 -0.00008 0.00114
Cl15 0.00047 -0.00042 0.00319
Cl16 0.00020 0.00003 0.00083
Cl17 0.00012 -0.00092 0.00159
Cl18 0.00040 0.00032 -0.00075
Cl19 -0.00084 0.00064 -0.00046
Cl20 -0.00605 0.00131 -0.03541
Cl21 0.00047 0.00082 -0.00038
Cl22 0.00011 0.00078 0.00135
Cl23 -0.00003 -0.00037 -0.00054
Cl24 -0.00074 -0.00027 0.00148
As1 0.00060 -0.00092 0.00112
As2 0.00115 0.00051 0.00116
As3 0.00004 0.00007 0.00157
As4 -0.00065 -0.00018 0.00178
As5 0.00012 0.00034 0.00012
As6 0.00153 -0.00036 -0.00030
Ba1 -0.00019 0.00150 0.00350
Ba2 -0.00190 -0.00141 -0.00240
Ba3 -0.00251 -0.00225 0.01128
Ba4 0.00078 0.00050 -0.00168
Ba5 0.00401 -0.00182 0.00966
Ba6 0.00015 0.00099 -0.00030
Ba7 0.00035 0.00025 -0.00186
Ba8 0.00026 0.00169 -0.00021
Ba9 -0.00148 0.00023 0.00719
Ba10 0.00362 0.00460 0.00733
Ba11 -0.00030 -0.00063 -0.00378
Ba12 -0.00054 0.00018 -0.00124

Cl20 moved by -0.00086 -0.00013 -0.01498
Be1 -0.00030 0.00066 -0.00006
Be2 -0.00148 0.00023 -0.00048
Mg1 -0.00048 -0.00126 0.00130
Mg2 0.00080 -0.00086 0.00052
Mg3 0.00030 0.00024 0.00004
Mg4 -0.00062 0.00001 -0.00045
Mg5 0.00071 0.00040 0.00070
Mg6 -0.00038 0.00086 0.00074
Mg7 -0.00155 0.00045 0.00460
Cl1 0.00062 -0.00104 0.00015
Cl2 0.00027 -0.00333 -0.00104
Cl3 0.00033 -0.00183 -0.00527
Cl4 -0.00063 0.00033 0.00154
Cl5 -0.00066 0.00079 0.00609
Cl6 -0.00008 -0.00025 -0.00088
Cl7 -0.00025 -0.00297 -0.00493
Cl8 0.00044 0.00162 -0.00102
Cl9 -0.00127 0.00153 -0.00197
Cl10 0.00032 0.00114 -0.00076
Cl11 0.00007 0.00311 0.00105
Cl12 -0.00047 0.00212 0.00189
Cl13 0.00053 0.00057 0.00243
Cl14 0.00022 0.00140 -0.00149
Cl15 -0.00141 0.00281 -0.00284
Cl16 -0.00012 0.00000 -0.00079
Cl17 0.00017 -0.00075 -0.00060
Cl18 -0.00017 -0.00081 0.00009
Cl19 0.00064 -0.00162 -0.00031
Cl20 0.00483 -0.00001 0.03468
Cl21 -0.00086 -0.00128 0.00022
Cl22 -0.00039 -0.00052 -0.00029
Cl23 0.00047 -0.00130 0.00077
Cl24 -0.00031 -0.00037 -0.00108
As1 0.00058 -0.00030 -0.00072
As2 0.00063 0.00038 -0.00132
As3 0.00044 -0.00015 -0.00086
As4 -0.00028 -0.00002 0.00035
As5 0.00000 0.00051 -0.00266
As6 0.00184 -0.00092 -0.00155
Ba1 -0.00001 0.00049 -0.00215
Ba2 -0.00092 0.00199 0.00105
Ba3 0.00492 0.00200 -0.00824
Ba4 0.00081 0.00027 0.00146
Ba5 -0.00335 0.00148 -0.00977
Ba6 -0.00022 -0.00055 0.00034
Ba7 0.00041 -0.00072 0.00263
Ba8 0.00051 -0.00015 -0.00049
Ba9 0.00160 -0.00230 -0.00599
Ba10 -0.00387 -0.00397 -0.00729
Ba11 -0.00128 -0.00078 0.00255
Ba12 -0.00111 0.00267 0.00012

Cl21 moved by 0.01500 0.00000 0.00000
Be1 -0.00029 0.00076 0.00001
Be2 -0.00211 -0.00036 -0.00047
Mg1 -0.00059 -0.00107 -0.00012
Mg2 0.00112 -0.00042 -0.00033
Mg3 -0.00016 0.00037 -0.00095
Mg4 -0.00015 0.00009 -0.00154
Mg5 0.00138 0.00006 -0.00007
Mg6 -0.00046 0.00112 -0.00030
Mg7 -0.00258 -0.00003 0.00277
Cl1 0.00057 -0.00105 0.00122
Cl2 -0.00127 -0.00327 -0.00096
Cl3 0.00007 0.00031 -0.00021
Cl4 -0.00152 -0.00073 -0.00095
Cl5 -0.00017 0.00092 0.00144
Cl6 -0.00015 -0.00029 -0.00025
Cl7 0.00122 -0.00130 -0.00133
Cl8 0.00059 0.00187 0.00033
Cl9 0.00003 0.00016 0.00031
Cl10 0.00232 0.00330 0.00177
Cl11 0.00033 -0.00076 0.00025
Cl12 0.00067 0.00006 0.00074
Cl13 -0.00148 0.00039 0.00063
Cl14 -0.00003 0.00060 -0.00009
Cl15 -0.00048 -0.00013 0.00005
Cl16 -0.00002 0.00004 -0.00009
Cl17 0.00002 -0.00076 0.00036
Cl18 0.00121 0.00052 -0.00153
Cl19 -0.00052 -0.00020 -0.00065
Cl20 0.00064 0.00161 0.00029
Cl21 -0.05700 0.00018 -0.00127
Cl22 -0.00015 0.00022 0.00064
Cl23 0.02073 -0.00003 -0.00035
Cl24 -0.00054 -0.00052 0.00041
As1 0.00033 -0.00084 -0.00056
As2 0.00095 0.00028 -0.00020
As3 0.00110 -0.00064 0.00225
As4 -0.00007 -0.00008 0.00112
As5 0.00010 0.00043 -0.00126
As6 0.00206 -0.00038 -0.00220
Ba1 0.00891 0.00546 -0.00899
Ba2 -0.00131 0.00004 -0.00036
Ba3 0.00080 -0.00032 0.00218
Ba4 0.00083 0.00030 0.00025
Ba5 0.00000 0.00023 -0.00080
Ba6 -0.00003 0.00052 -0.00011
Ba7 0.00037 -0.00036 0.00027
Ba8 0.00884 -0.00829 -0.00665
Ba9 0.00013 -0.00168 -0.00011
Ba10 0.00562 0.00821 0.00253
Ba11 -0.00077 -0.00064 -0.00061
Ba12 0.01090 -0.00391 0.01349

Cl21 moved by -0.01500 0.00000 0.00000
Be1 0.00052 0.00046 -0.00014
Be2 -0.00045 0.00050 -0.00044
Mg1 -0.00036 -0.00160 -0.00112
Mg2 0.00076 -0.00103 -0.00044
Mg3 0.00027 0.00032 -0.00114
Mg4 -0.00117 0.00042 -0.00012
Mg5 0.00022 0.00037 -0.00010
Mg6 -0.00013 0.00010 -0.00049
Mg7 -0.00163 0.00009 0.00215
Cl1 0.00071 -0.00097 0.00154
Cl2 0.00101 -0.00136 -0.00051
Cl3 0.00008 0.00003 -0.00045
Cl4 0.00188 0.00006 0.00053
Cl5 0.00050 0.00021 0.00087
Cl6 -0.00024 -0.00029 0.00004
Cl7 0.00005 -0.00045 0.00002
Cl8 0.00046 0.00189 0.00064
Cl9 -0.00001 0.00033 0.00026
Cl10 -0.00168 -0.00166 -0.00267
Cl11 -0.00086 0.00069 -0.00048
Cl12 -0.00102 -0.00052 -0.00091
Cl13 0.00105 -0.00035 0.00006
Cl14 -0.00002 0.00072 -0.00026
Cl15 -0.00043 0.00247 0.00035
Cl16 0.00010 -0.00001 0.00013
Cl17 0.00027 -0.00091 0.00063
Cl18 -0.00099 -0.00102 0.00090
Cl19 0.00032 -0.00078 -0.00011
Cl20 -0.00121 -0.00037 -0.00092
Cl21 0.05657 -0.00053 0.00143
Cl22 -0.00013 0.00003 0.00043
Cl23 -0.01997 -0.00163 0.00053
Cl24 -0.00051 -0.00013 -0.00002
As1 0.00085 -0.00038 0.00096
As2 0.00083 0.00062 0.00004
As3 -0.00063 0.00057 -0.00156
As4 -0.00086 -0.00012 0.00101
As5 0.00002 0.00041 -0.00128
As6 0.00130 -0.00091 0.00035
Ba1 -0.00945 -0.00370 0.01080
Ba2 -0.00151 0.00056 -0.00100
Ba3 0.00122 -0.00019 0.00135
Ba4 0.00076 0.00047 -0.00047
Ba5 0.00021 -0.00027 0.00010
Ba6 -0.00003 -0.00009 0.00013
Ba7 0.00039 -0.00011 0.00050
Ba8 -0.00786 0.00945 0.00574
Ba9 0.00009 -0.00053 0.00125
Ba10 -0.00565 -0.00708 -0.00236
Ba11 -0.00082 -0.00077 -0.00061
Ba12 -0.01281 0.00698 -0.01514

Cl21 moved by 0.00011 0.01500 -0.00001
Be1 0.00011 0.00142 -0.00029
Be2 -0.00125 0.00045 -0.00050
Mg1 -0.00057 -0.00220 -0.00100
Mg2 0.00090 -0.00128 -0.00045
Mg3 0.00044 0.00033 -0.00122
Mg4 -0.00057 -0.00010 -0.00261
Mg5 0.00038 0.00027 0.00004
Mg6 -0.00033 -0.00001 -0.00055
Mg7 -0.00189 0.00022 0.00368
Cl1 0.00068 -0.00090 0.00153
Cl2 -0.00118 0.00347 -0.00327
Cl3 -0.00006 0.00059 -0.00034
Cl4 -0.00022 -0.00041 0.00553
Cl5 -0.00021 0.00256 0.00157
Cl6 -0.00017 -0.00053 -0.00010
Cl7 0.00065 -0.00049 -0.00166
Cl8 0.00050 0.00199 0.00062
Cl9 0.00011 0.00032 0.00071
Cl10 0.00241 0.00254 0.00324
Cl11 0.00042 -0.00128 0.00052
Cl12 -0.00052 0.00082 -0.00085
Cl13 0.00091 0.00870 -0.00188
Cl14 -0.00009 0.00067 0.00000
Cl15 -0.00034 0.00334 0.00052
Cl16 0.00005 -0.00022 0.00000
Cl17 0.00021 -0.00095 0.00051
Cl18 0.00074 0.00005 -0.00149
Cl19 -0.00032 -0.00061 -0.00116
Cl20 0.00115 0.00326 0.00065
Cl21 -0.00071 -0.05324 -0.00178
Cl22 -0.00005 0.00052 0.00052
Cl23 0.00018 -0.00465 0.00017
Cl24 -0.00051 -0.00009 0.00011
As1 0.00069 -0.00032 0.00156
As2 0.00091 0.00090 -0.00030
As3 -0.00018 0.00036 -0.00100
As4 -0.00023 -0.00065 0.00132
As5 0.00004 0.00106 -0.00091
As6 0.00209 -0.00194 -0.00123
Ba1 0.00443 0.00729 -0.00366
Ba2 -0.00138 0.00001 -0.00021
Ba3 0.00110 -0.00453 0.00115
Ba4 0.00078 0.00072 -0.00022
Ba5 0.00032 -0.00074 -0.00132
Ba6 -0.00040 0.00162 -0.00046
Ba7 0.00043 0.00014 0.00038
Ba8 -0.00925 0.01482 0.00676
Ba9 0.00072 -0.00339 0.00191
Ba10 0.00633 0.01408 0.00313
Ba11 -0.00082 -0.00105 -0.00066
Ba12 -0.00642 0.00708 -0.00703

Cl21 moved by -0.00011 -0.01500 0.00001
Be1 0.00012 -0.00021 0.00016
Be2 -0.00132 -0.00032 -0.00041
Mg1 -0.00038 -0.00047 -0.00023
Mg2 0.00098 -0.00016 -0.00031
Mg3 -0.00032 0.00035 -0.00088
Mg4 -0.00075 0.00061 0.00095
Mg5 0.00123 0.00016 -0.00021
Mg6 -0.00026 0.00125 -0.00024
Mg7 -0.00233 -0.00015 0.00125
Cl1 0.00060 -0.00111 0.00123
Cl2 0.00089 -0.00794 0.00171
Cl3 0.00021 -0.00025 -0.00032
Cl4 0.00058 -0.00027 -0.00587
Cl5 0.00054 -0.00144 0.00075
Cl6 -0.00022 -0.00006 -0.00012
Cl7 0.00063 -0.00127 0.00033
Cl8 0.00056 0.00177 0.00036
Cl9 -0.00008 0.00016 -0.00013
Cl10 -0.00180 -0.00088 -0.00416
Cl11 -0.00093 0.00118 -0.00075
Cl12 0.00017 -0.00126 0.00068
Cl13 -0.00137 -0.00896 0.00265
Cl14 0.00004 0.00065 -0.00034
Cl15 -0.00057 -0.00099 -0.00012
Cl16 0.00003 0.00026 0.00005
Cl17 0.00007 -0.00072 0.00047
Cl18 -0.00050 -0.00053 0.00083
Cl19 0.00011 -0.00036 0.00039
Cl20 -0.00171 -0.00199 -0.00126
Cl21 -0.00057 0.05282 0.00169
Cl22 -0.00023 -0.00025 0.00055
Cl23 0.00023 0.00296 0.00006
Cl24 -0.00055 -0.00056 0.00028
As1 0.00049 -0.00089 -0.00117
As2 0.00086 -0.00001 0.00013
As3 0.00066 -0.00044 0.00173
As4 -0.00071 0.00045 0.00081
As5 0.00008 -0.00022 -0.00164
As6 0.00127 0.00067 -0.00060
Ba1 -0.00477 -0.00531 0.00517
Ba2 -0.00143 0.00058 -0.00114
Ba3 0.00094 0.00401 0.00239
Ba4 0.00080 0.00004 0.00000
Ba5 -0.00011 0.00071 0.00060
Ba6 0.00034 -0.00118 0.00048
Ba7 0.00033 -0.00061 0.00039
Ba8 0.01061 -0.01389 -0.00789
Ba9 -0.00051 0.00116 -0.00080
Ba10 -0.00593 -0.01248 -0.00276
Ba11 -0.00077 -0.00035 -0.00056
Ba12 0.00473 -0.00426 0.00581

Cl21 moved by 0.00086 0.00013 0.01498
Be1 0.00039 -0.00058 -0.00032
Be2 -0.00021 -0.00053 -0.00035
Mg1 -0.00046 -0.00155 0.00001
Mg2 0.00074 -0.00067 -0.00107
Mg3 0.00000 -0.00006 -0.00182
Mg4 -0.00054 -0.00025 -0.00132
Mg5 0.00099 0.00065 -0.00104
Mg6 -0.00040 0.00137 -0.00116
Mg7 -0.00219 0.00113 0.00311
Cl1 0.00076 -0.00098 0.00230
Cl2 -0.00046 -0.00493 -0.00235
Cl3 -0.00008 0.00018 0.00044
Cl4 -0.00078 0.00560 0.01119
Cl5 -0.00008 0.00105 0.00061
Cl6 -0.00009 -0.00029 0.00128
Cl7 0.00131 -0.00163 -0.00229
Cl8 0.00049 0.00202 0.00161
Cl9 -0.00002 0.00056 0.00206
Cl10 0.00262 0.00363 0.00088
Cl11 -0.00054 0.00061 0.00023
Cl12 -0.00088 -0.00092 -0.00212
Cl13 -0.00028 -0.00291 -0.00164
Cl14 0.00005 0.00078 0.00103
Cl15 -0.00043 0.00186 -0.00073
Cl16 -0.00001 0.00005 0.00134
Cl17 0.00015 -0.00093 0.00169
Cl18 -0.00081 -0.00145 0.00171
Cl19 0.00012 -0.00136 0.00079
Cl20 0.00037 0.00153 -0.00061
Cl21 -0.00412 -0.00256 -0.05583
Cl22 -0.00003 0.00010 0.00128
Cl23 0.00123 -0.00060 -0.00456
Cl24 -0.00071 -0.00048 0.00141
As1 0.00068 -0.00004 0.00064
As2 0.00108 0.00005 0.00040
As3 0.00038 -0.00106 0.00311
As4 -0.00117 0.00058 0.00188
As5 0.00008 0.00066 -0.00118
As6 -0.00001 -0.00037 0.00175
Ba1 -0.00762 -0.00208 0.01176
Ba2 -0.00139 0.00063 -0.00305
Ba3 0.00118 0.00018 0.00461
Ba4 0.00071 0.00036 -0.00214
Ba5 0.00091 -0.00190 -0.00188
Ba6 -0.00085 0.00057 -0.00351
Ba7 0.00038 -0.00029 -0.00211
Ba8 -0.00614 0.00772 0.00903
Ba9 -0.00008 -0.00028 0.00064
Ba10 0.00211 0.00346 0.00594
Ba11 -0.00080 -0.00094 -0.00264
Ba12 0.01445 -0.00570 0.02104

Cl21 moved by -0.00086 -0.00013 -0.01498
Be1 -0.00016 0.00182 0.00019
Be2 -0.00237 0.00068 -0.00056
Mg1 -0.00049 -0.00112 -0.00127
Mg2 0.00114 -0.00077 0.00030
Mg3 0.00011 0.00075 -0.00028
Mg4 -0.00078 0.00077 -0.00035
Mg5 0.00062 -0.00023 0.00087
Mg6 -0.00019 -0.00015 0.00037
Mg7 -0.00202 -0.00109 0.00179
Cl1 0.00052 -0.00104 0.00047
Cl2 0.00020 0.00032 0.00090
Cl3 0.00022 0.00017 -0.00110
Cl4 0.00108 -0.00606 -0.01123
Cl5 0.00041 0.00007 0.00169
Cl6 -0.00029 -0.00029 -0.00150
Cl7 -0.00004 -0.00011 0.00100
Cl8 0.00056 0.00174 -0.00063
Cl9 0.00004 -0.00008 -0.00147
Cl10 -0.00202 -0.00199 -0.00174
Cl11 0.00001 -0.00069 -0.00047
Cl12 0.00053 0.00046 0.00194
Cl13 -0.00015 0.00293 0.00231
Cl14 -0.00010 0.00055 -0.00138
Cl15 -0.00049 0.00049 0.00114
Cl16 0.00009 -0.00001 -0.00129
Cl17 0.00014 -0.00073 -0.00070
Cl18 0.00104 0.00095 -0.00235
Cl19 -0.00033 0.00038 -0.00155
Cl20 -0.00096 -0.00030 -0.00002
Cl21 0.00502 0.00179 0.05600
Cl22 -0.00025 0.00016 -0.00021
Cl23 -0.00084 -0.00108 0.00479
Cl24 -0.00035 -0.00016 -0.00102
As1 0.00051 -0.00119 -0.00023
As2 0.00070 0.00084 -0.00056
As3 0.00010 0.00098 -0.00241
As4 0.00025 -0.00079 0.00025
As5 0.00004 0.00019 -0.00135
As6 0.00341 -0.00091 -0.00364
Ba1 0.00694 0.00381 -0.01003
Ba2 -0.00143 -0.00003 0.00170
Ba3 0.00084 -0.00070 -0.00108
Ba4 0.00088 0.00042 0.00192
Ba5 -0.00069 0.00185 0.00119
Ba6 0.00078 -0.00013 0.00352
Ba7 0.00038 -0.00019 0.00289
Ba8 0.00706 -0.00637 -0.00973
Ba9 0.00030 -0.00193 0.00051
Ba10 -0.00219 -0.00254 -0.00590
Ba11 -0.00080 -0.00047 0.00142
Ba12 -0.01699 0.00903 -0.02309

Cl22 moved by 0.01500 0.00000 0.00000
Be1 0.00002 0.00062 -0.00002
Be2 -0.00135 0.00010 -0.00046
Mg1 -0.00055 -0.00156 -0.00063
Mg2 0.00095 -0.00084 -0.00042
Mg3 0.00013 0.00030 -0.00088
Mg4 -0.00064 0.00019 -0.00079
Mg5 0.00090 0.00035 -0.00013
Mg6 -0.00056 0.00071 -0.00007
Mg7 -0.00227 0.00026 0.00241
Cl1 0.00018 -0.00051 0.00173
Cl2 -0.00011 -0.00237 -0.00064
Cl3 0.02134 0.00054 -0.00081
Cl4 -0.00008 -0.00007 0.00000
Cl5 -0.00091 0.00044 0.00138
Cl6 0.00078 -0.00156 -0.00077
Cl7 0.00067 -0.00093 -0.00056
Cl8 0.00108 0.00235 -0.00002
Cl9 -0.00136 -0.00034 0.00012
Cl10 0.00034 0.00091 -0.00053
Cl11 0.00050 0.00088 0.00035
Cl12 0.00068 0.00036 -0.00086
Cl13 -0.00053 0.00018 0.00012
Cl14 0.00067 0.00015 -0.00091
Cl15 -0.00046 0.00119 0.00021
Cl16 -0.00041 -0.00050 -0.00028
Cl17 0.00009 -0.00138 0.00051
Cl18 0.00087 -0.00007 0.00048
Cl19 -0.00138 -0.00039 -0.00020
Cl20 0.00026 0.00004 -0.00009
Cl21 -0.00021 -0.00015 0.00003
Cl22 -0.04222 0.00538 0.00243
Cl23 0.00021 -0.00073 0.00024
Cl24 -0.00040 0.00010 -0.00090
As1 0.00063 -0.00050 0.00008
As2 0.00114 0.00047 0.00055
As3 0.00030 -0.00003 0.00023
As4 -0.00044 -0.00007 0.00092
As5 0.00007 0.00047 -0.00129
As6 0.00175 -0.00071 -0.00093
Ba1 -0.00008 0.00058 0.00014
Ba2 0.00619 -0.00851 -0.00445
Ba3 0.00097 -0.00003 0.00172
Ba4 0.00065 0.00019 0.00037
Ba5 0.00465 0.00397 0.00226
Ba6 -0.00021 0.00049 0.00009
Ba7 0.00048 0.00007 0.00059
Ba8 0.00045 0.00056 -0.00019
Ba9 0.00412 0.00035 -0.00325
Ba10 -0.00011 0.00061 -0.00030
Ba11 0.00402 -0.00301 0.00406
Ba12 -0.00082 0.00144 -0.00061

Cl22 moved by -0.01500 0.00000 0.00000
Be1 0.00021 0.00061 -0.00011
Be2 -0.00122 0.00004 -0.00045
Mg1 -0.00040 -0.00110 -0.00061
Mg2 0.00093 -0.00061 -0.00033
Mg3 -0.00002 0.00039 -0.00121
Mg4 -0.00068 0.00032 -0.00087
Mg5 0.00071 0.00008 -0.00005
Mg6 -0.00003 0.00052 -0.00072
Mg7 -0.00195 -0.00020 0.00251
Cl1 0.00109 -0.00152 0.00101
Cl2 -0.00017 -0.00223 -0.00084
Cl3 -0.02102 -0.00020 0.00014
Cl4 0.00044 -0.00059 -0.00035
Cl5 0.00124 0.00069 0.00097
Cl6 -0.00118 0.00099 0.00055
Cl7 0.00061 -0.00082 -0.00076
Cl8 -0.00002 0.00141 0.00101
Cl9 0.00139 0.00088 0.00044
Cl10 0.00031 0.00077 -0.00033
Cl11 -0.00102 -0.00097 -0.00058
Cl12 -0.00103 -0.00082 0.00069
Cl13 0.00009 -0.00019 0.00058
Cl14 -0.00072 0.00117 0.00056
Cl15 -0.00045 0.00116 0.00020
Cl16 0.00050 0.00054 0.00032
Cl17 0.00020 -0.00030 0.00048
Cl18 -0.00064 -0.00041 -0.00113
Cl19 0.00117 -0.00063 -0.00054
Cl20 -0.00084 0.00120 -0.00054
Cl21 -0.00019 -0.00032 -0.00019
Cl22 0.04190 -0.00525 -0.00142
Cl23 0.00023 -0.00094 -0.00002
Cl24 -0.00064 -0.00075 0.00129
As1 0.00055 -0.00072 0.00033
As2 0.00064 0.00042 -0.00071
As3 0.00018 -0.00005 0.00048
As4 -0.00048 -0.00014 0.00121
As5 0.00006 0.00038 -0.00125
As6 0.00162 -0.00057 -0.00093
Ba1 -0.00014 0.00142 0.00120
Ba2 -0.00925 0.00952 0.00329
Ba3 0.00105 -0.00048 0.00182
Ba4 0.00095 0.00059 -0.00060
Ba5 -0.00463 -0.00427 -0.00312
Ba6 0.00015 -0.00005 -0.00007
Ba7 0.00027 -0.00055 0.00018
Ba8 0.00033 0.00100 -0.00049
Ba9 -0.00375 -0.00245 0.00414
Ba10 -0.00003 0.00020 0.00036
Ba11 -0.00545 0.00145 -0.00502
Ba12 -0.00083 0.00140 -0.00049

Cl22 moved by 0.00011 0.01500 -0.00001
Be1 0.00021 0.00045 -0.00011
Be2 -0.00133 -0.00025 -0.00050
Mg1 -0.00034 -0.00095 -0.00054
Mg2 0.00073 -0.00004 -0.00113
Mg3 -0.00004 0.00029 -0.00170
Mg4 -0.00061 0.00034 -0.00081
Mg5 0.00083 0.00014 0.00025
Mg6 -0.00032 0.00091 0.00037
Mg7 -0.00211 -0.00019 0.00245
Cl1 0.00115 -0.00170 0.00364
Cl2 -0.00005 -0.00223 -0.00054
Cl3 -0.00026 -0.00434 -0.00055
Cl4 -0.00015 0.00135 0.00027
Cl5 -0.00004 -0.00036 0.00352
Cl6 -0.00133 0.00218 0.00085
Cl7 0.00060 -0.00085 -0.00061
Cl8 -0.00006 0.00117 0.00169
Cl9 0.00020 0.00938 -0.00251
Cl10 0.00033 0.00090 -0.00054
Cl11 0.00069 0.00212 0.00060
Cl12 0.00030 -0.00007 -0.00103
Cl13 -0.00039 -0.00023 -0.00038
Cl14 0.00014 0.00161 -0.00067
Cl15 -0.00046 0.00095 0.00016
Cl16 0.00054 0.00208 0.00062
Cl17 0.00007 -0.00009 0.00002
Cl18 -0.00046 0.00078 -0.00127
Cl19 0.00008 0.00672 -0.00380
Cl20 0.00031 -0.00039 0.00031
Cl21 -0.00010 0.00015 -0.00013
Cl22 0.00527 -0.04199 0.00077
Cl23 0.00007 -0.00044 0.00005
Cl24 0.00009 -0.00037 -0.00139
As1 0.00066 -0.00066 0.00049
As2 0.00076 0.00015 -0.00074
As3 0.00030 0.00024 0.00004
As4 -0.00054 0.00017 0.00127
As5 -0.00007 0.00014 -0.00112
As6 0.00160 -0.00031 -0.00096
Ba1 0.00053 -0.00108 0.00221
Ba2 -0.00940 0.01316 0.00337
Ba3 0.00082 0.00066 0.00150
Ba4 0.00078 -0.00033 -0.00122
Ba5 0.00280 0.00664 0.00114
Ba6 0.00015 -0.00439 -0.00039
Ba7 -0.00025 -0.00243 0.00169
Ba8 0.00040 0.00051 0.00006
Ba9 0.00148 0.00444 -0.00077
Ba10 0.00004 -0.00009 -0.00085
Ba11 -0.00277 0.00504 -0.00253
Ba12 -0.00083 0.00111 -0.00052

Cl22 moved by -0.00011 -0.01500 0.00001
Be1 0.00002 0.00078 -0.00002
Be2 -0.00124 0.00039 -0.00041
Mg1 -0.00061 -0.00172 -0.00071
Mg2 0.00115 -0.00141 0.00037
Mg3 0.00015 0.00040 -0.00040
Mg4 -0.00071 0.00017 -0.00085
Mg5 0.00078 0.00029 -0.00042
Mg6 -0.00027 0.00031 -0.00116
Mg7 -0.00210 0.00024 0.00247
Cl1 0.00013 -0.00033 -0.00088
Cl2 -0.00022 -0.00236 -0.00093
Cl3 0.00038 0.00468 -0.00011
Cl4 0.00050 -0.00199 -0.00063
Cl5 0.00037 0.00150 -0.00119
Cl6 0.00093 -0.00274 -0.00106
Cl7 0.00068 -0.00089 -0.00071
Cl8 0.00110 0.00258 -0.00070
Cl9 -0.00019 -0.00915 0.00318
Cl10 0.00032 0.00078 -0.00032
Cl11 -0.00122 -0.00221 -0.00083
Cl12 -0.00066 -0.00040 0.00086
Cl13 -0.00005 0.00022 0.00108
Cl14 -0.00020 -0.00027 0.00033
Cl15 -0.00046 0.00140 0.00025
Cl16 -0.00046 -0.00205 -0.00057
Cl17 0.00022 -0.00157 0.00097
Cl18 0.00069 -0.00128 0.00061
Cl19 -0.00029 -0.00753 0.00295
Cl20 -0.00089 0.00164 -0.00094
Cl21 -0.00029 -0.00062 -0.00004
Cl22 -0.00473 0.04214 0.00017
Cl23 0.00037 -0.00124 0.00016
Cl24 -0.00114 -0.00027 0.00177
As1 0.00052 -0.00056 -0.00008
As2 0.00102 0.00074 0.00057
As3 0.00018 -0.00032 0.00067
As4 -0.00039 -0.00038 0.00086
As5 0.00020 0.00071 -0.00142
As6 0.00178 -0.00097 -0.00089
Ba1 -0.00073 0.00308 -0.00085
Ba2 0.00602 -0.01195 -0.00439
Ba3 0.00121 -0.00118 0.00202
Ba4 0.00081 0.00111 0.00099
Ba5 -0.00294 -0.00708 -0.00209
Ba6 -0.00023 0.00483 0.00041
Ba7 0.00102 0.00194 -0.00094
Ba8 0.00038 0.00105 -0.00074
Ba9 -0.00120 -0.00662 0.00179
Ba10 -0.00019 0.00088 0.00092
Ba11 0.00128 -0.00652 0.00147
Ba12 -0.00082 0.00173 -0.00058

Cl22 moved by 0.00086 0.00013 0.01498
Be1 0.00024 0.00040 -0.00003
Be2 -0.00094 0.00003 -0.00042
Mg1 -0.00043 -0.00166 -0.00197
Mg2 0.00066 -0.00042 -0.00218
Mg3 0.00021 0.00006 -0.00201
Mg4 -0.00059 -0.00007 -0.00171
Mg5 0.00084 0.00055 -0.00051
Mg6 -0.00026 0.00053 -0.00190
Mg7 -0.00235 0.00027 0.00126
Cl1 0.00098 0.00034 0.00578
Cl2 -0.00009 -0.00180 0.00058
Cl3 0.00173 -0.00006 -0.00536
Cl4 -0.00017 0.00030 -0.00059
Cl5 0.00029 0.00290 0.00700
Cl6 -0.00069 0.00046 -0.00046
Cl7 0.00079 -0.00070 0.00064
Cl8 0.00074 0.00242 0.00110
Cl9 -0.00046 -0.00213 -0.00176
Cl10 0.00021 0.00088 0.00061
Cl11 0.00051 0.00113 -0.00021
Cl12 -0.00117 -0.00138 0.00189
Cl13 -0.00004 -0.00071 0.00163
Cl14 0.00082 -0.00003 -0.00231
Cl15 -0.00046 0.00122 0.00154
Cl16 0.00028 0.00040 -0.00065
Cl17 0.00006 -0.00137 0.00080
Cl18 -0.00061 -0.00072 -0.00203
Cl19 0.00002 -0.00381 -0.00145
Cl20 -0.00046 0.00117 0.00054
Cl21 -0.00009 -0.00024 0.00067
Cl22 -0.00084 0.00046 -0.03237
Cl23 0.00009 -0.00084 0.00087
Cl24 -0.00182 -0.00171 0.00278
As1 0.00080 -0.00024 0.00120
As2 0.00126 0.00031 0.00162
As3 0.00025 -0.00046 0.00123
As4 -0.00066 0.00010 0.00148
As5 -0.00009 0.00060 0.00000
As6 0.00148 -0.00066 -0.00018
Ba1 -0.00034 0.00169 0.00026
Ba2 -0.00487 0.00453 0.00623
Ba3 0.00037 -0.00013 -0.00137
Ba4 0.00046 -0.00072 -0.00049
Ba5 0.00158 0.00091 0.00626
Ba6 0.00008 0.00073 0.00279
Ba7 0.00050 0.00066 0.00068
Ba8 0.00035 0.00121 -0.00255
Ba9 -0.00137 -0.00142 0.00727
Ba10 0.00052 -0.00127 -0.00172
Ba11 0.00360 -0.00303 0.00972
Ba12 -0.00093 0.00134 -0.00220

Cl22 moved by -0.00086 -0.00013 -0.01498
Be1 -0.00002 0.00082 -0.00011
Be2 -0.00163 0.00011 -0.00049
Mg1 -0.00052 -0.00101 0.00073
Mg2 0.00121 -0.00102 0.00140
Mg3 -0.00010 0.00063 -0.00008
Mg4 -0.00073 0.00058 0.00005
Mg5 0.00077 -0.00011 0.00034
Mg6 -0.00034 0.00070 0.00110
Mg7 -0.00186 -0.00021 0.00366
Cl1 0.00031 -0.00232 -0.00294
Cl2 -0.00018 -0.00280 -0.00206
Cl3 -0.00159 0.00040 0.00470
Cl4 0.00052 -0.00095 0.00024
Cl5 0.00004 -0.00184 -0.00482
Cl6 0.00031 -0.00105 0.00023
Cl7 0.00049 -0.00105 -0.00195
Cl8 0.00032 0.00135 -0.00014
Cl9 0.00048 0.00265 0.00231
Cl10 0.00044 0.00080 -0.00148
Cl11 -0.00103 -0.00121 -0.00002
Cl12 0.00082 0.00094 -0.00208
Cl13 -0.00040 0.00071 -0.00093
Cl14 -0.00087 0.00136 0.00194
Cl15 -0.00045 0.00113 -0.00113
Cl16 -0.00021 -0.00037 0.00068
Cl17 0.00022 -0.00031 0.00018
Cl18 0.00084 0.00022 0.00139
Cl19 -0.00022 0.00283 0.00072
Cl20 -0.00012 0.00006 -0.00115
Cl21 -0.00030 -0.00023 -0.00083
Cl22 0.00000 0.00002 0.03345
Cl23 0.00036 -0.00084 -0.00065
Cl24 0.00075 0.00104 -0.00236
As1 0.00039 -0.00097 -0.00079
As2 0.00052 0.00059 -0.00178
As3 0.00023 0.00038 -0.00052
As4 -0.00027 -0.00030 0.00064
As5 0.00021 0.00025 -0.00254
As6 0.00190 -0.00062 -0.00167
Ba1 0.00013 0.00030 0.00106
Ba2 0.00199 -0.00382 -0.00759
Ba3 0.00167 -0.00039 0.00491
Ba4 0.00112 0.00149 0.00029
Ba5 -0.00149 -0.00114 -0.00705
Ba6 -0.00014 -0.00029 -0.00277
Ba7 0.00025 -0.00112 0.00012
Ba8 0.00042 0.00034 0.00187
Ba9 0.00191 -0.00060 -0.00656
Ba10 -0.00068 0.00209 0.00178
Ba11 -0.00477 0.00129 -0.01040
Ba12 -0.00072 0.00151 0.00110

Cl23 moved by 0.01500 0.00000 0.00000
Be1 0.00065 0.00061 -0.00018
Be2 -0.00073 0.00030 -0.00045
Mg1 -0.00034 -0.00154 -0.00108
Mg2 0.00077 -0.00096 -0.00039
Mg3 0.00028 0.00036 -0.00107
Mg4 -0.00097 0.00041 0.00009
Mg5 0.00036 0.00043 0.00004
Mg6 -0.00021 0.00031 -0.00037
Mg7 -0.00172 0.00010 0.00214
Cl1 0.00070 -0.00099 0.00147
Cl2 0.00082 -0.00150 0.00021
Cl3 0.00007 0.00007 -0.00045
Cl4 0.00081 0.00039 -0.00052
Cl5 0.00104 -0.00049 0.00055
Cl6 -0.00024 -0.00029 -0.00007
Cl7 -0.00074 -0.00098 -0.00035
Cl8 0.00046 0.00187 0.00058
Cl9 -0.00001 0.00030 0.00020
Cl10 0.00213 -0.00320 -0.00396
Cl11 -0.00181 -0.00005 -0.00032
Cl12 -0.00132 0.00014 -0.00055
Cl13 0.00052 -0.00023 -0.00033
Cl14 0.00000 0.00072 -0.00028
Cl15 -0.00072 0.00215 0.00043
Cl16 0.00008 0.00004 0.00013
Cl17 0.00026 -0.00091 0.00061
Cl18 -0.00025 -0.00047 -0.00011
Cl19 0.00105 -0.00125 0.00075
Cl20 -0.00064 0.00029 -0.00054
Cl21 0.01999 -0.00044 -0.00020
Cl22 -0.00015 -0.00002 0.00040
Cl23 -0.05187 0.00338 0.00527
Cl24 -0.00051 -0.00023 0.00005
As1 0.00079 -0.00043 0.00092
As2 0.00080 0.00059 -0.00003
As3 -0.00049 0.00018 -0.00061
As4 -0.00069 -0.00022 0.00091
As5 -0.00002 0.00032 -0.00132
As6 0.00247 -0.00109 0.00004
Ba1 0.00734 -0.00339 0.00958
Ba2 -0.00130 0.00054 -0.00090
Ba3 0.00118 -0.00019 0.00123
Ba4 0.00073 0.00040 -0.00036
Ba5 0.00009 -0.00020 0.00006
Ba6 -0.00013 -0.00014 0.00019
Ba7 0.00037 -0.00023 0.00056
Ba8 0.00601 0.00563 0.00220
Ba9 0.00004 -0.00053 0.00123
Ba10 0.00452 -0.00430 -0.00203
Ba11 -0.00081 -0.00071 -0.00054
Ba12 0.01131 0.00545 -0.01281

Cl23 moved by -0.01500 0.00000 0.00000
Be1 -0.00042 0.00061 0.00005
Be2 -0.00184 -0.00015 -0.00046
Mg1 -0.00061 -0.00113 -0.00017
Mg2 0.00110 -0.00048 -0.00038
Mg3 -0.00016 0.00032 -0.00102
Mg4 -0.00035 0.00010 -0.00175
Mg5 0.00124 0.00000 -0.00021
Mg6 -0.00038 0.00091 -0.00043
Mg7 -0.00250 -0.00005 0.00277
Cl1 0.00058 -0.00103 0.00129
Cl2 -0.00109 -0.00309 -0.00169
Cl3 0.00008 0.00027 -0.00021
Cl4 -0.00046 -0.00103 0.00017
Cl5 -0.00071 0.00162 0.00177
Cl6 -0.00015 -0.00030 -0.00015
Cl7 0.00201 -0.00082 -0.00092
Cl8 0.00060 0.00189 0.00040
Cl9 0.00003 0.00019 0.00038
Cl10 -0.00150 0.00484 0.00306
Cl11 0.00129 -0.00005 0.00004
Cl12 0.00097 -0.00055 0.00036
Cl13 -0.00095 0.00021 0.00102
Cl14 -0.00005 0.00061 -0.00007
Cl15 -0.00019 0.00019 -0.00002
Cl16 0.00000 0.00000 -0.00008
Cl17 0.00003 -0.00076 0.00037
Cl18 0.00048 -0.00003 -0.00054
Cl19 -0.00125 0.00027 -0.00151
Cl20 0.00006 0.00095 -0.00009
Cl21 -0.02071 -0.00008 0.00005
Cl22 -0.00013 0.00028 0.00067
Cl23 0.05235 -0.00496 -0.00475
Cl24 -0.00055 -0.00041 0.00034
As1 0.00039 -0.00079 -0.00051
As2 0.00098 0.00031 -0.00013
As3 0.00096 -0.00026 0.00131
As4 -0.00024 0.00001 0.00122
As5 0.00013 0.00052 -0.00122
As6 0.00092 -0.00019 -0.00189
Ba1 -0.00733 0.00519 -0.00786
Ba2 -0.00151 0.00005 -0.00045
Ba3 0.00086 -0.00033 0.00230
Ba4 0.00085 0.00037 0.00013
Ba5 0.00013 0.00017 -0.00077
Ba6 0.00005 0.00057 -0.00017
Ba7 0.00039 -0.00025 0.00022
Ba8 -0.00544 -0.00438 -0.00303
Ba9 0.00017 -0.00168 -0.00009
Ba10 -0.00486 0.00542 0.00222
Ba11 -0.00078 -0.00070 -0.00068
Ba12 -0.01250 -0.00240 0.01114

Cl23 moved by 0.00011 0.01500 -0.00001
Be1 0.00008 0.00149 -0.00024
Be2 -0.00125 0.00044 -0.00033
Mg1 -0.00028 -0.00252 -0.00061
Mg2 0.00085 -0.00128 -0.00048
Mg3 0.00055 0.00030 -0.00119
Mg4 -0.00085 -0.00014 -0.00310
Mg5 0.00044 0.00024 -0.00002
Mg6 -0.00037 0.00012 -0.00042
Mg7 -0.00117 0.00073 0.00503
Cl1 0.00068 -0.00089 0.00145
Cl2 -0.00049 -0.00146 -0.00143
Cl3 -0.00001 0.00054 -0.00035
Cl4 -0.00047 -0.00157 0.00043
Cl5 -0.00083 0.00283 0.00210
Cl6 -0.00018 -0.00051 -0.00013
Cl7 0.00015 0.00698 -0.00691
Cl8 0.00049 0.00200 0.00064
Cl9 0.00008 0.00023 0.00045
Cl10 -0.00388 0.00530 0.00573
Cl11 -0.00031 -0.00072 0.00429
Cl12 -0.00053 0.00605 -0.00226
Cl13 0.00009 0.00101 -0.00034
Cl14 -0.00009 0.00072 0.00015
Cl15 -0.00085 0.00326 0.00064
Cl16 0.00003 -0.00021 -0.00001
Cl17 0.00022 -0.00096 0.00047
Cl18 0.00036 -0.00036 -0.00107
Cl19 -0.00089 -0.00006 -0.00162
Cl20 0.00005 0.00242 0.00012
Cl21 0.00077 -0.00404 0.00014
Cl22 -0.00003 0.00052 0.00053
Cl23 0.00432 -0.04660 0.00204
Cl24 -0.00050 -0.00016 0.00016
As1 0.00032 -0.00034 0.00176
As2 0.00078 0.00093 -0.00044
As3 0.00005 -0.00003 -0.00059
As4 -0.00028 -0.00062 0.00127
As5 0.00021 0.00120 -0.00100
As6 0.00212 -0.00203 -0.00138
Ba1 -0.00394 0.00771 -0.00417
Ba2 -0.00143 0.00001 -0.00020
Ba3 0.00123 -0.00442 0.00119
Ba4 0.00076 0.00072 -0.00018
Ba5 -0.00009 -0.00064 -0.00132
Ba6 0.00028 0.00152 -0.00040
Ba7 0.00038 0.00007 0.00042
Ba8 0.00629 0.01067 0.00271
Ba9 -0.00048 -0.00325 0.00165
Ba10 -0.00456 0.00911 0.00213
Ba11 -0.00077 -0.00102 -0.00059
Ba12 0.00297 0.00664 -0.00471

Cl23 moved by -0.00011 -0.01500 0.00001
Be1 0.00015 -0.00028 0.00011
Be2 -0.00131 -0.00030 -0.00059
Mg1 -0.00066 -0.00016 -0.00062
Mg2 0.00102 -0.00016 -0.00028
Mg3 -0.00044 0.00039 -0.00091
Mg4 -0.00047 0.00064 0.00145
Mg5 0.00117 0.00020 -0.00015
Mg6 -0.00022 0.00112 -0.00037
Mg7 -0.00304 -0.00065 -0.00009
Cl1 0.00060 -0.00113 0.00131
Cl2 0.00021 -0.00316 -0.00007
Cl3 0.00016 -0.00020 -0.00031
Cl4 0.00081 0.00091 -0.00079
Cl5 0.00115 -0.00169 0.00023
Cl6 -0.00021 -0.00008 -0.00009
Cl7 0.00112 -0.00851 0.00542
Cl8 0.00057 0.00176 0.00034
Cl9 -0.00005 0.00025 0.00013
Cl10 0.00462 -0.00371 -0.00671
Cl11 -0.00022 0.00060 -0.00451
Cl12 0.00018 -0.00667 0.00215
Cl13 -0.00053 -0.00101 0.00104
Cl14 0.00004 0.00060 -0.00049
Cl15 -0.00006 -0.00091 -0.00024
Cl16 0.00005 0.00025 0.00005
Cl17 0.00007 -0.00072 0.00052
Cl18 -0.00012 -0.00013 0.00042
Cl19 0.00067 -0.00091 0.00085
Cl20 -0.00062 -0.00118 -0.00074
Cl21 -0.00114 0.00358 -0.00031
Cl22 -0.00024 -0.00027 0.00055
Cl23 -0.00323 0.04505 -0.00167
Cl24 -0.00056 -0.00049 0.00023
As1 0.00087 -0.00087 -0.00138
As2 0.00100 -0.00004 0.00027
As3 0.00043 -0.00006 0.00131
As4 -0.00065 0.00042 0.00086
As5 -0.00008 -0.00035 -0.00154
As6 0.00126 0.00075 -0.00045
Ba1 0.00385 -0.00574 0.00570
Ba2 -0.00138 0.00058 -0.00116
Ba3 0.00079 0.00390 0.00236
Ba4 0.00083 0.00005 -0.00005
Ba5 0.00030 0.00061 0.00060
Ba6 -0.00035 -0.00108 0.00042
Ba7 0.00038 -0.00055 0.00035
Ba8 -0.00598 -0.00967 -0.00370
Ba9 0.00070 0.00102 -0.00053
Ba10 0.00398 -0.00781 -0.00183
Ba11 -0.00082 -0.00039 -0.00064
Ba12 -0.00459 -0.00381 0.00353

Cl23 moved by 0.00086 0.00013 0.01498
Be1 0.00051 -0.00054 -0.00033
Be2 -0.00044 -0.00012 -0.00100
Mg1 -0.00053 -0.00145 -0.00010
Mg2 0.00072 -0.00072 -0.00108
Mg3 0.00004 -0.00005 -0.00182
Mg4 -0.00075 -0.00016 -0.00161
Mg5 0.00080 0.00105 -0.00107
Mg6 -0.00028 0.00107 -0.00124
Mg7 -0.00232 0.00115 0.00227
Cl1 0.00077 -0.00096 0.00232
Cl2 -0.00095 -0.00337 -0.00270
Cl3 -0.00004 0.00016 0.00037
Cl4 0.00061 0.00040 0.00011
Cl5 -0.00028 0.00128 0.00081
Cl6 -0.00016 -0.00033 0.00125
Cl7 0.00067 -0.00526 -0.00054
Cl8 0.00048 0.00203 0.00163
Cl9 -0.00004 0.00039 0.00147
Cl10 -0.00279 0.00556 0.00189
Cl11 -0.00056 0.00447 0.00998
Cl12 -0.00054 -0.00291 -0.00177
Cl13 0.00050 -0.00060 -0.00178
Cl14 0.00002 0.00096 0.00146
Cl15 -0.00064 0.00154 -0.00074
Cl16 -0.00004 0.00003 0.00140
Cl17 0.00016 -0.00101 0.00179
Cl18 -0.00017 -0.00112 0.00087
Cl19 0.00126 -0.00190 0.00196
Cl20 -0.00006 0.00110 -0.00100
Cl21 0.00056 -0.00022 -0.00474
Cl22 -0.00001 0.00007 0.00128
Cl23 0.00175 0.00088 -0.04816
Cl24 -0.00065 -0.00036 0.00123
As1 0.00054 -0.00003 0.00070
As2 0.00113 0.00008 0.00048
As3 0.00046 -0.00067 0.00181
As4 -0.00102 0.00041 0.00202
As5 0.00008 0.00062 -0.00111
As6 0.00202 -0.00045 0.00189
Ba1 0.00728 -0.00337 0.01358
Ba2 -0.00130 0.00066 -0.00307
Ba3 0.00103 0.00017 0.00466
Ba4 0.00072 0.00029 -0.00228
Ba5 -0.00067 -0.00186 -0.00179
Ba6 0.00078 0.00054 -0.00338
Ba7 0.00024 -0.00018 -0.00199
Ba8 0.00432 0.00486 0.00725
Ba9 0.00029 -0.00026 0.00079
Ba10 -0.00121 0.00160 0.00588
Ba11 -0.00067 -0.00095 -0.00261
Ba12 -0.01163 -0.00252 0.01476

Cl23 moved by -0.00086 -0.00013 -0.01498
Be1 -0.00028 0.00178 0.00019
Be2 -0.00213 0.00026 0.00009
Mg1 -0.00042 -0.00122 -0.00116
Mg2 0.00116 -0.00072 0.00031
Mg3 0.00007 0.00074 -0.00027
Mg4 -0.00057 0.00068 -0.00006
Mg5 0.00081 -0.00062 0.00090
Mg6 -0.00031 0.00016 0.00044
Mg7 -0.00191 -0.00111 0.00263
Cl1 0.00051 -0.00106 0.00044
Cl2 0.00068 -0.00123 0.00124
Cl3 0.00019 0.00018 -0.00103
Cl4 -0.00025 -0.00104 -0.00048
Cl5 0.00062 -0.00017 0.00149
Cl6 -0.00023 -0.00026 -0.00147
Cl7 0.00061 0.00354 -0.00074
Cl8 0.00057 0.00174 -0.00065
Cl9 0.00006 0.00009 -0.00089
Cl10 0.00349 -0.00395 -0.00275
Cl11 0.00004 -0.00442 -0.00992
Cl12 0.00019 0.00247 0.00158
Cl13 -0.00093 0.00059 0.00246
Cl14 -0.00007 0.00037 -0.00180
Cl15 -0.00027 0.00081 0.00115
Cl16 0.00011 0.00000 -0.00136
Cl17 0.00013 -0.00066 -0.00081
Cl18 0.00040 0.00062 -0.00152
Cl19 -0.00145 0.00091 -0.00270
Cl20 -0.00052 0.00013 0.00037
Cl21 -0.00090 -0.00025 0.00457
Cl22 -0.00027 0.00019 -0.00021
Cl23 -0.00240 -0.00240 0.04807
Cl24 -0.00040 -0.00028 -0.00084
As1 0.00064 -0.00119 -0.00029
As2 0.00065 0.00082 -0.00064
As3 0.00002 0.00059 -0.00110
As4 0.00009 -0.00062 0.00010
As5 0.00004 0.00022 -0.00143
As6 0.00133 -0.00083 -0.00378
Ba1 -0.00695 0.00496 -0.01166
Ba2 -0.00151 -0.00006 0.00172
Ba3 0.00101 -0.00068 -0.00113
Ba4 0.00087 0.00048 0.00206
Ba5 0.00087 0.00180 0.00110
Ba6 -0.00084 -0.00010 0.00339
Ba7 0.00052 -0.00030 0.00276
Ba8 -0.00366 -0.00348 -0.00798
Ba9 -0.00008 -0.00195 0.00036
Ba10 0.00100 -0.00071 -0.00581
Ba11 -0.00092 -0.00047 0.00139
Ba12 0.01058 0.00560 -0.01636

Cl24 moved by 0.01500 0.00000 0.00000
Be1 0.00022 0.00065 -0.00010
Be2 -0.00129 0.00000 -0.00009
Mg1 0.00041 -0.00067 -0.00012
Mg2 -0.00049 -0.00050 -0.00297
Mg3 0.00055 0.00073 -0.00073
Mg4 -0.00072 0.00031 -0.00085
Mg5 0.00041 -0.00038 -0.00171
Mg6 0.00774 0.00080 -0.01143
Mg7 -0.00136 -0.00059 0.00295
Cl1 0.00351 0.00585 0.00293
Cl2 -0.00007 -0.00224 -0.00116
Cl3 0.00074 0.00036 -0.00051
Cl4 0.00020 -0.00044 -0.00056
Cl5 0.00016 0.00052 0.00087
Cl6 -0.00019 -0.00047 -0.00004
Cl7 0.00058 -0.00085 -0.00081
Cl8 0.00252 -0.00176 0.00032
Cl9 0.00123 -0.00310 -0.00356
Cl10 0.00036 0.00085 -0.00052
Cl11 -0.00030 -0.00002 -0.00010
Cl12 -0.00016 -0.00022 -0.00028
Cl13 -0.00022 0.00000 0.00018
Cl14 0.00209 0.00242 0.00264
Cl15 -0.00058 0.00102 -0.00002
Cl16 -0.00024 0.00037 0.00033
Cl17 0.00088 -0.00174 0.00117
Cl18 0.00015 -0.00022 -0.00041
Cl19 -0.00011 -0.00036 -0.00045
Cl20 -0.00030 0.00061 -0.00053
Cl21 -0.00021 -0.00021 -0.00027
Cl22 -0.00002 0.00075 -0.00078
Cl23 0.00024 -0.00081 -0.00002
Cl24 -0.01866 -0.00349 0.01884
As1 0.00073 -0.00093 0.00039
As2 0.00436 0.00005 -0.00265
As3 -0.00127 -0.00004 0.00021
As4 -0.00059 -0.00004 0.00119
As5 -0.00016 0.00027 -0.00106
As6 0.00129 -0.00040 -0.00092
Ba1 -0.00003 0.00101 0.00098
Ba2 -0.00048 -0.00007 -0.00101
Ba3 0.00097 -0.00015 0.00215
Ba4 0.00015 0.00034 -0.00049
Ba5 0.00102 0.00016 0.00010
Ba6 -0.00084 0.00045 0.00005
Ba7 0.00313 0.00114 -0.00062
Ba8 0.00039 0.00080 -0.00011
Ba9 -0.00012 -0.00127 0.00110
Ba10 -0.00010 0.00040 0.00047
Ba11 -0.00458 -0.00013 -0.00159
Ba12 -0.00093 0.00125 -0.00040

Cl24 moved by -0.01500 0.00000 0.00000
Be1 0.00000 0.00058 -0.00003
Be2 -0.00131 0.00012 -0.00083
Mg1 -0.00138 -0.00201 -0.00112
Mg2 0.00238 -0.00096 0.00219
Mg3 -0.00044 -0.00004 -0.00138
Mg4 -0.00059 0.00021 -0.00081
Mg5 0.00122 0.00083 0.00152
Mg6 -0.00822 0.00045 0.01079
Mg7 -0.00289 0.00067 0.00198
Cl1 -0.00222 -0.00777 -0.00015
Cl2 -0.00021 -0.00236 -0.00032
Cl3 -0.00057 0.00000 -0.00018
Cl4 0.00015 -0.00021 0.00020
Cl5 0.00017 0.00060 0.00144
Cl6 -0.00019 -0.00011 -0.00017
Cl7 0.00070 -0.00090 -0.00051
Cl8 -0.00147 0.00559 0.00068
Cl9 -0.00122 0.00354 0.00410
Cl10 0.00028 0.00083 -0.00035
Cl11 -0.00022 -0.00006 -0.00014
Cl12 -0.00019 -0.00023 0.00011
Cl13 -0.00021 -0.00001 0.00051
Cl14 -0.00213 -0.00116 -0.00304
Cl15 -0.00033 0.00134 0.00042
Cl16 0.00031 -0.00033 -0.00028
Cl17 -0.00058 0.00004 -0.00017
Cl18 0.00009 -0.00027 -0.00025
Cl19 -0.00010 -0.00062 -0.00032
Cl20 -0.00027 0.00063 -0.00010
Cl21 -0.00019 -0.00026 0.00009
Cl22 -0.00026 -0.00047 0.00182
Cl23 0.00020 -0.00087 0.00023
Cl24 0.01699 0.00259 -0.01831
As1 0.00046 -0.00029 0.00002
As2 -0.00259 0.00085 0.00256
As3 0.00177 0.00002 0.00043
As4 -0.00034 -0.00015 0.00094
As5 0.00028 0.00057 -0.00150
As6 0.00210 -0.00088 -0.00093
Ba1 -0.00018 0.00099 0.00038
Ba2 -0.00233 0.00066 -0.00036
Ba3 0.00106 -0.00037 0.00140
Ba4 0.00143 0.00043 0.00026
Ba5 -0.00081 -0.00019 -0.00079
Ba6 0.00078 0.00000 -0.00004
Ba7 -0.00235 -0.00157 0.00135
Ba8 0.00038 0.00075 -0.00057
Ba9 0.00034 -0.00095 0.00005
Ba10 -0.00005 0.00042 -0.00040
Ba11 0.00348 -0.00124 0.00027
Ba12 -0.00071 0.00159 -0.00069

Cl24 moved by 0.00011 0.01500 -0.00001
Be1 -0.00022 0.00002 -0.00004
Be2 -0.00247 -0.00166 -0.00118
Mg1 0.00042 -0.00112 -0.00073
Mg2 -0.00059 -0.00064 -0.00255
Mg3 0.00031 -0.00139 -0.00273
Mg4 -0.00062 -0.00109 -0.00054
Mg5 0.00182 0.00111 0.00077
Mg6 0.00034 0.00529 -0.00104
Mg7 -0.00347 0.00114 0.00269
Cl1 0.00682 0.00922 0.00352
Cl2 -0.00017 -0.00269 -0.00075
Cl3 -0.00011 -0.00001 -0.00119
Cl4 0.00027 -0.00030 0.00018
Cl5 0.00015 0.00033 0.00118
Cl6 0.00091 0.00161 0.00034
Cl7 0.00077 -0.00128 -0.00093
Cl8 -0.00262 0.00733 0.00144
Cl9 -0.00255 0.00184 0.00449
Cl10 0.00034 0.00158 -0.00028
Cl11 -0.00035 -0.00004 0.00018
Cl12 -0.00013 -0.00009 -0.00004
Cl13 -0.00024 0.00014 0.00040
Cl14 0.00194 0.00091 0.00214
Cl15 -0.00071 0.00115 0.00052
Cl16 -0.00087 0.00193 0.00049
Cl17 -0.00061 -0.00036 -0.00011
Cl18 -0.00006 0.00022 -0.00035
Cl19 0.00003 -0.00004 -0.00038
Cl20 -0.00029 0.00040 -0.00026
Cl21 -0.00039 0.00001 -0.00024
Cl22 0.00029 0.00008 -0.00088
Cl23 0.00031 -0.00067 0.00006
Cl24 -0.00374 -0.04592 -0.00324
As1 0.00086 0.00028 0.00066
As2 0.00084 -0.00130 0.00051
As3 0.00116 0.00324 -0.00531
As4 -0.00050 0.00160 0.00068
As5 -0.00008 0.00172 0.00149
As6 0.00231 -0.00012 -0.00093
Ba1 -0.00013 0.00056 0.00058
Ba2 -0.00131 -0.00281 0.00131
Ba3 0.00093 0.00006 0.00109
Ba4 0.00074 -0.00280 0.00022
Ba5 0.00006 0.00142 -0.00085
Ba6 0.00007 -0.00078 -0.00077
Ba7 0.00181 0.01720 -0.00066
Ba8 0.00042 0.00020 -0.00051
Ba9 0.00006 -0.00138 0.00101
Ba10 -0.00009 0.00072 -0.00012
Ba11 -0.00099 0.00396 0.00066
Ba12 -0.00061 0.00125 -0.00002

Cl24 moved by -0.00011 -0.01500 0.00001
Be1 0.00046 0.00120 -0.00010
Be2 -0.00011 0.00180 0.00026
Mg1 -0.00137 -0.00153 -0.00051
Mg2 0.00247 -0.00077 0.00178
Mg3 -0.00020 0.00209 0.00062
Mg4 -0.00070 0.00161 -0.00112
Mg5 -0.00021 -0.00070 -0.00095
Mg6 -0.00087 -0.00409 0.00000
Mg7 -0.00074 -0.00109 0.00224
Cl1 -0.00532 -0.01095 -0.00070
Cl2 -0.00010 -0.00191 -0.00073
Cl3 0.00026 0.00035 0.00053
Cl4 0.00008 -0.00035 -0.00054
Cl5 0.00018 0.00079 0.00114
Cl6 -0.00132 -0.00222 -0.00058
Cl7 0.00051 -0.00046 -0.00039
Cl8 0.00357 -0.00345 -0.00045
Cl9 0.00262 -0.00137 -0.00398
Cl10 0.00031 0.00010 -0.00059
Cl11 -0.00017 -0.00004 -0.00041
Cl12 -0.00022 -0.00037 -0.00013
Cl13 -0.00019 -0.00015 0.00029
Cl14 -0.00202 0.00042 -0.00251
Cl15 -0.00020 0.00120 -0.00012
Cl16 0.00097 -0.00191 -0.00046
Cl17 0.00091 -0.00130 0.00111
Cl18 0.00029 -0.00071 -0.00031
Cl19 -0.00024 -0.00094 -0.00039
Cl20 -0.00029 0.00084 -0.00036
Cl21 0.00000 -0.00048 0.00007
Cl22 -0.00056 0.00018 0.00195
Cl23 0.00013 -0.00100 0.00016
Cl24 0.00262 0.04640 0.00399
As1 0.00033 -0.00150 -0.00025
As2 0.00095 0.00220 -0.00071
As3 -0.00066 -0.00330 0.00606
As4 -0.00043 -0.00181 0.00147
As5 0.00021 -0.00090 -0.00402
As6 0.00107 -0.00115 -0.00093
Ba1 -0.00008 0.00143 0.00077
Ba2 -0.00150 0.00343 -0.00265
Ba3 0.00110 -0.00057 0.00245
Ba4 0.00085 0.00357 -0.00047
Ba5 0.00015 -0.00147 0.00015
Ba6 -0.00013 0.00121 0.00080
Ba7 -0.00119 -0.01912 0.00138
Ba8 0.00036 0.00135 -0.00016
Ba9 0.00015 -0.00083 0.00013
Ba10 -0.00006 0.00009 0.00019
Ba11 -0.00062 -0.00537 -0.00192
Ba12 -0.00103 0.00158 -0.00108

Cl24 moved by 0.00086 0.00013 0.01498
Be1 -0.00014 0.00093 0.00000
Be2 0.00089 0.00224 0.00093
Mg1 0.00033 -0.00161 -0.00165
Mg2 0.00002 -0.00256 0.00140
Mg3 0.00089 -0.00006 0.00121
Mg4 -0.00115 -0.00103 -0.00070
Mg5 -0.00027 0.00123 0.00167
Mg6 -0.01418 0.00279 0.05619
Mg7 -0.00124 -0.00021 0.00094
Cl1 0.00099 -0.00024 -0.00169
Cl2 0.00006 -0.00211 0.00021
Cl3 0.00062 -0.00086 0.00117
Cl4 0.00010 -0.00001 0.00106
Cl5 0.00012 0.00053 0.00243
Cl6 0.00005 0.00013 -0.00115
Cl7 0.00058 -0.00073 0.00034
Cl8 0.00051 0.00086 -0.00222
Cl9 -0.00374 0.00624 0.00568
Cl10 0.00035 0.00138 0.00034
Cl11 -0.00018 0.00023 0.00099
Cl12 -0.00025 -0.00030 0.00095
Cl13 -0.00016 -0.00007 0.00137
Cl14 0.00246 0.00440 0.00250
Cl15 -0.00070 0.00132 0.00113
Cl16 -0.00021 0.00043 -0.00100
Cl17 0.00028 -0.00067 -0.00154
Cl18 -0.00007 -0.00032 0.00016
Cl19 0.00008 -0.00063 0.00011
Cl20 -0.00028 0.00057 0.00095
Cl21 0.00001 -0.00032 0.00111
Cl22 -0.00120 -0.00139 0.00307
Cl23 0.00008 -0.00087 0.00115
Cl24 0.01767 -0.00470 -0.08009
As1 0.00051 -0.00017 -0.00033
As2 -0.00104 0.00060 0.00044
As3 -0.00145 -0.00773 0.00599
As4 -0.00051 -0.00050 -0.00074
As5 0.00004 0.00314 0.00124
As6 0.00084 -0.00133 -0.00090
Ba1 -0.00012 0.00077 -0.00122
Ba2 -0.00161 0.00325 0.00001
Ba3 0.00087 -0.00019 -0.00067
Ba4 0.00076 0.00031 0.00247
Ba5 -0.00017 -0.00032 -0.00450
Ba6 0.00020 -0.00194 -0.00061
Ba7 0.00031 -0.00331 0.00670
Ba8 0.00044 0.00082 -0.00184
Ba9 0.00023 -0.00044 -0.00191
Ba10 -0.00007 0.00029 -0.00225
Ba11 -0.00047 0.00057 0.00342
Ba12 -0.00107 0.00159 -0.00232

Cl24 moved by -0.00086 -0.00013 -0.01498
Be1 0.00037 0.00030 -0.00014
Be2 -0.00345 -0.00210 -0.00183
Mg1 -0.00127 -0.00105 0.00042
Mg2 0.00185 0.00112 -0.00216
Mg3 -0.00078 0.00075 -0.00330
Mg4 -0.00018 0.00153 -0.00095
Mg5 0.00189 -0.00080 -0.00182
Mg6 0.01226 -0.00131 -0.05301
Mg7 -0.00297 0.00026 0.00399
Cl1 0.00026 -0.00183 0.00444
Cl2 -0.00033 -0.00249 -0.00170
Cl3 -0.00049 0.00122 -0.00185
Cl4 0.00026 -0.00064 -0.00142
Cl5 0.00022 0.00059 -0.00012
Cl6 -0.00043 -0.00070 0.00094
Cl7 0.00070 -0.00102 -0.00166
Cl8 0.00056 0.00288 0.00320
Cl9 0.00387 -0.00590 -0.00520
Cl10 0.00030 0.00031 -0.00120
Cl11 -0.00034 -0.00032 -0.00121
Cl12 -0.00010 -0.00015 -0.00112
Cl13 -0.00028 0.00007 -0.00067
Cl14 -0.00258 -0.00314 -0.00287
Cl15 -0.00022 0.00103 -0.00073
Cl16 0.00028 -0.00039 0.00106
Cl17 0.00000 -0.00099 0.00252
Cl18 0.00030 -0.00018 -0.00081
Cl19 -0.00029 -0.00034 -0.00087
Cl20 -0.00030 0.00067 -0.00158
Cl21 -0.00041 -0.00016 -0.00127
Cl22 0.00096 0.00168 -0.00205
Cl23 0.00036 -0.00081 -0.00093
Cl24 -0.01741 0.00402 0.07662
As1 0.00067 -0.00105 0.00073
As2 0.00280 0.00029 -0.00061
As3 0.00192 0.00755 -0.00520
As4 -0.00042 0.00030 0.00285
As5 0.00008 -0.00226 -0.00375
As6 0.00253 0.00005 -0.00097
Ba1 -0.00009 0.00122 0.00257
Ba2 -0.00120 -0.00268 -0.00138
Ba3 0.00116 -0.00032 0.00421
Ba4 0.00083 0.00046 -0.00268
Ba5 0.00039 0.00029 0.00382
Ba6 -0.00027 0.00239 0.00061
Ba7 0.00045 0.00290 -0.00596
Ba8 0.00034 0.00073 0.00117
Ba9 -0.00002 -0.00178 0.00306
Ba10 -0.00008 0.00052 0.00232
Ba11 -0.00112 -0.00196 -0.00471
Ba12 -0.00058 0.00124 0.00123

As1 moved by 0.01500 0.00000 0.00000
Be1 0.02901 0.02670 -0.00045
Be2 -0.00034 -0.00164 -0.00094
Mg1 0.01013 -0.01048 0.00326
Mg2 0.00431 0.00407 0.00503
Mg3 0.01575 -0.00268 -0.00952
Mg4 0.02841 -0.00450 -0.00556
Mg5 0.00038 -0.00081 0.00074
Mg6 0.00109 0.00037 -0.00047
Mg7 -0.00192 -0.00075 0.00265
Cl1 0.00256 -0.00005 0.00518
Cl2 -0.00013 -0.00227 -0.00063
Cl3 0.00005 0.00013 -0.00044
Cl4 0.00016 -0.00033 -0.00017
Cl5 0.00016 0.00059 0.00120
Cl6 -0.00081 -0.00032 0.00004
Cl7 0.00055 -0.00073 -0.00063
Cl8 0.00091 0.00101 -0.00265
Cl9 0.00010 0.00032 0.00021
Cl10 0.00519 -0.00064 -0.00321
Cl11 -0.00025 -0.00006 -0.00013
Cl12 -0.00001 -0.00019 -0.00021
Cl13 -0.00044 -0.00012 0.00028
Cl14 -0.00016 0.00077 -0.00026
Cl15 -0.00153 0.00012 0.00108
Cl16 0.00058 -0.00023 -0.00007
Cl17 0.00039 -0.00063 0.00051
Cl18 0.00014 -0.00027 -0.00031
Cl19 -0.00010 -0.00052 -0.00043
Cl20 -0.00027 0.00064 -0.00030
Cl21 -0.00046 -0.00014 0.00002
Cl22 -0.00010 0.00020 0.00074
Cl23 0.00042 -0.00112 0.00005
Cl24 -0.00039 -0.00006 0.00011
As1 -0.12836 -0.02212 0.00845
As2 0.00121 0.00445 0.00026
As3 -0.00057 0.00161 0.00073
As4 0.01420 0.00485 -0.00404
As5 0.01820 0.00043 -0.00264
As6 -0.00109 0.00198 -0.00149
Ba1 -0.00005 0.00112 0.00082
Ba2 -0.00208 0.00043 -0.00064
Ba3 0.00082 -0.00087 0.00197
Ba4 0.00234 0.00061 0.00215
Ba5 0.00006 -0.00008 -0.00035
Ba6 -0.00005 0.00027 0.00001
Ba7 0.00073 -0.00116 0.00159
Ba8 0.00226 0.00168 0.00018
Ba9 0.00014 -0.00115 0.00056
Ba10 -0.00015 0.00044 -0.00006
Ba11 -0.00033 -0.00096 -0.00104
Ba12 -0.00067 0.00204 -0.00118

As1 moved by -0.01500 0.00000 0.00000
Be1 -0.02820 -0.02402 0.00018
Be2 -0.00223 0.00177 0.00001
Mg1 -0.01110 0.00752 -0.00437
Mg2 -0.00265 -0.00584 -0.00595
Mg3 -0.01453 0.00308 0.00663
Mg4 -0.03223 0.00542 0.00427
Mg5 0.00120 0.00121 -0.00091
Mg6 -0.00166 0.00087 -0.00032
Mg7 -0.00227 0.00080 0.00229
Cl1 -0.00127 -0.00199 -0.00247
Cl2 -0.00014 -0.00232 -0.00086
Cl3 0.00010 0.00021 -0.00022
Cl4 0.00019 -0.00031 -0.00019
Cl5 0.00017 0.00054 0.00112
Cl6 0.00043 -0.00027 -0.00026
Cl7 0.00072 -0.00102 -0.00068
Cl8 0.00012 0.00276 0.00367
Cl9 -0.00007 0.00016 0.00037
Cl10 -0.00460 0.00234 0.00241
Cl11 -0.00028 -0.00003 -0.00010
Cl12 -0.00035 -0.00026 0.00004
Cl13 0.00000 0.00010 0.00041
Cl14 0.00011 0.00056 -0.00009
Cl15 0.00060 0.00225 -0.00072
Cl16 -0.00050 0.00026 0.00012
Cl17 -0.00010 -0.00103 0.00048
Cl18 0.00009 -0.00022 -0.00034
Cl19 -0.00011 -0.00046 -0.00033
Cl20 -0.00031 0.00060 -0.00032
Cl21 0.00006 -0.00033 -0.00018
Cl22 -0.00018 0.00006 0.00033
Cl23 0.00002 -0.00056 0.00017
Cl24 -0.00066 -0.00059 0.00028
As1 0.13069 0.01986 -0.00740
As2 0.00060 -0.00345 -0.00042
As3 0.00105 -0.00169 -0.00002
As4 -0.01509 -0.00493 0.00607
As5 -0.01812 0.00030 0.00011
As6 0.00445 -0.00330 -0.00037
Ba1 -0.00016 0.00087 0.00052
Ba2 -0.00072 0.00017 -0.00072
Ba3 0.00122 0.00037 0.00155
Ba4 -0.00076 0.00015 -0.00232
Ba5 0.00015 0.00004 -0.00036
Ba6 -0.00002 0.00017 0.00000
Ba7 0.00003 0.00067 -0.00081
Ba8 -0.00150 -0.00012 -0.00089
Ba9 0.00007 -0.00107 0.00058
Ba10 0.00000 0.00036 0.00012
Ba11 -0.00127 -0.00045 -0.00019
Ba12 -0.00098 0.00078 0.00008

As1 moved by 0.00011 0.01500 -0.00001
Be1 0.02846 0.04609 -0.00824
Be2 -0.00396 -0.00228 0.00043
Mg1 -0.01036 0.02295 -0.00768
Mg2 0.00970 0.01357 0.00486
Mg3 -0.00271 0.00727 -0.00030
Mg4 -0.00633 0.01017 0.00014
Mg5 0.00015 -0.00471 0.00210
Mg6 0.00140 -0.00201 -0.00159
Mg7 -0.00218 -0.00547 0.00496
Cl1 0.00199 -0.00211 0.00507
Cl2 -0.00022 -0.00089 -0.00067
Cl3 -0.00001 0.00013 -0.00005
Cl4 0.00013 -0.00012 -0.00010
Cl5 0.00011 0.00071 0.00100
Cl6 0.00035 -0.00015 -0.00121
Cl7 0.00102 0.00108 -0.00020
Cl8 -0.00030 0.00082 0.00270
Cl9 0.00007 0.00073 0.00031
Cl10 -0.00138 -0.00065 0.00103
Cl11 -0.00022 0.00017 -0.00004
Cl12 -0.00004 -0.00115 0.00015
Cl13 -0.00032 -0.00076 0.00042
Cl14 -0.00013 0.00115 -0.00011
Cl15 -0.00282 0.00270 -0.00627
Cl16 -0.00100 0.00018 -0.00145
Cl17 0.00054 0.00163 0.00050
Cl18 0.00013 -0.00050 -0.00030
Cl19 -0.00010 -0.00076 -0.00039
Cl20 -0.00028 0.00085 -0.00062
Cl21 -0.00043 0.00005 0.00050
Cl22 -0.00003 0.00008 0.00089
Cl23 0.00040 -0.00058 0.00068
Cl24 -0.00084 0.00057 0.00065
As1 -0.02275 -0.13692 0.00875
As2 0.00101 0.01405 0.00098
As3 0.00090 0.00341 -0.00094
As4 0.00353 -0.00089 -0.00101
As5 0.00281 0.00226 -0.00088
As6 0.00295 0.01853 0.00135
Ba1 -0.00011 0.00131 0.00016
Ba2 -0.00144 0.00184 -0.00128
Ba3 0.00138 -0.00031 0.00356
Ba4 0.00028 0.00821 -0.00650
Ba5 0.00013 -0.00049 -0.00040
Ba6 -0.00006 -0.00017 0.00045
Ba7 0.00049 -0.00222 0.00103
Ba8 0.00120 0.00573 0.00130
Ba9 0.00011 -0.00061 0.00058
Ba10 -0.00005 -0.00075 -0.00020
Ba11 -0.00084 -0.00155 -0.00222
Ba12 -0.00034 -0.00019 -0.00190

As1 moved by -0.00011 -0.01500 0.00001
Be1 -0.02593 -0.04243 0.00770
Be2 0.00138 0.00243 -0.00132
Mg1 0.01026 -0.02711 0.00704
Mg2 -0.00844 -0.01585 -0.00620
Mg3 0.00275 -0.00657 -0.00173
Mg4 0.00517 -0.00976 -0.00178
Mg5 0.00148 0.00516 -0.00227
Mg6 -0.00201 0.00323 0.00079
Mg7 -0.00205 0.00557 -0.00004
Cl1 -0.00072 0.00011 -0.00231
Cl2 -0.00005 -0.00370 -0.00081
Cl3 0.00016 0.00021 -0.00062
Cl4 0.00022 -0.00053 -0.00026
Cl5 0.00022 0.00041 0.00132
Cl6 -0.00074 -0.00043 0.00099
Cl7 0.00027 -0.00283 -0.00110
Cl8 0.00136 0.00296 -0.00175
Cl9 -0.00005 -0.00025 0.00027
Cl10 0.00204 0.00231 -0.00190
Cl11 -0.00030 -0.00025 -0.00019
Cl12 -0.00031 0.00070 -0.00032
Cl13 -0.00011 0.00075 0.00027
Cl14 0.00008 0.00017 -0.00023
Cl15 0.00192 -0.00033 0.00670
Cl16 0.00107 -0.00014 0.00150
Cl17 -0.00026 -0.00331 0.00047
Cl18 0.00010 0.00001 -0.00035
Cl19 -0.00011 -0.00021 -0.00037
Cl20 -0.00030 0.00039 0.00000
Cl21 0.00003 -0.00052 -0.00067
Cl22 -0.00025 0.00018 0.00018
Cl23 0.00004 -0.00110 -0.00046
Cl24 -0.00021 -0.00122 -0.00026
As1 0.02123 0.13562 -0.00795
As2 0.00079 -0.01332 -0.00118
As3 -0.00041 -0.00350 0.00165
As4 -0.00450 0.00066 0.00316
As5 -0.00268 -0.00141 -0.00164
As6 0.00048 -0.01967 -0.00317
Ba1 -0.00010 0.00068 0.00118
Ba2 -0.00137 -0.00125 -0.00007
Ba3 0.00065 -0.00022 -0.00003
Ba4 0.00132 -0.00743 0.00608
Ba5 0.00009 0.00045 -0.00030
Ba6 -0.00001 0.00061 -0.00043
Ba7 0.00027 0.00176 -0.00026
Ba8 -0.00041 -0.00416 -0.00193
Ba9 0.00010 -0.00160 0.00056
Ba10 -0.00010 0.00156 0.00025
Ba11 -0.00074 0.00013 0.00101
Ba12 -0.00131 0.00305 0.00080

As1 moved by 0.00086 0.00013 0.01498
Be1 -0.00103 -0.00467 0.00950
Be2 -0.00263 0.00161 0.00017
Mg1 0.00258 -0.00895 0.00668
Mg2 0.00597 0.00532 0.01011
Mg3 -0.00655 0.00187 0.01082
Mg4 -0.00210 0.00085 0.00605
Mg5 0.00144 0.00054 0.00105
Mg6 -0.00028 0.00074 0.00033
Mg7 -0.00235 0.00010 0.00312
Cl1 0.00307 0.00110 0.00445
Cl2 -0.00013 -0.00269 -0.00111
Cl3 0.00019 0.00047 0.00082
Cl4 0.00027 -0.00029 0.00067
Cl5 0.00008 0.00033 0.00192
Cl6 -0.00120 -0.00104 0.00135
Cl7 0.00055 -0.00136 -0.00169
Cl8 -0.00233 0.00371 0.00566
Cl9 0.00013 0.00015 0.00083
Cl10 -0.00358 0.00218 0.00041
Cl11 -0.00036 -0.00004 0.00074
Cl12 0.00041 -0.00077 0.00167
Cl13 -0.00073 -0.00036 0.00188
Cl14 -0.00015 0.00060 0.00036
Cl15 0.00265 -0.00368 0.00566
Cl16 0.00153 -0.00065 0.00210
Cl17 0.00005 -0.00257 -0.00017
Cl18 0.00022 -0.00027 0.00096
Cl19 -0.00020 -0.00046 0.00091
Cl20 -0.00017 0.00032 0.00060
Cl21 -0.00098 0.00115 0.00040
Cl22 -0.00026 0.00042 0.00155
Cl23 0.00095 0.00072 0.00055
Cl24 -0.00034 0.00015 -0.00035
As1 0.00088 0.00544 -0.06987
As2 0.00081 0.00209 -0.00297
As3 0.00077 -0.00092 -0.00055
As4 -0.00302 -0.00167 -0.00294
As5 0.00146 0.00012 -0.00583
As6 0.00155 0.00246 -0.00462
Ba1 -0.00016 0.00046 -0.00161
Ba2 -0.00121 0.00032 -0.00361
Ba3 0.00071 0.00142 0.00157
Ba4 0.00258 -0.00415 0.01282
Ba5 0.00010 -0.00013 -0.00205
Ba6 0.00001 0.00073 -0.00210
Ba7 0.00023 0.00082 0.00084
Ba8 0.00180 0.00121 0.00558
Ba9 0.00016 -0.00089 -0.00209
Ba10 -0.00006 0.00024 -0.00075
Ba11 -0.00078 -0.00221 -0.00126
Ba12 -0.00056 0.00017 0.00148

As1 moved by -0.00086 -0.00013 -0.01498
Be1 0.00100 0.00557 -0.00945
Be2 0.00005 -0.00145 -0.00107
Mg1 -0.00347 0.00612 -0.00799
Mg2 -0.00433 -0.00708 -0.01086
Mg3 0.00708 -0.00129 -0.01302
Mg4 0.00096 -0.00038 -0.00776
Mg5 0.00016 -0.00011 -0.00124
Mg6 -0.00030 0.00049 -0.00113
Mg7 -0.00185 -0.00004 0.00182
Cl1 -0.00182 -0.00314 -0.00172
Cl2 -0.00014 -0.00190 -0.00038
Cl3 -0.00004 -0.00013 -0.00148
Cl4 0.00008 -0.00035 -0.00103
Cl5 0.00025 0.00079 0.00039
Cl6 0.00082 0.00046 -0.00157
Cl7 0.00073 -0.00039 0.00036
Cl8 0.00343 0.00003 -0.00475
Cl9 -0.00011 0.00034 -0.00024
Cl10 0.00421 -0.00050 -0.00127
Cl11 -0.00016 -0.00005 -0.00096
Cl12 -0.00076 0.00030 -0.00184
Cl13 0.00029 0.00035 -0.00118
Cl14 0.00010 0.00073 -0.00070
Cl15 -0.00354 0.00596 -0.00518
Cl16 -0.00148 0.00069 -0.00207
Cl17 0.00024 0.00092 0.00117
Cl18 0.00001 -0.00023 -0.00161
Cl19 -0.00001 -0.00051 -0.00167
Cl20 -0.00040 0.00092 -0.00123
Cl21 0.00058 -0.00161 -0.00056
Cl22 -0.00002 -0.00016 -0.00048
Cl23 -0.00050 -0.00238 -0.00034
Cl24 -0.00072 -0.00080 0.00075
As1 0.00018 -0.00631 0.07053
As2 0.00098 -0.00117 0.00281
As3 -0.00030 0.00083 0.00126
As4 0.00207 0.00145 0.00510
As5 -0.00136 0.00074 0.00329
As6 0.00182 -0.00378 0.00274
Ba1 -0.00005 0.00153 0.00295
Ba2 -0.00161 0.00028 0.00226
Ba3 0.00132 -0.00192 0.00199
Ba4 -0.00113 0.00539 -0.01379
Ba5 0.00011 0.00009 0.00135
Ba6 -0.00008 -0.00030 0.00212
Ba7 0.00053 -0.00130 -0.00010
Ba8 -0.00088 0.00056 -0.00570
Ba9 0.00005 -0.00132 0.00322
Ba10 -0.00008 0.00056 0.00082
Ba11 -0.00081 0.00081 0.00003
Ba12 -0.00109 0.00267 -0.00255

As2 moved by 0.01500 0.00000 0.00000
Be1 0.00036 0.00052 -0.00003
Be2 0.00024 -0.00038 -0.00009
Mg1 0.00635 0.00414 0.00708
Mg2 0.02104 -0.02409 0.00374
Mg3 0.00028 -0.00041 -0.00084
Mg4 -0.00010 -0.00106 -0.00063
Mg5 0.01238 0.01641 0.00092
Mg6 0.04001 0.00126 -0.00633
Mg7 0.00758 -0.00835 0.01324
Cl1 0.00179 -0.00295 0.00220
Cl2 0.00029 -0.00192 -0.00190
Cl3 -0.00012 0.00004 -0.00002
Cl4 0.00015 -0.00030 -0.00002
Cl5 0.00015 0.00053 0.00127
Cl6 -0.00028 -0.00023 -0.00017
Cl7 0.00145 -0.00137 0.00092
Cl8 0.00018 0.00189 -0.00011
Cl9 0.00031 0.00038 0.00037
Cl10 0.00024 0.00114 -0.00019
Cl11 -0.00026 -0.00001 0.00005
Cl12 -0.00019 -0.00026 0.00008
Cl13 -0.00020 -0.00002 0.00054
Cl14 -0.00029 0.00093 -0.00004
Cl15 -0.00055 0.00134 0.00020
Cl16 0.00012 -0.00005 0.00003
Cl17 0.00040 0.00154 0.00099
Cl18 0.00013 -0.00030 -0.00017
Cl19 -0.00010 -0.00053 -0.00023
Cl20 -0.00031 0.00064 -0.00006
Cl21 -0.00014 -0.00021 0.00011
Cl22 0.00011 0.00000 0.00089
Cl23 0.00013 -0.00095 0.00035
Cl24 0.00294 -0.00041 -0.00193
As1 0.00089 -0.00051 0.00011
As2 -0.12103 0.01004 -0.01593
As3 0.01196 -0.00146 0.00030
As4 -0.00081 -0.00041 0.00057
As5 0.01290 0.00445 -0.00097
As6 0.00246 -0.00139 -0.00112
Ba1 -0.00014 0.00102 0.00029
Ba2 -0.00168 0.00048 -0.00091
Ba3 0.00069 -0.00012 0.00135
Ba4 0.00107 0.00040 0.00063
Ba5 0.00008 -0.00011 -0.00068
Ba6 -0.00001 0.00014 -0.00027
Ba7 0.00030 0.00004 0.00123
Ba8 0.00041 0.00088 -0.00054
Ba9 0.00014 -0.00103 0.00014
Ba10 0.00039 0.00031 -0.00035
Ba11 -0.00021 -0.00090 -0.00302
Ba12 -0.00152 0.00122 -0.00105

As2 moved by -0.01500 0.00000 0.00000
Be1 -0.00010 0.00069 -0.00012
Be2 -0.00279 0.00052 -0.00083
Mg1 -0.00734 -0.00670 -0.00826
Mg2 -0.01961 0.02378 -0.00468
Mg3 -0.00016 0.00108 -0.00126
Mg4 -0.00122 0.00156 -0.00103
Mg5 -0.01081 -0.01657 -0.00118
Mg6 -0.03771 0.00007 0.00495
Mg7 -0.01168 0.00811 -0.00802
Cl1 -0.00052 0.00096 0.00055
Cl2 -0.00055 -0.00268 0.00041
Cl3 0.00027 0.00030 -0.00065
Cl4 0.00020 -0.00034 -0.00034
Cl5 0.00018 0.00059 0.00104
Cl6 -0.00011 -0.00035 -0.00005
Cl7 -0.00018 -0.00038 -0.00222
Cl8 0.00088 0.00187 0.00109
Cl9 -0.00029 0.00010 0.00021
Cl10 0.00041 0.00054 -0.00067
Cl11 -0.00026 -0.00007 -0.00028
Cl12 -0.00016 -0.00019 -0.00026
Cl13 -0.00024 0.00001 0.00015
Cl14 0.00024 0.00039 -0.00031
Cl15 -0.00038 0.00100 0.00019
Cl16 -0.00004 0.00009 0.00002
Cl17 -0.00010 -0.00322 0.00000
Cl18 0.00010 -0.00019 -0.00048
Cl19 -0.00011 -0.00044 -0.00053
Cl20 -0.00027 0.00060 -0.00057
Cl21 -0.00026 -0.00026 -0.00027
Cl22 -0.00039 0.00026 0.00018
Cl23 0.00031 -0.00073 -0.00014
Cl24 -0.00401 -0.00025 0.00230
As1 0.00028 -0.00073 0.00032
As2 0.12030 -0.00961 0.01624
As3 -0.01143 0.00127 0.00041
As4 -0.00013 0.00021 0.00156
As5 -0.01274 -0.00352 -0.00152
As6 0.00087 0.00017 -0.00073
Ba1 -0.00007 0.00098 0.00106
Ba2 -0.00113 0.00012 -0.00044
Ba3 0.00134 -0.00039 0.00218
Ba4 0.00052 0.00037 -0.00086
Ba5 0.00013 0.00007 -0.00001
Ba6 -0.00006 0.00030 0.00029
Ba7 0.00047 -0.00051 -0.00045
Ba8 0.00036 0.00067 -0.00013
Ba9 0.00007 -0.00118 0.00100
Ba10 -0.00053 0.00049 0.00042
Ba11 -0.00139 -0.00051 0.00181
Ba12 -0.00013 0.00162 -0.00007

As2 moved by 0.00011 0.01500 -0.00001
Be1 -0.00146 -0.00435 -0.00213
Be2 -0.00023 -0.00286 -0.00197
Mg1 0.00676 0.01851 0.01248
Mg2 -0.02652 0.03550 -0.00231
Mg3 -0.00246 -0.00447 0.00023
Mg4 0.00123 -0.00290 -0.00053
Mg5 0.01977 0.03646 -0.00047
Mg6 0.00152 0.00973 -0.00085
Mg7 -0.01120 0.01546 -0.00869
Cl1 -0.00059 0.00093 -0.00083
Cl2 0.00009 -0.00318 -0.00157
Cl3 0.00008 -0.00011 -0.00055
Cl4 0.00023 -0.00029 -0.00021
Cl5 0.00019 0.00030 0.00118
Cl6 -0.00016 0.00068 -0.00006
Cl7 -0.00003 -0.00138 -0.00236
Cl8 0.00163 0.00468 -0.00225
Cl9 0.00001 -0.00014 0.00068
Cl10 -0.00007 0.00224 0.00021
Cl11 -0.00031 -0.00001 -0.00013
Cl12 -0.00015 -0.00001 0.00012
Cl13 -0.00020 0.00022 0.00053
Cl14 0.00001 0.00036 0.00030
Cl15 -0.00037 0.00139 0.00195
Cl16 0.00003 0.00102 0.00015
Cl17 0.00187 0.00462 0.00483
Cl18 0.00004 -0.00003 -0.00042
Cl19 -0.00003 -0.00028 -0.00046
Cl20 -0.00033 0.00032 -0.00024
Cl21 -0.00037 0.00022 -0.00047
Cl22 -0.00011 -0.00017 0.00040
Cl23 0.00036 -0.00035 -0.00027
Cl24 -0.00092 -0.00207 0.00039
As1 0.00453 0.01311 0.00151
As2 0.01102 -0.14516 0.00006
As3 -0.00500 0.00415 -0.00022
As4 -0.00097 0.00364 0.00131
As5 0.00460 0.00388 0.00084
As6 -0.00175 0.01271 -0.00208
Ba1 -0.00012 0.00046 0.00081
Ba2 -0.00161 -0.00040 0.00062
Ba3 0.00089 0.00093 0.00042
Ba4 0.00105 -0.00369 0.00087
Ba5 0.00010 0.00045 -0.00056
Ba6 0.00000 -0.00028 -0.00040
Ba7 0.00042 -0.00131 -0.00180
Ba8 0.00027 -0.00140 -0.00079
Ba9 0.00013 -0.00105 0.00050
Ba10 -0.00014 0.00065 0.00062
Ba11 -0.00085 0.00302 0.00000
Ba12 -0.00084 0.00026 0.00164

As2 moved by -0.00011 -0.01500 0.00001
Be1 0.00169 0.00559 0.00200
Be2 -0.00235 0.00299 0.00107
Mg1 -0.00735 -0.02056 -0.01290
Mg2 0.02685 -0.03557 0.00134
Mg3 0.00253 0.00512 -0.00232
Mg4 -0.00254 0.00343 -0.00112
Mg5 -0.01953 -0.03802 0.00026
Mg6 -0.00233 -0.00854 0.00012
Mg7 0.00746 -0.01587 0.01430
Cl1 0.00185 -0.00294 0.00358
Cl2 -0.00036 -0.00142 0.00009
Cl3 0.00007 0.00045 -0.00011
Cl4 0.00012 -0.00036 -0.00015
Cl5 0.00014 0.00083 0.00114
Cl6 -0.00023 -0.00126 -0.00016
Cl7 0.00130 -0.00036 0.00103
Cl8 -0.00056 -0.00089 0.00319
Cl9 0.00001 0.00063 -0.00010
Cl10 0.00072 -0.00056 -0.00108
Cl11 -0.00022 -0.00007 -0.00009
Cl12 -0.00021 -0.00044 -0.00029
Cl13 -0.00023 -0.00023 0.00016
Cl14 -0.00006 0.00098 -0.00065
Cl15 -0.00054 0.00095 -0.00155
Cl16 0.00005 -0.00098 -0.00010
Cl17 -0.00162 -0.00635 -0.00391
Cl18 0.00020 -0.00046 -0.00023
Cl19 -0.00018 -0.00070 -0.00030
Cl20 -0.00024 0.00092 -0.00038
Cl21 -0.00003 -0.00069 0.00031
Cl22 -0.00016 0.00042 0.00068
Cl23 0.00008 -0.00132 0.00049
Cl24 -0.00018 0.00143 0.00003
As1 -0.00336 -0.01421 -0.00107
As2 -0.00684 0.14661 -0.00157
As3 0.00551 -0.00422 0.00093
As4 0.00006 -0.00384 0.00082
As5 -0.00448 -0.00308 -0.00335
As6 0.00515 -0.01408 0.00025
Ba1 -0.00009 0.00153 0.00053
Ba2 -0.00121 0.00100 -0.00197
Ba3 0.00114 -0.00144 0.00312
Ba4 0.00054 0.00447 -0.00109
Ba5 0.00011 -0.00049 -0.00015
Ba6 -0.00007 0.00072 0.00042
Ba7 0.00033 0.00082 0.00258
Ba8 0.00051 0.00296 0.00010
Ba9 0.00008 -0.00116 0.00063
Ba10 -0.00001 0.00015 -0.00056
Ba11 -0.00075 -0.00443 -0.00122
Ba12 -0.00079 0.00258 -0.00275

As2 moved by 0.00086 0.00013 0.01498
Be1 -0.00169 0.00091 0.00040
Be2 -0.00221 0.00020 -0.00051
Mg1 0.00543 0.01009 0.01924
Mg2 0.00399 -0.00306 0.00698
Mg3 0.00078 0.00159 0.00238
Mg4 -0.00011 -0.00052 -0.00109
Mg5 0.00203 0.00135 0.00612
Mg6 -0.00574 0.00015 0.00819
Mg7 0.00661 -0.01069 0.02076
Cl1 0.00245 -0.00462 0.00135
Cl2 -0.00100 -0.00305 0.00159
Cl3 -0.00038 -0.00031 0.00113
Cl4 0.00009 -0.00032 0.00080
Cl5 0.00012 0.00071 0.00241
Cl6 -0.00018 -0.00019 -0.00026
Cl7 0.00258 -0.00220 0.00171
Cl8 -0.00066 -0.00112 0.00004
Cl9 0.00058 0.00124 0.00132
Cl10 0.00027 0.00078 -0.00051
Cl11 -0.00018 -0.00004 0.00087
Cl12 -0.00014 0.00005 0.00085
Cl13 -0.00021 0.00019 0.00117
Cl14 -0.00062 0.00168 0.00088
Cl15 0.00044 0.00328 0.00214
Cl16 0.00004 0.00023 -0.00006
Cl17 0.00222 0.00594 0.00195
Cl18 0.00013 -0.00040 0.00045
Cl19 -0.00010 -0.00064 0.00038
Cl20 -0.00026 0.00071 0.00094
Cl21 -0.00032 -0.00045 0.00041
Cl22 0.00050 -0.00054 0.00222
Cl23 0.00027 -0.00120 0.00067
Cl24 -0.00293 0.00029 0.00075
As1 0.00098 0.00058 -0.00271
As2 -0.02256 0.00058 -0.05848
As3 0.00304 -0.00038 -0.00351
As4 0.00022 -0.00026 -0.00064
As5 0.00307 0.00265 -0.00475
As6 0.00376 -0.00371 -0.00239
Ba1 -0.00015 0.00095 -0.00093
Ba2 -0.00147 0.00137 -0.00183
Ba3 0.00097 -0.00151 0.00017
Ba4 0.00105 0.00031 0.00290
Ba5 0.00009 -0.00021 -0.00287
Ba6 0.00000 -0.00042 -0.00146
Ba7 0.00060 -0.00277 0.00189
Ba8 0.00047 0.00004 -0.00091
Ba9 0.00016 -0.00101 -0.00176
Ba10 -0.00011 0.00105 -0.00267
Ba11 -0.00120 -0.00052 -0.00533
Ba12 -0.00071 0.00324 -0.00044

As2 moved by -0.00086 -0.00013 -0.01498
Be1 0.00194 0.00031 -0.00055
Be2 -0.00036 -0.00007 -0.00041
Mg1 -0.00592 -0.01186 -0.01984
Mg2 -0.00193 0.00141 -0.00770
Mg3 -0.00068 -0.00091 -0.00450
Mg4 -0.00121 0.00104 -0.00056
Mg5 -0.00028 -0.00068 -0.00626
Mg6 0.00500 0.00108 -0.00885
Mg7 -0.01025 0.00999 -0.01534
Cl1 -0.00119 0.00263 0.00141
Cl2 0.00072 -0.00155 -0.00305
Cl3 0.00053 0.00066 -0.00180
Cl4 0.00026 -0.00033 -0.00117
Cl5 0.00022 0.00042 -0.00010
Cl6 -0.00020 -0.00039 0.00005
Cl7 -0.00127 0.00043 -0.00299
Cl8 0.00172 0.00490 0.00094
Cl9 -0.00056 -0.00076 -0.00074
Cl10 0.00038 0.00089 -0.00036
Cl11 -0.00034 -0.00005 -0.00110
Cl12 -0.00021 -0.00051 -0.00103
Cl13 -0.00022 -0.00020 -0.00048
Cl14 0.00057 -0.00036 -0.00123
Cl15 -0.00135 -0.00090 -0.00173
Cl16 0.00004 -0.00020 0.00011
Cl17 -0.00194 -0.00767 -0.00098
Cl18 0.00010 -0.00009 -0.00110
Cl19 -0.00011 -0.00033 -0.00115
Cl20 -0.00032 0.00053 -0.00156
Cl21 -0.00008 -0.00003 -0.00058
Cl22 -0.00078 0.00080 -0.00116
Cl23 0.00018 -0.00048 -0.00046
Cl24 0.00188 -0.00093 -0.00035
As1 0.00020 -0.00182 0.00312
As2 0.02315 0.00015 0.05721
As3 -0.00256 0.00032 0.00420
As4 -0.00115 0.00006 0.00277
As5 -0.00293 -0.00181 0.00219
As6 -0.00039 0.00244 0.00051
Ba1 -0.00006 0.00104 0.00228
Ba2 -0.00134 -0.00079 0.00047
Ba3 0.00106 0.00098 0.00337
Ba4 0.00053 0.00046 -0.00314
Ba5 0.00012 0.00018 0.00218
Ba6 -0.00007 0.00087 0.00147
Ba7 0.00016 0.00230 -0.00114
Ba8 0.00030 0.00151 0.00025
Ba9 0.00005 -0.00121 0.00291
Ba10 -0.00003 -0.00023 0.00273
Ba11 -0.00043 -0.00087 0.00390
Ba12 -0.00093 -0.00038 -0.00065

As3 moved by 0.01500 0.00000 0.00000
Be1 0.00193 -0.00095 -0.00044
Be2 0.03864 0.03718 -0.00057
Mg1 0.00066 -0.00116 -0.00013
Mg2 -0.00026 0.00028 -0.00037
Mg3 0.00028 0.00023 -0.00146
Mg4 -0.00127 -0.00047 -0.00019
Mg5 0.05243 -0.00076 -0.00830
Mg6 0.00894 -0.01247 0.00356
Mg7 0.02678 -0.00619 -0.01437
Cl1 0.00100 -0.00141 0.00205
Cl2 0.00042 -0.00186 -0.00006
Cl3 0.00003 0.00026 -0.00039
Cl4 0.00018 -0.00033 -0.00028
Cl5 0.00018 0.00064 0.00116
Cl6 -0.00019 -0.00076 -0.00007
Cl7 0.00027 -0.00174 -0.00376
Cl8 0.00030 0.00179 0.00064
Cl9 -0.00011 0.00016 0.00020
Cl10 0.00052 0.00079 -0.00056
Cl11 -0.00024 -0.00005 -0.00017
Cl12 -0.00029 -0.00021 -0.00031
Cl13 -0.00015 -0.00001 0.00018
Cl14 -0.00007 0.00092 -0.00052
Cl15 -0.00047 0.00118 -0.00005
Cl16 -0.00007 -0.00011 0.00013
Cl17 0.00550 -0.00207 -0.00312
Cl18 0.00014 -0.00030 -0.00037
Cl19 -0.00012 -0.00053 -0.00041
Cl20 -0.00029 0.00063 -0.00051
Cl21 0.00066 -0.00066 0.00001
Cl22 -0.00008 0.00019 0.00054
Cl23 -0.00051 -0.00102 0.00038
Cl24 -0.00207 0.00059 -0.00140
As1 -0.00022 0.00005 0.00078
As2 0.01260 -0.00486 0.00210
As3 -0.16434 -0.01812 0.02639
As4 -0.00376 0.00096 0.00023
As5 0.00101 0.00317 -0.00108
As6 0.01834 0.00426 -0.00581
Ba1 -0.00012 0.00119 0.00069
Ba2 -0.00152 0.00031 -0.00084
Ba3 0.00143 -0.00032 0.00177
Ba4 0.00077 0.00153 -0.00115
Ba5 0.00009 -0.00015 -0.00006
Ba6 0.00003 0.00046 0.00029
Ba7 0.00319 0.00097 0.00134
Ba8 0.00095 0.00040 0.00093
Ba9 0.00008 -0.00114 0.00076
Ba10 -0.00052 0.00024 0.00032
Ba11 -0.00092 -0.00164 -0.00119
Ba12 0.00022 0.00089 0.00351

As3 moved by -0.01500 0.00000 0.00000
Be1 -0.00171 0.00218 0.00033
Be2 -0.04191 -0.03900 -0.00011
Mg1 -0.00163 -0.00150 -0.00112
Mg2 0.00214 -0.00173 -0.00040
Mg3 -0.00020 0.00045 -0.00064
Mg4 -0.00003 0.00100 -0.00145
Mg5 -0.04733 0.00116 0.00752
Mg6 -0.00923 0.01374 -0.00439
Mg7 -0.03260 0.00673 0.02054
Cl1 0.00027 -0.00061 0.00071
Cl2 -0.00068 -0.00273 -0.00140
Cl3 0.00012 0.00008 -0.00027
Cl4 0.00017 -0.00031 -0.00008
Cl5 0.00015 0.00048 0.00116
Cl6 -0.00019 0.00018 -0.00016
Cl7 0.00104 -0.00002 0.00238
Cl8 0.00076 0.00197 0.00034
Cl9 0.00013 0.00032 0.00038
Cl10 0.00013 0.00088 -0.00030
Cl11 -0.00028 -0.00004 -0.00006
Cl12 -0.00006 -0.00024 0.00014
Cl13 -0.00029 0.00000 0.00051
Cl14 0.00003 0.00040 0.00017
Cl15 -0.00044 0.00116 0.00046
Cl16 0.00013 0.00015 -0.00008
Cl17 -0.00512 0.00038 0.00401
Cl18 0.00009 -0.00020 -0.00028
Cl19 -0.00009 -0.00044 -0.00035
Cl20 -0.00028 0.00061 -0.00012
Cl21 -0.00107 0.00019 -0.00018
Cl22 -0.00020 0.00007 0.00053
Cl23 0.00094 -0.00065 -0.00015
Cl24 0.00097 -0.00125 0.00182
As1 0.00140 -0.00127 -0.00037
As2 -0.01079 0.00583 -0.00226
As3 0.16327 0.01946 -0.02660
As4 0.00283 -0.00107 0.00189
As5 -0.00091 -0.00235 -0.00146
As6 -0.01501 -0.00567 0.00406
Ba1 -0.00009 0.00080 0.00065
Ba2 -0.00129 0.00029 -0.00051
Ba3 0.00061 -0.00019 0.00177
Ba4 0.00082 -0.00074 0.00094
Ba5 0.00012 0.00011 -0.00064
Ba6 -0.00010 -0.00002 -0.00027
Ba7 -0.00238 -0.00142 -0.00048
Ba8 -0.00018 0.00116 -0.00162
Ba9 0.00013 -0.00107 0.00038
Ba10 0.00036 0.00056 -0.00025
Ba11 -0.00067 0.00022 -0.00002
Ba12 -0.00186 0.00194 -0.00464

As3 moved by 0.00011 0.01500 -0.00001
Be1 -0.00272 -0.00117 0.00173
Be2 0.03736 0.06427 -0.00885
Mg1 0.00018 -0.00355 -0.00198
Mg2 0.00005 -0.00457 0.00008
Mg3 -0.00015 -0.00423 0.00050
Mg4 -0.00052 -0.00351 0.00090
Mg5 -0.00092 0.00687 0.00028
Mg6 -0.01531 0.04364 -0.01685
Mg7 -0.00810 0.00643 0.00583
Cl1 0.00053 0.00063 0.00115
Cl2 -0.00014 -0.00336 -0.00013
Cl3 0.00008 0.00041 -0.00060
Cl4 0.00017 -0.00055 -0.00027
Cl5 0.00021 0.00057 0.00120
Cl6 -0.00014 -0.00040 0.00051
Cl7 -0.00018 -0.00152 0.00236
Cl8 0.00111 0.00402 0.00135
Cl9 -0.00001 -0.00044 0.00016
Cl10 0.00044 0.00228 -0.00057
Cl11 -0.00027 -0.00025 -0.00019
Cl12 -0.00019 0.00008 -0.00019
Cl13 -0.00017 0.00034 0.00023
Cl14 0.00009 -0.00011 -0.00016
Cl15 -0.00077 0.00178 0.00054
Cl16 0.00002 -0.00004 0.00060
Cl17 -0.00110 -0.00292 0.00176
Cl18 0.00015 -0.00010 -0.00032
Cl19 -0.00015 -0.00032 -0.00038
Cl20 -0.00034 0.00064 -0.00020
Cl21 -0.00081 0.00017 -0.00108
Cl22 -0.00012 0.00041 0.00011
Cl23 0.00044 -0.00083 -0.00054
Cl24 -0.00057 0.00296 -0.00753
As1 0.00224 0.00284 -0.00079
As2 -0.00038 0.00460 -0.00038
As3 -0.01754 -0.15156 0.02295
As4 0.00285 0.01780 0.00356
As5 0.00094 0.00956 -0.00052
As6 0.00572 -0.00144 -0.00176
Ba1 -0.00016 0.00081 0.00113
Ba2 -0.00124 -0.00089 -0.00095
Ba3 0.00085 -0.00088 0.00097
Ba4 0.00075 -0.00043 -0.00188
Ba5 0.00014 0.00034 0.00003
Ba6 -0.00008 0.00065 -0.00026
Ba7 0.00099 0.00589 0.00377
Ba8 0.00049 -0.00053 0.00037
Ba9 0.00010 -0.00151 0.00081
Ba10 0.00012 0.00138 -0.00021
Ba11 -0.00137 -0.00073 0.00105
Ba12 -0.00259 0.00648 -0.00735

As3 moved by -0.00011 -0.01500 0.00001
Be1 0.00295 0.00237 -0.00188
Be2 -0.04301 -0.06715 0.00831
Mg1 -0.00112 0.00088 0.00074
Mg2 0.00181 0.00313 -0.00085
Mg3 0.00026 0.00489 -0.00260
Mg4 -0.00081 0.00401 -0.00256
Mg5 0.00215 -0.00640 -0.00042
Mg6 0.01369 -0.03988 0.01499
Mg7 0.00393 -0.00650 -0.00098
Cl1 0.00075 -0.00265 0.00161
Cl2 -0.00013 -0.00124 -0.00135
Cl3 0.00007 -0.00007 -0.00006
Cl4 0.00018 -0.00010 -0.00009
Cl5 0.00012 0.00055 0.00112
Cl6 -0.00025 -0.00017 -0.00073
Cl7 0.00145 -0.00024 -0.00365
Cl8 -0.00006 -0.00027 -0.00039
Cl9 0.00004 0.00092 0.00042
Cl10 0.00021 -0.00059 -0.00029
Cl11 -0.00026 0.00016 -0.00004
Cl12 -0.00016 -0.00054 0.00002
Cl13 -0.00027 -0.00035 0.00047
Cl14 -0.00015 0.00144 -0.00018
Cl15 -0.00015 0.00057 -0.00013
Cl16 0.00005 0.00008 -0.00055
Cl17 0.00137 0.00127 -0.00076
Cl18 0.00008 -0.00039 -0.00033
Cl19 -0.00006 -0.00065 -0.00039
Cl20 -0.00024 0.00060 -0.00042
Cl21 0.00040 -0.00064 0.00090
Cl22 -0.00015 -0.00015 0.00096
Cl23 0.00001 -0.00085 0.00075
Cl24 -0.00049 -0.00360 0.00786
As1 -0.00106 -0.00405 0.00120
As2 0.00216 -0.00371 0.00020
As3 0.02257 0.15209 -0.02145
As4 -0.00384 -0.01817 -0.00148
As5 -0.00081 -0.00865 -0.00200
As6 -0.00234 0.00017 -0.00009
Ba1 -0.00005 0.00118 0.00021
Ba2 -0.00157 0.00149 -0.00039
Ba3 0.00118 0.00037 0.00256
Ba4 0.00084 0.00119 0.00166
Ba5 0.00007 -0.00038 -0.00073
Ba6 0.00001 -0.00021 0.00028
Ba7 -0.00025 -0.00635 -0.00302
Ba8 0.00029 0.00208 -0.00105
Ba9 0.00012 -0.00070 0.00033
Ba10 -0.00027 -0.00057 0.00028
Ba11 -0.00022 -0.00067 -0.00227
Ba12 0.00094 -0.00356 0.00630

As3 moved by 0.00086 0.00013 0.01498
Be1 -0.00131 0.00295 0.00064
Be2 -0.00200 -0.00406 0.00720
Mg1 -0.00046 -0.00148 0.00084
Mg2 0.00147 -0.00020 0.00000
Mg3 -0.00034 0.00070 -0.00101
Mg4 0.00008 0.00132 0.00041
Mg5 -0.00323 0.00014 0.00598
Mg6 0.00386 -0.01344 0.00764
Mg7 -0.01626 0.00326 0.01802
Cl1 0.00048 -0.00133 0.00050
Cl2 0.00064 -0.00064 0.00014
Cl3 0.00015 -0.00013 0.00048
Cl4 0.00008 -0.00028 0.00125
Cl5 0.00001 0.00079 0.00221
Cl6 0.00065 0.00134 0.00019
Cl7 -0.00238 0.00183 0.00617
Cl8 0.00051 0.00145 -0.00042
Cl9 -0.00069 -0.00031 0.00201
Cl10 0.00012 -0.00081 -0.00126
Cl11 -0.00022 0.00000 0.00125
Cl12 -0.00029 -0.00037 0.00050
Cl13 -0.00013 -0.00019 0.00091
Cl14 0.00079 -0.00009 0.00176
Cl15 -0.00048 0.00166 -0.00044
Cl16 -0.00086 0.00170 0.00041
Cl17 -0.00422 0.00023 0.00203
Cl18 0.00002 -0.00023 0.00060
Cl19 0.00000 -0.00047 0.00056
Cl20 -0.00017 0.00093 0.00088
Cl21 0.00176 -0.00164 0.00259
Cl22 -0.00026 -0.00018 0.00141
Cl23 -0.00078 -0.00180 0.00164
Cl24 -0.00072 -0.00587 0.00565
As1 0.00094 -0.00184 -0.00069
As2 0.00151 -0.00041 -0.00380
As3 0.01735 0.01940 -0.07464
As4 -0.00016 0.00249 -0.00277
As5 0.00032 0.00067 -0.00306
As6 -0.00093 -0.00337 -0.00520
Ba1 -0.00001 0.00159 -0.00172
Ba2 -0.00149 0.00010 -0.00144
Ba3 0.00088 -0.00189 0.00120
Ba4 0.00122 -0.00113 0.00244
Ba5 0.00009 0.00028 -0.00323
Ba6 -0.00003 -0.00041 -0.00249
Ba7 0.00136 0.00165 0.01178
Ba8 0.00034 0.00221 0.00024
Ba9 0.00014 -0.00120 -0.00123
Ba10 0.00028 0.00017 -0.00301
Ba11 -0.00029 0.00112 -0.00070
Ba12 0.00263 -0.00424 0.01758

As3 moved by -0.00086 -0.00013 -0.01498
Be1 0.00153 -0.00174 -0.00078
Be2 -0.00020 0.00467 -0.00809
Mg1 -0.00049 -0.00118 -0.00206
Mg2 0.00041 -0.00123 -0.00077
Mg3 0.00044 -0.00002 -0.00110
Mg4 -0.00139 -0.00080 -0.00205
Mg5 0.00453 0.00031 -0.00607
Mg6 -0.00447 0.01483 -0.00832
Mg7 0.01144 -0.00309 -0.01298
Cl1 0.00081 -0.00069 0.00227
Cl2 -0.00091 -0.00394 -0.00163
Cl3 0.00000 0.00047 -0.00114
Cl4 0.00027 -0.00037 -0.00161
Cl5 0.00032 0.00034 0.00010
Cl6 -0.00105 -0.00194 -0.00040
Cl7 0.00361 -0.00354 -0.00739
Cl8 0.00055 0.00231 0.00141
Cl9 0.00072 0.00080 -0.00144
Cl10 0.00053 0.00247 0.00038
Cl11 -0.00030 -0.00008 -0.00148
Cl12 -0.00007 -0.00008 -0.00068
Cl13 -0.00030 0.00018 -0.00022
Cl14 -0.00086 0.00143 -0.00211
Cl15 -0.00044 0.00070 0.00083
Cl16 0.00094 -0.00168 -0.00036
Cl17 0.00455 -0.00190 -0.00106
Cl18 0.00021 -0.00027 -0.00125
Cl19 -0.00021 -0.00051 -0.00133
Cl20 -0.00041 0.00031 -0.00151
Cl21 -0.00213 0.00115 -0.00273
Cl22 -0.00002 0.00044 -0.00034
Cl23 0.00121 0.00011 -0.00142
Cl24 -0.00033 0.00531 -0.00534
As1 0.00025 0.00062 0.00109
As2 0.00030 0.00128 0.00366
As3 -0.01654 -0.01967 0.07494
As4 -0.00078 -0.00264 0.00491
As5 -0.00020 0.00016 0.00051
As6 0.00429 0.00210 0.00331
Ba1 -0.00020 0.00041 0.00306
Ba2 -0.00132 0.00051 0.00008
Ba3 0.00115 0.00137 0.00235
Ba4 0.00037 0.00191 -0.00270
Ba5 0.00012 -0.00033 0.00253
Ba6 -0.00004 0.00085 0.00251
Ba7 -0.00069 -0.00240 -0.01191
Ba8 0.00043 -0.00065 -0.00089
Ba9 0.00007 -0.00102 0.00237
Ba10 -0.00042 0.00063 0.00307
Ba11 -0.00130 -0.00254 -0.00054
Ba12 -0.00400 0.00662 -0.01771

As4 moved by 0.01500 0.00000 0.00000
Be1 0.04162 0.00088 -0.01954
Be2 0.01722 -0.01855 -0.00864
Mg1 0.00234 -0.00177 -0.00073
Mg2 -0.00142 -0.00176 -0.00211
Mg3 0.01228 0.01604 -0.00162
Mg4 0.00480 -0.00405 0.00686
Mg5 -0.00121 0.00140 -0.00276
Mg6 0.00083 0.00105 0.00061
Mg7 0.00062 0.00313 0.00154
Cl1 0.00205 -0.00252 0.00124
Cl2 0.00028 -0.00293 -0.00112
Cl3 0.00005 0.00012 -0.00046
Cl4 0.00018 -0.00033 -0.00048
Cl5 0.00021 0.00047 0.00096
Cl6 0.00038 -0.00002 0.00065
Cl7 0.00015 -0.00173 -0.00069
Cl8 0.00020 0.00221 0.00106
Cl9 0.00004 0.00032 0.00023
Cl10 0.00103 -0.00011 0.00265
Cl11 -0.00024 -0.00003 -0.00043
Cl12 -0.00037 -0.00016 -0.00020
Cl13 -0.00003 0.00006 0.00026
Cl14 -0.00019 0.00073 -0.00047
Cl15 -0.00117 0.00146 -0.00004
Cl16 0.00092 0.00019 -0.00158
Cl17 0.00074 -0.00041 0.00126
Cl18 0.00012 -0.00020 -0.00053
Cl19 -0.00012 -0.00052 -0.00076
Cl20 -0.00034 0.00054 -0.00050
Cl21 0.00019 0.00000 -0.00082
Cl22 -0.00012 0.00005 0.00034
Cl23 -0.00001 -0.00065 -0.00043
Cl24 -0.00066 -0.00036 0.00016
As1 0.01525 0.00325 -0.00318
As2 0.00054 -0.00007 0.00063
As3 -0.00307 0.00331 0.00082
As4 -0.09996 0.01364 0.03450
As5 0.00080 -0.00302 0.00063
As6 0.01079 -0.00910 -0.00847
Ba1 -0.00013 0.00068 0.00119
Ba2 -0.00091 0.00075 0.00020
Ba3 0.00085 0.00025 0.00138
Ba4 -0.00387 0.00055 -0.00290
Ba5 0.00010 0.00002 0.00008
Ba6 -0.00035 0.00001 0.00060
Ba7 0.00226 -0.00137 0.00008
Ba8 0.00093 -0.00035 0.00115
Ba9 0.00007 -0.00102 0.00095
Ba10 0.00003 0.00073 0.00085
Ba11 -0.00103 -0.00042 -0.00072
Ba12 -0.00270 -0.00036 -0.00172

As4 moved by -0.01500 0.00000 0.00000
Be1 -0.04407 0.00030 0.02144
Be2 -0.01955 0.01901 0.00785
Mg1 -0.00330 -0.00090 -0.00051
Mg2 0.00329 0.00034 0.00132
Mg3 -0.01193 -0.01560 -0.00052
Mg4 -0.00597 0.00417 -0.00812
Mg5 0.00283 -0.00098 0.00256
Mg6 -0.00143 0.00018 -0.00142
Mg7 -0.00485 -0.00306 0.00339
Cl1 -0.00074 0.00044 0.00151
Cl2 -0.00056 -0.00166 -0.00036
Cl3 0.00010 0.00022 -0.00020
Cl4 0.00017 -0.00032 0.00012
Cl5 0.00013 0.00066 0.00136
Cl6 -0.00075 -0.00056 -0.00088
Cl7 0.00113 -0.00002 -0.00063
Cl8 0.00088 0.00157 -0.00005
Cl9 -0.00002 0.00017 0.00035
Cl10 -0.00041 0.00180 -0.00354
Cl11 -0.00028 -0.00006 0.00019
Cl12 0.00001 -0.00029 0.00003
Cl13 -0.00040 -0.00006 0.00042
Cl14 0.00014 0.00059 0.00012
Cl15 0.00026 0.00089 0.00045
Cl16 -0.00085 -0.00014 0.00158
Cl17 -0.00044 -0.00124 -0.00027
Cl18 0.00011 -0.00030 -0.00013
Cl19 -0.00009 -0.00046 -0.00001
Cl20 -0.00024 0.00070 -0.00013
Cl21 -0.00059 -0.00047 0.00065
Cl22 -0.00016 0.00021 0.00073
Cl23 0.00045 -0.00103 0.00065
Cl24 -0.00040 -0.00029 0.00024
As1 -0.01404 -0.00455 0.00366
As2 0.00123 0.00096 -0.00079
As3 0.00352 -0.00344 -0.00011
As4 0.10098 -0.01334 -0.03495
As5 -0.00071 0.00386 -0.00314
As6 -0.00740 0.00787 0.00671
Ba1 -0.00008 0.00132 0.00016
Ba2 -0.00189 -0.00015 -0.00154
Ba3 0.00118 -0.00077 0.00215
Ba4 0.00551 0.00019 0.00260
Ba5 0.00011 -0.00006 -0.00078
Ba6 0.00027 0.00043 -0.00057
Ba7 -0.00149 0.00085 0.00070
Ba8 -0.00016 0.00191 -0.00183
Ba9 0.00014 -0.00119 0.00019
Ba10 -0.00018 0.00008 -0.00078
Ba11 -0.00056 -0.00099 -0.00050
Ba12 0.00106 0.00321 0.00063

As4 moved by 0.00011 0.01500 -0.00001
Be1 0.00094 0.01390 -0.00391
Be2 -0.02268 0.05471 0.02596
Mg1 -0.00305 -0.00312 0.00005
Mg2 0.00307 -0.00301 -0.00148
Mg3 0.01408 0.04213 -0.00326
Mg4 -0.00787 0.01390 -0.01079
Mg5 -0.00101 -0.00204 0.00162
Mg6 -0.00008 -0.00507 -0.00122
Mg7 -0.00076 -0.00324 0.00120
Cl1 -0.00051 0.00046 0.00265
Cl2 -0.00025 -0.00105 -0.00029
Cl3 0.00003 0.00049 0.00000
Cl4 0.00012 -0.00032 -0.00016
Cl5 0.00011 0.00081 0.00110
Cl6 -0.00056 -0.00144 -0.00066
Cl7 0.00065 0.00051 0.00025
Cl8 0.00311 0.00515 0.00395
Cl9 0.00044 0.00070 -0.00033
Cl10 0.00008 -0.00073 -0.00249
Cl11 -0.00022 -0.00004 -0.00011
Cl12 -0.00011 -0.00040 -0.00029
Cl13 -0.00030 -0.00020 0.00007
Cl14 -0.00044 0.00112 -0.00076
Cl15 -0.00021 0.00141 -0.00067
Cl16 0.00018 -0.00100 0.00002
Cl17 0.00061 -0.00061 -0.00005
Cl18 0.00019 -0.00050 -0.00028
Cl19 -0.00017 -0.00072 -0.00032
Cl20 -0.00022 0.00089 -0.00040
Cl21 -0.00018 -0.00078 0.00060
Cl22 -0.00010 0.00040 0.00073
Cl23 0.00011 -0.00136 0.00063
Cl24 -0.00047 0.00138 -0.00022
As1 0.00558 -0.00137 -0.00165
As2 0.00058 0.00418 -0.00025
As3 0.00125 0.01804 0.00275
As4 0.01342 -0.15759 -0.00958
As5 0.00113 0.01259 -0.00385
As6 -0.00621 0.00108 0.00419
Ba1 -0.00007 0.00160 0.00058
Ba2 -0.00113 0.00100 -0.00244
Ba3 0.00121 -0.00109 0.00339
Ba4 0.00133 0.00547 -0.00083
Ba5 0.00015 -0.00058 -0.00007
Ba6 0.00000 0.00066 0.00030
Ba7 -0.00011 0.00314 0.00145
Ba8 0.00015 0.00318 0.00042
Ba9 0.00009 -0.00111 0.00062
Ba10 -0.00011 -0.00005 -0.00044
Ba11 -0.00107 -0.00296 -0.00101
Ba12 -0.00070 0.00148 -0.00474

As4 moved by -0.00011 -0.01500 0.00001
Be1 -0.00041 -0.01270 0.00348
Be2 0.01844 -0.05142 -0.02500
Mg1 0.00211 0.00044 -0.00130
Mg2 -0.00121 0.00157 0.00070
Mg3 -0.01523 -0.04410 0.00118
Mg4 0.00689 -0.01360 0.00957
Mg5 0.00263 0.00249 -0.00182
Mg6 -0.00051 0.00632 0.00041
Mg7 -0.00345 0.00333 0.00372
Cl1 0.00181 -0.00250 0.00010
Cl2 -0.00002 -0.00355 -0.00119
Cl3 0.00012 -0.00015 -0.00067
Cl4 0.00023 -0.00033 -0.00020
Cl5 0.00022 0.00031 0.00121
Cl6 0.00018 0.00085 0.00044
Cl7 0.00062 -0.00226 -0.00156
Cl8 -0.00208 -0.00143 -0.00301
Cl9 -0.00041 -0.00022 0.00090
Cl10 0.00055 0.00243 0.00158
Cl11 -0.00030 -0.00004 -0.00012
Cl12 -0.00024 -0.00005 0.00011
Cl13 -0.00014 0.00019 0.00062
Cl14 0.00039 0.00021 0.00040
Cl15 -0.00071 0.00094 0.00107
Cl16 -0.00010 0.00103 0.00002
Cl17 -0.00033 -0.00105 0.00104
Cl18 0.00004 0.00001 -0.00038
Cl19 -0.00004 -0.00026 -0.00045
Cl20 -0.00036 0.00035 -0.00022
Cl21 -0.00022 0.00031 -0.00077
Cl22 -0.00018 -0.00015 0.00034
Cl23 0.00034 -0.00032 -0.00042
Cl24 -0.00058 -0.00203 0.00062
As1 -0.00443 0.00019 0.00207
As2 0.00120 -0.00330 0.00009
As3 -0.00072 -0.01796 -0.00198
As4 -0.01205 0.15697 0.00976
As5 -0.00099 -0.01186 0.00137
As6 0.00962 -0.00243 -0.00600
Ba1 -0.00014 0.00039 0.00078
Ba2 -0.00168 -0.00040 0.00110
Ba3 0.00082 0.00057 0.00014
Ba4 0.00022 -0.00467 0.00059
Ba5 0.00006 0.00054 -0.00062
Ba6 -0.00007 -0.00022 -0.00028
Ba7 0.00087 -0.00348 -0.00085
Ba8 0.00062 -0.00163 -0.00109
Ba9 0.00013 -0.00110 0.00053
Ba10 -0.00004 0.00086 0.00051
Ba11 -0.00052 0.00155 -0.00021
Ba12 -0.00095 0.00138 0.00365

As4 moved by 0.00086 0.00013 0.01498
Be1 -0.02008 -0.00299 0.02530
Be2 -0.01055 0.02417 0.01913
Mg1 -0.00010 -0.00069 -0.00144
Mg2 0.00089 -0.00077 0.00281
Mg3 0.00001 0.00033 0.00605
Mg4 0.01058 -0.01280 0.01984
Mg5 0.00102 -0.00035 0.00350
Mg6 0.00011 0.00041 0.00201
Mg7 -0.00274 -0.00130 0.00187
Cl1 -0.00032 0.00124 0.00014
Cl2 0.00005 -0.00194 -0.00027
Cl3 0.00019 0.00038 0.00028
Cl4 0.00028 -0.00042 0.00071
Cl5 0.00015 0.00051 0.00184
Cl6 0.00136 -0.00090 0.00408
Cl7 0.00064 -0.00060 -0.00041
Cl8 0.00278 0.00653 0.00170
Cl9 -0.00029 -0.00031 0.00096
Cl10 0.00189 -0.00092 0.00466
Cl11 -0.00037 -0.00014 0.00078
Cl12 -0.00031 -0.00036 0.00094
Cl13 -0.00002 -0.00018 0.00145
Cl14 0.00030 0.00008 0.00045
Cl15 -0.00055 0.00110 0.00042
Cl16 -0.00110 -0.00029 0.00270
Cl17 0.00008 -0.00212 -0.00132
Cl18 0.00010 -0.00007 0.00076
Cl19 -0.00008 -0.00031 0.00066
Cl20 -0.00030 0.00057 0.00039
Cl21 -0.00012 0.00003 0.00069
Cl22 -0.00028 0.00033 0.00095
Cl23 0.00005 -0.00062 0.00105
Cl24 -0.00041 -0.00070 -0.00160
As1 -0.00356 -0.00243 -0.00376
As2 0.00037 0.00070 -0.00172
As3 -0.00078 0.00282 -0.00343
As4 0.02877 -0.01071 -0.07592
As5 -0.00048 -0.00196 -0.00359
As6 -0.00476 0.00445 -0.00303
Ba1 -0.00011 0.00087 -0.00150
Ba2 -0.00098 -0.00139 -0.00297
Ba3 0.00103 0.00043 0.00060
Ba4 -0.00179 0.00003 0.00323
Ba5 0.00014 0.00018 -0.00171
Ba6 -0.00019 0.00100 -0.00223
Ba7 0.00088 0.00126 0.00276
Ba8 0.00089 0.00111 -0.00212
Ba9 0.00006 -0.00124 -0.00110
Ba10 -0.00009 0.00022 -0.00138
Ba11 -0.00109 -0.00117 0.00020
Ba12 -0.00117 -0.00108 -0.00340

As4 moved by -0.00086 -0.00013 -0.01498
Be1 0.01940 0.00420 -0.02514
Be2 0.00779 -0.02351 -0.02022
Mg1 -0.00085 -0.00199 0.00020
Mg2 0.00098 -0.00067 -0.00359
Mg3 0.00024 0.00060 -0.00814
Mg4 -0.01129 0.01263 -0.02096
Mg5 0.00059 0.00078 -0.00368
Mg6 -0.00070 0.00081 -0.00282
Mg7 -0.00148 0.00136 0.00304
Cl1 0.00161 -0.00329 0.00261
Cl2 -0.00032 -0.00266 -0.00122
Cl3 -0.00004 -0.00004 -0.00094
Cl4 0.00007 -0.00023 -0.00107
Cl5 0.00018 0.00061 0.00047
Cl6 -0.00177 0.00032 -0.00437
Cl7 0.00063 -0.00114 -0.00091
Cl8 -0.00175 -0.00281 -0.00074
Cl9 0.00032 0.00079 -0.00039
Cl10 -0.00119 0.00256 -0.00544
Cl11 -0.00015 0.00005 -0.00101
Cl12 -0.00004 -0.00010 -0.00111
Cl13 -0.00041 0.00017 -0.00075
Cl14 -0.00035 0.00125 -0.00081
Cl15 -0.00037 0.00125 -0.00003
Cl16 0.00118 0.00032 -0.00269
Cl17 0.00021 0.00046 0.00231
Cl18 0.00013 -0.00042 -0.00141
Cl19 -0.00013 -0.00067 -0.00142
Cl20 -0.00028 0.00067 -0.00102
Cl21 -0.00027 -0.00050 -0.00086
Cl22 0.00000 -0.00007 0.00012
Cl23 0.00039 -0.00105 -0.00083
Cl24 -0.00064 0.00006 0.00200
As1 0.00478 0.00123 0.00408
As2 0.00141 0.00020 0.00156
As3 0.00124 -0.00292 0.00411
As4 -0.02934 0.01032 0.07782
As5 0.00061 0.00283 0.00103
As6 0.00810 -0.00571 0.00114
Ba1 -0.00010 0.00112 0.00284
Ba2 -0.00183 0.00198 0.00162
Ba3 0.00100 -0.00093 0.00295
Ba4 0.00337 0.00075 -0.00349
Ba5 0.00007 -0.00022 0.00102
Ba6 0.00012 -0.00056 0.00225
Ba7 -0.00011 -0.00156 -0.00211
Ba8 -0.00010 0.00045 0.00144
Ba9 0.00015 -0.00097 0.00224
Ba10 -0.00006 0.00059 0.00144
Ba11 -0.00051 -0.00025 -0.00143
Ba12 -0.00049 0.00390 0.00228

As5 moved by 0.01500 0.00000 0.00000
Be1 0.00146 -0.00124 0.00043
Be2 -0.00145 -0.00075 -0.00086
Mg1 0.03666 0.00123 -0.00953
Mg2 0.03920 0.00107 -0.02721
Mg3 0.01636 -0.01019 0.01359
Mg4 0.00442 0.01013 -0.00136
Mg5 0.00088 -0.00168 0.00047
Mg6 0.00623 0.00808 0.00684
Mg7 -0.00202 -0.00105 0.00236
Cl1 0.00234 0.00020 -0.00322
Cl2 0.00023 -0.00269 -0.00052
Cl3 0.00003 0.00015 -0.00025
Cl4 0.00018 -0.00032 -0.00018
Cl5 0.00029 0.00055 0.00118
Cl6 -0.00027 -0.00030 -0.00006
Cl7 0.00057 -0.00022 -0.00119
Cl8 0.00143 0.00136 0.00209
Cl9 0.00005 0.00027 0.00035
Cl10 0.00015 0.00206 -0.00003
Cl11 -0.00025 -0.00005 -0.00011
Cl12 -0.00035 -0.00026 -0.00016
Cl13 0.00003 -0.00012 0.00029
Cl14 -0.00005 0.00065 -0.00015
Cl15 0.00258 0.00053 -0.00360
Cl16 0.00007 0.00026 -0.00002
Cl17 0.00017 -0.00006 0.00092
Cl18 0.00009 -0.00023 -0.00037
Cl19 -0.00011 -0.00048 -0.00042
Cl20 -0.00050 0.00054 -0.00024
Cl21 -0.00016 -0.00025 -0.00007
Cl22 -0.00013 -0.00001 0.00039
Cl23 0.00015 -0.00069 0.00013
Cl24 -0.00074 -0.00046 0.00020
As1 0.01876 0.00205 0.00056
As2 0.01368 0.00485 0.00213
As3 0.00120 0.00083 0.00055
As4 0.00031 0.00091 0.00046
As5 -0.14329 -0.01764 0.01805
As6 0.00099 0.00029 -0.00088
Ba1 -0.00008 0.00103 0.00065
Ba2 -0.00070 0.00022 -0.00043
Ba3 0.00251 -0.00011 0.00081
Ba4 0.00041 -0.00015 -0.00050
Ba5 0.00015 0.00003 -0.00037
Ba6 -0.00008 0.00015 -0.00002
Ba7 0.00034 -0.00043 0.00037
Ba8 0.00030 0.00167 -0.00045
Ba9 0.00005 -0.00110 0.00076
Ba10 -0.00029 0.00026 0.00016
Ba11 -0.00121 -0.00007 -0.00113
Ba12 -0.00059 0.00116 -0.00042

As5 moved by -0.01500 0.00000 0.00000
Be1 -0.00124 0.00246 -0.00055
Be2 -0.00115 0.00091 -0.00003
Mg1 -0.04038 -0.00418 0.00913
Mg2 -0.03511 -0.00243 0.02477
Mg3 -0.01652 0.01136 -0.01622
Mg4 -0.00580 -0.00942 -0.00025
Mg5 0.00074 0.00211 -0.00065
Mg6 -0.00673 -0.00694 -0.00765
Mg7 -0.00221 0.00111 0.00256
Cl1 -0.00109 -0.00223 0.00597
Cl2 -0.00050 -0.00191 -0.00096
Cl3 0.00012 0.00019 -0.00041
Cl4 0.00017 -0.00033 -0.00017
Cl5 0.00004 0.00057 0.00114
Cl6 -0.00011 -0.00028 -0.00016
Cl7 0.00071 -0.00153 -0.00013
Cl8 -0.00036 0.00240 -0.00111
Cl9 -0.00003 0.00022 0.00023
Cl10 0.00048 -0.00038 -0.00083
Cl11 -0.00027 -0.00004 -0.00011
Cl12 0.00000 -0.00020 -0.00001
Cl13 -0.00047 0.00011 0.00041
Cl14 0.00000 0.00068 -0.00020
Cl15 -0.00350 0.00182 0.00403
Cl16 0.00000 -0.00022 0.00007
Cl17 0.00012 -0.00162 0.00006
Cl18 0.00014 -0.00026 -0.00028
Cl19 -0.00010 -0.00050 -0.00034
Cl20 -0.00008 0.00070 -0.00039
Cl21 -0.00024 -0.00022 -0.00010
Cl22 -0.00014 0.00027 0.00068
Cl23 0.00030 -0.00099 0.00009
Cl24 -0.00031 -0.00017 0.00021
As1 -0.01757 -0.00316 -0.00015
As2 -0.01195 -0.00404 -0.00234
As3 -0.00072 -0.00091 0.00015
As4 -0.00120 -0.00119 0.00166
As5 0.14423 0.01814 -0.01927
As6 0.00239 -0.00158 -0.00098
Ba1 -0.00013 0.00097 0.00069
Ba2 -0.00211 0.00037 -0.00093
Ba3 -0.00047 -0.00040 0.00272
Ba4 0.00117 0.00092 0.00029
Ba5 0.00007 -0.00007 -0.00034
Ba6 0.00001 0.00029 0.00003
Ba7 0.00042 -0.00004 0.00040
Ba8 0.00047 -0.00012 -0.00024
Ba9 0.00016 -0.00111 0.00038
Ba10 0.00014 0.00055 -0.00011
Ba11 -0.00038 -0.00135 -0.00009
Ba12 -0.00105 0.00168 -0.00068

As5 moved by 0.00011 0.01500 -0.00001
Be1 0.00250 -0.00169 -0.00150
Be2 -0.00220 -0.00359 -0.00350
Mg1 0.00288 0.00386 -0.00020
Mg2 0.00183 0.00482 -0.00013
Mg3 -0.01289 0.02139 -0.01553
Mg4 0.01210 0.03875 0.00035
Mg5 0.00162 -0.00319 0.00036
Mg6 0.00879 0.02190 0.01756
Mg7 -0.00320 -0.00335 0.00384
Cl1 0.00144 -0.00228 -0.00027
Cl2 -0.00028 -0.00175 -0.00133
Cl3 0.00002 -0.00008 -0.00016
Cl4 0.00020 -0.00014 -0.00014
Cl5 0.00012 0.00044 0.00109
Cl6 -0.00017 -0.00009 -0.00067
Cl7 0.00103 0.00073 -0.00212
Cl8 0.00045 0.00090 -0.00018
Cl9 0.00001 0.00062 0.00051
Cl10 0.00124 0.00554 0.00341
Cl11 -0.00028 0.00013 -0.00007
Cl12 -0.00021 -0.00055 0.00025
Cl13 -0.00018 -0.00035 0.00069
Cl14 -0.00003 0.00100 0.00005
Cl15 -0.00039 -0.00036 0.00010
Cl16 -0.00001 0.00029 -0.00036
Cl17 0.00001 0.00057 0.00096
Cl18 0.00008 -0.00028 -0.00032
Cl19 -0.00007 -0.00052 -0.00036
Cl20 -0.00024 0.00051 -0.00040
Cl21 -0.00019 0.00041 0.00015
Cl22 -0.00009 -0.00016 0.00071
Cl23 0.00012 -0.00006 0.00031
Cl24 -0.00068 0.00099 0.00289
As1 0.00081 0.00125 -0.00012
As2 0.00496 0.00394 0.00189
As3 0.00301 0.00903 0.00037
As4 -0.00391 0.01221 -0.00127
As5 -0.01888 -0.11168 -0.00723
As6 0.00063 0.00252 -0.00043
Ba1 -0.00010 0.00073 0.00014
Ba2 -0.00138 0.00083 -0.00035
Ba3 0.00110 0.00209 0.00231
Ba4 0.00081 -0.00033 0.00154
Ba5 0.00010 -0.00008 -0.00063
Ba6 0.00000 -0.00029 0.00009
Ba7 0.00005 -0.00279 0.00081
Ba8 0.00072 0.00044 -0.00191
Ba9 0.00011 -0.00071 0.00030
Ba10 -0.00019 -0.00018 0.00059
Ba11 -0.00068 0.00001 -0.00218
Ba12 -0.00049 -0.00143 0.00014

As5 moved by -0.00011 -0.01500 0.00001
Be1 -0.00226 0.00293 0.00136
Be2 -0.00038 0.00371 0.00258
Mg1 -0.00361 -0.00645 -0.00109
Mg2 -0.00023 -0.00624 -0.00043
Mg3 0.01246 -0.02041 0.01281
Mg4 -0.01236 -0.03587 -0.00180
Mg5 -0.00001 0.00361 -0.00054
Mg6 -0.00995 -0.02165 -0.01949
Mg7 -0.00101 0.00341 0.00109
Cl1 -0.00016 0.00024 0.00302
Cl2 0.00000 -0.00284 -0.00015
Cl3 0.00013 0.00042 -0.00050
Cl4 0.00015 -0.00051 -0.00022
Cl5 0.00021 0.00068 0.00122
Cl6 -0.00021 -0.00050 0.00044
Cl7 0.00024 -0.00250 0.00083
Cl8 0.00061 0.00285 0.00117
Cl9 0.00001 -0.00013 0.00007
Cl10 -0.00057 -0.00381 -0.00422
Cl11 -0.00024 -0.00022 -0.00015
Cl12 -0.00014 0.00009 -0.00042
Cl13 -0.00025 0.00034 0.00000
Cl14 -0.00002 0.00033 -0.00040
Cl15 -0.00051 0.00270 0.00029
Cl16 0.00009 -0.00025 0.00041
Cl17 0.00028 -0.00224 0.00003
Cl18 0.00015 -0.00022 -0.00033
Cl19 -0.00014 -0.00045 -0.00040
Cl20 -0.00034 0.00073 -0.00022
Cl21 -0.00021 -0.00088 -0.00031
Cl22 -0.00018 0.00042 0.00036
Cl23 0.00032 -0.00162 -0.00009
Cl24 -0.00037 -0.00163 -0.00250
As1 0.00040 -0.00246 0.00053
As2 -0.00320 -0.00303 -0.00209
As3 -0.00252 -0.00915 0.00033
As4 0.00295 -0.01231 0.00335
As5 0.01910 0.11062 0.00613
As6 0.00274 -0.00379 -0.00142
Ba1 -0.00012 0.00126 0.00120
Ba2 -0.00143 -0.00023 -0.00100
Ba3 0.00093 -0.00260 0.00122
Ba4 0.00077 0.00111 -0.00175
Ba5 0.00011 0.00003 -0.00007
Ba6 -0.00007 0.00073 -0.00007
Ba7 0.00071 0.00231 -0.00003
Ba8 0.00006 0.00112 0.00123
Ba9 0.00010 -0.00150 0.00084
Ba10 0.00004 0.00098 -0.00053
Ba11 -0.00091 -0.00142 0.00096
Ba12 -0.00116 0.00426 -0.00124

As5 moved by 0.00086 0.00013 0.01498
Be1 -0.00089 0.00024 -0.00042
Be2 -0.00262 0.00008 0.00006
Mg1 -0.00866 -0.00043 0.00601
Mg2 -0.01987 -0.00060 0.01768
Mg3 0.01316 -0.01317 0.02456
Mg4 -0.00056 0.00379 0.00557
Mg5 0.00105 -0.00080 -0.00017
Mg6 0.00667 0.01526 0.02029
Mg7 -0.00141 0.00044 0.00533
Cl1 -0.00261 -0.00304 0.00644
Cl2 0.00047 -0.00397 -0.00101
Cl3 0.00010 0.00029 0.00088
Cl4 0.00019 -0.00040 0.00055
Cl5 0.00051 0.00016 0.00253
Cl6 -0.00012 -0.00061 0.00013
Cl7 -0.00018 -0.00279 -0.00133
Cl8 0.00241 0.00053 0.00305
Cl9 -0.00001 0.00059 0.00112
Cl10 0.00167 0.00714 0.00151
Cl11 -0.00028 -0.00012 0.00061
Cl12 -0.00056 0.00043 0.00090
Cl13 0.00016 0.00077 0.00147
Cl14 -0.00005 0.00099 0.00059
Cl15 -0.00452 0.00157 0.00264
Cl16 -0.00007 -0.00034 0.00032
Cl17 0.00002 -0.00079 0.00030
Cl18 0.00022 -0.00032 0.00063
Cl19 -0.00018 -0.00053 0.00056
Cl20 -0.00073 0.00016 0.00111
Cl21 -0.00019 0.00013 0.00000
Cl22 -0.00016 0.00027 0.00180
Cl23 0.00016 -0.00055 0.00027
Cl24 -0.00032 0.00241 0.00266
As1 0.00027 -0.00008 -0.00427
As2 0.00194 0.00283 -0.00343
As3 0.00051 0.00082 -0.00144
As4 0.00144 -0.00259 -0.00137
As5 0.01054 -0.00821 -0.08221
As6 0.00224 -0.00023 -0.00220
Ba1 -0.00012 0.00042 -0.00090
Ba2 -0.00147 0.00120 -0.00341
Ba3 0.00067 0.00107 -0.00187
Ba4 0.00108 0.00224 0.00121
Ba5 0.00008 -0.00001 -0.00255
Ba6 0.00000 0.00014 -0.00141
Ba7 0.00030 -0.00138 0.00020
Ba8 0.00098 -0.00150 0.00030
Ba9 0.00011 -0.00122 -0.00188
Ba10 -0.00010 0.00112 -0.00096
Ba11 -0.00034 -0.00233 -0.00210
Ba12 -0.00094 0.00092 0.00166

As5 moved by -0.00086 -0.00013 -0.01498
Be1 0.00111 0.00101 0.00029
Be2 0.00004 0.00008 -0.00094
Mg1 0.00777 -0.00226 -0.00734
Mg2 0.02238 -0.00085 -0.01847
Mg3 -0.01383 0.01467 -0.02726
Mg4 -0.00083 -0.00347 -0.00724
Mg5 0.00055 0.00123 -0.00001
Mg6 -0.00761 -0.01497 -0.02152
Mg7 -0.00280 -0.00037 -0.00039
Cl1 0.00395 0.00105 -0.00376
Cl2 -0.00074 -0.00064 -0.00047
Cl3 0.00005 0.00005 -0.00154
Cl4 0.00017 -0.00025 -0.00090
Cl5 -0.00017 0.00095 -0.00021
Cl6 -0.00026 0.00003 -0.00035
Cl7 0.00145 0.00102 0.00002
Cl8 -0.00138 0.00325 -0.00209
Cl9 0.00003 -0.00011 -0.00054
Cl10 -0.00100 -0.00539 -0.00235
Cl11 -0.00025 0.00004 -0.00084
Cl12 0.00020 -0.00087 -0.00107
Cl13 -0.00059 -0.00077 -0.00077
Cl14 0.00000 0.00033 -0.00094
Cl15 0.00355 0.00079 -0.00220
Cl16 0.00015 0.00037 -0.00027
Cl17 0.00027 -0.00088 0.00070
Cl18 0.00001 -0.00017 -0.00128
Cl19 -0.00003 -0.00045 -0.00132
Cl20 0.00015 0.00108 -0.00173
Cl21 -0.00021 -0.00060 -0.00017
Cl22 -0.00012 -0.00001 -0.00073
Cl23 0.00028 -0.00113 -0.00006
Cl24 -0.00073 -0.00309 -0.00230
As1 0.00095 -0.00118 0.00466
As2 -0.00015 -0.00191 0.00328
As3 -0.00003 -0.00092 0.00214
As4 -0.00235 0.00232 0.00353
As5 -0.00999 0.00942 0.08069
As6 0.00114 -0.00106 0.00033
Ba1 -0.00010 0.00157 0.00225
Ba2 -0.00134 -0.00062 0.00205
Ba3 0.00138 -0.00160 0.00556
Ba4 0.00051 -0.00148 -0.00146
Ba5 0.00013 -0.00003 0.00184
Ba6 -0.00006 0.00030 0.00142
Ba7 0.00046 0.00092 0.00055
Ba8 -0.00020 0.00304 -0.00096
Ba9 0.00010 -0.00100 0.00301
Ba10 -0.00005 -0.00030 0.00102
Ba11 -0.00126 0.00093 0.00087
Ba12 -0.00071 0.00193 -0.00274

As6 moved by 0.01500 0.00000 0.00000
Be1 0.01973 -0.01975 -0.00771
Be2 0.03980 0.00018 -0.01764
Mg1 0.00066 -0.00078 -0.00010
Mg2 -0.00084 0.00042 -0.00052
Mg3 0.00247 0.00359 -0.00167
Mg4 -0.00304 0.00018 -0.00389
Mg5 0.00252 -0.00320 0.00364
Mg6 0.00251 -0.00054 -0.00019
Mg7 0.01174 0.01414 0.00261
Cl1 0.00130 -0.00178 0.00130
Cl2 0.00043 -0.00363 -0.00161
Cl3 0.00002 0.00010 -0.00055
Cl4 0.00017 -0.00036 -0.00059
Cl5 0.00018 0.00044 0.00089
Cl6 -0.00060 -0.00019 -0.00069
Cl7 0.00092 -0.00087 0.00013
Cl8 -0.00013 0.00094 0.00032
Cl9 0.00022 0.00027 0.00021
Cl10 0.00131 0.00156 0.00020
Cl11 -0.00026 0.00000 -0.00036
Cl12 -0.00023 -0.00016 -0.00032
Cl13 -0.00030 0.00007 0.00038
Cl14 -0.00023 0.00076 -0.00036
Cl15 -0.00062 0.00105 0.00033
Cl16 0.00056 0.00016 -0.00060
Cl17 0.00138 -0.00193 0.00292
Cl18 0.00013 -0.00022 -0.00065
Cl19 -0.00010 -0.00047 -0.00069
Cl20 -0.00032 0.00054 -0.00046
Cl21 0.00018 0.00017 -0.00181
Cl22 -0.00007 0.00004 0.00032
Cl23 0.00099 -0.00042 0.00041
Cl24 -0.00093 0.00030 -0.00064
As1 -0.00217 0.00067 0.00021
As2 0.00170 -0.00300 0.00197
As3 0.01690 0.00389 -0.00329
As4 0.00863 -0.00812 -0.00588
As5 -0.00064 -0.00062 -0.00067
As6 -0.10220 0.01830 0.03520
Ba1 -0.00045 0.00069 0.00134
Ba2 -0.00138 0.00061 0.00021
Ba3 0.00070 0.00016 0.00158
Ba4 0.00012 -0.00180 -0.00173
Ba5 0.00004 0.00007 0.00013
Ba6 0.00001 -0.00007 0.00060
Ba7 0.00044 -0.00110 0.00200
Ba8 0.00242 -0.00051 -0.00087
Ba9 0.00011 -0.00104 0.00099
Ba10 0.00052 0.00079 0.00087
Ba11 -0.00101 -0.00022 -0.00098
Ba12 -0.00330 0.00072 -0.00432

As6 moved by -0.01500 0.00000 0.00000
Be1 -0.01965 0.02046 0.00742
Be2 -0.03957 -0.00001 0.01492
Mg1 -0.00160 -0.00189 -0.00113
Mg2 0.00271 -0.00187 -0.00025
Mg3 -0.00235 -0.00290 -0.00044
Mg4 0.00172 0.00035 0.00225
Mg5 -0.00102 0.00402 -0.00406
Mg6 -0.00309 0.00178 -0.00061
Mg7 -0.01610 -0.01372 0.00238
Cl1 -0.00001 -0.00023 0.00147
Cl2 -0.00071 -0.00093 0.00016
Cl3 0.00013 0.00024 -0.00011
Cl4 0.00018 -0.00029 0.00023
Cl5 0.00015 0.00069 0.00143
Cl6 0.00021 -0.00039 0.00047
Cl7 0.00033 -0.00088 -0.00147
Cl8 0.00118 0.00283 0.00066
Cl9 -0.00020 0.00021 0.00037
Cl10 -0.00067 0.00010 -0.00107
Cl11 -0.00026 -0.00009 0.00014
Cl12 -0.00013 -0.00030 0.00015
Cl13 -0.00013 -0.00008 0.00031
Cl14 0.00018 0.00057 0.00002
Cl15 -0.00030 0.00131 0.00006
Cl16 -0.00048 -0.00012 0.00064
Cl17 -0.00107 0.00025 -0.00191
Cl18 0.00011 -0.00027 0.00000
Cl19 -0.00011 -0.00050 -0.00008
Cl20 -0.00025 0.00070 -0.00016
Cl21 -0.00057 -0.00065 0.00166
Cl22 -0.00021 0.00022 0.00075
Cl23 -0.00056 -0.00127 -0.00018
Cl24 -0.00012 -0.00094 0.00102
As1 0.00337 -0.00184 0.00019
As2 0.00010 0.00390 -0.00215
As3 -0.01646 -0.00390 0.00392
As4 -0.00956 0.00786 0.00791
As5 0.00076 0.00147 -0.00187
As6 0.10349 -0.02001 -0.03488
Ba1 0.00024 0.00131 0.00000
Ba2 -0.00143 -0.00001 -0.00157
Ba3 0.00134 -0.00068 0.00196
Ba4 0.00144 0.00255 0.00147
Ba5 0.00017 -0.00011 -0.00083
Ba6 -0.00007 0.00050 -0.00060
Ba7 0.00031 0.00063 -0.00123
Ba8 -0.00165 0.00209 0.00020
Ba9 0.00010 -0.00118 0.00015
Ba10 -0.00068 0.00002 -0.00082
Ba11 -0.00058 -0.00119 -0.00025
Ba12 0.00139 0.00219 0.00337

As6 moved by 0.00011 0.01500 -0.00001
Be1 -0.02196 0.04921 0.01997
Be2 -0.00195 0.01468 -0.00237
Mg1 0.00045 -0.00610 -0.00084
Mg2 0.00106 -0.00573 -0.00242
Mg3 0.00062 -0.00333 -0.00215
Mg4 -0.00206 -0.00194 0.00128
Mg5 -0.00599 0.01278 -0.00698
Mg6 -0.00198 -0.00160 -0.00043
Mg7 0.01165 0.03253 0.00348
Cl1 0.00046 0.00089 0.00195
Cl2 -0.00095 -0.00088 0.00078
Cl3 0.00014 0.00047 -0.00033
Cl4 0.00011 -0.00057 -0.00002
Cl5 0.00019 0.00092 0.00144
Cl6 -0.00032 -0.00093 0.00082
Cl7 0.00300 0.00207 0.00218
Cl8 0.00074 0.00356 0.00113
Cl9 -0.00010 0.00011 -0.00004
Cl10 0.00054 0.00083 -0.00128
Cl11 -0.00021 -0.00027 0.00005
Cl12 -0.00062 0.00017 -0.00077
Cl13 0.00028 0.00043 -0.00031
Cl14 0.00005 0.00053 -0.00042
Cl15 -0.00087 0.00275 -0.00054
Cl16 0.00012 -0.00068 0.00095
Cl17 -0.00014 -0.00183 -0.00268
Cl18 0.00016 -0.00028 -0.00021
Cl19 -0.00014 -0.00050 -0.00026
Cl20 -0.00032 0.00099 -0.00004
Cl21 0.00007 -0.00154 0.00017
Cl22 -0.00021 0.00046 0.00052
Cl23 -0.00023 -0.00222 0.00034
Cl24 -0.00029 0.00019 -0.00052
As1 0.00319 0.01840 0.00299
As2 0.00011 0.01388 -0.00325
As3 0.00535 -0.00088 -0.00269
As4 -0.00889 0.00169 0.00655
As5 0.00099 0.00357 -0.00093
As6 0.01888 -0.14278 -0.01058
Ba1 -0.00008 0.00169 0.00071
Ba2 -0.00145 -0.00030 -0.00143
Ba3 0.00107 -0.00274 0.00154
Ba4 0.00044 0.00184 -0.00524
Ba5 0.00012 -0.00012 -0.00038
Ba6 -0.00005 0.00100 -0.00030
Ba7 0.00067 0.00255 0.00145
Ba8 -0.00007 0.00337 0.00173
Ba9 0.00009 -0.00169 0.00080
Ba10 -0.00001 0.00082 -0.00194
Ba11 -0.00065 -0.00168 0.00077
Ba12 -0.00101 0.00625 -0.00220

As6 moved by -0.00011 -0.01500 0.00001
Be1 0.02408 -0.05112 -0.02173
Be2 -0.00088 -0.01453 0.00165
Mg1 -0.00141 0.00342 -0.00040
Mg2 0.00083 0.00428 0.00165
Mg3 -0.00053 0.00399 0.00006
Mg4 0.00075 0.00243 -0.00291
Mg5 0.00720 -0.01192 0.00631
Mg6 0.00138 0.00284 -0.00036
Mg7 -0.01473 -0.03038 0.00157
Cl1 0.00082 -0.00290 0.00080
Cl2 0.00067 -0.00370 -0.00224
Cl3 0.00001 -0.00013 -0.00033
Cl4 0.00024 -0.00008 -0.00033
Cl5 0.00014 0.00021 0.00088
Cl6 -0.00007 0.00035 -0.00104
Cl7 -0.00169 -0.00379 -0.00347
Cl8 0.00032 0.00021 -0.00015
Cl9 0.00013 0.00038 0.00063
Cl10 0.00010 0.00084 0.00041
Cl11 -0.00031 0.00019 -0.00027
Cl12 0.00027 -0.00063 0.00061
Cl13 -0.00072 -0.00044 0.00101
Cl14 -0.00010 0.00080 0.00008
Cl15 -0.00005 -0.00040 0.00094
Cl16 -0.00004 0.00072 -0.00090
Cl17 0.00044 0.00012 0.00370
Cl18 0.00007 -0.00021 -0.00043
Cl19 -0.00007 -0.00047 -0.00050
Cl20 -0.00026 0.00025 -0.00058
Cl21 -0.00047 0.00107 -0.00034
Cl22 -0.00006 -0.00020 0.00056
Cl23 0.00066 0.00054 -0.00013
Cl24 -0.00077 -0.00084 0.00091
As1 -0.00204 -0.01978 -0.00263
As2 0.00166 -0.01288 0.00303
As3 -0.00485 0.00075 0.00339
As4 0.00794 -0.00183 -0.00446
As5 -0.00087 -0.00271 -0.00161
As6 -0.01789 0.14234 0.01051
Ba1 -0.00013 0.00030 0.00063
Ba2 -0.00136 0.00090 0.00008
Ba3 0.00096 0.00222 0.00200
Ba4 0.00115 -0.00111 0.00501
Ba5 0.00009 0.00009 -0.00033
Ba6 -0.00002 -0.00056 0.00031
Ba7 0.00009 -0.00302 -0.00069
Ba8 0.00087 -0.00192 -0.00230
Ba9 0.00012 -0.00052 0.00033
Ba10 -0.00014 -0.00001 0.00199
Ba11 -0.00094 0.00028 -0.00199
Ba12 -0.00058 -0.00342 0.00111

As6 moved by 0.00086 0.00013 0.01498
Be1 -0.00785 0.01971 0.01700
Be2 -0.01684 -0.00296 0.02010
Mg1 0.00000 -0.00206 0.00194
Mg2 0.00058 -0.00063 -0.00093
Mg3 -0.00060 -0.00110 -0.00143
Mg4 -0.00057 0.00016 0.00345
Mg5 0.00770 -0.00921 0.01382
Mg6 0.00001 0.00095 -0.00099
Mg7 -0.00150 0.00096 0.01034
Cl1 0.00070 -0.00036 0.00147
Cl2 -0.00065 -0.00055 -0.00039
Cl3 0.00007 0.00014 0.00041
Cl4 0.00020 -0.00017 0.00094
Cl5 0.00004 0.00072 0.00177
Cl6 -0.00053 -0.00018 0.00104
Cl7 0.00241 0.00287 -0.00006
Cl8 0.00048 0.00230 0.00083
Cl9 0.00027 0.00004 0.00150
Cl10 0.00051 -0.00049 -0.00227
Cl11 -0.00031 0.00010 0.00100
Cl12 0.00014 -0.00080 0.00073
Cl13 -0.00056 -0.00057 0.00105
Cl14 -0.00017 0.00053 0.00083
Cl15 -0.00060 0.00093 -0.00147
Cl16 0.00032 0.00016 0.00107
Cl17 0.00211 -0.00324 0.00547
Cl18 0.00005 -0.00031 0.00064
Cl19 -0.00002 -0.00056 0.00059
Cl20 -0.00018 0.00082 0.00030
Cl21 -0.00146 -0.00053 0.00261
Cl22 -0.00013 0.00009 0.00127
Cl23 0.00123 -0.00130 0.00293
Cl24 -0.00054 -0.00028 0.00018
As1 -0.00009 0.00189 -0.00343
As2 0.00074 -0.00081 -0.00142
As3 -0.00371 -0.00064 -0.00380
As4 -0.00758 0.00459 -0.00096
As5 0.00008 0.00088 -0.00251
As6 0.03091 -0.01155 -0.06245
Ba1 -0.00013 0.00172 -0.00164
Ba2 -0.00140 -0.00006 -0.00222
Ba3 0.00101 -0.00098 0.00243
Ba4 0.00011 -0.00257 -0.00379
Ba5 0.00008 -0.00010 -0.00214
Ba6 0.00000 0.00019 -0.00229
Ba7 0.00043 0.00033 -0.00124
Ba8 0.00049 0.00313 0.00171
Ba9 0.00012 -0.00096 -0.00094
Ba10 0.00008 -0.00109 -0.00240
Ba11 -0.00070 0.00009 -0.00186
Ba12 -0.00474 0.00074 0.00320

As6 moved by -0.00086 -0.00013 -0.01498
Be1 0.00817 -0.01878 -0.01686
Be2 0.01489 0.00310 -0.02113
Mg1 -0.00095 -0.00060 -0.00317
Mg2 0.00129 -0.00081 0.00017
Mg3 0.00070 0.00178 -0.00066
Mg4 -0.00074 0.00035 -0.00509
Mg5 -0.00645 0.01014 -0.01419
Mg6 -0.00061 0.00029 0.00020
Mg7 -0.00283 -0.00104 -0.00544
Cl1 0.00058 -0.00166 0.00130
Cl2 0.00038 -0.00404 -0.00108
Cl3 0.00008 0.00020 -0.00107
Cl4 0.00015 -0.00048 -0.00130
Cl5 0.00030 0.00040 0.00054
Cl6 0.00014 -0.00040 -0.00126
Cl7 -0.00112 -0.00459 -0.00125
Cl8 0.00058 0.00146 0.00015
Cl9 -0.00024 0.00045 -0.00092
Cl10 0.00014 0.00216 0.00140
Cl11 -0.00021 -0.00018 -0.00122
Cl12 -0.00049 0.00035 -0.00090
Cl13 0.00013 0.00056 -0.00035
Cl14 0.00012 0.00080 -0.00117
Cl15 -0.00031 0.00142 0.00186
Cl16 -0.00025 -0.00012 -0.00103
Cl17 -0.00188 0.00161 -0.00456
Cl18 0.00018 -0.00018 -0.00129
Cl19 -0.00019 -0.00042 -0.00135
Cl20 -0.00040 0.00042 -0.00092
Cl21 0.00105 0.00005 -0.00274
Cl22 -0.00014 0.00016 -0.00020
Cl23 -0.00077 -0.00038 -0.00268
Cl24 -0.00051 -0.00037 0.00022
As1 0.00129 -0.00310 0.00385
As2 0.00104 0.00168 0.00126
As3 0.00414 0.00053 0.00458
As4 0.00668 -0.00481 0.00312
As5 0.00004 -0.00004 -0.00004
As6 -0.02764 0.01033 0.06036
Ba1 -0.00009 0.00027 0.00297
Ba2 -0.00142 0.00065 0.00086
Ba3 0.00102 0.00046 0.00111
Ba4 0.00148 0.00333 0.00354
Ba5 0.00014 0.00006 0.00144
Ba6 -0.00007 0.00025 0.00230
Ba7 0.00031 -0.00081 0.00201
Ba8 0.00030 -0.00172 -0.00227
Ba9 0.00009 -0.00125 0.00207
Ba10 -0.00023 0.00190 0.00245
Ba11 -0.00089 -0.00151 0.00063
Ba12 0.00301 0.00212 -0.00427

Ba1 moved by 0.01500 0.00000 0.00000
Be1 0.00009 0.00057 -0.00008
Be2 -0.00121 0.00003 -0.00037
Mg1 -0.00050 -0.00139 -0.00051
Mg2 0.00096 -0.00072 -0.00037
Mg3 0.00003 0.00033 -0.00107
Mg4 -0.00059 0.00029 -0.00074
Mg5 0.00081 0.00017 -0.00009
Mg6 -0.00031 0.00065 -0.00037
Mg7 -0.00197 0.00008 0.00277
Cl1 0.00066 -0.00100 0.00137
Cl2 0.00000 -0.00300 -0.00051
Cl3 0.00007 -0.00050 -0.00015
Cl4 0.00445 0.00287 0.00134
Cl5 0.00004 0.00059 0.00109
Cl6 -0.00030 0.00006 0.00062
Cl7 0.00058 -0.00029 -0.00106
Cl8 0.00060 0.00188 0.00045
Cl9 -0.00008 0.00010 -0.00042
Cl10 0.00140 0.00077 -0.00060
Cl11 0.00373 -0.00273 -0.00133
Cl12 0.00684 0.00685 0.00295
Cl13 0.00426 -0.00297 -0.00071
Cl14 -0.00007 0.00079 0.00045
Cl15 -0.00127 0.00109 -0.00010
Cl16 0.00001 -0.00029 -0.00082
Cl17 0.00005 -0.00083 0.00045
Cl18 0.00672 0.00242 -0.00581
Cl19 0.00798 -0.00441 0.00785
Cl20 -0.00050 0.00040 -0.00039
Cl21 0.00916 0.00441 -0.00816
Cl22 -0.00011 0.00076 0.00029
Cl23 0.00745 -0.00469 0.00667
Cl24 -0.00045 -0.00035 0.00017
As1 0.00065 -0.00061 0.00014
As2 0.00085 0.00043 -0.00012
As3 0.00022 -0.00010 0.00046
As4 -0.00049 -0.00006 0.00106
As5 0.00008 0.00043 -0.00128
As6 0.00135 -0.00062 -0.00093
Ba1 -0.06504 -0.00322 -0.00239
Ba2 -0.00539 0.00038 -0.00073
Ba3 -0.00237 0.00012 0.00205
Ba4 0.00113 0.00038 -0.00004
Ba5 -0.00373 0.00010 -0.00028
Ba6 0.00804 0.00014 0.00011
Ba7 -0.00008 -0.00023 0.00042
Ba8 0.00732 0.00044 0.00022
Ba9 0.00764 -0.00141 0.00035
Ba10 0.00650 0.00079 0.00006
Ba11 -0.00033 -0.00069 -0.00057
Ba12 -0.00487 0.00178 -0.00133

Ba1 moved by -0.01500 0.00000 0.00000
Be1 0.00014 0.00065 -0.00006
Be2 -0.00136 0.00011 -0.00055
Mg1 -0.00044 -0.00128 -0.00073
Mg2 0.00092 -0.00072 -0.00040
Mg3 0.00008 0.00035 -0.00103
Mg4 -0.00073 0.00022 -0.00091
Mg5 0.00080 0.00026 -0.00008
Mg6 -0.00028 0.00058 -0.00043
Mg7 -0.00225 -0.00002 0.00215
Cl1 0.00062 -0.00102 0.00139
Cl2 -0.00027 -0.00159 -0.00097
Cl3 0.00008 0.00084 -0.00051
Cl4 -0.00393 -0.00327 -0.00160
Cl5 0.00029 0.00053 0.00123
Cl6 -0.00008 -0.00064 -0.00085
Cl7 0.00070 -0.00146 -0.00026
Cl8 0.00046 0.00188 0.00053
Cl9 0.00010 0.00038 0.00100
Cl10 -0.00075 0.00091 -0.00028
Cl11 -0.00442 0.00289 0.00121
Cl12 -0.00742 -0.00767 -0.00330
Cl13 -0.00453 0.00274 0.00129
Cl14 0.00002 0.00053 -0.00080
Cl15 0.00036 0.00125 0.00049
Cl16 0.00007 0.00033 0.00086
Cl17 0.00024 -0.00084 0.00054
Cl18 -0.00673 -0.00310 0.00551
Cl19 -0.00794 0.00322 -0.00822
Cl20 -0.00007 0.00084 -0.00024
Cl21 -0.00921 -0.00464 0.00754
Cl22 -0.00017 -0.00050 0.00078
Cl23 -0.00723 0.00321 -0.00681
Cl24 -0.00060 -0.00030 0.00022
As1 0.00054 -0.00061 0.00026
As2 0.00092 0.00046 -0.00004
As3 0.00026 0.00002 0.00026
As4 -0.00044 -0.00014 0.00107
As5 0.00004 0.00041 -0.00126
As6 0.00203 -0.00066 -0.00093
Ba1 0.06476 0.00529 0.00389
Ba2 0.00258 0.00022 -0.00062
Ba3 0.00439 -0.00064 0.00149
Ba4 0.00046 0.00040 -0.00018
Ba5 0.00394 -0.00014 -0.00042
Ba6 -0.00811 0.00032 -0.00003
Ba7 0.00084 -0.00024 0.00035
Ba8 -0.00655 0.00109 -0.00095
Ba9 -0.00742 -0.00085 0.00080
Ba10 -0.00664 0.00005 0.00000
Ba11 -0.00126 -0.00073 -0.00066
Ba12 0.00322 0.00105 0.00023

Ba1 moved by 0.00011 0.01500 -0.00001
Be1 0.00020 -0.00019 -0.00014
Be2 -0.00100 -0.00031 -0.00057
Mg1 -0.00049 -0.00084 0.00078
Mg2 0.00077 -0.00041 -0.00047
Mg3 -0.00010 0.00013 -0.00118
Mg4 -0.00068 0.00040 0.00019
Mg5 0.00096 0.00052 -0.00003
Mg6 -0.00029 0.00121 -0.00021
Mg7 -0.00241 0.00022 0.00172
Cl1 0.00080 -0.00119 0.00161
Cl2 0.00063 -0.00462 0.00017
Cl3 0.00056 -0.00196 0.00039
Cl4 0.00480 0.00806 0.00171
Cl5 0.00012 -0.00404 0.00170
Cl6 -0.00058 0.00100 0.00015
Cl7 0.00046 -0.00213 0.00039
Cl8 0.00034 0.00177 0.00094
Cl9 -0.00024 -0.00036 -0.00163
Cl10 0.00045 0.00260 -0.00201
Cl11 -0.00437 0.00770 0.00124
Cl12 0.00798 0.01257 0.00344
Cl13 -0.00401 0.00758 0.00119
Cl14 0.00018 0.00006 -0.00198
Cl15 -0.00043 0.00011 -0.00206
Cl16 0.00040 0.00140 0.00041
Cl17 0.00013 -0.00064 0.00029
Cl18 0.00370 0.00612 -0.00359
Cl19 -0.00465 0.00638 -0.00514
Cl20 -0.00045 -0.00388 0.00024
Cl21 0.00450 0.00606 -0.00345
Cl22 -0.00056 -0.00195 0.00127
Cl23 -0.00407 0.00590 -0.00389
Cl24 -0.00052 -0.00076 -0.00003
As1 0.00072 -0.00030 -0.00034
As2 0.00091 -0.00009 -0.00012
As3 0.00043 -0.00023 0.00094
As4 -0.00078 0.00050 0.00095
As5 0.00009 0.00016 -0.00184
As6 0.00137 0.00006 -0.00019
Ba1 -0.00476 -0.06339 0.01054
Ba2 -0.00137 0.00149 -0.00508
Ba3 0.00094 0.00749 0.00507
Ba4 0.00079 -0.00014 -0.00047
Ba5 0.00008 0.00900 0.00259
Ba6 0.00004 -0.00917 0.00627
Ba7 0.00039 -0.00121 0.00137
Ba8 0.00053 -0.00845 0.00449
Ba9 0.00012 0.00668 -0.00399
Ba10 -0.00021 0.00788 -0.00516
Ba11 -0.00079 0.00116 -0.00050
Ba12 -0.00062 0.00204 -0.00595

Ba1 moved by -0.00011 -0.01500 0.00001
Be1 0.00003 0.00142 0.00001
Be2 -0.00157 0.00045 -0.00034
Mg1 -0.00046 -0.00183 -0.00204
Mg2 0.00111 -0.00104 -0.00029
Mg3 0.00021 0.00056 -0.00092
Mg4 -0.00064 0.00011 -0.00184
Mg5 0.00065 -0.00009 -0.00014
Mg6 -0.00030 0.00002 -0.00058
Mg7 -0.00181 -0.00017 0.00320
Cl1 0.00049 -0.00083 0.00115
Cl2 -0.00091 0.00003 -0.00163
Cl3 -0.00041 0.00229 -0.00106
Cl4 -0.00406 -0.00817 -0.00183
Cl5 0.00021 0.00517 0.00062
Cl6 0.00019 -0.00158 -0.00037
Cl7 0.00082 0.00040 -0.00170
Cl8 0.00071 0.00199 0.00004
Cl9 0.00026 0.00084 0.00220
Cl10 0.00020 -0.00093 0.00115
Cl11 0.00349 -0.00728 -0.00125
Cl12 -0.00888 -0.01367 -0.00396
Cl13 0.00392 -0.00806 -0.00075
Cl14 -0.00023 0.00127 0.00162
Cl15 -0.00048 0.00224 0.00247
Cl16 -0.00033 -0.00136 -0.00036
Cl17 0.00016 -0.00103 0.00070
Cl18 -0.00356 -0.00664 0.00305
Cl19 0.00454 -0.00737 0.00450
Cl20 -0.00012 0.00511 -0.00086
Cl21 -0.00481 -0.00654 0.00320
Cl22 0.00028 0.00220 -0.00021
Cl23 0.00441 -0.00756 0.00399
Cl24 -0.00053 0.00011 0.00042
As1 0.00047 -0.00092 0.00075
As2 0.00087 0.00098 -0.00004
As3 0.00005 0.00015 -0.00023
As4 -0.00015 -0.00071 0.00118
As5 0.00003 0.00069 -0.00070
As6 0.00200 -0.00134 -0.00167
Ba1 0.00473 0.06550 -0.00906
Ba2 -0.00144 -0.00087 0.00372
Ba3 0.00109 -0.00802 -0.00157
Ba4 0.00080 0.00091 0.00025
Ba5 0.00013 -0.00901 -0.00325
Ba6 -0.00010 0.00955 -0.00625
Ba7 0.00037 0.00073 -0.00059
Ba8 0.00025 0.01005 -0.00517
Ba9 0.00009 -0.00888 0.00518
Ba10 0.00006 -0.00708 0.00518
Ba11 -0.00080 -0.00257 -0.00072
Ba12 -0.00102 0.00078 0.00484

Ba1 moved by 0.00086 0.00013 0.01498
Be1 -0.00054 0.00129 0.00020
Be2 -0.00225 0.00044 -0.00031
Mg1 -0.00041 -0.00105 0.00046
Mg2 0.00107 -0.00077 0.00133
Mg3 0.00010 0.00063 0.00096
Mg4 -0.00099 0.00114 0.00249
Mg5 0.00083 0.00000 0.00158
Mg6 -0.00031 0.00052 0.00130
Mg7 -0.00201 -0.00054 0.00373
Cl1 0.00031 -0.00068 -0.00100
Cl2 0.00036 -0.00100 -0.00042
Cl3 0.00059 0.00155 -0.00062
Cl4 0.00228 0.00107 0.00611
Cl5 0.00018 0.00013 0.00399
Cl6 -0.00002 -0.00072 -0.00353
Cl7 0.00019 0.00017 -0.00146
Cl8 0.00080 0.00193 -0.00235
Cl9 0.00039 -0.00074 -0.00125
Cl10 0.00074 -0.00078 -0.00463
Cl11 -0.00173 0.00073 0.00590
Cl12 0.00444 0.00466 0.00760
Cl13 -0.00239 0.00206 0.00701
Cl14 -0.00036 -0.00018 -0.00167
Cl15 -0.00039 0.00038 -0.00058
Cl16 -0.00020 -0.00052 -0.00354
Cl17 0.00014 -0.00107 -0.00154
Cl18 -0.00700 -0.00341 0.01077
Cl19 0.00959 -0.00527 0.01397
Cl20 -0.00041 0.00018 0.00252
Cl21 -0.00929 -0.00412 0.01074
Cl22 -0.00067 0.00168 0.00015
Cl23 0.00903 -0.00580 0.01233
Cl24 -0.00022 -0.00042 -0.00172
As1 0.00075 -0.00111 -0.00209
As2 0.00050 0.00058 -0.00167
As3 0.00027 0.00041 -0.00203
As4 0.00005 -0.00020 -0.00113
As5 0.00004 -0.00011 -0.00285
As6 0.00233 -0.00060 -0.00327
Ba1 -0.00699 0.01004 -0.07340
Ba2 -0.00181 -0.00381 0.00785
Ba3 0.00099 0.00267 0.00084
Ba4 0.00096 -0.00011 0.00464
Ba5 -0.00010 0.00263 -0.00163
Ba6 0.00037 0.00627 0.00535
Ba7 0.00047 0.00069 0.00481
Ba8 0.00124 0.00565 0.00446
Ba9 0.00090 -0.00642 -0.01002
Ba10 0.00042 -0.00444 -0.00907
Ba11 -0.00083 -0.00053 0.00287
Ba12 -0.00140 -0.00313 0.00776

Ba1 moved by -0.00086 -0.00013 -0.01498
Be1 0.00077 -0.00007 -0.00034
Be2 -0.00032 -0.00030 -0.00060
Mg1 -0.00054 -0.00163 -0.00170
Mg2 0.00081 -0.00067 -0.00209
Mg3 0.00002 0.00006 -0.00305
Mg4 -0.00032 -0.00064 -0.00418
Mg5 0.00078 0.00044 -0.00175
Mg6 -0.00029 0.00071 -0.00210
Mg7 -0.00221 0.00060 0.00120
Cl1 0.00097 -0.00134 0.00376
Cl2 -0.00063 -0.00361 -0.00107
Cl3 -0.00044 -0.00120 -0.00003
Cl4 -0.00186 -0.00164 -0.00646
Cl5 0.00015 0.00100 -0.00168
Cl6 -0.00036 0.00013 0.00330
Cl7 0.00109 -0.00192 0.00014
Cl8 0.00026 0.00184 0.00333
Cl9 -0.00037 0.00122 0.00184
Cl10 -0.00010 0.00248 0.00383
Cl11 0.00117 -0.00077 -0.00612
Cl12 -0.00490 -0.00527 -0.00777
Cl13 0.00203 -0.00216 -0.00634
Cl14 0.00031 0.00150 0.00133
Cl15 -0.00052 0.00196 0.00096
Cl16 0.00027 0.00055 0.00358
Cl17 0.00015 -0.00061 0.00252
Cl18 0.00681 0.00264 -0.01096
Cl19 -0.00922 0.00388 -0.01410
Cl20 -0.00017 0.00106 -0.00315
Cl21 0.00935 0.00391 -0.01130
Cl22 0.00039 -0.00141 0.00093
Cl23 -0.00914 0.00452 -0.01271
Cl24 -0.00083 -0.00022 0.00211
As1 0.00043 -0.00010 0.00249
As2 0.00128 0.00031 0.00150
As3 0.00021 -0.00050 0.00274
As4 -0.00097 -0.00001 0.00326
As5 0.00008 0.00096 0.00031
As6 0.00104 -0.00069 0.00141
Ba1 0.00672 -0.00795 0.07463
Ba2 -0.00101 0.00437 -0.00917
Ba3 0.00104 -0.00318 0.00272
Ba4 0.00063 0.00088 -0.00486
Ba5 0.00031 -0.00268 0.00089
Ba6 -0.00042 -0.00578 -0.00535
Ba7 0.00028 -0.00116 -0.00404
Ba8 -0.00049 -0.00413 -0.00513
Ba9 -0.00068 0.00420 0.01111
Ba10 -0.00058 0.00524 0.00917
Ba11 -0.00076 -0.00089 -0.00409
Ba12 -0.00023 0.00602 -0.00892

Ba2 moved by 0.01500 0.00000 0.00000
Be1 0.00021 0.00060 -0.00032
Be2 -0.00107 0.00001 -0.00048
Mg1 -0.00064 -0.00131 -0.00074
Mg2 0.00218 -0.00159 0.00236
Mg3 -0.00195 -0.00060 -0.00481
Mg4 -0.00058 0.00044 -0.00064
Mg5 0.00078 0.00028 0.00002
Mg6 -0.00068 0.00098 -0.00057
Mg7 -0.00218 -0.00002 0.00244
Cl1 0.00006 -0.00007 -0.00159
Cl2 -0.00013 -0.00228 -0.00064
Cl3 0.00667 0.00609 0.00214
Cl4 0.00017 -0.00090 -0.00005
Cl5 0.00012 0.00071 0.00177
Cl6 0.00377 -0.00377 -0.00097
Cl7 0.00063 -0.00086 -0.00066
Cl8 0.00757 0.00545 -0.00483
Cl9 -0.00013 0.00044 0.00016
Cl10 0.00030 0.00082 -0.00031
Cl11 -0.00026 0.00052 -0.00021
Cl12 -0.00023 -0.00048 -0.00075
Cl13 -0.00025 0.00023 0.00103
Cl14 -0.00008 0.00049 -0.00001
Cl15 -0.00046 0.00116 0.00014
Cl16 0.00678 0.00872 0.00206
Cl17 -0.00048 -0.00096 0.00037
Cl18 0.00711 -0.00301 0.00587
Cl19 0.00447 0.00077 -0.00333
Cl20 -0.00033 0.00053 -0.00080
Cl21 -0.00010 -0.00021 -0.00007
Cl22 0.00771 -0.00784 -0.00337
Cl23 0.00032 -0.00086 0.00021
Cl24 0.00040 -0.00024 -0.00006
As1 -0.00009 -0.00064 0.00044
As2 0.00062 0.00025 -0.00013
As3 0.00012 0.00012 0.00028
As4 0.00002 0.00017 0.00146
As5 0.00077 0.00044 -0.00138
As6 0.00172 -0.00069 -0.00092
Ba1 -0.00409 0.00106 0.00050
Ba2 -0.05902 -0.00469 0.00428
Ba3 0.00065 -0.00023 0.00171
Ba4 0.00707 0.00064 0.00082
Ba5 -0.00404 -0.00001 -0.00037
Ba6 0.00666 0.00004 0.00009
Ba7 -0.00263 0.00006 0.00074
Ba8 0.00060 0.00078 -0.00042
Ba9 0.00736 -0.00131 0.00048
Ba10 0.00036 0.00038 -0.00004
Ba11 0.00508 -0.00096 -0.00026
Ba12 -0.00086 0.00135 -0.00067

Ba2 moved by -0.01500 0.00000 0.00000
Be1 0.00003 0.00063 0.00019
Be2 -0.00150 0.00014 -0.00043
Mg1 -0.00031 -0.00136 -0.00051
Mg2 -0.00029 0.00014 -0.00312
Mg3 0.00206 0.00129 0.00272
Mg4 -0.00074 0.00007 -0.00102
Mg5 0.00083 0.00015 -0.00019
Mg6 0.00009 0.00024 -0.00023
Mg7 -0.00204 0.00008 0.00248
Cl1 0.00130 -0.00198 0.00443
Cl2 -0.00014 -0.00232 -0.00084
Cl3 -0.00677 -0.00612 -0.00298
Cl4 0.00018 0.00026 -0.00031
Cl5 0.00021 0.00042 0.00055
Cl6 -0.00432 0.00344 0.00085
Cl7 0.00064 -0.00089 -0.00065
Cl8 -0.00671 -0.00181 0.00616
Cl9 0.00015 0.00004 0.00042
Cl10 0.00035 0.00086 -0.00055
Cl11 -0.00026 -0.00060 -0.00002
Cl12 -0.00013 0.00002 0.00058
Cl13 -0.00018 -0.00024 -0.00033
Cl14 0.00003 0.00084 -0.00034
Cl15 -0.00045 0.00119 0.00027
Cl16 -0.00652 -0.00831 -0.00189
Cl17 0.00077 -0.00070 0.00062
Cl18 -0.00712 0.00272 -0.00689
Cl19 -0.00449 -0.00161 0.00230
Cl20 -0.00025 0.00071 0.00018
Cl21 -0.00030 -0.00026 -0.00010
Cl22 -0.00773 0.00769 0.00425
Cl23 0.00012 -0.00082 0.00001
Cl24 -0.00145 -0.00041 0.00045
As1 0.00127 -0.00058 -0.00004
As2 0.00116 0.00064 -0.00004
As3 0.00036 -0.00020 0.00043
As4 -0.00095 -0.00037 0.00067
As5 -0.00064 0.00041 -0.00117
As6 0.00166 -0.00059 -0.00094
Ba1 0.00388 0.00093 0.00084
Ba2 0.05633 0.00527 -0.00532
Ba3 0.00138 -0.00029 0.00183
Ba4 -0.00548 0.00016 -0.00100
Ba5 0.00425 -0.00003 -0.00033
Ba6 -0.00673 0.00043 -0.00008
Ba7 0.00339 -0.00053 0.00003
Ba8 0.00017 0.00077 -0.00026
Ba9 -0.00714 -0.00092 0.00060
Ba10 -0.00051 0.00043 0.00010
Ba11 -0.00667 -0.00049 -0.00094
Ba12 -0.00079 0.00149 -0.00044

Ba2 moved by 0.00011 0.01500 -0.00001
Be1 -0.00092 0.00044 0.00031
Be2 -0.00115 0.00093 -0.00030
Mg1 -0.00025 -0.00184 -0.00062
Mg2 0.00058 -0.00038 -0.00255
Mg3 -0.00054 -0.00160 -0.00382
Mg4 -0.00032 -0.00072 -0.00060
Mg5 0.00078 0.00120 0.00078
Mg6 0.00001 0.00116 -0.00291
Mg7 -0.00240 0.00080 0.00243
Cl1 0.00060 0.00190 0.00337
Cl2 -0.00014 -0.00271 -0.00096
Cl3 0.00692 0.00993 0.00240
Cl4 0.00086 -0.00259 0.00052
Cl5 0.00045 0.00010 -0.00061
Cl6 -0.00457 0.00784 0.00073
Cl7 0.00066 -0.00122 -0.00088
Cl8 0.00422 0.00647 -0.00128
Cl9 0.00003 -0.00433 0.00087
Cl10 0.00020 0.00118 -0.00068
Cl11 -0.00098 -0.00237 0.00063
Cl12 0.00020 0.00098 0.00021
Cl13 -0.00054 0.00110 0.00050
Cl14 0.00012 -0.00383 0.00043
Cl15 -0.00060 0.00148 0.00011
Cl16 0.00978 0.01500 0.00310
Cl17 0.00021 -0.00324 -0.00061
Cl18 -0.00372 0.00665 -0.00436
Cl19 0.00217 0.00552 -0.00210
Cl20 -0.00050 0.00018 -0.00200
Cl21 -0.00045 -0.00052 0.00027
Cl22 -0.00881 0.01238 0.00493
Cl23 0.00047 -0.00112 0.00045
Cl24 -0.00089 -0.00343 0.00318
As1 0.00071 0.00094 0.00020
As2 0.00107 -0.00026 0.00099
As3 0.00025 -0.00123 0.00015
As4 -0.00001 0.00060 -0.00066
As5 -0.00001 0.00096 -0.00035
As6 0.00200 -0.00124 -0.00130
Ba1 -0.00006 0.00216 -0.00344
Ba2 -0.00695 -0.06812 -0.00767
Ba3 0.00106 -0.00104 0.00257
Ba4 0.00140 -0.00510 0.00807
Ba5 -0.00004 0.00943 0.00342
Ba6 -0.00011 0.00774 -0.00513
Ba7 0.00061 0.00882 0.00340
Ba8 0.00034 0.00035 -0.00048
Ba9 0.00007 -0.00982 0.00639
Ba10 -0.00012 0.00230 0.00022
Ba11 -0.00092 0.00624 -0.00691
Ba12 -0.00078 0.00193 -0.00040

Ba2 moved by -0.00011 -0.01500 0.00001
Be1 0.00115 0.00078 -0.00044
Be2 -0.00143 -0.00079 -0.00061
Mg1 -0.00070 -0.00082 -0.00062
Mg2 0.00129 -0.00105 0.00176
Mg3 0.00065 0.00228 0.00168
Mg4 -0.00099 0.00123 -0.00106
Mg5 0.00084 -0.00076 -0.00094
Mg6 -0.00061 0.00008 0.00214
Mg7 -0.00183 -0.00074 0.00249
Cl1 0.00069 -0.00394 -0.00057
Cl2 -0.00013 -0.00188 -0.00051
Cl3 -0.00726 -0.01016 -0.00336
Cl4 -0.00051 0.00195 -0.00087
Cl5 -0.00012 0.00102 0.00293
Cl6 0.00381 -0.00788 -0.00073
Cl7 0.00062 -0.00053 -0.00043
Cl8 -0.00319 -0.00267 0.00231
Cl9 -0.00001 0.00481 -0.00029
Cl10 0.00044 0.00050 -0.00019
Cl11 0.00046 0.00229 -0.00085
Cl12 -0.00056 -0.00144 -0.00039
Cl13 0.00010 -0.00112 0.00019
Cl14 -0.00017 0.00515 -0.00077
Cl15 -0.00031 0.00087 0.00030
Cl16 -0.00908 -0.01416 -0.00274
Cl17 0.00007 0.00157 0.00158
Cl18 0.00385 -0.00711 0.00358
Cl19 -0.00231 -0.00647 0.00126
Cl20 -0.00008 0.00106 0.00138
Cl21 0.00006 0.00005 -0.00043
Cl22 0.00910 -0.01276 -0.00419
Cl23 -0.00003 -0.00055 -0.00024
Cl24 -0.00017 0.00280 -0.00285
As1 0.00047 -0.00215 0.00020
As2 0.00071 0.00114 -0.00116
As3 0.00023 0.00115 0.00054
As4 -0.00092 -0.00080 0.00278
As5 0.00013 -0.00011 -0.00218
As6 0.00138 -0.00004 -0.00056
Ba1 -0.00016 -0.00019 0.00479
Ba2 0.00387 0.06850 0.00661
Ba3 0.00097 0.00053 0.00096
Ba4 0.00019 0.00582 -0.00827
Ba5 0.00025 -0.00951 -0.00417
Ba6 0.00004 -0.00732 0.00510
Ba7 0.00015 -0.00928 -0.00259
Ba8 0.00044 0.00120 -0.00020
Ba9 0.00014 0.00765 -0.00525
Ba10 -0.00002 -0.00149 -0.00017
Ba11 -0.00066 -0.00764 0.00573
Ba12 -0.00086 0.00091 -0.00070

Ba2 moved by 0.00086 0.00013 0.01498
Be1 -0.00092 0.00125 0.00015
Be2 -0.00218 0.00146 -0.00048
Mg1 -0.00088 -0.00170 0.00176
Mg2 0.00122 -0.00236 0.00434
Mg3 0.00009 0.00109 0.00577
Mg4 -0.00081 0.00059 0.00115
Mg5 0.00073 -0.00015 -0.00041
Mg6 -0.00014 -0.00041 0.00018
Mg7 -0.00163 0.00012 0.00448
Cl1 0.00078 0.00062 0.00032
Cl2 -0.00028 -0.00265 -0.00248
Cl3 0.00369 0.00356 0.00675
Cl4 0.00072 0.00080 -0.00037
Cl5 -0.00020 -0.00053 -0.00046
Cl6 -0.00167 0.00125 0.00533
Cl7 0.00046 -0.00105 -0.00285
Cl8 -0.00888 -0.00235 0.01126
Cl9 -0.00028 -0.00037 0.00307
Cl10 0.00058 0.00069 -0.00284
Cl11 -0.00079 0.00120 -0.00030
Cl12 -0.00030 -0.00046 -0.00361
Cl13 -0.00015 -0.00026 -0.00295
Cl14 0.00021 -0.00008 0.00264
Cl15 -0.00043 0.00100 -0.00228
Cl16 0.00362 0.00474 0.00546
Cl17 0.00008 -0.00174 0.00105
Cl18 0.00799 -0.00358 0.01228
Cl19 -0.00424 -0.00149 0.00716
Cl20 0.00005 -0.00031 -0.00210
Cl21 0.00013 0.00022 -0.00248
Cl22 -0.00361 0.00366 0.00746
Cl23 0.00000 -0.00036 -0.00227
Cl24 -0.00081 0.00164 0.00091
As1 0.00060 -0.00121 -0.00272
As2 0.00064 0.00172 -0.00122
As3 0.00007 -0.00032 -0.00040
As4 0.00044 -0.00187 -0.00127
As5 0.00035 0.00075 -0.00402
As6 0.00259 -0.00141 -0.00251
Ba1 -0.00039 -0.00336 0.00916
Ba2 0.00038 -0.00786 -0.05736
Ba3 0.00123 0.00070 0.00657
Ba4 0.00143 0.00537 0.00196
Ba5 -0.00012 0.00350 -0.00130
Ba6 0.00068 -0.00501 -0.00902
Ba7 0.00022 0.00193 -0.00173
Ba8 0.00048 0.00046 0.00482
Ba9 0.00053 0.00432 0.00650
Ba10 -0.00008 0.00055 0.00340
Ba11 -0.00046 -0.00365 -0.00973
Ba12 -0.00075 0.00136 0.00321

Ba2 moved by -0.00086 -0.00013 -0.01498
Be1 0.00113 -0.00003 -0.00028
Be2 -0.00040 -0.00130 -0.00043
Mg1 -0.00007 -0.00097 -0.00300
Mg2 0.00066 0.00092 -0.00509
Mg3 0.00000 -0.00042 -0.00781
Mg4 -0.00050 -0.00009 -0.00280
Mg5 0.00088 0.00059 0.00022
Mg6 -0.00045 0.00163 -0.00098
Mg7 -0.00259 -0.00006 0.00045
Cl1 0.00064 -0.00271 0.00266
Cl2 0.00001 -0.00195 0.00099
Cl3 -0.00362 -0.00332 -0.00742
Cl4 -0.00037 -0.00145 0.00000
Cl5 0.00053 0.00166 0.00276
Cl6 0.00126 -0.00182 -0.00556
Cl7 0.00082 -0.00069 0.00153
Cl8 0.00943 0.00587 -0.00970
Cl9 0.00030 0.00085 -0.00248
Cl10 0.00007 0.00099 0.00197
Cl11 0.00027 -0.00129 0.00006
Cl12 -0.00005 0.00001 0.00344
Cl13 -0.00029 0.00025 0.00365
Cl14 -0.00026 0.00140 -0.00298
Cl15 -0.00048 0.00135 0.00268
Cl16 -0.00350 -0.00465 -0.00546
Cl17 0.00021 0.00007 -0.00004
Cl18 -0.00832 0.00348 -0.01360
Cl19 0.00436 0.00075 -0.00833
Cl20 -0.00063 0.00156 0.00146
Cl21 -0.00052 -0.00069 0.00231
Cl22 0.00339 -0.00347 -0.00638
Cl23 0.00044 -0.00132 0.00249
Cl24 -0.00025 -0.00227 -0.00051
As1 0.00059 -0.00001 0.00312
As2 0.00114 -0.00082 0.00106
As3 0.00041 0.00023 0.00112
As4 -0.00136 0.00163 0.00337
As5 -0.00023 0.00010 0.00147
As6 0.00080 0.00012 0.00066
Ba1 0.00018 0.00539 -0.00785
Ba2 -0.00258 0.00824 0.05635
Ba3 0.00079 -0.00122 -0.00303
Ba4 0.00016 -0.00455 -0.00223
Ba5 0.00034 -0.00353 0.00063
Ba6 -0.00075 0.00545 0.00907
Ba7 0.00054 -0.00242 0.00247
Ba8 0.00029 0.00110 -0.00550
Ba9 -0.00033 -0.00657 -0.00534
Ba10 -0.00007 0.00026 -0.00333
Ba11 -0.00114 0.00224 0.00845
Ba12 -0.00089 0.00149 -0.00431

Ba3 moved by 0.01500 0.00000 0.00000
Be1 -0.00003 0.00043 -0.00004
Be2 -0.00121 0.00010 -0.00045
Mg1 0.00130 -0.00124 0.00304
Mg2 0.00046 -0.00060 -0.00061
Mg3 0.00039 0.00029 -0.00092
Mg4 -0.00086 0.00014 -0.00149
Mg5 0.00077 0.00012 -0.00043
Mg6 0.00006 0.00079 -0.00018
Mg7 -0.00040 0.00047 0.00424
Cl1 0.00076 -0.00091 0.00092
Cl2 0.00488 -0.00657 -0.00245
Cl3 0.00001 0.00030 -0.00004
Cl4 0.00023 0.00034 -0.00048
Cl5 0.00231 0.00031 0.00096
Cl6 -0.00019 -0.00026 -0.00016
Cl7 0.00122 -0.00135 -0.00212
Cl8 0.00054 0.00188 0.00046
Cl9 0.00010 0.00022 0.00020
Cl10 0.00189 0.00100 -0.00032
Cl11 -0.00030 -0.00054 -0.00007
Cl12 0.00265 -0.00185 -0.00159
Cl13 0.00304 0.00279 0.00272
Cl14 0.00005 0.00069 -0.00034
Cl15 -0.00158 0.00089 0.00006
Cl16 0.00002 0.00001 -0.00015
Cl17 0.00018 -0.00085 0.00041
Cl18 0.00008 -0.00014 0.00017
Cl19 -0.00013 -0.00061 -0.00099
Cl20 0.00450 0.00249 -0.00419
Cl21 -0.00041 -0.00016 0.00010
Cl22 -0.00018 -0.00006 -0.00011
Cl23 0.00038 -0.00062 0.00011
Cl24 -0.00057 -0.00041 0.00005
As1 0.00039 -0.00025 -0.00008
As2 0.00056 0.00033 -0.00010
As3 0.00065 -0.00021 0.00020
As4 -0.00063 0.00009 0.00109
As5 0.00153 0.00050 -0.00172
As6 0.00136 -0.00058 -0.00092
Ba1 -0.00349 0.00095 0.00084
Ba2 -0.00177 0.00034 -0.00043
Ba3 -0.03061 0.00400 0.00550
Ba4 0.00077 0.00032 -0.00001
Ba5 -0.00312 -0.00008 -0.00009
Ba6 0.00040 0.00016 0.00024
Ba7 0.00039 -0.00024 0.00056
Ba8 0.00511 -0.00100 -0.00088
Ba9 0.00620 -0.00100 0.00066
Ba10 0.00661 0.00032 0.00065
Ba11 -0.00068 -0.00067 -0.00035
Ba12 -0.00366 -0.00006 -0.00147

Ba3 moved by -0.01500 0.00000 0.00000
Be1 0.00027 0.00081 -0.00009
Be2 -0.00135 0.00004 -0.00046
Mg1 -0.00224 -0.00144 -0.00445
Mg2 0.00140 -0.00084 -0.00015
Mg3 -0.00026 0.00038 -0.00118
Mg4 -0.00048 0.00036 -0.00015
Mg5 0.00083 0.00031 0.00026
Mg6 -0.00065 0.00045 -0.00061
Mg7 -0.00382 -0.00042 0.00068
Cl1 0.00053 -0.00110 0.00184
Cl2 -0.00498 0.00166 0.00087
Cl3 0.00014 0.00005 -0.00062
Cl4 0.00012 -0.00099 0.00011
Cl5 -0.00183 0.00073 0.00154
Cl6 -0.00020 -0.00032 -0.00006
Cl7 -0.00002 -0.00047 0.00077
Cl8 0.00051 0.00189 0.00051
Cl9 -0.00007 0.00026 0.00038
Cl10 -0.00125 0.00071 -0.00056
Cl11 -0.00022 0.00046 -0.00016
Cl12 -0.00313 0.00155 0.00151
Cl13 -0.00328 -0.00256 -0.00187
Cl14 -0.00010 0.00063 -0.00001
Cl15 -0.00005 0.00151 0.00029
Cl16 0.00006 0.00002 0.00019
Cl17 0.00011 -0.00082 0.00058
Cl18 0.00015 -0.00036 -0.00083
Cl19 -0.00008 -0.00036 0.00023
Cl20 -0.00524 -0.00138 0.00384
Cl21 0.00002 -0.00032 -0.00027
Cl22 -0.00010 0.00032 0.00118
Cl23 0.00006 -0.00106 0.00011
Cl24 -0.00049 -0.00024 0.00034
As1 0.00080 -0.00099 0.00051
As2 0.00121 0.00057 -0.00005
As3 -0.00017 0.00013 0.00052
As4 -0.00031 -0.00030 0.00104
As5 -0.00145 0.00035 -0.00084
As6 0.00201 -0.00070 -0.00094
Ba1 0.00327 0.00105 0.00051
Ba2 -0.00104 0.00025 -0.00092
Ba3 0.03325 -0.00440 -0.00239
Ba4 0.00081 0.00045 -0.00022
Ba5 0.00333 0.00004 -0.00061
Ba6 -0.00046 0.00028 -0.00022
Ba7 0.00037 -0.00023 0.00021
Ba8 -0.00434 0.00266 0.00021
Ba9 -0.00599 -0.00121 0.00051
Ba10 -0.00676 0.00045 -0.00056
Ba11 -0.00091 -0.00074 -0.00088
Ba12 0.00201 0.00289 0.00037

Ba3 moved by 0.00011 0.01500 -0.00001
Be1 -0.00036 0.00198 -0.00005
Be2 -0.00130 0.00095 -0.00042
Mg1 -0.00069 -0.00409 -0.00141
Mg2 0.00141 -0.00159 -0.00051
Mg3 0.00058 0.00043 -0.00127
Mg4 -0.00034 -0.00058 -0.00644
Mg5 0.00030 0.00058 0.00038
Mg6 -0.00082 -0.00055 -0.00033
Mg7 -0.00135 0.00176 0.00918
Cl1 0.00058 -0.00082 0.00148
Cl2 -0.00600 0.00508 0.00202
Cl3 -0.00018 0.00112 -0.00023
Cl4 -0.00030 -0.00225 0.00047
Cl5 -0.00036 0.00542 0.00154
Cl6 -0.00018 -0.00062 -0.00030
Cl7 0.00035 -0.00073 -0.00445
Cl8 0.00058 0.00215 0.00063
Cl9 0.00025 -0.00002 0.00059
Cl10 -0.00024 -0.00356 0.00423
Cl11 0.00023 -0.00199 0.00057
Cl12 -0.00250 0.00500 0.00177
Cl13 0.00285 0.00619 0.00238
Cl14 -0.00022 0.00047 0.00009
Cl15 -0.00078 0.00578 0.00178
Cl16 0.00007 -0.00032 -0.00021
Cl17 0.00027 -0.00112 0.00037
Cl18 0.00026 -0.00066 -0.00197
Cl19 -0.00031 -0.00085 -0.00188
Cl20 0.00214 0.00655 -0.00259
Cl21 -0.00027 -0.00450 0.00040
Cl22 0.00008 0.00105 0.00065
Cl23 0.00029 -0.00500 0.00056
Cl24 -0.00041 -0.00001 0.00025
As1 -0.00004 -0.00063 0.00191
As2 0.00103 0.00162 -0.00135
As3 0.00018 -0.00067 -0.00126
As4 0.00004 -0.00093 0.00173
As5 0.00021 0.00277 0.00002
As6 0.00210 -0.00312 -0.00164
Ba1 0.00025 0.00876 0.00354
Ba2 -0.00138 -0.00049 0.00029
Ba3 0.00481 -0.04188 -0.00294
Ba4 0.00073 0.00083 -0.00002
Ba5 0.00001 0.00085 -0.00366
Ba6 -0.00007 0.00204 0.00004
Ba7 0.00044 0.00034 0.00064
Ba8 -0.00035 0.00690 -0.00530
Ba9 -0.00006 -0.00915 0.00527
Ba10 -0.00068 0.00674 -0.00496
Ba11 -0.00074 -0.00108 -0.00046
Ba12 -0.00012 0.01187 0.00089

Ba3 moved by -0.00011 -0.01500 0.00001
Be1 0.00058 -0.00076 -0.00009
Be2 -0.00127 -0.00081 -0.00049
Mg1 -0.00025 0.00144 0.00021
Mg2 0.00045 0.00015 -0.00025
Mg3 -0.00045 0.00024 -0.00082
Mg4 -0.00097 0.00106 0.00473
Mg5 0.00131 -0.00014 -0.00056
Mg6 0.00023 0.00180 -0.00046
Mg7 -0.00288 -0.00171 -0.00429
Cl1 0.00071 -0.00120 0.00128
Cl2 0.00621 -0.01033 -0.00376
Cl3 0.00033 -0.00077 -0.00042
Cl4 0.00065 0.00159 -0.00083
Cl5 0.00074 -0.00433 0.00083
Cl6 -0.00021 0.00004 0.00008
Cl7 0.00080 -0.00125 0.00305
Cl8 0.00047 0.00161 0.00035
Cl9 -0.00022 0.00049 -0.00001
Cl10 0.00089 0.00532 -0.00507
Cl11 -0.00076 0.00190 -0.00080
Cl12 0.00189 -0.00509 -0.00170
Cl13 -0.00298 -0.00583 -0.00143
Cl14 0.00017 0.00086 -0.00043
Cl15 -0.00014 -0.00342 -0.00141
Cl16 0.00001 0.00035 0.00025
Cl17 0.00002 -0.00055 0.00062
Cl18 -0.00003 0.00017 0.00131
Cl19 0.00010 -0.00013 0.00111
Cl20 -0.00281 -0.00535 0.00211
Cl21 -0.00013 0.00403 -0.00057
Cl22 -0.00036 -0.00079 0.00043
Cl23 0.00016 0.00332 -0.00035
Cl24 -0.00064 -0.00064 0.00014
As1 0.00121 -0.00056 -0.00150
As2 0.00075 -0.00074 0.00118
As3 0.00030 0.00058 0.00199
As4 -0.00097 0.00074 0.00041
As5 -0.00009 -0.00191 -0.00259
As6 0.00127 0.00185 -0.00020
Ba1 -0.00046 -0.00675 -0.00216
Ba2 -0.00143 0.00108 -0.00164
Ba3 -0.00312 0.04151 0.00615
Ba4 0.00085 -0.00006 -0.00020
Ba5 0.00020 -0.00086 0.00294
Ba6 0.00000 -0.00160 -0.00002
Ba7 0.00032 -0.00081 0.00013
Ba8 0.00111 -0.00535 0.00460
Ba9 0.00028 0.00689 -0.00413
Ba10 0.00054 -0.00590 0.00508
Ba11 -0.00086 -0.00033 -0.00077
Ba12 -0.00152 -0.00905 -0.00203

Ba3 moved by 0.00086 0.00013 0.01498
Be1 -0.00006 -0.00019 -0.00033
Be2 -0.00075 -0.00011 -0.00099
Mg1 0.00263 -0.00139 0.00088
Mg2 -0.00154 -0.00130 0.00188
Mg3 0.00191 -0.00149 0.00120
Mg4 -0.00113 -0.00322 -0.00017
Mg5 0.00062 0.00128 0.00098
Mg6 0.00018 0.00347 0.00204
Mg7 -0.00186 0.00108 0.00326
Cl1 0.00100 -0.00059 -0.00158
Cl2 -0.00101 -0.00100 0.00513
Cl3 0.00012 -0.00008 -0.00344
Cl4 -0.00033 0.00097 -0.00052
Cl5 0.00189 0.00059 0.00630
Cl6 -0.00011 -0.00027 -0.00213
Cl7 0.00032 -0.00184 0.00213
Cl8 0.00015 0.00196 -0.00243
Cl9 -0.00024 0.00063 -0.00204
Cl10 0.00017 0.00360 0.00135
Cl11 0.00027 0.00124 -0.00045
Cl12 -0.00195 0.00128 0.00642
Cl13 0.00181 0.00190 0.00712
Cl14 0.00017 0.00102 -0.00247
Cl15 0.00028 0.00262 0.00464
Cl16 -0.00008 -0.00004 -0.00201
Cl17 0.00022 -0.00102 -0.00101
Cl18 -0.00032 -0.00112 -0.00197
Cl19 0.00035 -0.00151 -0.00200
Cl20 -0.00511 -0.00153 0.00976
Cl21 0.00020 -0.00089 0.00276
Cl22 -0.00019 -0.00013 -0.00264
Cl23 -0.00030 -0.00144 0.00304
Cl24 -0.00015 -0.00100 -0.00227
As1 0.00078 0.00120 -0.00004
As2 0.00046 -0.00089 -0.00167
As3 0.00026 -0.00085 -0.00024
As4 -0.00085 0.00152 -0.00010
As5 -0.00082 0.00100 -0.00501
As6 0.00149 -0.00089 -0.00027
Ba1 -0.00001 0.00437 -0.00029
Ba2 -0.00149 0.00110 0.00414
Ba3 0.00327 -0.00485 -0.03339
Ba4 0.00078 -0.00046 0.00280
Ba5 0.00001 -0.00360 0.00743
Ba6 -0.00005 0.00028 0.00338
Ba7 0.00048 -0.00034 0.00407
Ba8 0.00095 -0.00011 -0.00883
Ba9 0.00015 0.00346 0.00613
Ba10 -0.00060 -0.00533 -0.00943
Ba11 -0.00093 -0.00049 0.00434
Ba12 -0.00102 0.00343 -0.00344

Ba3 moved by -0.00086 -0.00013 -0.01498
Be1 0.00028 0.00142 0.00020
Be2 -0.00183 0.00026 0.00009
Mg1 -0.00364 -0.00128 -0.00210
Mg2 0.00344 -0.00014 -0.00266
Mg3 -0.00181 0.00219 -0.00331
Mg4 -0.00018 0.00378 -0.00148
Mg5 0.00099 -0.00086 -0.00114
Mg6 -0.00078 -0.00226 -0.00285
Mg7 -0.00236 -0.00102 0.00170
Cl1 0.00028 -0.00143 0.00435
Cl2 0.00075 -0.00363 -0.00659
Cl3 0.00003 0.00043 0.00277
Cl4 0.00068 -0.00161 0.00017
Cl5 -0.00127 0.00035 -0.00356
Cl6 -0.00028 -0.00031 0.00191
Cl7 0.00093 0.00006 -0.00349
Cl8 0.00091 0.00180 0.00341
Cl9 0.00026 -0.00015 0.00262
Cl10 0.00048 -0.00190 -0.00225
Cl11 -0.00079 -0.00132 0.00023
Cl12 0.00150 -0.00161 -0.00653
Cl13 -0.00213 -0.00176 -0.00634
Cl14 -0.00021 0.00031 0.00212
Cl15 -0.00121 -0.00026 -0.00429
Cl16 0.00015 0.00008 0.00206
Cl17 0.00007 -0.00065 0.00199
Cl18 0.00055 0.00062 0.00133
Cl19 -0.00056 0.00053 0.00125
Cl20 0.00415 0.00250 -0.00987
Cl21 -0.00060 0.00042 -0.00292
Cl22 -0.00009 0.00039 0.00371
Cl23 0.00075 -0.00024 -0.00282
Cl24 -0.00090 0.00036 0.00266
As1 0.00040 -0.00243 0.00044
As2 0.00132 0.00180 0.00149
As3 0.00022 0.00077 0.00094
As4 -0.00007 -0.00174 0.00222
As5 0.00091 -0.00015 0.00234
As6 0.00190 -0.00040 -0.00160
Ba1 -0.00020 -0.00239 0.00161
Ba2 -0.00132 -0.00050 -0.00549
Ba3 -0.00106 0.00453 0.03606
Ba4 0.00081 0.00123 -0.00302
Ba5 0.00020 0.00354 -0.00811
Ba6 -0.00002 0.00016 -0.00337
Ba7 0.00028 -0.00013 -0.00330
Ba8 -0.00018 0.00163 0.00818
Ba9 0.00007 -0.00564 -0.00500
Ba10 0.00045 0.00613 0.00945
Ba11 -0.00066 -0.00092 -0.00556
Ba12 -0.00062 -0.00057 0.00236

Ba4 moved by 0.01500 0.00000 0.00000
Be1 0.00553 0.00089 0.01051
Be2 -0.00138 -0.00075 -0.00026
Mg1 0.00012 -0.00136 -0.00053
Mg2 -0.00069 0.00083 -0.00362
Mg3 0.00707 -0.00379 0.00492
Mg4 -0.00004 0.00058 -0.00424
Mg5 0.00017 -0.00033 -0.00037
Mg6 0.00005 0.00040 -0.00020
Mg7 -0.00177 0.00030 0.00219
Cl1 0.00660 0.00510 0.00460
Cl2 -0.00011 -0.00234 -0.00075
Cl3 -0.00002 0.00021 -0.00004
Cl4 0.00030 -0.00036 -0.00017
Cl5 0.00017 0.00056 0.00111
Cl6 0.01345 0.00352 -0.01455
Cl7 0.00055 -0.00098 -0.00060
Cl8 0.00208 0.00186 0.00002
Cl9 0.00015 0.00091 0.00015
Cl10 0.00062 0.00094 -0.00070
Cl11 -0.00016 -0.00003 -0.00021
Cl12 -0.00018 -0.00017 -0.00007
Cl13 -0.00022 -0.00001 0.00022
Cl14 0.00003 -0.00009 -0.00025
Cl15 -0.00065 0.00123 0.00026
Cl16 0.01310 -0.00372 0.01718
Cl17 0.00238 -0.00104 0.00072
Cl18 0.00005 0.00008 0.00044
Cl19 -0.00012 -0.00082 -0.00129
Cl20 -0.00029 0.00063 -0.00032
Cl21 -0.00016 -0.00024 -0.00017
Cl22 -0.00029 0.00012 0.00021
Cl23 0.00016 -0.00088 0.00004
Cl24 -0.00117 -0.00038 0.00020
As1 0.00217 -0.00114 0.00198
As2 0.00117 0.00069 0.00017
As3 0.00021 -0.00010 0.00078
As4 -0.00518 0.00048 -0.00123
As5 -0.00032 0.00045 -0.00096
As6 0.00106 -0.00099 -0.00157
Ba1 0.00023 0.00099 0.00082
Ba2 0.00487 0.00085 -0.00042
Ba3 0.00099 -0.00032 0.00175
Ba4 -0.05078 -0.00142 -0.01590
Ba5 0.00046 -0.00004 -0.00026
Ba6 -0.00412 0.00035 -0.00021
Ba7 0.00727 -0.00194 0.00099
Ba8 0.00055 0.00064 -0.00021
Ba9 -0.00032 -0.00110 0.00065
Ba10 -0.00009 0.00047 0.00012
Ba11 -0.00254 -0.00040 -0.00031
Ba12 -0.00095 0.00170 -0.00060

Ba4 moved by -0.01500 0.00000 0.00000
Be1 -0.00538 0.00034 -0.01048
Be2 -0.00124 0.00095 -0.00061
Mg1 -0.00109 -0.00128 -0.00071
Mg2 0.00260 -0.00224 0.00285
Mg3 -0.00692 0.00434 -0.00693
Mg4 -0.00123 -0.00009 0.00261
Mg5 0.00146 0.00075 0.00015
Mg6 -0.00064 0.00084 -0.00060
Mg7 -0.00245 -0.00025 0.00273
Cl1 -0.00537 -0.00736 -0.00191
Cl2 -0.00016 -0.00226 -0.00073
Cl3 0.00017 0.00013 -0.00062
Cl4 0.00006 -0.00029 -0.00019
Cl5 0.00016 0.00057 0.00121
Cl6 -0.01333 -0.00391 0.01364
Cl7 0.00073 -0.00076 -0.00072
Cl8 -0.00089 0.00176 0.00091
Cl9 -0.00013 -0.00044 0.00043
Cl10 0.00002 0.00075 -0.00017
Cl11 -0.00036 -0.00005 -0.00001
Cl12 -0.00018 -0.00028 -0.00010
Cl13 -0.00022 0.00000 0.00048
Cl14 -0.00007 0.00141 -0.00009
Cl15 -0.00026 0.00112 0.00016
Cl16 -0.01332 0.00392 -0.01781
Cl17 -0.00209 -0.00067 0.00027
Cl18 0.00018 -0.00057 -0.00108
Cl19 -0.00009 -0.00016 0.00052
Cl20 -0.00029 0.00061 -0.00030
Cl21 -0.00024 -0.00023 0.00000
Cl22 0.00001 0.00014 0.00085
Cl23 0.00028 -0.00080 0.00018
Cl24 0.00011 -0.00028 0.00019
As1 -0.00093 -0.00008 -0.00157
As2 0.00062 0.00019 -0.00032
As3 0.00027 -0.00001 -0.00008
As4 0.00420 -0.00070 0.00341
As5 0.00045 0.00041 -0.00158
As6 0.00238 -0.00029 -0.00027
Ba1 -0.00044 0.00100 0.00053
Ba2 -0.00768 -0.00027 -0.00097
Ba3 0.00103 -0.00020 0.00178
Ba4 0.05205 0.00231 0.01687
Ba5 -0.00025 0.00000 -0.00044
Ba6 0.00405 0.00010 0.00023
Ba7 -0.00650 0.00157 -0.00026
Ba8 0.00022 0.00090 -0.00048
Ba9 0.00054 -0.00112 0.00048
Ba10 -0.00005 0.00034 -0.00006
Ba11 0.00094 -0.00102 -0.00090
Ba12 -0.00069 0.00114 -0.00050

Ba4 moved by 0.00011 0.01500 -0.00001
Be1 -0.00014 -0.00487 0.00164
Be2 0.00015 -0.00119 -0.00057
Mg1 0.00014 0.00020 -0.00137
Mg2 0.00099 0.00642 -0.00826
Mg3 -0.00585 0.00101 -0.00833
Mg4 0.00213 -0.00112 -0.00245
Mg5 0.00040 0.00640 0.00822
Mg6 -0.00015 0.00315 -0.00117
Mg7 -0.00295 0.00162 0.00209
Cl1 0.00787 0.01145 0.00499
Cl2 -0.00007 -0.00275 -0.00071
Cl3 0.00024 -0.00050 -0.00132
Cl4 0.00036 -0.00047 0.00033
Cl5 0.00015 0.00029 0.00125
Cl6 0.00318 0.00406 -0.00424
Cl7 0.00058 -0.00159 -0.00102
Cl8 0.00094 0.00458 0.00084
Cl9 0.00033 -0.00132 0.00153
Cl10 -0.00026 0.00155 -0.00005
Cl11 -0.00045 -0.00020 0.00039
Cl12 -0.00008 -0.00012 0.00021
Cl13 -0.00029 0.00013 0.00062
Cl14 -0.00018 -0.00095 0.00095
Cl15 -0.00064 0.00096 0.00071
Cl16 -0.00290 0.00408 -0.00451
Cl17 0.00085 0.01302 -0.00524
Cl18 -0.00015 0.00070 -0.00012
Cl19 0.00010 0.00043 -0.00011
Cl20 -0.00029 0.00034 -0.00019
Cl21 -0.00029 0.00011 -0.00011
Cl22 -0.00034 -0.00059 -0.00055
Cl23 0.00024 -0.00050 0.00001
Cl24 -0.00057 -0.00351 0.00015
As1 0.00084 0.00717 -0.00456
As2 0.00091 -0.00363 -0.00014
As3 0.00138 -0.00085 -0.00123
As4 -0.00032 0.00496 0.00064
As5 -0.00047 -0.00030 0.00062
As6 -0.00049 0.00089 -0.00377
Ba1 -0.00011 0.00047 0.00018
Ba2 -0.00112 -0.00512 0.00431
Ba3 0.00095 0.00019 0.00092
Ba4 -0.00131 -0.05911 0.02548
Ba5 0.00009 0.00158 -0.00095
Ba6 0.00002 0.00024 -0.00401
Ba7 -0.00170 0.00422 -0.00106
Ba8 0.00019 -0.00044 -0.00139
Ba9 0.00010 -0.00153 0.00090
Ba10 -0.00013 0.00081 -0.00023
Ba11 -0.00118 0.00849 0.00064
Ba12 -0.00071 0.00113 0.00003

Ba4 moved by -0.00011 -0.01500 0.00001
Be1 0.00032 0.00608 -0.00192
Be2 -0.00272 0.00130 -0.00034
Mg1 -0.00109 -0.00286 0.00014
Mg2 0.00086 -0.00797 0.00761
Mg3 0.00603 -0.00029 0.00629
Mg4 -0.00345 0.00167 0.00078
Mg5 0.00120 -0.00590 -0.00828
Mg6 -0.00043 -0.00192 0.00037
Mg7 -0.00128 -0.00159 0.00286
Cl1 -0.00710 -0.01445 -0.00242
Cl2 -0.00020 -0.00184 -0.00077
Cl3 -0.00009 0.00084 0.00067
Cl4 -0.00001 -0.00017 -0.00069
Cl5 0.00018 0.00083 0.00107
Cl6 -0.00359 -0.00469 0.00404
Cl7 0.00070 -0.00016 -0.00030
Cl8 0.00030 -0.00115 0.00006
Cl9 -0.00030 0.00181 -0.00093
Cl10 0.00091 0.00012 -0.00081
Cl11 -0.00007 0.00012 -0.00062
Cl12 -0.00027 -0.00033 -0.00039
Cl13 -0.00015 -0.00014 0.00007
Cl14 0.00012 0.00229 -0.00128
Cl15 -0.00027 0.00138 -0.00031
Cl16 0.00302 -0.00409 0.00463
Cl17 -0.00055 -0.01338 0.00599
Cl18 0.00038 -0.00121 -0.00053
Cl19 -0.00031 -0.00141 -0.00066
Cl20 -0.00029 0.00089 -0.00043
Cl21 -0.00011 -0.00058 -0.00005
Cl22 0.00006 0.00085 0.00163
Cl23 0.00020 -0.00117 0.00021
Cl24 -0.00048 0.00286 0.00024
As1 0.00036 -0.00846 0.00514
As2 0.00087 0.00452 -0.00005
As3 -0.00089 0.00078 0.00192
As4 -0.00061 -0.00518 0.00151
As5 0.00060 0.00113 -0.00318
As6 0.00386 -0.00209 0.00193
Ba1 -0.00010 0.00152 0.00117
Ba2 -0.00170 0.00579 -0.00569
Ba3 0.00108 -0.00070 0.00262
Ba4 0.00321 0.06005 -0.02557
Ba5 0.00012 -0.00163 0.00024
Ba6 -0.00009 0.00016 0.00404
Ba7 0.00242 -0.00474 0.00178
Ba8 0.00059 0.00200 0.00071
Ba9 0.00012 -0.00067 0.00023
Ba10 -0.00002 -0.00001 0.00029
Ba11 -0.00041 -0.00991 -0.00189
Ba12 -0.00093 0.00170 -0.00113

Ba4 moved by 0.00086 0.00013 0.01498
Be1 0.01290 0.00295 0.01507
Be2 0.00083 0.00169 -0.00034
Mg1 0.00032 -0.00396 0.00172
Mg2 -0.00153 -0.00410 -0.00558
Mg3 0.00496 -0.00543 -0.00624
Mg4 -0.00614 -0.00249 0.00486
Mg5 0.00038 0.00295 -0.00413
Mg6 -0.00013 0.00098 -0.00372
Mg7 -0.00110 0.00280 0.00263
Cl1 0.00454 0.00217 0.00952
Cl2 -0.00023 -0.00286 -0.00201
Cl3 -0.00040 -0.00083 -0.00081
Cl4 -0.00012 0.00032 -0.00219
Cl5 0.00013 0.00053 -0.00033
Cl6 -0.01295 -0.00422 0.01840
Cl7 0.00024 -0.00170 -0.00208
Cl8 0.00011 0.00284 0.00801
Cl9 -0.00018 0.00219 0.00061
Cl10 0.00119 0.00083 -0.00197
Cl11 0.00012 0.00064 -0.00217
Cl12 -0.00029 -0.00020 -0.00221
Cl13 -0.00012 0.00000 -0.00172
Cl14 0.00015 0.00240 0.00015
Cl15 -0.00079 0.00150 -0.00136
Cl16 0.01707 -0.00539 0.02563
Cl17 0.00032 -0.00190 0.00674
Cl18 0.00031 -0.00081 -0.00298
Cl19 -0.00031 -0.00121 -0.00335
Cl20 -0.00023 0.00063 -0.00189
Cl21 0.00017 -0.00034 -0.00214
Cl22 0.00033 -0.00098 0.00009
Cl23 -0.00003 -0.00090 -0.00205
Cl24 -0.00094 -0.00002 0.00279
As1 0.00300 -0.00710 0.01386
As2 0.00165 0.00140 0.00291
As3 -0.00080 -0.00180 0.00301
As4 -0.00349 -0.00071 0.00448
As5 -0.00036 0.00207 0.00011
As6 0.00004 -0.00576 -0.00450
Ba1 -0.00002 0.00063 0.00542
Ba2 -0.00015 0.00841 0.00136
Ba3 0.00111 -0.00017 0.00466
Ba4 -0.01856 0.02530 -0.09038
Ba5 0.00014 -0.00052 0.00180
Ba6 -0.00075 -0.00504 0.00887
Ba7 0.00098 -0.00720 -0.00913
Ba8 0.00061 0.00021 0.00434
Ba9 0.00002 0.00022 0.00409
Ba10 -0.00010 0.00049 0.00371
Ba11 -0.00080 -0.00064 -0.00388
Ba12 -0.00114 0.00215 0.00230

Ba4 moved by -0.00086 -0.00013 -0.01498
Be1 -0.01234 -0.00167 -0.01490
Be2 -0.00339 -0.00155 -0.00057
Mg1 -0.00128 0.00131 -0.00292
Mg2 0.00339 0.00265 0.00475
Mg3 -0.00482 0.00611 0.00407
Mg4 0.00474 0.00297 -0.00646
Mg5 0.00123 -0.00251 0.00392
Mg6 -0.00046 0.00025 0.00291
Mg7 -0.00311 -0.00274 0.00229
Cl1 -0.00326 -0.00421 -0.00672
Cl2 -0.00004 -0.00174 0.00053
Cl3 0.00055 0.00118 0.00014
Cl4 0.00047 -0.00097 0.00183
Cl5 0.00020 0.00059 0.00265
Cl6 0.01328 0.00388 -0.01926
Cl7 0.00103 -0.00005 0.00076
Cl8 0.00096 0.00091 -0.00703
Cl9 0.00020 -0.00172 -0.00004
Cl10 -0.00053 0.00085 0.00111
Cl11 -0.00065 -0.00072 0.00195
Cl12 -0.00007 -0.00025 0.00205
Cl13 -0.00031 -0.00001 0.00242
Cl14 -0.00020 -0.00109 -0.00050
Cl15 -0.00011 0.00084 0.00179
Cl16 -0.01803 0.00582 -0.02677
Cl17 -0.00003 0.00019 -0.00570
Cl18 -0.00008 0.00032 0.00234
Cl19 0.00011 0.00024 0.00260
Cl20 -0.00035 0.00061 0.00126
Cl21 -0.00056 -0.00013 0.00198
Cl22 -0.00061 0.00125 0.00097
Cl23 0.00047 -0.00078 0.00227
Cl24 -0.00012 -0.00065 -0.00240
As1 -0.00165 0.00541 -0.01272
As2 0.00013 -0.00050 -0.00306
As3 0.00128 0.00172 -0.00230
As4 0.00254 0.00051 -0.00229
As5 0.00048 -0.00121 -0.00264
As6 0.00334 0.00447 0.00268
Ba1 -0.00019 0.00136 -0.00409
Ba2 -0.00268 -0.00786 -0.00270
Ba3 0.00091 -0.00035 -0.00113
Ba4 0.02002 -0.02462 0.09076
Ba5 0.00007 0.00048 -0.00250
Ba6 0.00070 0.00554 -0.00894
Ba7 -0.00022 0.00674 0.00994
Ba8 0.00017 0.00133 -0.00501
Ba9 0.00019 -0.00245 -0.00296
Ba10 -0.00005 0.00033 -0.00366
Ba11 -0.00079 -0.00076 0.00269
Ba12 -0.00051 0.00069 -0.00341

Ba5 moved by 0.01500 0.00000 0.00000
Be1 0.00011 0.00058 -0.00009
Be2 -0.00125 0.00006 -0.00046
Mg1 -0.00050 -0.00133 -0.00055
Mg2 0.00102 -0.00078 -0.00024
Mg3 -0.00008 0.00031 -0.00127
Mg4 -0.00064 0.00026 -0.00082
Mg5 0.00075 0.00021 -0.00007
Mg6 -0.00032 0.00061 -0.00027
Mg7 -0.00197 0.00007 0.00261
Cl1 0.00051 -0.00097 0.00093
Cl2 -0.00016 -0.00198 -0.00018
Cl3 0.00528 -0.00360 -0.00229
Cl4 0.00537 -0.00465 -0.00268
Cl5 0.00621 0.00337 -0.00437
Cl6 -0.00026 -0.00088 0.00006
Cl7 0.00048 -0.00105 -0.00103
Cl8 0.00062 0.00202 0.00105
Cl9 0.00830 -0.00437 0.00814
Cl10 0.00040 0.00084 -0.00043
Cl11 0.00463 0.00391 0.00227
Cl12 -0.00018 0.00043 -0.00022
Cl13 -0.00028 -0.00071 0.00056
Cl14 0.00569 0.00341 -0.00458
Cl15 -0.00063 0.00126 0.00001
Cl16 0.00005 0.00063 -0.00020
Cl17 -0.00049 -0.00078 0.00028
Cl18 0.00005 -0.00012 -0.00035
Cl19 -0.00020 -0.00054 -0.00030
Cl20 0.00446 -0.00123 0.00299
Cl21 -0.00031 -0.00002 0.00072
Cl22 0.00460 0.00309 0.00186
Cl23 0.00020 -0.00103 -0.00066
Cl24 0.00039 -0.00038 -0.00014
As1 0.00055 -0.00059 0.00020
As2 0.00086 0.00044 -0.00010
As3 0.00023 0.00000 0.00034
As4 -0.00047 -0.00006 0.00110
As5 0.00010 0.00042 -0.00130
As6 0.00162 -0.00062 -0.00095
Ba1 -0.00394 0.00100 0.00069
Ba2 -0.00555 0.00018 -0.00067
Ba3 -0.00221 -0.00033 0.00185
Ba4 0.00115 0.00037 -0.00009
Ba5 -0.05885 0.00231 -0.00118
Ba6 0.00747 0.00008 -0.00014
Ba7 -0.00302 -0.00031 0.00055
Ba8 0.00086 0.00072 -0.00036
Ba9 0.00769 -0.00120 0.00088
Ba10 0.00728 0.00030 -0.00006
Ba11 0.00567 -0.00070 -0.00040
Ba12 -0.00131 0.00136 -0.00064

Ba5 moved by -0.01500 0.00000 0.00000
Be1 0.00012 0.00065 -0.00004
Be2 -0.00132 0.00008 -0.00045
Mg1 -0.00045 -0.00134 -0.00069
Mg2 0.00086 -0.00066 -0.00052
Mg3 0.00019 0.00037 -0.00083
Mg4 -0.00068 0.00025 -0.00084
Mg5 0.00086 0.00022 -0.00010
Mg6 -0.00027 0.00062 -0.00052
Mg7 -0.00225 -0.00001 0.00231
Cl1 0.00077 -0.00105 0.00183
Cl2 -0.00012 -0.00262 -0.00130
Cl3 -0.00532 0.00422 0.00179
Cl4 -0.00483 0.00371 0.00219
Cl5 -0.00567 -0.00209 0.00636
Cl6 -0.00012 0.00030 -0.00028
Cl7 0.00079 -0.00070 -0.00028
Cl8 0.00043 0.00174 -0.00007
Cl9 -0.00801 0.00463 -0.00716
Cl10 0.00024 0.00083 -0.00043
Cl11 -0.00534 -0.00428 -0.00264
Cl12 -0.00017 -0.00089 0.00005
Cl13 -0.00016 0.00070 0.00014
Cl14 -0.00595 -0.00224 0.00454
Cl15 -0.00029 0.00109 0.00039
Cl16 0.00002 -0.00059 0.00024
Cl17 0.00078 -0.00089 0.00071
Cl18 0.00018 -0.00037 -0.00030
Cl19 -0.00001 -0.00043 -0.00047
Cl20 -0.00520 0.00259 -0.00387
Cl21 -0.00009 -0.00045 -0.00088
Cl22 -0.00468 -0.00258 -0.00064
Cl23 0.00024 -0.00064 0.00088
Cl24 -0.00144 -0.00027 0.00053
As1 0.00064 -0.00063 0.00020
As2 0.00091 0.00045 -0.00007
As3 0.00025 -0.00008 0.00037
As4 -0.00046 -0.00014 0.00103
As5 0.00002 0.00043 -0.00124
As6 0.00175 -0.00066 -0.00090
Ba1 0.00373 0.00099 0.00066
Ba2 0.00274 0.00041 -0.00069
Ba3 0.00424 -0.00019 0.00168
Ba4 0.00044 0.00040 -0.00013
Ba5 0.05896 -0.00219 0.00033
Ba6 -0.00754 0.00031 0.00016
Ba7 0.00378 -0.00017 0.00023
Ba8 -0.00009 0.00083 -0.00032
Ba9 -0.00748 -0.00096 0.00023
Ba10 -0.00742 0.00049 0.00007
Ba11 -0.00726 -0.00069 -0.00078
Ba12 -0.00034 0.00149 -0.00046

Ba5 moved by 0.00011 0.01500 -0.00001
Be1 0.00026 0.00091 -0.00006
Be2 -0.00143 0.00021 -0.00047
Mg1 -0.00053 -0.00137 -0.00116
Mg2 0.00115 -0.00097 0.00033
Mg3 0.00021 0.00084 -0.00013
Mg4 -0.00079 0.00055 -0.00082
Mg5 0.00077 -0.00031 -0.00079
Mg6 -0.00031 0.00021 -0.00010
Mg7 -0.00187 -0.00032 0.00238
Cl1 0.00041 -0.00124 0.00007
Cl2 -0.00058 -0.00091 -0.00057
Cl3 -0.00535 0.00868 0.00168
Cl4 -0.00513 0.00900 0.00244
Cl5 0.00319 0.00681 -0.00180
Cl6 0.00037 -0.00233 0.00075
Cl7 0.00088 -0.00015 -0.00061
Cl8 0.00055 0.00127 -0.00114
Cl9 -0.00469 0.00729 -0.00400
Cl10 0.00036 0.00027 -0.00040
Cl11 0.00516 0.00926 0.00268
Cl12 -0.00078 -0.00240 0.00074
Cl13 0.00021 -0.00200 0.00117
Cl14 0.00305 0.00698 -0.00250
Cl15 -0.00033 0.00089 0.00089
Cl16 -0.00063 -0.00224 0.00078
Cl17 0.00012 -0.00092 0.00163
Cl18 0.00025 -0.00484 0.00046
Cl19 -0.00009 -0.00505 0.00031
Cl20 -0.00244 0.00622 -0.00190
Cl21 0.00005 -0.00096 -0.00196
Cl22 0.00418 0.00718 0.00140
Cl23 0.00004 -0.00147 -0.00171
Cl24 -0.00035 0.00113 -0.00013
As1 0.00053 -0.00108 0.00010
As2 0.00079 0.00092 -0.00027
As3 0.00011 0.00032 0.00067
As4 -0.00042 -0.00066 0.00127
As5 0.00011 0.00037 -0.00126
As6 0.00178 -0.00075 -0.00101
Ba1 -0.00002 0.00999 0.00323
Ba2 -0.00143 0.00979 0.00279
Ba3 0.00093 0.00059 -0.00181
Ba4 0.00077 0.00199 -0.00062
Ba5 0.00191 -0.06269 0.00402
Ba6 0.00003 0.00802 -0.00539
Ba7 0.00022 0.00086 -0.00400
Ba8 0.00039 0.00286 -0.00037
Ba9 -0.00001 0.00633 -0.00438
Ba10 0.00007 -0.00841 0.00543
Ba11 -0.00082 -0.00944 0.00352
Ba12 -0.00089 0.00077 0.00065

Ba5 moved by -0.00011 -0.01500 0.00001
Be1 -0.00003 0.00032 -0.00007
Be2 -0.00114 -0.00006 -0.00045
Mg1 -0.00042 -0.00129 -0.00008
Mg2 0.00073 -0.00047 -0.00109
Mg3 -0.00009 -0.00016 -0.00196
Mg4 -0.00053 -0.00004 -0.00084
Mg5 0.00084 0.00074 0.00061
Mg6 -0.00028 0.00101 -0.00070
Mg7 -0.00235 0.00038 0.00254
Cl1 0.00087 -0.00078 0.00269
Cl2 0.00031 -0.00369 -0.00091
Cl3 0.00513 -0.00789 -0.00206
Cl4 0.00591 -0.01019 -0.00309
Cl5 -0.00277 -0.00568 0.00401
Cl6 -0.00076 0.00174 -0.00098
Cl7 0.00039 -0.00160 -0.00070
Cl8 0.00051 0.00249 0.00211
Cl9 0.00482 -0.00682 0.00470
Cl10 0.00028 0.00141 -0.00046
Cl11 -0.00612 -0.00990 -0.00319
Cl12 0.00043 0.00195 -0.00090
Cl13 -0.00064 0.00200 -0.00046
Cl14 -0.00318 -0.00567 0.00225
Cl15 -0.00059 0.00146 -0.00049
Cl16 0.00070 0.00227 -0.00075
Cl17 0.00017 -0.00075 -0.00063
Cl18 -0.00001 0.00435 -0.00111
Cl19 -0.00013 0.00407 -0.00107
Cl20 0.00181 -0.00497 0.00120
Cl21 -0.00045 0.00049 0.00180
Cl22 -0.00413 -0.00652 -0.00008
Cl23 0.00041 -0.00021 0.00194
Cl24 -0.00071 -0.00177 0.00052
As1 0.00065 -0.00014 0.00031
As2 0.00098 -0.00002 0.00011
As3 0.00037 -0.00040 0.00004
As4 -0.00050 0.00045 0.00086
As5 0.00001 0.00048 -0.00128
As6 0.00160 -0.00054 -0.00084
Ba1 -0.00019 -0.00802 -0.00192
Ba2 -0.00138 -0.00916 -0.00409
Ba3 0.00110 -0.00112 0.00535
Ba4 0.00081 -0.00122 0.00041
Ba5 -0.00170 0.06289 -0.00474
Ba6 -0.00010 -0.00758 0.00545
Ba7 0.00053 -0.00131 0.00478
Ba8 0.00038 -0.00131 -0.00031
Ba9 0.00022 -0.00855 0.00547
Ba10 -0.00022 0.00927 -0.00537
Ba11 -0.00077 0.00799 -0.00474
Ba12 -0.00075 0.00208 -0.00176

Ba5 moved by 0.00086 0.00013 0.01498
Be1 -0.00053 0.00090 0.00000
Be2 -0.00205 0.00004 -0.00047
Mg1 -0.00051 -0.00106 0.00217
Mg2 0.00095 -0.00051 0.00107
Mg3 0.00011 0.00040 0.00042
Mg4 -0.00058 0.00042 0.00060
Mg5 0.00084 0.00040 0.00203
Mg6 -0.00081 0.00104 0.00279
Mg7 -0.00199 0.00024 0.00539
Cl1 0.00068 -0.00169 -0.00037
Cl2 -0.00029 -0.00321 -0.00372
Cl3 -0.00301 0.00256 0.00675
Cl4 -0.00202 0.00139 0.00672
Cl5 -0.00546 -0.00212 0.01191
Cl6 0.00043 0.00086 -0.00001
Cl7 0.00036 -0.00157 -0.00419
Cl8 0.00032 0.00119 -0.00112
Cl9 0.00971 -0.00485 0.01374
Cl10 0.00047 0.00069 -0.00215
Cl11 0.00242 0.00209 0.00703
Cl12 -0.00076 0.00119 -0.00028
Cl13 0.00038 0.00143 0.00009
Cl14 -0.00632 -0.00241 0.00966
Cl15 -0.00061 0.00164 -0.00243
Cl16 -0.00060 0.00119 0.00012
Cl17 0.00017 -0.00009 -0.00226
Cl18 0.00019 -0.00088 0.00251
Cl19 -0.00019 -0.00107 0.00244
Cl20 0.00502 -0.00163 0.00900
Cl21 -0.00065 -0.00118 -0.00156
Cl22 0.00290 0.00201 0.00713
Cl23 0.00063 -0.00181 -0.00142
Cl24 -0.00003 -0.00082 -0.00403
As1 0.00059 -0.00066 -0.00150
As2 0.00055 0.00025 -0.00259
As3 0.00053 0.00035 -0.00254
As4 -0.00003 0.00017 -0.00032
As5 0.00005 0.00014 -0.00346
As6 0.00216 -0.00067 -0.00274
Ba1 -0.00025 0.00400 -0.00058
Ba2 -0.00166 0.00415 -0.00165
Ba3 0.00109 -0.00354 0.00952
Ba4 0.00091 -0.00020 0.00203
Ba5 -0.00405 0.00397 -0.06831
Ba6 0.00057 -0.00424 -0.01057
Ba7 0.00046 -0.00466 0.00777
Ba8 0.00041 0.00052 0.00287
Ba9 0.00034 -0.00664 -0.01007
Ba10 0.00029 0.00612 0.00592
Ba11 -0.00049 0.00390 0.00532
Ba12 -0.00063 0.00226 0.00336

Ba5 moved by -0.00086 -0.00013 -0.01498
Be1 0.00076 0.00032 -0.00013
Be2 -0.00053 0.00010 -0.00044
Mg1 -0.00044 -0.00160 -0.00341
Mg2 0.00093 -0.00093 -0.00184
Mg3 0.00000 0.00029 -0.00252
Mg4 -0.00074 0.00009 -0.00226
Mg5 0.00077 0.00003 -0.00221
Mg6 0.00021 0.00019 -0.00356
Mg7 -0.00223 -0.00019 -0.00047
Cl1 0.00060 -0.00033 0.00314
Cl2 0.00001 -0.00138 0.00224
Cl3 0.00307 -0.00212 -0.00738
Cl4 0.00243 -0.00211 -0.00709
Cl5 0.00621 0.00352 -0.01009
Cl6 -0.00081 -0.00144 -0.00020
Cl7 0.00092 -0.00018 0.00288
Cl8 0.00074 0.00257 0.00211
Cl9 -0.00911 0.00493 -0.01257
Cl10 0.00018 0.00099 0.00128
Cl11 -0.00304 -0.00230 -0.00729
Cl12 0.00041 -0.00165 0.00010
Cl13 -0.00082 -0.00144 0.00060
Cl14 0.00587 0.00347 -0.00956
Cl15 -0.00030 0.00071 0.00283
Cl16 0.00067 -0.00115 -0.00007
Cl17 0.00012 -0.00158 0.00325
Cl18 0.00005 0.00039 -0.00316
Cl19 -0.00002 0.00009 -0.00320
Cl20 -0.00603 0.00317 -0.01023
Cl21 0.00026 0.00071 0.00138
Cl22 -0.00307 -0.00161 -0.00600
Cl23 -0.00019 0.00014 0.00163
Cl24 -0.00102 0.00017 0.00438
As1 0.00059 -0.00056 0.00190
As2 0.00123 0.00065 0.00242
As3 -0.00005 -0.00042 0.00325
As4 -0.00089 -0.00037 0.00245
As5 0.00007 0.00070 0.00092
As6 0.00121 -0.00061 0.00089
Ba1 0.00004 -0.00199 0.00195
Ba2 -0.00115 -0.00357 0.00027
Ba3 0.00094 0.00305 -0.00601
Ba4 0.00068 0.00097 -0.00226
Ba5 0.00411 -0.00393 0.06763
Ba6 -0.00064 0.00469 0.01054
Ba7 0.00030 0.00415 -0.00697
Ba8 0.00036 0.00104 -0.00354
Ba9 -0.00013 0.00443 0.01126
Ba10 -0.00044 -0.00535 -0.00585
Ba11 -0.00109 -0.00528 -0.00655
Ba12 -0.00101 0.00057 -0.00446

Ba6 moved by 0.01500 0.00000 0.00000
Be1 0.00008 0.00061 0.00004
Be2 -0.00134 0.00010 -0.00043
Mg1 -0.00048 -0.00133 -0.00064
Mg2 0.00086 -0.00068 -0.00057
Mg3 0.00018 0.00035 -0.00076
Mg4 -0.00064 0.00016 -0.00086
Mg5 0.00091 0.00020 -0.00018
Mg6 -0.00028 0.00062 -0.00047
Mg7 -0.00213 0.00003 0.00242
Cl1 0.00081 -0.00149 0.00175
Cl2 -0.00004 -0.00230 -0.00070
Cl3 -0.00007 0.00012 -0.00037
Cl4 0.00763 -0.00373 0.00682
Cl5 0.00020 0.00124 0.00098
Cl6 0.00751 -0.00424 0.00688
Cl7 0.00071 -0.00088 -0.00069
Cl8 0.00047 0.00245 0.00015
Cl9 0.00658 -0.00583 -0.00232
Cl10 0.00021 0.00087 -0.00045
Cl11 0.00849 0.00422 -0.00894
Cl12 -0.00024 -0.00010 0.00063
Cl13 -0.00028 -0.00010 -0.00025
Cl14 0.00492 0.00412 0.00108
Cl15 -0.00038 0.00118 0.00026
Cl16 0.00770 0.00361 -0.00612
Cl17 0.00113 -0.00079 0.00080
Cl18 0.00482 -0.00419 -0.00229
Cl19 0.00380 0.00197 0.00075
Cl20 -0.00029 -0.00004 -0.00012
Cl21 -0.00020 -0.00060 -0.00089
Cl22 -0.00032 0.00032 0.00066
Cl23 0.00013 -0.00052 0.00093
Cl24 -0.00134 -0.00022 0.00047
As1 0.00057 -0.00063 0.00025
As2 0.00091 0.00048 -0.00005
As3 0.00030 -0.00009 0.00035
As4 -0.00077 -0.00007 0.00093
As5 0.00002 0.00046 -0.00124
As6 0.00173 -0.00065 -0.00090
Ba1 0.00797 0.00099 0.00058
Ba2 0.00529 0.00016 -0.00034
Ba3 0.00144 -0.00030 0.00173
Ba4 -0.00329 0.00048 -0.00061
Ba5 0.00761 0.00000 -0.00018
Ba6 -0.06474 0.00369 0.00292
Ba7 0.00672 -0.00037 0.00010
Ba8 -0.00011 0.00080 -0.00039
Ba9 -0.00375 -0.00110 0.00057
Ba10 -0.00407 0.00043 0.00000
Ba11 -0.00448 -0.00082 -0.00080
Ba12 -0.00048 0.00144 -0.00048

Ba6 moved by -0.01500 0.00000 0.00000
Be1 0.00015 0.00062 -0.00018
Be2 -0.00123 0.00005 -0.00048
Mg1 -0.00047 -0.00134 -0.00061
Mg2 0.00101 -0.00076 -0.00020
Mg3 -0.00007 0.00034 -0.00133
Mg4 -0.00068 0.00035 -0.00080
Mg5 0.00070 0.00023 0.00001
Mg6 -0.00032 0.00061 -0.00032
Mg7 -0.00209 0.00003 0.00250
Cl1 0.00047 -0.00052 0.00101
Cl2 -0.00023 -0.00230 -0.00078
Cl3 0.00022 0.00022 -0.00030
Cl4 -0.00754 0.00329 -0.00757
Cl5 0.00014 -0.00011 0.00133
Cl6 -0.00767 0.00347 -0.00673
Cl7 0.00056 -0.00086 -0.00062
Cl8 0.00058 0.00131 0.00083
Cl9 -0.00676 0.00664 0.00306
Cl10 0.00044 0.00080 -0.00041
Cl11 -0.00873 -0.00407 0.00827
Cl12 -0.00011 -0.00035 -0.00080
Cl13 -0.00016 0.00010 0.00094
Cl14 -0.00480 -0.00255 -0.00129
Cl15 -0.00053 0.00117 0.00014
Cl16 -0.00791 -0.00378 0.00655
Cl17 -0.00084 -0.00088 0.00019
Cl18 -0.00441 0.00342 0.00154
Cl19 -0.00418 -0.00319 -0.00161
Cl20 -0.00029 0.00128 -0.00050
Cl21 -0.00020 0.00013 0.00073
Cl22 0.00004 -0.00006 0.00041
Cl23 0.00031 -0.00116 -0.00071
Cl24 0.00028 -0.00043 -0.00008
As1 0.00061 -0.00058 0.00015
As2 0.00086 0.00042 -0.00011
As3 0.00018 0.00001 0.00036
As4 -0.00016 -0.00014 0.00120
As5 0.00011 0.00039 -0.00130
As6 0.00165 -0.00063 -0.00096
Ba1 -0.00818 0.00097 0.00071
Ba2 -0.00810 0.00041 -0.00101
Ba3 0.00059 -0.00022 0.00180
Ba4 0.00488 0.00030 0.00038
Ba5 -0.00740 0.00000 -0.00053
Ba6 0.06473 -0.00338 -0.00291
Ba7 -0.00597 -0.00008 0.00073
Ba8 0.00089 0.00075 -0.00029
Ba9 0.00396 -0.00111 0.00057
Ba10 0.00393 0.00038 0.00006
Ba11 0.00289 -0.00059 -0.00042
Ba12 -0.00117 0.00140 -0.00062

Ba6 moved by 0.00011 0.01500 -0.00001
Be1 0.00052 0.00025 -0.00028
Be2 -0.00130 -0.00075 -0.00055
Mg1 -0.00044 -0.00074 -0.00040
Mg2 0.00091 0.00002 -0.00078
Mg3 -0.00019 0.00059 -0.00172
Mg4 -0.00061 0.00060 -0.00080
Mg5 0.00085 0.00037 0.00105
Mg6 -0.00047 0.00098 0.00091
Mg7 -0.00231 -0.00025 0.00235
Cl1 0.00101 -0.00264 0.00218
Cl2 0.00021 -0.00256 -0.00027
Cl3 -0.00011 -0.00445 0.00023
Cl4 -0.00406 0.00637 -0.00435
Cl5 -0.00048 -0.00172 0.00191
Cl6 -0.00409 0.00590 -0.00333
Cl7 0.00051 -0.00096 -0.00029
Cl8 0.00017 0.00066 0.00166
Cl9 -0.00779 0.01230 0.00366
Cl10 0.00035 0.00104 -0.00054
Cl11 0.00502 0.00731 -0.00559
Cl12 0.00007 -0.00075 -0.00203
Cl13 -0.00042 -0.00055 -0.00142
Cl14 0.00487 0.00903 0.00110
Cl15 -0.00042 0.00075 -0.00001
Cl16 0.00431 0.00605 -0.00283
Cl17 0.00026 0.00095 -0.00136
Cl18 -0.00481 0.00849 0.00183
Cl19 0.00361 0.00643 0.00068
Cl20 0.00020 -0.00151 0.00046
Cl21 0.00011 0.00116 0.00023
Cl22 0.00014 -0.00448 0.00107
Cl23 -0.00014 0.00047 0.00045
Cl24 -0.00031 -0.00131 -0.00198
As1 0.00064 -0.00100 0.00072
As2 0.00081 -0.00005 -0.00072
As3 0.00048 0.00039 -0.00030
As4 -0.00068 0.00034 0.00186
As5 -0.00001 -0.00008 -0.00134
As6 0.00140 0.00014 -0.00095
Ba1 -0.00014 -0.00833 0.00679
Ba2 -0.00155 0.00783 -0.00594
Ba3 0.00096 0.00156 0.00181
Ba4 0.00089 0.00043 -0.00543
Ba5 0.00005 0.00777 -0.00490
Ba6 0.00304 -0.06458 0.01003
Ba7 0.00026 -0.00880 0.00524
Ba8 0.00041 -0.00025 0.00061
Ba9 0.00014 0.00801 0.00376
Ba10 -0.00017 0.00166 -0.00453
Ba11 -0.00093 0.00706 0.00301
Ba12 -0.00080 0.00087 -0.00092

Ba6 moved by -0.00011 -0.01500 0.00001
Be1 -0.00029 0.00098 0.00015
Be2 -0.00127 0.00089 -0.00036
Mg1 -0.00051 -0.00193 -0.00085
Mg2 0.00097 -0.00146 0.00002
Mg3 0.00031 0.00010 -0.00037
Mg4 -0.00071 -0.00009 -0.00086
Mg5 0.00076 0.00006 -0.00122
Mg6 -0.00012 0.00025 -0.00170
Mg7 -0.00191 0.00031 0.00258
Cl1 0.00027 0.00061 0.00057
Cl2 -0.00049 -0.00203 -0.00121
Cl3 0.00025 0.00479 -0.00089
Cl4 0.00431 -0.00700 0.00388
Cl5 0.00082 0.00286 0.00042
Cl6 0.00377 -0.00648 0.00320
Cl7 0.00076 -0.00079 -0.00102
Cl8 0.00088 0.00310 -0.00069
Cl9 0.00731 -0.01121 -0.00275
Cl10 0.00030 0.00064 -0.00032
Cl11 -0.00542 -0.00737 0.00522
Cl12 -0.00042 0.00029 0.00187
Cl13 -0.00001 0.00054 0.00212
Cl14 -0.00456 -0.00722 -0.00118
Cl15 -0.00049 0.00160 0.00041
Cl16 -0.00432 -0.00603 0.00297
Cl17 0.00003 -0.00261 0.00234
Cl18 0.00546 -0.00955 -0.00272
Cl19 -0.00418 -0.00791 -0.00166
Cl20 -0.00078 0.00276 -0.00107
Cl21 -0.00051 -0.00164 -0.00040
Cl22 -0.00041 0.00474 0.00000
Cl23 0.00058 -0.00215 -0.00023
Cl24 -0.00074 0.00067 0.00237
As1 0.00055 -0.00022 -0.00031
As2 0.00097 0.00095 0.00056
As3 0.00000 -0.00046 0.00100
As4 -0.00025 -0.00054 0.00028
As5 0.00013 0.00093 -0.00120
As6 0.00197 -0.00142 -0.00091
Ba1 -0.00008 0.01039 -0.00545
Ba2 -0.00126 -0.00722 0.00463
Ba3 0.00107 -0.00208 0.00172
Ba4 0.00070 0.00036 0.00520
Ba5 0.00017 -0.00783 0.00415
Ba6 -0.00305 0.06495 -0.01008
Ba7 0.00050 0.00828 -0.00447
Ba8 0.00037 0.00181 -0.00129
Ba9 0.00007 -0.01026 -0.00266
Ba10 0.00002 -0.00087 0.00460
Ba11 -0.00067 -0.00845 -0.00419
Ba12 -0.00085 0.00197 -0.00018

Ba6 moved by 0.00086 0.00013 0.01498
Be1 -0.00091 0.00105 0.00024
Be2 -0.00195 0.00067 -0.00032
Mg1 -0.00040 -0.00149 0.00153
Mg2 0.00080 -0.00080 0.00035
Mg3 0.00007 -0.00024 -0.00015
Mg4 -0.00059 0.00013 0.00102
Mg5 0.00061 0.00095 0.00297
Mg6 -0.00029 0.00092 0.00031
Mg7 -0.00207 0.00040 0.00475
Cl1 0.00079 -0.00002 0.00071
Cl2 -0.00068 -0.00212 -0.00286
Cl3 -0.00004 -0.00027 0.00251
Cl4 0.00865 -0.00419 0.01246
Cl5 -0.00032 0.00198 0.00100
Cl6 0.00931 -0.00537 0.01304
Cl7 0.00066 -0.00096 -0.00350
Cl8 0.00015 0.00291 0.00003
Cl9 -0.00358 0.00417 0.00730
Cl10 0.00047 0.00051 -0.00263
Cl11 -0.00929 -0.00447 0.01350
Cl12 -0.00061 -0.00119 -0.00154
Cl13 0.00012 -0.00084 -0.00120
Cl14 0.00299 0.00330 0.00659
Cl15 -0.00053 0.00108 -0.00180
Cl16 -0.00780 -0.00338 0.00989
Cl17 0.00070 -0.00269 -0.00331
Cl18 -0.00159 0.00109 0.00617
Cl19 0.00165 0.00041 0.00576
Cl20 0.00022 0.00200 -0.00066
Cl21 -0.00031 -0.00071 -0.00363
Cl22 -0.00007 -0.00029 0.00333
Cl23 0.00039 -0.00122 -0.00323
Cl24 -0.00052 -0.00111 -0.00040
As1 0.00060 -0.00017 -0.00191
As2 0.00060 0.00003 -0.00153
As3 0.00053 -0.00031 -0.00216
As4 0.00010 0.00019 -0.00121
As5 0.00003 0.00050 -0.00268
As6 0.00228 -0.00094 -0.00326
Ba1 0.00041 0.00714 0.00602
Ba2 -0.00093 -0.00476 -0.00973
Ba3 0.00127 -0.00021 0.00513
Ba4 0.00033 -0.00365 0.00880
Ba5 0.00039 -0.00536 -0.01086
Ba6 -0.00083 0.00979 -0.07463
Ba7 0.00097 0.00436 0.00497
Ba8 0.00036 0.00180 0.00419
Ba9 -0.00017 0.00143 -0.00071
Ba10 -0.00024 -0.00384 0.00857
Ba11 -0.00109 0.00266 -0.00164
Ba12 -0.00065 0.00113 0.00439

Ba6 moved by -0.00086 -0.00013 -0.01498
Be1 0.00114 0.00017 -0.00038
Be2 -0.00061 -0.00052 -0.00059
Mg1 -0.00055 -0.00118 -0.00277
Mg2 0.00107 -0.00065 -0.00112
Mg3 0.00004 0.00092 -0.00195
Mg4 -0.00073 0.00038 -0.00268
Mg5 0.00099 -0.00050 -0.00311
Mg6 -0.00030 0.00031 -0.00112
Mg7 -0.00215 -0.00034 0.00017
Cl1 0.00050 -0.00200 0.00206
Cl2 0.00041 -0.00248 0.00138
Cl3 0.00019 0.00061 -0.00317
Cl4 -0.00886 0.00392 -0.01343
Cl5 0.00065 -0.00086 0.00130
Cl6 -0.00913 0.00440 -0.01262
Cl7 0.00061 -0.00079 0.00219
Cl8 0.00090 0.00086 0.00095
Cl9 0.00354 -0.00361 -0.00674
Cl10 0.00018 0.00117 0.00177
Cl11 0.00928 0.00473 -0.01424
Cl12 0.00026 0.00074 0.00136
Cl13 -0.00055 0.00084 0.00188
Cl14 -0.00293 -0.00184 -0.00689
Cl15 -0.00039 0.00127 0.00220
Cl16 0.00748 0.00316 -0.00948
Cl17 -0.00039 0.00099 0.00424
Cl18 0.00186 -0.00162 -0.00681
Cl19 -0.00193 -0.00147 -0.00655
Cl20 -0.00080 -0.00077 0.00003
Cl21 -0.00008 0.00024 0.00347
Cl22 -0.00021 0.00055 -0.00225
Cl23 0.00005 -0.00046 0.00345
Cl24 -0.00053 0.00046 0.00081
As1 0.00059 -0.00104 0.00231
As2 0.00117 0.00086 0.00136
As3 -0.00005 0.00023 0.00287
As4 -0.00103 -0.00039 0.00334
As5 0.00009 0.00035 0.00014
As6 0.00109 -0.00033 0.00140
Ba1 -0.00063 -0.00520 -0.00466
Ba2 -0.00187 0.00535 0.00833
Ba3 0.00076 -0.00030 -0.00159
Ba4 0.00124 0.00437 -0.00895
Ba5 -0.00017 0.00532 0.01020
Ba6 0.00064 -0.00949 0.07475
Ba7 -0.00021 -0.00480 -0.00421
Ba8 0.00042 -0.00026 -0.00487
Ba9 0.00039 -0.00363 0.00187
Ba10 0.00010 0.00469 -0.00854
Ba11 -0.00050 -0.00407 0.00038
Ba12 -0.00100 0.00172 -0.00550

Ba7 moved by 0.01500 0.00000 0.00000
Be1 0.00039 0.00094 -0.00027
Be2 -0.00194 0.00008 -0.00363
Mg1 -0.00055 -0.00136 -0.00058
Mg2 0.00101 -0.00079 -0.00019
Mg3 0.00020 0.00039 -0.00130
Mg4 -0.00092 0.00055 -0.00096
Mg5 0.00235 0.00131 0.00360
Mg6 -0.00110 0.00011 -0.00077
Mg7 -0.00272 0.00021 0.00249
Cl1 0.00055 -0.00054 0.00118
Cl2 -0.00015 -0.00232 -0.00074
Cl3 0.00019 0.00094 -0.00043
Cl4 0.00011 -0.00007 0.00031
Cl5 0.00025 0.00058 0.00106
Cl6 0.00541 0.00575 0.00388
Cl7 0.00069 -0.00099 -0.00106
Cl8 0.00058 0.00126 0.00088
Cl9 0.00676 0.00360 -0.00651
Cl10 0.00040 0.00077 -0.00026
Cl11 -0.00032 -0.00025 -0.00079
Cl12 -0.00018 -0.00025 -0.00019
Cl13 -0.00021 0.00000 0.00035
Cl14 0.00756 -0.00344 0.00814
Cl15 -0.00046 0.00117 0.00016
Cl16 0.00729 -0.00831 -0.00528
Cl17 -0.00157 -0.00064 0.00095
Cl18 0.00011 -0.00045 -0.00098
Cl19 -0.00022 -0.00036 0.00019
Cl20 -0.00023 0.00061 -0.00034
Cl21 -0.00020 -0.00019 -0.00008
Cl22 -0.00003 -0.00051 0.00066
Cl23 0.00021 -0.00084 -0.00003
Cl24 0.00221 0.00115 -0.00005
As1 0.00094 -0.00050 0.00003
As2 0.00080 0.00048 0.00013
As3 0.00303 0.00055 0.00122
As4 0.00140 -0.00061 0.00146
As5 0.00001 0.00009 -0.00134
As6 0.00174 -0.00034 -0.00089
Ba1 -0.00057 0.00101 0.00079
Ba2 -0.00441 0.00055 -0.00067
Ba3 0.00102 -0.00019 0.00186
Ba4 0.00768 -0.00180 0.00013
Ba5 -0.00330 -0.00015 -0.00008
Ba6 0.00631 0.00004 0.00022
Ba7 -0.04503 0.00188 -0.00129
Ba8 0.00043 0.00077 -0.00025
Ba9 0.00053 -0.00108 0.00066
Ba10 0.00012 0.00037 0.00020
Ba11 0.00443 -0.00040 -0.00127
Ba12 -0.00061 0.00123 -0.00030

Ba7 moved by -0.01500 0.00000 0.00000
Be1 -0.00013 0.00027 0.00013
Be2 -0.00059 0.00007 0.00270
Mg1 -0.00039 -0.00130 -0.00067
Mg2 0.00085 -0.00065 -0.00058
Mg3 -0.00007 0.00031 -0.00078
Mg4 -0.00041 -0.00004 -0.00070
Mg5 -0.00076 -0.00083 -0.00360
Mg6 0.00054 0.00109 -0.00006
Mg7 -0.00147 -0.00016 0.00243
Cl1 0.00074 -0.00146 0.00158
Cl2 -0.00012 -0.00227 -0.00073
Cl3 -0.00004 -0.00060 -0.00023
Cl4 0.00024 -0.00058 -0.00067
Cl5 0.00008 0.00054 0.00125
Cl6 -0.00602 -0.00667 -0.00428
Cl7 0.00058 -0.00075 -0.00024
Cl8 0.00046 0.00251 0.00010
Cl9 -0.00652 -0.00295 0.00677
Cl10 0.00026 0.00090 -0.00059
Cl11 -0.00020 0.00017 0.00057
Cl12 -0.00017 -0.00020 0.00002
Cl13 -0.00023 -0.00001 0.00034
Cl14 -0.00788 0.00498 -0.00890
Cl15 -0.00046 0.00118 0.00025
Cl16 -0.00706 0.00803 0.00514
Cl17 0.00247 -0.00101 0.00003
Cl18 0.00012 -0.00004 0.00033
Cl19 0.00001 -0.00061 -0.00095
Cl20 -0.00035 0.00062 -0.00028
Cl21 -0.00019 -0.00028 -0.00008
Cl22 -0.00024 0.00077 0.00041
Cl23 0.00023 -0.00084 0.00025
Cl24 -0.00326 -0.00182 0.00043
As1 0.00023 -0.00072 0.00037
As2 0.00097 0.00039 -0.00032
As3 -0.00254 -0.00065 -0.00051
As4 -0.00234 0.00040 0.00068
As5 0.00010 0.00075 -0.00119
As6 0.00161 -0.00092 -0.00099
Ba1 0.00035 0.00098 0.00055
Ba2 0.00160 0.00003 -0.00068
Ba3 0.00100 -0.00032 0.00167
Ba4 -0.00609 0.00243 -0.00032
Ba5 0.00351 0.00011 -0.00063
Ba6 -0.00638 0.00038 -0.00026
Ba7 0.04527 -0.00201 0.00315
Ba8 0.00034 0.00078 -0.00044
Ba9 -0.00032 -0.00113 0.00048
Ba10 -0.00026 0.00044 -0.00015
Ba11 -0.00603 -0.00091 0.00002
Ba12 -0.00104 0.00161 -0.00081

Ba7 moved by 0.00011 0.01500 -0.00001
Be1 0.00336 -0.00066 -0.00134
Be2 -0.00163 -0.00493 -0.00374
Mg1 -0.00035 0.00029 -0.00031
Mg2 0.00128 0.00147 0.00022
Mg3 0.00011 0.00323 -0.00053
Mg4 -0.00139 0.00219 -0.00188
Mg5 0.00213 -0.00139 0.00151
Mg6 -0.00172 0.00438 0.01012
Mg7 -0.00257 -0.00071 0.00336
Cl1 0.00044 -0.00460 0.00141
Cl2 -0.00009 -0.00219 -0.00081
Cl3 -0.00026 -0.00194 0.00045
Cl4 -0.00015 0.00088 0.00016
Cl5 -0.00010 0.00026 0.00165
Cl6 0.00510 0.00928 0.00372
Cl7 0.00060 -0.00075 -0.00078
Cl8 0.00068 -0.00113 0.00052
Cl9 0.00315 0.00642 -0.00276
Cl10 0.00052 0.00043 0.00058
Cl11 0.00011 0.00117 0.00014
Cl12 -0.00022 -0.00051 -0.00020
Cl13 -0.00018 -0.00029 0.00027
Cl14 -0.00476 0.00773 -0.00490
Cl15 -0.00030 0.00074 0.00025
Cl16 -0.00705 0.01247 0.00615
Cl17 0.00017 0.00494 0.00006
Cl18 -0.00012 -0.00078 -0.00183
Cl19 0.00012 -0.00115 -0.00204
Cl20 -0.00007 0.00035 0.00016
Cl21 -0.00032 0.00014 -0.00012
Cl22 0.00017 -0.00206 0.00144
Cl23 0.00023 -0.00053 0.00017
Cl24 0.00092 0.01857 -0.00314
As1 -0.00032 -0.00259 0.00133
As2 0.00116 -0.00061 -0.00264
As3 0.00146 0.00608 0.00230
As4 -0.00156 0.00312 0.00259
As5 -0.00013 -0.00214 -0.00240
As6 0.00083 0.00214 -0.00033
Ba1 -0.00011 0.00003 0.00160
Ba2 -0.00114 0.00933 0.00140
Ba3 0.00101 0.00032 0.00166
Ba4 -0.00089 0.00487 -0.00700
Ba5 0.00001 0.00105 -0.00477
Ba6 -0.00013 -0.00830 0.00468
Ba7 0.00189 -0.07143 -0.00290
Ba8 0.00044 0.00071 -0.00086
Ba9 0.00011 0.00084 0.00032
Ba10 -0.00004 0.00006 -0.00034
Ba11 0.00034 0.00470 -0.00168
Ba12 -0.00076 0.00050 -0.00091

Ba7 moved by -0.00011 -0.01500 0.00001
Be1 -0.00314 0.00188 0.00122
Be2 -0.00093 0.00513 0.00278
Mg1 -0.00060 -0.00296 -0.00093
Mg2 0.00060 -0.00291 -0.00097
Mg3 0.00001 -0.00254 -0.00154
Mg4 0.00006 -0.00169 0.00022
Mg5 -0.00054 0.00180 -0.00173
Mg6 0.00111 -0.00311 -0.01076
Mg7 -0.00162 0.00076 0.00156
Cl1 0.00084 0.00259 0.00134
Cl2 -0.00018 -0.00240 -0.00067
Cl3 0.00041 0.00229 -0.00110
Cl4 0.00050 -0.00154 -0.00052
Cl5 0.00043 0.00087 0.00067
Cl6 -0.00592 -0.01038 -0.00423
Cl7 0.00067 -0.00099 -0.00052
Cl8 0.00038 0.00488 0.00045
Cl9 -0.00303 -0.00589 0.00322
Cl10 0.00013 0.00125 -0.00145
Cl11 -0.00063 -0.00126 -0.00037
Cl12 -0.00014 0.00005 0.00004
Cl13 -0.00026 0.00028 0.00042
Cl14 0.00458 -0.00637 0.00439
Cl15 -0.00061 0.00162 0.00015
Cl16 0.00761 -0.01309 -0.00651
Cl17 0.00010 -0.00661 0.00094
Cl18 0.00035 0.00028 0.00119
Cl19 -0.00033 0.00017 0.00128
Cl20 -0.00051 0.00089 -0.00079
Cl21 -0.00007 -0.00061 -0.00004
Cl22 -0.00045 0.00232 -0.00035
Cl23 0.00021 -0.00115 0.00005
Cl24 -0.00183 -0.01775 0.00356
As1 0.00150 0.00137 -0.00094
As2 0.00062 0.00152 0.00245
As3 -0.00098 -0.00615 -0.00151
As4 0.00063 -0.00351 -0.00031
As5 0.00026 0.00297 -0.00016
As6 0.00256 -0.00345 -0.00152
Ba1 -0.00011 0.00197 -0.00027
Ba2 -0.00168 -0.00876 -0.00278
Ba3 0.00102 -0.00084 0.00188
Ba4 0.00251 -0.00409 0.00682
Ba5 0.00020 -0.00112 0.00407
Ba6 0.00006 0.00879 -0.00466
Ba7 -0.00134 0.07073 0.00433
Ba8 0.00033 0.00085 0.00018
Ba9 0.00010 -0.00306 0.00081
Ba10 -0.00010 0.00075 0.00040
Ba11 -0.00191 -0.00614 0.00041
Ba12 -0.00089 0.00236 -0.00020

Ba7 moved by 0.00086 0.00013 0.01498
Be1 -0.00143 0.00041 0.00070
Be2 -0.00426 -0.00402 0.00823
Mg1 -0.00063 -0.00126 0.00136
Mg2 0.00058 0.00017 -0.00308
Mg3 -0.00115 -0.00169 -0.00449
Mg4 0.00040 -0.00016 0.00117
Mg5 0.00536 0.00106 0.00007
Mg6 -0.00043 0.00641 -0.00265
Mg7 -0.00434 0.00150 0.00533
Cl1 0.00076 -0.00121 0.00459
Cl2 -0.00056 -0.00291 -0.00263
Cl3 -0.00019 0.00158 -0.00023
Cl4 0.00030 -0.00056 -0.00315
Cl5 0.00044 0.00099 -0.00098
Cl6 0.00278 0.00312 0.00760
Cl7 0.00089 -0.00157 -0.00361
Cl8 0.00092 0.00199 0.00414
Cl9 -0.00563 -0.00225 0.01116
Cl10 0.00038 0.00105 -0.00223
Cl11 -0.00036 -0.00027 -0.00311
Cl12 -0.00026 -0.00021 -0.00200
Cl13 -0.00016 0.00006 -0.00153
Cl14 0.00812 -0.00347 0.01352
Cl15 -0.00050 0.00102 -0.00129
Cl16 -0.00381 0.00498 0.00878
Cl17 -0.00055 -0.00080 0.00611
Cl18 0.00048 -0.00121 -0.00157
Cl19 -0.00047 -0.00139 -0.00164
Cl20 -0.00046 0.00102 -0.00256
Cl21 -0.00031 -0.00023 -0.00257
Cl22 0.00007 0.00138 0.00080
Cl23 0.00039 -0.00080 -0.00229
Cl24 -0.00134 -0.00113 0.00657
As1 0.00181 0.00001 0.00060
As2 0.00173 -0.00176 0.00140
As3 0.00135 0.00356 0.01262
As4 -0.00069 0.00100 0.00362
As5 0.00004 0.00080 -0.00146
As6 0.00331 0.00047 -0.00266
Ba1 -0.00010 0.00196 0.00511
Ba2 -0.00122 0.00339 -0.00279
Ba3 0.00119 0.00000 0.00544
Ba4 0.00179 -0.00111 -0.00976
Ba5 0.00007 -0.00438 0.00701
Ba6 0.00001 0.00496 0.00463
Ba7 -0.00433 -0.00456 -0.06875
Ba8 0.00037 0.00023 0.00321
Ba9 0.00011 -0.00110 0.00359
Ba10 -0.00012 0.00022 0.00508
Ba11 0.00012 -0.00607 -0.01001
Ba12 -0.00049 0.00080 0.00458

Ba7 moved by -0.00086 -0.00013 -0.01498
Be1 0.00167 0.00079 -0.00082
Be2 0.00161 0.00407 -0.00890
Mg1 -0.00032 -0.00141 -0.00260
Mg2 0.00129 -0.00160 0.00230
Mg3 0.00126 0.00237 0.00238
Mg4 -0.00173 0.00067 -0.00282
Mg5 -0.00368 -0.00061 -0.00026
Mg6 -0.00016 -0.00512 0.00181
Mg7 0.00012 -0.00143 -0.00038
Cl1 0.00053 -0.00081 -0.00182
Cl2 0.00029 -0.00169 0.00115
Cl3 0.00034 -0.00124 -0.00043
Cl4 0.00005 -0.00009 0.00279
Cl5 -0.00011 0.00013 0.00329
Cl6 -0.00329 -0.00385 -0.00785
Cl7 0.00038 -0.00017 0.00231
Cl8 0.00013 0.00178 -0.00315
Cl9 0.00606 0.00302 -0.01107
Cl10 0.00028 0.00063 0.00137
Cl11 -0.00015 0.00019 0.00288
Cl12 -0.00010 -0.00025 0.00182
Cl13 -0.00027 -0.00007 0.00222
Cl14 -0.00872 0.00517 -0.01445
Cl15 -0.00042 0.00133 0.00169
Cl16 0.00401 -0.00512 -0.00876
Cl17 0.00082 -0.00086 -0.00509
Cl18 -0.00025 0.00073 0.00091
Cl19 0.00026 0.00042 0.00087
Cl20 -0.00012 0.00021 0.00193
Cl21 -0.00008 -0.00024 0.00241
Cl22 -0.00035 -0.00113 0.00026
Cl23 0.00005 -0.00087 0.00250
Cl24 0.00029 0.00041 -0.00614
As1 -0.00062 -0.00123 -0.00019
As2 0.00006 0.00264 -0.00155
As3 -0.00080 -0.00340 -0.01104
As4 -0.00026 -0.00130 -0.00134
As5 0.00008 0.00004 -0.00108
As6 0.00009 -0.00173 0.00079
Ba1 -0.00011 0.00002 -0.00376
Ba2 -0.00159 -0.00277 0.00146
Ba3 0.00084 -0.00052 -0.00191
Ba4 -0.00021 0.00191 0.00945
Ba5 0.00014 0.00438 -0.00774
Ba6 -0.00008 -0.00456 -0.00460
Ba7 0.00518 0.00368 0.06933
Ba8 0.00040 0.00132 -0.00389
Ba9 0.00010 -0.00111 -0.00244
Ba10 -0.00003 0.00059 -0.00502
Ba11 -0.00172 0.00464 0.00881
Ba12 -0.00117 0.00204 -0.00566

Ba8 moved by 0.01500 0.00000 0.00000
Be1 -0.00138 0.00077 -0.00210
Be2 -0.00183 0.00070 -0.00057
Mg1 -0.00129 -0.00155 -0.00169
Mg2 0.00159 -0.00051 -0.00032
Mg3 -0.00085 0.00045 -0.00111
Mg4 0.00158 0.00002 -0.00152
Mg5 0.00092 0.00047 -0.00013
Mg6 -0.00048 0.00042 -0.00049
Mg7 -0.00229 -0.00024 0.00192
Cl1 0.00055 -0.00106 0.00143
Cl2 -0.00027 -0.00162 -0.00095
Cl3 0.00014 0.00016 -0.00032
Cl4 0.00004 -0.00014 0.00048
Cl5 0.00026 -0.00021 0.00137
Cl6 -0.00014 -0.00030 -0.00017
Cl7 0.00069 -0.00140 -0.00022
Cl8 0.00069 0.00181 0.00014
Cl9 0.00001 0.00026 0.00036
Cl10 -0.00440 0.00068 0.00025
Cl11 -0.00027 -0.00020 -0.00076
Cl12 0.00720 -0.00402 0.00764
Cl13 0.00681 0.00357 -0.00626
Cl14 -0.00002 0.00064 -0.00023
Cl15 0.00207 0.00044 0.00068
Cl16 -0.00002 0.00006 0.00005
Cl17 0.00015 -0.00084 0.00053
Cl18 0.00005 -0.00047 -0.00098
Cl19 -0.00019 -0.00027 0.00015
Cl20 -0.00015 0.00132 -0.00045
Cl21 0.00805 -0.01002 -0.00696
Cl22 -0.00008 0.00014 0.00049
Cl23 0.00604 0.00540 0.00381
Cl24 -0.00052 -0.00029 0.00025
As1 0.00245 0.00018 0.00142
As2 0.00091 0.00033 0.00000
As3 0.00081 0.00006 0.00028
As4 0.00009 -0.00035 0.00154
As5 -0.00003 0.00076 -0.00067
As6 0.00372 -0.00111 -0.00095
Ba1 0.00683 0.00110 0.00117
Ba2 -0.00119 0.00025 -0.00059
Ba3 0.00574 -0.00107 0.00207
Ba4 0.00096 0.00018 0.00011
Ba5 0.00058 -0.00002 -0.00035
Ba6 -0.00054 0.00025 0.00001
Ba7 0.00042 -0.00018 0.00037
Ba8 -0.04091 0.00636 0.00128
Ba9 -0.00354 -0.00113 0.00040
Ba10 -0.00323 0.00006 0.00010
Ba11 -0.00080 -0.00066 -0.00059
Ba12 0.00505 0.00085 0.00005

Ba8 moved by -0.01500 0.00000 0.00000
Be1 0.00156 0.00045 0.00200
Be2 -0.00077 -0.00054 -0.00033
Mg1 0.00032 -0.00110 0.00049
Mg2 0.00031 -0.00092 -0.00044
Mg3 0.00094 0.00024 -0.00099
Mg4 -0.00286 0.00044 -0.00031
Mg5 0.00071 -0.00005 -0.00004
Mg6 -0.00013 0.00080 -0.00031
Mg7 -0.00194 0.00029 0.00299
Cl1 0.00073 -0.00096 0.00132
Cl2 -0.00001 -0.00298 -0.00053
Cl3 0.00001 0.00018 -0.00034
Cl4 0.00031 -0.00051 -0.00084
Cl5 0.00007 0.00133 0.00095
Cl6 -0.00025 -0.00029 -0.00005
Cl7 0.00060 -0.00036 -0.00109
Cl8 0.00037 0.00195 0.00083
Cl9 0.00001 0.00023 0.00022
Cl10 0.00544 0.00101 -0.00106
Cl11 -0.00025 0.00011 0.00053
Cl12 -0.00734 0.00339 -0.00745
Cl13 -0.00755 -0.00381 0.00735
Cl14 -0.00003 0.00069 -0.00012
Cl15 -0.00297 0.00194 -0.00027
Cl16 0.00010 -0.00002 -0.00001
Cl17 0.00014 -0.00083 0.00045
Cl18 0.00018 -0.00002 0.00033
Cl19 -0.00002 -0.00070 -0.00092
Cl20 -0.00043 -0.00008 -0.00018
Cl21 -0.00865 0.00996 0.00704
Cl22 -0.00020 0.00012 0.00057
Cl23 -0.00541 -0.00679 -0.00344
Cl24 -0.00053 -0.00035 0.00015
As1 -0.00130 -0.00140 -0.00104
As2 0.00087 0.00057 -0.00017
As3 -0.00032 -0.00014 0.00044
As4 -0.00100 0.00013 0.00060
As5 0.00015 0.00011 -0.00185
As6 -0.00035 -0.00014 -0.00092
Ba1 -0.00704 0.00092 0.00023
Ba2 -0.00162 0.00035 -0.00076
Ba3 -0.00372 0.00047 0.00148
Ba4 0.00063 0.00059 -0.00032
Ba5 -0.00037 -0.00002 -0.00035
Ba6 0.00047 0.00020 0.00001
Ba7 0.00034 -0.00029 0.00041
Ba8 0.04145 -0.00521 -0.00313
Ba9 0.00376 -0.00109 0.00074
Ba10 0.00308 0.00076 -0.00005
Ba11 -0.00079 -0.00075 -0.00062
Ba12 -0.00669 0.00211 -0.00118

Ba8 moved by 0.00011 0.01500 -0.00001
Be1 0.00000 -0.00483 -0.00281
Be2 0.00161 -0.00104 -0.00145
Mg1 -0.00102 0.00257 0.00953
Mg2 0.00016 -0.00013 0.00020
Mg3 -0.00058 -0.00040 -0.00024
Mg4 0.00031 -0.00157 -0.00024
Mg5 0.00048 0.00226 -0.00099
Mg6 -0.00023 0.00244 -0.00022
Mg7 -0.00200 0.00281 0.00274
Cl1 0.00071 -0.00082 0.00081
Cl2 -0.00010 -0.00672 -0.00073
Cl3 0.00031 -0.00013 0.00015
Cl4 0.00043 -0.00099 -0.00188
Cl5 0.00042 -0.00156 0.00183
Cl6 -0.00017 0.00002 -0.00004
Cl7 0.00097 -0.00448 -0.00062
Cl8 0.00060 0.00201 0.00023
Cl9 0.00005 -0.00010 0.00018
Cl10 0.00022 0.00629 -0.00054
Cl11 -0.00045 -0.00065 -0.00174
Cl12 -0.00395 0.00675 -0.00399
Cl13 0.00355 0.00684 -0.00289
Cl14 -0.00003 0.00034 -0.00029
Cl15 -0.00013 0.01987 -0.00361
Cl16 -0.00007 0.00035 -0.00001
Cl17 0.00028 -0.00123 0.00141
Cl18 0.00045 0.00099 0.00001
Cl19 -0.00048 0.00081 -0.00014
Cl20 -0.00057 -0.00160 0.00064
Cl21 -0.00929 0.01444 0.00752
Cl22 -0.00036 -0.00014 0.00098
Cl23 0.00548 0.00963 0.00410
Cl24 -0.00050 -0.00090 0.00024
As1 0.00150 0.00431 0.00040
As2 0.00100 -0.00174 -0.00080
As3 -0.00014 -0.00134 0.00183
As4 -0.00160 0.00231 0.00144
As5 0.00095 0.00007 -0.00358
As6 0.00039 0.00208 0.00151
Ba1 -0.00038 -0.00827 0.00567
Ba2 -0.00140 -0.00013 -0.00099
Ba3 -0.00077 0.00589 0.00098
Ba4 0.00067 -0.00084 -0.00065
Ba5 0.00005 0.00206 -0.00062
Ba6 -0.00001 -0.00082 0.00105
Ba7 0.00037 -0.00031 -0.00016
Ba8 0.00591 -0.07106 -0.00455
Ba9 0.00016 0.00006 -0.00411
Ba10 -0.00010 0.00972 0.00210
Ba11 -0.00075 0.00003 -0.00069
Ba12 -0.00196 0.00685 -0.00696

Ba8 moved by -0.00011 -0.01500 0.00001
Be1 0.00024 0.00600 0.00273
Be2 -0.00417 0.00118 0.00053
Mg1 0.00008 -0.00528 -0.01092
Mg2 0.00174 -0.00129 -0.00096
Mg3 0.00067 0.00109 -0.00185
Mg4 -0.00162 0.00210 -0.00137
Mg5 0.00115 -0.00183 0.00082
Mg6 -0.00037 -0.00121 -0.00058
Mg7 -0.00222 -0.00276 0.00216
Cl1 0.00057 -0.00120 0.00194
Cl2 -0.00017 0.00213 -0.00075
Cl3 -0.00016 0.00047 -0.00082
Cl4 -0.00008 0.00035 0.00151
Cl5 -0.00009 0.00268 0.00047
Cl6 -0.00022 -0.00060 -0.00018
Cl7 0.00031 0.00273 -0.00068
Cl8 0.00046 0.00175 0.00074
Cl9 -0.00003 0.00058 0.00039
Cl10 0.00043 -0.00460 -0.00034
Cl11 -0.00008 0.00057 0.00150
Cl12 0.00371 -0.00725 0.00397
Cl13 -0.00411 -0.00691 0.00374
Cl14 -0.00002 0.00099 -0.00006
Cl15 -0.00070 -0.01905 0.00402
Cl16 0.00014 -0.00031 0.00006
Cl17 0.00000 -0.00044 -0.00042
Cl18 -0.00022 -0.00147 -0.00066
Cl19 0.00027 -0.00178 -0.00063
Cl20 -0.00001 0.00284 -0.00128
Cl21 0.00833 -0.01425 -0.00724
Cl22 0.00008 0.00040 0.00009
Cl23 -0.00460 -0.01073 -0.00357
Cl24 -0.00055 0.00025 0.00015
As1 -0.00033 -0.00558 -0.00007
As2 0.00078 0.00263 0.00065
As3 0.00062 0.00126 -0.00110
As4 0.00066 -0.00250 0.00068
As5 -0.00084 0.00076 0.00106
As6 0.00296 -0.00322 -0.00345
Ba1 0.00017 0.01022 -0.00432
Ba2 -0.00141 0.00072 -0.00036
Ba3 0.00282 -0.00638 0.00260
Ba4 0.00092 0.00160 0.00043
Ba5 0.00016 -0.00210 -0.00007
Ba6 -0.00005 0.00125 -0.00103
Ba7 0.00038 -0.00017 0.00093
Ba8 -0.00505 0.07297 0.00303
Ba9 0.00006 -0.00225 0.00525
Ba10 -0.00005 -0.00888 -0.00201
Ba11 -0.00084 -0.00144 -0.00053
Ba12 0.00030 -0.00401 0.00582

Ba8 moved by 0.00086 0.00013 0.01498
Be1 -0.00204 -0.00289 0.00943
Be2 -0.00289 -0.00013 0.00019
Mg1 -0.00094 0.00351 -0.00353
Mg2 0.00253 0.00126 0.00162
Mg3 -0.00191 0.00138 0.00140
Mg4 0.00214 0.00045 -0.00132
Mg5 0.00210 -0.00036 0.00161
Mg6 -0.00055 0.00083 0.00122
Mg7 -0.00358 -0.00205 -0.00123
Cl1 0.00001 -0.00136 -0.00099
Cl2 -0.00023 -0.00202 0.00173
Cl3 -0.00009 0.00056 -0.00256
Cl4 -0.00022 -0.00125 -0.00149
Cl5 0.00050 0.00189 0.00100
Cl6 -0.00005 -0.00029 -0.00265
Cl7 0.00121 -0.00080 0.00280
Cl8 0.00095 0.00137 -0.00239
Cl9 0.00001 0.00022 -0.00167
Cl10 -0.00113 0.00110 0.00448
Cl11 0.00008 -0.00097 -0.00146
Cl12 0.00855 -0.00491 0.01408
Cl13 -0.00700 -0.00329 0.01195
Cl14 -0.00005 0.00066 -0.00209
Cl15 0.00036 -0.00021 0.00626
Cl16 -0.00015 -0.00007 -0.00252
Cl17 -0.00002 -0.00057 -0.00136
Cl18 -0.00006 -0.00046 -0.00348
Cl19 0.00006 -0.00067 -0.00331
Cl20 -0.00051 0.00196 -0.00017
Cl21 -0.00606 0.00677 0.00926
Cl22 0.00002 0.00053 -0.00169
Cl23 0.00326 0.00286 0.00781
Cl24 -0.00030 -0.00050 -0.00132
As1 0.00118 0.00099 0.00560
As2 0.00069 -0.00002 -0.00064
As3 0.00154 0.00065 0.00084
As4 0.00103 0.00064 -0.00077
As5 -0.00004 -0.00112 -0.00061
As6 0.00126 0.00142 0.00102
Ba1 0.00088 0.00576 0.00545
Ba2 -0.00148 0.00015 0.00449
Ba3 0.00072 -0.00518 -0.00666
Ba4 0.00093 -0.00068 0.00456
Ba5 0.00011 -0.00003 0.00285
Ba6 -0.00011 0.00117 0.00454
Ba7 0.00048 -0.00075 0.00392
Ba8 0.00029 -0.00317 -0.06387
Ba9 -0.00052 -0.00547 0.00799
Ba10 -0.00006 0.00339 -0.00176
Ba11 -0.00088 -0.00049 0.00326
Ba12 -0.00002 0.00019 -0.00982

Ba8 moved by -0.00086 -0.00013 -0.01498
Be1 0.00232 0.00421 -0.00984
Be2 0.00031 0.00029 -0.00111
Mg1 -0.00001 -0.00622 0.00234
Mg2 -0.00065 -0.00269 -0.00242
Mg3 0.00203 -0.00071 -0.00352
Mg4 -0.00348 0.00006 -0.00030
Mg5 -0.00048 0.00078 -0.00180
Mg6 -0.00004 0.00039 -0.00202
Mg7 -0.00063 0.00212 0.00618
Cl1 0.00127 -0.00066 0.00374
Cl2 -0.00004 -0.00257 -0.00322
Cl3 0.00023 -0.00022 0.00190
Cl4 0.00057 0.00060 0.00114
Cl5 -0.00017 -0.00076 0.00132
Cl6 -0.00034 -0.00029 0.00244
Cl7 0.00007 -0.00096 -0.00413
Cl8 0.00011 0.00239 0.00337
Cl9 0.00001 0.00026 0.00225
Cl10 0.00179 0.00056 -0.00538
Cl11 -0.00061 0.00088 0.00125
Cl12 -0.00834 0.00406 -0.01358
Cl13 0.00617 0.00301 -0.01086
Cl14 0.00000 0.00066 0.00175
Cl15 -0.00127 0.00266 -0.00591
Cl16 0.00023 0.00010 0.00257
Cl17 0.00031 -0.00110 0.00234
Cl18 0.00029 -0.00003 0.00283
Cl19 -0.00026 -0.00030 0.00255
Cl20 -0.00007 -0.00071 -0.00045
Cl21 0.00552 -0.00705 -0.00942
Cl22 -0.00029 -0.00027 0.00276
Cl23 -0.00269 -0.00437 -0.00755
Cl24 -0.00076 -0.00014 0.00171
As1 -0.00012 -0.00242 -0.00573
As2 0.00109 0.00092 0.00048
As3 -0.00106 -0.00073 -0.00014
As4 -0.00199 -0.00086 0.00291
As5 0.00016 0.00198 -0.00194
As6 0.00212 -0.00261 -0.00303
Ba1 -0.00107 -0.00372 -0.00413
Ba2 -0.00133 0.00044 -0.00585
Ba3 0.00130 0.00468 0.01018
Ba4 0.00065 0.00145 -0.00480
Ba5 0.00010 -0.00001 -0.00356
Ba6 0.00004 -0.00072 -0.00453
Ba7 0.00028 0.00028 -0.00316
Ba8 0.00046 0.00504 0.06307
Ba9 0.00073 0.00322 -0.00682
Ba10 -0.00009 -0.00260 0.00180
Ba11 -0.00071 -0.00092 -0.00449
Ba12 -0.00162 0.00262 0.00879

Ba9 moved by 0.01500 0.00000 0.00000
Be1 0.00014 0.00063 -0.00004
Be2 -0.00129 0.00007 -0.00046
Mg1 -0.00039 -0.00135 -0.00077
Mg2 0.00085 -0.00067 -0.00053
Mg3 0.00019 0.00037 -0.00085
Mg4 -0.00071 0.00021 -0.00083
Mg5 0.00081 0.00022 -0.00006
Mg6 -0.00028 0.00059 -0.00045
Mg7 -0.00224 0.00000 0.00231
Cl1 0.00072 -0.00095 0.00181
Cl2 -0.00024 -0.00252 -0.00140
Cl3 0.00460 -0.00151 0.00280
Cl4 0.00006 -0.00051 -0.00012
Cl5 0.00691 0.00637 0.00427
Cl6 -0.00018 -0.00051 -0.00085
Cl7 0.00073 -0.00077 -0.00022
Cl8 0.00038 0.00168 0.00004
Cl9 0.00000 -0.00039 0.00043
Cl10 -0.00030 0.00085 -0.00038
Cl11 -0.00031 0.00001 -0.00020
Cl12 0.00761 0.00349 -0.00674
Cl13 0.00580 -0.00245 0.00485
Cl14 -0.00005 0.00128 -0.00032
Cl15 0.00039 0.00126 0.00060
Cl16 -0.00005 0.00022 0.00085
Cl17 0.00021 -0.00082 0.00052
Cl18 0.00435 0.00291 0.00138
Cl19 0.00589 -0.00619 -0.00352
Cl20 0.00480 -0.00324 -0.00219
Cl21 -0.00018 0.00038 -0.00028
Cl22 0.00371 0.00139 -0.00123
Cl23 0.00016 -0.00143 0.00030
Cl24 -0.00076 -0.00037 0.00034
As1 0.00063 -0.00061 0.00026
As2 0.00092 0.00047 -0.00003
As3 0.00021 -0.00005 0.00040
As4 -0.00050 -0.00012 0.00102
As5 0.00001 0.00043 -0.00126
As6 0.00169 -0.00065 -0.00091
Ba1 0.00742 0.00098 0.00103
Ba2 0.00585 0.00021 -0.00063
Ba3 0.00711 -0.00048 0.00145
Ba4 0.00036 0.00038 -0.00017
Ba5 0.00769 -0.00022 -0.00054
Ba6 -0.00389 0.00029 -0.00005
Ba7 0.00080 -0.00024 0.00037
Ba8 -0.00326 0.00086 -0.00076
Ba9 -0.05777 -0.00101 0.00181
Ba10 -0.00427 0.00063 0.00019
Ba11 -0.00393 -0.00061 -0.00074
Ba12 -0.00041 0.00150 -0.00048

Ba9 moved by -0.01500 0.00000 0.00000
Be1 0.00009 0.00060 -0.00010
Be2 -0.00128 0.00008 -0.00045
Mg1 -0.00056 -0.00132 -0.00048
Mg2 0.00103 -0.00077 -0.00023
Mg3 -0.00008 0.00031 -0.00125
Mg4 -0.00061 0.00030 -0.00083
Mg5 0.00080 0.00021 -0.00011
Mg6 -0.00031 0.00064 -0.00034
Mg7 -0.00198 0.00006 0.00261
Cl1 0.00056 -0.00107 0.00095
Cl2 -0.00003 -0.00208 -0.00008
Cl3 -0.00429 0.00174 -0.00322
Cl4 0.00029 -0.00014 -0.00024
Cl5 -0.00684 -0.00561 -0.00215
Cl6 -0.00021 -0.00007 0.00063
Cl7 0.00054 -0.00097 -0.00109
Cl8 0.00067 0.00209 0.00094
Cl9 0.00003 0.00087 0.00015
Cl10 0.00094 0.00083 -0.00049
Cl11 -0.00021 -0.00009 -0.00003
Cl12 -0.00769 -0.00373 0.00619
Cl13 -0.00644 0.00259 -0.00447
Cl14 0.00000 0.00005 -0.00003
Cl15 -0.00131 0.00110 -0.00020
Cl16 0.00012 -0.00018 -0.00081
Cl17 0.00008 -0.00084 0.00047
Cl18 -0.00393 -0.00316 -0.00190
Cl19 -0.00629 0.00555 0.00291
Cl20 -0.00519 0.00421 0.00140
Cl21 -0.00022 -0.00085 0.00012
Cl22 -0.00415 -0.00123 0.00253
Cl23 0.00029 -0.00025 -0.00008
Cl24 -0.00030 -0.00028 0.00006
As1 0.00055 -0.00061 0.00015
As2 0.00085 0.00042 -0.00013
As3 0.00027 -0.00003 0.00032
As4 -0.00043 -0.00008 0.00111
As5 0.00011 0.00042 -0.00128
As6 0.00168 -0.00063 -0.00094
Ba1 -0.00763 0.00107 0.00031
Ba2 -0.00866 0.00040 -0.00067
Ba3 -0.00508 -0.00005 0.00205
Ba4 0.00122 0.00039 -0.00005
Ba5 -0.00747 0.00012 -0.00014
Ba6 0.00382 0.00015 0.00007
Ba7 -0.00005 -0.00024 0.00041
Ba8 0.00404 0.00070 0.00007
Ba9 0.05801 -0.00131 -0.00039
Ba10 0.00412 0.00019 -0.00013
Ba11 0.00234 -0.00080 -0.00048
Ba12 -0.00124 0.00134 -0.00063

Ba9 moved by 0.00011 0.01500 -0.00001
Be1 -0.00009 0.00071 -0.00005
Be2 -0.00112 0.00034 -0.00045
Mg1 -0.00046 -0.00172 -0.00025
Mg2 0.00080 -0.00104 -0.00047
Mg3 0.00024 0.00004 -0.00113
Mg4 -0.00062 -0.00026 -0.00154
Mg5 0.00069 0.00051 -0.00007
Mg6 -0.00028 0.00062 -0.00088
Mg7 -0.00200 0.00057 0.00336
Cl1 0.00052 -0.00027 0.00150
Cl2 -0.00043 -0.00322 -0.00247
Cl3 -0.00178 0.00588 -0.00171
Cl4 0.00018 -0.00498 0.00059
Cl5 0.00712 0.01068 0.00437
Cl6 -0.00031 -0.00100 -0.00189
Cl7 0.00059 -0.00147 -0.00207
Cl8 0.00086 0.00266 0.00048
Cl9 0.00062 -0.00189 0.00113
Cl10 0.00020 0.00063 0.00062
Cl11 -0.00032 -0.00464 0.00061
Cl12 0.00433 0.00644 -0.00381
Cl13 -0.00306 0.00624 -0.00183
Cl14 -0.00049 -0.00129 0.00063
Cl15 -0.00061 0.00267 -0.00012
Cl16 0.00021 -0.00072 -0.00191
Cl17 0.00016 -0.00148 0.00060
Cl18 0.00454 0.00775 0.00141
Cl19 -0.00744 0.01134 0.00368
Cl20 -0.00505 0.00834 0.00102
Cl21 -0.00077 -0.00250 0.00080
Cl22 0.00126 0.00565 0.00001
Cl23 0.00079 -0.00298 0.00095
Cl24 -0.00069 -0.00060 0.00089
As1 0.00055 -0.00011 0.00042
As2 0.00096 0.00050 0.00002
As3 0.00021 -0.00044 0.00027
As4 -0.00038 -0.00011 0.00092
As5 0.00007 0.00082 -0.00138
As6 0.00176 -0.00122 -0.00078
Ba1 -0.00034 0.00877 -0.00471
Ba2 -0.00155 -0.00846 0.00486
Ba3 0.00116 -0.00826 0.00638
Ba4 0.00080 -0.00005 0.00123
Ba5 0.00004 0.00743 -0.00592
Ba6 -0.00006 0.00936 0.00248
Ba7 0.00041 0.00171 0.00038
Ba8 0.00034 0.00192 -0.00471
Ba9 -0.00008 -0.06654 -0.00023
Ba10 -0.00005 0.00987 0.00360
Ba11 -0.00073 0.00046 -0.00399
Ba12 -0.00074 0.00338 -0.00086

Ba9 moved by -0.00011 -0.01500 0.00001
Be1 0.00031 0.00052 -0.00008
Be2 -0.00145 -0.00020 -0.00046
Mg1 -0.00049 -0.00094 -0.00099
Mg2 0.00108 -0.00040 -0.00029
Mg3 -0.00013 0.00065 -0.00097
Mg4 -0.00070 0.00077 -0.00012
Mg5 0.00092 -0.00008 -0.00010
Mg6 -0.00031 0.00061 0.00008
Mg7 -0.00222 -0.00052 0.00155
Cl1 0.00076 -0.00174 0.00126
Cl2 0.00016 -0.00137 0.00100
Cl3 0.00199 -0.00555 0.00112
Cl4 0.00018 0.00434 -0.00095
Cl5 -0.00726 -0.01008 -0.00237
Cl6 -0.00008 0.00042 0.00167
Cl7 0.00069 -0.00028 0.00076
Cl8 0.00020 0.00111 0.00050
Cl9 -0.00060 0.00237 -0.00056
Cl10 0.00044 0.00105 -0.00149
Cl11 -0.00021 0.00456 -0.00084
Cl12 -0.00457 -0.00687 0.00351
Cl13 0.00256 -0.00624 0.00243
Cl14 0.00044 0.00261 -0.00099
Cl15 -0.00031 -0.00033 0.00052
Cl16 -0.00013 0.00075 0.00194
Cl17 0.00012 -0.00019 0.00038
Cl18 -0.00395 -0.00777 -0.00182
Cl19 0.00674 -0.01171 -0.00411
Cl20 0.00483 -0.00753 -0.00191
Cl21 0.00038 0.00204 -0.00095
Cl22 -0.00159 -0.00541 0.00112
Cl23 -0.00035 0.00131 -0.00072
Cl24 -0.00037 -0.00005 -0.00049
As1 0.00063 -0.00111 -0.00002
As2 0.00081 0.00039 -0.00018
As3 0.00027 0.00036 0.00044
As4 -0.00055 -0.00010 0.00120
As5 0.00006 0.00003 -0.00116
As6 0.00162 -0.00005 -0.00107
Ba1 0.00012 -0.00679 0.00601
Ba2 -0.00127 0.00901 -0.00621
Ba3 0.00086 0.00779 -0.00285
Ba4 0.00079 0.00081 -0.00145
Ba5 0.00017 -0.00746 0.00527
Ba6 -0.00001 -0.00890 -0.00243
Ba7 0.00035 -0.00218 0.00040
Ba8 0.00044 -0.00039 0.00402
Ba9 0.00049 0.06424 0.00147
Ba10 -0.00009 -0.00910 -0.00359
Ba11 -0.00086 -0.00185 0.00277
Ba12 -0.00091 -0.00054 -0.00026

Ba9 moved by 0.00086 0.00013 0.01498
Be1 -0.00058 0.00070 0.00006
Be2 -0.00198 0.00028 -0.00046
Mg1 -0.00061 -0.00077 0.00316
Mg2 0.00097 -0.00083 0.00181
Mg3 0.00023 0.00059 0.00153
Mg4 -0.00066 0.00056 0.00127
Mg5 0.00089 0.00020 0.00126
Mg6 -0.00042 0.00090 0.00181
Mg7 -0.00201 0.00000 0.00426
Cl1 0.00042 -0.00111 -0.00184
Cl2 0.00014 -0.00362 -0.00187
Cl3 0.00501 -0.00187 0.00886
Cl4 0.00017 -0.00101 0.00258
Cl5 0.00442 0.00439 0.00896
Cl6 0.00024 -0.00122 -0.00174
Cl7 0.00034 -0.00169 -0.00241
Cl8 0.00047 0.00129 -0.00312
Cl9 0.00064 0.00151 0.00025
Cl10 0.00051 0.00142 -0.00315
Cl11 -0.00029 -0.00072 0.00263
Cl12 -0.00776 -0.00353 0.01097
Cl13 0.00649 -0.00295 0.01069
Cl14 -0.00064 0.00211 -0.00031
Cl15 -0.00015 0.00071 -0.00407
Cl16 -0.00050 -0.00107 -0.00154
Cl17 0.00016 -0.00076 -0.00111
Cl18 0.00247 0.00113 0.00625
Cl19 -0.00304 0.00227 0.00673
Cl20 -0.00312 0.00285 0.00633
Cl21 -0.00088 0.00113 0.00000
Cl22 -0.00374 -0.00109 0.00777
Cl23 0.00088 0.00019 0.00029
Cl24 -0.00001 0.00010 -0.00231
As1 0.00059 -0.00060 -0.00244
As2 0.00046 0.00039 -0.00239
As3 0.00042 0.00020 -0.00145
As4 -0.00009 -0.00006 -0.00064
As5 0.00025 0.00015 -0.00372
As6 0.00211 -0.00042 -0.00245
Ba1 0.00010 -0.00352 -0.00985
Ba2 -0.00105 0.00606 0.00524
Ba3 0.00144 0.00434 0.00732
Ba4 0.00085 0.00072 0.00341
Ba5 0.00087 -0.00489 -0.01109
Ba6 -0.00026 0.00350 -0.00131
Ba7 0.00049 -0.00046 0.00339
Ba8 0.00001 -0.00386 0.00704
Ba9 -0.00210 -0.00259 -0.06239
Ba10 -0.00034 0.00411 -0.00096
Ba11 -0.00113 -0.00430 0.00693
Ba12 -0.00067 0.00116 0.00180

Ba9 moved by -0.00086 -0.00013 -0.01498
Be1 0.00081 0.00053 -0.00019
Be2 -0.00059 -0.00013 -0.00045
Mg1 -0.00033 -0.00190 -0.00443
Mg2 0.00091 -0.00061 -0.00257
Mg3 -0.00012 0.00010 -0.00363
Mg4 -0.00066 -0.00005 -0.00293
Mg5 0.00072 0.00023 -0.00143
Mg6 -0.00017 0.00033 -0.00261
Mg7 -0.00221 0.00005 0.00066
Cl1 0.00086 -0.00091 0.00460
Cl2 -0.00041 -0.00097 0.00038
Cl3 -0.00446 0.00194 -0.00896
Cl4 0.00018 0.00037 -0.00294
Cl5 -0.00422 -0.00342 -0.00668
Cl6 -0.00062 0.00063 0.00153
Cl7 0.00094 -0.00005 0.00109
Cl8 0.00058 0.00246 0.00409
Cl9 -0.00061 -0.00102 0.00034
Cl10 0.00014 0.00025 0.00228
Cl11 -0.00023 0.00064 -0.00285
Cl12 0.00785 0.00338 -0.01159
Cl13 -0.00742 0.00328 -0.01060
Cl14 0.00059 -0.00078 -0.00003
Cl15 -0.00077 0.00164 0.00452
Cl16 0.00058 0.00110 0.00159
Cl17 0.00013 -0.00090 0.00209
Cl18 -0.00215 -0.00152 -0.00686
Cl19 0.00277 -0.00317 -0.00749
Cl20 0.00262 -0.00170 -0.00699
Cl21 0.00048 -0.00161 -0.00017
Cl22 0.00316 0.00115 -0.00628
Cl23 -0.00044 -0.00188 -0.00008
Cl24 -0.00104 -0.00075 0.00270
As1 0.00060 -0.00063 0.00285
As2 0.00131 0.00051 0.00222
As3 0.00005 -0.00028 0.00216
As4 -0.00084 -0.00014 0.00276
As5 -0.00013 0.00069 0.00119
As6 0.00127 -0.00086 0.00060
Ba1 -0.00032 0.00551 0.01123
Ba2 -0.00175 -0.00541 -0.00660
Ba3 0.00059 -0.00488 -0.00377
Ba4 0.00073 0.00006 -0.00364
Ba5 -0.00065 0.00485 0.01032
Ba6 0.00019 -0.00307 0.00129
Ba7 0.00027 -0.00001 -0.00262
Ba8 0.00077 0.00545 -0.00774
Ba9 0.00228 0.00026 0.06359
Ba10 0.00020 -0.00329 0.00105
Ba11 -0.00047 0.00286 -0.00813
Ba12 -0.00098 0.00168 -0.00289

Ba10 moved by 0.01500 0.00000 0.00000
Be1 0.00020 0.00069 -0.00008
Be2 -0.00142 -0.00001 -0.00058
Mg1 -0.00101 -0.00097 -0.00086
Mg2 0.00096 -0.00076 -0.00030
Mg3 0.00004 0.00030 -0.00105
Mg4 -0.00070 0.00029 -0.00082
Mg5 0.00092 0.00046 0.00031
Mg6 -0.00041 0.00071 -0.00053
Mg7 -0.00450 -0.00080 -0.00042
Cl1 0.00065 -0.00102 0.00144
Cl2 0.00653 -0.00584 0.00689
Cl3 0.00004 0.00005 -0.00083
Cl4 0.00598 0.00172 -0.00473
Cl5 0.00629 -0.00467 -0.00081
Cl6 -0.00010 -0.00029 -0.00006
Cl7 0.00611 0.00160 -0.00398
Cl8 0.00051 0.00190 0.00044
Cl9 -0.00002 0.00049 0.00098
Cl10 -0.00038 0.00092 -0.00027
Cl11 0.00484 -0.00169 0.00365
Cl12 -0.00029 -0.00036 0.00009
Cl13 -0.00026 0.00016 0.00020
Cl14 -0.00006 0.00039 -0.00081
Cl15 0.00037 0.00085 0.00035
Cl16 0.00014 0.00007 -0.00001
Cl17 0.00012 -0.00085 0.00056
Cl18 0.00014 0.00034 -0.00043
Cl19 -0.00012 -0.00099 -0.00026
Cl20 0.00721 0.00790 0.00305
Cl21 0.00537 0.00570 0.00165
Cl22 -0.00018 0.00024 0.00114
Cl23 0.00501 -0.00528 -0.00129
Cl24 -0.00055 -0.00034 0.00020
As1 0.00052 -0.00058 0.00022
As2 0.00135 0.00037 -0.00015
As3 -0.00020 0.00016 0.00073
As4 -0.00036 -0.00014 0.00104
As5 -0.00015 0.00031 -0.00128
As6 0.00229 -0.00058 -0.00081
Ba1 0.00647 0.00080 0.00080
Ba2 -0.00097 0.00025 -0.00070
Ba3 0.00770 -0.00089 0.00085
Ba4 0.00077 0.00033 -0.00013
Ba5 0.00746 0.00008 -0.00038
Ba6 -0.00404 0.00016 0.00007
Ba7 0.00057 -0.00021 0.00034
Ba8 -0.00277 0.00078 -0.00014
Ba9 -0.00409 -0.00105 0.00054
Ba10 -0.06151 -0.00316 -0.00437
Ba11 -0.00120 -0.00066 -0.00065
Ba12 0.00675 0.00318 0.00119

Ba10 moved by -0.01500 0.00000 0.00000
Be1 0.00002 0.00054 -0.00006
Be2 -0.00115 0.00016 -0.00033
Mg1 0.00006 -0.00169 -0.00038
Mg2 0.00092 -0.00068 -0.00046
Mg3 0.00007 0.00039 -0.00105
Mg4 -0.00062 0.00022 -0.00084
Mg5 0.00069 -0.00003 -0.00048
Mg6 -0.00018 0.00052 -0.00026
Mg7 0.00028 0.00085 0.00533
Cl1 0.00063 -0.00100 0.00132
Cl2 -0.00710 0.00143 -0.00881
Cl3 0.00011 0.00029 0.00016
Cl4 -0.00585 -0.00254 0.00469
Cl5 -0.00618 0.00612 0.00329
Cl6 -0.00029 -0.00029 -0.00016
Cl7 -0.00468 -0.00327 0.00241
Cl8 0.00054 0.00186 0.00054
Cl9 0.00005 -0.00001 -0.00040
Cl10 0.00103 0.00075 -0.00060
Cl11 -0.00516 0.00147 -0.00361
Cl12 -0.00007 -0.00010 -0.00026
Cl13 -0.00017 -0.00017 0.00049
Cl14 0.00001 0.00094 0.00046
Cl15 -0.00128 0.00151 0.00004
Cl16 -0.00006 -0.00003 0.00005
Cl17 0.00017 -0.00082 0.00042
Cl18 0.00009 -0.00084 -0.00022
Cl19 -0.00009 0.00001 -0.00050
Cl20 -0.00754 -0.00626 -0.00349
Cl21 -0.00590 -0.00647 -0.00191
Cl22 -0.00010 0.00002 -0.00007
Cl23 -0.00438 0.00333 0.00139
Cl24 -0.00051 -0.00031 0.00019
As1 0.00067 -0.00063 0.00019
As2 0.00043 0.00052 -0.00002
As3 0.00068 -0.00024 -0.00002
As4 -0.00057 -0.00007 0.00108
As5 0.00027 0.00054 -0.00126
As6 0.00109 -0.00070 -0.00104
Ba1 -0.00667 0.00117 0.00055
Ba2 -0.00184 0.00035 -0.00065
Ba3 -0.00567 0.00043 0.00266
Ba4 0.00081 0.00044 -0.00009
Ba5 -0.00724 -0.00010 -0.00027
Ba6 0.00397 0.00029 -0.00005
Ba7 0.00019 -0.00026 0.00044
Ba8 0.00354 0.00077 -0.00054
Ba9 0.00430 -0.00116 0.00060
Ba10 0.06145 0.00387 0.00445
Ba11 -0.00039 -0.00075 -0.00057
Ba12 -0.00840 -0.00038 -0.00236

Ba10 moved by 0.00011 0.01500 -0.00001
Be1 0.00019 0.00143 0.00007
Be2 -0.00213 0.00001 -0.00026
Mg1 -0.00036 -0.00088 -0.00329
Mg2 0.00124 -0.00037 -0.00035
Mg3 -0.00018 0.00089 -0.00099
Mg4 -0.00079 0.00114 0.00027
Mg5 0.00100 -0.00065 -0.00007
Mg6 -0.00014 0.00012 -0.00038
Mg7 -0.00250 -0.00177 0.00008
Cl1 0.00056 -0.00130 0.00132
Cl2 -0.00365 0.00492 -0.00394
Cl3 -0.00016 -0.00027 -0.00196
Cl4 0.00324 0.00598 -0.00299
Cl5 -0.00659 0.01081 0.00383
Cl6 0.00004 -0.00056 0.00027
Cl7 0.00315 0.00329 -0.00143
Cl8 0.00053 0.00156 0.00028
Cl9 -0.00037 0.00150 0.00056
Cl10 0.00043 -0.00115 -0.00186
Cl11 -0.00291 0.00584 -0.00237
Cl12 -0.00029 -0.00463 0.00052
Cl13 -0.00037 -0.00453 0.00097
Cl14 0.00028 0.00178 0.00006
Cl15 -0.00060 -0.00180 0.00305
Cl16 -0.00020 -0.00028 0.00038
Cl17 0.00006 -0.00051 0.00032
Cl18 -0.00048 -0.00243 0.00038
Cl19 0.00060 -0.00283 0.00031
Cl20 0.00839 0.01242 0.00359
Cl21 0.00722 0.01263 0.00223
Cl22 0.00007 -0.00035 -0.00115
Cl23 -0.00441 0.00736 0.00135
Cl24 -0.00054 -0.00001 0.00008
As1 0.00063 -0.00177 0.00006
As2 0.00080 0.00070 0.00056
As3 0.00008 0.00093 0.00013
As4 -0.00014 -0.00056 0.00086
As5 -0.00008 -0.00015 -0.00055
As6 0.00208 -0.00023 -0.00245
Ba1 0.00031 0.00848 -0.00423
Ba2 -0.00143 0.00219 -0.00054
Ba3 0.00101 0.00604 -0.00405
Ba4 0.00086 0.00080 -0.00004
Ba5 0.00006 -0.00888 0.00547
Ba6 -0.00004 0.00149 -0.00428
Ba7 0.00035 -0.00058 0.00020
Ba8 0.00001 0.01007 0.00259
Ba9 0.00029 0.00839 0.00420
Ba10 -0.00398 -0.06691 -0.00370
Ba11 -0.00085 -0.00163 0.00013
Ba12 -0.00031 -0.00574 0.00675

Ba10 moved by -0.00011 -0.01500 0.00001
Be1 0.00004 -0.00020 -0.00021
Be2 -0.00044 0.00013 -0.00065
Mg1 -0.00059 -0.00180 0.00202
Mg2 0.00064 -0.00108 -0.00042
Mg3 0.00029 -0.00021 -0.00111
Mg4 -0.00053 -0.00064 -0.00193
Mg5 0.00060 0.00109 -0.00011
Mg6 -0.00045 0.00110 -0.00041
Mg7 -0.00171 0.00184 0.00489
Cl1 0.00072 -0.00072 0.00145
Cl2 0.00332 -0.00953 0.00240
Cl3 0.00031 0.00061 0.00129
Cl4 -0.00297 -0.00666 0.00273
Cl5 0.00647 -0.00913 -0.00122
Cl6 -0.00043 -0.00003 -0.00048
Cl7 -0.00186 -0.00507 0.00008
Cl8 0.00053 0.00220 0.00070
Cl9 0.00039 -0.00102 0.00002
Cl10 0.00022 0.00283 0.00101
Cl11 0.00246 -0.00595 0.00222
Cl12 -0.00007 0.00418 -0.00069
Cl13 -0.00006 0.00452 -0.00028
Cl14 -0.00033 -0.00045 -0.00040
Cl15 -0.00033 0.00414 -0.00260
Cl16 0.00028 0.00031 -0.00034
Cl17 0.00023 -0.00116 0.00067
Cl18 0.00071 0.00193 -0.00104
Cl19 -0.00081 0.00185 -0.00109
Cl20 -0.00842 -0.01058 -0.00389
Cl21 -0.00816 -0.01391 -0.00270
Cl22 -0.00034 0.00062 0.00222
Cl23 0.00524 -0.00956 -0.00135
Cl24 -0.00052 -0.00064 0.00031
As1 0.00055 0.00055 0.00036
As2 0.00097 0.00020 -0.00073
As3 0.00040 -0.00102 0.00058
As4 -0.00079 0.00035 0.00127
As5 0.00020 0.00101 -0.00199
As6 0.00130 -0.00106 0.00060
Ba1 -0.00052 -0.00647 0.00563
Ba2 -0.00138 -0.00159 -0.00081
Ba3 0.00103 -0.00658 0.00754
Ba4 0.00073 -0.00002 -0.00019
Ba5 0.00015 0.00880 -0.00617
Ba6 -0.00003 -0.00103 0.00429
Ba7 0.00041 0.00011 0.00056
Ba8 0.00076 -0.00854 -0.00330
Ba9 -0.00008 -0.01057 -0.00302
Ba10 0.00396 0.06798 0.00353
Ba11 -0.00074 0.00021 -0.00135
Ba12 -0.00134 0.00866 -0.00786

Ba10 moved by 0.00086 0.00013 0.01498
Be1 -0.00090 0.00194 -0.00002
Be2 -0.00214 0.00064 -0.00034
Mg1 -0.00052 -0.00273 0.00068
Mg2 0.00120 -0.00133 0.00108
Mg3 0.00040 0.00047 0.00058
Mg4 -0.00061 0.00008 -0.00096
Mg5 0.00057 0.00047 0.00188
Mg6 -0.00069 0.00024 0.00155
Mg7 -0.00185 0.00097 0.00967
Cl1 0.00048 -0.00094 -0.00062
Cl2 0.00831 -0.00565 0.01366
Cl3 0.00041 -0.00082 -0.00205
Cl4 -0.00552 -0.00236 0.00935
Cl5 -0.00260 0.00317 0.00798
Cl6 -0.00041 0.00018 -0.00257
Cl7 -0.00581 -0.00384 0.00673
Cl8 0.00052 0.00178 -0.00169
Cl9 0.00004 -0.00005 -0.00309
Cl10 0.00021 -0.00003 -0.00016
Cl11 0.00557 -0.00195 0.00895
Cl12 0.00003 -0.00069 0.00285
Cl13 -0.00047 -0.00073 0.00321
Cl14 -0.00008 0.00034 -0.00357
Cl15 -0.00003 0.00323 0.00072
Cl16 0.00025 0.00045 -0.00236
Cl17 0.00024 -0.00085 -0.00179
Cl18 -0.00044 0.00100 -0.00054
Cl19 0.00045 0.00061 -0.00051
Cl20 0.00360 0.00442 0.00700
Cl21 0.00261 0.00312 0.00581
Cl22 -0.00047 -0.00076 -0.00116
Cl23 -0.00166 0.00097 0.00600
Cl24 -0.00009 -0.00048 -0.00211
As1 0.00050 -0.00084 -0.00058
As2 0.00053 0.00104 -0.00276
As3 0.00050 -0.00027 -0.00268
As4 0.00035 -0.00059 -0.00039
As5 0.00018 0.00097 -0.00227
As6 0.00256 -0.00259 -0.00338
Ba1 0.00031 -0.00411 -0.00846
Ba2 -0.00145 0.00050 0.00269
Ba3 0.00200 -0.00526 -0.00774
Ba4 0.00088 0.00013 0.00357
Ba5 0.00046 0.00532 0.00553
Ba6 -0.00030 -0.00434 0.00859
Ba7 0.00057 -0.00060 0.00543
Ba8 0.00028 0.00292 -0.00209
Ba9 0.00003 0.00256 -0.00047
Ba10 -0.00790 -0.00398 -0.06593
Ba11 -0.00087 0.00036 0.00425
Ba12 0.00078 0.00794 0.00257

Ba10 moved by -0.00086 -0.00013 -0.01498
Be1 0.00114 -0.00073 -0.00011
Be2 -0.00042 -0.00049 -0.00058
Mg1 -0.00042 0.00007 -0.00192
Mg2 0.00067 -0.00011 -0.00185
Mg3 -0.00029 0.00021 -0.00268
Mg4 -0.00071 0.00043 -0.00068
Mg5 0.00104 -0.00004 -0.00205
Mg6 0.00010 0.00099 -0.00235
Mg7 -0.00235 -0.00091 -0.00480
Cl1 0.00080 -0.00108 0.00339
Cl2 -0.00921 0.00139 -0.01581
Cl3 -0.00026 0.00116 0.00140
Cl4 0.00549 0.00145 -0.00926
Cl5 0.00288 -0.00198 -0.00566
Cl6 0.00003 -0.00075 0.00235
Cl7 0.00750 0.00228 -0.00858
Cl8 0.00053 0.00199 0.00267
Cl9 -0.00001 0.00054 0.00367
Cl10 0.00044 0.00171 -0.00072
Cl11 -0.00568 0.00157 -0.00867
Cl12 -0.00039 0.00023 -0.00302
Cl13 0.00003 0.00072 -0.00252
Cl14 0.00003 0.00099 0.00322
Cl15 -0.00088 -0.00089 -0.00032
Cl16 -0.00017 -0.00041 0.00240
Cl17 0.00005 -0.00082 0.00277
Cl18 0.00067 -0.00149 -0.00010
Cl19 -0.00066 -0.00158 -0.00025
Cl20 -0.00409 -0.00307 -0.00762
Cl21 -0.00304 -0.00364 -0.00595
Cl22 0.00019 0.00101 0.00224
Cl23 0.00214 -0.00268 -0.00577
Cl24 -0.00096 -0.00017 0.00250
As1 0.00069 -0.00037 0.00097
As2 0.00124 -0.00015 0.00260
As3 -0.00002 0.00019 0.00339
As4 -0.00129 0.00039 0.00252
As5 -0.00006 -0.00013 -0.00027
As6 0.00080 0.00134 0.00155
Ba1 -0.00052 0.00611 0.00976
Ba2 -0.00136 0.00009 -0.00405
Ba3 0.00002 0.00475 0.01133
Ba4 0.00071 0.00064 -0.00380
Ba5 -0.00024 -0.00532 -0.00625
Ba6 0.00023 0.00474 -0.00854
Ba7 0.00019 0.00013 -0.00465
Ba8 0.00049 -0.00134 0.00145
Ba9 0.00018 -0.00478 0.00157
Ba10 0.00794 0.00475 0.06620
Ba11 -0.00073 -0.00176 -0.00548
Ba12 -0.00246 -0.00515 -0.00365

Ba11 moved by 0.01500 0.00000 0.00000
Be1 0.00015 0.00063 0.00002
Be2 -0.00121 0.00027 -0.00037
Mg1 0.00019 -0.00098 -0.00057
Mg2 -0.00070 -0.00068 -0.00381
Mg3 0.00155 0.00069 0.00122
Mg4 -0.00078 0.00005 -0.00102
Mg5 0.00028 0.00023 -0.00086
Mg6 0.00201 0.00023 -0.00189
Mg7 -0.00151 -0.00026 0.00237
Cl1 0.00320 -0.00202 0.00216
Cl2 -0.00006 -0.00225 -0.00088
Cl3 0.00348 0.00109 -0.00234
Cl4 0.00012 -0.00045 -0.00082
Cl5 0.00009 0.00039 0.00074
Cl6 -0.00016 -0.00005 -0.00040
Cl7 0.00056 -0.00081 -0.00061
Cl8 0.00070 0.00138 -0.00145
Cl9 0.00491 0.00413 0.00339
Cl10 0.00037 0.00089 -0.00039
Cl11 -0.00028 0.00015 0.00055
Cl12 -0.00011 -0.00023 -0.00008
Cl13 -0.00014 -0.00004 0.00043
Cl14 0.00550 -0.00492 -0.00447
Cl15 -0.00057 0.00108 0.00022
Cl16 -0.00004 -0.00030 0.00004
Cl17 0.00208 -0.00095 0.00055
Cl18 0.00012 -0.00093 -0.00015
Cl19 -0.00005 0.00012 -0.00060
Cl20 -0.00036 0.00077 0.00018
Cl21 -0.00017 -0.00026 -0.00008
Cl22 0.00452 -0.00186 0.00434
Cl23 0.00020 -0.00081 0.00023
Cl24 -0.00484 -0.00049 0.00077
As1 0.00106 -0.00066 0.00019
As2 0.00149 0.00039 -0.00049
As3 0.00012 -0.00060 0.00086
As4 -0.00070 -0.00037 0.00079
As5 -0.00035 0.00054 -0.00079
As6 0.00148 -0.00050 -0.00082
Ba1 0.00036 0.00100 0.00061
Ba2 0.00447 0.00014 -0.00068
Ba3 0.00113 -0.00020 0.00162
Ba4 -0.00095 0.00002 -0.00002
Ba5 0.00657 -0.00010 -0.00044
Ba6 -0.00372 0.00012 -0.00007
Ba7 0.00561 0.00079 0.00099
Ba8 0.00038 0.00082 -0.00042
Ba9 -0.00303 -0.00102 0.00042
Ba10 -0.00048 0.00036 -0.00002
Ba11 -0.03164 0.00408 0.00252
Ba12 -0.00085 0.00138 -0.00068

Ba11 moved by -0.01500 0.00000 0.00000
Be1 0.00007 0.00060 -0.00015
Be2 -0.00137 -0.00014 -0.00054
Mg1 -0.00114 -0.00171 -0.00068
Mg2 0.00260 -0.00077 0.00303
Mg3 -0.00143 0.00000 -0.00332
Mg4 -0.00053 0.00047 -0.00064
Mg5 0.00135 0.00020 0.00066
Mg6 -0.00264 0.00100 0.00123
Mg7 -0.00273 0.00034 0.00255
Cl1 -0.00199 0.00011 0.00066
Cl2 -0.00022 -0.00234 -0.00060
Cl3 -0.00316 -0.00063 0.00144
Cl4 0.00024 -0.00020 0.00046
Cl5 0.00024 0.00074 0.00158
Cl6 -0.00022 -0.00052 0.00018
Cl7 0.00072 -0.00094 -0.00070
Cl8 0.00043 0.00246 0.00246
Cl9 -0.00507 -0.00390 -0.00298
Cl10 0.00028 0.00078 -0.00047
Cl11 -0.00024 -0.00024 -0.00078
Cl12 -0.00024 -0.00023 -0.00009
Cl13 -0.00030 0.00003 0.00026
Cl14 -0.00533 0.00593 0.00391
Cl15 -0.00034 0.00127 0.00018
Cl16 0.00011 0.00034 0.00000
Cl17 -0.00180 -0.00075 0.00045
Cl18 0.00011 0.00044 -0.00050
Cl19 -0.00016 -0.00109 -0.00016
Cl20 -0.00022 0.00047 -0.00080
Cl21 -0.00023 -0.00021 -0.00008
Cl22 -0.00496 0.00226 -0.00354
Cl23 0.00024 -0.00087 -0.00001
Cl24 0.00323 -0.00018 -0.00035
As1 0.00013 -0.00056 0.00021
As2 0.00032 0.00050 0.00036
As3 0.00036 0.00054 -0.00018
As4 -0.00023 0.00017 0.00134
As5 0.00048 0.00030 -0.00176
As6 0.00191 -0.00078 -0.00104
Ba1 -0.00057 0.00100 0.00074
Ba2 -0.00728 0.00049 -0.00069
Ba3 0.00090 -0.00032 0.00191
Ba4 0.00253 0.00076 -0.00021
Ba5 -0.00636 0.00005 -0.00030
Ba6 0.00365 0.00032 0.00009
Ba7 -0.00485 -0.00138 -0.00022
Ba8 0.00039 0.00074 -0.00026
Ba9 0.00324 -0.00120 0.00072
Ba10 0.00033 0.00045 0.00008
Ba11 0.03056 -0.00528 -0.00303
Ba12 -0.00080 0.00146 -0.00041

Ba11 moved by 0.00011 0.01500 -0.00001
Be1 0.00002 0.00150 0.00000
Be2 -0.00162 0.00131 -0.00037
Mg1 -0.00119 -0.00208 -0.00072
Mg2 0.00136 -0.00253 0.00733
Mg3 0.00042 0.00188 0.00481
Mg4 -0.00100 0.00075 -0.00055
Mg5 0.00097 -0.00125 -0.00639
Mg6 -0.00022 -0.00133 -0.00113
Mg7 -0.00131 -0.00036 0.00243
Cl1 -0.00194 0.00219 -0.00062
Cl2 -0.00023 -0.00199 -0.00080
Cl3 0.00158 0.00544 -0.00145
Cl4 -0.00005 -0.00067 -0.00189
Cl5 0.00050 0.00164 0.00133
Cl6 0.00000 -0.00418 0.00023
Cl7 0.00062 -0.00055 -0.00051
Cl8 -0.00006 0.00148 -0.00304
Cl9 0.00434 0.00839 0.00367
Cl10 0.00044 0.00050 -0.00057
Cl11 -0.00002 -0.00039 -0.00175
Cl12 -0.00043 -0.00055 0.00021
Cl13 -0.00001 -0.00029 0.00064
Cl14 -0.00570 0.01020 0.00401
Cl15 -0.00029 0.00135 0.00008
Cl16 -0.00025 -0.00396 0.00027
Cl17 -0.00067 -0.00245 0.00465
Cl18 0.00064 -0.00233 0.00021
Cl19 -0.00051 -0.00251 0.00009
Cl20 -0.00056 0.00159 -0.00023
Cl21 -0.00014 -0.00059 -0.00032
Cl22 -0.00238 0.00593 -0.00159
Cl23 0.00021 -0.00115 -0.00012
Cl24 0.00000 0.00433 0.00140
As1 0.00034 -0.00145 -0.00130
As2 0.00070 0.00417 0.00009
As3 -0.00069 -0.00008 0.00224
As4 -0.00018 -0.00236 0.00060
As5 0.00070 0.00114 -0.00294
As6 0.00217 -0.00162 -0.00015
Ba1 -0.00008 0.00286 0.00083
Ba2 -0.00159 0.00722 -0.00369
Ba3 0.00105 -0.00063 0.00198
Ba4 0.00109 0.00958 -0.00014
Ba5 0.00015 -0.00872 0.00432
Ba6 -0.00017 0.00797 0.00330
Ba7 0.00067 0.00519 -0.00502
Ba8 0.00043 0.00151 -0.00013
Ba9 0.00017 0.00004 -0.00303
Ba10 -0.00003 -0.00051 0.00110
Ba11 0.00369 -0.04530 -0.00675
Ba12 -0.00091 0.00165 -0.00062

Ba11 moved by -0.00011 -0.01500 0.00001
Be1 0.00020 -0.00027 -0.00013
Be2 -0.00095 -0.00116 -0.00054
Mg1 0.00024 -0.00061 -0.00053
Mg2 0.00053 0.00104 -0.00805
Mg3 -0.00030 -0.00119 -0.00687
Mg4 -0.00032 -0.00025 -0.00110
Mg5 0.00063 0.00172 0.00627
Mg6 -0.00039 0.00255 0.00029
Mg7 -0.00292 0.00044 0.00249
Cl1 0.00301 -0.00383 0.00355
Cl2 -0.00004 -0.00260 -0.00068
Cl3 -0.00134 -0.00505 0.00067
Cl4 0.00041 0.00002 0.00154
Cl5 -0.00017 -0.00052 0.00098
Cl6 -0.00039 0.00360 -0.00045
Cl7 0.00066 -0.00120 -0.00080
Cl8 0.00122 0.00247 0.00408
Cl9 -0.00467 -0.00834 -0.00341
Cl10 0.00021 0.00118 -0.00030
Cl11 -0.00050 0.00031 0.00152
Cl12 0.00008 0.00010 -0.00039
Cl13 -0.00042 0.00028 0.00006
Cl14 0.00606 -0.00934 -0.00469
Cl15 -0.00062 0.00100 0.00032
Cl16 0.00033 0.00400 -0.00022
Cl17 0.00096 0.00050 -0.00359
Cl18 -0.00041 0.00184 -0.00086
Cl19 0.00030 0.00154 -0.00085
Cl20 -0.00002 -0.00036 -0.00040
Cl21 -0.00026 0.00011 0.00015
Cl22 0.00200 -0.00563 0.00252
Cl23 0.00023 -0.00053 0.00034
Cl24 -0.00105 -0.00499 -0.00099
As1 0.00085 0.00023 0.00169
As2 0.00109 -0.00328 -0.00022
As3 0.00118 -0.00002 -0.00154
As4 -0.00075 0.00215 0.00152
As5 -0.00058 -0.00028 0.00040
As6 0.00121 0.00033 -0.00172
Ba1 -0.00013 -0.00087 0.00051
Ba2 -0.00122 -0.00665 0.00229
Ba3 0.00097 0.00012 0.00155
Ba4 0.00050 -0.00881 -0.00006
Ba5 0.00006 0.00872 -0.00502
Ba6 0.00011 -0.00754 -0.00332
Ba7 0.00008 -0.00566 0.00581
Ba8 0.00034 0.00004 -0.00054
Ba9 0.00004 -0.00227 0.00418
Ba10 -0.00012 0.00133 -0.00104
Ba11 -0.00521 0.04444 0.00606
Ba12 -0.00073 0.00119 -0.00048

Ba11 moved by 0.00086 0.00013 0.01498
Be1 0.00086 0.00061 -0.00062
Be2 -0.00141 -0.00046 -0.00071
Mg1 0.00031 0.00147 0.00261
Mg2 -0.00150 0.00420 0.00423
Mg3 0.00010 0.00148 -0.00075
Mg4 -0.00104 0.00138 0.00040
Mg5 -0.00021 -0.00343 0.00143
Mg6 0.00279 0.00054 0.00031
Mg7 -0.00016 -0.00249 0.00551
Cl1 0.00087 -0.00189 0.00564
Cl2 -0.00017 -0.00252 -0.00309
Cl3 -0.00287 -0.00076 0.00701
Cl4 0.00059 -0.00130 -0.00191
Cl5 0.00017 0.00032 -0.00202
Cl6 -0.00082 -0.00075 0.00307
Cl7 0.00000 -0.00079 -0.00352
Cl8 -0.00020 0.00061 0.00399
Cl9 0.00343 0.00337 0.00827
Cl10 0.00055 0.00053 -0.00202
Cl11 -0.00065 -0.00101 -0.00171
Cl12 -0.00001 0.00018 -0.00244
Cl13 -0.00036 0.00038 -0.00197
Cl14 -0.00352 0.00434 0.00784
Cl15 -0.00060 0.00062 -0.00232
Cl16 0.00067 -0.00029 0.00326
Cl17 0.00059 0.00139 0.00279
Cl18 0.00057 0.00093 -0.00070
Cl19 -0.00056 0.00089 -0.00082
Cl20 -0.00025 0.00045 -0.00345
Cl21 -0.00019 -0.00029 -0.00212
Cl22 0.00443 -0.00181 0.01027
Cl23 0.00029 -0.00082 -0.00189
Cl24 -0.00169 0.00100 0.00436
As1 0.00019 -0.00224 -0.00041
As2 -0.00148 0.00110 -0.00451
As3 -0.00037 0.00160 0.00035
As4 -0.00058 -0.00054 0.00188
As5 -0.00048 -0.00113 -0.00269
As6 0.00131 0.00074 -0.00215
Ba1 -0.00004 0.00113 0.00415
Ba2 -0.00073 -0.00597 -0.00974
Ba3 0.00128 -0.00010 0.00669
Ba4 0.00099 0.00170 -0.00343
Ba5 0.00066 0.00401 0.00558
Ba6 -0.00043 0.00388 -0.00099
Ba7 0.00004 -0.00115 -0.00901
Ba8 0.00040 0.00071 0.00353
Ba9 -0.00020 -0.00445 0.00809
Ba10 -0.00013 0.00114 0.00490
Ba11 0.00036 -0.00737 -0.04386
Ba12 -0.00079 0.00089 0.00269

Ba11 moved by -0.00086 -0.00013 -0.01498
Be1 -0.00062 0.00062 0.00048
Be2 -0.00116 0.00060 -0.00020
Mg1 -0.00125 -0.00413 -0.00383
Mg2 0.00332 -0.00555 -0.00492
Mg3 0.00002 -0.00079 -0.00137
Mg4 -0.00028 -0.00086 -0.00206
Mg5 0.00181 0.00380 -0.00160
Mg6 -0.00334 0.00068 -0.00114
Mg7 -0.00405 0.00254 -0.00056
Cl1 0.00039 -0.00009 -0.00283
Cl2 -0.00010 -0.00207 0.00161
Cl3 0.00333 0.00132 -0.00807
Cl4 -0.00024 0.00066 0.00154
Cl5 0.00017 0.00080 0.00434
Cl6 0.00043 0.00016 -0.00328
Cl7 0.00127 -0.00095 0.00221
Cl8 0.00127 0.00318 -0.00298
Cl9 -0.00358 -0.00312 -0.00781
Cl10 0.00010 0.00115 0.00116
Cl11 0.00013 0.00094 0.00147
Cl12 -0.00034 -0.00064 0.00227
Cl13 -0.00008 -0.00039 0.00266
Cl14 0.00360 -0.00316 -0.00824
Cl15 -0.00031 0.00173 0.00273
Cl16 -0.00060 0.00032 -0.00321
Cl17 -0.00031 -0.00311 -0.00175
Cl18 -0.00034 -0.00143 0.00004
Cl19 0.00036 -0.00187 0.00005
Cl20 -0.00033 0.00079 0.00282
Cl21 -0.00020 -0.00018 0.00195
Cl22 -0.00514 0.00239 -0.00977
Cl23 0.00015 -0.00086 0.00211
Cl24 0.00061 -0.00165 -0.00392
As1 0.00099 0.00100 0.00083
As2 0.00327 -0.00020 0.00450
As3 0.00084 -0.00167 0.00038
As4 -0.00035 0.00034 0.00027
As5 0.00060 0.00197 0.00016
As6 0.00206 -0.00201 0.00029
Ba1 -0.00017 0.00087 -0.00280
Ba2 -0.00208 0.00657 0.00842
Ba3 0.00074 -0.00041 -0.00316
Ba4 0.00059 -0.00093 0.00319
Ba5 -0.00045 -0.00408 -0.00627
Ba6 0.00037 -0.00343 0.00102
Ba7 0.00072 0.00072 0.00974
Ba8 0.00037 0.00084 -0.00421
Ba9 0.00042 0.00226 -0.00697
Ba10 -0.00001 -0.00033 -0.00484
Ba11 -0.00174 0.00571 0.04335
Ba12 -0.00086 0.00195 -0.00379

Ba12 moved by 0.01500 0.00000 0.00000
Be1 0.00068 -0.00123 -0.00069
Be2 0.00378 0.00100 0.00463
Mg1 0.00028 -0.00195 -0.00016
Mg2 0.00057 -0.00087 -0.00056
Mg3 0.00030 0.00041 -0.00114
Mg4 -0.00147 -0.00002 -0.00015
Mg5 0.00040 0.00073 -0.00487
Mg6 0.00038 -0.00002 0.00003
Mg7 0.00762 -0.00262 0.00933
Cl1 0.00067 -0.00091 0.00141
Cl2 0.00792 0.00774 0.00285
Cl3 0.00007 0.00019 -0.00037
Cl4 0.00019 -0.00062 -0.00102
Cl5 0.00003 0.00043 0.00051
Cl6 -0.00029 -0.00037 -0.00017
Cl7 0.00643 -0.00647 -0.00265
Cl8 0.00045 0.00181 0.00055
Cl9 0.00005 0.00024 0.00011
Cl10 0.00265 0.00122 -0.00095
Cl11 -0.00037 0.00029 0.00059
Cl12 -0.00014 -0.00097 -0.00004
Cl13 -0.00004 0.00068 0.00034
Cl14 -0.00007 0.00074 -0.00022
Cl15 -0.00118 0.00180 0.00026
Cl16 0.00009 -0.00006 -0.00001
Cl17 0.00061 -0.00091 0.00046
Cl18 0.00019 -0.00025 -0.00042
Cl19 0.00002 -0.00052 -0.00037
Cl20 -0.00040 0.00071 -0.00002
Cl21 0.01177 -0.00602 0.01531
Cl22 -0.00013 0.00013 0.00043
Cl23 0.01188 0.00273 -0.01141
Cl24 -0.00064 -0.00011 -0.00005
As1 0.00075 -0.00011 0.00045
As2 0.00019 0.00043 0.00007
As3 0.00125 -0.00182 0.00362
As4 -0.00236 0.00003 0.00083
As5 0.00029 0.00075 -0.00141
As6 -0.00051 -0.00086 -0.00471
Ba1 -0.00415 0.00122 0.00032
Ba2 -0.00144 0.00034 -0.00060
Ba3 -0.00182 0.00047 0.00172
Ba4 0.00066 0.00049 -0.00043
Ba5 -0.00038 -0.00009 -0.00013
Ba6 0.00031 0.00024 0.00016
Ba7 0.00059 -0.00017 0.00072
Ba8 0.00626 -0.00044 0.00015
Ba9 0.00052 -0.00103 0.00070
Ba10 0.00750 0.00088 0.00124
Ba11 -0.00082 -0.00080 -0.00057
Ba12 -0.05916 0.00353 -0.01363

Ba12 moved by -0.01500 0.00000 0.00000
Be1 -0.00038 0.00241 0.00053
Be2 -0.00630 -0.00085 -0.00564
Mg1 -0.00122 -0.00073 -0.00108
Mg2 0.00130 -0.00058 -0.00021
Mg3 -0.00018 0.00028 -0.00096
Mg4 0.00013 0.00055 -0.00146
Mg5 0.00116 -0.00026 0.00467
Mg6 -0.00097 0.00123 -0.00083
Mg7 -0.01188 0.00281 -0.00453
Cl1 0.00061 -0.00111 0.00135
Cl2 -0.00812 -0.01199 -0.00420
Cl3 0.00008 0.00015 -0.00029
Cl4 0.00016 -0.00003 0.00066
Cl5 0.00030 0.00069 0.00181
Cl6 -0.00010 -0.00021 -0.00005
Cl7 -0.00547 0.00512 0.00145
Cl8 0.00060 0.00195 0.00044
Cl9 -0.00002 0.00024 0.00047
Cl10 -0.00201 0.00045 0.00007
Cl11 -0.00015 -0.00037 -0.00082
Cl12 -0.00022 0.00052 -0.00012
Cl13 -0.00039 -0.00068 0.00036
Cl14 0.00001 0.00059 -0.00013
Cl15 0.00026 0.00056 0.00014
Cl16 -0.00001 0.00009 0.00006
Cl17 -0.00031 -0.00077 0.00054
Cl18 0.00004 -0.00024 -0.00023
Cl19 -0.00023 -0.00045 -0.00040
Cl20 -0.00018 0.00053 -0.00061
Cl21 -0.01194 0.00531 -0.01492
Cl22 -0.00015 0.00013 0.00064
Cl23 -0.01193 -0.00464 0.01225
Cl24 -0.00041 -0.00053 0.00044
As1 0.00044 -0.00108 -0.00005
As2 0.00158 0.00047 -0.00023
As3 -0.00083 0.00173 -0.00294
As4 0.00140 -0.00024 0.00130
As5 -0.00017 0.00009 -0.00114
As6 0.00418 -0.00046 0.00278
Ba1 0.00394 0.00077 0.00102
Ba2 -0.00137 0.00026 -0.00075
Ba3 0.00385 -0.00098 0.00182
Ba4 0.00092 0.00027 0.00018
Ba5 0.00059 0.00005 -0.00057
Ba6 -0.00038 0.00020 -0.00015
Ba7 0.00017 -0.00030 0.00006
Ba8 -0.00548 0.00191 -0.00079
Ba9 -0.00031 -0.00119 0.00044
Ba10 -0.00764 -0.00004 -0.00113
Ba11 -0.00077 -0.00061 -0.00065
Ba12 0.05780 -0.00102 0.01141

Ba12 moved by 0.00011 0.01500 -0.00001
Be1 0.00103 0.00031 -0.00013
Be2 -0.00166 -0.00281 0.00247
Mg1 -0.00019 0.00157 -0.00227
Mg2 0.00091 0.00086 -0.00028
Mg3 -0.00064 0.00174 -0.00112
Mg4 -0.00124 0.00627 0.00683
Mg5 0.00372 -0.00191 -0.00301
Mg6 0.00021 0.00182 -0.00096
Mg7 -0.00725 -0.00184 -0.00606
Cl1 0.00064 -0.00155 0.00143
Cl2 0.01136 0.01964 0.00416
Cl3 0.00007 -0.00012 -0.00040
Cl4 0.00044 0.00096 0.00004
Cl5 -0.00009 -0.00036 -0.00057
Cl6 -0.00020 -0.00001 -0.00040
Cl7 -0.00553 0.00972 0.00257
Cl8 0.00045 0.00118 0.00017
Cl9 -0.00011 0.00042 0.00040
Cl10 0.00074 0.00725 -0.00453
Cl11 -0.00062 0.00113 -0.00001
Cl12 -0.00029 -0.00214 0.00086
Cl13 -0.00017 -0.00202 0.00141
Cl14 0.00008 0.00081 -0.00003
Cl15 -0.00063 -0.00193 0.00051
Cl16 -0.00004 0.00029 -0.00009
Cl17 -0.00036 -0.00016 0.00057
Cl18 -0.00011 -0.00048 0.00013
Cl19 0.00013 -0.00075 0.00010
Cl20 -0.00003 -0.00009 -0.00157
Cl21 -0.00554 0.00546 -0.00706
Cl22 -0.00012 -0.00018 0.00045
Cl23 0.00423 0.00440 -0.00431
Cl24 -0.00070 -0.00048 0.00038
As1 0.00122 -0.00224 -0.00106
As2 0.00068 -0.00070 0.00176
As3 -0.00030 0.00496 -0.00512
As4 -0.00225 -0.00005 -0.00132
As5 -0.00019 -0.00241 -0.00173
As6 0.00094 0.00419 -0.00166
Ba1 0.00023 0.00165 -0.00394
Ba2 -0.00147 0.00081 -0.00074
Ba3 -0.00049 0.01024 0.00378
Ba4 0.00107 0.00011 0.00061
Ba5 0.00004 -0.00068 0.00051
Ba6 -0.00001 -0.00033 -0.00029
Ba7 0.00019 -0.00116 -0.00021
Ba8 -0.00019 0.00621 -0.00155
Ba9 0.00019 0.00086 0.00029
Ba10 0.00177 -0.00683 0.00656
Ba11 -0.00084 -0.00048 -0.00115
Ba12 0.00092 -0.06117 0.01556

Ba12 moved by -0.00011 -0.01500 0.00001
Be1 -0.00080 0.00096 0.00000
Be2 -0.00090 0.00300 -0.00332
Mg1 -0.00077 -0.00424 0.00101
Mg2 0.00097 -0.00231 -0.00049
Mg3 0.00075 -0.00105 -0.00098
Mg4 -0.00007 -0.00583 -0.00859
Mg5 -0.00212 0.00229 0.00286
Mg6 -0.00080 -0.00063 0.00016
Mg7 0.00301 0.00183 0.01092
Cl1 0.00064 -0.00048 0.00133
Cl2 -0.01088 -0.02301 -0.00516
Cl3 0.00008 0.00046 -0.00026
Cl4 -0.00009 -0.00160 -0.00040
Cl5 0.00042 0.00148 0.00288
Cl6 -0.00019 -0.00058 0.00018
Cl7 0.00635 -0.01097 -0.00373
Cl8 0.00060 0.00258 0.00081
Cl9 0.00013 0.00007 0.00018
Cl10 -0.00019 -0.00648 0.00381
Cl11 0.00010 -0.00121 -0.00022
Cl12 -0.00006 0.00167 -0.00104
Cl13 -0.00028 0.00200 -0.00073
Cl14 -0.00013 0.00052 -0.00032
Cl15 -0.00028 0.00429 -0.00011
Cl16 0.00012 -0.00025 0.00013
Cl17 0.00065 -0.00150 0.00041
Cl18 0.00034 -0.00001 -0.00078
Cl19 -0.00034 -0.00023 -0.00086
Cl20 -0.00054 0.00133 0.00093
Cl21 0.00517 -0.00587 0.00694
Cl22 -0.00016 0.00044 0.00062
Cl23 -0.00381 -0.00605 0.00456
Cl24 -0.00035 -0.00016 0.00001
As1 -0.00005 0.00101 0.00149
As2 0.00109 0.00161 -0.00191
As3 0.00073 -0.00506 0.00575
As4 0.00136 -0.00019 0.00346
As5 0.00032 0.00326 -0.00079
As6 0.00245 -0.00549 -0.00022
Ba1 -0.00044 0.00038 0.00529
Ba2 -0.00134 -0.00021 -0.00061
Ba3 0.00251 -0.01072 -0.00022
Ba4 0.00051 0.00068 -0.00083
Ba5 0.00017 0.00063 -0.00120
Ba6 -0.00005 0.00077 0.00030
Ba7 0.00057 0.00069 0.00099
Ba8 0.00098 -0.00464 0.00090
Ba9 0.00003 -0.00306 0.00086
Ba10 -0.00190 0.00759 -0.00649
Ba11 -0.00076 -0.00094 -0.00008
Ba12 -0.00274 0.06323 -0.01743

Ba12 moved by 0.00086 0.00013 0.01498
Be1 0.00138 0.00284 0.00019
Be2 0.00554 0.00332 0.00715
Mg1 -0.00042 -0.00082 -0.00487
Mg2 0.00143 -0.00144 0.00035
Mg3 0.00071 0.00241 -0.00058
Mg4 -0.00077 0.00297 -0.00448
Mg5 -0.00540 -0.00297 0.00750
Mg6 0.00019 -0.00267 0.00200
Mg7 0.00363 -0.00614 -0.00321
Cl1 0.00049 -0.00122 0.00039
Cl2 0.00528 0.00461 0.00627
Cl3 0.00014 0.00017 -0.00197
Cl4 -0.00008 -0.00089 -0.00324
Cl5 0.00053 -0.00041 0.00023
Cl6 -0.00045 -0.00041 -0.00237
Cl7 -0.00086 0.00196 0.00765
Cl8 0.00031 0.00125 -0.00102
Cl9 0.00006 0.00022 -0.00197
Cl10 -0.00023 0.00041 0.00505
Cl11 -0.00003 -0.00049 -0.00282
Cl12 0.00016 0.00122 0.00020
Cl13 -0.00036 0.00178 0.00067
Cl14 -0.00012 0.00071 -0.00240
Cl15 -0.00060 0.00130 0.00282
Cl16 0.00026 -0.00018 -0.00210
Cl17 0.00107 -0.00083 -0.00144
Cl18 0.00035 0.00036 -0.00240
Cl19 -0.00037 0.00013 -0.00246
Cl20 -0.00067 -0.00044 -0.00095
Cl21 0.01515 -0.00728 0.02252
Cl22 -0.00020 0.00016 -0.00112
Cl23 -0.01132 -0.00473 0.01593
Cl24 -0.00039 0.00022 -0.00161
As1 -0.00002 -0.00194 0.00226
As2 0.00035 0.00262 0.00006
As3 0.00421 -0.00672 0.01749
As4 -0.00174 -0.00425 -0.00170
As5 0.00020 0.00110 0.00090
As6 -0.00225 -0.00223 0.00279
Ba1 -0.00112 -0.00439 0.00907
Ba2 -0.00152 0.00045 0.00309
Ba3 -0.00008 0.00133 -0.00109
Ba4 0.00074 0.00097 0.00273
Ba5 -0.00001 0.00118 0.00357
Ba6 0.00005 -0.00015 0.00496
Ba7 0.00064 -0.00059 0.00550
Ba8 0.00134 -0.00563 -0.00961
Ba9 0.00021 -0.00138 0.00291
Ba10 0.00216 0.00768 0.00308
Ba11 -0.00093 -0.00078 0.00263
Ba12 -0.01665 0.01761 -0.08654

Ba12 moved by -0.00086 -0.00013 -0.01498
Be1 -0.00117 -0.00161 -0.00032
Be2 -0.00827 -0.00322 -0.00821
Mg1 -0.00053 -0.00186 0.00365
Mg2 0.00044 0.00000 -0.00111
Mg3 -0.00060 -0.00174 -0.00151
Mg4 -0.00055 -0.00247 0.00287
Mg5 0.00713 0.00346 -0.00780
Mg6 -0.00079 0.00389 -0.00284
Mg7 -0.00789 0.00622 0.00823
Cl1 0.00079 -0.00080 0.00237
Cl2 -0.00548 -0.00907 -0.00778
Cl3 0.00001 0.00017 0.00131
Cl4 0.00042 0.00024 0.00287
Cl5 -0.00020 0.00153 0.00209
Cl6 0.00006 -0.00017 0.00215
Cl7 0.00214 -0.00372 -0.00900
Cl8 0.00075 0.00252 0.00201
Cl9 -0.00004 0.00026 0.00255
Cl10 0.00087 0.00130 -0.00595
Cl11 -0.00049 0.00041 0.00259
Cl12 -0.00051 -0.00166 -0.00036
Cl13 -0.00007 -0.00178 0.00003
Cl14 0.00007 0.00062 0.00205
Cl15 -0.00031 0.00107 -0.00243
Cl16 -0.00019 0.00021 0.00215
Cl17 -0.00079 -0.00084 0.00243
Cl18 -0.00012 -0.00085 0.00175
Cl19 0.00016 -0.00110 0.00170
Cl20 0.00009 0.00167 0.00033
Cl21 -0.01468 0.00630 -0.02170
Cl22 -0.00008 0.00010 0.00219
Cl23 0.01117 0.00280 -0.01521
Cl24 -0.00066 -0.00086 0.00198
As1 0.00121 0.00073 -0.00187
As2 0.00142 -0.00174 -0.00022
As3 -0.00404 0.00708 -0.01774
As4 0.00085 0.00409 0.00384
As5 -0.00008 -0.00027 -0.00346
As6 0.00570 0.00095 -0.00471
Ba1 0.00090 0.00633 -0.00767
Ba2 -0.00129 0.00014 -0.00445
Ba3 0.00211 -0.00186 0.00460
Ba4 0.00085 -0.00020 -0.00295
Ba5 0.00023 -0.00121 -0.00427
Ba6 -0.00012 0.00059 -0.00494
Ba7 0.00011 0.00013 -0.00474
Ba8 -0.00056 0.00718 0.00892
Ba9 0.00001 -0.00083 -0.00178
Ba10 -0.00228 -0.00682 -0.00305
Ba11 -0.00066 -0.00063 -0.00385
Ba12 0.01496 -0.01466 0.08526
```

### The modes' shifts

Each relaxed mode's eigenvector was applied to the two cells' dynamical matrices, which gives its frequency in each to first order and keeps the modes paired. The bulk modulus from the two cells is 0.7200/0.02400 = 30.0 GPa. For the highest mode the slope is (660.23 − 648.21)/0.7200 = 16.68 cm⁻¹ per GPa, and its Grüneisen parameter, the modulus times the slope over the frequency, is 30.0 × 16.68/654.2 = 0.76. An error bar is half the difference between the slopes from squeezing and from stretching, so it holds both the noise and the curvature.

| cm⁻¹ | Symmetry | Squeezed | Stretched | Slope (cm⁻¹ per GPa) | Grüneisen parameter | Kinetic energy and motion |
| --- | --- | --- | --- | --- | --- | --- |
| 28.71 | A | 29.14 | 28.37 | 1.07 ± 0.08 | 1.12 | Ba 54%, Cl 21%, As 18% |
| 30.67 | A | 31.20 | 30.21 | 1.39 ± 0.08 | 1.36 | Ba 75%, Cl 23% |
| 32.47 | A | 32.43 | 32.75 | -0.44 ± 0.34 | -0.40 | Ba 42%, Cl 26%, As 23% |
| 34.08 | A | 34.96 | 33.29 | 2.32 ± 0.07 | 2.04 | Ba 45%, As 27%, Cl 19% |
| 38.63 | A | 39.33 | 38.04 | 1.80 ± 0.12 | 1.40 | Ba 56%, Cl 22%, As 16% |
| 40.76 | A | 40.74 | 41.00 | -0.36 ± 0.32 | -0.27 | Ba 56%, Cl 34% |
| 41.75 | A | 41.54 | 42.23 | -0.96 ± 0.41 | -0.69 | Ba 66%, Cl 29% |
| 45.09 | A | 45.86 | 44.47 | 1.92 ± 0.17 | 1.28 | Ba 62%, Cl 27% |
| 46.86 | A | 47.81 | 46.14 | 2.32 ± 0.27 | 1.49 | Ba 78%, Cl 18% |
| 50.10 | A | 50.58 | 49.75 | 1.14 ± 0.15 | 0.68 | Ba 60%, Cl 25% |
| 51.26 | A | 52.08 | 50.55 | 2.12 ± 0.09 | 1.24 | Ba 67%, Cl 17% |
| 53.90 | A | 54.39 | 53.58 | 1.13 ± 0.21 | 0.63 | Ba 72%, Cl 19% |
| 54.48 | A | 55.93 | 53.23 | 3.75 ± 0.19 | 2.07 | Ba 84% |
| 55.22 | A | 55.96 | 54.62 | 1.86 ± 0.16 | 1.01 | Ba 77%, Cl 19% |
| 56.09 | A | 57.07 | 55.25 | 2.53 ± 0.13 | 1.35 | Ba 53%, Cl 28% |
| 56.47 | A | 56.87 | 56.17 | 0.98 ± 0.13 | 0.52 | Ba 65%, Cl 29% |
| 57.97 | A | 58.31 | 57.74 | 0.80 ± 0.14 | 0.41 | Ba 54%, Cl 22%, As 18% |
| 58.92 | A | 59.95 | 57.99 | 2.72 ± 0.05 | 1.39 | Ba 69% |
| 61.65 | A | 62.40 | 60.97 | 1.99 ± 0.05 | 0.97 | Ba 66%, Cl 26% |
| 62.76 | A | 63.68 | 61.93 | 2.43 ± 0.06 | 1.16 | Ba 74%, Cl 18% |
| 65.10 | A | 65.91 | 64.34 | 2.18 ± 0.01 | 1.00 | Ba 66%, Cl 23% |
| 65.51 | A | 66.43 | 64.72 | 2.39 ± 0.10 | 1.09 | Ba 51%, Cl 30% |
| 66.35 | A | 67.61 | 65.18 | 3.39 ± 0.02 | 1.53 | Ba 71%, Cl 19% |
| 67.26 | A | 67.70 | 66.93 | 1.07 ± 0.10 | 0.48 | Ba 63%, Cl 25% |
| 70.14 | A | 70.46 | 69.92 | 0.74 ± 0.13 | 0.32 | Ba 70%, Cl 23% |
| 71.05 | A | 71.79 | 70.38 | 1.97 ± 0.05 | 0.83 | Ba 63%, Cl 25% |
| 72.45 | A | 73.65 | 71.34 | 3.21 ± 0.04 | 1.33 | Ba 64%, Cl 24% |
| 72.80 | A | 73.96 | 71.74 | 3.08 ± 0.05 | 1.27 | Ba 62%, Cl 20% |
| 73.36 | A | 73.89 | 72.89 | 1.39 ± 0.05 | 0.57 | Ba 54%, Cl 27%, As 16% |
| 73.98 | A | 74.65 | 73.39 | 1.76 ± 0.06 | 0.71 | Ba 52%, Cl 37% |
| 76.34 | A | 77.16 | 75.58 | 2.20 ± 0.04 | 0.86 | Ba 63%, Cl 32% |
| 78.41 | A | 79.19 | 77.77 | 1.98 ± 0.14 | 0.76 | Ba 47%, Cl 26%, As 21% |
| 82.26 | A | 83.19 | 81.43 | 2.45 ± 0.09 | 0.89 | As 34%, Ba 32%, Cl 27% |
| 83.96 | A | 84.60 | 83.37 | 1.71 ± 0.02 | 0.61 | Cl 52%, Ba 37% |
| 84.37 | A | 85.31 | 83.53 | 2.47 ± 0.06 | 0.88 | Ba 44%, Cl 39% |
| 86.41 | A | 87.01 | 85.86 | 1.59 ± 0.03 | 0.55 | Cl 44%, Ba 41% |
| 88.92 | A | 89.60 | 88.34 | 1.74 ± 0.09 | 0.59 | Cl 40%, Ba 37%, As 17% |
| 91.52 | A | 92.44 | 90.67 | 2.45 ± 0.03 | 0.80 | Ba 50%, Cl 30%, As 15% |
| 93.06 | A | 94.42 | 91.80 | 3.65 ± 0.04 | 1.18 | Ba 54%, Cl 23%, As 18% |
| 96.16 | A | 97.74 | 94.64 | 4.30 ± 0.05 | 1.34 | Ba 62%, Cl 31% |
| 96.57 | A | 97.60 | 95.59 | 2.79 ± 0.02 | 0.87 | Ba 51%, Cl 35% |
| 98.36 | A | 99.63 | 97.18 | 3.41 ± 0.03 | 1.04 | Ba 31%, As 31%, Cl 30% |
| 99.16 | A | 100.84 | 97.54 | 4.58 ± 0.06 | 1.39 | Ba 47%, Cl 44% |
| 100.29 | A | 101.50 | 99.16 | 3.26 ± 0.01 | 0.97 | As 38%, Cl 26%, Ba 23% |
| 101.62 | A | 103.53 | 99.74 | 5.26 ± 0.12 | 1.55 | Cl 53%, Ba 42% |
| 102.86 | A | 104.28 | 101.52 | 3.83 ± 0.02 | 1.12 | Ba 53%, Cl 37% |
| 104.33 | A | 105.91 | 102.80 | 4.32 ± 0.06 | 1.24 | Cl 67%, Ba 22% |
| 105.67 | A | 107.37 | 104.05 | 4.62 ± 0.04 | 1.31 | Cl 43%, Ba 40% |
| 106.65 | A | 108.56 | 104.81 | 5.21 ± 0.08 | 1.47 | Cl 46%, Ba 26%, As 23% |
| 108.34 | A | 110.37 | 106.36 | 5.56 ± 0.11 | 1.54 | Cl 55%, Ba 39% |
| 109.94 | A | 111.94 | 108.01 | 5.47 ± 0.07 | 1.49 | Cl 49%, Ba 38% |
| 111.07 | A | 112.95 | 109.23 | 5.17 ± 0.08 | 1.40 | Cl 51%, As 22%, Ba 21% |
| 112.05 | A | 113.76 | 110.37 | 4.70 ± 0.09 | 1.26 | Cl 65%, Ba 19% |
| 113.04 | A | 114.90 | 111.21 | 5.12 ± 0.11 | 1.36 | Cl 64%, Ba 20% |
| 114.80 | A | 116.77 | 112.89 | 5.39 ± 0.07 | 1.41 | Cl 60%, Ba 20% |
| 115.88 | A | 117.54 | 114.28 | 4.53 ± 0.08 | 1.17 | Cl 56%, Ba 23% |
| 115.96 | A | 118.40 | 113.58 | 6.69 ± 0.12 | 1.73 | Cl 75%, Ba 17% |
| 117.89 | A | 119.91 | 115.94 | 5.51 ± 0.08 | 1.40 | Cl 60%, As 18%, Ba 17% |
| 119.52 | A | 121.82 | 117.30 | 6.27 ± 0.08 | 1.57 | Cl 67%, As 17% |
| 120.51 | A | 122.73 | 118.33 | 6.12 ± 0.12 | 1.52 | Cl 64%, As 20% |
| 121.91 | A | 124.19 | 119.68 | 6.25 ± 0.11 | 1.54 | Cl 67%, Ba 16% |
| 123.26 | A | 125.15 | 121.42 | 5.17 ± 0.10 | 1.26 | Cl 68%, Ba 15% |
| 123.80 | A | 125.80 | 121.85 | 5.48 ± 0.10 | 1.33 | Cl 49%, Ba 23%, As 22% |
| 126.35 | A | 128.85 | 123.92 | 6.85 ± 0.11 | 1.63 | Cl 65% |
| 127.11 | A | 130.20 | 124.07 | 8.51 ± 0.18 | 2.01 | Cl 84% |
| 128.70 | A | 131.20 | 126.24 | 6.88 ± 0.15 | 1.60 | Cl 78% |
| 129.41 | A | 131.98 | 126.89 | 7.07 ± 0.14 | 1.64 | Cl 72%, As 15% |
| 131.07 | A | 133.12 | 129.07 | 5.62 ± 0.11 | 1.29 | Cl 63%, As 17% |
| 131.33 | A | 133.83 | 128.86 | 6.91 ± 0.17 | 1.58 | Cl 73% |
| 132.83 | A | 134.79 | 130.92 | 5.38 ± 0.09 | 1.21 | Cl 70%, As 16% |
| 134.39 | A | 137.38 | 131.46 | 8.22 ± 0.16 | 1.84 | Cl 82% |
| 136.52 | A | 137.74 | 135.33 | 3.35 ± 0.06 | 0.74 | Cl 46%, As 34% |
| 137.77 | A | 140.51 | 135.09 | 7.53 ± 0.16 | 1.64 | Cl 82% |
| 138.45 | A | 140.46 | 136.47 | 5.54 ± 0.14 | 1.20 | Cl 70% |
| 140.63 | A | 143.25 | 138.06 | 7.20 ± 0.16 | 1.54 | Cl 85% |
| 140.68 | A | 143.68 | 137.72 | 8.27 ± 0.18 | 1.76 | Cl 85% |
| 142.29 | A | 145.39 | 139.22 | 8.56 ± 0.21 | 1.81 | Cl 85% |
| 142.66 | A | 145.21 | 140.16 | 7.01 ± 0.13 | 1.47 | Cl 86% |
| 145.03 | A | 147.99 | 142.10 | 8.19 ± 0.21 | 1.69 | Cl 80% |
| 145.86 | A | 148.48 | 143.28 | 7.22 ± 0.17 | 1.49 | Cl 84% |
| 147.26 | A | 149.58 | 144.98 | 6.39 ± 0.14 | 1.30 | Cl 65%, As 21% |
| 147.48 | A | 149.24 | 145.78 | 4.80 ± 0.07 | 0.98 | Cl 50%, As 34% |
| 149.70 | A | 151.76 | 147.68 | 5.66 ± 0.13 | 1.13 | Cl 68% |
| 151.17 | A | 153.56 | 148.82 | 6.58 ± 0.14 | 1.31 | Cl 71% |
| 153.26 | A | 155.62 | 150.93 | 6.51 ± 0.14 | 1.27 | Cl 69% |
| 155.85 | A | 158.49 | 153.28 | 7.24 ± 0.14 | 1.39 | Cl 77% |
| 157.62 | A | 160.66 | 154.63 | 8.37 ± 0.18 | 1.59 | Cl 85% |
| 157.99 | A | 161.00 | 155.01 | 8.32 ± 0.20 | 1.58 | Cl 80% |
| 159.89 | A | 162.20 | 157.61 | 6.37 ± 0.15 | 1.20 | Cl 63%, As 18% |
| 160.92 | A | 163.91 | 157.99 | 8.22 ± 0.18 | 1.53 | Cl 82% |
| 162.81 | A | 165.37 | 160.31 | 7.03 ± 0.14 | 1.30 | Cl 82% |
| 163.48 | A | 165.72 | 161.28 | 6.17 ± 0.13 | 1.13 | Cl 62%, As 23% |
| 165.10 | A | 167.17 | 163.08 | 5.68 ± 0.11 | 1.03 | Cl 75% |
| 165.55 | A | 168.07 | 163.09 | 6.92 ± 0.13 | 1.25 | Cl 82% |
| 167.06 | A | 169.65 | 164.51 | 7.13 ± 0.16 | 1.28 | Cl 77% |
| 167.45 | A | 169.67 | 165.24 | 6.14 ± 0.17 | 1.10 | Cl 70%, As 19% |
| 169.94 | A | 172.13 | 167.79 | 6.03 ± 0.12 | 1.06 | Cl 66%, As 22% |
| 171.00 | A | 174.14 | 167.91 | 8.66 ± 0.18 | 1.52 | Cl 90% |
| 172.45 | A | 174.57 | 170.36 | 5.85 ± 0.14 | 1.02 | Cl 64%, As 23% |
| 174.01 | A | 176.95 | 171.11 | 8.11 ± 0.18 | 1.40 | Cl 84% |
| 175.31 | A | 177.53 | 173.10 | 6.15 ± 0.17 | 1.05 | Cl 74% |
| 178.08 | A | 180.22 | 175.96 | 5.91 ± 0.14 | 1.00 | Cl 63%, As 25% |
| 178.64 | A | 181.72 | 175.61 | 8.48 ± 0.20 | 1.42 | Cl 81% |
| 181.44 | A | 184.18 | 178.74 | 7.54 ± 0.16 | 1.25 | Cl 73% |
| 181.91 | A | 184.83 | 179.03 | 8.06 ± 0.19 | 1.33 | Cl 84% |
| 182.95 | A | 185.42 | 180.53 | 6.78 ± 0.14 | 1.11 | Cl 60%, As 26% |
| 184.63 | A | 187.46 | 181.84 | 7.80 ± 0.18 | 1.27 | Cl 73%, As 16% |
| 185.27 | A | 188.51 | 182.09 | 8.92 ± 0.19 | 1.44 | Cl 81% |
| 186.99 | A | 190.09 | 183.94 | 8.55 ± 0.20 | 1.37 | Cl 89% |
| 188.06 | A | 191.05 | 185.08 | 8.29 ± 0.24 | 1.32 | Cl 81% |
| 188.71 | A | 191.79 | 185.66 | 8.52 ± 0.21 | 1.35 | Cl 88% |
| 189.49 | A | 192.61 | 186.43 | 8.58 ± 0.18 | 1.36 | Cl 86% |
| 191.12 | A | 194.11 | 188.16 | 8.26 ± 0.20 | 1.30 | Cl 85% |
| 192.40 | A | 194.43 | 190.38 | 5.62 ± 0.16 | 0.88 | Cl 35%, As 32%, Mg 30% |
| 192.92 | A | 195.52 | 190.35 | 7.18 ± 0.18 | 1.12 | Cl 80% |
| 193.85 | A | 196.96 | 190.77 | 8.59 ± 0.21 | 1.33 | Cl 88% |
| 196.40 | A | 199.53 | 193.30 | 8.65 ± 0.24 | 1.32 | Cl 86% |
| 200.12 | A | 203.60 | 196.72 | 9.56 ± 0.18 | 1.43 | Cl 91% |
| 202.18 | A | 204.54 | 199.84 | 6.53 ± 0.17 | 0.97 | Mg 49%, Cl 24%, As 24% |
| 202.74 | A | 205.90 | 199.62 | 8.72 ± 0.19 | 1.29 | Cl 81% |
| 204.61 | A | 207.71 | 201.56 | 8.54 ± 0.19 | 1.25 | Cl 85% |
| 206.94 | A | 210.27 | 203.66 | 9.18 ± 0.21 | 1.33 | Cl 85% |
| 210.24 | A | 213.09 | 207.41 | 7.89 ± 0.20 | 1.13 | Cl 66%, Mg 17% |
| 213.04 | A | 215.74 | 210.38 | 7.45 ± 0.19 | 1.05 | Cl 42%, Mg 30%, As 23% |
| 215.90 | A | 218.75 | 213.07 | 7.90 ± 0.21 | 1.10 | Cl 67%, Mg 18% |
| 217.83 | A | 220.37 | 215.31 | 7.02 ± 0.18 | 0.97 | Mg 72% |
| 227.83 | A | 230.56 | 225.13 | 7.54 ± 0.20 | 0.99 | Mg 62%, Cl 24% |
| 232.11 | A | 233.61 | 230.63 | 4.14 ± 0.12 | 0.54 | Mg 75%, As 21% |
| 234.81 | A | 235.92 | 233.68 | 3.12 ± 0.12 | 0.40 | Mg 60%, As 28% |
| 244.26 | A | 247.68 | 240.86 | 9.48 ± 0.26 | 1.16 | Mg 71%, As 26% |
| 251.08 | A | 254.00 | 248.17 | 8.09 ± 0.24 | 0.97 | Mg 71%, As 23% |
| 264.63 | A | 267.31 | 261.93 | 7.47 ± 0.25 | 0.85 | Mg 73%, As 19% |
| 276.23 | A | 278.15 | 274.31 | 5.33 ± 0.16 | 0.58 | Mg 76%, As 19% |
| 283.30 | A | 286.08 | 280.51 | 7.72 ± 0.25 | 0.82 | Mg 74%, As 18% |
| 287.15 | A | 289.71 | 284.59 | 7.11 ± 0.22 | 0.74 | Mg 76%, As 15% |
| 290.95 | A | 293.94 | 287.92 | 8.36 ± 0.33 | 0.86 | Mg 74% |
| 302.76 | A | 305.71 | 299.79 | 8.23 ± 0.26 | 0.82 | Mg 73% |
| 312.79 | A | 315.57 | 309.95 | 7.80 ± 0.33 | 0.75 | Mg 49%, Be 27%, Cl 21% |
| 315.53 | A | 317.73 | 313.31 | 6.14 ± 0.21 | 0.58 | Be 46%, Mg 35% |
| 324.25 | A | 327.16 | 321.35 | 8.08 ± 0.22 | 0.75 | Mg 74% |
| 327.44 | A | 330.19 | 324.55 | 7.84 ± 0.43 | 0.72 | Mg 76%, Cl 21% |
| 335.06 | A | 338.44 | 331.48 | 9.66 ± 0.56 | 0.87 | Mg 75%, Cl 18% |
| 344.12 | A | 347.38 | 340.78 | 9.16 ± 0.38 | 0.80 | Mg 72%, Cl 22% |
| 357.56 | A | 359.24 | 355.91 | 4.63 ± 0.10 | 0.39 | Be 82% |
| 361.97 | A | 365.71 | 358.18 | 10.46 ± 0.39 | 0.87 | Mg 68%, Cl 19% |
| 372.09 | A | 375.32 | 368.79 | 9.07 ± 0.38 | 0.73 | Mg 75%, Cl 23% |
| 457.13 | A | 460.62 | 453.62 | 9.72 ± 0.33 | 0.64 | Be 93%; stretches Be–As |
| 505.82 | A | 510.99 | 500.68 | 14.31 ± 0.39 | 0.85 | Be 91%; stretches Be–As |
| 544.06 | A | 546.54 | 541.52 | 6.97 ± 0.29 | 0.38 | Be 91%; stretches Be–As |
| 654.25 | A | 660.23 | 648.21 | 16.68 ± 0.57 | 0.76 | Be 96%; stretches Be–As |

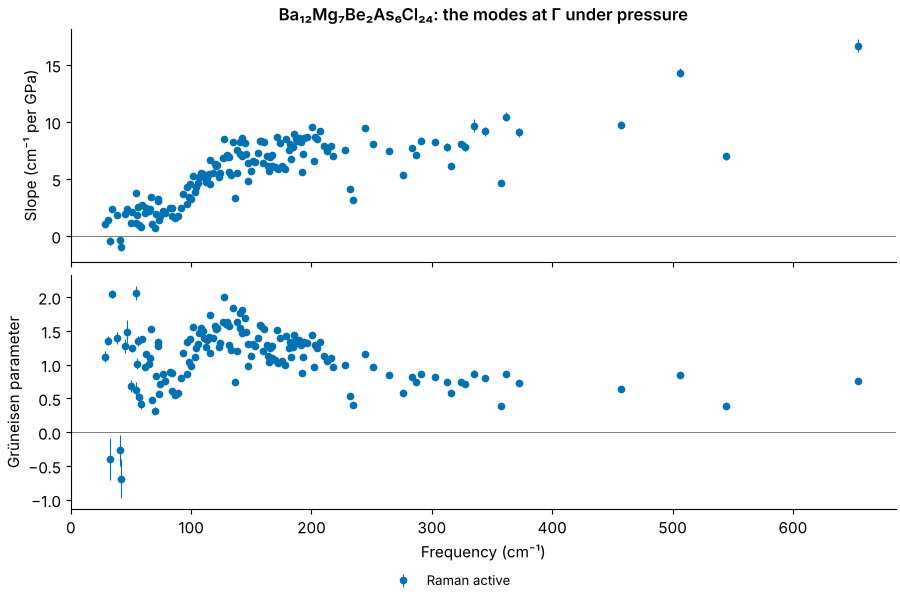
The slope with pressure (top) and the Grüneisen parameter (bottom) of each mode at Γ of polymorph F1 of Ba12Mg7Be2As6Cl24. An error bar is half the difference between the slopes from squeezing and from stretching.

The error bars are numerical, and rounded up. They leave out the functional's own error, which is usually the larger, and all effects of temperature.

```
Our DFT code, r²SCAN+rVV10, the forces in the squeezed cell: 51 atoms (P1 at rest), 3×2×2 k-points, 500 eV, 4 s (median of 307 runs) on one NVIDIA H100 GPU
Our DFT code, r²SCAN+rVV10, the forces in the stretched cell: 51 atoms (P1 at rest), 3×2×2 k-points, 500 eV, 4 s (median of 307 runs) on one NVIDIA H100 GPU
```
